# Simulated properties of Na4Li4In5Cu5P6, polymorph S4 (part 1 of 2)

The nominal charges in Na4Li4In5Cu5P6 are Na +1, Li +1, In +1, Cu +1 and P -3. A structure search gave the polymorphs and their orderings their names. “The learned potential” is the interatomic potential of that search. PET-MAD and PET-OMat are open learned potentials, and are named wherever they're used. Our DFT code, like VASP, is a plane-wave DFT code. These logs supplement a report on the compound, whose other calculations supply the inputs that aren't derived here.

S3, an ordered state of polymorph S4, as partly relaxed in r²SCAN+rVV10 with no U, in fractional coordinates:
P1; a 4.046, b 14.422, c 15.103, α 90.2, β 90.1, γ 90.6
Na 0.994 0.171 0.335
Na 0.487 0.019 0.233
Na 0.503 0.047 0.479
Na 0.995 0.367 0.128
Na 0.005 0.661 0.341
Na 0.503 0.545 0.204
Na 0.503 0.522 0.458
Na 0.010 0.852 0.789
Li 0.497 0.206 0.633
Li 0.986 0.145 0.141
Li 0.997 0.476 0.910
Li 0.000 0.369 0.483
Li 0.507 0.678 0.047
Li 0.020 0.862 0.214
Li 0.013 0.850 0.508
Li 0.019 0.695 0.932
In 0.482 0.200 0.022
In 0.498 0.346 0.320
In 0.491 0.002 0.866
In 0.493 0.310 0.795
In 0.988 0.158 0.798
In 0.493 0.978 0.676
In 0.511 0.844 0.357
In 0.010 0.632 0.736
In 0.508 0.775 0.643
In 0.503 0.469 0.689
Cu 0.988 0.286 0.934
Cu 0.501 0.510 0.018
Cu 0.997 0.197 0.522
Cu 0.971 0.087 0.963
Cu 0.070 0.880 0.980
Cu 0.593 0.847 0.085
Cu 0.452 0.015 0.040
Cu 0.007 0.697 0.151
Cu 0.006 0.673 0.546
Cu 0.514 0.708 0.815
P 0.951 0.979 0.096
P 0.490 0.217 0.199
P 0.002 0.456 0.325
P 0.498 0.250 0.470
P 0.994 0.089 0.634
P 0.492 0.368 0.957
P 0.004 0.573 0.055
P 0.509 0.751 0.206
P 0.011 0.955 0.368
P 0.507 0.717 0.477
P 0.004 0.520 0.593
P 0.542 0.812 0.928
Na has 2 to 6 P at 2.83–3.28 Å; Li has 3 or 4 P at 2.44–2.83 Å; In has 1 to 4 P at 2.57–2.91 Å; Cu has 1 to 3 P at 2.24–2.54 Å; Cu–Cu contacts of 2.49 Å; In–Cu contacts of 2.58–2.59 Å.
By those neighbours, the Na polyhedra share corners and edges with one another and form chains; the Li polyhedra share corners and edges with one another and form chains; the In polyhedra share corners with one another and form isolated groups and chains; the Cu polyhedra share corners and edges with one another and form chains. All the bonds between cations and anions together form sheets.

A calculation below may use another cell or other axes, or relax the structure again.

## Elastic constants of Na4Li4In5Cu5P6, polymorph S4

The elastic tensor says how hard the crystal is to deform in each way, and so whether it is mechanically stable, how stiff a polycrystal or a film of it would be, and how fast sound travels in it. It is found here by straining the cell a little, relaxing the atoms and reading the stress.

The values are for this polymorph's structure S3.

### The set-up

The calculations are in VASP, with the projector augmented-wave method, plane waves up to 600 eV and r²SCAN+rVV10. The cell has 48 atoms, and its k-mesh is 10×3×3, centred on Γ. Since it is treated as a metal, as this cell has no gap at rest in this functional without spin polarisation, the levels are filled by linear tetrahedra, without Blöchl's correction and ignoring SIGMA, and the strains are twice the usual ones. Both lessen the swing of the shear constants with the mesh. There is no spin polarisation or spin–orbit coupling. Every distorted cell keeps that mesh and the same Fourier grids, of which the finer is 108×384×384, so that the errors of the grids cancel between cells. VASP calculates one fixed geometry at a time, which is called a point, and a quasi-Newton optimiser outside it moves the atoms between points, with a first guess at the curvatures that it corrects as it goes. The first point of a run starts from rough orbitals in PBE.

These settings move the minimum a little, so the cell was relaxed again, from where an earlier relaxation had ended, and then the atoms alone. The points' volumes were 881.36, 863.85, 880.23, 880.23, 862.74, 880.19, 879.99, 880.04, 880.08, 879.98, 879.98, 897.70, 879.93, 879.86, 879.86, 879.86, 879.86, 879.86, 879.86, 879.86, 879.86, 879.86, 879.86, 879.86, 879.86, 879.86, 879.86, 879.86, 879.86, 879.86, 879.86, 879.86, 879.86, 879.86, 879.86, 879.86 and 879.86 Å³. The second is a deliberate change, which tests the stress against the energy. A soft crystal's stress depends strongly on where its atoms sit, so the limit on forces is 3 meV/Å, or 6 after eight points. A relaxation that never meets its limits ends by calculating its best geometry again. VASP's input for the last of these points was:

```
ENCUT = 600
PREC = Normal
LASPH = True
GGA_COMPAT = False
LMAXMIX = 6
LREAL = False
ISIF = 2
ALGO = Normal
EDIFF = 2.4e-06
NELM = 100
NELMIN = 14
NBANDS = 234
ISMEAR = -4
SIGMA = 0.03
NGXF = 108
NGYF = 384
NGZF = 384
NGX = 30
NGY = 90
NGZ = 96
AMIX = 0.4
AMIX_MAG = 0.6
BMIX_MAG = 0.3
AMIN = 0.1
METAGGA = R2SCAN
LUSE_VDW = True
IVDW_NL = 2
BPARAM = 11.95
CPARAM = 0.0093
```

The run was last resumed at point 32, which starts the electrons afresh. There they settled in these cycles, whose columns are the step, the energy in eV, its change, the change of the band energy, the number of evaluations, and the residuals of the orbitals and of the density:

```
DAV:   1    -0.511963608389E+03   -0.51196E+03   -0.10780E+01 35550   0.458E+01    0.124E+01
DAV:   2    -0.511684857925E+03    0.27875E+00   -0.94643E+00 36915   0.447E+01    0.856E+00
DAV:   3    -0.511294301841E+03    0.39056E+00   -0.25785E+00 37605   0.233E+01    0.340E+00
DAV:   4    -0.511327151660E+03   -0.32850E-01   -0.82178E-01 41820   0.810E+00    0.342E+00
DAV:   5    -0.511346714165E+03   -0.19563E-01   -0.20802E-01 43755   0.356E+00    0.303E+00
DAV:   6    -0.511354859740E+03   -0.81456E-02   -0.67175E-02 39300   0.296E+00    0.152E+00
DAV:   7    -0.511354296769E+03    0.56297E-03   -0.63142E-02 37560   0.307E+00    0.965E-01
DAV:   8    -0.511352499226E+03    0.17975E-02   -0.16135E-02 39555   0.164E+00    0.355E-01
DAV:   9    -0.511353068463E+03   -0.56924E-03   -0.68399E-03 42855   0.419E-01    0.321E-01
DAV:  10    -0.511353110499E+03   -0.42036E-04   -0.86025E-04 39675   0.249E-01    0.352E-01
DAV:  11    -0.511353151932E+03   -0.41433E-04   -0.12986E-04 33810   0.931E-02    0.377E-01
DAV:  12    -0.511352908708E+03    0.24322E-03   -0.26117E-04 31380   0.154E-01    0.221E-01
DAV:  13    -0.511352420745E+03    0.48796E-03   -0.10461E-03 36030   0.286E-01    0.392E-01
DAV:  14    -0.511352471788E+03   -0.51043E-04   -0.38581E-04 33105   0.152E-01    0.272E-01
DAV:  15    -0.511352485086E+03   -0.13298E-04   -0.41321E-05 30045   0.660E-02    0.223E-01
DAV:  16    -0.511352535312E+03   -0.50226E-04   -0.69922E-05 29775   0.681E-02    0.137E-01
DAV:  17    -0.511352589144E+03   -0.53832E-04   -0.33066E-05 30735   0.496E-02    0.956E-02
DAV:  18    -0.511352629424E+03   -0.40280E-04   -0.24312E-05 26550   0.415E-02    0.518E-02
DAV:  19    -0.511352634681E+03   -0.52570E-05   -0.23555E-06 15825   0.220E-02    0.480E-02
DAV:  20    -0.511352654263E+03   -0.19582E-04   -0.17716E-06 15585   0.341E-02    0.309E-02
DAV:  21    -0.511352683668E+03   -0.29405E-04   -0.12959E-05 22350   0.212E-02    0.860E-03
DAV:  22    -0.511352679924E+03    0.37443E-05   -0.18639E-06 15180   0.267E-02    0.861E-03
DAV:  23    -0.511352679189E+03    0.73475E-06   -0.10016E-06 15180   0.138E-02
```

For each point the next listing has VASP's last cycle, its energy in eV and its stress, and then the largest force. The stress is in kbar, in the order xx, yy, zz, xy, yz, zx, and is positive in compression. Below, stresses are multiplied by −0.1, to be in GPa and positive in tension, and are put in the order xx, yy, zz, yz, xz, xy.

```
point 1
DAV:  28    -0.511346153389E+03   -0.81345E-07   -0.10087E-06 14730   0.168E-02
   1 F= -.51134615E+03 E0= -.51134615E+03  d E =0.000000E+00
  in kB      -2.83159    -3.22179    -3.62292    -0.05689     0.48235     0.03939
  largest force 124.7 meV/Å
point 2
DAV:  14    -0.511296399409E+03   -0.22589E-05   -0.16481E-05 27600   0.381E-02
   1 F= -.51129640E+03 E0= -.51129640E+03  d E =0.000000E+00
  in kB       7.39465     6.93226     6.67689    -0.11444     0.43510     0.03280
  largest force 123.2 meV/Å
point 3
DAV:  17    -0.511351977142E+03    0.20939E-05   -0.13270E-06 15315   0.173E-02
   1 F= -.51135198E+03 E0= -.51135198E+03  d E =0.000000E+00
  in kB      -2.99487    -2.73145    -2.65517    -0.00853    -0.00661     0.01618
  largest force 22.0 meV/Å
point 4
DAV:  18    -0.511351969441E+03   -0.11539E-05   -0.16813E-06 16080   0.217E-02
   1 F= -.51135197E+03 E0= -.51135197E+03  d E =0.000000E+00
  in kB      -3.12240    -2.86026    -2.79076    -0.01133    -0.00146     0.01609
  largest force 21.2 meV/Å
point 5
DAV:  14    -0.511294802122E+03   -0.23911E-05   -0.15984E-05 28065   0.378E-02
   1 F= -.51129480E+03 E0= -.51129480E+03  d E =0.000000E+00
  in kB       7.17335     7.38208     7.53136    -0.03014    -0.06172     0.00089
  largest force 22.9 meV/Å
point 6
DAV:  18    -0.511351888478E+03    0.21773E-05   -0.14535E-06 15180   0.210E-02
   1 F= -.51135189E+03 E0= -.51135189E+03  d E =0.000000E+00
  in kB      -2.59152    -2.69601    -2.72287     0.00753    -0.01663    -0.00306
  largest force 27.0 meV/Å
point 7
DAV:  13    -0.511352464698E+03   -0.18988E-05   -0.38286E-06 18075   0.241E-02
   1 F= -.51135246E+03 E0= -.51135246E+03  d E =0.000000E+00
  in kB      -2.57724    -2.66393    -2.66757     0.00298     0.01675    -0.00313
  largest force 15.8 meV/Å
point 8
DAV:  12    -0.511352325682E+03   -0.69804E-06   -0.22337E-06 14415   0.294E-02
   1 F= -.51135233E+03 E0= -.51135233E+03  d E =0.000000E+00
  in kB      -2.77251    -2.81573    -2.83165     0.00594     0.01622    -0.00513
  largest force 27.0 meV/Å
point 9
DAV:   9    -0.511352635496E+03   -0.12615E-05   -0.11681E-05 27420   0.441E-02
   1 F= -.51135264E+03 E0= -.51135264E+03  d E =0.000000E+00
  in kB      -2.96999    -2.95364    -2.96687    -0.00800    -0.00753     0.00196
  largest force 15.8 meV/Å
point 10
DAV:  10    -0.511352463486E+03   -0.17689E-05   -0.12398E-05 23550   0.313E-02
   1 F= -.51135246E+03 E0= -.51135246E+03  d E =0.000000E+00
  in kB      -2.39058    -2.32918    -2.29508    -0.02739    -0.00515     0.01346
  largest force 17.5 meV/Å
point 11
DAV:  20    -0.511352479637E+03    0.18763E-05   -0.15198E-06 15360   0.177E-02
   1 F= -.51135248E+03 E0= -.51135248E+03  d E =0.000000E+00
  in kB      -2.64692    -2.54109    -2.52264     0.00064    -0.03457    -0.00486
  largest force 16.0 meV/Å
point 12
DAV:  19    -0.511298312076E+03    0.79985E-06   -0.81928E-07 15180   0.131E-02
   1 F= -.51129831E+03 E0= -.51129831E+03  d E =0.000000E+00
  in kB     -12.07210   -11.87531   -11.96207     0.06863     0.01038     0.02045
  largest force 34.4 meV/Å
point 13
DAV:  14    -0.511352356437E+03   -0.15625E-05   -0.19013E-05 28230   0.418E-02
   1 F= -.51135236E+03 E0= -.51135236E+03  d E =0.000000E+00
  in kB      -2.69772    -2.70878    -2.71468     0.00494     0.03264     0.00521
  largest force 19.0 meV/Å
point 14
DAV:   9    -0.511352556057E+03   -0.12296E-05   -0.29002E-06 18330   0.229E-02
   1 F= -.51135256E+03 E0= -.51135256E+03  d E =0.000000E+00
  in kB      -2.35097    -2.36929    -2.38835     0.00028     0.03217     0.00225
  largest force 7.2 meV/Å
point 15
DAV:   5    -0.511352561612E+03   -0.23309E-06   -0.88140E-07 13605   0.196E-02
   1 F= -.51135256E+03 E0= -.51135256E+03  d E =0.000000E+00
  in kB      -2.54370    -2.56177    -2.58335     0.00023     0.02731     0.00301
  largest force 13.0 meV/Å
point 16
DAV:  11    -0.511352195628E+03   -0.68569E-07   -0.31848E-06 17415   0.336E-02
   1 F= -.51135220E+03 E0= -.51135220E+03  d E =0.000000E+00
  in kB      -2.58958    -2.65039    -2.62288    -0.02204    -0.03303     0.02175
  largest force 20.4 meV/Å
point 17
DAV:  12    -0.511352593388E+03   -0.11729E-05   -0.16295E-06 14415   0.273E-02
   1 F= -.51135259E+03 E0= -.51135259E+03  d E =0.000000E+00
  in kB      -2.57424    -2.61920    -2.61229    -0.01332     0.00732     0.01758
  largest force 8.5 meV/Å
point 18
DAV:  23    -0.511352595522E+03    0.45323E-06   -0.87510E-07 15180   0.147E-02
   1 F= -.51135260E+03 E0= -.51135260E+03  d E =0.000000E+00
  in kB      -2.61078    -2.65818    -2.65067    -0.01248     0.00935     0.01742
  largest force 7.2 meV/Å
point 19
DAV:  10    -0.511352598624E+03   -0.69321E-06   -0.58296E-06 20085   0.678E-02
   1 F= -.51135260E+03 E0= -.51135260E+03  d E =0.000000E+00
  in kB      -2.45881    -2.47447    -2.48618    -0.02134     0.03587     0.00451
  largest force 13.2 meV/Å
point 20
DAV:   9    -0.511352676952E+03    0.13146E-05   -0.29344E-06 16065   0.234E-02
   1 F= -.51135268E+03 E0= -.51135268E+03  d E =0.000000E+00
  in kB      -2.49012    -2.50053    -2.49718    -0.02615     0.01529     0.00039
  largest force 9.1 meV/Å
point 21
DAV:  20    -0.511328564608E+03   -0.22296E-05   -0.73634E-07 15000   0.131E-02
   1 F= -.51132856E+03 E0= -.51132856E+03  d E =0.000000E+00
  in kB      -2.22713    -2.31650    -2.11127    -0.12063    -0.41017    -0.15194
  largest force 85.7 meV/Å
point 22
DAV:  17    -0.511352306536E+03   -0.18825E-05   -0.26617E-06 15405   0.293E-02
   1 F= -.51135231E+03 E0= -.51135231E+03  d E =0.000000E+00
  in kB      -2.76618    -2.82981    -2.78240    -0.02235    -0.03814     0.00031
  largest force 20.0 meV/Å
point 23
DAV:  25    -0.511352318010E+03    0.60174E-06   -0.96320E-07 15180   0.152E-02
   1 F= -.51135232E+03 E0= -.51135232E+03  d E =0.000000E+00
  in kB      -2.45529    -2.51786    -2.47517    -0.02163    -0.03484     0.00050
  largest force 20.4 meV/Å
point 24
DAV:  14    -0.511352132447E+03    0.10161E-05   -0.14898E-06 14820   0.164E-02
   1 F= -.51135213E+03 E0= -.51135213E+03  d E =0.000000E+00
  in kB      -2.52587    -2.57648    -2.58957    -0.05323     0.01701     0.05007
  largest force 22.8 meV/Å
point 25
DAV:  14    -0.511352539115E+03   -0.12997E-05   -0.15330E-06 14415   0.216E-02
   1 F= -.51135254E+03 E0= -.51135254E+03  d E =0.000000E+00
  in kB      -2.46768    -2.53621    -2.50487    -0.02488    -0.03316     0.01914
  largest force 12.8 meV/Å
point 26
DAV:  14    -0.511352631849E+03    0.17346E-05   -0.78104E-07 13110   0.173E-02
   1 F= -.51135263E+03 E0= -.51135263E+03  d E =0.000000E+00
  in kB      -2.51673    -2.57079    -2.58519    -0.02531    -0.02350     0.05102
  largest force 16.7 meV/Å
point 27
DAV:  14    -0.511352674055E+03   -0.50946E-07   -0.45394E-07 13110   0.101E-02
   1 F= -.51135267E+03 E0= -.51135267E+03  d E =0.000000E+00
  in kB      -2.50538    -2.54237    -2.53493    -0.03517     0.00185     0.04567
  largest force 11.0 meV/Å
point 28
DAV:  14    -0.511352675849E+03   -0.79468E-07   -0.51462E-07 13110   0.106E-02
   1 F= -.51135268E+03 E0= -.51135268E+03  d E =0.000000E+00
  in kB      -2.50496    -2.54164    -2.54956    -0.03146    -0.02272     0.01723
  largest force 8.1 meV/Å
point 29
DAV:  14    -0.511352699173E+03   -0.72590E-06   -0.53482E-07 13110   0.130E-02
   1 F= -.51135270E+03 E0= -.51135270E+03  d E =0.000000E+00
  in kB      -2.51139    -2.56231    -2.54924    -0.03214     0.00237     0.01952
  largest force 8.6 meV/Å
point 30
DAV:  14    -0.511352689095E+03   -0.14048E-06   -0.58330E-07 13110   0.926E-03
   1 F= -.51135269E+03 E0= -.51135269E+03  d E =0.000000E+00
  in kB      -2.51694    -2.56692    -2.54139    -0.02531     0.02186    -0.00179
  largest force 8.2 meV/Å
point 31
DAV:  14    -0.511352688272E+03   -0.20461E-06   -0.43875E-07 13110   0.110E-02
   1 F= -.51135269E+03 E0= -.51135269E+03  d E =0.000000E+00
  in kB      -2.49779    -2.55008    -2.52188    -0.01418     0.01752    -0.00397
  largest force 8.3 meV/Å
point 32
DAV:  23    -0.511352679189E+03    0.73475E-06   -0.10016E-06 15180   0.138E-02
   1 F= -.51135268E+03 E0= -.51135268E+03  d E =0.000000E+00
  in kB      -2.57972    -2.61754    -2.62718    -0.03079    -0.02345     0.01706
  largest force 6.9 meV/Å
point 33
DAV:  14    -0.511352609653E+03   -0.52467E-07   -0.90366E-07 13740   0.152E-02
   1 F= -.51135261E+03 E0= -.51135261E+03  d E =0.000000E+00
  in kB      -2.53996    -2.58909    -2.55945    -0.03524     0.04342     0.02654
  largest force 18.0 meV/Å
point 34
DAV:  14    -0.511352726820E+03   -0.21440E-05   -0.67376E-07 13110   0.890E-03
   1 F= -.51135273E+03 E0= -.51135273E+03  d E =0.000000E+00
  in kB      -2.49130    -2.52878    -2.50854    -0.03172     0.01454     0.00912
  largest force 5.5 meV/Å
point 35
DAV:  14    -0.511352585432E+03   -0.36343E-07   -0.13150E-06 13155   0.194E-02
   1 F= -.51135259E+03 E0= -.51135259E+03  d E =0.000000E+00
  in kB      -2.54196    -2.62568    -2.61062    -0.01130    -0.01790    -0.01081
  largest force 11.2 meV/Å
point 36
DAV:  14    -0.511352686503E+03    0.29228E-06   -0.56213E-07 13110   0.209E-02
   1 F= -.51135269E+03 E0= -.51135269E+03  d E =0.000000E+00
  in kB      -2.53934    -2.61208    -2.58658    -0.02147     0.00862    -0.00699
  largest force 4.9 meV/Å
point 37
DAV:  14    -0.511352686824E+03   -0.87530E-08   -0.10938E-07 13110   0.451E-03
   1 F= -.51135269E+03 E0= -.51135269E+03  d E =0.000000E+00
  in kB      -2.49607    -2.56895    -2.54330    -0.02137     0.00850    -0.00699
  largest force 4.8 meV/Å
```

The last point's cell, and its atoms' positions in Å and forces in eV/Å, follow. The atoms are in the order 8 Li, 8 Na, 12 P, 10 Cu and 10 In.

```
  volume of cell :      879.86
      direct lattice vectors                 reciprocal lattice vectors
     4.048580600 -0.000988600  0.000807100     0.247000679  0.002478270  0.000361407
    -0.144585200 14.408987700  0.009085800     0.000016913  0.069401190  0.000171314
    -0.021695100 -0.037225500 15.082600500    -0.000013228 -0.000041940  0.066301441

 POSITION                                       TOTAL-FORCE (eV/Angst)
 -----------------------------------------------------------------------------------
      1.97508      2.93069      9.55263         0.002685     -0.001241     -0.000484
      3.96933      2.09141      2.12542         0.000978      0.000948      0.000409
      3.94461      6.85639     13.71000        -0.001247     -0.003357      0.002366
     -0.06212      5.29876      7.28378         0.001380     -0.000307     -0.000666
      1.95470      9.77636      0.71357         0.000750     -0.000440      0.001347
     -0.05058     12.41292      3.23107        -0.000564      0.000291      0.000153
     -0.08213     12.23384      7.68625        -0.004039      0.002486     -0.000681
     -0.04379      9.98336     14.06788        -0.000597      0.001485     -0.000070
      3.99488      2.45002      5.05429         0.000172      0.000802      0.000597
      1.96533      0.27590      3.51882         0.000080     -0.000289     -0.000513
      2.01461      0.66390      7.23146        -0.000556     -0.000216     -0.000414
      3.97422      5.29498      1.92618         0.000425     -0.000665      0.000239
     -0.07874      9.52074      5.15158         0.000433      0.000078      0.000888
      1.95244      7.84751      3.08193        -0.000053     -0.000532      0.000363
      1.95008      7.50478      6.91479         0.000447      0.000983     -0.001535
     -0.09583     12.23486     11.90635        -0.000240     -0.001540     -0.000381
      3.69998     14.11757      1.43858         0.000477     -0.000349     -0.000064
      1.95095      3.12643      3.01294         0.000037     -0.000354      0.000122
     -0.06283      6.56723      4.90330         0.000039     -0.000140      0.000021
      1.97429      3.58800      7.09652         0.000065     -0.000677     -0.000275
      4.00071      1.25131      9.56426         0.000083     -0.000241      0.000157
      1.91771      5.28480     14.41722        -0.000191     -0.000636     -0.000640
     -0.07079      8.25406      0.83635        -0.000114      0.000446      0.000552
      1.94720     10.82018      3.12035         0.000019      0.000122     -0.000153
     -0.10061     13.75020      5.56447        -0.000094     -0.000293     -0.000124
      1.93992     10.31551      7.21627        -0.000053      0.000091     -0.000084
     -0.07438      7.47073      8.95705         0.000252      0.000281     -0.000072
      2.05794     11.66250     13.99776        -0.000183     -0.000423     -0.000519
      3.93691      4.08989     14.09434         0.001209      0.002813     -0.001524
      1.95078      7.35733      0.26756         0.001543      0.001494     -0.003411
      4.00087      2.82411      7.88721        -0.000133     -0.003286     -0.002459
      3.89537      1.22417     14.53037         0.000039      0.000445      0.001350
      0.13677     12.63289     14.79144        -0.000964      0.003573     -0.000295
      2.27089     12.21125      1.28860        -0.000000      0.001171     -0.000149
      1.81914      0.22536      0.60039        -0.000331      0.001603      0.001985
     -0.07870     10.04974      2.27790         0.001010     -0.001492      0.001383
     -0.08289      9.66905      8.22771        -0.001787     -0.003224      0.001534
      1.96418     10.13621     12.31387        -0.001952      0.002362      0.000625
      1.92038      2.88981      0.33878         0.000174      0.001153     -0.000137
      1.96240      4.97422      4.83006         0.000070     -0.000541     -0.000019
      1.97005     -0.00522     13.06097         0.000196     -0.000463     -0.000502
      1.93394      4.42861     11.98565         0.000317      0.000028      0.000497
      3.96138      2.24927     12.03597         0.000135     -0.000229     -0.000326
      1.83874     14.05589     10.19866         0.000506     -0.000253      0.000798
      1.93900     12.14851      5.40312         0.000258     -0.000966     -0.001382
     -0.06348      9.07062     11.12310        -0.000068     -0.000046     -0.001078
      1.93408     11.10734      9.73219        -0.000600     -0.001368      0.000294
      1.95160      6.70624     10.38021        -0.000012      0.000913      0.002279
 -----------------------------------------------------------------------------------
    total drift:                               -0.000385     -0.004013     -0.005824
```

This is the unstrained structure of polymorph S4. Reduced by its symmetry, with the conventional cell in Å and degrees and one atom of each site, it is:

```
P1; a 4.049, b 14.410, c 15.083, α 90.1, β 90.1, γ 90.6
Na 0.995 0.171 0.335
Na 0.487 0.020 0.233
Na 0.502 0.047 0.479
Na 0.995 0.368 0.127
Na 0.006 0.662 0.341
Na 0.503 0.545 0.204
Na 0.503 0.522 0.458
Na 0.011 0.851 0.789
Li 0.499 0.205 0.633
Li 0.986 0.146 0.141
Li 0.996 0.478 0.909
Li 0.000 0.369 0.483
Li 0.507 0.679 0.047
Li 0.019 0.862 0.214
Li 0.013 0.850 0.509
Li 0.019 0.695 0.932
In 0.482 0.201 0.022
In 0.499 0.346 0.320
In 0.491 0.002 0.866
In 0.493 0.309 0.794
In 0.988 0.158 0.798
In 0.493 0.977 0.676
In 0.511 0.844 0.358
In 0.011 0.631 0.737
In 0.509 0.773 0.645
In 0.502 0.467 0.688
Cu 0.988 0.286 0.934
Cu 0.500 0.511 0.017
Cu 0.998 0.197 0.523
Cu 0.970 0.088 0.963
Cu 0.070 0.879 0.980
Cu 0.592 0.848 0.085
Cu 0.450 0.016 0.040
Cu 0.006 0.698 0.151
Cu 0.006 0.672 0.545
Cu 0.515 0.706 0.816
P 0.949 0.980 0.095
P 0.491 0.218 0.200
P 0.003 0.457 0.325
P 0.499 0.250 0.470
P 0.995 0.089 0.634
P 0.492 0.369 0.956
P 0.003 0.573 0.055
P 0.509 0.752 0.206
P 0.011 0.955 0.368
P 0.507 0.717 0.478
P 0.003 0.520 0.594
P 0.542 0.812 0.928
Na has 2 to 6 P at 2.83–3.30 Å; Li has 3 or 4 P at 2.44–2.83 Å; In has 1 to 4 P at 2.57–2.90 Å; Cu has 1 to 3 P at 2.24–2.52 Å; Cu–Cu contacts of 2.49 Å; In–Cu contacts of 2.58 Å.
```

Tensors and directions refer to the frame that has x along a and z along c. In it the conventional cell's vectors, in Å, are:

```
a = 4.0486 -0.0010 0.0008
b = -0.1446 14.4090 0.0091
c = -0.0217 -0.0372 15.0826
```

### The strained cells

Hooke's law in Voigt's notation is σ = C ε, where the indices 1 to 6 stand for xx, yy, zz, yz, xz and xy, and a shear is the engineering strain, twice the tensor's entry. The symmetry of this cell leaves 21 independent constants. Each strain gives six stresses, and 6 strains fix them all. Each is taken with both signs, and half the difference of the two stresses is used, which cancels the stress at rest and the term of second order. In each run the first point has the atoms carried along by the strain, and the later ones relax them at a fixed cell. The last geometry is calculated again, from its own orbitals, since the stress settles later than the energy. The forces' change between such repeats is their noise, and can take them a little over the limit.

Strain 1 is ε₄ = 3%.

```
point 1
DAV:  18    -0.511238548440E+03   -0.20374E-06   -0.31544E-06 16665   0.248E-02
   1 F= -.51123855E+03 E0= -.51123855E+03  d E =0.000000E+00
  in kB      -1.93721    -2.26438    -2.44450    -0.06517   -13.82272    -0.10658
  largest force 209.6 meV/Å
point 2
DAV:  14    -0.511262780406E+03   -0.79617E-06   -0.10764E-05 24390   0.433E-02
   1 F= -.51126278E+03 E0= -.51126278E+03  d E =0.000000E+00
  in kB      -2.30231    -3.04622    -1.01609    -0.24314   -10.33472    -0.13824
  largest force 35.2 meV/Å
point 3
DAV:  13    -0.511263289677E+03    0.17595E-05   -0.56441E-06 19905   0.578E-02
   1 F= -.51126329E+03 E0= -.51126329E+03  d E =0.000000E+00
  in kB      -1.96478    -2.72424    -0.76315    -0.15206   -10.56375    -0.13489
  largest force 33.7 meV/Å
point 4
DAV:  15    -0.511264125543E+03    0.14007E-05   -0.75862E-07 14700   0.130E-02
   1 F= -.51126413E+03 E0= -.51126413E+03  d E =0.000000E+00
  in kB      -2.07596    -2.69522    -1.01928    -0.16196   -10.72838    -0.07675
  largest force 24.5 meV/Å
point 5
DAV:  14    -0.511264385643E+03    0.15456E-06   -0.97468E-07 14235   0.169E-02
   1 F= -.51126439E+03 E0= -.51126439E+03  d E =0.000000E+00
  in kB      -2.12096    -2.83334    -0.94858    -0.18971   -10.61884    -0.10594
  largest force 22.9 meV/Å
point 6
DAV:  14    -0.511264540048E+03   -0.29126E-06   -0.12311E-06 13155   0.186E-02
   1 F= -.51126454E+03 E0= -.51126454E+03  d E =0.000000E+00
  in kB      -2.06772    -2.76226    -0.87122    -0.19740   -10.57768    -0.07076
  largest force 13.6 meV/Å
point 7
DAV:  14    -0.511264548597E+03   -0.23974E-07   -0.10202E-06 13110   0.167E-02
   1 F= -.51126455E+03 E0= -.51126455E+03  d E =0.000000E+00
  in kB      -2.16352    -2.81832    -0.97150    -0.17170   -10.61679    -0.10681
  largest force 11.8 meV/Å
point 8
DAV:  14    -0.511264574472E+03    0.27445E-06   -0.44800E-07 13110   0.193E-02
   1 F= -.51126457E+03 E0= -.51126457E+03  d E =0.000000E+00
  in kB      -2.10015    -2.75532    -0.90275    -0.18044   -10.62684    -0.09659
  largest force 8.5 meV/Å
point 9
DAV:  14    -0.511264555744E+03   -0.21444E-06   -0.83532E-07 13110   0.144E-02
   1 F= -.51126456E+03 E0= -.51126456E+03  d E =0.000000E+00
  in kB      -2.08747    -2.77324    -0.89728    -0.19118   -10.59707    -0.07994
  largest force 13.8 meV/Å
point 10
DAV:  14    -0.511264519779E+03   -0.16531E-07   -0.57041E-07 13110   0.147E-02
   1 F= -.51126452E+03 E0= -.51126452E+03  d E =0.000000E+00
  in kB      -2.06995    -2.77501    -0.87918    -0.19588   -10.57701    -0.08883
  largest force 11.9 meV/Å
point 11
DAV:  14    -0.511264592585E+03   -0.14406E-08   -0.12709E-06 13110   0.178E-02
   1 F= -.51126459E+03 E0= -.51126459E+03  d E =0.000000E+00
  in kB      -2.14378    -2.81147    -0.94759    -0.19069   -10.60003    -0.09888
  largest force 14.1 meV/Å
point 12
DAV:  14    -0.511264596652E+03   -0.10290E-06   -0.43466E-07 13110   0.109E-02
   1 F= -.51126460E+03 E0= -.51126460E+03  d E =0.000000E+00
  in kB      -2.12290    -2.77929    -0.91210    -0.17084   -10.60174    -0.11045
  largest force 6.4 meV/Å
point 13
DAV:  14    -0.511264607092E+03   -0.41167E-07   -0.63056E-07 13110   0.156E-02
   1 F= -.51126461E+03 E0= -.51126461E+03  d E =0.000000E+00
  in kB      -2.09805    -2.77728    -0.88621    -0.18896   -10.60299    -0.08469
  largest force 7.7 meV/Å
point 14
DAV:  16    -0.511264593549E+03    0.16689E-05   -0.22090E-06 16605   0.248E-02
   1 F= -.51126459E+03 E0= -.51126459E+03  d E =0.000000E+00
  in kB      -1.93395    -2.58342    -0.71703    -0.17015   -10.60116    -0.11115
  largest force 5.6 meV/Å
point 15
DAV:  14    -0.511264601656E+03   -0.26215E-07   -0.24448E-07 14505   0.665E-03
   1 F= -.51126460E+03 E0= -.51126460E+03  d E =0.000000E+00
  in kB      -2.10732    -2.76412    -0.89688    -0.17029   -10.60221    -0.11098
  largest force 5.3 meV/Å
point 16
DAV:  14    -0.511264599718E+03    0.45417E-07   -0.71900E-08 13200   0.392E-03
   1 F= -.51126460E+03 E0= -.51126460E+03  d E =0.000000E+00
  in kB      -2.09078    -2.74752    -0.87964    -0.17042   -10.60198    -0.11108
  largest force 5.2 meV/Å
```

The last point's cell, positions and forces are:

```
  volume of cell :      879.66
      direct lattice vectors                 reciprocal lattice vectors
     4.048580600 -0.000976500  0.000792300     0.247000679  0.002473405  0.000324306
    -0.144585200 14.409124000  0.225220600     0.000016913  0.069414238 -0.000869900
    -0.021695100  0.189013500 15.082042100    -0.000013228 -0.001036695  0.066316992

 POSITION                                       TOTAL-FORCE (eV/Angst)
 -----------------------------------------------------------------------------------
      1.97659      3.08339      9.58919        -0.000566     -0.000429      0.000232
      3.97072      2.12262      2.15271         0.001197     -0.000350      0.000710
      3.95173      7.11534     13.80941         0.003882     -0.003125      0.001461
     -0.06130      5.38122      7.35377        -0.000266     -0.000259     -0.001287
      1.95593      9.78178      0.88047        -0.000115      0.000716     -0.000870
     -0.04843     12.42925      3.40928        -0.000248     -0.001667     -0.000005
     -0.09560     12.32929      7.83682        -0.000439      0.003864     -0.003385
     -0.04330     10.19630     14.23614        -0.000938      0.001203     -0.001042
      3.99970      2.51396      5.07603        -0.000133     -0.000327      0.001321
      1.97310      0.33814      3.50028         0.000003     -0.000217      0.001064
      2.01539      0.73790      7.23580        -0.000807      0.002130     -0.000650
      3.97443      5.32078      1.97334         0.000406      0.001053     -0.000464
     -0.08553      9.59124      5.31360         0.000381     -0.001136      0.000160
      1.95014      7.88147      3.21196        -0.000773     -0.000469     -0.000785
      1.94851      7.60113      7.03672        -0.001967      0.002938     -0.000239
     -0.09653     12.41889     12.09280         0.000132     -0.000058      0.000518
      3.69824     14.12173      1.63409        -0.000743      0.000320     -0.000082
      1.95361      3.18526      3.04863         0.000283     -0.000197      0.000209
     -0.06188      6.63673      5.01681         0.000010      0.000335     -0.000480
      1.97583      3.65966      7.12609        -0.000370      0.000423     -0.000334
      4.00250      1.40237      9.61626        -0.000658      0.000972      0.000647
      1.92019      5.53376     14.46804        -0.000032     -0.000332     -0.000457
     -0.06839      8.25586      0.98282         0.000328     -0.001840      0.002786
      1.94757     10.83454      3.30326         0.000302     -0.000072      0.000653
     -0.10269     13.83126      5.73630        -0.000083      0.000090      0.000071
      1.93476     10.43146      7.39468         0.001517      0.000650      0.000444
     -0.07583      7.61864      9.08730        -0.001244      0.001361      0.000522
      2.05864     11.86890     14.17757         0.000111      0.000494      0.000251
      3.93865      4.33354     14.13204        -0.000546      0.000014      0.000759
      1.95400      7.36754      0.37704        -0.000254     -0.000053     -0.000830
      4.00216      2.91380      7.91107        -0.000279     -0.000417      0.000013
      3.88812      1.45849     14.55279        -0.000135     -0.000405     -0.000266
      0.14261     12.84365     14.99088         0.000332      0.000142     -0.000427
      2.27077     12.21315      1.47242         0.000160      0.000175     -0.000315
      1.81570      0.23712      0.60105         0.000269     -0.000438     -0.000942
     -0.07721     10.06510      2.43299         0.000236      0.000195     -0.000478
     -0.08804      9.80314      8.38875         0.000221      0.000246      0.000006
      1.96306     10.32538     12.48728         0.000395     -0.001262     -0.000658
      1.92006      2.91004      0.37399         0.000010     -0.000124     -0.000061
      1.96382      5.04324      4.88952        -0.000096      0.000540      0.000465
      1.97331      0.19709     13.06558         0.000079     -0.000236      0.000954
      1.93379      4.61130     12.05034         0.001025     -0.000524     -0.000094
      3.96222      2.45293     12.07314         0.001048     -0.000692     -0.000157
      1.84123     14.21725     10.43384        -0.000648      0.001018     -0.000068
      1.93656     12.22646      5.56659         0.000550     -0.000919      0.000318
     -0.06564      9.24840     11.27214        -0.000493     -0.001144      0.001864
      1.93013     11.27721      9.89817        -0.000293      0.000004      0.000714
      1.95016      6.89228     10.50387        -0.000754     -0.002193     -0.001770
 -----------------------------------------------------------------------------------
    total drift:                               -0.025283     -0.010953     -0.006292
```

Strain 1 reversed is ε₄ = −3%.

```
point 1
DAV:  18    -0.511239072929E+03   -0.22185E-05   -0.98369E-07 15900   0.174E-02
   1 F= -.51123907E+03 E0= -.51123907E+03  d E =0.000000E+00
  in kB      -2.33507    -1.23675    -0.97374     0.03096    13.74311     0.05722
  largest force 215.0 meV/Å
point 2
DAV:  14    -0.511262998328E+03   -0.16002E-05   -0.42851E-06 17715   0.274E-02
   1 F= -.51126300E+03 E0= -.51126300E+03  d E =0.000000E+00
  in kB      -2.72885    -1.79226    -3.82485     0.18791    10.13077     0.10426
  largest force 56.2 meV/Å
point 3
DAV:  13    -0.511264256286E+03   -0.15263E-05   -0.32463E-06 16185   0.272E-02
   1 F= -.51126426E+03 E0= -.51126426E+03  d E =0.000000E+00
  in kB      -2.34750    -1.45731    -3.29830     0.18088    10.51742     0.16647
  largest force 35.5 meV/Å
point 4
DAV:  13    -0.511264720019E+03    0.78665E-06   -0.47583E-06 17490   0.314E-02
   1 F= -.51126472E+03 E0= -.51126472E+03  d E =0.000000E+00
  in kB      -2.46866    -1.77591    -3.39788     0.13900    10.71524     0.15877
  largest force 37.8 meV/Å
point 5
DAV:  14    -0.511265049902E+03   -0.11483E-06   -0.17513E-06 14685   0.193E-02
   1 F= -.51126505E+03 E0= -.51126505E+03  d E =0.000000E+00
  in kB      -2.46624    -1.63532    -3.28995     0.16285    10.63430     0.18236
  largest force 21.3 meV/Å
point 6
DAV:  14    -0.511265055429E+03    0.78049E-07   -0.14514E-06 13785   0.272E-02
   1 F= -.51126506E+03 E0= -.51126506E+03  d E =0.000000E+00
  in kB      -2.30184    -1.56882    -3.30927     0.18528    10.57499     0.14666
  largest force 15.3 meV/Å
point 7
DAV:  14    -0.511265072113E+03   -0.10520E-06   -0.12677E-06 13200   0.221E-02
   1 F= -.51126507E+03 E0= -.51126507E+03  d E =0.000000E+00
  in kB      -2.32281    -1.52601    -3.28195     0.17467    10.62633     0.13726
  largest force 10.4 meV/Å
point 8
DAV:  14    -0.511265025745E+03   -0.59146E-07   -0.14758E-06 13200   0.215E-02
   1 F= -.51126503E+03 E0= -.51126503E+03  d E =0.000000E+00
  in kB      -2.37292    -1.54602    -3.29718     0.18217    10.63135     0.16894
  largest force 11.2 meV/Å
point 9
DAV:  14    -0.511265077103E+03    0.15921E-06   -0.63257E-07 13155   0.133E-02
   1 F= -.51126508E+03 E0= -.51126508E+03  d E =0.000000E+00
  in kB      -2.32306    -1.54970    -3.21858     0.17878    10.60654     0.18268
  largest force 7.8 meV/Å
point 10
DAV:  14    -0.511265268365E+03   -0.82218E-09   -0.93959E-07 13110   0.166E-02
   1 F= -.51126527E+03 E0= -.51126527E+03  d E =0.000000E+00
  in kB      -2.35990    -1.62350    -3.30050     0.17439    10.59055     0.17534
  largest force 7.7 meV/Å
point 11
DAV:  14    -0.511265194549E+03   -0.61431E-07   -0.98150E-07 13110   0.192E-02
   1 F= -.51126519E+03 E0= -.51126519E+03  d E =0.000000E+00
  in kB      -2.36507    -1.62045    -3.25375     0.14303    10.62233     0.18451
  largest force 9.9 meV/Å
point 12
DAV:  14    -0.511265201767E+03   -0.44922E-07   -0.82480E-07 13110   0.135E-02
   1 F= -.51126520E+03 E0= -.51126520E+03  d E =0.000000E+00
  in kB      -2.35999    -1.57035    -3.26525     0.14981    10.62364     0.15849
  largest force 7.1 meV/Å
point 13
DAV:  14    -0.511265220133E+03    0.32492E-06   -0.63010E-07 13110   0.142E-02
   1 F= -.51126522E+03 E0= -.51126522E+03  d E =0.000000E+00
  in kB      -2.37052    -1.59277    -3.32897     0.17796    10.60867     0.16134
  largest force 8.7 meV/Å
point 14
DAV:  15    -0.511265191476E+03   -0.65650E-06   -0.15937E-05 26100   0.453E-02
   1 F= -.51126519E+03 E0= -.51126519E+03  d E =0.000000E+00
  in kB      -2.06921    -1.26848    -2.96440     0.15015    10.62622     0.15843
  largest force 6.5 meV/Å
point 15
DAV:  14    -0.511265215075E+03    0.40558E-06   -0.81299E-07 14820   0.172E-02
   1 F= -.51126522E+03 E0= -.51126522E+03  d E =0.000000E+00
  in kB      -2.30301    -1.54995    -3.24207     0.17575    10.61385     0.17470
  largest force 9.5 meV/Å
point 16
DAV:  14    -0.511265242238E+03    0.43413E-06   -0.84844E-07 13290   0.178E-02
   1 F= -.51126524E+03 E0= -.51126524E+03  d E =0.000000E+00
  in kB      -2.35160    -1.63440    -3.32110     0.17506    10.59897     0.15808
  largest force 8.1 meV/Å
point 17
DAV:  14    -0.511265121012E+03   -0.20926E-06   -0.10529E-06 13245   0.187E-02
   1 F= -.51126512E+03 E0= -.51126512E+03  d E =0.000000E+00
  in kB      -2.33936    -1.55000    -3.25532     0.16229    10.59984     0.14528
  largest force 10.7 meV/Å
point 18
DAV:  14    -0.511265246100E+03   -0.81287E-07   -0.90377E-07 13110   0.159E-02
   1 F= -.51126525E+03 E0= -.51126525E+03  d E =0.000000E+00
  in kB      -2.34434    -1.57874    -3.28684     0.17416    10.59753     0.14833
  largest force 8.2 meV/Å
point 19
DAV:  14    -0.511264439815E+03    0.10698E-05   -0.12924E-06 14775   0.193E-02
   1 F= -.51126444E+03 E0= -.51126444E+03  d E =0.000000E+00
  in kB      -2.47478    -1.84780    -3.47093     0.17176    10.59511     0.13996
  largest force 26.8 meV/Å
point 20
DAV:  14    -0.511265202418E+03   -0.18702E-05   -0.15455E-06 14190   0.220E-02
   1 F= -.51126520E+03 E0= -.51126520E+03  d E =0.000000E+00
  in kB      -2.39582    -1.60267    -3.29777     0.15033    10.62440     0.15865
  largest force 6.8 meV/Å
point 21
DAV:  14    -0.511265202768E+03   -0.36191E-07   -0.19696E-07 13110   0.705E-03
   1 F= -.51126520E+03 E0= -.51126520E+03  d E =0.000000E+00
  in kB      -2.33122    -1.53907    -3.23444     0.15082    10.62456     0.15825
  largest force 6.8 meV/Å
```

The last point's cell, positions and forces are:

```
  volume of cell :      879.66
      direct lattice vectors                 reciprocal lattice vectors
     4.048580600 -0.001000700  0.000821900     0.247000679  0.002484250  0.000398671
    -0.144585200 14.408851400 -0.207049000     0.000016912  0.069419379  0.001212605
    -0.021695100 -0.263464500 15.083158900    -0.000013227  0.000952796  0.066315733

 POSITION                                       TOTAL-FORCE (eV/Angst)
 -----------------------------------------------------------------------------------
      1.97639      2.77706      9.50087        -0.001356     -0.001877      0.001218
      3.97034      2.06148      2.10201         0.000715      0.001170     -0.000456
      3.95435      6.58812     13.61890         0.002169      0.003966     -0.005044
     -0.05760      5.19620      7.20917        -0.000530     -0.000667     -0.000170
      1.95591      9.77156      0.55197         0.001920      0.001831      0.001771
     -0.05504     12.39384      3.05618        -0.001783      0.002855      0.000161
     -0.10515     12.13344      7.53555        -0.003312      0.003957      0.000887
     -0.04630      9.76943     13.90487        -0.000272     -0.005294      0.000939
      3.99350      2.38229      5.02592         0.000278     -0.000292     -0.000435
      1.96464      0.21935      3.53131         0.000156     -0.000095     -0.002891
      2.01576      0.58149      7.22436        -0.000292     -0.001473      0.000453
      3.97346      5.27052      1.85851        -0.000070      0.000396      0.000533
     -0.08504      9.45803      5.00038        -0.000307     -0.000763      0.000775
      1.94577      7.82247      2.95159         0.001191     -0.000291     -0.000177
      1.95221      7.41082      6.79630        -0.000401     -0.000747     -0.000402
     -0.09863     12.05157     11.72399        -0.000890     -0.000429     -0.000031
      3.70688     14.11150      1.24731         0.000318     -0.001010     -0.000940
      1.95105      3.06955      2.97521         0.000039      0.000382      0.000244
     -0.06236      6.50131      4.79181         0.000186     -0.000841      0.000263
      1.97623      3.50222      7.05640         0.000033     -0.000329      0.000393
      4.00276      1.09840      9.51225        -0.000680     -0.002163     -0.001453
      1.92396      5.03609     14.36434        -0.000280      0.000016      0.001231
     -0.06791      8.25313      0.68918         0.000304      0.000426      0.000618
      1.94631     10.80723      2.93865         0.000610     -0.001177      0.001983
     -0.10372     13.66956      5.38909        -0.000294      0.001110      0.002139
      1.93593     10.20435      7.04102        -0.000743     -0.000535      0.000974
     -0.07452      7.32196      8.82807         0.000570     -0.002854      0.000058
      2.05600     11.45592     13.82156         0.001112     -0.000333      0.000356
      3.94276      3.84687     14.05308         0.000436     -0.003170      0.002009
      1.95519      7.35000      0.15465        -0.000993     -0.000477     -0.000686
      4.00313      2.72084      7.85433        -0.000374      0.003625     -0.000654
      3.90614      0.99476     14.51144         0.001363     -0.003258      0.004686
      0.13031     12.42260     14.59485        -0.000269      0.000822     -0.000770
      2.26938     12.21331      1.10792         0.000189     -0.001097     -0.002504
      1.82740      0.21594      0.60098         0.000303      0.000421      0.003533
     -0.07937     10.03273      2.12826         0.000535     -0.000633     -0.003828
     -0.08657      9.53539      8.07041         0.001476      0.002412      0.001405
      1.96094      9.94834     12.14386        -0.000872      0.002378     -0.000343
      1.92541      2.87117      0.30483         0.000244     -0.000404     -0.000794
      1.96326      4.90979      4.76471         0.000677     -0.000823      0.000422
      1.96908     -0.20317     13.06051        -0.000754      0.000381     -0.001539
      1.93838      4.24246     11.91726         0.000043      0.002252      0.000676
      3.96420      2.04274     11.99621         0.000074      0.000857     -0.000900
      1.83957     13.89739      9.96879         0.000848     -0.003834     -0.000756
      1.93401     12.07318      5.23917        -0.001612      0.000945      0.001085
     -0.06572      8.89668     10.97447         0.000640      0.003253     -0.004721
      1.92926     10.94254      9.56803        -0.000985     -0.000473      0.000264
      1.95162      6.52804     10.26421         0.000642      0.001884      0.000416
 -----------------------------------------------------------------------------------
    total drift:                               -0.017940      0.000812     -0.016333
```

Strain 2 is ε₅ = 3%.

```
point 1
DAV:  15    -0.511258147886E+03    0.19887E-05   -0.56720E-06 19845   0.273E-02
   1 F= -.51125815E+03 E0= -.51125815E+03  d E =0.000000E+00
  in kB      -1.14425    -1.71036    -1.46417    -0.19637    -0.10360   -11.50565
  largest force 266.5 meV/Å
point 2
DAV:  17    -0.511282548003E+03   -0.19986E-05   -0.15670E-06 15180   0.210E-02
   1 F= -.51128255E+03 E0= -.51128255E+03  d E =0.000000E+00
  in kB      -1.98318    -2.39536    -2.47130    -0.85023    -0.10664    -8.38251
  largest force 37.0 meV/Å
point 3
DAV:  13    -0.511282574091E+03   -0.15969E-05   -0.87552E-06 22305   0.328E-02
   1 F= -.51128257E+03 E0= -.51128257E+03  d E =0.000000E+00
  in kB      -1.95179    -2.14687    -2.28440    -0.79182    -0.09512    -8.41931
  largest force 39.1 meV/Å
point 4
DAV:  13    -0.511283305528E+03   -0.14356E-05   -0.61966E-06 20505   0.264E-02
   1 F= -.51128331E+03 E0= -.51128331E+03  d E =0.000000E+00
  in kB      -1.99002    -2.22174    -2.31299    -0.79517    -0.13877    -8.52364
  largest force 9.6 meV/Å
point 5
DAV:  14    -0.511283182195E+03    0.56447E-07   -0.13536E-06 13245   0.180E-02
   1 F= -.51128318E+03 E0= -.51128318E+03  d E =0.000000E+00
  in kB      -1.86711    -2.07379    -2.16734    -0.80693    -0.09746    -8.52095
  largest force 14.0 meV/Å
point 6
DAV:  14    -0.511283337679E+03    0.31287E-07   -0.11537E-06 13110   0.192E-02
   1 F= -.51128334E+03 E0= -.51128334E+03  d E =0.000000E+00
  in kB      -1.87324    -2.09109    -2.23414    -0.81079    -0.11367    -8.49573
  largest force 12.7 meV/Å
point 7
DAV:  14    -0.511283073084E+03   -0.10333E-06   -0.34211E-06 16740   0.238E-02
   1 F= -.51128307E+03 E0= -.51128307E+03  d E =0.000000E+00
  in kB      -1.98441    -2.27834    -2.35169    -0.83043    -0.14823    -8.48990
  largest force 16.0 meV/Å
point 8
DAV:  14    -0.511283350255E+03   -0.15294E-06   -0.10555E-06 13110   0.189E-02
   1 F= -.51128335E+03 E0= -.51128335E+03  d E =0.000000E+00
  in kB      -1.95276    -2.19363    -2.31066    -0.81778    -0.12971    -8.50041
  largest force 8.4 meV/Å
point 9
DAV:  14    -0.511283272798E+03   -0.46697E-07   -0.89350E-07 13110   0.153E-02
   1 F= -.51128327E+03 E0= -.51128327E+03  d E =0.000000E+00
  in kB      -1.90783    -2.13430    -2.21974    -0.81794    -0.13835    -8.50573
  largest force 19.2 meV/Å
point 10
DAV:  14    -0.511283369162E+03    0.30121E-06   -0.64674E-07 13110   0.100E-02
   1 F= -.51128337E+03 E0= -.51128337E+03  d E =0.000000E+00
  in kB      -1.90548    -2.11467    -2.21945    -0.82497    -0.14207    -8.48265
  largest force 3.4 meV/Å
point 11
DAV:  14    -0.511283369208E+03   -0.17877E-07   -0.95197E-08 13110   0.478E-03
   1 F= -.51128337E+03 E0= -.51128337E+03  d E =0.000000E+00
  in kB      -1.90676    -2.11628    -2.21933    -0.82513    -0.14110    -8.48244
  largest force 3.3 meV/Å
```

The last point's cell, positions and forces are:

```
  volume of cell :      879.66
      direct lattice vectors                 reciprocal lattice vectors
     4.048592700 -0.000988600  0.061535800     0.247050845  0.002478270 -0.003344355
    -0.144448900 14.408987700  0.006917000     0.000014346  0.069401190  0.000171099
     0.204543900 -0.037225500 15.082275100    -0.001007976 -0.000041940  0.066316561

 POSITION                                       TOTAL-FORCE (eV/Angst)
 -----------------------------------------------------------------------------------
      2.10116      2.92763      9.58001        -0.000300      0.000286     -0.000167
      3.99394      2.09587      2.18569         0.001424      0.000832      0.000357
      0.18575      6.85278     13.70621        -0.000357      0.000177     -0.000456
      0.04774      5.29758      7.28434        -0.001574     -0.000388      0.000647
      1.96728      9.77488      0.74395        -0.000401     -0.001983      0.001974
     -0.01846     12.41780      3.21427         0.001600     -0.000757      0.000206
     -0.01739     12.22510      7.68063        -0.002768      0.001104     -0.001254
      0.16327      9.98792     14.07271        -0.000389      0.002115      0.000926
      4.05249      2.45478      5.11709         0.000621     -0.000608     -0.000563
      1.98280      0.29504      3.55761         0.000728      0.000277      0.000854
      2.10090      0.66283      7.26049         0.000237     -0.001387     -0.001434
     -0.01821      5.29593      1.92313         0.000497     -0.000458      0.001002
      0.00946      9.51790      5.15215         0.000095     -0.000281      0.000059
      2.00855      7.84520      3.10477        -0.000292     -0.001424      0.001216
      2.07232      7.50431      6.94582        -0.000046     -0.000770      0.002183
      0.08329     12.23661     11.90320        -0.000070      0.001088     -0.000208
      3.67472     14.12490      1.49669         0.000511     -0.000010      0.000502
      1.98087      3.13385      3.03976         0.000209     -0.000151      0.000144
      0.03077      6.56774      4.90404         0.000024     -0.000196      0.000395
      2.09928      3.58790      7.12676        -0.000100     -0.000465     -0.000066
      4.16334      1.24882      9.62364         0.000338     -0.000011      0.000691
      2.17262      5.28315     14.44298        -0.000238      0.000037     -0.000115
     -0.04690      8.25255      0.83314        -0.000138     -0.000254     -0.000038
      1.96359     10.81493      3.15193         0.000598      0.000199     -0.000685
     -0.04115     13.74838      5.56519         0.000126     -0.000159     -0.000037
      2.05578     10.31535      7.24601        -0.000426      0.000276      0.000529
      0.04684      7.46922      8.95863         0.000419      0.000007      0.000792
      2.25708     11.66214     14.03406        -0.000077     -0.000121     -0.000160
      4.19158      4.08707     14.15491        -0.001956      0.001067     -0.000823
      1.98445      7.35629      0.29320         0.000199      0.001263     -0.003010
      4.12213      2.82147      7.94649         0.000815      0.000684      0.001146
      4.12015      1.21479     14.58346        -0.000920      0.002474      0.000477
      0.33940     12.65073     14.78759         0.001794     -0.000934      0.001249
      2.25395     12.21316      1.32716        -0.000258      0.000152      0.000822
      1.80541      0.22618      0.63107        -0.000632      0.000957      0.001097
     -0.06054     10.04383      2.28057         0.000940     -0.000485     -0.001933
      0.03345      9.66539      8.22911        -0.000568      0.000166     -0.001388
      2.14412     10.14222     12.34513         0.000218     -0.001786     -0.000822
      1.93972      2.88820      0.36511         0.000361      0.000528      0.000457
      2.05492      4.97623      4.86084         0.000030     -0.000125     -0.000660
      2.17445     -0.00583     13.08896         0.000264      0.000355     -0.000353
      2.15245      4.42614     12.01218        -0.000513      0.000610      0.000101
      4.16422      2.24844     12.09396        -0.000235     -0.000741     -0.000040
      2.01010     14.05364     10.22507         0.000014      0.000332      0.000109
      1.99960     12.14791      5.42883        -0.000546      0.001681     -0.001523
      0.11423      9.06690     11.12927         0.000509     -0.001021     -0.000661
      2.08001     11.10515      9.76233         0.000127     -0.000058     -0.000202
      2.06057      6.70325     10.41030         0.000109     -0.002091     -0.001338
 -----------------------------------------------------------------------------------
    total drift:                                0.023597     -0.023522     -0.030013
```

Strain 2 reversed is ε₅ = −3%.

```
point 1
DAV:  18    -0.511258168343E+03   -0.34518E-06   -0.15206E-06 16035   0.205E-02
   1 F= -.51125817E+03 E0= -.51125817E+03  d E =0.000000E+00
  in kB      -1.78100    -2.28732    -2.18562     0.18310     0.06063    11.46516
  largest force 271.1 meV/Å
point 2
DAV:  17    -0.511281226707E+03   -0.75142E-06   -0.17973E-06 15180   0.236E-02
   1 F= -.51128123E+03 E0= -.51128123E+03  d E =0.000000E+00
  in kB      -2.23365    -2.65066    -2.30182     0.79071     0.18200     8.38317
  largest force 30.4 meV/Å
point 3
DAV:  12    -0.511281502292E+03    0.95926E-06   -0.21621E-06 15180   0.244E-02
   1 F= -.51128150E+03 E0= -.51128150E+03  d E =0.000000E+00
  in kB      -2.22655    -2.62152    -2.39020     0.73980     0.09363     8.40395
  largest force 17.8 meV/Å
point 4
DAV:  13    -0.511281908152E+03   -0.73378E-06   -0.16180E-06 14535   0.192E-02
   1 F= -.51128191E+03 E0= -.51128191E+03  d E =0.000000E+00
  in kB      -2.13537    -2.56319    -2.26364     0.72014     0.14372     8.51309
  largest force 11.8 meV/Å
point 5
DAV:  14    -0.511281882319E+03   -0.27773E-06   -0.68716E-07 13110   0.183E-02
   1 F= -.51128188E+03 E0= -.51128188E+03  d E =0.000000E+00
  in kB      -2.09829    -2.53572    -2.26672     0.71750     0.13836     8.50743
  largest force 13.3 meV/Å
point 6
DAV:  14    -0.511281912805E+03    0.12893E-07   -0.68469E-07 13110   0.163E-02
   1 F= -.51128191E+03 E0= -.51128191E+03  d E =0.000000E+00
  in kB      -2.07982    -2.46961    -2.18394     0.72867     0.14387     8.50958
  largest force 11.0 meV/Å
point 7
DAV:  14    -0.511281960227E+03   -0.12771E-06   -0.67155E-07 13110   0.146E-02
   1 F= -.51128196E+03 E0= -.51128196E+03  d E =0.000000E+00
  in kB      -2.05232    -2.45100    -2.17607     0.72352     0.13100     8.52899
  largest force 6.4 meV/Å
point 8
DAV:  14    -0.511281959169E+03   -0.82196E-07   -0.49355E-07 13110   0.950E-03
   1 F= -.51128196E+03 E0= -.51128196E+03  d E =0.000000E+00
  in kB      -2.03202    -2.42117    -2.15262     0.71579     0.12739     8.53311
  largest force 11.2 meV/Å
point 9
DAV:  14    -0.511281950204E+03    0.27387E-07   -0.73775E-07 13110   0.980E-03
   1 F= -.51128195E+03 E0= -.51128195E+03  d E =0.000000E+00
  in kB      -2.00014    -2.38249    -2.12261     0.71883     0.12287     8.54155
  largest force 6.3 meV/Å
point 10
DAV:  14    -0.511281961366E+03   -0.14746E-06   -0.50691E-07 13110   0.126E-02
   1 F= -.51128196E+03 E0= -.51128196E+03  d E =0.000000E+00
  in kB      -1.98175    -2.38154    -2.13357     0.71835     0.11251     8.53526
  largest force 8.3 meV/Å
point 11
DAV:  14    -0.511279976079E+03   -0.42002E-06   -0.14998E-06 15000   0.228E-02
   1 F= -.51127998E+03 E0= -.51127998E+03  d E =0.000000E+00
  in kB      -1.94541    -2.48860    -2.26096     0.68121     0.06983     8.51376
  largest force 34.8 meV/Å
point 12
DAV:  14    -0.511281953633E+03   -0.50592E-06   -0.15928E-06 14685   0.198E-02
   1 F= -.51128195E+03 E0= -.51128195E+03  d E =0.000000E+00
  in kB      -2.10779    -2.54068    -2.26655     0.71563     0.11303     8.52888
  largest force 7.4 meV/Å
point 13
DAV:  14    -0.511281857421E+03    0.11661E-06   -0.67834E-07 13110   0.164E-02
   1 F= -.51128186E+03 E0= -.51128186E+03  d E =0.000000E+00
  in kB      -2.00962    -2.47178    -2.17762     0.72330     0.09085     8.54237
  largest force 6.7 meV/Å
point 14
DAV:  14    -0.511281960839E+03    0.86169E-07   -0.46958E-07 13110   0.919E-03
   1 F= -.51128196E+03 E0= -.51128196E+03  d E =0.000000E+00
  in kB      -1.99714    -2.43910    -2.15970     0.71599     0.10312     8.54697
  largest force 8.2 meV/Å
point 15
DAV:  19    -0.511281952013E+03   -0.20972E-05   -0.13678E-06 15675   0.202E-02
   1 F= -.51128195E+03 E0= -.51128195E+03  d E =0.000000E+00
  in kB      -1.95993    -2.33766    -2.08005     0.72012     0.12300     8.54091
  largest force 8.9 meV/Å
point 16
DAV:  14    -0.511281951960E+03   -0.37820E-07   -0.75266E-07 14235   0.146E-02
   1 F= -.51128195E+03 E0= -.51128195E+03  d E =0.000000E+00
  in kB      -1.99592    -2.40738    -2.14501     0.70749     0.10751     8.55314
  largest force 9.2 meV/Å
point 17
DAV:  14    -0.511281913654E+03   -0.10131E-06   -0.96960E-07 13155   0.161E-02
   1 F= -.51128191E+03 E0= -.51128191E+03  d E =0.000000E+00
  in kB      -2.03953    -2.44500    -2.14136     0.72457     0.12586     8.54524
  largest force 9.4 meV/Å
point 18
DAV:  14    -0.511281962577E+03   -0.12990E-06   -0.48454E-07 13110   0.129E-02
   1 F= -.51128196E+03 E0= -.51128196E+03  d E =0.000000E+00
  in kB      -2.07038    -2.49823    -2.20830     0.71766     0.12437     8.56085
  largest force 5.5 meV/Å
point 19
DAV:  14    -0.511281963209E+03   -0.54060E-08   -0.94527E-08 13110   0.478E-03
   1 F= -.51128196E+03 E0= -.51128196E+03  d E =0.000000E+00
  in kB      -2.01540    -2.44252    -2.15291     0.71750     0.12379     8.56081
  largest force 5.3 meV/Å
```

The last point's cell, positions and forces are:

```
  volume of cell :      879.66
      direct lattice vectors                 reciprocal lattice vectors
     4.048568500 -0.000988600 -0.059921600     0.247061689  0.002478270  0.004067332
    -0.144721500 14.408987700  0.011254600     0.000019487  0.069401190  0.000171606
    -0.247934100 -0.037225500 15.082925900     0.000981515 -0.000041940  0.066316164

 POSITION                                       TOTAL-FORCE (eV/Angst)
 -----------------------------------------------------------------------------------
      1.83522      2.93231      9.51951         0.001925     -0.004424     -0.002285
      3.94587      2.08971      2.06858         0.000312     -0.000569      0.000491
      3.67534      6.85056     13.65103         0.001303     -0.002129      0.003579
     -0.17084      5.29878      7.28346        -0.001461     -0.000060      0.000016
      1.94668      9.77880      0.68831         0.000145     -0.001965     -0.002886
     -0.07551     12.41606      3.24392         0.000481     -0.000486     -0.000085
     -0.16243     12.23458      7.68943        -0.000386      0.000394     -0.002980
     -0.24969      9.97866     14.06588         0.000467     -0.000333     -0.001401
     -0.10626      2.44134      5.05410         0.000491     -0.000042     -0.000289
      1.95509      0.26763      3.47921         0.000316     -0.000528     -0.000387
      1.94004      0.66436      7.19824         0.000626     -0.001707      0.001173
      3.91566      5.29764      1.86656        -0.000207     -0.000233      0.001008
     -0.17488      9.51766      5.15221         0.000174      0.000164      0.000272
      1.89501      7.84828      3.04994         0.000328      0.000455     -0.000605
      1.83465      7.50308      6.88447        -0.000985     -0.000624      0.001674
     -0.28015     12.23430     11.90916        -0.000191      0.001706     -0.000743
      3.72363     14.11454      1.37895         0.000513     -0.000292      0.000036
      1.92242      3.12403      2.98702        -0.000016     -0.000103      0.000072
      3.89188      6.56503      4.84131        -0.000129      0.000016      0.000580
      1.84503      3.58924      7.06793        -0.000320      0.000208      0.000232
      3.83314      1.25378      9.50755         0.000353     -0.000281      0.000242
      1.66958      5.28668     14.38662         0.000089     -0.000849      0.000392
     -0.08743      8.25695      0.83596         0.000234      0.000083     -0.000366
      1.93481     10.82858      3.08678         0.000294     -0.000430      0.000739
     -0.15870     13.75090      5.56423        -0.000124      0.000296      0.000300
      1.81892     10.31526      7.18739        -0.000685     -0.000219      0.000403
     -0.19630      7.46935      8.95861         0.000002      0.000085      0.000232
      1.85629     11.66524     13.96417         0.000254     -0.000052      0.000120
      3.68686      4.08961     14.04231        -0.001077      0.001019     -0.001577
      1.92649      7.36171      0.23354        -0.000685     -0.000138      0.002296
      3.87405      2.82521      7.82704         0.000984     -0.000979      0.000743
      3.66821      1.23542     14.48030        -0.000110      0.002206      0.001559
     -0.06911     12.62188     14.79221         0.000144      0.004117     -0.000900
      2.28833     12.21210      1.24890         0.001509      0.000828     -0.001494
      1.83122      0.22726      0.56992        -0.000247      0.001726      0.000948
     -0.09208     10.05603      2.27696        -0.000811     -0.001054      0.001702
     -0.20438      9.66637      8.22745         0.000223     -0.002093     -0.002954
      1.77969     10.13734     12.28281        -0.001104     -0.000793      0.000451
      1.90230      2.89415      0.31570         0.000568     -0.001486      0.000291
      1.86977      4.97256      4.80090        -0.000142      0.000416     -0.000013
      1.76523     -0.00562     13.03171        -0.000628      0.000157     -0.000571
      1.71614      4.42795     11.95466        -0.000513      0.000763      0.000080
      3.75676      2.24838     11.98111        -0.000321      0.001234      0.000541
      1.66257     14.05641     10.17033         0.000059      0.001608     -0.000096
      1.87866     12.14807      5.37670         0.000003      0.000612      0.000472
     -0.24602      9.06971     11.12423        -0.000014      0.001232     -0.000475
      1.78083     11.10622      9.70430        -0.000854      0.001517      0.000123
      1.84118      6.70618     10.35321        -0.000787      0.001032     -0.000663
 -----------------------------------------------------------------------------------
    total drift:                                0.024879     -0.020710     -0.010090
```

Strain 3 is ε₆ = 3%.

```
point 1
DAV:  20    -0.511241418979E+03   -0.75364E-06   -0.18099E-06 15360   0.247E-02
   1 F= -.51124142E+03 E0= -.51124142E+03  d E =0.000000E+00
  in kB      -1.65992    -2.50404    -2.20851   -13.49496     0.01217    -0.19041
  largest force 286.8 meV/Å
point 2
DAV:  16    -0.511272798417E+03    0.17436E-05   -0.18939E-05 28800   0.906E-02
   1 F= -.51127280E+03 E0= -.51127280E+03  d E =0.000000E+00
  in kB      -2.77329    -3.49731    -2.65258    -9.25205    -0.09959    -0.81932
  largest force 24.3 meV/Å
point 3
DAV:  14    -0.511273417290E+03    0.28210E-06   -0.15903E-06 14460   0.235E-02
   1 F= -.51127342E+03 E0= -.51127342E+03  d E =0.000000E+00
  in kB      -2.65405    -3.27319    -2.32865    -9.34323    -0.15855    -0.72151
  largest force 20.6 meV/Å
point 4
DAV:  11    -0.511273811570E+03   -0.12492E-05   -0.24931E-06 14925   0.287E-02
   1 F= -.51127381E+03 E0= -.51127381E+03  d E =0.000000E+00
  in kB      -2.63733    -3.28014    -2.32780    -9.54022    -0.12462    -0.70030
  largest force 12.3 meV/Å
point 5
DAV:  14    -0.511273747296E+03   -0.43656E-07   -0.10357E-06 13110   0.154E-02
   1 F= -.51127375E+03 E0= -.51127375E+03  d E =0.000000E+00
  in kB      -2.53178    -3.21363    -2.27804    -9.47665    -0.08154    -0.70364
  largest force 14.9 meV/Å
point 6
DAV:  14    -0.511273831609E+03    0.21729E-06   -0.70367E-07 13110   0.164E-02
   1 F= -.51127383E+03 E0= -.51127383E+03  d E =0.000000E+00
  in kB      -2.49438    -3.14227    -2.25053    -9.48261    -0.10992    -0.70996
  largest force 9.5 meV/Å
point 7
DAV:  14    -0.511273802171E+03   -0.21085E-06   -0.57577E-07 13110   0.121E-02
   1 F= -.51127380E+03 E0= -.51127380E+03  d E =0.000000E+00
  in kB      -2.45140    -3.07461    -2.20604    -9.51287    -0.11585    -0.72580
  largest force 9.9 meV/Å
point 8
DAV:  14    -0.511273876165E+03    0.58122E-06   -0.60573E-07 13110   0.209E-02
   1 F= -.51127388E+03 E0= -.51127388E+03  d E =0.000000E+00
  in kB      -2.51283    -3.12964    -2.28281    -9.53936    -0.10952    -0.70477
  largest force 7.8 meV/Å
point 9
DAV:  14    -0.511273824620E+03   -0.11607E-06   -0.10316E-06 13155   0.185E-02
   1 F= -.51127382E+03 E0= -.51127382E+03  d E =0.000000E+00
  in kB      -2.50199    -3.11123    -2.26488    -9.54159    -0.11898    -0.68613
  largest force 16.4 meV/Å
point 10
DAV:  14    -0.511273922007E+03   -0.60427E-07   -0.80131E-07 13110   0.149E-02
   1 F= -.51127392E+03 E0= -.51127392E+03  d E =0.000000E+00
  in kB      -2.49240    -3.14156    -2.27866    -9.52003    -0.12764    -0.71950
  largest force 6.5 meV/Å
point 11
DAV:  14    -0.511273783639E+03    0.31182E-06   -0.10347E-06 13155   0.235E-02
   1 F= -.51127378E+03 E0= -.51127378E+03  d E =0.000000E+00
  in kB      -2.47987    -3.10340    -2.27258    -9.55815    -0.07502    -0.71686
  largest force 7.4 meV/Å
point 12
DAV:  14    -0.511273897024E+03   -0.68554E-07   -0.68130E-07 13110   0.107E-02
   1 F= -.51127390E+03 E0= -.51127390E+03  d E =0.000000E+00
  in kB      -2.46459    -3.07117    -2.24969    -9.56193    -0.09493    -0.72776
  largest force 12.1 meV/Å
point 13
DAV:  14    -0.511271189906E+03    0.10533E-05   -0.14734E-06 15180   0.175E-02
   1 F= -.51127119E+03 E0= -.51127119E+03  d E =0.000000E+00
  in kB      -2.93266    -3.44405    -2.67125    -9.51154    -0.27532    -0.75408
  largest force 44.4 meV/Å
point 14
DAV:  15    -0.511273915613E+03    0.13677E-05   -0.11006E-05 23550   0.337E-02
   1 F= -.51127392E+03 E0= -.51127392E+03  d E =0.000000E+00
  in kB      -2.19587    -2.83139    -1.97142    -9.51925    -0.12727    -0.71961
  largest force 6.3 meV/Å
point 15
DAV:  14    -0.511273851496E+03    0.27488E-06   -0.70282E-07 14640   0.216E-02
   1 F= -.51127385E+03 E0= -.51127385E+03  d E =0.000000E+00
  in kB      -2.45754    -3.06623    -2.23116    -9.53641    -0.08961    -0.71199
  largest force 10.2 meV/Å
point 16
DAV:  14    -0.511273917527E+03    0.65885E-06   -0.44400E-07 13200   0.105E-02
   1 F= -.51127392E+03 E0= -.51127392E+03  d E =0.000000E+00
  in kB      -2.44359    -3.03821    -2.22667    -9.54515    -0.10558    -0.73653
  largest force 5.1 meV/Å
point 17
DAV:  14    -0.511273919329E+03   -0.12267E-07   -0.89817E-08 13110   0.520E-03
   1 F= -.51127392E+03 E0= -.51127392E+03  d E =0.000000E+00
  in kB      -2.45648    -3.05085    -2.23903    -9.54529    -0.10549    -0.73659
  largest force 6.3 meV/Å
```

The last point's cell, positions and forces are:

```
  volume of cell :      879.66
      direct lattice vectors                 reciprocal lattice vectors
     4.048565800  0.059740100  0.000807100     0.247019083 -0.001227016  0.000361407
     0.071549600 14.406818900  0.009085800    -0.001024336  0.069416555  0.000171314
    -0.022253500 -0.037550900 15.082600500    -0.000012601 -0.000041751  0.066301441

 POSITION                                       TOTAL-FORCE (eV/Angst)
 -----------------------------------------------------------------------------------
      1.99471      2.95981      9.54904        -0.001138      0.000601      0.000240
      3.99812      2.14768      2.12584         0.000809      0.001267     -0.000969
      4.04138      6.91644     13.70932         0.000982      0.002982     -0.002760
      4.06074      5.35737      7.28438        -0.000610     -0.002767      0.000165
      2.09717      9.81690      0.71710         0.000966      0.000615     -0.000029
      0.11959     12.41052      3.25086        -0.002594      0.000147      0.000384
      0.07476     12.23020      7.68723        -0.006167      0.001252     -0.000384
      0.13729      9.98488     14.06692        -0.001026      0.001532      0.000541
      4.01534      2.50716      5.05410         0.000014     -0.000459     -0.000357
      1.95676      0.29782      3.52125         0.000269      0.000078      0.000605
      2.01195      0.69242      7.23120        -0.000287     -0.000865      0.000212
      4.03777      5.35324      1.92485         0.000424      0.000156      0.000460
      0.04272      9.51425      5.15217         0.000429     -0.000432     -0.000095
      2.05748      7.87744      3.07314        -0.000480     -0.000100      0.000268
      2.06006      7.53092      6.91641         0.000106     -0.002287      0.001297
      0.11324     12.23513     11.90564         0.000281      0.002170      0.000305
      3.94084     14.16761      1.45213        -0.000430      0.000243     -0.001128
      1.97081      3.15106      3.01289         0.000577      0.000312     -0.000529
      4.01516      6.62284      4.90168         0.000382      0.000588      0.000157
      2.00612      3.61435      7.09313         0.000110     -0.000015      0.000248
      4.02874      1.31083      9.56233         0.000595     -0.000563     -0.000099
      1.97948      5.31334     14.41896         0.000650      0.000618      0.000356
      0.05545      8.25687      0.83504         0.000403      0.000348      0.000463
      2.09930     10.85581      3.11750         0.000263      0.000271     -0.000278
      4.09790     13.80656      5.56979         0.000274      0.000092     -0.000314
      2.08595     10.34061      7.21744         0.000474      0.000087      0.000157
      0.08441      7.46709      8.95997        -0.000054      0.000212      0.000098
      2.24661     11.69718     13.99463        -0.000004     -0.000027     -0.000186
      3.99063      4.14810     14.09165        -0.000119     -0.001358      0.000457
      2.07869      7.39147      0.26373        -0.000728     -0.000726     -0.000372
      4.03355      2.88158      7.88404         0.000242      0.000692      0.000508
      3.92149      1.27402     14.52505        -0.000224     -0.001497     -0.000576
      0.32238     12.66077     14.77610         0.000614     -0.000670      0.001082
      2.47480     12.25045      1.28857         0.000505      0.000156     -0.000698
      1.84210      0.25331      0.60380         0.000275     -0.000733      0.000776
      0.06935     10.05222      2.27930        -0.000472      0.000234     -0.000528
      0.07124      9.66420      8.22869         0.001095     -0.000522     -0.002280
      2.15673     10.16999     12.31266         0.000936     -0.001659     -0.001607
      1.95781      2.91549      0.33858         0.000459      0.000494      0.000120
      2.00278      5.00140      4.82720        -0.000113     -0.000142     -0.000586
      1.99513      0.02118     13.06097        -0.000181     -0.000652      0.002052
      1.97254      4.45865     11.98580         0.000057      0.000556      0.001671
      4.00201      2.30815     12.03361        -0.000224     -0.000430      0.001199
      2.09352     14.08498     10.19960         0.000562      0.000386      0.001256
      2.09784     12.17481      5.40773        -0.000183      0.000804     -0.000999
      0.13456      9.07354     11.12226         0.001065     -0.000019      0.001152
      2.11903     11.13678      9.73168         0.000278     -0.000446     -0.000020
      2.12768      6.73639     10.38570         0.000941     -0.000524     -0.001436
 -----------------------------------------------------------------------------------
    total drift:                               -0.007238     -0.019704      0.007854
```

Strain 3 reversed is ε₆ = −3%.

```
point 1
DAV:  17    -0.511242070961E+03    0.13752E-05   -0.19535E-06 16350   0.237E-02
   1 F= -.51124207E+03 E0= -.51124207E+03  d E =0.000000E+00
  in kB      -1.45316    -1.11049    -2.17611    13.46781     0.10225     0.18756
  largest force 288.1 meV/Å
point 2
DAV:  19    -0.511273533389E+03   -0.20498E-05   -0.14866E-06 15000   0.289E-02
   1 F= -.51127353E+03 E0= -.51127353E+03  d E =0.000000E+00
  in kB      -1.53333    -1.37434    -2.23189     9.19965     0.27793     0.92101
  largest force 23.1 meV/Å
point 3
DAV:  13    -0.511274197452E+03   -0.29378E-06   -0.67203E-06 19455   0.322E-02
   1 F= -.51127420E+03 E0= -.51127420E+03  d E =0.000000E+00
  in kB      -1.76856    -1.41609    -2.46075     9.41147     0.17970     0.82739
  largest force 25.4 meV/Å
point 4
DAV:  12    -0.511274672822E+03    0.33760E-07   -0.16440E-06 15045   0.248E-02
   1 F= -.51127467E+03 E0= -.51127467E+03  d E =0.000000E+00
  in kB      -1.72949    -1.31856    -2.37079     9.50686     0.22692     0.78911
  largest force 15.7 meV/Å
point 5
DAV:  14    -0.511274512761E+03   -0.94533E-06   -0.12657E-06 13605   0.197E-02
   1 F= -.51127451E+03 E0= -.51127451E+03  d E =0.000000E+00
  in kB      -1.62213    -1.25376    -2.21742     9.52647     0.23077     0.83964
  largest force 17.3 meV/Å
point 6
DAV:  14    -0.511274826028E+03   -0.89854E-06   -0.14911E-06 13110   0.182E-02
   1 F= -.51127483E+03 E0= -.51127483E+03  d E =0.000000E+00
  in kB      -1.62105    -1.24662    -2.27756     9.47452     0.22879     0.80920
  largest force 10.7 meV/Å
point 7
DAV:  14    -0.511274816874E+03   -0.21224E-07   -0.71553E-07 13110   0.147E-02
   1 F= -.51127482E+03 E0= -.51127482E+03  d E =0.000000E+00
  in kB      -1.65173    -1.32265    -2.31199     9.45629     0.22200     0.82400
  largest force 8.6 meV/Å
point 8
DAV:  14    -0.511274828352E+03    0.55894E-07   -0.55444E-07 13110   0.976E-03
   1 F= -.51127483E+03 E0= -.51127483E+03  d E =0.000000E+00
  in kB      -1.62799    -1.27165    -2.27403     9.48707     0.21947     0.80264
  largest force 10.4 meV/Å
point 9
DAV:  14    -0.511274756914E+03    0.63733E-06   -0.47311E-07 13110   0.121E-02
   1 F= -.51127476E+03 E0= -.51127476E+03  d E =0.000000E+00
  in kB      -1.66873    -1.30826    -2.35557     9.53068     0.21433     0.78518
  largest force 12.8 meV/Å
point 10
DAV:  14    -0.511274849489E+03    0.72840E-07   -0.60751E-07 13110   0.975E-03
   1 F= -.51127485E+03 E0= -.51127485E+03  d E =0.000000E+00
  in kB      -1.63878    -1.28786    -2.32004     9.49291     0.21921     0.81021
  largest force 8.7 meV/Å
point 11
DAV:  14    -0.511274121510E+03    0.21182E-06   -0.15192E-06 14235   0.293E-02
   1 F= -.51127412E+03 E0= -.51127412E+03  d E =0.000000E+00
  in kB      -1.72904    -1.33603    -2.41460     9.38460     0.23850     0.85966
  largest force 24.8 meV/Å
point 12
DAV:  20    -0.511274810216E+03   -0.22355E-05   -0.21478E-06 15765   0.242E-02
   1 F= -.51127481E+03 E0= -.51127481E+03  d E =0.000000E+00
  in kB      -1.48744    -1.15436    -2.14596     9.45628     0.22105     0.82446
  largest force 9.5 meV/Å
point 13
DAV:  14    -0.511274692586E+03    0.18677E-07   -0.83963E-07 14235   0.140E-02
   1 F= -.51127469E+03 E0= -.51127469E+03  d E =0.000000E+00
  in kB      -1.72382    -1.32245    -2.36726     9.48112     0.23379     0.77413
  largest force 20.0 meV/Å
point 14
DAV:  14    -0.511274823473E+03   -0.13856E-06   -0.70790E-07 13245   0.171E-02
   1 F= -.51127482E+03 E0= -.51127482E+03  d E =0.000000E+00
  in kB      -1.72103    -1.35235    -2.38490     9.48617     0.21755     0.80655
  largest force 8.8 meV/Å
point 15
DAV:  14    -0.511274666616E+03   -0.61023E-06   -0.92821E-07 13110   0.214E-02
   1 F= -.51127467E+03 E0= -.51127467E+03  d E =0.000000E+00
  in kB      -1.62216    -1.26553    -2.30188     9.49643     0.22862     0.83403
  largest force 30.8 meV/Å
point 16
DAV:  14    -0.511274874190E+03   -0.16634E-06   -0.59347E-07 13110   0.102E-02
   1 F= -.51127487E+03 E0= -.51127487E+03  d E =0.000000E+00
  in kB      -1.64994    -1.29768    -2.33283     9.48207     0.22439     0.81199
  largest force 3.9 meV/Å
point 17
DAV:  14    -0.511274873944E+03   -0.16887E-07   -0.12231E-07 13110   0.868E-03
   1 F= -.51127487E+03 E0= -.51127487E+03  d E =0.000000E+00
  in kB      -1.62826    -1.27501    -2.30996     9.48220     0.22419     0.81192
  largest force 4.5 meV/Å
```

The last point's cell, positions and forces are:

```
  volume of cell :      879.66
      direct lattice vectors                 reciprocal lattice vectors
     4.048595400 -0.061717300  0.000807100     0.247093451  0.006184671  0.000361407
    -0.360720000 14.411156500  0.009085800     0.001058168  0.069417062  0.000171314
    -0.021136700 -0.036900100 15.082600500    -0.000013860 -0.000042148  0.066301441

 POSITION                                       TOTAL-FORCE (eV/Angst)
 -----------------------------------------------------------------------------------
      1.94053      2.89502      9.55504        -0.000256     -0.001544      0.001234
      3.93937      2.04157      2.12917         0.001694     -0.000492     -0.000263
     -0.19159      6.86064     13.70249        -0.000428      0.000552     -0.000725
     -0.13742      5.30044      7.28488         0.000403      0.000260      0.001136
      1.81353      9.74204      0.71215         0.000241      0.000625     -0.000366
     -0.21311     12.41488      3.21077         0.000415     -0.001083      0.000417
     -0.25982     12.22166      7.67985        -0.002992     -0.000622      0.003298
     -0.22319      9.98251     14.06900        -0.000170      0.000476      0.000417
      3.97854      2.39315      5.06122         0.000842      0.000112     -0.000245
      1.97398      0.26552      3.51883        -0.000429      0.000031     -0.000455
      2.03333      0.63014      7.23202        -0.000858      0.000001     -0.000530
      3.91088      5.23892      1.92503         0.001015      0.000010     -0.000152
     -0.21154      9.51741      5.15135        -0.000728      0.000636     -0.000526
      1.85397      7.81339      3.07394         0.000319      0.000553      0.000023
      1.83474      7.47959      6.91994         0.000403     -0.000417      0.000170
     -0.29856     12.23096     11.91050        -0.000168      0.000938      0.000032
      3.46498     14.07237      1.43005         0.000339      0.000037     -0.000169
      1.93089      3.10497      3.01403        -0.000025      0.000057      0.000134
     -0.09247      6.56805      4.90471        -0.000061     -0.000255      0.000136
      1.93970      3.55388      7.09734         0.000093     -0.000259      0.000056
      3.96895      1.19105      9.56555         0.000029      0.000396     -0.000101
      1.86118      5.25871     14.41126         0.000096      0.000223      0.000040
     -0.19262      8.25177      0.83348         0.000189      0.000213     -0.000222
      1.80192     10.78061      3.12226         0.000066     -0.000161     -0.000044
     -0.24876     13.74620      5.55893        -0.000170      0.000051      0.000017
      1.78605     10.28888      7.21811        -0.000704      0.000087     -0.000085
      3.81016      7.40712      8.96018         0.000244     -0.000269      0.000127
      1.86625     11.63149     14.00247         0.000132      0.000137      0.000081
      3.88781      4.03458     14.09077        -0.001313     -0.000813     -0.000044
      1.82840      7.32908      0.26045        -0.000788     -0.000104      0.000502
      3.96434      2.76556      7.89084        -0.000078     -0.000615     -0.000087
      3.87258      1.17748     14.53812        -0.000664      0.000003      0.000697
     -0.05469     12.61471     14.80476        -0.000514      0.001042     -0.000506
      2.06469     12.17545      1.29075        -0.000124     -0.000383     -0.000202
      1.80242      0.20333      0.60152        -0.000532      0.000122      0.000529
     -0.21951     10.04593      2.27581        -0.000626     -0.000700     -0.001028
     -0.24511      9.66438      8.22632         0.002750     -0.000395     -0.000409
      1.76998     10.10272     12.31868         0.000947      0.000180      0.000657
      1.88580      2.86979      0.34081         0.000286     -0.000262     -0.000960
      1.92212      4.94708      4.83478        -0.000228      0.000766      0.001009
      1.94761     -0.03063     13.06416         0.000445      0.000723     -0.000644
      1.89828      4.39861     11.98202         0.000221      0.001081      0.000005
      3.92286      2.18823     12.03737         0.000236      0.000124     -0.000149
      1.58080     14.02814     10.19962         0.000339     -0.001142     -0.000781
      1.77955     12.11744      5.39608         0.000731     -0.001657     -0.001403
      3.78469      9.01065     11.12308         0.000405     -0.000056     -0.000140
      1.74506     11.08042      9.73413        -0.000951      0.000938     -0.000900
      1.77015      6.67829     10.38537        -0.000075      0.000857      0.000419
 -----------------------------------------------------------------------------------
    total drift:                               -0.008268     -0.012206      0.020317
```

Strain 4 is ε₁ = 2%.

```
point 1
DAV:  16    -0.511206660315E+03    0.79639E-06   -0.22301E-06 16605   0.252E-02
   1 F= -.51120666E+03 E0= -.51120666E+03  d E =0.000000E+00
  in kB     -28.65908    -8.64659    -7.44147    -0.02117     0.07007     0.10566
  largest force 180.8 meV/Å
point 2
DAV:  17    -0.511224435643E+03   -0.22252E-05   -0.24395E-06 15180   0.260E-02
   1 F= -.51122444E+03 E0= -.51122444E+03  d E =0.000000E+00
  in kB     -25.37150    -7.51852    -7.17844    -0.18414     0.02009     0.19023
  largest force 35.4 meV/Å
point 3
DAV:  14    -0.511225063612E+03    0.13050E-05   -0.16369E-06 14865   0.192E-02
   1 F= -.51122506E+03 E0= -.51122506E+03  d E =0.000000E+00
  in kB     -25.29287    -7.54092    -7.07729    -0.13422    -0.04411     0.13894
  largest force 26.0 meV/Å
point 4
DAV:  13    -0.511225483374E+03    0.89678E-06   -0.50505E-06 19365   0.301E-02
   1 F= -.51122548E+03 E0= -.51122548E+03  d E =0.000000E+00
  in kB     -25.62131    -7.68362    -7.05625    -0.12872     0.06513     0.10704
  largest force 17.4 meV/Å
point 5
DAV:  14    -0.511225506477E+03   -0.55581E-07   -0.10642E-06 13560   0.237E-02
   1 F= -.51122551E+03 E0= -.51122551E+03  d E =0.000000E+00
  in kB     -25.47728    -7.58669    -7.00578    -0.15877     0.03343     0.11221
  largest force 18.7 meV/Å
point 6
DAV:  14    -0.511225726824E+03    0.61562E-07   -0.10906E-06 13110   0.188E-02
   1 F= -.51122573E+03 E0= -.51122573E+03  d E =0.000000E+00
  in kB     -25.41954    -7.58421    -6.96375    -0.15859     0.01731     0.12880
  largest force 8.1 meV/Å
point 7
DAV:  14    -0.511225780808E+03    0.19012E-07   -0.55835E-07 13110   0.117E-02
   1 F= -.51122578E+03 E0= -.51122578E+03  d E =0.000000E+00
  in kB     -25.48194    -7.62884    -7.00066    -0.14342     0.02548     0.11810
  largest force 8.9 meV/Å
point 8
DAV:  14    -0.511225793019E+03   -0.49324E-07   -0.56747E-07 13110   0.123E-02
   1 F= -.51122579E+03 E0= -.51122579E+03  d E =0.000000E+00
  in kB     -25.45841    -7.57337    -6.95270    -0.17350     0.02350     0.13016
  largest force 4.9 meV/Å
point 9
DAV:  14    -0.511225820800E+03   -0.11028E-06   -0.75253E-07 13110   0.123E-02
   1 F= -.51122582E+03 E0= -.51122582E+03  d E =0.000000E+00
  in kB     -25.45783    -7.59023    -6.96023    -0.16984     0.01923     0.13212
  largest force 6.5 meV/Å
point 10
DAV:  14    -0.511225744239E+03   -0.72760E-07   -0.98902E-07 13110   0.161E-02
   1 F= -.51122574E+03 E0= -.51122574E+03  d E =0.000000E+00
  in kB     -25.50135    -7.66182    -7.00097    -0.16554     0.03151     0.13191
  largest force 6.9 meV/Å
point 11
DAV:  14    -0.511225771655E+03    0.18373E-06   -0.97436E-07 13110   0.175E-02
   1 F= -.51122577E+03 E0= -.51122577E+03  d E =0.000000E+00
  in kB     -25.43131    -7.58577    -6.94183    -0.15704     0.03572     0.13110
  largest force 9.2 meV/Å
point 12
DAV:  14    -0.511225699544E+03   -0.19553E-06   -0.75324E-07 13110   0.195E-02
   1 F= -.51122570E+03 E0= -.51122570E+03  d E =0.000000E+00
  in kB     -25.49694    -7.61360    -7.00137    -0.17270     0.03977     0.11078
  largest force 10.6 meV/Å
point 13
DAV:  14    -0.511225810694E+03   -0.90731E-07   -0.75205E-07 13110   0.127E-02
   1 F= -.51122581E+03 E0= -.51122581E+03  d E =0.000000E+00
  in kB     -25.48286    -7.61800    -6.98755    -0.17212     0.03766     0.12784
  largest force 5.8 meV/Å
point 14
DAV:  14    -0.511225810705E+03   -0.31934E-07   -0.12023E-07 13110   0.503E-03
   1 F= -.51122581E+03 E0= -.51122581E+03  d E =0.000000E+00
  in kB     -25.45815    -7.59244    -6.96254    -0.17204     0.03768     0.12766
  largest force 3.4 meV/Å
```

The last point's cell, positions and forces are:

```
  volume of cell :      897.45
      direct lattice vectors                 reciprocal lattice vectors
     4.129552200 -0.000988600  0.000807100     0.242157529  0.002478270  0.000361407
    -0.147476900 14.408987700  0.009085800     0.000016581  0.069401190  0.000171314
    -0.022129000 -0.037225500 15.082600500    -0.000012968 -0.000041940  0.066301441

 POSITION                                       TOTAL-FORCE (eV/Angst)
 -----------------------------------------------------------------------------------
      2.01185      2.91116      9.54517        -0.000754      0.000508      0.000537
      4.04937      2.11005      2.12550         0.002072      0.001283      0.002326
      4.03067      6.82361     13.74686        -0.001953     -0.000917      0.000128
     -0.06287      5.29959      7.28774         0.000997     -0.001372     -0.000778
      1.98396      9.77195      0.71398        -0.000400      0.002232     -0.000303
     -0.04505     12.41606      3.21290         0.000671     -0.000861     -0.000236
     -0.09029     12.24405      7.68078         0.002662     -0.000055     -0.002027
     -0.05255      9.98307     14.06412        -0.001079     -0.001088     -0.000722
      4.07605      2.45363      5.04743        -0.000449     -0.000174      0.000345
      2.00239      0.26611      3.49942         0.000927      0.000111     -0.000093
      2.06247      0.66121      7.19965         0.000003     -0.000783      0.000529
      4.05150      5.29728      1.93985        -0.000225      0.000538     -0.000118
     -0.08539      9.51522      5.15689        -0.001398      0.000531     -0.000042
      1.98855      7.84750      3.09168        -0.000000      0.000021     -0.000217
      1.99249      7.49706      6.94591        -0.000338      0.000407      0.000084
     -0.09785     12.25492     11.90792         0.000258     -0.000821      0.000644
      3.75407     14.13365      1.41065        -0.000862      0.001520     -0.001389
      1.99030      3.11479      3.01805         0.000403      0.000314      0.000348
     -0.06421      6.54381      4.91263         0.000061      0.000214     -0.000044
      2.01296      3.57962      7.10497        -0.000426      0.000082      0.000104
      4.07710      1.24594      9.56315        -0.000278     -0.000045     -0.000001
      1.95642      5.27126     14.41852        -0.000237      0.000241      0.000364
     -0.07320      8.24479      0.83445        -0.000122      0.000268     -0.000330
      1.98575     10.82300      3.09798        -0.000003      0.000122      0.000066
     -0.09891     13.72550      5.54637        -0.000159      0.000083      0.000327
      1.97545     10.31189      7.21879        -0.000749      0.000330      0.000034
     -0.07595      7.48334      8.97818         0.000453     -0.000186      0.000234
      2.10447     11.66943     13.99174         0.000426      0.000460     -0.000005
      4.01319      4.06887     14.12080         0.000695      0.000196      0.000017
      1.98998      7.35353      0.27402         0.000743     -0.001380      0.001215
      4.08007      2.82357      7.88400         0.002079      0.001281     -0.001427
      3.96693      1.22901     14.53521         0.000033     -0.001954     -0.002074
      0.17645     12.62367     14.80809         0.000141      0.000760     -0.001703
      2.35741     12.20657      1.26527        -0.000780      0.000712     -0.000700
      1.83623      0.21716      0.59848        -0.000378      0.000445      0.001128
     -0.08444     10.04844      2.27184         0.000040      0.000466      0.000407
     -0.08840      9.67630      8.21980         0.002464     -0.001281      0.001097
      1.99899     10.14407     12.30446        -0.002534     -0.000714      0.000579
      1.95540      2.88191      0.34077         0.000050      0.000177      0.000417
      2.00142      4.96924      4.84056        -0.000041      0.000346     -0.000242
      2.01434      0.01335     13.06143        -0.000595     -0.000657      0.000524
      1.97401      4.42916     11.98108        -0.000739     -0.000292      0.000167
      4.04178      2.25940     12.03490        -0.000724     -0.000757      0.000660
      1.87185     14.06894     10.19411        -0.000082      0.000776      0.000510
      1.98109     12.13944      5.39135         0.000060     -0.000426     -0.000253
     -0.06942      9.11116     11.12595         0.000913     -0.000112     -0.000128
      1.96905     11.11569      9.72934        -0.000460     -0.000473      0.000523
      1.99055      6.75121     10.40646        -0.000388     -0.000078     -0.000484
 -----------------------------------------------------------------------------------
    total drift:                                0.029499      0.002316     -0.009074
```

Strain 4 reversed is ε₁ = −2%.

```
point 1
DAV:  15    -0.511185111708E+03    0.15806E-05   -0.72657E-06 21180   0.413E-02
   1 F= -.51118511E+03 E0= -.51118511E+03  d E =0.000000E+00
  in kB      28.92233     5.81724     4.46072    -0.02404    -0.12993    -0.12021
  largest force 232.8 meV/Å
point 2
DAV:  17    -0.511210649777E+03   -0.15116E-05   -0.16439E-06 15180   0.264E-02
   1 F= -.51121065E+03 E0= -.51121065E+03  d E =0.000000E+00
  in kB      22.38891     2.72775     2.42497     0.46311    -0.28438     0.00264
  largest force 35.3 meV/Å
point 3
DAV:  14    -0.511210999870E+03    0.11663E-06   -0.18166E-06 15180   0.253E-02
   1 F= -.51121100E+03 E0= -.51121100E+03  d E =0.000000E+00
  in kB      22.53016     3.29291     2.95330     0.47282    -0.32955    -0.05088
  largest force 33.1 meV/Å
point 4
DAV:  12    -0.511212198391E+03    0.12107E-05   -0.82798E-06 21225   0.647E-02
   1 F= -.51121220E+03 E0= -.51121220E+03  d E =0.000000E+00
  in kB      22.67320     3.14890     2.75466     0.43503    -0.37158    -0.00367
  largest force 28.7 meV/Å
point 5
DAV:  16    -0.511211820091E+03   -0.89152E-07   -0.50491E-07 13740   0.134E-02
   1 F= -.51121182E+03 E0= -.51121182E+03  d E =0.000000E+00
  in kB      22.83041     3.36817     3.03101     0.40790    -0.29278    -0.00172
  largest force 19.0 meV/Å
point 6
DAV:  14    -0.511212396274E+03   -0.27751E-07   -0.10052E-06 14235   0.134E-02
   1 F= -.51121240E+03 E0= -.51121240E+03  d E =0.000000E+00
  in kB      22.60863     3.10651     2.72012     0.44024    -0.35620    -0.01536
  largest force 9.8 meV/Å
point 7
DAV:  14    -0.511212187670E+03    0.53922E-07   -0.11790E-06 13335   0.224E-02
   1 F= -.51121219E+03 E0= -.51121219E+03  d E =0.000000E+00
  in kB      22.61631     3.18930     2.80131     0.41489    -0.33589    -0.00440
  largest force 22.0 meV/Å
point 8
DAV:  14    -0.511212440942E+03    0.90113E-07   -0.89613E-07 13155   0.162E-02
   1 F= -.51121244E+03 E0= -.51121244E+03  d E =0.000000E+00
  in kB      22.63920     3.18731     2.75015     0.42397    -0.35520    -0.01062
  largest force 6.4 meV/Å
point 9
DAV:  14    -0.511212390679E+03   -0.81527E-07   -0.75655E-07 13110   0.146E-02
   1 F= -.51121239E+03 E0= -.51121239E+03  d E =0.000000E+00
  in kB      22.64717     3.21463     2.79113     0.41303    -0.33808    -0.00513
  largest force 12.3 meV/Å
point 10
DAV:  14    -0.511212403948E+03    0.12702E-06   -0.32062E-07 13110   0.921E-03
   1 F= -.51121240E+03 E0= -.51121240E+03  d E =0.000000E+00
  in kB      22.66076     3.20000     2.81082     0.41121    -0.34249    -0.00617
  largest force 8.4 meV/Å
point 11
DAV:  14    -0.511212418291E+03   -0.29104E-09   -0.58054E-07 13110   0.151E-02
   1 F= -.51121242E+03 E0= -.51121242E+03  d E =0.000000E+00
  in kB      22.63520     3.16336     2.73512     0.42387    -0.34251    -0.00373
  largest force 8.4 meV/Å
point 12
DAV:  14    -0.511212441699E+03   -0.26484E-08   -0.37306E-07 13110   0.856E-03
   1 F= -.51121244E+03 E0= -.51121244E+03  d E =0.000000E+00
  in kB      22.58289     3.13860     2.73393     0.44490    -0.36279    -0.00002
  largest force 5.5 meV/Å
point 13
DAV:  14    -0.511212442443E+03    0.10630E-07   -0.73826E-08 13110   0.406E-03
   1 F= -.51121244E+03 E0= -.51121244E+03  d E =0.000000E+00
  in kB      22.62087     3.17584     2.77141     0.44520    -0.36295     0.00014
  largest force 4.9 meV/Å
```

The last point's cell, positions and forces are:

```
  volume of cell :      862.26
      direct lattice vectors                 reciprocal lattice vectors
     3.967609000 -0.000988600  0.000807100     0.252041509  0.002478270  0.000361407
    -0.141693500 14.408987700  0.009085800     0.000017258  0.069401190  0.000171314
    -0.021261200 -0.037225500 15.082600500    -0.000013498 -0.000041940  0.066301441

 POSITION                                       TOTAL-FORCE (eV/Angst)
 -----------------------------------------------------------------------------------
      1.93599      2.94707      9.54619         0.001112     -0.003345     -0.000639
      3.89698      2.07221      2.12570         0.000442     -0.000010      0.000632
      3.86639      6.86594     13.67447         0.001451      0.002518     -0.003879
     -0.05014      5.29822      7.28195         0.000493      0.000651     -0.000366
      1.91535      9.78332      0.71841         0.001373      0.001318     -0.003072
     -0.05983     12.40968      3.26056        -0.000277     -0.000514     -0.000154
     -0.09296     12.24069      7.71090        -0.000886     -0.003106     -0.000651
     -0.04587      9.98437     14.07613        -0.000889     -0.000889     -0.002366
      3.91937      2.44943      5.05816        -0.000429      0.000606      0.000227
      1.92841      0.29070      3.53127        -0.000834      0.000659     -0.000442
      1.98089      0.66952      7.25884         0.001165     -0.001045     -0.000192
      3.89480      5.29191      1.89662        -0.000704      0.000301      0.001369
     -0.08293      9.52848      5.15250        -0.000300      0.000639     -0.000957
      1.91426      7.84441      3.07400         0.000364     -0.000529     -0.001563
      1.91801      7.52162      6.88685         0.000147      0.000270      0.000436
     -0.09365     12.20623     11.90642        -0.000066      0.000947      0.001142
      3.65805     14.09624      1.47878        -0.000681     -0.000200     -0.001478
      1.91792      3.14217      3.00391        -0.000126     -0.000489      0.000781
     -0.05766      6.59396      4.89493         0.000055      0.000044      0.000387
      1.93953      3.59654      7.08053         0.000546     -0.000132     -0.000329
      3.92540      1.25527      9.56071         0.000055      0.000729      0.000088
      1.88495      5.29369     14.41203         0.000134     -0.000084     -0.000033
     -0.07011      8.26464      0.84147         0.000240     -0.000997      0.000767
      1.90471     10.81891      3.14656         0.000537     -0.001451      0.000971
     -0.10460     13.77813      5.58511         0.000107      0.000070      0.000156
      1.89651     10.32313      7.21684        -0.000969      0.000105      0.000369
     -0.07248      7.46036      8.93713         0.000173     -0.000356      0.000501
      1.99628     11.65409     14.00587         0.001490      0.000624      0.000922
      3.86623      4.09873     14.06086        -0.001047     -0.000862      0.000670
      1.91163      7.35676      0.25627         0.000246      0.001548     -0.002209
      3.92494      2.81878      7.88532        -0.001247      0.002682     -0.000213
      3.83428      1.22166     14.51996        -0.000471     -0.001374     -0.000621
      0.08833     12.66303     14.77063        -0.000272     -0.001370      0.002835
      2.17575     12.22096      1.31576         0.000661     -0.000507      0.000806
      1.81476      0.23224      0.59804        -0.000053     -0.001256      0.000143
     -0.07852     10.04651      2.28795         0.000073      0.000498     -0.001068
     -0.08602      9.66298      8.24136         0.001745      0.000451      0.000687
      1.92096     10.12617     12.32587        -0.000561      0.003088     -0.001466
      1.89219      2.89272      0.33583         0.000251      0.000931      0.000567
      1.92741      4.98216      4.81702         0.000197      0.000579     -0.000047
      1.93291     -0.02346     13.05678        -0.000626     -0.001227      0.001929
      1.89858      4.42452     11.98159         0.000002     -0.000745     -0.000233
      3.88636      2.23576     12.02829        -0.000624     -0.000867      0.000791
      1.80599     14.03967     10.20089         0.000530      0.001157      0.001778
      1.89217     12.16092      5.42207        -0.000113     -0.000320      0.000397
     -0.06502      9.02370     11.12492        -0.000731      0.000555      0.000932
      1.89222     11.09978      9.73679        -0.000937      0.000023      0.000567
      1.91232      6.66572     10.36016        -0.000747      0.000679      0.001127
 -----------------------------------------------------------------------------------
    total drift:                                0.025381     -0.035652     -0.041346
```

Strain 5 is ε₂ = 2%.

```
point 1
DAV:  15    -0.511239573042E+03    0.10742E-05   -0.52937E-06 19965   0.345E-02
   1 F= -.51123957E+03 E0= -.51123957E+03  d E =0.000000E+00
  in kB      -8.35832   -22.47708    -9.37435    -0.39526    -0.38660     0.08273
  largest force 198.6 meV/Å
point 2
DAV:  22    -0.511264796133E+03    0.18892E-05   -0.11516E-06 14685   0.140E-02
   1 F= -.51126480E+03 E0= -.51126480E+03  d E =0.000000E+00
  in kB      -7.19426   -17.49051    -8.88450    -0.67842    -0.40119     0.12111
  largest force 32.0 meV/Å
point 3
DAV:  18    -0.511265332418E+03   -0.11425E-05   -0.15662E-06 15045   0.134E-02
   1 F= -.51126533E+03 E0= -.51126533E+03  d E =0.000000E+00
  in kB      -7.46677   -17.53349    -9.00334    -0.56656    -0.35220     0.13228
  largest force 46.7 meV/Å
point 4
DAV:  12    -0.511267275361E+03   -0.19132E-05   -0.13713E-05 27915   0.349E-02
   1 F= -.51126728E+03 E0= -.51126728E+03  d E =0.000000E+00
  in kB      -7.37243   -17.86221    -8.81458    -0.55562    -0.33058     0.15767
  largest force 15.4 meV/Å
point 5
DAV:  14    -0.511267272524E+03   -0.13895E-06   -0.17646E-06 14325   0.220E-02
   1 F= -.51126727E+03 E0= -.51126727E+03  d E =0.000000E+00
  in kB      -7.47290   -18.04368    -9.05958    -0.55299    -0.38315     0.12030
  largest force 25.3 meV/Å
point 6
DAV:  14    -0.511267537772E+03   -0.30476E-06   -0.10733E-06 13335   0.184E-02
   1 F= -.51126754E+03 E0= -.51126754E+03  d E =0.000000E+00
  in kB      -7.39684   -17.86316    -8.95742    -0.55074    -0.39537     0.12154
  largest force 15.1 meV/Å
point 7
DAV:  14    -0.511267522760E+03   -0.38170E-07   -0.11619E-06 13110   0.203E-02
   1 F= -.51126752E+03 E0= -.51126752E+03  d E =0.000000E+00
  in kB      -7.41554   -17.92911    -8.90272    -0.55236    -0.34523     0.14626
  largest force 8.6 meV/Å
point 8
DAV:  14    -0.511267649186E+03   -0.68947E-07   -0.72885E-07 13110   0.156E-02
   1 F= -.51126765E+03 E0= -.51126765E+03  d E =0.000000E+00
  in kB      -7.41860   -17.92900    -8.92965    -0.56089    -0.36680     0.13596
  largest force 7.4 meV/Å
point 9
DAV:  14    -0.511267621811E+03    0.13068E-07   -0.80681E-07 13110   0.169E-02
   1 F= -.51126762E+03 E0= -.51126762E+03  d E =0.000000E+00
  in kB      -7.38050   -17.93360    -8.94527    -0.56758    -0.42918     0.12169
  largest force 15.3 meV/Å
point 10
DAV:  14    -0.511267710578E+03   -0.14505E-06   -0.11105E-06 13110   0.197E-02
   1 F= -.51126771E+03 E0= -.51126771E+03  d E =0.000000E+00
  in kB      -7.38860   -17.90450    -8.91651    -0.56176    -0.37992     0.12544
  largest force 8.0 meV/Å
point 11
DAV:  14    -0.511267695046E+03    0.33467E-06   -0.46348E-07 13110   0.862E-03
   1 F= -.51126770E+03 E0= -.51126770E+03  d E =0.000000E+00
  in kB      -7.37714   -17.86869    -8.88362    -0.55913    -0.37934     0.14699
  largest force 10.5 meV/Å
point 12
DAV:  14    -0.511267714501E+03   -0.11451E-05   -0.60596E-07 13110   0.122E-02
   1 F= -.51126771E+03 E0= -.51126771E+03  d E =0.000000E+00
  in kB      -7.38240   -17.88476    -8.89596    -0.56711    -0.38499     0.12925
  largest force 5.1 meV/Å
point 13
DAV:  14    -0.511267714682E+03    0.45038E-08   -0.92551E-08 13110   0.470E-03
   1 F= -.51126771E+03 E0= -.51126771E+03  d E =0.000000E+00
  in kB      -7.38898   -17.89180    -8.90247    -0.56704    -0.38507     0.12869
  largest force 4.8 meV/Å
```

The last point's cell, positions and forces are:

```
  volume of cell :      897.45
      direct lattice vectors                 reciprocal lattice vectors
     4.048580600 -0.001008400  0.000807100     0.247000679  0.002429676  0.000361407
    -0.144585200 14.697167500  0.009085800     0.000016913  0.068040382  0.000171314
    -0.021695100 -0.037970000 15.082600500    -0.000013228 -0.000041118  0.066301441

 POSITION                                       TOTAL-FORCE (eV/Angst)
 -----------------------------------------------------------------------------------
      1.97553      2.96161      9.56391        -0.002535     -0.001836     -0.003676
      3.96758      2.11745      2.12822         0.000001      0.000198     -0.000608
      3.95490      6.96017     13.74612         0.002763      0.001234     -0.002361
      3.98415      5.36859      7.31333        -0.001026     -0.000923      0.002235
      1.96133      9.96088      0.69750         0.002173     -0.000238      0.002218
     -0.04096     12.64223      3.18827        -0.000271     -0.000662     -0.001363
     -0.08180     12.42759      7.64755        -0.003816      0.000158     -0.001397
     -0.04183     10.20556     14.05999         0.002588      0.002495      0.002411
      3.99048      2.50124      5.05913        -0.000236     -0.000279     -0.000788
      1.96837      0.27804      3.52585        -0.000349      0.000431      0.000989
      2.01605      0.66094      7.22285         0.000178     -0.000475      0.000310
      3.97189      5.38289      1.93335         0.000176     -0.000339     -0.000490
     -0.08230      9.70393      5.14588         0.000571      0.000878     -0.001056
      1.95271      8.00365      3.08328         0.000189      0.000199      0.000333
      1.94730      7.66711      6.92285        -0.000926     -0.000603      0.000788
     -0.09397     12.50121     11.89852         0.000291      0.000643      0.000713
      3.68573     14.40210      1.41977         0.000150     -0.000116      0.000851
      1.94889      3.17127      3.02565         0.000162      0.000109      0.000257
     -0.06474      6.65971      4.91302         0.000150      0.000317      0.000298
      1.97282      3.62605      7.09873        -0.000942      0.000156     -0.000128
      3.99870      1.29023      9.58246        -0.000153     -0.000127      0.000000
      1.91929      5.38030     14.45728         0.000468      0.000779      0.000167
     -0.06519      8.42492      0.82341         0.000696      0.000072     -0.000284
      1.95668     11.03565      3.08630         0.000710      0.000169      0.000338
     -0.09561     13.97268      5.54912        -0.000026      0.000298      0.000162
      1.93915     10.51849      7.20606         0.000184      0.000235      0.000190
     -0.07593      7.65718      8.98074        -0.000190     -0.000131     -0.000104
      2.06178     11.91657     13.99140         0.000645      0.000201      0.000838
      3.93676      4.19146     14.11228        -0.001130     -0.002234      0.000229
      1.95686      7.49297      0.28001        -0.001033     -0.000388      0.000935
      3.99934      2.86202      7.89326         0.002280      0.000444      0.000637
      3.88555      1.25964     14.52935         0.000409     -0.000231     -0.000212
      0.14591     12.89859     14.78739        -0.000464     -0.001357     -0.000360
      2.27407     12.45470      1.26194        -0.000722     -0.001234     -0.001376
      1.80566      0.24331      0.60229        -0.000070     -0.001538     -0.000361
     -0.07018     10.23126      2.26875        -0.001015      0.001150     -0.000457
     -0.08398      9.85427      8.22196         0.000714     -0.001949     -0.001311
      1.96470     10.40484     12.29461        -0.000985     -0.001398     -0.001019
      1.91638      2.94410      0.34195         0.000187      0.000270      0.000776
      1.96024      5.05162      4.84079         0.000007      0.000205     -0.000271
      1.96270      0.01679     13.06086         0.000174      0.000933      0.000863
      1.93149      4.55480     11.99019        -0.000083     -0.000325     -0.000033
      3.95598      2.33265     12.05110         0.000184      0.001539      0.000617
      1.83732     14.35766     10.19741        -0.000415      0.000934      0.000947
      1.94329     12.36446      5.37744        -0.000182      0.000173     -0.001152
     -0.06340      9.29381     11.12594         0.000117      0.001396     -0.000122
      1.93249     11.35804      9.71556         0.000326      0.000065     -0.000220
      1.94996      6.89662     10.42641         0.000075      0.000706      0.001046
 -----------------------------------------------------------------------------------
    total drift:                               -0.007892      0.001230      0.025270
```

Strain 5 reversed is ε₂ = −2%.

```
point 1
DAV:  16    -0.511224156322E+03    0.69735E-06   -0.12567E-06 16530   0.203E-02
   1 F= -.51122416E+03 E0= -.51122416E+03  d E =0.000000E+00
  in kB       4.87518    20.89036     5.95571     0.39130     0.35066    -0.10278
  largest force 244.3 meV/Å
point 2
DAV:  16    -0.511254043195E+03   -0.23099E-05   -0.10489E-05 22605   0.284E-02
   1 F= -.51125404E+03 E0= -.51125404E+03  d E =0.000000E+00
  in kB       3.63160    14.72393     5.45010     0.55801     0.35499    -0.09297
  largest force 64.3 meV/Å
point 3
DAV:  16    -0.511255640709E+03   -0.11297E-05   -0.27883E-06 16170   0.225E-02
   1 F= -.51125564E+03 E0= -.51125564E+03  d E =0.000000E+00
  in kB       3.10492    14.82132     4.90324     0.55647     0.34292    -0.13197
  largest force 28.4 meV/Å
point 4
DAV:  15    -0.511256706331E+03   -0.13925E-05   -0.12488E-06 14280   0.154E-02
   1 F= -.51125671E+03 E0= -.51125671E+03  d E =0.000000E+00
  in kB       3.28841    14.93326     4.89301     0.56250     0.35979    -0.06611
  largest force 17.3 meV/Å
point 5
DAV:  14    -0.511256771839E+03   -0.13028E-06   -0.23208E-06 15270   0.242E-02
   1 F= -.51125677E+03 E0= -.51125677E+03  d E =0.000000E+00
  in kB       3.27674    14.74710     4.74705     0.50973     0.33700    -0.02211
  largest force 16.7 meV/Å
point 6
DAV:  14    -0.511256905463E+03   -0.41974E-06   -0.89935E-07 13110   0.219E-02
   1 F= -.51125691E+03 E0= -.51125691E+03  d E =0.000000E+00
  in kB       3.23748    14.62133     4.78482     0.52434     0.34071    -0.04251
  largest force 11.1 meV/Å
point 7
DAV:  14    -0.511256968680E+03    0.19318E-07   -0.59009E-07 13110   0.157E-02
   1 F= -.51125697E+03 E0= -.51125697E+03  d E =0.000000E+00
  in kB       3.22581    14.63500     4.83520     0.55233     0.36113    -0.05084
  largest force 10.0 meV/Å
point 8
DAV:  14    -0.511257022652E+03    0.26652E-07   -0.73991E-07 13110   0.150E-02
   1 F= -.51125702E+03 E0= -.51125702E+03  d E =0.000000E+00
  in kB       3.29112    14.70306     4.84245     0.54128     0.35555    -0.03370
  largest force 7.9 meV/Å
point 9
DAV:  14    -0.511257010660E+03   -0.32742E-09   -0.47678E-07 13110   0.177E-02
   1 F= -.51125701E+03 E0= -.51125701E+03  d E =0.000000E+00
  in kB       3.27210    14.72451     4.87335     0.54111     0.36965    -0.05046
  largest force 5.9 meV/Å
point 10
DAV:  14    -0.511257010971E+03   -0.46784E-08   -0.75718E-08 13110   0.405E-03
   1 F= -.51125701E+03 E0= -.51125701E+03  d E =0.000000E+00
  in kB       3.32097    14.77299     4.92042     0.54121     0.36970    -0.05089
  largest force 6.0 meV/Å
```

The last point's cell, positions and forces are:

```
  volume of cell :      862.26
      direct lattice vectors                 reciprocal lattice vectors
     4.048580600 -0.000968800  0.000807100     0.247000679  0.002528847  0.000361407
    -0.144585200 14.120807900  0.009085800     0.000016912  0.070817541  0.000171314
    -0.021695100 -0.036481000 15.082600500    -0.000013228 -0.000042796  0.066301441

 POSITION                                       TOTAL-FORCE (eV/Angst)
 -----------------------------------------------------------------------------------
      1.97690      2.87840      9.53666        -0.004979     -0.002980     -0.001537
      3.97706      2.07861      2.11644         0.000111      0.000180     -0.000086
      3.95297      6.74626     13.68014         0.000400      0.001516     -0.000236
     -0.06386      5.21070      7.25847         0.002304      0.000350      0.001610
      1.94360      9.59320      0.74413        -0.000032      0.001154      0.000974
     -0.05955     12.18814      3.27316        -0.001446      0.000335      0.000834
     -0.10488     12.03847      7.72604        -0.004269      0.001752     -0.000143
     -0.04452      9.76407     14.08662        -0.003507     -0.003592     -0.003363
      4.00090      2.40925      5.04170         0.000089     -0.000401     -0.001352
      1.97078      0.28256      3.50692        -0.000746     -0.000031     -0.000132
      2.01641      0.66191      7.23641         0.001788     -0.001802     -0.002782
      3.97794      5.20944      1.91544        -0.000702     -0.000539      0.000864
     -0.08564      9.35396      5.16933        -0.000070     -0.000717     -0.000618
      1.94924      7.69405      3.08684         0.000336     -0.000118      0.000672
      1.94936      7.34452      6.90751         0.001634     -0.000960      0.001346
     -0.10192     11.96496     11.91353         0.000891      0.001949      0.001180
      3.71888     13.83867      1.45715         0.001237      0.000432      0.002812
      1.95756      3.09063      2.99235         0.000422      0.000532     -0.000845
     -0.06131      6.47107      4.89992        -0.000033      0.001914     -0.000202
      1.97586      3.54162      7.09218        -0.000231      0.000879      0.000857
      4.00455      1.20096      9.53916        -0.000109      0.000506      0.001787
      1.92504      5.19623     14.36353         0.000482      0.000665     -0.001050
     -0.07263      8.08248      0.85513         0.000568      0.000499     -0.000721
      1.93743     10.60874      3.15594        -0.000109      0.000080      0.000611
     -0.10737     13.52513      5.57645         0.000068      0.002218     -0.000489
      1.93334     10.11619      7.23060         0.000289      0.000107      0.001267
     -0.07709      7.28729      8.93435        -0.000105     -0.002271     -0.001017
      2.05210     11.40742     14.00626         0.000169     -0.000683      0.001407
      3.94497      3.99799     14.06485         0.000072     -0.000644     -0.001136
      1.95113      7.22783      0.25105         0.000001      0.000048      0.000486
      4.00311      2.77236      7.87516         0.000020      0.000752      0.000590
      3.90754      1.19182     14.53064         0.000109      0.000831      0.000686
      0.12671     12.37411     14.79481         0.000600      0.000060      0.000567
      2.26930     11.97287      1.31856         0.000148     -0.000237     -0.000670
      1.83657      0.21648      0.59838         0.000060      0.000168      0.000688
     -0.08758      9.86550      2.29659         0.000586     -0.000256     -0.000034
     -0.08943      9.48467      8.23791        -0.000459      0.002286     -0.000589
      1.95988      9.86188     12.34157         0.000274     -0.002354      0.000341
      1.92966      2.84484      0.32717         0.000781      0.000250      0.000384
      1.96470      4.89648      4.82076         0.000337      0.000442      0.001144
      1.97611     -0.02539     13.06337         0.000641     -0.000280     -0.003029
      1.93969      4.29465     11.97135         0.001372      0.000822     -0.000840
      3.96840      2.15885     12.01689         0.001593      0.000199     -0.001079
      1.84172     13.74906     10.20267        -0.000551     -0.003074     -0.000853
      1.93077     11.93444      5.42816         0.000104      0.000371      0.000711
     -0.06797      8.84021     11.12661         0.000377     -0.001433      0.003864
      1.92825     10.84719      9.75592         0.000136     -0.000516     -0.000707
      1.94886      6.50682     10.32443        -0.000652      0.001589     -0.002168
 -----------------------------------------------------------------------------------
    total drift:                               -0.008111      0.017664     -0.011142
```

Strain 6 is ε₃ = 2%.

```
point 1
DAV:  15    -0.511231887911E+03    0.23541E-05   -0.77010E-06 21690   0.449E-02
   1 F= -.51123189E+03 E0= -.51123189E+03  d E =0.000000E+00
  in kB      -7.40044    -9.58204   -23.84376     0.04358    -0.43304     0.12922
  largest force 206.9 meV/Å
point 2
DAV:  19    -0.511260070634E+03    0.12261E-05   -0.10224E-06 15180   0.130E-02
   1 F= -.51126007E+03 E0= -.51126007E+03  d E =0.000000E+00
  in kB      -7.18152    -9.44461   -18.26507    -0.03974     0.92187    -0.08989
  largest force 32.7 meV/Å
point 3
DAV:  15    -0.511262050264E+03   -0.12491E-05   -0.12767E-06 15135   0.176E-02
   1 F= -.51126205E+03 E0= -.51126205E+03  d E =0.000000E+00
  in kB      -6.92090    -9.05756   -18.75880    -0.05326     0.69425    -0.03611
  largest force 25.1 meV/Å
point 4
DAV:  13    -0.511262462828E+03   -0.12234E-05   -0.30094E-06 17295   0.216E-02
   1 F= -.51126246E+03 E0= -.51126246E+03  d E =0.000000E+00
  in kB      -7.14876    -9.21426   -19.13959    -0.01237     0.62118    -0.00110
  largest force 26.1 meV/Å
point 5
DAV:  14    -0.511262551976E+03   -0.16948E-05   -0.12369E-06 13290   0.231E-02
   1 F= -.51126255E+03 E0= -.51126255E+03  d E =0.000000E+00
  in kB      -6.98328    -9.10154   -18.79010    -0.04626     0.67067     0.00133
  largest force 13.5 meV/Å
point 6
DAV:  14    -0.511262629589E+03   -0.57771E-07   -0.10850E-06 13155   0.203E-02
   1 F= -.51126263E+03 E0= -.51126263E+03  d E =0.000000E+00
  in kB      -6.94025    -9.09003   -18.78341    -0.05315     0.69084    -0.00520
  largest force 18.1 meV/Å
point 7
DAV:  14    -0.511262709598E+03    0.60057E-06   -0.81299E-07 13110   0.216E-02
   1 F= -.51126271E+03 E0= -.51126271E+03  d E =0.000000E+00
  in kB      -6.92014    -9.04430   -18.76845    -0.03128     0.69012     0.00476
  largest force 11.5 meV/Å
point 8
DAV:  14    -0.511262723259E+03    0.36757E-06   -0.47088E-07 13125   0.188E-02
   1 F= -.51126272E+03 E0= -.51126272E+03  d E =0.000000E+00
  in kB      -6.96959    -9.09581   -18.81083    -0.04325     0.68170     0.00938
  largest force 11.1 meV/Å
point 9
DAV:  14    -0.511262755935E+03    0.64625E-07   -0.47717E-07 13110   0.962E-03
   1 F= -.51126276E+03 E0= -.51126276E+03  d E =0.000000E+00
  in kB      -6.94050    -9.08615   -18.79726    -0.04714     0.68493     0.00110
  largest force 10.3 meV/Å
point 10
DAV:  14    -0.511262757906E+03   -0.46835E-07   -0.64422E-07 13110   0.123E-02
   1 F= -.51126276E+03 E0= -.51126276E+03  d E =0.000000E+00
  in kB      -6.92796    -9.05513   -18.75766    -0.04063     0.68686     0.01175
  largest force 4.0 meV/Å
point 11
DAV:  14    -0.511262757886E+03   -0.37398E-08   -0.15984E-07 13110   0.546E-03
   1 F= -.51126276E+03 E0= -.51126276E+03  d E =0.000000E+00
  in kB      -6.91888    -9.04537   -18.74795    -0.04072     0.68696     0.01201
  largest force 4.0 meV/Å
```

The last point's cell, positions and forces are:

```
  volume of cell :      897.45
      direct lattice vectors                 reciprocal lattice vectors
     4.048580600 -0.000988600  0.000823200     0.247000679  0.002478270  0.000354321
    -0.144585200 14.408987700  0.009267500     0.000016913  0.069401190  0.000167955
    -0.021695100 -0.037225500 15.384252500    -0.000013227 -0.000041940  0.065001413

 POSITION                                       TOTAL-FORCE (eV/Angst)
 -----------------------------------------------------------------------------------
      1.97477      2.98721      9.72404         0.001457     -0.002738      0.000075
      3.97063      2.08777      2.16673         0.000507     -0.000660     -0.003627
      3.95468      6.83459     14.04301        -0.001538      0.001442     -0.000331
     -0.06207      5.26850      7.40341         0.000404     -0.001002     -0.003857
      1.95381      9.77516      0.73694        -0.001338      0.001591      0.001165
     -0.05493     12.41090      3.27625         0.000398     -0.000905     -0.000214
     -0.09096     12.19711      7.77092        -0.000904      0.001403      0.002652
     -0.03984      9.96107     14.34399        -0.001183      0.000851      0.001946
      3.99668      2.42117      5.15008        -0.000100     -0.000477     -0.001097
      1.97045      0.26466      3.54569         0.001247     -0.000139      0.000506
      2.02076      0.62550      7.39570        -0.000004     -0.000040     -0.000299
      3.97373      5.28232      1.97601         0.000050      0.000236     -0.000608
     -0.08482      9.51337      5.26273        -0.000181      0.001588      0.000694
      1.94519      7.83850      3.14422        -0.000488      0.000413      0.001185
      1.94872      7.50467      7.08063        -0.000179      0.000357     -0.000373
     -0.10075     12.24924     12.16425         0.000975     -0.000256      0.001964
      3.70734     14.10351      1.43996         0.000206      0.000104      0.000254
      1.95147      3.13496      3.05837         0.000168     -0.000201     -0.000143
     -0.06299      6.55564      5.02423         0.000021     -0.000134      0.000076
      1.97467      3.54807      7.20952         0.000482     -0.000255      0.000489
      3.99928      1.30070      9.78781         0.000319     -0.000258     -0.001306
      1.92172      5.28118     14.70536         0.000353      0.000784      0.000510
     -0.06868      8.24663      0.86740        -0.000138      0.000287      0.000869
      1.94664     10.81918      3.16337         0.000399     -0.000018      0.000064
     -0.09839     13.73751      5.64403         0.000231     -0.000234      0.000279
      1.93724     10.33581      7.36507         0.000282     -0.000358     -0.000377
     -0.07621      7.47329      9.15887         0.000040      0.000508     -0.000049
      2.05812     11.65225     14.27544        -0.000095      0.000008     -0.000798
      3.93993      4.08378     14.39634        -0.000033     -0.001564      0.001616
      1.95423      7.34402      0.29855         0.000046      0.000037     -0.000929
      4.00156      2.80255      8.03371        -0.000605      0.000276      0.002073
      3.89803      1.23686     14.82715        -0.000012     -0.000696      0.001147
      0.13701     12.61233     15.08928        -0.000428      0.000327     -0.001020
      2.26716     12.21312      1.30992        -0.000061     -0.000463     -0.000456
      1.82459      0.21909      0.59103         0.000186     -0.000357     -0.000133
     -0.08005     10.03372      2.33274         0.000092      0.000435     -0.001068
     -0.08578      9.66325      8.38506         0.000155     -0.001101      0.000491
      1.96140     10.15481     12.54830         0.000236      0.001598     -0.001451
      1.92223      2.89101      0.35603        -0.000183      0.000999     -0.001708
      1.96260      4.95648      4.93081        -0.000080      0.000469     -0.000205
      1.96911      0.01044     13.34213        -0.000118     -0.001142      0.000715
      1.93637      4.45959     12.25136        -0.000113     -0.000132     -0.001079
      3.96237      2.26975     12.29564        -0.000315     -0.000329      0.000130
      1.83604     14.10846     10.44565        -0.000042     -0.000658     -0.000442
      1.93841     12.13213      5.47910         0.000472      0.001299      0.001845
     -0.06676      9.12702     11.30444        -0.000525     -0.000613     -0.000150
      1.92913     11.15569      9.90509         0.000078     -0.000356      0.001851
      1.94970      6.74565     10.61580        -0.000136      0.000073     -0.000876
 -----------------------------------------------------------------------------------
    total drift:                                0.003995     -0.008928      0.037221
```

Strain 6 reversed is ε₃ = −2%.

```
point 1
DAV:  19    -0.511214031329E+03    0.23613E-05   -0.86527E-07 15450   0.146E-02
   1 F= -.51121403E+03 E0= -.51121403E+03  d E =0.000000E+00
  in kB       3.42407     5.87876    22.93218    -0.08283     0.60331    -0.16080
  largest force 253.6 meV/Å
point 2
DAV:  17    -0.511246496809E+03   -0.22065E-05   -0.15547E-05 28410   0.457E-02
   1 F= -.51124650E+03 E0= -.51124650E+03  d E =0.000000E+00
  in kB       2.07067     3.74721    13.94955     0.02857    -0.98802     0.01241
  largest force 57.4 meV/Å
point 3
DAV:  14    -0.511250919012E+03   -0.20576E-05   -0.32847E-06 16905   0.369E-02
   1 F= -.51125092E+03 E0= -.51125092E+03  d E =0.000000E+00
  in kB       2.87103     5.15864    15.44894     0.01506    -0.82789     0.03139
  largest force 48.6 meV/Å
point 4
DAV:  13    -0.511252615351E+03    0.12346E-05   -0.24814E-06 15180   0.266E-02
   1 F= -.51125262E+03 E0= -.51125262E+03  d E =0.000000E+00
  in kB       2.56062     4.52624    15.62216    -0.00358    -0.73468     0.05445
  largest force 17.6 meV/Å
point 5
DAV:  14    -0.511252716537E+03   -0.11729E-07   -0.12136E-06 14055   0.186E-02
   1 F= -.51125272E+03 E0= -.51125272E+03  d E =0.000000E+00
  in kB       2.72976     4.77637    15.67986     0.01863    -0.77571     0.04713
  largest force 21.0 meV/Å
point 6
DAV:  14    -0.511252894447E+03   -0.90848E-07   -0.95625E-07 13155   0.171E-02
   1 F= -.51125289E+03 E0= -.51125289E+03  d E =0.000000E+00
  in kB       2.68188     4.73002    15.64013     0.01810    -0.71434     0.05129
  largest force 13.6 meV/Å
point 7
DAV:  14    -0.511252950494E+03   -0.96123E-07   -0.12169E-06 13200   0.180E-02
   1 F= -.51125295E+03 E0= -.51125295E+03  d E =0.000000E+00
  in kB       2.69585     4.69406    15.72243     0.01527    -0.74763     0.05249
  largest force 7.0 meV/Å
point 8
DAV:  14    -0.511252908668E+03    0.13818E-06   -0.54376E-07 13110   0.106E-02
   1 F= -.51125291E+03 E0= -.51125291E+03  d E =0.000000E+00
  in kB       2.76631     4.69422    15.73012     0.01172    -0.74391     0.03844
  largest force 5.7 meV/Å
point 9
DAV:  14    -0.511252942174E+03   -0.31165E-06   -0.69145E-07 13110   0.130E-02
   1 F= -.51125294E+03 E0= -.51125294E+03  d E =0.000000E+00
  in kB       2.77070     4.74386    15.74540     0.01042    -0.74580     0.03508
  largest force 8.8 meV/Å
point 10
DAV:  14    -0.511252418392E+03   -0.66176E-06   -0.11702E-06 14685   0.182E-02
   1 F= -.51125242E+03 E0= -.51125242E+03  d E =0.000000E+00
  in kB       2.64872     4.90331    15.73358     0.03392    -0.72923     0.03864
  largest force 19.8 meV/Å
point 11
DAV:  14    -0.511253002381E+03   -0.33805E-06   -0.28635E-06 16740   0.210E-02
   1 F= -.51125300E+03 E0= -.51125300E+03  d E =0.000000E+00
  in kB       2.65711     4.68949    15.64973     0.01892    -0.73879     0.03806
  largest force 8.3 meV/Å
point 12
DAV:  14    -0.511252957093E+03   -0.10140E-06   -0.76855E-07 13110   0.151E-02
   1 F= -.51125296E+03 E0= -.51125296E+03  d E =0.000000E+00
  in kB       2.65546     4.74852    15.74619     0.03748    -0.74084     0.04558
  largest force 8.8 meV/Å
point 13
DAV:  14    -0.511252996061E+03   -0.14179E-06   -0.73593E-07 13110   0.131E-02
   1 F= -.51125300E+03 E0= -.51125300E+03  d E =0.000000E+00
  in kB       2.72101     4.76221    15.76676     0.03094    -0.74816     0.03668
  largest force 10.6 meV/Å
point 14
DAV:  14    -0.511252515767E+03    0.13752E-08   -0.15276E-06 14055   0.190E-02
   1 F= -.51125252E+03 E0= -.51125252E+03  d E =0.000000E+00
  in kB       2.77137     4.62273    15.63224     0.00355    -0.73603    -0.00149
  largest force 19.3 meV/Å
point 15
DAV:  18    -0.511252912985E+03    0.10512E-05   -0.69602E-07 15945   0.137E-02
   1 F= -.51125291E+03 E0= -.51125291E+03  d E =0.000000E+00
  in kB       2.76477     4.69211    15.72812     0.01149    -0.74373     0.03804
  largest force 5.2 meV/Å
point 16
DAV:  14    -0.511252878857E+03   -0.20520E-06   -0.11663E-06 14550   0.173E-02
   1 F= -.51125288E+03 E0= -.51125288E+03  d E =0.000000E+00
  in kB       2.72284     4.76217    15.73564     0.01105    -0.73135     0.03394
  largest force 12.0 meV/Å
point 17
DAV:  14    -0.511252952260E+03   -0.38348E-06   -0.94592E-07 13245   0.176E-02
   1 F= -.51125295E+03 E0= -.51125295E+03  d E =0.000000E+00
  in kB       2.69584     4.74656    15.70335     0.03510    -0.75101     0.03968
  largest force 8.5 meV/Å
point 18
DAV:  14    -0.511252857313E+03   -0.89145E-07   -0.87738E-07 13110   0.154E-02
   1 F= -.51125286E+03 E0= -.51125286E+03  d E =0.000000E+00
  in kB       2.68623     4.69571    15.70969     0.03160    -0.73663     0.04331
  largest force 8.7 meV/Å
point 19
DAV:  14    -0.511252965261E+03   -0.59073E-07   -0.64818E-07 13110   0.109E-02
   1 F= -.51125297E+03 E0= -.51125297E+03  d E =0.000000E+00
  in kB       2.71414     4.70462    15.69783     0.03022    -0.74240     0.04236
  largest force 7.3 meV/Å
point 20
DAV:  14    -0.511252757523E+03   -0.54428E-06   -0.88611E-07 13335   0.192E-02
   1 F= -.51125276E+03 E0= -.51125276E+03  d E =0.000000E+00
  in kB       2.70365     4.65264    15.71937    -0.00239    -0.74959     0.03163
  largest force 14.1 meV/Å
point 21
DAV:  14    -0.511252987620E+03    0.27248E-06   -0.61558E-07 13110   0.150E-02
   1 F= -.51125299E+03 E0= -.51125299E+03  d E =0.000000E+00
  in kB       2.70803     4.71959    15.71455     0.01430    -0.73673     0.03286
  largest force 4.8 meV/Å
point 22
DAV:  14    -0.511252987337E+03   -0.18263E-07   -0.10516E-07 13110   0.550E-03
   1 F= -.51125299E+03 E0= -.51125299E+03  d E =0.000000E+00
  in kB       2.74156     4.75317    15.74926     0.01402    -0.73654     0.03314
  largest force 3.7 meV/Å
```

The last point's cell, positions and forces are:

```
  volume of cell :      862.26
      direct lattice vectors                 reciprocal lattice vectors
     4.048580600 -0.000988600  0.000791000     0.247000679  0.002478270  0.000368783
    -0.144585200 14.408987700  0.008904100     0.000016913  0.069401190  0.000174810
    -0.021695100 -0.037225500 14.780948500    -0.000013228 -0.000041940  0.067654532

 POSITION                                       TOTAL-FORCE (eV/Angst)
 -----------------------------------------------------------------------------------
      1.97295      2.85080      9.37468        -0.000602      0.000697      0.001090
      3.96745      2.10669      2.08614        -0.000720     -0.000072     -0.000301
      3.94918      6.86401     13.39241        -0.000761     -0.002962      0.001427
     -0.06394      5.31113      7.15935         0.000737      0.001484     -0.000829
      1.95899      9.78169      0.68716        -0.000294      0.000564     -0.000884
     -0.04449     12.41507      3.18540         0.000017      0.000215      0.000617
     -0.08599     12.27813      7.60789         0.001694      0.000938     -0.000173
     -0.03880     10.00207     13.80193        -0.000316     -0.003047     -0.002086
      3.98851      2.46747      4.95899        -0.000164     -0.000350     -0.000722
      1.96202      0.29506      3.48168         0.000658     -0.000933     -0.003215
      2.01458      0.70096      7.06341         0.000101      0.000212      0.000237
      3.97151      5.32358      1.87240        -0.000471     -0.001476      0.002009
     -0.08132      9.53138      5.04774        -0.000092      0.000081     -0.000152
      1.94883      7.86794      3.02180        -0.000608     -0.000037      0.000288
      1.94937      7.50534      6.75027        -0.000091     -0.000199      0.000552
     -0.09337     12.20991     11.65018         0.000288      0.000793      0.002644
      3.69675     14.13682      1.43703        -0.000587      0.000309     -0.000896
      1.94902      3.12162      2.96708        -0.000281     -0.000199      0.000261
     -0.06558      6.57741      4.78553        -0.000037     -0.000044      0.000055
      1.97272      3.62253      6.98587         0.000091     -0.000151     -0.000067
      4.00230      1.19467      9.33777        -0.000245     -0.000305     -0.000264
      1.91977      5.28975     14.12505        -0.000849     -0.000868      0.000184
     -0.06810      8.26084      0.80974        -0.000211     -0.000237      0.000894
      1.94900     10.82409      3.07546        -0.000553     -0.000254      0.000500
     -0.10388     13.76274      5.48262         0.000072      0.000032     -0.000178
      1.93711     10.29448      7.06340         0.000247     -0.000013     -0.000115
     -0.07491      7.47166      8.75642        -0.000021     -0.000823     -0.000183
      2.05996     11.67193     13.71973         0.000595     -0.000779     -0.000113
      3.93841      4.09749     13.79159         0.000909     -0.000612     -0.000251
      1.95383      7.37377      0.23404        -0.000121      0.000009      0.000515
      3.99959      2.83628      7.74099        -0.000628      0.000942      0.001079
      3.89414      1.21444     14.23335         0.000963     -0.000864      0.000925
      0.13906     12.65390     14.49545        -0.000505      0.001655     -0.000888
      2.27537     12.21794      1.27094         0.000061     -0.000017     -0.001063
      1.81718      0.23469      0.60597         0.000658      0.000294      0.000978
     -0.07561     10.06734      2.22390         0.000422      0.000032     -0.000471
     -0.08561      9.67709      8.07073        -0.000994      0.000886      0.001521
      1.96693     10.10546     12.09169        -0.000348      0.001406      0.000143
      1.92021      2.89079      0.31931        -0.001016     -0.000257      0.000564
      1.95962      4.99162      4.72943        -0.000054     -0.000193     -0.000254
      1.97130     -0.01807     12.77859        -0.000524     -0.000403     -0.001889
      1.93396      4.39846     11.71341         0.000155      0.000851      0.000480
      3.96180      2.23135     11.77306         0.001093      0.001431     -0.000044
      1.84180     13.99908      9.95273        -0.000013     -0.000156     -0.000918
      1.93735     12.16758      5.32681         0.000008     -0.000048     -0.000121
     -0.06106      9.02103     10.93692         0.000680      0.000608     -0.001431
      1.93437     11.05867      9.55584         0.001083     -0.000395     -0.000478
      1.95130      6.67161     10.14432         0.000573      0.002254      0.001021
 -----------------------------------------------------------------------------------
    total drift:                               -0.009978     -0.016720     -0.028481
```

### From the stresses to their changes

With a finite basis, VASP's normal stresses carry an offset, which its energies don't, and which falls as one over the volume. It can be read from any strain that changes the volume, provided that both its cells settled and stayed in the same state. Between the two signs, Simpson's rule gives the work per volume as (σ₊ + 4σ₀ + σ₋)·ε/3, and the excess of that over the rise in energy per volume, divided by the change in relative volume, is the offset.

| strain | work (MPa) | rise in energy (MPa) | change in relative volume | offset (GPa) |
| --- | --- | --- | --- | --- |
| 4 | 8.55 | -2.43 | 0.040 | 0.275 |
| 5 | 8.93 | -1.95 | 0.040 | 0.272 |
| 6 | 8.78 | -1.78 | 0.040 | 0.264 |

Their median, 0.272 GPa, times the unstrained volume over the cell's own, is taken off every normal stress from here on. The values span 0.011 GPa. That leaves the unstrained cell with a stress of -0.022 -0.015 -0.018 -0.001 0.001 0.002 GPa.

Strain 1. Less the offset, the relaxed stress is -0.063 0.003 -0.184 1.060 0.011 0.017 GPa, and the opposite strain's -0.039 -0.118 0.051 -1.062 -0.016 -0.015. Half their difference is -0.012 0.060 -0.118 1.061 0.013 0.016 GPa. From the first points, with the atoms clamped, it is -0.020 0.051 0.074 1.378 0.008 0.005 GPa. The atoms relaxed away from where the strain put them. Taking half the difference between the two signs, the root mean square and the largest shift of each element are, in mÅ: Li 29.5 and 58.5; Na 19.5 and 30.6; P 28.2 and 42.6; Cu 20.5 and 38.8; In 19.5 and 32.7.

Strain 2. Less the offset, the relaxed stress is -0.081 -0.060 -0.050 0.014 0.848 0.083 GPa, and the opposite strain's -0.070 -0.028 -0.057 -0.012 -0.856 -0.072. Half their difference is -0.005 -0.016 0.003 0.013 0.852 0.077 GPa. From the first points, with the atoms clamped, it is -0.032 -0.029 -0.036 0.008 1.149 0.019 GPa. The atoms relaxed away from where the strain put them. Taking half the difference between the two signs, the root mean square and the largest shift of each element are, in mÅ: Li 31.9 and 73.9; Na 23.6 and 42.4; P 24.5 and 46.5; Cu 23.2 and 41.1; In 24.3 and 46.0.

Strain 3. Less the offset, the relaxed stress is -0.026 0.033 -0.048 0.011 0.074 0.955 GPa, and the opposite strain's -0.109 -0.145 -0.041 -0.022 -0.081 -0.948. Half their difference is 0.041 0.089 -0.004 0.016 0.077 0.951 GPa. From the first points, with the atoms clamped, it is 0.010 0.070 0.002 0.005 0.019 1.348 GPa. The atoms relaxed away from where the strain put them. Taking half the difference between the two signs, the root mean square and the largest shift of each element are, in mÅ: Li 18.1 and 30.6; Na 17.4 and 22.8; P 33.8 and 69.0; Cu 19.9 and 41.6; In 39.9 and 78.2.

Strain 4. Less the offset, the relaxed stress is 2.279 0.493 0.430 -0.004 -0.013 0.017 GPa, and the opposite strain's -2.540 -0.595 -0.555 0.036 0.000 -0.045. Half their difference is 2.409 0.544 0.492 -0.020 -0.006 0.031 GPa. From the first points, with the atoms clamped, it is 2.885 0.729 0.601 -0.010 -0.011 0.000 GPa. The atoms relaxed away from where the strain put them. Taking half the difference between the two signs, the root mean square and the largest shift of each element are, in mÅ: Li 20.9 and 42.1; Na 21.1 and 32.0; P 22.8 and 46.8; Cu 27.9 and 52.4; In 24.0 and 48.6.

Strain 5. Less the offset, the relaxed stress is 0.472 1.523 0.624 0.039 -0.013 0.057 GPa, and the opposite strain's -0.610 -1.755 -0.770 -0.037 0.005 -0.054. Half their difference is 0.541 1.639 0.697 0.038 -0.009 0.055 GPa. From the first points, with the atoms clamped, it is 0.667 2.174 0.772 0.037 -0.009 0.039 GPa. The atoms relaxed away from where the strain put them. Taking half the difference between the two signs, the root mean square and the largest shift of each element are, in mÅ: Li 39.3 and 64.7; Na 16.4 and 24.9; P 34.1 and 53.3; Cu 30.0 and 72.7; In 41.3 and 79.3.

Strain 6. Less the offset, the relaxed stress is 0.425 0.638 1.608 -0.069 -0.001 0.004 GPa, and the opposite strain's -0.552 -0.753 -1.852 0.074 -0.003 -0.001. Half their difference is 0.488 0.695 1.730 -0.071 0.001 0.003 GPa. From the first points, with the atoms clamped, it is 0.547 0.778 2.344 0.052 -0.015 -0.006 GPa. The atoms relaxed away from where the strain put them. Taking half the difference between the two signs, the root mean square and the largest shift of each element are, in mÅ: Li 45.8 and 82.8; Na 28.7 and 43.5; P 30.1 and 62.9; Cu 20.9 and 30.7; In 43.6 and 69.3.

### Checks

The energies give a second estimate of each strain's stiffness, ε·Cε/|ε|², which owes nothing to the stresses. It can be much noisier, since the number of plane waves changes in steps with the cell, and so is only a check against gross errors. The sag is the work done on a cell, by the trapezoid rule, less its rise in energy, as a mean over the two signs. It is near zero if the response is linear, and large if the atoms or electrons fell into another state.

| strain | stiffness from the stresses (GPa) | from the energies (GPa) | mean sag (meV/atom) | largest shift of an atom (mÅ) | largest stress that the fit misses (GPa) |
| --- | --- | --- | --- | --- | --- |
| 1 | 35.4 | 35.5 | -0.007 | 64.5 | 0.006 |
| 2 | 28.4 | 28.3 | 0.004 | 84.2 | 0.001 |
| 3 | 31.7 | 31.7 | 0.002 | 81.0 | 0.002 |
| 4 | 120.5 | 121.6 | -0.026 | 58.6 | 0.008 |
| 5 | 81.9 | 82.2 | -0.007 | 85.9 | 0.003 |
| 6 | 86.5 | 86.3 | 0.004 | 87.5 | 0.005 |

To test the strain's size, strain 3 was repeated at half of it.

For ε₆ = 1.5%, the points were:

```
point 1
DAV:  19    -0.511324983089E+03   -0.87408E-06   -0.13423E-06 15540   0.212E-02
   1 F= -.51132498E+03 E0= -.51132498E+03  d E =0.000000E+00
  in kB      -2.21060    -2.62526    -2.37488    -6.77650    -0.00028    -0.09449
  largest force 142.8 meV/Å
point 2
DAV:  13    -0.511332289813E+03    0.27044E-06   -0.25858E-06 16095   0.396E-02
   1 F= -.51133229E+03 E0= -.51133229E+03  d E =0.000000E+00
  in kB      -2.69105    -3.09722    -2.63139    -4.65228    -0.04313    -0.44338
  largest force 23.9 meV/Å
point 3
DAV:  14    -0.511332517651E+03   -0.11655E-05   -0.19457E-06 14550   0.239E-02
   1 F= -.51133252E+03 E0= -.51133252E+03  d E =0.000000E+00
  in kB      -2.62903    -2.94152    -2.59715    -4.81294    -0.06964    -0.33783
  largest force 21.6 meV/Å
point 4
DAV:  12    -0.511332771941E+03   -0.16481E-06   -0.15777E-06 14640   0.254E-02
   1 F= -.51133277E+03 E0= -.51133277E+03  d E =0.000000E+00
  in kB      -2.50428    -2.81221    -2.43580    -4.87656    -0.05962    -0.35132
  largest force 18.2 meV/Å
point 5
DAV:  14    -0.511332702808E+03    0.61038E-07   -0.11151E-06 13290   0.191E-02
   1 F= -.51133270E+03 E0= -.51133270E+03  d E =0.000000E+00
  in kB      -2.58660    -2.93367    -2.50693    -4.84871    -0.03649    -0.40574
  largest force 29.1 meV/Å
point 6
DAV:  14    -0.511332962330E+03   -0.90884E-07   -0.11375E-06 13110   0.210E-02
   1 F= -.51133296E+03 E0= -.51133296E+03  d E =0.000000E+00
  in kB      -2.57902    -2.89255    -2.47996    -4.83769    -0.07668    -0.37625
  largest force 9.1 meV/Å
point 7
DAV:  14    -0.511332903498E+03   -0.19951E-06   -0.85218E-07 13110   0.167E-02
   1 F= -.51133290E+03 E0= -.51133290E+03  d E =0.000000E+00
  in kB      -2.55427    -2.85731    -2.48141    -4.82014    -0.05716    -0.38219
  largest force 12.8 meV/Å
point 8
DAV:  14    -0.511332953440E+03   -0.18244E-06   -0.56331E-07 13110   0.143E-02
   1 F= -.51133295E+03 E0= -.51133295E+03  d E =0.000000E+00
  in kB      -2.59524    -2.92942    -2.51376    -4.82930    -0.07588    -0.39004
  largest force 11.3 meV/Å
point 9
DAV:  14    -0.511332954169E+03   -0.10218E-06   -0.81292E-07 13110   0.157E-02
   1 F= -.51133295E+03 E0= -.51133295E+03  d E =0.000000E+00
  in kB      -2.58807    -2.91048    -2.49381    -4.83083    -0.06405    -0.36350
  largest force 12.2 meV/Å
point 10
DAV:  14    -0.511332974281E+03    0.22927E-07   -0.59860E-07 13110   0.113E-02
   1 F= -.51133297E+03 E0= -.51133297E+03  d E =0.000000E+00
  in kB      -2.64147    -2.97762    -2.56220    -4.81798    -0.07094    -0.38069
  largest force 4.9 meV/Å
point 11
DAV:  14    -0.511332973656E+03   -0.10303E-07   -0.82977E-08 13110   0.449E-03
   1 F= -.51133297E+03 E0= -.51133297E+03  d E =0.000000E+00
  in kB      -2.56162    -2.89673    -2.48251    -4.81757    -0.07156    -0.38109
  largest force 4.5 meV/Å
```

For ε₆ = −1.5%, the points were:

```
point 1
DAV:  16    -0.511325190654E+03   -0.17959E-05   -0.13097E-06 16440   0.185E-02
   1 F= -.51132519E+03 E0= -.51132519E+03  d E =0.000000E+00
  in kB      -2.28044    -2.10636    -2.53139     6.72254     0.04478     0.09235
  largest force 143.2 meV/Å
point 2
DAV:  13    -0.511332599895E+03    0.42121E-07   -0.36268E-06 17175   0.362E-02
   1 F= -.51133260E+03 E0= -.51133260E+03  d E =0.000000E+00
  in kB      -2.24944    -2.12622    -2.54774     4.58881     0.15065     0.47554
  largest force 31.8 meV/Å
point 3
DAV:  10    -0.511332582639E+03    0.86056E-06   -0.19936E-05 29115   0.652E-02
   1 F= -.51133258E+03 E0= -.51133258E+03  d E =0.000000E+00
  in kB      -2.90918    -2.77763    -3.31800     4.70833     0.03416     0.37344
  largest force 19.8 meV/Å
point 4
DAV:  16    -0.511328506562E+03   -0.95611E-06   -0.87134E-07 14865   0.152E-02
   1 F= -.51132851E+03 E0= -.51132851E+03  d E =0.000000E+00
  in kB      -2.49288    -2.58206    -2.94163     5.03433    -0.09626     0.22357
  largest force 44.5 meV/Å
point 5
DAV:  14    -0.511332561445E+03    0.52284E-06   -0.25988E-06 16485   0.303E-02
   1 F= -.51133256E+03 E0= -.51133256E+03  d E =0.000000E+00
  in kB      -2.34186    -2.26372    -2.70482     5.01610     0.01338     0.30903
  largest force 27.5 meV/Å
point 6
DAV:  14    -0.511333053784E+03   -0.47606E-06   -0.12636E-06 13200   0.212E-02
   1 F= -.51133305E+03 E0= -.51133305E+03  d E =0.000000E+00
  in kB      -2.26910    -2.18955    -2.65296     4.96436     0.03250     0.34433
  largest force 14.2 meV/Å
point 7
DAV:  14    -0.511333034970E+03    0.95879E-06   -0.13255E-06 14310   0.294E-02
   1 F= -.51133303E+03 E0= -.51133303E+03  d E =0.000000E+00
  in kB      -2.23179    -2.12544    -2.56571     4.67820     0.11436     0.42433
  largest force 28.2 meV/Å
point 8
DAV:  14    -0.511333385367E+03    0.20452E-06   -0.11137E-06 13380   0.186E-02
   1 F= -.51133339E+03 E0= -.51133339E+03  d E =0.000000E+00
  in kB      -2.26939    -2.14784    -2.60899     4.72536     0.09883     0.41246
  largest force 16.1 meV/Å
point 9
DAV:  14    -0.511333287868E+03    0.35824E-06   -0.12200E-06 13290   0.196E-02
   1 F= -.51133329E+03 E0= -.51133329E+03  d E =0.000000E+00
  in kB      -2.20163    -2.10760    -2.60304     4.77287     0.05593     0.39007
  largest force 17.6 meV/Å
point 10
DAV:  14    -0.511333333495E+03   -0.84103E-07   -0.87090E-07 13110   0.147E-02
   1 F= -.51133333E+03 E0= -.51133333E+03  d E =0.000000E+00
  in kB      -2.19732    -2.10432    -2.56564     4.78085     0.09401     0.36672
  largest force 14.1 meV/Å
point 11
DAV:  14    -0.511333374818E+03   -0.38555E-07   -0.76655E-07 13110   0.120E-02
   1 F= -.51133337E+03 E0= -.51133337E+03  d E =0.000000E+00
  in kB      -2.20143    -2.10209    -2.54851     4.76052     0.09168     0.39590
  largest force 13.8 meV/Å
point 12
DAV:  14    -0.511333377908E+03   -0.11452E-07   -0.65266E-07 13110   0.153E-02
   1 F= -.51133338E+03 E0= -.51133338E+03  d E =0.000000E+00
  in kB      -2.23043    -2.09492    -2.58031     4.74840     0.07872     0.40327
  largest force 10.7 meV/Å
point 13
DAV:  14    -0.511333449854E+03    0.59402E-06   -0.56603E-07 13110   0.167E-02
   1 F= -.51133345E+03 E0= -.51133345E+03  d E =0.000000E+00
  in kB      -2.19562    -2.07608    -2.54167     4.78117     0.07843     0.39603
  largest force 6.5 meV/Å
point 14
DAV:  14    -0.511333361255E+03    0.18402E-06   -0.57279E-07 13155   0.206E-02
   1 F= -.51133336E+03 E0= -.51133336E+03  d E =0.000000E+00
  in kB      -2.19264    -2.09637    -2.54696     4.76817     0.09973     0.38092
  largest force 10.0 meV/Å
point 15
DAV:  19    -0.511333442431E+03    0.56483E-06   -0.11930E-06 15675   0.222E-02
   1 F= -.51133344E+03 E0= -.51133344E+03  d E =0.000000E+00
  in kB      -2.13260    -2.00898    -2.47857     4.78140     0.08006     0.39483
  largest force 5.1 meV/Å
point 16
DAV:  14    -0.511333450803E+03   -0.18052E-07   -0.12817E-07 14280   0.641E-03
   1 F= -.51133345E+03 E0= -.51133345E+03  d E =0.000000E+00
  in kB      -2.19901    -2.07659    -2.54362     4.78184     0.07867     0.39478
  largest force 5.0 meV/Å
```

Less the offset, the relaxed stress is -0.016 0.018 -0.024 0.007 0.038 0.482 GPa, and the opposite strain's -0.052 -0.064 -0.018 -0.008 -0.039 -0.478. Half their difference is 0.018 0.041 -0.003 0.008 0.039 0.480 GPa. Doubled, that is 0.036 0.082 -0.006 0.015 0.078 0.960 GPa, against the whole strain's 0.041 0.089 -0.004 0.016 0.077 0.951. The difference has a part of 0.0048 GPa that is common to the three normal stresses, and at most 0.0086 GPa besides. The first is read as noise in the pressure, which any strain would have, and over a normal strain of 2% it is 0.24 GPa in a constant. The second holds noise as well as any curvature, and over the whole strain's smallest component, 3%, it is 0.29 GPa.

### The tensor

A least-squares fit of a tensor with the crystal's symmetry to all these stresses has 15 to spare. It leaves at most 0.42 GPa unexplained in a constant, and a standard deviation of 0.17 GPa. With the atoms relaxed it is, in GPa:

```
   120.5     27.1     24.5     -0.6     -0.2      1.4
    27.1     81.9     34.8      2.0     -0.5      2.9
    24.5     34.8     86.5     -3.8      0.1      0.0
    -0.6      2.0     -3.8     35.4      0.4      0.5
    -0.2     -0.5      0.1      0.4     28.4      2.6
     1.4      2.9      0.0      0.5      2.6     31.7
```

With the atoms clamped it is:

```
   144.2     34.9     28.7     -0.6     -0.9      0.2
    34.9    108.7     38.8      1.8     -0.8      2.2
    28.7     38.8    117.2      2.5     -1.1     -0.1
    -0.6      1.8      2.5     45.9      0.3      0.2
    -0.9     -0.8     -1.1      0.3     38.3      0.6
     0.2      2.2     -0.1      0.2      0.6     44.9
```

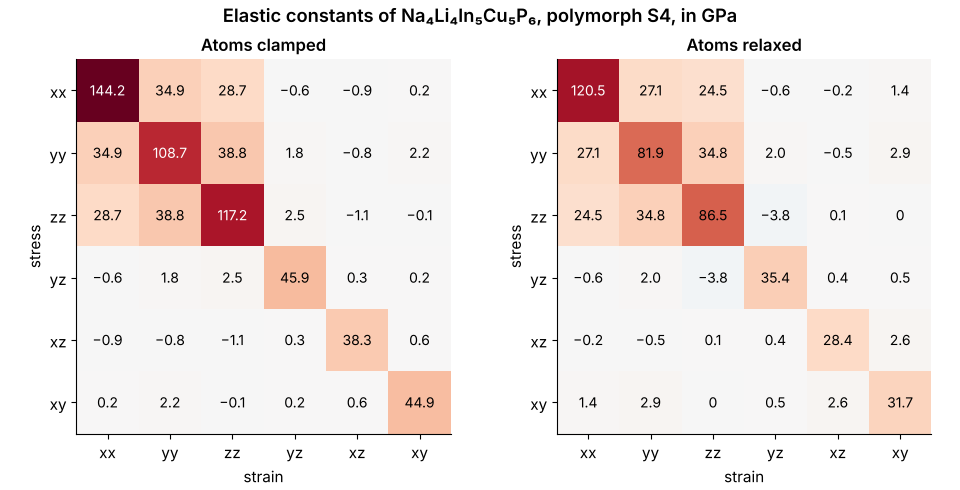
The elastic constants of polymorph S4 in GPa, with the atoms carried along by the strain (left) and after they relax (right). The atoms' own relaxation lowers the six diagonal constants by 16 to 29%.

The error bar of a constant is taken as the root of the summed squares of the fit's scatter and the change with the size of the strain, which is √(0.17² + 0.29²) = 0.33 GPa. A constant with an index of 1, 2 or 3 also has the noise in the pressure, which makes √(0.33² + 0.24²) = 0.41 GPa. It covers those alone, as far as the runs here test them. It leaves out the k-mesh, which wasn't tested, the cutoff, the Fourier grids, the limit on forces, the stress left in the unstrained cell, the functional's error and the effect of temperature.

A crystal is mechanically stable if every strain costs energy, which needs all six eigenvalues to be positive in Kelvin's form, where each shear's row and column is multiplied by √2. They are 47.0, 54.5, 65.7, 72.6, 83.6 and 156.4 GPa. It is mechanically stable, since the tensor's least eigenvalue is 47.0 GPa, for a strain in the proportions ε₁ = −0.07, ε₂ = 1, ε₃ = −0.88, ε₄ = −0.45, ε₅ = 0.39, ε₆ = −0.44. This tests uniform strains only. The atoms relax within each strained cell's own size and symmetry, so an unstable vibration need not show.

In 1 of the 15 cells the relaxation stopped above the limit on forces, at up to 7 meV/Å.

### A polycrystal's moduli

The compliance is the tensor's inverse. In 1/TPa it is:

```
    9.16    -2.32    -1.66     0.11     0.05    -0.21
   -2.32    15.45    -5.62    -1.49     0.42    -1.32
   -1.66    -5.62    14.37     1.83    -0.24     0.60
    0.11    -1.49     1.83    28.56    -0.45    -0.32
    0.05     0.42    -0.24    -0.45    35.48    -2.92
   -0.21    -1.32     0.60    -0.32    -2.92    31.91
```

Voigt's bound gives every grain the same strain. With A = C₁₁ + C₂₂ + C₃₃ = 288.9, B = C₁₂ + C₁₃ + C₂₃ = 86.4 and D = C₄₄ + C₅₅ + C₆₆ = 95.5 GPa, the bulk modulus is (A + 2B)/9 = 51.3 GPa and the shear modulus (A − B + 3D)/15 = 32.6 GPa. Reuss's bound gives every grain the same stress. The same sums of the compliance are A′ = 38.98, B′ = -9.60 and D′ = 95.95 per TPa, so the bulk modulus is 1/(A′ + 2B′) = 50.6 GPa and the shear modulus 15/(4A′ − 4B′ + 3D′) = 31.1 GPa.

Hill's means of the two bounds are K = 50.9 GPa and G = 31.9 GPa. Young's modulus is then 9KG/(3K + G) = 79.1 GPa, and Poisson's ratio (3K − 2G)/(6K + 2G) = 0.241. The universal index of anisotropy comes from the ratios of the bounds, as 5 × 32.598/31.108 + 51.310/50.567 − 6 = 0.25, where an isotropic solid has 0.

Pugh's ratio K/G is 1.60. The larger it is, the more easily the crystal shears for its resistance to compression.

### How it depends on direction

Written with four indices, C_ijkl is the entry of Voigt's matrix, and S_ijkl is that of the compliance above, halved for each of its two pairs of indices that is a shear. Along a unit vector n, Young's modulus is 1/(S_ijkl n_i n_j n_k n_l), and the linear compressibility, by which a pressure shortens that direction, is S_ijkk n_i n_j. The shear modulus and Poisson's ratio also depend on a second direction at right angles, so the table has their ranges. The squares of the three sound speeds are the eigenvalues of C_ijkl n_j n_l over the density. The directions are those of the conventional cell.

| direction | Young's modulus (GPa) | linear compressibility (1/TPa) | shear modulus (GPa) | Poisson's ratio | sound speeds (km/s) |
| --- | --- | --- | --- | --- | --- |
| [1 0 0] | 109.1 | 5.18 | 26.9 to 33.0 | 0.18 to 0.25 | 2.44, 2.71, 5.16 |
| [0 1 0] | 64.6 | 7.51 | 31.4 to 35.0 | 0.15 to 0.36 | 2.64, 2.80, 4.26 |
| [0 0 1] | 69.6 | 7.09 | 28.1 to 35.0 | 0.11 to 0.39 | 2.51, 2.79, 4.38 |
| [1 1 0] | 68.7 | 7.11 | 31.0 to 34.7 | 0.15 to 0.36 | 2.66, 2.78, 4.38 |
| [1 −1 0] | 63.3 | 7.57 | 33.0 to 34.3 | 0.17 to 0.35 | 2.73, 2.78, 4.22 |
| [1 0 1] | 69.2 | 7.02 | 29.2 to 35.8 | 0.15 to 0.37 | 2.59, 2.82, 4.37 |
| [1 0 −1] | 68.2 | 6.90 | 30.0 to 34.8 | 0.14 to 0.39 | 2.62, 2.78, 4.37 |
| [0 1 1] | 83.2 | 7.51 | 24.5 to 32.5 | 0.16 to 0.22 | 2.34, 2.69, 4.53 |
| [0 1 −1] | 86.7 | 7.07 | 23.8 to 27.7 | 0.18 to 0.21 | 2.30, 2.48, 4.64 |
| [1 1 1] | 83.7 | 7.34 | 25.0 to 33.0 | 0.17 to 0.22 | 2.37, 2.72, 4.56 |
| [1 1 −1] | 85.3 | 6.85 | 23.9 to 29.4 | 0.19 to 0.23 | 2.30, 2.58, 4.63 |
| [1 −1 1] | 83.3 | 7.15 | 24.2 to 28.7 | 0.17 to 0.24 | 2.32, 2.54, 4.60 |
| [1 −1 −1] | 81.4 | 7.51 | 24.2 to 33.7 | 0.18 to 0.21 | 2.33, 2.74, 4.50 |

Over all directions, given as Cartesian unit vectors, Young's modulus runs from 62.6 GPa along (-0.26, 0.96, -0.11) to 109.2 GPa along (1.00, 0.02, 0.00), and the linear compressibility runs from 5.08 per TPa along (0.98, 0.20, -0.08) to 7.66 per TPa along (-0.16, 0.93, 0.33). The shear modulus runs from 23.6 to 41.2 GPa, and Poisson's ratio from 0.11 to 0.40.

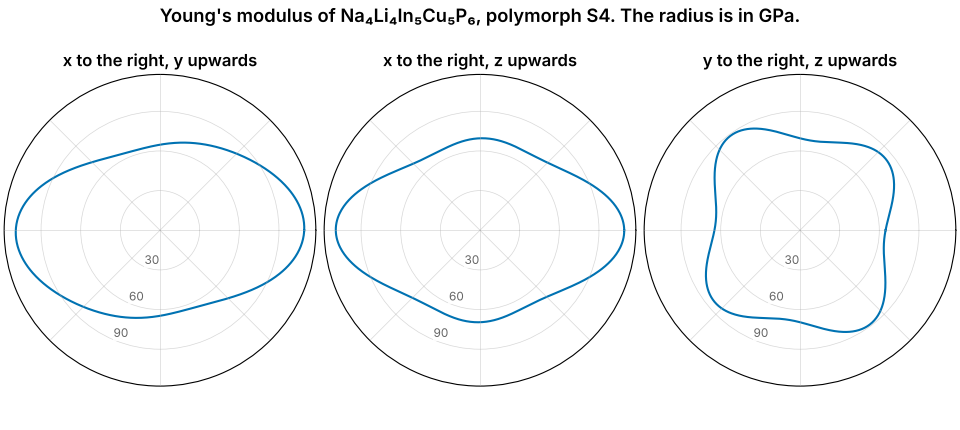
Young's modulus of polymorph S4 along each direction in the three Cartesian planes. An isotropic solid would give three equal circles. Over all directions, in these planes or not, it runs from 62.6 to 109.2 GPa.

### Sound and the Debye temperature

With the standard atomic masses, the cell's 2394.76 u in 879.86 Å³ make a density ρ of 4.520 g/cm³. In a polycrystal the longitudinal speed is √((K + 4G/3)/ρ) = 4.546 km/s and the transverse √(G/ρ) = 2.655 km/s. With these as v_l and v_t, Debye's mean speed is v = [(2/v_t³ + 1/v_l³)/3]^(−1/3) = 2.944 km/s. Averaging the single crystal's own 1/v³ over directions gives 2.929 km/s instead. With 48 atoms in the cell, Debye's wave number is k_D = (6π² N/V)^(1/3) = 1.4783 per Å, and the Debye temperature is ħ k_D v/k_B = 332 K. It governs the lattice's heat capacity at low temperatures, and ignores the optical branches.

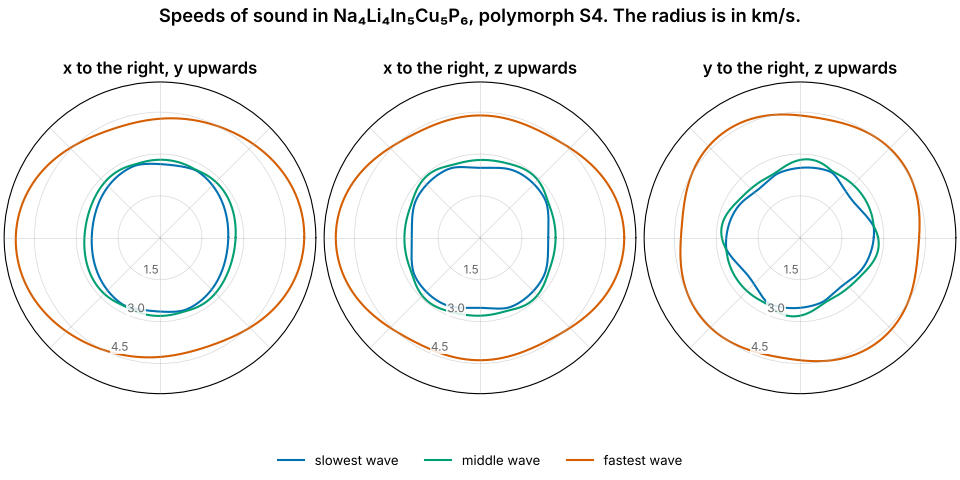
The phase speeds of the three sound waves of polymorph S4 along each direction in the three Cartesian planes. In these planes the slowest falls to 2.29 km/s, and the fastest reaches 5.17 km/s.

For error bars, the working above was repeated on 1,000 tensors. In each, every independent constant was shifted by a Gaussian draw with a standard deviation of 0.33 GPa. The noise in the pressure, 0.24 GPa, was drawn once for all the constants whose indices are both at most 3, and separately for each that has one such index. Half the range that holds the middle 68% of the results gives K = 50.9 ± 0.3 GPa, G = 31.9 ± 0.1 GPa, a Young's modulus of 79.1 ± 0.3 GPa, a Poisson's ratio of 0.241 ± 0.002, a longitudinal speed of 4.55 ± 0.01 km/s, a transverse speed of 2.65 ± 0.01 km/s and a Debye temperature of 332 ± 1 K. These leave out the uncertainty of Hill's mean itself, which the bounds put within ±0.4 GPa for K and ±0.7 GPa for G.

### Films

A film that is held to a substrate has an equal strain e in its plane and no stress on its faces. Its energy per volume is M e², where M is the plane's biaxial modulus, and its strain along the normal is proportional to e. The tensor gives these for the low-index planes:

| plane | biaxial modulus (GPa) | normal strain over e | energy at a misfit of 2% (meV/atom) |
| --- | --- | --- | --- |
| (1 0 0) | 107.8 | -0.43 | 4.9 |
| (0 1 0) | 104.1 | -0.76 | 4.8 |
| (0 0 1) | 107.8 | -0.69 | 4.9 |
| (1 1 0) | 104.3 | -0.47 | 4.8 |
| (1 0 1) | 104.7 | -0.49 | 4.8 |
| (1 0 −1) | 103.6 | -0.50 | 4.7 |
| (1 −1 0) | 108.0 | -0.47 | 4.9 |
| (0 1 1) | 121.9 | -0.53 | 5.6 |
| (0 1 −1) | 117.6 | -0.54 | 5.4 |
| (1 1 1) | 104.5 | -0.49 | 4.8 |
| (1 1 −1) | 99.5 | -0.55 | 4.6 |
| (1 −1 1) | 103.7 | -0.54 | 4.7 |
| (1 −1 −1) | 106.8 | -0.49 | 4.9 |

### How far to trust it

These are the constants of a perfect crystal at 0 K without vibrations. Warming usually softens a crystal, and pores soften a polycrystal much more. No error bar here covers the functional's own error.

The error bars leave out the choice of lithium's PAW dataset. In several other lithium crystals, a repeat with its 1s shell in the core moved the moduli only slightly, but by more than such bars.

## Ideal strength of Na4Li4In5Cu5P6, polymorph S4

The ideal strength is the highest stress that a perfect crystal bears before it gives way. A real one fails at its flaws far sooner, but the ideal strength sets the limit, and shows which bonds go first and whether shear or tension is the easier way to fail.

The values are for this polymorph's structure S3.

The settings and the unstrained structure are those of the elastic constants: VASP with plane waves up to 600 eV and r²SCAN+rVV10, in a cell of 48 atoms with a 10×3×3 k-mesh. In this calculation the cell at rest has no gap, so every cell's levels are filled by linear tetrahedra, whether or not its distortion opens one. There is no spin polarisation or spin–orbit coupling. A load is applied in steps, each to the last one's relaxed cell. One strain is imposed, and the other five and the atoms relax until those stresses match the unstrained cell's, to forces under 10 meV/Å, or 20 after eight points. A relaxation starts from a guess in the open learned potential PET-OMat, where that stays near the start. That guess could break a bond too soon, so where the stress falls by over 3% straight after its highest, the step is done again without it. So only the first peak is found, which may be a slip or a change of structure rather than a fracture. The first pull is across the most widely spaced planes. The shear slides the most widely spaced planes along their shortest repeat, in one sense only. The cell keeps whatever symmetry the load leaves it, so a weaker way of failing that breaks that symmetry, or needs a larger cell, would be missed. The numbers of k-points and of points in the Fourier grids stay as they were, so along a stretch the k-mesh gets finer and the grids coarser.

For each point the listings have VASP's last cycle, its energy in eV and its stress, and then the largest force. The stress is in kbar, in the order xx, yy, zz, xy, yz, zx, and is positive in compression. In the tables it is multiplied by −0.1 and resolved on the load. It is the true stress, and the strain is the engineering one. Normal stresses first have the finite basis's offset taken off, which is 0.272 GPa, with tension positive, times the unstrained volume over the cell's own. The unstrained cell keeps a stress of -0.022 -0.015 -0.018 -0.001 0.001 0.002 GPa, with tension positive and in the order xx, yy, zz, yz, xz, xy. Indices are the conventional cell's, and Cartesian directions refer to the frame that has x along a and z along c. The unstrained cell's last point was:

```
DAV:  14    -0.511352686824E+03   -0.87530E-08   -0.10938E-07 13110   0.451E-03
   1 F= -.51135269E+03 E0= -.51135269E+03  d E =0.000000E+00
  in kB      -2.49607    -2.56895    -2.54330    -0.02137     0.00850    -0.00699
```

### The pull along [0 0 1]

In Cartesian axes the pull is along (0.00, 0.00, 1.00). Each step adds a strain of 4% to the last cell.

Step 1:

```
point 1
DAV:  16    -0.511064991817E+03   -0.18727E-05   -0.39690E-06 18300   0.247E-02
   1 F= -.51106499E+03 E0= -.51106499E+03  d E =0.000000E+00
  in kB      -0.69390    -1.26780   -25.66998    -0.10496    -0.10824    -0.04967
  largest force 66.1 meV/Å
point 2
DAV:  17    -0.511070421150E+03   -0.71416E-06   -0.12276E-06 15180   0.193E-02
   1 F= -.51107042E+03 E0= -.51107042E+03  d E =0.000000E+00
  in kB      -3.07651    -2.95969   -27.53792     0.02008    -0.04057    -0.00427
  largest force 25.9 meV/Å
point 3
DAV:  10    -0.511071196876E+03   -0.58746E-06   -0.42113E-06 19155   0.301E-02
   1 F= -.51107120E+03 E0= -.51107120E+03  d E =0.000000E+00
  in kB      -1.81298    -1.85089   -26.33492     0.00670     0.02170    -0.01862
  largest force 13.3 meV/Å
point 4
DAV:  12    -0.511070532899E+03    0.14353E-05   -0.33402E-06 15180   0.294E-02
   1 F= -.51107053E+03 E0= -.51107053E+03  d E =0.000000E+00
  in kB      -3.13898    -3.30238   -27.31596    -0.03895     0.11719     0.00288
  largest force 31.8 meV/Å
point 5
DAV:  10    -0.511071324768E+03    0.62580E-06   -0.22782E-06 16335   0.478E-02
   1 F= -.51107132E+03 E0= -.51107132E+03  d E =0.000000E+00
  in kB      -2.42850    -2.54987   -26.73181    -0.02838     0.07479     0.01230
  largest force 10.2 meV/Å
point 6
DAV:   9    -0.511071250705E+03    0.10589E-06   -0.32735E-06 16185   0.271E-02
   1 F= -.51107125E+03 E0= -.51107125E+03  d E =0.000000E+00
  in kB      -3.17428    -3.23799   -27.41023    -0.03544     0.02325     0.00466
  largest force 7.8 meV/Å
point 7
DAV:   9    -0.511071303465E+03    0.89436E-07   -0.25902E-06 15180   0.272E-02
   1 F= -.51107130E+03 E0= -.51107130E+03  d E =0.000000E+00
  in kB      -2.72074    -2.74947   -27.08766    -0.02351    -0.00255    -0.00036
  largest force 8.0 meV/Å
point 8
DAV:   9    -0.511071249470E+03   -0.11404E-05   -0.23619E-06 15180   0.224E-02
   1 F= -.51107125E+03 E0= -.51107125E+03  d E =0.000000E+00
  in kB      -2.42979    -2.48361   -26.98132    -0.01157     0.02227    -0.00169
  largest force 7.0 meV/Å
```

The last point's cell, positions and forces are:

```
  volume of cell :      897.14
      direct lattice vectors                 reciprocal lattice vectors
     4.030984839  0.002651690 -0.000298520     0.248076857  0.002290360  0.000411851
    -0.131065256 14.188535611  0.042252223    -0.000046363  0.070478994  0.000004779
    -0.026031253 -0.001080652 15.685847217     0.000004846 -0.000189802  0.063751732

 POSITION                                       TOTAL-FORCE (eV/Angst)
 -----------------------------------------------------------------------------------
      1.97054      3.05060      9.87057        -0.002011     -0.004368     -0.004130
      3.96302      2.06383      2.20756         0.005077     -0.000105     -0.000173
      3.92391      6.78043     14.36601         0.001519     -0.003442     -0.000500
     -0.05830      5.20095      7.50626        -0.004708      0.004360      0.000045
      1.93527      9.64522      0.79224         0.000348     -0.000159      0.001926
     -0.05711     12.23106      3.39616         0.000656     -0.001468      0.001079
     -0.08539     12.01133      7.88954        -0.002794      0.002562      0.002091
     -0.04105      9.82086     14.64236         0.001173     -0.005657      0.002244
      3.98473      2.38284      5.24084        -0.001326      0.002907      0.001660
      1.96890      0.26630      3.58263        -0.000950      0.001159      0.000289
      2.01169      0.60144      7.56985         0.000175      0.000029      0.000683
      3.96096      5.20005      2.00720         0.000560      0.000664      0.000395
     -0.07876      9.38595      5.38408         0.001394      0.000278      0.000745
      1.94155      7.70941      3.22014        -0.000188     -0.000706     -0.000486
      1.94912      7.39649      7.25759         0.001976      0.004333     -0.005179
     -0.09130     12.09412     12.45462        -0.000273     -0.000519      0.001536
      3.73650     13.86416      1.50253        -0.000612      0.000345     -0.001353
      1.95056      3.12055      3.09727        -0.000033      0.000101      0.000085
     -0.05861      6.48681      5.15301         0.000029      0.000040      0.000626
      1.96939      3.49735      7.31917        -0.000414      0.000285      0.000862
      3.98583      1.35550      9.99624         0.000161      0.000872     -0.000913
      1.91055      5.24737     14.97263         0.000113      0.000657      0.000026
     -0.07297      8.11687      0.92576         0.000023      0.000171      0.001051
      1.93364     10.64856      3.27275         0.000283      0.000502      0.000520
     -0.09266     13.56450      5.76839        -0.000002      0.000534      0.000450
      1.93531     10.21633      7.54630         0.000282      0.000676      0.000797
     -0.06664      7.34897      9.36349        -0.000077     -0.000167      0.001069
      2.04266     11.48289     14.57289         0.000521     -0.000787      0.001571
      3.92365      4.04584     14.68397         0.000892      0.002238     -0.001388
      1.94114      7.23321      0.33333         0.001523      0.002653     -0.001483
      3.98787      2.77270      8.17427         0.001197     -0.003316      0.000285
      3.89321      1.25410     15.13383         0.000565      0.000771     -0.000701
      0.12257     12.40945     15.43477        -0.001089      0.003278     -0.001537
      2.24087     12.04301      1.41966         0.000504      0.001207      0.001202
      1.84426      0.20075      0.58595         0.000966      0.000222     -0.000415
     -0.08522      9.88345      2.41446         0.000229      0.001097      0.000528
     -0.07830      9.52887      8.57492        -0.000553     -0.003616     -0.001648
      1.95670      9.99102     12.82536        -0.000495      0.003957     -0.001164
      1.92475      2.85347      0.37361        -0.000892      0.001612     -0.001462
      1.95907      4.89424      5.02592        -0.000340     -0.002853     -0.000731
      1.96603      0.03988     13.63165         0.000010      0.001424     -0.000986
      1.93482      4.42265     12.52235        -0.000918      0.000826      0.000461
      3.95548      2.25311     12.55087        -0.000708      0.001275     -0.001694
      1.84471     13.96612     10.73135         0.000304     -0.001168     -0.001437
      1.93407     11.96116      5.60457        -0.000104     -0.001669      0.000543
     -0.06166      9.04173     11.49921        -0.001437     -0.002919      0.003355
      1.92887     11.04895     10.10651        -0.000481     -0.005081      0.000903
      1.95132      6.67097     10.84379        -0.000073     -0.003037      0.000353
 -----------------------------------------------------------------------------------
    total drift:                                0.003410      0.024947     -0.057670
```

Step 2:

```
point 1
DAV:  18    -0.510372794251E+03   -0.16226E-05   -0.11858E-06 15810   0.174E-02
   1 F= -.51037279E+03 E0= -.51037279E+03  d E =0.000000E+00
  in kB      -0.68602    -1.12904   -38.59688    -0.05472    -0.11473    -0.24594
  largest force 131.3 meV/Å
point 2
DAV:  18    -0.510401990411E+03   -0.19553E-05   -0.28418E-06 15915   0.193E-02
   1 F= -.51040199E+03 E0= -.51040199E+03  d E =0.000000E+00
  in kB      -3.04029    -2.61124   -38.75256    -0.14563    -0.12128    -0.06880
  largest force 89.1 meV/Å
point 3
DAV:  15    -0.510406123249E+03   -0.23935E-05   -0.12857E-06 15225   0.202E-02
   1 F= -.51040612E+03 E0= -.51040612E+03  d E =0.000000E+00
  in kB      -2.70434    -2.41896   -38.29405    -0.02723    -0.00807     0.01747
  largest force 26.8 meV/Å
point 4
DAV:  12    -0.510406817535E+03    0.38173E-06   -0.22450E-06 15180   0.296E-02
   1 F= -.51040682E+03 E0= -.51040682E+03  d E =0.000000E+00
  in kB      -2.22638    -2.22979   -38.23330     0.01926     0.06191     0.03901
  largest force 28.4 meV/Å
point 5
DAV:  12    -0.510407068567E+03    0.77615E-06   -0.21582E-06 15195   0.269E-02
   1 F= -.51040707E+03 E0= -.51040707E+03  d E =0.000000E+00
  in kB      -2.27748    -2.59952   -38.56354    -0.02720     0.05393     0.02140
  largest force 24.6 meV/Å
point 6
DAV:  10    -0.510407390002E+03   -0.10464E-05   -0.52105E-06 20535   0.251E-02
   1 F= -.51040739E+03 E0= -.51040739E+03  d E =0.000000E+00
  in kB      -2.97471    -3.07615   -39.27558    -0.02373     0.03290    -0.00931
  largest force 12.4 meV/Å
point 7
DAV:  10    -0.510407371317E+03   -0.81331E-06   -0.38875E-06 18855   0.317E-02
   1 F= -.51040737E+03 E0= -.51040737E+03  d E =0.000000E+00
  in kB      -2.09411    -2.08884   -38.50089    -0.03100     0.04600     0.00236
  largest force 12.3 meV/Å
point 8
DAV:  11    -0.510407490294E+03    0.18783E-05   -0.20532E-06 15180   0.269E-02
   1 F= -.51040749E+03 E0= -.51040749E+03  d E =0.000000E+00
  in kB      -2.18006    -2.18357   -38.47767    -0.02074     0.07224     0.01905
  largest force 10.9 meV/Å
point 9
DAV:  10    -0.510407593462E+03    0.26355E-06   -0.22074E-06 16065   0.259E-02
   1 F= -.51040759E+03 E0= -.51040759E+03  d E =0.000000E+00
  in kB      -2.67038    -2.73382   -39.02847    -0.00383     0.05355     0.00856
  largest force 20.9 meV/Å
point 10
DAV:  10    -0.510407463956E+03   -0.22826E-05   -0.25428E-06 17100   0.296E-02
   1 F= -.51040746E+03 E0= -.51040746E+03  d E =0.000000E+00
  in kB      -2.76985    -2.87623   -39.24538    -0.01503     0.04217    -0.00776
  largest force 22.5 meV/Å
point 11
DAV:  10    -0.510407329846E+03   -0.14668E-05   -0.25037E-06 17955   0.231E-02
   1 F= -.51040733E+03 E0= -.51040733E+03  d E =0.000000E+00
  in kB      -2.00343    -2.16446   -38.69296    -0.04823     0.02936    -0.00596
  largest force 16.6 meV/Å
```

The last point's cell, positions and forces are:

```
  volume of cell :      905.94
      direct lattice vectors                 reciprocal lattice vectors
     3.998688731  0.020161902  0.002726544     0.250075661  0.001225699  0.000205354
    -0.068110058 13.887806888  0.050619304    -0.000363034  0.072003928 -0.000027233
    -0.013425788  0.006102264 16.313220995    -0.000040670 -0.000223630  0.061300023

 POSITION                                       TOTAL-FORCE (eV/Angst)
 -----------------------------------------------------------------------------------
      1.99524      3.16388     10.18724        -0.009591     -0.009972     -0.001326
     -0.00709      1.93079      2.26373         0.001597      0.001092     -0.011353
     -0.04254      6.64943     15.02339        -0.000033      0.010137      0.003281
     -0.01361      5.06501      7.66826        -0.001756     -0.002241     -0.016331
      1.95524      9.67880      0.80436         0.001428      0.007489      0.010814
     -0.05515     11.95540      3.72124        -0.000772     -0.002607     -0.000955
     -0.05412     11.71208      8.15803         0.003628     -0.000758      0.001643
     -0.05314      9.62039     15.15298         0.002548      0.001532      0.000461
     -0.00123      2.32070      5.46829         0.001617     -0.001482     -0.003539
      2.00674      0.30225      3.79297        -0.001016      0.002512      0.004880
      2.00619      0.56701      7.94426        -0.001544     -0.001300     -0.002221
     -0.01432      5.06318      2.03249        -0.001327      0.003164     -0.005425
     -0.03584      9.15179      5.65356         0.000811     -0.001586      0.000030
      1.97449      7.51181      3.31544         0.000733      0.000958      0.003727
      1.97518      7.18745      7.57526        -0.003138     -0.002480     -0.009428
     -0.05800     11.86055     12.87707         0.000893     -0.000410      0.003693
     -0.05909     13.34622      1.61847        -0.011285      0.006869     -0.001459
      1.98821      3.06426      3.16269         0.000850     -0.000360     -0.000122
     -0.02191      6.34466      5.33979         0.000879      0.001409     -0.000676
      1.99251      3.41452      7.54442        -0.000802     -0.000459     -0.001049
     -0.00145      1.46419     10.41225         0.000278     -0.000250     -0.000561
      1.96631      5.17674     15.59310        -0.000102      0.001727      0.001929
     -0.03475      8.04315      0.97440         0.000981      0.001439      0.002275
      1.95329     10.37453      3.56371         0.000978      0.001510     -0.001706
     -0.05989     13.29505      6.04356         0.000234     -0.001373      0.002467
      1.95584     10.00528      7.90057         0.000442     -0.002472      0.004205
     -0.02943      7.08414      9.71834         0.000488      0.004293      0.006015
      1.94084     11.22254     14.94810         0.000995     -0.001485      0.000893
     -0.02638      3.95440     15.31937        -0.000146     -0.002057      0.003107
      1.96914      7.16605      0.36216         0.000647     -0.003778      0.001616
     -0.00383      2.71687      8.47213        -0.000656      0.000656      0.001354
     -0.01145      1.18319     15.73878         0.001104     -0.001469     -0.000421
     -0.06256     12.18150     15.91310         0.000554      0.002815     -0.001849
      1.94038     12.02492      1.98859         0.010395     -0.010799      0.001532
      2.00631      0.07335      0.50551         0.001875     -0.003459      0.000955
     -0.04207      9.66957      2.60150         0.000463     -0.003025      0.001599
     -0.04018      9.26815      8.92190        -0.001847     -0.005014     -0.001475
      1.94922      9.77068     13.19157         0.002446     -0.004854      0.002448
      1.99172      2.74689      0.39114         0.001707     -0.001777     -0.002820
      1.98555      4.76715      5.17888        -0.000459     -0.002879     -0.002471
      1.99668      0.04571     14.17228         0.000367     -0.000479      0.001634
      1.97551      4.38457     13.10563        -0.000755      0.002321      0.004015
     -0.01205      2.20889     13.08147        -0.002052     -0.002352      0.000785
      1.93621     13.80708     11.21023        -0.003737      0.001850      0.003502
      1.94723     11.69433      5.90565         0.000091      0.000290     -0.001599
     -0.04402      8.85885     11.82118         0.001484      0.007622     -0.005036
      1.94679     10.88012     10.46745         0.001257      0.005745     -0.005437
      1.97115      6.53048     11.27309        -0.000749      0.005743      0.008402
 -----------------------------------------------------------------------------------
    total drift:                               -0.000453     -0.018788     -0.012229
```

Step 3:

```
point 1
DAV:  17    -0.509239687892E+03   -0.51026E-06   -0.23613E-06 16305   0.274E-02
   1 F= -.50923969E+03 E0= -.50923969E+03  d E =0.000000E+00
  in kB     -11.61647   -15.15109   -67.69927    -0.04419    -0.47380     0.00976
  largest force 334.0 meV/Å
point 2
DAV:  15    -0.509401361072E+03   -0.22174E-05   -0.32315E-06 16965   0.232E-02
   1 F= -.50940136E+03 E0= -.50940136E+03  d E =0.000000E+00
  in kB      -3.24833    -6.62082   -57.67377     0.00635     0.33942     0.04168
  largest force 66.7 meV/Å
point 3
DAV:  16    -0.509447440207E+03   -0.16305E-05   -0.22792E-05 31590   0.322E-02
   1 F= -.50944744E+03 E0= -.50944744E+03  d E =0.000000E+00
  in kB      -3.46907    -3.10522   -51.70635    -0.00437     0.17002    -0.10835
  largest force 101.1 meV/Å
point 4
DAV:  15    -0.509451566887E+03    0.10456E-06   -0.46542E-06 17820   0.299E-02
   1 F= -.50945157E+03 E0= -.50945157E+03  d E =0.000000E+00
  in kB      -1.46920    -0.93535   -50.31991    -0.02522    -0.05186    -0.04401
  largest force 59.8 meV/Å
point 5
DAV:  16    -0.509458241187E+03   -0.96139E-06   -0.13347E-06 15180   0.226E-02
   1 F= -.50945824E+03 E0= -.50945824E+03  d E =0.000000E+00
  in kB      -2.07685    -2.18048   -50.28205    -0.01670    -0.02972    -0.00099
  largest force 41.8 meV/Å
point 6
DAV:  19    -0.509461423524E+03   -0.81201E-06   -0.16922E-06 15180   0.199E-02
   1 F= -.50946142E+03 E0= -.50946142E+03  d E =0.000000E+00
  in kB      -3.39790    -3.50329   -49.54527    -0.04215    -0.06651     0.04965
  largest force 95.3 meV/Å
point 7
DAV:  14    -0.509465255711E+03   -0.97767E-06   -0.13136E-06 15225   0.248E-02
   1 F= -.50946526E+03 E0= -.50946526E+03  d E =0.000000E+00
  in kB      -2.73738    -2.88867   -48.95570    -0.03134     0.16517     0.00790
  largest force 45.9 meV/Å
point 8
DAV:  16    -0.509464427742E+03   -0.21896E-05   -0.17629E-06 15270   0.176E-02
   1 F= -.50946443E+03 E0= -.50946443E+03  d E =0.000000E+00
  in kB      -2.13728    -1.93214   -48.27599    -0.02384    -0.18003     0.01422
  largest force 40.5 meV/Å
point 9
DAV:  13    -0.509466921291E+03    0.15429E-06   -0.21911E-06 15255   0.305E-02
   1 F= -.50946692E+03 E0= -.50946692E+03  d E =0.000000E+00
  in kB      -2.26328    -2.25226   -48.47054    -0.02156    -0.13307     0.00979
  largest force 30.6 meV/Å
point 10
DAV:  13    -0.509467390772E+03    0.38424E-06   -0.13461E-05 29250   0.374E-02
   1 F= -.50946739E+03 E0= -.50946739E+03  d E =0.000000E+00
  in kB      -2.59186    -2.88698   -48.29218    -0.02416     0.01234    -0.01244
  largest force 28.0 meV/Å
point 11
DAV:  12    -0.509467680056E+03   -0.12087E-05   -0.68156E-06 17310   0.375E-02
   1 F= -.50946768E+03 E0= -.50946768E+03  d E =0.000000E+00
  in kB      -2.37107    -2.51814   -47.85817    -0.01885    -0.00340    -0.01793
  largest force 34.8 meV/Å
point 12
DAV:  13    -0.509467427873E+03   -0.41284E-06   -0.16051E-06 15180   0.271E-02
   1 F= -.50946743E+03 E0= -.50946743E+03  d E =0.000000E+00
  in kB      -2.14919    -2.15667   -47.39842    -0.00858    -0.13536    -0.00064
  largest force 34.2 meV/Å
point 13
DAV:  11    -0.509467281934E+03    0.34989E-06   -0.21709E-05 33390   0.458E-02
   1 F= -.50946728E+03 E0= -.50946728E+03  d E =0.000000E+00
  in kB      -2.52182    -2.51585   -47.60781    -0.01968    -0.17070    -0.00456
  largest force 41.9 meV/Å
point 14
DAV:  15    -0.509467462662E+03    0.21564E-05   -0.84594E-06 23100   0.364E-02
   1 F= -.50946746E+03 E0= -.50946746E+03  d E =0.000000E+00
  in kB      -2.24749    -2.24957   -47.49045    -0.00854    -0.13670    -0.00082
  largest force 33.1 meV/Å
point 15
DAV:  12    -0.509467638467E+03    0.13928E-06   -0.45477E-06 17160   0.269E-02
   1 F= -.50946764E+03 E0= -.50946764E+03  d E =0.000000E+00
  in kB      -2.42285    -2.49581   -47.91064    -0.03360     0.03657    -0.02114
  largest force 35.2 meV/Å
point 16
DAV:  12    -0.509468260596E+03    0.12082E-05   -0.28797E-06 15405   0.294E-02
   1 F= -.50946826E+03 E0= -.50946826E+03  d E =0.000000E+00
  in kB      -2.41296    -2.43680   -47.69616    -0.01796     0.02130     0.01112
  largest force 11.9 meV/Å
point 17
DAV:  12    -0.509468467667E+03   -0.30996E-08   -0.18660E-06 14865   0.255E-02
   1 F= -.50946847E+03 E0= -.50946847E+03  d E =0.000000E+00
  in kB      -2.47930    -2.50062   -47.79824    -0.04250     0.11408     0.00409
  largest force 21.9 meV/Å
point 18
DAV:  11    -0.509468458830E+03    0.10200E-05   -0.23129E-06 14985   0.254E-02
   1 F= -.50946846E+03 E0= -.50946846E+03  d E =0.000000E+00
  in kB      -2.21407    -2.26969   -47.53663    -0.02178     0.04352     0.00616
  largest force 9.4 meV/Å
```

The last point's cell, positions and forces are:

```
  volume of cell :      922.51
      direct lattice vectors                 reciprocal lattice vectors
     3.991313855  0.019665311  0.003535848     0.250537737  0.001256784  0.000153516
    -0.068413809 13.623519291  0.119968567    -0.000361325  0.073404021 -0.000381929
    -0.010838350  0.088221937 16.965863123    -0.000049659 -0.000519315  0.058944556

 POSITION                                       TOTAL-FORCE (eV/Angst)
 -----------------------------------------------------------------------------------
      1.98723      3.40618     10.46947         0.001391     -0.004791     -0.003539
     -0.00141      1.81251      2.37613        -0.001399      0.000249      0.000665
     -0.02925      6.57769     15.86402         0.001274     -0.001077     -0.001762
     -0.01925      4.87371      7.69251         0.005518     -0.002604     -0.000813
      1.96161      9.59595      0.80902         0.000461     -0.000190      0.001164
     -0.05634     11.73404      3.96850        -0.000182     -0.003490     -0.002188
     -0.05441     11.45064      8.39430        -0.000880     -0.000046     -0.002406
     -0.04322      9.51115     15.75013        -0.000944      0.002840      0.001169
     -0.00230      2.24655      5.73583         0.000005     -0.000482     -0.001635
      1.99955      0.28133      3.99996        -0.000905     -0.000277     -0.000308
      1.99997      0.51054      8.29687        -0.000330     -0.000956     -0.000230
     -0.01206      4.92628      2.09756         0.001385      0.000606      0.003190
     -0.03866      8.93203      5.93500        -0.000271     -0.000707      0.001246
      1.97004      7.35428      3.46377         0.000277      0.000616     -0.004627
      1.96826      6.95648      8.11493         0.001828     -0.001188      0.009177
     -0.05347     11.78236     13.41440        -0.000263      0.002163      0.000858
     -0.05984     12.94110      1.67783        -0.000861      0.001954      0.000692
      1.98862      2.97259      3.27261        -0.001644     -0.000440      0.000449
     -0.02439      6.19665      5.53584         0.000326     -0.000627     -0.000227
      1.98476      3.33222      7.80664         0.001985     -0.002285     -0.001372
     -0.00461      1.72491     10.92133         0.000202     -0.000753     -0.000430
      1.97083      5.14001     16.35460         0.000100      0.000152      0.000364
     -0.02896      7.95139      1.08548        -0.000046     -0.001084      0.000092
      1.95090     10.15226      3.82999        -0.000439      0.000128     -0.000958
     -0.06124     13.03176      6.31682        -0.000578      0.000051     -0.000743
      1.94958      9.81006      8.25673        -0.000407     -0.000065     -0.000578
     -0.03249      6.96280     10.30104         0.000366      0.001369      0.002336
      1.94302     11.05943     15.47209        -0.000374      0.001737      0.001215
     -0.01929      3.91855     16.08322        -0.000024      0.000084      0.000479
      1.97174      7.04502      0.49545         0.000374     -0.001020     -0.000281
     -0.00804      2.70811      8.82717         0.000826     -0.005733     -0.002669
     -0.00740      1.17814     16.42170        -0.000122      0.000100      0.001034
     -0.05967     12.06615     16.44889        -0.000219      0.002986     -0.001137
      1.93922     11.77994      2.25770        -0.000514      0.001680     -0.000157
      1.93493     13.50795      0.56647        -0.000318      0.000236      0.000234
     -0.03953      9.52546      2.76081        -0.000268     -0.004513      0.002346
     -0.04291      9.05859      9.27989        -0.000538     -0.000945     -0.000642
      1.94997      9.58536     13.70877        -0.000302      0.000527      0.000475
      1.99170      2.59677      0.46538        -0.001158      0.001736      0.001699
      1.97931      4.63911      5.32240         0.000889     -0.000061      0.001252
      1.99519      0.17450     14.74455        -0.000629      0.002488      0.000140
      1.97330      4.51388     13.80423        -0.000780      0.001364     -0.000197
     -0.01169      2.33504     13.69234        -0.000857      0.002159     -0.001483
      1.99774      0.19216     11.65677        -0.000072      0.000023      0.000082
      1.94240     11.42692      6.18873        -0.000684      0.000026     -0.001843
     -0.04242      9.01292     12.13089        -0.000411      0.002140     -0.001321
      1.94492     10.93507     10.76639        -0.000673      0.002441     -0.001594
      1.96309      6.69065     11.97913        -0.000112      0.003478      0.002780
 -----------------------------------------------------------------------------------
    total drift:                                0.070650     -0.007751     -0.031374
```

Step 4:

```
point 1
DAV:  18    -0.508113114994E+03    0.35898E-06   -0.11509E-06 16035   0.184E-02
   1 F= -.50811311E+03 E0= -.50811311E+03  d E =0.000000E+00
  in kB     -11.35042   -15.30727   -73.30965    -0.01275     0.14672     0.00117
  largest force 358.1 meV/Å
point 2
DAV:  16    -0.508283775388E+03   -0.38376E-06   -0.13035E-06 15540   0.223E-02
   1 F= -.50828378E+03 E0= -.50828378E+03  d E =0.000000E+00
  in kB      -3.99220    -7.43260   -63.42438    -0.00048     0.64935     0.01305
  largest force 118.0 meV/Å
point 3
DAV:  18    -0.508358199425E+03    0.13965E-05   -0.17069E-06 15180   0.298E-02
   1 F= -.50835820E+03 E0= -.50835820E+03  d E =0.000000E+00
  in kB      -2.69559    -2.62131   -55.88896    -0.01573     0.27636    -0.00522
  largest force 82.8 meV/Å
point 4
DAV:  17    -0.508409519218E+03   -0.28606E-06   -0.37562E-06 16770   0.369E-02
   1 F= -.50840952E+03 E0= -.50840952E+03  d E =0.000000E+00
  in kB      -1.85580    -1.16009   -51.30335    -0.06339     0.24699    -0.00920
  largest force 114.0 meV/Å
point 5
DAV:  15    -0.508467450866E+03    0.57605E-06   -0.17571E-05 28455   0.379E-02
   1 F= -.50846745E+03 E0= -.50846745E+03  d E =0.000000E+00
  in kB      -2.02003    -1.60339   -48.24893    -0.02851     0.02202     0.04216
  largest force 97.0 meV/Å
point 6
DAV:  16    -0.508524956785E+03    0.21292E-05   -0.36820E-06 17280   0.371E-02
   1 F= -.50852496E+03 E0= -.50852496E+03  d E =0.000000E+00
  in kB      -2.23687    -2.71989   -46.69888     0.01177    -0.15375     0.06582
  largest force 79.0 meV/Å
point 7
DAV:  16    -0.508568784765E+03   -0.80158E-06   -0.21104E-05 28995   0.584E-02
   1 F= -.50856878E+03 E0= -.50856878E+03  d E =0.000000E+00
  in kB      -2.67765    -3.42390   -45.58014    -0.03631    -0.18935    -0.02314
  largest force 109.4 meV/Å
point 8
DAV:  18    -0.508598492958E+03   -0.12453E-05   -0.19277E-06 15210   0.258E-02
   1 F= -.50859849E+03 E0= -.50859849E+03  d E =0.000000E+00
  in kB      -2.23159    -2.47223   -41.07229    -0.01659    -0.30902    -0.00729
  largest force 102.1 meV/Å
point 9
DAV:  21    -0.508586030010E+03   -0.12206E-05   -0.15895E-06 15180   0.258E-02
   1 F= -.50858603E+03 E0= -.50858603E+03  d E =0.000000E+00
  in kB      -1.04162    -1.10018   -37.29286    -0.01074     0.26288    -0.05114
  largest force 128.3 meV/Å
point 10
DAV:  19    -0.508598504891E+03   -0.16706E-06   -0.13321E-06 15720   0.203E-02
   1 F= -.50859850E+03 E0= -.50859850E+03  d E =0.000000E+00
  in kB      -2.09218    -2.32778   -40.92214    -0.01649    -0.30802    -0.00767
  largest force 102.6 meV/Å
point 11
DAV:  18    -0.508613951284E+03   -0.19256E-05   -0.18144E-06 15240   0.203E-02
   1 F= -.50861395E+03 E0= -.50861395E+03  d E =0.000000E+00
  in kB      -2.27829    -2.70183   -39.14064    -0.01689     0.06496     0.01553
  largest force 39.0 meV/Å
point 12
DAV:  17    -0.508622277567E+03   -0.12442E-05   -0.12943E-06 15180   0.183E-02
   1 F= -.50862228E+03 E0= -.50862228E+03  d E =0.000000E+00
  in kB      -2.32121    -2.39729   -37.89079    -0.02591     0.34332     0.02453
  largest force 43.7 meV/Å
point 13
DAV:  14    -0.508628765296E+03   -0.19923E-05   -0.18569E-05 31275   0.380E-02
   1 F= -.50862877E+03 E0= -.50862877E+03  d E =0.000000E+00
  in kB      -2.73829    -2.76289   -36.31339    -0.03149     0.30548    -0.04900
  largest force 31.9 meV/Å
point 14
DAV:  13    -0.508631473319E+03    0.12714E-05   -0.36540E-06 17490   0.289E-02
   1 F= -.50863147E+03 E0= -.50863147E+03  d E =0.000000E+00
  in kB      -1.69299    -1.88530   -33.52172     0.01573    -0.02694    -0.04053
  largest force 33.0 meV/Å
point 15
DAV:  13    -0.508631724515E+03   -0.16845E-05   -0.84255E-06 21435   0.405E-02
   1 F= -.50863172E+03 E0= -.50863172E+03  d E =0.000000E+00
  in kB      -2.20957    -2.48782   -33.76533    -0.02168    -0.17298     0.05986
  largest force 44.6 meV/Å
point 16
DAV:  13    -0.508633663440E+03    0.11853E-05   -0.34953E-06 16200   0.314E-02
   1 F= -.50863366E+03 E0= -.50863366E+03  d E =0.000000E+00
  in kB      -2.61381    -2.64633   -33.70264    -0.01177     0.00912     0.02476
  largest force 28.4 meV/Å
point 17
DAV:  14    -0.508631331808E+03    0.67262E-06   -0.14507E-06 15180   0.220E-02
   1 F= -.50863133E+03 E0= -.50863133E+03  d E =0.000000E+00
  in kB      -2.36809    -2.39725   -34.43014    -0.03878     0.08848    -0.04587
  largest force 42.2 meV/Å
point 18
DAV:  13    -0.508634146360E+03   -0.29671E-07   -0.16464E-06 15585   0.245E-02
   1 F= -.50863415E+03 E0= -.50863415E+03  d E =0.000000E+00
  in kB      -2.26741    -2.33996   -33.40753    -0.02442     0.04696     0.00950
  largest force 12.6 meV/Å
```

The last point's cell, positions and forces are:

```
  volume of cell :      926.66
      direct lattice vectors                 reciprocal lattice vectors
     3.985293333  0.020277255  0.003259041     0.250916215  0.001218830  0.000173700
    -0.064229184 13.181554051  0.288235208    -0.000385086  0.075889571 -0.001274036
    -0.013654190  0.296169202 17.645821336    -0.000040052 -0.001239841  0.056691419

 POSITION                                       TOTAL-FORCE (eV/Angst)
 -----------------------------------------------------------------------------------
      1.98186      3.76713     11.10833         0.001211      0.005877     -0.011118
     -0.00500      1.31670      2.36380        -0.002709     -0.002513      0.001316
     -0.03891      6.59746     16.74703         0.001061     -0.000182     -0.006827
     -0.01442      4.82401      7.42754        -0.002342      0.003320     -0.002995
      1.95412      9.61776      0.74002         0.001183     -0.002985     -0.002712
     -0.05076     11.39059      4.50977        -0.000282     -0.004908      0.003131
     -0.04660     10.98830      8.87694         0.005904     -0.002181     -0.002771
     -0.04210      9.36253     16.37605         0.001876     -0.002077      0.002896
     -0.00041      2.23634      6.50929         0.000708     -0.000263      0.000029
      1.99925      0.33283      4.64714         0.000675     -0.001335     -0.002294
      2.00037      0.65061      8.85960        -0.002026     -0.002081      0.008028
     -0.01799      4.72030      2.10269        -0.000137      0.001193     -0.000727
     -0.03253      8.39153      6.34433         0.004078      0.001450      0.001447
      1.96416      7.29694      3.40743        -0.000107     -0.000776     -0.000342
      1.96916      6.38741      9.24922         0.000559      0.000621      0.000277
     -0.05273     11.70116     13.96929         0.000793      0.001076      0.003586
     -0.05192     12.04560      1.62317        -0.000678      0.005764      0.002818
      1.98133      2.57132      3.14279        -0.002518     -0.000907      0.002205
     -0.02250      5.85342      5.18015         0.000279     -0.001305     -0.000445
      1.98351      3.52413      8.33923         0.000201     -0.000857      0.000175
     -0.00605      2.17070     11.58711        -0.000796      0.001593     -0.004024
      1.96161      5.19294     17.24772        -0.000864     -0.001429      0.000782
     -0.03227      7.89268      1.15078        -0.000388     -0.001079      0.000474
      1.94964      9.91389      4.25595         0.000206     -0.001061      0.000891
     -0.05626     12.59697      6.88932         0.000475      0.000927     -0.000859
      1.95269      9.28546      8.71255         0.000559     -0.000268     -0.001162
     -0.02845      6.79932     11.20807        -0.000228      0.002370      0.000520
      1.94111     10.87552     15.98052        -0.000128      0.000460      0.001599
     -0.02451      3.98678     16.78108        -0.000847     -0.000785      0.001779
      1.96496      6.96196      0.59176        -0.000501      0.000187     -0.003420
     -0.00762      3.11348      9.41880        -0.002468      0.000498     -0.002924
     -0.01029      1.27666     17.00426        -0.000573      0.001618      0.003683
     -0.05885     11.86990     16.94824        -0.000123      0.000961      0.002517
      1.94262     11.47163      2.65177        -0.000690     -0.000906     -0.000281
      1.93758     12.86864      0.65237        -0.000410     -0.001460     -0.000806
     -0.04131      9.58961      2.77566        -0.000133     -0.002516     -0.002162
     -0.03736      8.59020      9.71621         0.001923      0.000062      0.002249
      1.94932      9.39752     14.22664         0.000721      0.000689      0.003417
      1.98721      2.38925      0.47149        -0.000995     -0.002724      0.001583
      1.97825      4.36477      4.92674        -0.000983      0.003047      0.004757
      1.98941      0.40464     15.31184         0.000331      0.001758     -0.001435
      1.96742      4.70355     14.68250        -0.000288      0.000501      0.000989
     -0.01355      2.55938     14.33378        -0.000397      0.000649      0.000524
      1.99370      0.59490     12.21456        -0.001072     -0.000416      0.000810
      1.94489     10.95771      6.71657         0.000639     -0.000569     -0.001101
     -0.04117      9.14977     12.50034        -0.000533      0.000780     -0.001936
      1.94357     10.96204     11.08422         0.000694      0.001015     -0.000658
      1.96228      6.90656     12.95343        -0.000856     -0.000834     -0.001482
 -----------------------------------------------------------------------------------
    total drift:                                0.044414     -0.035746     -0.042935
```

The table follows the longest of each kind of bond that the unstrained crystal has, which are the contacts within 1.2 times an atom's nearest distance and under 1 Å longer than the sum of the covalent radii, or else under 1.1 times that sum, counting only a cation's distances to anions. Together, the steps are:

| strain (%) | stress (GPa) | energy (meV/atom) | volume (Å³/atom) | space group | longest Cu–P (Å) | longest In–P (Å) | longest Li–P (Å) | longest Na–P (Å) |
| --- | --- | --- | --- | --- | --- | --- | --- | --- |
| 0.00 | -0.018 | 0.00 | 18.330 | P1 | 2.519 | 2.903 | 2.829 | 3.295 |
| 4.00 | 2.431 | 5.86 | 18.690 | P1 | 2.599 | 2.896 | 2.840 | 3.400 |
| 8.16 | 3.605 | 19.69 | 18.874 | P1 | 3.450 | 2.806 | 2.877 | 3.547 |
| 12.49 | 4.494 | 39.25 | 19.219 | P1 | 3.838 | 2.837 | 3.342 | 3.665 |
| 17.00 | 3.083 | 56.64 | 19.305 | P1 | 4.408 | 3.515 | 4.265 | 4.562 |

In the relaxed steps the other five stresses stay within 0.041 GPa of the unstrained cell's. The first step's rise in stress over its strain is 61.2 GPa, where the elastic tensor, calculated separately, gives 69.6 for a very small one. The work of a step is the mean of stress times volume at its two ends, times its logarithmic strain, summed over the components. Up to step 3 that comes to 38.6 meV per atom, against a rise in energy of 39.3.

The highest stress is 4.49 GPa, at step 3, so the peak lies at a strain between 8.2 and 17.0%. If the curve bends downwards, no step rises by more than the one before it, so the peak is at most 2 × 4.494 − 3.605 = 5.38 GPa. The strength is then 4.49 to 5.38 GPa. At step 4 the bond that has stretched most in proportion, which need not be the longest, is Cu–P, from 2.44 Å at rest to 4.41. By the last relaxed step a new bond has formed, Cu–P, from 3.24 Å at rest to 2.32, so the structure is rearranging and not only stretching. A contact that was no bond at rest counts as a new one once it comes from beyond 1.25 to within 1.15 times its atom's nearest distance at rest, or from beyond 1.5 to within 1.2, if it is then under 1 Å longer than the sum of the covalent radii.

### The shear on (0 0 −1) along [1 0 0]

In Cartesian axes the plane's normal is (0.00, 0.00, -1.00), and the side that it faces slides along (1.00, 0.00, 0.00). Each step adds a strain of 5.3% to the last cell.

Step 1:

```
point 1
DAV:  17    -0.511130600660E+03   -0.18263E-05   -0.15403E-06 16125   0.200E-02
   1 F= -.51113060E+03 E0= -.51113060E+03  d E =0.000000E+00
  in kB      -2.25869    -2.23736    -2.48525     0.00019    -0.03915    14.61049
  largest force 36.0 meV/Å
point 2
DAV:  13    -0.511132665200E+03   -0.20473E-05   -0.79706E-06 21345   0.378E-02
   1 F= -.51113267E+03 E0= -.51113267E+03  d E =0.000000E+00
  in kB      -2.78331    -2.91025    -2.83354     0.00178    -0.03227    14.98910
  largest force 22.0 meV/Å
point 3
DAV:  13    -0.511133075861E+03   -0.10816E-05   -0.88227E-06 18990   0.392E-02
   1 F= -.51113308E+03 E0= -.51113308E+03  d E =0.000000E+00
  in kB      -2.35696    -2.46368    -2.38873    -0.02601     0.00298    14.85325
  largest force 20.1 meV/Å
point 4
DAV:  12    -0.511133054638E+03   -0.22545E-06   -0.19367E-06 15525   0.227E-02
   1 F= -.51113305E+03 E0= -.51113305E+03  d E =0.000000E+00
  in kB      -2.44007    -2.51090    -2.48718    -0.04384     0.02489    14.83514
  largest force 20.5 meV/Å
point 5
DAV:  12    -0.511133313652E+03    0.11549E-05   -0.12743E-06 14775   0.218E-02
   1 F= -.51113331E+03 E0= -.51113331E+03  d E =0.000000E+00
  in kB      -2.71801    -2.75929    -2.77120    -0.02138     0.01296    14.90879
  largest force 15.9 meV/Å
point 6
DAV:  12    -0.511133141727E+03    0.27678E-06   -0.21302E-06 14730   0.255E-02
   1 F= -.51113314E+03 E0= -.51113314E+03  d E =0.000000E+00
  in kB      -2.37511    -2.41716    -2.37613    -0.02707    -0.01904    14.92798
  largest force 18.7 meV/Å
point 7
DAV:  11    -0.511133415219E+03    0.10937E-05   -0.50065E-06 16920   0.313E-02
   1 F= -.51113342E+03 E0= -.51113342E+03  d E =0.000000E+00
  in kB      -2.62058    -2.68262    -2.64271    -0.02805     0.00023    14.91180
  largest force 10.0 meV/Å
point 8
DAV:   8    -0.511133353737E+03   -0.96974E-06   -0.13122E-05 24390   0.350E-02
   1 F= -.51113335E+03 E0= -.51113335E+03  d E =0.000000E+00
  in kB      -2.28859    -2.40026    -2.33646    -0.02634     0.02159    14.91544
  largest force 12.6 meV/Å
point 9
DAV:  10    -0.511133294460E+03   -0.12366E-05   -0.26478E-06 14730   0.382E-02
   1 F= -.51113329E+03 E0= -.51113329E+03  d E =0.000000E+00
  in kB      -2.15297    -2.26054    -2.16440    -0.00790     0.01990    14.89352
  largest force 11.6 meV/Å
```

The last point's cell, positions and forces are:

```
  volume of cell :      880.51
      direct lattice vectors                 reciprocal lattice vectors
     4.049718451  0.008046249  0.000812454     0.246924231  0.001914634  0.013515949
    -0.112478856 14.396620632  0.015500180    -0.000138035  0.069459516  0.000140260
    -0.826397139 -0.032137969 15.102084654    -0.000013142 -0.000071393  0.066215153

 POSITION                                       TOTAL-FORCE (eV/Angst)
 -----------------------------------------------------------------------------------
      1.48433      2.95074      9.55891        -0.000006     -0.005908      0.007198
      3.87458      2.09721      2.13139         0.002314     -0.000958     -0.002985
      3.09435      6.85617     13.73098         0.005698     -0.001193     -0.004094
     -0.43455      5.29622      7.29518        -0.001228      0.004320      0.001554
      1.93937      9.77893      0.72428         0.000512      0.000818     -0.000496
     -0.16558     12.40393      3.26882        -0.001919     -0.001212      0.001525
     -0.41257     12.23077      7.69157         0.000214     -0.002337      0.004284
     -0.74961      9.95362     14.07857         0.000456     -0.008611     -0.007806
     -0.27337      2.43313      5.05977         0.000089      0.000244     -0.000520
      1.84296      0.26757      3.50111        -0.000111      0.002205      0.000346
      1.69020      0.66865      7.23964        -0.001107      0.002659     -0.004522
      3.83495      5.30711      1.93360         0.000271      0.000301     -0.002347
      3.68817      9.51608      5.16428         0.000670      0.000485     -0.000361
      1.78961      7.85014      3.08613         0.000314     -0.000779      0.000212
      1.58019      7.50406      6.93110        -0.001284     -0.000264      0.001400
     -0.70908     12.22604     11.92913        -0.000779      0.003677      0.003849
      3.73913     14.10341      1.43820        -0.001098      0.001416      0.000232
      1.82288      3.13024      3.02273         0.000459      0.001481      0.000317
      3.69753      6.57011      4.91437         0.000906     -0.000304     -0.000686
      1.56632      3.59297      7.10795        -0.001693      0.000255      0.000411
      3.45726      1.27357      9.58978        -0.001089     -0.003272     -0.000675
      1.09239      5.29414     14.42817        -0.002565      0.000246     -0.002028
      3.93857      8.25810      0.84187        -0.000160      0.000473      0.000755
      1.86121     10.83315      3.11936         0.001852     -0.000811      0.000297
     -0.33219     13.74468      5.57239        -0.000368      0.000342      0.000364
      1.55849     10.31910      7.23094        -0.000191      0.000215      0.000152
     -0.50383      7.46622      8.97521         0.001710     -0.001934     -0.000499
      1.35982     11.66196     14.01433         0.001711      0.000527      0.002874
      3.11706      4.09832     14.13142         0.001448     -0.000476      0.000403
      1.91042      7.36183      0.26536         0.001745     -0.003361      0.000161
      3.57746      2.83441      7.89881        -0.000117      0.001017      0.000493
      3.10481      1.25870     14.56883         0.000544     -0.002094      0.000348
     -0.59163     12.60724     14.81642        -0.000193     -0.003497      0.002076
      2.30210     12.20565      1.28174         0.000096     -0.000913      0.004794
      1.82590      0.23215      0.59576         0.002194     -0.001891     -0.002572
     -0.14515     10.05240      2.28256        -0.001294     -0.000933     -0.001513
     -0.49141      9.66073      8.23699         0.000412     -0.001164     -0.000066
      1.34151     10.13642     12.32849         0.000324      0.000722     -0.000629
      1.88201      2.90113      0.35198         0.000453     -0.003286      0.002669
      1.67930      4.97349      4.84065        -0.000097     -0.000832      0.000701
      1.26598     -0.00160     13.08095        -0.002438      0.000931     -0.001745
      1.23372      4.43322     11.99866        -0.000245     -0.001500      0.001036
      3.28583      2.25777     12.06640        -0.001045      0.002094      0.000002
      1.29642     14.05735     10.22088         0.000772      0.003642     -0.002181
      1.70994     12.14444      5.41656         0.000016      0.000150     -0.000225
     -0.65103      9.06011     11.14200        -0.003166      0.007906     -0.004926
      1.42952     11.10609      9.75111         0.000615      0.004548     -0.003021
      1.50809      6.70188     10.39819        -0.003602      0.006855      0.005438
 -----------------------------------------------------------------------------------
    total drift:                                0.033500     -0.030391     -0.021421
```

Step 2:

```
point 1
DAV:  22    -0.510480324825E+03   -0.39763E-07   -0.17187E-06 15195   0.199E-02
   1 F= -.51048032E+03 E0= -.51048032E+03  d E =0.000000E+00
  in kB      -2.22982    -1.84635    -2.54630     0.15895     0.47026    28.18142
  largest force 85.3 meV/Å
point 2
DAV:  24    -0.510487107310E+03   -0.21030E-05   -0.97828E-06 23910   0.382E-02
   1 F= -.51048711E+03 E0= -.51048711E+03  d E =0.000000E+00
  in kB      -2.62426    -2.60194    -2.45091     0.01352    -0.27343    29.06487
  largest force 74.3 meV/Å
point 3
DAV:  13    -0.510490121951E+03    0.11190E-06   -0.24552E-06 16530   0.300E-02
   1 F= -.51049012E+03 E0= -.51049012E+03  d E =0.000000E+00
  in kB      -2.34626    -2.46286    -2.34732    -0.07900    -0.04033    28.76477
  largest force 19.1 meV/Å
point 4
DAV:  10    -0.510490619511E+03   -0.97381E-06   -0.18155E-05 28155   0.438E-02
   1 F= -.51049062E+03 E0= -.51049062E+03  d E =0.000000E+00
  in kB      -3.17471    -3.23685    -3.28678    -0.03163     0.08664    28.58228
  largest force 18.1 meV/Å
point 5
DAV:  10    -0.510489731297E+03   -0.14131E-05   -0.14300E-05 25530   0.314E-02
   1 F= -.51048973E+03 E0= -.51048973E+03  d E =0.000000E+00
  in kB      -1.24174    -1.24218    -1.25294    -0.01274     0.10024    28.61656
  largest force 18.1 meV/Å
point 6
DAV:  11    -0.510490364853E+03    0.23963E-05   -0.70604E-06 20730   0.341E-02
   1 F= -.51049036E+03 E0= -.51049036E+03  d E =0.000000E+00
  in kB      -2.58785    -2.60536    -2.56587    -0.00709     0.01015    28.65360
  largest force 24.6 meV/Å
point 7
DAV:  16    -0.510489480325E+03   -0.13844E-05   -0.74945E-07 15000   0.155E-02
   1 F= -.51048948E+03 E0= -.51048948E+03  d E =0.000000E+00
  in kB      -3.12347    -3.26063    -3.07385    -0.07284    -0.24454    28.79876
  largest force 32.4 meV/Å
point 8
DAV:  15    -0.510491183724E+03   -0.10403E-05   -0.10370E-06 15135   0.175E-02
   1 F= -.51049118E+03 E0= -.51049118E+03  d E =0.000000E+00
  in kB      -2.48118    -2.52830    -2.49049    -0.00890     0.01542    28.65738
  largest force 11.4 meV/Å
point 9
DAV:  11    -0.510490696521E+03    0.16208E-05   -0.87557E-06 24015   0.311E-02
   1 F= -.51049070E+03 E0= -.51049070E+03  d E =0.000000E+00
  in kB      -3.87511    -3.91810    -3.97888    -0.03666     0.00219    28.81428
  largest force 19.0 meV/Å
point 10
DAV:  10    -0.510488431293E+03   -0.17894E-05   -0.22567E-05 29925   0.402E-02
   1 F= -.51048843E+03 E0= -.51048843E+03  d E =0.000000E+00
  in kB      -1.34509    -1.42076    -1.47905    -0.03558    -0.00754    29.05740
  largest force 30.7 meV/Å
point 11
DAV:  14    -0.510490807108E+03   -0.22046E-05   -0.98252E-07 14730   0.176E-02
   1 F= -.51049081E+03 E0= -.51049081E+03  d E =0.000000E+00
  in kB      -2.35481    -2.43236    -2.38511    -0.04224    -0.02255    28.85551
  largest force 12.3 meV/Å
```

The last point's cell, positions and forces are:

```
  volume of cell :      883.87
      direct lattice vectors                 reciprocal lattice vectors
     4.053600032  0.016460330  0.000827419     0.246683266  0.001378680  0.026602804
    -0.083050775 14.393566386  0.024174483    -0.000282128  0.069473706  0.000089896
    -1.633459157 -0.026234496 15.148147993    -0.000013024 -0.000110946  0.066013074

 POSITION                                       TOTAL-FORCE (eV/Angst)
 -----------------------------------------------------------------------------------
      1.01461      2.98372      9.59547         0.003829      0.011341     -0.002799
      3.77856      2.10563      2.14990         0.000131      0.007223      0.000059
      2.24475      6.87197     13.76622         0.005041     -0.006740      0.001137
     -0.81563      5.30115      7.34714         0.009859     -0.004373     -0.000053
      1.90325      9.78894      0.74154         0.002980     -0.001285      0.003293
     -0.28392     12.42682      3.29115        -0.003424     -0.001440      0.006720
     -0.71970     12.20667      7.68590        -0.001140      0.001162     -0.005163
     -1.47154      9.94165     14.10472        -0.000983     -0.005685      0.002779
     -0.50304      2.41441      5.08304         0.001156     -0.002146      0.002362
      1.72995      0.27293      3.48459         0.000079     -0.002615     -0.000066
      1.37078      0.66773      7.25574        -0.000839      0.000074      0.001082
      3.68873      5.33027      1.95400         0.001905      0.000557      0.000436
      3.40890      9.50277      5.18762        -0.001697     -0.003097     -0.003855
      1.63156      7.86987      3.08941        -0.000258     -0.000148     -0.000412
      1.20053      7.50751      6.97464        -0.006273      0.002728     -0.001157
     -1.32234     12.22775     11.96650        -0.001574     -0.001316     -0.000210
      3.77058     14.10229      1.42393         0.001119     -0.000372     -0.000834
      1.69000      3.14836      3.04516         0.000014     -0.000335     -0.000151
      3.40687      6.57175      4.94497        -0.000055     -0.000466      0.000111
      1.16042      3.60136      7.14702         0.000852      0.000230     -0.001217
      2.92233      1.30121      9.64808         0.000867      0.000815     -0.000847
      0.25232      5.30930     14.45106         0.001023     -0.000730     -0.000101
      3.89308      8.27380      0.83854         0.000192      0.000063     -0.000746
      1.77349     10.86319      3.11308        -0.000843      0.000022      0.000468
     -0.56074     13.74067      5.58809        -0.000134      0.000120     -0.000203
      1.19166     10.33105      7.25460        -0.001246      0.001520      0.000240
     -0.93707      7.46179      9.02274        -0.001242      0.001012      0.004941
      0.65604     11.66990     14.05274         0.000167     -0.000471     -0.000672
      2.28157      4.10514     14.22474        -0.002629      0.001150      0.002148
      1.86518      7.37024      0.25966        -0.001531     -0.000154     -0.001165
      3.15995      2.84710      7.93731         0.002125     -0.000211     -0.000957
      2.29647      1.30794     14.64960        -0.002607      0.001961      0.002231
     -1.32572     12.58160     14.86712        -0.001891     -0.000307      0.000161
      2.33223     12.20864      1.26886        -0.000910      0.001236      0.000628
      1.82530      0.23757      0.57690        -0.004012      0.000497     -0.000205
     -0.21823     10.06810      2.28763        -0.000340      0.000456     -0.000451
     -0.89049      9.64042      8.25234         0.000868      0.000735     -0.000603
      0.71245     10.15592     12.35447        -0.001443     -0.000013     -0.000238
      1.83729      2.92059      0.37992        -0.001472      0.001134      0.000877
      1.39180      4.97302      4.87547         0.000534     -0.000099     -0.000262
      0.58317     -0.00853     13.11235        -0.000138     -0.000294      0.000343
      0.53884      4.43546     12.03115         0.002905      0.002267     -0.000768
      2.61933      2.26186     12.13823         0.000956     -0.000200      0.001189
      0.76226     14.06717     10.25152         0.001596      0.001323     -0.000006
      1.48617     12.14134      5.42856         0.000578     -0.000140     -0.000766
     -1.24593      9.04032     11.19290         0.000093     -0.002011     -0.000213
      0.92583     11.10603      9.78506        -0.000100     -0.000705     -0.000354
      1.06012      6.68209     10.44278        -0.002088     -0.002275     -0.006732
 -----------------------------------------------------------------------------------
    total drift:                                0.003548      0.042124     -0.020491
```

Step 3:

```
point 1
DAV:  15    -0.509455516596E+03   -0.99717E-06   -0.78375E-06 21015   0.364E-02
   1 F= -.50945552E+03 E0= -.50945552E+03  d E =0.000000E+00
  in kB      -2.61815    -1.51857    -1.89680    -0.05328     0.64678    37.95810
  largest force 93.4 meV/Å
point 2
DAV:  23    -0.509475447995E+03    0.65393E-06   -0.23252E-06 15090   0.224E-02
   1 F= -.50947545E+03 E0= -.50947545E+03  d E =0.000000E+00
  in kB      -1.67696    -1.85007    -1.81428    -0.29683    -0.22378    39.32590
  largest force 112.5 meV/Å
point 3
DAV:  12    -0.509479118424E+03    0.16458E-05   -0.20552E-05 29775   0.436E-02
   1 F= -.50947912E+03 E0= -.50947912E+03  d E =0.000000E+00
  in kB      -2.90792    -3.10023    -3.07826    -0.06761     0.00680    39.15705
  largest force 23.0 meV/Å
point 4
DAV:  14    -0.509478736126E+03   -0.81548E-06   -0.18986E-06 15180   0.254E-02
   1 F= -.50947874E+03 E0= -.50947874E+03  d E =0.000000E+00
  in kB      -2.63542    -2.53737    -2.62345     0.05420     0.00590    39.01328
  largest force 31.6 meV/Å
point 5
DAV:  11    -0.509479464588E+03    0.63425E-07   -0.15568E-05 24405   0.373E-02
   1 F= -.50947946E+03 E0= -.50947946E+03  d E =0.000000E+00
  in kB      -2.53724    -2.50377    -2.50364    -0.01884    -0.01483    39.14535
  largest force 15.9 meV/Å
point 6
DAV:  13    -0.509478215132E+03   -0.66758E-06   -0.23576E-06 15360   0.286E-02
   1 F= -.50947822E+03 E0= -.50947822E+03  d E =0.000000E+00
  in kB      -2.25866    -2.46946    -2.29116    -0.10817    -0.10945    39.58836
  largest force 51.4 meV/Å
point 7
DAV:  13    -0.509479788514E+03   -0.51397E-06   -0.88974E-06 20535   0.367E-02
   1 F= -.50947979E+03 E0= -.50947979E+03  d E =0.000000E+00
  in kB      -2.38726    -2.49734    -2.44835    -0.05207    -0.02695    39.28869
  largest force 15.8 meV/Å
point 8
DAV:  17    -0.509479788227E+03   -0.18767E-05   -0.18192E-06 16170   0.249E-02
   1 F= -.50947979E+03 E0= -.50947979E+03  d E =0.000000E+00
  in kB      -2.43021    -2.53369    -2.49445    -0.05214    -0.02187    39.28648
  largest force 12.8 meV/Å
point 9
DAV:  10    -0.509479446167E+03   -0.14298E-05   -0.17051E-05 28125   0.566E-02
   1 F= -.50947945E+03 E0= -.50947945E+03  d E =0.000000E+00
  in kB      -2.68050    -2.71391    -2.69821    -0.04281     0.00271    39.25655
  largest force 21.5 meV/Å
point 10
DAV:  14    -0.509477163993E+03    0.17022E-05   -0.20711E-06 15450   0.226E-02
   1 F= -.50947716E+03 E0= -.50947716E+03  d E =0.000000E+00
  in kB      -2.32100    -2.29496    -2.28183    -0.02276    -0.00050    39.13967
  largest force 29.8 meV/Å
point 11
DAV:  14    -0.509479604734E+03   -0.44916E-06   -0.13444E-06 15045   0.230E-02
   1 F= -.50947960E+03 E0= -.50947960E+03  d E =0.000000E+00
  in kB      -2.50467    -2.57573    -2.51447    -0.03979     0.02442    39.23885
  largest force 17.7 meV/Å
```

The last point's cell, positions and forces are:

```
  volume of cell :      889.26
      direct lattice vectors                 reciprocal lattice vectors
     4.059287537  0.023248547  0.000880336     0.246335094  0.000868770  0.039558509
    -0.059846594 14.388690460  0.056671693    -0.000398013  0.069497697 -0.000082368
    -2.444849964  0.004041943 15.224255332    -0.000012763 -0.000258753  0.065682677

 POSITION                                       TOTAL-FORCE (eV/Angst)
 -----------------------------------------------------------------------------------
      0.62872      3.06142      9.65113         0.005864      0.016373     -0.003475
      3.63859      2.12728      2.18914        -0.003102      0.004500     -0.001080
      1.34450      6.91501     13.82104         0.006393     -0.006873      0.007035
     -1.15815      5.31463      7.41308         0.003411      0.004950     -0.001748
      1.83855      9.80062      0.80726         0.002533      0.001499      0.001443
     -0.42739     12.46448      3.32741        -0.001286     -0.000933      0.000082
     -1.00003     12.21578      7.70241        -0.003056     -0.001143     -0.001219
     -2.20462      9.91672     14.18554        -0.001579     -0.001433     -0.010088
     -0.73631      2.39838      5.12746        -0.002588     -0.000442      0.000188
      1.59592      0.28535      3.44003        -0.001686      0.001923     -0.000256
      1.09414      0.66640      7.27385         0.001626     -0.004030     -0.000398
      3.51019      5.35988      2.02000         0.000745      0.000371     -0.000040
      3.13304      9.49974      5.24062        -0.000135     -0.000686     -0.000372
      1.47501      7.88624      3.11332         0.001284     -0.001568      0.000006
      0.83990      7.53319      7.05183         0.002598      0.000368     -0.001300
     -1.91543     12.22926     12.03565        -0.001334     -0.002766     -0.000271
      3.73907     14.11022      1.39677        -0.000315     -0.000280      0.000030
      1.51985      3.18788      3.09386        -0.000716     -0.000748     -0.000522
      3.12568      6.58319      5.01142        -0.000709      0.000338      0.000533
      0.80093      3.61014      7.20709         0.000198     -0.000599      0.000718
      2.44035      1.33799      9.73491        -0.001889     -0.001043     -0.001022
     -0.65552      5.36598     14.47265         0.000489      0.001294      0.001592
      3.81248      8.28312      0.86265         0.000720     -0.000023      0.000993
      1.66595     10.90522      3.12670        -0.000148     -0.000428      0.000058
     -0.78636     13.75177      5.61634        -0.000693     -0.000116      0.000689
      0.85242     10.36660      7.30800        -0.000715     -0.000928     -0.001404
     -1.35635      7.48121      9.11016         0.000151     -0.000778     -0.000167
     -0.06344     11.68152     14.13872        -0.001251      0.000831      0.000337
      1.37194      4.15815     14.38906        -0.000860     -0.001451      0.000935
      1.77976      7.38515      0.25556        -0.001730     -0.000389      0.000659
     -1.26273      2.84094      8.00146        -0.000174      0.001625      0.001262
      1.38104      1.45514     14.81914         0.000501     -0.002424      0.000560
     -2.08980     12.54393     14.97121        -0.000816     -0.001243      0.002095
      2.32417     12.22363      1.27443        -0.000759     -0.001335      0.001547
      1.75499      0.25596      0.51154        -0.000412     -0.002819      0.000032
     -0.31314     10.08525      2.32189        -0.001224     -0.000030      0.000068
     -1.26200      9.63218      8.28002         0.000394      0.000863     -0.001279
      0.07928     10.18570     12.41935         0.000496     -0.001157      0.001260
      1.72940      2.97744      0.44109        -0.000823     -0.003236      0.000924
      1.11142      4.98331      4.94351        -0.000234      0.000740     -0.000075
     -0.07031     14.35273     13.20597        -0.000838     -0.001415      0.002577
     -0.13801      4.43325     12.08325         0.001975     -0.004106      0.003534
      1.99400      2.25267     12.27816        -0.000679     -0.001317     -0.000311
      0.28429     14.08481     10.30111         0.000073      0.001394     -0.000649
      1.26447     12.15096      5.46278        -0.000044     -0.000388      0.000288
     -1.84565      8.98409     11.31900         0.001071      0.000946     -0.000806
      0.42424     11.09859      9.86416         0.002080      0.004071     -0.002508
      0.62903      6.62607     10.49007        -0.002809      0.004039     -0.000457
 -----------------------------------------------------------------------------------
    total drift:                                0.023936     -0.040380     -0.032774
```

Step 4:

```
point 1
DAV:  18    -0.508045933028E+03    0.32262E-06   -0.18061E-06 15405   0.228E-02
   1 F= -.50804593E+03 E0= -.50804593E+03  d E =0.000000E+00
  in kB       1.59025     0.43133     4.34964    -0.05775     0.63076    57.70692
  largest force 381.3 meV/Å
point 2
DAV:  22    -0.508197852256E+03   -0.95817E-06   -0.71603E-07 14775   0.133E-02
   1 F= -.50819785E+03 E0= -.50819785E+03  d E =0.000000E+00
  in kB      -1.65109    -2.24111    -1.58928    -0.05637     0.51535    48.91089
  largest force 108.7 meV/Å
point 3
DAV:  22    -0.508207379682E+03   -0.23966E-05   -0.11665E-06 14730   0.182E-02
   1 F= -.50820738E+03 E0= -.50820738E+03  d E =0.000000E+00
  in kB      -4.07153    -2.99576    -0.91448    -0.06326     0.75047    44.06404
  largest force 367.8 meV/Å
point 4
DAV:  20    -0.508251603514E+03   -0.10845E-05   -0.49112E-06 18735   0.215E-02
   1 F= -.50825160E+03 E0= -.50825160E+03  d E =0.000000E+00
  in kB      -2.08001    -2.28591    -4.24150     0.32824    -0.30451    42.23718
  largest force 90.2 meV/Å
point 5
DAV:  19    -0.508272033581E+03   -0.23147E-05   -0.16130E-06 15090   0.200E-02
   1 F= -.50827203E+03 E0= -.50827203E+03  d E =0.000000E+00
  in kB      -2.54681    -2.67343    -3.89683     0.05080     0.20039    41.30235
  largest force 68.8 meV/Å
point 6
DAV:  20    -0.508290818462E+03   -0.12000E-05   -0.15720E-06 15180   0.260E-02
   1 F= -.50829082E+03 E0= -.50829082E+03  d E =0.000000E+00
  in kB      -3.10343    -2.63590    -2.50993    -0.35641     0.20196    39.66698
  largest force 179.8 meV/Å
point 7
DAV:  16    -0.508308711628E+03   -0.22858E-05   -0.16001E-06 15450   0.231E-02
   1 F= -.50830871E+03 E0= -.50830871E+03  d E =0.000000E+00
  in kB      -3.52026    -3.01755    -2.26780    -0.33181    -0.09830    38.87801
  largest force 104.5 meV/Å
point 8
DAV:  21    -0.508322651892E+03   -0.13901E-05   -0.15045E-06 14685   0.164E-02
   1 F= -.50832265E+03 E0= -.50832265E+03  d E =0.000000E+00
  in kB      -2.05381    -2.34369    -2.09923    -0.02091    -0.64573    38.46223
  largest force 94.1 meV/Å
point 9
DAV:  19    -0.508330635957E+03   -0.19442E-05   -0.18047E-06 14955   0.207E-02
   1 F= -.50833064E+03 E0= -.50833064E+03  d E =0.000000E+00
  in kB      -1.93322    -2.61058    -2.91785    -0.03134    -0.41230    37.81385
  largest force 76.6 meV/Å
point 10
DAV:  17    -0.508332601859E+03   -0.21317E-05   -0.19656E-06 15135   0.223E-02
   1 F= -.50833260E+03 E0= -.50833260E+03  d E =0.000000E+00
  in kB      -1.94193    -2.36334    -2.64603     0.14544     0.23679    37.54129
  largest force 80.1 meV/Å
point 11
DAV:  18    -0.508335307252E+03   -0.21863E-05   -0.12743E-06 14910   0.147E-02
   1 F= -.50833531E+03 E0= -.50833531E+03  d E =0.000000E+00
  in kB      -2.80523    -2.40795    -2.37122    -0.17938    -0.33259    36.94487
  largest force 98.5 meV/Å
point 12
DAV:  17    -0.508335312873E+03    0.11517E-05   -0.95768E-07 16170   0.170E-02
   1 F= -.50833531E+03 E0= -.50833531E+03  d E =0.000000E+00
  in kB      -2.76012    -2.35881    -2.32690    -0.17951    -0.33402    36.94551
  largest force 98.7 meV/Å
point 13
DAV:  12    -0.508350330533E+03    0.10849E-05   -0.61352E-06 22125   0.250E-02
   1 F= -.50835033E+03 E0= -.50835033E+03  d E =0.000000E+00
  in kB     -11.64501   -11.20361   -11.97098    -0.10209    -0.14861    36.90065
  largest force 107.3 meV/Å
point 14
DAV:  15    -0.508338674442E+03    0.20908E-05   -0.28367E-06 17115   0.187E-02
   1 F= -.50833867E+03 E0= -.50833867E+03  d E =0.000000E+00
  in kB       0.34975     0.21714    -0.83852     0.05796     0.57292    36.84037
  largest force 226.9 meV/Å
point 15
DAV:  18    -0.508382369928E+03   -0.18005E-05   -0.25088E-06 15135   0.284E-02
   1 F= -.50838237E+03 E0= -.50838237E+03  d E =0.000000E+00
  in kB      -3.32376    -3.03746    -3.52155     0.06864     0.00234    35.88206
  largest force 229.5 meV/Å
point 16
DAV:  18    -0.508443240479E+03    0.17242E-05   -0.81383E-06 18255   0.495E-02
   1 F= -.50844324E+03 E0= -.50844324E+03  d E =0.000000E+00
  in kB      -4.67244    -4.20840    -4.35713     0.03013    -0.31916    34.54631
  largest force 331.0 meV/Å
point 17
DAV:  22    -0.508502842061E+03   -0.25550E-06   -0.23672E-05 24210   0.610E-02
   1 F= -.50850284E+03 E0= -.50850284E+03  d E =0.000000E+00
  in kB      -6.24581    -5.72996    -5.99446    -0.26767    -0.56866    33.37501
  largest force 288.0 meV/Å
point 18
DAV:  14    -0.508544471705E+03   -0.50900E-06   -0.13716E-06 16215   0.183E-02
   1 F= -.50854447E+03 E0= -.50854447E+03  d E =0.000000E+00
  in kB     -10.53185    -9.53308   -10.49204    -0.70859    -0.74110    32.76741
  largest force 232.2 meV/Å
point 19
DAV:  14    -0.508564513763E+03   -0.15417E-05   -0.72049E-06 21660   0.414E-02
   1 F= -.50856451E+03 E0= -.50856451E+03  d E =0.000000E+00
  in kB      -5.27125    -4.88948    -4.64304    -0.22003    -0.36552    32.40932
  largest force 247.4 meV/Å
```

The last point's cell, positions and forces are:

```
  volume of cell :      889.19
      direct lattice vectors                 reciprocal lattice vectors
     4.065671702  0.012365891  0.001101386     0.245944180  0.001034470  0.053492483
    -0.102242739 14.584927172  0.188032706    -0.000208360  0.068572243 -0.000757697
    -3.262334064  0.155791036 14.996329623    -0.000015451 -0.000859875  0.066688555

 POSITION                                       TOTAL-FORCE (eV/Angst)
 -----------------------------------------------------------------------------------
      0.58258      3.28582      9.78794        -0.045185     -0.095904      0.045951
      3.23650      2.28154      2.18909         0.100572     -0.036243     -0.036771
      0.15006      7.27687     13.67992        -0.024436      0.024122      0.010162
     -1.39693      5.44856      7.46927        -0.037285     -0.022950      0.002763
      1.58965      9.92853      1.05786        -0.026083      0.025928     -0.045356
     -0.67904     12.77573      3.29470         0.017213      0.006644      0.048063
     -1.27723     12.48133      7.68569         0.014733     -0.007357     -0.033967
     -2.92107     10.03351     14.06984        -0.009651     -0.015931     -0.035419
     -1.00197      2.50783      5.13764        -0.016247     -0.021491      0.019241
      1.33724      0.34107      3.13821        -0.044946     -0.008763     -0.003519
      0.92790      0.77054      7.16155         0.013813      0.032647     -0.003477
      3.18529      5.51472      2.10600        -0.008253      0.009690      0.025623
      2.81043      9.68400      5.24432         0.007017      0.012078      0.013598
      1.15378      8.01118      3.23840         0.002818     -0.016959     -0.000635
      0.56163      7.71297      7.04750         0.004132      0.005456      0.014053
     -2.23428     12.40706     11.81110         0.009666      0.012753     -0.029246
      3.31779     14.44051      1.18713        -0.012430      0.045295      0.054538
      1.15451      3.26469      3.13989        -0.006637      0.047803      0.008207
      2.86146      6.67763      5.05308         0.025410      0.015809     -0.004186
      0.63591      3.69845      7.27215        -0.023810     -0.021305     -0.006713
     -1.74168      1.34248      9.72180         0.044936      0.024097     -0.026780
     -1.92305      5.72916     14.26662        -0.047636      0.075090      0.041514
      3.50967      8.41898      1.02754        -0.010613     -0.034281      0.025116
      1.41926     11.20577      3.15333         0.015606     -0.002263     -0.019210
     -1.03988     14.05521      5.57549         0.004567      0.002115     -0.012499
      0.56200     10.58875      7.23637        -0.003014      0.013469      0.027152
     -1.61613      7.69370      9.07609         0.050680     -0.113354      0.089324
     -0.82475     11.75202     14.03835        -0.047012     -0.036830     -0.007363
      0.09056      4.58424     14.27033         0.038465     -0.063223     -0.105184
      1.45437      7.54012      0.39461         0.008342      0.008195     -0.019553
     -1.40637      2.93375      8.06416         0.008419      0.002899      0.004627
      0.04448      1.97932     14.53051         0.029242     -0.120954     -0.085549
     -2.94484     12.67757     14.79218         0.028685     -0.055594      0.006432
      2.20798     12.40518      1.26861         0.032603     -0.004746      0.026445
     -1.92797      0.47034     14.95148         0.055753     -0.028439     -0.000794
     -0.54806     10.30407      2.42993        -0.002778      0.001553     -0.019879
     -1.58526      9.80619      8.20032         0.032087      0.029748     -0.038074
     -0.45438     10.33186     12.26980        -0.064514     -0.028733     -0.005643
      1.27542      3.19246      0.50086        -0.052922      0.028683      0.002171
      0.84332      5.08109      5.01741         0.005074     -0.005286     -0.001329
     -0.20170     14.34501     13.14625         0.047692      0.113632      0.097356
     -1.67005      4.84090     11.78004        -0.019379     -0.001445      0.135731
     -1.99438      2.06323     12.46204        -0.057255     -0.002489     -0.055257
      0.11811     14.30234     10.21040         0.004226      0.021282     -0.002106
      1.00613     12.44797      5.45828        -0.013963      0.019441      0.021863
     -2.36943      8.95688     11.34451         0.030446      0.000159      0.029104
      0.06717     11.20674      9.79968         0.029220      0.006092      0.016851
      0.37285      6.49714     10.34152        -0.087375      0.159863     -0.167380
 -----------------------------------------------------------------------------------
    total drift:                                0.022711      0.043833     -0.031027
```

The table follows the longest of each kind of bond that the unstrained crystal has, which are the contacts within 1.2 times an atom's nearest distance and under 1 Å longer than the sum of the covalent radii, or else under 1.1 times that sum, counting only a cation's distances to anions. Together, the steps are:

| strain (%) | stress (GPa) | energy (meV/atom) | volume (Å³/atom) | space group | longest Cu–P (Å) | longest In–P (Å) | longest Li–P (Å) | longest Na–P (Å) |
| --- | --- | --- | --- | --- | --- | --- | --- | --- |
| 0.00 | -0.001 | 0.00 | 18.330 | P1 | 2.519 | 2.903 | 2.829 | 3.295 |
| 5.33 | 1.489 | 4.57 | 18.344 | P1 | 2.518 | 2.890 | 2.867 | 3.369 |
| 10.69 | 2.886 | 17.96 | 18.414 | P1 | 2.500 | 2.870 | 2.891 | 3.516 |
| 16.06 | 3.924 | 39.02 | 18.526 | P1 | 2.457 | 2.829 | 2.921 | 3.719 |
| 21.49 | 3.241 | 58.09 | 18.525 | P1 | 2.589 | 2.845 | 3.030 | 3.743 |

At step 4 the atoms were still moving when the relaxation stopped, with a force of 247 meV/Å, so that row is no relaxed state. In the relaxed steps the other five stresses stay within 0.037 GPa of the unstrained cell's. The first step's rise in stress over its strain is 27.9 GPa, where the elastic tensor, calculated separately, gives 28.2 for a very small one. The work of a step is the mean of stress times volume at its two ends, times its logarithmic strain, summed over the components. Up to step 3 that comes to 38.8 meV per atom, against a rise in energy of 39.0.

The stress was at its highest in the last relaxed step, and the next step did not settle, so that stress, 3.92 GPa at a strain of 16.1%, is only a lower bound on this path's strength.

### All the loads

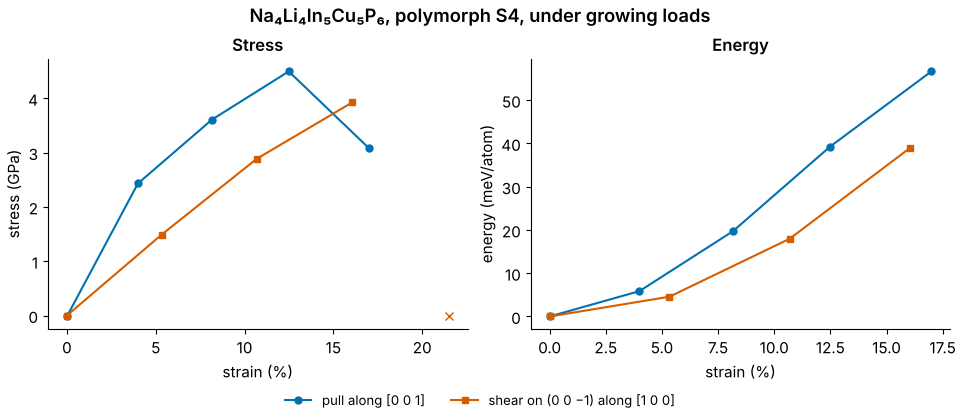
The stress (left) and the energy (right) of polymorph S4 along each load, with the other strains and the atoms relaxed at every step. A curve's peak, which lies near its highest point, is its ideal strength. A curve that ends without a peak gives only a lower bound on its strength. A cross at zero stress marks the strain of a further step, which isn't drawn since its atoms didn't settle.

In the shear on (0 0 −1) along [1 0 0], the atoms were still moving when the last step stopped, with a force of 247 meV/Å. By then one In–P contact had come from 3.93 Å at rest to a bond's 3.06, so the structure may have been changing into another. These strengths are for a perfect crystal at 0 K, with its symmetry kept, and along these loads alone. The weakest direction may be another, and vibrations and flaws would lower them all. Their ranges come from the steps' size alone, and leave out the k-mesh and the functional's error.

## Vibrations at the zone centre, in DFT: polymorph S4 of Na4Li4In5Cu5P6

The state of this polymorph that was run is S3.

### The relaxed cell

Frequencies are curvatures of the energy at its minimum, and a low one moves a lot with a small error in the structure. So the cell and the atoms were relaxed again with the settings that give the forces: r²SCAN+rVV10 in our DFT code, with projector-augmented waves up to 500 eV and a mesh of 9×3×3 k-points through Γ. All the runs here are without spin polarisation or spin–orbit coupling, so what follows holds for the unpolarised crystal only. Our DFT code's steps follow, between which the energy can also shift slightly as the basis follows the cell. The aim was forces under 0.004 eV/Å and stresses under 0.01 GPa.

| Step | Energy above the lowest (meV/atom) | Largest force component (eV/Å) | Pressure (GPa) |
| --- | --- | --- | --- |
| 1 | 0.170 | 0.1010 | -0.010 |
| 2 | 0.061 | 0.0503 | 0.008 |
| 3 | 0.001 | 0.0076 | -0.001 |
| 4 | 0.000 | 0.0034 | -0.001 |

The volume went from 18.362 to 18.355 Å³ per atom. The total energy at rest is -3022.2820 eV per atom, which compares only with runs of the same build and settings. The space group is P1 and the point group 1. The primitive cell that it returned, averaged over that symmetry, has these vectors, as rows in Å. They fix the Cartesian axes x, y and z of every tensor below:

```
 4.0480  -0.0009   0.0009
-0.1443  14.4174   0.0109
-0.0212  -0.0354  15.0965
```

| Atom | Fractional coordinates in the primitive cell |
| --- | --- |
| Li1 | 0.49798 0.20531 0.63283 |
| Li2 | 0.98629 0.14578 0.14080 |
| Li3 | 0.99741 0.47832 0.90883 |
| Li4 | 1.00074 0.36832 0.48316 |
| Li5 | 0.50657 0.67864 0.04710 |
| Li6 | 0.01907 0.86209 0.21366 |
| Li7 | 0.01053 0.85001 0.50935 |
| Li8 | 0.01894 0.69576 0.93232 |
| Na1 | 0.99503 0.17033 0.33481 |
| Na2 | 0.48701 0.02002 0.23301 |
| Na3 | 0.50345 0.04676 0.47953 |
| Na4 | 0.99503 0.36805 0.12735 |
| Na5 | 0.00499 0.66125 0.34150 |
| Na6 | 0.50235 0.54511 0.20412 |
| Na7 | 0.50378 0.52183 0.45853 |
| Na8 | 0.01045 0.85105 0.78819 |
| P1 | 0.95026 0.98027 0.09491 |
| P2 | 0.49067 0.21767 0.19903 |
| P3 | 0.00262 0.45606 0.32503 |
| P4 | 0.49924 0.24952 0.46998 |
| P5 | 0.99438 0.08889 0.63456 |
| P6 | 0.49252 0.36932 0.95566 |
| P7 | 0.00334 0.57329 0.05494 |
| P8 | 0.50875 0.75166 0.20615 |
| P9 | 0.01121 0.95468 0.36844 |
| P10 | 0.50695 0.71692 0.47809 |
| P11 | 0.00371 0.51975 0.59417 |
| P12 | 0.54141 0.81221 0.92738 |
| Cu1 | 0.98812 0.28611 0.93358 |
| Cu2 | 0.50045 0.51078 0.01723 |
| Cu3 | 0.99816 0.19688 0.52273 |
| Cu4 | 0.97064 0.08735 0.96318 |
| Cu5 | 0.06971 0.88073 0.97919 |
| Cu6 | 0.59272 0.84767 0.08459 |
| Cu7 | 0.45117 0.01557 0.03943 |
| Cu8 | 0.00602 0.69788 0.15062 |
| Cu9 | 0.00603 0.67226 0.54558 |
| Cu10 | 0.51444 0.70591 0.81574 |
| In1 | 0.48172 0.20023 0.02186 |
| In2 | 0.49890 0.34565 0.32006 |
| In3 | 0.49201 0.00130 0.86573 |
| In4 | 0.49345 0.31025 0.79450 |
| In5 | 0.98926 0.15701 0.79837 |
| In6 | 0.49226 0.97728 0.67577 |
| In7 | 0.51067 0.84368 0.35773 |
| In8 | 0.01067 0.63240 0.73687 |
| In9 | 0.50784 0.77317 0.64434 |
| In10 | 0.50282 0.46973 0.68998 |

On the 9×3×3 k-mesh, r²SCAN+rVV10 gives this structure no gap. The levels are filled as a metal's, with a Gaussian smearing of 0.1 eV, and the frequencies can depend on both that width and the mesh. The response to an electric field wasn't calculated, as that is done here only for gaps above 0.3 eV.

### Displaced cells and force constants

Each atom that symmetry doesn't relate to an earlier one was moved by 0.015 Å, in as many directions as its site's symmetry needs, and in both senses unless symmetry turns one into the other. That takes 288 cells, where there would be 288 without symmetry. Our DFT code returned these energies in eV (at zero smearing) and forces along x, y and z in eV/Å, with the shifts in Å:

```
at rest; energy -145069.534498
Li1 -0.00004 -0.00049 -0.00073
Li2 0.00001 -0.00058 -0.00091
Li3 -0.00007 0.00023 0.00036
Li4 -0.00008 -0.00089 0.00163
Li5 0.00020 0.00066 0.00018
Li6 0.00045 0.00021 0.00047
Li7 -0.00027 0.00066 -0.00013
Li8 0.00041 0.00015 0.00032
Na1 0.00017 -0.00029 0.00011
Na2 -0.00019 -0.00023 0.00077
Na3 -0.00012 -0.00046 0.00029
Na4 0.00017 -0.00018 0.00098
Na5 0.00022 0.00060 -0.00021
Na6 0.00001 0.00070 -0.00052
Na7 -0.00016 0.00102 0.00137
Na8 -0.00017 0.00089 -0.00058
P1 -0.00038 0.00048 0.00153
P2 0.00003 0.00339 0.00167
P3 0.00023 0.00254 -0.00131
P4 -0.00010 0.00124 -0.00030
P5 0.00005 0.00015 0.00027
P6 0.00049 0.00066 -0.00098
P7 0.00016 -0.00113 -0.00028
P8 0.00017 -0.00065 0.00092
P9 -0.00006 0.00074 -0.00044
P10 -0.00007 -0.00266 -0.00141
P11 -0.00014 -0.00324 -0.00191
P12 0.00029 -0.00137 -0.00081
Cu1 0.00005 -0.00048 -0.00001
Cu2 -0.00013 0.00024 0.00099
Cu3 0.00010 -0.00006 -0.00003
Cu4 -0.00042 0.00021 -0.00087
Cu5 0.00103 -0.00049 -0.00044
Cu6 -0.00051 0.00004 0.00061
Cu7 -0.00001 0.00065 -0.00092
Cu8 -0.00051 0.00025 -0.00084
Cu9 -0.00018 0.00120 -0.00034
Cu10 -0.00002 -0.00036 0.00160
In1 -0.00003 -0.00053 -0.00099
In2 -0.00022 -0.00336 -0.00020
In3 0.00000 -0.00154 -0.00080
In4 -0.00023 -0.00148 0.00063
In5 -0.00003 0.00044 0.00089
In6 0.00004 0.00167 -0.00009
In7 -0.00007 0.00047 -0.00057
In8 -0.00022 0.00085 0.00017
In9 0.00055 0.00011 0.00012
In10 -0.00042 -0.00007 0.00066

Li1 moved by 0.01500 0.00000 0.00000; energy -145069.534239
Li1 -0.03445 0.00007 -0.00084
Li2 0.00002 -0.00058 -0.00091
Li3 -0.00010 0.00023 0.00036
Li4 0.00010 -0.00087 0.00161
Li5 0.00021 0.00066 0.00017
Li6 0.00044 0.00021 0.00046
Li7 -0.00028 0.00065 -0.00013
Li8 0.00041 0.00014 0.00033
Na1 0.00010 -0.00029 0.00010
Na2 -0.00019 -0.00023 0.00077
Na3 -0.00020 -0.00048 0.00027
Na4 0.00018 -0.00018 0.00098
Na5 0.00023 0.00060 -0.00021
Na6 0.00000 0.00070 -0.00053
Na7 -0.00018 0.00103 0.00137
Na8 -0.00020 0.00087 -0.00057
P1 -0.00046 0.00048 0.00154
P2 -0.00001 0.00338 0.00169
P3 0.00045 0.00254 -0.00130
P4 0.00169 0.00122 -0.00024
P5 0.01379 -0.00010 0.00039
P6 0.00105 0.00067 -0.00095
P7 0.00019 -0.00113 -0.00028
P8 0.00018 -0.00066 0.00093
P9 -0.00006 0.00076 -0.00043
P10 -0.00010 -0.00266 -0.00142
P11 -0.00012 -0.00323 -0.00191
P12 0.00031 -0.00140 -0.00081
Cu1 0.00036 -0.00048 0.00006
Cu2 -0.00011 0.00024 0.00100
Cu3 0.01651 -0.00011 -0.00017
Cu4 -0.00052 0.00021 -0.00087
Cu5 0.00105 -0.00045 -0.00047
Cu6 -0.00051 0.00005 0.00061
Cu7 -0.00003 0.00065 -0.00092
Cu8 -0.00052 0.00026 -0.00084
Cu9 -0.00022 0.00119 -0.00035
Cu10 0.00002 -0.00036 0.00160
In1 -0.00001 -0.00054 -0.00102
In2 0.00045 -0.00335 -0.00022
In3 0.00001 -0.00150 -0.00081
In4 -0.00140 -0.00167 0.00035
In5 0.00233 0.00035 0.00125
In6 0.00010 0.00173 -0.00011
In7 -0.00008 0.00047 -0.00057
In8 -0.00035 0.00083 0.00018
In9 0.00025 0.00010 0.00012
In10 -0.00036 -0.00008 0.00069

Li1 moved by -0.01500 0.00000 0.00000; energy -145069.534242
Li1 0.03437 -0.00009 -0.00005
Li2 0.00000 -0.00058 -0.00090
Li3 -0.00003 0.00023 0.00035
Li4 -0.00025 -0.00090 0.00164
Li5 0.00019 0.00066 0.00018
Li6 0.00045 0.00021 0.00047
Li7 -0.00027 0.00068 -0.00012
Li8 0.00042 0.00015 0.00032
Na1 0.00024 -0.00029 0.00012
Na2 -0.00020 -0.00023 0.00077
Na3 -0.00004 -0.00043 0.00034
Na4 0.00015 -0.00019 0.00099
Na5 0.00021 0.00060 -0.00020
Na6 0.00002 0.00070 -0.00052
Na7 -0.00015 0.00102 0.00137
Na8 -0.00014 0.00090 -0.00059
P1 -0.00029 0.00048 0.00153
P2 0.00007 0.00338 0.00165
P3 0.00001 0.00255 -0.00132
P4 -0.00190 0.00122 -0.00021
P5 -0.01370 -0.00049 0.00015
P6 -0.00006 0.00065 -0.00099
P7 0.00012 -0.00113 -0.00029
P8 0.00017 -0.00063 0.00092
P9 -0.00007 0.00073 -0.00045
P10 -0.00005 -0.00266 -0.00140
P11 -0.00016 -0.00324 -0.00191
P12 0.00028 -0.00134 -0.00081
Cu1 -0.00026 -0.00048 -0.00006
Cu2 -0.00015 0.00025 0.00099
Cu3 -0.01631 -0.00008 -0.00061
Cu4 -0.00033 0.00021 -0.00087
Cu5 0.00101 -0.00052 -0.00041
Cu6 -0.00051 0.00004 0.00061
Cu7 0.00002 0.00066 -0.00092
Cu8 -0.00051 0.00025 -0.00084
Cu9 -0.00015 0.00121 -0.00032
Cu10 -0.00005 -0.00036 0.00160
In1 -0.00004 -0.00053 -0.00097
In2 -0.00089 -0.00337 -0.00018
In3 0.00000 -0.00158 -0.00080
In4 0.00095 -0.00134 0.00080
In5 -0.00239 0.00049 0.00065
In6 -0.00002 0.00171 -0.00010
In7 -0.00007 0.00048 -0.00056
In8 -0.00009 0.00087 0.00016
In9 0.00085 0.00013 0.00012
In10 -0.00047 -0.00006 0.00064

Li1 moved by -0.00015 0.01500 0.00001; energy -145069.534329
Li1 0.00037 -0.02165 -0.00325
Li2 0.00001 -0.00066 -0.00102
Li3 -0.00007 0.00033 0.00026
Li4 -0.00007 -0.00035 0.00082
Li5 0.00021 0.00077 0.00018
Li6 0.00046 0.00024 0.00044
Li7 -0.00029 0.00084 0.00012
Li8 0.00040 0.00030 0.00040
Na1 0.00017 -0.00038 -0.00018
Na2 -0.00019 -0.00037 0.00070
Na3 -0.00019 0.00131 0.00411
Na4 0.00017 -0.00019 0.00107
Na5 0.00022 0.00060 -0.00023
Na6 0.00001 0.00077 -0.00047
Na7 -0.00017 0.00116 0.00124
Na8 -0.00019 0.00124 -0.00079
P1 -0.00039 0.00038 0.00150
P2 0.00002 0.00388 0.00253
P3 0.00023 0.00264 -0.00135
P4 -0.00009 0.00277 -0.00593
P5 0.00010 0.00735 0.00295
P6 0.00051 0.00096 -0.00267
P7 0.00016 -0.00122 -0.00025
P8 0.00017 -0.00069 0.00105
P9 -0.00005 0.00082 -0.00068
P10 -0.00007 -0.00293 -0.00127
P11 -0.00013 -0.00410 -0.00269
P12 0.00034 -0.00181 -0.00038
Cu1 0.00004 -0.00059 -0.00041
Cu2 -0.00013 0.00032 0.00100
Cu3 -0.00004 -0.00209 0.00142
Cu4 -0.00041 0.00061 -0.00066
Cu5 0.00100 -0.00053 -0.00041
Cu6 -0.00051 0.00007 0.00064
Cu7 -0.00001 0.00076 -0.00075
Cu8 -0.00051 0.00024 -0.00080
Cu9 -0.00020 0.00117 -0.00026
Cu10 -0.00001 -0.00040 0.00179
In1 -0.00004 -0.00132 -0.00123
In2 -0.00023 -0.00261 -0.00037
In3 -0.00002 -0.00174 -0.00148
In4 -0.00035 0.00131 0.01038
In5 -0.00011 -0.00204 -0.00341
In6 0.00004 0.01062 -0.00229
In7 -0.00007 0.00056 -0.00072
In8 -0.00025 0.00067 0.00016
In9 0.00055 0.00062 0.00043
In10 -0.00041 0.00230 0.00072

Li1 moved by 0.00015 -0.01500 -0.00001; energy -145069.534346
Li1 -0.00047 0.02121 0.00157
Li2 0.00001 -0.00050 -0.00080
Li3 -0.00007 0.00014 0.00045
Li4 -0.00008 -0.00143 0.00241
Li5 0.00018 0.00056 0.00018
Li6 0.00044 0.00018 0.00049
Li7 -0.00026 0.00049 -0.00037
Li8 0.00042 -0.00001 0.00025
Na1 0.00017 -0.00020 0.00041
Na2 -0.00019 -0.00008 0.00085
Na3 -0.00005 -0.00227 -0.00358
Na4 0.00017 -0.00018 0.00090
Na5 0.00022 0.00060 -0.00018
Na6 0.00001 0.00063 -0.00057
Na7 -0.00016 0.00088 0.00150
Na8 -0.00015 0.00054 -0.00037
P1 -0.00037 0.00058 0.00157
P2 0.00004 0.00288 0.00080
P3 0.00023 0.00245 -0.00127
P4 -0.00012 -0.00034 0.00534
P5 0.00000 -0.00742 -0.00241
P6 0.00047 0.00037 0.00073
P7 0.00016 -0.00103 -0.00032
P8 0.00018 -0.00060 0.00080
P9 -0.00007 0.00067 -0.00020
P10 -0.00008 -0.00239 -0.00155
P11 -0.00015 -0.00237 -0.00113
P12 0.00025 -0.00094 -0.00123
Cu1 0.00005 -0.00038 0.00040
Cu2 -0.00013 0.00016 0.00100
Cu3 0.00024 0.00199 -0.00135
Cu4 -0.00044 -0.00020 -0.00108
Cu5 0.00106 -0.00045 -0.00047
Cu6 -0.00050 0.00002 0.00058
Cu7 0.00000 0.00055 -0.00109
Cu8 -0.00052 0.00027 -0.00088
Cu9 -0.00017 0.00123 -0.00041
Cu10 -0.00002 -0.00032 0.00141
In1 -0.00001 0.00026 -0.00076
In2 -0.00021 -0.00412 -0.00002
In3 0.00003 -0.00135 -0.00012
In4 -0.00011 -0.00429 -0.00896
In5 0.00006 0.00295 0.00516
In6 0.00004 -0.00745 0.00214
In7 -0.00007 0.00039 -0.00042
In8 -0.00019 0.00102 0.00017
In9 0.00054 -0.00039 -0.00018
In10 -0.00043 -0.00239 0.00060

Li1 moved by -0.00002 -0.00004 0.01500; energy -145069.534093
Li1 -0.00039 -0.00321 -0.04568
Li2 0.00002 -0.00032 -0.00067
Li3 -0.00007 0.00031 0.00041
Li4 -0.00007 -0.00272 0.00102
Li5 0.00020 0.00085 0.00026
Li6 0.00048 0.00012 0.00067
Li7 -0.00026 0.00079 -0.00048
Li8 0.00041 0.00023 0.00034
Na1 0.00017 0.00050 0.00163
Na2 -0.00019 0.00013 0.00108
Na3 -0.00017 0.00319 0.00187
Na4 0.00017 -0.00032 0.00180
Na5 0.00022 0.00010 -0.00035
Na6 0.00001 0.00030 0.00022
Na7 -0.00016 0.00013 0.00074
Na8 -0.00018 0.00113 -0.00046
P1 -0.00048 0.00074 0.00063
P2 0.00004 0.00277 -0.00089
P3 0.00023 0.00453 -0.00261
P4 -0.00015 -0.00431 0.01771
P5 0.00005 -0.00064 -0.00138
P6 0.00053 -0.00012 -0.00309
P7 0.00018 -0.00132 -0.00058
P8 0.00016 -0.00060 0.00063
P9 -0.00005 -0.00041 -0.00064
P10 -0.00009 -0.00255 -0.00078
P11 -0.00015 -0.00259 -0.00082
P12 0.00030 -0.00186 -0.00048
Cu1 0.00008 -0.00037 0.00038
Cu2 -0.00015 0.00054 0.00054
Cu3 0.00029 0.00277 0.00860
Cu4 -0.00039 0.00063 -0.00144
Cu5 0.00098 -0.00055 -0.00038
Cu6 -0.00048 0.00002 0.00065
Cu7 0.00006 0.00059 -0.00097
Cu8 -0.00050 0.00018 -0.00082
Cu9 -0.00018 0.00117 -0.00026
Cu10 0.00001 -0.00019 0.00173
In1 -0.00003 -0.00093 0.00066
In2 -0.00021 -0.00399 0.00329
In3 0.00001 -0.00219 -0.00074
In4 -0.00035 0.00639 0.01224
In5 0.00019 -0.00145 0.00649
In6 0.00006 0.00084 0.00111
In7 -0.00009 0.00094 -0.00068
In8 -0.00025 0.00106 -0.00011
In9 0.00054 -0.00028 0.00008
In10 -0.00039 -0.00008 -0.00053

Li1 moved by 0.00002 0.00004 -0.01500; energy -145069.534221
Li1 0.00029 0.00145 0.04514
Li2 -0.00001 -0.00084 -0.00115
Li3 -0.00007 0.00015 0.00031
Li4 -0.00008 0.00096 0.00224
Li5 0.00019 0.00048 0.00010
Li6 0.00042 0.00030 0.00026
Li7 -0.00029 0.00054 0.00022
Li8 0.00041 0.00006 0.00031
Na1 0.00017 -0.00108 -0.00142
Na2 -0.00020 -0.00058 0.00046
Na3 -0.00007 -0.00417 -0.00130
Na4 0.00017 -0.00005 0.00016
Na5 0.00022 0.00110 -0.00006
Na6 0.00000 0.00110 -0.00126
Na7 -0.00017 0.00193 0.00200
Na8 -0.00016 0.00065 -0.00069
P1 -0.00027 0.00022 0.00243
P2 0.00002 0.00400 0.00423
P3 0.00023 0.00056 0.00001
P4 -0.00006 0.00721 -0.01959
P5 0.00005 0.00110 0.00190
P6 0.00045 0.00145 0.00115
P7 0.00013 -0.00092 0.00002
P8 0.00019 -0.00069 0.00122
P9 -0.00007 0.00190 -0.00024
P10 -0.00005 -0.00277 -0.00205
P11 -0.00013 -0.00389 -0.00301
P12 0.00028 -0.00090 -0.00114
Cu1 0.00002 -0.00059 -0.00036
Cu2 -0.00011 -0.00006 0.00146
Cu3 -0.00010 -0.00293 -0.00885
Cu4 -0.00045 -0.00021 -0.00030
Cu5 0.00108 -0.00043 -0.00049
Cu6 -0.00054 0.00007 0.00058
Cu7 -0.00008 0.00072 -0.00087
Cu8 -0.00052 0.00033 -0.00086
Cu9 -0.00019 0.00122 -0.00042
Cu10 -0.00004 -0.00053 0.00147
In1 -0.00002 -0.00013 -0.00265
In2 -0.00023 -0.00276 -0.00370
In3 0.00000 -0.00088 -0.00087
In4 -0.00012 -0.00906 -0.01056
In5 -0.00023 0.00230 -0.00456
In6 0.00002 0.00255 -0.00130
In7 -0.00006 0.00000 -0.00045
In8 -0.00018 0.00064 0.00044
In9 0.00055 0.00051 0.00016
In10 -0.00045 -0.00007 0.00184

Li2 moved by 0.01500 0.00000 0.00000; energy -145069.533945
Li1 -0.00003 -0.00050 -0.00071
Li2 -0.07361 -0.00173 0.00090
Li3 -0.00013 0.00024 0.00035
Li4 -0.00009 -0.00089 0.00164
Li5 0.00021 0.00070 0.00018
Li6 0.00048 0.00017 0.00045
Li7 -0.00026 0.00066 -0.00013
Li8 0.00044 0.00019 0.00030
Na1 -0.00066 -0.00029 0.00017
Na2 0.00572 -0.00009 0.00070
Na3 -0.00012 -0.00047 0.00030
Na4 -0.00015 -0.00018 0.00096
Na5 0.00020 0.00061 -0.00021
Na6 0.00001 0.00071 -0.00053
Na7 -0.00017 0.00103 0.00138
Na8 -0.00018 0.00089 -0.00056
P1 0.00009 0.00201 0.00058
P2 0.04916 0.00327 0.00158
P3 -0.00021 0.00251 -0.00133
P4 -0.00007 0.00125 -0.00032
P5 0.00028 0.00015 0.00026
P6 0.00071 0.00060 -0.00099
P7 0.00016 -0.00117 -0.00031
P8 0.00035 -0.00061 0.00099
P9 0.00001 0.00075 -0.00045
P10 -0.00009 -0.00265 -0.00142
P11 -0.00009 -0.00323 -0.00191
P12 0.00065 -0.00131 -0.00082
Cu1 -0.00064 -0.00044 -0.00002
Cu2 -0.00007 0.00025 0.00102
Cu3 0.00009 -0.00006 -0.00003
Cu4 -0.00002 0.00012 -0.00067
Cu5 0.00151 -0.00054 0.00004
Cu6 -0.00094 -0.00019 0.00067
Cu7 -0.00002 0.00017 -0.00118
Cu8 -0.00056 0.00029 -0.00083
Cu9 -0.00018 0.00120 -0.00033
Cu10 0.00017 -0.00035 0.00154
In1 0.01865 -0.00022 -0.00221
In2 -0.00044 -0.00336 -0.00016
In3 -0.00001 -0.00156 -0.00072
In4 -0.00022 -0.00149 0.00059
In5 0.00007 0.00047 0.00088
In6 0.00016 0.00171 -0.00008
In7 -0.00010 0.00046 -0.00057
In8 -0.00021 0.00085 0.00017
In9 0.00054 0.00010 0.00013
In10 -0.00042 -0.00008 0.00067

Li2 moved by -0.01500 0.00000 0.00000; energy -145069.533948
Li1 -0.00005 -0.00049 -0.00074
Li2 0.07362 -0.00120 -0.00347
Li3 0.00000 0.00023 0.00037
Li4 -0.00006 -0.00089 0.00162
Li5 0.00019 0.00063 0.00018
Li6 0.00042 0.00026 0.00047
Li7 -0.00028 0.00066 -0.00013
Li8 0.00039 0.00011 0.00035
Na1 0.00100 -0.00029 -0.00003
Na2 -0.00611 -0.00049 0.00095
Na3 -0.00012 -0.00046 0.00029
Na4 0.00048 -0.00023 0.00103
Na5 0.00023 0.00058 -0.00021
Na6 0.00001 0.00069 -0.00051
Na7 -0.00016 0.00102 0.00135
Na8 -0.00016 0.00089 -0.00061
P1 -0.00082 -0.00088 0.00255
P2 -0.04913 0.00503 0.00303
P3 0.00067 0.00258 -0.00128
P4 -0.00014 0.00122 -0.00028
P5 -0.00019 0.00015 0.00028
P6 0.00028 0.00071 -0.00096
P7 0.00015 -0.00109 -0.00026
P8 0.00000 -0.00068 0.00086
P9 -0.00014 0.00073 -0.00043
P10 -0.00006 -0.00267 -0.00141
P11 -0.00018 -0.00324 -0.00190
P12 -0.00007 -0.00143 -0.00079
Cu1 0.00073 -0.00052 0.00001
Cu2 -0.00019 0.00024 0.00097
Cu3 0.00011 -0.00005 -0.00002
Cu4 -0.00082 0.00031 -0.00103
Cu5 0.00054 -0.00043 -0.00091
Cu6 -0.00007 0.00027 0.00055
Cu7 0.00001 0.00111 -0.00066
Cu8 -0.00046 0.00022 -0.00085
Cu9 -0.00019 0.00120 -0.00034
Cu10 -0.00020 -0.00037 0.00165
In1 -0.01870 -0.00055 -0.00036
In2 0.00000 -0.00339 -0.00028
In3 0.00002 -0.00153 -0.00090
In4 -0.00024 -0.00148 0.00066
In5 -0.00012 0.00040 0.00090
In6 -0.00007 0.00164 -0.00009
In7 -0.00005 0.00049 -0.00057
In8 -0.00022 0.00085 0.00016
In9 0.00055 0.00013 0.00011
In10 -0.00042 -0.00005 0.00065

Li2 moved by -0.00015 0.01500 0.00001; energy -145069.534091
Li1 -0.00004 -0.00057 -0.00047
Li2 0.00053 -0.05056 -0.00892
Li3 -0.00007 0.00028 0.00029
Li4 -0.00008 -0.00064 0.00177
Li5 0.00021 0.00090 0.00019
Li6 0.00046 0.00096 -0.00005
Li7 -0.00028 0.00066 -0.00025
Li8 0.00042 0.00042 0.00023
Na1 0.00021 -0.00204 0.00199
Na2 -0.00023 0.00308 -0.00390
Na3 -0.00012 -0.00078 0.00030
Na4 0.00019 0.00655 0.00012
Na5 0.00022 0.00083 -0.00027
Na6 0.00001 0.00106 -0.00067
Na7 -0.00017 0.00118 0.00159
Na8 -0.00016 0.00068 -0.00042
P1 0.00130 0.02443 0.00665
P2 -0.00131 0.01925 0.01246
P3 0.00025 0.00167 -0.00160
P4 -0.00011 0.00112 -0.00129
P5 0.00000 0.00047 0.00041
P6 0.00050 0.00241 -0.00104
P7 0.00013 -0.00132 -0.00011
P8 0.00023 -0.00103 0.00111
P9 -0.00006 0.00084 0.00023
P10 -0.00006 -0.00273 -0.00156
P11 -0.00013 -0.00367 -0.00235
P12 0.00008 -0.00170 -0.00159
Cu1 0.00004 -0.00082 0.00178
Cu2 -0.00013 0.00013 0.00096
Cu3 0.00010 -0.00023 -0.00009
Cu4 -0.00072 0.00088 0.00238
Cu5 0.00123 -0.00058 -0.00015
Cu6 -0.00079 0.00037 0.00055
Cu7 -0.00066 -0.00002 0.00059
Cu8 -0.00051 0.00040 -0.00078
Cu9 -0.00018 0.00120 -0.00038
Cu10 -0.00005 -0.00016 0.00150
In1 0.00035 -0.00270 -0.01280
In2 -0.00019 -0.00072 0.00148
In3 -0.00004 -0.00107 0.00009
In4 -0.00022 -0.00161 0.00054
In5 -0.00003 0.00002 0.00107
In6 0.00001 0.00155 -0.00022
In7 -0.00009 0.00057 -0.00077
In8 -0.00022 0.00088 0.00032
In9 0.00055 -0.00016 0.00023
In10 -0.00040 0.00023 0.00084

Li2 moved by 0.00015 -0.01500 -0.00001; energy -145069.534143
Li1 -0.00004 -0.00041 -0.00098
Li2 -0.00039 0.05098 0.00742
Li3 -0.00006 0.00018 0.00042
Li4 -0.00007 -0.00114 0.00149
Li5 0.00018 0.00043 0.00016
Li6 0.00044 -0.00055 0.00098
Li7 -0.00027 0.00066 0.00000
Li8 0.00040 -0.00012 0.00042
Na1 0.00014 0.00145 -0.00182
Na2 -0.00016 -0.00356 0.00551
Na3 -0.00012 -0.00014 0.00029
Na4 0.00015 -0.00673 0.00183
Na5 0.00022 0.00036 -0.00014
Na6 0.00000 0.00035 -0.00036
Na7 -0.00016 0.00087 0.00114
Na8 -0.00018 0.00110 -0.00074
P1 -0.00215 -0.02507 -0.00415
P2 0.00133 -0.01248 -0.00894
P3 0.00021 0.00343 -0.00101
P4 -0.00010 0.00135 0.00070
P5 0.00009 -0.00017 0.00013
P6 0.00049 -0.00106 -0.00093
P7 0.00018 -0.00093 -0.00046
P8 0.00012 -0.00026 0.00073
P9 -0.00006 0.00065 -0.00112
P10 -0.00009 -0.00258 -0.00126
P11 -0.00015 -0.00281 -0.00147
P12 0.00049 -0.00105 -0.00004
Cu1 0.00005 -0.00015 -0.00177
Cu2 -0.00013 0.00035 0.00103
Cu3 0.00010 0.00012 0.00004
Cu4 -0.00012 -0.00046 -0.00410
Cu5 0.00081 -0.00042 -0.00069
Cu6 -0.00020 -0.00029 0.00066
Cu7 0.00067 0.00133 -0.00245
Cu8 -0.00051 0.00011 -0.00090
Cu9 -0.00019 0.00120 -0.00029
Cu10 0.00001 -0.00056 0.00170
In1 -0.00041 0.00148 0.01089
In2 -0.00025 -0.00600 -0.00188
In3 0.00004 -0.00203 -0.00169
In4 -0.00024 -0.00136 0.00072
In5 -0.00003 0.00086 0.00070
In6 0.00007 0.00180 0.00005
In7 -0.00006 0.00037 -0.00037
In8 -0.00021 0.00081 0.00001
In9 0.00054 0.00038 0.00001
In10 -0.00043 -0.00036 0.00048

Li2 moved by -0.00002 -0.00004 0.01500; energy -145069.534159
Li1 -0.00005 -0.00060 -0.00049
Li2 0.00228 -0.00868 -0.04583
Li3 -0.00007 0.00028 0.00039
Li4 -0.00008 -0.00094 0.00189
Li5 0.00020 0.00067 0.00010
Li6 0.00042 0.00016 0.00012
Li7 -0.00028 0.00062 0.00029
Li8 0.00041 0.00022 0.00044
Na1 0.00028 0.00168 0.01193
Na2 -0.00037 -0.00673 0.00232
Na3 -0.00012 -0.00051 0.00074
Na4 0.00016 0.00068 -0.00055
Na5 0.00022 0.00084 -0.00028
Na6 0.00001 0.00123 -0.00085
Na7 -0.00016 0.00118 0.00170
Na8 -0.00018 0.00102 -0.00056
P1 -0.00074 0.00957 0.00458
P2 -0.00066 0.01231 0.01470
P3 0.00021 0.00145 -0.00244
P4 -0.00010 0.00124 -0.00090
P5 0.00006 0.00018 -0.00016
P6 0.00060 0.00138 0.00016
P7 0.00016 -0.00121 0.00002
P8 0.00013 -0.00063 0.00131
P9 -0.00012 0.00245 -0.00094
P10 -0.00008 -0.00266 -0.00216
P11 -0.00015 -0.00334 -0.00215
P12 0.00031 -0.00112 -0.00046
Cu1 0.00004 -0.00052 -0.00059
Cu2 -0.00013 0.00013 0.00098
Cu3 0.00010 -0.00017 0.00002
Cu4 -0.00049 0.00158 0.00427
Cu5 0.00096 -0.00061 -0.00060
Cu6 -0.00035 -0.00007 0.00073
Cu7 -0.00010 0.00077 -0.00040
Cu8 -0.00050 0.00034 -0.00079
Cu9 -0.00018 0.00119 -0.00029
Cu10 -0.00002 -0.00031 0.00156
In1 -0.00114 -0.01016 0.00646
In2 -0.00023 -0.00288 0.00297
In3 0.00006 -0.00138 -0.00048
In4 -0.00024 -0.00165 0.00065
In5 -0.00002 0.00054 0.00206
In6 0.00004 0.00143 -0.00010
In7 -0.00005 -0.00039 -0.00103
In8 -0.00021 0.00099 0.00026
In9 0.00055 0.00042 0.00027
In10 -0.00043 -0.00007 0.00110

Li2 moved by 0.00002 0.00004 -0.01500; energy -145069.534161
Li1 -0.00004 -0.00038 -0.00096
Li2 -0.00231 0.00730 0.04441
Li3 -0.00006 0.00019 0.00033
Li4 -0.00007 -0.00083 0.00136
Li5 0.00019 0.00066 0.00025
Li6 0.00047 0.00026 0.00080
Li7 -0.00027 0.00071 -0.00054
Li8 0.00042 0.00008 0.00021
Na1 0.00007 -0.00219 -0.01139
Na2 -0.00002 0.00623 -0.00083
Na3 -0.00012 -0.00041 -0.00014
Na4 0.00017 -0.00108 0.00253
Na5 0.00022 0.00035 -0.00013
Na6 0.00001 0.00017 -0.00019
Na7 -0.00016 0.00087 0.00104
Na8 -0.00016 0.00076 -0.00060
P1 0.00000 -0.00855 -0.00144
P2 0.00071 -0.00542 -0.01141
P3 0.00025 0.00366 -0.00016
P4 -0.00011 0.00123 0.00029
P5 0.00003 0.00012 0.00069
P6 0.00039 -0.00004 -0.00211
P7 0.00015 -0.00104 -0.00058
P8 0.00022 -0.00066 0.00054
P9 -0.00001 -0.00093 0.00004
P10 -0.00006 -0.00266 -0.00067
P11 -0.00013 -0.00314 -0.00167
P12 0.00028 -0.00163 -0.00116
Cu1 0.00005 -0.00047 0.00060
Cu2 -0.00013 0.00035 0.00100
Cu3 0.00010 0.00005 -0.00007
Cu4 -0.00036 -0.00130 -0.00638
Cu5 0.00110 -0.00039 -0.00028
Cu6 -0.00067 0.00016 0.00049
Cu7 0.00009 0.00054 -0.00144
Cu8 -0.00053 0.00016 -0.00089
Cu9 -0.00018 0.00121 -0.00038
Cu10 -0.00001 -0.00042 0.00164
In1 0.00112 0.00926 -0.00865
In2 -0.00021 -0.00380 -0.00340
In3 -0.00005 -0.00173 -0.00116
In4 -0.00022 -0.00131 0.00061
In5 -0.00003 0.00032 -0.00030
In6 0.00004 0.00191 -0.00008
In7 -0.00010 0.00132 -0.00012
In8 -0.00023 0.00070 0.00008
In9 0.00055 -0.00018 -0.00003
In10 -0.00041 -0.00006 0.00022

Li3 moved by 0.01500 0.00000 0.00000; energy -145069.534278
Li1 -0.00007 -0.00049 -0.00073
Li2 -0.00006 -0.00058 -0.00091
Li3 -0.02922 0.00063 0.00008
Li4 -0.00009 -0.00089 0.00163
Li5 0.00020 0.00067 0.00017
Li6 0.00046 0.00022 0.00046
Li7 -0.00029 0.00067 -0.00012
Li8 -0.00011 0.00022 0.00034
Na1 0.00017 -0.00029 0.00012
Na2 -0.00019 -0.00023 0.00077
Na3 -0.00012 -0.00047 0.00030
Na4 0.00017 -0.00019 0.00098
Na5 0.00022 0.00060 -0.00020
Na6 -0.00003 0.00070 -0.00051
Na7 -0.00014 0.00103 0.00137
Na8 -0.00019 0.00088 -0.00059
P1 -0.00029 0.00047 0.00157
P2 0.00009 0.00338 0.00166
P3 0.00022 0.00254 -0.00132
P4 -0.00010 0.00124 -0.00031
P5 0.00001 0.00016 0.00028
P6 0.01501 0.00004 -0.00074
P7 0.00239 -0.00112 -0.00033
P8 0.00047 -0.00065 0.00092
P9 -0.00002 0.00074 -0.00045
P10 -0.00011 -0.00266 -0.00141
P11 -0.00073 -0.00323 -0.00193
P12 0.00035 -0.00137 -0.00081
Cu1 -0.00162 -0.00039 0.00002
Cu2 0.01514 0.00026 0.00106
Cu3 0.00009 -0.00005 -0.00002
Cu4 -0.00068 0.00022 -0.00086
Cu5 0.00099 -0.00051 -0.00044
Cu6 -0.00053 0.00003 0.00060
Cu7 -0.00006 0.00063 -0.00091
Cu8 -0.00017 0.00026 -0.00084
Cu9 -0.00015 0.00119 -0.00034
Cu10 -0.00045 -0.00036 0.00160
In1 -0.00075 -0.00052 -0.00100
In2 -0.00022 -0.00336 -0.00020
In3 -0.00001 -0.00153 -0.00082
In4 0.00059 -0.00146 0.00063
In5 0.00008 0.00044 0.00089
In6 0.00004 0.00165 -0.00011
In7 -0.00004 0.00048 -0.00054
In8 0.00000 0.00086 0.00014
In9 0.00052 0.00012 0.00013
In10 -0.00081 -0.00006 0.00068

Li3 moved by -0.01500 0.00000 0.00000; energy -145069.534283
Li1 -0.00001 -0.00049 -0.00073
Li2 0.00008 -0.00058 -0.00090
Li3 0.02907 0.00038 -0.00025
Li4 -0.00006 -0.00089 0.00162
Li5 0.00019 0.00065 0.00018
Li6 0.00044 0.00020 0.00047
Li7 -0.00025 0.00066 -0.00013
Li8 0.00093 0.00005 0.00031
Na1 0.00018 -0.00029 0.00011
Na2 -0.00020 -0.00023 0.00078
Na3 -0.00012 -0.00046 0.00029
Na4 0.00017 -0.00017 0.00098
Na5 0.00021 0.00060 -0.00022
Na6 0.00005 0.00071 -0.00053
Na7 -0.00019 0.00102 0.00137
Na8 -0.00015 0.00089 -0.00058
P1 -0.00047 0.00049 0.00149
P2 -0.00004 0.00339 0.00168
P3 0.00024 0.00254 -0.00129
P4 -0.00011 0.00124 -0.00029
P5 0.00008 0.00015 0.00027
P6 -0.01402 0.00057 -0.00093
P7 -0.00208 -0.00122 -0.00033
P8 -0.00012 -0.00064 0.00093
P9 -0.00010 0.00074 -0.00043
P10 -0.00003 -0.00266 -0.00142
P11 0.00045 -0.00325 -0.00187
P12 0.00023 -0.00137 -0.00081
Cu1 0.00172 -0.00050 0.00000
Cu2 -0.01540 0.00039 0.00159
Cu3 0.00010 -0.00006 -0.00003
Cu4 -0.00017 0.00020 -0.00087
Cu5 0.00107 -0.00046 -0.00044
Cu6 -0.00049 0.00005 0.00062
Cu7 0.00004 0.00067 -0.00093
Cu8 -0.00085 0.00025 -0.00083
Cu9 -0.00022 0.00121 -0.00034
Cu10 0.00042 -0.00037 0.00160
In1 0.00070 -0.00055 -0.00099
In2 -0.00023 -0.00335 -0.00021
In3 0.00002 -0.00156 -0.00078
In4 -0.00105 -0.00150 0.00063
In5 -0.00013 0.00043 0.00089
In6 0.00004 0.00169 -0.00007
In7 -0.00011 0.00047 -0.00059
In8 -0.00044 0.00083 0.00021
In9 0.00058 0.00011 0.00010
In10 -0.00003 -0.00005 0.00063

Li3 moved by -0.00015 0.01500 0.00001; energy -145069.534375
Li1 -0.00004 -0.00040 -0.00064
Li2 0.00001 -0.00053 -0.00086
Li3 0.00034 -0.02533 -0.00660
Li4 -0.00007 -0.00110 0.00165
Li5 0.00021 0.00123 0.00009
Li6 0.00042 0.00033 0.00038
Li7 -0.00028 0.00082 -0.00019
Li8 0.00049 0.00513 0.00135
Na1 0.00017 -0.00027 -0.00004
Na2 -0.00020 -0.00007 0.00067
Na3 -0.00012 -0.00036 0.00034
Na4 0.00017 -0.00075 -0.00048
Na5 0.00022 0.00062 -0.00011
Na6 0.00000 0.00069 0.00002
Na7 -0.00016 0.00104 0.00139
Na8 -0.00018 0.00134 -0.00051
P1 -0.00038 0.00001 0.00166
P2 0.00004 0.00316 0.00245
P3 0.00023 0.00321 -0.00159
P4 -0.00010 0.00153 -0.00021
P5 0.00008 -0.00093 -0.00051
P6 0.00014 0.00656 -0.00754
P7 0.00019 0.00472 0.00547
P8 0.00017 -0.00097 0.00130
P9 -0.00005 0.00044 -0.00045
P10 -0.00006 -0.00305 -0.00100
P11 -0.00014 -0.00251 -0.00147
P12 0.00027 -0.00187 -0.00078
Cu1 0.00010 0.00751 -0.00012
Cu2 -0.00036 -0.00135 0.00449
Cu3 0.00010 -0.00013 -0.00008
Cu4 -0.00038 -0.00059 -0.00104
Cu5 0.00095 -0.00047 -0.00040
Cu6 -0.00048 0.00008 0.00062
Cu7 0.00001 0.00059 -0.00082
Cu8 -0.00050 0.00081 -0.00143
Cu9 -0.00019 0.00105 -0.00040
Cu10 -0.00003 -0.00154 0.00255
In1 -0.00006 0.00202 -0.00240
In2 -0.00022 -0.00407 -0.00052
In3 -0.00001 -0.00136 -0.00068
In4 -0.00025 0.00101 0.00506
In5 -0.00004 0.00112 0.00171
In6 0.00006 0.00197 0.00021
In7 -0.00007 0.00073 -0.00054
In8 -0.00012 0.00141 -0.00147
In9 0.00051 0.00023 0.00065
In10 -0.00042 -0.00174 0.00076

Li3 moved by 0.00015 -0.01500 -0.00001; energy -145069.534232
Li1 -0.00004 -0.00059 -0.00080
Li2 0.00000 -0.00063 -0.00095
Li3 -0.00049 0.02634 0.00684
Li4 -0.00008 -0.00068 0.00160
Li5 0.00018 0.00009 0.00026
Li6 0.00048 0.00010 0.00055
Li7 -0.00027 0.00052 -0.00007
Li8 0.00034 -0.00467 -0.00066
Na1 0.00017 -0.00032 0.00026
Na2 -0.00019 -0.00038 0.00087
Na3 -0.00012 -0.00056 0.00025
Na4 0.00017 0.00038 0.00244
Na5 0.00021 0.00058 -0.00030
Na6 0.00001 0.00072 -0.00106
Na7 -0.00016 0.00101 0.00135
Na8 -0.00016 0.00044 -0.00065
P1 -0.00037 0.00095 0.00141
P2 0.00002 0.00361 0.00089
P3 0.00023 0.00188 -0.00103
P4 -0.00011 0.00096 -0.00039
P5 0.00001 0.00123 0.00105
P6 0.00087 -0.00552 0.00577
P7 0.00013 -0.00684 -0.00577
P8 0.00018 -0.00032 0.00056
P9 -0.00007 0.00104 -0.00043
P10 -0.00009 -0.00227 -0.00182
P11 -0.00014 -0.00395 -0.00233
P12 0.00031 -0.00087 -0.00084
Cu1 0.00000 -0.00893 0.00019
Cu2 0.00010 0.00175 -0.00259
Cu3 0.00010 0.00001 0.00002
Cu4 -0.00046 0.00100 -0.00070
Cu5 0.00111 -0.00051 -0.00048
Cu6 -0.00054 0.00002 0.00060
Cu7 -0.00002 0.00072 -0.00102
Cu8 -0.00052 -0.00032 -0.00024
Cu9 -0.00018 0.00135 -0.00028
Cu10 0.00000 0.00080 0.00067
In1 0.00000 -0.00310 0.00042
In2 -0.00023 -0.00265 0.00011
In3 0.00002 -0.00173 -0.00091
In4 -0.00021 -0.00401 -0.00384
In5 -0.00002 -0.00022 0.00005
In6 0.00002 0.00138 -0.00039
In7 -0.00008 0.00022 -0.00060
In8 -0.00031 0.00032 0.00177
In9 0.00058 0.00000 -0.00042
In10 -0.00042 0.00158 0.00057

Li3 moved by -0.00002 -0.00004 0.01500; energy -145069.534436
Li1 -0.00004 -0.00059 -0.00067
Li2 0.00000 -0.00065 -0.00088
Li3 0.00015 -0.00674 -0.02446
Li4 -0.00008 -0.00078 0.00181
Li5 0.00023 0.00155 0.00032
Li6 0.00040 0.00006 0.00040
Li7 -0.00026 0.00062 0.00002
Li8 0.00042 0.00066 -0.00081
Na1 0.00017 -0.00036 0.00014
Na2 -0.00019 -0.00026 0.00077
Na3 -0.00012 -0.00061 0.00038
Na4 0.00017 -0.00152 0.00250
Na5 0.00022 0.00074 0.00007
Na6 0.00000 0.00090 0.00038
Na7 -0.00016 0.00120 0.00162
Na8 -0.00016 0.00063 -0.00069
P1 -0.00046 0.00073 0.00179
P2 0.00004 0.00352 0.00171
P3 0.00023 0.00272 -0.00186
P4 -0.00011 0.00123 -0.00043
P5 0.00006 0.00061 0.00091
P6 0.00057 -0.00338 -0.00085
P7 0.00008 0.00618 0.01041
P8 0.00017 -0.00087 0.00048
P9 -0.00006 0.00065 -0.00071
P10 -0.00007 -0.00227 -0.00198
P11 -0.00017 -0.00274 -0.00161
P12 0.00025 -0.00147 -0.00083
Cu1 0.00007 -0.00088 0.00085
Cu2 -0.00034 0.00220 0.00978
Cu3 0.00010 0.00000 -0.00004
Cu4 -0.00044 0.00036 -0.00077
Cu5 0.00110 -0.00054 -0.00032
Cu6 -0.00051 -0.00017 0.00058
Cu7 -0.00001 0.00050 -0.00081
Cu8 -0.00048 0.00059 -0.00018
Cu9 -0.00019 0.00136 -0.00048
Cu10 0.00005 -0.00035 0.00133
In1 0.00001 -0.00084 -0.00047
In2 -0.00022 -0.00357 -0.00015
In3 0.00002 -0.00138 -0.00099
In4 -0.00023 0.00113 0.00071
In5 -0.00002 0.00092 0.00083
In6 0.00004 0.00125 -0.00078
In7 -0.00005 0.00027 -0.00017
In8 -0.00035 0.00005 0.00217
In9 0.00052 0.00032 -0.00033
In10 -0.00036 -0.00104 0.00124

Li3 moved by 0.00002 0.00004 -0.01500; energy -145069.534190
Li1 -0.00005 -0.00040 -0.00077
Li2 0.00002 -0.00052 -0.00094
Li3 -0.00027 0.00655 0.02442
Li4 -0.00007 -0.00100 0.00145
Li5 0.00016 -0.00017 0.00003
Li6 0.00049 0.00038 0.00053
Li7 -0.00029 0.00070 -0.00026
Li8 0.00040 -0.00038 0.00142
Na1 0.00017 -0.00022 0.00009
Na2 -0.00019 -0.00019 0.00077
Na3 -0.00012 -0.00031 0.00021
Na4 0.00017 0.00110 -0.00049
Na5 0.00022 0.00046 -0.00047
Na6 0.00002 0.00050 -0.00139
Na7 -0.00017 0.00085 0.00112
Na8 -0.00018 0.00114 -0.00048
P1 -0.00029 0.00022 0.00129
P2 0.00002 0.00326 0.00164
P3 0.00023 0.00238 -0.00077
P4 -0.00010 0.00125 -0.00018
P5 0.00003 -0.00028 -0.00037
P6 0.00042 0.00470 -0.00117
P7 0.00023 -0.00786 -0.01027
P8 0.00018 -0.00043 0.00135
P9 -0.00006 0.00082 -0.00018
P10 -0.00008 -0.00305 -0.00086
P11 -0.00011 -0.00375 -0.00223
P12 0.00034 -0.00129 -0.00077
Cu1 0.00003 -0.00005 -0.00085
Cu2 0.00007 -0.00168 -0.00765
Cu3 0.00010 -0.00011 -0.00001
Cu4 -0.00041 0.00006 -0.00097
Cu5 0.00096 -0.00043 -0.00056
Cu6 -0.00051 0.00026 0.00064
Cu7 -0.00001 0.00082 -0.00103
Cu8 -0.00054 -0.00014 -0.00151
Cu9 -0.00017 0.00103 -0.00019
Cu10 -0.00008 -0.00037 0.00187
In1 -0.00006 -0.00022 -0.00151
In2 -0.00022 -0.00315 -0.00025
In3 -0.00001 -0.00171 -0.00062
In4 -0.00023 -0.00412 0.00053
In5 -0.00003 -0.00004 0.00093
In6 0.00004 0.00208 0.00060
In7 -0.00010 0.00068 -0.00093
In8 -0.00008 0.00169 -0.00189
In9 0.00058 -0.00007 0.00058
In10 -0.00048 0.00095 0.00007

Li4 moved by 0.01500 0.00000 0.00000; energy -145069.534296
Li1 0.00014 -0.00049 -0.00072
Li2 0.00000 -0.00058 -0.00091
Li3 -0.00008 0.00023 0.00036
Li4 -0.02702 -0.00130 0.00175
Li5 0.00020 0.00067 0.00018
Li6 0.00044 0.00021 0.00047
Li7 -0.00027 0.00066 -0.00012
Li8 0.00044 0.00015 0.00032
Na1 0.00008 -0.00029 0.00011
Na2 -0.00019 -0.00023 0.00077
Na3 -0.00021 -0.00046 0.00029
Na4 0.00028 -0.00018 0.00099
Na5 0.00026 0.00060 -0.00021
Na6 -0.00013 0.00070 -0.00053
Na7 0.00684 0.00127 0.00132
Na8 -0.00014 0.00088 -0.00058
P1 -0.00034 0.00048 0.00153
P2 0.00010 0.00339 0.00168
P3 0.00336 0.00253 -0.00128
P4 0.01247 0.00150 -0.00029
P5 0.00000 0.00016 0.00026
P6 0.00048 0.00066 -0.00098
P7 0.00008 -0.00113 -0.00029
P8 0.00016 -0.00065 0.00092
P9 -0.00012 0.00074 -0.00044
P10 -0.00006 -0.00266 -0.00142
P11 0.00079 -0.00329 -0.00193
P12 0.00037 -0.00137 -0.00080
Cu1 0.00004 -0.00048 -0.00001
Cu2 -0.00011 0.00024 0.00099
Cu3 -0.00219 -0.00009 0.00000
Cu4 -0.00042 0.00021 -0.00087
Cu5 0.00105 -0.00050 -0.00044
Cu6 -0.00050 0.00004 0.00061
Cu7 -0.00002 0.00066 -0.00091
Cu8 -0.00052 0.00025 -0.00084
Cu9 -0.00010 0.00120 -0.00033
Cu10 -0.00005 -0.00036 0.00160
In1 -0.00003 -0.00053 -0.00099
In2 0.00390 -0.00337 -0.00032
In3 0.00000 -0.00155 -0.00080
In4 -0.00023 -0.00148 0.00063
In5 -0.00009 0.00043 0.00089
In6 0.00000 0.00166 -0.00008
In7 -0.00002 0.00047 -0.00056
In8 0.00047 0.00084 0.00015
In9 0.00060 0.00012 0.00012
In10 0.00029 -0.00005 0.00068

Li4 moved by -0.01500 0.00000 0.00000; energy -145069.534297
Li1 -0.00022 -0.00050 -0.00074
Li2 0.00002 -0.00058 -0.00090
Li3 -0.00005 0.00023 0.00036
Li4 0.02688 0.00002 0.00175
Li5 0.00019 0.00066 0.00018
Li6 0.00045 0.00021 0.00046
Li7 -0.00027 0.00067 -0.00013
Li8 0.00039 0.00014 0.00033
Na1 0.00026 -0.00028 0.00013
Na2 -0.00019 -0.00023 0.00077
Na3 -0.00003 -0.00046 0.00030
Na4 0.00005 -0.00018 0.00098
Na5 0.00018 0.00060 -0.00021
Na6 0.00014 0.00070 -0.00052
Na7 -0.00717 0.00098 0.00138
Na8 -0.00020 0.00089 -0.00058
P1 -0.00041 0.00048 0.00154
P2 -0.00005 0.00339 0.00168
P3 -0.00290 0.00252 -0.00127
P4 -0.01270 0.00023 -0.00032
P5 0.00009 0.00014 0.00027
P6 0.00050 0.00066 -0.00098
P7 0.00023 -0.00113 -0.00029
P8 0.00018 -0.00064 0.00093
P9 0.00000 0.00075 -0.00044
P10 -0.00009 -0.00266 -0.00140
P11 -0.00107 -0.00322 -0.00192
P12 0.00022 -0.00137 -0.00082
Cu1 0.00005 -0.00048 0.00000
Cu2 -0.00015 0.00024 0.00100
Cu3 0.00238 0.00011 -0.00013
Cu4 -0.00042 0.00021 -0.00087
Cu5 0.00101 -0.00048 -0.00044
Cu6 -0.00051 0.00005 0.00061
Cu7 0.00001 0.00065 -0.00093
Cu8 -0.00050 0.00026 -0.00084
Cu9 -0.00027 0.00119 -0.00034
Cu10 0.00001 -0.00036 0.00160
In1 -0.00002 -0.00053 -0.00100
In2 -0.00434 -0.00337 -0.00026
In3 0.00001 -0.00155 -0.00080
In4 -0.00022 -0.00148 0.00063
In5 0.00004 0.00044 0.00088
In6 0.00008 0.00169 -0.00009
In7 -0.00012 0.00048 -0.00057
In8 -0.00090 0.00085 0.00018
In9 0.00049 0.00011 0.00012
In10 -0.00112 -0.00008 0.00066

Li4 moved by -0.00015 0.01500 0.00001; energy -145069.534130
Li1 -0.00003 0.00005 -0.00256
Li2 0.00001 -0.00033 -0.00096
Li3 -0.00007 0.00003 0.00047
Li4 -0.00047 -0.04841 0.00691
Li5 0.00021 0.00063 0.00028
Li6 0.00046 0.00019 0.00062
Li7 -0.00027 0.00094 -0.00016
Li8 0.00039 0.00018 0.00083
Na1 0.00017 0.00125 0.00236
Na2 -0.00019 -0.00010 0.00106
Na3 -0.00011 0.00115 0.00033
Na4 0.00016 -0.00051 0.00067
Na5 0.00022 0.00078 -0.00059
Na6 0.00001 0.00109 -0.00048
Na7 -0.00010 0.00918 -0.00077
Na8 -0.00018 0.00140 -0.00076
P1 -0.00038 0.00019 0.00108
P2 0.00003 0.00402 0.00017
P3 0.00021 0.00925 -0.00352
P4 0.00042 0.01208 -0.00066
P5 0.00004 0.00040 -0.00016
P6 0.00049 0.00096 -0.00098
P7 0.00017 -0.00112 -0.00023
P8 0.00016 -0.00083 0.00089
P9 -0.00003 -0.00042 -0.00063
P10 -0.00007 -0.00335 -0.00117
P11 -0.00019 0.00082 -0.00322
P12 0.00035 -0.00222 -0.00085
Cu1 0.00005 -0.00052 -0.00017
Cu2 -0.00014 0.00011 0.00102
Cu3 -0.00002 0.01973 -0.00465
Cu4 -0.00041 0.00023 -0.00103
Cu5 0.00096 -0.00060 -0.00041
Cu6 -0.00052 0.00011 0.00079
Cu7 0.00004 0.00067 -0.00079
Cu8 -0.00051 0.00031 -0.00090
Cu9 -0.00019 0.00177 -0.00038
Cu10 -0.00004 -0.00065 0.00122
In1 -0.00002 -0.00049 -0.00053
In2 -0.00027 -0.00904 0.00496
In3 -0.00002 -0.00137 -0.00123
In4 -0.00023 -0.00165 0.00086
In5 -0.00004 -0.00028 0.00019
In6 0.00007 0.00258 0.00012
In7 -0.00009 0.00096 -0.00096
In8 -0.00020 0.00176 0.00078
In9 0.00053 0.00067 0.00010
In10 -0.00041 -0.00163 0.00302

Li4 moved by 0.00015 -0.01500 -0.00001; energy -145069.534148
Li1 -0.00005 -0.00103 0.00111
Li2 0.00001 -0.00083 -0.00085
Li3 -0.00007 0.00044 0.00025
Li4 0.00033 0.04748 -0.00397
Li5 0.00019 0.00070 0.00008
Li6 0.00044 0.00023 0.00031
Li7 -0.00027 0.00039 -0.00009
Li8 0.00043 0.00011 -0.00019
Na1 0.00017 -0.00186 -0.00215
Na2 -0.00019 -0.00035 0.00049
Na3 -0.00013 -0.00208 0.00025
Na4 0.00017 0.00015 0.00130
Na5 0.00021 0.00042 0.00017
Na6 0.00000 0.00031 -0.00057
Na7 -0.00023 -0.00704 0.00347
Na8 -0.00016 0.00038 -0.00040
P1 -0.00038 0.00077 0.00199
P2 0.00003 0.00275 0.00317
P3 0.00025 -0.00409 0.00075
P4 -0.00064 -0.01001 0.00005
P5 0.00005 -0.00011 0.00074
P6 0.00049 0.00036 -0.00098
P7 0.00014 -0.00114 -0.00035
P8 0.00019 -0.00046 0.00096
P9 -0.00010 0.00190 -0.00025
P10 -0.00008 -0.00197 -0.00165
P11 -0.00009 -0.00696 -0.00034
P12 0.00024 -0.00053 -0.00076
Cu1 0.00005 -0.00044 0.00015
Cu2 -0.00012 0.00037 0.00097
Cu3 0.00022 -0.02076 0.00478
Cu4 -0.00043 0.00019 -0.00070
Cu5 0.00110 -0.00038 -0.00046
Cu6 -0.00050 -0.00002 0.00043
Cu7 -0.00005 0.00064 -0.00104
Cu8 -0.00052 0.00020 -0.00077
Cu9 -0.00017 0.00063 -0.00029
Cu10 0.00000 -0.00007 0.00197
In1 -0.00003 -0.00058 -0.00145
In2 -0.00017 0.00236 -0.00529
In3 0.00003 -0.00172 -0.00037
In4 -0.00023 -0.00132 0.00039
In5 -0.00001 0.00115 0.00159
In6 0.00001 0.00077 -0.00029
In7 -0.00006 -0.00001 -0.00018
In8 -0.00024 -0.00006 -0.00047
In9 0.00057 -0.00043 0.00015
In10 -0.00043 0.00148 -0.00170

Li4 moved by -0.00002 -0.00004 0.01500; energy -145069.534360
Li1 -0.00006 -0.00129 -0.00134
Li2 0.00002 -0.00044 -0.00064
Li3 -0.00006 0.00026 0.00054
Li4 -0.00004 0.00439 -0.01872
Li5 0.00020 0.00060 0.00025
Li6 0.00047 0.00017 0.00041
Li7 -0.00028 0.00068 -0.00017
Li8 0.00041 0.00012 0.00061
Na1 0.00017 0.00158 0.00051
Na2 -0.00020 0.00002 0.00065
Na3 -0.00013 -0.00027 0.00048
Na4 0.00017 0.00009 0.00220
Na5 0.00022 -0.00075 -0.00057
Na6 0.00001 -0.00024 0.00078
Na7 -0.00019 -0.00105 -0.00235
Na8 -0.00017 0.00112 -0.00058
P1 -0.00035 0.00020 0.00095
P2 0.00002 0.00168 0.00044
P3 0.00022 -0.00122 0.00426
P4 -0.00007 0.00114 0.00383
P5 0.00004 -0.00112 0.00121
P6 0.00050 0.00104 -0.00129
P7 0.00016 -0.00060 -0.00107
P8 0.00015 -0.00031 0.00071
P9 -0.00006 0.00057 -0.00018
P10 -0.00006 -0.00267 -0.00067
P11 -0.00013 -0.00045 -0.00157
P12 0.00026 -0.00169 -0.00109
Cu1 0.00005 -0.00051 -0.00013
Cu2 -0.00014 0.00027 0.00071
Cu3 0.00014 -0.00569 -0.00029
Cu4 -0.00041 0.00026 -0.00096
Cu5 0.00098 -0.00053 -0.00041
Cu6 -0.00050 0.00015 0.00081
Cu7 0.00002 0.00063 -0.00093
Cu8 -0.00051 0.00019 -0.00091
Cu9 -0.00019 0.00171 -0.00074
Cu10 -0.00001 -0.00054 0.00160
In1 -0.00002 -0.00069 0.00012
In2 -0.00027 0.00305 0.00784
In3 0.00000 -0.00159 -0.00090
In4 -0.00024 -0.00188 0.00074
In5 -0.00002 -0.00007 0.00085
In6 0.00004 0.00208 0.00046
In7 -0.00008 0.00053 -0.00092
In8 -0.00021 0.00068 0.00144
In9 0.00054 0.00024 -0.00033
In10 -0.00043 0.00013 0.00430

Li4 moved by 0.00002 0.00004 -0.01500; energy -145069.534326
Li1 -0.00003 0.00029 -0.00012
Li2 0.00000 -0.00072 -0.00118
Li3 -0.00007 0.00021 0.00018
Li4 -0.00013 -0.00674 0.02268
Li5 0.00020 0.00073 0.00011
Li6 0.00043 0.00025 0.00052
Li7 -0.00027 0.00065 -0.00008
Li8 0.00042 0.00018 0.00004
Na1 0.00018 -0.00219 -0.00029
Na2 -0.00019 -0.00047 0.00089
Na3 -0.00011 -0.00065 0.00010
Na4 0.00017 -0.00045 -0.00023
Na5 0.00022 0.00195 0.00015
Na6 0.00000 0.00164 -0.00183
Na7 -0.00014 0.00301 0.00512
Na8 -0.00017 0.00065 -0.00058
P1 -0.00040 0.00076 0.00211
P2 0.00003 0.00510 0.00290
P3 0.00024 0.00664 -0.00749
P4 -0.00013 0.00144 -0.00443
P5 0.00005 0.00144 -0.00067
P6 0.00048 0.00028 -0.00067
P7 0.00015 -0.00165 0.00049
P8 0.00019 -0.00099 0.00113
P9 -0.00006 0.00090 -0.00071
P10 -0.00008 -0.00265 -0.00215
P11 -0.00014 -0.00580 -0.00212
P12 0.00032 -0.00105 -0.00052
Cu1 0.00005 -0.00046 0.00012
Cu2 -0.00012 0.00021 0.00128
Cu3 0.00006 0.00564 0.00015
Cu4 -0.00043 0.00015 -0.00078
Cu5 0.00108 -0.00044 -0.00047
Cu6 -0.00051 -0.00006 0.00041
Cu7 -0.00004 0.00068 -0.00090
Cu8 -0.00051 0.00032 -0.00077
Cu9 -0.00018 0.00069 0.00006
Cu10 -0.00002 -0.00017 0.00160
In1 -0.00003 -0.00037 -0.00210
In2 -0.00017 -0.00981 -0.00842
In3 0.00001 -0.00150 -0.00070
In4 -0.00022 -0.00109 0.00051
In5 -0.00004 0.00094 0.00092
In6 0.00004 0.00127 -0.00064
In7 -0.00007 0.00042 -0.00022
In8 -0.00023 0.00100 -0.00111
In9 0.00055 -0.00001 0.00058
In10 -0.00041 -0.00023 -0.00295

Li5 moved by 0.01500 0.00000 0.00000; energy -145069.534086
Li1 -0.00003 -0.00048 -0.00072
Li2 0.00002 -0.00057 -0.00090
Li3 -0.00006 0.00025 0.00040
Li4 -0.00007 -0.00088 0.00163
Li5 -0.05547 -0.00245 -0.00210
Li6 0.00041 0.00016 0.00048
Li7 -0.00028 0.00067 -0.00014
Li8 0.01371 0.00010 0.00161
Na1 0.00018 -0.00030 0.00011
Na2 -0.00021 -0.00022 0.00080
Na3 -0.00013 -0.00047 0.00027
Na4 0.00013 -0.00015 0.00097
Na5 0.00017 0.00062 -0.00024
Na6 -0.00034 0.00075 -0.00058
Na7 -0.00017 0.00102 0.00136
Na8 -0.00017 0.00087 -0.00055
P1 -0.00021 0.00055 0.00141
P2 0.00003 0.00338 0.00168
P3 0.00027 0.00251 -0.00128
P4 -0.00009 0.00122 -0.00026
P5 0.00008 0.00011 0.00032
P6 0.00085 0.00064 -0.00102
P7 0.02368 -0.00170 -0.00008
P8 0.00179 -0.00062 0.00109
P9 0.00004 0.00077 -0.00041
P10 -0.00012 -0.00264 -0.00137
P11 -0.00013 -0.00324 -0.00191
P12 0.00172 -0.00107 -0.00116
Cu1 0.00000 -0.00046 -0.00001
Cu2 -0.00343 0.00035 0.00105
Cu3 0.00010 -0.00005 -0.00004
Cu4 -0.00035 0.00022 -0.00084
Cu5 0.00085 -0.00025 -0.00051
Cu6 -0.00188 0.00244 0.00123
Cu7 -0.00003 0.00063 -0.00088
Cu8 0.01873 0.00076 -0.00044
Cu9 -0.00017 0.00120 -0.00033
Cu10 0.00024 -0.00037 0.00157
In1 -0.00003 -0.00049 -0.00098
In2 -0.00022 -0.00334 -0.00023
In3 0.00052 -0.00148 -0.00073
In4 -0.00024 -0.00147 0.00065
In5 -0.00017 0.00052 0.00089
In6 0.00001 0.00162 -0.00013
In7 0.00053 0.00044 -0.00065
In8 -0.00021 0.00087 0.00017
In9 0.00053 0.00006 0.00011
In10 -0.00042 -0.00008 0.00064

Li5 moved by -0.01500 0.00000 0.00000; energy -145069.534076
Li1 -0.00005 -0.00051 -0.00073
Li2 0.00000 -0.00060 -0.00091
Li3 -0.00007 0.00022 0.00033
Li4 -0.00008 -0.00090 0.00163
Li5 0.05592 0.00480 0.00200
Li6 0.00049 0.00026 0.00045
Li7 -0.00026 0.00066 -0.00011
Li8 -0.01289 0.00021 -0.00132
Na1 0.00017 -0.00029 0.00012
Na2 -0.00018 -0.00023 0.00074
Na3 -0.00011 -0.00045 0.00031
Na4 0.00020 -0.00022 0.00099
Na5 0.00027 0.00058 -0.00017
Na6 0.00036 0.00068 -0.00050
Na7 -0.00016 0.00102 0.00138
Na8 -0.00017 0.00090 -0.00061
P1 -0.00054 0.00041 0.00166
P2 0.00003 0.00339 0.00166
P3 0.00019 0.00258 -0.00134
P4 -0.00011 0.00126 -0.00034
P5 0.00001 0.00019 0.00022
P6 0.00014 0.00069 -0.00093
P7 -0.02338 -0.00168 -0.00050
P8 -0.00144 -0.00072 0.00069
P9 -0.00017 0.00071 -0.00047
P10 -0.00003 -0.00268 -0.00146
P11 -0.00014 -0.00323 -0.00191
P12 -0.00115 -0.00175 -0.00041
Cu1 0.00010 -0.00051 -0.00001
Cu2 0.00317 0.00035 0.00104
Cu3 0.00010 -0.00007 -0.00002
Cu4 -0.00049 0.00019 -0.00089
Cu5 0.00121 -0.00076 -0.00036
Cu6 0.00082 -0.00247 -0.00003
Cu7 0.00001 0.00067 -0.00096
Cu8 -0.01975 -0.00013 -0.00044
Cu9 -0.00020 0.00120 -0.00034
Cu10 -0.00027 -0.00035 0.00163
In1 -0.00002 -0.00057 -0.00101
In2 -0.00022 -0.00337 -0.00018
In3 -0.00051 -0.00162 -0.00087
In4 -0.00022 -0.00149 0.00061
In5 0.00011 0.00035 0.00088
In6 0.00007 0.00172 -0.00004
In7 -0.00068 0.00051 -0.00050
In8 -0.00022 0.00083 0.00017
In9 0.00056 0.00016 0.00013
In10 -0.00042 -0.00005 0.00068

Li5 moved by -0.00015 0.01500 0.00001; energy -145069.533885
Li1 -0.00004 -0.00038 -0.00054
Li2 0.00004 -0.00034 -0.00090
Li3 -0.00006 0.00080 0.00120
Li4 -0.00007 -0.00092 0.00157
Li5 -0.00300 -0.06822 -0.00554
Li6 0.00049 0.00104 0.00074
Li7 -0.00027 0.00072 0.00013
Li8 -0.00002 -0.00362 -0.00165
Na1 0.00017 -0.00016 0.00012
Na2 -0.00021 0.00005 0.00094
Na3 -0.00012 -0.00039 0.00047
Na4 0.00017 0.00071 0.00076
Na5 0.00021 0.00015 0.00014
Na6 0.00002 0.00258 -0.00503
Na7 -0.00016 0.00091 0.00134
Na8 -0.00022 0.00096 -0.00113
P1 0.00037 0.00089 0.00204
P2 0.00004 0.00297 0.00167
P3 0.00024 0.00234 -0.00066
P4 -0.00009 0.00106 -0.00027
P5 0.00005 -0.00017 0.00031
P6 0.00055 0.00286 0.00012
P7 0.00021 0.01385 0.00063
P8 0.00016 0.00160 0.00446
P9 -0.00007 0.00042 -0.00074
P10 -0.00006 -0.00276 -0.00255
P11 -0.00014 -0.00289 -0.00173
P12 0.00101 0.00484 -0.00674
Cu1 0.00002 -0.00061 -0.00015
Cu2 -0.00020 0.02405 0.00462
Cu3 0.00009 0.00000 -0.00002
Cu4 -0.00044 -0.00024 -0.00074
Cu5 0.00101 -0.00027 0.00028
Cu6 0.00232 0.01996 0.00593
Cu7 -0.00004 0.00116 -0.00098
Cu8 -0.00100 -0.00323 0.00086
Cu9 -0.00018 0.00124 -0.00021
Cu10 0.00004 -0.00117 0.00117
In1 -0.00004 0.00023 -0.00118
In2 -0.00022 -0.00313 -0.00011
In3 -0.00018 -0.00054 -0.00081
In4 -0.00022 -0.00194 0.00058
In5 -0.00006 0.00133 0.00048
In6 0.00007 0.00143 -0.00051
In7 -0.00016 0.00161 0.00033
In8 -0.00016 0.00048 0.00013
In9 0.00057 0.00081 0.00021
In10 -0.00047 -0.00012 0.00094

Li5 moved by 0.00015 -0.01500 -0.00001; energy -145069.534073
Li1 -0.00004 -0.00060 -0.00091
Li2 -0.00002 -0.00082 -0.00092
Li3 -0.00008 -0.00034 -0.00052
Li4 -0.00008 -0.00085 0.00169
Li5 0.00317 0.07005 0.00614
Li6 0.00041 -0.00061 0.00019
Li7 -0.00027 0.00061 -0.00037
Li8 0.00086 0.00388 0.00238
Na1 0.00017 -0.00042 0.00011
Na2 -0.00018 -0.00050 0.00060
Na3 -0.00012 -0.00053 0.00012
Na4 0.00017 -0.00110 0.00122
Na5 0.00022 0.00105 -0.00054
Na6 0.00000 -0.00120 0.00408
Na7 -0.00016 0.00114 0.00140
Na8 -0.00012 0.00082 -0.00004
P1 -0.00109 0.00011 0.00104
P2 0.00002 0.00381 0.00167
P3 0.00023 0.00276 -0.00197
P4 -0.00012 0.00142 -0.00034
P5 0.00004 0.00049 0.00023
P6 0.00044 -0.00159 -0.00211
P7 0.00012 -0.01642 -0.00111
P8 0.00018 -0.00292 -0.00256
P9 -0.00006 0.00106 -0.00014
P10 -0.00009 -0.00257 -0.00029
P11 -0.00014 -0.00359 -0.00209
P12 -0.00040 -0.00721 0.00473
Cu1 0.00007 -0.00037 0.00014
Cu2 -0.00007 -0.02481 -0.00285
Cu3 0.00010 -0.00011 -0.00003
Cu4 -0.00040 0.00066 -0.00099
Cu5 0.00105 -0.00072 -0.00113
Cu6 -0.00320 -0.01893 -0.00443
Cu7 0.00002 0.00016 -0.00086
Cu8 -0.00003 0.00364 -0.00269
Cu9 -0.00019 0.00116 -0.00047
Cu10 -0.00007 0.00043 0.00202
In1 -0.00001 -0.00132 -0.00080
In2 -0.00023 -0.00359 -0.00030
In3 0.00019 -0.00257 -0.00080
In4 -0.00024 -0.00103 0.00065
In5 0.00001 -0.00046 0.00127
In6 0.00001 0.00192 0.00034
In7 0.00001 -0.00066 -0.00145
In8 -0.00027 0.00120 0.00021
In9 0.00052 -0.00057 0.00003
In10 -0.00037 0.00000 0.00039

Li5 moved by -0.00002 -0.00004 0.01500; energy -145069.534232
Li1 -0.00005 -0.00049 -0.00065
Li2 0.00001 -0.00057 -0.00098
Li3 -0.00007 0.00015 0.00051
Li4 -0.00007 -0.00079 0.00170
Li5 -0.00176 -0.00547 -0.04054
Li6 0.00035 0.00149 -0.00019
Li7 -0.00027 0.00051 0.00035
Li8 0.00199 -0.00191 0.00939
Na1 0.00017 0.00009 -0.00001
Na2 -0.00019 0.00039 0.00021
Na3 -0.00013 -0.00009 0.00084
Na4 0.00017 0.00008 0.00090
Na5 0.00020 -0.00012 0.00093
Na6 0.00002 -0.00409 0.00283
Na7 -0.00017 0.00087 0.00148
Na8 -0.00016 0.00076 -0.00004
P1 -0.00038 0.00051 0.00244
P2 0.00004 0.00339 0.00206
P3 0.00023 0.00302 -0.00114
P4 -0.00011 0.00108 -0.00060
P5 0.00003 0.00023 -0.00033
P6 0.00048 0.00190 -0.00099
P7 -0.00011 -0.00396 0.00257
P8 0.00033 0.00526 0.01007
P9 -0.00005 -0.00083 -0.00186
P10 -0.00007 -0.00270 -0.00308
P11 -0.00013 -0.00345 -0.00239
P12 -0.00034 -0.00368 0.00505
Cu1 0.00005 -0.00026 0.00010
Cu2 -0.00009 0.00630 0.00168
Cu3 0.00009 -0.00012 -0.00002
Cu4 -0.00040 0.00074 -0.00077
Cu5 0.00126 -0.00073 -0.00114
Cu6 0.00005 0.00457 -0.00134
Cu7 -0.00006 0.00049 -0.00083
Cu8 -0.00030 0.00094 0.00959
Cu9 -0.00018 0.00112 -0.00031
Cu10 0.00001 0.00075 0.00073
In1 -0.00001 -0.00048 -0.00110
In2 -0.00022 -0.00350 -0.00032
In3 0.00037 -0.00364 -0.00063
In4 -0.00024 -0.00155 0.00056
In5 -0.00003 0.00002 0.00118
In6 0.00001 0.00202 0.00009
In7 -0.00017 0.00059 0.00251
In8 -0.00023 0.00094 0.00021
In9 0.00055 0.00018 0.00060
In10 -0.00042 -0.00003 0.00064

Li5 moved by 0.00002 0.00004 -0.01500; energy -145069.534158
Li1 -0.00004 -0.00049 -0.00080
Li2 0.00001 -0.00059 -0.00083
Li3 -0.00006 0.00032 0.00022
Li4 -0.00008 -0.00099 0.00156
Li5 0.00215 0.00586 0.04025
Li6 0.00055 -0.00105 0.00112
Li7 -0.00027 0.00082 -0.00060
Li8 -0.00120 0.00226 -0.00880
Na1 0.00017 -0.00067 0.00024
Na2 -0.00019 -0.00084 0.00133
Na3 -0.00011 -0.00083 -0.00025
Na4 0.00017 -0.00045 0.00106
Na5 0.00023 0.00131 -0.00133
Na6 0.00000 0.00539 -0.00381
Na7 -0.00016 0.00118 0.00126
Na8 -0.00018 0.00102 -0.00113
P1 -0.00038 0.00043 0.00064
P2 0.00002 0.00338 0.00128
P3 0.00023 0.00207 -0.00148
P4 -0.00010 0.00140 0.00000
P5 0.00006 0.00007 0.00086
P6 0.00051 -0.00057 -0.00097
P7 0.00043 0.00189 -0.00316
P8 0.00002 -0.00615 -0.00752
P9 -0.00007 0.00230 0.00096
P10 -0.00007 -0.00262 0.00026
P11 -0.00015 -0.00301 -0.00143
P12 0.00095 0.00131 -0.00692
Cu1 0.00005 -0.00070 -0.00011
Cu2 -0.00017 -0.00573 0.00042
Cu3 0.00010 0.00000 -0.00004
Cu4 -0.00044 -0.00032 -0.00096
Cu5 0.00080 -0.00025 0.00027
Cu6 -0.00108 -0.00457 0.00248
Cu7 0.00005 0.00082 -0.00101
Cu8 -0.00071 -0.00039 -0.01111
Cu9 -0.00019 0.00127 -0.00037
Cu10 -0.00005 -0.00149 0.00248
In1 -0.00004 -0.00058 -0.00089
In2 -0.00022 -0.00322 -0.00009
In3 -0.00036 0.00054 -0.00098
In4 -0.00022 -0.00142 0.00069
In5 -0.00003 0.00084 0.00058
In6 0.00008 0.00134 -0.00027
In7 0.00002 0.00034 -0.00364
In8 -0.00020 0.00075 0.00013
In9 0.00054 0.00006 -0.00035
In10 -0.00042 -0.00010 0.00069

Li6 moved by 0.01500 0.00000 0.00000; energy -145069.534181
Li1 -0.00005 -0.00048 -0.00069
Li2 0.00004 -0.00057 -0.00093
Li3 -0.00006 0.00020 0.00031
Li4 -0.00008 -0.00087 0.00165
Li5 0.00016 0.00071 0.00008
Li6 -0.04264 0.00211 -0.01028
Li7 -0.00011 0.00064 -0.00009
Li8 0.00039 0.00019 0.00029
Na1 0.00020 -0.00026 0.00010
Na2 0.00552 0.00207 0.00123
Na3 -0.00025 -0.00042 0.00036
Na4 0.00017 -0.00020 0.00097
Na5 0.00014 0.00057 -0.00011
Na6 -0.00006 0.00062 -0.00052
Na7 -0.00016 0.00103 0.00140
Na8 -0.00017 0.00089 -0.00058
P1 0.00021 -0.00079 0.00342
P2 -0.00001 0.00337 0.00171
P3 0.00020 0.00259 -0.00134
P4 -0.00008 0.00123 -0.00033
P5 0.00009 0.00014 0.00027
P6 0.00061 0.00070 -0.00102
P7 0.00017 -0.00110 -0.00019
P8 0.01863 -0.00321 0.00095
P9 0.00215 0.00047 -0.00095
P10 0.00000 -0.00260 -0.00151
P11 -0.00014 -0.00322 -0.00193
P12 0.00055 -0.00147 -0.00064
Cu1 0.00006 -0.00052 0.00002
Cu2 -0.00027 0.00024 0.00100
Cu3 0.00010 -0.00006 -0.00003
Cu4 0.00020 0.00020 -0.00084
Cu5 0.00119 -0.00047 -0.00020
Cu6 0.00671 0.00052 0.00689
Cu7 0.00024 0.00015 -0.00039
Cu8 -0.00276 0.00041 -0.00060
Cu9 -0.00019 0.00120 -0.00032
Cu10 0.00003 -0.00033 0.00158
In1 0.00000 -0.00061 -0.00103
In2 -0.00020 -0.00338 -0.00020
In3 0.00007 -0.00152 -0.00079
In4 -0.00021 -0.00139 0.00054
In5 0.00001 0.00048 0.00098
In6 0.00004 0.00164 -0.00011
In7 0.00960 0.00020 0.00081
In8 -0.00020 0.00086 0.00017
In9 0.00056 0.00010 0.00015
In10 -0.00042 -0.00011 0.00071

Li6 moved by -0.01500 0.00000 0.00000; energy -145069.534169
Li1 -0.00004 -0.00050 -0.00076
Li2 -0.00002 -0.00059 -0.00088
Li3 -0.00007 0.00026 0.00040
Li4 -0.00007 -0.00090 0.00161
Li5 0.00023 0.00062 0.00028
Li6 0.04350 -0.00078 0.01119
Li7 -0.00044 0.00069 -0.00016
Li8 0.00044 0.00011 0.00035
Na1 0.00015 -0.00033 0.00012
Na2 -0.00593 -0.00235 0.00034
Na3 0.00001 -0.00050 0.00023
Na4 0.00016 -0.00017 0.00100
Na5 0.00029 0.00064 -0.00032
Na6 0.00008 0.00078 -0.00052
Na7 -0.00017 0.00102 0.00134
Na8 -0.00017 0.00089 -0.00059
P1 -0.00091 0.00162 -0.00023
P2 0.00007 0.00340 0.00163
P3 0.00026 0.00249 -0.00128
P4 -0.00013 0.00125 -0.00027
P5 0.00000 0.00016 0.00028
P6 0.00038 0.00062 -0.00094
P7 0.00014 -0.00115 -0.00037
P8 -0.01820 0.00093 0.00072
P9 -0.00226 0.00095 -0.00001
P10 -0.00015 -0.00271 -0.00134
P11 -0.00014 -0.00325 -0.00188
P12 0.00004 -0.00128 -0.00098
Cu1 0.00003 -0.00045 -0.00003
Cu2 0.00001 0.00024 0.00098
Cu3 0.00010 -0.00005 -0.00003
Cu4 -0.00106 0.00022 -0.00090
Cu5 0.00087 -0.00050 -0.00067
Cu6 -0.00780 -0.00047 -0.00600
Cu7 -0.00026 0.00114 -0.00144
Cu8 0.00174 0.00025 -0.00095
Cu9 -0.00018 0.00119 -0.00035
Cu10 -0.00006 -0.00039 0.00162
In1 -0.00005 -0.00046 -0.00096
In2 -0.00024 -0.00333 -0.00021
In3 -0.00006 -0.00156 -0.00081
In4 -0.00025 -0.00157 0.00070
In5 -0.00006 0.00040 0.00079
In6 0.00004 0.00171 -0.00007
In7 -0.00974 0.00070 -0.00157
In8 -0.00024 0.00083 0.00017
In9 0.00054 0.00013 0.00010
In10 -0.00042 -0.00003 0.00061

Li6 moved by -0.00015 0.01500 0.00001; energy -145069.534004
Li1 -0.00004 -0.00047 -0.00082
Li2 -0.00004 0.00018 -0.00095
Li3 -0.00006 0.00034 0.00019
Li4 -0.00008 -0.00091 0.00159
Li5 0.00015 0.00150 0.00144
Li6 0.00227 -0.05326 0.00297
Li7 -0.00027 0.00015 0.00007
Li8 0.00043 0.00007 0.00043
Na1 0.00017 -0.00003 0.00044
Na2 0.00177 0.00741 0.00195
Na3 -0.00011 0.00006 0.00042
Na4 0.00016 -0.00005 0.00103
Na5 0.00024 0.00275 -0.00236
Na6 0.00001 0.00178 -0.00034
Na7 -0.00016 0.00102 0.00128
Na8 -0.00017 0.00080 -0.00065
P1 -0.00338 0.01160 -0.01057
P2 0.00002 0.00278 0.00155
P3 0.00024 0.00196 -0.00130
P4 -0.00010 0.00120 -0.00029
P5 0.00006 0.00045 -0.00002
P6 0.00048 0.00075 -0.00084
P7 0.00015 0.00012 0.00064
P8 -0.00202 0.01258 0.00305
P9 0.00001 0.00711 0.00200
P10 -0.00010 -0.00177 -0.00057
P11 -0.00015 -0.00342 -0.00196
P12 0.00038 -0.00078 -0.00071
Cu1 0.00001 -0.00077 0.00003
Cu2 -0.00018 -0.00031 0.00078
Cu3 0.00010 -0.00003 0.00004
Cu4 -0.00003 0.00040 -0.00003
Cu5 0.00109 -0.00105 -0.00098
Cu6 -0.00026 -0.00161 0.00269
Cu7 0.00047 0.00130 -0.00142
Cu8 -0.00006 0.01663 0.00510
Cu9 -0.00018 0.00139 -0.00024
Cu10 -0.00002 -0.00029 0.00152
In1 -0.00010 -0.00010 -0.00096
In2 -0.00022 -0.00308 0.00021
In3 0.00003 -0.00217 -0.00124
In4 -0.00022 -0.00183 0.00058
In5 -0.00005 0.00073 0.00040
In6 0.00002 0.00170 0.00003
In7 -0.00025 -0.00597 -0.00547
In8 -0.00019 0.00080 0.00035
In9 0.00057 -0.00002 0.00027
In10 -0.00046 0.00028 0.00062

Li6 moved by 0.00015 -0.01500 -0.00001; energy -145069.534183
Li1 -0.00004 -0.00052 -0.00063
Li2 0.00005 -0.00133 -0.00086
Li3 -0.00008 0.00011 0.00051
Li4 -0.00007 -0.00086 0.00167
Li5 0.00024 -0.00015 -0.00110
Li6 -0.00144 0.05427 -0.00120
Li7 -0.00028 0.00118 -0.00032
Li8 0.00039 0.00023 0.00021
Na1 0.00017 -0.00055 -0.00021
Na2 -0.00210 -0.00774 -0.00038
Na3 -0.00013 -0.00098 0.00018
Na4 0.00017 -0.00033 0.00094
Na5 0.00019 -0.00161 0.00200
Na6 0.00001 -0.00039 -0.00069
Na7 -0.00017 0.00103 0.00147
Na8 -0.00017 0.00098 -0.00052
P1 0.00251 -0.01025 0.01300
P2 0.00003 0.00399 0.00180
P3 0.00022 0.00314 -0.00132
P4 -0.00011 0.00128 -0.00031
P5 0.00003 -0.00014 0.00057
P6 0.00051 0.00057 -0.00111
P7 0.00016 -0.00237 -0.00122
P8 0.00247 -0.01428 -0.00129
P9 -0.00014 -0.00556 -0.00274
P10 -0.00005 -0.00355 -0.00227
P11 -0.00013 -0.00305 -0.00186
P12 0.00020 -0.00197 -0.00090
Cu1 0.00008 -0.00021 -0.00004
Cu2 -0.00008 0.00077 0.00120
Cu3 0.00010 -0.00008 -0.00009
Cu4 -0.00082 0.00002 -0.00168
Cu5 0.00096 0.00006 0.00011
Cu6 -0.00070 0.00173 -0.00137
Cu7 -0.00048 0.00001 -0.00042
Cu8 -0.00098 -0.01689 -0.00709
Cu9 -0.00019 0.00101 -0.00043
Cu10 -0.00001 -0.00043 0.00168
In1 0.00005 -0.00097 -0.00102
In2 -0.00022 -0.00364 -0.00062
In3 -0.00002 -0.00092 -0.00037
In4 -0.00024 -0.00114 0.00065
In5 -0.00001 0.00016 0.00137
In6 0.00006 0.00164 -0.00021
In7 0.00009 0.00695 0.00424
In8 -0.00025 0.00089 -0.00001
In9 0.00052 0.00026 -0.00002
In10 -0.00038 -0.00041 0.00071

Li6 moved by -0.00002 -0.00004 0.01500; energy -145069.534187
Li1 -0.00005 -0.00051 -0.00052
Li2 0.00000 -0.00110 -0.00125
Li3 -0.00007 0.00015 0.00029
Li4 -0.00007 -0.00073 0.00158
Li5 0.00022 0.00095 -0.00048
Li6 -0.01000 0.00188 -0.04469
Li7 -0.00026 -0.00003 0.00127
Li8 0.00042 0.00047 0.00033
Na1 0.00016 0.00078 -0.00024
Na2 -0.00011 0.00150 -0.00232
Na3 -0.00014 0.00041 0.00161
Na4 0.00017 -0.00019 0.00092
Na5 0.00022 -0.00150 0.00032
Na6 0.00002 0.00060 -0.00036
Na7 -0.00016 0.00094 0.00127
Na8 -0.00017 0.00089 -0.00039
P1 0.00315 -0.01239 0.01362
P2 0.00002 0.00336 0.00247
P3 0.00023 0.00249 -0.00117
P4 -0.00011 0.00062 -0.00058
P5 0.00005 0.00007 -0.00049
P6 0.00050 0.00143 -0.00116
P7 0.00012 -0.00019 0.00078
P8 -0.00003 0.00076 0.00362
P9 0.00003 0.00507 0.00546
P10 -0.00006 -0.00157 -0.00264
P11 -0.00014 -0.00311 -0.00255
P12 0.00013 -0.00140 -0.00009
Cu1 0.00005 -0.00054 0.00018
Cu2 -0.00010 0.00036 0.00110
Cu3 0.00010 -0.00009 0.00004
Cu4 -0.00080 0.00088 -0.00121
Cu5 0.00101 -0.00005 -0.00016
Cu6 0.00597 0.00149 0.00913
Cu7 -0.00042 0.00013 -0.00012
Cu8 -0.00016 0.00773 0.00103
Cu9 -0.00017 0.00130 -0.00017
Cu10 -0.00002 -0.00032 0.00167
In1 0.00001 -0.00138 -0.00145
In2 -0.00022 -0.00324 -0.00053
In3 0.00005 -0.00147 -0.00024
In4 -0.00025 -0.00143 0.00046
In5 0.00003 0.00040 0.00171
In6 0.00003 0.00140 -0.00013
In7 0.00091 -0.00627 0.01199
In8 -0.00021 0.00091 0.00034
In9 0.00054 0.00049 0.00065
In10 -0.00041 0.00002 0.00104

Li6 moved by 0.00002 0.00004 -0.01500; energy -145069.534134
Li1 -0.00003 -0.00047 -0.00093
Li2 0.00002 -0.00006 -0.00056
Li3 -0.00006 0.00031 0.00042
Li4 -0.00008 -0.00104 0.00168
Li5 0.00018 0.00039 0.00083
Li6 0.01134 -0.00240 0.04544
Li7 -0.00028 0.00137 -0.00152
Li8 0.00040 -0.00018 0.00032
Na1 0.00018 -0.00137 0.00047
Na2 -0.00030 -0.00203 0.00384
Na3 -0.00010 -0.00134 -0.00102
Na4 0.00017 -0.00018 0.00104
Na5 0.00022 0.00267 -0.00073
Na6 0.00000 0.00081 -0.00068
Na7 -0.00016 0.00111 0.00147
Na8 -0.00017 0.00088 -0.00078
P1 -0.00405 0.01401 -0.01106
P2 0.00004 0.00341 0.00087
P3 0.00023 0.00259 -0.00144
P4 -0.00009 0.00186 -0.00002
P5 0.00004 0.00023 0.00104
P6 0.00049 -0.00011 -0.00079
P7 0.00019 -0.00206 -0.00134
P8 0.00036 -0.00187 -0.00173
P9 -0.00016 -0.00326 -0.00574
P10 -0.00008 -0.00374 -0.00017
P11 -0.00014 -0.00336 -0.00127
P12 0.00046 -0.00135 -0.00155
Cu1 0.00005 -0.00043 -0.00019
Cu2 -0.00016 0.00013 0.00089
Cu3 0.00010 -0.00002 -0.00010
Cu4 -0.00004 -0.00048 -0.00051
Cu5 0.00105 -0.00093 -0.00070
Cu6 -0.00727 -0.00145 -0.00819
Cu7 0.00041 0.00120 -0.00173
Cu8 -0.00087 -0.00727 -0.00265
Cu9 -0.00019 0.00110 -0.00050
Cu10 -0.00001 -0.00040 0.00153
In1 -0.00007 0.00032 -0.00054
In2 -0.00022 -0.00348 0.00013
In3 -0.00004 -0.00162 -0.00136
In4 -0.00021 -0.00153 0.00079
In5 -0.00009 0.00048 0.00006
In6 0.00005 0.00195 -0.00005
In7 -0.00103 0.00717 -0.01286
In8 -0.00023 0.00078 0.00000
In9 0.00056 -0.00027 -0.00041
In10 -0.00043 -0.00015 0.00028

Li7 moved by 0.01500 0.00000 0.00000; energy -145069.534352
Li1 -0.00005 -0.00051 -0.00071
Li2 0.00002 -0.00058 -0.00091
Li3 -0.00009 0.00023 0.00037
Li4 -0.00008 -0.00089 0.00162
Li5 0.00019 0.00066 0.00018
Li6 0.00061 0.00022 0.00048
Li7 -0.01904 0.00046 -0.00030
Li8 0.00041 0.00015 0.00033
Na1 0.00026 -0.00029 0.00012
Na2 -0.00032 -0.00020 0.00073
Na3 0.00159 -0.00026 0.00028
Na4 0.00017 -0.00018 0.00098
Na5 0.00018 0.00061 -0.00022
Na6 0.00001 0.00070 -0.00053
Na7 -0.00028 0.00102 0.00137
Na8 0.00001 0.00090 -0.00055
P1 -0.00046 0.00051 0.00155
P2 0.00005 0.00340 0.00167
P3 0.00017 0.00255 -0.00130
P4 -0.00008 0.00125 -0.00029
P5 -0.00024 0.00017 0.00043
P6 0.00050 0.00068 -0.00098
P7 0.00020 -0.00113 -0.00028
P8 0.00022 -0.00066 0.00094
P9 0.00264 0.00061 -0.00037
P10 0.00249 -0.00267 -0.00134
P11 -0.00009 -0.00321 -0.00190
P12 0.00034 -0.00135 -0.00078
Cu1 0.00003 -0.00048 -0.00001
Cu2 -0.00015 0.00024 0.00099
Cu3 0.00010 -0.00007 -0.00003
Cu4 -0.00046 0.00020 -0.00090
Cu5 0.00100 -0.00050 -0.00044
Cu6 -0.00052 0.00004 0.00062
Cu7 0.00000 0.00064 -0.00092
Cu8 -0.00053 0.00025 -0.00084
Cu9 -0.00185 0.00123 -0.00034
Cu10 0.00017 -0.00035 0.00157
In1 -0.00002 -0.00051 -0.00098
In2 -0.00019 -0.00336 -0.00021
In3 0.00008 -0.00162 -0.00085
In4 -0.00033 -0.00149 0.00065
In5 -0.00005 0.00047 0.00084
In6 -0.00055 0.00179 -0.00021
In7 0.00782 0.00053 -0.00062
In8 -0.00080 0.00083 0.00019
In9 0.00718 -0.00003 0.00020
In10 -0.00029 -0.00007 0.00066

Li7 moved by -0.01500 0.00000 0.00000; energy -145069.534363
Li1 -0.00004 -0.00048 -0.00074
Li2 0.00000 -0.00058 -0.00090
Li3 -0.00005 0.00023 0.00034
Li4 -0.00007 -0.00088 0.00163
Li5 0.00020 0.00067 0.00018
Li6 0.00028 0.00020 0.00046
Li7 0.01849 0.00122 0.00013
Li8 0.00042 0.00014 0.00032
Na1 0.00009 -0.00029 0.00011
Na2 -0.00007 -0.00025 0.00081
Na3 -0.00183 -0.00062 0.00030
Na4 0.00017 -0.00019 0.00098
Na5 0.00025 0.00060 -0.00018
Na6 0.00001 0.00070 -0.00052
Na7 -0.00005 0.00103 0.00137
Na8 -0.00035 0.00087 -0.00061
P1 -0.00029 0.00045 0.00151
P2 0.00001 0.00337 0.00167
P3 0.00029 0.00254 -0.00131
P4 -0.00012 0.00123 -0.00031
P5 0.00033 0.00014 0.00014
P6 0.00049 0.00064 -0.00097
P7 0.00011 -0.00113 -0.00029
P8 0.00013 -0.00063 0.00092
P9 -0.00276 0.00080 -0.00042
P10 -0.00264 -0.00295 -0.00148
P11 -0.00018 -0.00325 -0.00191
P12 0.00025 -0.00139 -0.00083
Cu1 0.00006 -0.00048 0.00000
Cu2 -0.00011 0.00025 0.00100
Cu3 0.00010 -0.00004 -0.00002
Cu4 -0.00039 0.00021 -0.00084
Cu5 0.00106 -0.00048 -0.00044
Cu6 -0.00050 0.00005 0.00060
Cu7 -0.00002 0.00067 -0.00091
Cu8 -0.00049 0.00026 -0.00084
Cu9 0.00148 0.00125 -0.00040
Cu10 -0.00021 -0.00037 0.00162
In1 -0.00003 -0.00055 -0.00100
In2 -0.00025 -0.00335 -0.00020
In3 -0.00007 -0.00148 -0.00075
In4 -0.00013 -0.00147 0.00061
In5 -0.00001 0.00041 0.00093
In6 0.00064 0.00158 0.00000
In7 -0.00797 0.00040 -0.00083
In8 0.00037 0.00088 0.00014
In9 -0.00609 0.00009 0.00025
In10 -0.00055 -0.00007 0.00065

Li7 moved by -0.00015 0.01500 0.00001; energy -145069.534270
Li1 -0.00006 -0.00032 -0.00060
Li2 0.00001 -0.00058 -0.00095
Li3 -0.00006 0.00038 0.00032
Li4 -0.00008 -0.00061 0.00164
Li5 0.00020 0.00072 0.00002
Li6 0.00043 -0.00030 -0.00023
Li7 -0.00049 -0.02906 0.01414
Li8 0.00043 0.00007 0.00016
Na1 0.00017 -0.00003 -0.00006
Na2 -0.00021 0.00021 0.00032
Na3 0.00005 0.00407 -0.00058
Na4 0.00017 -0.00011 0.00103
Na5 0.00021 0.00139 0.00146
Na6 0.00001 0.00067 -0.00045
Na7 -0.00016 0.00181 0.00149
Na8 -0.00017 0.00067 -0.00021
P1 -0.00041 0.00048 0.00206
P2 0.00003 0.00309 0.00172
P3 0.00023 0.00199 -0.00138
P4 -0.00010 0.00077 -0.00016
P5 0.00010 0.00007 -0.00100
P6 0.00048 0.00061 -0.00105
P7 0.00012 -0.00122 -0.00002
P8 0.00019 0.00066 0.00092
P9 -0.00013 0.01026 -0.00619
P10 0.00002 0.00279 0.00085
P11 -0.00017 -0.00146 -0.00164
P12 0.00034 -0.00103 -0.00044
Cu1 0.00005 -0.00038 0.00023
Cu2 -0.00011 0.00032 0.00100
Cu3 0.00010 -0.00002 -0.00015
Cu4 -0.00040 0.00018 -0.00112
Cu5 0.00108 -0.00055 -0.00047
Cu6 -0.00055 -0.00017 0.00049
Cu7 0.00000 0.00059 -0.00099
Cu8 -0.00049 0.00038 -0.00080
Cu9 -0.00020 0.01497 -0.00487
Cu10 -0.00002 -0.00028 0.00135
In1 -0.00004 -0.00045 -0.00118
In2 -0.00022 -0.00296 -0.00044
In3 0.00009 -0.00216 -0.00097
In4 -0.00022 -0.00174 0.00037
In5 -0.00004 0.00150 0.00181
In6 0.00011 0.00118 -0.00063
In7 -0.00015 -0.00693 0.00169
In8 -0.00019 0.00117 0.00002
In9 0.00047 -0.00060 -0.00695
In10 -0.00046 -0.00011 0.00040

Li7 moved by 0.00015 -0.01500 -0.00001; energy -145069.534276
Li1 -0.00003 -0.00066 -0.00085
Li2 0.00001 -0.00058 -0.00086
Li3 -0.00007 0.00008 0.00040
Li4 -0.00007 -0.00116 0.00161
Li5 0.00020 0.00061 0.00033
Li6 0.00047 0.00073 0.00116
Li7 -0.00008 0.03118 -0.01420
Li8 0.00040 0.00023 0.00048
Na1 0.00017 -0.00056 0.00028
Na2 -0.00018 -0.00066 0.00123
Na3 -0.00029 -0.00492 0.00114
Na4 0.00017 -0.00026 0.00094
Na5 0.00022 -0.00021 -0.00188
Na6 0.00001 0.00074 -0.00059
Na7 -0.00017 0.00024 0.00125
Na8 -0.00016 0.00110 -0.00095
P1 -0.00034 0.00048 0.00100
P2 0.00002 0.00369 0.00162
P3 0.00023 0.00309 -0.00123
P4 -0.00010 0.00171 -0.00043
P5 -0.00001 0.00021 0.00150
P6 0.00051 0.00071 -0.00091
P7 0.00019 -0.00104 -0.00055
P8 0.00016 -0.00196 0.00092
P9 0.00000 -0.00859 0.00493
P10 -0.00017 -0.00840 -0.00373
P11 -0.00011 -0.00507 -0.00214
P12 0.00024 -0.00171 -0.00117
Cu1 0.00005 -0.00058 -0.00024
Cu2 -0.00015 0.00016 0.00099
Cu3 0.00010 -0.00009 0.00009
Cu4 -0.00045 0.00023 -0.00061
Cu5 0.00098 -0.00042 -0.00041
Cu6 -0.00047 0.00026 0.00073
Cu7 -0.00002 0.00071 -0.00085
Cu8 -0.00053 0.00013 -0.00087
Cu9 -0.00017 -0.01331 0.00435
Cu10 -0.00001 -0.00044 0.00185
In1 -0.00002 -0.00062 -0.00081
In2 -0.00022 -0.00375 0.00002
In3 -0.00008 -0.00093 -0.00062
In4 -0.00024 -0.00122 0.00088
In5 -0.00001 -0.00062 -0.00002
In6 -0.00003 0.00216 0.00045
In7 0.00000 0.00789 -0.00267
In8 -0.00024 0.00051 0.00031
In9 0.00063 0.00087 0.00717
In10 -0.00038 -0.00002 0.00091

Li7 moved by -0.00002 -0.00004 0.01500; energy -145069.534238
Li1 -0.00005 -0.00025 -0.00107
Li2 0.00001 -0.00071 -0.00049
Li3 -0.00006 0.00017 0.00050
Li4 -0.00007 -0.00092 0.00158
Li5 0.00018 0.00092 0.00065
Li6 0.00048 0.00041 0.00186
Li7 -0.00046 0.01474 -0.03138
Li8 0.00041 0.00023 0.00045
Na1 0.00018 -0.00148 0.00018
Na2 -0.00016 -0.00063 0.00234
Na3 -0.00012 -0.00172 -0.00181
Na4 0.00017 -0.00024 0.00121
Na5 0.00021 0.00215 0.00078
Na6 0.00001 0.00091 -0.00038
Na7 -0.00017 0.00144 0.00150
Na8 -0.00019 0.00067 -0.00012
P1 -0.00037 0.00065 0.00062
P2 0.00004 0.00379 0.00080
P3 0.00023 0.00235 -0.00128
P4 -0.00009 0.00173 0.00024
P5 -0.00003 -0.00026 -0.00028
P6 0.00051 0.00067 -0.00119
P7 0.00017 -0.00126 -0.00058
P8 0.00020 -0.00186 -0.00048
P9 -0.00013 -0.00620 0.00852
P10 -0.00012 -0.00341 0.00163
P11 -0.00012 -0.00354 0.00004
P12 0.00025 -0.00145 -0.00079
Cu1 0.00005 -0.00063 -0.00011
Cu2 -0.00016 0.00011 0.00079
Cu3 0.00009 -0.00008 -0.00010
Cu4 -0.00045 -0.00001 -0.00122
Cu5 0.00103 -0.00041 -0.00047
Cu6 -0.00047 -0.00009 0.00063
Cu7 -0.00005 0.00060 -0.00085
Cu8 -0.00051 0.00009 -0.00101
Cu9 -0.00011 -0.00143 -0.00138
Cu10 -0.00006 0.00010 0.00123
In1 -0.00001 -0.00039 -0.00035
In2 -0.00022 -0.00321 -0.00032
In3 0.00006 -0.00210 -0.00106
In4 -0.00025 -0.00119 0.00054
In5 0.00001 0.00038 0.00151
In6 0.00006 0.00297 0.00121
In7 -0.00001 0.00472 0.01247
In8 -0.00011 0.00041 0.00005
In9 0.00059 -0.00636 0.00544
In10 -0.00044 -0.00043 -0.00006

Li7 moved by 0.00002 0.00004 -0.01500; energy -145069.534284
Li1 -0.00004 -0.00074 -0.00038
Li2 0.00001 -0.00046 -0.00132
Li3 -0.00007 0.00029 0.00022
Li4 -0.00008 -0.00085 0.00167
Li5 0.00021 0.00042 -0.00030
Li6 0.00042 0.00002 -0.00094
Li7 -0.00010 -0.01380 0.03184
Li8 0.00041 0.00007 0.00020
Na1 0.00016 0.00089 0.00004
Na2 -0.00023 0.00018 -0.00080
Na3 -0.00012 0.00076 0.00241
Na4 0.00017 -0.00013 0.00076
Na5 0.00022 -0.00097 -0.00120
Na6 0.00000 0.00049 -0.00066
Na7 -0.00016 0.00061 0.00123
Na8 -0.00015 0.00110 -0.00102
P1 -0.00038 0.00031 0.00244
P2 0.00002 0.00299 0.00254
P3 0.00023 0.00274 -0.00133
P4 -0.00011 0.00075 -0.00083
P5 0.00012 0.00055 0.00081
P6 0.00048 0.00065 -0.00077
P7 0.00014 -0.00099 0.00002
P8 0.00015 0.00058 0.00232
P9 0.00000 0.00816 -0.01001
P10 -0.00003 -0.00186 -0.00445
P11 -0.00015 -0.00292 -0.00386
P12 0.00034 -0.00129 -0.00083
Cu1 0.00005 -0.00033 0.00011
Cu2 -0.00010 0.00037 0.00120
Cu3 0.00010 -0.00004 0.00004
Cu4 -0.00039 0.00042 -0.00051
Cu5 0.00103 -0.00056 -0.00040
Cu6 -0.00055 0.00018 0.00059
Cu7 0.00003 0.00071 -0.00099
Cu8 -0.00051 0.00042 -0.00067
Cu9 -0.00025 0.00386 0.00065
Cu10 0.00002 -0.00083 0.00198
In1 -0.00004 -0.00068 -0.00163
In2 -0.00022 -0.00351 -0.00010
In3 -0.00005 -0.00099 -0.00054
In4 -0.00021 -0.00177 0.00071
In5 -0.00006 0.00048 0.00027
In6 0.00003 0.00040 -0.00133
In7 -0.00014 -0.00378 -0.01383
In8 -0.00032 0.00130 0.00028
In9 0.00051 0.00643 -0.00505
In10 -0.00039 0.00030 0.00138

Li8 moved by 0.01500 0.00000 0.00000; energy -145069.534176
Li1 -0.00005 -0.00051 -0.00072
Li2 0.00003 -0.00057 -0.00091
Li3 -0.00059 0.00032 0.00037
Li4 -0.00005 -0.00091 0.00162
Li5 0.01350 0.00035 0.00198
Li6 0.00043 0.00023 0.00047
Li7 -0.00028 0.00068 -0.00013
Li8 -0.04344 0.00297 -0.00045
Na1 0.00017 -0.00029 0.00012
Na2 -0.00020 -0.00022 0.00078
Na3 -0.00012 -0.00046 0.00031
Na4 0.00026 -0.00018 0.00098
Na5 0.00022 0.00060 -0.00021
Na6 -0.00006 0.00069 -0.00052
Na7 -0.00016 0.00103 0.00136
Na8 -0.00036 0.00089 -0.00057
P1 -0.00026 0.00052 0.00157
P2 0.00002 0.00339 0.00167
P3 0.00012 0.00257 -0.00129
P4 -0.00010 0.00127 -0.00031
P5 0.00006 0.00014 0.00024
P6 0.00050 0.00071 -0.00096
P7 0.00322 -0.00089 -0.00057
P8 0.00032 -0.00070 0.00087
P9 -0.00001 0.00073 -0.00045
P10 0.00013 -0.00264 -0.00139
P11 0.00033 -0.00317 -0.00184
P12 0.01656 -0.00534 -0.00083
Cu1 0.00003 -0.00048 -0.00001
Cu2 -0.00074 0.00037 0.00098
Cu3 0.00010 -0.00007 -0.00002
Cu4 -0.00053 0.00027 -0.00087
Cu5 -0.00012 0.00017 -0.00021
Cu6 -0.00071 0.00012 0.00076
Cu7 -0.00017 0.00069 -0.00098
Cu8 -0.00029 0.00031 -0.00091
Cu9 0.00000 0.00119 -0.00036
Cu10 0.01214 -0.00024 0.00051
In1 0.00000 -0.00054 -0.00102
In2 -0.00021 -0.00337 -0.00020
In3 -0.00071 -0.00164 -0.00074
In4 -0.00019 -0.00150 0.00064
In5 0.00006 0.00032 0.00092
In6 0.00015 0.00174 -0.00008
In7 -0.00003 0.00050 -0.00055
In8 0.00053 0.00090 0.00021
In9 0.00077 0.00013 0.00004
In10 -0.00028 -0.00013 0.00065

Li8 moved by -0.01500 0.00000 0.00000; energy -145069.534162
Li1 -0.00004 -0.00048 -0.00073
Li2 -0.00001 -0.00059 -0.00090
Li3 0.00045 0.00017 0.00035
Li4 -0.00010 -0.00086 0.00163
Li5 -0.01310 0.00096 -0.00124
Li6 0.00047 0.00019 0.00045
Li7 -0.00027 0.00065 -0.00013
Li8 0.04437 -0.00361 0.00138
Na1 0.00017 -0.00029 0.00011
Na2 -0.00019 -0.00023 0.00077
Na3 -0.00012 -0.00046 0.00028
Na4 0.00007 -0.00019 0.00099
Na5 0.00021 0.00060 -0.00021
Na6 0.00007 0.00072 -0.00052
Na7 -0.00017 0.00102 0.00138
Na8 0.00003 0.00086 -0.00056
P1 -0.00050 0.00043 0.00148
P2 0.00004 0.00338 0.00167
P3 0.00034 0.00252 -0.00133
P4 -0.00011 0.00121 -0.00029
P5 0.00003 0.00016 0.00031
P6 0.00048 0.00060 -0.00099
P7 -0.00291 -0.00127 -0.00009
P8 0.00003 -0.00059 0.00097
P9 -0.00011 0.00075 -0.00044
P10 -0.00027 -0.00268 -0.00143
P11 -0.00060 -0.00330 -0.00198
P12 -0.01605 0.00346 -0.00077
Cu1 0.00007 -0.00049 0.00000
Cu2 0.00049 0.00015 0.00100
Cu3 0.00010 -0.00005 -0.00003
Cu4 -0.00032 0.00015 -0.00087
Cu5 0.00216 -0.00123 -0.00074
Cu6 -0.00031 -0.00004 0.00047
Cu7 0.00016 0.00061 -0.00085
Cu8 -0.00073 0.00020 -0.00078
Cu9 -0.00037 0.00120 -0.00032
Cu10 -0.01216 -0.00042 0.00215
In1 -0.00005 -0.00053 -0.00096
In2 -0.00024 -0.00334 -0.00021
In3 0.00071 -0.00145 -0.00085
In4 -0.00027 -0.00146 0.00061
In5 -0.00011 0.00055 0.00086
In6 -0.00007 0.00160 -0.00011
In7 -0.00011 0.00046 -0.00059
In8 -0.00096 0.00080 0.00016
In9 0.00033 0.00011 0.00018
In10 -0.00056 -0.00001 0.00067

Li8 moved by -0.00015 0.01500 0.00001; energy -145069.534199
Li1 -0.00005 -0.00034 -0.00064
Li2 0.00005 -0.00031 -0.00083
Li3 0.00002 0.00505 0.00088
Li4 -0.00007 -0.00085 0.00160
Li5 0.00000 -0.00306 -0.00198
Li6 0.00049 0.00014 0.00079
Li7 -0.00027 0.00058 -0.00005
Li8 0.00422 -0.03420 0.01238
Na1 0.00017 -0.00029 0.00021
Na2 -0.00021 -0.00027 0.00111
Na3 -0.00012 -0.00050 0.00027
Na4 0.00016 0.00029 0.00091
Na5 0.00021 0.00054 -0.00027
Na6 0.00001 0.00073 -0.00112
Na7 -0.00017 0.00102 0.00137
Na8 -0.00030 0.00374 -0.00486
P1 0.00006 0.00013 0.00211
P2 0.00004 0.00285 0.00137
P3 0.00024 0.00203 -0.00092
P4 -0.00009 0.00109 -0.00032
P5 0.00006 0.00027 0.00059
P6 0.00053 0.00073 -0.00053
P7 0.00033 0.00932 -0.00917
P8 0.00011 -0.00015 0.00111
P9 -0.00007 0.00100 -0.00045
P10 -0.00005 -0.00242 -0.00193
P11 -0.00011 -0.00294 -0.00229
P12 -0.00525 0.00875 -0.00217
Cu1 0.00004 -0.00075 -0.00025
Cu2 -0.00015 -0.00020 0.00268
Cu3 0.00009 -0.00002 -0.00002
Cu4 -0.00028 -0.00047 -0.00099
Cu5 0.00148 0.00810 0.00205
Cu6 -0.00017 0.00015 0.00201
Cu7 0.00020 0.00096 -0.00114
Cu8 -0.00047 -0.00119 -0.00139
Cu9 -0.00019 0.00126 -0.00008
Cu10 0.00008 -0.00211 0.00014
In1 -0.00009 0.00021 -0.00112
In2 -0.00020 -0.00300 0.00006
In3 0.00012 0.00059 -0.00165
In4 -0.00024 -0.00160 0.00050
In5 -0.00007 0.00119 0.00048
In6 0.00006 0.00135 -0.00040
In7 -0.00008 0.00047 -0.00059
In8 -0.00025 0.00122 0.00195
In9 0.00057 0.00054 -0.00066
In10 -0.00045 0.00030 0.00122

Li8 moved by 0.00015 -0.01500 -0.00001; energy -145069.534285
Li1 -0.00003 -0.00065 -0.00081
Li2 -0.00003 -0.00085 -0.00098
Li3 -0.00016 -0.00475 -0.00018
Li4 -0.00008 -0.00092 0.00166
Li5 0.00038 0.00444 0.00222
Li6 0.00041 0.00029 0.00014
Li7 -0.00028 0.00075 -0.00020
Li8 -0.00321 0.03410 -0.01229
Na1 0.00017 -0.00029 0.00002
Na2 -0.00018 -0.00019 0.00043
Na3 -0.00012 -0.00042 0.00032
Na4 0.00017 -0.00066 0.00106
Na5 0.00022 0.00066 -0.00015
Na6 0.00001 0.00066 0.00008
Na7 -0.00016 0.00102 0.00137
Na8 -0.00004 -0.00192 0.00362
P1 -0.00082 0.00085 0.00098
P2 0.00002 0.00393 0.00197
P3 0.00022 0.00306 -0.00169
P4 -0.00012 0.00139 -0.00028
P5 0.00003 0.00003 -0.00005
P6 0.00045 0.00058 -0.00143
P7 -0.00004 -0.01198 0.00915
P8 0.00024 -0.00115 0.00072
P9 -0.00005 0.00048 -0.00043
P10 -0.00009 -0.00290 -0.00090
P11 -0.00017 -0.00354 -0.00153
P12 0.00564 -0.01104 0.00055
Cu1 0.00006 -0.00021 0.00024
Cu2 -0.00011 0.00068 -0.00071
Cu3 0.00010 -0.00009 -0.00003
Cu4 -0.00057 0.00089 -0.00075
Cu5 0.00062 -0.00862 -0.00284
Cu6 -0.00084 -0.00006 -0.00078
Cu7 -0.00021 0.00035 -0.00069
Cu8 -0.00055 0.00170 -0.00030
Cu9 -0.00018 0.00113 -0.00059
Cu10 -0.00012 0.00136 0.00318
In1 0.00004 -0.00128 -0.00086
In2 -0.00024 -0.00371 -0.00047
In3 -0.00012 -0.00368 0.00004
In4 -0.00022 -0.00137 0.00075
In5 0.00002 -0.00032 0.00130
In6 0.00002 0.00200 0.00023
In7 -0.00007 0.00048 -0.00054
In8 -0.00018 0.00048 -0.00161
In9 0.00053 -0.00031 0.00091
In10 -0.00039 -0.00044 0.00010

Li8 moved by -0.00002 -0.00004 0.01500; energy -145069.534237
Li1 -0.00004 -0.00042 -0.00071
Li2 -0.00002 -0.00068 -0.00079
Li3 -0.00005 0.00123 -0.00076
Li4 -0.00008 -0.00038 0.00192
Li5 0.00165 -0.00136 0.00930
Li6 0.00042 0.00033 0.00047
Li7 -0.00027 0.00051 0.00000
Li8 -0.00047 0.01295 -0.04125
Na1 0.00017 -0.00028 0.00011
Na2 -0.00019 -0.00012 0.00066
Na3 -0.00012 -0.00047 0.00031
Na4 0.00017 -0.00064 0.00123
Na5 0.00021 0.00056 0.00022
Na6 0.00000 0.00052 0.00016
Na7 -0.00016 0.00096 0.00169
Na8 -0.00011 -0.00298 0.00209
P1 -0.00077 0.00170 0.00228
P2 0.00005 0.00354 0.00162
P3 0.00023 0.00253 -0.00202
P4 -0.00010 0.00092 -0.00039
P5 0.00003 0.00042 0.00083
P6 0.00052 0.00039 -0.00051
P7 0.00005 -0.01009 0.01094
P8 0.00013 -0.00070 0.00140
P9 -0.00006 0.00061 -0.00072
P10 -0.00009 -0.00265 -0.00179
P11 -0.00015 -0.00485 -0.00384
P12 0.00019 -0.00313 0.00153
Cu1 0.00007 -0.00034 0.00019
Cu2 -0.00010 0.00078 0.00014
Cu3 0.00010 -0.00003 -0.00006
Cu4 -0.00044 -0.00003 -0.00082
Cu5 0.00138 0.00260 0.00022
Cu6 -0.00025 -0.00066 0.00008
Cu7 0.00005 0.00027 -0.00091
Cu8 -0.00049 0.00134 -0.00092
Cu9 -0.00019 0.00109 -0.00057
Cu10 -0.00064 -0.00237 0.01080
In1 -0.00004 -0.00087 -0.00072
In2 -0.00023 -0.00330 -0.00024
In3 -0.00001 -0.00117 -0.00045
In4 -0.00022 -0.00134 0.00029
In5 -0.00005 0.00096 0.00074
In6 0.00007 0.00114 -0.00025
In7 -0.00007 0.00024 0.00002
In8 -0.00027 0.00277 0.00677
In9 0.00053 -0.00039 0.00140
In10 -0.00040 0.00081 0.00025

Li8 moved by 0.00002 0.00004 -0.01500; energy -145069.534134
Li1 -0.00005 -0.00057 -0.00074
Li2 0.00003 -0.00048 -0.00102
Li3 -0.00008 -0.00075 0.00146
Li4 -0.00007 -0.00140 0.00134
Li5 -0.00123 0.00264 -0.00889
Li6 0.00048 0.00010 0.00046
Li7 -0.00028 0.00082 -0.00025
Li8 0.00123 -0.01192 0.04198
Na1 0.00017 -0.00030 0.00011
Na2 -0.00020 -0.00033 0.00088
Na3 -0.00012 -0.00045 0.00029
Na4 0.00016 0.00027 0.00074
Na5 0.00022 0.00063 -0.00062
Na6 0.00001 0.00087 -0.00120
Na7 -0.00017 0.00109 0.00105
Na8 -0.00023 0.00484 -0.00329
P1 0.00001 -0.00075 0.00079
P2 0.00001 0.00323 0.00172
P3 0.00023 0.00255 -0.00059
P4 -0.00011 0.00156 -0.00021
P5 0.00006 -0.00011 -0.00029
P6 0.00047 0.00094 -0.00143
P7 0.00025 0.00728 -0.01104
P8 0.00022 -0.00060 0.00046
P9 -0.00007 0.00086 -0.00017
P10 -0.00006 -0.00266 -0.00106
P11 -0.00013 -0.00160 0.00003
P12 0.00045 0.00026 -0.00314
Cu1 0.00003 -0.00063 -0.00020
Cu2 -0.00016 -0.00030 0.00185
Cu3 0.00010 -0.00008 0.00001
Cu4 -0.00041 0.00046 -0.00092
Cu5 0.00068 -0.00358 -0.00114
Cu6 -0.00077 0.00072 0.00111
Cu7 -0.00007 0.00104 -0.00092
Cu8 -0.00053 -0.00084 -0.00074
Cu9 -0.00017 0.00131 -0.00010
Cu10 0.00062 0.00169 -0.00782
In1 -0.00002 -0.00020 -0.00126
In2 -0.00021 -0.00342 -0.00017
In3 0.00002 -0.00194 -0.00114
In4 -0.00024 -0.00162 0.00095
In5 -0.00001 -0.00008 0.00102
In6 0.00001 0.00220 0.00007
In7 -0.00008 0.00070 -0.00114
In8 -0.00016 -0.00122 -0.00678
In9 0.00057 0.00063 -0.00118
In10 -0.00044 -0.00095 0.00107

Na1 moved by 0.01500 0.00000 0.00000; energy -145069.534281
Li1 -0.00011 -0.00049 -0.00073
Li2 -0.00082 -0.00055 -0.00077
Li3 -0.00007 0.00023 0.00036
Li4 -0.00016 -0.00089 0.00162
Li5 0.00020 0.00066 0.00017
Li6 0.00047 0.00021 0.00046
Li7 -0.00019 0.00066 -0.00011
Li8 0.00041 0.00015 0.00032
Na1 -0.02919 -0.00116 0.00150
Na2 0.00365 -0.00030 0.00072
Na3 0.00253 -0.00031 0.00007
Na4 0.00012 -0.00020 0.00099
Na5 0.00020 0.00059 -0.00021
Na6 0.00001 0.00070 -0.00052
Na7 -0.00016 0.00102 0.00137
Na8 -0.00017 0.00089 -0.00058
P1 -0.00031 0.00045 0.00150
P2 0.01121 0.00379 0.00041
P3 -0.00055 0.00255 -0.00131
P4 0.00470 0.00130 -0.00025
P5 -0.00005 0.00015 0.00027
P6 0.00055 0.00066 -0.00098
P7 0.00019 -0.00112 -0.00028
P8 0.00034 -0.00063 0.00093
P9 0.00198 0.00063 -0.00044
P10 0.00019 -0.00264 -0.00143
P11 -0.00010 -0.00323 -0.00191
P12 0.00029 -0.00137 -0.00081
Cu1 -0.00002 -0.00049 -0.00001
Cu2 -0.00013 0.00024 0.00099
Cu3 -0.00101 -0.00005 -0.00003
Cu4 -0.00048 0.00021 -0.00087
Cu5 0.00103 -0.00048 -0.00042
Cu6 -0.00051 0.00004 0.00062
Cu7 0.00002 0.00065 -0.00091
Cu8 -0.00055 0.00025 -0.00084
Cu9 -0.00023 0.00120 -0.00034
Cu10 -0.00002 -0.00036 0.00160
In1 -0.00027 -0.00051 -0.00096
In2 0.00802 -0.00304 -0.00024
In3 0.00000 -0.00154 -0.00080
In4 -0.00022 -0.00148 0.00063
In5 -0.00002 0.00043 0.00089
In6 0.00006 0.00167 -0.00009
In7 -0.00074 0.00053 -0.00057
In8 -0.00022 0.00085 0.00017
In9 0.00055 0.00012 0.00012
In10 -0.00044 -0.00007 0.00066

Na1 moved by -0.01500 0.00000 0.00000; energy -145069.534276
Li1 0.00003 -0.00049 -0.00073
Li2 0.00084 -0.00060 -0.00098
Li3 -0.00006 0.00023 0.00036
Li4 0.00001 -0.00089 0.00163
Li5 0.00019 0.00067 0.00018
Li6 0.00042 0.00021 0.00048
Li7 -0.00036 0.00066 -0.00014
Li8 0.00041 0.00015 0.00032
Na1 0.02952 0.00005 -0.00092
Na2 -0.00404 -0.00024 0.00075
Na3 -0.00277 -0.00067 0.00059
Na4 0.00022 -0.00017 0.00098
Na5 0.00023 0.00061 -0.00021
Na6 0.00001 0.00070 -0.00052
Na7 -0.00017 0.00103 0.00137
Na8 -0.00017 0.00089 -0.00058
P1 -0.00044 0.00050 0.00157
P2 -0.01114 0.00319 0.00232
P3 0.00101 0.00254 -0.00131
P4 -0.00491 0.00133 -0.00006
P5 0.00014 0.00015 0.00027
P6 0.00044 0.00066 -0.00097
P7 0.00012 -0.00113 -0.00029
P8 0.00001 -0.00066 0.00091
P9 -0.00210 0.00089 -0.00044
P10 -0.00033 -0.00268 -0.00139
P11 -0.00018 -0.00324 -0.00190
P12 0.00029 -0.00137 -0.00080
Cu1 0.00011 -0.00048 0.00000
Cu2 -0.00013 0.00024 0.00100
Cu3 0.00121 -0.00007 -0.00010
Cu4 -0.00036 0.00020 -0.00086
Cu5 0.00103 -0.00049 -0.00046
Cu6 -0.00050 0.00005 0.00061
Cu7 -0.00003 0.00066 -0.00092
Cu8 -0.00048 0.00026 -0.00084
Cu9 -0.00014 0.00120 -0.00034
Cu10 -0.00002 -0.00036 0.00160
In1 0.00022 -0.00055 -0.00101
In2 -0.00846 -0.00340 -0.00019
In3 0.00001 -0.00155 -0.00080
In4 -0.00024 -0.00148 0.00062
In5 -0.00003 0.00044 0.00088
In6 0.00002 0.00167 -0.00009
In7 0.00059 0.00040 -0.00056
In8 -0.00021 0.00085 0.00017
In9 0.00055 0.00011 0.00012
In10 -0.00040 -0.00006 0.00066

Na1 moved by -0.00015 0.01500 0.00001; energy -145069.534276
Li1 -0.00004 -0.00058 0.00006
Li2 0.00001 -0.00231 0.00106
Li3 -0.00007 0.00026 0.00029
Li4 -0.00008 0.00068 0.00354
Li5 0.00019 0.00080 0.00055
Li6 0.00048 0.00046 0.00154
Li7 -0.00027 0.00093 -0.00131
Li8 0.00041 0.00015 0.00033
Na1 -0.00015 -0.02764 -0.00207
Na2 -0.00025 0.00411 0.00653
Na3 0.00004 0.00045 -0.00471
Na4 0.00017 0.00022 -0.00009
Na5 0.00021 0.00195 -0.00003
Na6 0.00001 0.00138 -0.00132
Na7 -0.00016 0.00160 0.00233
Na8 -0.00016 0.00074 -0.00057
P1 -0.00029 0.00013 0.00076
P2 0.00019 0.00771 -0.00148
P3 0.00024 -0.00007 -0.00109
P4 -0.00022 0.00514 0.00257
P5 0.00003 0.00095 0.00038
P6 0.00049 0.00057 -0.00106
P7 0.00016 -0.00152 -0.00027
P8 0.00020 -0.00182 0.00032
P9 -0.00007 0.00169 -0.00106
P10 -0.00003 -0.00407 -0.00044
P11 -0.00013 -0.00376 -0.00193
P12 0.00027 -0.00128 -0.00106
Cu1 0.00004 -0.00043 0.00006
Cu2 -0.00013 0.00021 0.00103
Cu3 0.00013 -0.00132 0.00197
Cu4 -0.00045 0.00031 -0.00064
Cu5 0.00104 -0.00031 -0.00036
Cu6 -0.00048 -0.00001 0.00052
Cu7 -0.00008 0.00075 -0.00080
Cu8 -0.00051 0.00017 -0.00080
Cu9 -0.00019 0.00110 -0.00063
Cu10 -0.00003 -0.00030 0.00149
In1 -0.00003 -0.00031 -0.00262
In2 -0.00010 0.01005 -0.00243
In3 -0.00001 -0.00141 -0.00069
In4 -0.00023 -0.00147 0.00051
In5 -0.00003 0.00060 0.00101
In6 0.00004 0.00146 -0.00010
In7 -0.00013 0.00357 0.00024
In8 -0.00022 0.00077 0.00015
In9 0.00056 -0.00039 -0.00045
In10 -0.00042 0.00001 0.00071

Na1 moved by 0.00015 -0.01500 -0.00001; energy -145069.534309
Li1 -0.00004 -0.00040 -0.00152
Li2 0.00000 0.00118 -0.00282
Li3 -0.00007 0.00020 0.00043
Li4 -0.00007 -0.00243 -0.00024
Li5 0.00020 0.00053 -0.00020
Li6 0.00041 -0.00005 -0.00061
Li7 -0.00027 0.00040 0.00106
Li8 0.00041 0.00015 0.00031
Na1 0.00048 0.02727 0.00221
Na2 -0.00013 -0.00459 -0.00506
Na3 -0.00028 -0.00136 0.00534
Na4 0.00017 -0.00059 0.00204
Na5 0.00022 -0.00075 -0.00038
Na6 0.00001 0.00002 0.00026
Na7 -0.00016 0.00045 0.00041
Na8 -0.00018 0.00103 -0.00059
P1 -0.00046 0.00083 0.00232
P2 -0.00014 -0.00098 0.00482
P3 0.00022 0.00513 -0.00152
P4 0.00000 -0.00265 -0.00310
P5 0.00006 -0.00064 0.00015
P6 0.00049 0.00075 -0.00090
P7 0.00016 -0.00074 -0.00029
P8 0.00015 0.00053 0.00154
P9 -0.00003 -0.00063 0.00025
P10 -0.00011 -0.00125 -0.00239
P11 -0.00015 -0.00271 -0.00189
P12 0.00031 -0.00147 -0.00055
Cu1 0.00005 -0.00053 -0.00007
Cu2 -0.00012 0.00028 0.00096
Cu3 0.00007 0.00120 -0.00210
Cu4 -0.00040 0.00010 -0.00110
Cu5 0.00102 -0.00067 -0.00052
Cu6 -0.00053 0.00010 0.00070
Cu7 0.00006 0.00056 -0.00104
Cu8 -0.00051 0.00034 -0.00088
Cu9 -0.00017 0.00129 -0.00005
Cu10 0.00000 -0.00043 0.00171
In1 -0.00002 -0.00074 0.00066
In2 -0.00034 -0.01650 0.00198
In3 0.00002 -0.00168 -0.00092
In4 -0.00023 -0.00149 0.00075
In5 -0.00002 0.00027 0.00077
In6 0.00005 0.00189 -0.00008
In7 -0.00002 -0.00266 -0.00137
In8 -0.00021 0.00092 0.00018
In9 0.00054 0.00062 0.00069
In10 -0.00042 -0.00014 0.00060

Na1 moved by -0.00002 -0.00004 0.01500; energy -145069.534157
Li1 -0.00005 -0.00079 0.00080
Li2 0.00010 0.00131 0.01060
Li3 -0.00006 0.00008 0.00039
Li4 -0.00009 0.00137 0.00203
Li5 0.00019 0.00067 0.00005
Li6 0.00044 0.00053 0.00011
Li7 -0.00027 0.00049 -0.00006
Li8 0.00041 0.00024 0.00032
Na1 0.00142 -0.00249 -0.04637
Na2 -0.00025 0.00499 0.00187
Na3 -0.00034 -0.00463 0.00356
Na4 0.00017 -0.00177 0.00207
Na5 0.00022 0.00038 -0.00008
Na6 0.00001 0.00037 -0.00048
Na7 -0.00017 0.00155 0.00112
Na8 -0.00016 0.00079 -0.00047
P1 -0.00030 -0.00084 0.00006
P2 -0.00084 0.00192 0.01231
P3 0.00023 0.00288 0.00112
P4 -0.00016 0.00239 0.00571
P5 0.00007 -0.00023 -0.00031
P6 0.00049 0.00079 -0.00216
P7 0.00015 -0.00089 -0.00010
P8 0.00017 -0.00042 0.00118
P9 -0.00008 0.00036 0.00089
P10 -0.00007 -0.00272 -0.00152
P11 -0.00013 -0.00367 -0.00250
P12 0.00016 -0.00150 -0.00130
Cu1 0.00005 -0.00042 -0.00029
Cu2 -0.00013 0.00027 0.00080
Cu3 0.00009 0.00194 0.01558
Cu4 -0.00045 0.00002 -0.00129
Cu5 0.00102 -0.00038 -0.00025
Cu6 -0.00046 0.00018 0.00055
Cu7 -0.00001 0.00050 -0.00090
Cu8 -0.00052 0.00025 -0.00087
Cu9 -0.00018 0.00126 -0.00038
Cu10 -0.00004 -0.00030 0.00160
In1 -0.00004 0.00036 0.00249
In2 -0.00026 -0.00535 -0.00939
In3 0.00000 -0.00150 -0.00054
In4 -0.00024 -0.00126 0.00075
In5 -0.00001 0.00088 0.00199
In6 0.00001 0.00098 -0.00006
In7 -0.00006 0.00034 0.00009
In8 -0.00021 0.00072 0.00034
In9 0.00056 0.00013 -0.00012
In10 -0.00042 0.00015 0.00103

Na1 moved by 0.00002 0.00004 -0.01500; energy -145069.534144
Li1 -0.00003 -0.00020 -0.00225
Li2 -0.00009 -0.00250 -0.01272
Li3 -0.00007 0.00038 0.00033
Li4 -0.00006 -0.00313 0.00124
Li5 0.00020 0.00066 0.00030
Li6 0.00046 -0.00012 0.00082
Li7 -0.00028 0.00084 -0.00020
Li8 0.00041 0.00005 0.00033
Na1 -0.00111 0.00158 0.04641
Na2 -0.00013 -0.00547 -0.00029
Na3 0.00009 0.00365 -0.00296
Na4 0.00017 0.00141 -0.00011
Na5 0.00022 0.00082 -0.00033
Na6 0.00001 0.00103 -0.00056
Na7 -0.00016 0.00050 0.00163
Na8 -0.00018 0.00099 -0.00069
P1 -0.00046 0.00183 0.00303
P2 0.00094 0.00503 -0.00951
P3 0.00023 0.00220 -0.00374
P4 -0.00005 0.00027 -0.00605
P5 0.00002 0.00051 0.00084
P6 0.00049 0.00053 0.00020
P7 0.00016 -0.00137 -0.00047
P8 0.00018 -0.00088 0.00067
P9 -0.00005 0.00112 -0.00178
P10 -0.00008 -0.00261 -0.00130
P11 -0.00014 -0.00280 -0.00131
P12 0.00043 -0.00124 -0.00031
Cu1 0.00005 -0.00054 0.00028
Cu2 -0.00013 0.00022 0.00119
Cu3 0.00011 -0.00191 -0.01495
Cu4 -0.00040 0.00040 -0.00045
Cu5 0.00104 -0.00060 -0.00063
Cu6 -0.00056 -0.00009 0.00067
Cu7 0.00000 0.00081 -0.00095
Cu8 -0.00051 0.00025 -0.00081
Cu9 -0.00019 0.00113 -0.00029
Cu10 0.00000 -0.00042 0.00160
In1 -0.00001 -0.00141 -0.00446
In2 -0.00018 -0.00147 0.00901
In3 0.00001 -0.00159 -0.00106
In4 -0.00022 -0.00170 0.00050
In5 -0.00004 0.00001 -0.00021
In6 0.00007 0.00236 -0.00012
In7 -0.00009 0.00061 -0.00122
In8 -0.00023 0.00097 -0.00001
In9 0.00053 0.00010 0.00036
In10 -0.00041 -0.00028 0.00028

Na2 moved by 0.01500 0.00000 0.00000; energy -145069.534265
Li1 -0.00004 -0.00049 -0.00072
Li2 0.00592 -0.00049 -0.00114
Li3 -0.00006 0.00023 0.00036
Li4 -0.00008 -0.00089 0.00162
Li5 0.00018 0.00065 0.00018
Li6 0.00618 0.00212 0.00056
Li7 -0.00040 0.00065 -0.00009
Li8 0.00041 0.00013 0.00033
Na1 0.00402 -0.00027 0.00010
Na2 -0.03113 -0.00180 0.00850
Na3 -0.00027 -0.00044 0.00038
Na4 0.00014 -0.00019 0.00099
Na5 0.00023 0.00059 -0.00021
Na6 0.00002 0.00069 -0.00052
Na7 -0.00017 0.00102 0.00137
Na8 -0.00017 0.00089 -0.00059
P1 0.01047 -0.00069 -0.00446
P2 0.00078 0.00323 0.00168
P3 0.00045 0.00256 -0.00130
P4 -0.00004 0.00123 -0.00030
P5 0.00003 0.00015 0.00027
P6 0.00047 0.00064 -0.00097
P7 0.00018 -0.00112 -0.00029
P8 0.00033 -0.00076 0.00091
P9 0.00627 0.00237 -0.00306
P10 -0.00026 -0.00265 -0.00144
P11 -0.00016 -0.00321 -0.00192
P12 0.00023 -0.00136 -0.00077
Cu1 0.00006 -0.00046 -0.00002
Cu2 -0.00013 0.00025 0.00100
Cu3 0.00010 -0.00006 -0.00003
Cu4 -0.00060 0.00022 -0.00093
Cu5 0.00093 -0.00040 -0.00034
Cu6 -0.00036 -0.00006 0.00060
Cu7 -0.00130 0.00065 -0.00033
Cu8 -0.00050 0.00024 -0.00082
Cu9 -0.00017 0.00120 -0.00034
Cu10 -0.00006 -0.00038 0.00162
In1 0.00000 -0.00057 -0.00099
In2 -0.00004 -0.00336 -0.00023
In3 0.00004 -0.00150 -0.00077
In4 -0.00025 -0.00149 0.00062
In5 -0.00002 0.00043 0.00088
In6 0.00005 0.00167 -0.00009
In7 -0.00122 -0.00015 -0.00031
In8 -0.00021 0.00084 0.00017
In9 0.00054 0.00014 0.00013
In10 -0.00042 -0.00007 0.00067

Na2 moved by -0.01500 0.00000 0.00000; energy -145069.534269
Li1 -0.00004 -0.00049 -0.00073
Li2 -0.00591 -0.00053 -0.00082
Li3 -0.00007 0.00024 0.00036
Li4 -0.00007 -0.00088 0.00163
Li5 0.00021 0.00068 0.00018
Li6 -0.00527 -0.00186 0.00035
Li7 -0.00015 0.00068 -0.00016
Li8 0.00041 0.00016 0.00032
Na1 -0.00367 -0.00022 0.00021
Na2 0.03072 0.00169 -0.00675
Na3 0.00003 -0.00049 0.00020
Na4 0.00020 -0.00018 0.00098
Na5 0.00020 0.00061 -0.00021
Na6 0.00000 0.00071 -0.00052
Na7 -0.00016 0.00103 0.00137
Na8 -0.00017 0.00088 -0.00057
P1 -0.01119 0.00150 0.00698
P2 -0.00073 0.00342 0.00168
P3 0.00001 0.00253 -0.00131
P4 -0.00017 0.00125 -0.00029
P5 0.00006 0.00016 0.00027
P6 0.00052 0.00068 -0.00098
P7 0.00013 -0.00114 -0.00028
P8 0.00003 -0.00054 0.00095
P9 -0.00644 -0.00112 0.00257
P10 0.00011 -0.00267 -0.00139
P11 -0.00012 -0.00326 -0.00190
P12 0.00036 -0.00138 -0.00085
Cu1 0.00003 -0.00050 0.00000
Cu2 -0.00013 0.00024 0.00099
Cu3 0.00010 -0.00005 -0.00003
Cu4 -0.00024 0.00019 -0.00081
Cu5 0.00113 -0.00057 -0.00054
Cu6 -0.00067 0.00016 0.00063
Cu7 0.00130 0.00066 -0.00145
Cu8 -0.00052 0.00027 -0.00085
Cu9 -0.00019 0.00120 -0.00034
Cu10 0.00003 -0.00034 0.00158
In1 -0.00006 -0.00050 -0.00100
In2 -0.00040 -0.00335 -0.00018
In3 -0.00003 -0.00159 -0.00083
In4 -0.00021 -0.00147 0.00064
In5 -0.00003 0.00044 0.00089
In6 0.00004 0.00168 -0.00008
In7 0.00106 0.00118 -0.00086
In8 -0.00022 0.00085 0.00017
In9 0.00055 0.00009 0.00011
In10 -0.00042 -0.00007 0.00064

Na2 moved by -0.00015 0.01500 0.00001; energy -145069.534138
Li1 -0.00004 -0.00064 -0.00037
Li2 0.00015 0.00275 -0.00741
Li3 -0.00007 0.00038 0.00032
Li4 -0.00008 -0.00076 0.00188
Li5 0.00020 0.00094 0.00079
Li6 0.00258 0.00773 0.00224
Li7 -0.00025 0.00110 -0.00053
Li8 0.00041 0.00011 0.00043
Na1 0.00010 0.00408 0.00539
Na2 -0.00161 -0.04489 0.00838
Na3 -0.00010 -0.00166 0.00062
Na4 0.00017 0.00088 0.00016
Na5 0.00021 0.00132 -0.00064
Na6 0.00002 0.00169 -0.00084
Na7 -0.00016 0.00135 0.00177
Na8 -0.00016 0.00083 -0.00058
P1 -0.00205 0.00378 0.00506
P2 -0.00007 0.01878 0.00090
P3 0.00024 0.00091 -0.00223
P4 -0.00010 0.00098 -0.00151
P5 0.00003 0.00046 0.00052
P6 0.00050 0.00070 -0.00009
P7 0.00018 -0.00160 -0.00064
P8 0.00048 -0.00353 0.00117
P9 0.00130 0.00388 -0.00253
P10 -0.00004 -0.00310 -0.00056
P11 -0.00013 -0.00362 -0.00207
P12 0.00039 -0.00110 -0.00066
Cu1 0.00005 -0.00056 0.00031
Cu2 -0.00014 0.00016 0.00108
Cu3 0.00010 -0.00023 -0.00004
Cu4 -0.00050 0.00027 -0.00070
Cu5 0.00099 -0.00029 -0.00052
Cu6 -0.00073 0.00074 0.00171
Cu7 -0.00015 -0.00006 -0.00058
Cu8 -0.00054 0.00004 -0.00057
Cu9 -0.00019 0.00115 -0.00039
Cu10 -0.00002 -0.00029 0.00152
In1 -0.00005 -0.00171 -0.00465
In2 -0.00021 -0.00214 0.00227
In3 -0.00002 -0.00132 -0.00083
In4 -0.00023 -0.00175 0.00030
In5 -0.00002 0.00042 0.00087
In6 0.00004 0.00160 -0.00002
In7 -0.00043 0.01134 -0.00991
In8 -0.00022 0.00086 0.00025
In9 0.00055 -0.00013 -0.00010
In10 -0.00042 0.00009 0.00097

Na2 moved by 0.00015 -0.01500 -0.00001; energy -145069.534196
Li1 -0.00004 -0.00035 -0.00108
Li2 -0.00013 -0.00390 0.00552
Li3 -0.00007 0.00008 0.00039
Li4 -0.00008 -0.00101 0.00138
Li5 0.00019 0.00039 -0.00044
Li6 -0.00173 -0.00742 -0.00133
Li7 -0.00030 0.00023 0.00027
Li8 0.00041 0.00019 0.00022
Na1 0.00024 -0.00463 -0.00509
Na2 0.00127 0.04355 -0.00694
Na3 -0.00014 0.00072 -0.00005
Na4 0.00016 -0.00125 0.00181
Na5 0.00022 -0.00012 0.00023
Na6 0.00000 -0.00029 -0.00020
Na7 -0.00016 0.00070 0.00097
Na8 -0.00018 0.00094 -0.00059
P1 0.00128 -0.00277 -0.00194
P2 0.00012 -0.01093 0.00226
P3 0.00022 0.00419 -0.00037
P4 -0.00011 0.00149 0.00090
P5 0.00006 -0.00015 0.00003
P6 0.00048 0.00062 -0.00186
P7 0.00013 -0.00065 0.00007
P8 -0.00014 0.00228 0.00067
P9 -0.00143 -0.00241 0.00167
P10 -0.00010 -0.00223 -0.00227
P11 -0.00015 -0.00285 -0.00175
P12 0.00019 -0.00165 -0.00096
Cu1 0.00005 -0.00040 -0.00032
Cu2 -0.00012 0.00033 0.00091
Cu3 0.00010 0.00011 -0.00002
Cu4 -0.00035 0.00015 -0.00103
Cu5 0.00107 -0.00069 -0.00036
Cu6 -0.00027 -0.00069 -0.00055
Cu7 0.00014 0.00137 -0.00118
Cu8 -0.00048 0.00047 -0.00111
Cu9 -0.00018 0.00124 -0.00029
Cu10 -0.00001 -0.00044 0.00167
In1 0.00000 0.00065 0.00264
In2 -0.00023 -0.00454 -0.00270
In3 0.00003 -0.00176 -0.00077
In4 -0.00023 -0.00121 0.00096
In5 -0.00004 0.00045 0.00090
In6 0.00005 0.00174 -0.00016
In7 0.00030 -0.01058 0.00907
In8 -0.00021 0.00084 0.00008
In9 0.00054 0.00036 0.00033
In10 -0.00042 -0.00022 0.00035

Na2 moved by -0.00002 -0.00004 0.01500; energy -145069.534175
Li1 -0.00004 -0.00057 -0.00042
Li2 -0.00012 -0.00528 0.00070
Li3 -0.00007 0.00013 0.00036
Li4 -0.00008 -0.00060 0.00151
Li5 0.00022 0.00083 -0.00039
Li6 0.00089 0.00140 -0.00261
Li7 -0.00031 0.00021 0.00144
Li8 0.00042 0.00049 0.00022
Na1 0.00015 0.00550 0.00117
Na2 0.00744 0.00793 -0.04564
Na3 -0.00011 0.00040 0.00470
Na4 0.00017 -0.00018 0.00104
Na5 0.00022 -0.00015 -0.00041
Na6 0.00001 0.00053 -0.00045
Na7 -0.00017 0.00090 0.00120
Na8 -0.00017 0.00085 -0.00034
P1 -0.00539 0.00346 0.01209
P2 0.00002 0.00068 0.00483
P3 0.00022 0.00285 -0.00089
P4 -0.00008 -0.00008 -0.00103
P5 0.00004 -0.00002 -0.00017
P6 0.00051 0.00119 -0.00092
P7 0.00013 -0.00092 0.00021
P8 0.00025 -0.00031 0.00222
P9 -0.00334 0.00122 0.00912
P10 -0.00012 -0.00104 -0.00339
P11 -0.00014 -0.00322 -0.00291
P12 0.00012 -0.00203 -0.00155
Cu1 0.00007 -0.00035 0.00008
Cu2 -0.00010 0.00027 0.00103
Cu3 0.00009 -0.00014 0.00007
Cu4 -0.00070 0.00009 -0.00031
Cu5 0.00121 -0.00049 0.00016
Cu6 -0.00064 0.00194 0.00156
Cu7 0.00037 0.00087 0.01195
Cu8 -0.00050 0.00058 -0.00064
Cu9 -0.00016 0.00129 -0.00010
Cu10 -0.00005 -0.00031 0.00169
In1 0.00002 -0.00226 -0.00118
In2 -0.00023 -0.00306 -0.00134
In3 -0.00006 -0.00142 0.00054
In4 -0.00024 -0.00153 0.00047
In5 0.00000 0.00033 0.00184
In6 0.00002 0.00135 -0.00028
In7 0.00029 -0.01304 0.00223
In8 -0.00021 0.00085 0.00043
In9 0.00055 0.00065 0.00088
In10 -0.00041 0.00016 0.00118

Na2 moved by 0.00002 0.00004 -0.01500; energy -145069.534120
Li1 -0.00004 -0.00042 -0.00103
Li2 0.00014 0.00415 -0.00246
Li3 -0.00006 0.00033 0.00036
Li4 -0.00007 -0.00117 0.00175
Li5 0.00017 0.00049 0.00074
Li6 0.00002 -0.00091 0.00355
Li7 -0.00023 0.00112 -0.00169
Li8 0.00041 -0.00019 0.00043
Na1 0.00019 -0.00606 -0.00099
Na2 -0.00793 -0.00782 0.04782
Na3 -0.00013 -0.00133 -0.00403
Na4 0.00017 -0.00020 0.00093
Na5 0.00021 0.00134 -0.00001
Na6 0.00001 0.00087 -0.00059
Na7 -0.00016 0.00115 0.00154
Na8 -0.00017 0.00093 -0.00082
P1 0.00485 -0.00269 -0.00952
P2 0.00004 0.00605 -0.00146
P3 0.00024 0.00224 -0.00172
P4 -0.00012 0.00254 0.00043
P5 0.00005 0.00033 0.00071
P6 0.00048 0.00013 -0.00104
P7 0.00018 -0.00134 -0.00077
P8 0.00011 -0.00098 -0.00038
P9 0.00308 0.00004 -0.00965
P10 -0.00003 -0.00429 0.00057
P11 -0.00014 -0.00325 -0.00090
P12 0.00047 -0.00072 -0.00007
Cu1 0.00003 -0.00061 -0.00010
Cu2 -0.00015 0.00022 0.00096
Cu3 0.00011 0.00002 -0.00012
Cu4 -0.00014 0.00033 -0.00143
Cu5 0.00086 -0.00048 -0.00104
Cu6 -0.00037 -0.00188 -0.00037
Cu7 -0.00041 0.00040 -0.01438
Cu8 -0.00052 -0.00007 -0.00104
Cu9 -0.00020 0.00110 -0.00057
Cu10 0.00002 -0.00041 0.00151
In1 -0.00008 0.00121 -0.00080
In2 -0.00021 -0.00365 0.00091
In3 0.00007 -0.00167 -0.00216
In4 -0.00022 -0.00144 0.00079
In5 -0.00006 0.00054 -0.00007
In6 0.00006 0.00199 0.00010
In7 -0.00043 0.01384 -0.00330
In8 -0.00023 0.00084 -0.00010
In9 0.00055 -0.00042 -0.00065
In10 -0.00043 -0.00029 0.00014

Na3 moved by 0.01500 0.00000 0.00000; energy -145069.534318
Li1 -0.00012 -0.00058 -0.00078
Li2 0.00001 -0.00058 -0.00091
Li3 -0.00006 0.00023 0.00036
Li4 -0.00017 -0.00087 0.00162
Li5 0.00019 0.00066 0.00017
Li6 0.00032 0.00022 0.00045
Li7 0.00144 0.00082 -0.00012
Li8 0.00041 0.00015 0.00032
Na1 0.00282 -0.00008 -0.00013
Na2 -0.00035 -0.00021 0.00079
Na3 -0.02392 -0.00298 -0.00182
Na4 0.00016 -0.00019 0.00098
Na5 0.00022 0.00059 -0.00021
Na6 0.00000 0.00070 -0.00052
Na7 -0.00015 0.00102 0.00137
Na8 -0.00017 0.00089 -0.00058
P1 -0.00035 0.00047 0.00153
P2 0.00006 0.00338 0.00167
P3 0.00035 0.00255 -0.00131
P4 0.00073 0.00096 -0.00027
P5 0.00457 0.00040 0.00125
P6 0.00047 0.00065 -0.00098
P7 0.00014 -0.00112 -0.00028
P8 -0.00004 -0.00063 0.00093
P9 0.01074 0.00200 0.00089
P10 -0.00027 -0.00267 -0.00141
P11 -0.00014 -0.00323 -0.00190
P12 0.00029 -0.00137 -0.00081
Cu1 0.00003 -0.00048 -0.00001
Cu2 -0.00013 0.00024 0.00099
Cu3 0.00632 0.00099 0.00029
Cu4 -0.00042 0.00021 -0.00087
Cu5 0.00103 -0.00049 -0.00044
Cu6 -0.00052 0.00004 0.00060
Cu7 -0.00001 0.00066 -0.00091
Cu8 -0.00051 0.00026 -0.00084
Cu9 -0.00013 0.00120 -0.00034
Cu10 -0.00002 -0.00036 0.00160
In1 -0.00002 -0.00053 -0.00099
In2 -0.00015 -0.00336 -0.00019
In3 -0.00001 -0.00153 -0.00079
In4 -0.00027 -0.00149 0.00063
In5 -0.00040 0.00041 0.00087
In6 -0.00170 0.00183 -0.00030
In7 -0.00036 0.00026 -0.00060
In8 -0.00024 0.00085 0.00017
In9 0.00071 0.00013 0.00013
In10 -0.00042 -0.00007 0.00066

Na3 moved by -0.01500 0.00000 0.00000; energy -145069.534321
Li1 0.00004 -0.00043 -0.00068
Li2 0.00001 -0.00058 -0.00091
Li3 -0.00007 0.00023 0.00036
Li4 0.00002 -0.00089 0.00164
Li5 0.00021 0.00067 0.00019
Li6 0.00057 0.00020 0.00049
Li7 -0.00198 0.00045 -0.00013
Li8 0.00041 0.00015 0.00033
Na1 -0.00248 -0.00045 0.00029
Na2 -0.00004 -0.00024 0.00077
Na3 0.02372 0.00219 0.00272
Na4 0.00017 -0.00018 0.00098
Na5 0.00021 0.00061 -0.00021
Na6 0.00001 0.00071 -0.00052
Na7 -0.00018 0.00103 0.00137
Na8 -0.00017 0.00089 -0.00058
P1 -0.00041 0.00049 0.00154
P2 -0.00001 0.00339 0.00167
P3 0.00011 0.00254 -0.00130
P4 -0.00093 0.00143 -0.00032
P5 -0.00448 -0.00004 -0.00045
P6 0.00051 0.00066 -0.00098
P7 0.00017 -0.00114 -0.00029
P8 0.00039 -0.00067 0.00092
P9 -0.01087 -0.00096 -0.00226
P10 0.00013 -0.00265 -0.00142
P11 -0.00014 -0.00324 -0.00191
P12 0.00029 -0.00137 -0.00081
Cu1 0.00006 -0.00048 0.00000
Cu2 -0.00013 0.00024 0.00099
Cu3 -0.00612 -0.00081 -0.00025
Cu4 -0.00043 0.00021 -0.00087
Cu5 0.00103 -0.00049 -0.00044
Cu6 -0.00050 0.00005 0.00062
Cu7 -0.00001 0.00065 -0.00093
Cu8 -0.00051 0.00025 -0.00084
Cu9 -0.00024 0.00120 -0.00034
Cu10 -0.00002 -0.00036 0.00160
In1 -0.00003 -0.00053 -0.00100
In2 -0.00029 -0.00335 -0.00022
In3 0.00002 -0.00156 -0.00081
In4 -0.00019 -0.00148 0.00062
In5 0.00035 0.00046 0.00091
In6 0.00179 0.00156 0.00005
In7 0.00021 0.00075 -0.00053
In8 -0.00020 0.00085 0.00017
In9 0.00039 0.00010 0.00011
In10 -0.00042 -0.00006 0.00066

Na3 moved by -0.00015 0.01500 0.00001; energy -145069.534168
Li1 -0.00006 0.00131 0.00299
Li2 0.00001 -0.00090 -0.00096
Li3 -0.00007 0.00033 0.00021
Li4 -0.00007 0.00073 0.00182
Li5 0.00019 0.00073 0.00055
Li6 0.00049 0.00073 0.00135
Li7 -0.00011 0.00512 -0.00135
Li8 0.00041 0.00011 0.00032
Na1 0.00033 0.00061 -0.00403
Na2 -0.00017 -0.00142 0.00164
Na3 -0.00246 -0.04289 -0.00527
Na4 0.00017 -0.00013 0.00066
Na5 0.00021 0.00132 -0.00004
Na6 0.00001 0.00118 -0.00088
Na7 -0.00017 0.00190 0.00177
Na8 -0.00014 0.00066 -0.00072
P1 -0.00036 0.00063 0.00119
P2 0.00003 0.00403 0.00338
P3 0.00023 0.00115 -0.00048
P4 -0.00024 0.01591 -0.00179
P5 0.00015 0.00102 0.00081
P6 0.00050 0.00049 -0.00099
P7 0.00016 -0.00144 -0.00037
P8 0.00024 -0.00176 0.00001
P9 0.00115 0.00479 0.00417
P10 -0.00005 -0.00347 -0.00070
P11 -0.00012 -0.00430 -0.00242
P12 0.00027 -0.00118 -0.00129
Cu1 0.00005 -0.00047 0.00009
Cu2 -0.00014 0.00022 0.00102
Cu3 0.00086 0.00725 0.00367
Cu4 -0.00045 0.00027 -0.00055
Cu5 0.00104 -0.00036 -0.00045
Cu6 -0.00049 0.00006 0.00064
Cu7 -0.00006 0.00067 -0.00110
Cu8 -0.00052 0.00013 -0.00087
Cu9 -0.00020 0.00105 -0.00052
Cu10 -0.00002 -0.00034 0.00154
In1 -0.00003 -0.00078 -0.00178
In2 -0.00023 -0.00248 -0.00291
In3 -0.00004 -0.00088 -0.00040
In4 -0.00023 -0.00154 0.00044
In5 -0.00001 0.00100 0.00150
In6 0.00018 0.00055 -0.00480
In7 -0.00021 0.00961 0.00363
In8 -0.00024 0.00077 0.00029
In9 0.00056 -0.00034 -0.00015
In10 -0.00040 0.00027 0.00109

Na3 moved by 0.00015 -0.01500 -0.00001; energy -145069.534200
Li1 -0.00002 -0.00227 -0.00438
Li2 0.00001 -0.00027 -0.00085
Li3 -0.00006 0.00013 0.00051
Li4 -0.00008 -0.00249 0.00143
Li5 0.00021 0.00060 -0.00019
Li6 0.00041 -0.00031 -0.00042
Li7 -0.00044 -0.00388 0.00110
Li8 0.00041 0.00019 0.00033
Na1 0.00002 -0.00120 0.00423
Na2 -0.00022 0.00096 -0.00009
Na3 0.00225 0.04092 0.00609
Na4 0.00017 -0.00023 0.00130
Na5 0.00022 -0.00012 -0.00038
Na6 0.00001 0.00023 -0.00016
Na7 -0.00016 0.00014 0.00097
Na8 -0.00020 0.00111 -0.00044
P1 -0.00039 0.00033 0.00188
P2 0.00003 0.00274 -0.00003
P3 0.00023 0.00393 -0.00214
P4 0.00001 -0.01245 0.00113
P5 -0.00007 -0.00073 -0.00028
P6 0.00048 0.00083 -0.00097
P7 0.00015 -0.00082 -0.00020
P8 0.00011 0.00046 0.00183
P9 -0.00128 -0.00336 -0.00518
P10 -0.00009 -0.00184 -0.00212
P11 -0.00015 -0.00217 -0.00140
P12 0.00032 -0.00156 -0.00033
Cu1 0.00005 -0.00050 -0.00011
Cu2 -0.00012 0.00026 0.00097
Cu3 -0.00064 -0.00714 -0.00361
Cu4 -0.00040 0.00014 -0.00118
Cu5 0.00102 -0.00062 -0.00042
Cu6 -0.00053 0.00003 0.00059
Cu7 0.00004 0.00064 -0.00073
Cu8 -0.00051 0.00037 -0.00081
Cu9 -0.00017 0.00135 -0.00015
Cu10 -0.00001 -0.00039 0.00166
In1 -0.00002 -0.00029 -0.00021
In2 -0.00022 -0.00421 0.00251
In3 0.00005 -0.00221 -0.00120
In4 -0.00023 -0.00142 0.00082
In5 -0.00004 -0.00013 0.00026
In6 -0.00010 0.00286 0.00462
In7 0.00007 -0.00878 -0.00491
In8 -0.00019 0.00092 0.00004
In9 0.00053 0.00057 0.00039
In10 -0.00044 -0.00040 0.00023

Na3 moved by -0.00002 -0.00004 0.01500; energy -145069.534182
Li1 -0.00007 0.00338 0.00088
Li2 0.00001 -0.00058 -0.00047
Li3 -0.00006 0.00027 0.00044
Li4 -0.00008 -0.00085 0.00182
Li5 0.00018 0.00084 0.00072
Li6 0.00052 0.00033 0.00178
Li7 -0.00028 -0.00019 -0.00224
Li8 0.00042 0.00012 0.00033
Na1 -0.00009 -0.00529 0.00336
Na2 -0.00011 0.00010 0.00509
Na3 -0.00232 -0.00581 -0.03822
Na4 0.00017 -0.00034 0.00121
Na5 0.00021 0.00129 -0.00017
Na6 0.00001 0.00093 -0.00049
Na7 -0.00016 0.00112 0.00146
Na8 -0.00016 0.00055 -0.00023
P1 -0.00039 0.00064 0.00079
P2 0.00002 0.00405 0.00011
P3 0.00023 0.00223 -0.00104
P4 -0.00007 0.00173 0.00170
P5 0.00086 0.00348 0.00371
P6 0.00050 0.00048 -0.00156
P7 0.00016 -0.00139 -0.00066
P8 0.00021 -0.00199 -0.00033
P9 0.00157 0.00342 0.00837
P10 -0.00006 -0.00369 0.00004
P11 -0.00014 -0.00308 -0.00094
P12 0.00026 -0.00104 -0.00104
Cu1 0.00004 -0.00048 0.00013
Cu2 -0.00015 0.00022 0.00075
Cu3 0.00033 0.00256 -0.00028
Cu4 -0.00045 0.00003 -0.00119
Cu5 0.00104 -0.00036 -0.00052
Cu6 -0.00047 -0.00003 0.00059
Cu7 -0.00002 0.00058 -0.00115
Cu8 -0.00052 0.00009 -0.00092
Cu9 -0.00018 0.00117 -0.00061
Cu10 -0.00003 -0.00014 0.00141
In1 -0.00002 -0.00030 -0.00016
In2 -0.00022 -0.00358 -0.00076
In3 0.00003 -0.00161 -0.00049
In4 -0.00023 -0.00138 0.00027
In5 -0.00004 0.00129 0.00286
In6 -0.00024 -0.00679 0.01478
In7 -0.00023 0.00833 0.00160
In8 -0.00019 0.00068 0.00015
In9 0.00059 -0.00084 -0.00102
In10 -0.00044 -0.00021 0.00009

Na3 moved by 0.00002 0.00004 -0.01500; energy -145069.534241
Li1 -0.00001 -0.00430 -0.00230
Li2 0.00000 -0.00058 -0.00135
Li3 -0.00007 0.00019 0.00027
Li4 -0.00007 -0.00093 0.00144
Li5 0.00022 0.00050 -0.00036
Li6 0.00038 0.00009 -0.00085
Li7 -0.00026 0.00155 0.00197
Li8 0.00040 0.00017 0.00031
Na1 0.00044 0.00478 -0.00315
Na2 -0.00028 -0.00058 -0.00364
Na3 0.00212 0.00533 0.03826
Na4 0.00017 -0.00002 0.00076
Na5 0.00022 -0.00009 -0.00025
Na6 0.00000 0.00048 -0.00055
Na7 -0.00017 0.00093 0.00128
Na8 -0.00018 0.00122 -0.00092
P1 -0.00036 0.00032 0.00228
P2 0.00004 0.00271 0.00326
P3 0.00023 0.00286 -0.00158
P4 -0.00013 0.00067 -0.00228
P5 -0.00074 -0.00306 -0.00286
P6 0.00048 0.00085 -0.00038
P7 0.00015 -0.00087 0.00009
P8 0.00014 0.00069 0.00217
P9 -0.00173 -0.00218 -0.00940
P10 -0.00008 -0.00163 -0.00287
P11 -0.00014 -0.00339 -0.00287
P12 0.00033 -0.00170 -0.00057
Cu1 0.00005 -0.00049 -0.00015
Cu2 -0.00011 0.00026 0.00124
Cu3 -0.00014 -0.00271 0.00019
Cu4 -0.00040 0.00039 -0.00055
Cu5 0.00102 -0.00061 -0.00036
Cu6 -0.00054 0.00011 0.00064
Cu7 0.00001 0.00073 -0.00069
Cu8 -0.00051 0.00042 -0.00076
Cu9 -0.00019 0.00122 -0.00006
Cu10 0.00000 -0.00059 0.00178
In1 -0.00003 -0.00078 -0.00184
In2 -0.00022 -0.00313 0.00037
In3 -0.00002 -0.00148 -0.00111
In4 -0.00023 -0.00159 0.00098
In5 -0.00001 -0.00043 -0.00109
In6 0.00032 0.00992 -0.01442
In7 0.00008 -0.00743 -0.00277
In8 -0.00024 0.00100 0.00019
In9 0.00050 0.00106 0.00126
In10 -0.00040 0.00008 0.00123

Na4 moved by 0.01500 0.00000 0.00000; energy -145069.534372
Li1 -0.00003 -0.00049 -0.00073
Li2 -0.00031 -0.00055 -0.00091
Li3 -0.00007 0.00023 0.00036
Li4 0.00004 -0.00089 0.00163
Li5 0.00016 0.00066 0.00018
Li6 0.00045 0.00021 0.00046
Li7 -0.00028 0.00066 -0.00013
Li8 0.00051 0.00015 0.00033
Na1 0.00012 -0.00029 0.00011
Na2 -0.00022 -0.00022 0.00077
Na3 -0.00012 -0.00046 0.00029
Na4 -0.01707 0.00007 0.00128
Na5 0.00025 0.00060 -0.00021
Na6 0.00286 0.00073 -0.00051
Na7 -0.00022 0.00102 0.00137
Na8 -0.00017 0.00089 -0.00058
P1 -0.00036 0.00047 0.00154
P2 0.00324 0.00331 0.00169
P3 0.00171 0.00254 -0.00131
P4 -0.00003 0.00124 -0.00030
P5 0.00006 0.00015 0.00027
P6 0.00266 0.00066 -0.00111
P7 0.00101 -0.00113 -0.00028
P8 0.00019 -0.00064 0.00093
P9 -0.00009 0.00074 -0.00044
P10 -0.00008 -0.00266 -0.00141
P11 -0.00016 -0.00324 -0.00191
P12 0.00032 -0.00137 -0.00080
Cu1 -0.00043 -0.00047 0.00002
Cu2 0.00146 0.00026 0.00098
Cu3 0.00009 -0.00006 -0.00003
Cu4 -0.00055 0.00021 -0.00087
Cu5 0.00103 -0.00048 -0.00043
Cu6 -0.00049 0.00004 0.00061
Cu7 0.00002 0.00064 -0.00092
Cu8 -0.00049 0.00025 -0.00084
Cu9 -0.00018 0.00120 -0.00034
Cu10 -0.00001 -0.00036 0.00160
In1 0.00321 -0.00077 -0.00115
In2 0.00272 -0.00335 -0.00028
In3 -0.00001 -0.00154 -0.00081
In4 -0.00064 -0.00148 0.00064
In5 -0.00004 0.00043 0.00089
In6 0.00003 0.00167 -0.00009
In7 -0.00006 0.00047 -0.00057
In8 -0.00023 0.00085 0.00017
In9 0.00055 0.00011 0.00012
In10 -0.00040 -0.00006 0.00066

Na4 moved by -0.01500 0.00000 0.00000; energy -145069.534366
Li1 -0.00006 -0.00049 -0.00073
Li2 0.00032 -0.00058 -0.00090
Li3 -0.00007 0.00023 0.00036
Li4 -0.00019 -0.00088 0.00163
Li5 0.00023 0.00067 0.00018
Li6 0.00044 0.00021 0.00047
Li7 -0.00027 0.00067 -0.00013
Li8 0.00032 0.00015 0.00032
Na1 0.00022 -0.00029 0.00011
Na2 -0.00016 -0.00023 0.00077
Na3 -0.00012 -0.00046 0.00029
Na4 0.01740 -0.00024 0.00065
Na5 0.00019 0.00060 -0.00021
Na6 -0.00284 0.00075 -0.00050
Na7 -0.00011 0.00102 0.00137
Na8 -0.00017 0.00089 -0.00058
P1 -0.00040 0.00049 0.00153
P2 -0.00318 0.00320 0.00177
P3 -0.00124 0.00255 -0.00131
P4 -0.00017 0.00124 -0.00031
P5 0.00003 0.00015 0.00027
P6 -0.00167 0.00066 -0.00096
P7 -0.00070 -0.00116 -0.00028
P8 0.00016 -0.00065 0.00092
P9 -0.00004 0.00074 -0.00044
P10 -0.00007 -0.00266 -0.00141
P11 -0.00012 -0.00323 -0.00191
P12 0.00026 -0.00137 -0.00081
Cu1 0.00052 -0.00049 -0.00002
Cu2 -0.00172 0.00031 0.00095
Cu3 0.00011 -0.00006 -0.00003
Cu4 -0.00029 0.00021 -0.00087
Cu5 0.00104 -0.00050 -0.00044
Cu6 -0.00053 0.00005 0.00062
Cu7 -0.00004 0.00067 -0.00092
Cu8 -0.00054 0.00025 -0.00084
Cu9 -0.00018 0.00120 -0.00034
Cu10 -0.00002 -0.00036 0.00160
In1 -0.00326 -0.00039 -0.00090
In2 -0.00316 -0.00339 -0.00002
In3 0.00001 -0.00155 -0.00080
In4 0.00018 -0.00148 0.00062
In5 -0.00002 0.00044 0.00088
In6 0.00005 0.00167 -0.00009
In7 -0.00009 0.00048 -0.00057
In8 -0.00021 0.00085 0.00017
In9 0.00055 0.00011 0.00012
In10 -0.00044 -0.00007 0.00066

Na4 moved by -0.00015 0.01500 0.00001; energy -145069.534371
Li1 -0.00004 -0.00049 -0.00086
Li2 0.00004 0.00597 0.00000
Li3 -0.00008 -0.00034 -0.00096
Li4 -0.00008 -0.00122 0.00190
Li5 0.00023 0.00158 0.00044
Li6 0.00043 0.00035 0.00046
Li7 -0.00027 0.00074 -0.00018
Li8 0.00042 0.00062 -0.00013
Na1 0.00016 0.00011 -0.00147
Na2 -0.00020 0.00084 0.00078
Na3 -0.00012 -0.00041 0.00014
Na4 0.00048 -0.02577 -0.00135
Na5 0.00022 0.00074 0.00011
Na6 -0.00004 0.00613 0.00286
Na7 -0.00016 0.00128 0.00146
Na8 -0.00017 0.00105 -0.00059
P1 -0.00045 0.00003 0.00085
P2 0.00008 0.00650 0.00088
P3 0.00020 0.00610 -0.00199
P4 -0.00011 0.00200 0.00026
P5 0.00006 -0.00005 0.00014
P6 0.00046 -0.00022 -0.00191
P7 0.00014 0.00227 -0.00047
P8 0.00018 -0.00108 0.00063
P9 -0.00005 -0.00011 -0.00050
P10 -0.00007 -0.00291 -0.00143
P11 -0.00014 -0.00308 -0.00202
P12 0.00021 -0.00228 -0.00069
Cu1 0.00006 0.00042 0.00145
Cu2 -0.00013 0.00144 -0.00046
Cu3 0.00010 0.00014 0.00004
Cu4 -0.00039 0.00009 -0.00142
Cu5 0.00097 -0.00050 -0.00032
Cu6 -0.00049 0.00005 0.00053
Cu7 0.00005 0.00044 -0.00087
Cu8 -0.00050 0.00102 -0.00011
Cu9 -0.00019 0.00115 -0.00041
Cu10 -0.00001 -0.00046 0.00168
In1 -0.00022 0.00474 0.00555
In2 -0.00025 -0.00831 -0.00412
In3 0.00000 -0.00137 -0.00083
In4 -0.00024 -0.00085 0.00078
In5 -0.00003 0.00040 0.00154
In6 0.00005 0.00155 0.00003
In7 -0.00008 0.00082 -0.00007
In8 -0.00023 0.00096 0.00009
In9 0.00053 0.00023 0.00001
In10 -0.00040 -0.00035 0.00051

Na4 moved by 0.00015 -0.01500 -0.00001; energy -145069.534241
Li1 -0.00004 -0.00049 -0.00059
Li2 -0.00002 -0.00731 -0.00179
Li3 -0.00006 0.00079 0.00166
Li4 -0.00007 -0.00055 0.00136
Li5 0.00016 -0.00023 -0.00009
Li6 0.00047 0.00008 0.00047
Li7 -0.00028 0.00059 -0.00007
Li8 0.00041 -0.00032 0.00078
Na1 0.00019 -0.00070 0.00170
Na2 -0.00019 -0.00129 0.00076
Na3 -0.00012 -0.00051 0.00045
Na4 -0.00015 0.02539 0.00339
Na5 0.00022 0.00045 -0.00052
Na6 0.00005 -0.00466 -0.00384
Na7 -0.00016 0.00077 0.00127
Na8 -0.00017 0.00073 -0.00057
P1 -0.00030 0.00093 0.00222
P2 -0.00002 -0.00002 0.00259
P3 0.00026 -0.00099 -0.00059
P4 -0.00010 0.00048 -0.00086
P5 0.00003 0.00035 0.00041
P6 0.00053 0.00153 -0.00002
P7 0.00017 -0.00415 -0.00021
P8 0.00017 -0.00022 0.00121
P9 -0.00007 0.00159 -0.00039
P10 -0.00008 -0.00241 -0.00139
P11 -0.00014 -0.00339 -0.00179
P12 0.00038 -0.00046 -0.00093
Cu1 0.00003 -0.00137 -0.00148
Cu2 -0.00013 -0.00091 0.00238
Cu3 0.00010 -0.00026 -0.00010
Cu4 -0.00045 0.00033 -0.00031
Cu5 0.00109 -0.00048 -0.00056
Cu6 -0.00053 0.00005 0.00070
Cu7 -0.00007 0.00087 -0.00096
Cu8 -0.00052 -0.00051 -0.00158
Cu9 -0.00018 0.00125 -0.00027
Cu10 -0.00002 -0.00026 0.00152
In1 0.00017 -0.00588 -0.00762
In2 -0.00019 0.00161 0.00365
In3 0.00001 -0.00172 -0.00077
In4 -0.00022 -0.00211 0.00048
In5 -0.00002 0.00049 0.00023
In6 0.00003 0.00179 -0.00021
In7 -0.00007 0.00013 -0.00105
In8 -0.00021 0.00074 0.00025
In9 0.00056 0.00000 0.00023
In10 -0.00044 0.00022 0.00081

Na4 moved by -0.00002 -0.00004 0.01500; energy -145069.534345
Li1 -0.00005 -0.00041 0.00009
Li2 -0.00002 -0.00143 -0.00245
Li3 -0.00007 -0.00122 0.00184
Li4 -0.00007 -0.00120 0.00285
Li5 0.00019 0.00043 0.00010
Li6 0.00044 0.00026 0.00041
Li7 -0.00028 0.00071 0.00010
Li8 0.00041 0.00007 0.00057
Na1 0.00018 -0.00136 0.00121
Na2 -0.00019 -0.00105 0.00083
Na3 -0.00012 -0.00078 0.00052
Na4 0.00051 -0.00247 -0.02071
Na5 0.00021 0.00180 -0.00020
Na6 0.00000 0.00475 -0.00166
Na7 -0.00017 0.00171 0.00282
Na8 -0.00017 0.00090 -0.00066
P1 -0.00034 0.00046 0.00263
P2 -0.00001 0.00420 0.00552
P3 0.00023 0.00348 -0.00193
P4 -0.00011 0.00267 -0.00186
P5 0.00007 -0.00003 -0.00072
P6 0.00040 -0.00161 0.00108
P7 0.00016 -0.00289 0.00169
P8 0.00016 -0.00079 0.00148
P9 -0.00007 0.00136 -0.00054
P10 -0.00006 -0.00298 -0.00226
P11 -0.00013 -0.00359 -0.00307
P12 0.00037 -0.00124 -0.00084
Cu1 0.00004 0.00254 0.00427
Cu2 -0.00013 -0.00144 0.00239
Cu3 0.00010 -0.00012 -0.00006
Cu4 -0.00036 0.00012 -0.00061
Cu5 0.00101 -0.00029 -0.00057
Cu6 -0.00048 -0.00002 0.00057
Cu7 -0.00005 0.00089 -0.00091
Cu8 -0.00052 0.00005 -0.00119
Cu9 -0.00018 0.00115 -0.00041
Cu10 -0.00003 -0.00051 0.00154
In1 -0.00019 0.00478 -0.00402
In2 -0.00033 -0.00803 0.00894
In3 0.00000 -0.00154 -0.00082
In4 -0.00023 -0.00122 0.00207
In5 -0.00004 0.00119 0.00123
In6 0.00004 0.00159 -0.00027
In7 -0.00007 0.00026 -0.00071
In8 -0.00018 0.00081 0.00022
In9 0.00055 0.00037 0.00036
In10 -0.00043 -0.00039 0.00111

Na4 moved by 0.00002 0.00004 -0.01500; energy -145069.534326
Li1 -0.00004 -0.00058 -0.00154
Li2 0.00004 0.00031 0.00064
Li3 -0.00006 0.00171 -0.00116
Li4 -0.00008 -0.00057 0.00041
Li5 0.00020 0.00090 0.00026
Li6 0.00046 0.00016 0.00052
Li7 -0.00027 0.00062 -0.00035
Li8 0.00042 0.00022 0.00008
Na1 0.00017 0.00076 -0.00097
Na2 -0.00020 0.00060 0.00072
Na3 -0.00012 -0.00014 0.00007
Na4 -0.00018 0.00212 0.02274
Na5 0.00022 -0.00060 -0.00021
Na6 0.00002 -0.00336 0.00058
Na7 -0.00016 0.00034 -0.00008
Na8 -0.00016 0.00087 -0.00051
P1 -0.00042 0.00050 0.00044
P2 0.00007 0.00252 -0.00214
P3 0.00023 0.00171 -0.00042
P4 -0.00010 -0.00019 0.00126
P5 0.00003 0.00034 0.00126
P6 0.00059 0.00292 -0.00325
P7 0.00015 0.00066 -0.00226
P8 0.00018 -0.00051 0.00037
P9 -0.00006 0.00012 -0.00035
P10 -0.00008 -0.00234 -0.00057
P11 -0.00014 -0.00288 -0.00074
P12 0.00022 -0.00150 -0.00078
Cu1 0.00006 -0.00362 -0.00451
Cu2 -0.00013 0.00197 -0.00042
Cu3 0.00010 0.00001 0.00000
Cu4 -0.00048 0.00030 -0.00113
Cu5 0.00105 -0.00069 -0.00031
Cu6 -0.00053 0.00011 0.00065
Cu7 0.00004 0.00042 -0.00093
Cu8 -0.00051 0.00046 -0.00049
Cu9 -0.00018 0.00125 -0.00026
Cu10 -0.00001 -0.00021 0.00166
In1 0.00014 -0.00586 0.00206
In2 -0.00011 0.00126 -0.00918
In3 0.00001 -0.00155 -0.00078
In4 -0.00023 -0.00174 -0.00083
In5 -0.00002 -0.00031 0.00053
In6 0.00005 0.00176 0.00009
In7 -0.00007 0.00069 -0.00042
In8 -0.00025 0.00088 0.00011
In9 0.00055 -0.00015 -0.00012
In10 -0.00041 0.00025 0.00021

Na5 moved by 0.01500 0.00000 0.00000; energy -145069.534317
Li1 -0.00003 -0.00049 -0.00073
Li2 -0.00001 -0.00058 -0.00091
Li3 -0.00007 0.00023 0.00036
Li4 -0.00004 -0.00089 0.00163
Li5 0.00015 0.00066 0.00016
Li6 0.00037 0.00023 0.00047
Li7 -0.00031 0.00065 -0.00013
Li8 0.00042 0.00015 0.00032
Na1 0.00016 -0.00029 0.00011
Na2 -0.00018 -0.00023 0.00077
Na3 -0.00012 -0.00046 0.00029
Na4 0.00020 -0.00018 0.00098
Na5 -0.02445 0.00036 -0.00064
Na6 0.00371 0.00071 -0.00050
Na7 0.00338 0.00106 0.00133
Na8 -0.00019 0.00088 -0.00058
P1 -0.00039 0.00047 0.00155
P2 0.00022 0.00338 0.00167
P3 0.00222 0.00248 -0.00131
P4 0.00013 0.00124 -0.00030
P5 0.00008 0.00015 0.00028
P6 0.00050 0.00065 -0.00097
P7 0.00015 -0.00113 -0.00029
P8 0.00379 -0.00065 0.00090
P9 -0.00094 0.00073 -0.00044
P10 0.00939 -0.00253 -0.00101
P11 -0.00012 -0.00323 -0.00191
P12 0.00032 -0.00138 -0.00082
Cu1 0.00005 -0.00048 -0.00001
Cu2 -0.00014 0.00025 0.00099
Cu3 0.00006 -0.00006 -0.00003
Cu4 -0.00043 0.00020 -0.00087
Cu5 0.00100 -0.00050 -0.00042
Cu6 -0.00082 0.00006 0.00062
Cu7 -0.00002 0.00067 -0.00092
Cu8 -0.00144 0.00024 -0.00078
Cu9 -0.00087 0.00121 -0.00035
Cu10 -0.00002 -0.00036 0.00159
In1 -0.00002 -0.00052 -0.00099
In2 -0.00099 -0.00334 -0.00020
In3 0.00001 -0.00155 -0.00080
In4 -0.00023 -0.00148 0.00063
In5 -0.00002 0.00044 0.00088
In6 0.00004 0.00167 -0.00009
In7 0.00594 0.00061 -0.00053
In8 -0.00024 0.00085 0.00017
In9 0.00018 0.00010 0.00011
In10 -0.00044 -0.00007 0.00066

Na5 moved by -0.01500 0.00000 0.00000; energy -145069.534310
Li1 -0.00005 -0.00049 -0.00073
Li2 0.00002 -0.00058 -0.00091
Li3 -0.00007 0.00023 0.00036
Li4 -0.00011 -0.00089 0.00163
Li5 0.00025 0.00067 0.00019
Li6 0.00053 0.00018 0.00047
Li7 -0.00024 0.00067 -0.00013
Li8 0.00040 0.00015 0.00033
Na1 0.00019 -0.00029 0.00011
Na2 -0.00021 -0.00022 0.00077
Na3 -0.00012 -0.00046 0.00030
Na4 0.00014 -0.00019 0.00098
Na5 0.02488 0.00042 -0.00008
Na6 -0.00369 0.00063 -0.00064
Na7 -0.00371 0.00091 0.00149
Na8 -0.00015 0.00089 -0.00058
P1 -0.00036 0.00049 0.00152
P2 -0.00016 0.00339 0.00167
P3 -0.00176 0.00269 -0.00130
P4 -0.00034 0.00124 -0.00030
P5 0.00001 0.00015 0.00026
P6 0.00048 0.00066 -0.00098
P7 0.00016 -0.00113 -0.00028
P8 -0.00345 -0.00051 0.00074
P9 0.00081 0.00075 -0.00044
P10 -0.00953 -0.00263 -0.00133
P11 -0.00015 -0.00324 -0.00191
P12 0.00026 -0.00136 -0.00079
Cu1 0.00005 -0.00049 -0.00001
Cu2 -0.00012 0.00024 0.00100
Cu3 0.00013 -0.00006 -0.00003
Cu4 -0.00042 0.00022 -0.00087
Cu5 0.00106 -0.00047 -0.00045
Cu6 -0.00019 0.00002 0.00061
Cu7 0.00001 0.00064 -0.00092
Cu8 0.00042 0.00026 -0.00084
Cu9 0.00050 0.00119 -0.00035
Cu10 -0.00001 -0.00037 0.00161
In1 -0.00004 -0.00054 -0.00099
In2 0.00055 -0.00339 -0.00021
In3 0.00000 -0.00154 -0.00081
In4 -0.00023 -0.00148 0.00063
In5 -0.00003 0.00043 0.00089
In6 0.00004 0.00168 -0.00009
In7 -0.00609 0.00054 -0.00058
In8 -0.00020 0.00085 0.00016
In9 0.00091 0.00012 0.00013
In10 -0.00040 -0.00007 0.00066

Na5 moved by -0.00015 0.01500 0.00001; energy -145069.534281
Li1 -0.00004 -0.00049 -0.00123
Li2 0.00002 -0.00035 -0.00066
Li3 -0.00007 0.00025 0.00050
Li4 -0.00007 -0.00071 0.00028
Li5 0.00021 0.00022 -0.00054
Li6 0.00042 0.00241 -0.00165
Li7 -0.00027 0.00147 0.00145
Li8 0.00041 0.00009 0.00029
Na1 0.00016 0.00107 -0.00011
Na2 -0.00020 0.00049 0.00002
Na3 -0.00013 0.00026 0.00099
Na4 0.00017 -0.00004 0.00218
Na5 0.00043 -0.03288 -0.00206
Na6 0.00001 0.00177 0.00534
Na7 -0.00012 0.00415 -0.00465
Na8 -0.00018 0.00100 -0.00058
P1 -0.00028 0.00025 0.00156
P2 0.00003 0.00107 0.00009
P3 0.00014 0.01095 -0.00028
P4 -0.00010 -0.00064 0.00084
P5 0.00006 -0.00024 0.00057
P6 0.00049 0.00073 -0.00103
P7 0.00016 -0.00055 -0.00095
P8 0.00012 0.00207 -0.00173
P9 -0.00004 -0.00138 -0.00069
P10 -0.00013 -0.00085 0.00257
P11 -0.00014 -0.00275 -0.00119
P12 0.00025 -0.00140 -0.00056
Cu1 0.00006 -0.00045 -0.00007
Cu2 -0.00012 0.00050 0.00090
Cu3 0.00010 -0.00009 -0.00005
Cu4 -0.00042 0.00015 -0.00100
Cu5 0.00100 -0.00057 -0.00033
Cu6 -0.00065 0.00040 0.00078
Cu7 0.00003 0.00060 -0.00097
Cu8 -0.00052 -0.00025 -0.00333
Cu9 -0.00017 0.00077 0.00026
Cu10 -0.00001 -0.00048 0.00181
In1 -0.00001 -0.00041 0.00026
In2 -0.00022 0.00082 -0.00030
In3 0.00001 -0.00162 -0.00081
In4 -0.00023 -0.00131 0.00082
In5 -0.00002 0.00023 0.00079
In6 0.00005 0.00181 -0.00012
In7 -0.00011 0.01195 0.00127
In8 -0.00022 0.00084 0.00009
In9 0.00054 0.00118 0.00082
In10 -0.00042 -0.00006 0.00036

Na5 moved by 0.00015 -0.01500 -0.00001; energy -145069.534208
Li1 -0.00004 -0.00050 -0.00022
Li2 -0.00001 -0.00082 -0.00116
Li3 -0.00007 0.00021 0.00022
Li4 -0.00008 -0.00107 0.00298
Li5 0.00018 0.00111 0.00089
Li6 0.00048 -0.00195 0.00252
Li7 -0.00028 -0.00013 -0.00167
Li8 0.00041 0.00021 0.00036
Na1 0.00018 -0.00164 0.00033
Na2 -0.00018 -0.00094 0.00151
Na3 -0.00011 -0.00118 -0.00039
Na4 0.00017 -0.00033 -0.00022
Na5 0.00001 0.03476 0.00177
Na6 0.00000 -0.00034 -0.00642
Na7 -0.00021 -0.00212 0.00746
Na8 -0.00016 0.00078 -0.00058
P1 -0.00048 0.00071 0.00151
P2 0.00003 0.00571 0.00326
P3 0.00033 -0.00670 -0.00242
P4 -0.00010 0.00312 -0.00144
P5 0.00004 0.00054 -0.00003
P6 0.00050 0.00059 -0.00093
P7 0.00016 -0.00171 0.00039
P8 0.00023 -0.00333 0.00349
P9 -0.00008 0.00283 -0.00019
P10 -0.00002 -0.00451 -0.00538
P11 -0.00014 -0.00373 -0.00264
P12 0.00033 -0.00134 -0.00105
Cu1 0.00004 -0.00051 0.00005
Cu2 -0.00014 -0.00002 0.00109
Cu3 0.00010 -0.00002 -0.00001
Cu4 -0.00043 0.00027 -0.00073
Cu5 0.00106 -0.00041 -0.00054
Cu6 -0.00037 -0.00031 0.00045
Cu7 -0.00004 0.00071 -0.00087
Cu8 -0.00051 0.00074 0.00170
Cu9 -0.00020 0.00163 -0.00098
Cu10 -0.00002 -0.00024 0.00139
In1 -0.00004 -0.00065 -0.00225
In2 -0.00022 -0.00759 -0.00011
In3 0.00000 -0.00147 -0.00079
In4 -0.00023 -0.00165 0.00043
In5 -0.00003 0.00065 0.00098
In6 0.00004 0.00153 -0.00006
In7 -0.00004 -0.01077 -0.00236
In8 -0.00022 0.00086 0.00025
In9 0.00055 -0.00095 -0.00059
In10 -0.00042 -0.00007 0.00096

Na5 moved by -0.00002 -0.00004 0.01500; energy -145069.534167
Li1 -0.00004 -0.00052 -0.00087
Li2 0.00001 -0.00065 -0.00098
Li3 -0.00005 0.00032 0.00062
Li4 -0.00007 -0.00126 0.00127
Li5 0.00016 0.00101 0.00130
Li6 0.00056 -0.00196 0.00099
Li7 -0.00029 0.00234 0.00087
Li8 0.00041 0.00009 0.00074
Na1 0.00017 -0.00012 0.00024
Na2 -0.00019 -0.00066 0.00057
Na3 -0.00012 -0.00029 0.00033
Na4 0.00017 0.00013 0.00099
Na5 -0.00002 -0.00144 -0.03691
Na6 0.00007 0.00555 0.00351
Na7 -0.00024 -0.00374 0.00331
Na8 -0.00017 0.00093 -0.00050
P1 -0.00033 0.00095 0.00066
P2 0.00002 0.00353 0.00176
P3 0.00023 0.00324 -0.00057
P4 -0.00010 0.00099 0.00003
P5 0.00004 -0.00008 0.00016
P6 0.00052 0.00099 -0.00102
P7 0.00021 -0.00087 -0.00098
P8 0.00019 -0.00181 0.00407
P9 -0.00007 0.00036 0.00137
P10 0.00002 -0.00055 0.00655
P11 -0.00013 -0.00320 -0.00336
P12 0.00030 -0.00121 -0.00122
Cu1 0.00004 -0.00067 -0.00013
Cu2 -0.00017 -0.00008 0.00060
Cu3 0.00009 -0.00008 -0.00001
Cu4 -0.00039 0.00030 -0.00092
Cu5 0.00098 -0.00039 -0.00054
Cu6 -0.00039 0.00007 0.00140
Cu7 -0.00004 0.00086 -0.00088
Cu8 -0.00061 -0.00183 0.01071
Cu9 -0.00020 0.00121 0.00788
Cu10 -0.00003 -0.00035 0.00182
In1 -0.00003 -0.00071 -0.00103
In2 -0.00022 -0.00303 0.00068
In3 0.00001 -0.00173 -0.00074
In4 -0.00024 -0.00168 0.00062
In5 -0.00001 0.00028 0.00090
In6 0.00002 0.00201 -0.00014
In7 -0.00002 0.00179 -0.00730
In8 -0.00018 0.00078 0.00051
In9 0.00055 0.00098 0.00220
In10 -0.00043 0.00012 0.00137

Na5 moved by 0.00002 0.00004 -0.01500; energy -145069.534279
Li1 -0.00004 -0.00047 -0.00058
Li2 0.00001 -0.00051 -0.00083
Li3 -0.00008 0.00013 0.00008
Li4 -0.00008 -0.00051 0.00199
Li5 0.00024 0.00033 -0.00096
Li6 0.00034 0.00241 -0.00007
Li7 -0.00026 -0.00100 -0.00111
Li8 0.00041 0.00021 -0.00010
Na1 0.00017 -0.00046 -0.00001
Na2 -0.00019 0.00021 0.00097
Na3 -0.00012 -0.00063 0.00026
Na4 0.00017 -0.00050 0.00098
Na5 0.00046 0.00218 0.03649
Na6 -0.00005 -0.00421 -0.00455
Na7 -0.00009 0.00575 -0.00060
Na8 -0.00017 0.00084 -0.00066
P1 -0.00042 0.00001 0.00240
P2 0.00004 0.00323 0.00157
P3 0.00023 0.00190 -0.00204
P4 -0.00011 0.00149 -0.00063
P5 0.00005 0.00039 0.00038
P6 0.00047 0.00033 -0.00094
P7 0.00011 -0.00137 0.00045
P8 0.00015 0.00067 -0.00243
P9 -0.00005 0.00111 -0.00226
P10 -0.00016 -0.00459 -0.00897
P11 -0.00015 -0.00326 -0.00048
P12 0.00029 -0.00153 -0.00039
Cu1 0.00006 -0.00030 0.00011
Cu2 -0.00009 0.00055 0.00139
Cu3 0.00010 -0.00003 -0.00004
Cu4 -0.00046 0.00012 -0.00082
Cu5 0.00108 -0.00058 -0.00033
Cu6 -0.00063 0.00002 -0.00018
Cu7 0.00002 0.00045 -0.00096
Cu8 -0.00041 0.00247 -0.01295
Cu9 -0.00017 0.00123 -0.00818
Cu10 0.00000 -0.00038 0.00138
In1 -0.00002 -0.00036 -0.00095
In2 -0.00022 -0.00368 -0.00109
In3 0.00000 -0.00135 -0.00086
In4 -0.00022 -0.00129 0.00062
In5 -0.00005 0.00060 0.00087
In6 0.00006 0.00133 -0.00004
In7 -0.00013 -0.00092 0.00615
In8 -0.00025 0.00091 -0.00016
In9 0.00054 -0.00073 -0.00195
In10 -0.00041 -0.00024 -0.00004

Na6 moved by 0.01500 0.00000 0.00000; energy -145069.534327
Li1 -0.00005 -0.00049 -0.00072
Li2 0.00001 -0.00058 -0.00091
Li3 -0.00011 0.00023 0.00035
Li4 -0.00021 -0.00088 0.00163
Li5 -0.00015 0.00066 0.00020
Li6 0.00038 0.00021 0.00048
Li7 -0.00027 0.00066 -0.00012
Li8 0.00035 0.00015 0.00032
Na1 0.00017 -0.00029 0.00011
Na2 -0.00018 -0.00022 0.00077
Na3 -0.00012 -0.00046 0.00030
Na4 0.00301 -0.00024 0.00096
Na5 0.00391 0.00067 -0.00010
Na6 -0.02262 0.00037 -0.00025
Na7 -0.00025 0.00103 0.00137
Na8 -0.00017 0.00089 -0.00058
P1 -0.00031 0.00050 0.00151
P2 0.00001 0.00339 0.00168
P3 0.00716 0.00266 -0.00144
P4 -0.00033 0.00124 -0.00030
P5 0.00002 0.00016 0.00027
P6 0.00043 0.00067 -0.00097
P7 0.00656 -0.00109 -0.00040
P8 0.00080 -0.00078 0.00087
P9 0.00005 0.00074 -0.00045
P10 -0.00002 -0.00266 -0.00142
P11 -0.00013 -0.00324 -0.00191
P12 0.00027 -0.00137 -0.00080
Cu1 0.00006 -0.00049 -0.00001
Cu2 -0.00122 0.00024 0.00102
Cu3 0.00010 -0.00006 -0.00003
Cu4 -0.00042 0.00022 -0.00086
Cu5 0.00105 -0.00049 -0.00043
Cu6 -0.00043 0.00008 0.00061
Cu7 -0.00001 0.00065 -0.00092
Cu8 0.00390 0.00048 -0.00095
Cu9 -0.00018 0.00120 -0.00034
Cu10 -0.00001 -0.00037 0.00160
In1 -0.00004 -0.00054 -0.00100
In2 -0.00073 -0.00339 -0.00021
In3 -0.00001 -0.00155 -0.00080
In4 -0.00021 -0.00148 0.00062
In5 -0.00002 0.00044 0.00089
In6 0.00005 0.00167 -0.00009
In7 -0.00004 0.00048 -0.00054
In8 -0.00021 0.00084 0.00017
In9 0.00056 0.00012 0.00012
In10 -0.00042 -0.00006 0.00067

Na6 moved by -0.01500 0.00000 0.00000; energy -145069.534330
Li1 -0.00003 -0.00049 -0.00073
Li2 0.00001 -0.00058 -0.00090
Li3 -0.00003 0.00024 0.00037
Li4 0.00006 -0.00089 0.00162
Li5 0.00054 0.00065 0.00018
Li6 0.00052 0.00021 0.00046
Li7 -0.00027 0.00067 -0.00013
Li8 0.00048 0.00015 0.00033
Na1 0.00017 -0.00029 0.00011
Na2 -0.00020 -0.00024 0.00077
Na3 -0.00012 -0.00046 0.00029
Na4 -0.00268 -0.00021 0.00097
Na5 -0.00348 0.00059 -0.00023
Na6 0.02266 0.00106 -0.00081
Na7 -0.00007 0.00102 0.00135
Na8 -0.00017 0.00089 -0.00058
P1 -0.00044 0.00046 0.00156
P2 0.00004 0.00338 0.00167
P3 -0.00670 0.00211 -0.00079
P4 0.00012 0.00123 -0.00029
P5 0.00007 0.00014 0.00027
P6 0.00055 0.00065 -0.00098
P7 -0.00625 -0.00111 -0.00056
P8 -0.00045 -0.00058 0.00097
P9 -0.00017 0.00074 -0.00044
P10 -0.00013 -0.00266 -0.00140
P11 -0.00015 -0.00323 -0.00190
P12 0.00031 -0.00138 -0.00082
Cu1 0.00004 -0.00048 -0.00001
Cu2 0.00096 0.00026 0.00103
Cu3 0.00010 -0.00006 -0.00003
Cu4 -0.00042 0.00020 -0.00087
Cu5 0.00101 -0.00049 -0.00044
Cu6 -0.00059 0.00001 0.00061
Cu7 -0.00001 0.00066 -0.00092
Cu8 -0.00492 0.00026 -0.00082
Cu9 -0.00019 0.00120 -0.00034
Cu10 -0.00002 -0.00036 0.00160
In1 -0.00001 -0.00052 -0.00099
In2 0.00029 -0.00327 -0.00021
In3 0.00001 -0.00154 -0.00080
In4 -0.00025 -0.00148 0.00064
In5 -0.00003 0.00043 0.00088
In6 0.00004 0.00168 -0.00009
In7 -0.00011 0.00047 -0.00060
In8 -0.00023 0.00085 0.00017
In9 0.00053 0.00011 0.00012
In10 -0.00042 -0.00007 0.00065

Na6 moved by -0.00015 0.01500 0.00001; energy -145069.534248
Li1 -0.00004 -0.00042 -0.00113
Li2 0.00002 -0.00023 -0.00038
Li3 -0.00007 0.00022 0.00056
Li4 -0.00007 -0.00050 0.00069
Li5 0.00023 0.00256 -0.00459
Li6 0.00037 0.00130 0.00036
Li7 -0.00027 0.00063 0.00008
Li8 0.00040 0.00018 0.00015
Na1 0.00017 0.00039 -0.00021
Na2 -0.00020 0.00076 0.00061
Na3 -0.00013 0.00001 0.00052
Na4 0.00013 0.00518 0.00502
Na5 0.00022 0.00164 0.00470
Na6 -0.00011 -0.03916 0.00427
Na7 -0.00016 -0.00007 0.00030
Na8 -0.00018 0.00094 -0.00059
P1 -0.00040 -0.00016 0.00176
P2 0.00005 0.00085 0.00097
P3 0.00041 0.00550 -0.00361
P4 -0.00009 -0.00023 0.00089
P5 0.00005 -0.00026 0.00055
P6 0.00048 0.00068 -0.00156
P7 0.00006 0.00120 -0.00213
P8 0.00019 0.01112 0.00150
P9 -0.00004 -0.00047 -0.00132
P10 -0.00007 -0.00270 -0.00238
P11 -0.00014 -0.00263 -0.00112
P12 0.00023 -0.00151 -0.00067
Cu1 0.00006 -0.00039 -0.00009
Cu2 -0.00010 0.00011 0.00375
Cu3 0.00010 -0.00011 -0.00003
Cu4 -0.00045 0.00007 -0.00102
Cu5 0.00107 -0.00057 -0.00031
Cu6 -0.00046 0.00034 -0.00009
Cu7 0.00004 0.00043 -0.00088
Cu8 -0.00041 0.00589 -0.00430
Cu9 -0.00019 0.00119 -0.00018
Cu10 -0.00001 -0.00041 0.00171
In1 -0.00001 0.00008 0.00049
In2 -0.00026 0.00731 -0.00545
In3 0.00001 -0.00163 -0.00082
In4 -0.00023 -0.00123 0.00095
In5 -0.00003 0.00037 0.00076
In6 0.00006 0.00184 -0.00019
In7 -0.00013 0.00108 0.00173
In8 -0.00023 0.00077 0.00005
In9 0.00054 0.00030 0.00036
In10 -0.00042 -0.00022 0.00028

Na6 moved by 0.00015 -0.01500 -0.00001; energy -145069.534156
Li1 -0.00004 -0.00056 -0.00033
Li2 0.00000 -0.00094 -0.00144
Li3 -0.00006 0.00025 0.00016
Li4 -0.00008 -0.00127 0.00257
Li5 0.00016 -0.00121 0.00487
Li6 0.00053 -0.00086 0.00057
Li7 -0.00028 0.00070 -0.00034
Li8 0.00043 0.00011 0.00050
Na1 0.00017 -0.00097 0.00044
Na2 -0.00018 -0.00122 0.00094
Na3 -0.00011 -0.00093 0.00007
Na4 0.00021 -0.00561 -0.00311
Na5 0.00021 -0.00047 -0.00507
Na6 0.00014 0.03989 -0.00549
Na7 -0.00017 0.00212 0.00243
Na8 -0.00016 0.00083 -0.00058
P1 -0.00035 0.00112 0.00131
P2 0.00001 0.00595 0.00236
P3 0.00006 -0.00048 0.00110
P4 -0.00012 0.00270 -0.00149
P5 0.00005 0.00056 -0.00001
P6 0.00050 0.00065 -0.00037
P7 0.00025 -0.00346 0.00163
P8 0.00016 -0.01155 0.00035
P9 -0.00008 0.00195 0.00044
P10 -0.00007 -0.00262 -0.00045
P11 -0.00014 -0.00384 -0.00270
P12 0.00035 -0.00123 -0.00094
Cu1 0.00004 -0.00058 0.00008
Cu2 -0.00016 0.00041 -0.00170
Cu3 0.00010 0.00000 -0.00003
Cu4 -0.00039 0.00035 -0.00072
Cu5 0.00099 -0.00041 -0.00056
Cu6 -0.00057 -0.00024 0.00131
Cu7 -0.00006 0.00088 -0.00095
Cu8 -0.00061 -0.00520 0.00250
Cu9 -0.00018 0.00120 -0.00050
Cu10 -0.00002 -0.00031 0.00149
In1 -0.00004 -0.00115 -0.00249
In2 -0.00018 -0.01418 0.00524
In3 0.00000 -0.00146 -0.00079
In4 -0.00022 -0.00173 0.00030
In5 -0.00002 0.00050 0.00101
In6 0.00003 0.00150 0.00001
In7 -0.00002 -0.00011 -0.00286
In8 -0.00021 0.00092 0.00028
In9 0.00056 -0.00007 -0.00012
In10 -0.00042 0.00009 0.00104

Na6 moved by -0.00002 -0.00004 0.01500; energy -145069.534090
Li1 -0.00005 -0.00044 0.00001
Li2 0.00000 -0.00074 -0.00124
Li3 -0.00006 0.00077 0.00123
Li4 -0.00008 -0.00085 0.00294
Li5 0.00016 -0.00384 0.00346
Li6 0.00045 0.00038 0.00063
Li7 -0.00028 0.00074 0.00001
Li8 0.00041 -0.00045 0.00100
Na1 0.00017 -0.00108 0.00015
Na2 -0.00019 -0.00055 0.00084
Na3 -0.00012 -0.00083 0.00032
Na4 0.00016 0.00316 -0.00012
Na5 0.00028 0.00651 0.00383
Na6 0.00034 0.00582 -0.04448
Na7 -0.00017 0.00109 0.00518
Na8 -0.00018 0.00078 -0.00059
P1 -0.00038 0.00021 0.00224
P2 0.00002 0.00497 0.00371
P3 -0.00014 0.00164 0.00727
P4 -0.00011 0.00305 -0.00187
P5 0.00004 0.00048 -0.00051
P6 0.00050 0.00109 -0.00061
P7 0.00023 -0.00188 0.00784
P8 0.00007 -0.00140 0.00295
P9 -0.00007 0.00130 -0.00018
P10 -0.00007 -0.00361 -0.00329
P11 -0.00014 -0.00370 -0.00289
P12 0.00035 -0.00066 -0.00115
Cu1 0.00003 -0.00070 -0.00012
Cu2 -0.00017 0.00244 0.01482
Cu3 0.00010 -0.00006 -0.00001
Cu4 -0.00042 0.00011 -0.00070
Cu5 0.00108 -0.00034 -0.00054
Cu6 -0.00037 -0.00009 0.00033
Cu7 -0.00005 0.00084 -0.00089
Cu8 -0.00057 -0.00315 -0.00115
Cu9 -0.00018 0.00120 -0.00022
Cu10 -0.00003 -0.00041 0.00155
In1 -0.00006 -0.00005 -0.00261
In2 -0.00018 -0.01260 0.00106
In3 0.00001 -0.00172 -0.00078
In4 -0.00023 -0.00174 0.00081
In5 -0.00003 0.00089 0.00098
In6 0.00003 0.00151 -0.00030
In7 -0.00009 0.00079 -0.00097
In8 -0.00018 0.00072 0.00025
In9 0.00056 0.00025 0.00060
In10 -0.00044 0.00006 0.00115

Na6 moved by 0.00002 0.00004 -0.01500; energy -145069.534239
Li1 -0.00004 -0.00054 -0.00147
Li2 0.00002 -0.00043 -0.00058
Li3 -0.00007 -0.00031 -0.00054
Li4 -0.00007 -0.00093 0.00032
Li5 0.00024 0.00529 -0.00318
Li6 0.00045 0.00004 0.00030
Li7 -0.00027 0.00059 -0.00026
Li8 0.00041 0.00075 -0.00036
Na1 0.00017 0.00050 0.00008
Na2 -0.00020 0.00009 0.00070
Na3 -0.00012 -0.00010 0.00027
Na4 0.00018 -0.00352 0.00213
Na5 0.00015 -0.00524 -0.00423
Na6 -0.00030 -0.00420 0.04429
Na7 -0.00016 0.00094 -0.00237
Na8 -0.00016 0.00099 -0.00058
P1 -0.00037 0.00076 0.00083
P2 0.00004 0.00180 -0.00037
P3 0.00059 0.00323 -0.00968
P4 -0.00010 -0.00058 0.00128
P5 0.00005 -0.00017 0.00106
P6 0.00048 0.00022 -0.00133
P7 0.00008 -0.00026 -0.00880
P8 0.00028 0.00003 -0.00112
P9 -0.00006 0.00018 -0.00070
P10 -0.00008 -0.00173 0.00043
P11 -0.00014 -0.00277 -0.00093
P12 0.00024 -0.00209 -0.00046
Cu1 0.00007 -0.00027 0.00011
Cu2 -0.00009 -0.00207 -0.01353
Cu3 0.00010 -0.00006 -0.00005
Cu4 -0.00043 0.00031 -0.00104
Cu5 0.00098 -0.00064 -0.00033
Cu6 -0.00065 0.00018 0.00089
Cu7 0.00003 0.00047 -0.00095
Cu8 -0.00045 0.00362 -0.00051
Cu9 -0.00019 0.00120 -0.00045
Cu10 0.00000 -0.00031 0.00165
In1 0.00001 -0.00103 0.00064
In2 -0.00026 0.00583 -0.00144
In3 0.00000 -0.00137 -0.00083
In4 -0.00023 -0.00122 0.00042
In5 -0.00003 -0.00002 0.00078
In6 0.00005 0.00184 0.00012
In7 -0.00006 0.00017 -0.00017
In8 -0.00025 0.00097 0.00009
In9 0.00053 -0.00002 -0.00035
In10 -0.00039 -0.00018 0.00017

Na7 moved by 0.01500 0.00000 0.00000; energy -145069.534236
Li1 -0.00006 -0.00049 -0.00072
Li2 0.00000 -0.00058 -0.00091
Li3 -0.00004 0.00023 0.00036
Li4 0.00693 -0.00085 0.00163
Li5 0.00020 0.00066 0.00018
Li6 0.00045 0.00021 0.00047
Li7 -0.00039 0.00067 -0.00013
Li8 0.00042 0.00014 0.00033
Na1 0.00017 -0.00029 0.00011
Na2 -0.00020 -0.00023 0.00077
Na3 -0.00011 -0.00046 0.00029
Na4 0.00011 -0.00019 0.00098
Na5 0.00376 0.00071 -0.00031
Na6 -0.00008 0.00070 -0.00052
Na7 -0.03484 0.00085 0.00083
Na8 -0.00017 0.00089 -0.00058
P1 -0.00039 0.00048 0.00154
P2 -0.00011 0.00339 0.00167
P3 0.00713 0.00255 -0.00131
P4 0.00027 0.00125 -0.00029
P5 0.00004 0.00015 0.00027
P6 0.00050 0.00066 -0.00098
P7 0.00018 -0.00113 -0.00028
P8 0.00019 -0.00065 0.00093
P9 0.00010 0.00074 -0.00045
P10 -0.00031 -0.00287 -0.00140
P11 0.01632 -0.00323 -0.00136
P12 0.00028 -0.00137 -0.00081
Cu1 0.00004 -0.00048 -0.00001
Cu2 -0.00014 0.00024 0.00099
Cu3 0.00009 -0.00006 -0.00003
Cu4 -0.00043 0.00021 -0.00087
Cu5 0.00102 -0.00049 -0.00044
Cu6 -0.00051 0.00004 0.00061
Cu7 0.00000 0.00065 -0.00092
Cu8 -0.00051 0.00025 -0.00084
Cu9 0.00213 0.00138 -0.00023
Cu10 -0.00007 -0.00036 0.00160
In1 -0.00003 -0.00053 -0.00099
In2 -0.00091 -0.00336 -0.00022
In3 0.00000 -0.00155 -0.00080
In4 -0.00034 -0.00148 0.00063
In5 -0.00002 0.00044 0.00089
In6 0.00003 0.00167 -0.00009
In7 0.00007 0.00048 -0.00056
In8 -0.00056 0.00085 0.00017
In9 0.00067 0.00011 0.00011
In10 -0.00093 -0.00006 0.00063

Na7 moved by -0.01500 0.00000 0.00000; energy -145069.534241
Li1 -0.00002 -0.00049 -0.00073
Li2 0.00001 -0.00058 -0.00091
Li3 -0.00010 0.00023 0.00036
Li4 -0.00708 -0.00111 0.00166
Li5 0.00020 0.00066 0.00018
Li6 0.00045 0.00021 0.00047
Li7 -0.00016 0.00066 -0.00013
Li8 0.00041 0.00015 0.00032
Na1 0.00017 -0.00029 0.00012
Na2 -0.00019 -0.00023 0.00077
Na3 -0.00013 -0.00046 0.00029
Na4 0.00023 -0.00018 0.00098
Na5 -0.00333 0.00056 -0.00018
Na6 0.00010 0.00070 -0.00051
Na7 0.03452 0.00154 0.00148
Na8 -0.00017 0.00089 -0.00058
P1 -0.00036 0.00048 0.00153
P2 0.00017 0.00338 0.00167
P3 -0.00667 0.00228 -0.00172
P4 -0.00048 0.00122 -0.00031
P5 0.00005 0.00015 0.00027
P6 0.00049 0.00066 -0.00098
P7 0.00014 -0.00113 -0.00028
P8 0.00016 -0.00064 0.00092
P9 -0.00022 0.00074 -0.00044
P10 0.00016 -0.00259 -0.00143
P11 -0.01660 -0.00328 -0.00163
P12 0.00030 -0.00138 -0.00081
Cu1 0.00006 -0.00048 -0.00001
Cu2 -0.00012 0.00024 0.00099
Cu3 0.00011 -0.00005 -0.00003
Cu4 -0.00041 0.00021 -0.00087
Cu5 0.00104 -0.00049 -0.00044
Cu6 -0.00051 0.00005 0.00061
Cu7 -0.00001 0.00066 -0.00092
Cu8 -0.00051 0.00025 -0.00084
Cu9 -0.00250 0.00113 -0.00038
Cu10 0.00003 -0.00036 0.00160
In1 -0.00002 -0.00053 -0.00099
In2 0.00047 -0.00328 -0.00017
In3 0.00000 -0.00154 -0.00080
In4 -0.00012 -0.00148 0.00063
In5 -0.00003 0.00043 0.00088
In6 0.00005 0.00168 -0.00008
In7 -0.00022 0.00047 -0.00057
In8 0.00012 0.00084 0.00017
In9 0.00042 0.00011 0.00013
In10 0.00010 -0.00005 0.00064

Na7 moved by -0.00015 0.01500 0.00001; energy -145069.534181
Li1 -0.00004 -0.00035 -0.00162
Li2 0.00001 -0.00043 -0.00075
Li3 -0.00007 0.00024 0.00053
Li4 0.00000 0.00717 -0.00037
Li5 0.00020 0.00055 0.00002
Li6 0.00045 0.00021 0.00038
Li7 -0.00028 0.00145 0.00029
Li8 0.00041 0.00015 0.00026
Na1 0.00017 0.00028 0.00063
Na2 -0.00020 0.00010 0.00065
Na3 -0.00013 0.00041 0.00039
Na4 0.00017 0.00007 0.00168
Na5 0.00026 0.00374 -0.00497
Na6 0.00001 -0.00040 -0.00044
Na7 -0.00017 -0.04368 -0.00373
Na8 -0.00018 0.00092 -0.00051
P1 -0.00040 0.00046 0.00128
P2 0.00003 0.00230 0.00030
P3 0.00026 0.00556 0.00031
P4 -0.00007 -0.00313 -0.00053
P5 0.00004 -0.00024 0.00084
P6 0.00050 0.00082 -0.00109
P7 0.00016 -0.00074 -0.00075
P8 0.00015 -0.00081 0.00148
P9 -0.00005 -0.00078 0.00010
P10 -0.00016 0.01989 -0.00183
P11 -0.00032 -0.00266 -0.00051
P12 0.00026 -0.00135 -0.00077
Cu1 0.00005 -0.00053 -0.00014
Cu2 -0.00013 0.00030 0.00084
Cu3 0.00009 -0.00028 -0.00056
Cu4 -0.00043 0.00016 -0.00103
Cu5 0.00103 -0.00048 -0.00041
Cu6 -0.00047 0.00012 0.00054
Cu7 0.00001 0.00062 -0.00082
Cu8 -0.00052 0.00021 -0.00090
Cu9 -0.00010 0.00339 0.00271
Cu10 -0.00001 -0.00037 0.00200
In1 -0.00001 -0.00046 -0.00016
In2 -0.00023 0.00535 0.00754
In3 0.00001 -0.00177 -0.00075
In4 -0.00023 -0.00150 0.00079
In5 -0.00002 0.00008 0.00056
In6 0.00005 0.00226 -0.00031
In7 -0.00008 0.00132 -0.00221
In8 -0.00020 0.00068 0.00006
In9 0.00053 0.00083 0.00212
In10 -0.00041 0.00022 -0.00119

Na7 moved by 0.00015 -0.01500 -0.00001; energy -145069.534156
Li1 -0.00005 -0.00063 0.00018
Li2 0.00000 -0.00074 -0.00106
Li3 -0.00007 0.00022 0.00019
Li4 -0.00015 -0.00905 0.00365
Li5 0.00020 0.00078 0.00034
Li6 0.00045 0.00021 0.00055
Li7 -0.00027 -0.00011 -0.00054
Li8 0.00041 0.00015 0.00039
Na1 0.00017 -0.00087 -0.00041
Na2 -0.00019 -0.00056 0.00090
Na3 -0.00011 -0.00135 0.00020
Na4 0.00017 -0.00044 0.00030
Na5 0.00017 -0.00253 0.00450
Na6 0.00001 0.00179 -0.00059
Na7 -0.00016 0.04435 0.00663
Na8 -0.00016 0.00085 -0.00065
P1 -0.00036 0.00050 0.00179
P2 0.00003 0.00446 0.00304
P3 0.00020 -0.00048 -0.00295
P4 -0.00014 0.00566 -0.00005
P5 0.00005 0.00055 -0.00031
P6 0.00049 0.00049 -0.00087
P7 0.00015 -0.00151 0.00018
P8 0.00020 -0.00049 0.00037
P9 -0.00008 0.00227 -0.00099
P10 0.00001 -0.02389 -0.00086
P11 0.00004 -0.00380 -0.00345
P12 0.00032 -0.00139 -0.00085
Cu1 0.00005 -0.00043 0.00012
Cu2 -0.00012 0.00019 0.00114
Cu3 0.00010 0.00017 0.00051
Cu4 -0.00042 0.00026 -0.00070
Cu5 0.00103 -0.00049 -0.00047
Cu6 -0.00054 -0.00003 0.00068
Cu7 -0.00002 0.00069 -0.00102
Cu8 -0.00050 0.00030 -0.00077
Cu9 -0.00027 -0.00092 -0.00330
Cu10 -0.00002 -0.00035 0.00120
In1 -0.00004 -0.00060 -0.00182
In2 -0.00021 -0.01217 -0.00817
In3 0.00000 -0.00132 -0.00085
In4 -0.00023 -0.00146 0.00046
In5 -0.00003 0.00079 0.00122
In6 0.00004 0.00109 0.00014
In7 -0.00007 -0.00035 0.00109
In8 -0.00023 0.00101 0.00027
In9 0.00056 -0.00059 -0.00187
In10 -0.00043 -0.00032 0.00249

Na7 moved by -0.00002 -0.00004 0.01500; energy -145069.534216
Li1 -0.00004 -0.00062 -0.00135
Li2 0.00002 -0.00036 -0.00058
Li3 -0.00006 0.00025 0.00061
Li4 -0.00011 -0.00299 -0.00212
Li5 0.00019 0.00063 0.00028
Li6 0.00048 0.00012 0.00037
Li7 -0.00028 0.00078 0.00001
Li8 0.00040 0.00015 0.00064
Na1 0.00017 0.00067 -0.00014
Na2 -0.00020 0.00017 0.00060
Na3 -0.00012 -0.00007 0.00038
Na4 0.00017 -0.00009 0.00243
Na5 0.00013 -0.00544 0.00176
Na6 0.00002 -0.00037 0.00321
Na7 -0.00043 -0.00384 -0.03806
Na8 -0.00017 0.00114 -0.00059
P1 -0.00035 0.00021 0.00070
P2 0.00003 0.00078 -0.00061
P3 0.00045 0.00223 0.00773
P4 -0.00010 0.00068 0.00149
P5 0.00004 -0.00042 0.00063
P6 0.00051 0.00125 -0.00146
P7 0.00017 -0.00057 -0.00087
P8 0.00016 -0.00002 0.00039
P9 -0.00005 0.00000 0.00001
P10 -0.00005 0.00023 0.00025
P11 -0.00003 -0.00394 0.01089
P12 0.00025 -0.00177 -0.00106
Cu1 0.00005 -0.00050 -0.00019
Cu2 -0.00014 0.00021 0.00067
Cu3 0.00010 -0.00009 0.00016
Cu4 -0.00042 0.00031 -0.00107
Cu5 0.00095 -0.00057 -0.00043
Cu6 -0.00053 0.00016 0.00093
Cu7 0.00004 0.00060 -0.00096
Cu8 -0.00051 0.00021 -0.00090
Cu9 -0.00012 0.00406 0.00041
Cu10 -0.00002 -0.00054 0.00147
In1 -0.00001 -0.00070 0.00069
In2 -0.00025 0.00836 0.00304
In3 -0.00001 -0.00155 -0.00090
In4 -0.00023 -0.00186 0.00087
In5 -0.00002 -0.00018 0.00074
In6 0.00004 0.00200 0.00040
In7 -0.00007 0.00043 -0.00148
In8 -0.00020 0.00186 0.00202
In9 0.00054 0.00097 -0.00021
In10 -0.00043 -0.00204 0.00913

Na7 moved by 0.00002 0.00004 -0.01500; energy -145069.534191
Li1 -0.00004 -0.00036 -0.00009
Li2 0.00000 -0.00080 -0.00124
Li3 -0.00007 0.00021 0.00011
Li4 -0.00004 0.00129 0.00534
Li5 0.00020 0.00070 0.00007
Li6 0.00042 0.00030 0.00056
Li7 -0.00027 0.00055 -0.00026
Li8 0.00042 0.00014 0.00000
Na1 0.00017 -0.00125 0.00037
Na2 -0.00019 -0.00062 0.00094
Na3 -0.00012 -0.00086 0.00021
Na4 0.00017 -0.00028 -0.00047
Na5 0.00030 0.00669 -0.00215
Na6 0.00000 0.00177 -0.00433
Na7 0.00010 0.00626 0.04051
Na8 -0.00017 0.00063 -0.00057
P1 -0.00041 0.00075 0.00237
P2 0.00003 0.00598 0.00395
P3 0.00000 0.00265 -0.01066
P4 -0.00011 0.00179 -0.00209
P5 0.00005 0.00073 -0.00009
P6 0.00048 0.00007 -0.00050
P7 0.00014 -0.00168 0.00031
P8 0.00018 -0.00128 0.00147
P9 -0.00008 0.00148 -0.00090
P10 -0.00009 -0.00568 -0.00311
P11 -0.00025 -0.00255 -0.01415
P12 0.00033 -0.00097 -0.00056
Cu1 0.00005 -0.00047 0.00018
Cu2 -0.00012 0.00027 0.00132
Cu3 0.00010 -0.00002 -0.00022
Cu4 -0.00043 0.00010 -0.00066
Cu5 0.00111 -0.00041 -0.00045
Cu6 -0.00049 -0.00007 0.00029
Cu7 -0.00006 0.00071 -0.00087
Cu8 -0.00051 0.00030 -0.00078
Cu9 -0.00024 -0.00164 -0.00110
Cu10 -0.00001 -0.00018 0.00173
In1 -0.00004 -0.00036 -0.00268
In2 -0.00020 -0.01520 -0.00353
In3 0.00002 -0.00154 -0.00070
In4 -0.00023 -0.00110 0.00038
In5 -0.00004 0.00105 0.00103
In6 0.00004 0.00135 -0.00058
In7 -0.00008 0.00052 0.00036
In8 -0.00023 -0.00016 -0.00166
In9 0.00055 -0.00074 0.00045
In10 -0.00041 0.00187 -0.00761

Na8 moved by 0.01500 0.00000 0.00000; energy -145069.534170
Li1 -0.00007 -0.00052 -0.00073
Li2 0.00000 -0.00057 -0.00092
Li3 -0.00009 0.00022 0.00037
Li4 -0.00005 -0.00090 0.00162
Li5 0.00020 0.00062 0.00018
Li6 0.00045 0.00021 0.00047
Li7 -0.00009 0.00066 -0.00015
Li8 0.00022 0.00003 0.00038
Na1 0.00017 -0.00028 0.00012
Na2 -0.00019 -0.00022 0.00077
Na3 -0.00012 -0.00043 0.00030
Na4 0.00017 -0.00019 0.00098
Na5 0.00020 0.00059 -0.00021
Na6 0.00001 0.00069 -0.00053
Na7 -0.00017 0.00101 0.00137
Na8 -0.04348 -0.00538 0.00400
P1 -0.00031 0.00052 0.00163
P2 0.00003 0.00338 0.00167
P3 0.00021 0.00257 -0.00131
P4 -0.00012 0.00126 -0.00032
P5 -0.00095 0.00019 0.00023
P6 0.00051 0.00067 -0.00096
P7 0.00016 -0.00112 -0.00029
P8 0.00023 -0.00066 0.00090
P9 -0.00007 0.00072 -0.00044
P10 0.00014 -0.00260 -0.00137
P11 0.00014 -0.00322 -0.00190
P12 0.01103 -0.00063 -0.00555
Cu1 0.00006 -0.00045 0.00001
Cu2 -0.00013 0.00024 0.00100
Cu3 0.00004 -0.00004 -0.00002
Cu4 -0.00080 0.00025 -0.00088
Cu5 0.00010 -0.00011 0.00014
Cu6 -0.00058 0.00011 0.00056
Cu7 0.00012 0.00065 -0.00084
Cu8 -0.00050 0.00025 -0.00084
Cu9 -0.00048 0.00121 -0.00032
Cu10 0.00924 0.00047 0.00143
In1 -0.00005 -0.00050 -0.00098
In2 -0.00024 -0.00338 -0.00018
In3 0.00934 0.00102 0.00018
In4 -0.00023 -0.00150 0.00062
In5 -0.00039 0.00039 0.00087
In6 0.00812 0.00348 -0.00141
In7 -0.00005 0.00049 -0.00058
In8 -0.00072 0.00077 0.00016
In9 0.00936 0.00003 0.00006
In10 -0.00037 -0.00008 0.00066

Na8 moved by -0.01500 0.00000 0.00000; energy -145069.534176
Li1 -0.00001 -0.00047 -0.00072
Li2 0.00001 -0.00059 -0.00090
Li3 -0.00004 0.00024 0.00035
Li4 -0.00010 -0.00087 0.00163
Li5 0.00019 0.00072 0.00017
Li6 0.00045 0.00021 0.00046
Li7 -0.00045 0.00067 -0.00011
Li8 0.00061 0.00029 0.00025
Na1 0.00017 -0.00030 0.00011
Na2 -0.00020 -0.00024 0.00077
Na3 -0.00013 -0.00049 0.00028
Na4 0.00017 -0.00018 0.00099
Na5 0.00023 0.00061 -0.00021
Na6 0.00000 0.00071 -0.00052
Na7 -0.00016 0.00103 0.00137
Na8 0.04323 0.00727 -0.00534
P1 -0.00044 0.00043 0.00143
P2 0.00003 0.00339 0.00167
P3 0.00025 0.00252 -0.00130
P4 -0.00009 0.00122 -0.00028
P5 0.00105 0.00010 0.00032
P6 0.00047 0.00065 -0.00099
P7 0.00015 -0.00113 -0.00028
P8 0.00012 -0.00064 0.00094
P9 -0.00005 0.00076 -0.00045
P10 -0.00029 -0.00271 -0.00144
P11 -0.00042 -0.00325 -0.00192
P12 -0.01049 -0.00224 0.00449
Cu1 0.00004 -0.00051 -0.00003
Cu2 -0.00013 0.00025 0.00099
Cu3 0.00016 -0.00007 -0.00003
Cu4 -0.00004 0.00018 -0.00086
Cu5 0.00194 -0.00089 -0.00106
Cu6 -0.00044 -0.00003 0.00066
Cu7 -0.00014 0.00066 -0.00100
Cu8 -0.00052 0.00025 -0.00083
Cu9 0.00011 0.00119 -0.00035
Cu10 -0.00927 -0.00159 0.00185
In1 0.00000 -0.00056 -0.00100
In2 -0.00020 -0.00334 -0.00023
In3 -0.00934 -0.00379 -0.00161
In4 -0.00023 -0.00146 0.00063
In5 0.00034 0.00048 0.00091
In6 -0.00803 0.00012 0.00103
In7 -0.00010 0.00046 -0.00056
In8 0.00028 0.00096 0.00019
In9 -0.00826 0.00001 -0.00016
In10 -0.00046 -0.00005 0.00066

Na8 moved by -0.00015 0.01500 0.00001; energy -145069.534188
Li1 -0.00005 -0.00014 -0.00048
Li2 0.00001 -0.00079 -0.00078
Li3 -0.00007 0.00068 0.00011
Li4 -0.00008 -0.00038 0.00186
Li5 0.00018 0.00073 0.00005
Li6 0.00045 0.00012 0.00047
Li7 -0.00026 0.00045 -0.00034
Li8 0.00043 0.00295 -0.00353
Na1 0.00017 -0.00044 0.00001
Na2 -0.00019 -0.00028 0.00073
Na3 -0.00012 -0.00069 -0.00004
Na4 0.00017 -0.00002 0.00099
Na5 0.00021 0.00071 -0.00016
Na6 0.00001 0.00076 -0.00062
Na7 -0.00016 0.00106 0.00162
Na8 -0.00612 -0.04069 -0.00235
P1 -0.00065 0.00133 0.00205
P2 0.00003 0.00323 0.00160
P3 0.00024 0.00210 -0.00137
P4 -0.00008 0.00069 0.00010
P5 0.00003 -0.00067 0.00125
P6 0.00051 0.00017 -0.00095
P7 0.00014 -0.00147 -0.00010
P8 0.00022 -0.00044 0.00076
P9 -0.00007 0.00104 -0.00033
P10 -0.00009 -0.00195 -0.00163
P11 -0.00013 -0.00429 -0.00301
P12 0.00162 0.00013 -0.00389
Cu1 0.00006 -0.00070 -0.00015
Cu2 -0.00012 0.00026 0.00117
Cu3 0.00011 -0.00002 -0.00038
Cu4 -0.00048 -0.00059 -0.00146
Cu5 0.00144 -0.00107 0.00127
Cu6 -0.00054 -0.00006 0.00016
Cu7 -0.00005 0.00061 -0.00065
Cu8 -0.00052 0.00026 -0.00082
Cu9 -0.00019 0.00095 -0.00061
Cu10 0.00090 0.01038 -0.00119
In1 -0.00004 -0.00044 -0.00111
In2 -0.00022 -0.00289 -0.00053
In3 0.00212 0.00901 0.00891
In4 -0.00025 -0.00160 0.00059
In5 0.00005 0.00254 0.00120
In6 0.00164 0.00755 -0.01032
In7 -0.00007 0.00015 -0.00049
In8 -0.00031 0.01142 0.00395
In9 0.00050 -0.00023 0.00839
In10 -0.00039 0.00051 0.00002

Na8 moved by 0.00015 -0.01500 -0.00001; energy -145069.534182
Li1 -0.00003 -0.00084 -0.00097
Li2 0.00001 -0.00037 -0.00103
Li3 -0.00007 -0.00022 0.00061
Li4 -0.00007 -0.00139 0.00140
Li5 0.00021 0.00060 0.00031
Li6 0.00045 0.00030 0.00046
Li7 -0.00029 0.00088 0.00009
Li8 0.00040 -0.00271 0.00427
Na1 0.00017 -0.00015 0.00021
Na2 -0.00020 -0.00017 0.00081
Na3 -0.00012 -0.00023 0.00062
Na4 0.00017 -0.00035 0.00097
Na5 0.00022 0.00049 -0.00026
Na6 0.00001 0.00065 -0.00042
Na7 -0.00016 0.00099 0.00112
Na8 0.00568 0.04294 0.00127
P1 -0.00011 -0.00038 0.00102
P2 0.00002 0.00354 0.00175
P3 0.00022 0.00298 -0.00124
P4 -0.00013 0.00178 -0.00069
P5 0.00006 0.00096 -0.00070
P6 0.00047 0.00115 -0.00100
P7 0.00017 -0.00079 -0.00047
P8 0.00013 -0.00085 0.00109
P9 -0.00005 0.00044 -0.00055
P10 -0.00005 -0.00337 -0.00120
P11 -0.00014 -0.00219 -0.00080
P12 -0.00101 -0.00281 0.00222
Cu1 0.00004 -0.00027 0.00014
Cu2 -0.00014 0.00023 0.00082
Cu3 0.00009 -0.00009 0.00032
Cu4 -0.00037 0.00100 -0.00028
Cu5 0.00062 0.00005 -0.00219
Cu6 -0.00048 0.00015 0.00106
Cu7 0.00004 0.00070 -0.00119
Cu8 -0.00050 0.00024 -0.00085
Cu9 -0.00017 0.00145 -0.00005
Cu10 -0.00096 -0.01141 0.00449
In1 -0.00002 -0.00063 -0.00088
In2 -0.00022 -0.00382 0.00011
In3 -0.00204 -0.01188 -0.01031
In4 -0.00021 -0.00137 0.00066
In5 -0.00010 -0.00164 0.00057
In6 -0.00151 -0.00414 0.00997
In7 -0.00008 0.00080 -0.00064
In8 -0.00012 -0.01015 -0.00377
In9 0.00060 0.00051 -0.00817
In10 -0.00045 -0.00066 0.00129

Na8 moved by -0.00002 -0.00004 0.01500; energy -145069.534143
Li1 -0.00003 -0.00070 -0.00061
Li2 0.00003 -0.00042 -0.00089
Li3 -0.00007 0.00030 0.00025
Li4 -0.00008 -0.00107 0.00163
Li5 0.00023 0.00012 0.00072
Li6 0.00046 0.00015 0.00066
Li7 -0.00025 0.00103 0.00032
Li8 0.00041 -0.00414 0.00303
Na1 0.00017 -0.00028 0.00022
Na2 -0.00020 -0.00022 0.00102
Na3 -0.00012 -0.00061 0.00064
Na4 0.00017 -0.00019 0.00091
Na5 0.00022 0.00060 -0.00013
Na6 0.00000 0.00070 -0.00052
Na7 -0.00016 0.00109 0.00136
Na8 0.00466 -0.00066 -0.04710
P1 -0.00039 0.00031 0.00244
P2 0.00003 0.00309 0.00145
P3 0.00023 0.00257 -0.00138
P4 -0.00011 0.00137 -0.00058
P5 0.00017 0.00118 0.00116
P6 0.00051 0.00012 -0.00078
P7 0.00018 -0.00087 -0.00071
P8 0.00017 -0.00065 0.00067
P9 -0.00006 0.00068 -0.00072
P10 -0.00004 -0.00275 -0.00161
P11 -0.00016 -0.00286 -0.00152
P12 -0.00484 -0.00590 0.01208
Cu1 0.00005 -0.00040 -0.00009
Cu2 -0.00013 0.00045 0.00106
Cu3 0.00010 0.00005 0.00015
Cu4 -0.00041 -0.00059 -0.00106
Cu5 0.00197 0.00136 0.01206
Cu6 -0.00063 0.00027 0.00142
Cu7 0.00005 0.00100 -0.00078
Cu8 -0.00049 0.00032 -0.00083
Cu9 -0.00022 0.00076 -0.00048
Cu10 -0.00015 -0.00348 0.00029
In1 -0.00004 -0.00016 -0.00119
In2 -0.00022 -0.00346 0.00010
In3 0.00081 0.00798 0.00015
In4 -0.00022 -0.00171 0.00075
In5 -0.00005 0.00127 -0.00025
In6 -0.00136 -0.00835 0.00407
In7 -0.00007 0.00054 -0.00033
In8 -0.00030 0.00462 -0.00030
In9 0.00058 0.00790 0.01243
In10 -0.00042 -0.00041 0.00075

Na8 moved by 0.00002 0.00004 -0.01500; energy -145069.534161
Li1 -0.00005 -0.00028 -0.00084
Li2 -0.00002 -0.00074 -0.00093
Li3 -0.00006 0.00016 0.00046
Li4 -0.00007 -0.00070 0.00163
Li5 0.00017 0.00121 -0.00036
Li6 0.00044 0.00027 0.00027
Li7 -0.00030 0.00029 -0.00059
Li8 0.00042 0.00436 -0.00234
Na1 0.00017 -0.00030 0.00001
Na2 -0.00019 -0.00023 0.00053
Na3 -0.00012 -0.00032 -0.00005
Na4 0.00017 -0.00018 0.00106
Na5 0.00022 0.00060 -0.00028
Na6 0.00001 0.00071 -0.00052
Na7 -0.00017 0.00096 0.00138
Na8 -0.00485 0.00257 0.04520
P1 -0.00037 0.00067 0.00065
P2 0.00003 0.00368 0.00189
P3 0.00023 0.00251 -0.00124
P4 -0.00010 0.00111 -0.00001
P5 -0.00008 -0.00088 -0.00062
P6 0.00048 0.00119 -0.00117
P7 0.00013 -0.00138 0.00014
P8 0.00018 -0.00065 0.00117
P9 -0.00006 0.00080 -0.00017
P10 -0.00010 -0.00259 -0.00125
P11 -0.00011 -0.00362 -0.00230
P12 0.00520 0.00300 -0.01320
Cu1 0.00005 -0.00056 0.00008
Cu2 -0.00013 0.00003 0.00093
Cu3 0.00009 -0.00016 -0.00021
Cu4 -0.00044 0.00100 -0.00068
Cu5 0.00015 -0.00229 -0.01235
Cu6 -0.00039 -0.00018 -0.00019
Cu7 -0.00007 0.00031 -0.00105
Cu8 -0.00053 0.00019 -0.00085
Cu9 -0.00014 0.00165 -0.00017
Cu10 0.00012 0.00284 0.00287
In1 -0.00001 -0.00090 -0.00080
In2 -0.00023 -0.00326 -0.00051
In3 -0.00079 -0.01104 -0.00183
In4 -0.00024 -0.00126 0.00050
In5 0.00000 -0.00040 0.00202
In6 0.00148 0.01185 -0.00426
In7 -0.00008 0.00040 -0.00079
In8 -0.00013 -0.00291 0.00066
In9 0.00051 -0.00789 -0.01246
In10 -0.00041 0.00028 0.00056

P1 moved by 0.01500 0.00000 0.00000; energy -145069.533174
Li1 -0.00013 -0.00050 -0.00083
Li2 0.00044 0.00106 -0.00129
Li3 0.00002 0.00023 0.00027
Li4 -0.00004 -0.00088 0.00165
Li5 0.00036 0.00139 0.00017
Li6 0.00098 -0.00267 0.00400
Li7 -0.00036 0.00063 -0.00012
Li8 0.00054 0.00059 -0.00006
Na1 0.00024 -0.00020 0.00019
Na2 0.01063 -0.00169 -0.00404
Na3 -0.00009 -0.00045 0.00028
Na4 0.00019 -0.00026 0.00103
Na5 0.00020 0.00070 -0.00016
Na6 0.00008 0.00068 -0.00052
Na7 -0.00018 0.00100 0.00140
Na8 -0.00011 0.00062 -0.00059
P1 -0.17288 -0.00891 0.01386
P2 -0.00017 0.00353 0.00195
P3 0.00048 0.00268 -0.00130
P4 -0.00008 0.00118 -0.00026
P5 0.00078 0.00041 0.00016
P6 0.00106 0.00100 -0.00122
P7 -0.00004 -0.00093 -0.00003
P8 0.00283 0.00180 0.00055
P9 -0.00083 0.00088 -0.00038
P10 -0.00018 -0.00258 -0.00120
P11 0.00018 -0.00339 -0.00197
P12 0.00347 -0.00211 -0.00219
Cu1 0.00097 -0.00072 0.00011
Cu2 -0.00015 0.00006 0.00090
Cu3 0.00016 -0.00003 0.00000
Cu4 -0.00236 0.00207 -0.00044
Cu5 0.00136 -0.01062 -0.00879
Cu6 0.00834 0.01487 0.00078
Cu7 0.13737 0.00258 -0.00231
Cu8 -0.00115 0.00017 -0.00073
Cu9 -0.00015 0.00121 -0.00029
Cu10 0.00125 -0.00031 0.00139
In1 0.00285 -0.00036 -0.00109
In2 0.00002 -0.00349 -0.00033
In3 0.00205 -0.00155 -0.00135
In4 0.00021 -0.00130 0.00089
In5 0.00140 0.00017 0.00091
In6 0.00018 0.00180 -0.00002
In7 -0.00017 0.00038 -0.00068
In8 -0.00019 0.00111 0.00061
In9 0.00078 -0.00009 0.00045
In10 -0.00022 0.00018 0.00059

P1 moved by -0.01500 0.00000 0.00000; energy -145069.533226
Li1 0.00004 -0.00048 -0.00061
Li2 -0.00047 -0.00238 -0.00056
Li3 -0.00016 0.00023 0.00043
Li4 -0.00011 -0.00089 0.00161
Li5 0.00003 -0.00007 0.00017
Li6 -0.00014 0.00322 -0.00320
Li7 -0.00019 0.00070 -0.00013
Li8 0.00030 -0.00030 0.00071
Na1 0.00010 -0.00038 0.00004
Na2 -0.01104 0.00141 0.00617
Na3 -0.00015 -0.00047 0.00031
Na4 0.00015 -0.00011 0.00094
Na5 0.00023 0.00049 -0.00025
Na6 -0.00006 0.00072 -0.00051
Na7 -0.00015 0.00104 0.00134
Na8 -0.00023 0.00115 -0.00057
P1 0.17326 0.00791 -0.00650
P2 0.00022 0.00326 0.00141
P3 -0.00003 0.00241 -0.00131
P4 -0.00013 0.00129 -0.00035
P5 -0.00069 -0.00013 0.00038
P6 -0.00007 0.00033 -0.00072
P7 0.00035 -0.00133 -0.00053
P8 -0.00244 -0.00317 0.00134
P9 0.00071 0.00060 -0.00052
P10 0.00003 -0.00272 -0.00164
P11 -0.00046 -0.00308 -0.00186
P12 -0.00286 -0.00075 0.00050
Cu1 -0.00087 -0.00026 -0.00011
Cu2 -0.00010 0.00042 0.00108
Cu3 0.00004 -0.00008 -0.00006
Cu4 0.00147 -0.00168 -0.00130
Cu5 0.00030 0.00976 0.00796
Cu6 -0.01005 -0.01569 0.00035
Cu7 -0.13740 0.00147 -0.00405
Cu8 0.00012 0.00035 -0.00096
Cu9 -0.00022 0.00118 -0.00039
Cu10 -0.00127 -0.00041 0.00183
In1 -0.00288 -0.00066 -0.00087
In2 -0.00046 -0.00321 -0.00010
In3 -0.00202 -0.00153 -0.00032
In4 -0.00067 -0.00165 0.00032
In5 -0.00145 0.00072 0.00083
In6 -0.00010 0.00156 -0.00018
In7 0.00002 0.00057 -0.00044
In8 -0.00025 0.00058 -0.00028
In9 0.00031 0.00029 -0.00020
In10 -0.00062 -0.00032 0.00074

P1 moved by -0.00015 0.01500 0.00001; energy -145069.533601
Li1 -0.00004 -0.00059 -0.00046
Li2 0.00150 0.02496 0.00849
Li3 -0.00008 -0.00024 0.00060
Li4 -0.00007 -0.00117 0.00135
Li5 0.00026 0.00103 0.00021
Li6 -0.00071 0.01097 -0.01243
Li7 -0.00024 0.00067 0.00005
Li8 0.00046 -0.00022 0.00155
Na1 0.00014 -0.00064 -0.00123
Na2 -0.00139 0.00302 0.00388
Na3 -0.00013 -0.00031 0.00045
Na4 0.00016 -0.00064 0.00096
Na5 0.00021 0.00036 0.00027
Na6 0.00003 0.00006 -0.00079
Na7 -0.00016 0.00101 0.00110
Na8 -0.00013 0.00175 -0.00077
P1 -0.00660 -0.12514 -0.00252
P2 0.00008 0.00567 0.00203
P3 0.00019 0.00354 -0.00046
P4 -0.00011 0.00140 -0.00052
P5 0.00004 -0.00018 0.00030
P6 0.00057 0.00369 -0.00252
P7 0.00020 -0.00075 0.00016
P8 0.00236 0.00653 -0.00188
P9 0.00017 0.00014 -0.00183
P10 -0.00008 -0.00277 -0.00129
P11 -0.00016 -0.00164 -0.00053
P12 0.00202 0.00727 0.01020
Cu1 -0.00003 -0.00179 0.00029
Cu2 -0.00013 0.00044 0.00039
Cu3 0.00010 -0.00007 0.00003
Cu4 -0.00054 0.00913 -0.01044
Cu5 -0.00894 0.02091 0.02701
Cu6 0.01372 0.02064 -0.00243
Cu7 -0.00115 0.00434 -0.01467
Cu8 -0.00087 0.00193 -0.00230
Cu9 -0.00021 0.00114 -0.00009
Cu10 0.00048 -0.00061 0.00177
In1 -0.00008 0.00800 -0.00317
In2 -0.00031 -0.00360 -0.00192
In3 -0.00014 -0.00161 -0.00315
In4 -0.00028 -0.00091 0.00142
In5 -0.00005 0.00172 0.00176
In6 0.00015 0.00157 -0.00001
In7 -0.00006 0.00034 0.00058
In8 -0.00016 0.00103 -0.00006
In9 0.00048 0.00106 -0.00061
In10 -0.00050 -0.00150 0.00121

P1 moved by 0.00015 -0.01500 -0.00001; energy -145069.533499
Li1 -0.00004 -0.00039 -0.00098
Li2 -0.00139 -0.02453 -0.00978
Li3 -0.00006 0.00070 0.00010
Li4 -0.00008 -0.00060 0.00191
Li5 0.00013 0.00026 0.00013
Li6 0.00171 -0.01092 0.01398
Li7 -0.00030 0.00066 -0.00029
Li8 0.00036 0.00051 -0.00091
Na1 0.00020 0.00006 0.00145
Na2 0.00103 -0.00353 -0.00240
Na3 -0.00011 -0.00061 0.00014
Na4 0.00018 0.00026 0.00101
Na5 0.00022 0.00083 -0.00067
Na6 -0.00001 0.00133 -0.00024
Na7 -0.00017 0.00104 0.00164
Na8 -0.00022 0.00003 -0.00041
P1 0.00680 0.12761 0.00685
P2 -0.00002 0.00110 0.00131
P3 0.00027 0.00155 -0.00215
P4 -0.00010 0.00107 -0.00008
P5 0.00005 0.00049 0.00025
P6 0.00042 -0.00235 0.00057
P7 0.00011 -0.00150 -0.00073
P8 -0.00204 -0.00795 0.00382
P9 -0.00030 0.00135 0.00090
P10 -0.00006 -0.00254 -0.00156
P11 -0.00012 -0.00483 -0.00329
P12 -0.00144 -0.01012 -0.01196
Cu1 0.00013 0.00084 -0.00032
Cu2 -0.00013 0.00005 0.00160
Cu3 0.00010 -0.00005 -0.00008
Cu4 -0.00025 -0.00835 0.00816
Cu5 0.01136 -0.02260 -0.02940
Cu6 -0.01626 -0.02205 0.00355
Cu7 0.00111 -0.00371 0.01281
Cu8 -0.00014 -0.00143 0.00063
Cu9 -0.00016 0.00126 -0.00058
Cu10 -0.00052 -0.00012 0.00142
In1 0.00003 -0.00905 0.00121
In2 -0.00014 -0.00310 0.00150
In3 0.00014 -0.00148 0.00158
In4 -0.00018 -0.00205 -0.00020
In5 -0.00001 -0.00079 0.00001
In6 -0.00006 0.00178 -0.00016
In7 -0.00009 0.00060 -0.00170
In8 -0.00027 0.00068 0.00040
In9 0.00062 -0.00083 0.00086
In10 -0.00033 0.00135 0.00013

P1 moved by -0.00002 -0.00004 0.01500; energy -145069.533524
Li1 -0.00004 -0.00053 -0.00162
Li2 -0.00098 0.00473 0.00205
Li3 -0.00003 0.00036 0.00061
Li4 -0.00008 -0.00134 0.00105
Li5 0.00008 0.00116 0.00108
Li6 0.00234 -0.01192 0.01303
Li7 -0.00026 0.00119 -0.00103
Li8 0.00046 0.00070 0.00106
Na1 0.00013 -0.00107 -0.00138
Na2 -0.00606 0.00329 0.01181
Na3 -0.00012 -0.00081 -0.00046
Na4 0.00017 -0.00088 0.00208
Na5 0.00023 0.00062 -0.00108
Na6 -0.00002 0.00093 0.00019
Na7 -0.00016 0.00077 0.00053
Na8 -0.00007 0.00140 0.00030
P1 0.00980 -0.00316 -0.12697
P2 0.00005 0.00863 0.00322
P3 0.00013 0.00369 0.00008
P4 -0.00010 0.00147 0.00069
P5 0.00014 0.00094 -0.00074
P6 0.00078 -0.00004 -0.00129
P7 0.00032 -0.00107 -0.00057
P8 -0.00105 -0.00718 0.00329
P9 0.00027 -0.00240 0.00648
P10 -0.00013 -0.00286 0.00160
P11 -0.00019 -0.00328 -0.00069
P12 0.00071 0.00592 0.00790
Cu1 0.00016 -0.00058 -0.00046
Cu2 -0.00019 -0.00024 0.00058
Cu3 0.00011 -0.00033 0.00013
Cu4 0.00141 -0.01147 0.01383
Cu5 -0.01236 0.03042 0.03021
Cu6 0.00256 0.00536 0.00277
Cu7 0.00288 -0.01581 0.02063
Cu8 -0.00036 -0.00027 -0.00034
Cu9 -0.00020 0.00142 -0.00033
Cu10 0.00029 -0.00042 0.00232
In1 0.00022 -0.00535 0.00256
In2 -0.00031 -0.00402 -0.00272
In3 -0.00031 -0.00384 0.00941
In4 -0.00015 -0.00217 0.00181
In5 -0.00010 -0.00021 -0.00099
In6 0.00011 0.00347 0.00148
In7 -0.00011 0.00325 -0.00219
In8 -0.00015 0.00141 0.00032
In9 0.00064 -0.00036 0.00018
In10 -0.00053 0.00042 -0.00048

P1 moved by 0.00002 0.00004 -0.01500; energy -145069.533532
Li1 -0.00004 -0.00045 0.00018
Li2 0.00100 -0.00591 -0.00395
Li3 -0.00011 0.00010 0.00010
Li4 -0.00007 -0.00043 0.00221
Li5 0.00032 0.00018 -0.00072
Li6 -0.00130 0.01167 -0.01164
Li7 -0.00029 0.00013 0.00078
Li8 0.00037 -0.00044 -0.00043
Na1 0.00021 0.00048 0.00159
Na2 0.00542 -0.00357 -0.00980
Na3 -0.00012 -0.00011 0.00104
Na4 0.00016 0.00050 -0.00011
Na5 0.00020 0.00057 0.00066
Na6 0.00003 0.00047 -0.00122
Na7 -0.00017 0.00128 0.00220
Na8 -0.00027 0.00037 -0.00149
P1 -0.01116 0.00518 0.13145
P2 0.00000 -0.00184 0.00011
P3 0.00033 0.00141 -0.00269
P4 -0.00011 0.00101 -0.00129
P5 -0.00005 -0.00065 0.00128
P6 0.00020 0.00138 -0.00064
P7 -0.00001 -0.00116 0.00003
P8 0.00141 0.00584 -0.00144
P9 -0.00040 0.00385 -0.00731
P10 -0.00001 -0.00247 -0.00442
P11 -0.00009 -0.00318 -0.00313
P12 -0.00006 -0.00878 -0.00959
Cu1 -0.00007 -0.00038 0.00044
Cu2 -0.00008 0.00072 0.00140
Cu3 0.00008 0.00022 -0.00018
Cu4 -0.00222 0.01270 -0.01650
Cu5 0.01508 -0.03332 -0.03280
Cu6 -0.00356 -0.00501 -0.00143
Cu7 -0.00295 0.01750 -0.02198
Cu8 -0.00067 0.00079 -0.00135
Cu9 -0.00017 0.00098 -0.00035
Cu10 -0.00033 -0.00032 0.00088
In1 -0.00025 0.00436 -0.00450
In2 -0.00014 -0.00269 0.00230
In3 0.00032 0.00084 -0.01110
In4 -0.00031 -0.00080 -0.00058
In5 0.00005 0.00108 0.00272
In6 -0.00003 -0.00014 -0.00171
In7 -0.00005 -0.00229 0.00106
In8 -0.00029 0.00027 0.00001
In9 0.00046 0.00058 0.00006
In10 -0.00031 -0.00054 0.00180

P2 moved by 0.01500 0.00000 0.00000; energy -145069.533948
Li1 -0.00008 -0.00050 -0.00072
Li2 0.04916 -0.00217 -0.00220
Li3 0.00000 0.00025 0.00037
Li4 0.00000 -0.00089 0.00163
Li5 0.00019 0.00068 0.00018
Li6 0.00041 0.00020 0.00045
Li7 -0.00025 0.00067 -0.00011
Li8 0.00040 0.00016 0.00035
Na1 0.01134 -0.00011 -0.00045
Na2 0.00056 -0.00028 0.00075
Na3 -0.00009 -0.00046 0.00028
Na4 0.00337 0.00001 0.00088
Na5 0.00041 0.00061 -0.00022
Na6 -0.00001 0.00073 -0.00054
Na7 -0.00030 0.00102 0.00138
Na8 -0.00017 0.00089 -0.00058
P1 -0.00057 0.00053 0.00155
P2 -0.07349 0.00462 0.00313
P3 0.00446 0.00249 -0.00134
P4 -0.00063 0.00132 -0.00023
P5 0.00025 0.00013 0.00028
P6 0.00124 0.00064 -0.00083
P7 0.00027 -0.00114 -0.00028
P8 0.00021 -0.00067 0.00094
P9 0.00049 0.00084 -0.00047
P10 -0.00002 -0.00265 -0.00141
P11 -0.00026 -0.00325 -0.00191
P12 0.00028 -0.00138 -0.00078
Cu1 0.00044 -0.00048 -0.00006
Cu2 -0.00015 0.00023 0.00099
Cu3 0.00022 -0.00006 -0.00004
Cu4 0.00006 0.00013 -0.00085
Cu5 0.00113 -0.00041 -0.00049
Cu6 -0.00048 0.00008 0.00061
Cu7 0.00043 0.00077 -0.00090
Cu8 -0.00054 0.00027 -0.00084
Cu9 -0.00020 0.00119 -0.00034
Cu10 -0.00002 -0.00034 0.00160
In1 0.00192 -0.00073 -0.00055
In2 0.00066 -0.00341 -0.00013
In3 0.00001 -0.00156 -0.00088
In4 -0.00032 -0.00156 0.00063
In5 -0.00007 0.00046 0.00084
In6 0.00016 0.00168 -0.00008
In7 -0.00022 0.00047 -0.00062
In8 -0.00024 0.00085 0.00016
In9 0.00057 0.00012 0.00012
In10 -0.00058 -0.00005 0.00066

P2 moved by -0.01500 0.00000 0.00000; energy -145069.533947
Li1 0.00000 -0.00048 -0.00073
Li2 -0.04912 -0.00050 -0.00097
Li3 -0.00013 0.00022 0.00035
Li4 -0.00015 -0.00089 0.00164
Li5 0.00020 0.00065 0.00017
Li6 0.00049 0.00021 0.00048
Li7 -0.00030 0.00066 -0.00014
Li8 0.00042 0.00014 0.00030
Na1 -0.01101 -0.00066 0.00129
Na2 -0.00095 -0.00010 0.00077
Na3 -0.00016 -0.00047 0.00031
Na4 -0.00304 -0.00014 0.00095
Na5 0.00003 0.00061 -0.00020
Na6 0.00002 0.00069 -0.00052
Na7 -0.00003 0.00103 0.00138
Na8 -0.00017 0.00088 -0.00058
P1 -0.00018 0.00043 0.00151
P2 0.07351 0.00409 0.00101
P3 -0.00400 0.00258 -0.00130
P4 0.00042 0.00116 -0.00035
P5 -0.00016 0.00016 0.00026
P6 -0.00025 0.00066 -0.00106
P7 0.00005 -0.00111 -0.00028
P8 0.00014 -0.00062 0.00091
P9 -0.00062 0.00064 -0.00041
P10 -0.00013 -0.00268 -0.00142
P11 -0.00002 -0.00322 -0.00191
P12 0.00030 -0.00136 -0.00084
Cu1 -0.00035 -0.00050 0.00004
Cu2 -0.00011 0.00025 0.00100
Cu3 -0.00002 -0.00005 -0.00001
Cu4 -0.00091 0.00029 -0.00089
Cu5 0.00092 -0.00058 -0.00039
Cu6 -0.00054 0.00001 0.00061
Cu7 -0.00044 0.00055 -0.00094
Cu8 -0.00048 0.00024 -0.00084
Cu9 -0.00017 0.00120 -0.00034
Cu10 -0.00001 -0.00038 0.00160
In1 -0.00197 -0.00043 -0.00117
In2 -0.00111 -0.00373 -0.00051
In3 0.00000 -0.00153 -0.00073
In4 -0.00014 -0.00142 0.00062
In5 0.00002 0.00041 0.00093
In6 -0.00008 0.00166 -0.00010
In7 0.00008 0.00048 -0.00052
In8 -0.00019 0.00084 0.00018
In9 0.00053 0.00011 0.00012
In10 -0.00025 -0.00008 0.00066

P2 moved by -0.00015 0.01500 0.00001; energy -145069.533807
Li1 -0.00004 0.00001 -0.00135
Li2 -0.00134 0.01528 0.00788
Li3 -0.00007 0.00001 0.00049
Li4 -0.00008 -0.00025 -0.00008
Li5 0.00019 0.00024 0.00018
Li6 0.00043 -0.00039 0.00044
Li7 -0.00026 0.00036 0.00027
Li8 0.00042 -0.00039 0.00048
Na1 0.00036 0.00411 -0.00141
Na2 -0.00029 0.01409 -0.00178
Na3 -0.00012 0.00019 0.00096
Na4 0.00019 0.00321 0.00178
Na5 0.00021 -0.00173 -0.00006
Na6 0.00001 -0.00188 0.00107
Na7 -0.00016 -0.00006 -0.00125
Na8 -0.00017 0.00074 -0.00087
P1 -0.00024 0.00275 0.00676
P2 0.00098 -0.09347 -0.03955
P3 0.00013 0.00985 0.00620
P4 -0.00005 -0.00136 0.00206
P5 0.00007 -0.00015 0.00123
P6 0.00044 -0.00018 -0.00595
P7 0.00016 -0.00028 -0.00108
P8 0.00015 0.00031 0.00060
P9 -0.00003 0.00331 -0.00151
P10 -0.00005 -0.00110 -0.00045
P11 -0.00013 -0.00195 -0.00060
P12 0.00062 -0.00004 -0.00019
Cu1 -0.00001 0.00105 -0.00132
Cu2 -0.00013 0.00075 0.00025
Cu3 0.00009 0.00011 0.00000
Cu4 -0.00030 0.00089 0.00100
Cu5 0.00104 -0.00002 -0.00080
Cu6 -0.00056 -0.00053 0.00078
Cu7 -0.00022 0.00284 0.00003
Cu8 -0.00051 0.00017 -0.00110
Cu9 -0.00020 0.00138 0.00004
Cu10 0.00005 -0.00053 0.00170
In1 -0.00019 0.00688 0.00059
In2 -0.00001 0.03600 0.02647
In3 0.00005 -0.00253 -0.00197
In4 -0.00023 -0.00015 0.00129
In5 -0.00004 0.00162 0.00005
In6 0.00003 0.00175 -0.00008
In7 -0.00005 -0.00110 -0.00095
In8 -0.00023 0.00058 -0.00005
In9 0.00051 0.00019 0.00006
In10 -0.00043 -0.00060 -0.00026

P2 moved by 0.00015 -0.01500 -0.00001; energy -145069.533736
Li1 -0.00004 -0.00099 -0.00012
Li2 0.00140 -0.01644 -0.00995
Li3 -0.00006 0.00046 0.00023
Li4 -0.00007 -0.00153 0.00333
Li5 0.00020 0.00109 0.00018
Li6 0.00047 0.00082 0.00049
Li7 -0.00029 0.00097 -0.00052
Li8 0.00041 0.00069 0.00017
Na1 -0.00001 -0.00458 0.00165
Na2 -0.00009 -0.01562 0.00352
Na3 -0.00012 -0.00110 -0.00037
Na4 0.00015 -0.00331 0.00008
Na5 0.00022 0.00291 -0.00035
Na6 0.00001 0.00324 -0.00209
Na7 -0.00017 0.00210 0.00396
Na8 -0.00017 0.00104 -0.00029
P1 -0.00052 -0.00182 -0.00373
P2 -0.00100 0.09985 0.04093
P3 0.00033 -0.00461 -0.00868
P4 -0.00016 0.00380 -0.00254
P5 0.00002 0.00044 -0.00068
P6 0.00054 0.00150 0.00401
P7 0.00016 -0.00196 0.00051
P8 0.00020 -0.00160 0.00124
P9 -0.00009 -0.00183 0.00062
P10 -0.00009 -0.00421 -0.00235
P11 -0.00015 -0.00452 -0.00320
P12 -0.00003 -0.00271 -0.00143
Cu1 0.00011 -0.00202 0.00134
Cu2 -0.00013 -0.00026 0.00173
Cu3 0.00011 -0.00020 -0.00005
Cu4 -0.00055 -0.00049 -0.00274
Cu5 0.00103 -0.00097 -0.00008
Cu6 -0.00046 0.00063 0.00044
Cu7 0.00021 -0.00149 -0.00184
Cu8 -0.00052 0.00034 -0.00058
Cu9 -0.00016 0.00102 -0.00071
Cu10 -0.00008 -0.00019 0.00151
In1 0.00014 -0.00801 -0.00246
In2 -0.00041 -0.04161 -0.02515
In3 -0.00004 -0.00055 0.00039
In4 -0.00023 -0.00282 -0.00003
In5 -0.00001 -0.00076 0.00171
In6 0.00005 0.00161 -0.00009
In7 -0.00010 0.00205 -0.00019
In8 -0.00020 0.00112 0.00038
In9 0.00058 0.00003 0.00018
In10 -0.00041 0.00047 0.00157

P2 moved by -0.00002 -0.00004 0.01500; energy -145069.533585
Li1 -0.00002 0.00037 -0.00326
Li2 -0.00078 0.00997 0.01214
Li3 -0.00008 0.00100 0.00039
Li4 -0.00008 -0.00238 0.00040
Li5 0.00020 0.00067 0.00057
Li6 0.00049 0.00009 0.00126
Li7 -0.00027 0.00071 -0.00100
Li8 0.00042 -0.00015 0.00027
Na1 -0.00082 -0.00356 0.01129
Na2 -0.00019 -0.00093 0.00390
Na3 -0.00012 0.00124 -0.00128
Na4 0.00012 -0.00102 0.00479
Na5 0.00022 -0.00097 -0.00012
Na6 0.00001 0.00002 0.00151
Na7 -0.00016 -0.00034 -0.00090
Na8 -0.00017 0.00082 -0.00079
P1 -0.00011 0.00085 0.00309
P2 0.00123 -0.03712 -0.11739
P3 0.00017 0.00921 0.00054
P4 -0.00008 0.00177 0.01289
P5 0.00003 -0.00089 0.00254
P6 0.00040 0.00106 0.00405
P7 0.00014 -0.00135 -0.00127
P8 0.00018 -0.00054 0.00002
P9 -0.00008 -0.00319 0.00002
P10 -0.00008 -0.00249 0.00085
P11 -0.00015 -0.00272 0.00051
P12 0.00052 -0.00076 -0.00020
Cu1 -0.00003 -0.00025 0.00208
Cu2 -0.00012 0.00037 0.00087
Cu3 0.00009 0.00179 0.00044
Cu4 -0.00053 0.00098 0.00146
Cu5 0.00112 -0.00034 -0.00031
Cu6 -0.00068 -0.00026 0.00063
Cu7 -0.00016 0.00313 0.00042
Cu8 -0.00050 0.00020 -0.00080
Cu9 -0.00020 0.00134 -0.00024
Cu10 0.00003 -0.00033 0.00158
In1 0.00047 0.00020 0.03412
In2 -0.00003 0.02273 0.02753
In3 -0.00002 -0.00196 -0.00151
In4 -0.00020 -0.00265 0.00024
In5 -0.00004 0.00027 -0.00094
In6 0.00007 0.00258 0.00014
In7 -0.00008 0.00214 0.00008
In8 -0.00026 0.00108 -0.00018
In9 0.00050 -0.00048 -0.00011
In10 -0.00042 0.00005 -0.00035

P2 moved by 0.00002 0.00004 -0.01500; energy -145069.533615
Li1 -0.00006 -0.00137 0.00185
Li2 0.00080 -0.01132 -0.01398
Li3 -0.00005 -0.00055 0.00032
Li4 -0.00007 0.00062 0.00287
Li5 0.00019 0.00067 -0.00022
Li6 0.00041 0.00033 -0.00034
Li7 -0.00028 0.00062 0.00075
Li8 0.00041 0.00045 0.00038
Na1 0.00112 0.00280 -0.01053
Na2 -0.00020 0.00050 -0.00241
Na3 -0.00012 -0.00217 0.00187
Na4 0.00021 0.00072 -0.00286
Na5 0.00022 0.00218 -0.00030
Na6 0.00000 0.00140 -0.00256
Na7 -0.00017 0.00240 0.00366
Na8 -0.00017 0.00096 -0.00036
P1 -0.00065 0.00014 -0.00001
P2 -0.00113 0.04271 0.12224
P3 0.00029 -0.00408 -0.00316
P4 -0.00013 0.00069 -0.01332
P5 0.00006 0.00118 -0.00204
P6 0.00058 0.00030 -0.00610
P7 0.00017 -0.00091 0.00071
P8 0.00017 -0.00076 0.00183
P9 -0.00004 0.00470 -0.00091
P10 -0.00007 -0.00283 -0.00368
P11 -0.00013 -0.00375 -0.00435
P12 0.00007 -0.00200 -0.00142
Cu1 0.00013 -0.00069 -0.00218
Cu2 -0.00014 0.00012 0.00112
Cu3 0.00011 -0.00190 -0.00051
Cu4 -0.00032 -0.00064 -0.00330
Cu5 0.00094 -0.00066 -0.00058
Cu6 -0.00034 0.00035 0.00060
Cu7 0.00015 -0.00183 -0.00226
Cu8 -0.00053 0.00031 -0.00088
Cu9 -0.00017 0.00105 -0.00044
Cu10 -0.00006 -0.00039 0.00163
In1 -0.00056 -0.00162 -0.03918
In2 -0.00040 -0.02772 -0.02668
In3 0.00002 -0.00111 -0.00006
In4 -0.00026 -0.00031 0.00100
In5 -0.00001 0.00063 0.00274
In6 0.00002 0.00076 -0.00032
In7 -0.00006 -0.00120 -0.00122
In8 -0.00017 0.00062 0.00051
In9 0.00059 0.00071 0.00035
In10 -0.00042 -0.00020 0.00166

P3 moved by 0.01500 0.00000 0.00000; energy -145069.533698
Li1 0.00018 -0.00049 -0.00073
Li2 -0.00043 -0.00058 -0.00093
Li3 -0.00008 0.00023 0.00036
Li4 0.00305 -0.00087 0.00160
Li5 0.00023 0.00067 0.00018
Li6 0.00042 0.00022 0.00046
Li7 -0.00033 0.00067 -0.00013
Li8 0.00030 0.00015 0.00033
Na1 -0.00061 -0.00029 0.00011
Na2 0.00003 -0.00022 0.00077
Na3 0.00000 -0.00046 0.00030
Na4 0.00164 -0.00019 0.00099
Na5 0.00221 0.00047 -0.00021
Na6 0.00694 0.00108 -0.00106
Na7 0.00673 0.00124 0.00183
Na8 -0.00019 0.00089 -0.00058
P1 -0.00012 0.00044 0.00143
P2 0.00426 0.00332 0.00162
P3 -0.10700 0.00376 -0.00110
P4 0.00709 0.00125 -0.00032
P5 0.00122 0.00014 0.00027
P6 0.00050 0.00065 -0.00097
P7 -0.00079 -0.00115 -0.00026
P8 0.00049 -0.00068 0.00088
P9 0.00007 0.00073 -0.00044
P10 0.00031 -0.00262 -0.00136
P11 -0.00080 -0.00325 -0.00193
P12 0.00034 -0.00137 -0.00079
Cu1 0.00004 -0.00048 -0.00001
Cu2 0.00014 0.00025 0.00100
Cu3 -0.00101 -0.00004 -0.00005
Cu4 -0.00032 0.00020 -0.00088
Cu5 0.00109 -0.00044 -0.00038
Cu6 -0.00041 0.00000 0.00064
Cu7 -0.00011 0.00067 -0.00089
Cu8 -0.00073 0.00024 -0.00082
Cu9 -0.00022 0.00118 -0.00036
Cu10 0.00009 -0.00036 0.00158
In1 0.00020 -0.00054 -0.00095
In2 0.07615 -0.00499 -0.00025
In3 0.00000 -0.00155 -0.00080
In4 -0.00025 -0.00148 0.00062
In5 0.00007 0.00044 0.00089
In6 -0.00010 0.00168 -0.00008
In7 -0.00011 0.00049 -0.00055
In8 -0.00039 0.00085 0.00017
In9 0.00063 0.00012 0.00012
In10 -0.00043 -0.00007 0.00066

P3 moved by -0.01500 0.00000 0.00000; energy -145069.533691
Li1 -0.00026 -0.00050 -0.00072
Li2 0.00045 -0.00061 -0.00089
Li3 -0.00006 0.00023 0.00036
Li4 -0.00320 -0.00089 0.00161
Li5 0.00016 0.00066 0.00018
Li6 0.00048 0.00020 0.00047
Li7 -0.00021 0.00067 -0.00012
Li8 0.00053 0.00014 0.00032
Na1 0.00095 -0.00030 0.00012
Na2 -0.00041 -0.00024 0.00078
Na3 -0.00024 -0.00047 0.00029
Na4 -0.00131 -0.00017 0.00099
Na5 -0.00177 0.00063 -0.00022
Na6 -0.00692 0.00060 -0.00035
Na7 -0.00706 0.00104 0.00135
Na8 -0.00015 0.00088 -0.00058
P1 -0.00063 0.00051 0.00163
P2 -0.00420 0.00344 0.00174
P3 0.10746 0.00515 -0.00137
P4 -0.00730 0.00114 -0.00024
P5 -0.00113 0.00016 0.00028
P6 0.00049 0.00067 -0.00098
P7 0.00110 -0.00112 -0.00029
P8 -0.00013 -0.00060 0.00096
P9 -0.00020 0.00075 -0.00044
P10 -0.00046 -0.00267 -0.00144
P11 0.00052 -0.00325 -0.00193
P12 0.00024 -0.00138 -0.00082
Cu1 0.00005 -0.00049 0.00000
Cu2 -0.00040 0.00024 0.00099
Cu3 0.00121 -0.00011 0.00002
Cu4 -0.00052 0.00022 -0.00086
Cu5 0.00097 -0.00054 -0.00049
Cu6 -0.00060 0.00009 0.00059
Cu7 0.00009 0.00065 -0.00095
Cu8 -0.00029 0.00026 -0.00085
Cu9 -0.00015 0.00121 -0.00033
Cu10 -0.00012 -0.00037 0.00161
In1 -0.00025 -0.00053 -0.00105
In2 -0.07660 -0.00581 -0.00038
In3 0.00001 -0.00153 -0.00080
In4 -0.00021 -0.00148 0.00063
In5 -0.00012 0.00043 0.00089
In6 0.00018 0.00167 -0.00009
In7 -0.00004 0.00046 -0.00058
In8 -0.00004 0.00085 0.00017
In9 0.00047 0.00012 0.00012
In10 -0.00041 -0.00007 0.00066

P3 moved by -0.00015 0.01500 0.00001; energy -145069.533636
Li1 -0.00005 -0.00040 0.00126
Li2 -0.00002 -0.00146 -0.00202
Li3 -0.00007 0.00089 0.00053
Li4 -0.00010 0.00576 -0.00218
Li5 0.00016 0.00045 0.00065
Li6 0.00050 -0.00038 0.00041
Li7 -0.00027 0.00011 -0.00032
Li8 0.00044 -0.00037 0.00031
Na1 0.00018 -0.00288 0.00045
Na2 -0.00018 -0.00187 0.00107
Na3 -0.00011 -0.00186 -0.00002
Na4 0.00015 0.00336 0.00185
Na5 0.00009 0.00985 0.00053
Na6 0.00021 0.00371 -0.00135
Na7 -0.00010 0.00405 0.00119
Na8 -0.00014 0.00045 -0.00055
P1 -0.00025 0.00148 0.00268
P2 -0.00006 0.01058 0.00827
P3 0.00056 -0.11143 -0.00030
P4 -0.00012 0.00640 -0.00615
P5 0.00005 0.00210 -0.00125
P6 0.00048 0.00056 -0.00024
P7 0.00017 -0.00047 -0.00319
P8 0.00019 0.00172 -0.00097
P9 -0.00010 0.00279 -0.00028
P10 -0.00006 0.00004 0.00219
P11 -0.00013 -0.00302 0.00032
P12 0.00038 -0.00012 -0.00096
Cu1 0.00003 -0.00053 0.00026
Cu2 -0.00014 0.00040 0.00067
Cu3 0.00011 -0.00061 0.00045
Cu4 -0.00038 0.00054 -0.00044
Cu5 0.00103 -0.00024 -0.00063
Cu6 -0.00069 -0.00010 0.00120
Cu7 -0.00014 0.00127 -0.00085
Cu8 -0.00050 0.00069 -0.00132
Cu9 -0.00019 0.00193 0.00010
Cu10 0.00001 -0.00015 0.00156
In1 -0.00009 -0.00060 -0.00540
In2 -0.00055 0.06882 0.00284
In3 0.00005 -0.00162 -0.00066
In4 -0.00022 -0.00162 0.00025
In5 -0.00002 0.00126 0.00142
In6 0.00000 0.00051 -0.00028
In7 -0.00004 -0.00090 -0.00079
In8 -0.00023 0.00052 0.00037
In9 0.00057 -0.00035 -0.00115
In10 -0.00043 0.00069 0.00041

P3 moved by 0.00015 -0.01500 -0.00001; energy -145069.533644
Li1 -0.00003 -0.00059 -0.00270
Li2 0.00004 0.00029 0.00019
Li3 -0.00007 -0.00043 0.00018
Li4 -0.00005 -0.00758 0.00563
Li5 0.00023 0.00088 -0.00030
Li6 0.00040 0.00080 0.00052
Li7 -0.00028 0.00122 0.00007
Li8 0.00039 0.00066 0.00033
Na1 0.00016 0.00231 -0.00023
Na2 -0.00020 0.00141 0.00047
Na3 -0.00013 0.00092 0.00061
Na4 0.00019 -0.00374 0.00006
Na5 0.00034 -0.00781 -0.00086
Na6 -0.00020 -0.00226 0.00020
Na7 -0.00023 -0.00199 0.00159
Na8 -0.00020 0.00133 -0.00061
P1 -0.00051 -0.00052 0.00039
P2 0.00012 -0.00388 -0.00506
P3 -0.00016 0.11730 -0.00229
P4 -0.00009 -0.00399 0.00568
P5 0.00004 -0.00179 0.00178
P6 0.00050 0.00076 -0.00171
P7 0.00014 -0.00179 0.00262
P8 0.00016 -0.00298 0.00279
P9 -0.00002 -0.00130 -0.00060
P10 -0.00008 -0.00534 -0.00499
P11 -0.00015 -0.00347 -0.00416
P12 0.00021 -0.00263 -0.00066
Cu1 0.00007 -0.00044 -0.00027
Cu2 -0.00012 0.00008 0.00131
Cu3 0.00009 0.00052 -0.00049
Cu4 -0.00046 -0.00013 -0.00130
Cu5 0.00104 -0.00074 -0.00024
Cu6 -0.00033 0.00019 0.00003
Cu7 0.00012 0.00005 -0.00098
Cu8 -0.00052 -0.00020 -0.00034
Cu9 -0.00017 0.00047 -0.00078
Cu10 -0.00005 -0.00057 0.00164
In1 0.00004 -0.00048 0.00342
In2 0.00017 -0.07701 -0.00341
In3 -0.00004 -0.00147 -0.00094
In4 -0.00024 -0.00134 0.00100
In5 -0.00003 -0.00039 0.00035
In6 0.00008 0.00283 0.00011
In7 -0.00010 0.00183 -0.00034
In8 -0.00020 0.00117 -0.00003
In9 0.00053 0.00058 0.00138
In10 -0.00041 -0.00082 0.00091

P3 moved by -0.00002 -0.00004 0.01500; energy -145069.534134
Li1 -0.00003 -0.00053 -0.00204
Li2 -0.00002 -0.00087 -0.00205
Li3 -0.00008 -0.00005 -0.00019
Li4 -0.00008 -0.00324 0.00781
Li5 0.00023 0.00132 0.00035
Li6 0.00042 0.00022 0.00060
Li7 -0.00027 0.00059 -0.00010
Li8 0.00043 0.00054 -0.00039
Na1 0.00017 -0.00007 0.00254
Na2 -0.00019 -0.00116 0.00119
Na3 -0.00013 0.00037 0.00057
Na4 0.00016 -0.00095 0.00009
Na5 0.00021 0.00162 0.00052
Na6 -0.00032 -0.00157 0.00788
Na7 0.00003 0.00275 0.01070
Na8 -0.00017 0.00082 -0.00065
P1 -0.00037 0.00132 0.00292
P2 0.00000 0.01080 0.00353
P3 0.00052 0.00362 -0.05099
P4 -0.00012 -0.00559 0.00169
P5 0.00004 -0.00015 0.00189
P6 0.00048 0.00017 -0.00045
P7 0.00015 -0.00416 0.00426
P8 0.00020 -0.00101 0.00084
P9 -0.00006 0.00066 -0.00114
P10 -0.00007 -0.00208 -0.00084
P11 -0.00013 -0.00008 0.00475
P12 0.00036 -0.00144 -0.00012
Cu1 0.00005 -0.00043 0.00026
Cu2 -0.00012 -0.00024 0.00206
Cu3 0.00010 -0.00074 -0.00065
Cu4 -0.00041 0.00042 -0.00064
Cu5 0.00106 -0.00040 -0.00041
Cu6 -0.00059 -0.00018 0.00034
Cu7 -0.00007 0.00082 -0.00068
Cu8 -0.00051 0.00038 -0.00036
Cu9 -0.00019 0.00130 0.00012
Cu10 0.00006 -0.00043 0.00209
In1 -0.00005 -0.00105 -0.00398
In2 -0.00030 -0.00122 0.01011
In3 0.00001 -0.00162 -0.00115
In4 -0.00022 -0.00144 0.00042
In5 -0.00004 0.00002 0.00011
In6 0.00006 0.00216 -0.00013
In7 -0.00007 0.00037 0.00006
In8 -0.00027 0.00023 -0.00013
In9 0.00051 -0.00020 0.00013
In10 -0.00041 0.00034 -0.00080

P3 moved by 0.00002 0.00004 -0.01500; energy -145069.534121
Li1 -0.00005 -0.00045 0.00059
Li2 0.00003 -0.00029 0.00023
Li3 -0.00006 0.00051 0.00090
Li4 -0.00007 0.00108 -0.00394
Li5 0.00016 0.00001 0.00001
Li6 0.00048 0.00020 0.00033
Li7 -0.00028 0.00074 -0.00015
Li8 0.00039 -0.00024 0.00103
Na1 0.00017 -0.00051 -0.00231
Na2 -0.00020 0.00070 0.00036
Na3 -0.00011 -0.00130 0.00002
Na4 0.00017 0.00046 0.00162
Na5 0.00022 -0.00048 -0.00095
Na6 0.00035 0.00318 -0.00906
Na7 -0.00035 -0.00050 -0.00770
Na8 -0.00017 0.00095 -0.00051
P1 -0.00038 -0.00036 0.00015
P2 0.00006 -0.00405 -0.00017
P3 -0.00008 0.00100 0.04778
P4 -0.00009 0.00805 -0.00230
P5 0.00005 0.00046 -0.00136
P6 0.00051 0.00115 -0.00151
P7 0.00017 0.00194 -0.00484
P8 0.00015 -0.00028 0.00099
P9 -0.00007 0.00083 0.00025
P10 -0.00007 -0.00323 -0.00197
P11 -0.00014 -0.00638 -0.00855
P12 0.00023 -0.00130 -0.00149
Cu1 0.00005 -0.00054 -0.00027
Cu2 -0.00014 0.00072 -0.00008
Cu3 0.00009 0.00062 0.00060
Cu4 -0.00044 0.00000 -0.00110
Cu5 0.00100 -0.00058 -0.00047
Cu6 -0.00043 0.00027 0.00088
Cu7 0.00005 0.00049 -0.00115
Cu8 -0.00051 0.00012 -0.00132
Cu9 -0.00017 0.00109 -0.00080
Cu10 -0.00009 -0.00029 0.00111
In1 0.00000 -0.00001 0.00199
In2 -0.00014 -0.00488 -0.01041
In3 0.00000 -0.00147 -0.00045
In4 -0.00024 -0.00153 0.00082
In5 -0.00001 0.00086 0.00167
In6 0.00002 0.00118 -0.00004
In7 -0.00008 0.00058 -0.00118
In8 -0.00016 0.00146 0.00048
In9 0.00058 0.00042 0.00011
In10 -0.00043 -0.00047 0.00212

P4 moved by 0.01500 0.00000 0.00000; energy -145069.533544
Li1 0.00176 -0.00042 -0.00083
Li2 0.00005 -0.00059 -0.00090
Li3 -0.00007 0.00023 0.00035
Li4 0.01252 0.00015 0.00170
Li5 0.00021 0.00068 0.00017
Li6 0.00047 0.00022 0.00046
Li7 -0.00025 0.00066 -0.00012
Li8 0.00041 0.00016 0.00033
Na1 0.00498 -0.00043 -0.00009
Na2 -0.00013 -0.00022 0.00079
Na3 0.00071 -0.00054 0.00030
Na4 0.00024 -0.00019 0.00098
Na5 0.00045 0.00060 -0.00020
Na6 -0.00022 0.00072 -0.00053
Na7 0.00021 0.00107 0.00137
Na8 -0.00019 0.00090 -0.00059
P1 -0.00035 0.00048 0.00153
P2 -0.00050 0.00344 0.00171
P3 0.00743 0.00266 -0.00133
P4 -0.12769 0.00128 -0.00128
P5 0.00743 0.00012 0.00039
P6 0.00052 0.00068 -0.00099
P7 0.00006 -0.00112 -0.00027
P8 0.00035 -0.00064 0.00092
P9 0.00092 0.00081 -0.00044
P10 0.00006 -0.00265 -0.00140
P11 0.00013 -0.00323 -0.00189
P12 0.00040 -0.00139 -0.00078
Cu1 0.00006 -0.00049 -0.00001
Cu2 -0.00006 0.00023 0.00099
Cu3 0.08612 -0.00103 0.00080
Cu4 -0.00037 0.00023 -0.00084
Cu5 0.00099 -0.00048 -0.00048
Cu6 -0.00051 0.00002 0.00063
Cu7 0.00000 0.00065 -0.00091
Cu8 -0.00056 0.00024 -0.00084
Cu9 -0.00012 0.00120 -0.00033
Cu10 -0.00003 -0.00036 0.00161
In1 -0.00047 -0.00053 -0.00101
In2 0.00584 -0.00359 0.00004
In3 0.00025 -0.00157 -0.00082
In4 -0.00032 -0.00147 0.00061
In5 0.00028 0.00040 0.00089
In6 -0.00109 0.00162 -0.00011
In7 -0.00038 0.00050 -0.00054
In8 0.00008 0.00084 0.00014
In9 0.00066 0.00013 0.00012
In10 -0.00033 -0.00005 0.00065

P4 moved by -0.01500 0.00000 0.00000; energy -145069.533539
Li1 -0.00184 -0.00047 -0.00076
Li2 -0.00003 -0.00057 -0.00091
Li3 -0.00007 0.00023 0.00037
Li4 -0.01265 -0.00116 0.00159
Li5 0.00019 0.00065 0.00019
Li6 0.00043 0.00020 0.00048
Li7 -0.00029 0.00066 -0.00014
Li8 0.00041 0.00013 0.00032
Na1 -0.00464 -0.00031 0.00001
Na2 -0.00025 -0.00023 0.00075
Na3 -0.00095 -0.00030 0.00024
Na4 0.00010 -0.00018 0.00099
Na5 -0.00002 0.00059 -0.00022
Na6 0.00023 0.00069 -0.00051
Na7 -0.00054 0.00099 0.00136
Na8 -0.00015 0.00086 -0.00057
P1 -0.00041 0.00048 0.00153
P2 0.00056 0.00333 0.00166
P3 -0.00697 0.00255 -0.00132
P4 0.12751 0.00341 -0.00210
P5 -0.00734 0.00017 0.00026
P6 0.00046 0.00063 -0.00097
P7 0.00025 -0.00114 -0.00031
P8 0.00000 -0.00065 0.00092
P9 -0.00104 0.00063 -0.00045
P10 -0.00021 -0.00266 -0.00141
P11 -0.00041 -0.00323 -0.00191
P12 0.00018 -0.00134 -0.00084
Cu1 0.00004 -0.00047 -0.00001
Cu2 -0.00020 0.00026 0.00099
Cu3 -0.08597 -0.00195 0.00204
Cu4 -0.00048 0.00018 -0.00090
Cu5 0.00107 -0.00049 -0.00039
Cu6 -0.00051 0.00007 0.00059
Cu7 -0.00001 0.00066 -0.00093
Cu8 -0.00047 0.00026 -0.00084
Cu9 -0.00024 0.00119 -0.00035
Cu10 0.00000 -0.00035 0.00158
In1 0.00041 -0.00054 -0.00098
In2 -0.00628 -0.00329 -0.00019
In3 -0.00024 -0.00151 -0.00076
In4 -0.00014 -0.00148 0.00063
In5 -0.00034 0.00048 0.00091
In6 0.00117 0.00165 -0.00007
In7 0.00023 0.00045 -0.00060
In8 -0.00052 0.00085 0.00019
In9 0.00044 0.00009 0.00011
In10 -0.00051 -0.00009 0.00067

P4 moved by -0.00015 0.01500 0.00001; energy -145069.533917
Li1 -0.00006 0.00107 -0.00644
Li2 0.00002 -0.00070 -0.00090
Li3 -0.00007 0.00052 0.00035
Li4 0.00044 0.01035 0.00149
Li5 0.00017 0.00048 0.00002
Li6 0.00044 0.00017 -0.00015
Li7 -0.00027 0.00019 0.00036
Li8 0.00044 0.00000 0.00001
Na1 0.00011 0.00363 0.00115
Na2 -0.00020 -0.00048 -0.00054
Na3 -0.00035 0.01322 0.00089
Na4 0.00016 0.00057 0.00242
Na5 0.00021 -0.00129 -0.00046
Na6 0.00001 -0.00077 0.00130
Na7 -0.00015 -0.00339 0.00080
Na8 -0.00015 0.00034 -0.00045
P1 -0.00043 0.00064 0.00177
P2 0.00011 0.00081 0.00220
P3 0.00021 0.00780 -0.00817
P4 0.00004 -0.07987 0.04640
P5 -0.00003 0.00799 -0.01161
P6 0.00048 0.00038 -0.00081
P7 0.00015 -0.00071 -0.00111
P8 0.00021 0.00054 0.00077
P9 -0.00002 0.00454 0.00038
P10 -0.00010 -0.00158 -0.00132
P11 -0.00015 -0.00021 0.00209
P12 0.00020 -0.00056 -0.00104
Cu1 0.00005 -0.00044 0.00026
Cu2 -0.00012 0.00048 0.00078
Cu3 -0.00012 0.01994 -0.00779
Cu4 -0.00046 -0.00001 -0.00092
Cu5 0.00107 -0.00048 -0.00055
Cu6 -0.00051 0.00007 0.00064
Cu7 0.00003 0.00061 -0.00138
Cu8 -0.00051 0.00038 -0.00097
Cu9 -0.00017 0.00112 -0.00004
Cu10 -0.00003 -0.00011 0.00154
In1 -0.00001 -0.00084 -0.00051
In2 -0.00044 0.01698 -0.01983
In3 0.00002 -0.00132 -0.00031
In4 -0.00023 -0.00128 0.00053
In5 0.00000 0.00173 0.00207
In6 0.00005 -0.00014 -0.00068
In7 -0.00008 -0.00128 -0.00025
In8 -0.00020 0.00078 -0.00043
In9 0.00059 -0.00008 0.00033
In10 -0.00042 0.00015 -0.00192

P4 moved by 0.00015 -0.01500 -0.00001; energy -145069.533862
Li1 -0.00002 -0.00203 0.00503
Li2 0.00000 -0.00047 -0.00090
Li3 -0.00007 -0.00005 0.00036
Li4 -0.00058 -0.01174 0.00173
Li5 0.00022 0.00085 0.00034
Li6 0.00046 0.00025 0.00108
Li7 -0.00028 0.00113 -0.00062
Li8 0.00038 0.00030 0.00064
Na1 0.00024 -0.00417 -0.00099
Na2 -0.00018 0.00003 0.00209
Na3 0.00013 -0.01515 -0.00023
Na4 0.00017 -0.00094 -0.00044
Na5 0.00022 0.00247 0.00005
Na6 0.00000 0.00216 -0.00232
Na7 -0.00018 0.00540 0.00192
Na8 -0.00019 0.00143 -0.00071
P1 -0.00032 0.00031 0.00130
P2 -0.00006 0.00596 0.00112
P3 0.00024 -0.00259 0.00544
P4 -0.00033 0.08247 -0.04651
P5 0.00012 -0.00775 0.01219
P6 0.00051 0.00094 -0.00115
P7 0.00016 -0.00155 0.00053
P8 0.00014 -0.00183 0.00107
P9 -0.00010 -0.00306 -0.00126
P10 -0.00005 -0.00374 -0.00149
P11 -0.00013 -0.00625 -0.00587
P12 0.00038 -0.00219 -0.00058
Cu1 0.00005 -0.00053 -0.00028
Cu2 -0.00014 0.00001 0.00121
Cu3 0.00037 -0.01986 0.00810
Cu4 -0.00039 0.00044 -0.00081
Cu5 0.00099 -0.00050 -0.00032
Cu6 -0.00051 0.00002 0.00058
Cu7 -0.00004 0.00070 -0.00046
Cu8 -0.00052 0.00013 -0.00071
Cu9 -0.00020 0.00128 -0.00063
Cu10 -0.00001 -0.00060 0.00166
In1 -0.00005 -0.00023 -0.00146
In2 0.00000 -0.02349 0.01859
In3 -0.00001 -0.00177 -0.00129
In4 -0.00023 -0.00168 0.00072
In5 -0.00005 -0.00085 -0.00028
In6 0.00004 0.00347 0.00051
In7 -0.00007 0.00223 -0.00088
In8 -0.00024 0.00091 0.00076
In9 0.00050 0.00030 -0.00010
In10 -0.00042 -0.00026 0.00321

P4 moved by -0.00002 -0.00004 0.01500; energy -145069.533664
Li1 -0.00007 -0.00638 0.01861
Li2 -0.00001 -0.00157 -0.00151
Li3 -0.00008 0.00032 0.00023
Li4 -0.00008 -0.00131 0.00570
Li5 0.00024 0.00070 -0.00012
Li6 0.00042 0.00022 0.00018
Li7 -0.00026 0.00080 0.00041
Li8 0.00040 0.00013 0.00024
Na1 0.00007 0.00245 0.00586
Na2 -0.00020 -0.00143 0.00004
Na3 -0.00010 -0.00193 0.00227
Na4 0.00017 0.00038 -0.00057
Na5 0.00021 0.00174 0.00012
Na6 0.00000 0.00189 -0.00209
Na7 -0.00016 0.00080 0.00315
Na8 -0.00019 0.00128 -0.00086
P1 -0.00033 0.00026 0.00252
P2 0.00009 0.00567 0.01470
P3 0.00018 -0.00331 0.00066
P4 0.00054 0.04764 -0.11043
P5 0.00007 -0.01403 0.01191
P6 0.00048 0.00048 0.00063
P7 0.00016 -0.00171 0.00039
P8 0.00017 -0.00077 0.00157
P9 -0.00004 0.00253 -0.00059
P10 -0.00008 -0.00260 -0.00206
P11 -0.00015 -0.00220 -0.00108
P12 0.00050 -0.00175 0.00001
Cu1 0.00003 -0.00001 0.00044
Cu2 -0.00012 0.00024 0.00136
Cu3 -0.00066 -0.00606 0.02323
Cu4 -0.00040 0.00050 0.00003
Cu5 0.00109 -0.00061 -0.00019
Cu6 -0.00052 -0.00010 0.00044
Cu7 -0.00012 0.00107 -0.00053
Cu8 -0.00052 0.00017 -0.00063
Cu9 -0.00020 0.00111 -0.00020
Cu10 0.00002 -0.00075 0.00164
In1 -0.00008 -0.00102 -0.00660
In2 -0.00005 -0.02327 0.03309
In3 -0.00003 -0.00221 -0.00163
In4 -0.00020 -0.00141 0.00045
In5 -0.00003 -0.00011 -0.00101
In6 0.00008 0.00359 0.00005
In7 -0.00009 -0.00024 -0.00070
In8 -0.00024 0.00158 -0.00020
In9 0.00046 0.00045 0.00119
In10 -0.00039 -0.00128 -0.00018

P4 moved by 0.00002 0.00004 -0.01500; energy -145069.533668
Li1 -0.00002 0.00494 -0.01869
Li2 0.00003 0.00042 -0.00031
Li3 -0.00006 0.00014 0.00048
Li4 -0.00007 -0.00054 -0.00256
Li5 0.00016 0.00063 0.00048
Li6 0.00048 0.00020 0.00074
Li7 -0.00029 0.00053 -0.00066
Li8 0.00043 0.00017 0.00041
Na1 0.00027 -0.00319 -0.00591
Na2 -0.00019 0.00098 0.00150
Na3 -0.00014 0.00106 -0.00171
Na4 0.00016 -0.00075 0.00255
Na5 0.00022 -0.00055 -0.00054
Na6 0.00001 -0.00049 0.00106
Na7 -0.00017 0.00126 -0.00044
Na8 -0.00015 0.00049 -0.00030
P1 -0.00042 0.00070 0.00054
P2 -0.00003 0.00108 -0.01152
P3 0.00028 0.00855 -0.00333
P4 -0.00071 -0.04587 0.11119
P5 0.00003 0.01424 -0.01136
P6 0.00050 0.00084 -0.00258
P7 0.00015 -0.00054 -0.00095
P8 0.00018 -0.00052 0.00027
P9 -0.00009 -0.00104 -0.00028
P10 -0.00006 -0.00272 -0.00075
P11 -0.00012 -0.00429 -0.00276
P12 0.00009 -0.00101 -0.00163
Cu1 0.00006 -0.00094 -0.00045
Cu2 -0.00014 0.00024 0.00062
Cu3 0.00085 0.00564 -0.02332
Cu4 -0.00045 -0.00010 -0.00178
Cu5 0.00097 -0.00038 -0.00069
Cu6 -0.00050 0.00020 0.00078
Cu7 0.00011 0.00024 -0.00131
Cu8 -0.00050 0.00033 -0.00105
Cu9 -0.00017 0.00129 -0.00048
Cu10 -0.00005 0.00003 0.00156
In1 0.00003 -0.00005 0.00465
In2 -0.00041 0.01821 -0.03557
In3 0.00003 -0.00086 0.00005
In4 -0.00026 -0.00155 0.00079
In5 -0.00002 0.00100 0.00281
In6 0.00000 -0.00027 -0.00023
In7 -0.00006 0.00118 -0.00043
In8 -0.00020 0.00011 0.00054
In9 0.00063 -0.00023 -0.00096
In10 -0.00044 0.00112 0.00150

P5 moved by 0.01500 0.00000 0.00000; energy -145069.533757
Li1 0.01370 0.00012 -0.00071
Li2 0.00024 -0.00063 -0.00089
Li3 -0.00010 0.00027 0.00037
Li4 -0.00012 -0.00090 0.00163
Li5 0.00024 0.00068 0.00016
Li6 0.00050 0.00022 0.00047
Li7 -0.00056 0.00072 -0.00021
Li8 0.00042 0.00016 0.00031
Na1 0.00008 -0.00031 0.00014
Na2 -0.00020 -0.00024 0.00077
Na3 0.00440 -0.00033 0.00099
Na4 0.00019 -0.00016 0.00101
Na5 0.00025 0.00061 -0.00021
Na6 -0.00002 0.00070 -0.00053
Na7 -0.00017 0.00102 0.00137
Na8 -0.00117 0.00086 -0.00046
P1 0.00036 0.00048 0.00163
P2 0.00023 0.00341 0.00165
P3 0.00141 0.00257 -0.00132
P4 0.00728 0.00122 -0.00023
P5 -0.09832 -0.00015 -0.00026
P6 0.00164 0.00073 -0.00100
P7 0.00031 -0.00119 -0.00030
P8 0.00009 -0.00063 0.00086
P9 -0.00007 0.00067 -0.00046
P10 0.00015 -0.00264 -0.00144
P11 -0.00010 -0.00318 -0.00189
P12 0.00083 -0.00137 -0.00075
Cu1 0.00070 -0.00047 0.00008
Cu2 -0.00020 0.00025 0.00101
Cu3 0.00278 -0.00024 -0.00008
Cu4 0.00071 0.00022 -0.00083
Cu5 0.00072 -0.00050 -0.00054
Cu6 -0.00055 0.00000 0.00063
Cu7 0.00007 0.00069 -0.00089
Cu8 -0.00051 0.00025 -0.00081
Cu9 -0.00053 0.00122 -0.00034
Cu10 0.00002 -0.00039 0.00153
In1 0.00004 -0.00061 -0.00102
In2 0.00144 -0.00333 -0.00020
In3 0.00211 -0.00181 -0.00079
In4 0.00128 -0.00149 0.00055
In5 0.00068 0.00026 0.00044
In6 0.05932 0.00163 0.00000
In7 -0.00014 0.00052 -0.00057
In8 -0.00084 0.00087 0.00027
In9 0.00176 0.00020 0.00019
In10 -0.00036 -0.00005 0.00063

P5 moved by -0.01500 0.00000 0.00000; energy -145069.533764
Li1 -0.01378 -0.00026 -0.00075
Li2 -0.00022 -0.00054 -0.00092
Li3 -0.00003 0.00020 0.00035
Li4 -0.00003 -0.00089 0.00163
Li5 0.00016 0.00066 0.00020
Li6 0.00040 0.00020 0.00046
Li7 0.00001 0.00062 -0.00005
Li8 0.00040 0.00013 0.00034
Na1 0.00027 -0.00028 0.00010
Na2 -0.00018 -0.00022 0.00078
Na3 -0.00465 -0.00064 -0.00063
Na4 0.00015 -0.00020 0.00097
Na5 0.00018 0.00059 -0.00021
Na6 0.00003 0.00070 -0.00052
Na7 -0.00016 0.00103 0.00137
Na8 0.00083 0.00092 -0.00071
P1 -0.00111 0.00048 0.00143
P2 -0.00017 0.00336 0.00168
P3 -0.00095 0.00253 -0.00131
P4 -0.00749 0.00123 -0.00031
P5 0.09844 0.00282 0.00010
P6 -0.00066 0.00059 -0.00095
P7 0.00000 -0.00109 -0.00028
P8 0.00026 -0.00067 0.00098
P9 -0.00005 0.00078 -0.00044
P10 -0.00030 -0.00268 -0.00138
P11 -0.00018 -0.00329 -0.00192
P12 -0.00024 -0.00139 -0.00085
Cu1 -0.00060 -0.00047 -0.00005
Cu2 -0.00006 0.00024 0.00098
Cu3 -0.00258 -0.00010 0.00005
Cu4 -0.00155 0.00020 -0.00090
Cu5 0.00134 -0.00048 -0.00034
Cu6 -0.00046 0.00009 0.00059
Cu7 -0.00008 0.00062 -0.00094
Cu8 -0.00051 0.00026 -0.00086
Cu9 0.00016 0.00117 -0.00034
Cu10 -0.00005 -0.00033 0.00166
In1 -0.00009 -0.00047 -0.00097
In2 -0.00189 -0.00337 -0.00020
In3 -0.00210 -0.00130 -0.00076
In4 -0.00174 -0.00148 0.00067
In5 -0.00073 0.00044 0.00108
In6 -0.05927 -0.00100 0.00085
In7 0.00000 0.00045 -0.00057
In8 0.00040 0.00082 0.00007
In9 -0.00066 0.00002 0.00006
In10 -0.00047 -0.00008 0.00068

P5 moved by -0.00015 0.01500 0.00001; energy -145069.533682
Li1 0.00001 0.00708 -0.00155
Li2 0.00001 -0.00026 -0.00088
Li3 -0.00007 -0.00086 0.00079
Li4 -0.00006 -0.00062 0.00037
Li5 0.00016 0.00035 0.00026
Li6 0.00044 0.00052 0.00038
Li7 -0.00026 0.00061 -0.00052
Li8 0.00040 0.00027 0.00058
Na1 0.00017 0.00050 -0.00028
Na2 -0.00020 0.00008 0.00060
Na3 0.00005 0.00040 0.00357
Na4 0.00017 -0.00040 0.00079
Na5 0.00021 0.00021 -0.00044
Na6 0.00002 0.00029 -0.00019
Na7 -0.00017 0.00063 0.00080
Na8 -0.00012 0.00008 0.00044
P1 -0.00011 0.00013 0.00234
P2 0.00001 0.00310 0.00065
P3 0.00021 0.00448 -0.00160
P4 -0.00020 0.00909 -0.01445
P5 -0.00048 -0.11041 0.03576
P6 0.00051 0.00234 0.00129
P7 0.00013 0.00104 -0.00010
P8 0.00018 -0.00052 0.00090
P9 -0.00013 0.00084 0.00045
P10 0.00004 -0.00223 -0.00168
P11 -0.00007 -0.00216 -0.00125
P12 0.00018 -0.00027 -0.00206
Cu1 0.00007 -0.00164 -0.00276
Cu2 -0.00014 -0.00102 0.00136
Cu3 0.00005 0.03156 -0.01954
Cu4 -0.00051 -0.00006 -0.00138
Cu5 0.00090 -0.00032 -0.00055
Cu6 -0.00058 0.00047 0.00059
Cu7 0.00000 0.00079 -0.00146
Cu8 -0.00054 0.00016 -0.00150
Cu9 -0.00015 0.00118 -0.00101
Cu10 -0.00012 0.00040 0.00115
In1 -0.00002 0.00082 0.00033
In2 -0.00024 -0.00511 0.00164
In3 0.00002 0.00107 -0.00074
In4 -0.00025 0.00108 0.00559
In5 -0.00028 0.00753 0.01201
In6 0.00048 0.04958 -0.01810
In7 -0.00006 0.00059 -0.00057
In8 -0.00008 -0.00038 0.00084
In9 0.00091 -0.00083 -0.00189
In10 -0.00051 -0.00025 0.00096

P5 moved by 0.00015 -0.01500 -0.00001; energy -145069.533657
Li1 -0.00010 -0.00770 0.00015
Li2 0.00001 -0.00090 -0.00094
Li3 -0.00007 0.00130 -0.00010
Li4 -0.00009 -0.00113 0.00292
Li5 0.00024 0.00101 0.00009
Li6 0.00046 -0.00008 0.00054
Li7 -0.00029 0.00075 0.00028
Li8 0.00043 0.00003 0.00006
Na1 0.00017 -0.00109 0.00047
Na2 -0.00019 -0.00053 0.00094
Na3 -0.00029 -0.00134 -0.00297
Na4 0.00017 0.00001 0.00117
Na5 0.00022 0.00099 0.00003
Na6 0.00000 0.00111 -0.00085
Na7 -0.00016 0.00142 0.00195
Na8 -0.00023 0.00171 -0.00162
P1 -0.00064 0.00080 0.00074
P2 0.00005 0.00368 0.00272
P3 0.00025 0.00059 -0.00100
P4 -0.00001 -0.00664 0.01377
P5 0.00058 0.11022 -0.03439
P6 0.00047 -0.00099 -0.00319
P7 0.00019 -0.00327 -0.00044
P8 0.00017 -0.00079 0.00094
P9 0.00001 0.00061 -0.00138
P10 -0.00018 -0.00310 -0.00114
P11 -0.00021 -0.00432 -0.00259
P12 0.00041 -0.00250 0.00048
Cu1 0.00003 0.00070 0.00277
Cu2 -0.00012 0.00148 0.00063
Cu3 0.00016 -0.03024 0.01768
Cu4 -0.00034 0.00049 -0.00035
Cu5 0.00115 -0.00067 -0.00032
Cu6 -0.00044 -0.00038 0.00062
Cu7 -0.00002 0.00053 -0.00038
Cu8 -0.00048 0.00034 -0.00018
Cu9 -0.00022 0.00119 0.00033
Cu10 0.00009 -0.00114 0.00206
In1 -0.00003 -0.00191 -0.00235
In2 -0.00020 -0.00162 -0.00213
In3 -0.00001 -0.00413 -0.00084
In4 -0.00021 -0.00407 -0.00438
In5 0.00022 -0.00663 -0.01000
In6 -0.00039 -0.04741 0.01866
In7 -0.00009 0.00037 -0.00055
In8 -0.00036 0.00207 -0.00051
In9 0.00018 0.00103 0.00216
In10 -0.00032 0.00008 0.00036

P5 moved by -0.00002 -0.00004 0.01500; energy -145069.533651
Li1 0.00006 0.00209 -0.00235
Li2 0.00000 -0.00045 -0.00133
Li3 -0.00006 -0.00055 0.00100
Li4 -0.00008 -0.00132 0.00258
Li5 0.00025 0.00072 -0.00043
Li6 0.00044 -0.00008 -0.00030
Li7 -0.00013 -0.00055 -0.00068
Li8 0.00038 0.00047 0.00089
Na1 0.00017 -0.00019 -0.00046
Na2 -0.00019 0.00001 0.00033
Na3 0.00071 0.00003 0.00344
Na4 0.00017 -0.00032 -0.00001
Na5 0.00022 0.00090 -0.00032
Na6 0.00001 0.00098 -0.00131
Na7 -0.00016 0.00160 0.00174
Na8 -0.00021 0.00187 0.00032
P1 -0.00049 0.00051 0.00052
P2 0.00004 0.00436 0.00399
P3 0.00022 0.00102 0.00032
P4 -0.00006 -0.01064 0.01134
P5 0.00008 0.03389 -0.10821
P6 0.00060 0.00148 0.00000
P7 0.00014 -0.00022 0.00048
P8 0.00011 -0.00015 0.00240
P9 -0.00029 0.00374 0.00272
P10 -0.00016 -0.00218 -0.00207
P11 -0.00017 -0.00263 -0.00199
P12 0.00038 -0.00227 0.00123
Cu1 0.00012 -0.00223 -0.00320
Cu2 -0.00011 -0.00031 0.00127
Cu3 0.00004 -0.01815 0.03041
Cu4 -0.00022 0.00062 -0.00269
Cu5 0.00091 -0.00041 -0.00061
Cu6 -0.00040 -0.00026 0.00062
Cu7 0.00002 0.00070 0.00107
Cu8 -0.00049 0.00017 -0.00108
Cu9 -0.00011 0.00175 -0.00014
Cu10 -0.00001 -0.00025 0.00159
In1 -0.00008 0.00012 -0.00108
In2 -0.00022 -0.00473 -0.00379
In3 0.00016 -0.00603 0.00252
In4 -0.00020 -0.00085 0.00301
In5 -0.00082 0.01986 0.04631
In6 -0.00040 -0.02129 0.01183
In7 -0.00006 -0.00138 -0.00054
In8 -0.00014 0.00132 0.00020
In9 0.00045 0.00005 -0.00048
In10 -0.00045 -0.00087 0.00090

P5 moved by 0.00002 0.00004 -0.01500; energy -145069.533722
Li1 -0.00014 -0.00324 0.00091
Li2 0.00002 -0.00072 -0.00048
Li3 -0.00007 0.00101 -0.00028
Li4 -0.00007 -0.00042 0.00069
Li5 0.00015 0.00063 0.00077
Li6 0.00045 0.00051 0.00123
Li7 -0.00042 0.00195 0.00042
Li8 0.00045 -0.00016 -0.00023
Na1 0.00017 -0.00042 0.00069
Na2 -0.00020 -0.00047 0.00122
Na3 -0.00099 -0.00108 -0.00312
Na4 0.00017 -0.00005 0.00198
Na5 0.00021 0.00031 -0.00010
Na6 0.00001 0.00042 0.00026
Na7 -0.00016 0.00045 0.00101
Na8 -0.00013 -0.00008 -0.00147
P1 -0.00027 0.00046 0.00254
P2 0.00002 0.00245 -0.00060
P3 0.00024 0.00406 -0.00293
P4 -0.00015 0.01323 -0.01194
P5 0.00010 -0.03690 0.10812
P6 0.00039 -0.00013 -0.00194
P7 0.00017 -0.00206 -0.00104
P8 0.00024 -0.00116 -0.00056
P9 0.00017 -0.00233 -0.00369
P10 0.00001 -0.00313 -0.00074
P11 -0.00011 -0.00384 -0.00183
P12 0.00021 -0.00054 -0.00281
Cu1 -0.00002 0.00123 0.00315
Cu2 -0.00015 0.00080 0.00072
Cu3 0.00016 0.02013 -0.03223
Cu4 -0.00062 -0.00018 0.00100
Cu5 0.00114 -0.00058 -0.00025
Cu6 -0.00063 0.00035 0.00059
Cu7 -0.00004 0.00061 -0.00287
Cu8 -0.00054 0.00034 -0.00059
Cu9 -0.00025 0.00065 -0.00053
Cu10 -0.00003 -0.00047 0.00162
In1 0.00003 -0.00121 -0.00091
In2 -0.00022 -0.00199 0.00332
In3 -0.00014 0.00288 -0.00404
In4 -0.00026 -0.00210 -0.00176
In5 0.00072 -0.01772 -0.04162
In6 0.00049 0.02483 -0.01240
In7 -0.00009 0.00238 -0.00061
In8 -0.00029 0.00038 0.00014
In9 0.00065 0.00015 0.00076
In10 -0.00039 0.00074 0.00042

P6 moved by 0.01500 0.00000 0.00000; energy -145069.533832
Li1 0.00051 -0.00047 -0.00068
Li2 0.00022 -0.00058 -0.00080
Li3 0.01445 0.00037 0.00027
Li4 -0.00008 -0.00089 0.00165
Li5 0.00055 0.00074 0.00015
Li6 0.00057 0.00021 0.00047
Li7 -0.00027 0.00065 -0.00010
Li8 0.00042 0.00019 0.00034
Na1 0.00022 -0.00029 0.00012
Na2 -0.00022 -0.00021 0.00079
Na3 -0.00014 -0.00045 0.00031
Na4 0.00233 -0.00020 0.00096
Na5 0.00023 0.00059 -0.00017
Na6 -0.00005 0.00068 -0.00050
Na7 -0.00016 0.00103 0.00139
Na8 -0.00015 0.00090 -0.00058
P1 0.00019 0.00055 0.00183
P2 0.00077 0.00334 0.00157
P3 0.00024 0.00254 -0.00133
P4 -0.00007 0.00122 -0.00032
P5 0.00119 0.00018 0.00037
P6 -0.08677 0.00220 0.00027
P7 0.00752 -0.00116 -0.00026
P8 0.00084 -0.00066 0.00076
P9 0.00005 0.00071 -0.00048
P10 -0.00011 -0.00266 -0.00147
P11 0.00003 -0.00321 -0.00193
P12 0.00056 -0.00148 -0.00081
Cu1 0.06295 -0.00316 -0.00062
Cu2 -0.00086 0.00033 0.00099
Cu3 0.00014 -0.00005 -0.00003
Cu4 0.00076 -0.00005 -0.00089
Cu5 0.00122 -0.00014 -0.00046
Cu6 -0.00039 0.00010 0.00055
Cu7 0.00077 0.00046 -0.00099
Cu8 -0.00045 0.00028 -0.00085
Cu9 -0.00011 0.00120 -0.00033
Cu10 0.00000 -0.00034 0.00160
In1 -0.00437 0.00028 -0.00111
In2 -0.00010 -0.00338 -0.00017
In3 -0.00013 -0.00160 -0.00092
In4 -0.00297 -0.00156 0.00026
In5 -0.00004 0.00072 0.00065
In6 0.00040 0.00168 -0.00010
In7 -0.00005 0.00047 -0.00044
In8 -0.00021 0.00084 0.00017
In9 0.00056 0.00014 0.00014
In10 -0.00004 -0.00013 0.00067

P6 moved by -0.01500 0.00000 0.00000; energy -145069.533843
Li1 -0.00059 -0.00052 -0.00076
Li2 -0.00021 -0.00059 -0.00100
Li3 -0.01459 0.00081 0.00008
Li4 -0.00007 -0.00088 0.00162
Li5 -0.00016 0.00062 0.00018
Li6 0.00033 0.00024 0.00046
Li7 -0.00028 0.00068 -0.00013
Li8 0.00040 0.00011 0.00028
Na1 0.00012 -0.00029 0.00012
Na2 -0.00017 -0.00023 0.00076
Na3 -0.00010 -0.00047 0.00029
Na4 -0.00200 -0.00018 0.00114
Na5 0.00020 0.00060 -0.00022
Na6 0.00007 0.00070 -0.00053
Na7 -0.00017 0.00102 0.00136
Na8 -0.00019 0.00086 -0.00061
P1 -0.00094 0.00040 0.00124
P2 -0.00071 0.00343 0.00174
P3 0.00023 0.00256 -0.00130
P4 -0.00014 0.00125 -0.00030
P5 -0.00110 0.00012 0.00016
P6 0.08771 0.00165 -0.00116
P7 -0.00720 -0.00107 -0.00028
P8 -0.00049 -0.00066 0.00103
P9 -0.00018 0.00075 -0.00044
P10 -0.00003 -0.00266 -0.00139
P11 -0.00031 -0.00327 -0.00190
P12 0.00003 -0.00128 -0.00079
Cu1 -0.06279 -0.00073 -0.00015
Cu2 0.00058 -0.00040 0.00081
Cu3 0.00006 -0.00006 -0.00003
Cu4 -0.00161 0.00045 -0.00083
Cu5 0.00084 -0.00084 -0.00042
Cu6 -0.00063 -0.00002 0.00066
Cu7 -0.00078 0.00087 -0.00085
Cu8 -0.00058 0.00021 -0.00085
Cu9 -0.00026 0.00120 -0.00034
Cu10 -0.00004 -0.00041 0.00160
In1 0.00433 -0.00107 -0.00093
In2 -0.00034 -0.00333 -0.00023
In3 0.00014 -0.00149 -0.00073
In4 0.00250 -0.00132 0.00132
In5 -0.00001 0.00013 0.00099
In6 -0.00032 0.00164 -0.00012
In7 -0.00010 0.00048 -0.00062
In8 -0.00022 0.00083 0.00018
In9 0.00054 0.00013 0.00012
In10 -0.00080 0.00002 0.00068

P6 moved by -0.00015 0.01500 0.00001; energy -145069.533029
Li1 -0.00003 -0.00021 -0.00151
Li2 -0.00004 0.00114 -0.00020
Li3 -0.00048 0.00637 -0.00378
Li4 -0.00007 -0.00059 0.00201
Li5 0.00017 0.00297 0.00141
Li6 0.00048 0.00032 0.00122
Li7 -0.00025 0.00062 -0.00011
Li8 0.00047 0.00025 0.00003
Na1 0.00017 -0.00038 0.00024
Na2 -0.00021 -0.00018 0.00129
Na3 -0.00012 -0.00062 0.00012
Na4 0.00014 -0.00106 -0.00129
Na5 0.00021 0.00066 0.00014
Na6 0.00002 0.00070 -0.00005
Na7 -0.00017 0.00119 0.00196
Na8 -0.00016 0.00040 -0.00112
P1 -0.00005 0.00346 0.00084
P2 0.00001 0.00255 0.00206
P3 0.00022 0.00246 -0.00181
P4 -0.00008 0.00096 -0.00048
P5 0.00011 0.00181 0.00106
P6 0.00157 -0.19162 -0.04258
P7 0.00005 0.01680 0.01169
P8 0.00034 0.00014 0.00063
P9 -0.00008 0.00116 -0.00064
P10 -0.00007 -0.00183 -0.00121
P11 -0.00014 -0.00151 -0.00348
P12 0.00034 0.00031 -0.00049
Cu1 -0.00155 0.02907 0.00876
Cu2 0.00028 0.06133 0.02162
Cu3 0.00008 0.00006 -0.00002
Cu4 -0.00074 0.00276 -0.00174
Cu5 0.00126 -0.00222 -0.00021
Cu6 -0.00128 0.00023 0.00048
Cu7 0.00002 -0.00241 -0.00017
Cu8 -0.00051 -0.00022 -0.00123
Cu9 -0.00018 0.00089 -0.00023
Cu10 -0.00001 -0.00050 0.00109
In1 0.00116 0.05361 -0.02594
In2 -0.00026 -0.00357 -0.00019
In3 -0.00008 -0.00005 -0.00164
In4 -0.00029 0.00906 0.03065
In5 -0.00003 0.00537 0.00527
In6 -0.00003 0.00064 -0.00105
In7 -0.00007 0.00071 0.00015
In8 -0.00019 -0.00011 -0.00003
In9 0.00051 0.00026 0.00013
In10 -0.00046 -0.00124 -0.00171

P6 moved by 0.00015 -0.01500 -0.00001; energy -145069.533084
Li1 -0.00005 -0.00079 0.00007
Li2 0.00006 -0.00233 -0.00162
Li3 0.00032 -0.00571 0.00427
Li4 -0.00008 -0.00119 0.00125
Li5 0.00023 -0.00148 -0.00108
Li6 0.00041 0.00014 -0.00031
Li7 -0.00029 0.00072 -0.00013
Li8 0.00035 0.00010 0.00058
Na1 0.00017 -0.00020 -0.00001
Na2 -0.00017 -0.00026 0.00023
Na3 -0.00012 -0.00029 0.00049
Na4 0.00019 0.00069 0.00324
Na5 0.00022 0.00052 -0.00053
Na6 0.00000 0.00068 -0.00092
Na7 -0.00016 0.00086 0.00078
Na8 -0.00018 0.00138 -0.00004
P1 -0.00071 -0.00258 0.00226
P2 0.00005 0.00424 0.00130
P3 0.00025 0.00266 -0.00083
P4 -0.00013 0.00152 -0.00012
P5 -0.00001 -0.00153 -0.00057
P6 -0.00066 0.19143 0.03747
P7 0.00027 -0.01884 -0.01204
P8 0.00001 -0.00149 0.00116
P9 -0.00005 0.00028 -0.00027
P10 -0.00007 -0.00350 -0.00165
P11 -0.00014 -0.00499 -0.00032
P12 0.00026 -0.00315 -0.00111
Cu1 0.00174 -0.03051 -0.00926
Cu2 -0.00050 -0.05615 -0.01709
Cu3 0.00011 -0.00018 -0.00004
Cu4 -0.00010 -0.00253 0.00003
Cu5 0.00080 0.00126 -0.00066
Cu6 0.00027 -0.00013 0.00073
Cu7 -0.00003 0.00382 -0.00170
Cu8 -0.00051 0.00073 -0.00044
Cu9 -0.00019 0.00150 -0.00044
Cu10 -0.00002 -0.00024 0.00211
In1 -0.00127 -0.05773 0.02535
In2 -0.00018 -0.00316 -0.00022
In3 0.00008 -0.00303 0.00009
In4 -0.00016 -0.01195 -0.02967
In5 -0.00003 -0.00452 -0.00359
In6 0.00012 0.00274 0.00087
In7 -0.00008 0.00024 -0.00123
In8 -0.00025 0.00180 0.00037
In9 0.00058 -0.00003 0.00013
In10 -0.00038 0.00109 0.00310

P6 moved by -0.00002 -0.00004 0.01500; energy -145069.533518
Li1 -0.00002 -0.00218 -0.00284
Li2 0.00000 -0.00064 0.00024
Li3 0.00001 -0.00643 0.00056
Li4 -0.00007 -0.00089 0.00132
Li5 0.00015 0.00179 0.00016
Li6 0.00041 0.00035 0.00028
Li7 -0.00027 0.00060 -0.00034
Li8 0.00043 0.00060 0.00078
Na1 0.00017 -0.00037 -0.00107
Na2 -0.00019 0.00066 0.00084
Na3 -0.00012 -0.00047 -0.00030
Na4 0.00009 -0.00114 0.00326
Na5 0.00022 0.00054 -0.00024
Na6 0.00001 0.00009 -0.00016
Na7 -0.00016 0.00091 0.00089
Na8 -0.00016 0.00091 -0.00039
P1 -0.00063 -0.00106 0.00120
P2 0.00014 -0.00164 0.00680
P3 0.00024 0.00329 -0.00078
P4 -0.00011 0.00141 0.00131
P5 0.00002 0.00238 0.00124
P6 0.00134 -0.03825 -0.11691
P7 0.00010 0.00995 0.00126
P8 0.00010 -0.00117 0.00132
P9 -0.00009 0.00021 0.00000
P10 -0.00008 -0.00299 -0.00115
P11 -0.00015 -0.00457 -0.00068
P12 0.00025 -0.00155 -0.00099
Cu1 -0.00035 0.01113 0.00057
Cu2 0.00002 0.02211 0.02002
Cu3 0.00010 0.00049 0.00039
Cu4 -0.00027 0.00016 -0.00085
Cu5 0.00096 -0.00004 -0.00049
Cu6 -0.00018 -0.00008 0.00072
Cu7 0.00003 0.00117 -0.00105
Cu8 -0.00050 0.00088 -0.00216
Cu9 -0.00019 0.00144 -0.00049
Cu10 0.00000 -0.00010 0.00155
In1 -0.00034 -0.01700 0.00696
In2 -0.00022 -0.00454 -0.00258
In3 0.00003 -0.00180 -0.00084
In4 -0.00060 0.01870 0.07101
In5 0.00003 0.00237 0.00661
In6 0.00004 0.00066 0.00079
In7 -0.00008 0.00054 -0.00053
In8 -0.00024 0.00125 0.00020
In9 0.00058 -0.00005 -0.00020
In10 -0.00043 0.00232 0.00472

P6 moved by 0.00002 0.00004 -0.01500; energy -145069.533711
Li1 -0.00006 0.00122 0.00140
Li2 0.00002 -0.00051 -0.00203
Li3 -0.00014 0.00690 0.00025
Li4 -0.00008 -0.00089 0.00194
Li5 0.00024 -0.00044 0.00018
Li6 0.00049 0.00008 0.00065
Li7 -0.00027 0.00073 0.00009
Li8 0.00040 -0.00030 -0.00014
Na1 0.00018 -0.00021 0.00129
Na2 -0.00020 -0.00110 0.00071
Na3 -0.00012 -0.00045 0.00088
Na4 0.00024 0.00074 -0.00107
Na5 0.00021 0.00065 -0.00016
Na6 0.00000 0.00128 -0.00087
Na7 -0.00016 0.00113 0.00185
Na8 -0.00018 0.00086 -0.00078
P1 -0.00012 0.00205 0.00185
P2 -0.00008 0.00832 -0.00333
P3 0.00022 0.00181 -0.00184
P4 -0.00010 0.00107 -0.00191
P5 0.00007 -0.00209 -0.00071
P6 -0.00038 0.04071 0.11851
P7 0.00022 -0.01219 -0.00189
P8 0.00025 -0.00013 0.00051
P9 -0.00004 0.00125 -0.00090
P10 -0.00007 -0.00234 -0.00168
P11 -0.00012 -0.00186 -0.00315
P12 0.00033 -0.00121 -0.00062
Cu1 0.00044 -0.01201 -0.00023
Cu2 -0.00027 -0.02078 -0.01795
Cu3 0.00010 -0.00060 -0.00045
Cu4 -0.00058 0.00024 -0.00088
Cu5 0.00110 -0.00094 -0.00039
Cu6 -0.00084 0.00017 0.00049
Cu7 -0.00004 0.00014 -0.00078
Cu8 -0.00052 -0.00038 0.00048
Cu9 -0.00018 0.00095 -0.00018
Cu10 -0.00003 -0.00063 0.00165
In1 0.00029 0.01566 -0.00906
In2 -0.00022 -0.00220 0.00216
In3 -0.00002 -0.00129 -0.00078
In4 0.00017 -0.02334 -0.07375
In5 -0.00009 -0.00148 -0.00491
In6 0.00004 0.00270 -0.00095
In7 -0.00006 0.00041 -0.00057
In8 -0.00019 0.00043 0.00013
In9 0.00052 0.00028 0.00045
In10 -0.00040 -0.00248 -0.00352

P7 moved by 0.01500 0.00000 0.00000; energy -145069.533301
Li1 -0.00001 -0.00049 -0.00069
Li2 0.00001 -0.00060 -0.00090
Li3 0.00217 0.00030 0.00025
Li4 -0.00015 -0.00087 0.00165
Li5 0.02373 0.00161 -0.00010
Li6 0.00046 0.00024 0.00043
Li7 -0.00023 0.00062 -0.00009
Li8 0.00348 0.00032 0.00026
Na1 0.00020 -0.00029 0.00011
Na2 -0.00017 -0.00019 0.00075
Na3 -0.00014 -0.00045 0.00031
Na4 0.00102 -0.00019 0.00100
Na5 0.00021 0.00059 -0.00013
Na6 0.00642 0.00063 -0.00021
Na7 -0.00014 0.00104 0.00139
Na8 -0.00016 0.00086 -0.00057
P1 -0.00057 0.00052 0.00172
P2 0.00014 0.00339 0.00165
P3 -0.00072 0.00256 -0.00135
P4 -0.00020 0.00123 -0.00031
P5 0.00020 0.00015 0.00026
P6 0.00785 0.00054 -0.00105
P7 -0.15626 0.00103 0.00132
P8 0.00736 -0.00062 0.00083
P9 0.00121 0.00076 -0.00047
P10 -0.00016 -0.00266 -0.00145
P11 -0.00024 -0.00329 -0.00196
P12 0.00166 -0.00163 -0.00057
Cu1 -0.00072 -0.00050 0.00006
Cu2 0.09900 -0.00224 -0.00027
Cu3 0.00012 -0.00006 -0.00002
Cu4 -0.00009 0.00017 -0.00084
Cu5 0.00091 -0.00035 -0.00054
Cu6 0.00022 -0.00037 0.00046
Cu7 0.00013 0.00055 -0.00095
Cu8 0.00136 0.00005 -0.00134
Cu9 -0.00017 0.00123 -0.00033
Cu10 0.00056 -0.00036 0.00163
In1 0.00009 -0.00054 -0.00089
In2 -0.00013 -0.00335 -0.00021
In3 0.00022 -0.00143 -0.00083
In4 0.00042 -0.00151 0.00054
In5 -0.00011 0.00051 0.00080
In6 0.00019 0.00161 -0.00009
In7 0.00127 0.00044 -0.00032
In8 -0.00034 0.00086 0.00019
In9 0.00050 0.00012 0.00015
In10 -0.00042 0.00001 0.00070

P7 moved by -0.01500 0.00000 0.00000; energy -145069.533329
Li1 -0.00007 -0.00049 -0.00075
Li2 0.00001 -0.00055 -0.00091
Li3 -0.00230 0.00019 0.00040
Li4 0.00000 -0.00090 0.00163
Li5 -0.02333 0.00105 0.00038
Li6 0.00044 0.00025 0.00050
Li7 -0.00032 0.00069 -0.00013
Li8 -0.00265 -0.00011 0.00044
Na1 0.00014 -0.00029 0.00012
Na2 -0.00022 -0.00025 0.00080
Na3 -0.00011 -0.00047 0.00030
Na4 -0.00069 -0.00018 0.00098
Na5 0.00022 0.00059 -0.00023
Na6 -0.00640 0.00069 -0.00039
Na7 -0.00018 0.00102 0.00137
Na8 -0.00018 0.00090 -0.00062
P1 -0.00017 0.00043 0.00138
P2 -0.00008 0.00339 0.00168
P3 0.00118 0.00256 -0.00132
P4 -0.00001 0.00124 -0.00032
P5 -0.00011 0.00021 0.00029
P6 -0.00686 0.00061 -0.00095
P7 0.15652 -0.00024 0.00039
P8 -0.00701 -0.00077 0.00092
P9 -0.00134 0.00070 -0.00046
P10 0.00001 -0.00266 -0.00143
P11 -0.00004 -0.00321 -0.00188
P12 -0.00107 -0.00109 -0.00103
Cu1 0.00081 -0.00048 -0.00004
Cu2 -0.09922 -0.00102 -0.00002
Cu3 0.00008 -0.00004 -0.00002
Cu4 -0.00076 0.00026 -0.00088
Cu5 0.00115 -0.00064 -0.00033
Cu6 -0.00124 0.00045 0.00074
Cu7 -0.00015 0.00076 -0.00089
Cu8 -0.00238 0.00017 -0.00063
Cu9 -0.00020 0.00117 -0.00034
Cu10 -0.00059 -0.00040 0.00156
In1 -0.00014 -0.00058 -0.00103
In2 -0.00031 -0.00338 -0.00019
In3 -0.00021 -0.00166 -0.00081
In4 -0.00088 -0.00146 0.00058
In5 0.00005 0.00041 0.00094
In6 -0.00011 0.00169 -0.00011
In7 -0.00142 0.00053 -0.00069
In8 -0.00008 0.00078 0.00017
In9 0.00059 0.00015 0.00012
In10 -0.00042 -0.00008 0.00066

P7 moved by -0.00015 0.01500 0.00001; energy -145069.533272
Li1 -0.00004 -0.00059 -0.00092
Li2 -0.00003 -0.00077 -0.00099
Li3 -0.00004 0.00593 0.00717
Li4 -0.00007 -0.00088 0.00216
Li5 -0.00006 0.01605 -0.00274
Li6 0.00047 0.00152 0.00141
Li7 -0.00027 0.00057 -0.00025
Li8 0.00058 0.01101 -0.00861
Na1 0.00018 -0.00068 0.00035
Na2 -0.00019 -0.00069 0.00098
Na3 -0.00011 -0.00077 0.00004
Na4 0.00017 0.00280 -0.00069
Na5 0.00021 0.00117 0.00009
Na6 -0.00005 0.00303 -0.00132
Na7 -0.00016 0.00141 0.00193
Na8 -0.00016 0.00055 -0.00034
P1 -0.00016 0.00084 0.00160
P2 0.00001 0.00423 0.00145
P3 0.00023 0.00323 -0.00438
P4 -0.00009 0.00166 -0.00089
P5 0.00000 0.00232 0.00118
P6 0.00038 0.01838 0.01009
P7 0.00230 -0.13401 -0.04464
P8 0.00031 0.00743 0.01014
P9 -0.00005 0.00196 0.00028
P10 -0.00008 -0.00259 -0.00113
P11 -0.00014 -0.00417 -0.00254
P12 0.00037 0.00338 -0.00154
Cu1 0.00003 -0.00171 0.00089
Cu2 -0.00172 0.02501 0.00840
Cu3 0.00009 0.00010 0.00022
Cu4 -0.00049 0.00154 -0.00090
Cu5 0.00121 -0.00021 -0.00123
Cu6 -0.00117 0.00204 0.00072
Cu7 -0.00009 0.00063 -0.00082
Cu8 -0.00072 0.03755 0.02506
Cu9 -0.00017 0.00119 -0.00043
Cu10 -0.00006 -0.00007 0.00099
In1 0.00006 -0.00293 0.00052
In2 -0.00023 -0.00454 0.00014
In3 0.00010 -0.00298 -0.00112
In4 -0.00020 -0.00078 -0.00223
In5 0.00004 0.00008 0.00138
In6 -0.00003 0.00085 0.00025
In7 -0.00008 0.00021 -0.00174
In8 -0.00016 0.00037 0.00060
In9 0.00056 0.00014 0.00030
In10 -0.00048 0.00112 0.00104

P7 moved by 0.00015 -0.01500 -0.00001; energy -145069.533736
Li1 -0.00004 -0.00040 -0.00052
Li2 0.00005 -0.00038 -0.00083
Li3 -0.00009 -0.00563 -0.00691
Li4 -0.00008 -0.00089 0.00112
Li5 0.00042 -0.01421 0.00304
Li6 0.00042 -0.00098 -0.00047
Li7 -0.00027 0.00075 0.00003
Li8 0.00026 -0.01029 0.00869
Na1 0.00017 0.00010 -0.00012
Na2 -0.00020 0.00026 0.00056
Na3 -0.00013 -0.00015 0.00057
Na4 0.00016 -0.00362 0.00284
Na5 0.00022 0.00001 -0.00042
Na6 0.00006 -0.00163 0.00029
Na7 -0.00016 0.00064 0.00083
Na8 -0.00018 0.00122 -0.00084
P1 -0.00057 0.00009 0.00152
P2 0.00004 0.00256 0.00190
P3 0.00023 0.00192 0.00171
P4 -0.00011 0.00082 0.00027
P5 0.00009 -0.00199 -0.00066
P6 0.00061 -0.01725 -0.01212
P7 -0.00207 0.12946 0.04309
P8 0.00003 -0.00869 -0.00821
P9 -0.00007 -0.00051 -0.00122
P10 -0.00007 -0.00274 -0.00175
P11 -0.00014 -0.00231 -0.00129
P12 0.00022 -0.00613 -0.00006
Cu1 0.00007 0.00073 -0.00090
Cu2 0.00156 -0.02460 -0.00682
Cu3 0.00011 -0.00021 -0.00027
Cu4 -0.00036 -0.00113 -0.00081
Cu5 0.00086 -0.00076 0.00034
Cu6 0.00015 -0.00191 0.00048
Cu7 0.00008 0.00069 -0.00102
Cu8 -0.00031 -0.03493 -0.02457
Cu9 -0.00019 0.00121 -0.00025
Cu10 0.00003 -0.00070 0.00223
In1 -0.00011 0.00182 -0.00248
In2 -0.00021 -0.00222 -0.00056
In3 -0.00009 -0.00009 -0.00050
In4 -0.00025 -0.00223 0.00339
In5 -0.00010 0.00083 0.00036
In6 0.00011 0.00247 -0.00045
In7 -0.00008 0.00076 0.00074
In8 -0.00027 0.00129 -0.00024
In9 0.00053 0.00014 -0.00002
In10 -0.00036 -0.00122 0.00032

P7 moved by -0.00002 -0.00004 0.01500; energy -145069.533569
Li1 -0.00003 -0.00046 -0.00102
Li2 -0.00001 -0.00040 -0.00061
Li3 -0.00007 0.00555 0.01030
Li4 -0.00008 -0.00083 0.00086
Li5 0.00037 0.00149 0.00306
Li6 0.00053 0.00120 0.00152
Li7 -0.00027 0.00092 -0.00041
Li8 0.00017 -0.00875 0.01106
Na1 0.00017 -0.00028 0.00030
Na2 -0.00019 -0.00057 0.00126
Na3 -0.00011 -0.00054 -0.00006
Na4 0.00016 -0.00036 0.00297
Na5 0.00021 -0.00009 -0.00089
Na6 0.00008 -0.00125 0.00804
Na7 -0.00017 0.00056 0.00079
Na8 -0.00017 0.00106 -0.00102
P1 -0.00012 0.00091 0.00126
P2 0.00003 0.00260 0.00068
P3 0.00024 -0.00036 0.00324
P4 -0.00009 0.00042 0.00036
P5 0.00003 0.00034 0.00103
P6 0.00049 0.01248 0.00063
P7 0.00085 -0.04522 -0.09718
P8 0.00012 0.00905 0.00796
P9 -0.00008 0.00171 0.00074
P10 -0.00006 -0.00298 -0.00025
P11 -0.00016 -0.00281 -0.00052
P12 0.00036 -0.00314 0.00009
Cu1 0.00001 -0.00113 -0.00006
Cu2 -0.00074 0.00809 0.02023
Cu3 0.00009 0.00002 0.00000
Cu4 -0.00050 0.00063 -0.00109
Cu5 0.00106 -0.00114 -0.00014
Cu6 -0.00051 -0.00001 0.00083
Cu7 0.00005 0.00056 -0.00096
Cu8 -0.00081 0.02328 0.02547
Cu9 -0.00017 0.00123 -0.00064
Cu10 -0.00001 -0.00202 0.00272
In1 0.00005 -0.00163 0.00086
In2 -0.00024 -0.00086 0.00050
In3 -0.00013 -0.00048 -0.00109
In4 -0.00024 -0.00139 -0.00050
In5 0.00000 0.00068 0.00054
In6 0.00003 0.00128 -0.00030
In7 -0.00008 0.00196 -0.00240
In8 -0.00013 0.00006 0.00075
In9 0.00051 0.00070 0.00044
In10 -0.00047 -0.00014 0.00063

P7 moved by 0.00002 0.00004 -0.01500; energy -145069.533966
Li1 -0.00005 -0.00053 -0.00042
Li2 0.00003 -0.00075 -0.00121
Li3 -0.00006 -0.00565 -0.01037
Li4 -0.00007 -0.00094 0.00242
Li5 0.00002 -0.00018 -0.00270
Li6 0.00036 -0.00066 -0.00060
Li7 -0.00027 0.00040 0.00019
Li8 0.00067 0.00964 -0.01092
Na1 0.00017 -0.00029 -0.00007
Na2 -0.00019 0.00014 0.00028
Na3 -0.00013 -0.00037 0.00068
Na4 0.00017 -0.00009 -0.00099
Na5 0.00022 0.00125 0.00054
Na6 -0.00006 0.00253 -0.00859
Na7 -0.00016 0.00149 0.00197
Na8 -0.00017 0.00070 -0.00017
P1 -0.00062 0.00002 0.00186
P2 0.00003 0.00419 0.00266
P3 0.00022 0.00546 -0.00586
P4 -0.00012 0.00206 -0.00098
P5 0.00006 0.00002 -0.00048
P6 0.00050 -0.01116 -0.00252
P7 -0.00054 0.04172 0.09603
P8 0.00023 -0.01030 -0.00617
P9 -0.00005 -0.00027 -0.00168
P10 -0.00009 -0.00235 -0.00266
P11 -0.00011 -0.00368 -0.00332
P12 0.00024 0.00036 -0.00167
Cu1 0.00009 0.00014 0.00006
Cu2 0.00048 -0.00780 -0.01792
Cu3 0.00010 -0.00013 -0.00005
Cu4 -0.00035 -0.00023 -0.00063
Cu5 0.00100 0.00016 -0.00073
Cu6 -0.00052 0.00010 0.00036
Cu7 -0.00006 0.00075 -0.00088
Cu8 -0.00022 -0.02116 -0.02627
Cu9 -0.00020 0.00117 -0.00004
Cu10 -0.00002 0.00124 0.00049
In1 -0.00010 0.00051 -0.00281
In2 -0.00020 -0.00588 -0.00089
In3 0.00014 -0.00259 -0.00054
In4 -0.00021 -0.00160 0.00166
In5 -0.00005 0.00023 0.00119
In6 0.00005 0.00202 0.00010
In7 -0.00008 -0.00098 0.00142
In8 -0.00029 0.00160 -0.00038
In9 0.00059 -0.00040 -0.00017
In10 -0.00038 0.00006 0.00073

P8 moved by 0.01500 0.00000 0.00000; energy -145069.533569
Li1 -0.00004 -0.00050 -0.00075
Li2 0.00018 -0.00053 -0.00095
Li3 0.00023 0.00022 0.00034
Li4 -0.00009 -0.00090 0.00161
Li5 0.00181 0.00071 0.00037
Li6 0.01883 -0.00132 0.00034
Li7 -0.00022 0.00068 -0.00011
Li8 0.00055 0.00009 0.00027
Na1 0.00033 -0.00027 0.00011
Na2 -0.00004 0.00008 0.00085
Na3 -0.00033 -0.00040 0.00032
Na4 0.00019 -0.00019 0.00098
Na5 0.00384 0.00053 -0.00008
Na6 0.00063 0.00075 -0.00060
Na7 -0.00015 0.00100 0.00136
Na8 -0.00012 0.00093 -0.00059
P1 0.00225 0.00272 0.00031
P2 0.00006 0.00337 0.00167
P3 0.00054 0.00255 -0.00128
P4 0.00007 0.00127 -0.00030
P5 -0.00004 0.00016 0.00022
P6 0.00116 0.00084 -0.00105
P7 0.00734 -0.00095 -0.00036
P8 -0.12370 -0.00362 0.00862
P9 0.00585 0.00111 -0.00038
P10 -0.00073 -0.00276 -0.00193
P11 -0.00022 -0.00320 -0.00191
P12 0.00001 -0.00108 -0.00070
Cu1 0.00006 -0.00061 0.00004
Cu2 -0.00080 0.00019 0.00092
Cu3 0.00002 -0.00006 -0.00002
Cu4 -0.00023 0.00022 -0.00064
Cu5 0.00215 -0.00016 -0.00026
Cu6 0.00308 0.00442 -0.00567
Cu7 0.00004 0.00020 -0.00067
Cu8 0.07313 -0.00333 -0.00154
Cu9 0.00000 0.00121 -0.00036
Cu10 -0.00008 -0.00040 0.00167
In1 0.00002 -0.00052 -0.00101
In2 -0.00033 -0.00336 -0.00021
In3 -0.00005 -0.00164 -0.00087
In4 -0.00018 -0.00141 0.00070
In5 0.00013 0.00044 0.00095
In6 -0.00006 0.00172 -0.00002
In7 0.00512 0.00070 -0.00050
In8 -0.00017 0.00088 0.00021
In9 0.00038 0.00023 0.00020
In10 -0.00045 -0.00009 0.00068

P8 moved by -0.01500 0.00000 0.00000; energy -145069.533570
Li1 -0.00004 -0.00049 -0.00071
Li2 -0.00016 -0.00064 -0.00086
Li3 -0.00036 0.00023 0.00035
Li4 -0.00007 -0.00087 0.00165
Li5 -0.00141 0.00070 0.00005
Li6 -0.01800 0.00280 0.00069
Li7 -0.00032 0.00066 -0.00015
Li8 0.00027 0.00022 0.00036
Na1 0.00001 -0.00032 0.00012
Na2 -0.00034 -0.00055 0.00071
Na3 0.00009 -0.00052 0.00025
Na4 0.00015 -0.00020 0.00100
Na5 -0.00340 0.00057 -0.00013
Na6 -0.00062 0.00072 -0.00039
Na7 -0.00018 0.00106 0.00138
Na8 -0.00022 0.00085 -0.00057
P1 -0.00301 -0.00173 0.00275
P2 -0.00001 0.00341 0.00166
P3 -0.00008 0.00252 -0.00134
P4 -0.00028 0.00121 -0.00029
P5 0.00013 0.00015 0.00034
P6 -0.00017 0.00050 -0.00090
P7 -0.00702 -0.00138 -0.00028
P8 0.12423 0.00405 -0.00427
P9 -0.00598 0.00046 -0.00044
P10 0.00059 -0.00256 -0.00084
P11 -0.00005 -0.00327 -0.00190
P12 0.00057 -0.00168 -0.00089
Cu1 0.00004 -0.00035 -0.00004
Cu2 0.00055 0.00030 0.00109
Cu3 0.00017 -0.00005 -0.00004
Cu4 -0.00062 0.00020 -0.00110
Cu5 -0.00008 -0.00082 -0.00062
Cu6 -0.00422 -0.00450 0.00705
Cu7 -0.00005 0.00110 -0.00117
Cu8 -0.07412 0.00135 -0.00290
Cu9 -0.00037 0.00119 -0.00032
Cu10 0.00005 -0.00032 0.00153
In1 -0.00008 -0.00056 -0.00096
In2 -0.00011 -0.00335 -0.00020
In3 0.00006 -0.00144 -0.00073
In4 -0.00028 -0.00154 0.00055
In5 -0.00019 0.00043 0.00082
In6 0.00015 0.00162 -0.00015
In7 -0.00528 0.00006 -0.00099
In8 -0.00027 0.00082 0.00012
In9 0.00071 -0.00002 0.00002
In10 -0.00039 -0.00004 0.00063

P8 moved by -0.00015 0.01500 0.00001; energy -145069.533747
Li1 -0.00005 -0.00054 -0.00068
Li2 0.00004 -0.00097 -0.00089
Li3 -0.00008 -0.00010 0.00014
Li4 -0.00008 -0.00107 0.00196
Li5 0.00023 0.00292 0.00583
Li6 -0.00185 0.01383 0.00188
Li7 -0.00029 0.00198 -0.00136
Li8 0.00036 0.00064 0.00027
Na1 0.00018 -0.00147 0.00034
Na2 -0.00030 -0.00316 0.00112
Na3 -0.00010 -0.00158 -0.00106
Na4 0.00017 -0.00062 0.00084
Na5 0.00011 0.00329 -0.00141
Na6 -0.00010 0.01164 -0.00120
Na7 -0.00017 0.00086 0.00199
Na8 -0.00018 0.00109 -0.00058
P1 0.00209 0.00776 -0.00497
P2 0.00000 0.00434 0.00177
P3 0.00019 0.00488 -0.00166
P4 -0.00010 0.00242 -0.00041
P5 0.00007 0.00028 0.00079
P6 0.00049 0.00147 -0.00149
P7 0.00016 0.00689 0.00938
P8 -0.00259 -0.10751 -0.01638
P9 -0.00005 0.00424 0.00544
P10 -0.00013 -0.00515 -0.00473
P11 -0.00014 -0.00300 -0.00187
P12 0.00061 -0.00085 0.00015
Cu1 0.00009 -0.00051 -0.00003
Cu2 -0.00009 -0.00022 0.00196
Cu3 0.00010 0.00000 0.00001
Cu4 -0.00004 0.00058 -0.00088
Cu5 0.00046 -0.00006 -0.00097
Cu6 0.00241 0.02259 -0.02154
Cu7 -0.00026 0.00307 -0.00145
Cu8 -0.00111 0.01518 0.00815
Cu9 -0.00016 0.00089 -0.00046
Cu10 0.00008 -0.00069 0.00179
In1 -0.00001 -0.00112 -0.00125
In2 -0.00021 -0.00465 -0.00058
In3 0.00003 -0.00086 -0.00029
In4 -0.00024 -0.00109 0.00060
In5 0.00002 0.00025 0.00107
In6 0.00003 0.00190 0.00003
In7 0.00049 0.02102 0.01934
In8 -0.00023 0.00091 -0.00002
In9 0.00052 0.00061 0.00043
In10 -0.00039 -0.00037 0.00083

P8 moved by 0.00015 -0.01500 -0.00001; energy -145069.533654
Li1 -0.00003 -0.00045 -0.00078
Li2 -0.00002 -0.00019 -0.00092
Li3 -0.00006 0.00055 0.00057
Li4 -0.00007 -0.00070 0.00129
Li5 0.00017 -0.00160 -0.00559
Li6 0.00265 -0.01303 -0.00081
Li7 -0.00026 -0.00064 0.00108
Li8 0.00047 -0.00035 0.00037
Na1 0.00016 0.00088 -0.00011
Na2 -0.00008 0.00266 0.00046
Na3 -0.00014 0.00064 0.00163
Na4 0.00016 0.00025 0.00113
Na5 0.00033 -0.00210 0.00105
Na6 0.00011 -0.01102 0.00017
Na7 -0.00016 0.00119 0.00073
Na8 -0.00016 0.00068 -0.00058
P1 -0.00283 -0.00672 0.00799
P2 0.00005 0.00243 0.00155
P3 0.00027 0.00018 -0.00095
P4 -0.00011 0.00006 -0.00017
P5 0.00002 0.00001 -0.00023
P6 0.00050 -0.00015 -0.00046
P7 0.00015 -0.00923 -0.01002
P8 0.00264 0.10548 0.01926
P9 -0.00006 -0.00265 -0.00617
P10 -0.00001 -0.00016 0.00191
P11 -0.00014 -0.00347 -0.00193
P12 -0.00003 -0.00194 -0.00174
Cu1 0.00000 -0.00045 0.00001
Cu2 -0.00017 0.00070 0.00002
Cu3 0.00009 -0.00011 -0.00007
Cu4 -0.00080 -0.00016 -0.00086
Cu5 0.00161 -0.00093 0.00011
Cu6 -0.00312 -0.02175 0.02132
Cu7 0.00025 -0.00171 -0.00041
Cu8 0.00013 -0.01448 -0.01021
Cu9 -0.00020 0.00151 -0.00023
Cu10 -0.00011 -0.00004 0.00141
In1 -0.00004 0.00005 -0.00072
In2 -0.00023 -0.00205 0.00018
In3 -0.00002 -0.00221 -0.00131
In4 -0.00022 -0.00187 0.00065
In5 -0.00007 0.00062 0.00070
In6 0.00006 0.00144 -0.00021
In7 -0.00063 -0.01985 -0.01981
In8 -0.00021 0.00079 0.00035
In9 0.00058 -0.00039 -0.00020
In10 -0.00044 0.00024 0.00049

P8 moved by -0.00002 -0.00004 0.01500; energy -145069.533587
Li1 -0.00003 -0.00037 -0.00102
Li2 0.00007 -0.00039 -0.00052
Li3 -0.00007 0.00059 -0.00009
Li4 -0.00008 -0.00092 0.00142
Li5 0.00040 0.00399 0.00859
Li6 0.00055 0.00227 0.00321
Li7 -0.00026 0.00066 -0.00154
Li8 0.00037 0.00034 0.00078
Na1 0.00018 -0.00091 0.00037
Na2 -0.00021 0.00002 0.00210
Na3 -0.00012 -0.00138 -0.00098
Na4 0.00017 -0.00048 0.00154
Na5 0.00029 -0.00206 0.00314
Na6 -0.00004 0.00128 0.00153
Na7 -0.00016 0.00159 0.00083
Na8 -0.00019 0.00072 -0.00084
P1 -0.00078 -0.00239 0.00392
P2 0.00005 0.00306 0.00075
P3 0.00019 0.00066 -0.00139
P4 -0.00010 0.00109 0.00036
P5 -0.00002 0.00013 0.00176
P6 0.00036 0.00039 -0.00056
P7 0.00011 0.00797 0.00678
P8 0.00660 -0.01944 -0.13126
P9 -0.00003 0.00440 0.00204
P10 -0.00013 -0.00163 0.00800
P11 -0.00016 -0.00303 -0.00100
P12 -0.00016 -0.00227 0.00470
Cu1 0.00007 -0.00021 0.00007
Cu2 0.00006 0.00058 0.00161
Cu3 0.00010 0.00025 -0.00008
Cu4 -0.00055 -0.00008 -0.00089
Cu5 0.00143 -0.00220 0.00254
Cu6 -0.00554 -0.02447 0.03118
Cu7 0.00011 -0.00042 -0.00016
Cu8 -0.00150 0.01255 0.01479
Cu9 -0.00019 0.00137 -0.00033
Cu10 -0.00014 -0.00048 0.00111
In1 0.00000 -0.00028 -0.00002
In2 -0.00020 -0.00246 0.00006
In3 -0.00025 -0.00124 -0.00072
In4 -0.00022 -0.00112 0.00037
In5 -0.00001 0.00041 0.00057
In6 0.00013 0.00114 0.00006
In7 -0.00001 0.02365 0.03837
In8 -0.00028 0.00092 0.00027
In9 0.00059 -0.00161 -0.00163
In10 -0.00042 -0.00026 0.00015

P8 moved by 0.00002 0.00004 -0.01500; energy -145069.533427
Li1 -0.00005 -0.00062 -0.00043
Li2 -0.00006 -0.00077 -0.00128
Li3 -0.00006 -0.00014 0.00078
Li4 -0.00007 -0.00085 0.00184
Li5 0.00000 -0.00302 -0.00899
Li6 0.00036 -0.00201 -0.00215
Li7 -0.00029 0.00067 0.00126
Li8 0.00046 -0.00005 -0.00016
Na1 0.00016 0.00030 -0.00013
Na2 -0.00017 -0.00049 -0.00050
Na3 -0.00012 0.00043 0.00153
Na4 0.00017 0.00010 0.00043
Na5 0.00015 0.00318 -0.00335
Na6 0.00006 0.00019 -0.00254
Na7 -0.00017 0.00048 0.00191
Na8 -0.00015 0.00105 -0.00033
P1 0.00002 0.00336 -0.00082
P2 0.00001 0.00371 0.00256
P3 0.00027 0.00443 -0.00124
P4 -0.00011 0.00140 -0.00094
P5 0.00011 0.00017 -0.00120
P6 0.00063 0.00093 -0.00137
P7 0.00022 -0.01033 -0.00735
P8 -0.00672 0.01538 0.13323
P9 -0.00010 -0.00271 -0.00280
P10 -0.00002 -0.00369 -0.01051
P11 -0.00012 -0.00344 -0.00279
P12 0.00074 -0.00049 -0.00646
Cu1 0.00002 -0.00075 -0.00009
Cu2 -0.00034 -0.00009 0.00039
Cu3 0.00010 -0.00037 0.00002
Cu4 -0.00029 0.00050 -0.00085
Cu5 0.00064 0.00123 -0.00344
Cu6 0.00499 0.02644 -0.03203
Cu7 -0.00013 0.00176 -0.00170
Cu8 0.00045 -0.01234 -0.01657
Cu9 -0.00018 0.00104 -0.00034
Cu10 0.00010 -0.00024 0.00208
In1 -0.00005 -0.00078 -0.00195
In2 -0.00024 -0.00425 -0.00047
In3 0.00026 -0.00183 -0.00090
In4 -0.00024 -0.00184 0.00087
In5 -0.00004 0.00047 0.00119
In6 -0.00005 0.00220 -0.00024
In7 -0.00015 -0.02108 -0.03728
In8 -0.00016 0.00077 0.00007
In9 0.00050 0.00179 0.00185
In10 -0.00041 0.00013 0.00116

P9 moved by 0.01500 0.00000 0.00000; energy -145069.533686
Li1 -0.00003 -0.00048 -0.00071
Li2 0.00008 -0.00058 -0.00097
Li3 -0.00002 0.00024 0.00036
Li4 -0.00014 -0.00085 0.00163
Li5 0.00030 0.00066 0.00019
Li6 0.00265 0.00032 0.00060
Li7 0.00243 0.00065 -0.00023
Li8 0.00046 0.00014 0.00033
Na1 0.00221 -0.00031 0.00010
Na2 0.00618 0.00130 -0.00261
Na3 0.01070 0.00106 0.00220
Na4 0.00014 -0.00017 0.00098
Na5 -0.00066 0.00061 -0.00022
Na6 0.00012 0.00072 -0.00053
Na7 0.00000 0.00104 0.00138
Na8 -0.00018 0.00087 -0.00058
P1 -0.00115 0.00070 0.00189
P2 0.00058 0.00342 0.00165
P3 0.00036 0.00250 -0.00130
P4 0.00088 0.00130 -0.00027
P5 0.00004 0.00008 0.00003
P6 0.00061 0.00064 -0.00100
P7 0.00143 -0.00111 -0.00030
P8 0.00609 -0.00061 0.00096
P9 -0.10829 -0.00461 0.00044
P10 0.00577 -0.00265 -0.00131
P11 0.00088 -0.00328 -0.00190
P12 0.00025 -0.00136 -0.00085
Cu1 0.00004 -0.00048 0.00001
Cu2 -0.00029 0.00024 0.00099
Cu3 -0.00017 -0.00006 -0.00005
Cu4 -0.00051 0.00020 -0.00082
Cu5 0.00099 -0.00058 -0.00049
Cu6 -0.00071 -0.00004 0.00053
Cu7 0.00003 0.00067 -0.00096
Cu8 -0.00184 0.00023 -0.00077
Cu9 -0.00106 0.00121 -0.00036
Cu10 0.00003 -0.00033 0.00159
In1 0.00005 -0.00053 -0.00099
In2 -0.00024 -0.00333 -0.00022
In3 -0.00002 -0.00154 -0.00078
In4 -0.00012 -0.00149 0.00060
In5 0.00002 0.00046 0.00096
In6 -0.00003 0.00163 0.00001
In7 0.07241 0.00251 -0.00016
In8 -0.00023 0.00087 0.00016
In9 0.00048 0.00006 0.00011
In10 -0.00057 -0.00005 0.00064

P9 moved by -0.01500 0.00000 0.00000; energy -145069.533688
Li1 -0.00005 -0.00050 -0.00074
Li2 -0.00007 -0.00058 -0.00085
Li3 -0.00011 0.00022 0.00036
Li4 -0.00001 -0.00092 0.00163
Li5 0.00009 0.00067 0.00017
Li6 -0.00176 0.00012 0.00039
Li7 -0.00298 0.00074 -0.00012
Li8 0.00037 0.00016 0.00032
Na1 -0.00187 -0.00031 0.00013
Na2 -0.00653 -0.00156 0.00378
Na3 -0.01090 -0.00158 -0.00113
Na4 0.00019 -0.00020 0.00099
Na5 0.00109 0.00059 -0.00020
Na6 -0.00010 0.00068 -0.00052
Na7 -0.00033 0.00101 0.00136
Na8 -0.00016 0.00090 -0.00058
P1 0.00039 0.00025 0.00121
P2 -0.00053 0.00336 0.00168
P3 0.00010 0.00258 -0.00131
P4 -0.00109 0.00120 -0.00032
P5 0.00005 0.00021 0.00048
P6 0.00038 0.00067 -0.00096
P7 -0.00112 -0.00116 -0.00027
P8 -0.00574 -0.00074 0.00087
P9 0.10822 0.00948 -0.00099
P10 -0.00592 -0.00274 -0.00152
P11 -0.00116 -0.00319 -0.00191
P12 0.00034 -0.00138 -0.00077
Cu1 0.00006 -0.00048 -0.00002
Cu2 0.00003 0.00025 0.00100
Cu3 0.00036 -0.00005 -0.00001
Cu4 -0.00034 0.00021 -0.00091
Cu5 0.00107 -0.00040 -0.00039
Cu6 -0.00031 0.00013 0.00069
Cu7 -0.00005 0.00064 -0.00087
Cu8 0.00081 0.00025 -0.00093
Cu9 0.00069 0.00116 -0.00030
Cu10 -0.00006 -0.00039 0.00161
In1 -0.00010 -0.00053 -0.00099
In2 -0.00020 -0.00338 -0.00020
In3 0.00003 -0.00154 -0.00082
In4 -0.00034 -0.00147 0.00066
In5 -0.00007 0.00041 0.00082
In6 0.00011 0.00172 -0.00018
In7 -0.07265 -0.00543 -0.00136
In8 -0.00020 0.00083 0.00018
In9 0.00061 0.00017 0.00013
In10 -0.00027 -0.00008 0.00068

P9 moved by -0.00015 0.01500 0.00001; energy -145069.533743
Li1 -0.00003 -0.00042 -0.00188
Li2 0.00002 -0.00049 0.00079
Li3 -0.00007 -0.00007 0.00027
Li4 -0.00008 -0.00205 0.00146
Li5 0.00023 0.00035 -0.00139
Li6 0.00019 0.00651 0.00456
Li7 -0.00039 0.01001 -0.00711
Li8 0.00040 0.00041 0.00020
Na1 0.00002 0.00108 -0.00031
Na2 0.00149 0.00292 0.00140
Na3 0.00126 0.00364 0.00317
Na4 0.00017 -0.00104 0.00160
Na5 0.00022 -0.00150 -0.00058
Na6 0.00001 -0.00051 0.00004
Na7 -0.00016 -0.00050 0.00063
Na8 -0.00019 0.00118 -0.00064
P1 -0.00022 -0.00014 -0.00159
P2 0.00012 0.00597 -0.00229
P3 0.00022 0.00460 -0.00139
P4 -0.00002 0.00506 0.00150
P5 -0.00001 0.00026 0.00332
P6 0.00047 0.00110 -0.00150
P7 0.00018 0.00011 0.00072
P8 0.00044 0.00278 0.00442
P9 -0.00602 -0.10899 -0.00544
P10 -0.00014 0.00318 -0.00660
P11 -0.00016 -0.00170 -0.00322
P12 0.00014 -0.00198 -0.00089
Cu1 0.00007 -0.00045 -0.00045
Cu2 -0.00011 0.00026 0.00104
Cu3 0.00008 0.00027 -0.00011
Cu4 -0.00050 0.00010 -0.00138
Cu5 0.00096 -0.00025 -0.00033
Cu6 -0.00043 -0.00005 0.00044
Cu7 -0.00005 0.00030 -0.00063
Cu8 -0.00057 0.00021 -0.00150
Cu9 -0.00016 0.00100 0.00135
Cu10 -0.00002 -0.00054 0.00185
In1 0.00003 0.00032 0.00146
In2 -0.00023 -0.00489 0.00006
In3 -0.00002 -0.00133 -0.00081
In4 -0.00024 -0.00105 0.00109
In5 -0.00002 -0.00080 -0.00025
In6 0.00007 0.00287 -0.00017
In7 0.00310 0.07172 0.00511
In8 -0.00021 0.00102 0.00044
In9 0.00050 0.00171 0.00254
In10 -0.00038 -0.00027 0.00093

P9 moved by 0.00015 -0.01500 -0.00001; energy -145069.533598
Li1 -0.00005 -0.00057 0.00043
Li2 0.00000 -0.00068 -0.00258
Li3 -0.00007 0.00053 0.00044
Li4 -0.00007 0.00027 0.00179
Li5 0.00017 0.00099 0.00174
Li6 0.00071 -0.00614 -0.00380
Li7 -0.00016 -0.00884 0.00719
Li8 0.00042 -0.00011 0.00045
Na1 0.00031 -0.00125 0.00045
Na2 -0.00187 -0.00336 0.00012
Na3 -0.00148 -0.00451 -0.00243
Na4 0.00017 0.00066 0.00037
Na5 0.00022 0.00271 0.00017
Na6 0.00001 0.00191 -0.00108
Na7 -0.00016 0.00254 0.00211
Na8 -0.00015 0.00059 -0.00052
P1 -0.00053 0.00108 0.00467
P2 -0.00007 0.00083 0.00559
P3 0.00024 0.00050 -0.00123
P4 -0.00019 -0.00254 -0.00208
P5 0.00010 0.00004 -0.00276
P6 0.00052 0.00023 -0.00046
P7 0.00014 -0.00236 -0.00127
P8 -0.00009 -0.00412 -0.00271
P9 0.00595 0.11179 0.00461
P10 -0.00001 -0.00861 0.00392
P11 -0.00012 -0.00476 -0.00059
P12 0.00044 -0.00077 -0.00073
Cu1 0.00002 -0.00052 0.00043
Cu2 -0.00015 0.00022 0.00095
Cu3 0.00012 -0.00042 0.00002
Cu4 -0.00034 0.00032 -0.00036
Cu5 0.00110 -0.00073 -0.00055
Cu6 -0.00059 0.00014 0.00079
Cu7 0.00004 0.00101 -0.00121
Cu8 -0.00045 0.00031 -0.00017
Cu9 -0.00020 0.00139 -0.00203
Cu10 -0.00002 -0.00019 0.00135
In1 -0.00009 -0.00137 -0.00343
In2 -0.00021 -0.00183 -0.00047
In3 0.00003 -0.00176 -0.00079
In4 -0.00021 -0.00191 0.00016
In5 -0.00003 0.00167 0.00202
In6 0.00001 0.00048 -0.00002
In7 -0.00332 -0.07223 -0.00651
In8 -0.00023 0.00067 -0.00011
In9 0.00059 -0.00149 -0.00232
In10 -0.00045 0.00014 0.00038

P9 moved by -0.00002 -0.00004 0.01500; energy -145069.534099
Li1 -0.00003 -0.00073 -0.00092
Li2 0.00000 0.00010 -0.00140
Li3 -0.00008 0.00022 0.00009
Li4 -0.00008 -0.00108 0.00189
Li5 0.00023 0.00037 -0.00124
Li6 -0.00002 0.00238 0.00577
Li7 -0.00025 -0.00521 0.00945
Li8 0.00041 0.00014 0.00005
Na1 0.00017 -0.00096 0.00146
Na2 -0.00297 -0.00228 0.01001
Na3 0.00145 0.00433 0.00923
Na4 0.00017 -0.00024 0.00089
Na5 0.00021 0.00035 0.00161
Na6 0.00000 -0.00018 -0.00026
Na7 -0.00017 0.00157 0.00183
Na8 -0.00016 0.00099 -0.00086
P1 -0.00031 -0.00089 0.00842
P2 0.00000 0.00231 0.00214
P3 0.00023 0.00271 -0.00201
P4 -0.00010 0.00206 -0.00045
P5 0.00003 0.00107 0.00348
P6 0.00048 0.00048 -0.00052
P7 0.00015 -0.00037 0.00094
P8 0.00020 0.00513 0.00333
P9 0.00073 -0.00398 -0.06010
P10 -0.00012 -0.00705 0.00126
P11 -0.00015 -0.00416 -0.00027
P12 0.00036 -0.00128 -0.00040
Cu1 0.00005 -0.00058 -0.00009
Cu2 -0.00009 0.00033 0.00137
Cu3 0.00011 -0.00005 -0.00002
Cu4 -0.00024 0.00047 -0.00025
Cu5 0.00113 -0.00106 -0.00028
Cu6 -0.00063 -0.00016 0.00014
Cu7 0.00023 0.00094 -0.00118
Cu8 -0.00054 0.00101 -0.00111
Cu9 -0.00020 0.00061 -0.00094
Cu10 0.00000 -0.00037 0.00152
In1 -0.00008 -0.00009 -0.00106
In2 -0.00021 -0.00358 0.00080
In3 0.00005 -0.00146 -0.00131
In4 -0.00022 -0.00137 0.00116
In5 -0.00005 -0.00010 -0.00095
In6 0.00015 0.00255 0.00057
In7 0.00021 0.00705 0.01036
In8 -0.00026 0.00112 -0.00031
In9 0.00054 -0.00067 -0.00155
In10 -0.00040 -0.00045 -0.00034

P9 moved by 0.00002 0.00004 -0.01500; energy -145069.534002
Li1 -0.00005 -0.00026 -0.00053
Li2 0.00001 -0.00126 -0.00041
Li3 -0.00006 0.00024 0.00062
Li4 -0.00007 -0.00070 0.00136
Li5 0.00017 0.00097 0.00158
Li6 0.00093 -0.00233 -0.00541
Li7 -0.00029 0.00596 -0.00909
Li8 0.00042 0.00016 0.00059
Na1 0.00018 0.00035 -0.00120
Na2 0.00270 0.00202 -0.00875
Na3 -0.00164 -0.00501 -0.00854
Na4 0.00017 -0.00013 0.00108
Na5 0.00022 0.00084 -0.00202
Na6 0.00001 0.00157 -0.00077
Na7 -0.00016 0.00047 0.00091
Na8 -0.00017 0.00078 -0.00031
P1 -0.00045 0.00186 -0.00537
P2 0.00006 0.00446 0.00120
P3 0.00023 0.00239 -0.00062
P4 -0.00011 0.00044 -0.00014
P5 0.00006 -0.00076 -0.00292
P6 0.00051 0.00085 -0.00142
P7 0.00016 -0.00186 -0.00148
P8 0.00016 -0.00647 -0.00151
P9 -0.00106 0.00543 0.05918
P10 -0.00003 0.00170 -0.00410
P11 -0.00013 -0.00230 -0.00355
P12 0.00023 -0.00147 -0.00121
Cu1 0.00004 -0.00039 0.00007
Cu2 -0.00017 0.00015 0.00061
Cu3 0.00009 -0.00007 -0.00004
Cu4 -0.00061 -0.00005 -0.00149
Cu5 0.00092 0.00008 -0.00061
Cu6 -0.00039 0.00024 0.00106
Cu7 -0.00025 0.00037 -0.00067
Cu8 -0.00048 -0.00051 -0.00057
Cu9 -0.00016 0.00178 0.00027
Cu10 -0.00004 -0.00036 0.00168
In1 0.00003 -0.00098 -0.00092
In2 -0.00023 -0.00314 -0.00120
In3 -0.00004 -0.00161 -0.00028
In4 -0.00024 -0.00159 0.00008
In5 -0.00001 0.00098 0.00271
In6 -0.00007 0.00080 -0.00077
In7 -0.00033 -0.00546 -0.01126
In8 -0.00018 0.00057 0.00065
In9 0.00055 0.00091 0.00180
In10 -0.00044 0.00033 0.00167

P10 moved by 0.01500 0.00000 0.00000; energy -145069.533804
Li1 -0.00007 -0.00049 -0.00075
Li2 -0.00001 -0.00057 -0.00091
Li3 -0.00011 0.00025 0.00036
Li4 -0.00006 -0.00088 0.00163
Li5 0.00015 0.00068 0.00018
Li6 0.00053 0.00018 0.00048
Li7 0.00230 0.00095 -0.00016
Li8 0.00061 0.00017 0.00031
Na1 0.00043 -0.00025 0.00012
Na2 -0.00038 -0.00020 0.00073
Na3 -0.00032 -0.00045 0.00029
Na4 0.00016 -0.00018 0.00100
Na5 0.00968 0.00056 -0.00034
Na6 0.00006 0.00071 -0.00051
Na7 -0.00040 0.00100 0.00138
Na8 0.00005 0.00088 -0.00054
P1 -0.00048 0.00047 0.00147
P2 0.00009 0.00341 0.00166
P3 0.00061 0.00255 -0.00130
P4 0.00003 0.00122 -0.00030
P5 0.00027 0.00026 0.00018
P6 0.00045 0.00066 -0.00098
P7 0.00007 -0.00114 -0.00027
P8 -0.00049 -0.00072 0.00087
P9 0.00578 0.00079 -0.00050
P10 -0.09240 -0.00193 -0.00204
P11 0.00564 -0.00336 -0.00193
P12 0.00023 -0.00134 -0.00082
Cu1 0.00004 -0.00049 -0.00001
Cu2 -0.00010 0.00022 0.00099
Cu3 0.00011 -0.00004 -0.00002
Cu4 -0.00049 0.00021 -0.00086
Cu5 0.00098 -0.00051 -0.00036
Cu6 -0.00071 0.00015 0.00057
Cu7 -0.00009 0.00066 -0.00090
Cu8 -0.00037 0.00026 -0.00082
Cu9 0.06437 0.00052 0.00065
Cu10 0.00112 -0.00035 0.00153
In1 0.00000 -0.00051 -0.00093
In2 -0.00036 -0.00335 -0.00019
In3 -0.00023 -0.00170 -0.00081
In4 0.00034 -0.00146 0.00063
In5 -0.00013 0.00037 0.00085
In6 0.00132 0.00163 -0.00001
In7 0.00474 0.00030 -0.00038
In8 0.00039 0.00096 0.00017
In9 -0.00219 -0.00019 -0.00008
In10 -0.00121 0.00002 0.00063

P10 moved by -0.01500 0.00000 0.00000; energy -145069.533808
Li1 -0.00001 -0.00050 -0.00071
Li2 0.00002 -0.00059 -0.00090
Li3 -0.00003 0.00022 0.00035
Li4 -0.00009 -0.00090 0.00161
Li5 0.00024 0.00065 0.00018
Li6 0.00037 0.00024 0.00046
Li7 -0.00284 0.00071 -0.00008
Li8 0.00021 0.00012 0.00034
Na1 -0.00009 -0.00034 0.00011
Na2 -0.00001 -0.00025 0.00083
Na3 0.00008 -0.00049 0.00028
Na4 0.00017 -0.00019 0.00097
Na5 -0.00924 0.00049 -0.00055
Na6 -0.00005 0.00070 -0.00053
Na7 0.00007 0.00119 0.00134
Na8 -0.00039 0.00091 -0.00060
P1 -0.00027 0.00049 0.00158
P2 -0.00003 0.00337 0.00167
P3 -0.00015 0.00252 -0.00130
P4 -0.00024 0.00127 -0.00028
P5 -0.00018 0.00004 0.00035
P6 0.00053 0.00066 -0.00098
P7 0.00024 -0.00112 -0.00030
P8 0.00083 -0.00059 0.00097
P9 -0.00591 0.00081 -0.00044
P10 0.09228 -0.00152 -0.00319
P11 -0.00591 -0.00324 -0.00189
P12 0.00036 -0.00141 -0.00080
Cu1 0.00005 -0.00047 -0.00001
Cu2 -0.00016 0.00026 0.00100
Cu3 0.00009 -0.00007 -0.00004
Cu4 -0.00035 0.00021 -0.00087
Cu5 0.00108 -0.00047 -0.00052
Cu6 -0.00031 -0.00006 0.00065
Cu7 0.00007 0.00066 -0.00093
Cu8 -0.00065 0.00024 -0.00086
Cu9 -0.06476 0.00012 0.00139
Cu10 -0.00115 -0.00036 0.00165
In1 -0.00006 -0.00055 -0.00105
In2 -0.00008 -0.00336 -0.00022
In3 0.00024 -0.00139 -0.00079
In4 -0.00080 -0.00151 0.00063
In5 0.00007 0.00049 0.00092
In6 -0.00124 0.00172 -0.00015
In7 -0.00488 0.00035 -0.00038
In8 -0.00083 0.00072 0.00028
In9 0.00329 0.00033 -0.00003
In10 0.00038 -0.00015 0.00077

P10 moved by -0.00015 0.01500 0.00001; energy -145069.533659
Li1 -0.00004 -0.00076 -0.00061
Li2 0.00002 -0.00066 -0.00090
Li3 -0.00007 -0.00017 0.00075
Li4 -0.00008 -0.00158 0.00161
Li5 0.00021 0.00057 0.00014
Li6 0.00050 0.00110 0.00156
Li7 -0.00016 0.00639 -0.00088
Li8 0.00043 0.00039 0.00033
Na1 0.00019 -0.00171 0.00005
Na2 -0.00018 -0.00066 0.00241
Na3 -0.00013 -0.00129 -0.00075
Na4 0.00017 -0.00044 0.00066
Na5 0.00017 0.00248 0.00182
Na6 0.00001 0.00067 -0.00146
Na7 -0.00029 0.02222 0.00430
Na8 -0.00012 0.00161 -0.00066
P1 -0.00031 0.00036 0.00133
P2 0.00004 0.00494 0.00184
P3 0.00025 0.00523 -0.00072
P4 -0.00010 0.00232 -0.00023
P5 0.00006 0.00058 0.00074
P6 0.00049 0.00150 -0.00131
P7 0.00016 -0.00106 -0.00060
P8 0.00008 -0.00315 0.00192
P9 -0.00008 0.00672 -0.00487
P10 0.00059 -0.10925 0.02932
P11 -0.00021 0.00563 -0.01203
P12 0.00021 -0.00154 -0.00111
Cu1 0.00002 -0.00006 0.00008
Cu2 -0.00014 0.00034 0.00087
Cu3 0.00011 0.00008 0.00009
Cu4 -0.00043 0.00089 -0.00053
Cu5 0.00097 -0.00046 -0.00033
Cu6 -0.00045 0.00035 0.00045
Cu7 0.00004 0.00068 -0.00118
Cu8 -0.00055 0.00019 -0.00092
Cu9 -0.00038 0.00789 -0.00847
Cu10 -0.00005 -0.00089 0.00218
In1 -0.00006 -0.00111 -0.00135
In2 -0.00022 -0.00527 -0.00024
In3 -0.00008 -0.00075 -0.00101
In4 -0.00022 -0.00211 0.00070
In5 -0.00007 -0.00033 0.00065
In6 0.00001 0.00127 0.00234
In7 -0.00015 0.04485 -0.03494
In8 -0.00020 0.00194 -0.00042
In9 0.00040 0.01078 0.01671
In10 -0.00042 0.00118 0.00262

P10 moved by 0.00015 -0.01500 -0.00001; energy -145069.533742
Li1 -0.00004 -0.00022 -0.00084
Li2 0.00000 -0.00050 -0.00091
Li3 -0.00006 0.00062 -0.00003
Li4 -0.00007 -0.00020 0.00164
Li5 0.00018 0.00076 0.00022
Li6 0.00040 -0.00067 -0.00061
Li7 -0.00039 -0.00480 0.00064
Li8 0.00040 -0.00009 0.00032
Na1 0.00015 0.00111 0.00017
Na2 -0.00020 0.00021 -0.00083
Na3 -0.00011 0.00034 0.00131
Na4 0.00017 0.00006 0.00131
Na5 0.00026 -0.00118 -0.00223
Na6 0.00001 0.00074 0.00043
Na7 -0.00003 -0.02154 -0.00172
Na8 -0.00022 0.00018 -0.00050
P1 -0.00045 0.00059 0.00171
P2 0.00002 0.00184 0.00149
P3 0.00021 -0.00015 -0.00189
P4 -0.00011 0.00016 -0.00036
P5 0.00003 -0.00028 -0.00021
P6 0.00049 -0.00017 -0.00066
P7 0.00016 -0.00121 0.00002
P8 0.00027 0.00184 -0.00015
P9 -0.00005 -0.00506 0.00384
P10 -0.00078 0.10358 -0.03031
P11 -0.00007 -0.01212 0.00828
P12 0.00037 -0.00120 -0.00054
Cu1 0.00007 -0.00091 -0.00009
Cu2 -0.00012 0.00015 0.00111
Cu3 0.00009 -0.00019 -0.00014
Cu4 -0.00041 -0.00047 -0.00119
Cu5 0.00109 -0.00051 -0.00055
Cu6 -0.00057 -0.00026 0.00078
Cu7 -0.00005 0.00063 -0.00066
Cu8 -0.00047 0.00033 -0.00076
Cu9 0.00005 -0.00536 0.00794
Cu10 0.00002 0.00015 0.00105
In1 0.00000 0.00004 -0.00062
In2 -0.00022 -0.00145 -0.00017
In3 0.00009 -0.00231 -0.00055
In4 -0.00024 -0.00085 0.00054
In5 0.00002 0.00118 0.00111
In6 0.00008 0.00213 -0.00248
In7 0.00000 -0.04266 0.03198
In8 -0.00024 -0.00029 0.00073
In9 0.00069 -0.01070 -0.01639
In10 -0.00042 -0.00132 -0.00129

P10 moved by -0.00002 -0.00004 0.01500; energy -145069.533486
Li1 -0.00005 -0.00035 -0.00009
Li2 0.00000 -0.00073 -0.00165
Li3 -0.00006 0.00064 -0.00021
Li4 -0.00008 -0.00065 0.00237
Li5 0.00024 -0.00045 -0.00150
Li6 0.00036 0.00107 -0.00077
Li7 -0.00021 0.00292 0.00288
Li8 0.00043 -0.00036 -0.00004
Na1 0.00015 0.00068 0.00001
Na2 -0.00022 0.00063 -0.00120
Na3 -0.00012 0.00025 0.00175
Na4 0.00017 -0.00021 0.00014
Na5 0.00036 0.00449 0.00737
Na6 0.00000 -0.00026 -0.00237
Na7 -0.00015 0.00054 0.00305
Na8 -0.00013 0.00067 -0.00076
P1 -0.00016 0.00061 0.00455
P2 0.00003 0.00433 0.00393
P3 0.00027 0.00612 -0.00074
P4 -0.00010 0.00132 -0.00095
P5 0.00002 -0.00012 -0.00040
P6 0.00045 0.00087 -0.00071
P7 0.00015 -0.00082 0.00094
P8 -0.00037 -0.00398 0.01004
P9 0.00003 -0.00447 0.00223
P10 0.00069 0.02627 -0.13885
P11 -0.00014 -0.00895 0.00191
P12 0.00019 -0.00151 0.00080
Cu1 0.00003 -0.00012 0.00042
Cu2 -0.00008 0.00047 0.00129
Cu3 0.00009 -0.00019 -0.00014
Cu4 -0.00037 0.00048 -0.00073
Cu5 0.00121 -0.00092 -0.00002
Cu6 -0.00057 0.00108 -0.00015
Cu7 0.00005 0.00055 -0.00116
Cu8 -0.00064 -0.00049 -0.00021
Cu9 -0.00077 -0.01369 0.01570
Cu10 0.00004 0.00046 -0.00100
In1 -0.00008 -0.00070 -0.00262
In2 -0.00022 -0.00541 -0.00017
In3 0.00000 -0.00126 -0.00174
In4 -0.00022 -0.00193 0.00007
In5 -0.00004 0.00133 0.00198
In6 0.00005 0.00068 0.00237
In7 -0.00004 -0.03013 0.02999
In8 -0.00028 -0.00061 0.00473
In9 0.00050 0.02194 0.05794
In10 -0.00046 -0.00018 0.00170

P10 moved by 0.00002 0.00004 -0.01500; energy -145069.533460
Li1 -0.00003 -0.00063 -0.00136
Li2 0.00001 -0.00043 -0.00016
Li3 -0.00007 -0.00018 0.00091
Li4 -0.00007 -0.00113 0.00089
Li5 0.00015 0.00180 0.00184
Li6 0.00053 -0.00063 0.00170
Li7 -0.00034 -0.00163 -0.00322
Li8 0.00039 0.00066 0.00069
Na1 0.00019 -0.00127 0.00023
Na2 -0.00017 -0.00109 0.00276
Na3 -0.00012 -0.00117 -0.00118
Na4 0.00017 -0.00017 0.00183
Na5 0.00007 -0.00344 -0.00815
Na6 0.00002 0.00167 0.00135
Na7 -0.00018 0.00163 -0.00029
Na8 -0.00021 0.00110 -0.00039
P1 -0.00060 0.00034 -0.00147
P2 0.00003 0.00244 -0.00061
P3 0.00019 -0.00104 -0.00188
P4 -0.00011 0.00116 0.00036
P5 0.00007 0.00042 0.00093
P6 0.00054 0.00045 -0.00124
P7 0.00017 -0.00143 -0.00148
P8 0.00072 0.00267 -0.00846
P9 -0.00016 0.00608 -0.00312
P10 -0.00080 -0.03406 0.13435
P11 -0.00014 0.00242 -0.00571
P12 0.00040 -0.00125 -0.00239
Cu1 0.00006 -0.00084 -0.00043
Cu2 -0.00018 0.00001 0.00069
Cu3 0.00011 0.00007 0.00009
Cu4 -0.00048 -0.00006 -0.00100
Cu5 0.00085 -0.00006 -0.00086
Cu6 -0.00045 -0.00100 0.00134
Cu7 -0.00006 0.00077 -0.00068
Cu8 -0.00039 0.00101 -0.00148
Cu9 0.00039 0.01554 -0.01620
Cu10 -0.00007 -0.00113 0.00417
In1 0.00003 -0.00038 0.00064
In2 -0.00022 -0.00130 -0.00023
In3 0.00001 -0.00181 0.00017
In4 -0.00024 -0.00105 0.00116
In5 -0.00001 -0.00046 -0.00021
In6 0.00004 0.00267 -0.00252
In7 -0.00011 0.03284 -0.03234
In8 -0.00016 0.00224 -0.00427
In9 0.00059 -0.02046 -0.05448
In10 -0.00037 0.00006 -0.00035

P11 moved by 0.01500 0.00000 0.00000; energy -145069.533640
Li1 -0.00002 -0.00048 -0.00074
Li2 0.00005 -0.00057 -0.00091
Li3 -0.00066 0.00023 0.00033
Li4 0.00085 -0.00089 0.00168
Li5 0.00020 0.00067 0.00019
Li6 0.00045 0.00020 0.00047
Li7 -0.00023 0.00064 -0.00012
Li8 0.00088 0.00018 0.00032
Na1 0.00021 -0.00028 0.00012
Na2 -0.00021 -0.00022 0.00077
Na3 -0.00012 -0.00045 0.00030
Na4 0.00015 -0.00018 0.00099
Na5 0.00023 0.00060 -0.00021
Na6 0.00002 0.00070 -0.00052
Na7 0.01629 0.00102 0.00109
Na8 0.00011 0.00090 -0.00060
P1 -0.00005 0.00046 0.00148
P2 -0.00009 0.00339 0.00166
P3 -0.00043 0.00255 -0.00130
P4 0.00017 0.00122 -0.00032
P5 0.00009 0.00021 0.00024
P6 0.00067 0.00067 -0.00099
P7 0.00006 -0.00113 -0.00031
P8 0.00009 -0.00065 0.00090
P9 0.00096 0.00074 -0.00045
P10 0.00570 -0.00267 -0.00142
P11 -0.11425 -0.00239 -0.00301
P12 0.00135 -0.00138 -0.00072
Cu1 -0.00032 -0.00050 -0.00001
Cu2 -0.00013 0.00024 0.00099
Cu3 0.00008 -0.00005 -0.00003
Cu4 -0.00029 0.00016 -0.00088
Cu5 0.00111 -0.00058 -0.00050
Cu6 -0.00048 0.00004 0.00061
Cu7 -0.00019 0.00073 -0.00086
Cu8 -0.00047 0.00026 -0.00083
Cu9 0.00291 0.00102 -0.00023
Cu10 -0.00159 -0.00039 0.00164
In1 -0.00010 -0.00053 -0.00098
In2 -0.00017 -0.00336 -0.00018
In3 0.00008 -0.00154 -0.00083
In4 0.00236 -0.00151 0.00065
In5 -0.00041 0.00044 0.00089
In6 0.00059 0.00168 -0.00002
In7 0.00133 0.00046 -0.00056
In8 -0.00207 0.00088 0.00009
In9 0.00175 0.00011 0.00013
In10 0.08352 -0.00069 0.00195

P11 moved by -0.01500 0.00000 0.00000; energy -145069.533645
Li1 -0.00006 -0.00050 -0.00072
Li2 -0.00004 -0.00059 -0.00090
Li3 0.00052 0.00024 0.00039
Li4 -0.00100 -0.00081 0.00167
Li5 0.00019 0.00066 0.00017
Li6 0.00045 0.00022 0.00046
Li7 -0.00032 0.00069 -0.00014
Li8 -0.00005 0.00011 0.00034
Na1 0.00013 -0.00030 0.00011
Na2 -0.00017 -0.00023 0.00077
Na3 -0.00012 -0.00047 0.00029
Na4 0.00019 -0.00019 0.00098
Na5 0.00020 0.00060 -0.00022
Na6 -0.00001 0.00070 -0.00052
Na7 -0.01662 0.00105 0.00081
Na8 -0.00045 0.00088 -0.00056
P1 -0.00070 0.00049 0.00158
P2 0.00015 0.00338 0.00168
P3 0.00089 0.00254 -0.00131
P4 -0.00038 0.00124 -0.00029
P5 0.00001 0.00008 0.00030
P6 0.00032 0.00066 -0.00096
P7 0.00026 -0.00112 -0.00026
P8 0.00026 -0.00064 0.00094
P9 -0.00108 0.00075 -0.00043
P10 -0.00585 -0.00264 -0.00144
P11 0.11400 -0.00214 -0.00348
P12 -0.00076 -0.00137 -0.00088
Cu1 0.00042 -0.00046 -0.00001
Cu2 -0.00013 0.00024 0.00099
Cu3 0.00012 -0.00006 -0.00003
Cu4 -0.00056 0.00026 -0.00086
Cu5 0.00095 -0.00039 -0.00037
Cu6 -0.00054 0.00005 0.00061
Cu7 0.00018 0.00058 -0.00098
Cu8 -0.00055 0.00025 -0.00085
Cu9 -0.00327 0.00121 -0.00028
Cu10 0.00156 -0.00030 0.00159
In1 0.00005 -0.00053 -0.00100
In2 -0.00027 -0.00335 -0.00022
In3 -0.00008 -0.00154 -0.00077
In4 -0.00282 -0.00145 0.00061
In5 0.00036 0.00045 0.00088
In6 -0.00051 0.00167 -0.00015
In7 -0.00148 0.00048 -0.00057
In8 0.00163 0.00064 -0.00002
In9 -0.00066 0.00005 0.00011
In10 -0.08439 -0.00115 0.00291

P11 moved by -0.00015 0.01500 0.00001; energy -145069.533592
Li1 -0.00004 -0.00135 -0.00008
Li2 0.00001 -0.00101 -0.00101
Li3 -0.00005 0.00095 0.00086
Li4 -0.00012 0.00284 0.00416
Li5 0.00019 0.00102 -0.00005
Li6 0.00046 0.00003 0.00058
Li7 -0.00025 0.00251 -0.00044
Li8 0.00047 0.00045 -0.00131
Na1 0.00017 -0.00081 -0.00032
Na2 -0.00017 -0.00061 0.00078
Na3 -0.00011 -0.00152 0.00045
Na4 0.00016 -0.00004 0.00062
Na5 0.00022 0.00108 -0.00019
Na6 0.00001 0.00130 -0.00098
Na7 -0.00030 0.00157 0.00078
Na8 -0.00016 -0.00017 -0.00020
P1 -0.00053 0.00207 0.00150
P2 0.00001 0.00467 0.00219
P3 0.00024 0.00278 0.00184
P4 -0.00011 0.00424 0.00073
P5 0.00010 0.00123 0.00088
P6 0.00052 0.00239 -0.00231
P7 0.00012 -0.00205 0.00015
P8 0.00021 -0.00042 0.00113
P9 -0.00012 0.00226 -0.00136
P10 -0.00019 0.00626 -0.00717
P11 0.00083 -0.11299 0.01719
P12 0.00024 -0.00026 0.00076
Cu1 0.00004 0.00002 0.00013
Cu2 -0.00012 0.00051 0.00108
Cu3 0.00009 0.00029 0.00064
Cu4 -0.00045 0.00112 -0.00087
Cu5 0.00112 -0.00034 -0.00057
Cu6 -0.00045 -0.00034 -0.00019
Cu7 -0.00014 0.00069 -0.00090
Cu8 -0.00051 0.00029 -0.00069
Cu9 -0.00055 0.04922 -0.01900
Cu10 0.00000 0.00197 0.00151
In1 -0.00004 -0.00155 -0.00170
In2 -0.00022 -0.00397 -0.00130
In3 0.00004 -0.00287 0.00020
In4 -0.00023 -0.00518 0.00021
In5 -0.00005 0.00103 -0.00059
In6 0.00006 0.00082 -0.00165
In7 -0.00009 0.00086 0.00033
In8 -0.00015 0.01489 0.02427
In9 0.00069 0.00610 0.00391
In10 -0.00091 0.01991 -0.02409

P11 moved by 0.00015 -0.01500 -0.00001; energy -145069.533795
Li1 -0.00004 0.00038 -0.00137
Li2 0.00000 -0.00015 -0.00080
Li3 -0.00008 -0.00050 -0.00016
Li4 -0.00003 -0.00493 -0.00120
Li5 0.00020 0.00032 0.00039
Li6 0.00043 0.00040 0.00034
Li7 -0.00029 -0.00110 0.00017
Li8 0.00035 -0.00015 0.00194
Na1 0.00017 0.00024 0.00055
Na2 -0.00022 0.00016 0.00075
Na3 -0.00013 0.00061 0.00014
Na4 0.00017 -0.00034 0.00134
Na5 0.00021 0.00010 -0.00025
Na6 0.00001 0.00009 -0.00006
Na7 -0.00003 0.00043 0.00215
Na8 -0.00018 0.00194 -0.00095
P1 -0.00022 -0.00112 0.00159
P2 0.00004 0.00210 0.00116
P3 0.00022 0.00233 -0.00447
P4 -0.00010 -0.00180 -0.00137
P5 -0.00001 -0.00092 -0.00034
P6 0.00046 -0.00109 0.00039
P7 0.00020 -0.00019 -0.00071
P8 0.00014 -0.00088 0.00072
P9 -0.00001 -0.00080 0.00049
P10 0.00004 -0.01148 0.00416
P11 -0.00114 0.10170 -0.02015
P12 0.00035 -0.00247 -0.00232
Cu1 0.00006 -0.00099 -0.00013
Cu2 -0.00014 -0.00004 0.00091
Cu3 0.00011 -0.00040 -0.00070
Cu4 -0.00040 -0.00071 -0.00086
Cu5 0.00094 -0.00064 -0.00030
Cu6 -0.00057 0.00043 0.00140
Cu7 0.00012 0.00062 -0.00094
Cu8 -0.00052 0.00021 -0.00099
Cu9 0.00016 -0.04282 0.01675
Cu10 -0.00004 -0.00263 0.00171
In1 -0.00001 0.00049 -0.00029
In2 -0.00022 -0.00276 0.00091
In3 -0.00003 -0.00022 -0.00179
In4 -0.00023 0.00217 0.00110
In5 0.00000 -0.00014 0.00234
In6 0.00002 0.00257 0.00146
In7 -0.00006 0.00012 -0.00151
In8 -0.00028 -0.01287 -0.02307
In9 0.00040 -0.00577 -0.00351
In10 0.00011 -0.01955 0.02533

P11 moved by -0.00002 -0.00004 0.01500; energy -145069.533524
Li1 -0.00004 -0.00127 0.00037
Li2 0.00001 -0.00102 -0.00115
Li3 -0.00010 0.00066 0.00068
Li4 -0.00008 -0.00244 0.00184
Li5 0.00020 0.00085 -0.00031
Li6 0.00042 0.00016 -0.00018
Li7 -0.00027 0.00091 0.00182
Li8 0.00048 -0.00023 -0.00162
Na1 0.00017 -0.00031 -0.00049
Na2 -0.00020 -0.00039 -0.00023
Na3 -0.00012 -0.00097 0.00126
Na4 0.00017 -0.00030 -0.00019
Na5 0.00022 0.00132 -0.00163
Na6 0.00000 0.00150 -0.00150
Na7 -0.00006 0.00250 0.01362
Na8 -0.00016 -0.00023 -0.00019
P1 -0.00043 0.00186 0.00277
P2 0.00003 0.00469 0.00411
P3 0.00023 0.00478 0.00533
P4 -0.00010 0.00522 0.00055
P5 0.00007 0.00082 0.00019
P6 0.00048 -0.00092 0.00025
P7 0.00012 -0.00175 0.00113
P8 0.00017 -0.00062 0.00181
P9 -0.00006 -0.00057 0.00119
P10 -0.00011 -0.01283 0.00239
P11 0.00030 0.01556 -0.12721
P12 0.00014 0.00070 -0.00111
Cu1 0.00003 -0.00026 -0.00001
Cu2 -0.00011 0.00025 0.00160
Cu3 0.00009 0.00006 0.00059
Cu4 -0.00042 0.00035 -0.00076
Cu5 0.00112 -0.00010 -0.00052
Cu6 -0.00048 -0.00022 0.00010
Cu7 -0.00011 0.00081 -0.00083
Cu8 -0.00056 0.00027 -0.00068
Cu9 -0.00011 -0.00827 0.00490
Cu10 0.00018 -0.00212 0.00313
In1 -0.00005 -0.00017 -0.00222
In2 -0.00022 -0.00602 -0.00138
In3 0.00014 -0.00306 -0.00018
In4 -0.00017 0.00076 0.00092
In5 -0.00006 0.00172 0.00107
In6 0.00001 0.00066 -0.00125
In7 -0.00007 0.00034 -0.00384
In8 -0.00017 0.03067 0.03676
In9 0.00051 0.00255 0.00244
In10 -0.00107 -0.03595 0.05663

P11 moved by 0.00002 0.00004 -0.01500; energy -145069.533605
Li1 -0.00004 0.00029 -0.00181
Li2 0.00001 -0.00015 -0.00067
Li3 -0.00004 -0.00020 0.00006
Li4 -0.00007 0.00047 0.00131
Li5 0.00020 0.00049 0.00066
Li6 0.00047 0.00027 0.00111
Li7 -0.00028 0.00042 -0.00208
Li8 0.00034 0.00053 0.00224
Na1 0.00018 -0.00028 0.00071
Na2 -0.00018 -0.00007 0.00178
Na3 -0.00012 0.00004 -0.00067
Na4 0.00017 -0.00008 0.00215
Na5 0.00021 -0.00013 0.00124
Na6 0.00001 -0.00009 0.00045
Na7 -0.00027 -0.00042 -0.01143
Na8 -0.00018 0.00198 -0.00096
P1 -0.00032 -0.00089 0.00032
P2 0.00003 0.00210 -0.00075
P3 0.00023 0.00032 -0.00796
P4 -0.00011 -0.00273 -0.00114
P5 0.00003 -0.00051 0.00034
P6 0.00051 0.00225 -0.00222
P7 0.00020 -0.00051 -0.00167
P8 0.00018 -0.00068 0.00002
P9 -0.00007 0.00207 -0.00209
P10 -0.00004 0.00753 -0.00521
P11 -0.00056 -0.02243 0.12174
P12 0.00045 -0.00339 -0.00048
Cu1 0.00006 -0.00071 0.00000
Cu2 -0.00015 0.00023 0.00039
Cu3 0.00011 -0.00017 -0.00064
Cu4 -0.00042 0.00006 -0.00097
Cu5 0.00094 -0.00087 -0.00035
Cu6 -0.00054 0.00031 0.00111
Cu7 0.00009 0.00050 -0.00100
Cu8 -0.00046 0.00024 -0.00100
Cu9 -0.00026 0.01088 -0.00549
Cu10 -0.00021 0.00144 0.00013
In1 0.00000 -0.00092 0.00023
In2 -0.00022 -0.00072 0.00097
In3 -0.00013 -0.00004 -0.00142
In4 -0.00029 -0.00377 0.00035
In5 0.00000 -0.00086 0.00072
In6 0.00007 0.00270 0.00108
In7 -0.00008 0.00062 0.00272
In8 -0.00026 -0.02764 -0.03503
In9 0.00058 -0.00237 -0.00222
In10 0.00021 0.03481 -0.05458

P12 moved by 0.01500 0.00000 0.00000; energy -145069.533700
Li1 -0.00002 -0.00045 -0.00072
Li2 0.00037 -0.00078 -0.00089
Li3 -0.00001 0.00022 0.00031
Li4 0.00000 -0.00083 0.00160
Li5 0.00164 0.00142 -0.00051
Li6 0.00070 0.00030 0.00030
Li7 -0.00023 0.00071 -0.00017
Li8 0.01675 -0.00557 0.00023
Na1 0.00017 -0.00031 -0.00002
Na2 -0.00026 -0.00013 0.00061
Na3 -0.00012 -0.00049 0.00026
Na4 0.00020 -0.00027 0.00105
Na5 0.00024 0.00056 -0.00020
Na6 -0.00001 0.00064 -0.00047
Na7 -0.00017 0.00099 0.00133
Na8 0.01061 0.00238 -0.00584
P1 0.00283 0.00226 0.00201
P2 0.00002 0.00371 0.00189
P3 0.00028 0.00263 -0.00124
P4 0.00001 0.00115 -0.00010
P5 0.00058 0.00005 0.00035
P6 0.00076 0.00071 -0.00101
P7 0.00153 -0.00106 -0.00022
P8 -0.00010 -0.00032 0.00046
P9 -0.00011 0.00059 -0.00038
P10 -0.00014 -0.00274 -0.00152
P11 0.00092 -0.00328 -0.00206
P12 -0.10321 0.01763 0.01311
Cu1 0.00018 -0.00029 -0.00003
Cu2 -0.00030 0.00019 0.00092
Cu3 0.00023 -0.00008 -0.00007
Cu4 0.00054 0.00031 -0.00070
Cu5 0.05809 -0.01554 -0.01458
Cu6 -0.00046 0.00015 0.00262
Cu7 -0.00196 -0.00061 -0.00122
Cu8 0.00005 0.00006 -0.00066
Cu9 -0.00013 0.00120 -0.00028
Cu10 0.00881 0.00078 0.00401
In1 -0.00037 -0.00085 -0.00070
In2 -0.00009 -0.00338 -0.00050
In3 0.00163 -0.00327 0.00124
In4 -0.00008 -0.00142 0.00059
In5 -0.00164 0.00066 0.00104
In6 0.00023 0.00133 -0.00024
In7 -0.00005 0.00053 -0.00051
In8 0.00162 0.00033 0.00003
In9 0.00064 0.00019 0.00012
In10 -0.00021 -0.00009 0.00071

P12 moved by -0.01500 0.00000 0.00000; energy -145069.533735
Li1 -0.00006 -0.00054 -0.00073
Li2 -0.00035 -0.00037 -0.00092
Li3 -0.00012 0.00025 0.00040
Li4 -0.00015 -0.00094 0.00166
Li5 -0.00123 -0.00001 0.00078
Li6 0.00019 0.00012 0.00064
Li7 -0.00032 0.00062 -0.00008
Li8 -0.01586 0.00499 0.00047
Na1 0.00017 -0.00027 0.00025
Na2 -0.00013 -0.00033 0.00095
Na3 -0.00012 -0.00044 0.00033
Na4 0.00014 -0.00010 0.00091
Na5 0.00019 0.00064 -0.00021
Na6 0.00003 0.00076 -0.00058
Na7 -0.00016 0.00106 0.00141
Na8 -0.01091 -0.00047 0.00415
P1 -0.00349 -0.00127 0.00121
P2 0.00004 0.00306 0.00144
P3 0.00018 0.00246 -0.00137
P4 -0.00021 0.00133 -0.00051
P5 -0.00049 0.00027 0.00018
P6 0.00022 0.00062 -0.00094
P7 -0.00121 -0.00123 -0.00034
P8 0.00046 -0.00095 0.00135
P9 -0.00001 0.00089 -0.00051
P10 -0.00001 -0.00258 -0.00131
P11 -0.00119 -0.00320 -0.00175
P12 0.10496 -0.02250 -0.01626
Cu1 -0.00008 -0.00067 0.00002
Cu2 0.00004 0.00029 0.00107
Cu3 -0.00003 -0.00003 0.00001
Cu4 -0.00138 0.00014 -0.00104
Cu5 -0.05746 0.01702 0.01563
Cu6 -0.00062 -0.00006 -0.00162
Cu7 0.00196 0.00189 -0.00069
Cu8 -0.00108 0.00045 -0.00102
Cu9 -0.00023 0.00120 -0.00039
Cu10 -0.00878 -0.00116 -0.00053
In1 0.00032 -0.00018 -0.00129
In2 -0.00035 -0.00334 0.00010
In3 -0.00164 0.00006 -0.00282
In4 -0.00038 -0.00156 0.00067
In5 0.00159 0.00022 0.00073
In6 -0.00014 0.00202 0.00006
In7 -0.00010 0.00041 -0.00062
In8 -0.00205 0.00139 0.00033
In9 0.00045 0.00004 0.00014
In10 -0.00062 -0.00005 0.00061

P12 moved by -0.00015 0.01500 0.00001; energy -145069.533702
Li1 -0.00007 -0.00093 -0.00120
Li2 0.00007 -0.00090 -0.00065
Li3 -0.00007 -0.00027 0.00027
Li4 -0.00007 -0.00173 0.00130
Li5 0.00051 0.00650 -0.00211
Li6 0.00035 0.00081 0.00044
Li7 -0.00025 0.00101 -0.00021
Li8 -0.00405 0.00986 -0.00135
Na1 0.00017 -0.00019 -0.00001
Na2 -0.00018 0.00005 0.00012
Na3 -0.00012 -0.00027 0.00063
Na4 0.00017 -0.00109 0.00111
Na5 0.00020 0.00056 -0.00004
Na6 0.00001 0.00056 0.00019
Na7 -0.00016 0.00105 0.00097
Na8 0.00051 0.00231 -0.00494
P1 -0.00108 0.00922 0.00898
P2 0.00002 0.00472 0.00230
P3 0.00023 0.00380 -0.00137
P4 -0.00013 0.00205 -0.00066
P5 0.00005 0.00126 -0.00060
P6 0.00039 0.00239 -0.00114
P7 -0.00013 0.00360 -0.00200
P8 0.00048 -0.00010 0.00000
P9 -0.00005 0.00013 -0.00035
P10 -0.00003 -0.00282 -0.00154
P11 -0.00016 -0.00215 0.00012
P12 0.02161 -0.11080 -0.03997
Cu1 0.00006 -0.00134 0.00023
Cu2 -0.00002 0.00167 -0.00129
Cu3 0.00011 -0.00026 0.00012
Cu4 -0.00041 0.00348 0.00032
Cu5 -0.01562 0.01653 0.01279
Cu6 -0.00127 0.00243 0.00468
Cu7 -0.00161 0.00480 0.00347
Cu8 -0.00054 0.00105 -0.00223
Cu9 -0.00022 0.00146 -0.00025
Cu10 0.00084 0.03149 0.02976
In1 0.00008 -0.00159 -0.00071
In2 -0.00024 -0.00445 -0.00035
In3 0.00167 0.01225 -0.01151
In4 -0.00028 -0.00128 0.00114
In5 -0.00027 -0.00286 0.00198
In6 -0.00039 0.00371 0.00078
In7 0.00000 0.00100 -0.00016
In8 -0.00023 0.00368 0.00236
In9 0.00053 0.00108 -0.00011
In10 -0.00048 -0.00152 0.00067

P12 moved by 0.00015 -0.01500 -0.00001; energy -145069.533643
Li1 -0.00001 -0.00006 -0.00024
Li2 -0.00005 -0.00025 -0.00115
Li3 -0.00007 0.00073 0.00045
Li4 -0.00008 -0.00004 0.00196
Li5 -0.00015 -0.00553 0.00282
Li6 0.00055 -0.00038 0.00048
Li7 -0.00029 0.00033 -0.00005
Li8 0.00507 -0.00996 0.00199
Na1 0.00017 -0.00039 0.00024
Na2 -0.00021 -0.00050 0.00143
Na3 -0.00012 -0.00065 -0.00004
Na4 0.00017 0.00072 0.00086
Na5 0.00023 0.00063 -0.00036
Na6 0.00000 0.00083 -0.00124
Na7 -0.00017 0.00100 0.00177
Na8 -0.00088 -0.00062 0.00382
P1 0.00035 -0.00814 -0.00576
P2 0.00004 0.00206 0.00106
P3 0.00023 0.00130 -0.00124
P4 -0.00008 0.00041 0.00008
P5 0.00004 -0.00098 0.00112
P6 0.00059 -0.00106 -0.00081
P7 0.00044 -0.00591 0.00148
P8 -0.00013 -0.00120 0.00176
P9 -0.00007 0.00134 -0.00054
P10 -0.00011 -0.00248 -0.00130
P11 -0.00012 -0.00436 -0.00398
P12 -0.02057 0.10859 0.03998
Cu1 0.00003 0.00040 -0.00024
Cu2 -0.00024 -0.00119 0.00329
Cu3 0.00009 0.00014 -0.00018
Cu4 -0.00043 -0.00296 -0.00203
Cu5 0.01724 -0.01746 -0.01315
Cu6 0.00024 -0.00228 -0.00347
Cu7 0.00160 -0.00346 -0.00529
Cu8 -0.00048 -0.00052 0.00052
Cu9 -0.00015 0.00094 -0.00043
Cu10 -0.00094 -0.03343 -0.02864
In1 -0.00013 0.00050 -0.00127
In2 -0.00020 -0.00227 -0.00007
In3 -0.00176 -0.01411 0.00940
In4 -0.00018 -0.00168 0.00011
In5 0.00022 0.00368 -0.00018
In6 0.00048 -0.00032 -0.00100
In7 -0.00015 -0.00003 -0.00095
In8 -0.00021 -0.00197 -0.00206
In9 0.00056 -0.00086 0.00034
In10 -0.00036 0.00138 0.00064

P12 moved by -0.00002 -0.00004 0.01500; energy -145069.533491
Li1 -0.00004 -0.00007 -0.00040
Li2 -0.00001 -0.00135 -0.00056
Li3 -0.00007 0.00026 0.00033
Li4 -0.00006 -0.00093 0.00134
Li5 -0.00019 -0.00526 0.00626
Li6 0.00063 0.00031 0.00122
Li7 -0.00025 0.00102 -0.00011
Li8 0.00034 -0.00116 0.00264
Na1 0.00016 -0.00054 -0.00038
Na2 -0.00015 -0.00007 0.00004
Na3 -0.00012 -0.00093 0.00006
Na4 0.00017 -0.00006 0.00095
Na5 0.00020 0.00084 -0.00062
Na6 0.00002 0.00083 -0.00087
Na7 -0.00016 0.00106 0.00112
Na8 -0.00511 -0.00215 0.01183
P1 -0.00173 0.01159 0.01035
P2 0.00006 0.00401 0.00228
P3 0.00025 0.00240 -0.00063
P4 -0.00007 0.00100 0.00052
P5 0.00009 -0.00111 0.00227
P6 0.00048 0.00096 -0.00116
P7 0.00038 -0.00188 0.00060
P8 0.00026 0.00029 0.00659
P9 -0.00010 0.00065 -0.00004
P10 -0.00008 -0.00295 0.00016
P11 -0.00006 -0.00172 -0.00224
P12 0.01506 -0.04019 -0.12806
Cu1 0.00000 -0.00050 0.00000
Cu2 -0.00018 -0.00022 0.00110
Cu3 0.00009 0.00012 -0.00024
Cu4 -0.00056 0.00011 -0.00112
Cu5 -0.01130 0.01365 0.00918
Cu6 0.00198 -0.00071 0.02545
Cu7 -0.00081 0.00244 -0.00006
Cu8 -0.00054 -0.00202 0.00150
Cu9 -0.00016 0.00116 0.00039
Cu10 0.00186 0.02725 0.04063
In1 -0.00024 -0.00107 -0.00081
In2 -0.00020 -0.00322 -0.00140
In3 0.00021 -0.00428 0.00538
In4 -0.00018 -0.00153 0.00062
In5 0.00002 0.00239 0.00187
In6 0.00023 -0.00133 -0.00183
In7 -0.00009 -0.00002 -0.00154
In8 -0.00024 0.00171 0.00364
In9 0.00063 0.00178 0.00149
In10 -0.00046 -0.00065 0.00219

P12 moved by 0.00002 0.00004 -0.01500; energy -145069.533600
Li1 -0.00004 -0.00092 -0.00106
Li2 0.00002 0.00020 -0.00125
Li3 -0.00007 0.00020 0.00038
Li4 -0.00009 -0.00085 0.00191
Li5 0.00057 0.00626 -0.00570
Li6 0.00028 0.00012 -0.00025
Li7 -0.00030 0.00030 -0.00015
Li8 0.00043 0.00159 -0.00204
Na1 0.00018 -0.00004 0.00061
Na2 -0.00024 -0.00037 0.00151
Na3 -0.00012 0.00002 0.00053
Na4 0.00016 -0.00031 0.00102
Na5 0.00023 0.00035 0.00021
Na6 0.00000 0.00056 -0.00017
Na7 -0.00016 0.00098 0.00162
Na8 0.00498 0.00409 -0.01346
P1 0.00097 -0.01048 -0.00716
P2 0.00000 0.00278 0.00106
P3 0.00022 0.00270 -0.00199
P4 -0.00014 0.00147 -0.00112
P5 0.00000 0.00144 -0.00178
P6 0.00050 0.00034 -0.00079
P7 -0.00007 -0.00039 -0.00116
P8 0.00008 -0.00159 -0.00458
P9 -0.00002 0.00082 -0.00085
P10 -0.00006 -0.00238 -0.00303
P11 -0.00022 -0.00480 -0.00160
P12 -0.01452 0.03885 0.12622
Cu1 0.00010 -0.00047 -0.00002
Cu2 -0.00008 0.00070 0.00089
Cu3 0.00010 -0.00023 0.00018
Cu4 -0.00029 0.00027 -0.00060
Cu5 0.01318 -0.01434 -0.01028
Cu6 -0.00275 0.00140 -0.02168
Cu7 0.00082 -0.00114 -0.00184
Cu8 -0.00049 0.00251 -0.00319
Cu9 -0.00021 0.00125 -0.00105
Cu10 -0.00203 -0.03027 -0.03941
In1 0.00019 -0.00002 -0.00115
In2 -0.00024 -0.00349 0.00099
In3 -0.00022 0.00121 -0.00696
In4 -0.00028 -0.00144 0.00063
In5 -0.00007 -0.00153 -0.00011
In6 -0.00015 0.00472 0.00163
In7 -0.00006 0.00094 0.00043
In8 -0.00020 -0.00006 -0.00333
In9 0.00046 -0.00156 -0.00127
In10 -0.00038 0.00054 -0.00088

Cu1 moved by 0.01500 0.00000 0.00000; energy -145069.533743
Li1 0.00027 -0.00049 -0.00069
Li2 -0.00068 -0.00060 -0.00091
Li3 -0.00173 0.00022 0.00037
Li4 -0.00008 -0.00088 0.00163
Li5 0.00015 0.00065 0.00018
Li6 0.00046 0.00018 0.00047
Li7 -0.00029 0.00066 -0.00012
Li8 0.00039 0.00014 0.00034
Na1 0.00011 -0.00030 0.00012
Na2 -0.00018 -0.00023 0.00079
Na3 -0.00014 -0.00046 0.00029
Na4 -0.00031 -0.00018 0.00096
Na5 0.00021 0.00061 -0.00021
Na6 0.00002 0.00071 -0.00054
Na7 -0.00017 0.00103 0.00137
Na8 -0.00016 0.00090 -0.00058
P1 0.00054 0.00040 0.00165
P2 0.00042 0.00332 0.00158
P3 0.00023 0.00253 -0.00131
P4 -0.00010 0.00124 -0.00032
P5 0.00070 0.00017 0.00034
P6 0.06333 0.00124 -0.00087
P7 -0.00061 -0.00112 -0.00030
P8 0.00018 -0.00061 0.00094
P9 -0.00007 0.00076 -0.00044
P10 -0.00008 -0.00269 -0.00143
P11 -0.00051 -0.00325 -0.00192
P12 0.00042 -0.00135 -0.00086
Cu1 -0.10131 0.00081 -0.00250
Cu2 -0.00036 0.00024 0.00100
Cu3 0.00010 -0.00005 -0.00003
Cu4 -0.00138 0.00015 -0.00083
Cu5 0.00105 -0.00035 -0.00041
Cu6 -0.00048 0.00006 0.00058
Cu7 0.00029 0.00057 -0.00093
Cu8 -0.00036 0.00024 -0.00083
Cu9 -0.00024 0.00120 -0.00034
Cu10 -0.00002 -0.00037 0.00160
In1 0.03185 -0.00211 0.00086
In2 -0.00016 -0.00334 -0.00019
In3 0.00003 -0.00154 -0.00087
In4 0.01120 -0.00157 0.00120
In5 -0.00256 0.00034 0.00079
In6 0.00009 0.00165 -0.00006
In7 -0.00005 0.00047 -0.00058
In8 -0.00020 0.00084 0.00017
In9 0.00056 0.00014 0.00011
In10 -0.00042 -0.00002 0.00067

Cu1 moved by -0.01500 0.00000 0.00000; energy -145069.533727
Li1 -0.00035 -0.00049 -0.00075
Li2 0.00069 -0.00057 -0.00090
Li3 0.00160 0.00016 0.00034
Li4 -0.00007 -0.00089 0.00163
Li5 0.00025 0.00070 0.00017
Li6 0.00044 0.00025 0.00046
Li7 -0.00026 0.00067 -0.00013
Li8 0.00043 0.00016 0.00030
Na1 0.00024 -0.00029 0.00011
Na2 -0.00021 -0.00022 0.00076
Na3 -0.00011 -0.00046 0.00030
Na4 0.00064 -0.00020 0.00098
Na5 0.00022 0.00059 -0.00019
Na6 0.00000 0.00069 -0.00050
Na7 -0.00016 0.00102 0.00137
Na8 -0.00018 0.00087 -0.00058
P1 -0.00130 0.00054 0.00142
P2 -0.00036 0.00343 0.00175
P3 0.00024 0.00256 -0.00131
P4 -0.00011 0.00124 -0.00029
P5 -0.00061 0.00012 0.00020
P6 -0.06241 0.00327 -0.00026
P7 0.00092 -0.00107 -0.00022
P8 0.00017 -0.00069 0.00089
P9 -0.00006 0.00071 -0.00045
P10 -0.00007 -0.00264 -0.00140
P11 0.00023 -0.00322 -0.00189
P12 0.00016 -0.00139 -0.00075
Cu1 0.10145 -0.00380 0.00106
Cu2 0.00010 0.00021 0.00098
Cu3 0.00010 -0.00006 -0.00003
Cu4 0.00054 0.00030 -0.00089
Cu5 0.00101 -0.00063 -0.00047
Cu6 -0.00054 0.00003 0.00064
Cu7 -0.00031 0.00076 -0.00092
Cu8 -0.00066 0.00026 -0.00086
Cu9 -0.00013 0.00119 -0.00034
Cu10 -0.00001 -0.00036 0.00159
In1 -0.03188 -0.00018 -0.00156
In2 -0.00028 -0.00338 -0.00022
In3 -0.00002 -0.00156 -0.00075
In4 -0.01168 -0.00130 -0.00065
In5 0.00250 0.00062 0.00096
In6 -0.00001 0.00169 -0.00013
In7 -0.00010 0.00049 -0.00053
In8 -0.00023 0.00085 0.00017
In9 0.00053 0.00010 0.00013
In10 -0.00041 -0.00016 0.00067

Cu1 moved by -0.00015 0.01500 0.00001; energy -145069.534090
Li1 -0.00004 -0.00060 -0.00062
Li2 0.00006 -0.00093 -0.00094
Li3 0.00001 0.00869 -0.00006
Li4 -0.00008 -0.00093 0.00160
Li5 0.00022 0.00056 0.00040
Li6 0.00042 -0.00007 0.00040
Li7 -0.00027 0.00077 -0.00028
Li8 0.00041 -0.00012 0.00047
Na1 0.00017 -0.00024 0.00017
Na2 -0.00017 -0.00030 0.00090
Na3 -0.00012 -0.00044 0.00030
Na4 0.00018 0.00071 0.00409
Na5 0.00022 0.00063 -0.00040
Na6 0.00000 0.00080 -0.00073
Na7 -0.00016 0.00097 0.00135
Na8 -0.00014 0.00067 -0.00050
P1 -0.00062 -0.00085 0.00143
P2 0.00004 0.00493 0.00190
P3 0.00023 0.00250 -0.00125
P4 -0.00012 0.00129 0.00017
P5 0.00004 -0.00102 -0.00146
P6 -0.00140 0.03064 0.01081
P7 0.00015 -0.00233 -0.00092
P8 0.00004 -0.00068 0.00120
P9 -0.00006 0.00077 -0.00053
P10 -0.00008 -0.00223 -0.00105
P11 -0.00015 -0.00273 -0.00168
P12 0.00048 -0.00226 -0.00083
Cu1 0.00338 -0.05525 -0.00708
Cu2 -0.00014 0.00363 0.00160
Cu3 0.00010 -0.00020 -0.00018
Cu4 -0.00019 -0.00005 -0.00072
Cu5 0.00114 0.00007 -0.00037
Cu6 -0.00004 -0.00049 0.00080
Cu7 -0.00021 0.00290 -0.00177
Cu8 -0.00050 0.00030 -0.00052
Cu9 -0.00019 0.00113 -0.00039
Cu10 0.00001 -0.00022 0.00172
In1 -0.00178 0.00452 -0.01037
In2 -0.00019 -0.00357 -0.00025
In3 0.00000 -0.00031 -0.00042
In4 -0.00045 -0.00321 -0.00807
In5 -0.00011 0.00962 0.01297
In6 0.00007 0.00245 -0.00076
In7 -0.00007 0.00047 -0.00100
In8 -0.00023 0.00090 -0.00012
In9 0.00054 -0.00027 0.00021
In10 -0.00042 -0.00067 0.00070

Cu1 moved by 0.00015 -0.01500 -0.00001; energy -145069.534082
Li1 -0.00004 -0.00039 -0.00084
Li2 -0.00004 -0.00025 -0.00089
Li3 -0.00014 -0.00775 0.00073
Li4 -0.00007 -0.00085 0.00165
Li5 0.00017 0.00079 -0.00005
Li6 0.00048 0.00049 0.00052
Li7 -0.00027 0.00056 0.00002
Li8 0.00041 0.00042 0.00018
Na1 0.00017 -0.00034 0.00005
Na2 -0.00021 -0.00015 0.00064
Na3 -0.00012 -0.00048 0.00029
Na4 0.00015 -0.00108 -0.00209
Na5 0.00021 0.00057 -0.00002
Na6 0.00001 0.00061 -0.00030
Na7 -0.00017 0.00108 0.00139
Na8 -0.00020 0.00110 -0.00066
P1 -0.00014 0.00178 0.00164
P2 0.00002 0.00187 0.00145
P3 0.00023 0.00259 -0.00136
P4 -0.00009 0.00119 -0.00076
P5 0.00005 0.00133 0.00201
P6 0.00228 -0.02893 -0.01248
P7 0.00016 0.00011 0.00036
P8 0.00030 -0.00062 0.00066
P9 -0.00006 0.00070 -0.00035
P10 -0.00006 -0.00308 -0.00178
P11 -0.00012 -0.00374 -0.00214
P12 0.00011 -0.00052 -0.00079
Cu1 -0.00324 0.05449 0.00679
Cu2 -0.00012 -0.00310 0.00046
Cu3 0.00010 0.00008 0.00012
Cu4 -0.00066 0.00007 -0.00091
Cu5 0.00091 -0.00102 -0.00052
Cu6 -0.00096 0.00055 0.00042
Cu7 0.00020 -0.00163 -0.00006
Cu8 -0.00052 0.00021 -0.00117
Cu9 -0.00018 0.00126 -0.00029
Cu10 -0.00004 -0.00051 0.00149
In1 0.00177 -0.00573 0.00884
In2 -0.00025 -0.00315 -0.00016
In3 0.00001 -0.00287 -0.00113
In4 0.00000 0.00024 0.00934
In5 0.00007 -0.00919 -0.01189
In6 0.00001 0.00092 0.00057
In7 -0.00008 0.00047 -0.00014
In8 -0.00020 0.00078 0.00046
In9 0.00055 0.00049 0.00004
In10 -0.00042 0.00055 0.00060

Cu1 moved by -0.00002 -0.00004 0.01500; energy -145069.534207
Li1 0.00002 -0.00089 -0.00038
Li2 -0.00001 0.00122 -0.00151
Li3 -0.00006 0.00005 0.00122
Li4 -0.00008 -0.00105 0.00150
Li5 0.00020 0.00052 0.00028
Li6 0.00048 0.00025 0.00065
Li7 -0.00028 0.00089 -0.00024
Li8 0.00041 -0.00009 0.00052
Na1 0.00017 -0.00022 -0.00017
Na2 -0.00020 0.00009 0.00086
Na3 -0.00012 -0.00036 0.00043
Na4 0.00019 0.00132 0.00548
Na5 0.00022 0.00054 -0.00033
Na6 0.00001 0.00061 -0.00063
Na7 -0.00016 0.00089 0.00119
Na8 -0.00015 0.00074 -0.00067
P1 -0.00027 0.00078 0.00108
P2 -0.00002 0.00205 0.00387
P3 0.00023 0.00282 -0.00104
P4 -0.00011 0.00151 0.00016
P5 0.00011 -0.00260 -0.00289
P6 0.00018 0.00944 -0.00068
P7 0.00021 -0.00020 -0.00033
P8 0.00022 -0.00067 0.00101
P9 -0.00005 0.00030 -0.00052
P10 -0.00007 -0.00257 -0.00098
P11 -0.00014 -0.00309 -0.00191
P12 0.00027 -0.00114 -0.00080
Cu1 -0.00159 -0.00677 -0.03599
Cu2 -0.00014 0.00184 0.00126
Cu3 0.00010 -0.00029 -0.00010
Cu4 -0.00059 0.00046 -0.00144
Cu5 0.00114 -0.00083 -0.00021
Cu6 -0.00074 0.00029 0.00072
Cu7 0.00005 -0.00044 -0.00066
Cu8 -0.00052 0.00023 -0.00103
Cu9 -0.00018 0.00136 -0.00033
Cu10 -0.00003 -0.00045 0.00164
In1 0.00138 -0.01473 0.01293
In2 -0.00023 -0.00378 -0.00072
In3 -0.00003 0.00003 0.00032
In4 0.00042 -0.00533 0.00887
In5 -0.00015 0.01132 0.01042
In6 0.00004 0.00310 -0.00088
In7 -0.00008 0.00079 -0.00086
In8 -0.00021 0.00092 0.00023
In9 0.00053 -0.00012 0.00034
In10 -0.00036 0.00123 0.00024

Cu1 moved by 0.00002 0.00004 -0.01500; energy -145069.534243
Li1 -0.00010 -0.00009 -0.00112
Li2 0.00003 -0.00233 -0.00033
Li3 -0.00008 0.00039 -0.00048
Li4 -0.00007 -0.00073 0.00175
Li5 0.00020 0.00081 0.00007
Li6 0.00042 0.00018 0.00028
Li7 -0.00027 0.00043 -0.00002
Li8 0.00042 0.00039 0.00013
Na1 0.00018 -0.00035 0.00040
Na2 -0.00018 -0.00053 0.00068
Na3 -0.00012 -0.00056 0.00015
Na4 0.00015 -0.00160 -0.00329
Na5 0.00022 0.00066 -0.00009
Na6 0.00001 0.00079 -0.00041
Na7 -0.00016 0.00115 0.00155
Na8 -0.00019 0.00103 -0.00049
P1 -0.00049 0.00016 0.00198
P2 0.00008 0.00473 -0.00039
P3 0.00024 0.00228 -0.00157
P4 -0.00010 0.00097 -0.00073
P5 -0.00002 0.00292 0.00346
P6 0.00081 -0.00843 -0.00147
P7 0.00011 -0.00200 -0.00022
P8 0.00013 -0.00063 0.00085
P9 -0.00008 0.00118 -0.00036
P10 -0.00007 -0.00274 -0.00183
P11 -0.00014 -0.00335 -0.00190
P12 0.00032 -0.00161 -0.00081
Cu1 0.00168 0.00683 0.03661
Cu2 -0.00012 -0.00135 0.00073
Cu3 0.00010 0.00017 0.00005
Cu4 -0.00026 -0.00006 -0.00026
Cu5 0.00092 -0.00015 -0.00067
Cu6 -0.00028 -0.00020 0.00050
Cu7 -0.00006 0.00173 -0.00119
Cu8 -0.00050 0.00028 -0.00066
Cu9 -0.00019 0.00103 -0.00035
Cu10 -0.00001 -0.00026 0.00156
In1 -0.00140 0.01330 -0.01469
In2 -0.00021 -0.00297 0.00029
In3 0.00004 -0.00309 -0.00189
In4 -0.00092 0.00256 -0.00807
In5 0.00011 -0.01109 -0.00930
In6 0.00004 0.00026 0.00070
In7 -0.00007 0.00016 -0.00028
In8 -0.00023 0.00077 0.00009
In9 0.00057 0.00034 -0.00010
In10 -0.00047 -0.00142 0.00105

Cu2 moved by 0.01500 0.00000 0.00000; energy -145069.533670
Li1 -0.00002 -0.00049 -0.00074
Li2 0.00007 -0.00057 -0.00090
Li3 0.01521 0.00007 -0.00020
Li4 -0.00006 -0.00089 0.00163
Li5 -0.00310 0.00049 0.00017
Li6 0.00031 0.00019 0.00049
Li7 -0.00029 0.00068 -0.00013
Li8 -0.00020 0.00013 0.00032
Na1 0.00017 -0.00029 0.00012
Na2 -0.00019 -0.00023 0.00080
Na3 -0.00012 -0.00047 0.00029
Na4 0.00176 -0.00023 0.00103
Na5 0.00021 0.00061 -0.00022
Na6 -0.00109 0.00071 -0.00056
Na7 -0.00017 0.00102 0.00137
Na8 -0.00017 0.00089 -0.00060
P1 -0.00039 0.00047 0.00150
P2 0.00001 0.00339 0.00167
P3 0.00050 0.00254 -0.00131
P4 -0.00004 0.00124 -0.00031
P5 -0.00003 0.00018 0.00031
P6 -0.00022 0.00119 -0.00073
P7 0.09925 0.00024 0.00054
P8 -0.00050 -0.00063 0.00108
P9 -0.00023 0.00075 -0.00043
P10 -0.00004 -0.00267 -0.00139
P11 -0.00014 -0.00324 -0.00190
P12 0.00013 -0.00126 -0.00085
Cu1 -0.00018 -0.00049 0.00000
Cu2 -0.11111 -0.00138 0.00047
Cu3 0.00010 -0.00005 -0.00002
Cu4 -0.00019 0.00019 -0.00086
Cu5 0.00098 -0.00047 -0.00046
Cu6 -0.00061 0.00002 0.00062
Cu7 0.00008 0.00071 -0.00093
Cu8 0.00018 0.00026 -0.00079
Cu9 -0.00018 0.00118 -0.00034
Cu10 -0.00007 -0.00036 0.00157
In1 0.00008 -0.00053 -0.00096
In2 -0.00022 -0.00336 -0.00020
In3 0.00003 -0.00159 -0.00083
In4 0.00028 -0.00147 0.00058
In5 0.00014 0.00043 0.00087
In6 0.00013 0.00166 -0.00009
In7 -0.00006 0.00049 -0.00064
In8 -0.00015 0.00082 0.00016
In9 0.00055 0.00013 0.00011
In10 -0.00040 -0.00007 0.00065

Cu2 moved by -0.01500 0.00000 0.00000; energy -145069.533636
Li1 -0.00006 -0.00049 -0.00070
Li2 -0.00006 -0.00058 -0.00091
Li3 -0.01534 0.00021 0.00016
Li4 -0.00009 -0.00087 0.00165
Li5 0.00350 0.00069 0.00010
Li6 0.00059 0.00029 0.00044
Li7 -0.00025 0.00064 -0.00008
Li8 0.00103 0.00018 0.00026
Na1 0.00018 -0.00028 0.00012
Na2 -0.00019 -0.00021 0.00075
Na3 -0.00012 -0.00046 0.00032
Na4 -0.00142 -0.00026 0.00102
Na5 0.00022 0.00058 -0.00013
Na6 0.00110 0.00066 -0.00049
Na7 -0.00016 0.00103 0.00140
Na8 -0.00017 0.00087 -0.00060
P1 -0.00035 0.00048 0.00161
P2 0.00005 0.00339 0.00165
P3 -0.00004 0.00256 -0.00134
P4 -0.00017 0.00122 -0.00032
P5 0.00011 0.00021 0.00026
P6 0.00123 0.00044 -0.00102
P7 -0.09896 0.00155 0.00148
P8 0.00085 -0.00071 0.00068
P9 0.00010 0.00072 -0.00051
P10 -0.00010 -0.00265 -0.00150
P11 -0.00014 -0.00327 -0.00194
P12 0.00046 -0.00149 -0.00074
Cu1 0.00027 -0.00048 0.00002
Cu2 0.11086 -0.00210 -0.00045
Cu3 0.00010 -0.00005 -0.00002
Cu4 -0.00066 0.00025 -0.00086
Cu5 0.00109 -0.00053 -0.00042
Cu6 -0.00042 0.00007 0.00058
Cu7 -0.00009 0.00061 -0.00091
Cu8 -0.00121 0.00026 -0.00089
Cu9 -0.00019 0.00122 -0.00034
Cu10 0.00004 -0.00039 0.00161
In1 -0.00014 -0.00059 -0.00094
In2 -0.00022 -0.00336 -0.00020
In3 -0.00002 -0.00149 -0.00082
In4 -0.00074 -0.00149 0.00051
In5 -0.00019 0.00049 0.00086
In6 -0.00005 0.00161 -0.00012
In7 -0.00009 0.00047 -0.00036
In8 -0.00028 0.00082 0.00020
In9 0.00055 0.00016 0.00017
In10 -0.00044 0.00001 0.00071

Cu2 moved by -0.00015 0.01500 0.00001; energy -145069.533804
Li1 -0.00004 -0.00041 -0.00042
Li2 0.00001 -0.00069 -0.00102
Li3 -0.00028 -0.00130 0.00229
Li4 -0.00008 -0.00102 0.00166
Li5 0.00024 0.02575 0.00639
Li6 0.00045 -0.00032 0.00057
Li7 -0.00028 0.00074 -0.00025
Li8 0.00053 -0.00029 0.00086
Na1 0.00017 -0.00033 0.00014
Na2 -0.00019 -0.00031 0.00079
Na3 -0.00012 -0.00048 0.00028
Na4 0.00013 0.00093 -0.00068
Na5 0.00022 0.00085 -0.00051
Na6 0.00000 0.00054 0.00176
Na7 -0.00016 0.00108 0.00134
Na8 -0.00017 0.00090 -0.00037
P1 -0.00056 0.00066 0.00106
P2 0.00002 0.00389 0.00180
P3 0.00023 0.00272 -0.00180
P4 -0.00012 0.00148 -0.00030
P5 0.00005 -0.00109 -0.00028
P6 0.00086 0.05697 0.01941
P7 -0.00148 0.02371 0.00794
P8 0.00013 -0.00111 0.00125
P9 -0.00006 0.00075 -0.00036
P10 -0.00009 -0.00257 -0.00120
P11 -0.00014 -0.00296 -0.00190
P12 0.00025 0.00005 -0.00126
Cu1 0.00007 0.00284 0.00158
Cu2 0.00138 -0.11073 -0.03824
Cu3 0.00010 -0.00016 -0.00013
Cu4 -0.00043 0.00002 -0.00050
Cu5 0.00107 -0.00044 -0.00053
Cu6 -0.00037 -0.00042 0.00062
Cu7 -0.00003 0.00069 -0.00084
Cu8 -0.00049 0.00373 -0.00013
Cu9 -0.00019 0.00116 -0.00030
Cu10 -0.00006 -0.00099 0.00244
In1 -0.00003 0.00073 -0.00177
In2 -0.00021 -0.00379 -0.00001
In3 0.00007 -0.00188 -0.00060
In4 -0.00032 -0.00174 0.00243
In5 -0.00004 0.00003 0.00006
In6 0.00005 0.00242 -0.00023
In7 -0.00005 0.00019 -0.00124
In8 -0.00026 0.00131 -0.00018
In9 0.00055 -0.00029 0.00000
In10 -0.00037 -0.00089 0.00034

Cu2 moved by 0.00015 -0.01500 -0.00001; energy -145069.533499
Li1 -0.00004 -0.00057 -0.00103
Li2 0.00001 -0.00047 -0.00080
Li3 0.00015 0.00180 -0.00160
Li4 -0.00007 -0.00076 0.00160
Li5 0.00016 -0.02311 -0.00575
Li6 0.00045 0.00076 0.00035
Li7 -0.00027 0.00058 0.00001
Li8 0.00029 0.00059 -0.00022
Na1 0.00017 -0.00025 0.00009
Na2 -0.00020 -0.00014 0.00074
Na3 -0.00012 -0.00044 0.00032
Na4 0.00021 -0.00142 0.00272
Na5 0.00021 0.00034 0.00011
Na6 0.00001 0.00084 -0.00277
Na7 -0.00016 0.00097 0.00140
Na8 -0.00017 0.00087 -0.00079
P1 -0.00020 0.00028 0.00202
P2 0.00004 0.00288 0.00155
P3 0.00023 0.00239 -0.00084
P4 -0.00009 0.00100 -0.00030
P5 0.00004 0.00141 0.00083
P6 0.00009 -0.06052 -0.02384
P7 0.00170 -0.02590 -0.00811
P8 0.00022 -0.00019 0.00059
P9 -0.00006 0.00072 -0.00054
P10 -0.00005 -0.00276 -0.00166
P11 -0.00014 -0.00351 -0.00192
P12 0.00034 -0.00280 -0.00035
Cu1 0.00003 -0.00389 -0.00163
Cu2 -0.00152 0.11500 0.04195
Cu3 0.00009 0.00004 0.00008
Cu4 -0.00042 0.00036 -0.00122
Cu5 0.00098 -0.00053 -0.00035
Cu6 -0.00065 0.00049 0.00059
Cu7 0.00002 0.00063 -0.00100
Cu8 -0.00053 -0.00322 -0.00151
Cu9 -0.00018 0.00124 -0.00037
Cu10 0.00002 0.00024 0.00078
In1 -0.00002 -0.00181 -0.00024
In2 -0.00023 -0.00295 -0.00040
In3 -0.00006 -0.00122 -0.00099
In4 -0.00014 -0.00124 -0.00118
In5 -0.00001 0.00082 0.00169
In6 0.00003 0.00091 0.00006
In7 -0.00010 0.00076 0.00014
In8 -0.00017 0.00037 0.00051
In9 0.00054 0.00054 0.00025
In10 -0.00047 0.00077 0.00099

Cu2 moved by -0.00002 -0.00004 0.01500; energy -145069.534083
Li1 -0.00004 -0.00050 -0.00118
Li2 0.00004 -0.00062 -0.00091
Li3 -0.00035 0.00371 0.00898
Li4 -0.00008 -0.00086 0.00134
Li5 0.00021 0.00431 0.00078
Li6 0.00046 0.00000 0.00057
Li7 -0.00028 0.00067 -0.00033
Li8 0.00040 0.00183 -0.00053
Na1 0.00017 -0.00026 -0.00008
Na2 -0.00019 -0.00014 0.00081
Na3 -0.00012 -0.00044 0.00005
Na4 0.00018 -0.00163 0.00240
Na5 0.00022 0.00051 -0.00060
Na6 0.00000 0.00348 0.01399
Na7 -0.00016 0.00087 0.00105
Na8 -0.00017 0.00106 -0.00052
P1 -0.00046 -0.00012 0.00112
P2 0.00003 0.00265 0.00155
P3 0.00023 0.00223 -0.00023
P4 -0.00011 0.00103 0.00007
P5 0.00006 0.00051 0.00054
P6 0.00058 0.01947 0.01791
P7 -0.00011 0.00637 0.01862
P8 0.00009 0.00034 0.00155
P9 -0.00007 0.00079 -0.00006
P10 -0.00008 -0.00278 -0.00112
P11 -0.00014 -0.00315 -0.00130
P12 0.00022 -0.00367 -0.00070
Cu1 0.00006 0.00007 0.00026
Cu2 0.00049 -0.03899 -0.06392
Cu3 0.00010 -0.00001 -0.00003
Cu4 -0.00036 -0.00073 -0.00064
Cu5 0.00093 0.00002 -0.00036
Cu6 -0.00030 -0.00020 0.00087
Cu7 -0.00002 0.00121 -0.00095
Cu8 -0.00055 0.00160 0.00175
Cu9 -0.00018 0.00118 -0.00038
Cu10 -0.00002 0.00076 0.00110
In1 -0.00017 0.00091 -0.00164
In2 -0.00021 -0.00270 -0.00077
In3 -0.00002 -0.00139 -0.00079
In4 -0.00024 -0.00036 0.00056
In5 -0.00003 -0.00011 0.00154
In6 0.00005 0.00159 0.00039
In7 -0.00005 0.00055 -0.00134
In8 -0.00020 0.00084 0.00028
In9 0.00058 -0.00005 -0.00002
In10 -0.00041 0.00009 0.00030

Cu2 moved by 0.00002 0.00004 -0.01500; energy -145069.533940
Li1 -0.00004 -0.00050 -0.00026
Li2 -0.00002 -0.00054 -0.00090
Li3 0.00022 -0.00337 -0.00846
Li4 -0.00007 -0.00091 0.00191
Li5 0.00019 -0.00304 -0.00048
Li6 0.00044 0.00042 0.00036
Li7 -0.00027 0.00066 0.00008
Li8 0.00042 -0.00157 0.00118
Na1 0.00017 -0.00032 0.00031
Na2 -0.00020 -0.00032 0.00074
Na3 -0.00012 -0.00049 0.00054
Na4 0.00016 0.00122 -0.00040
Na5 0.00022 0.00069 0.00019
Na6 0.00001 -0.00195 -0.01437
Na7 -0.00016 0.00117 0.00169
Na8 -0.00017 0.00071 -0.00065
P1 -0.00029 0.00108 0.00195
P2 0.00003 0.00412 0.00180
P3 0.00023 0.00287 -0.00237
P4 -0.00010 0.00145 -0.00067
P5 0.00003 -0.00023 -0.00001
P6 0.00040 -0.01888 -0.02005
P7 0.00042 -0.00870 -0.01952
P8 0.00026 -0.00160 0.00033
P9 -0.00005 0.00069 -0.00082
P10 -0.00007 -0.00254 -0.00171
P11 -0.00014 -0.00331 -0.00251
P12 0.00037 0.00092 -0.00090
Cu1 0.00004 -0.00104 -0.00027
Cu2 -0.00075 0.04049 0.06593
Cu3 0.00010 -0.00010 -0.00003
Cu4 -0.00049 0.00114 -0.00109
Cu5 0.00113 -0.00100 -0.00052
Cu6 -0.00072 0.00028 0.00035
Cu7 0.00001 0.00009 -0.00089
Cu8 -0.00047 -0.00107 -0.00344
Cu9 -0.00018 0.00122 -0.00030
Cu10 -0.00001 -0.00152 0.00212
In1 0.00012 -0.00198 -0.00034
In2 -0.00023 -0.00401 0.00036
In3 0.00003 -0.00169 -0.00081
In4 -0.00022 -0.00267 0.00070
In5 -0.00002 0.00096 0.00020
In6 0.00004 0.00177 -0.00058
In7 -0.00010 0.00040 0.00020
In8 -0.00023 0.00086 0.00007
In9 0.00052 0.00029 0.00027
In10 -0.00043 -0.00024 0.00103

Cu3 moved by 0.01500 0.00000 0.00000; energy -145069.533717
Li1 0.01637 -0.00043 -0.00017
Li2 0.00000 -0.00058 -0.00090
Li3 -0.00007 0.00023 0.00036
Li4 -0.00236 -0.00113 0.00166
Li5 0.00020 0.00066 0.00017
Li6 0.00045 0.00021 0.00046
Li7 -0.00027 0.00066 -0.00014
Li8 0.00041 0.00014 0.00033
Na1 -0.00094 -0.00025 0.00015
Na2 -0.00020 -0.00023 0.00076
Na3 0.00610 0.00021 0.00048
Na4 0.00016 -0.00018 0.00099
Na5 0.00018 0.00059 -0.00021
Na6 0.00001 0.00070 -0.00052
Na7 -0.00017 0.00102 0.00136
Na8 -0.00023 0.00089 -0.00057
P1 -0.00032 0.00048 0.00155
P2 0.00015 0.00337 0.00164
P3 -0.00088 0.00258 -0.00132
P4 0.08597 0.00332 -0.00243
P5 0.00273 0.00023 0.00014
P6 0.00053 0.00064 -0.00098
P7 0.00018 -0.00114 -0.00029
P8 0.00010 -0.00064 0.00092
P9 -0.00033 0.00071 -0.00044
P10 -0.00006 -0.00265 -0.00141
P11 -0.00016 -0.00323 -0.00191
P12 0.00042 -0.00135 -0.00082
Cu1 0.00005 -0.00048 -0.00001
Cu2 -0.00013 0.00025 0.00100
Cu3 -0.10430 -0.00272 0.00146
Cu4 -0.00034 0.00021 -0.00087
Cu5 0.00094 -0.00049 -0.00046
Cu6 -0.00049 0.00005 0.00062
Cu7 0.00005 0.00065 -0.00092
Cu8 -0.00051 0.00026 -0.00083
Cu9 -0.00027 0.00120 -0.00034
Cu10 0.00004 -0.00035 0.00159
In1 0.00003 -0.00053 -0.00098
In2 -0.00162 -0.00336 -0.00020
In3 0.00024 -0.00156 -0.00079
In4 -0.00024 -0.00148 0.00062
In5 0.00018 0.00049 0.00090
In6 -0.00140 0.00164 -0.00012
In7 -0.00002 0.00047 -0.00058
In8 -0.00042 0.00086 0.00019
In9 0.00064 0.00010 0.00013
In10 -0.00040 -0.00007 0.00068

Cu3 moved by -0.01500 0.00000 0.00000; energy -145069.533714
Li1 -0.01645 -0.00047 -0.00061
Li2 0.00002 -0.00058 -0.00091
Li3 -0.00006 0.00023 0.00036
Li4 0.00221 -0.00084 0.00159
Li5 0.00019 0.00067 0.00019
Li6 0.00045 0.00021 0.00047
Li7 -0.00027 0.00067 -0.00012
Li8 0.00041 0.00015 0.00032
Na1 0.00128 -0.00030 0.00016
Na2 -0.00019 -0.00022 0.00079
Na3 -0.00634 -0.00142 -0.00001
Na4 0.00017 -0.00019 0.00099
Na5 0.00025 0.00059 -0.00021
Na6 0.00000 0.00070 -0.00051
Na7 -0.00016 0.00103 0.00136
Na8 -0.00011 0.00087 -0.00058
P1 -0.00043 0.00048 0.00152
P2 -0.00009 0.00339 0.00166
P3 0.00134 0.00258 -0.00132
P4 -0.08612 0.00209 -0.00118
P5 -0.00264 0.00031 0.00023
P6 0.00045 0.00067 -0.00098
P7 0.00014 -0.00111 -0.00028
P8 0.00025 -0.00065 0.00092
P9 0.00020 0.00076 -0.00045
P10 -0.00008 -0.00267 -0.00140
P11 -0.00012 -0.00322 -0.00189
P12 0.00016 -0.00138 -0.00081
Cu1 0.00005 -0.00049 -0.00001
Cu2 -0.00013 0.00024 0.00099
Cu3 0.10445 -0.00023 0.00106
Cu4 -0.00051 0.00020 -0.00088
Cu5 0.00112 -0.00048 -0.00042
Cu6 -0.00053 0.00004 0.00060
Cu7 -0.00006 0.00066 -0.00092
Cu8 -0.00052 0.00025 -0.00084
Cu9 -0.00009 0.00119 -0.00033
Cu10 -0.00007 -0.00036 0.00160
In1 -0.00008 -0.00054 -0.00098
In2 0.00118 -0.00335 -0.00019
In3 -0.00023 -0.00151 -0.00077
In4 -0.00022 -0.00148 0.00063
In5 -0.00024 0.00041 0.00089
In6 0.00149 0.00165 -0.00009
In7 -0.00013 0.00049 -0.00056
In8 -0.00001 0.00083 0.00015
In9 0.00046 0.00011 0.00009
In10 -0.00044 -0.00007 0.00063

Cu3 moved by -0.00015 0.01500 0.00001; energy -145069.533922
Li1 -0.00022 -0.00255 0.00210
Li2 0.00000 -0.00075 -0.00102
Li3 -0.00007 0.00016 0.00041
Li4 -0.00015 0.01981 -0.00414
Li5 0.00021 0.00072 0.00012
Li6 0.00045 0.00024 0.00042
Li7 -0.00029 0.00070 -0.00014
Li8 0.00040 0.00019 0.00035
Na1 0.00019 -0.00153 0.00206
Na2 -0.00020 -0.00040 0.00069
Na3 0.00071 0.00660 0.00290
Na4 0.00017 0.00002 0.00092
Na5 0.00022 0.00056 -0.00023
Na6 0.00001 0.00065 -0.00052
Na7 -0.00017 0.00080 0.00134
Na8 -0.00016 0.00093 -0.00048
P1 -0.00035 0.00047 0.00126
P2 0.00002 0.00354 0.00353
P3 0.00027 0.00199 -0.00200
P4 -0.00053 0.02106 -0.00622
P5 -0.00004 0.03030 -0.01790
P6 0.00049 0.00078 -0.00043
P7 0.00015 -0.00098 -0.00021
P8 0.00017 -0.00059 0.00124
P9 -0.00006 0.00111 -0.00043
P10 -0.00006 -0.00252 -0.00154
P11 -0.00013 -0.00289 -0.00179
P12 0.00027 -0.00157 -0.00062
Cu1 0.00005 -0.00062 -0.00023
Cu2 -0.00013 0.00014 0.00104
Cu3 -0.00008 -0.07744 0.02367
Cu4 -0.00039 0.00025 -0.00082
Cu5 0.00103 -0.00058 -0.00039
Cu6 -0.00052 0.00002 0.00056
Cu7 -0.00004 0.00074 -0.00027
Cu8 -0.00052 0.00019 -0.00087
Cu9 -0.00018 0.00113 -0.00036
Cu10 -0.00003 -0.00023 0.00153
In1 -0.00003 -0.00054 -0.00178
In2 -0.00018 0.00061 -0.00080
In3 0.00002 -0.00176 -0.00010
In4 -0.00025 -0.00147 0.00051
In5 -0.00003 -0.00113 -0.00107
In6 0.00007 0.00284 -0.00040
In7 -0.00007 0.00036 -0.00071
In8 -0.00022 0.00069 0.00014
In9 0.00057 0.00005 -0.00004
In10 -0.00042 -0.00016 0.00065

Cu3 moved by 0.00015 -0.01500 -0.00001; energy -145069.533908
Li1 0.00014 0.00154 -0.00360
Li2 0.00002 -0.00041 -0.00079
Li3 -0.00007 0.00030 0.00030
Li4 0.00000 -0.02069 0.00710
Li5 0.00019 0.00061 0.00023
Li6 0.00045 0.00018 0.00050
Li7 -0.00026 0.00063 -0.00010
Li8 0.00042 0.00011 0.00030
Na1 0.00015 0.00099 -0.00181
Na2 -0.00019 -0.00006 0.00085
Na3 -0.00097 -0.00779 -0.00240
Na4 0.00017 -0.00038 0.00104
Na5 0.00021 0.00063 -0.00018
Na6 0.00001 0.00075 -0.00052
Na7 -0.00016 0.00125 0.00140
Na8 -0.00018 0.00086 -0.00069
P1 -0.00040 0.00049 0.00181
P2 0.00004 0.00323 -0.00016
P3 0.00018 0.00312 -0.00063
P4 0.00026 -0.01874 0.00535
P5 0.00013 -0.03150 0.02018
P6 0.00049 0.00054 -0.00152
P7 0.00017 -0.00129 -0.00036
P8 0.00018 -0.00070 0.00061
P9 -0.00006 0.00042 -0.00044
P10 -0.00008 -0.00280 -0.00129
P11 -0.00014 -0.00358 -0.00202
P12 0.00032 -0.00118 -0.00098
Cu1 0.00004 -0.00034 0.00023
Cu2 -0.00013 0.00035 0.00095
Cu3 0.00037 0.07828 -0.02489
Cu4 -0.00046 0.00018 -0.00090
Cu5 0.00103 -0.00039 -0.00049
Cu6 -0.00050 0.00006 0.00066
Cu7 0.00002 0.00057 -0.00157
Cu8 -0.00050 0.00032 -0.00081
Cu9 -0.00019 0.00127 -0.00031
Cu10 -0.00001 -0.00050 0.00167
In1 -0.00002 -0.00052 -0.00022
In2 -0.00026 -0.00730 0.00037
In3 -0.00001 -0.00135 -0.00151
In4 -0.00021 -0.00150 0.00074
In5 -0.00002 0.00200 0.00284
In6 0.00002 0.00048 0.00030
In7 -0.00007 0.00058 -0.00042
In8 -0.00022 0.00101 0.00019
In9 0.00053 0.00018 0.00030
In10 -0.00042 0.00002 0.00066

Cu3 moved by -0.00002 -0.00004 0.01500; energy -145069.533892
Li1 0.00016 0.00089 0.00814
Li2 0.00000 -0.00065 -0.00086
Li3 -0.00006 0.00018 0.00034
Li4 -0.00001 -0.00564 0.00142
Li5 0.00019 0.00067 0.00018
Li6 0.00045 0.00027 0.00053
Li7 -0.00028 0.00055 -0.00019
Li8 0.00042 0.00015 0.00029
Na1 0.00020 0.00168 0.01503
Na2 -0.00019 -0.00024 0.00086
Na3 0.00014 0.00315 0.00007
Na4 0.00017 -0.00011 0.00095
Na5 0.00021 0.00058 -0.00019
Na6 0.00001 0.00070 -0.00050
Na7 -0.00017 0.00049 0.00156
Na8 -0.00017 0.00054 -0.00040
P1 -0.00035 0.00053 0.00169
P2 0.00001 0.00342 0.00216
P3 0.00020 0.00302 -0.00193
P4 -0.00085 -0.00666 0.02300
P5 -0.00004 -0.01954 0.03254
P6 0.00049 0.00068 -0.00055
P7 0.00016 -0.00088 -0.00025
P8 0.00018 -0.00061 0.00088
P9 -0.00009 0.00069 -0.00042
P10 -0.00006 -0.00255 -0.00153
P11 -0.00014 -0.00257 -0.00130
P12 0.00025 -0.00124 -0.00101
Cu1 0.00005 -0.00063 -0.00008
Cu2 -0.00013 0.00013 0.00100
Cu3 0.00046 0.02538 -0.08237
Cu4 -0.00042 0.00024 -0.00069
Cu5 0.00105 -0.00037 -0.00054
Cu6 -0.00053 0.00007 0.00065
Cu7 -0.00004 0.00060 -0.00078
Cu8 -0.00051 0.00023 -0.00093
Cu9 -0.00018 0.00108 -0.00034
Cu10 -0.00004 -0.00018 0.00155
In1 -0.00003 -0.00036 -0.00130
In2 -0.00024 -0.00351 0.00179
In3 0.00002 -0.00161 -0.00076
In4 -0.00025 -0.00128 0.00051
In5 -0.00004 -0.00021 0.00194
In6 0.00001 0.00169 -0.00010
In7 -0.00006 0.00063 -0.00053
In8 -0.00021 0.00073 0.00003
In9 0.00062 0.00019 0.00011
In10 -0.00043 -0.00040 0.00029

Cu3 moved by 0.00002 0.00004 -0.01500; energy -145069.533882
Li1 -0.00024 -0.00188 -0.00930
Li2 0.00001 -0.00052 -0.00095
Li3 -0.00007 0.00028 0.00038
Li4 -0.00014 0.00388 0.00185
Li5 0.00021 0.00066 0.00017
Li6 0.00045 0.00015 0.00039
Li7 -0.00027 0.00078 -0.00006
Li8 0.00041 0.00015 0.00036
Na1 0.00014 -0.00238 -0.01551
Na2 -0.00019 -0.00022 0.00068
Na3 -0.00038 -0.00409 0.00054
Na4 0.00017 -0.00025 0.00101
Na5 0.00022 0.00062 -0.00022
Na6 0.00001 0.00070 -0.00054
Na7 -0.00016 0.00156 0.00118
Na8 -0.00017 0.00124 -0.00076
P1 -0.00041 0.00042 0.00138
P2 0.00005 0.00337 0.00122
P3 0.00026 0.00208 -0.00069
P4 0.00066 0.00939 -0.02354
P5 0.00012 0.01787 -0.03010
P6 0.00049 0.00066 -0.00139
P7 0.00016 -0.00137 -0.00031
P8 0.00017 -0.00068 0.00098
P9 -0.00004 0.00082 -0.00045
P10 -0.00008 -0.00277 -0.00130
P11 -0.00014 -0.00391 -0.00253
P12 0.00033 -0.00153 -0.00059
Cu1 0.00005 -0.00033 0.00006
Cu2 -0.00013 0.00035 0.00099
Cu3 -0.00028 -0.02369 0.08064
Cu4 -0.00042 0.00019 -0.00103
Cu5 0.00100 -0.00061 -0.00034
Cu6 -0.00049 0.00001 0.00057
Cu7 0.00002 0.00071 -0.00104
Cu8 -0.00051 0.00028 -0.00074
Cu9 -0.00019 0.00132 -0.00033
Cu10 0.00000 -0.00055 0.00165
In1 -0.00002 -0.00070 -0.00071
In2 -0.00020 -0.00314 -0.00226
In3 -0.00001 -0.00150 -0.00084
In4 -0.00021 -0.00170 0.00074
In5 -0.00002 0.00104 -0.00016
In6 0.00008 0.00167 -0.00003
In7 -0.00009 0.00031 -0.00060
In8 -0.00023 0.00096 0.00031
In9 0.00048 0.00004 0.00013
In10 -0.00041 0.00027 0.00104

Cu4 moved by 0.01500 0.00000 0.00000; energy -145069.533867
Li1 -0.00013 -0.00048 -0.00070
Li2 0.00040 -0.00089 -0.00097
Li3 -0.00032 0.00028 0.00034
Li4 -0.00007 -0.00087 0.00164
Li5 0.00027 0.00065 0.00020
Li6 0.00108 0.00062 0.00008
Li7 -0.00031 0.00069 -0.00016
Li8 0.00030 0.00029 0.00031
Na1 0.00011 -0.00032 0.00009
Na2 -0.00038 -0.00031 0.00049
Na3 -0.00012 -0.00049 0.00027
Na4 0.00004 -0.00016 0.00105
Na5 0.00021 0.00061 -0.00018
Na6 0.00001 0.00067 -0.00052
Na7 -0.00017 0.00102 0.00137
Na8 -0.00055 0.00083 -0.00057
P1 -0.00228 0.00028 0.00337
P2 0.00051 0.00353 0.00158
P3 0.00033 0.00259 -0.00129
P4 -0.00005 0.00120 -0.00027
P5 0.00117 0.00008 0.00046
P6 0.00167 0.00036 -0.00082
P7 0.00049 -0.00119 -0.00036
P8 0.00037 -0.00028 0.00080
P9 -0.00015 0.00066 -0.00025
P10 -0.00014 -0.00267 -0.00136
P11 0.00000 -0.00326 -0.00191
P12 0.00125 -0.00136 -0.00096
Cu1 -0.00091 -0.00026 -0.00017
Cu2 0.00011 0.00024 0.00105
Cu3 0.00018 -0.00002 -0.00003
Cu4 -0.08478 0.00304 -0.01271
Cu5 0.00048 -0.00072 -0.00039
Cu6 -0.00081 0.00029 -0.00011
Cu7 0.03884 -0.00544 0.00689
Cu8 -0.00046 0.00027 -0.00088
Cu9 -0.00012 0.00118 -0.00036
Cu10 0.00008 -0.00031 0.00148
In1 0.02482 -0.00273 -0.00150
In2 0.00019 -0.00337 -0.00030
In3 0.01829 0.00341 0.00458
In4 -0.00027 -0.00152 0.00049
In5 -0.00068 0.00069 0.00000
In6 0.00124 0.00174 -0.00029
In7 -0.00009 0.00058 -0.00051
In8 -0.00018 0.00081 0.00021
In9 0.00061 0.00006 0.00013
In10 -0.00011 -0.00007 0.00063

Cu4 moved by -0.01500 0.00000 0.00000; energy -145069.533865
Li1 0.00005 -0.00051 -0.00076
Li2 -0.00039 -0.00030 -0.00085
Li3 0.00019 0.00020 0.00037
Li4 -0.00008 -0.00090 0.00162
Li5 0.00013 0.00069 0.00016
Li6 -0.00019 -0.00018 0.00084
Li7 -0.00024 0.00064 -0.00010
Li8 0.00052 0.00000 0.00034
Na1 0.00023 -0.00027 0.00014
Na2 -0.00001 -0.00015 0.00104
Na3 -0.00013 -0.00044 0.00032
Na4 0.00030 -0.00021 0.00092
Na5 0.00022 0.00059 -0.00024
Na6 0.00001 0.00073 -0.00052
Na7 -0.00015 0.00103 0.00136
Na8 0.00021 0.00094 -0.00060
P1 0.00155 0.00062 -0.00027
P2 -0.00046 0.00326 0.00178
P3 0.00013 0.00250 -0.00132
P4 -0.00016 0.00127 -0.00032
P5 -0.00108 0.00023 0.00006
P6 -0.00069 0.00098 -0.00113
P7 -0.00018 -0.00106 -0.00020
P8 -0.00003 -0.00104 0.00106
P9 0.00002 0.00082 -0.00062
P10 0.00000 -0.00265 -0.00146
P11 -0.00027 -0.00321 -0.00191
P12 -0.00066 -0.00140 -0.00068
Cu1 0.00101 -0.00071 0.00016
Cu2 -0.00037 0.00024 0.00093
Cu3 0.00002 -0.00009 -0.00003
Cu4 0.08392 -0.00174 0.00962
Cu5 0.00155 -0.00026 -0.00046
Cu6 -0.00020 -0.00021 0.00135
Cu7 -0.03854 0.00540 -0.00720
Cu8 -0.00056 0.00024 -0.00080
Cu9 -0.00025 0.00121 -0.00032
Cu10 -0.00010 -0.00042 0.00173
In1 -0.02492 0.00309 0.00027
In2 -0.00063 -0.00335 -0.00012
In3 -0.01848 -0.00732 -0.00721
In4 -0.00019 -0.00144 0.00076
In5 0.00061 0.00013 0.00187
In6 -0.00115 0.00160 0.00011
In7 -0.00006 0.00037 -0.00063
In8 -0.00025 0.00088 0.00012
In9 0.00048 0.00016 0.00012
In10 -0.00073 -0.00004 0.00069

Cu4 moved by -0.00015 0.01500 0.00001; energy -145069.534091
Li1 -0.00004 -0.00009 -0.00031
Li2 -0.00009 0.00010 0.00055
Li3 -0.00005 -0.00056 0.00051
Li4 -0.00008 -0.00087 0.00168
Li5 0.00021 0.00022 0.00070
Li6 0.00043 0.00040 0.00114
Li7 -0.00028 0.00064 -0.00034
Li8 0.00047 -0.00053 0.00007
Na1 0.00018 -0.00018 -0.00008
Na2 -0.00018 -0.00017 0.00066
Na3 -0.00012 -0.00040 0.00011
Na4 0.00017 -0.00031 0.00089
Na5 0.00021 0.00054 -0.00012
Na6 0.00001 0.00056 -0.00062
Na7 -0.00016 0.00097 0.00147
Na8 -0.00013 0.00009 -0.00138
P1 0.00150 0.00904 -0.01023
P2 -0.00005 0.00408 0.00251
P3 0.00022 0.00288 -0.00110
P4 -0.00008 0.00101 0.00001
P5 0.00004 -0.00012 0.00066
P6 0.00023 0.00341 -0.00102
P7 0.00011 0.00021 0.00016
P8 0.00018 -0.00029 0.00064
P9 -0.00007 0.00063 -0.00019
P10 -0.00007 -0.00197 -0.00114
P11 -0.00019 -0.00232 -0.00177
P12 0.00038 0.00180 -0.00089
Cu1 -0.00001 -0.00036 0.00024
Cu2 -0.00016 0.00007 0.00005
Cu3 0.00010 -0.00002 0.00000
Cu4 0.00284 -0.05582 0.01138
Cu5 0.00126 0.00026 0.00201
Cu6 -0.00082 0.00146 0.00038
Cu7 -0.00718 0.00576 -0.01019
Cu8 -0.00048 0.00003 -0.00101
Cu9 -0.00017 0.00126 -0.00041
Cu10 0.00001 -0.00023 0.00104
In1 -0.00229 0.01645 0.00869
In2 -0.00029 -0.00386 -0.00091
In3 0.00459 0.00850 0.00991
In4 -0.00028 0.00047 -0.00056
In5 0.00011 0.00478 -0.01236
In6 0.00009 0.00186 -0.00185
In7 -0.00007 0.00082 -0.00041
In8 -0.00016 0.00076 -0.00002
In9 0.00054 -0.00026 0.00027
In10 -0.00045 -0.00077 0.00110

Cu4 moved by 0.00015 -0.01500 -0.00001; energy -145069.534069
Li1 -0.00005 -0.00089 -0.00115
Li2 0.00010 -0.00125 -0.00234
Li3 -0.00008 0.00103 0.00021
Li4 -0.00007 -0.00091 0.00157
Li5 0.00018 0.00111 -0.00035
Li6 0.00046 0.00002 -0.00022
Li7 -0.00027 0.00069 0.00009
Li8 0.00035 0.00082 0.00057
Na1 0.00017 -0.00040 0.00030
Na2 -0.00021 -0.00028 0.00089
Na3 -0.00012 -0.00053 0.00047
Na4 0.00016 -0.00007 0.00107
Na5 0.00022 0.00066 -0.00030
Na6 0.00000 0.00084 -0.00042
Na7 -0.00017 0.00107 0.00127
Na8 -0.00021 0.00168 0.00022
P1 -0.00230 -0.00849 0.01390
P2 0.00011 0.00270 0.00088
P3 0.00024 0.00221 -0.00152
P4 -0.00013 0.00146 -0.00059
P5 0.00005 0.00042 -0.00013
P6 0.00075 -0.00188 -0.00095
P7 0.00021 -0.00245 -0.00071
P8 0.00016 -0.00103 0.00122
P9 -0.00006 0.00085 -0.00070
P10 -0.00008 -0.00334 -0.00168
P11 -0.00009 -0.00415 -0.00206
P12 0.00022 -0.00464 -0.00075
Cu1 0.00012 -0.00023 -0.00029
Cu2 -0.00010 0.00041 0.00191
Cu3 0.00010 -0.00009 -0.00005
Cu4 -0.00358 0.05573 -0.01385
Cu5 0.00084 -0.00141 -0.00292
Cu6 -0.00021 -0.00140 0.00089
Cu7 0.00731 -0.00437 0.00863
Cu8 -0.00054 0.00047 -0.00067
Cu9 -0.00020 0.00113 -0.00027
Cu10 -0.00004 -0.00050 0.00218
In1 0.00211 -0.01685 -0.01019
In2 -0.00015 -0.00286 0.00050
In3 -0.00473 -0.01165 -0.01184
In4 -0.00018 -0.00344 0.00182
In5 -0.00015 -0.00398 0.01384
In6 0.00000 0.00148 0.00165
In7 -0.00008 0.00013 -0.00073
In8 -0.00027 0.00093 0.00036
In9 0.00056 0.00048 -0.00003
In10 -0.00039 0.00066 0.00022

Cu4 moved by -0.00002 -0.00004 0.01500; energy -145069.533921
Li1 -0.00004 -0.00029 -0.00130
Li2 0.00019 0.00273 0.00461
Li3 -0.00006 0.00007 0.00046
Li4 -0.00008 -0.00106 0.00153
Li5 0.00022 0.00079 0.00028
Li6 0.00048 0.00105 0.00012
Li7 -0.00030 0.00041 -0.00048
Li8 0.00041 0.00002 0.00037
Na1 0.00017 -0.00006 -0.00030
Na2 -0.00025 -0.00007 0.00134
Na3 -0.00012 -0.00014 -0.00002
Na4 0.00017 -0.00075 0.00125
Na5 0.00022 0.00046 -0.00026
Na6 0.00001 0.00055 -0.00035
Na7 -0.00016 0.00086 0.00116
Na8 -0.00018 0.00031 -0.00078
P1 0.00004 -0.00925 0.01713
P2 0.00005 0.00527 0.00407
P3 0.00022 0.00298 -0.00108
P4 -0.00007 0.00119 0.00060
P5 0.00008 -0.00035 -0.00161
P6 0.00046 -0.00022 -0.00096
P7 0.00018 -0.00117 -0.00052
P8 0.00040 -0.00066 0.00090
P9 -0.00002 0.00023 0.00017
P10 -0.00007 -0.00234 -0.00128
P11 -0.00015 -0.00324 -0.00180
P12 0.00046 -0.00019 -0.00106
Cu1 0.00008 -0.00040 -0.00059
Cu2 -0.00013 0.00060 0.00122
Cu3 0.00011 -0.00002 0.00014
Cu4 -0.01144 0.01310 -0.07491
Cu5 0.00143 -0.00282 -0.00077
Cu6 -0.00099 -0.00025 0.00034
Cu7 0.00644 -0.01016 0.00599
Cu8 -0.00059 0.00048 -0.00091
Cu9 -0.00017 0.00125 -0.00029
Cu10 -0.00009 -0.00018 0.00146
In1 -0.00143 0.00759 0.00624
In2 -0.00025 -0.00486 -0.00132
In3 0.00571 0.00976 0.01156
In4 -0.00019 -0.00285 0.00155
In5 -0.00089 -0.01196 0.02834
In6 0.00024 0.00241 -0.00101
In7 -0.00008 0.00066 -0.00060
In8 -0.00019 0.00079 0.00027
In9 0.00057 -0.00053 0.00062
In10 -0.00042 0.00018 0.00044

Cu4 moved by 0.00002 0.00004 -0.01500; energy -145069.533956
Li1 -0.00004 -0.00071 -0.00016
Li2 -0.00016 -0.00374 -0.00605
Li3 -0.00007 0.00040 0.00026
Li4 -0.00007 -0.00072 0.00172
Li5 0.00017 0.00054 0.00009
Li6 0.00042 -0.00061 0.00081
Li7 -0.00024 0.00092 0.00023
Li8 0.00041 0.00026 0.00027
Na1 0.00018 -0.00052 0.00053
Na2 -0.00013 -0.00039 0.00022
Na3 -0.00012 -0.00078 0.00062
Na4 0.00017 0.00037 0.00073
Na5 0.00021 0.00073 -0.00015
Na6 0.00000 0.00085 -0.00069
Na7 -0.00017 0.00119 0.00157
Na8 -0.00016 0.00148 -0.00040
P1 -0.00080 0.00941 -0.01321
P2 0.00001 0.00153 -0.00069
P3 0.00024 0.00212 -0.00154
P4 -0.00014 0.00129 -0.00120
P5 0.00002 0.00067 0.00207
P6 0.00052 0.00156 -0.00099
P7 0.00014 -0.00108 -0.00005
P8 -0.00005 -0.00064 0.00094
P9 -0.00010 0.00124 -0.00106
P10 -0.00007 -0.00300 -0.00156
P11 -0.00013 -0.00323 -0.00201
P12 0.00013 -0.00253 -0.00055
Cu1 0.00002 -0.00060 0.00059
Cu2 -0.00013 -0.00012 0.00077
Cu3 0.00009 -0.00010 -0.00020
Cu4 0.01062 -0.01229 0.07444
Cu5 0.00063 0.00185 -0.00010
Cu6 -0.00003 0.00033 0.00089
Cu7 -0.00633 0.01116 -0.00781
Cu8 -0.00043 0.00003 -0.00077
Cu9 -0.00020 0.00114 -0.00039
Cu10 0.00006 -0.00055 0.00174
In1 0.00136 -0.00850 -0.00826
In2 -0.00019 -0.00186 0.00092
In3 -0.00591 -0.01330 -0.01361
In4 -0.00027 -0.00010 -0.00028
In5 0.00089 0.01362 -0.02854
In6 -0.00015 0.00092 0.00081
In7 -0.00006 0.00030 -0.00053
In8 -0.00024 0.00090 0.00006
In9 0.00053 0.00077 -0.00039
In10 -0.00041 -0.00029 0.00088

Cu5 moved by 0.01500 0.00000 0.00000; energy -145069.533878
Li1 -0.00002 -0.00053 -0.00078
Li2 0.00049 -0.00036 -0.00097
Li3 -0.00011 0.00016 0.00043
Li4 -0.00006 -0.00096 0.00158
Li5 0.00002 0.00064 0.00041
Li6 0.00061 0.00028 0.00045
Li7 -0.00030 0.00071 -0.00013
Li8 -0.00072 0.00061 0.00066
Na1 0.00017 -0.00028 0.00010
Na2 -0.00029 -0.00027 0.00095
Na3 -0.00012 -0.00045 0.00031
Na4 0.00016 -0.00024 0.00096
Na5 0.00018 0.00057 -0.00025
Na6 0.00002 0.00074 -0.00047
Na7 -0.00018 0.00102 0.00129
Na8 -0.00108 0.00128 0.00035
P1 0.00043 -0.00966 -0.01215
P2 0.00013 0.00339 0.00176
P3 0.00029 0.00254 -0.00128
P4 -0.00014 0.00128 -0.00024
P5 -0.00026 0.00003 0.00015
P6 0.00069 0.00089 -0.00105
P7 0.00004 -0.00095 -0.00025
P8 0.00128 -0.00120 0.00132
P9 -0.00010 0.00067 -0.00034
P10 -0.00012 -0.00272 -0.00123
P11 -0.00006 -0.00315 -0.00182
P12 0.05884 -0.01859 -0.01409
Cu1 0.00006 -0.00037 0.00010
Cu2 -0.00018 0.00029 0.00089
Cu3 0.00001 -0.00006 0.00000
Cu4 -0.00093 0.00043 -0.00047
Cu5 -0.08556 0.01285 0.03120
Cu6 0.02141 0.00465 -0.00714
Cu7 0.00595 0.00598 0.00179
Cu8 -0.00084 0.00031 -0.00084
Cu9 -0.00008 0.00125 -0.00028
Cu10 -0.00189 -0.00072 0.00148
In1 -0.00025 -0.00025 -0.00107
In2 -0.00015 -0.00340 -0.00015
In3 0.00263 0.00232 -0.00326
In4 -0.00019 -0.00148 0.00083
In5 0.00041 -0.00042 0.00134
In6 0.00001 0.00185 0.00018
In7 0.00006 0.00050 -0.00070
In8 -0.00061 0.00065 -0.00008
In9 0.00060 0.00035 -0.00016
In10 -0.00029 -0.00024 0.00065

Cu5 moved by -0.01500 0.00000 0.00000; energy -145069.533838
Li1 -0.00006 -0.00046 -0.00067
Li2 -0.00048 -0.00079 -0.00084
Li3 -0.00002 0.00031 0.00029
Li4 -0.00009 -0.00082 0.00168
Li5 0.00038 0.00069 -0.00005
Li6 0.00028 0.00015 0.00050
Li7 -0.00024 0.00061 -0.00012
Li8 0.00157 -0.00022 -0.00003
Na1 0.00017 -0.00030 0.00013
Na2 -0.00009 -0.00018 0.00061
Na3 -0.00012 -0.00047 0.00028
Na4 0.00017 -0.00013 0.00101
Na5 0.00025 0.00063 -0.00015
Na6 -0.00001 0.00066 -0.00057
Na7 -0.00015 0.00103 0.00145
Na8 0.00076 0.00048 -0.00146
P1 -0.00063 0.01060 0.01531
P2 -0.00008 0.00338 0.00158
P3 0.00017 0.00255 -0.00134
P4 -0.00007 0.00120 -0.00036
P5 0.00036 0.00028 0.00038
P6 0.00030 0.00043 -0.00091
P7 0.00027 -0.00130 -0.00031
P8 -0.00094 -0.00007 0.00053
P9 -0.00002 0.00080 -0.00055
P10 -0.00002 -0.00260 -0.00160
P11 -0.00023 -0.00334 -0.00201
P12 -0.05671 0.01311 0.01032
Cu1 0.00003 -0.00060 -0.00011
Cu2 -0.00007 0.00020 0.00110
Cu3 0.00019 -0.00006 -0.00005
Cu4 0.00014 0.00002 -0.00127
Cu5 0.08528 -0.01142 -0.03151
Cu6 -0.02267 -0.00503 0.00982
Cu7 -0.00565 -0.00425 -0.00348
Cu8 -0.00017 0.00019 -0.00084
Cu9 -0.00029 0.00115 -0.00039
Cu10 0.00188 0.00002 0.00172
In1 0.00020 -0.00077 -0.00093
In2 -0.00029 -0.00332 -0.00025
In3 -0.00256 -0.00522 0.00144
In4 -0.00027 -0.00149 0.00043
In5 -0.00047 0.00127 0.00043
In6 0.00008 0.00151 -0.00034
In7 -0.00021 0.00045 -0.00041
In8 0.00017 0.00107 0.00043
In9 0.00049 -0.00013 0.00042
In10 -0.00056 0.00012 0.00066

Cu5 moved by -0.00015 0.01500 0.00001; energy -145069.534080
Li1 -0.00001 -0.00054 -0.00079
Li2 -0.00006 -0.00066 -0.00100
Li3 -0.00009 0.00025 0.00030
Li4 -0.00009 -0.00100 0.00158
Li5 0.00045 0.00090 -0.00007
Li6 0.00046 -0.00035 0.00091
Li7 -0.00028 0.00060 -0.00005
Li8 0.00111 0.00829 0.00335
Na1 0.00018 -0.00011 0.00022
Na2 -0.00010 -0.00002 0.00076
Na3 -0.00012 -0.00033 0.00042
Na4 0.00018 -0.00020 0.00118
Na5 0.00020 0.00052 -0.00011
Na6 0.00000 0.00062 -0.00037
Na7 -0.00016 0.00103 0.00129
Na8 0.00023 0.00033 0.00127
P1 -0.01081 0.02264 0.03440
P2 0.00012 0.00387 0.00183
P3 0.00028 0.00280 -0.00122
P4 -0.00010 0.00125 -0.00041
P5 0.00004 0.00033 0.00036
P6 0.00084 -0.00110 -0.00053
P7 0.00031 -0.00087 -0.00093
P8 0.00049 -0.00020 -0.00079
P9 -0.00015 0.00098 -0.00101
P10 -0.00009 -0.00263 -0.00185
P11 -0.00024 -0.00308 -0.00152
P12 -0.01632 0.01559 0.01316
Cu1 0.00019 0.00007 -0.00035
Cu2 -0.00010 0.00029 0.00151
Cu3 0.00010 -0.00015 0.00009
Cu4 -0.00065 0.00112 -0.00322
Cu5 0.01363 -0.05690 -0.04375
Cu6 0.00094 -0.00319 -0.00552
Cu7 0.00975 0.01155 0.00253
Cu8 -0.00064 -0.00024 0.00001
Cu9 -0.00018 0.00122 -0.00020
Cu10 -0.00039 0.00146 0.00223
In1 -0.00018 -0.00172 -0.00010
In2 -0.00015 -0.00345 -0.00026
In3 0.00189 -0.00212 -0.00488
In4 -0.00011 -0.00145 0.00024
In5 -0.00033 0.00091 0.00002
In6 0.00024 0.00199 0.00054
In7 -0.00006 0.00027 -0.00042
In8 -0.00029 0.00153 0.00044
In9 0.00048 0.00016 0.00017
In10 -0.00043 -0.00033 0.00049

Cu5 moved by 0.00015 -0.01500 -0.00001; energy -145069.534079
Li1 -0.00007 -0.00045 -0.00066
Li2 0.00005 -0.00050 -0.00078
Li3 -0.00004 0.00021 0.00041
Li4 -0.00006 -0.00078 0.00167
Li5 -0.00006 0.00045 0.00041
Li6 0.00043 0.00077 0.00003
Li7 -0.00027 0.00073 -0.00020
Li8 -0.00032 -0.00843 -0.00287
Na1 0.00017 -0.00047 0.00000
Na2 -0.00028 -0.00042 0.00078
Na3 -0.00012 -0.00059 0.00017
Na4 0.00016 -0.00018 0.00079
Na5 0.00023 0.00068 -0.00030
Na6 0.00001 0.00078 -0.00067
Na7 -0.00016 0.00102 0.00145
Na8 -0.00057 0.00146 -0.00238
P1 0.00960 -0.02086 -0.02972
P2 -0.00006 0.00292 0.00151
P3 0.00018 0.00229 -0.00140
P4 -0.00011 0.00123 -0.00018
P5 0.00006 -0.00003 0.00018
P6 0.00015 0.00238 -0.00142
P7 0.00001 -0.00143 0.00037
P8 -0.00015 -0.00108 0.00264
P9 0.00003 0.00049 0.00013
P10 -0.00006 -0.00269 -0.00098
P11 -0.00004 -0.00339 -0.00229
P12 0.01739 -0.01839 -0.01513
Cu1 -0.00009 -0.00103 0.00033
Cu2 -0.00016 0.00020 0.00049
Cu3 0.00010 0.00004 -0.00015
Cu4 -0.00020 -0.00055 0.00145
Cu5 -0.01239 0.05455 0.04173
Cu6 -0.00188 0.00342 0.00664
Cu7 -0.00915 -0.00967 -0.00403
Cu8 -0.00038 0.00076 -0.00173
Cu9 -0.00018 0.00118 -0.00047
Cu10 0.00036 -0.00219 0.00095
In1 0.00014 0.00069 -0.00188
In2 -0.00030 -0.00327 -0.00015
In3 -0.00175 -0.00089 0.00313
In4 -0.00035 -0.00150 0.00100
In5 0.00026 -0.00002 0.00173
In6 -0.00014 0.00137 -0.00073
In7 -0.00009 0.00068 -0.00071
In8 -0.00014 0.00016 -0.00011
In9 0.00061 0.00007 0.00007
In10 -0.00041 0.00019 0.00083

Cu5 moved by -0.00002 -0.00004 0.01500; energy -145069.533921
Li1 -0.00007 -0.00046 -0.00067
Li2 0.00048 -0.00032 -0.00105
Li3 -0.00006 0.00027 0.00048
Li4 -0.00008 -0.00086 0.00166
Li5 0.00012 0.00137 -0.00053
Li6 0.00068 -0.00033 0.00072
Li7 -0.00027 0.00064 -0.00016
Li8 0.00067 0.00257 0.00100
Na1 0.00019 -0.00021 0.00030
Na2 -0.00009 -0.00029 0.00137
Na3 -0.00012 -0.00048 0.00021
Na4 0.00017 -0.00007 0.00086
Na5 0.00023 0.00070 -0.00031
Na6 0.00001 0.00083 -0.00063
Na7 -0.00016 0.00106 0.00138
Na8 0.00041 0.00257 0.01134
P1 -0.00904 0.02956 0.03394
P2 -0.00002 0.00303 0.00180
P3 0.00029 0.00235 -0.00128
P4 -0.00015 0.00112 -0.00005
P5 -0.00005 0.00004 0.00009
P6 0.00047 0.00088 -0.00103
P7 0.00005 -0.00192 0.00001
P8 0.00035 -0.00121 0.00395
P9 -0.00011 0.00084 -0.00027
P10 0.00001 -0.00255 -0.00098
P11 -0.00020 -0.00338 -0.00199
P12 -0.01474 0.01129 0.00901
Cu1 0.00008 -0.00041 0.00022
Cu2 -0.00015 0.00015 0.00107
Cu3 0.00008 -0.00001 -0.00013
Cu4 -0.00038 0.00265 -0.00118
Cu5 0.03277 -0.04348 -0.07520
Cu6 -0.01248 -0.00742 0.01172
Cu7 0.00464 0.00677 -0.00102
Cu8 -0.00061 0.00079 -0.00133
Cu9 -0.00019 0.00127 -0.00025
Cu10 -0.00071 0.00059 0.00252
In1 0.00012 -0.00040 -0.00085
In2 -0.00020 -0.00334 -0.00006
In3 -0.00103 -0.00520 0.00316
In4 -0.00032 -0.00172 0.00079
In5 0.00021 -0.00014 0.00135
In6 -0.00058 0.00164 -0.00077
In7 -0.00006 0.00008 -0.00082
In8 -0.00036 0.00147 0.00080
In9 0.00054 -0.00016 0.00025
In10 -0.00038 -0.00026 0.00052

Cu5 moved by 0.00002 0.00004 -0.01500; energy -145069.533969
Li1 -0.00001 -0.00052 -0.00078
Li2 -0.00047 -0.00087 -0.00074
Li3 -0.00007 0.00019 0.00023
Li4 -0.00007 -0.00091 0.00160
Li5 0.00028 -0.00004 0.00088
Li6 0.00022 0.00075 0.00019
Li7 -0.00027 0.00069 -0.00009
Li8 0.00015 -0.00228 -0.00036
Na1 0.00015 -0.00038 -0.00008
Na2 -0.00029 -0.00014 0.00018
Na3 -0.00012 -0.00045 0.00037
Na4 0.00016 -0.00030 0.00111
Na5 0.00020 0.00049 -0.00010
Na6 0.00000 0.00058 -0.00041
Na7 -0.00016 0.00099 0.00136
Na8 -0.00080 -0.00089 -0.01307
P1 0.00769 -0.02658 -0.02906
P2 0.00008 0.00375 0.00153
P3 0.00017 0.00274 -0.00134
P4 -0.00006 0.00135 -0.00055
P5 0.00015 0.00027 0.00045
P6 0.00051 0.00043 -0.00093
P7 0.00026 -0.00034 -0.00058
P8 0.00000 -0.00013 -0.00204
P9 -0.00001 0.00062 -0.00060
P10 -0.00015 -0.00277 -0.00183
P11 -0.00008 -0.00310 -0.00182
P12 0.01554 -0.01430 -0.01044
Cu1 0.00002 -0.00056 -0.00024
Cu2 -0.00011 0.00033 0.00092
Cu3 0.00012 -0.00010 0.00008
Cu4 -0.00045 -0.00228 -0.00054
Cu5 -0.03013 0.04104 0.07251
Cu6 0.01105 0.00725 -0.01002
Cu7 -0.00454 -0.00535 -0.00081
Cu8 -0.00041 -0.00026 -0.00037
Cu9 -0.00018 0.00112 -0.00042
Cu10 0.00067 -0.00135 0.00068
In1 -0.00017 -0.00066 -0.00113
In2 -0.00024 -0.00338 -0.00036
In3 0.00118 0.00218 -0.00488
In4 -0.00014 -0.00123 0.00046
In5 -0.00029 0.00102 0.00040
In6 0.00067 0.00173 0.00060
In7 -0.00008 0.00088 -0.00031
In8 -0.00008 0.00020 -0.00049
In9 0.00055 0.00039 -0.00001
In10 -0.00046 0.00012 0.00080

Cu6 moved by 0.01500 0.00000 0.00000; energy -145069.534206
Li1 -0.00004 -0.00050 -0.00069
Li2 -0.00041 -0.00089 -0.00074
Li3 -0.00009 0.00026 0.00036
Li4 -0.00007 -0.00089 0.00163
Li5 -0.00114 0.00346 0.00075
Li6 0.00774 0.00051 0.00728
Li7 -0.00028 0.00062 -0.00008
Li8 0.00021 0.00049 0.00059
Na1 0.00017 -0.00027 0.00016
Na2 -0.00004 -0.00046 0.00063
Na3 -0.00013 -0.00044 0.00033
Na4 0.00019 -0.00017 0.00101
Na5 -0.00010 0.00045 -0.00008
Na6 0.00009 0.00076 -0.00038
Na7 -0.00016 0.00106 0.00135
Na8 -0.00024 0.00086 -0.00071
P1 0.00919 0.01599 0.00470
P2 0.00006 0.00333 0.00150
P3 0.00033 0.00237 -0.00139
P4 -0.00011 0.00123 -0.00031
P5 0.00000 0.00008 0.00039
P6 0.00061 -0.00012 -0.00065
P7 0.00088 -0.00179 -0.00028
P8 0.00391 0.00218 -0.00436
P9 -0.00026 0.00081 -0.00056
P10 -0.00027 -0.00260 -0.00147
P11 -0.00011 -0.00318 -0.00188
P12 0.00041 -0.00215 0.00157
Cu1 0.00008 -0.00002 -0.00024
Cu2 -0.00022 0.00038 0.00121
Cu3 0.00011 -0.00007 -0.00005
Cu4 -0.00073 -0.00010 -0.00135
Cu5 0.02321 0.00133 -0.01285
Cu6 -0.04138 -0.01927 0.00470
Cu7 -0.00044 -0.00224 0.00039
Cu8 -0.00167 0.00143 -0.00147
Cu9 -0.00016 0.00120 -0.00037
Cu10 0.00094 -0.00012 0.00162
In1 -0.00012 -0.00050 -0.00099
In2 -0.00029 -0.00329 -0.00004
In3 0.00019 -0.00143 -0.00020
In4 -0.00015 -0.00164 0.00035
In5 -0.00015 0.00047 0.00074
In6 -0.00020 0.00155 -0.00006
In7 0.00068 0.00029 -0.00089
In8 -0.00014 0.00087 0.00005
In9 0.00041 0.00017 0.00004
In10 -0.00035 -0.00011 0.00069

Cu6 moved by -0.01500 0.00000 0.00000; energy -145069.534190
Li1 -0.00004 -0.00049 -0.00076
Li2 0.00045 -0.00028 -0.00107
Li3 -0.00005 0.00020 0.00035
Li4 -0.00008 -0.00088 0.00162
Li5 0.00157 -0.00202 -0.00038
Li6 -0.00677 -0.00006 -0.00598
Li7 -0.00026 0.00070 -0.00017
Li8 0.00062 -0.00017 0.00007
Na1 0.00018 -0.00032 0.00007
Na2 -0.00035 0.00000 0.00091
Na3 -0.00011 -0.00048 0.00026
Na4 0.00015 -0.00021 0.00096
Na5 0.00053 0.00074 -0.00032
Na6 -0.00007 0.00065 -0.00066
Na7 -0.00017 0.00099 0.00139
Na8 -0.00010 0.00091 -0.00046
P1 -0.00919 -0.01415 -0.00152
P2 0.00000 0.00344 0.00184
P3 0.00014 0.00272 -0.00123
P4 -0.00010 0.00124 -0.00029
P5 0.00009 0.00022 0.00016
P6 0.00038 0.00143 -0.00130
P7 -0.00058 -0.00048 -0.00028
P8 -0.00339 -0.00340 0.00612
P9 0.00014 0.00066 -0.00032
P10 0.00013 -0.00272 -0.00135
P11 -0.00017 -0.00330 -0.00194
P12 0.00026 -0.00065 -0.00316
Cu1 0.00002 -0.00094 0.00022
Cu2 -0.00004 0.00011 0.00079
Cu3 0.00008 -0.00005 -0.00001
Cu4 -0.00012 0.00051 -0.00039
Cu5 -0.02088 -0.00195 0.01061
Cu6 0.03875 0.01787 -0.00253
Cu7 0.00054 0.00364 -0.00223
Cu8 0.00072 -0.00091 -0.00022
Cu9 -0.00021 0.00120 -0.00031
Cu10 -0.00098 -0.00057 0.00157
In1 0.00008 -0.00057 -0.00099
In2 -0.00015 -0.00342 -0.00037
In3 -0.00018 -0.00166 -0.00139
In4 -0.00031 -0.00133 0.00090
In5 0.00010 0.00040 0.00103
In6 0.00028 0.00180 -0.00012
In7 -0.00084 0.00066 -0.00026
In8 -0.00029 0.00082 0.00027
In9 0.00068 0.00005 0.00020
In10 -0.00049 -0.00002 0.00063

Cu6 moved by -0.00015 0.01500 0.00001; energy -145069.533880
Li1 -0.00004 -0.00047 -0.00075
Li2 -0.00021 -0.00025 -0.00102
Li3 -0.00008 0.00026 0.00014
Li4 -0.00008 -0.00082 0.00173
Li5 0.00260 0.01964 0.00466
Li6 0.00085 -0.00146 0.00184
Li7 -0.00028 0.00046 -0.00026
Li8 0.00049 0.00026 -0.00037
Na1 0.00017 -0.00035 0.00024
Na2 -0.00031 0.00051 0.00271
Na3 -0.00012 -0.00045 0.00022
Na4 0.00016 -0.00019 0.00091
Na5 0.00024 0.00096 -0.00019
Na6 0.00004 0.00099 -0.00065
Na7 -0.00017 0.00110 0.00148
Na8 -0.00010 0.00078 -0.00036
P1 0.01559 0.02262 0.00681
P2 0.00006 0.00281 0.00137
P3 0.00018 0.00239 -0.00153
P4 -0.00013 0.00126 -0.00044
P5 0.00000 0.00057 -0.00003
P6 0.00055 0.00085 -0.00111
P7 -0.00026 0.00083 -0.00034
P8 0.00448 0.02117 -0.02366
P9 -0.00014 0.00064 -0.00063
P10 0.00004 -0.00235 -0.00037
P11 -0.00014 -0.00362 -0.00217
P12 0.00040 0.00095 -0.00190
Cu1 0.00006 -0.00100 0.00024
Cu2 -0.00015 -0.00021 0.00075
Cu3 0.00010 -0.00007 0.00000
Cu4 -0.00017 0.00166 -0.00115
Cu5 0.00562 -0.00384 -0.00762
Cu6 -0.01904 -0.08109 0.02905
Cu7 -0.00760 0.01890 -0.00862
Cu8 -0.00111 0.00002 0.00268
Cu9 -0.00021 0.00130 -0.00024
Cu10 -0.00018 0.00005 0.00083
In1 0.00015 -0.00015 -0.00107
In2 -0.00024 -0.00335 0.00025
In3 -0.00025 -0.00248 -0.00229
In4 -0.00024 -0.00116 0.00052
In5 -0.00003 0.00063 0.00061
In6 -0.00002 0.00209 0.00019
In7 -0.00042 -0.00103 -0.00164
In8 -0.00028 0.00087 0.00029
In9 0.00056 -0.00052 0.00015
In10 -0.00039 0.00023 0.00067

Cu6 moved by 0.00015 -0.01500 -0.00001; energy -145069.533912
Li1 -0.00005 -0.00052 -0.00070
Li2 0.00024 -0.00091 -0.00079
Li3 -0.00006 0.00020 0.00057
Li4 -0.00007 -0.00095 0.00152
Li5 -0.00235 -0.01924 -0.00456
Li6 0.00000 0.00187 -0.00097
Li7 -0.00027 0.00088 0.00001
Li8 0.00033 0.00005 0.00102
Na1 0.00017 -0.00023 -0.00002
Na2 -0.00009 -0.00091 -0.00112
Na3 -0.00012 -0.00048 0.00036
Na4 0.00018 -0.00019 0.00105
Na5 0.00019 0.00024 -0.00023
Na6 -0.00003 0.00041 -0.00038
Na7 -0.00016 0.00095 0.00125
Na8 -0.00024 0.00099 -0.00081
P1 -0.01481 -0.02006 -0.00365
P2 -0.00001 0.00396 0.00198
P3 0.00028 0.00268 -0.00108
P4 -0.00008 0.00121 -0.00014
P5 0.00009 -0.00028 0.00059
P6 0.00043 0.00047 -0.00086
P7 0.00057 -0.00313 -0.00023
P8 -0.00439 -0.02321 0.02696
P9 0.00002 0.00084 -0.00024
P10 -0.00018 -0.00296 -0.00245
P11 -0.00013 -0.00285 -0.00164
P12 0.00019 -0.00379 0.00022
Cu1 0.00003 0.00005 -0.00025
Cu2 -0.00010 0.00070 0.00124
Cu3 0.00009 -0.00003 -0.00006
Cu4 -0.00067 -0.00121 -0.00059
Cu5 -0.00360 0.00271 0.00680
Cu6 0.01735 0.08000 -0.02866
Cu7 0.00708 -0.01604 0.00632
Cu8 0.00020 0.00038 -0.00438
Cu9 -0.00016 0.00109 -0.00043
Cu10 0.00016 -0.00077 0.00235
In1 -0.00019 -0.00092 -0.00093
In2 -0.00020 -0.00336 -0.00067
In3 0.00024 -0.00059 0.00073
In4 -0.00022 -0.00180 0.00074
In5 -0.00001 0.00026 0.00118
In6 0.00011 0.00123 -0.00038
In7 0.00028 0.00200 0.00049
In8 -0.00016 0.00083 0.00004
In9 0.00053 0.00074 0.00009
In10 -0.00045 -0.00036 0.00065

Cu6 moved by -0.00002 -0.00004 0.01500; energy -145069.533931
Li1 -0.00004 -0.00047 -0.00069
Li2 0.00007 -0.00063 -0.00079
Li3 -0.00008 0.00024 0.00033
Li4 -0.00007 -0.00071 0.00183
Li5 0.00083 0.00583 -0.00171
Li6 0.00703 0.00233 0.00929
Li7 -0.00026 0.00054 -0.00011
Li8 0.00056 0.00155 -0.00019
Na1 0.00018 -0.00038 0.00005
Na2 -0.00021 0.00092 0.00176
Na3 -0.00013 -0.00044 0.00027
Na4 0.00016 -0.00027 0.00094
Na5 0.00023 0.00077 0.00059
Na6 0.00001 0.00000 -0.00080
Na7 -0.00016 0.00096 0.00169
Na8 -0.00022 0.00043 0.00022
P1 -0.00027 -0.00266 0.00364
P2 0.00003 0.00355 0.00168
P3 0.00025 0.00313 -0.00158
P4 -0.00009 0.00127 -0.00046
P5 0.00007 0.00014 0.00029
P6 0.00044 0.00053 -0.00086
P7 0.00001 -0.00101 -0.00004
P8 -0.00645 -0.02318 0.03362
P9 -0.00014 0.00056 -0.00088
P10 -0.00011 -0.00282 -0.00213
P11 -0.00014 -0.00404 -0.00241
P12 0.00228 0.00236 0.02147
Cu1 0.00001 -0.00029 0.00011
Cu2 -0.00011 0.00026 0.00125
Cu3 0.00011 -0.00010 0.00001
Cu4 -0.00115 -0.00004 -0.00114
Cu5 -0.00731 -0.00653 0.01020
Cu6 0.00331 0.03036 -0.07889
Cu7 0.00111 -0.00680 -0.00024
Cu8 0.00068 -0.00155 -0.00117
Cu9 -0.00019 0.00114 -0.00039
Cu10 -0.00004 0.00078 0.00053
In1 -0.00006 -0.00041 -0.00085
In2 -0.00022 -0.00364 -0.00025
In3 0.00026 -0.00342 0.00084
In4 -0.00027 -0.00165 0.00064
In5 -0.00006 0.00010 0.00110
In6 0.00014 0.00158 0.00002
In7 0.00006 0.00077 0.00234
In8 -0.00020 0.00094 0.00008
In9 0.00050 -0.00043 0.00043
In10 -0.00040 0.00034 0.00032

Cu6 moved by 0.00002 0.00004 -0.01500; energy -145069.533870
Li1 -0.00004 -0.00052 -0.00076
Li2 -0.00006 -0.00052 -0.00102
Li3 -0.00006 0.00023 0.00038
Li4 -0.00008 -0.00106 0.00143
Li5 -0.00043 -0.00444 0.00211
Li6 -0.00583 -0.00186 -0.00803
Li7 -0.00028 0.00079 -0.00015
Li8 0.00026 -0.00124 0.00083
Na1 0.00017 -0.00021 0.00018
Na2 -0.00018 -0.00134 -0.00017
Na3 -0.00011 -0.00049 0.00031
Na4 0.00017 -0.00010 0.00103
Na5 0.00021 0.00044 -0.00100
Na6 0.00001 0.00141 -0.00023
Na7 -0.00017 0.00109 0.00105
Na8 -0.00012 0.00133 -0.00139
P1 -0.00060 0.00347 -0.00051
P2 0.00003 0.00322 0.00166
P3 0.00021 0.00195 -0.00104
P4 -0.00012 0.00120 -0.00013
P5 0.00002 0.00017 0.00025
P6 0.00054 0.00078 -0.00109
P7 0.00029 -0.00124 -0.00052
P8 0.00633 0.01999 -0.02961
P9 0.00002 0.00091 0.00004
P10 -0.00003 -0.00249 -0.00063
P11 -0.00014 -0.00246 -0.00141
P12 -0.00196 -0.00580 -0.02568
Cu1 0.00008 -0.00067 -0.00012
Cu2 -0.00015 0.00023 0.00074
Cu3 0.00009 -0.00001 -0.00006
Cu4 0.00031 0.00049 -0.00059
Cu5 0.00974 0.00581 -0.01155
Cu6 -0.00417 -0.02798 0.08038
Cu7 -0.00110 0.00813 -0.00155
Cu8 -0.00168 0.00199 -0.00049
Cu9 -0.00018 0.00125 -0.00029
Cu10 0.00000 -0.00143 0.00268
In1 0.00000 -0.00063 -0.00113
In2 -0.00023 -0.00308 -0.00016
In3 -0.00027 0.00032 -0.00248
In4 -0.00019 -0.00132 0.00062
In5 0.00000 0.00076 0.00066
In6 -0.00005 0.00178 -0.00019
In7 -0.00022 0.00016 -0.00345
In8 -0.00023 0.00076 0.00025
In9 0.00059 0.00063 -0.00019
In10 -0.00044 -0.00046 0.00099

Cu7 moved by 0.01500 0.00000 0.00000; energy -145069.533189
Li1 -0.00007 -0.00050 -0.00065
Li2 -0.00001 -0.00122 -0.00098
Li3 -0.00012 0.00025 0.00036
Li4 -0.00009 -0.00084 0.00166
Li5 0.00018 0.00063 0.00012
Li6 0.00070 0.00069 0.00005
Li7 -0.00026 0.00067 -0.00017
Li8 0.00025 0.00035 0.00038
Na1 0.00020 -0.00036 0.00011
Na2 -0.00150 -0.00039 0.00113
Na3 -0.00012 -0.00051 0.00028
Na4 0.00020 -0.00012 0.00094
Na5 0.00020 0.00063 -0.00024
Na6 0.00001 0.00075 -0.00056
Na7 -0.00016 0.00104 0.00142
Na8 -0.00004 0.00084 -0.00052
P1 0.13704 -0.00071 0.00699
P2 0.00047 0.00318 0.00151
P3 0.00013 0.00241 -0.00137
P4 -0.00010 0.00127 -0.00042
P5 0.00012 0.00016 0.00030
P6 0.00127 0.00070 -0.00094
P7 0.00030 -0.00121 -0.00023
P8 0.00022 -0.00091 0.00105
P9 -0.00002 0.00070 -0.00021
P10 -0.00015 -0.00261 -0.00135
P11 -0.00032 -0.00337 -0.00201
P12 -0.00168 -0.00300 -0.00163
Cu1 0.00035 -0.00069 0.00004
Cu2 -0.00005 0.00021 0.00097
Cu3 0.00015 -0.00009 -0.00006
Cu4 0.03809 -0.00591 0.00477
Cu5 0.00672 0.00881 0.00406
Cu6 -0.00107 -0.00726 0.00172
Cu7 -0.17382 0.00623 -0.01269
Cu8 -0.00050 0.00033 -0.00092
Cu9 -0.00016 0.00119 -0.00037
Cu10 -0.00048 -0.00031 0.00180
In1 -0.00306 0.00142 -0.00136
In2 -0.00039 -0.00321 -0.00005
In3 -0.00243 -0.00148 -0.00475
In4 -0.00034 -0.00153 0.00054
In5 0.00014 0.00048 0.00084
In6 0.00042 0.00178 -0.00002
In7 -0.00004 0.00054 -0.00061
In8 -0.00022 0.00096 0.00018
In9 0.00050 0.00000 0.00019
In10 -0.00047 -0.00004 0.00066

Cu7 moved by -0.01500 0.00000 0.00000; energy -145069.533195
Li1 -0.00002 -0.00048 -0.00080
Li2 0.00002 0.00011 -0.00080
Li3 -0.00002 0.00022 0.00035
Li4 -0.00006 -0.00093 0.00160
Li5 0.00022 0.00070 0.00023
Li6 0.00020 -0.00027 0.00087
Li7 -0.00028 0.00066 -0.00009
Li8 0.00058 -0.00005 0.00026
Na1 0.00015 -0.00022 0.00012
Na2 0.00110 -0.00007 0.00034
Na3 -0.00012 -0.00041 0.00031
Na4 0.00014 -0.00025 0.00103
Na5 0.00023 0.00057 -0.00018
Na6 0.00001 0.00065 -0.00048
Na7 -0.00017 0.00101 0.00132
Na8 -0.00030 0.00093 -0.00064
P1 -0.13773 -0.00118 0.00075
P2 -0.00040 0.00360 0.00183
P3 0.00033 0.00268 -0.00125
P4 -0.00011 0.00120 -0.00018
P5 -0.00003 0.00014 0.00024
P6 -0.00028 0.00063 -0.00101
P7 0.00002 -0.00105 -0.00034
P8 0.00013 -0.00040 0.00081
P9 -0.00010 0.00078 -0.00068
P10 0.00001 -0.00270 -0.00147
P11 0.00004 -0.00310 -0.00181
P12 0.00225 0.00024 0.00001
Cu1 -0.00025 -0.00028 -0.00006
Cu2 -0.00021 0.00027 0.00101
Cu3 0.00004 -0.00003 0.00000
Cu4 -0.03929 0.00783 -0.00809
Cu5 -0.00489 -0.01019 -0.00518
Cu6 -0.00009 0.00743 -0.00047
Cu7 0.17457 -0.00318 0.00797
Cu8 -0.00052 0.00017 -0.00076
Cu9 -0.00020 0.00121 -0.00031
Cu10 0.00045 -0.00041 0.00140
In1 0.00298 -0.00260 -0.00059
In2 -0.00006 -0.00350 -0.00037
In3 0.00239 -0.00161 0.00329
In4 -0.00012 -0.00140 0.00069
In5 -0.00019 0.00040 0.00090
In6 -0.00034 0.00159 -0.00017
In7 -0.00011 0.00041 -0.00053
In8 -0.00021 0.00073 0.00015
In9 0.00059 0.00021 0.00006
In10 -0.00037 -0.00010 0.00066

Cu7 moved by -0.00015 0.01500 0.00001; energy -145069.533917
Li1 -0.00004 -0.00039 -0.00079
Li2 -0.00048 -0.00125 -0.00077
Li3 -0.00009 0.00017 0.00020
Li4 -0.00007 -0.00087 0.00160
Li5 0.00018 0.00116 0.00002
Li6 -0.00005 0.00086 -0.00007
Li7 -0.00029 0.00060 -0.00018
Li8 0.00045 0.00045 -0.00007
Na1 0.00017 -0.00020 -0.00004
Na2 -0.00019 -0.00095 0.00096
Na3 -0.00012 -0.00044 0.00022
Na4 0.00015 -0.00040 0.00122
Na5 0.00023 0.00055 0.00000
Na6 0.00001 0.00048 -0.00033
Na7 -0.00017 0.00099 0.00131
Na8 -0.00018 0.00084 -0.00024
P1 -0.00116 0.00485 -0.01516
P2 0.00013 0.00556 0.00417
P3 0.00024 0.00315 -0.00114
P4 -0.00011 0.00119 0.00012
P5 0.00008 0.00028 0.00033
P6 0.00028 -0.00252 -0.00044
P7 0.00005 -0.00117 -0.00039
P8 -0.00026 0.00169 -0.00014
P9 -0.00005 0.00039 -0.00015
P10 -0.00007 -0.00264 -0.00152
P11 -0.00006 -0.00320 -0.00175
P12 -0.00094 0.00274 0.00100
Cu1 -0.00005 0.00184 -0.00112
Cu2 -0.00008 0.00028 0.00157
Cu3 0.00010 0.00003 -0.00008
Cu4 -0.00628 0.00523 -0.01169
Cu5 0.00581 0.00986 0.00544
Cu6 -0.00327 0.01680 -0.00656
Cu7 0.00651 -0.07603 0.02223
Cu8 -0.00030 -0.00025 -0.00073
Cu9 -0.00017 0.00124 -0.00038
Cu10 -0.00021 0.00011 0.00205
In1 0.00105 0.03508 -0.00405
In2 -0.00017 -0.00359 -0.00050
In3 -0.00028 -0.00548 0.00452
In4 -0.00023 -0.00139 0.00008
In5 -0.00006 0.00125 0.00056
In6 0.00007 0.00172 -0.00044
In7 -0.00010 0.00062 -0.00020
In8 -0.00025 0.00066 0.00015
In9 0.00060 -0.00010 0.00049
In10 -0.00038 0.00012 0.00064

Cu7 moved by 0.00015 -0.01500 -0.00001; energy -145069.533936
Li1 -0.00004 -0.00060 -0.00066
Li2 0.00046 0.00009 -0.00100
Li3 -0.00005 0.00030 0.00052
Li4 -0.00008 -0.00090 0.00166
Li5 0.00022 0.00016 0.00034
Li6 0.00095 -0.00041 0.00099
Li7 -0.00026 0.00073 -0.00007
Li8 0.00037 -0.00015 0.00071
Na1 0.00017 -0.00039 0.00026
Na2 -0.00021 0.00047 0.00049
Na3 -0.00012 -0.00048 0.00036
Na4 0.00019 0.00004 0.00075
Na5 0.00020 0.00065 -0.00042
Na6 0.00001 0.00093 -0.00070
Na7 -0.00016 0.00106 0.00143
Na8 -0.00016 0.00093 -0.00092
P1 0.00047 -0.00321 0.01815
P2 -0.00007 0.00122 -0.00080
P3 0.00022 0.00193 -0.00148
P4 -0.00010 0.00128 -0.00071
P5 0.00001 0.00002 0.00024
P6 0.00071 0.00371 -0.00145
P7 0.00026 -0.00111 -0.00020
P8 0.00063 -0.00309 0.00203
P9 -0.00008 0.00109 -0.00072
P10 -0.00007 -0.00269 -0.00130
P11 -0.00022 -0.00328 -0.00207
P12 0.00152 -0.00554 -0.00261
Cu1 0.00015 -0.00269 0.00104
Cu2 -0.00018 0.00022 0.00044
Cu3 0.00010 -0.00014 0.00002
Cu4 0.00531 -0.00494 0.00975
Cu5 -0.00431 -0.01128 -0.00665
Cu6 0.00260 -0.01824 0.00833
Cu7 -0.00632 0.07643 -0.02389
Cu8 -0.00073 0.00075 -0.00094
Cu9 -0.00020 0.00116 -0.00030
Cu10 0.00017 -0.00083 0.00112
In1 -0.00099 -0.03369 0.00178
In2 -0.00027 -0.00312 0.00012
In3 0.00027 0.00246 -0.00595
In4 -0.00023 -0.00160 0.00115
In5 0.00001 -0.00037 0.00120
In6 0.00001 0.00161 0.00025
In7 -0.00005 0.00033 -0.00095
In8 -0.00019 0.00104 0.00019
In9 0.00049 0.00032 -0.00025
In10 -0.00046 -0.00025 0.00067

Cu7 moved by -0.00002 -0.00004 0.01500; energy -145069.533848
Li1 -0.00004 -0.00033 -0.00078
Li2 -0.00026 0.00095 -0.00037
Li3 -0.00005 0.00033 0.00048
Li4 -0.00007 -0.00076 0.00161
Li5 0.00024 0.00060 0.00027
Li6 0.00098 -0.00028 0.00126
Li7 -0.00028 0.00059 -0.00005
Li8 0.00035 -0.00008 0.00033
Na1 0.00018 -0.00017 0.00014
Na2 0.00039 0.00008 0.01424
Na3 -0.00011 -0.00065 0.00007
Na4 0.00017 -0.00014 0.00099
Na5 0.00022 0.00055 -0.00017
Na6 0.00001 0.00074 -0.00049
Na7 -0.00017 0.00113 0.00132
Na8 -0.00009 0.00116 -0.00045
P1 0.00030 -0.01344 0.02267
P2 0.00005 0.00430 0.00300
P3 0.00026 0.00261 -0.00107
P4 -0.00009 0.00078 0.00009
P5 0.00007 -0.00038 0.00222
P6 0.00042 0.00144 -0.00110
P7 0.00012 -0.00103 -0.00033
P8 0.00043 -0.00119 0.00170
P9 -0.00011 0.00103 -0.00069
P10 -0.00006 -0.00293 -0.00165
P11 -0.00008 -0.00322 -0.00182
P12 0.00003 0.00300 0.00011
Cu1 0.00004 -0.00134 0.00026
Cu2 -0.00014 0.00032 0.00097
Cu3 0.00010 0.00059 0.00010
Cu4 0.00649 -0.00897 0.00604
Cu5 0.00359 0.00277 -0.00052
Cu6 0.00081 -0.00744 0.00126
Cu7 -0.01007 0.02402 -0.08847
Cu8 -0.00063 0.00050 -0.00100
Cu9 -0.00019 0.00104 -0.00037
Cu10 0.00008 -0.00008 0.00159
In1 0.00002 -0.00374 -0.00298
In2 -0.00022 -0.00318 -0.00040
In3 -0.00248 0.00004 0.03930
In4 -0.00020 -0.00140 0.00104
In5 0.00014 0.00115 0.00350
In6 0.00003 -0.00015 -0.00182
In7 -0.00007 0.00031 -0.00050
In8 -0.00027 0.00043 0.00006
In9 0.00056 0.00044 -0.00048
In10 -0.00040 -0.00004 0.00082

Cu7 moved by 0.00002 0.00004 -0.01500; energy -145069.533816
Li1 -0.00004 -0.00066 -0.00068
Li2 0.00026 -0.00209 -0.00142
Li3 -0.00008 0.00013 0.00025
Li4 -0.00008 -0.00101 0.00164
Li5 0.00016 0.00073 0.00009
Li6 -0.00007 0.00071 -0.00035
Li7 -0.00027 0.00074 -0.00019
Li8 0.00048 0.00037 0.00032
Na1 0.00016 -0.00041 0.00009
Na2 -0.00074 -0.00052 -0.01209
Na3 -0.00013 -0.00028 0.00052
Na4 0.00017 -0.00023 0.00097
Na5 0.00022 0.00065 -0.00025
Na6 0.00001 0.00067 -0.00055
Na7 -0.00016 0.00092 0.00141
Na8 -0.00025 0.00061 -0.00072
P1 -0.00104 0.01408 -0.01995
P2 0.00002 0.00245 0.00032
P3 0.00020 0.00248 -0.00154
P4 -0.00011 0.00171 -0.00069
P5 0.00002 0.00071 -0.00172
P6 0.00056 -0.00010 -0.00084
P7 0.00019 -0.00123 -0.00024
P8 -0.00007 -0.00015 0.00016
P9 -0.00002 0.00045 -0.00018
P10 -0.00009 -0.00241 -0.00117
P11 -0.00020 -0.00326 -0.00199
P12 0.00055 -0.00575 -0.00169
Cu1 0.00006 0.00038 -0.00027
Cu2 -0.00012 0.00017 0.00103
Cu3 0.00010 -0.00071 -0.00016
Cu4 -0.00750 0.00973 -0.00777
Cu5 -0.00164 -0.00377 -0.00028
Cu6 -0.00183 0.00752 -0.00006
Cu7 0.01007 -0.02236 0.08919
Cu8 -0.00039 0.00001 -0.00067
Cu9 -0.00018 0.00136 -0.00031
Cu10 -0.00012 -0.00064 0.00161
In1 -0.00007 0.00257 0.00103
In2 -0.00023 -0.00352 0.00000
In3 0.00271 -0.00340 -0.04386
In4 -0.00026 -0.00158 0.00024
In5 -0.00019 -0.00023 -0.00178
In6 0.00006 0.00349 0.00170
In7 -0.00008 0.00064 -0.00065
In8 -0.00017 0.00127 0.00027
In9 0.00054 -0.00021 0.00071
In10 -0.00044 -0.00009 0.00048

Cu8 moved by 0.01500 0.00000 0.00000; energy -145069.533801
Li1 -0.00005 -0.00049 -0.00072
Li2 -0.00004 -0.00058 -0.00089
Li3 0.00027 0.00024 0.00038
Li4 -0.00008 -0.00088 0.00163
Li5 0.01944 0.00031 0.00001
Li6 -0.00181 0.00054 0.00080
Li7 -0.00029 0.00069 -0.00013
Li8 0.00063 0.00019 0.00034
Na1 0.00014 -0.00030 0.00011
Na2 -0.00018 -0.00027 0.00079
Na3 -0.00012 -0.00047 0.00028
Na4 0.00019 -0.00017 0.00098
Na5 -0.00071 0.00060 -0.00034
Na6 0.00441 0.00074 -0.00053
Na7 -0.00017 0.00102 0.00137
Na8 -0.00016 0.00088 -0.00056
P1 -0.00102 0.00011 0.00168
P2 0.00000 0.00339 0.00168
P3 0.00001 0.00255 -0.00131
P4 -0.00015 0.00125 -0.00030
P5 0.00005 0.00012 0.00030
P6 0.00056 0.00066 -0.00097
P7 0.00202 -0.00119 -0.00050
P8 0.07379 0.00078 0.00153
P9 -0.00139 0.00070 -0.00045
P10 0.00007 -0.00270 -0.00151
P11 -0.00010 -0.00323 -0.00195
P12 0.00086 -0.00139 -0.00084
Cu1 0.00020 -0.00047 -0.00002
Cu2 0.00056 0.00029 0.00097
Cu3 0.00010 -0.00006 -0.00003
Cu4 -0.00037 0.00024 -0.00095
Cu5 0.00069 -0.00062 -0.00054
Cu6 -0.00174 -0.00058 0.00174
Cu7 0.00000 0.00087 -0.00104
Cu8 -0.09372 -0.00028 -0.00199
Cu9 -0.00028 0.00117 -0.00034
Cu10 -0.00002 -0.00040 0.00161
In1 0.00002 -0.00054 -0.00101
In2 -0.00016 -0.00336 -0.00020
In3 0.00007 -0.00154 -0.00074
In4 -0.00017 -0.00149 0.00062
In5 0.00001 0.00044 0.00089
In6 0.00005 0.00166 -0.00012
In7 -0.00142 0.00061 -0.00075
In8 -0.00020 0.00084 0.00015
In9 0.00060 0.00014 0.00012
In10 -0.00042 -0.00006 0.00067

Cu8 moved by -0.01500 0.00000 0.00000; energy -145069.533801
Li1 -0.00004 -0.00050 -0.00074
Li2 0.00006 -0.00058 -0.00092
Li3 -0.00041 0.00022 0.00033
Li4 -0.00007 -0.00089 0.00163
Li5 -0.01905 0.00089 -0.00046
Li6 0.00270 -0.00033 0.00010
Li7 -0.00025 0.00065 -0.00014
Li8 0.00019 0.00010 0.00031
Na1 0.00021 -0.00030 0.00012
Na2 -0.00020 -0.00020 0.00077
Na3 -0.00012 -0.00046 0.00029
Na4 0.00014 -0.00020 0.00099
Na5 0.00114 0.00063 -0.00014
Na6 -0.00440 0.00045 -0.00043
Na7 -0.00016 0.00103 0.00136
Na8 -0.00018 0.00089 -0.00060
P1 0.00026 0.00085 0.00137
P2 0.00006 0.00338 0.00165
P3 0.00045 0.00253 -0.00131
P4 -0.00006 0.00124 -0.00029
P5 0.00004 0.00018 0.00025
P6 0.00043 0.00065 -0.00098
P7 -0.00172 -0.00082 0.00008
P8 -0.07346 0.00055 0.00327
P9 0.00126 0.00084 -0.00038
P10 -0.00021 -0.00262 -0.00126
P11 -0.00018 -0.00324 -0.00185
P12 -0.00027 -0.00134 -0.00079
Cu1 -0.00010 -0.00049 0.00001
Cu2 -0.00082 0.00023 0.00105
Cu3 0.00009 -0.00005 -0.00003
Cu4 -0.00047 0.00018 -0.00079
Cu5 0.00136 -0.00035 -0.00034
Cu6 0.00065 0.00075 -0.00061
Cu7 -0.00002 0.00043 -0.00080
Cu8 0.09281 -0.00173 -0.00192
Cu9 -0.00009 0.00123 -0.00034
Cu10 -0.00001 -0.00031 0.00158
In1 -0.00007 -0.00052 -0.00097
In2 -0.00028 -0.00334 -0.00020
In3 -0.00006 -0.00155 -0.00086
In4 -0.00029 -0.00145 0.00064
In5 -0.00006 0.00042 0.00089
In6 0.00004 0.00169 -0.00005
In7 0.00128 0.00034 -0.00044
In8 -0.00023 0.00086 0.00017
In9 0.00049 0.00007 0.00011
In10 -0.00041 -0.00008 0.00063

Cu8 moved by -0.00015 0.01500 0.00001; energy -145069.534001
Li1 -0.00004 -0.00051 -0.00080
Li2 0.00005 -0.00043 -0.00081
Li3 -0.00007 0.00079 0.00073
Li4 -0.00008 -0.00083 0.00156
Li5 0.00045 -0.00273 0.00087
Li6 0.00056 0.01734 0.00820
Li7 -0.00028 0.00079 -0.00029
Li8 0.00046 -0.00130 0.00141
Na1 0.00017 -0.00038 0.00011
Na2 -0.00021 -0.00044 0.00110
Na3 -0.00012 -0.00058 0.00013
Na4 0.00017 0.00058 0.00078
Na5 0.00021 0.00011 -0.00235
Na6 0.00008 0.00613 -0.00384
Na7 -0.00016 0.00098 0.00132
Na8 -0.00017 0.00090 -0.00052
P1 -0.00047 0.00216 0.00100
P2 0.00004 0.00330 0.00161
P3 0.00022 0.00299 -0.00117
P4 -0.00011 0.00136 -0.00038
P5 0.00004 0.00005 0.00018
P6 0.00053 0.00017 -0.00036
P7 0.00008 0.03398 0.02097
P8 -0.00294 0.01406 0.01366
P9 -0.00006 0.00070 0.00032
P10 -0.00006 -0.00273 -0.00217
P11 -0.00013 -0.00320 -0.00189
P12 0.00009 -0.00060 -0.00308
Cu1 0.00004 -0.00044 -0.00004
Cu2 -0.00013 0.00370 0.00232
Cu3 0.00010 -0.00013 -0.00005
Cu4 -0.00041 -0.00002 -0.00063
Cu5 0.00109 -0.00099 0.00010
Cu6 0.00063 -0.00005 -0.00119
Cu7 0.00007 0.00015 -0.00067
Cu8 0.00121 -0.07620 -0.03747
Cu9 -0.00019 0.00118 -0.00022
Cu10 -0.00001 -0.00006 0.00162
In1 -0.00007 -0.00010 -0.00125
In2 -0.00022 -0.00329 -0.00023
In3 0.00005 -0.00186 -0.00078
In4 -0.00024 -0.00111 0.00137
In5 -0.00005 0.00038 0.00098
In6 0.00005 0.00190 -0.00001
In7 -0.00015 0.00326 -0.00066
In8 -0.00024 0.00109 -0.00007
In9 0.00056 -0.00001 0.00008
In10 -0.00040 -0.00015 0.00045

Cu8 moved by 0.00015 -0.01500 -0.00001; energy -145069.533834
Li1 -0.00004 -0.00047 -0.00065
Li2 -0.00003 -0.00072 -0.00100
Li3 -0.00007 -0.00034 0.00000
Li4 -0.00007 -0.00094 0.00170
Li5 -0.00005 0.00413 -0.00045
Li6 0.00034 -0.01617 -0.00687
Li7 -0.00027 0.00054 0.00004
Li8 0.00036 0.00159 -0.00077
Na1 0.00017 -0.00020 0.00011
Na2 -0.00018 -0.00001 0.00045
Na3 -0.00012 -0.00034 0.00046
Na4 0.00017 -0.00095 0.00118
Na5 0.00022 0.00111 0.00193
Na6 -0.00006 -0.00495 0.00290
Na7 -0.00016 0.00107 0.00142
Na8 -0.00017 0.00088 -0.00065
P1 -0.00030 -0.00120 0.00205
P2 0.00002 0.00347 0.00173
P3 0.00024 0.00210 -0.00144
P4 -0.00010 0.00111 -0.00022
P5 0.00005 0.00024 0.00036
P6 0.00046 0.00112 -0.00161
P7 0.00023 -0.03850 -0.02370
P8 0.00322 -0.01555 -0.01133
P9 -0.00006 0.00079 -0.00120
P10 -0.00008 -0.00260 -0.00068
P11 -0.00014 -0.00327 -0.00193
P12 0.00049 -0.00216 0.00144
Cu1 0.00006 -0.00053 0.00002
Cu2 -0.00012 -0.00325 -0.00037
Cu3 0.00010 0.00001 0.00000
Cu4 -0.00044 0.00043 -0.00109
Cu5 0.00097 0.00000 -0.00096
Cu6 -0.00173 0.00025 0.00237
Cu7 -0.00009 0.00115 -0.00116
Cu8 -0.00209 0.07850 0.03700
Cu9 -0.00018 0.00122 -0.00046
Cu10 -0.00002 -0.00068 0.00158
In1 0.00002 -0.00096 -0.00075
In2 -0.00022 -0.00343 -0.00018
In3 -0.00004 -0.00123 -0.00083
In4 -0.00022 -0.00186 -0.00011
In5 -0.00001 0.00051 0.00078
In6 0.00003 0.00145 -0.00017
In7 -0.00001 -0.00229 -0.00046
In8 -0.00020 0.00060 0.00041
In9 0.00053 0.00024 0.00016
In10 -0.00043 0.00003 0.00088

Cu8 moved by -0.00002 -0.00004 0.01500; energy -145069.534030
Li1 -0.00004 -0.00045 -0.00070
Li2 0.00002 -0.00052 -0.00086
Li3 -0.00007 -0.00037 0.00102
Li4 -0.00007 -0.00095 0.00156
Li5 0.00016 0.00240 0.01040
Li6 0.00062 0.00630 0.00231
Li7 -0.00027 0.00070 -0.00030
Li8 0.00034 -0.00041 0.00023
Na1 0.00017 -0.00026 0.00008
Na2 -0.00018 0.00004 0.00098
Na3 -0.00012 -0.00049 0.00021
Na4 0.00016 0.00055 0.00064
Na5 0.00024 -0.00198 0.01190
Na6 -0.00006 -0.00273 -0.00085
Na7 -0.00017 0.00096 0.00131
Na8 -0.00017 0.00090 -0.00057
P1 -0.00026 -0.00100 0.00204
P2 0.00003 0.00312 0.00171
P3 0.00025 0.00206 -0.00083
P4 -0.00011 0.00111 -0.00009
P5 0.00007 -0.00051 0.00003
P6 0.00049 0.00024 -0.00230
P7 -0.00020 0.02276 0.02508
P8 0.00076 0.00866 0.01666
P9 0.00002 0.00008 -0.00071
P10 -0.00005 -0.00275 -0.00078
P11 -0.00013 -0.00309 -0.00175
P12 0.00047 -0.00274 0.00153
Cu1 0.00006 -0.00015 -0.00019
Cu2 -0.00008 0.00091 0.00359
Cu3 0.00010 -0.00008 -0.00012
Cu4 -0.00046 0.00003 -0.00093
Cu5 0.00103 0.00037 -0.00091
Cu6 -0.00115 0.00355 0.00028
Cu7 -0.00009 0.00077 -0.00109
Cu8 -0.00040 -0.03598 -0.07085
Cu9 -0.00020 0.00118 -0.00032
Cu10 -0.00004 -0.00032 0.00132
In1 -0.00002 0.00003 -0.00121
In2 -0.00022 -0.00322 -0.00020
In3 0.00004 -0.00121 -0.00069
In4 -0.00024 -0.00171 0.00119
In5 -0.00005 0.00050 0.00078
In6 0.00005 0.00199 -0.00011
In7 -0.00018 0.00131 0.00094
In8 -0.00025 0.00096 0.00002
In9 0.00056 -0.00026 0.00002
In10 -0.00040 -0.00039 0.00049

Cu8 moved by 0.00002 0.00004 -0.01500; energy -145069.533913
Li1 -0.00004 -0.00054 -0.00075
Li2 0.00000 -0.00064 -0.00095
Li3 -0.00006 0.00083 -0.00030
Li4 -0.00008 -0.00082 0.00170
Li5 0.00022 -0.00115 -0.01030
Li6 0.00027 -0.00581 -0.00136
Li7 -0.00028 0.00063 0.00004
Li8 0.00048 0.00068 0.00041
Na1 0.00017 -0.00033 0.00014
Na2 -0.00021 -0.00050 0.00057
Na3 -0.00012 -0.00043 0.00037
Na4 0.00017 -0.00092 0.00132
Na5 0.00019 0.00306 -0.01176
Na6 0.00008 0.00410 -0.00021
Na7 -0.00016 0.00109 0.00143
Na8 -0.00017 0.00087 -0.00060
P1 -0.00049 0.00194 0.00104
P2 0.00003 0.00365 0.00163
P3 0.00022 0.00304 -0.00179
P4 -0.00010 0.00137 -0.00051
P5 0.00002 0.00081 0.00051
P6 0.00050 0.00103 0.00035
P7 0.00052 -0.02665 -0.02667
P8 -0.00040 -0.00962 -0.01469
P9 -0.00014 0.00141 -0.00016
P10 -0.00009 -0.00258 -0.00206
P11 -0.00015 -0.00338 -0.00207
P12 0.00012 0.00002 -0.00316
Cu1 0.00003 -0.00081 0.00018
Cu2 -0.00018 -0.00044 -0.00160
Cu3 0.00009 -0.00003 0.00007
Cu4 -0.00038 0.00037 -0.00080
Cu5 0.00103 -0.00138 0.00005
Cu6 0.00010 -0.00350 0.00094
Cu7 0.00007 0.00055 -0.00075
Cu8 -0.00060 0.03800 0.06978
Cu9 -0.00017 0.00121 -0.00035
Cu10 0.00001 -0.00041 0.00188
In1 -0.00003 -0.00108 -0.00079
In2 -0.00022 -0.00350 -0.00021
In3 -0.00003 -0.00188 -0.00091
In4 -0.00022 -0.00125 0.00007
In5 -0.00001 0.00037 0.00099
In6 0.00003 0.00136 -0.00007
In7 0.00004 -0.00030 -0.00206
In8 -0.00019 0.00073 0.00031
In9 0.00054 0.00049 0.00022
In10 -0.00044 0.00027 0.00083

Cu9 moved by 0.01500 0.00000 0.00000; energy -145069.533941
Li1 -0.00008 -0.00051 -0.00073
Li2 0.00001 -0.00057 -0.00090
Li3 -0.00003 0.00023 0.00035
Li4 0.00001 -0.00090 0.00162
Li5 0.00021 0.00067 0.00018
Li6 0.00045 0.00021 0.00048
Li7 -0.00194 0.00056 -0.00008
Li8 0.00060 0.00014 0.00032
Na1 0.00013 -0.00031 0.00012
Na2 -0.00018 -0.00023 0.00080
Na3 -0.00006 -0.00048 0.00029
Na4 0.00017 -0.00019 0.00099
Na5 -0.00047 0.00062 -0.00020
Na6 0.00001 0.00070 -0.00052
Na7 0.00215 0.00108 0.00138
Na8 -0.00046 0.00088 -0.00062
P1 -0.00034 0.00045 0.00151
P2 0.00002 0.00337 0.00165
P3 0.00020 0.00253 -0.00131
P4 -0.00004 0.00126 -0.00031
P5 -0.00030 0.00018 0.00034
P6 0.00057 0.00067 -0.00099
P7 0.00017 -0.00112 -0.00027
P8 0.00036 -0.00062 0.00091
P9 -0.00094 0.00078 -0.00048
P10 0.06451 -0.00129 -0.00334
P11 0.00295 -0.00344 -0.00189
P12 0.00034 -0.00141 -0.00078
Cu1 -0.00001 -0.00049 0.00000
Cu2 -0.00012 0.00024 0.00099
Cu3 0.00001 -0.00005 -0.00002
Cu4 -0.00036 0.00023 -0.00086
Cu5 0.00114 -0.00049 -0.00045
Cu6 -0.00048 0.00002 0.00061
Cu7 0.00001 0.00067 -0.00092
Cu8 -0.00060 0.00025 -0.00086
Cu9 -0.07432 -0.00070 0.00080
Cu10 0.00014 -0.00031 0.00159
In1 -0.00002 -0.00055 -0.00101
In2 -0.00021 -0.00336 -0.00020
In3 0.00005 -0.00147 -0.00078
In4 0.00012 -0.00147 0.00064
In5 -0.00002 0.00041 0.00085
In6 -0.00024 0.00166 -0.00017
In7 -0.00217 0.00043 -0.00052
In8 -0.00013 0.00092 0.00024
In9 0.01112 0.00083 0.00079
In10 -0.00194 -0.00010 0.00068

Cu9 moved by -0.01500 0.00000 0.00000; energy -145069.533944
Li1 0.00000 -0.00048 -0.00073
Li2 0.00000 -0.00059 -0.00091
Li3 -0.00010 0.00024 0.00037
Li4 -0.00016 -0.00088 0.00162
Li5 0.00018 0.00066 0.00018
Li6 0.00045 0.00020 0.00046
Li7 0.00140 0.00064 -0.00021
Li8 0.00022 0.00015 0.00034
Na1 0.00022 -0.00029 0.00011
Na2 -0.00020 -0.00023 0.00076
Na3 -0.00018 -0.00046 0.00028
Na4 0.00017 -0.00018 0.00098
Na5 0.00090 0.00061 -0.00017
Na6 0.00001 0.00071 -0.00053
Na7 -0.00248 0.00086 0.00126
Na8 0.00012 0.00090 -0.00054
P1 -0.00041 0.00051 0.00155
P2 0.00004 0.00341 0.00168
P3 0.00026 0.00255 -0.00130
P4 -0.00016 0.00123 -0.00028
P5 0.00039 0.00011 0.00020
P6 0.00042 0.00066 -0.00098
P7 0.00014 -0.00114 -0.00030
P8 -0.00001 -0.00066 0.00092
P9 0.00081 0.00076 -0.00043
P10 -0.06463 -0.00214 -0.00237
P11 -0.00324 -0.00276 -0.00205
P12 0.00024 -0.00134 -0.00083
Cu1 0.00011 -0.00047 -0.00001
Cu2 -0.00014 0.00025 0.00099
Cu3 0.00019 -0.00006 -0.00003
Cu4 -0.00049 0.00020 -0.00088
Cu5 0.00092 -0.00049 -0.00043
Cu6 -0.00053 0.00007 0.00061
Cu7 -0.00003 0.00064 -0.00092
Cu8 -0.00042 0.00026 -0.00082
Cu9 0.07393 0.00054 0.00095
Cu10 -0.00018 -0.00039 0.00160
In1 -0.00003 -0.00052 -0.00098
In2 -0.00024 -0.00335 -0.00021
In3 -0.00004 -0.00162 -0.00083
In4 -0.00058 -0.00151 0.00062
In5 -0.00003 0.00046 0.00092
In6 0.00032 0.00165 0.00002
In7 0.00202 0.00052 -0.00058
In8 -0.00030 0.00079 0.00013
In9 -0.01001 -0.00005 0.00001
In10 0.00110 -0.00001 0.00073

Cu9 moved by -0.00015 0.01500 0.00001; energy -145069.533996
Li1 -0.00005 -0.00052 -0.00075
Li2 0.00001 -0.00058 -0.00091
Li3 -0.00008 0.00008 0.00052
Li4 -0.00007 -0.00032 0.00215
Li5 0.00020 0.00070 0.00010
Li6 0.00045 0.00040 0.00057
Li7 -0.00026 0.01517 -0.00284
Li8 0.00040 0.00021 0.00021
Na1 0.00017 -0.00039 0.00018
Na2 -0.00019 -0.00027 0.00087
Na3 -0.00012 -0.00061 0.00027
Na4 0.00017 -0.00023 0.00093
Na5 0.00023 0.00017 -0.00021
Na6 0.00001 0.00069 -0.00052
Na7 -0.00007 0.00311 0.00419
Na8 -0.00016 0.00064 -0.00103
P1 -0.00036 0.00042 0.00176
P2 0.00002 0.00356 0.00182
P3 0.00022 0.00327 -0.00121
P4 -0.00010 0.00115 -0.00039
P5 0.00008 0.00014 0.00082
P6 0.00050 0.00035 -0.00073
P7 0.00019 -0.00114 -0.00025
P8 0.00018 -0.00096 0.00109
P9 -0.00003 0.00054 -0.00102
P10 -0.00053 0.00394 -0.01611
P11 -0.00024 0.04081 -0.01061
P12 0.00029 -0.00111 -0.00085
Cu1 0.00005 -0.00055 0.00016
Cu2 -0.00015 0.00020 0.00097
Cu3 0.00010 -0.00013 -0.00015
Cu4 -0.00044 0.00027 -0.00081
Cu5 0.00108 -0.00047 -0.00036
Cu6 -0.00051 0.00015 0.00055
Cu7 -0.00002 0.00070 -0.00108
Cu8 -0.00054 0.00024 -0.00086
Cu9 -0.00008 -0.07190 0.02344
Cu10 -0.00002 -0.00080 0.00219
In1 -0.00002 -0.00060 -0.00093
In2 -0.00022 -0.00364 0.00005
In3 -0.00003 -0.00136 -0.00070
In4 -0.00022 -0.00052 0.00104
In5 -0.00001 -0.00014 0.00077
In6 0.00019 0.00114 -0.00064
In7 -0.00006 0.00262 -0.00046
In8 -0.00026 -0.00037 -0.00563
In9 0.00065 0.00544 0.00741
In10 -0.00037 0.00039 -0.00306

Cu9 moved by 0.00015 -0.01500 -0.00001; energy -145069.533882
Li1 -0.00003 -0.00046 -0.00070
Li2 0.00001 -0.00058 -0.00090
Li3 -0.00005 0.00038 0.00019
Li4 -0.00008 -0.00146 0.00113
Li5 0.00020 0.00063 0.00025
Li6 0.00045 0.00002 0.00036
Li7 -0.00028 -0.01310 0.00240
Li8 0.00042 0.00008 0.00043
Na1 0.00017 -0.00020 0.00005
Na2 -0.00019 -0.00018 0.00067
Na3 -0.00012 -0.00031 0.00032
Na4 0.00017 -0.00014 0.00103
Na5 0.00020 0.00103 -0.00020
Na6 0.00001 0.00070 -0.00052
Na7 -0.00026 -0.00120 -0.00152
Na8 -0.00018 0.00113 -0.00014
P1 -0.00039 0.00053 0.00132
P2 0.00003 0.00320 0.00153
P3 0.00024 0.00182 -0.00142
P4 -0.00011 0.00132 -0.00021
P5 0.00002 0.00016 -0.00028
P6 0.00049 0.00095 -0.00122
P7 0.00013 -0.00112 -0.00031
P8 0.00017 -0.00034 0.00076
P9 -0.00010 0.00093 0.00015
P10 0.00035 -0.00931 0.01305
P11 -0.00002 -0.05122 0.00837
P12 0.00030 -0.00163 -0.00076
Cu1 0.00005 -0.00042 -0.00017
Cu2 -0.00011 0.00029 0.00102
Cu3 0.00010 0.00001 0.00009
Cu4 -0.00041 0.00014 -0.00092
Cu5 0.00098 -0.00051 -0.00051
Cu6 -0.00051 -0.00006 0.00066
Cu7 0.00000 0.00061 -0.00076
Cu8 -0.00048 0.00027 -0.00082
Cu9 -0.00027 0.07749 -0.02543
Cu10 -0.00001 0.00009 0.00101
In1 -0.00003 -0.00046 -0.00106
In2 -0.00022 -0.00307 -0.00046
In3 0.00004 -0.00172 -0.00089
In4 -0.00024 -0.00243 0.00022
In5 -0.00004 0.00102 0.00101
In6 -0.00010 0.00222 0.00045
In7 -0.00009 -0.00166 -0.00072
In8 -0.00017 0.00204 0.00597
In9 0.00045 -0.00492 -0.00690
In10 -0.00046 -0.00063 0.00434

Cu9 moved by -0.00002 -0.00004 0.01500; energy -145069.534176
Li1 -0.00005 -0.00042 -0.00065
Li2 0.00001 -0.00062 -0.00086
Li3 -0.00007 0.00018 0.00021
Li4 -0.00007 -0.00093 0.00123
Li5 0.00020 0.00079 0.00021
Li6 0.00047 0.00031 0.00063
Li7 -0.00024 -0.00401 -0.00114
Li8 0.00039 0.00039 0.00008
Na1 0.00017 -0.00059 0.00007
Na2 -0.00019 -0.00028 0.00101
Na3 -0.00012 -0.00065 0.00001
Na4 0.00017 -0.00025 0.00091
Na5 0.00021 0.00121 0.00764
Na6 0.00001 0.00086 -0.00040
Na7 -0.00009 0.00400 0.00212
Na8 -0.00015 0.00060 -0.00074
P1 -0.00033 0.00072 0.00154
P2 0.00003 0.00375 0.00177
P3 0.00022 0.00298 -0.00085
P4 -0.00010 0.00154 -0.00016
P5 0.00004 -0.00052 0.00046
P6 0.00050 0.00077 -0.00113
P7 0.00016 -0.00121 -0.00058
P8 0.00015 -0.00077 0.00092
P9 -0.00009 0.00245 -0.00105
P10 -0.00053 -0.01068 0.01446
P11 -0.00012 -0.02136 0.00325
P12 0.00035 -0.00127 -0.00009
Cu1 0.00005 -0.00054 0.00000
Cu2 -0.00013 0.00027 0.00096
Cu3 0.00009 -0.00008 -0.00003
Cu4 -0.00044 0.00014 -0.00081
Cu5 0.00108 -0.00035 -0.00035
Cu6 -0.00054 0.00014 0.00057
Cu7 -0.00004 0.00062 -0.00095
Cu8 -0.00051 0.00037 -0.00083
Cu9 -0.00015 0.02579 -0.04486
Cu10 -0.00005 -0.00016 0.00433
In1 -0.00003 -0.00077 -0.00108
In2 -0.00022 -0.00356 -0.00018
In3 -0.00004 -0.00132 -0.00077
In4 -0.00025 -0.00133 0.00037
In5 -0.00002 0.00040 0.00124
In6 0.00013 0.00145 0.00035
In7 -0.00008 -0.00028 0.00200
In8 -0.00021 0.00155 0.00794
In9 0.00078 0.00239 0.00041
In10 -0.00039 -0.00180 0.00278

Cu9 moved by 0.00002 0.00004 -0.01500; energy -145069.534155
Li1 -0.00003 -0.00057 -0.00081
Li2 0.00000 -0.00053 -0.00095
Li3 -0.00007 0.00030 0.00050
Li4 -0.00008 -0.00084 0.00203
Li5 0.00019 0.00054 0.00015
Li6 0.00043 0.00012 0.00031
Li7 -0.00031 0.00527 0.00090
Li8 0.00043 -0.00012 0.00055
Na1 0.00017 0.00000 0.00016
Na2 -0.00019 -0.00018 0.00054
Na3 -0.00012 -0.00028 0.00056
Na4 0.00017 -0.00012 0.00106
Na5 0.00022 -0.00002 -0.00842
Na6 0.00001 0.00054 -0.00064
Na7 -0.00024 -0.00200 0.00061
Na8 -0.00019 0.00117 -0.00043
P1 -0.00043 0.00022 0.00152
P2 0.00003 0.00301 0.00156
P3 0.00025 0.00210 -0.00177
P4 -0.00011 0.00094 -0.00044
P5 0.00005 0.00082 0.00008
P6 0.00049 0.00056 -0.00083
P7 0.00015 -0.00104 0.00002
P8 0.00020 -0.00054 0.00092
P9 -0.00003 -0.00094 0.00016
P10 0.00040 0.00580 -0.01747
P11 -0.00015 0.01457 -0.00710
P12 0.00024 -0.00145 -0.00153
Cu1 0.00005 -0.00044 -0.00002
Cu2 -0.00013 0.00020 0.00103
Cu3 0.00011 -0.00004 -0.00002
Cu4 -0.00040 0.00028 -0.00091
Cu5 0.00098 -0.00062 -0.00052
Cu6 -0.00048 -0.00005 0.00066
Cu7 0.00002 0.00070 -0.00089
Cu8 -0.00051 0.00013 -0.00086
Cu9 -0.00025 -0.02346 0.04389
Cu10 0.00002 -0.00061 -0.00104
In1 -0.00003 -0.00031 -0.00090
In2 -0.00022 -0.00316 -0.00022
In3 0.00005 -0.00176 -0.00082
In4 -0.00021 -0.00163 0.00089
In5 -0.00004 0.00045 0.00054
In6 -0.00005 0.00189 -0.00052
In7 -0.00007 0.00123 -0.00311
In8 -0.00022 -0.00003 -0.00691
In9 0.00032 -0.00185 -0.00006
In10 -0.00045 0.00162 -0.00149

Cu10 moved by 0.01500 0.00000 0.00000; energy -145069.533831
Li1 -0.00001 -0.00049 -0.00070
Li2 0.00019 -0.00061 -0.00091
Li3 -0.00050 0.00021 0.00042
Li4 -0.00010 -0.00091 0.00163
Li5 0.00046 0.00073 0.00021
Li6 0.00049 0.00020 0.00046
Li7 -0.00008 0.00066 -0.00017
Li8 0.01256 0.00035 -0.00001
Na1 0.00017 -0.00030 0.00009
Na2 -0.00024 -0.00023 0.00074
Na3 -0.00012 -0.00047 0.00028
Na4 0.00017 -0.00018 0.00097
Na5 0.00021 0.00061 -0.00023
Na6 0.00001 0.00071 -0.00054
Na7 -0.00022 0.00103 0.00136
Na8 0.00909 0.00210 -0.00073
P1 0.00088 0.00099 0.00184
P2 0.00002 0.00345 0.00172
P3 0.00034 0.00258 -0.00123
P4 -0.00012 0.00123 -0.00027
P5 0.00008 0.00005 0.00028
P6 0.00051 0.00067 -0.00096
P7 0.00073 -0.00117 -0.00028
P8 0.00011 -0.00055 0.00081
P9 -0.00002 0.00074 -0.00042
P10 0.00107 -0.00268 -0.00136
P11 -0.00171 -0.00321 -0.00169
P12 0.00908 -0.00046 0.00109
Cu1 0.00004 -0.00046 -0.00002
Cu2 -0.00018 0.00020 0.00099
Cu3 0.00015 -0.00006 -0.00005
Cu4 -0.00033 0.00024 -0.00094
Cu5 -0.00086 -0.00088 -0.00113
Cu6 0.00045 -0.00012 0.00058
Cu7 -0.00048 0.00046 -0.00082
Cu8 -0.00052 0.00026 -0.00086
Cu9 -0.00002 0.00119 -0.00038
Cu10 -0.08921 -0.00079 0.00225
In1 -0.00008 -0.00048 -0.00098
In2 -0.00019 -0.00339 -0.00023
In3 0.00003 -0.00154 -0.00077
In4 -0.00017 -0.00153 0.00064
In5 0.00001 0.00041 0.00088
In6 -0.00007 0.00171 -0.00001
In7 0.00003 0.00051 -0.00061
In8 0.06108 -0.00045 -0.00188
In9 -0.00112 -0.00020 0.00041
In10 -0.00163 -0.00018 0.00049

Cu10 moved by -0.01500 0.00000 0.00000; energy -145069.533828
Li1 -0.00007 -0.00049 -0.00075
Li2 -0.00018 -0.00055 -0.00090
Li3 0.00037 0.00025 0.00030
Li4 -0.00005 -0.00087 0.00162
Li5 -0.00006 0.00061 0.00015
Li6 0.00040 0.00021 0.00047
Li7 -0.00046 0.00067 -0.00009
Li8 -0.01174 -0.00009 0.00121
Na1 0.00017 -0.00028 0.00013
Na2 -0.00015 -0.00022 0.00080
Na3 -0.00012 -0.00046 0.00031
Na4 0.00017 -0.00019 0.00099
Na5 0.00022 0.00059 -0.00019
Na6 0.00001 0.00070 -0.00051
Na7 -0.00011 0.00102 0.00137
Na8 -0.00942 0.00006 -0.00050
P1 -0.00164 -0.00003 0.00122
P2 0.00004 0.00333 0.00163
P3 0.00013 0.00252 -0.00137
P4 -0.00009 0.00125 -0.00033
P5 0.00001 0.00026 0.00026
P6 0.00047 0.00066 -0.00099
P7 -0.00042 -0.00109 -0.00030
P8 0.00024 -0.00074 0.00105
P9 -0.00010 0.00074 -0.00046
P10 -0.00121 -0.00264 -0.00147
P11 0.00143 -0.00322 -0.00208
P12 -0.00851 -0.00241 -0.00284
Cu1 0.00005 -0.00051 0.00000
Cu2 -0.00008 0.00028 0.00100
Cu3 0.00005 -0.00005 -0.00001
Cu4 -0.00051 0.00018 -0.00079
Cu5 0.00292 -0.00009 0.00026
Cu6 -0.00147 0.00021 0.00062
Cu7 0.00046 0.00085 -0.00101
Cu8 -0.00051 0.00025 -0.00081
Cu9 -0.00034 0.00119 -0.00031
Cu10 0.08917 0.00198 0.00304
In1 0.00003 -0.00059 -0.00101
In2 -0.00025 -0.00334 -0.00018
In3 -0.00001 -0.00157 -0.00082
In4 -0.00029 -0.00144 0.00060
In5 -0.00006 0.00046 0.00089
In6 0.00016 0.00164 -0.00017
In7 -0.00018 0.00044 -0.00053
In8 -0.06149 -0.00001 -0.00030
In9 0.00221 0.00040 -0.00011
In10 0.00079 0.00005 0.00083

Cu10 moved by -0.00015 0.01500 0.00001; energy -145069.534051
Li1 -0.00004 -0.00053 -0.00056
Li2 0.00001 -0.00038 -0.00085
Li3 -0.00006 -0.00093 0.00034
Li4 -0.00007 -0.00117 0.00144
Li5 0.00019 -0.00013 0.00130
Li6 0.00048 0.00029 0.00051
Li7 -0.00027 0.00075 0.00034
Li8 0.00038 -0.00158 -0.00173
Na1 0.00017 -0.00023 0.00018
Na2 -0.00021 -0.00015 0.00082
Na3 -0.00012 -0.00044 0.00052
Na4 0.00017 -0.00029 0.00083
Na5 0.00022 0.00048 -0.00019
Na6 0.00000 0.00065 -0.00057
Na7 -0.00017 0.00101 0.00120
Na8 0.00079 0.01194 -0.00376
P1 -0.00034 0.00024 0.00149
P2 0.00005 0.00321 0.00170
P3 0.00023 0.00275 -0.00139
P4 -0.00011 0.00148 -0.00069
P5 0.00002 0.00092 0.00038
P6 0.00053 0.00052 -0.00071
P7 0.00017 -0.00080 -0.00191
P8 0.00014 -0.00098 0.00080
P9 -0.00003 0.00056 -0.00045
P10 -0.00008 -0.00317 -0.00061
P11 -0.00017 -0.00096 -0.00373
P12 0.00123 0.03175 0.02908
Cu1 0.00004 -0.00034 -0.00010
Cu2 -0.00012 -0.00036 0.00211
Cu3 0.00010 0.00008 0.00016
Cu4 -0.00037 0.00034 -0.00068
Cu5 0.00068 0.00135 0.00057
Cu6 -0.00029 0.00047 0.00171
Cu7 0.00005 0.00113 -0.00064
Cu8 -0.00055 0.00056 -0.00079
Cu9 -0.00015 0.00075 -0.00011
Cu10 -0.00061 -0.06363 -0.03964
In1 -0.00005 -0.00035 -0.00126
In2 -0.00022 -0.00362 -0.00007
In3 -0.00010 0.00016 -0.00061
In4 -0.00026 -0.00185 0.00040
In5 0.00003 0.00110 0.00066
In6 0.00000 0.00202 -0.00103
In7 -0.00008 0.00108 -0.00051
In8 -0.00133 0.01321 0.02004
In9 0.00051 0.00429 -0.00508
In10 -0.00043 -0.00126 0.00105

Cu10 moved by 0.00015 -0.01500 -0.00001; energy -145069.534009
Li1 -0.00004 -0.00045 -0.00089
Li2 0.00000 -0.00079 -0.00096
Li3 -0.00008 0.00141 0.00034
Li4 -0.00008 -0.00059 0.00182
Li5 0.00021 0.00147 -0.00093
Li6 0.00042 0.00014 0.00042
Li7 -0.00028 0.00059 -0.00059
Li8 0.00045 0.00189 0.00231
Na1 0.00017 -0.00035 0.00005
Na2 -0.00017 -0.00030 0.00072
Na3 -0.00012 -0.00049 0.00007
Na4 0.00017 -0.00009 0.00114
Na5 0.00021 0.00072 -0.00022
Na6 0.00001 0.00075 -0.00046
Na7 -0.00016 0.00103 0.00155
Na8 -0.00110 -0.00985 0.00251
P1 -0.00041 0.00074 0.00159
P2 0.00001 0.00356 0.00164
P3 0.00023 0.00234 -0.00125
P4 -0.00010 0.00099 0.00009
P5 0.00007 -0.00061 0.00016
P6 0.00046 0.00079 -0.00124
P7 0.00014 -0.00143 0.00135
P8 0.00021 -0.00032 0.00104
P9 -0.00009 0.00091 -0.00043
P10 -0.00007 -0.00214 -0.00219
P11 -0.00011 -0.00557 -0.00017
P12 -0.00054 -0.03317 -0.02861
Cu1 0.00005 -0.00062 0.00009
Cu2 -0.00014 0.00086 -0.00016
Cu3 0.00009 -0.00019 -0.00021
Cu4 -0.00048 0.00007 -0.00105
Cu5 0.00138 -0.00230 -0.00140
Cu6 -0.00073 -0.00036 -0.00051
Cu7 -0.00007 0.00018 -0.00120
Cu8 -0.00047 -0.00006 -0.00089
Cu9 -0.00022 0.00163 -0.00056
Cu10 0.00039 0.06106 0.04156
In1 -0.00001 -0.00072 -0.00073
In2 -0.00022 -0.00309 -0.00034
In3 0.00011 -0.00322 -0.00098
In4 -0.00020 -0.00112 0.00084
In5 -0.00008 -0.00019 0.00113
In6 0.00009 0.00135 0.00083
In7 -0.00007 -0.00012 -0.00062
In8 0.00095 -0.01152 -0.02014
In9 0.00058 -0.00407 0.00514
In10 -0.00040 0.00119 0.00033

Cu10 moved by -0.00002 -0.00004 0.01500; energy -145069.533895
Li1 -0.00004 -0.00030 -0.00059
Li2 -0.00005 -0.00069 -0.00094
Li3 -0.00007 0.00117 0.00009
Li4 -0.00007 -0.00126 0.00163
Li5 0.00017 0.00025 -0.00071
Li6 0.00043 0.00013 0.00053
Li7 -0.00030 0.00043 -0.00051
Li8 -0.00044 -0.00140 0.00977
Na1 0.00017 -0.00040 0.00011
Na2 -0.00018 -0.00030 0.00086
Na3 -0.00012 -0.00052 0.00011
Na4 0.00017 -0.00010 0.00092
Na5 0.00021 0.00081 0.00001
Na6 0.00001 0.00081 -0.00057
Na7 -0.00017 0.00142 0.00124
Na8 -0.00040 -0.00199 -0.00186
P1 -0.00060 0.00066 0.00226
P2 0.00003 0.00348 0.00165
P3 0.00022 0.00251 -0.00082
P4 -0.00009 0.00118 -0.00026
P5 -0.00002 -0.00030 0.00026
P6 0.00049 0.00015 -0.00103
P7 0.00019 -0.00175 0.00083
P8 0.00024 -0.00046 0.00044
P9 -0.00007 0.00099 -0.00052
P10 -0.00013 -0.00207 -0.00399
P11 -0.00011 -0.00337 -0.00042
P12 0.00262 0.02886 0.04023
Cu1 0.00005 -0.00036 0.00004
Cu2 -0.00015 0.00109 0.00047
Cu3 0.00010 -0.00013 -0.00008
Cu4 -0.00055 -0.00036 -0.00101
Cu5 0.00091 0.00017 0.00049
Cu6 -0.00049 -0.00070 -0.00049
Cu7 0.00020 0.00112 -0.00093
Cu8 -0.00050 0.00028 -0.00112
Cu9 -0.00019 0.00177 0.00231
Cu10 -0.00033 -0.04185 -0.08380
In1 0.00000 -0.00041 -0.00102
In2 -0.00024 -0.00347 -0.00018
In3 -0.00040 0.00060 -0.00151
In4 -0.00023 -0.00155 0.00049
In5 0.00001 0.00043 0.00065
In6 0.00008 0.00157 0.00045
In7 -0.00007 -0.00025 -0.00033
In8 -0.00066 0.02450 0.01855
In9 0.00066 -0.00926 0.01745
In10 -0.00034 -0.00118 0.00077

Cu10 moved by 0.00002 0.00004 -0.01500; energy -145069.533826
Li1 -0.00004 -0.00068 -0.00086
Li2 0.00006 -0.00048 -0.00087
Li3 -0.00007 -0.00071 0.00062
Li4 -0.00008 -0.00051 0.00163
Li5 0.00022 0.00109 0.00105
Li6 0.00047 0.00029 0.00040
Li7 -0.00025 0.00092 0.00024
Li8 0.00124 0.00167 -0.00886
Na1 0.00017 -0.00018 0.00011
Na2 -0.00021 -0.00015 0.00068
Na3 -0.00012 -0.00041 0.00048
Na4 0.00017 -0.00027 0.00105
Na5 0.00022 0.00039 -0.00043
Na6 0.00001 0.00059 -0.00047
Na7 -0.00016 0.00062 0.00150
Na8 0.00005 0.00374 0.00073
P1 -0.00015 0.00032 0.00082
P2 0.00003 0.00330 0.00170
P3 0.00024 0.00259 -0.00180
P4 -0.00012 0.00130 -0.00034
P5 0.00011 0.00062 0.00030
P6 0.00049 0.00117 -0.00093
P7 0.00012 -0.00051 -0.00141
P8 0.00011 -0.00084 0.00140
P9 -0.00005 0.00049 -0.00037
P10 -0.00001 -0.00321 0.00119
P11 -0.00016 -0.00315 -0.00343
P12 -0.00189 -0.02939 -0.03982
Cu1 0.00004 -0.00060 -0.00005
Cu2 -0.00011 -0.00058 0.00150
Cu3 0.00010 0.00001 0.00003
Cu4 -0.00030 0.00078 -0.00073
Cu5 0.00115 -0.00111 -0.00135
Cu6 -0.00053 0.00081 0.00167
Cu7 -0.00021 0.00019 -0.00091
Cu8 -0.00053 0.00024 -0.00056
Cu9 -0.00018 0.00059 -0.00306
Cu10 0.00019 0.03894 0.08646
In1 -0.00005 -0.00067 -0.00096
In2 -0.00020 -0.00324 -0.00023
In3 0.00041 -0.00369 -0.00009
In4 -0.00023 -0.00141 0.00076
In5 -0.00006 0.00044 0.00112
In6 0.00000 0.00179 -0.00065
In7 -0.00008 0.00119 -0.00080
In8 0.00024 -0.02348 -0.01839
In9 0.00042 0.01004 -0.01866
In10 -0.00050 0.00108 0.00053

In1 moved by 0.01500 0.00000 0.00000; energy -145069.533932
Li1 -0.00003 -0.00051 -0.00073
Li2 0.01868 -0.00018 -0.00168
Li3 -0.00079 0.00020 0.00039
Li4 -0.00008 -0.00088 0.00164
Li5 0.00020 0.00065 0.00019
Li6 0.00048 0.00013 0.00051
Li7 -0.00027 0.00065 -0.00011
Li8 0.00043 0.00008 0.00031
Na1 -0.00008 -0.00030 0.00011
Na2 -0.00016 -0.00025 0.00082
Na3 -0.00012 -0.00047 0.00030
Na4 0.00340 -0.00030 0.00085
Na5 0.00023 0.00061 -0.00021
Na6 -0.00001 0.00072 -0.00056
Na7 -0.00017 0.00104 0.00138
Na8 -0.00020 0.00088 -0.00060
P1 0.00248 0.00046 0.00178
P2 0.00197 0.00322 0.00202
P3 0.00045 0.00248 -0.00133
P4 -0.00054 0.00126 -0.00035
P5 0.00011 0.00016 0.00022
P6 -0.00386 0.00165 -0.00123
P7 0.00027 -0.00103 -0.00020
P8 0.00023 -0.00063 0.00095
P9 0.00001 0.00080 -0.00049
P10 -0.00004 -0.00269 -0.00147
P11 -0.00022 -0.00325 -0.00193
P12 -0.00005 -0.00126 -0.00101
Cu1 0.03190 -0.00132 0.00081
Cu2 -0.00002 0.00024 0.00085
Cu3 0.00015 -0.00006 -0.00003
Cu4 0.02447 -0.00248 -0.00258
Cu5 0.00080 -0.00066 -0.00029
Cu6 -0.00062 0.00021 0.00058
Cu7 -0.00301 0.00171 -0.00089
Cu8 -0.00047 0.00021 -0.00083
Cu9 -0.00018 0.00120 -0.00034
Cu10 -0.00007 -0.00038 0.00162
In1 -0.07610 0.00099 0.00045
In2 0.00145 -0.00327 -0.00013
In3 -0.00095 -0.00157 -0.00096
In4 -0.00004 -0.00137 0.00074
In5 0.00098 0.00028 0.00112
In6 -0.00043 0.00158 -0.00009
In7 -0.00009 0.00045 -0.00059
In8 -0.00021 0.00085 0.00018
In9 0.00061 0.00015 0.00012
In10 -0.00054 -0.00004 0.00066

In1 moved by -0.01500 0.00000 0.00000; energy -145069.533923
Li1 -0.00005 -0.00048 -0.00072
Li2 -0.01867 -0.00131 0.00052
Li3 0.00066 0.00027 0.00033
Li4 -0.00007 -0.00090 0.00162
Li5 0.00020 0.00068 0.00017
Li6 0.00042 0.00028 0.00043
Li7 -0.00028 0.00067 -0.00014
Li8 0.00039 0.00021 0.00033
Na1 0.00042 -0.00029 0.00013
Na2 -0.00022 -0.00020 0.00072
Na3 -0.00013 -0.00045 0.00029
Na4 -0.00307 0.00003 0.00117
Na5 0.00021 0.00058 -0.00020
Na6 0.00002 0.00068 -0.00049
Na7 -0.00016 0.00101 0.00136
Na8 -0.00014 0.00090 -0.00057
P1 -0.00325 0.00052 0.00130
P2 -0.00192 0.00351 0.00097
P3 0.00001 0.00261 -0.00128
P4 0.00034 0.00122 -0.00024
P5 -0.00002 0.00015 0.00032
P6 0.00484 -0.00066 -0.00061
P7 0.00004 -0.00121 -0.00036
P8 0.00013 -0.00066 0.00090
P9 -0.00014 0.00068 -0.00039
P10 -0.00010 -0.00263 -0.00136
P11 -0.00006 -0.00321 -0.00189
P12 0.00063 -0.00147 -0.00058
Cu1 -0.03183 0.00160 -0.00207
Cu2 -0.00024 0.00024 0.00113
Cu3 0.00004 -0.00005 -0.00002
Cu4 -0.02527 0.00143 0.00014
Cu5 0.00125 -0.00034 -0.00058
Cu6 -0.00041 -0.00012 0.00064
Cu7 0.00303 -0.00025 -0.00098
Cu8 -0.00055 0.00030 -0.00085
Cu9 -0.00019 0.00119 -0.00034
Cu10 0.00004 -0.00034 0.00157
In1 0.07606 -0.00145 -0.00092
In2 -0.00189 -0.00345 -0.00028
In3 0.00095 -0.00145 -0.00061
In4 -0.00042 -0.00160 0.00054
In5 -0.00104 0.00059 0.00057
In6 0.00051 0.00177 -0.00008
In7 -0.00006 0.00050 -0.00054
In8 -0.00023 0.00085 0.00015
In9 0.00049 0.00008 0.00012
In10 -0.00029 -0.00010 0.00065

In1 moved by -0.00015 0.01500 0.00001; energy -145069.533534
Li1 -0.00005 -0.00128 -0.00113
Li2 -0.00001 -0.00257 -0.01062
Li3 -0.00004 0.00280 0.00005
Li4 -0.00008 -0.00084 0.00147
Li5 0.00023 0.00144 0.00023
Li6 0.00037 0.00064 -0.00037
Li7 -0.00025 0.00075 0.00002
Li8 0.00041 0.00089 -0.00001
Na1 0.00019 -0.00007 0.00100
Na2 -0.00022 -0.00140 -0.00095
Na3 -0.00012 -0.00071 0.00054
Na4 -0.00006 0.00516 0.00637
Na5 0.00022 0.00072 -0.00038
Na6 0.00000 0.00131 -0.00003
Na7 -0.00017 0.00109 0.00120
Na8 -0.00014 0.00099 -0.00022
P1 -0.00027 0.00900 -0.00327
P2 -0.00014 0.01084 0.00251
P3 0.00023 0.00249 -0.00183
P4 -0.00010 0.00094 -0.00077
P5 -0.00003 0.00152 0.00094
P6 0.00124 0.05787 -0.01784
P7 0.00018 -0.00348 -0.00134
P8 0.00020 -0.00122 0.00116
P9 -0.00006 0.00159 0.00000
P10 -0.00005 -0.00324 -0.00158
P11 -0.00014 -0.00426 -0.00154
P12 -0.00004 -0.00242 -0.00132
Cu1 -0.00126 0.00464 -0.01423
Cu2 -0.00010 0.00150 0.00240
Cu3 0.00010 -0.00006 0.00014
Cu4 -0.00352 0.01656 0.00699
Cu5 0.00129 -0.00170 -0.00032
Cu6 -0.00048 0.00040 0.00072
Cu7 0.00199 0.03379 -0.00386
Cu8 -0.00052 0.00067 -0.00029
Cu9 -0.00020 0.00113 -0.00057
Cu10 0.00004 -0.00018 0.00173
In1 0.00192 -0.13350 0.03118
In2 -0.00023 -0.00288 0.00030
In3 0.00000 0.00397 0.00492
In4 -0.00025 -0.00367 -0.00627
In5 -0.00002 -0.00321 0.00351
In6 0.00011 0.00090 0.00107
In7 -0.00007 0.00005 -0.00124
In8 -0.00027 0.00124 0.00031
In9 0.00050 0.00027 -0.00035
In10 -0.00037 0.00149 0.00151

In1 moved by 0.00015 -0.01500 -0.00001; energy -145069.533468
Li1 -0.00003 0.00029 -0.00032
Li2 0.00004 0.00162 0.00877
Li3 -0.00009 -0.00231 0.00065
Li4 -0.00007 -0.00093 0.00179
Li5 0.00016 -0.00011 0.00012
Li6 0.00052 -0.00023 0.00133
Li7 -0.00029 0.00058 -0.00026
Li8 0.00042 -0.00060 0.00065
Na1 0.00015 -0.00049 -0.00078
Na2 -0.00016 0.00096 0.00253
Na3 -0.00012 -0.00022 0.00006
Na4 0.00039 -0.00546 -0.00429
Na5 0.00021 0.00047 -0.00003
Na6 0.00002 0.00008 -0.00101
Na7 -0.00016 0.00095 0.00154
Na8 -0.00020 0.00079 -0.00096
P1 -0.00051 -0.00805 0.00639
P2 0.00020 -0.00405 0.00061
P3 0.00023 0.00262 -0.00079
P4 -0.00011 0.00154 0.00021
P5 0.00012 -0.00121 -0.00039
P6 -0.00022 -0.05345 0.01457
P7 0.00014 0.00126 0.00082
P8 0.00016 -0.00005 0.00066
P9 -0.00006 -0.00011 -0.00090
P10 -0.00009 -0.00210 -0.00126
P11 -0.00014 -0.00222 -0.00228
P12 0.00063 -0.00032 -0.00027
Cu1 0.00130 -0.00563 0.01378
Cu2 -0.00016 -0.00103 -0.00049
Cu3 0.00010 -0.00004 -0.00019
Cu4 0.00280 -0.01673 -0.00921
Cu5 0.00076 0.00070 -0.00057
Cu6 -0.00054 -0.00036 0.00049
Cu7 -0.00211 -0.03500 0.00229
Cu8 -0.00050 -0.00018 -0.00140
Cu9 -0.00017 0.00127 -0.00011
Cu10 -0.00007 -0.00055 0.00147
In1 -0.00196 0.13234 -0.03091
In2 -0.00021 -0.00388 -0.00072
In3 0.00001 -0.00716 -0.00670
In4 -0.00021 0.00063 0.00749
In5 -0.00003 0.00417 -0.00175
In6 -0.00003 0.00242 -0.00123
In7 -0.00008 0.00090 0.00013
In8 -0.00016 0.00045 0.00003
In9 0.00059 -0.00001 0.00058
In10 -0.00046 -0.00161 -0.00019

In1 moved by -0.00002 -0.00004 0.01500; energy -145069.533721
Li1 -0.00006 -0.00073 0.00093
Li2 -0.00097 -0.01254 0.00673
Li3 -0.00007 -0.00119 0.00087
Li4 -0.00007 -0.00043 0.00274
Li5 0.00021 0.00048 0.00007
Li6 0.00041 0.00024 0.00001
Li7 -0.00026 0.00048 0.00051
Li8 0.00038 0.00001 0.00059
Na1 0.00019 -0.00193 0.00360
Na2 -0.00019 -0.00388 0.00058
Na3 -0.00012 -0.00124 0.00113
Na4 0.00004 0.00641 -0.00206
Na5 0.00022 0.00186 -0.00024
Na6 0.00001 0.00219 -0.00214
Na7 -0.00017 0.00185 0.00306
Na8 -0.00016 0.00078 -0.00078
P1 -0.00049 -0.00171 0.00506
P2 0.00035 0.00508 0.03989
P3 0.00028 -0.00186 -0.00432
P4 -0.00012 0.00172 -0.00589
P5 0.00002 0.00148 0.00018
P6 0.00040 -0.02489 0.00711
P7 0.00022 0.00038 0.00157
P8 0.00015 -0.00092 0.00188
P9 -0.00006 0.00318 -0.00051
P10 -0.00001 -0.00303 -0.00305
P11 -0.00013 -0.00394 -0.00314
P12 0.00059 -0.00110 -0.00063
Cu1 0.00120 -0.00987 0.01374
Cu2 -0.00014 -0.00053 0.00033
Cu3 0.00010 -0.00083 -0.00032
Cu4 -0.00133 0.00952 0.00644
Cu5 0.00096 0.00040 -0.00030
Cu6 -0.00051 -0.00003 0.00075
Cu7 -0.00039 -0.00224 -0.00293
Cu8 -0.00053 0.00000 -0.00105
Cu9 -0.00020 0.00126 -0.00043
Cu10 0.00000 -0.00063 0.00157
In1 0.00079 0.03033 -0.10043
In2 -0.00013 0.00350 0.00891
In3 -0.00005 0.00272 0.00246
In4 -0.00030 -0.00512 0.00830
In5 -0.00001 0.00259 0.00664
In6 0.00007 0.00101 0.00045
In7 -0.00006 -0.00068 -0.00095
In8 -0.00017 0.00084 0.00037
In9 0.00052 0.00077 0.00029
In10 -0.00044 0.00017 0.00235

In1 moved by 0.00002 0.00004 -0.01500; energy -145069.533806
Li1 -0.00002 -0.00026 -0.00239
Li2 0.00095 0.01118 -0.00836
Li3 -0.00006 0.00165 -0.00017
Li4 -0.00008 -0.00135 0.00052
Li5 0.00019 0.00086 0.00028
Li6 0.00048 0.00018 0.00092
Li7 -0.00028 0.00085 -0.00076
Li8 0.00044 0.00029 0.00005
Na1 0.00015 0.00136 -0.00334
Na2 -0.00020 0.00341 0.00098
Na3 -0.00012 0.00032 -0.00054
Na4 0.00029 -0.00674 0.00400
Na5 0.00022 -0.00066 -0.00017
Na6 0.00001 -0.00079 0.00110
Na7 -0.00016 0.00019 -0.00032
Na8 -0.00018 0.00100 -0.00039
P1 -0.00026 0.00272 -0.00201
P2 -0.00025 0.00210 -0.03341
P3 0.00018 0.00695 0.00167
P4 -0.00009 0.00076 0.00536
P5 0.00007 -0.00119 0.00034
P6 0.00059 0.02665 -0.00887
P7 0.00009 -0.00262 -0.00211
P8 0.00020 -0.00038 -0.00004
P9 -0.00006 -0.00171 -0.00038
P10 -0.00013 -0.00230 0.00022
P11 -0.00015 -0.00254 -0.00068
P12 0.00000 -0.00167 -0.00098
Cu1 -0.00113 0.00936 -0.01390
Cu2 -0.00012 0.00100 0.00164
Cu3 0.00010 0.00072 0.00027
Cu4 0.00049 -0.00926 -0.00807
Cu5 0.00110 -0.00138 -0.00058
Cu6 -0.00051 0.00012 0.00047
Cu7 0.00038 0.00375 0.00108
Cu8 -0.00049 0.00050 -0.00063
Cu9 -0.00017 0.00113 -0.00025
Cu10 -0.00003 -0.00010 0.00163
In1 -0.00085 -0.03250 0.09518
In2 -0.00031 -0.01028 -0.00925
In3 0.00006 -0.00588 -0.00411
In4 -0.00015 0.00222 -0.00718
In5 -0.00005 -0.00172 -0.00497
In6 0.00001 0.00232 -0.00063
In7 -0.00009 0.00164 -0.00017
In8 -0.00026 0.00085 -0.00004
In9 0.00057 -0.00053 -0.00005
In10 -0.00040 -0.00030 -0.00104

In2 moved by 0.01500 0.00000 0.00000; energy -145069.533746
Li1 0.00063 -0.00049 -0.00072
Li2 -0.00021 -0.00057 -0.00093
Li3 -0.00006 0.00024 0.00035
Li4 0.00405 -0.00088 0.00168
Li5 0.00020 0.00067 0.00018
Li6 0.00047 0.00021 0.00046
Li7 -0.00025 0.00067 -0.00013
Li8 0.00043 0.00016 0.00032
Na1 0.00841 -0.00026 0.00010
Na2 -0.00001 -0.00021 0.00076
Na3 -0.00005 -0.00047 0.00030
Na4 0.00311 -0.00017 0.00082
Na5 -0.00055 0.00059 -0.00021
Na6 -0.00050 0.00063 -0.00045
Na7 -0.00086 0.00099 0.00131
Na8 -0.00019 0.00089 -0.00058
P1 -0.00014 0.00040 0.00145
P2 0.00092 0.00380 0.00204
P3 0.07661 0.00494 -0.00117
P4 0.00596 0.00117 -0.00024
P5 0.00171 0.00014 0.00027
P6 0.00061 0.00062 -0.00098
P7 0.00024 -0.00114 -0.00029
P8 0.00007 -0.00064 0.00094
P9 -0.00008 0.00073 -0.00043
P10 -0.00022 -0.00266 -0.00142
P11 -0.00009 -0.00324 -0.00191
P12 0.00042 -0.00139 -0.00079
Cu1 0.00011 -0.00045 -0.00002
Cu2 -0.00013 0.00025 0.00100
Cu3 -0.00130 -0.00005 -0.00004
Cu4 -0.00001 0.00015 -0.00090
Cu5 0.00110 -0.00042 -0.00042
Cu6 -0.00058 0.00002 0.00062
Cu7 -0.00017 0.00070 -0.00091
Cu8 -0.00045 0.00026 -0.00084
Cu9 -0.00017 0.00120 -0.00034
Cu10 0.00001 -0.00036 0.00158
In1 0.00164 -0.00053 -0.00090
In2 -0.10015 -0.00601 -0.00061
In3 0.00004 -0.00155 -0.00078
In4 -0.00023 -0.00149 0.00061
In5 0.00006 0.00045 0.00086
In6 -0.00025 0.00168 -0.00010
In7 -0.00007 0.00048 -0.00056
In8 -0.00021 0.00085 0.00017
In9 0.00057 0.00011 0.00013
In10 -0.00046 -0.00006 0.00066

In2 moved by -0.01500 0.00000 0.00000; energy -145069.533752
Li1 -0.00071 -0.00049 -0.00073
Li2 0.00023 -0.00062 -0.00090
Li3 -0.00007 0.00022 0.00036
Li4 -0.00420 -0.00087 0.00176
Li5 0.00020 0.00066 0.00018
Li6 0.00043 0.00021 0.00047
Li7 -0.00030 0.00066 -0.00013
Li8 0.00040 0.00013 0.00033
Na1 -0.00807 -0.00066 0.00017
Na2 -0.00038 -0.00025 0.00078
Na3 -0.00019 -0.00046 0.00029
Na4 -0.00277 -0.00018 0.00102
Na5 0.00098 0.00060 -0.00020
Na6 0.00052 0.00072 -0.00053
Na7 0.00053 0.00101 0.00136
Na8 -0.00015 0.00089 -0.00059
P1 -0.00062 0.00056 0.00162
P2 -0.00086 0.00338 0.00167
P3 -0.07614 0.00416 -0.00123
P4 -0.00617 0.00150 -0.00064
P5 -0.00162 0.00015 0.00027
P6 0.00037 0.00069 -0.00097
P7 0.00007 -0.00112 -0.00026
P8 0.00028 -0.00066 0.00091
P9 -0.00005 0.00075 -0.00045
P10 0.00007 -0.00266 -0.00141
P11 -0.00019 -0.00324 -0.00191
P12 0.00016 -0.00135 -0.00083
Cu1 -0.00001 -0.00052 0.00001
Cu2 -0.00013 0.00024 0.00099
Cu3 0.00150 -0.00010 0.00001
Cu4 -0.00083 0.00027 -0.00084
Cu5 0.00096 -0.00056 -0.00046
Cu6 -0.00044 0.00007 0.00061
Cu7 0.00016 0.00061 -0.00092
Cu8 -0.00057 0.00025 -0.00084
Cu9 -0.00020 0.00119 -0.00034
Cu10 -0.00004 -0.00036 0.00161
In1 -0.00169 -0.00054 -0.00109
In2 0.09970 -0.00482 -0.00021
In3 -0.00003 -0.00153 -0.00081
In4 -0.00023 -0.00147 0.00064
In5 -0.00012 0.00042 0.00091
In6 0.00034 0.00167 -0.00008
In7 -0.00008 0.00047 -0.00057
In8 -0.00023 0.00085 0.00016
In9 0.00052 0.00012 0.00011
In10 -0.00037 -0.00007 0.00066

In2 moved by -0.00015 0.01500 0.00001; energy -145069.533291
Li1 -0.00004 0.00026 -0.00133
Li2 0.00003 0.00204 -0.00046
Li3 -0.00007 -0.00048 0.00015
Li4 -0.00012 -0.00659 0.00801
Li5 0.00021 0.00090 0.00004
Li6 0.00043 0.00049 0.00058
Li7 -0.00028 0.00106 0.00002
Li8 0.00040 0.00051 0.00038
Na1 0.00027 0.01284 -0.00177
Na2 -0.00020 0.00097 0.00106
Na3 -0.00013 0.00040 0.00008
Na4 0.00016 -0.00514 -0.00364
Na5 0.00025 0.00480 0.00013
Na6 -0.00004 0.01154 -0.00978
Na7 -0.00020 0.00985 0.01325
Na8 -0.00019 0.00135 -0.00068
P1 -0.00052 0.00023 0.00087
P2 0.00017 0.04160 0.02616
P3 -0.00014 0.07624 0.00078
P4 -0.00030 0.02137 -0.02057
P5 0.00005 -0.00159 -0.00110
P6 0.00047 0.00046 -0.00214
P7 0.00017 -0.00229 0.00223
P8 0.00017 -0.00194 0.00181
P9 -0.00004 -0.00078 -0.00066
P10 -0.00006 -0.00457 -0.00347
P11 -0.00014 -0.00385 -0.00458
P12 0.00027 -0.00246 -0.00067
Cu1 0.00007 -0.00070 -0.00041
Cu2 -0.00013 -0.00018 0.00165
Cu3 0.00011 0.00390 -0.00019
Cu4 -0.00044 -0.00029 -0.00237
Cu5 0.00099 -0.00058 -0.00042
Cu6 -0.00044 0.00005 0.00033
Cu7 0.00014 0.00042 -0.00075
Cu8 -0.00052 0.00032 -0.00070
Cu9 -0.00019 0.00092 -0.00054
Cu10 -0.00004 -0.00063 0.00149
In1 0.00005 -0.00006 0.00588
In2 0.00019 -0.16244 -0.01136
In3 -0.00002 -0.00102 -0.00099
In4 -0.00024 -0.00111 0.00108
In5 -0.00005 0.00018 0.00113
In6 0.00007 0.00190 -0.00013
In7 -0.00009 0.00124 -0.00037
In8 -0.00019 0.00141 0.00005
In9 0.00053 0.00068 0.00077
In10 -0.00040 -0.00124 0.00109

In2 moved by 0.00015 -0.01500 -0.00001; energy -145069.533319
Li1 -0.00004 -0.00126 -0.00011
Li2 -0.00001 -0.00324 -0.00139
Li3 -0.00007 0.00094 0.00057
Li4 -0.00003 0.00480 -0.00483
Li5 0.00018 0.00044 0.00032
Li6 0.00047 -0.00007 0.00034
Li7 -0.00027 0.00027 -0.00027
Li8 0.00043 -0.00021 0.00026
Na1 0.00007 -0.01371 0.00205
Na2 -0.00019 -0.00144 0.00047
Na3 -0.00011 -0.00133 0.00052
Na4 0.00018 0.00477 0.00566
Na5 0.00018 -0.00361 -0.00054
Na6 0.00006 -0.00996 0.00860
Na7 -0.00013 -0.00766 -0.01035
Na8 -0.00015 0.00042 -0.00048
P1 -0.00024 0.00073 0.00220
P2 -0.00013 -0.03600 -0.02450
P3 0.00053 -0.06959 -0.00324
P4 0.00010 -0.01910 0.02074
P5 0.00004 0.00189 0.00165
P6 0.00052 0.00087 0.00020
P7 0.00015 0.00003 -0.00279
P8 0.00018 0.00066 0.00003
P9 -0.00009 0.00228 -0.00022
P10 -0.00008 -0.00075 0.00065
P11 -0.00013 -0.00264 0.00073
P12 0.00031 -0.00029 -0.00094
Cu1 0.00003 -0.00027 0.00040
Cu2 -0.00013 0.00066 0.00034
Cu3 0.00009 -0.00401 0.00016
Cu4 -0.00041 0.00070 0.00064
Cu5 0.00107 -0.00040 -0.00046
Cu6 -0.00058 0.00004 0.00089
Cu7 -0.00015 0.00089 -0.00108
Cu8 -0.00050 0.00018 -0.00098
Cu9 -0.00018 0.00148 -0.00013
Cu10 0.00001 -0.00009 0.00171
In1 -0.00010 -0.00105 -0.00791
In2 -0.00055 0.15570 0.01168
In3 0.00003 -0.00207 -0.00061
In4 -0.00022 -0.00186 0.00017
In5 -0.00001 0.00069 0.00064
In6 0.00001 0.00145 -0.00004
In7 -0.00006 -0.00030 -0.00076
In8 -0.00024 0.00028 0.00029
In9 0.00057 -0.00045 -0.00053
In10 -0.00044 0.00112 0.00023

In2 moved by -0.00002 -0.00004 0.01500; energy -145069.533796
Li1 -0.00006 -0.00068 0.00278
Li2 0.00007 0.00108 0.00225
Li3 -0.00006 -0.00009 0.00041
Li4 -0.00011 0.00426 0.00985
Li5 0.00017 0.00076 0.00006
Li6 0.00045 0.00063 0.00013
Li7 -0.00028 0.00043 -0.00023
Li8 0.00042 0.00041 0.00029
Na1 0.00013 -0.00247 -0.00910
Na2 -0.00022 0.00224 -0.00035
Na3 -0.00010 -0.00318 -0.00027
Na4 0.00004 -0.00405 0.00995
Na5 0.00022 0.00050 0.00068
Na6 0.00001 -0.00463 0.00074
Na7 -0.00019 0.00894 0.00468
Na8 -0.00015 0.00057 -0.00027
P1 -0.00049 -0.00122 -0.00098
P2 0.00021 0.02831 0.02814
P3 0.00018 0.00508 0.00890
P4 0.00000 -0.01880 0.03507
P5 0.00005 0.00203 -0.00329
P6 0.00052 0.00068 -0.00334
P7 0.00015 -0.00078 0.00041
P8 0.00017 -0.00102 0.00119
P9 -0.00007 0.00102 0.00056
P10 -0.00006 -0.00269 -0.00138
P11 -0.00012 -0.00435 -0.00310
P12 0.00000 -0.00153 -0.00201
Cu1 0.00006 -0.00053 -0.00050
Cu2 -0.00013 0.00044 0.00043
Cu3 0.00010 -0.00065 0.00204
Cu4 -0.00051 -0.00050 -0.00199
Cu5 0.00108 -0.00055 -0.00029
Cu6 -0.00034 0.00051 0.00057
Cu7 0.00016 0.00035 -0.00112
Cu8 -0.00051 0.00023 -0.00083
Cu9 -0.00017 0.00145 -0.00032
Cu10 -0.00004 -0.00022 0.00162
In1 0.00004 -0.00006 0.00808
In2 -0.00026 -0.01260 -0.09548
In3 0.00000 -0.00122 0.00039
In4 -0.00025 -0.00114 0.00090
In5 -0.00001 0.00140 0.00312
In6 0.00000 -0.00001 -0.00022
In7 -0.00008 0.00054 0.00011
In8 -0.00019 0.00055 0.00067
In9 0.00059 -0.00004 -0.00046
In10 -0.00042 0.00054 0.00148

In2 moved by 0.00002 0.00004 -0.01500; energy -145069.533778
Li1 -0.00002 -0.00032 -0.00421
Li2 -0.00005 -0.00227 -0.00413
Li3 -0.00007 0.00055 0.00031
Li4 -0.00004 -0.00601 -0.00640
Li5 0.00022 0.00057 0.00029
Li6 0.00045 -0.00020 0.00079
Li7 -0.00027 0.00090 -0.00001
Li8 0.00040 -0.00011 0.00036
Na1 0.00021 0.00199 0.00930
Na2 -0.00017 -0.00272 0.00188
Na3 -0.00014 0.00224 0.00087
Na4 0.00030 0.00371 -0.00818
Na5 0.00021 0.00071 -0.00109
Na6 0.00001 0.00611 -0.00179
Na7 -0.00014 -0.00672 -0.00188
Na8 -0.00019 0.00121 -0.00089
P1 -0.00026 0.00219 0.00404
P2 -0.00016 -0.02308 -0.02607
P3 0.00027 -0.00081 -0.01163
P4 -0.00020 0.01979 -0.03360
P5 0.00005 -0.00175 0.00380
P6 0.00047 0.00064 0.00140
P7 0.00016 -0.00148 -0.00096
P8 0.00018 -0.00027 0.00066
P9 -0.00005 0.00049 -0.00144
P10 -0.00009 -0.00263 -0.00145
P11 -0.00016 -0.00215 -0.00075
P12 0.00059 -0.00124 0.00039
Cu1 0.00003 -0.00044 0.00050
Cu2 -0.00013 0.00004 0.00156
Cu3 0.00010 0.00053 -0.00201
Cu4 -0.00033 0.00091 0.00025
Cu5 0.00098 -0.00044 -0.00059
Cu6 -0.00068 -0.00042 0.00065
Cu7 -0.00017 0.00096 -0.00072
Cu8 -0.00051 0.00027 -0.00084
Cu9 -0.00019 0.00094 -0.00036
Cu10 0.00001 -0.00050 0.00158
In1 -0.00009 -0.00107 -0.01005
In2 -0.00018 0.00953 0.09431
In3 0.00001 -0.00186 -0.00198
In4 -0.00021 -0.00183 0.00035
In5 -0.00005 -0.00053 -0.00134
In6 0.00009 0.00335 0.00005
In7 -0.00007 0.00040 -0.00125
In8 -0.00024 0.00115 -0.00033
In9 0.00051 0.00027 0.00071
In10 -0.00041 -0.00067 -0.00015

In3 moved by 0.01500 0.00000 0.00000; energy -145069.534161
Li1 -0.00004 -0.00052 -0.00072
Li2 0.00000 -0.00062 -0.00085
Li3 -0.00009 0.00022 0.00037
Li4 -0.00008 -0.00091 0.00162
Li5 0.00071 0.00048 0.00054
Li6 0.00052 0.00024 0.00051
Li7 -0.00020 0.00075 -0.00007
Li8 -0.00030 0.00025 0.00031
Na1 0.00016 -0.00030 0.00011
Na2 -0.00016 -0.00025 0.00071
Na3 -0.00014 -0.00051 0.00032
Na4 0.00016 -0.00019 0.00098
Na5 0.00022 0.00060 -0.00020
Na6 0.00000 0.00071 -0.00052
Na7 -0.00016 0.00103 0.00136
Na8 0.00918 0.00289 0.00015
P1 0.00165 0.00035 0.00124
P2 0.00003 0.00342 0.00164
P3 0.00022 0.00259 -0.00130
P4 0.00014 0.00125 -0.00034
P5 0.00215 0.00020 0.00041
P6 0.00035 0.00056 -0.00095
P7 0.00037 -0.00104 -0.00042
P8 0.00012 -0.00062 0.00067
P9 -0.00009 0.00072 -0.00039
P10 -0.00031 -0.00275 -0.00142
P11 -0.00006 -0.00320 -0.00177
P12 0.00194 0.00037 -0.00057
Cu1 0.00007 -0.00047 -0.00004
Cu2 -0.00011 0.00031 0.00098
Cu3 0.00034 -0.00003 -0.00001
Cu4 0.01806 0.00546 0.00548
Cu5 0.00359 0.00130 -0.00150
Cu6 -0.00033 -0.00020 0.00087
Cu7 -0.00240 0.00036 -0.00357
Cu8 -0.00045 0.00030 -0.00081
Cu9 -0.00014 0.00117 -0.00038
Cu10 0.00001 -0.00046 0.00120
In1 -0.00097 -0.00057 -0.00106
In2 -0.00019 -0.00338 -0.00021
In3 -0.04479 -0.01365 -0.00309
In4 -0.00034 -0.00164 0.00065
In5 0.01199 0.00260 -0.00002
In6 -0.00030 0.00164 -0.00025
In7 -0.00010 0.00056 -0.00054
In8 -0.00026 0.00076 0.00015
In9 0.00025 0.00027 0.00002
In10 -0.00026 -0.00010 0.00068

In3 moved by -0.01500 0.00000 0.00000; energy -145069.534166
Li1 -0.00005 -0.00046 -0.00073
Li2 0.00002 -0.00054 -0.00096
Li3 -0.00005 0.00024 0.00035
Li4 -0.00007 -0.00086 0.00164
Li5 -0.00031 0.00085 -0.00020
Li6 0.00038 0.00018 0.00042
Li7 -0.00035 0.00058 -0.00018
Li8 0.00112 0.00003 0.00034
Na1 0.00018 -0.00028 0.00012
Na2 -0.00023 -0.00020 0.00084
Na3 -0.00010 -0.00042 0.00027
Na4 0.00018 -0.00018 0.00098
Na5 0.00021 0.00060 -0.00021
Na6 0.00002 0.00070 -0.00053
Na7 -0.00016 0.00102 0.00138
Na8 -0.00950 -0.00145 -0.00149
P1 -0.00241 0.00059 0.00186
P2 0.00003 0.00333 0.00168
P3 0.00024 0.00250 -0.00131
P4 -0.00035 0.00122 -0.00027
P5 -0.00206 0.00013 0.00010
P6 0.00063 0.00072 -0.00100
P7 -0.00005 -0.00123 -0.00015
P8 0.00023 -0.00067 0.00118
P9 -0.00004 0.00077 -0.00049
P10 0.00016 -0.00257 -0.00141
P11 -0.00022 -0.00328 -0.00204
P12 -0.00134 -0.00308 -0.00101
Cu1 0.00003 -0.00046 0.00003
Cu2 -0.00015 0.00018 0.00102
Cu3 -0.00014 -0.00008 -0.00004
Cu4 -0.01871 -0.00423 -0.00622
Cu5 -0.00161 -0.00239 0.00068
Cu6 -0.00070 0.00029 0.00034
Cu7 0.00242 0.00095 0.00160
Cu8 -0.00057 0.00021 -0.00087
Cu9 -0.00023 0.00123 -0.00029
Cu10 -0.00003 -0.00025 0.00201
In1 0.00093 -0.00054 -0.00095
In2 -0.00025 -0.00333 -0.00020
In3 0.04462 0.00965 0.00071
In4 -0.00013 -0.00136 0.00061
In5 -0.01203 -0.00113 0.00152
In6 0.00039 0.00172 0.00037
In7 -0.00005 0.00039 -0.00060
In8 -0.00017 0.00093 0.00019
In9 0.00084 -0.00003 0.00022
In10 -0.00057 -0.00003 0.00064

In3 moved by -0.00015 0.01500 0.00001; energy -145069.534007
Li1 0.00000 -0.00069 -0.00138
Li2 -0.00001 -0.00009 -0.00073
Li3 -0.00005 0.00041 0.00052
Li4 -0.00007 -0.00071 0.00158
Li5 0.00026 0.00169 -0.00192
Li6 0.00047 -0.00042 0.00054
Li7 -0.00034 0.00004 -0.00068
Li8 0.00032 0.00226 0.00072
Na1 0.00017 -0.00015 0.00016
Na2 -0.00015 0.00000 0.00089
Na3 -0.00011 0.00020 0.00023
Na4 0.00017 -0.00002 0.00099
Na5 0.00021 0.00052 -0.00040
Na6 0.00001 0.00061 -0.00069
Na7 -0.00017 0.00080 0.00136
Na8 0.00211 0.01124 0.00885
P1 -0.00040 0.00041 -0.00082
P2 0.00001 0.00240 0.00125
P3 0.00022 0.00247 -0.00138
P4 -0.00014 0.00146 -0.00097
P5 -0.00023 0.00274 -0.00418
P6 0.00044 0.00215 -0.00122
P7 0.00027 -0.00257 0.00077
P8 0.00008 0.00002 0.00122
P9 -0.00006 0.00095 -0.00037
P10 -0.00022 -0.00189 -0.00115
P11 -0.00014 -0.00456 -0.00342
P12 -0.00134 0.01115 -0.00333
Cu1 0.00006 0.00082 0.00156
Cu2 -0.00018 -0.00009 0.00114
Cu3 0.00007 -0.00026 -0.00008
Cu4 0.00482 0.01032 0.01084
Cu5 0.00470 -0.00111 -0.00402
Cu6 -0.00040 -0.00089 -0.00125
Cu7 0.00009 -0.00333 0.00073
Cu8 -0.00051 -0.00006 -0.00051
Cu9 -0.00011 0.00138 -0.00011
Cu10 0.00000 0.00131 0.00376
In1 -0.00008 0.00505 0.00336
In2 -0.00023 -0.00284 0.00011
In3 -0.01125 -0.05863 -0.01344
In4 -0.00019 -0.00136 0.00129
In5 0.00180 0.01530 -0.01015
In6 0.00008 0.00364 0.00796
In7 -0.00008 -0.00007 -0.00110
In8 -0.00024 0.00105 0.00079
In9 0.00066 -0.00152 0.00242
In10 -0.00038 0.00078 0.00020

In3 moved by 0.00015 -0.01500 -0.00001; energy -145069.534126
Li1 -0.00008 -0.00029 -0.00007
Li2 0.00003 -0.00106 -0.00108
Li3 -0.00008 0.00004 0.00019
Li4 -0.00008 -0.00106 0.00167
Li5 0.00013 -0.00036 0.00226
Li6 0.00043 0.00084 0.00039
Li7 -0.00020 0.00128 0.00043
Li8 0.00050 -0.00200 -0.00006
Na1 0.00017 -0.00043 0.00007
Na2 -0.00024 -0.00045 0.00065
Na3 -0.00013 -0.00112 0.00036
Na4 0.00017 -0.00036 0.00097
Na5 0.00022 0.00068 -0.00001
Na6 0.00001 0.00079 -0.00035
Na7 -0.00016 0.00125 0.00138
Na8 -0.00252 -0.00965 -0.01021
P1 -0.00035 0.00054 0.00384
P2 0.00005 0.00438 0.00210
P3 0.00024 0.00262 -0.00123
P4 -0.00007 0.00101 0.00038
P5 0.00032 -0.00246 0.00471
P6 0.00055 -0.00084 -0.00072
P7 0.00004 0.00032 -0.00133
P8 0.00027 -0.00132 0.00062
P9 -0.00006 0.00052 -0.00052
P10 0.00008 -0.00345 -0.00171
P11 -0.00014 -0.00190 -0.00040
P12 0.00202 -0.01513 0.00211
Cu1 0.00004 -0.00173 -0.00157
Cu2 -0.00008 0.00057 0.00085
Cu3 0.00013 0.00015 0.00002
Cu4 -0.00554 -0.00983 -0.01217
Cu5 -0.00279 0.00009 0.00332
Cu6 -0.00062 0.00100 0.00249
Cu7 -0.00008 0.00460 -0.00279
Cu8 -0.00051 0.00057 -0.00117
Cu9 -0.00026 0.00101 -0.00056
Cu10 -0.00003 -0.00207 -0.00055
In1 0.00002 -0.00607 -0.00527
In2 -0.00021 -0.00388 -0.00053
In3 0.01117 0.05647 0.01137
In4 -0.00027 -0.00162 -0.00006
In5 -0.00181 -0.01396 0.01160
In6 0.00001 -0.00022 -0.00791
In7 -0.00006 0.00101 -0.00003
In8 -0.00020 0.00064 -0.00046
In9 0.00043 0.00174 -0.00220
In10 -0.00045 -0.00092 0.00112

In3 moved by -0.00002 -0.00004 0.01500; energy -145069.533453
Li1 -0.00004 -0.00117 -0.00066
Li2 0.00010 0.00033 -0.00056
Li3 -0.00009 0.00035 0.00017
Li4 -0.00008 -0.00131 0.00153
Li5 0.00027 0.00066 0.00035
Li6 0.00046 -0.00024 0.00103
Li7 -0.00032 0.00049 -0.00038
Li8 0.00047 -0.00071 0.00066
Na1 0.00017 -0.00018 0.00038
Na2 -0.00016 -0.00025 0.00214
Na3 -0.00011 -0.00006 0.00060
Na4 0.00016 -0.00021 0.00096
Na5 0.00022 0.00059 -0.00014
Na6 0.00001 0.00069 -0.00050
Na7 -0.00016 0.00108 0.00127
Na8 0.00070 0.01045 0.00044
P1 -0.00091 -0.00192 0.01180
P2 -0.00005 0.00220 0.00093
P3 0.00023 0.00268 -0.00166
P4 -0.00013 0.00172 -0.00114
P5 0.00003 0.00020 0.00347
P6 0.00040 -0.00022 -0.00099
P7 0.00015 -0.00143 -0.00056
P8 0.00010 -0.00013 0.00101
P9 -0.00004 0.00073 -0.00098
P10 -0.00008 -0.00290 -0.00239
P11 -0.00017 -0.00224 -0.00129
P12 0.00233 -0.01192 0.00531
Cu1 -0.00001 -0.00014 0.00109
Cu2 -0.00014 0.00044 0.00101
Cu3 0.00009 0.00065 0.00002
Cu4 0.00554 0.01135 0.01188
Cu5 -0.00139 -0.00463 0.00363
Cu6 0.00008 -0.00146 0.00227
Cu7 -0.00416 0.00598 0.04216
Cu8 -0.00045 0.00028 -0.00073
Cu9 -0.00016 0.00129 -0.00032
Cu10 0.00001 -0.00018 0.00089
In1 -0.00020 0.00534 0.00232
In2 -0.00021 -0.00354 0.00098
In3 -0.00171 -0.01369 -0.13739
In4 -0.00012 -0.00144 -0.00030
In5 -0.00059 -0.00989 -0.00185
In6 0.00004 0.01160 0.05190
In7 -0.00008 0.00024 -0.00039
In8 -0.00016 0.00107 0.00007
In9 0.00055 0.00026 0.00089
In10 -0.00042 -0.00084 0.00098

In3 moved by 0.00002 0.00004 -0.01500; energy -145069.533502
Li1 -0.00004 0.00020 -0.00079
Li2 -0.00009 -0.00146 -0.00124
Li3 -0.00005 0.00012 0.00054
Li4 -0.00007 -0.00045 0.00173
Li5 0.00013 0.00067 -0.00001
Li6 0.00044 0.00064 -0.00009
Li7 -0.00023 0.00084 0.00014
Li8 0.00035 0.00100 -0.00002
Na1 0.00017 -0.00040 -0.00014
Na2 -0.00022 -0.00020 -0.00056
Na3 -0.00013 -0.00087 -0.00002
Na4 0.00017 -0.00016 0.00100
Na5 0.00021 0.00061 -0.00026
Na6 0.00001 0.00072 -0.00054
Na7 -0.00017 0.00098 0.00147
Na8 -0.00105 -0.00873 -0.00154
P1 0.00013 0.00283 -0.00870
P2 0.00010 0.00456 0.00239
P3 0.00023 0.00240 -0.00096
P4 -0.00007 0.00074 0.00054
P5 0.00006 0.00011 -0.00311
P6 0.00058 0.00152 -0.00093
P7 0.00017 -0.00082 0.00000
P8 0.00024 -0.00115 0.00082
P9 -0.00008 0.00076 0.00005
P10 -0.00006 -0.00244 -0.00048
P11 -0.00011 -0.00424 -0.00254
P12 -0.00172 0.00902 -0.00699
Cu1 0.00010 -0.00084 -0.00111
Cu2 -0.00012 0.00004 0.00098
Cu3 0.00011 -0.00075 -0.00006
Cu4 -0.00616 -0.01045 -0.01328
Cu5 0.00334 0.00343 -0.00441
Cu6 -0.00110 0.00153 -0.00105
Cu7 0.00390 -0.00437 -0.04101
Cu8 -0.00057 0.00022 -0.00095
Cu9 -0.00021 0.00110 -0.00036
Cu10 -0.00004 -0.00054 0.00231
In1 0.00015 -0.00625 -0.00426
In2 -0.00024 -0.00317 -0.00139
In3 0.00184 0.01068 0.13499
In4 -0.00034 -0.00157 0.00153
In5 0.00054 0.01075 0.00376
In6 0.00006 -0.00869 -0.05474
In7 -0.00007 0.00070 -0.00072
In8 -0.00027 0.00062 0.00027
In9 0.00055 -0.00004 -0.00067
In10 -0.00042 0.00073 0.00035

In4 moved by 0.01500 0.00000 0.00000; energy -145069.534212
Li1 -0.00122 -0.00060 -0.00082
Li2 0.00002 -0.00057 -0.00092
Li3 0.00076 0.00023 0.00037
Li4 -0.00008 -0.00089 0.00162
Li5 0.00019 0.00068 0.00017
Li6 0.00047 0.00022 0.00044
Li7 -0.00037 0.00068 -0.00015
Li8 0.00045 0.00014 0.00034
Na1 0.00018 -0.00029 0.00010
Na2 -0.00021 -0.00023 0.00076
Na3 -0.00016 -0.00046 0.00030
Na4 -0.00024 -0.00019 0.00098
Na5 0.00021 0.00060 -0.00021
Na6 0.00002 0.00069 -0.00052
Na7 -0.00027 0.00102 0.00136
Na8 -0.00017 0.00087 -0.00057
P1 0.00006 0.00043 0.00161
P2 -0.00006 0.00338 0.00171
P3 0.00021 0.00255 -0.00130
P4 -0.00020 0.00124 -0.00027
P5 0.00156 0.00015 0.00031
P6 -0.00224 0.00051 -0.00148
P7 0.00080 -0.00108 -0.00029
P8 0.00023 -0.00065 0.00093
P9 0.00004 0.00073 -0.00043
P10 0.00050 -0.00265 -0.00140
P11 0.00245 -0.00320 -0.00186
P12 0.00044 -0.00143 -0.00075
Cu1 0.01149 -0.00060 0.00097
Cu2 0.00038 0.00014 0.00099
Cu3 0.00009 -0.00007 -0.00005
Cu4 -0.00046 0.00016 -0.00083
Cu5 0.00107 -0.00037 -0.00052
Cu6 -0.00043 0.00004 0.00057
Cu7 -0.00012 0.00065 -0.00089
Cu8 -0.00045 0.00024 -0.00085
Cu9 0.00017 0.00120 -0.00035
Cu10 0.00004 -0.00038 0.00160
In1 0.00016 -0.00054 -0.00107
In2 -0.00022 -0.00337 -0.00023
In3 -0.00010 -0.00147 -0.00070
In4 -0.03629 -0.00099 0.00023
In5 0.02166 0.00029 0.00089
In6 0.00003 0.00170 -0.00009
In7 0.00015 0.00048 -0.00057
In8 -0.00004 0.00088 0.00016
In9 0.00063 0.00010 0.00011
In10 -0.00116 -0.00001 0.00057

In4 moved by -0.01500 0.00000 0.00000; energy -145069.534242
Li1 0.00113 -0.00034 -0.00059
Li2 0.00000 -0.00059 -0.00089
Li3 -0.00089 0.00025 0.00037
Li4 -0.00007 -0.00088 0.00164
Li5 0.00020 0.00065 0.00018
Li6 0.00043 0.00020 0.00048
Li7 -0.00017 0.00065 -0.00010
Li8 0.00037 0.00015 0.00032
Na1 0.00016 -0.00029 0.00012
Na2 -0.00018 -0.00022 0.00078
Na3 -0.00008 -0.00046 0.00029
Na4 0.00058 -0.00017 0.00098
Na5 0.00022 0.00060 -0.00020
Na6 -0.00001 0.00070 -0.00052
Na7 -0.00006 0.00103 0.00137
Na8 -0.00017 0.00091 -0.00059
P1 -0.00082 0.00052 0.00145
P2 0.00012 0.00338 0.00165
P3 0.00025 0.00254 -0.00131
P4 -0.00001 0.00123 -0.00033
P5 -0.00147 0.00016 0.00024
P6 0.00323 0.00068 -0.00073
P7 -0.00049 -0.00115 -0.00026
P8 0.00012 -0.00064 0.00091
P9 -0.00017 0.00075 -0.00045
P10 -0.00064 -0.00268 -0.00142
P11 -0.00273 -0.00326 -0.00199
P12 0.00015 -0.00133 -0.00085
Cu1 -0.01139 -0.00037 -0.00041
Cu2 -0.00064 0.00031 0.00100
Cu3 0.00011 -0.00004 0.00000
Cu4 -0.00038 0.00026 -0.00091
Cu5 0.00099 -0.00061 -0.00035
Cu6 -0.00058 0.00005 0.00065
Cu7 0.00010 0.00066 -0.00095
Cu8 -0.00057 0.00026 -0.00083
Cu9 -0.00053 0.00118 -0.00032
Cu10 -0.00007 -0.00033 0.00160
In1 -0.00021 -0.00049 -0.00093
In2 -0.00022 -0.00335 -0.00019
In3 0.00011 -0.00156 -0.00093
In4 0.03583 -0.00028 0.00040
In5 -0.02172 -0.00072 0.00091
In6 0.00005 0.00161 -0.00007
In7 -0.00030 0.00047 -0.00056
In8 -0.00039 0.00082 0.00018
In9 0.00046 0.00014 0.00012
In10 0.00032 -0.00045 0.00099

In4 moved by -0.00015 0.01500 0.00001; energy -145069.533873
Li1 -0.00019 0.00233 0.00694
Li2 0.00000 -0.00070 -0.00108
Li3 -0.00005 0.00273 0.00301
Li4 -0.00007 -0.00105 0.00123
Li5 0.00020 0.00022 0.00011
Li6 0.00054 -0.00012 0.00052
Li7 -0.00028 0.00041 0.00016
Li8 0.00039 0.00004 0.00047
Na1 0.00017 -0.00028 0.00033
Na2 -0.00020 -0.00049 0.00072
Na3 -0.00013 -0.00052 0.00040
Na4 0.00017 0.00044 0.00124
Na5 0.00021 0.00077 -0.00040
Na6 0.00001 0.00094 -0.00078
Na7 -0.00016 0.00100 0.00098
Na8 -0.00019 0.00078 -0.00080
P1 -0.00020 0.00104 0.00086
P2 -0.00004 0.00472 0.00051
P3 0.00023 0.00241 -0.00126
P4 -0.00010 0.00144 -0.00023
P5 0.00002 0.00268 0.00088
P6 0.00040 0.01107 0.02020
P7 0.00013 -0.00039 -0.00017
P8 0.00024 -0.00026 0.00128
P9 -0.00007 0.00116 -0.00033
P10 -0.00006 -0.00330 -0.00186
P11 -0.00020 -0.00688 0.00034
P12 0.00036 -0.00119 -0.00085
Cu1 -0.00020 -0.00218 -0.00400
Cu2 -0.00012 -0.00002 0.00217
Cu3 0.00010 -0.00005 0.00017
Cu4 -0.00046 0.00214 -0.00222
Cu5 0.00103 -0.00047 -0.00068
Cu6 -0.00067 0.00037 0.00045
Cu7 -0.00007 0.00076 -0.00083
Cu8 -0.00053 0.00063 -0.00107
Cu9 -0.00017 0.00215 -0.00019
Cu10 -0.00006 -0.00070 0.00153
In1 0.00008 -0.00267 -0.00466
In2 -0.00023 -0.00299 0.00014
In3 -0.00013 -0.00141 -0.00075
In4 -0.00026 -0.10280 0.00738
In5 0.00017 0.03309 0.00061
In6 0.00005 0.00168 0.00050
In7 -0.00006 -0.00005 -0.00100
In8 -0.00013 0.00179 0.00107
In9 0.00060 0.00051 0.00073
In10 -0.00009 0.05116 -0.03182

In4 moved by 0.00015 -0.01500 -0.00001; energy -145069.533604
Li1 0.00012 -0.00328 -0.00854
Li2 0.00002 -0.00045 -0.00074
Li3 -0.00008 -0.00229 -0.00226
Li4 -0.00008 -0.00073 0.00203
Li5 0.00019 0.00113 0.00024
Li6 0.00036 0.00056 0.00041
Li7 -0.00026 0.00092 -0.00041
Li8 0.00043 0.00027 0.00019
Na1 0.00017 -0.00030 -0.00011
Na2 -0.00019 0.00005 0.00082
Na3 -0.00012 -0.00040 0.00019
Na4 0.00016 -0.00082 0.00071
Na5 0.00022 0.00042 -0.00001
Na6 0.00001 0.00045 -0.00026
Na7 -0.00017 0.00105 0.00175
Na8 -0.00015 0.00101 -0.00035
P1 -0.00055 -0.00011 0.00224
P2 0.00010 0.00204 0.00285
P3 0.00023 0.00269 -0.00135
P4 -0.00011 0.00104 -0.00037
P5 0.00007 -0.00247 -0.00039
P6 0.00060 -0.00995 -0.02196
P7 0.00019 -0.00184 -0.00039
P8 0.00011 -0.00104 0.00056
P9 -0.00005 0.00030 -0.00056
P10 -0.00009 -0.00204 -0.00097
P11 -0.00008 0.00048 -0.00417
P12 0.00023 -0.00160 -0.00076
Cu1 0.00030 0.00128 0.00390
Cu2 -0.00014 0.00048 -0.00014
Cu3 0.00010 -0.00008 -0.00024
Cu4 -0.00038 -0.00177 0.00052
Cu5 0.00102 -0.00052 -0.00018
Cu6 -0.00036 -0.00027 0.00077
Cu7 0.00006 0.00056 -0.00101
Cu8 -0.00049 -0.00012 -0.00062
Cu9 -0.00020 0.00024 -0.00049
Cu10 0.00003 0.00003 0.00167
In1 -0.00014 0.00164 0.00268
In2 -0.00021 -0.00374 -0.00055
In3 0.00014 -0.00166 -0.00087
In4 -0.00022 0.09924 -0.00449
In5 -0.00023 -0.03307 0.00111
In6 0.00004 0.00168 -0.00064
In7 -0.00009 0.00101 -0.00013
In8 -0.00031 -0.00004 -0.00076
In9 0.00050 -0.00030 -0.00052
In10 -0.00073 -0.04974 0.03158

In4 moved by -0.00002 -0.00004 0.01500; energy -145069.533691
Li1 -0.00026 0.00897 0.01046
Li2 -0.00003 -0.00067 -0.00089
Li3 -0.00007 0.00469 0.00042
Li4 -0.00008 -0.00064 0.00175
Li5 0.00022 0.00065 0.00011
Li6 0.00037 0.00019 0.00030
Li7 -0.00025 0.00041 -0.00021
Li8 0.00043 0.00003 -0.00002
Na1 0.00017 -0.00041 0.00023
Na2 -0.00020 -0.00055 0.00061
Na3 -0.00012 -0.00066 -0.00006
Na4 0.00018 -0.00005 0.00244
Na5 0.00022 0.00079 -0.00020
Na6 0.00000 0.00102 -0.00031
Na7 -0.00017 0.00119 0.00163
Na8 -0.00018 0.00084 -0.00046
P1 -0.00009 0.00128 0.00275
P2 0.00004 0.00404 0.00131
P3 0.00023 0.00218 -0.00152
P4 -0.00011 0.00114 -0.00047
P5 -0.00001 0.00515 0.00268
P6 -0.00006 0.03168 0.07348
P7 0.00013 -0.00392 -0.00136
P8 0.00025 -0.00068 0.00066
P9 -0.00009 0.00121 0.00009
P10 -0.00007 -0.00257 -0.00197
P11 -0.00013 -0.00363 -0.00166
P12 0.00025 -0.00086 -0.00081
Cu1 0.00097 -0.00930 0.00871
Cu2 -0.00010 0.00201 0.00094
Cu3 0.00009 -0.00016 -0.00013
Cu4 -0.00056 -0.00098 0.00005
Cu5 0.00123 -0.00087 -0.00027
Cu6 -0.00079 -0.00007 0.00061
Cu7 -0.00009 0.00012 -0.00052
Cu8 -0.00052 0.00099 -0.00028
Cu9 -0.00018 0.00160 -0.00060
Cu10 0.00000 -0.00058 0.00146
In1 0.00007 -0.00748 0.00684
In2 -0.00023 -0.00291 0.00007
In3 0.00002 -0.00087 -0.00171
In4 -0.00025 0.00355 -0.12896
In5 0.00010 -0.00374 0.00121
In6 -0.00001 0.00025 0.00084
In7 -0.00004 0.00012 -0.00049
In8 -0.00020 0.00177 0.00047
In9 0.00053 -0.00015 0.00018
In10 -0.00066 -0.03419 0.02255

In4 moved by 0.00002 0.00004 -0.01500; energy -145069.533388
Li1 0.00019 -0.01034 -0.01234
Li2 0.00004 -0.00049 -0.00093
Li3 -0.00007 -0.00420 0.00023
Li4 -0.00007 -0.00112 0.00152
Li5 0.00017 0.00072 0.00024
Li6 0.00053 0.00026 0.00062
Li7 -0.00029 0.00091 -0.00004
Li8 0.00040 0.00028 0.00064
Na1 0.00017 -0.00017 -0.00001
Na2 -0.00018 0.00010 0.00093
Na3 -0.00012 -0.00027 0.00065
Na4 0.00016 -0.00034 -0.00046
Na5 0.00021 0.00040 -0.00019
Na6 0.00002 0.00037 -0.00070
Na7 -0.00016 0.00086 0.00113
Na8 -0.00016 0.00092 -0.00072
P1 -0.00066 -0.00034 0.00035
P2 0.00002 0.00273 0.00206
P3 0.00023 0.00292 -0.00112
P4 -0.00009 0.00132 -0.00013
P5 0.00011 -0.00481 -0.00211
P6 0.00102 -0.02852 -0.07132
P7 0.00018 0.00171 0.00083
P8 0.00010 -0.00064 0.00116
P9 -0.00003 0.00028 -0.00099
P10 -0.00007 -0.00273 -0.00088
P11 -0.00015 -0.00276 -0.00221
P12 0.00034 -0.00189 -0.00080
Cu1 -0.00084 0.00810 -0.00821
Cu2 -0.00017 -0.00161 0.00107
Cu3 0.00011 0.00007 0.00009
Cu4 -0.00029 0.00141 -0.00178
Cu5 0.00083 -0.00011 -0.00060
Cu6 -0.00023 0.00016 0.00060
Cu7 0.00007 0.00119 -0.00132
Cu8 -0.00050 -0.00050 -0.00141
Cu9 -0.00019 0.00080 -0.00009
Cu10 -0.00004 -0.00015 0.00174
In1 -0.00012 0.00628 -0.00863
In2 -0.00021 -0.00381 -0.00048
In3 -0.00002 -0.00222 0.00011
In4 -0.00024 -0.00892 0.12608
In5 -0.00015 0.00491 0.00051
In6 0.00009 0.00306 -0.00104
In7 -0.00011 0.00082 -0.00060
In8 -0.00023 -0.00010 -0.00015
In9 0.00057 0.00038 0.00007
In10 -0.00018 0.03502 -0.02142

In5 moved by 0.01500 0.00000 0.00000; energy -145069.534220
Li1 0.00232 -0.00055 -0.00058
Li2 0.00011 -0.00058 -0.00090
Li3 0.00004 0.00021 0.00036
Li4 -0.00014 -0.00091 0.00164
Li5 0.00005 0.00063 0.00018
Li6 0.00049 0.00019 0.00052
Li7 -0.00029 0.00065 -0.00010
Li8 0.00049 0.00010 0.00030
Na1 0.00018 -0.00029 0.00013
Na2 -0.00019 -0.00022 0.00080
Na3 -0.00050 -0.00044 0.00029
Na4 0.00016 -0.00019 0.00098
Na5 0.00022 0.00060 -0.00019
Na6 0.00001 0.00069 -0.00052
Na7 -0.00016 0.00103 0.00138
Na8 -0.00054 0.00096 -0.00061
P1 0.00105 0.00047 0.00147
P2 -0.00002 0.00337 0.00166
P3 0.00032 0.00256 -0.00132
P4 0.00020 0.00128 -0.00031
P5 0.00075 -0.00005 -0.00042
P6 0.00048 0.00065 -0.00091
P7 0.00008 -0.00106 -0.00026
P8 0.00033 -0.00060 0.00094
P9 -0.00002 0.00073 -0.00047
P10 -0.00017 -0.00270 -0.00142
P11 -0.00053 -0.00327 -0.00193
P12 -0.00133 -0.00162 -0.00078
Cu1 -0.00248 -0.00062 -0.00016
Cu2 0.00003 0.00024 0.00098
Cu3 0.00031 -0.00007 -0.00003
Cu4 -0.00106 0.00038 -0.00181
Cu5 0.00147 -0.00077 -0.00020
Cu6 -0.00064 0.00004 0.00058
Cu7 0.00016 0.00062 -0.00074
Cu8 -0.00048 0.00023 -0.00086
Cu9 -0.00018 0.00121 -0.00033
Cu10 0.00002 -0.00031 0.00164
In1 0.00098 -0.00052 -0.00095
In2 -0.00013 -0.00338 -0.00018
In3 0.01201 0.00013 -0.00121
In4 0.02146 -0.00045 0.00076
In5 -0.03854 -0.00177 0.00208
In6 0.00374 0.00184 0.00012
In7 -0.00009 0.00048 -0.00054
In8 -0.00020 0.00086 0.00014
In9 0.00064 0.00016 0.00008
In10 -0.00046 -0.00002 0.00064

In5 moved by -0.01500 0.00000 0.00000; energy -145069.534199
Li1 -0.00240 -0.00042 -0.00101
Li2 -0.00009 -0.00058 -0.00091
Li3 -0.00017 0.00023 0.00035
Li4 -0.00001 -0.00088 0.00162
Li5 0.00034 0.00070 0.00018
Li6 0.00041 0.00023 0.00041
Li7 -0.00025 0.00068 -0.00016
Li8 0.00033 0.00019 0.00034
Na1 0.00017 -0.00029 0.00010
Na2 -0.00020 -0.00023 0.00074
Na3 0.00025 -0.00047 0.00031
Na4 0.00018 -0.00018 0.00099
Na5 0.00021 0.00059 -0.00023
Na6 0.00000 0.00071 -0.00052
Na7 -0.00017 0.00101 0.00136
Na8 0.00020 0.00082 -0.00055
P1 -0.00181 0.00048 0.00161
P2 0.00007 0.00340 0.00168
P3 0.00014 0.00255 -0.00130
P4 -0.00041 0.00122 -0.00030
P5 -0.00066 0.00044 0.00111
P6 0.00051 0.00065 -0.00103
P7 0.00024 -0.00120 -0.00031
P8 0.00002 -0.00070 0.00090
P9 -0.00010 0.00073 -0.00043
P10 0.00003 -0.00261 -0.00140
P11 0.00025 -0.00321 -0.00187
P12 0.00190 -0.00110 -0.00086
Cu1 0.00258 -0.00039 0.00011
Cu2 -0.00029 0.00026 0.00099
Cu3 -0.00011 -0.00007 -0.00001
Cu4 0.00022 0.00014 -0.00006
Cu5 0.00059 -0.00018 -0.00070
Cu6 -0.00038 0.00006 0.00064
Cu7 -0.00017 0.00068 -0.00108
Cu8 -0.00055 0.00027 -0.00082
Cu9 -0.00019 0.00118 -0.00034
Cu10 -0.00005 -0.00042 0.00157
In1 -0.00104 -0.00055 -0.00099
In2 -0.00031 -0.00334 -0.00022
In3 -0.01201 -0.00370 -0.00013
In4 -0.02192 -0.00126 0.00045
In5 0.03848 0.00173 -0.00035
In6 -0.00365 0.00153 -0.00036
In7 -0.00006 0.00048 -0.00060
In8 -0.00023 0.00082 0.00019
In9 0.00045 0.00005 0.00018
In10 -0.00037 -0.00015 0.00067

In5 moved by -0.00015 0.01500 0.00001; energy -145069.533621
Li1 -0.00013 -0.00298 -0.00250
Li2 0.00004 -0.00098 -0.00080
Li3 -0.00006 0.00081 0.00081
Li4 -0.00008 -0.00161 0.00111
Li5 0.00029 0.00158 -0.00024
Li6 0.00049 0.00053 0.00041
Li7 -0.00024 0.00174 -0.00019
Li8 0.00029 0.00092 0.00086
Na1 0.00017 -0.00012 0.00053
Na2 -0.00020 -0.00023 0.00065
Na3 -0.00014 0.00011 0.00116
Na4 0.00016 -0.00026 0.00170
Na5 0.00022 0.00037 -0.00036
Na6 0.00001 0.00062 -0.00005
Na7 -0.00016 0.00066 0.00074
Na8 -0.00021 0.00300 0.00030
P1 -0.00065 0.00171 0.00091
P2 0.00006 0.00457 0.00156
P3 0.00024 0.00339 -0.00171
P4 -0.00015 0.00253 -0.00082
P5 -0.00005 0.00714 0.01894
P6 0.00080 0.00554 0.00112
P7 0.00021 -0.00143 -0.00004
P8 0.00018 -0.00085 0.00089
P9 -0.00003 -0.00054 -0.00099
P10 -0.00013 -0.00340 -0.00050
P11 -0.00014 -0.00254 -0.00061
P12 0.00053 -0.00469 0.00115
Cu1 -0.00007 0.00913 0.01156
Cu2 -0.00016 -0.00019 0.00047
Cu3 0.00014 -0.00164 -0.00067
Cu4 -0.00014 0.00461 -0.01346
Cu5 0.00018 -0.00005 -0.00099
Cu6 -0.00049 0.00025 0.00028
Cu7 0.00003 0.00147 -0.00024
Cu8 -0.00051 0.00017 -0.00079
Cu9 -0.00021 0.00059 -0.00038
Cu10 -0.00004 0.00033 0.00160
In1 -0.00020 -0.00416 0.00111
In2 -0.00021 -0.00364 0.00072
In3 0.00173 0.01293 -0.01090
In4 0.00007 0.03191 -0.00377
In5 -0.00138 -0.07819 -0.01183
In6 0.00034 0.00992 0.00558
In7 -0.00012 0.00135 -0.00088
In8 -0.00042 0.00158 -0.00051
In9 0.00048 0.00056 -0.00083
In10 -0.00035 -0.00260 -0.00014

In5 moved by 0.00015 -0.01500 -0.00001; energy -145069.534180
Li1 0.00005 0.00202 0.00126
Li2 -0.00002 -0.00013 -0.00103
Li3 -0.00007 -0.00053 -0.00015
Li4 -0.00007 -0.00018 0.00213
Li5 0.00011 -0.00021 0.00058
Li6 0.00041 -0.00005 0.00049
Li7 -0.00031 -0.00038 -0.00010
Li8 0.00053 -0.00059 -0.00018
Na1 0.00017 -0.00045 -0.00034
Na2 -0.00019 -0.00020 0.00086
Na3 -0.00010 -0.00101 -0.00056
Na4 0.00017 -0.00018 0.00019
Na5 0.00021 0.00080 -0.00005
Na6 0.00000 0.00075 -0.00097
Na7 -0.00017 0.00138 0.00197
Na8 -0.00013 -0.00117 -0.00139
P1 -0.00008 -0.00081 0.00219
P2 0.00000 0.00218 0.00193
P3 0.00023 0.00174 -0.00088
P4 -0.00006 -0.00005 0.00028
P5 0.00015 -0.00701 -0.01872
P6 0.00021 -0.00436 -0.00275
P7 0.00011 -0.00068 -0.00048
P8 0.00017 -0.00048 0.00096
P9 -0.00009 0.00194 0.00010
P10 -0.00001 -0.00190 -0.00229
P11 -0.00014 -0.00370 -0.00320
P12 0.00007 0.00184 -0.00276
Cu1 0.00016 -0.00968 -0.01090
Cu2 -0.00010 0.00061 0.00154
Cu3 0.00006 0.00149 0.00058
Cu4 -0.00071 -0.00416 0.01201
Cu5 0.00187 -0.00097 0.00017
Cu6 -0.00055 -0.00012 0.00094
Cu7 -0.00005 -0.00016 -0.00162
Cu8 -0.00052 0.00030 -0.00093
Cu9 -0.00016 0.00174 -0.00033
Cu10 0.00001 -0.00096 0.00162
In1 0.00013 0.00322 -0.00319
In2 -0.00023 -0.00313 -0.00121
In3 -0.00177 -0.01632 0.00967
In4 -0.00052 -0.03426 0.00473
In5 0.00137 0.07878 0.01262
In6 -0.00024 -0.00648 -0.00580
In7 -0.00003 -0.00035 -0.00025
In8 -0.00004 0.00024 0.00073
In9 0.00062 -0.00049 0.00100
In10 -0.00047 0.00206 0.00146

In5 moved by -0.00002 -0.00004 0.01500; energy -145069.533814
Li1 0.00025 -0.00475 0.00472
Li2 0.00000 -0.00041 0.00028
Li3 -0.00007 0.00107 0.00031
Li4 -0.00007 -0.00159 0.00159
Li5 0.00020 0.00027 0.00048
Li6 0.00054 -0.00027 0.00129
Li7 -0.00032 0.00159 0.00049
Li8 0.00044 -0.00026 0.00018
Na1 0.00018 -0.00017 0.00122
Na2 -0.00020 -0.00025 0.00173
Na3 -0.00014 0.00016 0.00227
Na4 0.00017 0.00047 0.00134
Na5 0.00021 0.00051 -0.00019
Na6 0.00001 0.00058 -0.00042
Na7 -0.00016 0.00069 0.00123
Na8 -0.00019 0.00120 -0.00171
P1 -0.00034 0.00134 -0.00028
P2 -0.00001 0.00256 -0.00018
P3 0.00023 0.00308 -0.00209
P4 -0.00012 0.00242 -0.00221
P5 -0.00026 0.01047 0.04271
P6 0.00032 0.00510 0.00481
P7 0.00008 -0.00062 -0.00061
P8 0.00024 -0.00047 0.00061
P9 0.00001 -0.00041 -0.00228
P10 -0.00010 -0.00289 -0.00032
P11 -0.00014 -0.00471 -0.00174
P12 0.00045 -0.00030 0.00018
Cu1 -0.00004 0.01227 0.01015
Cu2 -0.00013 -0.00057 0.00166
Cu3 0.00011 -0.00202 0.00100
Cu4 -0.00140 -0.01342 0.02853
Cu5 0.00149 -0.00135 0.00004
Cu6 -0.00066 -0.00024 0.00083
Cu7 -0.00004 0.00033 0.00174
Cu8 -0.00051 0.00035 -0.00094
Cu9 -0.00022 0.00108 0.00001
Cu10 -0.00002 -0.00060 0.00137
In1 0.00025 0.00211 0.00486
In2 -0.00025 -0.00310 0.00204
In3 -0.00079 -0.01248 -0.00367
In4 -0.00027 -0.00199 0.00095
In5 0.00129 -0.01056 -0.10153
In6 0.00026 0.01226 -0.00127
In7 -0.00009 0.00120 -0.00069
In8 -0.00028 0.00059 0.00023
In9 0.00048 0.00108 0.00097
In10 -0.00044 0.00059 0.00028

In5 moved by 0.00002 0.00004 -0.01500; energy -145069.533642
Li1 -0.00034 0.00381 -0.00633
Li2 0.00002 -0.00077 -0.00207
Li3 -0.00007 -0.00059 0.00040
Li4 -0.00008 -0.00019 0.00166
Li5 0.00020 0.00107 -0.00013
Li6 0.00035 0.00070 -0.00036
Li7 -0.00023 -0.00024 -0.00074
Li8 0.00038 0.00056 0.00047
Na1 0.00017 -0.00041 -0.00098
Na2 -0.00019 -0.00022 -0.00018
Na3 -0.00010 -0.00108 -0.00167
Na4 0.00016 -0.00083 0.00064
Na5 0.00022 0.00069 -0.00022
Na6 0.00001 0.00083 -0.00062
Na7 -0.00017 0.00135 0.00151
Na8 -0.00015 0.00058 0.00055
P1 -0.00041 -0.00041 0.00342
P2 0.00007 0.00421 0.00350
P3 0.00023 0.00201 -0.00053
P4 -0.00009 0.00007 0.00161
P5 0.00040 -0.01146 -0.04518
P6 0.00066 -0.00373 -0.00672
P7 0.00023 -0.00164 0.00004
P8 0.00011 -0.00084 0.00122
P9 -0.00014 0.00186 0.00138
P10 -0.00004 -0.00243 -0.00250
P11 -0.00014 -0.00178 -0.00209
P12 0.00014 -0.00247 -0.00179
Cu1 0.00012 -0.01253 -0.00958
Cu2 -0.00013 0.00105 0.00033
Cu3 0.00009 0.00188 -0.00109
Cu4 0.00048 0.01289 -0.02835
Cu5 0.00057 0.00035 -0.00091
Cu6 -0.00037 0.00034 0.00039
Cu7 0.00002 0.00098 -0.00354
Cu8 -0.00051 0.00015 -0.00073
Cu9 -0.00015 0.00132 -0.00069
Cu10 -0.00001 -0.00012 0.00183
In1 -0.00030 -0.00316 -0.00676
In2 -0.00020 -0.00359 -0.00242
In3 0.00080 0.00935 0.00193
In4 -0.00019 -0.00134 0.00023
In5 -0.00130 0.01336 0.10397
In6 -0.00018 -0.00894 0.00108
In7 -0.00006 -0.00023 -0.00044
In8 -0.00015 0.00110 0.00011
In9 0.00061 -0.00087 -0.00072
In10 -0.00040 -0.00068 0.00103

In6 moved by 0.01500 0.00000 0.00000; energy -145069.533968
Li1 0.00002 -0.00055 -0.00070
Li2 0.00012 -0.00061 -0.00090
Li3 -0.00007 0.00025 0.00036
Li4 -0.00012 -0.00086 0.00163
Li5 0.00016 0.00070 0.00014
Li6 0.00045 0.00019 0.00045
Li7 -0.00087 0.00071 -0.00012
Li8 0.00052 0.00017 0.00035
Na1 0.00019 -0.00030 0.00009
Na2 -0.00019 -0.00023 0.00075
Na3 -0.00187 -0.00034 0.00006
Na4 0.00016 -0.00018 0.00098
Na5 0.00022 0.00060 -0.00023
Na6 0.00001 0.00072 -0.00053
Na7 -0.00018 0.00103 0.00137
Na8 0.00791 0.00239 -0.00185
P1 -0.00024 0.00058 0.00160
P2 0.00015 0.00338 0.00169
P3 0.00009 0.00250 -0.00129
P4 -0.00123 0.00124 -0.00026
P5 0.05936 0.00259 -0.00060
P6 0.00085 0.00059 -0.00098
P7 0.00030 -0.00120 -0.00030
P8 0.00007 -0.00066 0.00101
P9 -0.00013 0.00077 -0.00033
P10 0.00121 -0.00268 -0.00141
P11 0.00041 -0.00321 -0.00194
P12 0.00048 -0.00181 -0.00063
Cu1 0.00010 -0.00045 0.00000
Cu2 -0.00004 0.00026 0.00100
Cu3 -0.00135 -0.00003 -0.00009
Cu4 0.00077 0.00028 -0.00065
Cu5 0.00099 -0.00030 -0.00106
Cu6 -0.00075 -0.00002 0.00071
Cu7 0.00037 0.00069 -0.00093
Cu8 -0.00051 0.00026 -0.00083
Cu9 -0.00046 0.00133 -0.00026
Cu10 -0.00013 -0.00041 0.00164
In1 -0.00049 -0.00047 -0.00096
In2 -0.00052 -0.00333 -0.00025
In3 -0.00034 -0.00152 -0.00093
In4 -0.00024 -0.00147 0.00057
In5 0.00367 0.00078 0.00113
In6 -0.07074 -0.00198 0.00219
In7 0.00006 0.00043 -0.00061
In8 -0.00033 0.00097 0.00018
In9 0.00270 -0.00078 0.00003
In10 -0.00056 -0.00008 0.00066

In6 moved by -0.01500 0.00000 0.00000; energy -145069.533969
Li1 -0.00010 -0.00054 -0.00074
Li2 -0.00011 -0.00055 -0.00091
Li3 -0.00007 0.00022 0.00036
Li4 -0.00003 -0.00092 0.00163
Li5 0.00023 0.00064 0.00021
Li6 0.00045 0.00023 0.00047
Li7 0.00032 0.00058 -0.00015
Li8 0.00030 0.00013 0.00029
Na1 0.00015 -0.00028 0.00014
Na2 -0.00020 -0.00022 0.00079
Na3 0.00163 -0.00058 0.00061
Na4 0.00018 -0.00019 0.00099
Na5 0.00021 0.00059 -0.00019
Na6 0.00000 0.00069 -0.00051
Na7 -0.00015 0.00102 0.00137
Na8 -0.00824 -0.00091 0.00095
P1 -0.00052 0.00037 0.00146
P2 -0.00009 0.00339 0.00164
P3 0.00037 0.00259 -0.00133
P4 0.00103 0.00125 -0.00035
P5 -0.05924 0.00056 0.00010
P6 0.00013 0.00073 -0.00098
P7 0.00001 -0.00106 -0.00027
P8 0.00028 -0.00063 0.00083
P9 0.00001 0.00072 -0.00055
P10 -0.00135 -0.00263 -0.00143
P11 -0.00069 -0.00326 -0.00188
P12 0.00011 -0.00094 -0.00100
Cu1 0.00000 -0.00051 0.00000
Cu2 -0.00022 0.00023 0.00099
Cu3 0.00155 -0.00005 -0.00002
Cu4 -0.00162 0.00016 -0.00105
Cu5 0.00107 -0.00068 0.00019
Cu6 -0.00027 0.00011 0.00051
Cu7 -0.00039 0.00062 -0.00089
Cu8 -0.00052 0.00024 -0.00085
Cu9 0.00010 0.00104 -0.00044
Cu10 0.00010 -0.00031 0.00155
In1 0.00044 -0.00060 -0.00102
In2 0.00007 -0.00339 -0.00015
In3 0.00035 -0.00159 -0.00093
In4 -0.00022 -0.00148 0.00067
In5 -0.00372 0.00013 0.00068
In6 0.07080 0.00269 -0.00144
In7 -0.00021 0.00052 -0.00052
In8 -0.00010 0.00069 0.00017
In9 -0.00161 0.00121 0.00027
In10 -0.00028 -0.00003 0.00066

In6 moved by -0.00015 0.01500 0.00001; energy -145069.533736
Li1 -0.00003 0.00863 -0.00158
Li2 0.00004 -0.00070 -0.00115
Li3 -0.00009 0.00052 -0.00007
Li4 -0.00009 0.00001 0.00204
Li5 0.00015 0.00042 0.00052
Li6 0.00042 0.00025 0.00019
Li7 -0.00016 0.00018 0.00117
Li8 0.00048 -0.00017 -0.00021
Na1 0.00017 -0.00050 -0.00057
Na2 -0.00020 -0.00030 0.00045
Na3 0.00003 -0.00164 -0.00805
Na4 0.00017 -0.00031 0.00090
Na5 0.00021 0.00073 0.00013
Na6 0.00000 0.00087 -0.00068
Na7 -0.00017 0.00161 0.00169
Na8 0.00141 0.00671 -0.01056
P1 -0.00026 0.00037 0.00334
P2 0.00004 0.00346 0.00258
P3 0.00024 0.00139 -0.00083
P4 -0.00011 -0.00057 0.00161
P5 0.00077 0.04928 -0.02307
P6 0.00051 -0.00039 -0.00200
P7 0.00012 -0.00193 -0.00065
P8 0.00022 -0.00042 0.00039
P9 -0.00011 0.00193 0.00043
P10 -0.00013 -0.00311 -0.00241
P11 -0.00014 -0.00412 -0.00293
P12 -0.00005 0.00063 -0.00382
Cu1 0.00002 0.00027 0.00142
Cu2 -0.00011 0.00099 0.00091
Cu3 0.00011 0.00114 0.00001
Cu4 -0.00037 0.00040 -0.00012
Cu5 0.00120 -0.00018 -0.00047
Cu6 -0.00064 0.00047 0.00051
Cu7 0.00008 0.00072 -0.00274
Cu8 -0.00053 0.00047 -0.00053
Cu9 -0.00017 0.00063 -0.00058
Cu10 0.00002 -0.00004 0.00150
In1 -0.00012 -0.00130 -0.00164
In2 -0.00021 -0.00313 -0.00188
In3 -0.00003 0.00036 0.00926
In4 -0.00018 -0.00148 -0.00079
In5 0.00009 0.00866 0.01152
In6 -0.00162 -0.10204 0.01976
In7 -0.00006 -0.00052 0.00005
In8 -0.00039 0.00066 0.00010
In9 -0.00026 0.03078 0.00591
In10 -0.00035 0.00027 0.00091

In6 moved by 0.00015 -0.01500 -0.00001; energy -145069.533700
Li1 -0.00005 -0.00943 0.00008
Li2 -0.00003 -0.00046 -0.00066
Li3 -0.00005 -0.00006 0.00077
Li4 -0.00006 -0.00179 0.00122
Li5 0.00025 0.00092 -0.00017
Li6 0.00048 0.00019 0.00074
Li7 -0.00039 0.00116 -0.00140
Li8 0.00034 0.00047 0.00085
Na1 0.00017 -0.00007 0.00080
Na2 -0.00019 -0.00015 0.00109
Na3 -0.00027 0.00067 0.00864
Na4 0.00017 -0.00007 0.00107
Na5 0.00022 0.00046 -0.00054
Na6 0.00001 0.00053 -0.00035
Na7 -0.00016 0.00044 0.00104
Na8 -0.00179 -0.00499 0.00956
P1 -0.00049 0.00058 -0.00027
P2 0.00002 0.00331 0.00076
P3 0.00022 0.00371 -0.00180
P4 -0.00010 0.00304 -0.00224
P5 -0.00069 -0.04773 0.02280
P6 0.00047 0.00171 0.00005
P7 0.00020 -0.00031 0.00010
P8 0.00012 -0.00088 0.00145
P9 -0.00002 -0.00046 -0.00133
P10 -0.00001 -0.00226 -0.00042
P11 -0.00014 -0.00236 -0.00089
P12 0.00064 -0.00341 0.00223
Cu1 0.00007 -0.00125 -0.00142
Cu2 -0.00015 -0.00052 0.00108
Cu3 0.00009 -0.00122 -0.00003
Cu4 -0.00048 0.00002 -0.00161
Cu5 0.00086 -0.00081 -0.00040
Cu6 -0.00039 -0.00038 0.00070
Cu7 -0.00010 0.00060 0.00091
Cu8 -0.00050 0.00003 -0.00116
Cu9 -0.00019 0.00172 -0.00013
Cu10 -0.00005 -0.00071 0.00172
In1 0.00006 0.00022 -0.00032
In2 -0.00023 -0.00359 0.00148
In3 0.00004 -0.00350 -0.01112
In4 -0.00027 -0.00148 0.00201
In5 -0.00015 -0.00774 -0.00971
In6 0.00168 0.10596 -0.01871
In7 -0.00009 0.00148 -0.00117
In8 -0.00005 0.00099 0.00023
In9 0.00142 -0.03221 -0.00601
In10 -0.00049 -0.00041 0.00042

In6 moved by -0.00002 -0.00004 0.01500; energy -145069.533873
Li1 -0.00005 -0.00275 0.00048
Li2 0.00002 -0.00071 -0.00092
Li3 -0.00009 0.00053 -0.00033
Li4 -0.00007 -0.00069 0.00218
Li5 0.00015 0.00025 0.00035
Li6 0.00043 0.00033 0.00043
Li7 -0.00038 0.00014 0.00112
Li8 0.00043 -0.00016 0.00016
Na1 0.00017 -0.00030 0.00014
Na2 -0.00020 -0.00016 0.00058
Na3 -0.00029 -0.00507 0.01466
Na4 0.00017 -0.00007 0.00080
Na5 0.00021 0.00057 -0.00026
Na6 0.00001 0.00060 -0.00073
Na7 -0.00017 0.00080 0.00186
Na8 -0.00143 -0.00937 0.00361
P1 -0.00030 0.00055 0.00312
P2 0.00004 0.00340 0.00190
P3 0.00024 0.00236 -0.00135
P4 -0.00012 0.00064 -0.00016
P5 -0.00047 -0.01840 0.01261
P6 0.00050 -0.00028 -0.00011
P7 0.00017 -0.00077 -0.00047
P8 0.00024 -0.00054 0.00107
P9 0.00003 0.00065 0.00022
P10 0.00000 -0.00024 0.00104
P11 -0.00008 -0.00478 -0.00307
P12 0.00015 -0.00051 -0.00250
Cu1 0.00008 -0.00115 -0.00080
Cu2 -0.00011 0.00008 0.00147
Cu3 0.00008 -0.00039 -0.00005
Cu4 -0.00062 -0.00152 -0.00175
Cu5 0.00129 0.00015 -0.00112
Cu6 -0.00048 0.00033 0.00072
Cu7 0.00007 0.00032 -0.00268
Cu8 -0.00055 0.00033 -0.00086
Cu9 -0.00028 0.00065 0.00010
Cu10 0.00007 -0.00132 0.00216
In1 -0.00003 0.00060 -0.00045
In2 -0.00023 -0.00341 -0.00034
In3 -0.00033 0.00652 0.05383
In4 -0.00024 -0.00090 0.00157
In5 0.00021 0.00610 -0.00031
In6 0.00201 0.02103 -0.09111
In7 -0.00004 0.00042 -0.00116
In8 -0.00043 0.00073 -0.00017
In9 0.00050 0.00485 0.00338
In10 -0.00030 0.00050 0.00107

In6 moved by 0.00002 0.00004 -0.01500; energy -145069.533781
Li1 -0.00003 0.00172 -0.00191
Li2 0.00000 -0.00044 -0.00090
Li3 -0.00004 -0.00007 0.00105
Li4 -0.00008 -0.00109 0.00108
Li5 0.00024 0.00110 0.00000
Li6 0.00047 0.00009 0.00050
Li7 -0.00017 0.00123 -0.00141
Li8 0.00040 0.00046 0.00048
Na1 0.00017 -0.00028 0.00008
Na2 -0.00019 -0.00030 0.00096
Na3 0.00006 0.00436 -0.01456
Na4 0.00017 -0.00031 0.00117
Na5 0.00022 0.00063 -0.00016
Na6 0.00001 0.00080 -0.00031
Na7 -0.00016 0.00125 0.00088
Na8 0.00105 0.01098 -0.00472
P1 -0.00045 0.00040 -0.00006
P2 0.00002 0.00339 0.00145
P3 0.00022 0.00274 -0.00126
P4 -0.00008 0.00183 -0.00043
P5 0.00057 0.01860 -0.01163
P6 0.00049 0.00164 -0.00185
P7 0.00015 -0.00148 -0.00008
P8 0.00011 -0.00077 0.00077
P9 -0.00016 0.00081 -0.00113
P10 -0.00014 -0.00506 -0.00387
P11 -0.00020 -0.00168 -0.00073
P12 0.00044 -0.00228 0.00095
Cu1 0.00001 0.00018 0.00079
Cu2 -0.00015 0.00038 0.00051
Cu3 0.00011 0.00032 0.00001
Cu4 -0.00022 0.00198 0.00009
Cu5 0.00077 -0.00113 0.00025
Cu6 -0.00054 -0.00024 0.00051
Cu7 -0.00008 0.00101 0.00083
Cu8 -0.00048 0.00017 -0.00082
Cu9 -0.00009 0.00175 -0.00077
Cu10 -0.00010 0.00055 0.00106
In1 -0.00002 -0.00171 -0.00153
In2 -0.00021 -0.00332 -0.00008
In3 0.00032 -0.00926 -0.05280
In4 -0.00022 -0.00204 -0.00032
In5 -0.00026 -0.00525 0.00206
In6 -0.00189 -0.01809 0.08799
In7 -0.00011 0.00055 0.00004
In8 0.00000 0.00095 0.00051
In9 0.00058 -0.00452 -0.00294
In10 -0.00054 -0.00063 0.00024

In7 moved by 0.01500 0.00000 0.00000; energy -145069.533712
Li1 -0.00004 -0.00049 -0.00074
Li2 -0.00002 -0.00059 -0.00088
Li3 -0.00004 0.00023 0.00038
Li4 -0.00002 -0.00090 0.00163
Li5 0.00080 0.00059 0.00009
Li6 0.01011 0.00017 0.00126
Li7 0.00762 0.00069 0.00010
Li8 0.00045 0.00014 0.00033
Na1 -0.00049 -0.00035 0.00013
Na2 -0.00133 -0.00064 0.00117
Na3 -0.00040 -0.00063 0.00011
Na4 0.00019 -0.00019 0.00098
Na5 0.00623 0.00050 -0.00015
Na6 0.00005 0.00064 -0.00054
Na7 -0.00002 0.00102 0.00137
Na8 -0.00014 0.00089 -0.00058
P1 -0.00047 0.00049 0.00151
P2 -0.00012 0.00341 0.00166
P3 0.00019 0.00257 -0.00131
P4 -0.00041 0.00123 -0.00031
P5 -0.00003 0.00016 0.00028
P6 0.00052 0.00066 -0.00099
P7 0.00150 -0.00112 -0.00028
P8 0.00538 0.00007 0.00117
P9 0.07251 0.00655 0.00013
P10 0.00474 -0.00251 -0.00153
P11 0.00127 -0.00324 -0.00190
P12 0.00032 -0.00130 -0.00082
Cu1 0.00007 -0.00048 -0.00001
Cu2 -0.00012 0.00027 0.00102
Cu3 0.00015 -0.00005 -0.00001
Cu4 -0.00044 0.00022 -0.00088
Cu5 0.00116 -0.00047 -0.00043
Cu6 0.00025 -0.00030 0.00076
Cu7 0.00003 0.00063 -0.00091
Cu8 -0.00186 0.00016 -0.00096
Cu9 -0.00228 0.00117 -0.00033
Cu10 0.00009 -0.00036 0.00160
In1 -0.00004 -0.00053 -0.00098
In2 -0.00022 -0.00337 -0.00021
In3 -0.00002 -0.00155 -0.00081
In4 -0.00001 -0.00146 0.00066
In5 -0.00004 0.00039 0.00087
In6 0.00018 0.00169 -0.00005
In7 -0.10611 -0.00497 -0.00255
In8 -0.00002 0.00088 0.00016
In9 0.00139 0.00010 0.00012
In10 -0.00055 -0.00006 0.00064

In7 moved by -0.01500 0.00000 0.00000; energy -145069.533695
Li1 -0.00004 -0.00049 -0.00071
Li2 0.00003 -0.00057 -0.00093
Li3 -0.00010 0.00023 0.00034
Li4 -0.00013 -0.00087 0.00163
Li5 -0.00041 0.00075 0.00027
Li6 -0.00922 0.00032 -0.00072
Li7 -0.00817 0.00067 -0.00006
Li8 0.00037 0.00015 0.00032
Na1 0.00083 -0.00023 0.00010
Na2 0.00095 0.00012 0.00045
Na3 0.00017 -0.00035 0.00042
Na4 0.00015 -0.00018 0.00098
Na5 -0.00580 0.00045 -0.00028
Na6 -0.00003 0.00076 -0.00050
Na7 -0.00031 0.00102 0.00137
Na8 -0.00020 0.00088 -0.00059
P1 -0.00029 0.00046 0.00157
P2 0.00018 0.00336 0.00168
P3 0.00027 0.00251 -0.00131
P4 0.00020 0.00124 -0.00029
P5 0.00012 0.00014 0.00025
P6 0.00046 0.00066 -0.00097
P7 -0.00119 -0.00115 -0.00029
P8 -0.00502 -0.00115 0.00100
P9 -0.07254 -0.00130 -0.00064
P10 -0.00488 -0.00242 -0.00166
P11 -0.00155 -0.00323 -0.00191
P12 0.00027 -0.00144 -0.00080
Cu1 0.00003 -0.00048 0.00000
Cu2 -0.00014 0.00022 0.00097
Cu3 0.00005 -0.00006 -0.00004
Cu4 -0.00041 0.00020 -0.00086
Cu5 0.00090 -0.00051 -0.00045
Cu6 -0.00127 0.00038 0.00048
Cu7 -0.00004 0.00068 -0.00092
Cu8 0.00084 0.00033 -0.00073
Cu9 0.00191 0.00119 -0.00031
Cu10 -0.00012 -0.00036 0.00159
In1 -0.00001 -0.00054 -0.00101
In2 -0.00022 -0.00334 -0.00020
In3 0.00003 -0.00153 -0.00079
In4 -0.00045 -0.00150 0.00059
In5 -0.00001 0.00048 0.00090
In6 -0.00009 0.00165 -0.00012
In7 0.10586 0.00189 0.00116
In8 -0.00041 0.00081 0.00018
In9 -0.00030 0.00012 0.00010
In10 -0.00029 -0.00006 0.00069

In7 moved by -0.00015 0.01500 0.00001; energy -145069.533305
Li1 -0.00005 -0.00041 -0.00026
Li2 -0.00001 -0.00048 -0.00175
Li3 -0.00006 0.00049 0.00015
Li4 -0.00008 -0.00041 0.00168
Li5 0.00016 0.00180 0.00031
Li6 0.00011 -0.00627 -0.00620
Li7 -0.00029 -0.00675 0.00405
Li8 0.00043 0.00015 0.00009
Na1 0.00024 0.00282 -0.00001
Na2 -0.00085 0.01085 -0.01276
Na3 -0.00036 0.00880 0.00825
Na4 0.00016 0.00016 0.00077
Na5 0.00019 0.01183 0.00116
Na6 0.00001 0.00129 -0.00022
Na7 -0.00016 0.00185 0.00133
Na8 -0.00015 0.00056 -0.00052
P1 -0.00047 0.00034 0.00431
P2 0.00003 0.00181 0.00333
P3 0.00025 0.00119 -0.00142
P4 -0.00008 -0.00050 -0.00101
P5 0.00008 0.00026 -0.00161
P6 0.00049 0.00089 -0.00091
P7 0.00010 -0.00141 0.00118
P8 0.00044 0.01970 0.02297
P9 0.00323 0.07351 0.00613
P10 -0.00013 0.04046 -0.03188
P11 -0.00016 -0.00287 -0.00204
P12 0.00035 -0.00086 -0.00129
Cu1 0.00004 -0.00049 0.00030
Cu2 -0.00012 -0.00004 0.00107
Cu3 0.00009 -0.00018 0.00013
Cu4 -0.00032 0.00055 -0.00069
Cu5 0.00106 -0.00070 -0.00084
Cu6 -0.00070 -0.00147 0.00091
Cu7 0.00006 0.00080 -0.00109
Cu8 -0.00036 0.00304 -0.00004
Cu9 -0.00021 0.00333 -0.00107
Cu10 0.00002 0.00024 0.00088
In1 -0.00005 -0.00095 -0.00215
In2 -0.00022 -0.00260 -0.00013
In3 0.00009 -0.00208 -0.00103
In4 -0.00022 -0.00201 0.00027
In5 -0.00003 0.00128 0.00160
In6 -0.00001 0.00068 -0.00017
In7 -0.00250 -0.15655 0.00901
In8 -0.00024 0.00098 0.00104
In9 0.00060 -0.00298 -0.00261
In10 -0.00044 0.00029 0.00069

In7 moved by 0.00015 -0.01500 -0.00001; energy -145069.533337
Li1 -0.00003 -0.00057 -0.00120
Li2 0.00003 -0.00068 -0.00005
Li3 -0.00007 -0.00003 0.00056
Li4 -0.00007 -0.00137 0.00158
Li5 0.00024 -0.00047 0.00005
Li6 0.00079 0.00665 0.00727
Li7 -0.00026 0.00807 -0.00444
Li8 0.00039 0.00015 0.00055
Na1 0.00010 -0.00342 0.00025
Na2 0.00045 -0.01108 0.01408
Na3 0.00012 -0.00959 -0.00756
Na4 0.00017 -0.00053 0.00120
Na5 0.00024 -0.01089 -0.00160
Na6 0.00000 0.00010 -0.00083
Na7 -0.00017 0.00018 0.00142
Na8 -0.00019 0.00121 -0.00065
P1 -0.00029 0.00061 -0.00123
P2 0.00003 0.00497 0.00000
P3 0.00021 0.00392 -0.00120
P4 -0.00013 0.00300 0.00042
P5 0.00001 0.00004 0.00215
P6 0.00049 0.00042 -0.00104
P7 0.00021 -0.00086 -0.00176
P8 -0.00010 -0.02116 -0.02187
P9 -0.00329 -0.07044 -0.00675
P10 -0.00002 -0.04705 0.03084
P11 -0.00012 -0.00361 -0.00175
P12 0.00023 -0.00189 -0.00033
Cu1 0.00006 -0.00048 -0.00032
Cu2 -0.00014 0.00053 0.00092
Cu3 0.00011 0.00005 -0.00019
Cu4 -0.00053 -0.00013 -0.00105
Cu5 0.00101 -0.00028 -0.00004
Cu6 -0.00031 0.00156 0.00030
Cu7 -0.00007 0.00051 -0.00075
Cu8 -0.00066 -0.00252 -0.00166
Cu9 -0.00016 -0.00095 0.00042
Cu10 -0.00005 -0.00097 0.00232
In1 0.00000 -0.00011 0.00017
In2 -0.00022 -0.00413 -0.00027
In3 -0.00008 -0.00100 -0.00056
In4 -0.00024 -0.00095 0.00098
In5 -0.00002 -0.00041 0.00016
In6 0.00009 0.00268 -0.00003
In7 0.00231 0.15738 -0.01136
In8 -0.00020 0.00070 -0.00071
In9 0.00049 0.00319 0.00287
In10 -0.00039 -0.00043 0.00063

In7 moved by -0.00002 -0.00004 0.01500; energy -145069.533517
Li1 -0.00004 -0.00064 -0.00084
Li2 0.00001 -0.00078 -0.00136
Li3 -0.00004 0.00025 0.00071
Li4 -0.00007 -0.00128 0.00128
Li5 0.00012 0.00157 0.00325
Li6 0.00161 -0.00459 0.01276
Li7 -0.00018 0.00284 0.01316
Li8 0.00043 0.00013 0.00089
Na1 0.00017 0.00051 0.00077
Na2 0.00008 -0.00965 0.00353
Na3 -0.00016 0.00381 0.00248
Na4 0.00017 0.00029 0.00085
Na5 0.00024 0.00243 -0.00690
Na6 0.00004 0.00298 -0.00090
Na7 -0.00016 -0.00063 0.00046
Na8 -0.00018 0.00096 -0.00036
P1 -0.00049 0.00161 -0.00006
P2 -0.00002 0.00301 0.00231
P3 0.00025 0.00233 -0.00070
P4 -0.00007 0.00156 -0.00044
P5 0.00005 0.00015 0.00031
P6 0.00059 0.00136 -0.00095
P7 0.00034 -0.00233 -0.00216
P8 0.00041 0.01809 0.03759
P9 0.00040 0.00598 0.01025
P10 -0.00009 -0.03711 0.03036
P11 -0.00013 -0.00232 -0.00518
P12 0.00035 -0.00099 -0.00179
Cu1 0.00002 -0.00092 -0.00029
Cu2 -0.00027 -0.00047 0.00022
Cu3 0.00009 -0.00020 0.00001
Cu4 -0.00037 0.00037 -0.00090
Cu5 0.00089 -0.00035 -0.00069
Cu6 -0.00083 -0.00101 0.00347
Cu7 -0.00005 0.00103 -0.00085
Cu8 -0.00067 0.00011 0.00059
Cu9 -0.00015 0.00131 0.00224
Cu10 -0.00006 -0.00032 0.00184
In1 -0.00005 -0.00123 -0.00137
In2 -0.00022 -0.00317 0.00048
In3 0.00003 -0.00208 -0.00064
In4 -0.00024 -0.00193 0.00066
In5 0.00000 0.00013 0.00075
In6 -0.00001 0.00228 -0.00070
In7 -0.00171 0.01300 -0.11372
In8 -0.00013 0.00080 0.00106
In9 0.00053 0.00235 0.00628
In10 -0.00045 0.00066 0.00220

In7 moved by 0.00002 0.00004 -0.01500; energy -145069.533766
Li1 -0.00004 -0.00034 -0.00061
Li2 0.00001 -0.00038 -0.00045
Li3 -0.00009 0.00019 -0.00005
Li4 -0.00008 -0.00049 0.00199
Li5 0.00027 -0.00019 -0.00290
Li6 -0.00074 0.00508 -0.01210
Li7 -0.00036 -0.00153 -0.01314
Li8 0.00039 0.00018 -0.00027
Na1 0.00017 -0.00108 -0.00054
Na2 -0.00048 0.00938 -0.00202
Na3 -0.00008 -0.00467 -0.00188
Na4 0.00017 -0.00069 0.00113
Na5 0.00019 -0.00115 0.00655
Na6 -0.00002 -0.00160 -0.00012
Na7 -0.00017 0.00267 0.00230
Na8 -0.00016 0.00081 -0.00082
P1 -0.00025 -0.00068 0.00319
P2 0.00008 0.00377 0.00103
P3 0.00021 0.00278 -0.00194
P4 -0.00013 0.00092 -0.00017
P5 0.00004 0.00017 0.00023
P6 0.00041 -0.00003 -0.00099
P7 -0.00002 0.00014 0.00167
P8 -0.00005 -0.02094 -0.03804
P9 -0.00057 -0.00528 -0.01137
P10 -0.00005 0.03006 -0.03196
P11 -0.00014 -0.00416 0.00137
P12 0.00024 -0.00178 0.00018
Cu1 0.00007 -0.00006 0.00029
Cu2 0.00000 0.00091 0.00176
Cu3 0.00011 0.00009 -0.00006
Cu4 -0.00048 0.00004 -0.00083
Cu5 0.00118 -0.00063 -0.00019
Cu6 -0.00019 0.00112 -0.00230
Cu7 0.00004 0.00028 -0.00100
Cu8 -0.00036 0.00034 -0.00240
Cu9 -0.00022 0.00106 -0.00287
Cu10 0.00002 -0.00042 0.00136
In1 -0.00001 0.00014 -0.00059
In2 -0.00022 -0.00356 -0.00088
In3 -0.00002 -0.00101 -0.00097
In4 -0.00022 -0.00105 0.00055
In5 -0.00006 0.00077 0.00100
In6 0.00009 0.00105 0.00050
In7 0.00163 -0.00822 0.11391
In8 -0.00030 0.00085 -0.00071
In9 0.00056 -0.00214 -0.00600
In10 -0.00039 -0.00076 -0.00086

In8 moved by 0.01500 0.00000 0.00000; energy -145069.533854
Li1 -0.00017 -0.00052 -0.00077
Li2 0.00002 -0.00059 -0.00090
Li3 0.00015 0.00033 0.00022
Li4 0.00061 -0.00085 0.00165
Li5 0.00020 0.00072 0.00017
Li6 0.00047 0.00024 0.00047
Li7 -0.00086 0.00068 -0.00001
Li8 0.00116 0.00012 0.00026
Na1 0.00016 -0.00030 0.00013
Na2 -0.00019 -0.00023 0.00078
Na3 -0.00014 -0.00049 0.00032
Na4 0.00016 -0.00020 0.00102
Na5 0.00020 0.00060 -0.00017
Na6 0.00002 0.00069 -0.00048
Na7 -0.00050 0.00103 0.00139
Na8 -0.00067 0.00076 -0.00067
P1 -0.00035 0.00053 0.00160
P2 0.00000 0.00337 0.00162
P3 0.00005 0.00253 -0.00137
P4 0.00020 0.00125 -0.00032
P5 -0.00057 0.00029 0.00034
P6 0.00049 0.00070 -0.00101
P7 0.00002 -0.00107 -0.00020
P8 0.00022 -0.00066 0.00086
P9 -0.00007 0.00076 -0.00049
P10 0.00054 -0.00262 -0.00147
P11 -0.00199 -0.00312 -0.00176
P12 0.00214 -0.00131 -0.00078
Cu1 0.00006 -0.00050 0.00000
Cu2 -0.00007 0.00019 0.00101
Cu3 -0.00011 -0.00006 -0.00002
Cu4 -0.00039 0.00026 -0.00084
Cu5 0.00064 -0.00057 -0.00059
Cu6 -0.00044 -0.00002 0.00063
Cu7 -0.00001 0.00063 -0.00097
Cu8 -0.00050 0.00023 -0.00087
Cu9 -0.00010 0.00113 -0.00032
Cu10 0.06126 0.00015 0.00240
In1 -0.00002 -0.00059 -0.00094
In2 -0.00021 -0.00333 -0.00018
In3 -0.00004 -0.00157 -0.00075
In4 -0.00006 -0.00138 0.00063
In5 -0.00001 0.00024 0.00082
In6 -0.00007 0.00148 -0.00031
In7 0.00012 0.00046 -0.00048
In8 -0.08546 -0.00064 0.00057
In9 0.01268 0.00164 -0.00080
In10 0.01137 -0.00046 0.00052

In8 moved by -0.01500 0.00000 0.00000; energy -145069.533863
Li1 0.00009 -0.00046 -0.00070
Li2 0.00000 -0.00057 -0.00092
Li3 -0.00028 0.00014 0.00049
Li4 -0.00076 -0.00090 0.00162
Li5 0.00019 0.00061 0.00019
Li6 0.00043 0.00018 0.00046
Li7 0.00031 0.00064 -0.00023
Li8 -0.00034 0.00017 0.00036
Na1 0.00018 -0.00029 0.00010
Na2 -0.00020 -0.00022 0.00076
Na3 -0.00010 -0.00044 0.00027
Na4 0.00018 -0.00018 0.00095
Na5 0.00024 0.00060 -0.00024
Na6 0.00000 0.00071 -0.00055
Na7 0.00017 0.00101 0.00137
Na8 0.00033 0.00097 -0.00051
P1 -0.00041 0.00042 0.00146
P2 0.00005 0.00340 0.00171
P3 0.00041 0.00256 -0.00126
P4 -0.00040 0.00121 -0.00028
P5 0.00067 0.00002 0.00019
P6 0.00049 0.00064 -0.00095
P7 0.00029 -0.00118 -0.00036
P8 0.00013 -0.00064 0.00098
P9 -0.00005 0.00073 -0.00040
P10 -0.00068 -0.00268 -0.00136
P11 0.00172 -0.00322 -0.00185
P12 -0.00153 -0.00132 -0.00074
Cu1 0.00003 -0.00047 -0.00002
Cu2 -0.00019 0.00028 0.00098
Cu3 0.00030 -0.00006 -0.00004
Cu4 -0.00046 0.00015 -0.00089
Cu5 0.00142 -0.00042 -0.00030
Cu6 -0.00058 0.00010 0.00060
Cu7 0.00000 0.00069 -0.00086
Cu8 -0.00053 0.00027 -0.00081
Cu9 -0.00027 0.00122 -0.00034
Cu10 -0.06132 0.00120 0.00314
In1 -0.00004 -0.00048 -0.00103
In2 -0.00023 -0.00338 -0.00022
In3 0.00005 -0.00153 -0.00085
In4 -0.00040 -0.00157 0.00060
In5 -0.00005 0.00062 0.00096
In6 0.00016 0.00182 0.00012
In7 -0.00027 0.00049 -0.00064
In8 0.08502 0.00013 -0.00227
In9 -0.01158 -0.00086 0.00066
In10 -0.01221 -0.00020 0.00060

In8 moved by -0.00015 0.01500 0.00001; energy -145069.533972
Li1 -0.00006 -0.00066 -0.00052
Li2 0.00001 -0.00054 -0.00076
Li3 -0.00006 0.00076 -0.00044
Li4 -0.00009 0.00005 0.00149
Li5 0.00021 0.00031 0.00027
Li6 0.00047 0.00017 0.00053
Li7 -0.00029 0.00100 -0.00057
Li8 0.00046 0.00050 0.00232
Na1 0.00017 -0.00036 -0.00001
Na2 -0.00020 -0.00021 0.00077
Na3 -0.00012 -0.00054 0.00014
Na4 0.00017 -0.00008 0.00095
Na5 0.00022 0.00059 -0.00028
Na6 0.00000 0.00062 -0.00064
Na7 -0.00015 0.00084 0.00239
Na8 -0.00026 0.01189 0.00328
P1 -0.00011 0.00065 0.00211
P2 0.00003 0.00312 0.00190
P3 0.00024 0.00222 -0.00194
P4 -0.00011 0.00116 0.00043
P5 0.00008 -0.00108 0.00074
P6 0.00050 -0.00029 -0.00057
P7 0.00020 -0.00158 -0.00105
P8 0.00021 -0.00059 0.00100
P9 -0.00004 0.00090 -0.00016
P10 0.00004 -0.00155 -0.00281
P11 -0.00001 0.01040 0.02676
P12 -0.00026 0.00145 0.00010
Cu1 0.00004 -0.00042 0.00007
Cu2 -0.00013 0.00071 0.00098
Cu3 0.00011 -0.00022 -0.00014
Cu4 -0.00046 0.00012 -0.00092
Cu5 0.00082 0.00020 0.00021
Cu6 -0.00049 0.00007 0.00070
Cu7 0.00011 0.00047 -0.00134
Cu8 -0.00052 0.00050 -0.00073
Cu9 -0.00012 -0.00004 0.00046
Cu10 -0.00088 0.01198 0.02589
In1 -0.00003 -0.00014 -0.00099
In2 -0.00022 -0.00279 -0.00050
In3 -0.00008 -0.00133 -0.00057
In4 -0.00020 -0.00058 0.00155
In5 -0.00001 0.00111 0.00063
In6 0.00018 0.00152 -0.00021
In7 -0.00004 0.00062 -0.00060
In8 0.00025 -0.07469 -0.04392
In9 0.00120 0.01514 -0.01376
In10 -0.00083 0.01857 -0.00227

In8 moved by 0.00015 -0.01500 -0.00001; energy -145069.533887
Li1 -0.00003 -0.00031 -0.00093
Li2 0.00001 -0.00061 -0.00105
Li3 -0.00008 -0.00032 0.00119
Li4 -0.00006 -0.00178 0.00180
Li5 0.00018 0.00103 0.00008
Li6 0.00043 0.00026 0.00040
Li7 -0.00026 0.00035 0.00032
Li8 0.00037 -0.00024 -0.00168
Na1 0.00017 -0.00022 0.00024
Na2 -0.00019 -0.00024 0.00077
Na3 -0.00012 -0.00038 0.00046
Na4 0.00017 -0.00030 0.00102
Na5 0.00021 0.00060 -0.00014
Na6 0.00001 0.00077 -0.00040
Na7 -0.00017 0.00117 0.00036
Na8 -0.00008 -0.00968 -0.00430
P1 -0.00064 0.00030 0.00096
P2 0.00002 0.00365 0.00144
P3 0.00023 0.00287 -0.00070
P4 -0.00010 0.00129 -0.00104
P5 0.00001 0.00137 -0.00019
P6 0.00048 0.00162 -0.00139
P7 0.00012 -0.00066 0.00049
P8 0.00014 -0.00071 0.00084
P9 -0.00008 0.00056 -0.00072
P10 -0.00019 -0.00378 0.00004
P11 -0.00028 -0.01736 -0.03165
P12 0.00084 -0.00419 -0.00168
Cu1 0.00005 -0.00054 -0.00008
Cu2 -0.00013 -0.00023 0.00100
Cu3 0.00008 0.00010 0.00008
Cu4 -0.00039 0.00029 -0.00081
Cu5 0.00123 -0.00117 -0.00107
Cu6 -0.00053 0.00002 0.00052
Cu7 -0.00012 0.00084 -0.00050
Cu8 -0.00050 0.00001 -0.00095
Cu9 -0.00024 0.00237 -0.00112
Cu10 0.00080 -0.01275 -0.02218
In1 -0.00003 -0.00093 -0.00099
In2 -0.00022 -0.00392 0.00010
In3 0.00009 -0.00174 -0.00102
In4 -0.00026 -0.00242 -0.00032
In5 -0.00005 -0.00023 0.00114
In6 -0.00010 0.00185 0.00001
In7 -0.00010 0.00035 -0.00055
In8 -0.00067 0.07682 0.04512
In9 -0.00008 -0.01461 0.01370
In10 0.00002 -0.01925 0.00335

In8 moved by -0.00002 -0.00004 0.01500; energy -145069.533882
Li1 -0.00003 -0.00050 -0.00100
Li2 0.00001 -0.00042 -0.00081
Li3 -0.00010 -0.00143 0.00242
Li4 -0.00009 -0.00025 0.00291
Li5 0.00020 0.00062 0.00022
Li6 0.00045 0.00039 0.00064
Li7 -0.00025 0.00052 -0.00025
Li8 0.00044 0.00200 0.00728
Na1 0.00017 -0.00030 0.00029
Na2 -0.00019 -0.00014 0.00104
Na3 -0.00012 -0.00033 0.00027
Na4 0.00017 -0.00026 0.00104
Na5 0.00022 0.00052 0.00013
Na6 0.00001 0.00059 -0.00044
Na7 -0.00016 0.00091 0.00320
Na8 -0.00018 0.00471 -0.00108
P1 0.00007 0.00025 0.00169
P2 0.00002 0.00317 0.00133
P3 0.00023 0.00274 -0.00163
P4 -0.00013 0.00064 -0.00067
P5 0.00014 0.00083 0.00030
P6 0.00048 0.00046 -0.00094
P7 0.00017 -0.00070 0.00028
P8 0.00022 -0.00083 0.00101
P9 -0.00007 0.00101 -0.00092
P10 -0.00013 -0.00322 0.00303
P11 -0.00009 0.01965 0.03323
P12 0.00015 0.00083 0.00269
Cu1 0.00005 -0.00077 0.00007
Cu2 -0.00015 -0.00011 0.00110
Cu3 0.00012 -0.00008 -0.00017
Cu4 -0.00038 0.00002 -0.00077
Cu5 0.00077 -0.00022 0.00021
Cu6 -0.00062 0.00017 0.00053
Cu7 0.00001 0.00063 -0.00102
Cu8 -0.00052 0.00001 -0.00099
Cu9 -0.00014 -0.00450 0.00667
Cu10 -0.00091 0.01994 0.02009
In1 -0.00001 -0.00039 -0.00078
In2 -0.00022 -0.00347 0.00030
In3 -0.00002 -0.00092 -0.00090
In4 -0.00024 -0.00058 0.00094
In5 -0.00005 -0.00017 0.00094
In6 0.00005 0.00161 -0.00043
In7 -0.00008 0.00134 0.00032
In8 0.00134 -0.04322 -0.08133
In9 -0.00001 -0.00911 0.00737
In10 -0.00061 0.00832 -0.00744

In8 moved by 0.00002 0.00004 -0.01500; energy -145069.533879
Li1 -0.00005 -0.00049 -0.00045
Li2 0.00000 -0.00074 -0.00100
Li3 -0.00003 0.00182 -0.00164
Li4 -0.00006 -0.00149 0.00035
Li5 0.00020 0.00071 0.00014
Li6 0.00045 0.00003 0.00029
Li7 -0.00030 0.00081 -0.00001
Li8 0.00039 -0.00156 -0.00627
Na1 0.00017 -0.00028 -0.00006
Na2 -0.00019 -0.00031 0.00051
Na3 -0.00012 -0.00059 0.00031
Na4 0.00017 -0.00011 0.00093
Na5 0.00021 0.00068 -0.00055
Na6 0.00001 0.00081 -0.00060
Na7 -0.00017 0.00112 -0.00047
Na8 -0.00016 -0.00295 -0.00012
P1 -0.00082 0.00070 0.00137
P2 0.00004 0.00360 0.00201
P3 0.00023 0.00234 -0.00102
P4 -0.00008 0.00183 0.00007
P5 -0.00005 -0.00053 0.00024
P6 0.00050 0.00085 -0.00101
P7 0.00015 -0.00154 -0.00085
P8 0.00013 -0.00046 0.00082
P9 -0.00005 0.00047 0.00003
P10 -0.00001 -0.00206 -0.00597
P11 -0.00019 -0.02758 -0.03853
P12 0.00044 -0.00357 -0.00429
Cu1 0.00005 -0.00019 -0.00008
Cu2 -0.00011 0.00059 0.00088
Cu3 0.00008 -0.00003 0.00011
Cu4 -0.00047 0.00040 -0.00097
Cu5 0.00129 -0.00076 -0.00108
Cu6 -0.00040 -0.00008 0.00069
Cu7 -0.00002 0.00068 -0.00082
Cu8 -0.00050 0.00050 -0.00069
Cu9 -0.00024 0.00710 -0.00815
Cu10 0.00085 -0.02014 -0.01684
In1 -0.00004 -0.00067 -0.00120
In2 -0.00022 -0.00323 -0.00071
In3 0.00002 -0.00216 -0.00070
In4 -0.00022 -0.00240 0.00032
In5 0.00000 0.00107 0.00082
In6 0.00003 0.00175 0.00025
In7 -0.00006 -0.00040 -0.00145
In8 -0.00175 0.04532 0.08355
In9 0.00112 0.00946 -0.00710
In10 -0.00023 -0.00838 0.00887

In9 moved by 0.01500 0.00000 0.00000; energy -145069.534218
Li1 -0.00034 -0.00049 -0.00073
Li2 0.00000 -0.00058 -0.00091
Li3 -0.00010 0.00019 0.00033
Li4 -0.00002 -0.00091 0.00162
Li5 0.00018 0.00069 0.00018
Li6 0.00046 0.00023 0.00046
Li7 0.00636 0.00070 -0.00021
Li8 0.00063 0.00017 0.00031
Na1 0.00017 -0.00028 0.00013
Na2 -0.00020 -0.00023 0.00077
Na3 0.00004 -0.00045 0.00033
Na4 0.00017 -0.00020 0.00098
Na5 -0.00015 0.00059 -0.00020
Na6 0.00002 0.00069 -0.00050
Na7 -0.00004 0.00102 0.00136
Na8 0.00864 0.00102 -0.00036
P1 -0.00014 0.00041 0.00162
P2 0.00005 0.00335 0.00162
P3 0.00031 0.00256 -0.00134
P4 0.00001 0.00129 -0.00039
P5 0.00125 0.00053 0.00016
P6 0.00050 0.00062 -0.00095
P7 0.00011 -0.00112 -0.00033
P8 0.00001 -0.00068 0.00096
P9 -0.00013 0.00070 -0.00045
P10 -0.00282 -0.00279 -0.00136
P11 0.00106 -0.00309 -0.00195
P12 0.00039 -0.00140 -0.00072
Cu1 0.00006 -0.00049 -0.00003
Cu2 -0.00013 0.00025 0.00102
Cu3 0.00019 -0.00004 0.00005
Cu4 -0.00036 0.00020 -0.00085
Cu5 0.00108 -0.00056 -0.00045
Cu6 -0.00064 0.00006 0.00056
Cu7 -0.00005 0.00071 -0.00091
Cu8 -0.00045 0.00027 -0.00083
Cu9 0.01038 0.00118 -0.00036
Cu10 -0.00168 -0.00039 0.00169
In1 0.00003 -0.00057 -0.00102
In2 -0.00019 -0.00338 -0.00017
In3 -0.00029 -0.00143 -0.00080
In4 -0.00015 -0.00143 0.00061
In5 0.00007 0.00037 0.00082
In6 0.00220 0.00076 -0.00011
In7 0.00077 0.00052 -0.00056
In8 0.01191 0.00138 -0.00020
In9 -0.03876 0.00005 0.00025
In10 -0.00045 -0.00010 0.00078

In9 moved by -0.01500 0.00000 0.00000; energy -145069.534189
Li1 0.00026 -0.00049 -0.00072
Li2 0.00002 -0.00059 -0.00090
Li3 -0.00004 0.00027 0.00039
Li4 -0.00013 -0.00087 0.00163
Li5 0.00021 0.00065 0.00017
Li6 0.00044 0.00019 0.00048
Li7 -0.00691 0.00073 -0.00031
Li8 0.00019 0.00013 0.00035
Na1 0.00017 -0.00030 0.00010
Na2 -0.00019 -0.00023 0.00078
Na3 -0.00028 -0.00048 0.00025
Na4 0.00017 -0.00017 0.00098
Na5 0.00058 0.00061 -0.00021
Na6 0.00000 0.00071 -0.00054
Na7 -0.00029 0.00104 0.00137
Na8 -0.00898 0.00094 -0.00045
P1 -0.00062 0.00055 0.00143
P2 0.00001 0.00342 0.00171
P3 0.00015 0.00252 -0.00127
P4 -0.00021 0.00120 -0.00021
P5 -0.00117 -0.00022 0.00035
P6 0.00048 0.00069 -0.00101
P7 0.00020 -0.00115 -0.00025
P8 0.00034 -0.00061 0.00087
P9 0.00001 0.00080 -0.00044
P10 0.00267 -0.00246 -0.00128
P11 -0.00134 -0.00340 -0.00188
P12 0.00020 -0.00136 -0.00089
Cu1 0.00003 -0.00048 0.00001
Cu2 -0.00013 0.00024 0.00096
Cu3 0.00001 -0.00008 -0.00010
Cu4 -0.00048 0.00022 -0.00088
Cu5 0.00098 -0.00042 -0.00043
Cu6 -0.00037 0.00003 0.00066
Cu7 0.00004 0.00060 -0.00092
Cu8 -0.00057 0.00024 -0.00085
Cu9 -0.01075 0.00077 -0.00085
Cu10 0.00165 -0.00029 0.00144
In1 -0.00008 -0.00049 -0.00096
In2 -0.00025 -0.00333 -0.00024
In3 0.00030 -0.00166 -0.00080
In4 -0.00031 -0.00153 0.00065
In5 -0.00012 0.00051 0.00095
In6 -0.00211 0.00241 -0.00003
In7 -0.00092 0.00039 -0.00053
In8 -0.01235 -0.00013 0.00089
In9 0.03987 0.00086 -0.00005
In10 -0.00039 -0.00002 0.00055

In9 moved by -0.00015 0.01500 0.00001; energy -145069.533912
Li1 -0.00005 0.00001 -0.00111
Li2 -0.00001 -0.00085 -0.00061
Li3 -0.00006 0.00034 0.00055
Li4 -0.00007 -0.00035 0.00175
Li5 0.00015 0.00136 0.00024
Li6 0.00043 0.00008 0.00084
Li7 -0.00040 -0.00007 -0.00652
Li8 0.00042 0.00058 -0.00019
Na1 0.00017 -0.00079 0.00013
Na2 -0.00017 -0.00047 0.00131
Na3 -0.00011 -0.00093 -0.00064
Na4 0.00017 -0.00007 0.00124
Na5 0.00021 0.00166 0.00065
Na6 0.00001 0.00088 -0.00038
Na7 -0.00017 0.00173 0.00222
Na8 -0.00025 0.00049 0.00734
P1 -0.00057 0.00141 0.00106
P2 0.00003 0.00347 0.00107
P3 0.00023 0.00208 -0.00162
P4 -0.00009 0.00105 0.00003
P5 0.00012 -0.00070 0.00026
P6 0.00050 0.00081 -0.00114
P7 0.00014 -0.00111 0.00028
P8 0.00030 -0.00015 -0.00079
P9 -0.00011 0.00233 -0.00125
P10 -0.00031 0.00818 0.01978
P11 -0.00012 0.00266 0.00056
P12 0.00037 -0.00041 0.00088
Cu1 0.00007 -0.00086 -0.00024
Cu2 -0.00015 -0.00019 0.00082
Cu3 0.00009 -0.00011 0.00006
Cu4 -0.00048 -0.00016 -0.00152
Cu5 0.00127 -0.00045 -0.00071
Cu6 -0.00045 -0.00058 0.00008
Cu7 -0.00011 0.00044 -0.00059
Cu8 -0.00048 0.00012 -0.00122
Cu9 0.00015 0.00631 0.00165
Cu10 -0.00030 0.00385 -0.00797
In1 0.00001 -0.00039 -0.00034
In2 -0.00022 -0.00280 -0.00035
In3 0.00016 -0.00316 -0.00063
In4 -0.00025 -0.00108 0.00036
In5 0.00003 0.00097 0.00183
In6 -0.00100 0.03402 0.00477
In7 -0.00010 -0.00261 0.00168
In8 0.00091 0.01557 -0.00888
In9 0.00057 -0.07561 -0.01432
In10 -0.00051 0.00343 -0.00046

In9 moved by 0.00015 -0.01500 -0.00001; energy -145069.533958
Li1 -0.00003 -0.00101 -0.00033
Li2 0.00002 -0.00031 -0.00121
Li3 -0.00007 0.00011 0.00016
Li4 -0.00008 -0.00145 0.00150
Li5 0.00025 -0.00002 0.00011
Li6 0.00047 0.00036 0.00009
Li7 -0.00015 0.00140 0.00625
Li8 0.00040 -0.00028 0.00083
Na1 0.00017 0.00021 0.00010
Na2 -0.00022 0.00002 0.00024
Na3 -0.00013 -0.00001 0.00126
Na4 0.00017 -0.00031 0.00072
Na5 0.00022 -0.00046 -0.00106
Na6 0.00000 0.00052 -0.00065
Na7 -0.00016 0.00031 0.00050
Na8 -0.00009 0.00124 -0.00846
P1 -0.00018 -0.00047 0.00200
P2 0.00003 0.00331 0.00227
P3 0.00023 0.00302 -0.00100
P4 -0.00012 0.00143 -0.00065
P5 -0.00003 0.00117 0.00036
P6 0.00049 0.00053 -0.00081
P7 0.00017 -0.00111 -0.00082
P8 0.00005 -0.00115 0.00261
P9 -0.00001 -0.00087 0.00033
P10 0.00016 -0.01329 -0.02273
P11 -0.00015 -0.00920 -0.00440
P12 0.00022 -0.00235 -0.00247
Cu1 0.00003 -0.00010 0.00022
Cu2 -0.00011 0.00065 0.00116
Cu3 0.00010 0.00002 -0.00009
Cu4 -0.00037 0.00058 -0.00022
Cu5 0.00079 -0.00054 -0.00017
Cu6 -0.00057 0.00067 0.00114
Cu7 0.00010 0.00087 -0.00124
Cu8 -0.00055 0.00037 -0.00047
Cu9 -0.00052 -0.00407 -0.00260
Cu10 0.00027 -0.00451 0.01127
In1 -0.00006 -0.00068 -0.00164
In2 -0.00022 -0.00393 -0.00005
In3 -0.00015 0.00009 -0.00093
In4 -0.00021 -0.00189 0.00089
In5 -0.00008 -0.00009 -0.00012
In6 0.00101 -0.02898 -0.00476
In7 -0.00005 0.00357 -0.00280
In8 -0.00136 -0.01418 0.00960
In9 0.00063 0.07437 0.01419
In10 -0.00032 -0.00363 0.00182

In9 moved by -0.00002 -0.00004 0.01500; energy -145069.533629
Li1 -0.00004 -0.00019 -0.00076
Li2 0.00002 -0.00047 -0.00076
Li3 -0.00005 0.00077 -0.00010
Li4 -0.00007 -0.00091 0.00117
Li5 0.00019 0.00075 0.00065
Li6 0.00047 0.00035 0.00099
Li7 -0.00031 -0.00633 0.00505
Li8 0.00034 -0.00064 0.00162
Na1 0.00018 -0.00086 -0.00013
Na2 -0.00018 -0.00044 0.00154
Na3 -0.00011 -0.00073 -0.00084
Na4 0.00017 -0.00029 0.00122
Na5 0.00021 0.00130 0.00186
Na6 0.00001 0.00094 -0.00005
Na7 -0.00017 0.00302 0.00104
Na8 -0.00007 0.00927 0.01198
P1 -0.00005 -0.00027 0.00158
P2 0.00003 0.00332 0.00144
P3 0.00023 0.00128 -0.00130
P4 -0.00010 0.00145 0.00078
P5 0.00011 -0.00188 -0.00035
P6 0.00050 0.00065 -0.00130
P7 0.00017 -0.00097 0.00002
P8 0.00027 -0.00032 -0.00084
P9 -0.00007 0.00316 -0.00211
P10 -0.00010 0.01325 0.05313
P11 -0.00013 0.00047 0.00042
P12 0.00029 -0.00160 0.00058
Cu1 0.00004 -0.00040 0.00021
Cu2 -0.00016 0.00012 0.00085
Cu3 0.00012 -0.00023 -0.00004
Cu4 -0.00042 0.00035 -0.00036
Cu5 0.00073 -0.00044 -0.00031
Cu6 -0.00059 0.00008 0.00093
Cu7 0.00005 0.00103 -0.00152
Cu8 -0.00050 0.00022 -0.00094
Cu9 0.00019 0.00819 -0.00013
Cu10 0.00025 -0.00583 0.02037
In1 -0.00003 -0.00099 -0.00083
In2 -0.00021 -0.00270 -0.00079
In3 -0.00009 0.00078 0.00000
In4 -0.00024 -0.00087 0.00068
In5 -0.00007 -0.00047 0.00172
In6 -0.00007 0.00749 0.00303
In7 -0.00007 -0.00229 0.00552
In8 -0.00098 -0.01305 0.00738
In9 0.00077 -0.01281 -0.11314
In10 -0.00044 -0.00233 0.00074

In9 moved by 0.00002 0.00004 -0.01500; energy -145069.533653
Li1 -0.00004 -0.00079 -0.00068
Li2 0.00000 -0.00069 -0.00105
Li3 -0.00008 -0.00031 0.00081
Li4 -0.00008 -0.00086 0.00209
Li5 0.00020 0.00058 -0.00029
Li6 0.00043 0.00006 -0.00006
Li7 -0.00023 0.00780 -0.00543
Li8 0.00048 0.00093 -0.00096
Na1 0.00017 0.00028 0.00035
Na2 -0.00020 -0.00001 0.00001
Na3 -0.00013 -0.00019 0.00143
Na4 0.00017 -0.00008 0.00074
Na5 0.00022 -0.00010 -0.00229
Na6 0.00001 0.00046 -0.00099
Na7 -0.00016 -0.00097 0.00169
Na8 -0.00026 -0.00728 -0.01291
P1 -0.00070 0.00121 0.00146
P2 0.00003 0.00344 0.00190
P3 0.00023 0.00380 -0.00131
P4 -0.00011 0.00102 -0.00137
P5 -0.00002 0.00216 0.00089
P6 0.00048 0.00065 -0.00065
P7 0.00014 -0.00129 -0.00059
P8 0.00008 -0.00096 0.00263
P9 -0.00005 -0.00170 0.00124
P10 -0.00004 -0.01975 -0.05926
P11 -0.00015 -0.00692 -0.00424
P12 0.00031 -0.00114 -0.00217
Cu1 0.00006 -0.00057 -0.00022
Cu2 -0.00010 0.00037 0.00114
Cu3 0.00008 0.00011 -0.00002
Cu4 -0.00043 0.00006 -0.00137
Cu5 0.00132 -0.00053 -0.00057
Cu6 -0.00043 0.00002 0.00031
Cu7 -0.00007 0.00029 -0.00032
Cu8 -0.00052 0.00030 -0.00074
Cu9 -0.00056 -0.00611 -0.00063
Cu10 -0.00026 0.00445 -0.01576
In1 -0.00002 -0.00007 -0.00116
In2 -0.00023 -0.00401 0.00038
In3 0.00010 -0.00384 -0.00157
In4 -0.00022 -0.00212 0.00056
In5 0.00002 0.00138 0.00004
In6 0.00017 -0.00427 -0.00330
In7 -0.00008 0.00319 -0.00673
In8 0.00053 0.01451 -0.00707
In9 0.00031 0.01519 0.11541
In10 -0.00040 0.00221 0.00059

In10 moved by 0.01500 0.00000 0.00000; energy -145069.533802
Li1 0.00001 -0.00048 -0.00070
Li2 0.00001 -0.00057 -0.00091
Li3 -0.00045 0.00023 0.00043
Li4 0.00063 -0.00087 0.00162
Li5 0.00020 0.00062 0.00018
Li6 0.00045 0.00017 0.00048
Li7 -0.00015 0.00062 -0.00016
Li8 0.00055 0.00012 0.00034
Na1 0.00015 -0.00029 0.00011
Na2 -0.00019 -0.00023 0.00079
Na3 -0.00012 -0.00044 0.00027
Na4 0.00018 -0.00016 0.00097
Na5 0.00019 0.00060 -0.00022
Na6 0.00000 0.00070 -0.00055
Na7 -0.00068 0.00103 0.00139
Na8 -0.00013 0.00092 -0.00058
P1 -0.00018 0.00040 0.00142
P2 -0.00014 0.00337 0.00167
P3 0.00022 0.00253 -0.00130
P4 -0.00001 0.00124 -0.00028
P5 0.00010 0.00004 0.00024
P6 0.00088 0.00062 -0.00099
P7 0.00016 -0.00119 -0.00033
P8 0.00014 -0.00062 0.00092
P9 -0.00021 0.00078 -0.00042
P10 -0.00087 -0.00265 -0.00147
P11 0.08383 -0.00204 -0.00419
P12 0.00050 -0.00143 -0.00084
Cu1 0.00004 -0.00048 0.00005
Cu2 -0.00011 0.00029 0.00101
Cu3 0.00012 -0.00006 -0.00004
Cu4 -0.00011 0.00019 -0.00087
Cu5 0.00117 -0.00050 -0.00040
Cu6 -0.00044 0.00008 0.00063
Cu7 -0.00006 0.00069 -0.00090
Cu8 -0.00052 0.00027 -0.00082
Cu9 -0.00170 0.00123 -0.00031
Cu10 -0.00123 -0.00036 0.00168
In1 -0.00015 -0.00048 -0.00101
In2 -0.00026 -0.00333 -0.00021
In3 0.00016 -0.00151 -0.00079
In4 -0.00097 -0.00101 0.00028
In5 -0.00007 0.00051 0.00086
In6 -0.00010 0.00175 0.00005
In7 -0.00020 0.00044 -0.00060
In8 0.01157 0.00085 0.00009
In9 0.00052 -0.00003 0.00011
In10 -0.09275 -0.00164 0.00327

In10 moved by -0.01500 0.00000 0.00000; energy -145069.533810
Li1 -0.00010 -0.00050 -0.00075
Li2 0.00001 -0.00059 -0.00090
Li3 0.00032 0.00024 0.00031
Li4 -0.00078 -0.00091 0.00163
Li5 0.00020 0.00071 0.00018
Li6 0.00045 0.00025 0.00045
Li7 -0.00040 0.00070 -0.00011
Li8 0.00027 0.00017 0.00031
Na1 0.00019 -0.00029 0.00012
Na2 -0.00019 -0.00023 0.00076
Na3 -0.00012 -0.00048 0.00031
Na4 0.00015 -0.00021 0.00099
Na5 0.00024 0.00060 -0.00020
Na6 0.00001 0.00070 -0.00050
Na7 0.00035 0.00102 0.00141
Na8 -0.00021 0.00085 -0.00057
P1 -0.00058 0.00056 0.00164
P2 0.00019 0.00340 0.00167
P3 0.00024 0.00255 -0.00131
P4 -0.00020 0.00123 -0.00033
P5 -0.00001 0.00023 0.00030
P6 0.00011 0.00069 -0.00096
P7 0.00015 -0.00107 -0.00024
P8 0.00021 -0.00067 0.00093
P9 0.00009 0.00071 -0.00046
P10 0.00072 -0.00264 -0.00138
P11 -0.08408 -0.00268 -0.00319
P12 0.00009 -0.00131 -0.00076
Cu1 0.00005 -0.00048 -0.00006
Cu2 -0.00015 0.00020 0.00098
Cu3 0.00008 -0.00006 -0.00002
Cu4 -0.00073 0.00024 -0.00087
Cu5 0.00090 -0.00048 -0.00048
Cu6 -0.00058 0.00001 0.00059
Cu7 0.00005 0.00062 -0.00094
Cu8 -0.00051 0.00024 -0.00085
Cu9 0.00134 0.00118 -0.00036
Cu10 0.00120 -0.00031 0.00152
In1 0.00010 -0.00057 -0.00098
In2 -0.00018 -0.00338 -0.00020
In3 -0.00015 -0.00158 -0.00080
In4 0.00051 -0.00159 0.00073
In5 0.00002 0.00039 0.00090
In6 0.00018 0.00162 -0.00020
In7 0.00006 0.00050 -0.00053
In8 -0.01201 0.00149 0.00045
In9 0.00058 0.00017 0.00014
In10 0.09189 -0.00129 0.00157

In10 moved by -0.00015 0.01500 0.00001; energy -145069.533921
Li1 -0.00005 0.00184 -0.00070
Li2 -0.00001 -0.00028 -0.00091
Li3 -0.00007 -0.00146 -0.00066
Li4 -0.00007 -0.00244 0.00181
Li5 0.00018 0.00062 0.00021
Li6 0.00041 0.00057 0.00055
Li7 -0.00027 0.00062 -0.00050
Li8 0.00035 0.00052 0.00121
Na1 0.00017 -0.00021 0.00032
Na2 -0.00019 -0.00007 0.00099
Na3 -0.00012 -0.00013 0.00015
Na4 0.00017 -0.00048 0.00066
Na5 0.00022 0.00061 -0.00003
Na6 0.00001 0.00054 -0.00039
Na7 -0.00016 0.00129 -0.00057
Na8 -0.00019 0.00148 -0.00092
P1 -0.00013 -0.00096 0.00203
P2 0.00005 0.00285 0.00182
P3 0.00023 0.00330 -0.00090
P4 -0.00008 0.00145 -0.00149
P5 0.00006 -0.00004 -0.00053
P6 0.00042 -0.00053 0.00143
P7 0.00020 0.00006 -0.00037
P8 0.00015 -0.00096 0.00072
P9 -0.00005 0.00053 -0.00083
P10 0.00002 -0.00141 -0.00154
P11 -0.00076 0.01621 -0.03720
P12 0.00027 -0.00284 -0.00139
Cu1 0.00011 -0.00110 0.00132
Cu2 -0.00017 -0.00060 0.00116
Cu3 0.00010 -0.00015 -0.00036
Cu4 -0.00044 -0.00052 -0.00063
Cu5 0.00085 -0.00076 -0.00062
Cu6 -0.00056 0.00035 0.00101
Cu7 0.00002 0.00084 -0.00090
Cu8 -0.00050 0.00016 -0.00117
Cu9 -0.00021 0.00172 -0.00207
Cu10 -0.00012 -0.00156 0.00046
In1 0.00000 0.00101 -0.00077
In2 -0.00021 -0.00454 0.00039
In3 -0.00004 -0.00066 -0.00157
In4 0.00001 0.04806 -0.03309
In5 0.00004 -0.00182 0.00151
In6 0.00002 0.00203 0.00048
In7 -0.00007 0.00084 0.00015
In8 -0.00047 0.02004 0.00866
In9 0.00051 0.00367 -0.00216
In10 0.00034 -0.08775 0.06518

In10 moved by 0.00015 -0.01500 -0.00001; energy -145069.533745
Li1 -0.00003 -0.00285 -0.00071
Li2 0.00002 -0.00087 -0.00091
Li3 -0.00007 0.00186 0.00134
Li4 -0.00008 0.00068 0.00145
Li5 0.00022 0.00073 0.00015
Li6 0.00049 -0.00012 0.00037
Li7 -0.00027 0.00071 0.00024
Li8 0.00047 -0.00021 -0.00055
Na1 0.00017 -0.00037 -0.00011
Na2 -0.00019 -0.00038 0.00055
Na3 -0.00012 -0.00080 0.00044
Na4 0.00016 0.00009 0.00130
Na5 0.00022 0.00059 -0.00038
Na6 0.00000 0.00085 -0.00064
Na7 -0.00017 0.00075 0.00332
Na8 -0.00015 0.00032 -0.00023
P1 -0.00061 0.00188 0.00108
P2 0.00001 0.00392 0.00158
P3 0.00023 0.00179 -0.00171
P4 -0.00013 0.00104 0.00092
P5 0.00003 0.00029 0.00108
P6 0.00058 0.00181 -0.00337
P7 0.00011 -0.00229 -0.00018
P8 0.00020 -0.00035 0.00112
P9 -0.00008 0.00094 -0.00005
P10 -0.00017 -0.00392 -0.00131
P11 0.00044 -0.02328 0.03336
P12 0.00032 0.00006 -0.00020
Cu1 -0.00002 0.00012 -0.00132
Cu2 -0.00009 0.00107 0.00083
Cu3 0.00010 0.00003 0.00030
Cu4 -0.00040 0.00091 -0.00109
Cu5 0.00121 -0.00023 -0.00024
Cu6 -0.00047 -0.00024 0.00021
Cu7 -0.00004 0.00047 -0.00096
Cu8 -0.00052 0.00034 -0.00051
Cu9 -0.00016 0.00070 0.00135
Cu10 0.00009 0.00090 0.00273
In1 -0.00006 -0.00210 -0.00124
In2 -0.00023 -0.00218 -0.00082
In3 0.00004 -0.00236 -0.00001
In4 -0.00049 -0.05285 0.03586
In5 -0.00009 0.00285 0.00025
In6 0.00006 0.00136 -0.00064
In7 -0.00008 0.00012 -0.00128
In8 0.00001 -0.01777 -0.00812
In9 0.00059 -0.00339 0.00237
In10 -0.00109 0.08932 -0.06565

In10 moved by -0.00002 -0.00004 0.01500; energy -145069.533816
Li1 -0.00002 -0.00042 -0.00190
Li2 0.00002 -0.00040 -0.00046
Li3 -0.00004 0.00033 0.00096
Li4 -0.00006 0.00147 0.00525
Li5 0.00018 0.00094 0.00015
Li6 0.00050 0.00017 0.00084
Li7 -0.00026 0.00041 -0.00085
Li8 0.00040 0.00071 -0.00009
Na1 0.00017 -0.00024 0.00049
Na2 -0.00018 0.00008 0.00129
Na3 -0.00012 -0.00003 -0.00027
Na4 0.00017 -0.00034 0.00144
Na5 0.00021 0.00030 0.00050
Na6 0.00001 0.00032 -0.00003
Na7 -0.00017 -0.00079 0.00965
Na8 -0.00017 0.00025 -0.00049
P1 -0.00045 0.00102 0.00040
P2 0.00003 0.00248 0.00067
P3 0.00023 0.00230 -0.00277
P4 -0.00011 -0.00131 -0.00114
P5 0.00002 0.00045 0.00051
P6 0.00049 -0.00174 0.00316
P7 0.00017 -0.00076 -0.00033
P8 0.00020 -0.00048 0.00042
P9 -0.00008 0.00102 -0.00145
P10 -0.00014 -0.00071 -0.00038
P11 -0.00074 -0.02754 0.05335
P12 0.00034 -0.00135 0.00073
Cu1 0.00005 -0.00044 -0.00041
Cu2 -0.00016 -0.00008 0.00063
Cu3 0.00012 -0.00006 -0.00040
Cu4 -0.00045 0.00064 -0.00109
Cu5 0.00102 -0.00066 -0.00058
Cu6 -0.00048 0.00005 0.00028
Cu7 -0.00001 0.00064 -0.00075
Cu8 -0.00049 0.00004 -0.00101
Cu9 -0.00020 -0.00252 0.00179
Cu10 -0.00019 0.00000 0.00174
In1 -0.00003 0.00031 0.00071
In2 -0.00022 -0.00293 0.00061
In3 0.00002 -0.00200 -0.00048
In4 -0.00046 -0.03381 0.02270
In5 -0.00004 -0.00037 0.00051
In6 0.00004 0.00192 0.00033
In7 -0.00010 0.00051 0.00097
In8 -0.00027 -0.00209 -0.00807
In9 0.00066 -0.00105 0.00020
In10 0.00058 0.06569 -0.08737

In10 moved by 0.00002 0.00004 -0.01500; energy -145069.533850
Li1 -0.00007 -0.00053 0.00046
Li2 0.00000 -0.00076 -0.00135
Li3 -0.00009 0.00014 -0.00021
Li4 -0.00009 -0.00326 -0.00201
Li5 0.00022 0.00040 0.00020
Li6 0.00040 0.00026 0.00009
Li7 -0.00028 0.00093 0.00059
Li8 0.00042 -0.00041 0.00074
Na1 0.00017 -0.00035 -0.00027
Na2 -0.00021 -0.00054 0.00025
Na3 -0.00012 -0.00090 0.00086
Na4 0.00017 -0.00003 0.00053
Na5 0.00022 0.00090 -0.00091
Na6 0.00000 0.00108 -0.00101
Na7 -0.00016 0.00290 -0.00709
Na8 -0.00017 0.00152 -0.00067
P1 -0.00030 -0.00007 0.00269
P2 0.00003 0.00430 0.00269
P3 0.00023 0.00279 0.00016
P4 -0.00009 0.00382 0.00054
P5 0.00007 -0.00014 0.00002
P6 0.00050 0.00307 -0.00505
P7 0.00014 -0.00148 -0.00023
P8 0.00015 -0.00082 0.00143
P9 -0.00004 0.00047 0.00056
P10 0.00000 -0.00462 -0.00245
P11 0.00049 0.02208 -0.05792
P12 0.00024 -0.00139 -0.00234
Cu1 0.00005 -0.00054 0.00041
Cu2 -0.00010 0.00056 0.00136
Cu3 0.00008 -0.00006 0.00034
Cu4 -0.00039 -0.00024 -0.00065
Cu5 0.00104 -0.00032 -0.00029
Cu6 -0.00054 0.00004 0.00095
Cu7 -0.00001 0.00067 -0.00109
Cu8 -0.00053 0.00047 -0.00067
Cu9 -0.00016 0.00488 -0.00247
Cu10 0.00015 -0.00072 0.00148
In1 -0.00003 -0.00138 -0.00269
In2 -0.00022 -0.00379 -0.00103
In3 -0.00001 -0.00108 -0.00111
In4 -0.00001 0.02985 -0.02128
In5 -0.00001 0.00123 0.00128
In6 0.00004 0.00144 -0.00050
In7 -0.00005 0.00045 -0.00209
In8 -0.00016 0.00361 0.00829
In9 0.00044 0.00124 0.00005
In10 -0.00144 -0.06572 0.08936
```

The force constants are Φ(iα, jβ) = −ΔF(jβ)/Δu(iα), with the forces at rest taken off. In the first cell the force on Li1 changes by -0.03441 eV/Å along its shift, so its spring that way is 0.03441/0.015 = 2.294 eV/Å² from this one sense. The two senses are averaged, and symmetry supplies the other atoms.

An exact Φ is symmetric, and each row sums to zero over the atoms, since moving the whole crystal costs nothing. The raw one is asymmetric by 8.3e-05 eV/Å² in root mean square and 0.0024 at most, and its sums miss zero by up to 0.0019. Both faults were taken out. That repair, weighted by the masses and applied to a mode's eigenvector, measures the mode's noise, which is taken as no less than the root-mean-square asymmetry divided by the mode's mean mass, weighted by the squared displacements. For the lowest mode its size is 8.45e-06 eV/Å²/amu, which is worth 521.47 × √8.45e-06 = 1.5 cm⁻¹. A mode whose frequency is under its own noise can't be told from zero.

Each site's own block of Φ gives the springs that hold it when all other atoms stand still, and the frequencies at which it would rattle alone:

| Site | Atoms | Principal springs (eV/Å²) | Lone frequencies (cm⁻¹) |
| --- | --- | --- | --- |
| Li1 | 1 | 1.41 2.29 3.04 | 235 300 345 |
| Li2 | 1 | 2.62 3.77 4.92 | 320 384 439 |
| Li3 | 1 | 1.23 1.94 2.13 | 219 276 289 |
| Li4 | 1 | 1.31 1.80 3.27 | 226 265 358 |
| Li5 | 1 | 2.61 3.65 4.75 | 320 378 432 |
| Li6 | 1 | 2.22 3.45 3.79 | 295 368 385 |
| Li7 | 1 | 1.10 1.26 3.00 | 208 222 343 |
| Li8 | 1 | 1.65 2.88 3.45 | 254 336 368 |
| Na1 | 1 | 1.80 1.97 3.11 | 146 153 192 |
| Na2 | 1 | 1.85 2.59 3.69 | 148 175 209 |
| Na3 | 1 | 1.55 2.28 3.10 | 136 164 192 |
| Na4 | 1 | 1.15 1.38 1.78 | 116 128 145 |
| Na5 | 1 | 1.64 2.19 2.51 | 139 161 172 |
| Na6 | 1 | 1.51 2.43 3.16 | 134 170 193 |
| Na7 | 1 | 2.31 2.40 3.16 | 165 168 193 |
| Na8 | 1 | 2.30 3.08 3.38 | 165 191 200 |
| P1 | 1 | 8.00 8.82 11.76 | 265 278 321 |
| P2 | 1 | 4.43 4.90 10.01 | 197 207 296 |
| P3 | 1 | 3.29 7.14 7.63 | 170 250 259 |
| P4 | 1 | 3.14 8.50 9.66 | 166 273 291 |
| P5 | 1 | 4.93 6.56 9.63 | 208 240 291 |
| P6 | 1 | 5.81 6.69 13.93 | 226 242 350 |
| P7 | 1 | 4.47 10.42 10.77 | 198 302 307 |
| P8 | 1 | 6.40 8.30 9.48 | 237 270 288 |
| P9 | 1 | 3.94 6.84 7.78 | 186 245 261 |
| P10 | 1 | 5.87 6.16 10.33 | 227 232 301 |
| P11 | 1 | 6.35 7.61 9.10 | 236 258 283 |
| P12 | 1 | 5.05 6.46 11.21 | 210 238 314 |
| Cu1 | 1 | 2.26 3.81 6.77 | 98 128 170 |
| Cu2 | 1 | 2.82 7.40 9.04 | 110 178 197 |
| Cu3 | 1 | 3.68 6.88 7.02 | 126 172 173 |
| Cu4 | 1 | 3.28 4.78 6.26 | 119 143 164 |
| Cu5 | 1 | 1.30 4.29 8.74 | 75 136 193 |
| Cu6 | 1 | 2.09 3.76 7.51 | 95 127 179 |
| Cu7 | 1 | 3.90 6.97 11.73 | 129 173 224 |
| Cu8 | 1 | 2.43 6.22 7.41 | 102 163 178 |
| Cu9 | 1 | 2.05 4.94 5.89 | 94 145 159 |
| Cu10 | 1 | 2.11 5.94 7.73 | 95 159 182 |
| In1 | 1 | 5.05 5.33 10.07 | 109 112 154 |
| In2 | 1 | 6.20 6.66 10.74 | 121 126 159 |
| In3 | 1 | 2.51 4.18 9.22 | 77 100 148 |
| In4 | 1 | 2.40 6.65 8.59 | 75 125 143 |
| In5 | 1 | 2.56 4.91 7.19 | 78 108 130 |
| In6 | 1 | 4.70 5.08 7.84 | 106 110 136 |
| In7 | 1 | 6.99 7.50 10.63 | 129 133 159 |
| In8 | 1 | 2.30 5.68 8.25 | 74 116 140 |
| In9 | 1 | 2.62 4.69 7.93 | 79 105 137 |
| In10 | 1 | 1.53 6.15 10.26 | 60 121 156 |

### The modes

Dividing Φ by the square roots of the two masses gives the dynamical matrix, whose eigenvalues are the squared frequencies. Three are the crystal's rigid translations, which leaves 141 optical modes. The matrix was first split by the point group's representations, so that each mode has a label however close two frequencies lie. By symmetry the optical modes are 141A, allowed in both Raman and infrared spectra.

For the highest mode the eigenvalue is 0.7921 eV/Å²/amu, and 521.47 × √0.7921 = 464.1 cm⁻¹. The number of atoms that take part is the inverse of the sum of the squares of their shares of the kinetic energy.

| Mode | cm⁻¹ | THz | Symmetry | Allowed in | Atoms taking part | Kinetic energy and motion |
| --- | --- | --- | --- | --- | --- | --- |
| 1 | 34.4 | 1.03 | A | Raman and infrared | 3.8 | In 83% |
| 2 | 40.4 | 1.21 | A | Raman and infrared | 10.3 | In 74%, Cu 17% |
| 3 | 46.8 | 1.40 | A | Raman and infrared | 16.6 | In 55%, Cu 31% |
| 4 | 48.3 | 1.45 | A | Raman and infrared | 13.5 | In 55%, Cu 31% |
| 5 | 50.3 | 1.51 | A | Raman and infrared | 7.9 | Cu 45%, In 42% |
| 6 | 52.0 | 1.56 | A | Raman and infrared | 14.4 | Cu 39%, In 38%, P 17% |
| 7 | 53.9 | 1.62 | A | Raman and infrared | 18.0 | In 46%, Cu 37% |
| 8 | 55.7 | 1.67 | A | Raman and infrared | 20.5 | In 52%, Cu 30% |
| 9 | 58.1 | 1.74 | A | Raman and infrared | 15.5 | In 60%, P 15%, Cu 15% |
| 10 | 58.4 | 1.75 | A | Raman and infrared | 11.7 | In 61%, Cu 23% |
| 11 | 59.1 | 1.77 | A | Raman and infrared | 15.9 | In 55%, Cu 28% |
| 12 | 61.2 | 1.83 | A | Raman and infrared | 12.3 | In 66%, Cu 19% |
| 13 | 62.9 | 1.89 | A | Raman and infrared | 18.1 | In 57%, Cu 26% |
| 14 | 67.2 | 2.01 | A | Raman and infrared | 10.4 | In 45%, Cu 44% |
| 15 | 69.3 | 2.08 | A | Raman and infrared | 17.0 | Cu 43%, In 39% |
| 16 | 70.8 | 2.12 | A | Raman and infrared | 11.9 | In 47%, Cu 41% |
| 17 | 71.0 | 2.13 | A | Raman and infrared | 7.8 | In 68%, Cu 18% |
| 18 | 72.2 | 2.16 | A | Raman and infrared | 7.2 | In 65%, Cu 26% |
| 19 | 75.9 | 2.28 | A | Raman and infrared | 11.6 | Cu 46%, In 43% |
| 20 | 76.8 | 2.30 | A | Raman and infrared | 14.1 | In 47%, Cu 38% |
| 21 | 78.5 | 2.35 | A | Raman and infrared | 15.9 | In 47%, Cu 34% |
| 22 | 80.6 | 2.42 | A | Raman and infrared | 10.8 | In 44%, Cu 36% |
| 23 | 81.7 | 2.45 | A | Raman and infrared | 11.2 | Cu 48%, In 28% |
| 24 | 84.4 | 2.53 | A | Raman and infrared | 15.0 | In 41%, Cu 37% |
| 25 | 86.7 | 2.60 | A | Raman and infrared | 4.3 | In 54%, Cu 32% |
| 26 | 88.7 | 2.66 | A | Raman and infrared | 14.2 | In 50%, Cu 39% |
| 27 | 89.0 | 2.67 | A | Raman and infrared | 11.3 | In 60%, Cu 28% |
| 28 | 89.3 | 2.68 | A | Raman and infrared | 8.4 | Cu 45%, In 33% |
| 29 | 90.4 | 2.71 | A | Raman and infrared | 15.2 | Cu 55%, In 29% |
| 30 | 91.9 | 2.76 | A | Raman and infrared | 15.7 | In 48%, Cu 33% |
| 31 | 94.5 | 2.83 | A | Raman and infrared | 15.8 | Cu 56%, In 28% |
| 32 | 95.5 | 2.86 | A | Raman and infrared | 12.4 | Cu 50%, In 38% |
| 33 | 98.7 | 2.96 | A | Raman and infrared | 5.1 | In 76%, Cu 17% |
| 34 | 102.2 | 3.06 | A | Raman and infrared | 7.0 | Cu 44%, In 43% |
| 35 | 103.7 | 3.11 | A | Raman and infrared | 5.7 | Cu 65%, In 16%, P 15% |
| 36 | 105.9 | 3.18 | A | Raman and infrared | 15.6 | Cu 42%, In 31%, Na 16% |
| 37 | 107.9 | 3.23 | A | Raman and infrared | 15.0 | In 50%, Cu 32% |
| 38 | 110.2 | 3.30 | A | Raman and infrared | 13.9 | Cu 47%, In 35% |
| 39 | 111.3 | 3.34 | A | Raman and infrared | 17.8 | Cu 41%, In 39% |
| 40 | 113.4 | 3.40 | A | Raman and infrared | 9.7 | Na 39%, Cu 25%, In 19% |
| 41 | 114.0 | 3.42 | A | Raman and infrared | 13.1 | Cu 33%, Na 28%, In 27% |
| 42 | 116.5 | 3.49 | A | Raman and infrared | 10.2 | Na 60%, Cu 15% |
| 43 | 118.4 | 3.55 | A | Raman and infrared | 11.0 | In 42%, Cu 33%, Na 19% |
| 44 | 119.1 | 3.57 | A | Raman and infrared | 14.2 | Cu 46%, In 29%, Na 17% |
| 45 | 121.8 | 3.65 | A | Raman and infrared | 10.0 | In 38%, Na 32%, Cu 21% |
| 46 | 123.7 | 3.71 | A | Raman and infrared | 7.2 | Cu 52%, In 25%, Na 16% |
| 47 | 125.5 | 3.76 | A | Raman and infrared | 10.4 | Cu 35%, In 31%, Na 17% |
| 48 | 128.1 | 3.84 | A | Raman and infrared | 12.5 | Na 48%, Cu 31% |
| 49 | 130.0 | 3.90 | A | Raman and infrared | 10.2 | Na 58%, Cu 24% |
| 50 | 131.2 | 3.93 | A | Raman and infrared | 13.9 | Cu 41%, Na 34% |
| 51 | 132.1 | 3.96 | A | Raman and infrared | 13.5 | Cu 42%, Na 29%, In 21% |
| 52 | 135.2 | 4.05 | A | Raman and infrared | 8.2 | Na 59%, Cu 22% |
| 53 | 135.5 | 4.06 | A | Raman and infrared | 2.7 | Na 73% |
| 54 | 137.6 | 4.13 | A | Raman and infrared | 14.8 | Na 35%, Cu 31%, In 26% |
| 55 | 138.7 | 4.16 | A | Raman and infrared | 18.7 | Na 37%, Cu 32%, In 21% |
| 56 | 140.0 | 4.20 | A | Raman and infrared | 16.0 | Cu 31%, Na 27%, In 21% |
| 57 | 143.8 | 4.31 | A | Raman and infrared | 13.9 | Cu 36%, Na 32%, P 16% |
| 58 | 144.3 | 4.33 | A | Raman and infrared | 10.4 | Na 65% |
| 59 | 145.5 | 4.36 | A | Raman and infrared | 6.4 | Na 81% |
| 60 | 149.6 | 4.48 | A | Raman and infrared | 11.6 | Na 40%, Cu 28%, P 17% |
| 61 | 152.7 | 4.58 | A | Raman and infrared | 11.9 | Cu 36%, Na 25%, In 20% |
| 62 | 155.6 | 4.66 | A | Raman and infrared | 11.0 | Na 52%, P 20%, Cu 15% |
| 63 | 156.7 | 4.70 | A | Raman and infrared | 14.4 | Na 43%, Cu 24%, P 21% |
| 64 | 158.4 | 4.75 | A | Raman and infrared | 2.5 | Na 85% |
| 65 | 161.4 | 4.84 | A | Raman and infrared | 11.6 | Cu 42%, Na 32% |
| 66 | 164.6 | 4.93 | A | Raman and infrared | 10.7 | Na 37%, P 27%, Cu 19% |
| 67 | 165.2 | 4.95 | A | Raman and infrared | 14.3 | Cu 43%, Na 21%, In 20% |
| 68 | 165.8 | 4.97 | A | Raman and infrared | 18.0 | Na 31%, In 29%, Cu 19% |
| 69 | 167.1 | 5.01 | A | Raman and infrared | 13.1 | Cu 31%, Na 28%, In 22% |
| 70 | 168.9 | 5.06 | A | Raman and infrared | 13.9 | Cu 35%, Na 29%, In 18% |
| 71 | 169.8 | 5.09 | A | Raman and infrared | 15.8 | Na 47%, In 21%, P 15% |
| 72 | 171.5 | 5.14 | A | Raman and infrared | 5.3 | Na 47%, P 31% |
| 73 | 175.4 | 5.26 | A | Raman and infrared | 14.7 | Na 41%, P 22%, Cu 17% |
| 74 | 176.1 | 5.28 | A | Raman and infrared | 15.1 | Cu 33%, Na 32%, In 20% |
| 75 | 178.5 | 5.35 | A | Raman and infrared | 11.2 | Na 63% |
| 76 | 180.7 | 5.42 | A | Raman and infrared | 14.5 | Cu 40%, Na 32% |
| 77 | 185.6 | 5.56 | A | Raman and infrared | 12.9 | Na 40%, P 25%, Cu 15% |
| 78 | 186.6 | 5.59 | A | Raman and infrared | 13.5 | Na 37%, Cu 25%, In 21% |
| 79 | 188.0 | 5.64 | A | Raman and infrared | 6.7 | Na 73% |
| 80 | 190.4 | 5.71 | A | Raman and infrared | 8.5 | Cu 48%, P 27%, Na 17% |
| 81 | 191.9 | 5.75 | A | Raman and infrared | 12.9 | Na 44%, P 23% |
| 82 | 196.0 | 5.88 | A | Raman and infrared | 9.9 | Cu 32%, Na 31%, P 22% |
| 83 | 200.3 | 6.00 | A | Raman and infrared | 10.4 | Na 38%, P 34%, Li 17% |
| 84 | 203.7 | 6.11 | A | Raman and infrared | 2.3 | Na 72% |
| 85 | 206.4 | 6.19 | A | Raman and infrared | 7.0 | Na 52%, P 22%, Li 20% |
| 86 | 208.3 | 6.25 | A | Raman and infrared | 7.1 | Na 57%, P 20% |
| 87 | 214.2 | 6.42 | A | Raman and infrared | 6.1 | Li 49%, Na 16%, P 16% |
| 88 | 218.1 | 6.54 | A | Raman and infrared | 11.4 | P 37%, Na 33%, Li 20% |
| 89 | 219.4 | 6.58 | A | Raman and infrared | 4.4 | Li 53%, P 20%, Na 17% |
| 90 | 224.1 | 6.72 | A | Raman and infrared | 1.5 | Li 83% |
| 91 | 225.6 | 6.76 | A | Raman and infrared | 8.3 | P 42%, Na 33%, Li 16% |
| 92 | 228.5 | 6.85 | A | Raman and infrared | 3.6 | P 56%, Na 29% |
| 93 | 236.1 | 7.08 | A | Raman and infrared | 4.9 | Li 50%, P 30%, Na 15% |
| 94 | 237.0 | 7.10 | A | Raman and infrared | 8.6 | P 53%, Li 24%; stretches Cu–P |
| 95 | 240.5 | 7.21 | A | Raman and infrared | 3.1 | P 63%, Li 18% |
| 96 | 241.9 | 7.25 | A | Raman and infrared | 4.7 | P 44%, Li 28%, Cu 25%; stretches Cu–P |
| 97 | 245.1 | 7.35 | A | Raman and infrared | 9.5 | P 50%, Li 33% |
| 98 | 246.4 | 7.39 | A | Raman and infrared | 7.4 | P 45%, Li 38% |
| 99 | 249.4 | 7.48 | A | Raman and infrared | 10.6 | P 44%, Li 37%, Cu 15%; stretches Cu–P |
| 100 | 250.6 | 7.51 | A | Raman and infrared | 11.4 | P 44%, Li 40% |
| 101 | 254.9 | 7.64 | A | Raman and infrared | 6.9 | P 44%, Li 36% |
| 102 | 255.1 | 7.65 | A | Raman and infrared | 6.2 | Li 42%, P 40% |
| 103 | 259.8 | 7.79 | A | Raman and infrared | 5.9 | P 50%, Li 32% |
| 104 | 261.0 | 7.82 | A | Raman and infrared | 5.0 | P 74%; stretches Cu–P |
| 105 | 262.0 | 7.85 | A | Raman and infrared | 6.1 | P 66%, Li 17% |
| 106 | 265.8 | 7.97 | A | Raman and infrared | 5.0 | P 77%; stretches Cu–P |
| 107 | 271.2 | 8.13 | A | Raman and infrared | 8.9 | P 65%, Li 18%; stretches Cu–P |
| 108 | 271.9 | 8.15 | A | Raman and infrared | 2.0 | P 76% |
| 109 | 277.8 | 8.33 | A | Raman and infrared | 3.4 | P 77% |
| 110 | 279.3 | 8.37 | A | Raman and infrared | 7.4 | P 69% |
| 111 | 282.2 | 8.46 | A | Raman and infrared | 13.4 | P 55%, Li 34% |
| 112 | 283.0 | 8.48 | A | Raman and infrared | 10.7 | P 54%, Li 33% |
| 113 | 283.1 | 8.49 | A | Raman and infrared | 2.0 | P 80% |
| 114 | 286.5 | 8.59 | A | Raman and infrared | 10.7 | P 57%, Li 29% |
| 115 | 291.3 | 8.73 | A | Raman and infrared | 8.9 | P 65%, Li 18%; stretches Cu–P |
| 116 | 293.1 | 8.79 | A | Raman and infrared | 9.2 | P 59%, Li 29%; stretches Cu–P |
| 117 | 302.2 | 9.06 | A | Raman and infrared | 4.0 | P 68%, Li 17% |
| 118 | 304.8 | 9.14 | A | Raman and infrared | 9.1 | P 44%, Li 43% |
| 119 | 308.7 | 9.25 | A | Raman and infrared | 9.3 | P 66%, Li 22%; stretches Cu–P |
| 120 | 309.0 | 9.26 | A | Raman and infrared | 3.1 | Li 60%, P 37% |
| 121 | 312.6 | 9.37 | A | Raman and infrared | 3.8 | P 77%; stretches Cu–P |
| 122 | 319.1 | 9.57 | A | Raman and infrared | 2.9 | P 80% |
| 123 | 323.9 | 9.71 | A | Raman and infrared | 7.1 | Li 63%, P 32% |
| 124 | 324.9 | 9.74 | A | Raman and infrared | 3.8 | P 43%, Li 41%, Cu 15%; stretches Cu–P |
| 125 | 329.3 | 9.87 | A | Raman and infrared | 9.2 | P 49%, Li 43%; stretches Cu–P |
| 126 | 330.9 | 9.92 | A | Raman and infrared | 6.3 | Li 46%, P 43%; stretches Cu–P |
| 127 | 335.3 | 10.05 | A | Raman and infrared | 4.3 | Li 48%, P 43%; stretches Cu–P |
| 128 | 337.4 | 10.12 | A | Raman and infrared | 6.4 | P 52%, Li 40%; stretches Cu–P |
| 129 | 351.1 | 10.53 | A | Raman and infrared | 4.0 | P 47%, Li 44%; stretches Cu–P |
| 130 | 355.5 | 10.66 | A | Raman and infrared | 1.8 | Li 86% |
| 131 | 365.8 | 10.97 | A | Raman and infrared | 2.6 | Li 63%, P 35% |
| 132 | 371.7 | 11.14 | A | Raman and infrared | 1.5 | Li 88% |
| 133 | 373.6 | 11.20 | A | Raman and infrared | 2.2 | P 68%, Cu 26%; stretches Cu–P |
| 134 | 375.3 | 11.25 | A | Raman and infrared | 2.5 | P 75%, Li 15%; stretches Cu–P |
| 135 | 382.2 | 11.46 | A | Raman and infrared | 1.8 | Li 85% |
| 136 | 386.9 | 11.60 | A | Raman and infrared | 2.2 | Li 87% |
| 137 | 402.2 | 12.06 | A | Raman and infrared | 1.4 | Li 87% |
| 138 | 416.0 | 12.47 | A | Raman and infrared | 1.8 | Li 77%, P 21% |
| 139 | 418.7 | 12.55 | A | Raman and infrared | 2.1 | Li 88% |
| 140 | 446.4 | 13.38 | A | Raman and infrared | 1.3 | Li 93% |
| 141 | 464.1 | 13.91 | A | Raman and infrared | 1.3 | Li 88% |

The eigenvectors of the lowest and highest modes follow, weighted by mass and of unit length, with one partner of any degenerate set:

| Atom | 34 cm⁻¹ (A) | 40 cm⁻¹ (A) | 47 cm⁻¹ (A) | 446 cm⁻¹ (A) | 464 cm⁻¹ (A) |
| --- | --- | --- | --- | --- | --- |
| Li1 | 0.000 0.025 -0.002 | -0.013 0.000 -0.001 | 0.010 -0.036 -0.035 | 0.000 -0.003 -0.007 | 0.000 0.000 0.002 |
| Li2 | 0.003 -0.032 0.011 | -0.026 0.000 -0.003 | 0.019 0.026 -0.031 | 0.005 -0.025 -0.013 | 0.937 -0.020 -0.070 |
| Li3 | 0.003 -0.041 0.001 | -0.027 0.001 -0.003 | 0.023 0.025 -0.007 | -0.004 -0.016 -0.008 | 0.002 0.000 0.000 |
| Li4 | 0.000 -0.016 0.013 | 0.024 -0.001 0.000 | 0.016 -0.024 0.022 | 0.000 -0.001 0.002 | 0.000 0.000 0.001 |
| Li5 | -0.001 -0.029 -0.022 | 0.011 0.001 0.000 | 0.017 -0.011 0.034 | 0.361 0.831 0.207 | -0.002 -0.006 -0.002 |
| Li6 | 0.002 -0.033 -0.013 | 0.015 0.003 -0.008 | 0.022 -0.001 -0.004 | 0.005 -0.048 0.011 | 0.002 0.008 -0.003 |
| Li7 | 0.000 -0.037 -0.045 | 0.048 -0.003 -0.006 | 0.008 -0.002 0.017 | 0.000 0.002 -0.010 | 0.000 0.000 0.001 |
| Li8 | -0.004 -0.009 -0.021 | 0.033 -0.022 -0.010 | -0.007 0.049 0.069 | -0.176 0.157 -0.101 | 0.001 -0.002 0.001 |
| Na1 | 0.003 -0.053 0.004 | -0.006 -0.001 0.000 | 0.044 0.016 -0.064 | 0.000 -0.002 0.002 | 0.020 0.001 0.004 |
| Na2 | 0.003 -0.054 -0.001 | -0.011 0.008 -0.004 | 0.026 0.030 -0.003 | 0.001 -0.001 0.000 | -0.041 -0.007 0.002 |
| Na3 | 0.002 -0.050 -0.009 | 0.032 -0.006 0.003 | 0.040 -0.040 -0.042 | 0.000 -0.002 -0.003 | 0.000 0.000 0.000 |
| Na4 | 0.004 -0.057 0.017 | -0.023 0.002 -0.003 | 0.055 -0.006 -0.039 | 0.000 -0.005 0.001 | 0.006 0.001 -0.001 |
| Na5 | 0.001 -0.065 -0.020 | 0.077 0.000 -0.002 | 0.028 -0.020 0.073 | 0.000 0.005 -0.005 | 0.000 0.000 0.000 |
| Na6 | 0.002 -0.053 -0.008 | 0.017 -0.005 -0.001 | 0.050 -0.023 0.044 | 0.004 -0.003 0.032 | 0.000 0.001 -0.001 |
| Na7 | 0.000 -0.053 0.053 | 0.096 0.002 -0.005 | 0.013 -0.017 0.084 | 0.000 0.002 0.001 | 0.000 0.000 0.001 |
| Na8 | -0.011 0.039 -0.018 | 0.038 -0.009 0.021 | -0.042 -0.010 0.024 | -0.001 -0.007 0.010 | 0.000 0.000 0.000 |
| P1 | 0.000 -0.057 0.004 | -0.062 -0.001 -0.027 | 0.016 0.060 0.026 | -0.005 0.020 -0.008 | -0.003 -0.003 0.011 |
| P2 | 0.005 -0.070 0.022 | -0.045 0.002 -0.005 | 0.046 0.060 -0.071 | -0.002 0.010 0.004 | -0.332 0.018 0.020 |
| P3 | 0.003 -0.051 0.006 | 0.015 -0.003 -0.002 | 0.058 0.002 0.082 | -0.001 0.001 -0.009 | 0.009 -0.001 -0.001 |
| P4 | 0.001 -0.052 -0.016 | 0.005 -0.006 -0.002 | 0.040 -0.063 -0.050 | 0.000 0.002 0.000 | -0.002 0.001 -0.002 |
| P5 | -0.001 0.025 0.013 | -0.041 -0.001 0.004 | 0.002 -0.091 -0.069 | 0.000 0.004 0.000 | -0.001 0.000 0.000 |
| P6 | 0.006 -0.085 0.062 | -0.079 0.008 -0.010 | 0.042 0.012 -0.098 | 0.002 0.026 0.011 | -0.002 0.003 0.001 |
| P7 | 0.002 -0.048 -0.038 | -0.011 -0.005 0.004 | 0.046 -0.032 0.042 | -0.106 -0.139 -0.012 | 0.001 0.001 0.000 |
| P8 | 0.002 -0.069 -0.038 | 0.023 -0.010 0.008 | 0.052 0.001 0.007 | 0.007 -0.019 -0.052 | -0.002 -0.001 0.000 |
| P9 | 0.001 -0.063 -0.032 | 0.065 0.001 -0.006 | 0.041 -0.026 -0.014 | 0.000 0.009 0.007 | 0.001 0.002 -0.001 |
| P10 | 0.000 -0.042 -0.029 | 0.131 0.007 -0.001 | 0.003 -0.007 0.055 | 0.000 -0.002 0.018 | 0.000 0.000 -0.001 |
| P11 | -0.001 -0.033 0.056 | 0.161 -0.002 -0.010 | -0.016 0.026 0.093 | 0.000 -0.005 -0.001 | 0.000 0.000 -0.001 |
| P12 | -0.012 -0.015 -0.023 | 0.062 -0.020 0.002 | -0.047 0.042 0.074 | 0.029 -0.062 0.026 | -0.003 0.000 0.000 |
| Cu1 | 0.008 -0.110 0.071 | -0.149 0.014 -0.013 | 0.047 0.041 -0.205 | 0.000 -0.001 0.001 | 0.006 -0.001 0.000 |
| Cu2 | 0.004 -0.105 0.011 | -0.031 0.005 -0.007 | 0.071 -0.036 0.015 | 0.032 -0.108 -0.024 | -0.001 0.000 0.000 |
| Cu3 | 0.001 -0.043 -0.016 | -0.002 -0.005 0.000 | 0.056 -0.126 -0.102 | 0.000 0.000 0.000 | 0.001 0.000 0.000 |
| Cu4 | 0.013 -0.066 0.001 | -0.130 0.020 0.006 | 0.028 -0.006 -0.112 | 0.000 0.002 0.001 | 0.000 0.001 0.001 |
| Cu5 | -0.021 -0.007 -0.059 | 0.065 -0.161 0.102 | -0.072 0.295 -0.118 | -0.005 -0.004 -0.003 | -0.001 -0.001 -0.003 |
| Cu6 | 0.013 -0.100 -0.049 | -0.015 -0.001 0.027 | 0.047 0.039 0.007 | -0.013 -0.091 -0.015 | 0.002 0.002 0.000 |
| Cu7 | 0.003 -0.093 0.010 | -0.105 0.003 -0.004 | 0.037 0.080 -0.018 | 0.001 0.001 0.001 | 0.001 0.002 0.001 |
| Cu8 | 0.001 -0.089 -0.055 | 0.031 -0.003 0.001 | 0.075 -0.085 0.112 | -0.035 0.033 -0.002 | 0.001 -0.001 0.000 |
| Cu9 | -0.001 -0.079 -0.046 | 0.208 -0.001 -0.011 | -0.009 0.017 0.137 | 0.000 0.001 -0.002 | 0.000 0.000 0.000 |
| Cu10 | -0.019 0.043 -0.062 | 0.177 -0.029 -0.003 | -0.071 -0.023 0.211 | 0.009 0.006 0.010 | -0.001 0.000 0.000 |
| In1 | 0.014 -0.148 0.074 | -0.191 0.025 -0.008 | 0.072 0.064 -0.194 | 0.000 -0.007 0.001 | -0.055 -0.003 0.003 |
| In2 | 0.006 -0.098 0.015 | 0.016 -0.006 0.001 | 0.121 0.015 -0.007 | 0.000 -0.001 0.000 | 0.000 -0.002 -0.001 |
| In3 | -0.003 -0.003 0.015 | -0.222 0.016 0.023 | -0.101 0.049 -0.090 | -0.001 -0.002 -0.001 | 0.000 0.000 0.000 |
| In4 | 0.011 0.123 0.020 | -0.403 0.014 -0.021 | -0.164 -0.034 -0.207 | 0.000 0.001 -0.002 | 0.000 0.000 0.000 |
| In5 | 0.006 0.050 0.021 | -0.422 0.008 0.000 | -0.192 -0.038 -0.206 | 0.000 -0.004 0.001 | 0.000 0.000 0.000 |
| In6 | -0.008 0.116 0.033 | -0.088 0.004 0.021 | -0.025 -0.172 -0.077 | 0.000 0.001 0.002 | 0.000 0.000 0.000 |
| In7 | 0.004 -0.134 -0.097 | 0.143 0.005 -0.013 | 0.081 -0.050 0.036 | -0.001 -0.002 -0.003 | 0.000 0.000 0.000 |
| In8 | -0.025 0.371 -0.233 | 0.288 0.022 -0.049 | -0.101 -0.009 0.288 | 0.000 0.002 0.002 | 0.000 0.000 0.000 |
| In9 | -0.010 0.211 -0.166 | 0.263 0.026 -0.004 | -0.069 -0.154 0.165 | 0.000 -0.004 -0.002 | 0.000 0.000 0.000 |
| In10 | -0.003 0.484 0.481 | 0.350 0.028 0.004 | -0.045 0.217 0.257 | 0.000 0.000 -0.001 | 0.000 0.000 0.000 |

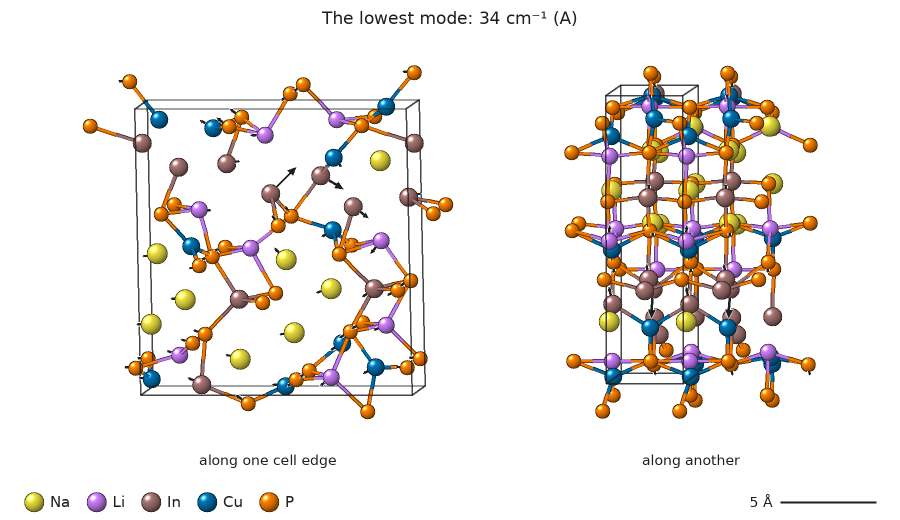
The lowest mode of polymorph S4 of Na4Li4In5Cu5P6, at 34 cm⁻¹ (A). Its kinetic energy and motion: In 83%. The arrows give the atoms' displacements, much enlarged and seen along two edges of the cell. Those under 15% of the largest are left out.

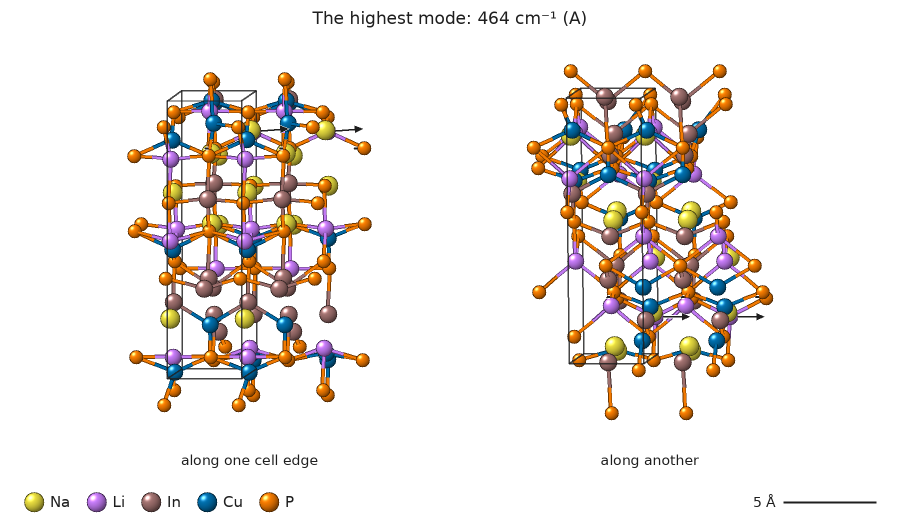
The highest mode of polymorph S4 of Na4Li4In5Cu5P6, at 464 cm⁻¹ (A). Its kinetic energy and motion: Li 88%. The arrows give the atoms' displacements, much enlarged and seen along two edges of the cell. Those under 15% of the largest are left out.

### Convergence and error bars

To test the settings, a mode was frozen in, by 0.03 Å for the atom that moves most, in both senses. The table has its normal coordinate Q in Å √amu, and the returned forces projected on it, in eV/(Å √amu). The frequency is 521.47 times the root of (F₋ − F₊)/2Q.

| Mode | k-mesh | Cutoff (eV) | Q | F₊ | F₋ | cm⁻¹ |
| --- | --- | --- | --- | --- | --- | --- |
| 34 cm⁻¹ (A) | 9×3×3 | 500 | 0.47146 | -0.002057 | 0.002056 | 34.44 |
| 34 cm⁻¹ (A) | 13×4×4 | 500 | 0.47146 | -0.003252 | 0.000866 | 34.46 |
| 34 cm⁻¹ (A) | 9×3×3 | 650 | 0.47146 | -0.002050 | 0.002063 | 34.44 |
| 464 cm⁻¹ (A) | 9×3×3 | 500 | 0.08407 | -0.067067 | 0.066206 | 464.25 |
| 464 cm⁻¹ (A) | 13×4×4 | 500 | 0.08407 | -0.067290 | 0.066014 | 464.31 |
| 464 cm⁻¹ (A) | 9×3×3 | 650 | 0.08407 | -0.067071 | 0.066210 | 464.27 |

So the mode at 34 cm⁻¹ (A) moves by 0.02 for the finer mesh, 0.00 for the higher cutoff, 0.02 for freezing the mode in place of single atoms and 0.03 for the noise in the force constants, which add in quadrature to ±0.1 cm⁻¹.

So the mode at 464 cm⁻¹ (A) moves by 0.05 for the finer mesh, 0.01 for the higher cutoff, 0.15 for freezing the mode in place of single atoms and 0.00 for the noise in the force constants, which add in quadrature to ±0.2 cm⁻¹.

The error bars are numerical, and rounded up. They leave out the functional's own error, which is usually the larger, and all effects of temperature.

### Against the learned potential

The search for structures calculated the same modes in its learned interatomic potential, which is neither PET-MAD nor PET-OMat, and returned the frequencies in the last column.

| Place | DFT (cm⁻¹) | Potential (cm⁻¹) |
| --- | --- | --- |
| 1 | 34 | 33 |
| 2 | 40 | 39 |
| 3 | 47 | 46 |
| 4 | 48 | 48 |
| 5 | 50 | 50 |
| 6 | 52 | 51 |
| 7 | 54 | 53 |
| 8 | 56 | 55 |
| 9 | 58 | 56 |
| 10 | 58 | 57 |
| 11 | 59 | 58 |
| 12 | 61 | 59 |
| 13 | 63 | 62 |
| 14 | 67 | 64 |
| 15 | 69 | 67 |
| 16 | 71 | 69 |
| 17 | 71 | 69 |
| 18 | 72 | 70 |
| 19 | 76 | 73 |
| 20 | 77 | 74 |
| 21 | 78 | 76 |
| 22 | 81 | 78 |
| 23 | 82 | 79 |
| 24 | 84 | 83 |
| 25 | 87 | 85 |
| 26 | 89 | 86 |
| 27 | 89 | 87 |
| 28 | 89 | 88 |
| 29 | 90 | 89 |
| 30 | 92 | 89 |
| 31 | 94 | 91 |
| 32 | 95 | 96 |
| 33 | 99 | 98 |
| 34 | 102 | 100 |
| 35 | 104 | 102 |
| 36 | 106 | 103 |
| 37 | 108 | 105 |
| 38 | 110 | 106 |
| 39 | 111 | 110 |
| 40 | 113 | 112 |
| 41 | 114 | 113 |
| 42 | 116 | 115 |
| 43 | 118 | 116 |
| 44 | 119 | 117 |
| 45 | 122 | 118 |
| 46 | 124 | 122 |
| 47 | 126 | 123 |
| 48 | 128 | 125 |
| 49 | 130 | 126 |
| 50 | 131 | 129 |
| 51 | 132 | 131 |
| 52 | 135 | 132 |
| 53 | 135 | 135 |
| 54 | 138 | 136 |
| 55 | 139 | 136 |
| 56 | 140 | 137 |
| 57 | 144 | 143 |
| 58 | 144 | 143 |
| 59 | 146 | 144 |
| 60 | 150 | 147 |
| 61 | 153 | 150 |
| 62 | 156 | 154 |
| 63 | 157 | 155 |
| 64 | 158 | 157 |
| 65 | 161 | 158 |
| 66 | 165 | 161 |
| 67 | 165 | 162 |
| 68 | 166 | 163 |
| 69 | 167 | 165 |
| 70 | 169 | 167 |
| 71 | 170 | 168 |
| 72 | 171 | 170 |
| 73 | 175 | 171 |
| 74 | 176 | 174 |
| 75 | 179 | 177 |
| 76 | 181 | 178 |
| 77 | 186 | 181 |
| 78 | 187 | 185 |
| 79 | 188 | 188 |
| 80 | 190 | 189 |
| 81 | 192 | 190 |
| 82 | 196 | 193 |
| 83 | 200 | 198 |
| 84 | 204 | 199 |
| 85 | 206 | 204 |
| 86 | 208 | 206 |
| 87 | 214 | 214 |
| 88 | 218 | 216 |
| 89 | 219 | 219 |
| 90 | 224 | 220 |
| 91 | 226 | 223 |
| 92 | 228 | 227 |
| 93 | 236 | 230 |
| 94 | 237 | 240 |
| 95 | 241 | 242 |
| 96 | 242 | 243 |
| 97 | 245 | 245 |
| 98 | 246 | 246 |
| 99 | 249 | 249 |
| 100 | 251 | 251 |
| 101 | 255 | 255 |
| 102 | 255 | 258 |
| 103 | 260 | 259 |
| 104 | 261 | 262 |
| 105 | 262 | 264 |
| 106 | 266 | 268 |
| 107 | 271 | 271 |
| 108 | 272 | 274 |
| 109 | 278 | 278 |
| 110 | 279 | 281 |
| 111 | 282 | 281 |
| 112 | 283 | 282 |
| 113 | 283 | 286 |
| 114 | 287 | 287 |
| 115 | 291 | 292 |
| 116 | 293 | 297 |
| 117 | 302 | 304 |
| 118 | 305 | 304 |
| 119 | 309 | 305 |
| 120 | 309 | 307 |
| 121 | 313 | 310 |
| 122 | 319 | 321 |
| 123 | 324 | 324 |
| 124 | 325 | 326 |
| 125 | 329 | 327 |
| 126 | 331 | 331 |
| 127 | 335 | 335 |
| 128 | 337 | 337 |
| 129 | 351 | 348 |
| 130 | 355 | 356 |
| 131 | 366 | 360 |
| 132 | 372 | 362 |
| 133 | 374 | 373 |
| 134 | 375 | 376 |
| 135 | 382 | 382 |
| 136 | 387 | 392 |
| 137 | 402 | 401 |
| 138 | 416 | 413 |
| 139 | 419 | 419 |
| 140 | 446 | 441 |
| 141 | 464 | 460 |

Paired in order of frequency, the learned potential's 141 optical modes differ from DFT's by 2 cm⁻¹ in root mean square, and by 10 at most. Above 100 cm⁻¹ the potential is 0.8% lower at the median. Its lowest is 33 cm⁻¹ and its highest 460. Each method is on its own relaxed cell.

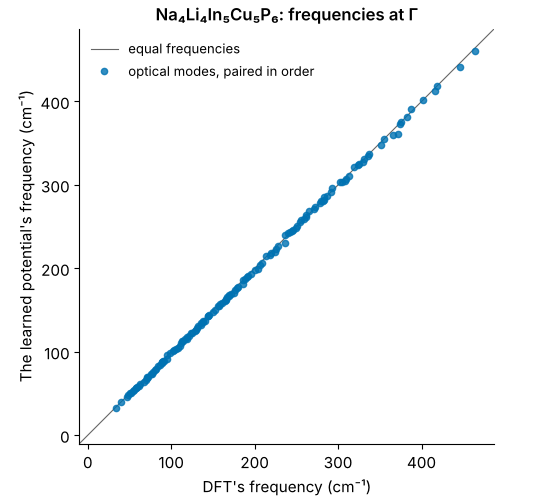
The optical frequencies at Γ of polymorph S4 of Na4Li4In5Cu5P6, in the learned potential against DFT, paired in order of frequency and not by symmetry. An imaginary frequency is drawn as negative.

```
Our DFT code, r²SCAN+rVV10, a relaxation of the cell and the atoms: 48 atoms (P1 at rest), 9×3×3 k-points, 500 eV, 20 s on one NVIDIA H100 GPU
Our DFT code, r²SCAN+rVV10, the forces and stress at rest: 48 atoms (P1 at rest), 9×3×3 k-points, 500 eV, 8 s on one NVIDIA H100 GPU
Our DFT code, r²SCAN+rVV10, the forces of a displaced cell: 48 atoms (P1 at rest), 9×3×3 k-points, 500 eV, 8 s (median of 288 runs) on one NVIDIA H100 GPU
Our DFT code, r²SCAN+rVV10, the forces of a frozen mode: 48 atoms (P1 at rest), 9×3×3 k-points, 500 eV, 8 s (median of 4 runs) on one NVIDIA H100 GPU
Our DFT code, r²SCAN+rVV10, the forces of a frozen mode: 48 atoms (P1 at rest), 13×4×4 k-points, 500 eV, 15 s (median of 4 runs) on one NVIDIA H100 GPU
Our DFT code, r²SCAN+rVV10, the forces of a frozen mode: 48 atoms (P1 at rest), 9×3×3 k-points, 650 eV, 10 s (median of 4 runs) on one NVIDIA H100 GPU
```

### Limits

Only Γ was calculated, so these modes say nothing of distortions that enlarge the cell. They are harmonic, at 0 K.

## The vibrations under pressure: polymorph S4 of Na4Li4In5Cu5P6

The state of this polymorph that was run is S3.

The modes are from r²SCAN+rVV10, in our DFT code. The log of the vibrations tells of the occupations.

Pressure shortens bonds and usually raises their frequencies, and a mode that falls instead may point to a coming distortion. The elastic constants and the atoms' shifts under strain, from strained cells, gave the cell and the atoms for a small pressure of each sign. Each of those cells then had its force constants calculated as the relaxed one had, by displacements of 0.015 Å in r²SCAN+rVV10, in our DFT code.

The relaxed cell was strained in each of the six ways, in both senses, with the atoms held at their fractional places. The stress in GPa, positive in tension, and the forces in eV/Å are from r²SCAN+rVV10 on a mesh of 10×3×3 k-points. Shears are engineering strains, and tensors are listed as xx, yy, zz, yz, xz and xy. Our DFT code returned:

```
strain xx +1%
stress 1.3291 0.3944 0.2666 -0.0096 -0.0076 0.0021
Li1 -0.00034 -0.00862 0.00384
Li2 -0.00016 0.02768 -0.00266
Li3 0.00014 -0.02215 0.00228
Li4 -0.00109 0.01052 -0.00599
Li5 -0.00139 0.01638 -0.00071
Li6 0.00008 0.01779 -0.00240
Li7 -0.00017 0.00404 -0.00759
Li8 -0.00354 0.01500 -0.01453
Na1 0.00143 0.01010 -0.00709
Na2 0.00054 -0.00101 -0.01017
Na3 -0.00100 0.00364 -0.00893
Na4 0.00017 -0.00758 0.00234
Na5 0.00003 -0.00217 0.01632
Na6 -0.00027 -0.00528 0.01389
Na7 -0.00029 -0.00620 0.01532
Na8 -0.00299 -0.00017 0.00169
P1 -0.02320 0.00562 -0.06770
P2 0.00053 -0.02746 0.00549
P3 0.00064 -0.06160 -0.00666
P4 -0.00082 -0.02363 0.02961
P5 -0.00239 -0.05432 0.01112
P6 0.00755 -0.04825 0.01852
P7 0.00707 -0.00870 -0.00467
P8 -0.00059 -0.01729 -0.05186
P9 -0.00011 -0.07222 -0.01276
P10 -0.00131 -0.01826 0.02659
P11 -0.00194 0.00336 0.03007
P12 -0.02728 0.02281 0.03244
Cu1 -0.00257 -0.00310 0.01469
Cu2 -0.00529 0.02159 0.01830
Cu3 0.00130 0.01716 -0.01789
Cu4 0.00176 -0.02401 0.01730
Cu5 0.03639 -0.00804 0.02807
Cu6 0.03123 0.02490 -0.02517
Cu7 -0.01402 -0.01563 0.01926
Cu8 -0.00513 0.00867 0.00316
Cu9 0.00013 0.00165 -0.02070
Cu10 0.00081 -0.01596 -0.05142
In1 -0.00156 -0.00296 -0.03182
In2 0.00064 0.04087 0.00342
In3 0.00451 0.04212 0.03023
In4 0.00181 -0.09791 -0.00703
In5 -0.00161 0.10552 0.01090
In6 0.00102 0.04683 -0.00639
In7 0.00327 0.05176 0.02227
In8 -0.00437 0.08844 0.01615
In9 0.00146 -0.06387 0.03352
In10 0.00092 0.02991 -0.06262

strain xx -1%
stress -1.4843 -0.3069 -0.3103 -0.0054 0.0029 -0.0015
Li1 -0.00006 0.01497 0.02901
Li2 0.00112 -0.02067 -0.00232
Li3 0.00052 -0.02511 -0.05388
Li4 0.00090 -0.00726 0.01661
Li5 0.00039 0.03628 -0.01488
Li6 0.00057 0.03100 -0.01454
Li7 -0.00007 -0.00766 0.00746
Li8 0.00384 0.01082 -0.01575
Na1 -0.00119 -0.00737 0.00341
Na2 -0.00132 0.00977 -0.00053
Na3 0.00071 0.00293 0.01697
Na4 -0.00010 -0.02436 -0.00829
Na5 0.00042 -0.00882 0.00867
Na6 0.00090 -0.01074 0.01583
Na7 -0.00008 0.01003 -0.00490
Na8 0.00332 -0.00473 0.00168
P1 0.03819 -0.06025 0.12472
P2 -0.00045 0.03036 0.02218
P3 0.00057 0.08849 -0.01035
P4 0.00042 0.02458 -0.03888
P5 0.00325 0.01080 -0.01959
P6 0.00250 0.03522 0.06117
P7 0.00207 0.08893 0.07706
P8 0.00258 -0.01181 0.02309
P9 0.00087 0.05549 -0.00987
P10 -0.00013 0.01617 -0.05452
P11 0.00044 0.02827 -0.04688
P12 0.03833 -0.04487 -0.01051
Cu1 -0.00015 0.00571 -0.01416
Cu2 -0.00329 -0.07748 -0.02435
Cu3 -0.00157 -0.02954 0.01543
Cu4 -0.00156 0.01947 -0.03977
Cu5 -0.03968 -0.00327 -0.01734
Cu6 -0.04014 -0.01185 0.01292
Cu7 0.01118 0.03684 -0.03285
Cu8 0.00001 -0.03742 -0.03144
Cu9 -0.00198 -0.03263 0.01228
Cu10 -0.00030 0.03506 0.02929
In1 -0.00040 -0.00434 0.01606
In2 -0.00026 -0.06876 -0.01432
In3 -0.01181 0.01611 -0.02049
In4 0.00127 -0.01261 -0.07644
In5 -0.00086 0.08254 -0.00522
In6 -0.00090 -0.03547 0.01143
In7 -0.00778 -0.05189 0.03403
In8 -0.00233 0.00782 -0.03959
In9 0.00405 -0.01068 0.02863
In10 -0.00198 -0.08808 0.05373

strain yy +1%
stress 0.3135 1.1087 0.3655 0.0097 -0.0072 0.0186
Li1 -0.00031 -0.01597 0.02103
Li2 -0.00170 -0.00845 -0.00952
Li3 0.00082 -0.03817 -0.01910
Li4 -0.00042 -0.02602 0.01128
Li5 0.00489 0.01137 -0.01081
Li6 0.00361 0.00888 -0.02792
Li7 0.00020 -0.02355 0.00111
Li8 -0.00390 0.02499 -0.01248
Na1 0.00029 0.01698 -0.00179
Na2 -0.00273 0.01442 0.00131
Na3 -0.00050 0.02551 0.00634
Na4 0.00021 -0.02389 -0.01089
Na5 0.00017 -0.00251 0.01601
Na6 0.00055 0.00220 0.01281
Na7 -0.00040 0.03496 0.00357
Na8 0.00447 -0.02336 0.00269
P1 -0.00268 -0.03637 -0.02475
P2 -0.00011 0.00633 0.04631
P3 0.00030 -0.06330 -0.01323
P4 0.00030 -0.02272 -0.00439
P5 -0.00115 -0.01356 -0.00747
P6 0.00359 -0.02417 0.10316
P7 0.00336 0.08551 0.04460
P8 0.01059 0.01087 -0.04986
P9 -0.00134 -0.10344 -0.01412
P10 -0.00080 0.00898 -0.02909
P11 -0.00030 0.11988 -0.00457
P12 -0.00287 -0.00954 0.01258
Cu1 -0.00109 0.02708 0.01119
Cu2 -0.00469 -0.05890 -0.01100
Cu3 -0.00115 -0.00004 -0.00128
Cu4 -0.00622 -0.00229 -0.00593
Cu5 0.01030 -0.00854 0.02637
Cu6 -0.00004 0.00641 -0.01927
Cu7 -0.00309 0.01156 -0.00016
Cu8 -0.00283 -0.03708 -0.02151
Cu9 0.00016 -0.05161 0.00634
Cu10 0.00258 0.06547 -0.00625
In1 0.00004 0.00534 -0.04066
In2 -0.00005 -0.00165 -0.00872
In3 -0.00560 0.03412 0.01858
In4 0.00168 -0.03843 -0.07514
In5 -0.00284 0.11762 0.01708
In6 0.00159 0.02332 -0.01444
In7 0.00005 0.01479 0.04790
In8 -0.00255 0.05008 -0.02681
In9 0.00127 -0.04164 0.03799
In10 -0.00170 -0.05154 0.02287

strain yy -1%
stress -0.3897 -1.0665 -0.4132 -0.0242 0.0026 -0.0192
Li1 -0.00010 0.02217 0.01062
Li2 0.00288 0.02138 0.00682
Li3 -0.00014 -0.00880 -0.03065
Li4 0.00021 0.03058 -0.00201
Li5 -0.00628 0.03981 -0.00291
Li6 -0.00293 0.03963 0.01230
Li7 -0.00046 0.02205 -0.00140
Li8 0.00416 0.00095 -0.01902
Na1 -0.00011 -0.01163 -0.00270
Na2 0.00203 -0.00964 -0.01240
Na3 0.00022 -0.02276 0.00195
Na4 -0.00015 -0.00854 0.00491
Na5 0.00024 -0.00478 0.00931
Na6 0.00009 -0.02141 0.01583
Na7 0.00005 -0.03679 0.00741
Na8 -0.00439 0.02045 0.00156
P1 0.01854 -0.01320 0.07296
P2 0.00018 -0.00436 -0.02272
P3 0.00093 0.08189 -0.00356
P4 -0.00080 0.02173 0.00107
P5 0.00217 -0.03398 0.00027
P6 0.00657 0.00303 -0.03446
P7 0.00601 -0.01560 0.01928
P8 -0.00907 -0.04188 0.01761
P9 0.00215 0.08080 -0.00879
P10 -0.00069 -0.01209 0.00935
P11 -0.00123 -0.10240 -0.00401
P12 0.01296 -0.01131 0.01389
Cu1 -0.00167 -0.01902 -0.00800
Cu2 -0.00396 0.01861 0.01327
Cu3 0.00103 -0.00717 -0.00755
Cu4 0.00685 -0.00540 -0.01460
Cu5 -0.01254 -0.00908 -0.01743
Cu6 -0.00844 0.00489 0.00560
Cu7 -0.00131 0.00420 -0.00742
Cu8 -0.00244 0.01633 0.00133
Cu9 -0.00205 0.03305 -0.02260
Cu10 -0.00223 -0.05306 -0.02115
In1 -0.00166 -0.01212 0.02457
In2 0.00048 -0.01850 -0.00017
In3 -0.00185 0.02921 -0.00786
In4 0.00142 -0.07692 -0.00205
In5 0.00061 0.07012 -0.01105
In6 -0.00165 -0.00257 0.01951
In7 -0.00457 -0.00795 0.00605
In8 -0.00434 0.05061 0.00789
In9 0.00453 -0.04015 0.02297
In10 0.00074 -0.00039 -0.04185

strain zz +1%
stress 0.2551 0.4338 1.1154 0.0145 -0.0095 -0.0023
Li1 -0.00005 0.00615 -0.00791
Li2 0.00088 0.01190 0.00568
Li3 0.00014 -0.02761 0.00021
Li4 0.00003 -0.00568 -0.00832
Li5 -0.00130 0.03827 0.01155
Li6 -0.01064 0.02663 -0.01306
Li7 -0.00041 -0.01378 -0.02562
Li8 0.00265 0.01564 -0.01190
Na1 0.00076 0.00830 0.00458
Na2 0.00297 -0.00121 -0.02985
Na3 -0.00046 0.00082 0.01682
Na4 -0.00007 -0.02813 -0.00291
Na5 0.00004 0.00218 0.01433
Na6 0.00007 -0.00659 -0.00538
Na7 -0.00012 -0.00198 0.01799
Na8 -0.00341 -0.00254 0.02549
P1 0.01523 -0.08201 -0.04717
P2 -0.00102 0.03684 -0.01470
P3 0.00102 0.01485 0.00833
P4 -0.00078 -0.00474 -0.02137
P5 -0.00031 0.03767 0.02333
P6 0.00600 -0.03793 -0.06557
P7 0.00496 0.05671 0.04727
P8 0.00646 0.00446 -0.04142
P9 0.00550 -0.01505 -0.02735
P10 -0.00063 0.04723 0.02969
P11 -0.00153 0.01611 0.07161
P12 0.00371 -0.01961 0.01123
Cu1 -0.00206 0.00394 0.00900
Cu2 -0.00419 -0.03873 0.01139
Cu3 0.00040 -0.02398 -0.00089
Cu4 0.00091 -0.00145 -0.01163
Cu5 -0.01521 0.01132 0.02691
Cu6 0.00524 0.00715 0.00497
Cu7 -0.00030 -0.00108 -0.04223
Cu8 -0.00428 -0.02809 -0.01654
Cu9 -0.00042 -0.01493 -0.01296
Cu10 0.00048 0.03276 -0.00368
In1 -0.00174 -0.00371 0.00462
In2 0.00026 -0.05496 0.00245
In3 -0.00373 0.03056 0.03458
In4 0.00235 -0.02679 0.06127
In5 -0.00134 0.06293 0.00597
In6 -0.00047 0.03318 0.05360
In7 -0.00426 -0.04198 0.02376
In8 -0.00330 0.05202 -0.05529
In9 0.00244 -0.07160 -0.00614
In10 -0.00046 -0.00349 -0.05474

strain zz -1%
stress -0.3222 -0.3436 -1.2320 -0.0365 0.0056 0.0033
Li1 -0.00038 -0.00300 0.04157
Li2 0.00000 -0.00212 -0.00919
Li3 0.00057 -0.02165 -0.05077
Li4 -0.00025 0.00678 0.02047
Li5 0.00036 0.01103 -0.02778
Li6 0.01209 0.01825 -0.00470
Li7 0.00017 0.00806 0.02676
Li8 -0.00257 0.01253 -0.01829
Na1 -0.00056 -0.00563 -0.00964
Na2 -0.00386 0.01067 0.02158
Na3 0.00015 0.00695 -0.01169
Na4 0.00015 -0.00408 -0.00321
Na5 0.00041 -0.01367 0.01072
Na6 0.00061 -0.00879 0.03726
Na7 -0.00026 0.00622 -0.00831
Na8 0.00396 -0.00255 -0.02418
P1 -0.00189 0.03551 0.09825
P2 0.00125 -0.03782 0.04994
P3 0.00015 0.00454 -0.02625
P4 0.00043 -0.00002 0.02121
P5 0.00134 -0.09225 -0.03739
P6 0.00413 0.02375 0.15366
P7 0.00445 0.01769 0.02162
P8 -0.00524 -0.04136 0.00776
P9 -0.00514 -0.00721 0.00524
P10 -0.00087 -0.05732 -0.05924
P11 0.00006 0.01165 -0.08649
P12 0.00524 0.00130 0.00896
Cu1 -0.00076 0.00371 -0.00437
Cu2 -0.00479 -0.01019 -0.01623
Cu3 -0.00062 0.02005 -0.00755
Cu4 -0.00068 -0.00600 -0.00542
Cu5 0.01503 -0.02965 -0.01827
Cu6 -0.01204 0.01210 -0.01573
Cu7 -0.00436 0.01965 0.04203
Cu8 -0.00119 0.00578 -0.00836
Cu9 -0.00144 -0.01163 -0.00171
Cu10 0.00003 -0.02120 -0.02067
In1 -0.00025 -0.00489 -0.03215
In2 0.00015 0.04027 -0.01615
In3 -0.00286 0.02919 -0.02360
In4 0.00074 -0.09074 -0.15461
In5 -0.00089 0.13140 0.00172
In6 0.00068 -0.01893 -0.05752
In7 -0.00018 0.05433 0.03600
In8 -0.00358 0.05190 0.04081
In9 0.00307 -0.00221 0.07414
In10 -0.00053 -0.05044 0.03973

strain yz +2%
stress -0.0435 0.0623 0.0090 0.9082 0.0049 0.0023
Li1 -0.00102 0.00022 0.03770
Li2 -0.00101 0.00875 0.01472
Li3 0.00011 0.00436 -0.01694
Li4 -0.00038 0.00498 -0.00696
Li5 0.00189 0.02676 0.01176
Li6 0.00378 -0.02149 0.00026
Li7 -0.00042 -0.01242 -0.00787
Li8 0.00120 0.01736 -0.01830
Na1 -0.00020 -0.00447 -0.00814
Na2 0.00499 0.01604 -0.01106
Na3 -0.00160 -0.01026 -0.01638
Na4 0.00051 -0.02000 -0.01015
Na5 0.00093 -0.00273 0.00968
Na6 0.00082 -0.00311 0.01265
Na7 -0.00034 -0.00833 -0.00563
Na8 0.00385 0.01070 -0.00907
P1 0.01411 -0.09835 -0.06393
P2 0.00290 0.03570 0.04310
P3 0.00094 0.01139 -0.00203
P4 0.00001 -0.00514 -0.01434
P5 -0.00041 -0.02909 0.10382
P6 0.00580 0.09884 -0.04579
P7 0.00438 0.03517 0.08676
P8 -0.01471 -0.08124 0.08440
P9 -0.00328 0.00231 -0.04900
P10 -0.00122 -0.04063 0.11186
P11 -0.00053 0.03509 0.04040
P12 -0.00502 -0.02332 -0.01405
Cu1 -0.00348 0.00847 -0.02490
Cu2 -0.00450 -0.04817 -0.02352
Cu3 -0.00117 0.00350 -0.05189
Cu4 -0.01876 0.01479 0.00175
Cu5 -0.00091 0.01227 0.03856
Cu6 0.00830 0.01707 -0.04231
Cu7 -0.00823 0.00440 -0.00543
Cu8 0.00167 -0.02884 -0.05387
Cu9 -0.00077 0.00756 -0.01570
Cu10 0.00496 0.03381 0.04417
In1 0.00495 -0.04751 0.01917
In2 -0.00069 -0.01101 -0.05823
In3 0.00447 0.01414 -0.02861
In4 -0.00011 -0.11319 0.04020
In5 0.00044 0.13540 -0.03277
In6 0.00300 -0.00170 0.05937
In7 -0.00003 0.03562 -0.04660
In8 -0.00751 0.01891 -0.00435
In9 0.00332 -0.02024 -0.04544
In10 -0.00099 0.01758 -0.02708

strain yz -2%
stress -0.0356 -0.0051 -0.0921 -0.9208 -0.0080 -0.0014
Li1 0.00056 0.00449 -0.00585
Li2 0.00181 0.00325 -0.01671
Li3 0.00056 -0.05384 -0.03535
Li4 0.00016 -0.00467 0.01832
Li5 -0.00300 0.02082 -0.02646
Li6 -0.00241 0.06547 -0.01623
Li7 0.00010 0.00673 0.01030
Li8 -0.00105 0.01198 -0.01394
Na1 0.00045 0.00761 0.00173
Na2 -0.00573 -0.00497 -0.00034
Na3 0.00144 0.01698 0.02340
Na4 -0.00046 -0.01382 0.00440
Na5 -0.00042 -0.00821 0.01621
Na6 -0.00014 -0.01218 0.01620
Na7 -0.00005 0.01306 0.01815
Na8 -0.00403 -0.01499 0.01323
P1 -0.00357 0.05409 0.12343
P2 -0.00274 -0.04521 -0.02252
P3 0.00016 0.01162 -0.01655
P4 -0.00036 -0.00486 0.01713
P5 0.00139 -0.03033 -0.10710
P6 0.00430 -0.12077 0.12517
P7 0.00517 0.02611 -0.02570
P8 0.01448 0.03762 -0.11514
P9 0.00341 -0.02224 0.02371
P10 -0.00020 0.02518 -0.13011
P11 -0.00091 -0.01595 -0.06176
P12 0.01608 0.01061 0.04676
Cu1 0.00051 0.00197 0.03057
Cu2 -0.00429 0.00995 0.02495
Cu3 0.00097 -0.00165 0.03489
Cu4 0.01955 -0.01914 -0.02033
Cu5 0.00033 -0.03601 -0.03531
Cu6 -0.01364 0.00330 0.02125
Cu7 0.00547 0.01612 -0.00201
Cu8 -0.00697 0.01523 0.03818
Cu9 -0.00109 -0.02988 0.00133
Cu10 -0.00511 -0.02851 -0.07599
In1 -0.00688 0.03537 -0.03568
In2 0.00113 0.00485 0.04697
In3 -0.01177 0.04831 0.03771
In4 0.00317 -0.01063 -0.12102
In5 -0.00266 0.05481 0.03554
In6 -0.00275 0.01928 -0.05418
In7 -0.00431 -0.01408 0.10212
In8 0.00061 0.08442 -0.01021
In9 0.00250 -0.05413 0.10874
In10 0.00021 -0.06312 0.00806

strain xz +2%
stress -0.0697 0.0351 -0.0440 -0.0012 0.7606 0.0136
Li1 -0.03748 0.00228 0.01735
Li2 0.01042 0.00322 0.00027
Li3 0.05919 -0.02444 -0.02739
Li4 -0.02184 0.00138 0.00639
Li5 0.01547 0.02566 -0.01065
Li6 0.00985 0.02720 -0.02832
Li7 -0.02092 -0.00208 0.00112
Li8 -0.00486 0.01705 -0.01030
Na1 -0.01850 0.00082 0.00128
Na2 -0.01666 0.01332 0.00203
Na3 -0.01890 0.00215 0.00310
Na4 0.01198 -0.01563 -0.00333
Na5 0.01611 -0.00553 0.01139
Na6 0.00182 -0.00699 0.01403
Na7 0.02313 0.00221 0.00440
Na8 0.00465 0.00167 -0.00491
P1 -0.17115 -0.01321 0.02910
P2 -0.03492 0.00450 0.01042
P3 0.01232 0.00836 -0.00812
P4 0.08568 0.00166 -0.00365
P5 0.03680 -0.02427 -0.00542
P6 -0.02436 -0.00675 0.03822
P7 -0.06718 0.03957 0.03275
P8 -0.08958 -0.02753 0.00228
P9 -0.01475 -0.01491 -0.00405
P10 0.05997 -0.00011 -0.01527
P11 0.09721 0.01741 -0.01142
P12 0.01464 -0.03715 0.00873
Cu1 0.05843 0.00143 0.00257
Cu2 0.04339 -0.02557 -0.00006
Cu3 -0.03822 -0.00673 -0.00391
Cu4 0.03884 -0.02021 -0.01055
Cu5 0.00519 -0.00072 -0.00880
Cu6 -0.02579 0.01412 0.00674
Cu7 0.09410 0.00998 -0.00376
Cu8 0.02179 -0.01819 -0.01015
Cu9 -0.05432 -0.01522 -0.00346
Cu10 -0.04012 0.01404 -0.00985
In1 -0.00747 0.00120 -0.01059
In2 0.01950 -0.01171 -0.00553
In3 -0.00213 0.03969 -0.00321
In4 0.02031 -0.05583 -0.04048
In5 -0.00320 0.09476 0.00250
In6 0.00241 0.00933 0.00227
In7 0.00344 0.00364 0.02711
In8 0.07107 0.04428 -0.01025
In9 0.01647 -0.03700 0.03022
In10 -0.14185 -0.03116 -0.00085

strain xz -2%
stress -0.0487 0.0548 -0.0138 -0.0140 -0.7635 -0.0134
Li1 0.03702 0.00413 0.01598
Li2 -0.00978 0.00323 -0.00290
Li3 -0.05848 -0.02355 -0.02667
Li4 0.02160 0.00166 0.00603
Li5 -0.01628 0.02318 -0.00526
Li6 -0.00803 0.02024 0.01088
Li7 0.02059 -0.00188 -0.00034
Li8 0.00481 0.00993 -0.01912
Na1 0.01858 0.00061 -0.00309
Na2 0.01545 -0.00225 -0.01105
Na3 0.01867 0.00540 0.00468
Na4 -0.01192 -0.01610 -0.00236
Na5 -0.01562 -0.00659 0.01246
Na6 -0.00107 -0.00843 0.01618
Na7 -0.02349 0.00228 0.00447
Na8 -0.00348 -0.00601 0.00800
P1 0.18581 -0.03907 0.01782
P2 0.03513 0.00139 0.01495
P3 -0.01123 0.00877 -0.01016
P4 -0.08598 -0.00052 -0.00096
P5 -0.03542 -0.02232 -0.00076
P6 0.03429 -0.01341 0.03662
P7 0.07636 0.03752 0.02997
P8 0.09175 0.00072 -0.03293
P9 0.01420 -0.01068 -0.01934
P10 -0.06129 0.00191 -0.01101
P11 -0.09864 0.01672 -0.00819
P12 -0.00380 0.01555 0.01839
Cu1 -0.06121 0.00650 0.00365
Cu2 -0.05211 -0.02367 0.00050
Cu3 0.03796 -0.00292 -0.00478
Cu4 -0.03806 0.01843 -0.00798
Cu5 -0.00882 -0.01277 0.01486
Cu6 0.01484 -0.00210 -0.01836
Cu7 -0.09580 0.00865 -0.00169
Cu8 -0.02695 -0.00801 -0.01385
Cu9 0.05231 -0.01585 -0.00745
Cu10 0.04090 0.00658 -0.01444
In1 0.00585 -0.00782 -0.00580
In2 -0.01910 -0.00972 -0.00587
In3 -0.00529 0.01527 0.00751
In4 -0.01744 -0.05561 -0.04644
In5 0.00093 0.09545 0.00596
In6 -0.00184 0.00333 0.00211
In7 -0.00784 0.00218 0.03044
In8 -0.07815 0.04861 -0.01197
In9 -0.01076 -0.03995 0.03239
In10 0.14082 -0.02906 -0.00107

strain xy +2%
stress -0.0610 0.0675 -0.0283 -0.0086 0.0111 0.8903
Li1 -0.02658 0.00416 0.01553
Li2 0.05886 0.00158 -0.00372
Li3 -0.00727 -0.02113 -0.02674
Li4 0.01439 0.00202 0.00548
Li5 -0.02038 0.04084 -0.00457
Li6 -0.00948 0.02920 -0.00486
Li7 -0.00032 -0.00065 -0.00057
Li8 0.01972 0.00622 -0.01558
Na1 0.01372 0.00048 -0.00168
Na2 0.00187 -0.00273 0.00024
Na3 0.01092 0.00217 0.00231
Na4 0.00398 -0.01468 -0.00288
Na5 0.00349 -0.00621 0.01357
Na6 0.01229 -0.00783 0.01492
Na7 -0.01120 0.00182 0.00608
Na8 -0.00976 0.00327 0.00653
P1 0.09152 -0.05240 0.04301
P2 -0.05468 -0.00053 0.01491
P3 -0.19259 0.01787 -0.00855
P4 -0.04961 -0.00164 -0.00358
P5 -0.04056 -0.02270 -0.00644
P6 -0.05475 -0.00575 0.03976
P7 -0.05436 0.03676 0.03694
P8 -0.01879 -0.00377 -0.02381
P9 -0.17437 -0.00590 -0.01115
P10 -0.04110 -0.00290 -0.01187
P11 -0.02747 0.01265 -0.00815
P12 0.02546 -0.02874 -0.02079
Cu1 0.03918 -0.00250 -0.00162
Cu2 0.08924 -0.02672 -0.00350
Cu3 0.05434 -0.00537 -0.00326
Cu4 -0.02008 -0.01455 -0.03629
Cu5 -0.05776 0.02510 0.03074
Cu6 0.01887 0.01134 -0.00465
Cu7 -0.04336 0.00647 -0.00640
Cu8 0.02304 -0.01139 -0.01257
Cu9 0.03945 -0.01237 -0.00591
Cu10 -0.03074 0.01303 -0.00916
In1 -0.01260 -0.00369 -0.00229
In2 0.09767 -0.01726 -0.00583
In3 0.02461 0.03042 0.00582
In4 -0.04920 -0.05145 -0.04180
In5 0.01201 0.09049 0.00312
In6 0.09938 0.00596 0.00629
In7 0.09076 0.00094 0.02845
In8 0.07255 0.05386 -0.01104
In9 -0.01099 -0.04261 0.03263
In10 0.10068 -0.03118 -0.00708

strain xy -2%
stress -0.0682 -0.0084 -0.0172 -0.0123 -0.0159 -0.8934
Li1 0.02623 0.00414 0.01598
Li2 -0.05803 0.00676 -0.00358
Li3 0.00793 -0.02326 -0.02475
Li4 -0.01450 0.00273 0.00511
Li5 0.01949 0.01519 -0.01056
Li6 0.00975 0.02077 -0.01180
Li7 0.00002 -0.00270 0.00053
Li8 -0.01867 0.01642 -0.01503
Na1 -0.01355 0.00063 -0.00181
Na2 -0.00242 0.01249 -0.01104
Na3 -0.01113 0.00434 0.00645
Na4 -0.00390 -0.01599 -0.00340
Na5 -0.00308 -0.00716 0.01188
Na6 -0.01155 -0.00861 0.01431
Na7 0.01082 0.00233 0.00541
Na8 0.00943 -0.00975 -0.00324
P1 -0.07108 0.01251 0.00731
P2 0.05439 0.00117 0.01494
P3 0.19379 0.02087 -0.00716
P4 0.04898 -0.00490 -0.00379
P5 0.04182 -0.01515 -0.00822
P6 0.06406 -0.00931 0.03857
P7 0.06301 0.03520 0.03430
P8 0.02156 -0.03260 -0.00656
P9 0.17582 0.00029 -0.01175
P10 0.03961 -0.00335 -0.01368
P11 0.02592 0.01395 -0.00903
P12 -0.01420 0.00953 0.04089
Cu1 -0.04191 0.00579 0.00168
Cu2 -0.09753 -0.02332 -0.00106
Cu3 -0.05444 -0.00035 0.00020
Cu4 0.02136 0.00617 0.01441
Cu5 0.04943 -0.04185 -0.01994
Cu6 -0.03417 -0.00328 -0.00894
Cu7 0.04392 0.01102 0.00135
Cu8 -0.02747 -0.01176 -0.01493
Cu9 -0.04138 -0.01601 -0.00652
Cu10 0.03129 0.00219 -0.01071
In1 0.01074 0.00007 -0.01142
In2 -0.09736 -0.01833 -0.00618
In3 -0.03182 0.02530 0.00701
In4 0.05209 -0.05005 -0.03858
In5 -0.01407 0.09203 0.00197
In6 -0.09867 -0.00307 0.00052
In7 -0.09601 -0.00969 0.02731
In8 -0.08009 0.04742 -0.01065
In9 0.01680 -0.02930 0.03010
In10 -0.10125 -0.02961 -0.00598
```

### The squeezed cell

Its vectors, as rows in Å, are:

```
 4.0354   0.0003   0.0007
-0.1396  14.3511   0.0089
-0.0221  -0.0373  15.0317
```

It returned this stress in GPa, positive in tension:

```
-0.6155  -0.0005  -0.0009
-0.0005  -0.6256   0.0021
-0.0009   0.0021  -0.6208
```

So its pressure is +0.6217 GPa from the relaxed cell's -0.0011, at a volume -1.20% from it. The largest force left on an atom is 3.6 meV/Å. Its displaced cells returned these forces in eV/Å, with the shifts in Å:

```
at rest
Li1 0.00000 -0.00076 -0.00129
Li2 0.00001 -0.00032 -0.00127
Li3 -0.00007 -0.00053 0.00128
Li4 -0.00013 -0.00235 0.00017
Li5 0.00025 0.00025 0.00073
Li6 0.00035 0.00005 0.00093
Li7 -0.00039 0.00053 -0.00044
Li8 0.00041 0.00048 0.00010
Na1 0.00020 0.00014 -0.00004
Na2 -0.00009 -0.00028 0.00109
Na3 -0.00017 -0.00034 0.00000
Na4 0.00017 -0.00089 0.00111
Na5 0.00022 0.00096 0.00034
Na6 -0.00003 0.00104 -0.00104
Na7 -0.00021 0.00167 0.00209
Na8 -0.00016 0.00088 -0.00045
P1 0.00013 0.00017 0.00093
P2 -0.00004 0.00301 0.00130
P3 0.00034 0.00135 -0.00136
P4 -0.00011 0.00166 0.00012
P5 -0.00012 0.00044 0.00031
P6 0.00060 0.00121 -0.00207
P7 0.00017 0.00141 0.00199
P8 0.00037 -0.00020 0.00216
P9 0.00028 0.00001 -0.00092
P10 -0.00015 -0.00304 -0.00150
P11 -0.00027 -0.00022 -0.00061
P12 -0.00049 -0.00198 -0.00113
Cu1 0.00003 -0.00210 0.00047
Cu2 -0.00026 -0.00172 -0.00125
Cu3 0.00012 -0.00025 0.00052
Cu4 -0.00038 0.00073 0.00002
Cu5 0.00082 0.00018 0.00031
Cu6 -0.00077 0.00024 0.00016
Cu7 -0.00011 -0.00033 -0.00099
Cu8 -0.00032 -0.00078 -0.00253
Cu9 0.00001 0.00036 0.00024
Cu10 -0.00005 -0.00032 0.00285
In1 -0.00003 0.00038 -0.00022
In2 -0.00022 -0.00360 -0.00006
In3 0.00013 -0.00176 -0.00045
In4 -0.00022 -0.00173 0.00170
In5 0.00009 0.00113 -0.00050
In6 0.00015 0.00272 0.00047
In7 -0.00009 0.00106 -0.00067
In8 -0.00023 0.00031 -0.00157
In9 0.00060 0.00122 -0.00113
In10 -0.00031 -0.00005 0.00012

Li1 moved by 0.01500 0.00000 0.00000
Li1 -0.03526 -0.00020 -0.00139
Li2 0.00001 -0.00032 -0.00127
Li3 -0.00011 -0.00052 0.00128
Li4 0.00004 -0.00233 0.00015
Li5 0.00026 0.00025 0.00073
Li6 0.00034 0.00005 0.00092
Li7 -0.00040 0.00051 -0.00044
Li8 0.00040 0.00047 0.00011
Na1 0.00013 0.00013 -0.00005
Na2 -0.00009 -0.00028 0.00108
Na3 -0.00027 -0.00035 -0.00002
Na4 0.00018 -0.00089 0.00110
Na5 0.00023 0.00096 0.00034
Na6 -0.00004 0.00104 -0.00104
Na7 -0.00023 0.00167 0.00209
Na8 -0.00020 0.00087 -0.00044
P1 0.00005 0.00017 0.00093
P2 -0.00007 0.00300 0.00132
P3 0.00057 0.00135 -0.00136
P4 0.00167 0.00164 0.00019
P5 0.01390 0.00020 0.00042
P6 0.00116 0.00122 -0.00204
P7 0.00020 0.00140 0.00200
P8 0.00038 -0.00021 0.00217
P9 0.00028 0.00002 -0.00091
P10 -0.00017 -0.00304 -0.00151
P11 -0.00025 -0.00022 -0.00061
P12 -0.00047 -0.00201 -0.00113
Cu1 0.00036 -0.00210 0.00054
Cu2 -0.00024 -0.00172 -0.00125
Cu3 0.01713 -0.00030 0.00036
Cu4 -0.00048 0.00073 0.00002
Cu5 0.00084 0.00021 0.00028
Cu6 -0.00076 0.00024 0.00016
Cu7 -0.00013 -0.00034 -0.00100
Cu8 -0.00032 -0.00078 -0.00253
Cu9 -0.00003 0.00036 0.00023
Cu10 -0.00002 -0.00033 0.00285
In1 -0.00001 0.00037 -0.00024
In2 0.00046 -0.00359 -0.00007
In3 0.00015 -0.00172 -0.00045
In4 -0.00152 -0.00193 0.00140
In5 0.00259 0.00104 -0.00012
In6 0.00017 0.00278 0.00045
In7 -0.00010 0.00106 -0.00067
In8 -0.00036 0.00030 -0.00156
In9 0.00029 0.00121 -0.00113
In10 -0.00025 -0.00007 0.00015

Li1 moved by -0.01500 0.00000 0.00000
Li1 0.03526 -0.00033 -0.00061
Li2 0.00000 -0.00032 -0.00126
Li3 -0.00004 -0.00053 0.00127
Li4 -0.00029 -0.00236 0.00018
Li5 0.00024 0.00025 0.00074
Li6 0.00035 0.00005 0.00093
Li7 -0.00038 0.00055 -0.00043
Li8 0.00041 0.00049 0.00010
Na1 0.00027 0.00014 -0.00004
Na2 -0.00009 -0.00028 0.00109
Na3 -0.00007 -0.00031 0.00004
Na4 0.00015 -0.00089 0.00111
Na5 0.00021 0.00096 0.00035
Na6 -0.00002 0.00104 -0.00103
Na7 -0.00019 0.00167 0.00209
Na8 -0.00012 0.00090 -0.00046
P1 0.00022 0.00017 0.00092
P2 0.00000 0.00300 0.00127
P3 0.00012 0.00136 -0.00137
P4 -0.00188 0.00164 0.00022
P5 -0.01414 -0.00022 0.00018
P6 0.00003 0.00120 -0.00208
P7 0.00013 0.00141 0.00198
P8 0.00037 -0.00019 0.00216
P9 0.00027 0.00000 -0.00093
P10 -0.00013 -0.00304 -0.00149
P11 -0.00029 -0.00023 -0.00061
P12 -0.00051 -0.00195 -0.00113
Cu1 -0.00030 -0.00210 0.00041
Cu2 -0.00028 -0.00171 -0.00125
Cu3 -0.01690 -0.00027 -0.00008
Cu4 -0.00029 0.00073 0.00002
Cu5 0.00079 0.00014 0.00035
Cu6 -0.00077 0.00023 0.00016
Cu7 -0.00008 -0.00033 -0.00099
Cu8 -0.00031 -0.00078 -0.00253
Cu9 0.00005 0.00037 0.00026
Cu10 -0.00008 -0.00032 0.00284
In1 -0.00004 0.00038 -0.00020
In2 -0.00090 -0.00361 -0.00004
In3 0.00012 -0.00180 -0.00045
In4 0.00108 -0.00158 0.00188
In5 -0.00241 0.00119 -0.00075
In6 0.00012 0.00277 0.00047
In7 -0.00009 0.00107 -0.00067
In8 -0.00009 0.00033 -0.00159
In9 0.00091 0.00123 -0.00113
In10 -0.00037 -0.00005 0.00009

Li1 moved by -0.00015 0.01500 0.00001
Li1 0.00040 -0.02250 -0.00424
Li2 0.00000 -0.00040 -0.00138
Li3 -0.00007 -0.00044 0.00119
Li4 -0.00013 -0.00181 -0.00059
Li5 0.00026 0.00036 0.00074
Li6 0.00036 0.00008 0.00091
Li7 -0.00040 0.00072 -0.00018
Li8 0.00040 0.00064 0.00018
Na1 0.00020 0.00004 -0.00033
Na2 -0.00009 -0.00043 0.00101
Na3 -0.00024 0.00153 0.00398
Na4 0.00017 -0.00089 0.00119
Na5 0.00022 0.00096 0.00031
Na6 -0.00003 0.00111 -0.00099
Na7 -0.00021 0.00181 0.00196
Na8 -0.00018 0.00124 -0.00067
P1 0.00012 0.00007 0.00089
P2 -0.00005 0.00351 0.00216
P3 0.00035 0.00145 -0.00140
P4 -0.00009 0.00324 -0.00594
P5 -0.00005 0.00785 0.00313
P6 0.00062 0.00153 -0.00376
P7 0.00017 0.00132 0.00202
P8 0.00037 -0.00025 0.00229
P9 0.00029 0.00007 -0.00117
P10 -0.00015 -0.00332 -0.00136
P11 -0.00026 -0.00109 -0.00139
P12 -0.00045 -0.00242 -0.00070
Cu1 0.00002 -0.00221 0.00007
Cu2 -0.00026 -0.00165 -0.00124
Cu3 -0.00002 -0.00241 0.00184
Cu4 -0.00037 0.00113 0.00023
Cu5 0.00078 0.00013 0.00034
Cu6 -0.00077 0.00027 0.00019
Cu7 -0.00011 -0.00023 -0.00083
Cu8 -0.00031 -0.00080 -0.00249
Cu9 -0.00001 0.00032 0.00033
Cu10 -0.00005 -0.00036 0.00304
In1 -0.00004 -0.00041 -0.00046
In2 -0.00023 -0.00284 -0.00023
In3 0.00010 -0.00194 -0.00114
In4 -0.00035 0.00126 0.01218
In5 0.00000 -0.00137 -0.00491
In6 0.00015 0.01167 -0.00171
In7 -0.00010 0.00116 -0.00083
In8 -0.00025 0.00011 -0.00158
In9 0.00060 0.00175 -0.00082
In10 -0.00031 0.00244 0.00015

Li1 moved by 0.00015 -0.01500 -0.00001
Li1 -0.00041 0.02151 0.00143
Li2 0.00001 -0.00023 -0.00116
Li3 -0.00007 -0.00061 0.00137
Li4 -0.00013 -0.00288 0.00091
Li5 0.00024 0.00015 0.00073
Li6 0.00034 0.00003 0.00094
Li7 -0.00037 0.00034 -0.00070
Li8 0.00042 0.00032 0.00002
Na1 0.00020 0.00024 0.00025
Na2 -0.00009 -0.00013 0.00116
Na3 -0.00010 -0.00224 -0.00405
Na4 0.00017 -0.00089 0.00103
Na5 0.00022 0.00095 0.00037
Na6 -0.00003 0.00097 -0.00108
Na7 -0.00021 0.00153 0.00222
Na8 -0.00014 0.00053 -0.00023
P1 0.00014 0.00026 0.00096
P2 -0.00003 0.00250 0.00041
P3 0.00034 0.00126 -0.00132
P4 -0.00012 0.00003 0.00619
P5 -0.00018 -0.00735 -0.00253
P6 0.00058 0.00091 -0.00036
P7 0.00016 0.00150 0.00196
P8 0.00038 -0.00016 0.00204
P9 0.00026 -0.00005 -0.00066
P10 -0.00015 -0.00276 -0.00165
P11 -0.00028 0.00064 0.00016
P12 -0.00053 -0.00154 -0.00156
Cu1 0.00004 -0.00200 0.00086
Cu2 -0.00026 -0.00179 -0.00126
Cu3 0.00026 0.00193 -0.00067
Cu4 -0.00040 0.00032 -0.00019
Cu5 0.00085 0.00021 0.00029
Cu6 -0.00076 0.00021 0.00013
Cu7 -0.00010 -0.00044 -0.00116
Cu8 -0.00032 -0.00077 -0.00257
Cu9 0.00002 0.00040 0.00016
Cu10 -0.00005 -0.00029 0.00266
In1 -0.00001 0.00117 0.00002
In2 -0.00022 -0.00438 0.00012
In3 0.00016 -0.00159 0.00024
In4 -0.00009 -0.00474 -0.00859
In5 0.00018 0.00368 0.00389
In6 0.00015 -0.00640 0.00268
In7 -0.00009 0.00097 -0.00052
In8 -0.00020 0.00050 -0.00157
In9 0.00059 0.00069 -0.00144
In10 -0.00032 -0.00250 0.00008

Li1 moved by -0.00002 -0.00004 0.01500
Li1 -0.00033 -0.00392 -0.04843
Li2 0.00002 -0.00006 -0.00103
Li3 -0.00007 -0.00044 0.00133
Li4 -0.00012 -0.00418 -0.00046
Li5 0.00025 0.00043 0.00081
Li6 0.00038 -0.00004 0.00113
Li7 -0.00037 0.00066 -0.00078
Li8 0.00041 0.00057 0.00011
Na1 0.00020 0.00094 0.00149
Na2 -0.00009 0.00007 0.00140
Na3 -0.00022 0.00348 0.00175
Na4 0.00017 -0.00102 0.00193
Na5 0.00022 0.00046 0.00020
Na6 -0.00003 0.00064 -0.00030
Na7 -0.00021 0.00076 0.00146
Na8 -0.00017 0.00113 -0.00034
P1 0.00002 0.00044 0.00001
P2 -0.00003 0.00241 -0.00124
P3 0.00034 0.00334 -0.00267
P4 -0.00015 -0.00421 0.01861
P5 -0.00012 -0.00029 -0.00142
P6 0.00064 0.00045 -0.00415
P7 0.00019 0.00122 0.00170
P8 0.00035 -0.00016 0.00186
P9 0.00029 -0.00115 -0.00111
P10 -0.00017 -0.00294 -0.00087
P11 -0.00028 0.00040 0.00049
P12 -0.00048 -0.00247 -0.00080
Cu1 0.00006 -0.00196 0.00091
Cu2 -0.00028 -0.00143 -0.00171
Cu3 0.00031 0.00253 0.00953
Cu4 -0.00035 0.00115 -0.00056
Cu5 0.00076 0.00011 0.00037
Cu6 -0.00074 0.00022 0.00020
Cu7 -0.00003 -0.00039 -0.00103
Cu8 -0.00030 -0.00087 -0.00251
Cu9 0.00001 0.00033 0.00034
Cu10 -0.00002 -0.00017 0.00299
In1 -0.00003 -0.00002 0.00143
In2 -0.00022 -0.00421 0.00343
In3 0.00014 -0.00243 -0.00038
In4 -0.00036 0.00676 0.01427
In5 0.00032 -0.00084 0.00535
In6 0.00017 0.00193 0.00164
In7 -0.00011 0.00154 -0.00078
In8 -0.00026 0.00052 -0.00186
In9 0.00059 0.00082 -0.00116
In10 -0.00028 -0.00007 -0.00113

Li1 moved by 0.00002 0.00004 -0.01500
Li1 0.00034 0.00157 0.04674
Li2 -0.00001 -0.00057 -0.00152
Li3 -0.00007 -0.00062 0.00123
Li4 -0.00014 -0.00049 0.00081
Li5 0.00024 0.00007 0.00065
Li6 0.00032 0.00015 0.00071
Li7 -0.00040 0.00041 -0.00009
Li8 0.00040 0.00039 0.00009
Na1 0.00020 -0.00066 -0.00159
Na2 -0.00009 -0.00064 0.00077
Na3 -0.00012 -0.00422 -0.00178
Na4 0.00017 -0.00076 0.00028
Na5 0.00022 0.00146 0.00049
Na6 -0.00004 0.00144 -0.00178
Na7 -0.00021 0.00259 0.00272
Na8 -0.00015 0.00064 -0.00056
P1 0.00024 -0.00010 0.00185
P2 -0.00004 0.00360 0.00383
P3 0.00035 -0.00064 -0.00004
P4 -0.00006 0.00797 -0.01966
P5 -0.00012 0.00133 0.00201
P6 0.00056 0.00197 0.00003
P7 0.00014 0.00161 0.00229
P8 0.00039 -0.00025 0.00247
P9 0.00026 0.00117 -0.00072
P10 -0.00013 -0.00315 -0.00214
P11 -0.00027 -0.00085 -0.00172
P12 -0.00050 -0.00150 -0.00146
Cu1 0.00000 -0.00223 0.00006
Cu2 -0.00024 -0.00201 -0.00078
Cu3 -0.00007 -0.00307 -0.00869
Cu4 -0.00041 0.00031 0.00060
Cu5 0.00087 0.00024 0.00026
Cu6 -0.00080 0.00026 0.00012
Cu7 -0.00018 -0.00028 -0.00095
Cu8 -0.00033 -0.00070 -0.00256
Cu9 0.00000 0.00038 0.00015
Cu10 -0.00007 -0.00048 0.00271
In1 -0.00002 0.00078 -0.00188
In2 -0.00023 -0.00304 -0.00355
In3 0.00012 -0.00108 -0.00052
In4 -0.00009 -0.00989 -0.01040
In5 -0.00013 0.00309 -0.00618
In6 0.00013 0.00355 -0.00071
In7 -0.00008 0.00059 -0.00057
In8 -0.00019 0.00010 -0.00129
In9 0.00061 0.00161 -0.00111
In10 -0.00034 -0.00007 0.00136

Li2 moved by 0.01500 0.00000 0.00000
Li1 0.00001 -0.00077 -0.00128
Li2 -0.07556 -0.00149 0.00045
Li3 -0.00014 -0.00052 0.00127
Li4 -0.00014 -0.00235 0.00018
Li5 0.00026 0.00029 0.00073
Li6 0.00037 0.00001 0.00092
Li7 -0.00038 0.00053 -0.00044
Li8 0.00043 0.00052 0.00008
Na1 -0.00064 0.00014 0.00001
Na2 0.00589 -0.00017 0.00104
Na3 -0.00017 -0.00034 0.00000
Na4 -0.00015 -0.00089 0.00109
Na5 0.00021 0.00097 0.00034
Na6 -0.00003 0.00105 -0.00105
Na7 -0.00022 0.00168 0.00210
Na8 -0.00017 0.00088 -0.00043
P1 0.00052 0.00174 -0.00003
P2 0.05063 0.00294 0.00123
P3 -0.00009 0.00132 -0.00138
P4 -0.00007 0.00167 0.00010
P5 0.00011 0.00044 0.00029
P6 0.00082 0.00116 -0.00208
P7 0.00017 0.00137 0.00197
P8 0.00055 -0.00017 0.00223
P9 0.00035 0.00002 -0.00092
P10 -0.00016 -0.00303 -0.00151
P11 -0.00023 -0.00022 -0.00061
P12 -0.00013 -0.00191 -0.00115
Cu1 -0.00066 -0.00207 0.00045
Cu2 -0.00020 -0.00172 -0.00122
Cu3 0.00011 -0.00026 0.00051
Cu4 0.00001 0.00065 0.00022
Cu5 0.00131 0.00010 0.00078
Cu6 -0.00122 0.00002 0.00022
Cu7 -0.00009 -0.00083 -0.00127
Cu8 -0.00037 -0.00074 -0.00252
Cu9 0.00001 0.00036 0.00025
Cu10 0.00014 -0.00032 0.00280
In1 0.01902 0.00067 -0.00139
In2 -0.00042 -0.00361 -0.00002
In3 0.00013 -0.00178 -0.00036
In4 -0.00021 -0.00173 0.00167
In5 0.00019 0.00116 -0.00050
In6 0.00026 0.00276 0.00048
In7 -0.00012 0.00105 -0.00067
In8 -0.00022 0.00031 -0.00157
In9 0.00059 0.00120 -0.00112
In10 -0.00031 -0.00007 0.00012

Li2 moved by -0.01500 0.00000 0.00000
Li1 -0.00001 -0.00076 -0.00130
Li2 0.07555 -0.00096 -0.00377
Li3 0.00000 -0.00053 0.00129
Li4 -0.00012 -0.00234 0.00016
Li5 0.00024 0.00022 0.00074
Li6 0.00032 0.00010 0.00093
Li7 -0.00040 0.00053 -0.00044
Li8 0.00038 0.00044 0.00013
Na1 0.00104 0.00014 -0.00018
Na2 -0.00607 -0.00052 0.00124
Na3 -0.00017 -0.00034 -0.00001
Na4 0.00049 -0.00094 0.00115
Na5 0.00023 0.00094 0.00035
Na6 -0.00003 0.00103 -0.00103
Na7 -0.00021 0.00167 0.00208
Na8 -0.00016 0.00088 -0.00048
P1 -0.00023 -0.00121 0.00194
P2 -0.05074 0.00465 0.00266
P3 0.00078 0.00139 -0.00134
P4 -0.00014 0.00165 0.00014
P5 -0.00035 0.00043 0.00032
P6 0.00038 0.00125 -0.00205
P7 0.00017 0.00145 0.00201
P8 0.00019 -0.00023 0.00209
P9 0.00020 0.00000 -0.00091
P10 -0.00014 -0.00305 -0.00150
P11 -0.00032 -0.00023 -0.00061
P12 -0.00086 -0.00204 -0.00112
Cu1 0.00072 -0.00214 0.00048
Cu2 -0.00032 -0.00172 -0.00127
Cu3 0.00012 -0.00024 0.00052
Cu4 -0.00078 0.00082 -0.00014
Cu5 0.00032 0.00026 -0.00015
Cu6 -0.00031 0.00044 0.00009
Cu7 -0.00011 0.00014 -0.00073
Cu8 -0.00026 -0.00082 -0.00254
Cu9 0.00000 0.00036 0.00024
Cu10 -0.00024 -0.00033 0.00290
In1 -0.01908 0.00038 0.00036
In2 -0.00002 -0.00364 -0.00013
In3 0.00014 -0.00175 -0.00055
In4 -0.00023 -0.00172 0.00173
In5 -0.00001 0.00110 -0.00049
In6 0.00003 0.00269 0.00047
In7 -0.00007 0.00108 -0.00067
In8 -0.00023 0.00031 -0.00158
In9 0.00061 0.00123 -0.00114
In10 -0.00031 -0.00004 0.00011

Li2 moved by -0.00015 0.01500 0.00001
Li1 0.00000 -0.00085 -0.00104
Li2 0.00054 -0.05231 -0.00989
Li3 -0.00007 -0.00047 0.00121
Li4 -0.00013 -0.00209 0.00031
Li5 0.00026 0.00049 0.00074
Li6 0.00036 0.00082 0.00041
Li7 -0.00039 0.00052 -0.00056
Li8 0.00042 0.00075 0.00001
Na1 0.00023 -0.00164 0.00186
Na2 -0.00014 0.00305 -0.00363
Na3 -0.00017 -0.00065 0.00000
Na4 0.00019 0.00592 0.00023
Na5 0.00022 0.00119 0.00028
Na6 -0.00003 0.00140 -0.00119
Na7 -0.00021 0.00183 0.00231
Na8 -0.00015 0.00067 -0.00030
P1 0.00183 0.02566 0.00637
P2 -0.00137 0.01915 0.01245
P3 0.00036 0.00048 -0.00165
P4 -0.00011 0.00154 -0.00088
P5 -0.00016 0.00076 0.00044
P6 0.00060 0.00301 -0.00215
P7 0.00014 0.00122 0.00218
P8 0.00043 -0.00059 0.00235
P9 0.00027 0.00011 -0.00025
P10 -0.00014 -0.00312 -0.00167
P11 -0.00027 -0.00066 -0.00104
P12 -0.00069 -0.00232 -0.00189
Cu1 0.00002 -0.00245 0.00227
Cu2 -0.00025 -0.00184 -0.00129
Cu3 0.00012 -0.00042 0.00045
Cu4 -0.00068 0.00145 0.00333
Cu5 0.00102 0.00009 0.00060
Cu6 -0.00108 0.00056 0.00010
Cu7 -0.00075 -0.00100 0.00054
Cu8 -0.00032 -0.00063 -0.00248
Cu9 0.00001 0.00036 0.00021
Cu10 -0.00008 -0.00012 0.00274
In1 0.00033 -0.00185 -0.01221
In2 -0.00020 -0.00093 0.00166
In3 0.00009 -0.00128 0.00042
In4 -0.00021 -0.00185 0.00162
In5 0.00009 0.00069 -0.00031
In6 0.00012 0.00260 0.00035
In7 -0.00011 0.00116 -0.00087
In8 -0.00023 0.00035 -0.00142
In9 0.00060 0.00096 -0.00102
In10 -0.00030 0.00026 0.00031

Li2 moved by 0.00015 -0.01500 -0.00001
Li1 0.00000 -0.00068 -0.00155
Li2 -0.00041 0.05337 0.00766
Li3 -0.00007 -0.00058 0.00135
Li4 -0.00013 -0.00260 0.00003
Li5 0.00023 0.00001 0.00072
Li6 0.00034 -0.00072 0.00144
Li7 -0.00038 0.00054 -0.00031
Li8 0.00040 0.00021 0.00020
Na1 0.00016 0.00191 -0.00199
Na2 -0.00003 -0.00363 0.00587
Na3 -0.00017 -0.00002 -0.00001
Na4 0.00015 -0.00751 0.00198
Na5 0.00022 0.00072 0.00041
Na6 -0.00004 0.00068 -0.00088
Na7 -0.00021 0.00151 0.00187
Na8 -0.00017 0.00109 -0.00060
P1 -0.00166 -0.02700 -0.00510
P2 0.00125 -0.01315 -0.00968
P3 0.00033 0.00224 -0.00107
P4 -0.00010 0.00177 0.00113
P5 -0.00007 0.00012 0.00017
P6 0.00060 -0.00056 -0.00200
P7 0.00019 0.00160 0.00181
P8 0.00031 0.00019 0.00198
P9 0.00028 -0.00008 -0.00160
P10 -0.00016 -0.00296 -0.00134
P11 -0.00028 0.00021 -0.00018
P12 -0.00030 -0.00165 -0.00039
Cu1 0.00004 -0.00176 -0.00132
Cu2 -0.00026 -0.00160 -0.00120
Cu3 0.00012 -0.00008 0.00059
Cu4 -0.00008 0.00001 -0.00328
Cu5 0.00060 0.00024 0.00007
Cu6 -0.00043 -0.00009 0.00021
Cu7 0.00056 0.00033 -0.00256
Cu8 -0.00031 -0.00094 -0.00258
Cu9 0.00000 0.00036 0.00028
Cu10 -0.00002 -0.00053 0.00295
In1 -0.00039 0.00245 0.01184
In2 -0.00025 -0.00629 -0.00176
In3 0.00018 -0.00226 -0.00130
In4 -0.00023 -0.00160 0.00178
In5 0.00009 0.00158 -0.00068
In6 0.00018 0.00285 0.00060
In7 -0.00008 0.00096 -0.00047
In8 -0.00022 0.00027 -0.00173
In9 0.00059 0.00148 -0.00124
In10 -0.00033 -0.00037 -0.00007

Li2 moved by -0.00002 -0.00004 0.01500
Li1 0.00000 -0.00088 -0.00105
Li2 0.00222 -0.00902 -0.04706
Li3 -0.00008 -0.00049 0.00131
Li4 -0.00013 -0.00239 0.00043
Li5 0.00025 0.00026 0.00066
Li6 0.00032 0.00000 0.00058
Li7 -0.00039 0.00049 -0.00002
Li8 0.00040 0.00055 0.00022
Na1 0.00030 0.00215 0.01198
Na2 -0.00024 -0.00687 0.00270
Na3 -0.00017 -0.00039 0.00045
Na4 0.00017 -0.00005 -0.00043
Na5 0.00022 0.00120 0.00027
Na6 -0.00003 0.00157 -0.00137
Na7 -0.00021 0.00182 0.00241
Na8 -0.00017 0.00102 -0.00043
P1 -0.00023 0.00950 0.00390
P2 -0.00073 0.01232 0.01450
P3 0.00033 0.00026 -0.00249
P4 -0.00010 0.00164 -0.00048
P5 -0.00011 0.00045 -0.00011
P6 0.00070 0.00191 -0.00095
P7 0.00017 0.00133 0.00229
P8 0.00032 -0.00018 0.00255
P9 0.00022 0.00171 -0.00142
P10 -0.00016 -0.00302 -0.00225
P11 -0.00028 -0.00031 -0.00084
P12 -0.00048 -0.00172 -0.00078
Cu1 0.00003 -0.00214 -0.00013
Cu2 -0.00026 -0.00183 -0.00125
Cu3 0.00012 -0.00036 0.00056
Cu4 -0.00045 0.00218 0.00531
Cu5 0.00074 0.00012 0.00014
Cu6 -0.00061 0.00012 0.00029
Cu7 -0.00020 -0.00021 -0.00048
Cu8 -0.00030 -0.00068 -0.00249
Cu9 0.00001 0.00035 0.00029
Cu10 -0.00006 -0.00027 0.00281
In1 -0.00108 -0.00940 0.00750
In2 -0.00024 -0.00309 0.00313
In3 0.00018 -0.00160 -0.00011
In4 -0.00023 -0.00189 0.00173
In5 0.00010 0.00126 0.00070
In6 0.00015 0.00249 0.00046
In7 -0.00007 0.00020 -0.00114
In8 -0.00022 0.00046 -0.00148
In9 0.00060 0.00151 -0.00098
In10 -0.00032 -0.00007 0.00057

Li2 moved by 0.00002 0.00004 -0.01500
Li1 0.00001 -0.00066 -0.00154
Li2 -0.00224 0.00815 0.04492
Li3 -0.00006 -0.00057 0.00124
Li4 -0.00013 -0.00229 -0.00010
Li5 0.00024 0.00025 0.00081
Li6 0.00037 0.00011 0.00126
Li7 -0.00038 0.00057 -0.00084
Li8 0.00041 0.00041 -0.00002
Na1 0.00010 -0.00181 -0.01174
Na2 0.00006 0.00626 -0.00058
Na3 -0.00017 -0.00029 -0.00045
Na4 0.00017 -0.00176 0.00266
Na5 0.00022 0.00071 0.00042
Na6 -0.00003 0.00050 -0.00071
Na7 -0.00021 0.00152 0.00176
Na8 -0.00015 0.00075 -0.00048
P1 0.00051 -0.00910 -0.00197
P2 0.00064 -0.00619 -0.01197
P3 0.00036 0.00246 -0.00022
P4 -0.00011 0.00167 0.00071
P5 -0.00013 0.00042 0.00072
P6 0.00050 0.00054 -0.00319
P7 0.00016 0.00150 0.00170
P8 0.00042 -0.00022 0.00178
P9 0.00033 -0.00166 -0.00043
P10 -0.00014 -0.00305 -0.00077
P11 -0.00026 -0.00014 -0.00038
P12 -0.00051 -0.00224 -0.00149
Cu1 0.00004 -0.00209 0.00109
Cu2 -0.00026 -0.00162 -0.00125
Cu3 0.00012 -0.00014 0.00048
Cu4 -0.00032 -0.00087 -0.00566
Cu5 0.00089 0.00022 0.00048
Cu6 -0.00093 0.00036 0.00003
Cu7 -0.00001 -0.00046 -0.00151
Cu8 -0.00033 -0.00088 -0.00257
Cu9 0.00001 0.00037 0.00020
Cu10 -0.00004 -0.00038 0.00288
In1 0.00106 0.01032 -0.00816
In2 -0.00021 -0.00409 -0.00327
In3 0.00008 -0.00194 -0.00082
In4 -0.00020 -0.00156 0.00168
In5 0.00009 0.00099 -0.00171
In6 0.00015 0.00296 0.00049
In7 -0.00012 0.00191 -0.00022
In8 -0.00023 0.00016 -0.00166
In9 0.00060 0.00093 -0.00129
In10 -0.00031 -0.00003 -0.00033

Li3 moved by 0.01500 0.00000 0.00000
Li1 -0.00003 -0.00076 -0.00129
Li2 -0.00006 -0.00032 -0.00128
Li3 -0.02934 -0.00016 0.00100
Li4 -0.00014 -0.00234 0.00017
Li5 0.00025 0.00026 0.00073
Li6 0.00036 0.00007 0.00092
Li7 -0.00041 0.00054 -0.00043
Li8 -0.00013 0.00056 0.00012
Na1 0.00019 0.00014 -0.00004
Na2 -0.00009 -0.00028 0.00108
Na3 -0.00016 -0.00034 0.00000
Na4 0.00017 -0.00090 0.00110
Na5 0.00022 0.00096 0.00036
Na6 -0.00007 0.00103 -0.00103
Na7 -0.00018 0.00167 0.00210
Na8 -0.00019 0.00088 -0.00046
P1 0.00022 0.00016 0.00097
P2 0.00003 0.00300 0.00128
P3 0.00034 0.00135 -0.00137
P4 -0.00010 0.00166 0.00011
P5 -0.00015 0.00044 0.00031
P6 0.01522 0.00061 -0.00183
P7 0.00241 0.00142 0.00195
P8 0.00067 -0.00021 0.00216
P9 0.00032 0.00001 -0.00093
P10 -0.00018 -0.00304 -0.00150
P11 -0.00087 -0.00022 -0.00064
P12 -0.00043 -0.00198 -0.00113
Cu1 -0.00164 -0.00202 0.00049
Cu2 0.01510 -0.00170 -0.00119
Cu3 0.00011 -0.00025 0.00052
Cu4 -0.00064 0.00074 0.00003
Cu5 0.00077 0.00015 0.00032
Cu6 -0.00079 0.00023 0.00015
Cu7 -0.00016 -0.00036 -0.00098
Cu8 0.00002 -0.00078 -0.00253
Cu9 0.00005 0.00035 0.00024
Cu10 -0.00053 -0.00032 0.00285
In1 -0.00076 0.00039 -0.00023
In2 -0.00022 -0.00361 -0.00005
In3 0.00012 -0.00175 -0.00047
In4 0.00059 -0.00171 0.00170
In5 0.00020 0.00114 -0.00050
In6 0.00015 0.00270 0.00045
In7 -0.00006 0.00107 -0.00065
In8 -0.00004 0.00033 -0.00161
In9 0.00056 0.00122 -0.00112
In10 -0.00069 -0.00005 0.00015

Li3 moved by -0.01500 0.00000 0.00000
Li1 0.00004 -0.00076 -0.00130
Li2 0.00007 -0.00031 -0.00126
Li3 0.02920 -0.00033 0.00064
Li4 -0.00012 -0.00235 0.00017
Li5 0.00024 0.00024 0.00074
Li6 0.00034 0.00004 0.00093
Li7 -0.00037 0.00053 -0.00045
Li8 0.00094 0.00037 0.00008
Na1 0.00021 0.00014 -0.00004
Na2 -0.00009 -0.00028 0.00109
Na3 -0.00017 -0.00034 -0.00001
Na4 0.00017 -0.00088 0.00110
Na5 0.00022 0.00096 0.00033
Na6 0.00001 0.00105 -0.00104
Na7 -0.00024 0.00167 0.00209
Na8 -0.00014 0.00088 -0.00045
P1 0.00004 0.00018 0.00088
P2 -0.00010 0.00301 0.00131
P3 0.00035 0.00135 -0.00135
P4 -0.00011 0.00166 0.00013
P5 -0.00009 0.00044 0.00030
P6 -0.01402 0.00109 -0.00201
P7 -0.00208 0.00132 0.00195
P8 0.00008 -0.00020 0.00217
P9 0.00023 0.00001 -0.00090
P10 -0.00012 -0.00303 -0.00151
P11 0.00033 -0.00024 -0.00057
P12 -0.00056 -0.00197 -0.00113
Cu1 0.00170 -0.00211 0.00047
Cu2 -0.01562 -0.00157 -0.00064
Cu3 0.00012 -0.00025 0.00052
Cu4 -0.00013 0.00072 0.00001
Cu5 0.00086 0.00020 0.00031
Cu6 -0.00075 0.00025 0.00017
Cu7 -0.00006 -0.00032 -0.00100
Cu8 -0.00065 -0.00079 -0.00252
Cu9 -0.00004 0.00038 0.00024
Cu10 0.00043 -0.00034 0.00285
In1 0.00070 0.00036 -0.00022
In2 -0.00023 -0.00360 -0.00006
In3 0.00015 -0.00178 -0.00042
In4 -0.00103 -0.00175 0.00171
In5 -0.00002 0.00112 -0.00049
In6 0.00015 0.00274 0.00050
In7 -0.00013 0.00106 -0.00070
In8 -0.00041 0.00029 -0.00152
In9 0.00063 0.00122 -0.00115
In10 0.00006 -0.00004 0.00009

Li3 moved by -0.00015 0.01500 0.00001
Li1 0.00000 -0.00068 -0.00120
Li2 0.00001 -0.00026 -0.00123
Li3 0.00029 -0.02623 -0.00516
Li4 -0.00013 -0.00256 0.00019
Li5 0.00026 0.00079 0.00063
Li6 0.00032 0.00017 0.00085
Li7 -0.00039 0.00070 -0.00050
Li8 0.00049 0.00565 0.00122
Na1 0.00020 0.00016 -0.00019
Na2 -0.00010 -0.00013 0.00099
Na3 -0.00017 -0.00025 0.00004
Na4 0.00017 -0.00145 -0.00035
Na5 0.00022 0.00098 0.00043
Na6 -0.00004 0.00103 -0.00052
Na7 -0.00021 0.00168 0.00210
Na8 -0.00017 0.00136 -0.00038
P1 0.00013 -0.00032 0.00105
P2 -0.00003 0.00278 0.00210
P3 0.00034 0.00201 -0.00161
P4 -0.00011 0.00195 0.00023
P5 -0.00008 -0.00068 -0.00046
P6 0.00027 0.00715 -0.00876
P7 0.00020 0.00702 0.00752
P8 0.00037 -0.00052 0.00254
P9 0.00028 -0.00029 -0.00092
P10 -0.00014 -0.00343 -0.00105
P11 -0.00027 0.00054 -0.00013
P12 -0.00051 -0.00243 -0.00112
Cu1 0.00007 0.00580 0.00034
Cu2 -0.00048 -0.00330 0.00228
Cu3 0.00012 -0.00032 0.00046
Cu4 -0.00034 -0.00008 -0.00015
Cu5 0.00074 0.00019 0.00035
Cu6 -0.00074 0.00028 0.00017
Cu7 -0.00009 -0.00040 -0.00090
Cu8 -0.00031 -0.00023 -0.00313
Cu9 0.00000 0.00021 0.00019
Cu10 -0.00006 -0.00160 0.00385
In1 -0.00006 0.00292 -0.00165
In2 -0.00022 -0.00432 -0.00039
In3 0.00012 -0.00157 -0.00032
In4 -0.00024 0.00078 0.00615
In5 0.00008 0.00186 0.00033
In6 0.00017 0.00303 0.00075
In7 -0.00009 0.00134 -0.00066
In8 -0.00013 0.00116 -0.00363
In9 0.00056 0.00133 -0.00060
In10 -0.00031 -0.00181 0.00022

Li3 moved by 0.00015 -0.01500 -0.00001
Li1 0.00000 -0.00085 -0.00138
Li2 0.00000 -0.00037 -0.00131
Li3 -0.00046 0.02573 0.00724
Li4 -0.00013 -0.00213 0.00015
Li5 0.00023 -0.00029 0.00083
Li6 0.00038 -0.00006 0.00101
Li7 -0.00038 0.00036 -0.00038
Li8 0.00033 -0.00452 -0.00098
Na1 0.00020 0.00011 0.00011
Na2 -0.00009 -0.00043 0.00119
Na3 -0.00017 -0.00043 -0.00004
Na4 0.00017 -0.00034 0.00257
Na5 0.00022 0.00094 0.00026
Na6 -0.00003 0.00105 -0.00155
Na7 -0.00021 0.00166 0.00208
Na8 -0.00015 0.00041 -0.00052
P1 0.00013 0.00065 0.00080
P2 -0.00005 0.00323 0.00050
P3 0.00035 0.00069 -0.00111
P4 -0.00011 0.00137 0.00002
P5 -0.00016 0.00155 0.00107
P6 0.00095 -0.00500 0.00481
P7 0.00014 -0.00407 -0.00329
P8 0.00038 0.00012 0.00179
P9 0.00027 0.00031 -0.00091
P10 -0.00016 -0.00266 -0.00195
P11 -0.00027 -0.00097 -0.00107
P12 -0.00047 -0.00152 -0.00115
Cu1 -0.00001 -0.01046 0.00068
Cu2 -0.00004 -0.00022 -0.00487
Cu3 0.00012 -0.00018 0.00057
Cu4 -0.00043 0.00153 0.00019
Cu5 0.00089 0.00015 0.00028
Cu6 -0.00080 0.00021 0.00014
Cu7 -0.00012 -0.00027 -0.00109
Cu8 -0.00033 -0.00135 -0.00193
Cu9 0.00001 0.00051 0.00029
Cu10 -0.00004 0.00092 0.00186
In1 0.00000 -0.00218 0.00121
In2 -0.00023 -0.00290 0.00027
In3 0.00014 -0.00195 -0.00057
In4 -0.00020 -0.00427 -0.00278
In5 0.00010 0.00043 -0.00134
In6 0.00013 0.00242 0.00020
In7 -0.00010 0.00080 -0.00069
In8 -0.00032 -0.00049 0.00044
In9 0.00064 0.00111 -0.00167
In10 -0.00031 0.00167 0.00002

Li3 moved by -0.00002 -0.00004 0.01500
Li1 0.00001 -0.00085 -0.00124
Li2 0.00000 -0.00038 -0.00124
Li3 0.00017 -0.00697 -0.02412
Li4 -0.00013 -0.00224 0.00034
Li5 0.00029 0.00108 0.00089
Li6 0.00030 -0.00014 0.00086
Li7 -0.00037 0.00049 -0.00031
Li8 0.00042 0.00104 -0.00099
Na1 0.00020 0.00006 -0.00001
Na2 -0.00009 -0.00032 0.00109
Na3 -0.00017 -0.00049 0.00007
Na4 0.00017 -0.00219 0.00261
Na5 0.00022 0.00111 0.00059
Na6 -0.00004 0.00125 -0.00017
Na7 -0.00021 0.00184 0.00233
Na8 -0.00015 0.00063 -0.00055
P1 0.00003 0.00044 0.00116
P2 -0.00003 0.00313 0.00133
P3 0.00035 0.00151 -0.00190
P4 -0.00011 0.00165 0.00000
P5 -0.00011 0.00087 0.00094
P6 0.00066 -0.00294 -0.00196
P7 0.00009 0.00844 0.01251
P8 0.00037 -0.00041 0.00175
P9 0.00028 -0.00007 -0.00116
P10 -0.00014 -0.00265 -0.00205
P11 -0.00030 0.00027 -0.00023
P12 -0.00054 -0.00206 -0.00117
Cu1 0.00005 -0.00246 0.00131
Cu2 -0.00048 0.00029 0.00777
Cu3 0.00012 -0.00019 0.00050
Cu4 -0.00039 0.00087 0.00013
Cu5 0.00089 0.00011 0.00044
Cu6 -0.00076 0.00002 0.00013
Cu7 -0.00011 -0.00049 -0.00087
Cu8 -0.00029 -0.00040 -0.00187
Cu9 -0.00001 0.00055 0.00008
Cu10 0.00001 -0.00028 0.00257
In1 0.00001 0.00009 0.00029
In2 -0.00023 -0.00381 0.00000
In3 0.00015 -0.00160 -0.00061
In4 -0.00022 0.00083 0.00180
In5 0.00010 0.00163 -0.00055
In6 0.00015 0.00234 -0.00020
In7 -0.00007 0.00085 -0.00034
In8 -0.00037 -0.00083 0.00091
In9 0.00057 0.00139 -0.00161
In10 -0.00025 -0.00103 0.00071

Li3 moved by 0.00002 0.00004 -0.01500
Li1 0.00000 -0.00068 -0.00134
Li2 0.00001 -0.00025 -0.00131
Li3 -0.00030 0.00526 0.02591
Li4 -0.00013 -0.00246 0.00000
Li5 0.00021 -0.00053 0.00058
Li6 0.00039 0.00027 0.00099
Li7 -0.00040 0.00057 -0.00056
Li8 0.00040 -0.00010 0.00116
Na1 0.00020 0.00021 -0.00007
Na2 -0.00009 -0.00023 0.00108
Na3 -0.00017 -0.00019 -0.00007
Na4 0.00017 0.00036 -0.00035
Na5 0.00022 0.00080 0.00011
Na6 -0.00002 0.00083 -0.00188
Na7 -0.00021 0.00150 0.00186
Na8 -0.00017 0.00113 -0.00037
P1 0.00024 -0.00011 0.00070
P2 -0.00005 0.00289 0.00127
P3 0.00034 0.00120 -0.00085
P4 -0.00010 0.00167 0.00024
P5 -0.00013 0.00003 -0.00032
P6 0.00054 0.00536 -0.00225
P7 0.00025 -0.00506 -0.00783
P8 0.00037 -0.00001 0.00256
P9 0.00027 0.00008 -0.00069
P10 -0.00015 -0.00343 -0.00098
P11 -0.00024 -0.00074 -0.00102
P12 -0.00044 -0.00192 -0.00108
Cu1 0.00001 -0.00170 -0.00036
Cu2 -0.00006 -0.00369 -0.01012
Cu3 0.00011 -0.00030 0.00054
Cu4 -0.00038 0.00058 -0.00008
Cu5 0.00074 0.00024 0.00019
Cu6 -0.00078 0.00046 0.00018
Cu7 -0.00010 -0.00017 -0.00111
Cu8 -0.00034 -0.00123 -0.00320
Cu9 0.00002 0.00017 0.00042
Cu10 -0.00011 -0.00037 0.00312
In1 -0.00006 0.00067 -0.00072
In2 -0.00022 -0.00342 -0.00011
In3 0.00012 -0.00192 -0.00029
In4 -0.00022 -0.00431 0.00160
In5 0.00009 0.00065 -0.00046
In6 0.00015 0.00309 0.00114
In7 -0.00012 0.00128 -0.00097
In8 -0.00007 0.00152 -0.00412
In9 0.00063 0.00106 -0.00065
In10 -0.00038 0.00096 -0.00049

Li4 moved by 0.01500 0.00000 0.00000
Li1 0.00017 -0.00076 -0.00129
Li2 -0.00001 -0.00032 -0.00127
Li3 -0.00008 -0.00052 0.00128
Li4 -0.02829 -0.00271 0.00032
Li5 0.00025 0.00025 0.00073
Li6 0.00034 0.00005 0.00093
Li7 -0.00039 0.00053 -0.00043
Li8 0.00043 0.00049 0.00009
Na1 0.00011 0.00014 -0.00004
Na2 -0.00009 -0.00028 0.00108
Na3 -0.00026 -0.00033 0.00000
Na4 0.00028 -0.00089 0.00111
Na5 0.00026 0.00096 0.00035
Na6 -0.00016 0.00104 -0.00104
Na7 0.00703 0.00192 0.00204
Na8 -0.00013 0.00088 -0.00045
P1 0.00017 0.00017 0.00092
P2 0.00003 0.00301 0.00130
P3 0.00345 0.00134 -0.00134
P4 0.01351 0.00187 0.00013
P5 -0.00017 0.00045 0.00029
P6 0.00059 0.00121 -0.00207
P7 0.00009 0.00141 0.00199
P8 0.00036 -0.00021 0.00216
P9 0.00021 0.00001 -0.00092
P10 -0.00013 -0.00304 -0.00151
P11 0.00053 -0.00029 -0.00064
P12 -0.00042 -0.00197 -0.00112
Cu1 0.00003 -0.00211 0.00046
Cu2 -0.00024 -0.00172 -0.00125
Cu3 -0.00224 -0.00028 0.00054
Cu4 -0.00038 0.00072 0.00002
Cu5 0.00083 0.00016 0.00031
Cu6 -0.00076 0.00024 0.00016
Cu7 -0.00012 -0.00033 -0.00099
Cu8 -0.00032 -0.00078 -0.00253
Cu9 0.00010 0.00036 0.00025
Cu10 -0.00007 -0.00032 0.00285
In1 -0.00003 0.00038 -0.00022
In2 0.00395 -0.00361 -0.00018
In3 0.00013 -0.00177 -0.00045
In4 -0.00022 -0.00173 0.00170
In5 0.00003 0.00113 -0.00050
In6 0.00011 0.00272 0.00048
In7 -0.00004 0.00106 -0.00067
In8 0.00049 0.00030 -0.00159
In9 0.00065 0.00122 -0.00113
In10 0.00046 -0.00003 0.00014

Li4 moved by -0.01500 0.00000 0.00000
Li1 -0.00016 -0.00077 -0.00130
Li2 0.00002 -0.00032 -0.00127
Li3 -0.00006 -0.00053 0.00128
Li4 0.02806 -0.00146 0.00029
Li5 0.00025 0.00025 0.00073
Li6 0.00035 0.00005 0.00093
Li7 -0.00039 0.00053 -0.00044
Li8 0.00038 0.00047 0.00011
Na1 0.00029 0.00014 -0.00002
Na2 -0.00009 -0.00028 0.00109
Na3 -0.00008 -0.00034 0.00000
Na4 0.00006 -0.00089 0.00111
Na5 0.00018 0.00096 0.00034
Na6 0.00010 0.00104 -0.00104
Na7 -0.00746 0.00164 0.00210
Na8 -0.00019 0.00089 -0.00045
P1 0.00009 0.00017 0.00094
P2 -0.00011 0.00301 0.00131
P3 -0.00276 0.00132 -0.00133
P4 -0.01374 0.00065 0.00010
P5 -0.00007 0.00043 0.00031
P6 0.00061 0.00121 -0.00207
P7 0.00025 0.00141 0.00199
P8 0.00038 -0.00020 0.00217
P9 0.00034 0.00001 -0.00091
P10 -0.00017 -0.00304 -0.00150
P11 -0.00107 -0.00021 -0.00063
P12 -0.00057 -0.00198 -0.00114
Cu1 0.00003 -0.00210 0.00047
Cu2 -0.00028 -0.00172 -0.00125
Cu3 0.00247 -0.00009 0.00042
Cu4 -0.00039 0.00073 0.00002
Cu5 0.00080 0.00019 0.00032
Cu6 -0.00077 0.00024 0.00016
Cu7 -0.00009 -0.00034 -0.00100
Cu8 -0.00031 -0.00078 -0.00253
Cu9 -0.00009 0.00036 0.00024
Cu10 -0.00002 -0.00032 0.00285
In1 -0.00002 0.00038 -0.00023
In2 -0.00439 -0.00362 -0.00011
In3 0.00014 -0.00177 -0.00044
In4 -0.00022 -0.00173 0.00170
In5 0.00015 0.00114 -0.00050
In6 0.00019 0.00274 0.00047
In7 -0.00015 0.00107 -0.00068
In8 -0.00095 0.00031 -0.00156
In9 0.00054 0.00121 -0.00113
In10 -0.00108 -0.00007 0.00012

Li4 moved by -0.00015 0.01500 0.00001
Li1 0.00001 -0.00023 -0.00314
Li2 0.00000 -0.00006 -0.00132
Li3 -0.00007 -0.00074 0.00139
Li4 -0.00047 -0.05232 0.00460
Li5 0.00026 0.00022 0.00084
Li6 0.00036 0.00003 0.00108
Li7 -0.00039 0.00082 -0.00046
Li8 0.00039 0.00052 0.00061
Na1 0.00020 0.00171 0.00222
Na2 -0.00009 -0.00015 0.00137
Na3 -0.00016 0.00128 0.00005
Na4 0.00017 -0.00122 0.00081
Na5 0.00022 0.00114 -0.00004
Na6 -0.00003 0.00142 -0.00100
Na7 -0.00015 0.00995 -0.00014
Na8 -0.00017 0.00139 -0.00064
P1 0.00013 -0.00011 0.00046
P2 -0.00004 0.00364 -0.00021
P3 0.00032 0.00806 -0.00359
P4 0.00038 0.01310 -0.00026
P5 -0.00012 0.00072 -0.00015
P6 0.00060 0.00151 -0.00207
P7 0.00018 0.00142 0.00205
P8 0.00036 -0.00039 0.00212
P9 0.00031 -0.00117 -0.00111
P10 -0.00014 -0.00374 -0.00126
P11 -0.00033 0.00510 -0.00097
P12 -0.00044 -0.00282 -0.00116
Cu1 0.00003 -0.00214 0.00031
Cu2 -0.00027 -0.00185 -0.00123
Cu3 0.00001 0.01996 -0.00410
Cu4 -0.00037 0.00074 -0.00015
Cu5 0.00075 0.00007 0.00034
Cu6 -0.00078 0.00030 0.00034
Cu7 -0.00006 -0.00032 -0.00086
Cu8 -0.00031 -0.00073 -0.00260
Cu9 0.00000 0.00095 0.00023
Cu10 -0.00007 -0.00061 0.00246
In1 -0.00002 0.00042 0.00024
In2 -0.00027 -0.00929 0.00513
In3 0.00011 -0.00160 -0.00088
In4 -0.00022 -0.00189 0.00194
In5 0.00008 0.00042 -0.00120
In6 0.00018 0.00361 0.00068
In7 -0.00011 0.00155 -0.00107
In8 -0.00021 0.00122 -0.00099
In9 0.00058 0.00179 -0.00114
In10 -0.00030 -0.00171 0.00248

Li4 moved by 0.00015 -0.01500 -0.00001
Li1 -0.00001 -0.00130 0.00055
Li2 0.00001 -0.00057 -0.00122
Li3 -0.00007 -0.00031 0.00117
Li4 0.00022 0.04842 -0.00463
Li5 0.00024 0.00029 0.00063
Li6 0.00033 0.00008 0.00077
Li7 -0.00038 0.00024 -0.00042
Li8 0.00043 0.00044 -0.00041
Na1 0.00020 -0.00146 -0.00232
Na2 -0.00009 -0.00041 0.00080
Na3 -0.00018 -0.00197 -0.00006
Na4 0.00017 -0.00056 0.00141
Na5 0.00022 0.00077 0.00072
Na6 -0.00004 0.00066 -0.00108
Na7 -0.00027 -0.00651 0.00429
Na8 -0.00015 0.00038 -0.00026
P1 0.00013 0.00045 0.00139
P2 -0.00004 0.00238 0.00281
P3 0.00037 -0.00529 0.00070
P4 -0.00059 -0.01018 0.00049
P5 -0.00011 0.00014 0.00080
P6 0.00060 0.00091 -0.00207
P7 0.00015 0.00140 0.00193
P8 0.00039 -0.00002 0.00220
P9 0.00024 0.00118 -0.00073
P10 -0.00016 -0.00234 -0.00174
P11 -0.00022 -0.00518 0.00005
P12 -0.00054 -0.00114 -0.00110
Cu1 0.00003 -0.00207 0.00062
Cu2 -0.00025 -0.00159 -0.00127
Cu3 0.00023 -0.02140 0.00533
Cu4 -0.00039 0.00071 0.00019
Cu5 0.00088 0.00028 0.00029
Cu6 -0.00076 0.00017 -0.00002
Cu7 -0.00015 -0.00035 -0.00112
Cu8 -0.00032 -0.00084 -0.00246
Cu9 0.00001 -0.00022 0.00026
Cu10 -0.00003 -0.00003 0.00323
In1 -0.00004 0.00033 -0.00069
In2 -0.00018 0.00211 -0.00516
In3 0.00016 -0.00193 -0.00001
In4 -0.00022 -0.00157 0.00146
In5 0.00010 0.00184 0.00021
In6 0.00012 0.00183 0.00028
In7 -0.00008 0.00058 -0.00028
In8 -0.00024 -0.00059 -0.00219
In9 0.00062 0.00065 -0.00111
In10 -0.00032 0.00159 -0.00225

Li4 moved by -0.00002 -0.00004 0.01500
Li1 -0.00001 -0.00152 -0.00192
Li2 0.00002 -0.00018 -0.00100
Li3 -0.00007 -0.00051 0.00145
Li4 -0.00008 0.00209 -0.02102
Li5 0.00025 0.00020 0.00080
Li6 0.00037 0.00002 0.00087
Li7 -0.00039 0.00055 -0.00048
Li8 0.00040 0.00046 0.00037
Na1 0.00019 0.00204 0.00037
Na2 -0.00009 -0.00003 0.00096
Na3 -0.00018 -0.00014 0.00020
Na4 0.00017 -0.00063 0.00233
Na5 0.00022 -0.00040 -0.00002
Na6 -0.00003 0.00009 0.00028
Na7 -0.00024 -0.00053 -0.00166
Na8 -0.00016 0.00111 -0.00045
P1 0.00016 -0.00011 0.00035
P2 -0.00004 0.00131 0.00007
P3 0.00033 -0.00242 0.00425
P4 -0.00007 0.00158 0.00415
P5 -0.00012 -0.00089 0.00123
P6 0.00061 0.00160 -0.00236
P7 0.00018 0.00195 0.00122
P8 0.00035 0.00014 0.00195
P9 0.00028 -0.00016 -0.00065
P10 -0.00014 -0.00307 -0.00077
P11 -0.00027 0.00364 0.00033
P12 -0.00052 -0.00230 -0.00141
Cu1 0.00003 -0.00213 0.00034
Cu2 -0.00027 -0.00170 -0.00154
Cu3 0.00015 -0.00603 0.00027
Cu4 -0.00038 0.00078 -0.00007
Cu5 0.00076 0.00013 0.00034
Cu6 -0.00076 0.00035 0.00036
Cu7 -0.00007 -0.00036 -0.00101
Cu8 -0.00032 -0.00086 -0.00260
Cu9 0.00000 0.00087 -0.00014
Cu10 -0.00004 -0.00050 0.00285
In1 -0.00002 0.00021 0.00090
In2 -0.00028 0.00281 0.00812
In3 0.00013 -0.00182 -0.00055
In4 -0.00023 -0.00214 0.00183
In5 0.00010 0.00064 -0.00054
In6 0.00015 0.00312 0.00104
In7 -0.00010 0.00112 -0.00103
In8 -0.00021 0.00011 -0.00030
In9 0.00059 0.00136 -0.00157
In10 -0.00032 0.00015 0.00390

Li4 moved by 0.00002 0.00004 -0.01500
Li1 0.00002 -0.00002 -0.00066
Li2 0.00000 -0.00045 -0.00154
Li3 -0.00007 -0.00054 0.00111
Li4 -0.00020 -0.00742 0.02205
Li5 0.00025 0.00031 0.00066
Li6 0.00033 0.00009 0.00098
Li7 -0.00038 0.00051 -0.00040
Li8 0.00041 0.00050 -0.00017
Na1 0.00020 -0.00180 -0.00045
Na2 -0.00009 -0.00053 0.00121
Na3 -0.00016 -0.00053 -0.00021
Na4 0.00017 -0.00115 -0.00012
Na5 0.00022 0.00232 0.00071
Na6 -0.00004 0.00198 -0.00236
Na7 -0.00019 0.00378 0.00588
Na8 -0.00016 0.00065 -0.00045
P1 0.00011 0.00045 0.00151
P2 -0.00003 0.00471 0.00252
P3 0.00036 0.00545 -0.00759
P4 -0.00013 0.00185 -0.00390
P5 -0.00012 0.00178 -0.00062
P6 0.00059 0.00082 -0.00177
P7 0.00016 0.00087 0.00276
P8 0.00039 -0.00055 0.00238
P9 0.00027 0.00017 -0.00118
P10 -0.00016 -0.00302 -0.00224
P11 -0.00027 -0.00384 -0.00140
P12 -0.00046 -0.00165 -0.00085
Cu1 0.00003 -0.00208 0.00059
Cu2 -0.00025 -0.00174 -0.00096
Cu3 0.00008 0.00560 0.00068
Cu4 -0.00039 0.00067 0.00012
Cu5 0.00087 0.00022 0.00029
Cu6 -0.00077 0.00013 -0.00004
Cu7 -0.00014 -0.00031 -0.00098
Cu8 -0.00032 -0.00071 -0.00246
Cu9 0.00001 -0.00015 0.00063
Cu10 -0.00006 -0.00014 0.00285
In1 -0.00004 0.00054 -0.00134
In2 -0.00016 -0.01006 -0.00840
In3 0.00014 -0.00172 -0.00034
In4 -0.00021 -0.00132 0.00157
In5 0.00008 0.00163 -0.00046
In6 0.00015 0.00232 -0.00009
In7 -0.00009 0.00102 -0.00032
In8 -0.00024 0.00050 -0.00285
In9 0.00060 0.00108 -0.00069
In10 -0.00030 -0.00023 -0.00363

Li5 moved by 0.01500 0.00000 0.00000
Li1 0.00001 -0.00075 -0.00129
Li2 0.00002 -0.00030 -0.00127
Li3 -0.00006 -0.00051 0.00132
Li4 -0.00013 -0.00234 0.00017
Li5 -0.05691 -0.00301 -0.00165
Li6 0.00031 0.00000 0.00095
Li7 -0.00039 0.00053 -0.00046
Li8 0.01401 0.00043 0.00147
Na1 0.00020 0.00013 -0.00005
Na2 -0.00011 -0.00028 0.00111
Na3 -0.00018 -0.00035 -0.00002
Na4 0.00014 -0.00085 0.00110
Na5 0.00017 0.00098 0.00031
Na6 -0.00040 0.00109 -0.00110
Na7 -0.00021 0.00167 0.00209
Na8 -0.00015 0.00087 -0.00042
P1 0.00030 0.00024 0.00080
P2 -0.00004 0.00300 0.00130
P3 0.00038 0.00132 -0.00133
P4 -0.00010 0.00164 0.00016
P5 -0.00008 0.00039 0.00036
P6 0.00096 0.00119 -0.00211
P7 0.02444 0.00083 0.00220
P8 0.00204 -0.00018 0.00234
P9 0.00037 0.00004 -0.00089
P10 -0.00020 -0.00302 -0.00145
P11 -0.00027 -0.00023 -0.00061
P12 0.00083 -0.00162 -0.00153
Cu1 -0.00001 -0.00208 0.00046
Cu2 -0.00365 -0.00161 -0.00119
Cu3 0.00012 -0.00024 0.00051
Cu4 -0.00031 0.00074 0.00005
Cu5 0.00064 0.00042 0.00024
Cu6 -0.00221 0.00270 0.00081
Cu7 -0.00013 -0.00035 -0.00095
Cu8 0.01956 -0.00026 -0.00211
Cu9 0.00002 0.00036 0.00025
Cu10 0.00021 -0.00033 0.00282
In1 -0.00003 0.00042 -0.00021
In2 -0.00022 -0.00359 -0.00008
In3 0.00067 -0.00170 -0.00038
In4 -0.00022 -0.00172 0.00173
In5 -0.00005 0.00122 -0.00050
In6 0.00012 0.00268 0.00043
In7 0.00051 0.00103 -0.00076
In8 -0.00022 0.00033 -0.00158
In9 0.00059 0.00117 -0.00114
In10 -0.00031 -0.00007 0.00010

Li5 moved by -0.01500 0.00000 0.00000
Li1 -0.00001 -0.00078 -0.00130
Li2 0.00000 -0.00033 -0.00127
Li3 -0.00008 -0.00054 0.00125
Li4 -0.00013 -0.00236 0.00017
Li5 0.05745 0.00455 0.00263
Li6 0.00038 0.00010 0.00091
Li7 -0.00038 0.00053 -0.00042
Li8 -0.01319 0.00055 -0.00162
Na1 0.00020 0.00014 -0.00003
Na2 -0.00007 -0.00029 0.00106
Na3 -0.00016 -0.00033 0.00002
Na4 0.00020 -0.00092 0.00111
Na5 0.00027 0.00094 0.00039
Na6 0.00033 0.00102 -0.00102
Na7 -0.00021 0.00167 0.00210
Na8 -0.00017 0.00090 -0.00048
P1 -0.00004 0.00010 0.00105
P2 -0.00004 0.00301 0.00129
P3 0.00031 0.00138 -0.00140
P4 -0.00011 0.00168 0.00008
P5 -0.00016 0.00048 0.00025
P6 0.00024 0.00124 -0.00202
P7 -0.02413 0.00083 0.00177
P8 -0.00129 -0.00027 0.00192
P9 0.00018 -0.00002 -0.00095
P10 -0.00010 -0.00306 -0.00155
P11 -0.00028 -0.00022 -0.00061
P12 -0.00183 -0.00241 -0.00068
Cu1 0.00008 -0.00213 0.00046
Cu2 0.00314 -0.00161 -0.00120
Cu3 0.00011 -0.00026 0.00053
Cu4 -0.00046 0.00071 0.00000
Cu5 0.00099 -0.00010 0.00040
Cu6 0.00064 -0.00236 -0.00051
Cu7 -0.00009 -0.00032 -0.00103
Cu8 -0.02019 -0.00119 -0.00214
Cu9 -0.00001 0.00036 0.00024
Cu10 -0.00031 -0.00031 0.00287
In1 -0.00003 0.00034 -0.00023
In2 -0.00022 -0.00362 -0.00003
In3 -0.00040 -0.00183 -0.00052
In4 -0.00021 -0.00173 0.00168
In5 0.00024 0.00105 -0.00050
In6 0.00018 0.00277 0.00052
In7 -0.00069 0.00110 -0.00060
In8 -0.00023 0.00029 -0.00157
In9 0.00061 0.00127 -0.00113
In10 -0.00031 -0.00004 0.00014

Li5 moved by -0.00015 0.01500 0.00001
Li1 0.00000 -0.00066 -0.00111
Li2 0.00004 -0.00007 -0.00126
Li3 -0.00006 0.00001 0.00207
Li4 -0.00013 -0.00238 0.00012
Li5 -0.00309 -0.07134 -0.00489
Li6 0.00039 0.00092 0.00121
Li7 -0.00039 0.00059 -0.00017
Li8 -0.00003 -0.00332 -0.00191
Na1 0.00020 0.00027 -0.00002
Na2 -0.00011 0.00000 0.00126
Na3 -0.00017 -0.00027 0.00018
Na4 0.00017 -0.00001 0.00089
Na5 0.00021 0.00051 0.00071
Na6 -0.00002 0.00299 -0.00562
Na7 -0.00021 0.00156 0.00207
Na8 -0.00021 0.00094 -0.00102
P1 0.00091 0.00059 0.00146
P2 -0.00003 0.00258 0.00128
P3 0.00035 0.00115 -0.00073
P4 -0.00009 0.00148 0.00012
P5 -0.00011 0.00016 0.00035
P6 0.00066 0.00353 -0.00090
P7 0.00024 0.01687 0.00296
P8 0.00034 0.00198 0.00564
P9 0.00027 -0.00032 -0.00124
P10 -0.00014 -0.00314 -0.00266
P11 -0.00027 0.00011 -0.00043
P12 0.00026 0.00486 -0.00778
Cu1 0.00001 -0.00224 0.00033
Cu2 -0.00034 0.02285 0.00262
Cu3 0.00011 -0.00019 0.00054
Cu4 -0.00041 0.00029 0.00017
Cu5 0.00080 0.00040 0.00103
Cu6 0.00216 0.02096 0.00575
Cu7 -0.00015 0.00020 -0.00105
Cu8 -0.00081 -0.00432 -0.00070
Cu9 0.00001 0.00040 0.00037
Cu10 0.00001 -0.00114 0.00242
In1 -0.00004 0.00113 -0.00038
In2 -0.00022 -0.00339 0.00006
In3 -0.00005 -0.00078 -0.00048
In4 -0.00021 -0.00220 0.00159
In5 0.00006 0.00202 -0.00093
In6 0.00018 0.00245 0.00004
In7 -0.00018 0.00219 0.00026
In8 -0.00017 -0.00008 -0.00159
In9 0.00062 0.00196 -0.00102
In10 -0.00036 -0.00009 0.00042

Li5 moved by 0.00015 -0.01500 -0.00001
Li1 0.00000 -0.00087 -0.00147
Li2 -0.00003 -0.00056 -0.00128
Li3 -0.00008 -0.00107 0.00045
Li4 -0.00013 -0.00231 0.00023
Li5 0.00335 0.07234 0.00663
Li6 0.00030 -0.00080 0.00064
Li7 -0.00039 0.00048 -0.00071
Li8 0.00085 0.00425 0.00220
Na1 0.00020 0.00000 -0.00005
Na2 -0.00008 -0.00056 0.00091
Na3 -0.00016 -0.00041 -0.00018
Na4 0.00017 -0.00180 0.00133
Na5 0.00023 0.00141 -0.00002
Na6 -0.00004 -0.00093 0.00364
Na7 -0.00021 0.00179 0.00211
Na8 -0.00011 0.00082 0.00011
P1 -0.00062 -0.00022 0.00040
P2 -0.00005 0.00343 0.00131
P3 0.00034 0.00156 -0.00201
P4 -0.00012 0.00184 0.00011
P5 -0.00013 0.00073 0.00026
P6 0.00054 -0.00117 -0.00327
P7 0.00012 -0.01437 0.00111
P8 0.00040 -0.00242 -0.00125
P9 0.00028 0.00034 -0.00060
P10 -0.00016 -0.00295 -0.00036
P11 -0.00027 -0.00056 -0.00079
P12 -0.00121 -0.00843 0.00509
Cu1 0.00005 -0.00198 0.00060
Cu2 -0.00018 -0.02758 -0.00536
Cu3 0.00012 -0.00031 0.00050
Cu4 -0.00036 0.00117 -0.00012
Cu5 0.00084 -0.00007 -0.00038
Cu6 -0.00355 -0.01951 -0.00514
Cu7 -0.00007 -0.00085 -0.00093
Cu8 0.00017 0.00265 -0.00452
Cu9 0.00000 0.00032 0.00012
Cu10 -0.00011 0.00048 0.00327
In1 -0.00001 -0.00039 -0.00005
In2 -0.00023 -0.00383 -0.00016
In3 0.00032 -0.00277 -0.00043
In4 -0.00023 -0.00126 0.00179
In5 0.00012 0.00024 -0.00008
In6 0.00012 0.00300 0.00091
In7 -0.00001 -0.00006 -0.00160
In8 -0.00028 0.00069 -0.00155
In9 0.00057 0.00049 -0.00123
In10 -0.00026 -0.00001 -0.00018

Li5 moved by -0.00002 -0.00004 0.01500
Li1 0.00000 -0.00076 -0.00121
Li2 0.00000 -0.00031 -0.00135
Li3 -0.00008 -0.00062 0.00144
Li4 -0.00013 -0.00224 0.00024
Li5 -0.00179 -0.00582 -0.04110
Li6 0.00025 0.00132 0.00028
Li7 -0.00039 0.00039 0.00003
Li8 0.00206 -0.00154 0.00931
Na1 0.00020 0.00051 -0.00017
Na2 -0.00009 0.00034 0.00052
Na3 -0.00018 0.00003 0.00053
Na4 0.00017 -0.00063 0.00102
Na5 0.00021 0.00024 0.00148
Na6 -0.00002 -0.00386 0.00242
Na7 -0.00021 0.00151 0.00220
Na8 -0.00015 0.00075 0.00010
P1 0.00013 0.00021 0.00183
P2 -0.00003 0.00302 0.00170
P3 0.00035 0.00184 -0.00119
P4 -0.00011 0.00150 -0.00018
P5 -0.00014 0.00051 -0.00030
P6 0.00059 0.00248 -0.00206
P7 -0.00011 -0.00149 0.00472
P8 0.00052 0.00567 0.01134
P9 0.00029 -0.00157 -0.00232
P10 -0.00015 -0.00308 -0.00315
P11 -0.00027 -0.00045 -0.00109
P12 -0.00116 -0.00502 0.00531
Cu1 0.00003 -0.00186 0.00057
Cu2 -0.00022 0.00472 -0.00057
Cu3 0.00011 -0.00031 0.00052
Cu4 -0.00036 0.00126 0.00011
Cu5 0.00105 -0.00009 -0.00038
Cu6 -0.00017 0.00503 -0.00178
Cu7 -0.00017 -0.00049 -0.00091
Cu8 -0.00009 0.00003 0.00827
Cu9 0.00001 0.00028 0.00027
Cu10 -0.00002 0.00080 0.00194
In1 -0.00002 0.00044 -0.00034
In2 -0.00022 -0.00375 -0.00018
In3 0.00050 -0.00383 -0.00026
In4 -0.00023 -0.00178 0.00164
In5 0.00009 0.00071 -0.00018
In6 0.00012 0.00307 0.00066
In7 -0.00018 0.00120 0.00238
In8 -0.00024 0.00042 -0.00154
In9 0.00060 0.00126 -0.00066
In10 -0.00031 -0.00004 0.00009

Li5 moved by 0.00002 0.00004 -0.01500
Li1 0.00001 -0.00077 -0.00137
Li2 0.00001 -0.00032 -0.00120
Li3 -0.00006 -0.00042 0.00113
Li4 -0.00013 -0.00245 0.00010
Li5 0.00229 0.00533 0.04190
Li6 0.00045 -0.00119 0.00157
Li7 -0.00039 0.00068 -0.00091
Li8 -0.00128 0.00256 -0.00917
Na1 0.00020 -0.00024 0.00009
Na2 -0.00009 -0.00089 0.00165
Na3 -0.00016 -0.00071 -0.00053
Na4 0.00017 -0.00115 0.00119
Na5 0.00023 0.00167 -0.00078
Na6 -0.00004 0.00583 -0.00442
Na7 -0.00021 0.00183 0.00198
Na8 -0.00017 0.00102 -0.00101
P1 0.00013 0.00010 0.00004
P2 -0.00005 0.00299 0.00089
P3 0.00034 0.00087 -0.00153
P4 -0.00010 0.00183 0.00042
P5 -0.00010 0.00037 0.00091
P6 0.00061 -0.00005 -0.00208
P7 0.00045 0.00450 -0.00075
P8 0.00023 -0.00568 -0.00631
P9 0.00026 0.00158 0.00047
P10 -0.00015 -0.00300 0.00015
P11 -0.00028 0.00000 -0.00013
P12 0.00021 0.00147 -0.00784
Cu1 0.00003 -0.00235 0.00036
Cu2 -0.00030 -0.00808 -0.00181
Cu3 0.00012 -0.00019 0.00052
Cu4 -0.00040 0.00019 -0.00007
Cu5 0.00058 0.00043 0.00102
Cu6 -0.00138 -0.00465 0.00201
Cu7 -0.00004 -0.00018 -0.00108
Cu8 -0.00053 -0.00154 -0.01318
Cu9 0.00000 0.00043 0.00022
Cu10 -0.00008 -0.00146 0.00376
In1 -0.00004 0.00032 -0.00011
In2 -0.00022 -0.00346 0.00007
In3 -0.00023 0.00029 -0.00064
In4 -0.00021 -0.00167 0.00177
In5 0.00009 0.00154 -0.00082
In6 0.00018 0.00239 0.00029
In7 -0.00001 0.00090 -0.00372
In8 -0.00021 0.00020 -0.00161
In9 0.00059 0.00119 -0.00159
In10 -0.00031 -0.00007 0.00015

Li6 moved by 0.01500 0.00000 0.00000
Li1 0.00000 -0.00076 -0.00126
Li2 0.00003 -0.00031 -0.00129
Li3 -0.00006 -0.00056 0.00123
Li4 -0.00014 -0.00233 0.00019
Li5 0.00021 0.00029 0.00063
Li6 -0.04378 0.00212 -0.00992
Li7 -0.00022 0.00051 -0.00041
Li8 0.00038 0.00052 0.00007
Na1 0.00022 0.00017 -0.00005
Na2 0.00575 0.00199 0.00153
Na3 -0.00028 -0.00030 0.00007
Na4 0.00017 -0.00091 0.00109
Na5 0.00014 0.00093 0.00044
Na6 -0.00009 0.00096 -0.00104
Na7 -0.00021 0.00168 0.00212
Na8 -0.00016 0.00088 -0.00044
P1 0.00061 -0.00113 0.00287
P2 -0.00008 0.00299 0.00133
P3 0.00031 0.00140 -0.00139
P4 -0.00008 0.00165 0.00009
P5 -0.00007 0.00043 0.00031
P6 0.00072 0.00124 -0.00211
P7 0.00019 0.00143 0.00208
P8 0.01942 -0.00287 0.00217
P9 0.00250 -0.00027 -0.00144
P10 -0.00006 -0.00298 -0.00160
P11 -0.00027 -0.00021 -0.00064
P12 -0.00024 -0.00208 -0.00097
Cu1 0.00004 -0.00213 0.00049
Cu2 -0.00041 -0.00172 -0.00124
Cu3 0.00011 -0.00025 0.00052
Cu4 0.00027 0.00072 0.00005
Cu5 0.00097 0.00019 0.00054
Cu6 0.00651 0.00072 0.00647
Cu7 0.00016 -0.00083 -0.00047
Cu8 -0.00262 -0.00062 -0.00227
Cu9 0.00000 0.00036 0.00026
Cu10 0.00000 -0.00030 0.00283
In1 0.00000 0.00030 -0.00026
In2 -0.00020 -0.00363 -0.00005
In3 0.00020 -0.00175 -0.00044
In4 -0.00020 -0.00163 0.00162
In5 0.00013 0.00117 -0.00040
In6 0.00015 0.00269 0.00045
In7 0.00995 0.00079 0.00076
In8 -0.00020 0.00033 -0.00157
In9 0.00061 0.00120 -0.00110
In10 -0.00031 -0.00009 0.00017

Li6 moved by -0.01500 0.00000 0.00000
Li1 0.00001 -0.00077 -0.00132
Li2 -0.00002 -0.00033 -0.00125
Li3 -0.00008 -0.00049 0.00132
Li4 -0.00012 -0.00236 0.00015
Li5 0.00028 0.00021 0.00083
Li6 0.04443 -0.00107 0.01172
Li7 -0.00055 0.00055 -0.00047
Li8 0.00043 0.00044 0.00013
Na1 0.00018 0.00010 -0.00003
Na2 -0.00595 -0.00237 0.00067
Na3 -0.00005 -0.00038 -0.00007
Na4 0.00016 -0.00087 0.00112
Na5 0.00030 0.00100 0.00023
Na6 0.00003 0.00112 -0.00103
Na7 -0.00021 0.00167 0.00206
Na8 -0.00016 0.00089 -0.00046
P1 -0.00030 0.00133 -0.00089
P2 0.00000 0.00302 0.00126
P3 0.00038 0.00130 -0.00133
P4 -0.00013 0.00167 0.00015
P5 -0.00017 0.00045 0.00031
P6 0.00048 0.00118 -0.00203
P7 0.00014 0.00140 0.00192
P8 -0.01858 0.00146 0.00198
P9 -0.00194 0.00023 -0.00049
P10 -0.00024 -0.00309 -0.00144
P11 -0.00027 -0.00023 -0.00058
P12 -0.00074 -0.00188 -0.00130
Cu1 0.00002 -0.00207 0.00044
Cu2 -0.00011 -0.00173 -0.00126
Cu3 0.00012 -0.00025 0.00052
Cu4 -0.00105 0.00073 -0.00001
Cu5 0.00066 0.00016 0.00010
Cu6 -0.00811 -0.00028 -0.00648
Cu7 -0.00038 0.00015 -0.00151
Cu8 0.00200 -0.00079 -0.00266
Cu9 0.00001 0.00036 0.00023
Cu10 -0.00009 -0.00035 0.00286
In1 -0.00005 0.00045 -0.00018
In2 -0.00024 -0.00358 -0.00006
In3 0.00007 -0.00178 -0.00045
In4 -0.00024 -0.00182 0.00178
In5 0.00005 0.00109 -0.00059
In6 0.00015 0.00276 0.00049
In7 -0.01013 0.00129 -0.00172
In8 -0.00025 0.00029 -0.00158
In9 0.00059 0.00124 -0.00115
In10 -0.00031 -0.00002 0.00007

Li6 moved by -0.00015 0.01500 0.00001
Li1 0.00000 -0.00074 -0.00138
Li2 -0.00004 0.00046 -0.00132
Li3 -0.00006 -0.00041 0.00107
Li4 -0.00013 -0.00237 0.00014
Li5 0.00020 0.00112 0.00199
Li6 0.00233 -0.05511 0.00372
Li7 -0.00038 0.00002 -0.00022
Li8 0.00043 0.00042 0.00019
Na1 0.00020 0.00041 0.00030
Na2 0.00184 0.00748 0.00223
Na3 -0.00016 0.00019 0.00015
Na4 0.00017 -0.00077 0.00117
Na5 0.00025 0.00321 -0.00184
Na6 -0.00003 0.00211 -0.00084
Na7 -0.00021 0.00167 0.00201
Na8 -0.00016 0.00078 -0.00053
P1 -0.00289 0.01186 -0.01199
P2 -0.00004 0.00239 0.00117
P3 0.00035 0.00077 -0.00137
P4 -0.00010 0.00162 0.00011
P5 -0.00011 0.00078 0.00000
P6 0.00059 0.00132 -0.00192
P7 0.00016 0.00276 0.00302
P8 -0.00190 0.01341 0.00432
P9 0.00034 0.00655 0.00176
P10 -0.00018 -0.00215 -0.00068
P11 -0.00029 -0.00042 -0.00067
P12 -0.00040 -0.00138 -0.00103
Cu1 -0.00001 -0.00240 0.00051
Cu2 -0.00031 -0.00230 -0.00149
Cu3 0.00012 -0.00022 0.00059
Cu4 0.00000 0.00092 0.00088
Cu5 0.00086 -0.00038 -0.00021
Cu6 -0.00052 -0.00138 0.00222
Cu7 0.00037 0.00033 -0.00154
Cu8 0.00014 0.01590 0.00363
Cu9 0.00001 0.00056 0.00034
Cu10 -0.00006 -0.00027 0.00276
In1 -0.00010 0.00080 -0.00018
In2 -0.00022 -0.00333 0.00037
In3 0.00016 -0.00240 -0.00087
In4 -0.00021 -0.00208 0.00163
In5 0.00007 0.00142 -0.00101
In6 0.00013 0.00272 0.00057
In7 -0.00027 -0.00551 -0.00551
In8 -0.00019 0.00024 -0.00137
In9 0.00062 0.00111 -0.00096
In10 -0.00035 0.00032 0.00010

Li6 moved by 0.00015 -0.01500 -0.00001
Li1 0.00000 -0.00079 -0.00120
Li2 0.00005 -0.00108 -0.00122
Li3 -0.00008 -0.00065 0.00147
Li4 -0.00013 -0.00232 0.00020
Li5 0.00030 -0.00060 -0.00053
Li6 -0.00171 0.05582 -0.00101
Li7 -0.00039 0.00104 -0.00065
Li8 0.00039 0.00054 0.00001
Na1 0.00020 -0.00013 -0.00037
Na2 -0.00197 -0.00791 -0.00003
Na3 -0.00017 -0.00087 -0.00014
Na4 0.00017 -0.00102 0.00105
Na5 0.00019 -0.00135 0.00258
Na6 -0.00003 -0.00005 -0.00123
Na7 -0.00021 0.00167 0.00218
Na8 -0.00016 0.00098 -0.00038
P1 0.00304 -0.01112 0.01318
P2 -0.00003 0.00362 0.00143
P3 0.00034 0.00194 -0.00136
P4 -0.00011 0.00170 0.00013
P5 -0.00013 0.00011 0.00062
P6 0.00061 0.00111 -0.00221
P7 0.00018 0.00006 0.00096
P8 0.00276 -0.01424 -0.00009
P9 0.00020 -0.00646 -0.00344
P10 -0.00012 -0.00393 -0.00234
P11 -0.00026 -0.00003 -0.00055
P12 -0.00058 -0.00258 -0.00122
Cu1 0.00007 -0.00182 0.00042
Cu2 -0.00021 -0.00116 -0.00103
Cu3 0.00012 -0.00028 0.00045
Cu4 -0.00077 0.00053 -0.00082
Cu5 0.00077 0.00073 0.00085
Cu6 -0.00096 0.00189 -0.00180
Cu7 -0.00058 -0.00099 -0.00045
Cu8 -0.00079 -0.01825 -0.00902
Cu9 0.00000 0.00016 0.00015
Cu10 -0.00004 -0.00038 0.00293
In1 0.00005 -0.00005 -0.00026
In2 -0.00022 -0.00388 -0.00048
In3 0.00010 -0.00113 -0.00002
In4 -0.00023 -0.00137 0.00176
In5 0.00011 0.00086 0.00001
In6 0.00017 0.00272 0.00037
In7 0.00007 0.00768 0.00406
In8 -0.00026 0.00038 -0.00178
In9 0.00058 0.00133 -0.00130
In10 -0.00027 -0.00042 0.00015

Li6 moved by -0.00002 -0.00004 0.01500
Li1 -0.00001 -0.00078 -0.00108
Li2 0.00000 -0.00083 -0.00161
Li3 -0.00008 -0.00061 0.00121
Li4 -0.00013 -0.00219 0.00012
Li5 0.00027 0.00054 0.00008
Li6 -0.01019 0.00199 -0.04617
Li7 -0.00038 -0.00014 0.00096
Li8 0.00042 0.00081 0.00011
Na1 0.00019 0.00121 -0.00040
Na2 -0.00001 0.00141 -0.00204
Na3 -0.00019 0.00053 0.00133
Na4 0.00017 -0.00089 0.00105
Na5 0.00022 -0.00123 0.00091
Na6 -0.00002 0.00094 -0.00087
Na7 -0.00021 0.00159 0.00199
Na8 -0.00016 0.00089 -0.00026
P1 0.00370 -0.01347 0.01375
P2 -0.00005 0.00298 0.00211
P3 0.00034 0.00130 -0.00122
P4 -0.00011 0.00103 -0.00015
P5 -0.00011 0.00035 -0.00045
P6 0.00060 0.00197 -0.00226
P7 0.00013 0.00234 0.00307
P8 0.00015 0.00123 0.00489
P9 0.00036 0.00455 0.00539
P10 -0.00014 -0.00196 -0.00270
P11 -0.00027 -0.00009 -0.00124
P12 -0.00065 -0.00202 -0.00042
Cu1 0.00003 -0.00217 0.00065
Cu2 -0.00023 -0.00159 -0.00114
Cu3 0.00011 -0.00027 0.00059
Cu4 -0.00076 0.00142 -0.00034
Cu5 0.00078 0.00060 0.00062
Cu6 0.00570 0.00169 0.00878
Cu7 -0.00051 -0.00090 -0.00016
Cu8 0.00005 0.00703 -0.00059
Cu9 0.00002 0.00047 0.00040
Cu10 -0.00005 -0.00028 0.00292
In1 0.00001 -0.00049 -0.00067
In2 -0.00022 -0.00348 -0.00039
In3 0.00017 -0.00168 0.00012
In4 -0.00024 -0.00167 0.00153
In5 0.00015 0.00111 0.00034
In6 0.00014 0.00244 0.00044
In7 0.00094 -0.00566 0.01228
In8 -0.00022 0.00037 -0.00140
In9 0.00059 0.00158 -0.00059
In10 -0.00030 0.00003 0.00050

Li6 moved by 0.00002 0.00004 -0.01500
Li1 0.00001 -0.00075 -0.00150
Li2 0.00001 0.00020 -0.00093
Li3 -0.00007 -0.00044 0.00134
Li4 -0.00013 -0.00250 0.00023
Li5 0.00023 -0.00003 0.00138
Li6 0.01132 -0.00287 0.04781
Li7 -0.00039 0.00121 -0.00183
Li8 0.00040 0.00015 0.00009
Na1 0.00021 -0.00094 0.00032
Na2 -0.00018 -0.00206 0.00419
Na3 -0.00015 -0.00122 -0.00132
Na4 0.00017 -0.00089 0.00117
Na5 0.00022 0.00312 -0.00021
Na6 -0.00004 0.00114 -0.00120
Na7 -0.00021 0.00175 0.00219
Na8 -0.00017 0.00088 -0.00065
P1 -0.00359 0.01451 -0.01243
P2 -0.00003 0.00303 0.00049
P3 0.00035 0.00140 -0.00151
P4 -0.00010 0.00229 0.00040
P5 -0.00013 0.00053 0.00108
P6 0.00060 0.00044 -0.00187
P7 0.00021 0.00048 0.00092
P8 0.00058 -0.00144 -0.00052
P9 0.00018 -0.00420 -0.00662
P10 -0.00016 -0.00411 -0.00029
P11 -0.00028 -0.00036 0.00003
P12 -0.00033 -0.00195 -0.00187
Cu1 0.00003 -0.00204 0.00028
Cu2 -0.00028 -0.00185 -0.00136
Cu3 0.00012 -0.00023 0.00045
Cu4 -0.00001 0.00003 0.00040
Cu5 0.00085 -0.00026 0.00003
Cu6 -0.00752 -0.00127 -0.00875
Cu7 0.00030 0.00025 -0.00184
Cu8 -0.00069 -0.00865 -0.00441
Cu9 0.00000 0.00025 0.00008
Cu10 -0.00005 -0.00037 0.00278
In1 -0.00007 0.00125 0.00023
In2 -0.00022 -0.00373 0.00028
In3 0.00009 -0.00185 -0.00101
In4 -0.00020 -0.00178 0.00186
In5 0.00003 0.00116 -0.00134
In6 0.00016 0.00301 0.00051
In7 -0.00109 0.00774 -0.01336
In8 -0.00023 0.00025 -0.00175
In9 0.00061 0.00085 -0.00167
In10 -0.00032 -0.00014 -0.00026

Li7 moved by 0.01500 0.00000 0.00000
Li1 -0.00001 -0.00078 -0.00128
Li2 0.00002 -0.00032 -0.00127
Li3 -0.00009 -0.00053 0.00129
Li4 -0.00013 -0.00235 0.00017
Li5 0.00024 0.00025 0.00073
Li6 0.00051 0.00006 0.00094
Li7 -0.01909 0.00028 -0.00062
Li8 0.00040 0.00048 0.00011
Na1 0.00028 0.00014 -0.00004
Na2 -0.00021 -0.00026 0.00104
Na3 0.00160 -0.00014 -0.00001
Na4 0.00017 -0.00089 0.00111
Na5 0.00019 0.00097 0.00033
Na6 -0.00003 0.00104 -0.00104
Na7 -0.00033 0.00167 0.00209
Na8 0.00003 0.00090 -0.00042
P1 0.00005 0.00020 0.00094
P2 -0.00001 0.00302 0.00130
P3 0.00028 0.00136 -0.00136
P4 -0.00008 0.00167 0.00013
P5 -0.00043 0.00046 0.00047
P6 0.00061 0.00123 -0.00207
P7 0.00021 0.00141 0.00199
P8 0.00042 -0.00022 0.00218
P9 0.00298 -0.00012 -0.00085
P10 0.00201 -0.00304 -0.00143
P11 -0.00022 -0.00020 -0.00060
P12 -0.00045 -0.00196 -0.00110
Cu1 0.00001 -0.00210 0.00046
Cu2 -0.00028 -0.00172 -0.00125
Cu3 0.00011 -0.00026 0.00051
Cu4 -0.00042 0.00072 -0.00001
Cu5 0.00078 0.00017 0.00031
Cu6 -0.00078 0.00023 0.00017
Cu7 -0.00009 -0.00035 -0.00100
Cu8 -0.00034 -0.00079 -0.00253
Cu9 -0.00160 0.00039 0.00025
Cu10 0.00014 -0.00032 0.00282
In1 -0.00002 0.00040 -0.00021
In2 -0.00019 -0.00361 -0.00006
In3 0.00022 -0.00183 -0.00050
In4 -0.00032 -0.00174 0.00173
In5 0.00008 0.00117 -0.00055
In6 -0.00036 0.00286 0.00039
In7 0.00779 0.00112 -0.00073
In8 -0.00079 0.00029 -0.00155
In9 0.00736 0.00110 -0.00109
In10 -0.00020 -0.00006 0.00012

Li7 moved by -0.01500 0.00000 0.00000
Li1 0.00001 -0.00075 -0.00131
Li2 0.00000 -0.00031 -0.00127
Li3 -0.00005 -0.00052 0.00127
Li4 -0.00013 -0.00234 0.00018
Li5 0.00026 0.00025 0.00073
Li6 0.00019 0.00005 0.00092
Li7 0.01831 0.00113 -0.00019
Li8 0.00041 0.00047 0.00010
Na1 0.00011 0.00013 -0.00004
Na2 0.00003 -0.00031 0.00113
Na3 -0.00193 -0.00049 0.00000
Na4 0.00017 -0.00089 0.00111
Na5 0.00025 0.00096 0.00037
Na6 -0.00003 0.00104 -0.00103
Na7 -0.00010 0.00168 0.00210
Na8 -0.00035 0.00087 -0.00047
P1 0.00021 0.00014 0.00091
P2 -0.00006 0.00299 0.00129
P3 0.00041 0.00134 -0.00137
P4 -0.00013 0.00165 0.00011
P5 0.00019 0.00042 0.00017
P6 0.00059 0.00119 -0.00207
P7 0.00012 0.00141 0.00199
P8 0.00033 -0.00019 0.00215
P9 -0.00243 0.00006 -0.00090
P10 -0.00231 -0.00332 -0.00157
P11 -0.00032 -0.00024 -0.00061
P12 -0.00054 -0.00199 -0.00116
Cu1 0.00005 -0.00210 0.00047
Cu2 -0.00024 -0.00172 -0.00124
Cu3 0.00012 -0.00024 0.00052
Cu4 -0.00035 0.00073 0.00005
Cu5 0.00085 0.00018 0.00032
Cu6 -0.00075 0.00024 0.00015
Cu7 -0.00012 -0.00032 -0.00099
Cu8 -0.00030 -0.00078 -0.00253
Cu9 0.00161 0.00041 0.00018
Cu10 -0.00024 -0.00033 0.00287
In1 -0.00003 0.00036 -0.00023
In2 -0.00025 -0.00360 -0.00005
In3 0.00005 -0.00171 -0.00040
In4 -0.00011 -0.00172 0.00168
In5 0.00010 0.00111 -0.00046
In6 0.00066 0.00261 0.00054
In7 -0.00798 0.00099 -0.00093
In8 0.00034 0.00034 -0.00161
In9 -0.00617 0.00117 -0.00096
In10 -0.00043 -0.00006 0.00011

Li7 moved by -0.00015 0.01500 0.00001
Li1 -0.00001 -0.00057 -0.00117
Li2 0.00001 -0.00032 -0.00131
Li3 -0.00007 -0.00036 0.00124
Li4 -0.00013 -0.00206 0.00019
Li5 0.00025 0.00031 0.00059
Li6 0.00032 -0.00045 0.00026
Li7 -0.00063 -0.02880 0.01397
Li8 0.00042 0.00039 -0.00006
Na1 0.00020 0.00039 -0.00023
Na2 -0.00010 0.00014 0.00064
Na3 0.00000 0.00422 -0.00095
Na4 0.00017 -0.00081 0.00116
Na5 0.00021 0.00172 0.00198
Na6 -0.00003 0.00102 -0.00096
Na7 -0.00020 0.00247 0.00222
Na8 -0.00017 0.00066 -0.00006
P1 0.00009 0.00018 0.00145
P2 -0.00003 0.00270 0.00134
P3 0.00035 0.00077 -0.00143
P4 -0.00010 0.00117 0.00028
P5 -0.00006 0.00031 -0.00112
P6 0.00059 0.00115 -0.00217
P7 0.00013 0.00129 0.00224
P8 0.00038 0.00108 0.00213
P9 0.00021 0.00941 -0.00671
P10 -0.00005 0.00205 0.00074
P11 -0.00030 0.00153 -0.00030
P12 -0.00044 -0.00162 -0.00076
Cu1 0.00003 -0.00198 0.00072
Cu2 -0.00024 -0.00163 -0.00124
Cu3 0.00012 -0.00020 0.00039
Cu4 -0.00036 0.00070 -0.00024
Cu5 0.00087 0.00011 0.00029
Cu6 -0.00081 0.00002 0.00003
Cu7 -0.00010 -0.00039 -0.00108
Cu8 -0.00029 -0.00065 -0.00249
Cu9 -0.00002 0.01407 -0.00418
Cu10 -0.00006 -0.00027 0.00261
In1 -0.00004 0.00045 -0.00041
In2 -0.00022 -0.00319 -0.00031
In3 0.00022 -0.00239 -0.00060
In4 -0.00021 -0.00200 0.00143
In5 0.00007 0.00220 0.00052
In6 0.00024 0.00223 0.00010
In7 -0.00016 -0.00631 0.00164
In8 -0.00021 0.00065 -0.00172
In9 0.00055 0.00069 -0.00847
In10 -0.00035 -0.00009 -0.00015

Li7 moved by 0.00015 -0.01500 -0.00001
Li1 0.00002 -0.00095 -0.00142
Li2 0.00001 -0.00031 -0.00123
Li3 -0.00008 -0.00069 0.00132
Li4 -0.00013 -0.00263 0.00015
Li5 0.00025 0.00020 0.00088
Li6 0.00037 0.00057 0.00160
Li7 -0.00016 0.03067 -0.01465
Li8 0.00039 0.00057 0.00026
Na1 0.00020 -0.00012 0.00014
Na2 -0.00008 -0.00070 0.00154
Na3 -0.00033 -0.00482 0.00091
Na4 0.00017 -0.00097 0.00106
Na5 0.00023 0.00019 -0.00130
Na6 -0.00003 0.00106 -0.00111
Na7 -0.00022 0.00088 0.00197
Na8 -0.00016 0.00110 -0.00084
P1 0.00017 0.00015 0.00040
P2 -0.00004 0.00331 0.00125
P3 0.00034 0.00192 -0.00129
P4 -0.00011 0.00215 -0.00003
P5 -0.00018 0.00054 0.00169
P6 0.00061 0.00126 -0.00197
P7 0.00020 0.00153 0.00174
P8 0.00036 -0.00149 0.00219
P9 0.00034 -0.00922 0.00450
P10 -0.00024 -0.00842 -0.00379
P11 -0.00025 -0.00203 -0.00088
P12 -0.00054 -0.00234 -0.00151
Cu1 0.00003 -0.00222 0.00021
Cu2 -0.00028 -0.00181 -0.00125
Cu3 0.00012 -0.00030 0.00065
Cu4 -0.00041 0.00075 0.00028
Cu5 0.00076 0.00024 0.00034
Cu6 -0.00073 0.00045 0.00029
Cu7 -0.00011 -0.00028 -0.00091
Cu8 -0.00034 -0.00092 -0.00257
Cu9 0.00003 -0.01409 0.00482
Cu10 -0.00004 -0.00038 0.00309
In1 -0.00002 0.00030 -0.00003
In2 -0.00022 -0.00401 0.00019
In3 0.00005 -0.00114 -0.00028
In4 -0.00023 -0.00146 0.00197
In5 0.00011 0.00007 -0.00149
In6 0.00006 0.00320 0.00084
In7 -0.00003 0.00846 -0.00284
In8 -0.00024 -0.00003 -0.00143
In9 0.00065 0.00179 0.00619
In10 -0.00027 -0.00002 0.00038

Li7 moved by -0.00002 -0.00004 0.01500
Li1 0.00000 -0.00050 -0.00164
Li2 0.00001 -0.00044 -0.00086
Li3 -0.00006 -0.00059 0.00140
Li4 -0.00013 -0.00237 0.00013
Li5 0.00023 0.00052 0.00120
Li6 0.00038 0.00028 0.00232
Li7 -0.00057 0.01474 -0.03205
Li8 0.00041 0.00057 0.00021
Na1 0.00021 -0.00105 0.00002
Na2 -0.00006 -0.00068 0.00266
Na3 -0.00017 -0.00168 -0.00211
Na4 0.00017 -0.00096 0.00134
Na5 0.00022 0.00247 0.00132
Na6 -0.00003 0.00125 -0.00088
Na7 -0.00021 0.00209 0.00223
Na8 -0.00018 0.00066 0.00008
P1 0.00014 0.00033 0.00003
P2 -0.00002 0.00343 0.00044
P3 0.00034 0.00115 -0.00134
P4 -0.00010 0.00214 0.00070
P5 -0.00019 -0.00002 -0.00028
P6 0.00062 0.00124 -0.00229
P7 0.00019 0.00131 0.00173
P8 0.00039 -0.00143 0.00073
P9 0.00022 -0.00695 0.00807
P10 -0.00019 -0.00378 0.00151
P11 -0.00026 -0.00053 0.00133
P12 -0.00053 -0.00206 -0.00111
Cu1 0.00003 -0.00225 0.00037
Cu2 -0.00029 -0.00187 -0.00148
Cu3 0.00011 -0.00029 0.00043
Cu4 -0.00042 0.00052 -0.00034
Cu5 0.00081 0.00025 0.00028
Cu6 -0.00073 0.00011 0.00017
Cu7 -0.00014 -0.00039 -0.00094
Cu8 -0.00031 -0.00098 -0.00271
Cu9 0.00008 -0.00211 -0.00082
Cu10 -0.00009 0.00011 0.00249
In1 -0.00001 0.00049 0.00043
In2 -0.00022 -0.00346 -0.00020
In3 0.00019 -0.00233 -0.00075
In4 -0.00024 -0.00146 0.00157
In5 0.00012 0.00110 0.00018
In6 0.00020 0.00415 0.00204
In7 -0.00004 0.00535 0.01250
In8 -0.00012 -0.00015 -0.00168
In9 0.00061 -0.00549 0.00414
In10 -0.00034 -0.00042 -0.00059

Li7 moved by 0.00002 0.00004 -0.01500
Li1 0.00001 -0.00102 -0.00095
Li2 0.00001 -0.00019 -0.00168
Li3 -0.00008 -0.00046 0.00115
Li4 -0.00013 -0.00232 0.00021
Li5 0.00027 -0.00002 0.00026
Li6 0.00031 -0.00016 -0.00047
Li7 -0.00021 -0.01407 0.03189
Li8 0.00041 0.00040 -0.00001
Na1 0.00019 0.00132 -0.00011
Na2 -0.00013 0.00012 -0.00049
Na3 -0.00017 0.00096 0.00212
Na4 0.00017 -0.00083 0.00088
Na5 0.00022 -0.00057 -0.00064
Na6 -0.00004 0.00083 -0.00119
Na7 -0.00021 0.00126 0.00195
Na8 -0.00015 0.00110 -0.00096
P1 0.00012 0.00001 0.00182
P2 -0.00005 0.00259 0.00215
P3 0.00035 0.00155 -0.00139
P4 -0.00012 0.00117 -0.00045
P5 -0.00004 0.00088 0.00088
P6 0.00058 0.00118 -0.00185
P7 0.00015 0.00151 0.00226
P8 0.00035 0.00103 0.00359
P9 0.00033 0.00745 -0.01051
P10 -0.00011 -0.00225 -0.00451
P11 -0.00029 0.00008 -0.00255
P12 -0.00045 -0.00190 -0.00116
Cu1 0.00003 -0.00196 0.00056
Cu2 -0.00023 -0.00157 -0.00102
Cu3 0.00012 -0.00021 0.00060
Cu4 -0.00035 0.00093 0.00039
Cu5 0.00082 0.00010 0.00035
Cu6 -0.00081 0.00037 0.00014
Cu7 -0.00007 -0.00028 -0.00105
Cu8 -0.00032 -0.00059 -0.00235
Cu9 -0.00006 0.00287 0.00126
Cu10 -0.00001 -0.00076 0.00322
In1 -0.00004 0.00026 -0.00087
In2 -0.00022 -0.00375 0.00007
In3 0.00008 -0.00119 -0.00015
In4 -0.00020 -0.00199 0.00182
In5 0.00006 0.00116 -0.00117
In6 0.00010 0.00133 -0.00102
In7 -0.00015 -0.00323 -0.01407
In8 -0.00033 0.00078 -0.00147
In9 0.00059 0.00777 -0.00626
In10 -0.00029 0.00031 0.00082

Li8 moved by 0.01500 0.00000 0.00000
Li1 0.00000 -0.00078 -0.00129
Li2 0.00003 -0.00031 -0.00127
Li3 -0.00061 -0.00043 0.00129
Li4 -0.00010 -0.00237 0.00017
Li5 0.01385 -0.00007 0.00262
Li6 0.00032 0.00007 0.00094
Li7 -0.00039 0.00055 -0.00044
Li8 -0.04524 0.00334 -0.00073
Na1 0.00020 0.00014 -0.00004
Na2 -0.00009 -0.00028 0.00109
Na3 -0.00017 -0.00034 0.00001
Na4 0.00026 -0.00088 0.00110
Na5 0.00023 0.00096 0.00035
Na6 -0.00009 0.00102 -0.00104
Na7 -0.00021 0.00167 0.00208
Na8 -0.00037 0.00088 -0.00044
P1 0.00026 0.00021 0.00096
P2 -0.00005 0.00301 0.00130
P3 0.00023 0.00137 -0.00134
P4 -0.00010 0.00169 0.00011
P5 -0.00011 0.00042 0.00027
P6 0.00061 0.00126 -0.00205
P7 0.00312 0.00168 0.00167
P8 0.00051 -0.00026 0.00211
P9 0.00032 0.00000 -0.00092
P10 0.00005 -0.00302 -0.00148
P11 0.00021 -0.00016 -0.00054
P12 0.01676 -0.00602 -0.00113
Cu1 0.00001 -0.00210 0.00046
Cu2 -0.00089 -0.00159 -0.00126
Cu3 0.00012 -0.00026 0.00052
Cu4 -0.00049 0.00079 0.00002
Cu5 -0.00040 0.00083 0.00054
Cu6 -0.00098 0.00032 0.00032
Cu7 -0.00029 -0.00029 -0.00105
Cu8 -0.00010 -0.00073 -0.00261
Cu9 0.00020 0.00035 0.00022
Cu10 0.01279 -0.00022 0.00175
In1 -0.00001 0.00037 -0.00025
In2 -0.00021 -0.00362 -0.00005
In3 -0.00058 -0.00186 -0.00038
In4 -0.00018 -0.00175 0.00172
In5 0.00017 0.00102 -0.00047
In6 0.00025 0.00279 0.00048
In7 -0.00005 0.00109 -0.00065
In8 0.00053 0.00036 -0.00153
In9 0.00083 0.00124 -0.00121
In10 -0.00016 -0.00011 0.00010

Li8 moved by -0.01500 0.00000 0.00000
Li1 0.00001 -0.00075 -0.00130
Li2 -0.00002 -0.00032 -0.00127
Li3 0.00047 -0.00059 0.00127
Li4 -0.00016 -0.00233 0.00018
Li5 -0.01336 0.00055 -0.00077
Li6 0.00037 0.00004 0.00092
Li7 -0.00038 0.00052 -0.00044
Li8 0.04614 -0.00336 0.00123
Na1 0.00020 0.00014 -0.00004
Na2 -0.00009 -0.00028 0.00108
Na3 -0.00017 -0.00034 -0.00001
Na4 0.00007 -0.00090 0.00111
Na5 0.00021 0.00096 0.00034
Na6 0.00003 0.00106 -0.00104
Na7 -0.00022 0.00167 0.00210
Na8 0.00005 0.00086 -0.00043
P1 -0.00001 0.00012 0.00087
P2 -0.00003 0.00300 0.00129
P3 0.00046 0.00132 -0.00138
P4 -0.00011 0.00163 0.00014
P5 -0.00013 0.00045 0.00034
P6 0.00059 0.00115 -0.00208
P7 -0.00279 0.00124 0.00222
P8 0.00023 -0.00015 0.00221
P9 0.00023 0.00002 -0.00091
P10 -0.00035 -0.00306 -0.00152
P11 -0.00075 -0.00028 -0.00068
P12 -0.01783 0.00296 -0.00112
Cu1 0.00005 -0.00211 0.00047
Cu2 0.00037 -0.00182 -0.00124
Cu3 0.00012 -0.00024 0.00051
Cu4 -0.00028 0.00067 0.00002
Cu5 0.00202 -0.00056 0.00002
Cu6 -0.00056 0.00016 0.00001
Cu7 0.00007 -0.00038 -0.00093
Cu8 -0.00053 -0.00084 -0.00247
Cu9 -0.00019 0.00037 0.00026
Cu10 -0.01288 -0.00037 0.00339
In1 -0.00005 0.00038 -0.00019
In2 -0.00024 -0.00359 -0.00006
In3 0.00085 -0.00168 -0.00049
In4 -0.00026 -0.00170 0.00169
In5 0.00001 0.00124 -0.00053
In6 0.00005 0.00265 0.00046
In7 -0.00013 0.00105 -0.00070
In8 -0.00098 0.00026 -0.00158
In9 0.00036 0.00121 -0.00107
In10 -0.00046 0.00000 0.00013

Li8 moved by -0.00015 0.01500 0.00001
Li1 -0.00001 -0.00060 -0.00121
Li2 0.00004 -0.00005 -0.00120
Li3 0.00002 0.00447 0.00186
Li4 -0.00012 -0.00230 0.00015
Li5 0.00005 -0.00351 -0.00140
Li6 0.00039 -0.00001 0.00125
Li7 -0.00038 0.00045 -0.00035
Li8 0.00429 -0.03549 0.01293
Na1 0.00020 0.00014 0.00006
Na2 -0.00010 -0.00032 0.00142
Na3 -0.00017 -0.00038 -0.00002
Na4 0.00017 -0.00044 0.00103
Na5 0.00022 0.00090 0.00030
Na6 -0.00003 0.00108 -0.00162
Na7 -0.00021 0.00167 0.00211
Na8 -0.00029 0.00378 -0.00484
P1 0.00057 -0.00018 0.00152
P2 -0.00003 0.00246 0.00099
P3 0.00035 0.00084 -0.00101
P4 -0.00009 0.00151 0.00008
P5 -0.00011 0.00057 0.00062
P6 0.00064 0.00132 -0.00159
P7 0.00038 0.01266 -0.00785
P8 0.00031 0.00027 0.00236
P9 0.00027 0.00027 -0.00094
P10 -0.00013 -0.00280 -0.00203
P11 -0.00024 0.00006 -0.00103
P12 -0.00611 0.00862 -0.00254
Cu1 0.00002 -0.00239 0.00023
Cu2 -0.00028 -0.00223 0.00047
Cu3 0.00011 -0.00021 0.00053
Cu4 -0.00023 0.00005 -0.00009
Cu5 0.00124 0.00905 0.00281
Cu6 -0.00044 0.00035 0.00155
Cu7 0.00010 -0.00005 -0.00122
Cu8 -0.00027 -0.00222 -0.00306
Cu9 0.00000 0.00041 0.00050
Cu10 0.00003 -0.00217 0.00151
In1 -0.00009 0.00111 -0.00036
In2 -0.00021 -0.00326 0.00021
In3 0.00025 0.00042 -0.00131
In4 -0.00023 -0.00185 0.00154
In5 0.00005 0.00189 -0.00092
In6 0.00016 0.00239 0.00017
In7 -0.00010 0.00106 -0.00068
In8 -0.00026 0.00069 0.00027
In9 0.00062 0.00165 -0.00190
In10 -0.00035 0.00032 0.00071

Li8 moved by 0.00015 -0.01500 -0.00001
Li1 0.00001 -0.00093 -0.00138
Li2 -0.00003 -0.00058 -0.00134
Li3 -0.00017 -0.00570 0.00069
Li4 -0.00014 -0.00239 0.00019
Li5 0.00043 0.00406 0.00275
Li6 0.00031 0.00012 0.00060
Li7 -0.00039 0.00062 -0.00052
Li8 -0.00330 0.03606 -0.01332
Na1 0.00020 0.00013 -0.00014
Na2 -0.00008 -0.00024 0.00075
Na3 -0.00017 -0.00030 0.00002
Na4 0.00017 -0.00134 0.00119
Na5 0.00022 0.00102 0.00039
Na6 -0.00003 0.00099 -0.00045
Na7 -0.00021 0.00167 0.00208
Na8 -0.00003 -0.00197 0.00386
P1 -0.00032 0.00053 0.00035
P2 -0.00005 0.00355 0.00161
P3 0.00034 0.00186 -0.00170
P4 -0.00012 0.00181 0.00017
P5 -0.00013 0.00030 -0.00001
P6 0.00056 0.00109 -0.00254
P7 -0.00006 -0.01027 0.01242
P8 0.00044 -0.00069 0.00195
P9 0.00029 -0.00026 -0.00090
P10 -0.00017 -0.00329 -0.00097
P11 -0.00030 -0.00051 -0.00019
P12 0.00493 -0.01211 0.00027
Cu1 0.00004 -0.00181 0.00071
Cu2 -0.00023 -0.00120 -0.00299
Cu3 0.00012 -0.00029 0.00051
Cu4 -0.00053 0.00141 0.00014
Cu5 0.00043 -0.00823 -0.00209
Cu6 -0.00109 0.00012 -0.00123
Cu7 -0.00031 -0.00062 -0.00077
Cu8 -0.00036 0.00066 -0.00202
Cu9 0.00001 0.00030 -0.00001
Cu10 -0.00014 0.00150 0.00432
In1 0.00004 -0.00036 -0.00008
In2 -0.00024 -0.00395 -0.00033
In3 0.00002 -0.00394 0.00042
In4 -0.00021 -0.00161 0.00186
In5 0.00013 0.00037 -0.00008
In6 0.00013 0.00306 0.00078
In7 -0.00009 0.00107 -0.00067
In8 -0.00020 -0.00006 -0.00341
In9 0.00058 0.00078 -0.00035
In10 -0.00028 -0.00043 -0.00048

Li8 moved by -0.00002 -0.00004 0.01500
Li1 0.00001 -0.00069 -0.00128
Li2 -0.00002 -0.00041 -0.00115
Li3 -0.00005 0.00057 0.00020
Li4 -0.00014 -0.00184 0.00045
Li5 0.00179 -0.00181 0.01000
Li6 0.00032 0.00015 0.00094
Li7 -0.00038 0.00037 -0.00033
Li8 -0.00054 0.01411 -0.04310
Na1 0.00020 0.00015 -0.00004
Na2 -0.00009 -0.00018 0.00098
Na3 -0.00017 -0.00035 0.00000
Na4 0.00017 -0.00130 0.00135
Na5 0.00022 0.00092 0.00076
Na6 -0.00004 0.00084 -0.00037
Na7 -0.00021 0.00160 0.00240
Na8 -0.00010 -0.00310 0.00236
P1 -0.00028 0.00141 0.00164
P2 -0.00002 0.00315 0.00124
P3 0.00035 0.00132 -0.00204
P4 -0.00010 0.00133 0.00004
P5 -0.00013 0.00068 0.00086
P6 0.00062 0.00091 -0.00163
P7 0.00002 -0.00856 0.01402
P8 0.00032 -0.00024 0.00267
P9 0.00028 -0.00012 -0.00118
P10 -0.00016 -0.00304 -0.00185
P11 -0.00028 -0.00183 -0.00253
P12 -0.00060 -0.00374 0.00110
Cu1 0.00005 -0.00195 0.00065
Cu2 -0.00022 -0.00112 -0.00207
Cu3 0.00012 -0.00022 0.00048
Cu4 -0.00040 0.00048 0.00008
Cu5 0.00117 0.00333 0.00097
Cu6 -0.00050 -0.00047 -0.00036
Cu7 -0.00005 -0.00072 -0.00098
Cu8 -0.00030 0.00033 -0.00259
Cu9 0.00000 0.00026 0.00002
Cu10 -0.00066 -0.00225 0.01248
In1 -0.00003 0.00006 0.00004
In2 -0.00023 -0.00352 -0.00009
In3 0.00012 -0.00141 -0.00008
In4 -0.00021 -0.00158 0.00141
In5 0.00007 0.00165 -0.00063
In6 0.00018 0.00221 0.00034
In7 -0.00009 0.00083 -0.00011
In8 -0.00029 0.00232 0.00508
In9 0.00058 0.00066 0.00018
In10 -0.00030 0.00081 -0.00031

Li8 moved by 0.00002 0.00004 -0.01500
Li1 0.00000 -0.00084 -0.00130
Li2 0.00003 -0.00022 -0.00139
Li3 -0.00009 -0.00160 0.00235
Li4 -0.00012 -0.00286 -0.00010
Li5 -0.00126 0.00227 -0.00847
Li6 0.00038 -0.00003 0.00092
Li7 -0.00039 0.00069 -0.00055
Li8 0.00129 -0.01235 0.04336
Na1 0.00020 0.00013 -0.00004
Na2 -0.00010 -0.00038 0.00119
Na3 -0.00017 -0.00033 0.00000
Na4 0.00016 -0.00047 0.00087
Na5 0.00022 0.00099 -0.00005
Na6 -0.00003 0.00122 -0.00170
Na7 -0.00021 0.00174 0.00178
Na8 -0.00023 0.00495 -0.00331
P1 0.00054 -0.00108 0.00022
P2 -0.00006 0.00286 0.00135
P3 0.00034 0.00138 -0.00068
P4 -0.00011 0.00199 0.00021
P5 -0.00011 0.00020 -0.00024
P6 0.00058 0.00153 -0.00250
P7 0.00029 0.01078 -0.00954
P8 0.00042 -0.00017 0.00167
P9 0.00027 0.00013 -0.00067
P10 -0.00014 -0.00304 -0.00117
P11 -0.00027 0.00140 0.00132
P12 -0.00033 -0.00034 -0.00336
Cu1 0.00001 -0.00226 0.00028
Cu2 -0.00030 -0.00233 -0.00042
Cu3 0.00012 -0.00028 0.00055
Cu4 -0.00037 0.00098 -0.00003
Cu5 0.00045 -0.00298 -0.00038
Cu6 -0.00104 0.00092 0.00065
Cu7 -0.00016 0.00006 -0.00101
Cu8 -0.00034 -0.00190 -0.00245
Cu9 0.00001 0.00046 0.00047
Cu10 0.00059 0.00165 -0.00701
In1 -0.00002 0.00069 -0.00048
In2 -0.00022 -0.00368 -0.00003
In3 0.00015 -0.00214 -0.00080
In4 -0.00023 -0.00187 0.00198
In5 0.00011 0.00062 -0.00038
In6 0.00012 0.00323 0.00061
In7 -0.00010 0.00129 -0.00121
In8 -0.00017 -0.00185 -0.00858
In9 0.00062 0.00179 -0.00246
In10 -0.00033 -0.00092 0.00055

Na1 moved by 0.01500 0.00000 0.00000
Li1 -0.00007 -0.00077 -0.00129
Li2 -0.00083 -0.00028 -0.00114
Li3 -0.00008 -0.00053 0.00128
Li4 -0.00022 -0.00235 0.00016
Li5 0.00025 0.00025 0.00073
Li6 0.00037 0.00005 0.00092
Li7 -0.00030 0.00053 -0.00043
Li8 0.00041 0.00048 0.00010
Na1 -0.03009 -0.00066 0.00133
Na2 0.00388 -0.00036 0.00103
Na3 0.00256 -0.00019 -0.00022
Na4 0.00011 -0.00091 0.00111
Na5 0.00021 0.00095 0.00034
Na6 -0.00003 0.00104 -0.00104
Na7 -0.00021 0.00167 0.00209
Na8 -0.00016 0.00088 -0.00045
P1 0.00020 0.00014 0.00089
P2 0.01159 0.00339 0.00008
P3 -0.00044 0.00136 -0.00136
P4 0.00486 0.00171 0.00016
P5 -0.00021 0.00044 0.00030
P6 0.00066 0.00121 -0.00207
P7 0.00020 0.00141 0.00199
P8 0.00054 -0.00019 0.00217
P9 0.00230 -0.00011 -0.00092
P10 0.00011 -0.00302 -0.00152
P11 -0.00023 -0.00022 -0.00061
P12 -0.00049 -0.00198 -0.00114
Cu1 -0.00003 -0.00211 0.00046
Cu2 -0.00026 -0.00172 -0.00125
Cu3 -0.00105 -0.00024 0.00052
Cu4 -0.00044 0.00073 0.00002
Cu5 0.00082 0.00018 0.00033
Cu6 -0.00077 0.00023 0.00017
Cu7 -0.00008 -0.00033 -0.00099
Cu8 -0.00035 -0.00079 -0.00253
Cu9 -0.00004 0.00036 0.00025
Cu10 -0.00005 -0.00032 0.00285
In1 -0.00026 0.00040 -0.00019
In2 0.00818 -0.00331 -0.00010
In3 0.00013 -0.00176 -0.00045
In4 -0.00021 -0.00172 0.00170
In5 0.00010 0.00113 -0.00049
In6 0.00017 0.00273 0.00047
In7 -0.00076 0.00112 -0.00068
In8 -0.00023 0.00031 -0.00157
In9 0.00060 0.00122 -0.00113
In10 -0.00033 -0.00005 0.00012

Na1 moved by -0.01500 0.00000 0.00000
Li1 0.00007 -0.00076 -0.00129
Li2 0.00085 -0.00034 -0.00134
Li3 -0.00006 -0.00052 0.00128
Li4 -0.00004 -0.00235 0.00017
Li5 0.00024 0.00025 0.00074
Li6 0.00032 0.00006 0.00094
Li7 -0.00047 0.00053 -0.00045
Li8 0.00041 0.00048 0.00010
Na1 0.03047 0.00039 -0.00103
Na2 -0.00406 -0.00029 0.00106
Na3 -0.00289 -0.00054 0.00029
Na4 0.00022 -0.00088 0.00111
Na5 0.00024 0.00097 0.00035
Na6 -0.00003 0.00104 -0.00104
Na7 -0.00021 0.00167 0.00209
Na8 -0.00016 0.00088 -0.00045
P1 0.00006 0.00019 0.00096
P2 -0.01167 0.00282 0.00189
P3 0.00113 0.00135 -0.00136
P4 -0.00507 0.00177 0.00038
P5 -0.00002 0.00044 0.00030
P6 0.00054 0.00121 -0.00206
P7 0.00013 0.00140 0.00199
P8 0.00021 -0.00021 0.00215
P9 -0.00175 0.00017 -0.00092
P10 -0.00041 -0.00306 -0.00148
P11 -0.00031 -0.00023 -0.00060
P12 -0.00049 -0.00198 -0.00113
Cu1 0.00009 -0.00210 0.00047
Cu2 -0.00026 -0.00172 -0.00125
Cu3 0.00129 -0.00026 0.00044
Cu4 -0.00033 0.00072 0.00003
Cu5 0.00081 0.00017 0.00030
Cu6 -0.00076 0.00024 0.00015
Cu7 -0.00013 -0.00033 -0.00100
Cu8 -0.00028 -0.00078 -0.00253
Cu9 0.00005 0.00036 0.00024
Cu10 -0.00005 -0.00032 0.00285
In1 0.00020 0.00036 -0.00024
In2 -0.00863 -0.00362 -0.00004
In3 0.00014 -0.00177 -0.00044
In4 -0.00023 -0.00173 0.00170
In5 0.00009 0.00113 -0.00051
In6 0.00013 0.00272 0.00048
In7 0.00057 0.00099 -0.00067
In8 -0.00022 0.00031 -0.00157
In9 0.00060 0.00121 -0.00114
In10 -0.00029 -0.00005 0.00012

Na1 moved by -0.00015 0.01500 0.00001
Li1 0.00000 -0.00086 -0.00049
Li2 0.00001 -0.00207 0.00074
Li3 -0.00007 -0.00050 0.00121
Li4 -0.00013 -0.00075 0.00212
Li5 0.00024 0.00039 0.00111
Li6 0.00038 0.00032 0.00200
Li7 -0.00039 0.00079 -0.00163
Li8 0.00041 0.00048 0.00011
Na1 -0.00003 -0.02838 -0.00209
Na2 -0.00016 0.00421 0.00695
Na3 -0.00001 0.00059 -0.00510
Na4 0.00017 -0.00048 0.00002
Na5 0.00022 0.00232 0.00053
Na6 -0.00003 0.00173 -0.00184
Na7 -0.00021 0.00225 0.00307
Na8 -0.00015 0.00074 -0.00044
P1 0.00022 -0.00020 0.00014
P2 0.00011 0.00730 -0.00203
P3 0.00036 -0.00129 -0.00115
P4 -0.00023 0.00562 0.00307
P5 -0.00013 0.00124 0.00046
P6 0.00060 0.00112 -0.00215
P7 0.00017 0.00103 0.00201
P8 0.00039 -0.00139 0.00155
P9 0.00024 0.00172 -0.00165
P10 -0.00011 -0.00445 -0.00055
P11 -0.00026 -0.00076 -0.00064
P12 -0.00051 -0.00188 -0.00137
Cu1 0.00003 -0.00206 0.00053
Cu2 -0.00026 -0.00176 -0.00121
Cu3 0.00015 -0.00158 0.00256
Cu4 -0.00041 0.00084 0.00025
Cu5 0.00082 0.00036 0.00040
Cu6 -0.00074 0.00018 0.00007
Cu7 -0.00018 -0.00024 -0.00086
Cu8 -0.00032 -0.00088 -0.00249
Cu9 0.00000 0.00026 -0.00004
Cu10 -0.00006 -0.00026 0.00273
In1 -0.00003 0.00059 -0.00187
In2 -0.00012 0.01007 -0.00234
In3 0.00012 -0.00162 -0.00035
In4 -0.00022 -0.00172 0.00158
In5 0.00009 0.00129 -0.00039
In6 0.00014 0.00252 0.00047
In7 -0.00015 0.00421 0.00014
In8 -0.00023 0.00024 -0.00158
In9 0.00061 0.00073 -0.00172
In10 -0.00031 0.00004 0.00019

Na1 moved by 0.00015 -0.01500 -0.00001
Li1 0.00000 -0.00066 -0.00209
Li2 0.00000 0.00148 -0.00322
Li3 -0.00007 -0.00055 0.00135
Li4 -0.00013 -0.00392 -0.00173
Li5 0.00025 0.00012 0.00036
Li6 0.00031 -0.00022 -0.00015
Li7 -0.00039 0.00027 0.00075
Li8 0.00041 0.00048 0.00009
Na1 0.00041 0.02891 0.00192
Na2 -0.00002 -0.00480 -0.00486
Na3 -0.00033 -0.00125 0.00514
Na4 0.00017 -0.00130 0.00218
Na5 0.00022 -0.00039 0.00016
Na6 -0.00003 0.00035 -0.00024
Na7 -0.00021 0.00109 0.00112
Na8 -0.00017 0.00103 -0.00046
P1 0.00004 0.00054 0.00173
P2 -0.00019 -0.00134 0.00462
P3 0.00033 0.00396 -0.00157
P4 0.00001 -0.00229 -0.00275
P5 -0.00010 -0.00036 0.00014
P6 0.00060 0.00129 -0.00200
P7 0.00017 0.00179 0.00198
P8 0.00035 0.00098 0.00278
P9 0.00033 -0.00216 -0.00010
P10 -0.00019 -0.00163 -0.00246
P11 -0.00028 0.00032 -0.00058
P12 -0.00047 -0.00207 -0.00089
Cu1 0.00003 -0.00215 0.00040
Cu2 -0.00025 -0.00168 -0.00128
Cu3 0.00008 0.00107 -0.00160
Cu4 -0.00036 0.00061 -0.00022
Cu5 0.00081 -0.00001 0.00023
Cu6 -0.00079 0.00030 0.00025
Cu7 -0.00004 -0.00043 -0.00112
Cu8 -0.00031 -0.00069 -0.00257
Cu9 0.00001 0.00046 0.00053
Cu10 -0.00004 -0.00039 0.00296
In1 -0.00002 0.00018 0.00145
In2 -0.00032 -0.01701 0.00218
In3 0.00015 -0.00191 -0.00055
In4 -0.00022 -0.00173 0.00183
In5 0.00009 0.00097 -0.00061
In6 0.00015 0.00293 0.00048
In7 -0.00004 -0.00212 -0.00148
In8 -0.00022 0.00038 -0.00157
In9 0.00059 0.00171 -0.00054
In10 -0.00031 -0.00015 0.00004

Na1 moved by -0.00002 -0.00004 0.01500
Li1 -0.00001 -0.00105 0.00025
Li2 0.00010 0.00159 0.01043
Li3 -0.00007 -0.00068 0.00131
Li4 -0.00014 -0.00008 0.00059
Li5 0.00024 0.00026 0.00061
Li6 0.00034 0.00039 0.00057
Li7 -0.00038 0.00035 -0.00037
Li8 0.00041 0.00058 0.00010
Na1 0.00142 -0.00193 -0.04795
Na2 -0.00016 0.00505 0.00217
Na3 -0.00038 -0.00458 0.00334
Na4 0.00017 -0.00248 0.00220
Na5 0.00022 0.00073 0.00047
Na6 -0.00003 0.00070 -0.00099
Na7 -0.00021 0.00220 0.00183
Na8 -0.00016 0.00078 -0.00034
P1 0.00021 -0.00120 -0.00059
P2 -0.00087 0.00137 0.01243
P3 0.00034 0.00171 0.00106
P4 -0.00019 0.00292 0.00628
P5 -0.00009 0.00003 -0.00028
P6 0.00060 0.00135 -0.00324
P7 0.00016 0.00166 0.00219
P8 0.00037 0.00003 0.00242
P9 0.00026 -0.00052 0.00040
P10 -0.00014 -0.00309 -0.00162
P11 -0.00027 -0.00066 -0.00122
P12 -0.00062 -0.00211 -0.00163
Cu1 0.00003 -0.00204 0.00018
Cu2 -0.00026 -0.00170 -0.00145
Cu3 0.00012 0.00188 0.01669
Cu4 -0.00041 0.00053 -0.00040
Cu5 0.00080 0.00027 0.00051
Cu6 -0.00072 0.00037 0.00010
Cu7 -0.00011 -0.00048 -0.00096
Cu8 -0.00032 -0.00078 -0.00256
Cu9 0.00001 0.00043 0.00020
Cu10 -0.00007 -0.00026 0.00284
In1 -0.00004 0.00126 0.00327
In2 -0.00026 -0.00567 -0.00929
In3 0.00013 -0.00172 -0.00018
In4 -0.00023 -0.00152 0.00181
In5 0.00010 0.00159 0.00062
In6 0.00012 0.00203 0.00050
In7 -0.00008 0.00092 -0.00002
In8 -0.00022 0.00018 -0.00139
In9 0.00061 0.00122 -0.00137
In10 -0.00032 0.00018 0.00053

Na1 moved by 0.00002 0.00004 -0.01500
Li1 0.00001 -0.00047 -0.00282
Li2 -0.00009 -0.00225 -0.01329
Li3 -0.00007 -0.00037 0.00125
Li4 -0.00012 -0.00460 -0.00023
Li5 0.00025 0.00024 0.00086
Li6 0.00036 -0.00028 0.00129
Li7 -0.00039 0.00071 -0.00051
Li8 0.00040 0.00038 0.00010
Na1 -0.00105 0.00186 0.04769
Na2 -0.00002 -0.00564 0.00004
Na3 0.00004 0.00385 -0.00333
Na4 0.00017 0.00070 0.00000
Na5 0.00022 0.00119 0.00022
Na6 -0.00003 0.00138 -0.00109
Na7 -0.00021 0.00114 0.00235
Na8 -0.00017 0.00098 -0.00056
P1 0.00005 0.00156 0.00247
P2 0.00083 0.00482 -0.01040
P3 0.00035 0.00098 -0.00379
P4 -0.00003 0.00059 -0.00578
P5 -0.00014 0.00083 0.00088
P6 0.00060 0.00107 -0.00090
P7 0.00017 0.00116 0.00180
P8 0.00037 -0.00044 0.00190
P9 0.00029 0.00055 -0.00224
P10 -0.00016 -0.00299 -0.00138
P11 -0.00028 0.00021 0.00001
P12 -0.00036 -0.00184 -0.00063
Cu1 0.00003 -0.00216 0.00075
Cu2 -0.00026 -0.00174 -0.00105
Cu3 0.00012 -0.00223 -0.01495
Cu4 -0.00036 0.00092 0.00045
Cu5 0.00083 0.00007 0.00012
Cu6 -0.00081 0.00010 0.00022
Cu7 -0.00010 -0.00018 -0.00103
Cu8 -0.00031 -0.00079 -0.00250
Cu9 0.00000 0.00029 0.00029
Cu10 -0.00003 -0.00039 0.00285
In1 -0.00001 -0.00048 -0.00371
In2 -0.00018 -0.00164 0.00921
In3 0.00014 -0.00181 -0.00071
In4 -0.00021 -0.00194 0.00159
In5 0.00008 0.00069 -0.00161
In6 0.00018 0.00341 0.00045
In7 -0.00011 0.00121 -0.00132
In8 -0.00024 0.00044 -0.00176
In9 0.00058 0.00121 -0.00090
In10 -0.00031 -0.00029 -0.00029

Na2 moved by 0.01500 0.00000 0.00000
Li1 0.00000 -0.00077 -0.00129
Li2 0.00599 -0.00024 -0.00148
Li3 -0.00007 -0.00053 0.00128
Li4 -0.00013 -0.00235 0.00017
Li5 0.00023 0.00024 0.00073
Li6 0.00620 0.00193 0.00101
Li7 -0.00051 0.00052 -0.00041
Li8 0.00040 0.00047 0.00011
Na1 0.00417 0.00015 -0.00006
Na2 -0.03240 -0.00176 0.00880
Na3 -0.00033 -0.00031 0.00008
Na4 0.00014 -0.00089 0.00111
Na5 0.00023 0.00095 0.00034
Na6 -0.00002 0.00103 -0.00104
Na7 -0.00022 0.00167 0.00209
Na8 -0.00016 0.00089 -0.00046
P1 0.01173 -0.00102 -0.00507
P2 0.00065 0.00286 0.00131
P3 0.00056 0.00136 -0.00136
P4 -0.00004 0.00165 0.00012
P5 -0.00013 0.00043 0.00031
P6 0.00057 0.00119 -0.00206
P7 0.00019 0.00141 0.00199
P8 0.00052 -0.00032 0.00215
P9 0.00707 0.00160 -0.00352
P10 -0.00033 -0.00303 -0.00152
P11 -0.00029 -0.00020 -0.00062
P12 -0.00055 -0.00196 -0.00109
Cu1 0.00004 -0.00208 0.00045
Cu2 -0.00026 -0.00171 -0.00124
Cu3 0.00012 -0.00025 0.00052
Cu4 -0.00057 0.00074 -0.00004
Cu5 0.00072 0.00027 0.00042
Cu6 -0.00062 0.00012 0.00014
Cu7 -0.00143 -0.00034 -0.00042
Cu8 -0.00030 -0.00080 -0.00252
Cu9 0.00001 0.00036 0.00024
Cu10 -0.00009 -0.00034 0.00286
In1 0.00000 0.00035 -0.00021
In2 -0.00004 -0.00361 -0.00008
In3 0.00017 -0.00172 -0.00042
In4 -0.00024 -0.00174 0.00169
In5 0.00010 0.00113 -0.00050
In6 0.00015 0.00272 0.00047
In7 -0.00130 0.00045 -0.00041
In8 -0.00022 0.00030 -0.00157
In9 0.00059 0.00124 -0.00112
In10 -0.00031 -0.00005 0.00013

Na2 moved by -0.01500 0.00000 0.00000
Li1 0.00000 -0.00076 -0.00130
Li2 -0.00598 -0.00025 -0.00120
Li3 -0.00007 -0.00052 0.00128
Li4 -0.00013 -0.00234 0.00017
Li5 0.00027 0.00027 0.00074
Li6 -0.00549 -0.00200 0.00081
Li7 -0.00027 0.00055 -0.00048
Li8 0.00041 0.00049 0.00010
Na1 -0.00377 0.00021 0.00006
Na2 0.03219 0.00156 -0.00641
Na3 -0.00001 -0.00037 -0.00010
Na4 0.00020 -0.00088 0.00110
Na5 0.00021 0.00097 0.00034
Na6 -0.00004 0.00105 -0.00104
Na7 -0.00021 0.00168 0.00210
Na8 -0.00017 0.00087 -0.00044
P1 -0.01143 0.00120 0.00634
P2 -0.00073 0.00303 0.00130
P3 0.00013 0.00134 -0.00137
P4 -0.00017 0.00167 0.00013
P5 -0.00011 0.00044 0.00030
P6 0.00063 0.00123 -0.00207
P7 0.00014 0.00140 0.00199
P8 0.00023 -0.00010 0.00218
P9 -0.00656 -0.00182 0.00209
P10 0.00003 -0.00305 -0.00148
P11 -0.00025 -0.00025 -0.00060
P12 -0.00043 -0.00199 -0.00117
Cu1 0.00002 -0.00212 0.00048
Cu2 -0.00026 -0.00173 -0.00125
Cu3 0.00012 -0.00025 0.00052
Cu4 -0.00020 0.00071 0.00008
Cu5 0.00091 0.00008 0.00021
Cu6 -0.00093 0.00037 0.00018
Cu7 0.00124 -0.00033 -0.00152
Cu8 -0.00033 -0.00077 -0.00254
Cu9 0.00000 0.00036 0.00024
Cu10 0.00000 -0.00030 0.00283
In1 -0.00005 0.00041 -0.00023
In2 -0.00040 -0.00360 -0.00003
In3 0.00010 -0.00181 -0.00047
In4 -0.00020 -0.00172 0.00171
In5 0.00009 0.00113 -0.00050
In6 0.00015 0.00273 0.00048
In7 0.00110 0.00176 -0.00097
In8 -0.00023 0.00032 -0.00157
In9 0.00060 0.00119 -0.00114
In10 -0.00031 -0.00005 0.00010

Na2 moved by -0.00015 0.01500 0.00001
Li1 0.00000 -0.00091 -0.00094
Li2 0.00012 0.00303 -0.00786
Li3 -0.00007 -0.00037 0.00123
Li4 -0.00013 -0.00221 0.00042
Li5 0.00025 0.00053 0.00135
Li6 0.00245 0.00770 0.00267
Li7 -0.00036 0.00095 -0.00084
Li8 0.00041 0.00044 0.00020
Na1 0.00012 0.00466 0.00535
Na2 -0.00141 -0.04644 0.00902
Na3 -0.00015 -0.00154 0.00038
Na4 0.00017 0.00018 0.00029
Na5 0.00022 0.00167 -0.00008
Na6 -0.00002 0.00202 -0.00135
Na7 -0.00021 0.00200 0.00249
Na8 -0.00015 0.00082 -0.00045
P1 -0.00153 0.00346 0.00470
P2 -0.00013 0.01926 0.00033
P3 0.00036 -0.00030 -0.00228
P4 -0.00010 0.00138 -0.00111
P5 -0.00013 0.00075 0.00057
P6 0.00061 0.00125 -0.00119
P7 0.00019 0.00096 0.00166
P8 0.00067 -0.00311 0.00242
P9 0.00161 0.00320 -0.00319
P10 -0.00012 -0.00346 -0.00067
P11 -0.00027 -0.00061 -0.00078
P12 -0.00040 -0.00170 -0.00097
Cu1 0.00003 -0.00218 0.00078
Cu2 -0.00027 -0.00181 -0.00116
Cu3 0.00012 -0.00042 0.00050
Cu4 -0.00046 0.00079 0.00019
Cu5 0.00077 0.00039 0.00024
Cu6 -0.00101 0.00101 0.00135
Cu7 -0.00025 -0.00107 -0.00063
Cu8 -0.00035 -0.00101 -0.00227
Cu9 0.00000 0.00031 0.00020
Cu10 -0.00006 -0.00025 0.00277
In1 -0.00005 -0.00081 -0.00390
In2 -0.00021 -0.00234 0.00239
In3 0.00011 -0.00153 -0.00049
In4 -0.00022 -0.00199 0.00137
In5 0.00010 0.00111 -0.00052
In6 0.00014 0.00265 0.00054
In7 -0.00045 0.01214 -0.01033
In8 -0.00023 0.00031 -0.00149
In9 0.00060 0.00099 -0.00134
In10 -0.00031 0.00012 0.00045

Na2 moved by 0.00015 -0.01500 -0.00001
Li1 0.00000 -0.00062 -0.00165
Li2 -0.00011 -0.00365 0.00524
Li3 -0.00007 -0.00068 0.00132
Li4 -0.00013 -0.00247 -0.00008
Li5 0.00024 -0.00003 0.00011
Li6 -0.00180 -0.00770 -0.00084
Li7 -0.00041 0.00011 -0.00004
Li8 0.00040 0.00052 0.00000
Na1 0.00027 -0.00435 -0.00536
Na2 0.00127 0.04496 -0.00695
Na3 -0.00019 0.00084 -0.00039
Na4 0.00017 -0.00195 0.00193
Na5 0.00022 0.00024 0.00078
Na6 -0.00004 0.00005 -0.00073
Na7 -0.00021 0.00135 0.00170
Na8 -0.00017 0.00094 -0.00045
P1 0.00177 -0.00306 -0.00278
P2 0.00005 -0.01214 0.00207
P3 0.00033 0.00300 -0.00043
P4 -0.00011 0.00193 0.00134
P5 -0.00011 0.00013 0.00005
P6 0.00059 0.00116 -0.00295
P7 0.00014 0.00186 0.00234
P8 0.00007 0.00274 0.00189
P9 -0.00106 -0.00318 0.00137
P10 -0.00018 -0.00263 -0.00234
P11 -0.00028 0.00016 -0.00044
P12 -0.00059 -0.00226 -0.00130
Cu1 0.00003 -0.00202 0.00015
Cu2 -0.00025 -0.00162 -0.00133
Cu3 0.00012 -0.00008 0.00053
Cu4 -0.00030 0.00066 -0.00015
Cu5 0.00086 -0.00004 0.00039
Cu6 -0.00051 -0.00058 -0.00109
Cu7 0.00004 0.00040 -0.00128
Cu8 -0.00029 -0.00056 -0.00279
Cu9 0.00001 0.00040 0.00029
Cu10 -0.00004 -0.00040 0.00292
In1 0.00000 0.00157 0.00343
In2 -0.00024 -0.00483 -0.00253
In3 0.00016 -0.00199 -0.00040
In4 -0.00022 -0.00146 0.00203
In5 0.00008 0.00115 -0.00048
In6 0.00016 0.00280 0.00041
In7 0.00027 -0.01020 0.00929
In8 -0.00022 0.00031 -0.00166
In9 0.00060 0.00145 -0.00092
In10 -0.00031 -0.00023 -0.00021

Na2 moved by -0.00002 -0.00004 0.01500
Li1 0.00000 -0.00084 -0.00098
Li2 -0.00010 -0.00506 0.00040
Li3 -0.00007 -0.00063 0.00128
Li4 -0.00013 -0.00206 0.00004
Li5 0.00028 0.00043 0.00017
Li6 0.00077 0.00121 -0.00218
Li7 -0.00043 0.00008 0.00114
Li8 0.00041 0.00082 0.00000
Na1 0.00017 0.00604 0.00100
Na2 0.00752 0.00821 -0.04710
Na3 -0.00016 0.00053 0.00453
Na4 0.00017 -0.00089 0.00117
Na5 0.00022 0.00021 0.00014
Na6 -0.00003 0.00087 -0.00097
Na7 -0.00021 0.00156 0.00191
Na8 -0.00016 0.00084 -0.00021
P1 -0.00483 0.00335 0.01207
P2 -0.00005 0.00009 0.00444
P3 0.00034 0.00167 -0.00093
P4 -0.00009 0.00031 -0.00061
P5 -0.00012 0.00025 -0.00015
P6 0.00061 0.00174 -0.00202
P7 0.00014 0.00162 0.00249
P8 0.00044 0.00013 0.00348
P9 -0.00298 0.00027 0.00906
P10 -0.00020 -0.00142 -0.00346
P11 -0.00027 -0.00020 -0.00161
P12 -0.00066 -0.00265 -0.00187
Cu1 0.00005 -0.00197 0.00055
Cu2 -0.00023 -0.00169 -0.00121
Cu3 0.00011 -0.00032 0.00062
Cu4 -0.00066 0.00061 0.00058
Cu5 0.00098 0.00016 0.00092
Cu6 -0.00092 0.00219 0.00118
Cu7 0.00026 -0.00005 0.01216
Cu8 -0.00031 -0.00043 -0.00234
Cu9 0.00002 0.00046 0.00047
Cu10 -0.00008 -0.00027 0.00294
In1 0.00002 -0.00137 -0.00038
In2 -0.00023 -0.00329 -0.00121
In3 0.00007 -0.00164 0.00088
In4 -0.00023 -0.00177 0.00154
In5 0.00012 0.00105 0.00048
In6 0.00013 0.00239 0.00029
In7 0.00027 -0.01274 0.00233
In8 -0.00022 0.00031 -0.00131
In9 0.00060 0.00174 -0.00035
In10 -0.00030 0.00017 0.00065

Na2 moved by 0.00002 0.00004 -0.01500
Li1 0.00000 -0.00069 -0.00160
Li2 0.00012 0.00446 -0.00289
Li3 -0.00007 -0.00042 0.00128
Li4 -0.00013 -0.00263 0.00030
Li5 0.00022 0.00007 0.00130
Li6 -0.00007 -0.00102 0.00405
Li7 -0.00035 0.00098 -0.00201
Li8 0.00040 0.00014 0.00021
Na1 0.00022 -0.00574 -0.00113
Na2 -0.00781 -0.00819 0.04991
Na3 -0.00018 -0.00122 -0.00444
Na4 0.00017 -0.00089 0.00105
Na5 0.00022 0.00171 0.00055
Na6 -0.00003 0.00121 -0.00111
Na7 -0.00021 0.00179 0.00227
Na8 -0.00016 0.00092 -0.00070
P1 0.00531 -0.00321 -0.01072
P2 -0.00003 0.00587 -0.00181
P3 0.00035 0.00103 -0.00179
P4 -0.00012 0.00299 0.00085
P5 -0.00012 0.00062 0.00076
P6 0.00058 0.00067 -0.00212
P7 0.00019 0.00120 0.00149
P8 0.00031 -0.00054 0.00084
P9 0.00341 -0.00048 -0.01053
P10 -0.00010 -0.00467 0.00046
P11 -0.00027 -0.00025 0.00039
P12 -0.00032 -0.00131 -0.00040
Cu1 0.00001 -0.00224 0.00038
Cu2 -0.00029 -0.00174 -0.00128
Cu3 0.00013 -0.00018 0.00042
Cu4 -0.00010 0.00085 -0.00055
Cu5 0.00065 0.00019 -0.00030
Cu6 -0.00061 -0.00175 -0.00090
Cu7 -0.00049 -0.00065 -0.01475
Cu8 -0.00032 -0.00113 -0.00272
Cu9 -0.00001 0.00026 0.00001
Cu10 -0.00002 -0.00037 0.00276
In1 -0.00008 0.00214 -0.00006
In2 -0.00021 -0.00391 0.00108
In3 0.00020 -0.00189 -0.00179
In4 -0.00021 -0.00168 0.00186
In5 0.00006 0.00123 -0.00148
In6 0.00017 0.00305 0.00066
In7 -0.00045 0.01472 -0.00361
In8 -0.00023 0.00031 -0.00184
In9 0.00060 0.00069 -0.00191
In10 -0.00033 -0.00027 -0.00041

Na3 moved by 0.01500 0.00000 0.00000
Li1 -0.00010 -0.00085 -0.00135
Li2 0.00001 -0.00032 -0.00127
Li3 -0.00007 -0.00053 0.00128
Li4 -0.00022 -0.00233 0.00016
Li5 0.00024 0.00025 0.00073
Li6 0.00023 0.00006 0.00091
Li7 0.00138 0.00068 -0.00044
Li8 0.00041 0.00048 0.00010
Na1 0.00292 0.00034 -0.00028
Na2 -0.00025 -0.00026 0.00110
Na3 -0.02626 -0.00283 -0.00214
Na4 0.00017 -0.00089 0.00111
Na5 0.00022 0.00095 0.00035
Na6 -0.00003 0.00104 -0.00104
Na7 -0.00020 0.00166 0.00209
Na8 -0.00016 0.00088 -0.00045
P1 0.00016 0.00016 0.00093
P2 0.00000 0.00300 0.00130
P3 0.00046 0.00136 -0.00137
P4 0.00070 0.00138 0.00015
P5 0.00505 0.00069 0.00134
P6 0.00058 0.00120 -0.00207
P7 0.00016 0.00141 0.00200
P8 0.00018 -0.00019 0.00217
P9 0.01233 0.00123 0.00037
P10 -0.00035 -0.00305 -0.00150
P11 -0.00028 -0.00022 -0.00061
P12 -0.00049 -0.00198 -0.00113
Cu1 0.00002 -0.00210 0.00047
Cu2 -0.00026 -0.00172 -0.00125
Cu3 0.00674 0.00079 0.00084
Cu4 -0.00038 0.00072 0.00002
Cu5 0.00081 0.00017 0.00032
Cu6 -0.00077 0.00024 0.00015
Cu7 -0.00011 -0.00033 -0.00099
Cu8 -0.00032 -0.00078 -0.00253
Cu9 0.00006 0.00036 0.00024
Cu10 -0.00005 -0.00032 0.00284
In1 -0.00002 0.00038 -0.00022
In2 -0.00016 -0.00361 -0.00004
In3 0.00012 -0.00175 -0.00043
In4 -0.00026 -0.00173 0.00170
In5 -0.00028 0.00111 -0.00052
In6 -0.00163 0.00288 0.00027
In7 -0.00045 0.00086 -0.00070
In8 -0.00025 0.00031 -0.00158
In9 0.00075 0.00123 -0.00113
In10 -0.00031 -0.00005 0.00011

Na3 moved by -0.01500 0.00000 0.00000
Li1 0.00010 -0.00070 -0.00125
Li2 0.00001 -0.00032 -0.00127
Li3 -0.00007 -0.00052 0.00128
Li4 -0.00004 -0.00235 0.00018
Li5 0.00026 0.00025 0.00074
Li6 0.00046 0.00005 0.00095
Li7 -0.00215 0.00032 -0.00044
Li8 0.00041 0.00048 0.00010
Na1 -0.00253 -0.00002 0.00014
Na2 0.00007 -0.00030 0.00108
Na3 0.02594 0.00227 0.00243
Na4 0.00017 -0.00089 0.00111
Na5 0.00022 0.00097 0.00034
Na6 -0.00003 0.00105 -0.00104
Na7 -0.00022 0.00168 0.00209
Na8 -0.00017 0.00088 -0.00045
P1 0.00010 0.00018 0.00093
P2 -0.00007 0.00301 0.00129
P3 0.00022 0.00134 -0.00136
P4 -0.00091 0.00185 0.00010
P5 -0.00528 0.00025 -0.00043
P6 0.00062 0.00121 -0.00207
P7 0.00018 0.00140 0.00199
P8 0.00057 -0.00023 0.00216
P9 -0.01181 -0.00171 -0.00275
P10 0.00005 -0.00303 -0.00151
P11 -0.00027 -0.00023 -0.00061
P12 -0.00049 -0.00198 -0.00114
Cu1 0.00005 -0.00210 0.00047
Cu2 -0.00025 -0.00172 -0.00125
Cu3 -0.00650 -0.00098 0.00030
Cu4 -0.00039 0.00073 0.00002
Cu5 0.00082 0.00018 0.00031
Cu6 -0.00076 0.00024 0.00017
Cu7 -0.00011 -0.00033 -0.00100
Cu8 -0.00031 -0.00079 -0.00253
Cu9 -0.00005 0.00036 0.00024
Cu10 -0.00005 -0.00032 0.00285
In1 -0.00003 0.00038 -0.00022
In2 -0.00029 -0.00360 -0.00007
In3 0.00015 -0.00178 -0.00046
In4 -0.00018 -0.00172 0.00170
In5 0.00047 0.00116 -0.00047
In6 0.00193 0.00261 0.00060
In7 0.00026 0.00133 -0.00064
In8 -0.00020 0.00031 -0.00157
In9 0.00044 0.00120 -0.00114
In10 -0.00031 -0.00005 0.00012

Na3 moved by -0.00015 0.01500 0.00001
Li1 -0.00002 0.00113 0.00259
Li2 0.00000 -0.00063 -0.00132
Li3 -0.00007 -0.00044 0.00113
Li4 -0.00013 -0.00071 0.00037
Li5 0.00024 0.00032 0.00110
Li6 0.00039 0.00058 0.00180
Li7 -0.00023 0.00501 -0.00175
Li8 0.00041 0.00044 0.00010
Na1 0.00035 0.00105 -0.00427
Na2 -0.00006 -0.00147 0.00197
Na3 -0.00245 -0.04486 -0.00642
Na4 0.00017 -0.00084 0.00079
Na5 0.00022 0.00168 0.00052
Na6 -0.00003 0.00151 -0.00140
Na7 -0.00022 0.00254 0.00249
Na8 -0.00013 0.00066 -0.00060
P1 0.00015 0.00032 0.00059
P2 -0.00004 0.00364 0.00300
P3 0.00035 -0.00004 -0.00055
P4 -0.00024 0.01695 -0.00139
P5 -0.00002 0.00128 0.00105
P6 0.00061 0.00105 -0.00207
P7 0.00017 0.00112 0.00191
P8 0.00044 -0.00131 0.00125
P9 0.00148 0.00444 0.00432
P10 -0.00013 -0.00382 -0.00080
P11 -0.00026 -0.00129 -0.00112
P12 -0.00052 -0.00179 -0.00161
Cu1 0.00003 -0.00210 0.00055
Cu2 -0.00027 -0.00174 -0.00122
Cu3 0.00087 0.00750 0.00439
Cu4 -0.00041 0.00080 0.00034
Cu5 0.00082 0.00030 0.00030
Cu6 -0.00075 0.00025 0.00018
Cu7 -0.00015 -0.00032 -0.00117
Cu8 -0.00032 -0.00091 -0.00256
Cu9 -0.00001 0.00020 0.00006
Cu10 -0.00005 -0.00028 0.00278
In1 -0.00004 0.00014 -0.00100
In2 -0.00023 -0.00271 -0.00275
In3 0.00009 -0.00109 -0.00005
In4 -0.00022 -0.00178 0.00152
In5 0.00011 0.00167 0.00008
In6 0.00028 0.00178 -0.00454
In7 -0.00023 0.01048 0.00374
In8 -0.00025 0.00023 -0.00145
In9 0.00061 0.00079 -0.00144
In10 -0.00030 0.00030 0.00059

Na3 moved by 0.00015 -0.01500 -0.00001
Li1 0.00002 -0.00263 -0.00512
Li2 0.00001 0.00000 -0.00122
Li3 -0.00007 -0.00062 0.00143
Li4 -0.00013 -0.00397 -0.00003
Li5 0.00026 0.00018 0.00037
Li6 0.00031 -0.00048 0.00005
Li7 -0.00055 -0.00403 0.00088
Li8 0.00041 0.00052 0.00011
Na1 0.00005 -0.00079 0.00415
Na2 -0.00012 0.00091 0.00022
Na3 0.00213 0.04312 0.00664
Na4 0.00017 -0.00094 0.00143
Na5 0.00022 0.00024 0.00017
Na6 -0.00003 0.00057 -0.00068
Na7 -0.00021 0.00079 0.00169
Na8 -0.00019 0.00111 -0.00031
P1 0.00011 0.00002 0.00127
P2 -0.00004 0.00237 -0.00040
P3 0.00034 0.00274 -0.00218
P4 0.00002 -0.01261 0.00156
P5 -0.00023 -0.00041 -0.00045
P6 0.00059 0.00138 -0.00207
P7 0.00016 0.00170 0.00208
P8 0.00031 0.00089 0.00307
P9 -0.00095 -0.00448 -0.00630
P10 -0.00017 -0.00225 -0.00220
P11 -0.00029 0.00085 -0.00009
P12 -0.00047 -0.00217 -0.00065
Cu1 0.00003 -0.00211 0.00038
Cu2 -0.00025 -0.00169 -0.00128
Cu3 -0.00061 -0.00776 -0.00323
Cu4 -0.00036 0.00066 -0.00029
Cu5 0.00081 0.00005 0.00033
Cu6 -0.00079 0.00023 0.00014
Cu7 -0.00006 -0.00034 -0.00081
Cu8 -0.00031 -0.00066 -0.00250
Cu9 0.00002 0.00052 0.00042
Cu10 -0.00004 -0.00036 0.00292
In1 -0.00002 0.00062 0.00055
In2 -0.00022 -0.00448 0.00265
In3 0.00018 -0.00244 -0.00085
In4 -0.00022 -0.00167 0.00189
In5 0.00007 0.00059 -0.00108
In6 0.00001 0.00373 0.00549
In7 0.00005 -0.00847 -0.00525
In8 -0.00020 0.00039 -0.00169
In9 0.00058 0.00165 -0.00082
In10 -0.00033 -0.00041 -0.00035

Na3 moved by -0.00002 -0.00004 0.01500
Li1 -0.00003 0.00328 0.00049
Li2 0.00001 -0.00031 -0.00083
Li3 -0.00006 -0.00049 0.00135
Li4 -0.00013 -0.00230 0.00037
Li5 0.00023 0.00043 0.00127
Li6 0.00041 0.00020 0.00225
Li7 -0.00039 -0.00040 -0.00255
Li8 0.00042 0.00046 0.00010
Na1 -0.00006 -0.00496 0.00328
Na2 0.00000 0.00009 0.00553
Na3 -0.00239 -0.00654 -0.04069
Na4 0.00017 -0.00106 0.00133
Na5 0.00022 0.00165 0.00040
Na6 -0.00003 0.00126 -0.00100
Na7 -0.00021 0.00177 0.00219
Na8 -0.00015 0.00054 -0.00010
P1 0.00012 0.00032 0.00017
P2 -0.00005 0.00369 -0.00028
P3 0.00035 0.00103 -0.00108
P4 -0.00007 0.00207 0.00212
P5 0.00073 0.00402 0.00462
P6 0.00061 0.00104 -0.00265
P7 0.00017 0.00118 0.00165
P8 0.00041 -0.00155 0.00090
P9 0.00190 0.00335 0.00846
P10 -0.00014 -0.00407 -0.00006
P11 -0.00027 -0.00007 0.00035
P12 -0.00053 -0.00164 -0.00136
Cu1 0.00003 -0.00210 0.00059
Cu2 -0.00028 -0.00176 -0.00150
Cu3 0.00034 0.00249 0.00024
Cu4 -0.00041 0.00055 -0.00030
Cu5 0.00082 0.00030 0.00023
Cu6 -0.00074 0.00017 0.00013
Cu7 -0.00012 -0.00040 -0.00121
Cu8 -0.00032 -0.00097 -0.00261
Cu9 0.00001 0.00033 -0.00002
Cu10 -0.00007 -0.00011 0.00266
In1 -0.00002 0.00061 0.00063
In2 -0.00022 -0.00385 -0.00065
In3 0.00016 -0.00183 -0.00011
In4 -0.00022 -0.00163 0.00133
In5 0.00008 0.00199 0.00147
In6 -0.00012 -0.00606 0.01560
In7 -0.00025 0.00908 0.00162
In8 -0.00020 0.00015 -0.00159
In9 0.00064 0.00025 -0.00228
In10 -0.00033 -0.00019 -0.00045

Na3 moved by 0.00002 0.00004 -0.01500
Li1 0.00003 -0.00474 -0.00304
Li2 0.00000 -0.00032 -0.00172
Li3 -0.00008 -0.00057 0.00120
Li4 -0.00013 -0.00240 -0.00003
Li5 0.00027 0.00007 0.00020
Li6 0.00028 -0.00009 -0.00040
Li7 -0.00038 0.00149 0.00167
Li8 0.00040 0.00050 0.00010
Na1 0.00046 0.00530 -0.00338
Na2 -0.00018 -0.00068 -0.00345
Na3 0.00207 0.00629 0.04007
Na4 0.00017 -0.00072 0.00088
Na5 0.00022 0.00027 0.00029
Na6 -0.00004 0.00082 -0.00108
Na7 -0.00021 0.00157 0.00200
Na8 -0.00017 0.00122 -0.00080
P1 0.00014 0.00002 0.00169
P2 -0.00003 0.00231 0.00290
P3 0.00034 0.00167 -0.00165
P4 -0.00014 0.00116 -0.00185
P5 -0.00093 -0.00302 -0.00367
P6 0.00059 0.00138 -0.00148
P7 0.00016 0.00164 0.00234
P8 0.00034 0.00113 0.00342
P9 -0.00140 -0.00360 -0.01046
P10 -0.00016 -0.00200 -0.00294
P11 -0.00028 -0.00037 -0.00157
P12 -0.00046 -0.00231 -0.00090
Cu1 0.00003 -0.00210 0.00033
Cu2 -0.00024 -0.00168 -0.00099
Cu3 -0.00011 -0.00302 0.00075
Cu4 -0.00036 0.00090 0.00034
Cu5 0.00081 0.00005 0.00040
Cu6 -0.00080 0.00031 0.00019
Cu7 -0.00010 -0.00027 -0.00078
Cu8 -0.00031 -0.00060 -0.00245
Cu9 0.00000 0.00039 0.00051
Cu10 -0.00003 -0.00053 0.00303
In1 -0.00003 0.00014 -0.00109
In2 -0.00022 -0.00335 0.00055
In3 0.00011 -0.00170 -0.00077
In4 -0.00022 -0.00183 0.00208
In5 0.00010 0.00026 -0.00248
In6 0.00041 0.01128 -0.01411
In7 0.00006 -0.00699 -0.00299
In8 -0.00025 0.00047 -0.00156
In9 0.00056 0.00218 0.00001
In10 -0.00029 0.00009 0.00069

Na4 moved by 0.01500 0.00000 0.00000
Li1 0.00002 -0.00077 -0.00129
Li2 -0.00031 -0.00028 -0.00127
Li3 -0.00007 -0.00053 0.00128
Li4 -0.00002 -0.00235 0.00017
Li5 0.00022 0.00025 0.00073
Li6 0.00035 0.00005 0.00093
Li7 -0.00039 0.00053 -0.00044
Li8 0.00050 0.00048 0.00011
Na1 0.00015 0.00014 -0.00004
Na2 -0.00012 -0.00028 0.00109
Na3 -0.00017 -0.00034 0.00000
Na4 -0.01764 -0.00063 0.00139
Na5 0.00025 0.00096 0.00034
Na6 0.00289 0.00107 -0.00103
Na7 -0.00027 0.00167 0.00209
Na8 -0.00016 0.00088 -0.00045
P1 0.00015 0.00016 0.00093
P2 0.00333 0.00291 0.00132
P3 0.00182 0.00135 -0.00137
P4 -0.00003 0.00166 0.00013
P5 -0.00010 0.00044 0.00030
P6 0.00288 0.00121 -0.00220
P7 0.00099 0.00141 0.00199
P8 0.00039 -0.00020 0.00216
P9 0.00025 0.00001 -0.00092
P10 -0.00015 -0.00304 -0.00150
P11 -0.00029 -0.00023 -0.00061
P12 -0.00046 -0.00198 -0.00113
Cu1 -0.00045 -0.00209 0.00049
Cu2 0.00143 -0.00170 -0.00126
Cu3 0.00011 -0.00025 0.00052
Cu4 -0.00052 0.00073 0.00002
Cu5 0.00081 0.00019 0.00032
Cu6 -0.00075 0.00023 0.00016
Cu7 -0.00007 -0.00035 -0.00099
Cu8 -0.00029 -0.00078 -0.00253
Cu9 0.00001 0.00036 0.00024
Cu10 -0.00005 -0.00032 0.00285
In1 0.00329 0.00014 -0.00038
In2 0.00278 -0.00360 -0.00012
In3 0.00012 -0.00176 -0.00045
In4 -0.00063 -0.00173 0.00171
In5 0.00008 0.00113 -0.00049
In6 0.00014 0.00272 0.00048
In7 -0.00008 0.00106 -0.00068
In8 -0.00024 0.00031 -0.00157
In9 0.00060 0.00122 -0.00113
In10 -0.00029 -0.00005 0.00012

Na4 moved by -0.01500 0.00000 0.00000
Li1 -0.00001 -0.00076 -0.00129
Li2 0.00032 -0.00031 -0.00126
Li3 -0.00007 -0.00053 0.00128
Li4 -0.00024 -0.00234 0.00017
Li5 0.00028 0.00025 0.00074
Li6 0.00034 0.00006 0.00093
Li7 -0.00038 0.00053 -0.00044
Li8 0.00031 0.00048 0.00010
Na1 0.00025 0.00014 -0.00005
Na2 -0.00006 -0.00028 0.00109
Na3 -0.00016 -0.00034 0.00000
Na4 0.01797 -0.00094 0.00080
Na5 0.00019 0.00096 0.00035
Na6 -0.00295 0.00109 -0.00101
Na7 -0.00016 0.00167 0.00209
Na8 -0.00016 0.00088 -0.00045
P1 0.00011 0.00018 0.00092
P2 -0.00341 0.00283 0.00139
P3 -0.00113 0.00135 -0.00137
P4 -0.00018 0.00167 0.00011
P5 -0.00014 0.00044 0.00031
P6 -0.00169 0.00121 -0.00206
P7 -0.00066 0.00138 0.00200
P8 0.00035 -0.00021 0.00216
P9 0.00030 0.00001 -0.00092
P10 -0.00015 -0.00304 -0.00150
P11 -0.00025 -0.00022 -0.00061
P12 -0.00052 -0.00198 -0.00114
Cu1 0.00051 -0.00211 0.00046
Cu2 -0.00194 -0.00165 -0.00129
Cu3 0.00012 -0.00025 0.00052
Cu4 -0.00025 0.00073 0.00002
Cu5 0.00082 0.00016 0.00031
Cu6 -0.00079 0.00025 0.00016
Cu7 -0.00014 -0.00032 -0.00099
Cu8 -0.00034 -0.00078 -0.00253
Cu9 0.00000 0.00036 0.00024
Cu10 -0.00005 -0.00032 0.00285
In1 -0.00335 0.00051 -0.00013
In2 -0.00323 -0.00363 0.00012
In3 0.00014 -0.00177 -0.00044
In4 0.00019 -0.00173 0.00169
In5 0.00010 0.00113 -0.00050
In6 0.00016 0.00272 0.00048
In7 -0.00011 0.00107 -0.00067
In8 -0.00022 0.00031 -0.00157
In9 0.00060 0.00122 -0.00113
In10 -0.00033 -0.00006 0.00012

Na4 moved by -0.00015 0.01500 0.00001
Li1 0.00000 -0.00077 -0.00142
Li2 0.00003 0.00631 -0.00039
Li3 -0.00008 -0.00109 -0.00001
Li4 -0.00013 -0.00268 0.00043
Li5 0.00028 0.00116 0.00099
Li6 0.00033 0.00018 0.00092
Li7 -0.00038 0.00061 -0.00050
Li8 0.00041 0.00093 -0.00031
Na1 0.00019 0.00054 -0.00163
Na2 -0.00010 0.00079 0.00109
Na3 -0.00017 -0.00029 -0.00017
Na4 0.00049 -0.02776 -0.00105
Na5 0.00022 0.00111 0.00065
Na6 -0.00008 0.00656 0.00241
Na7 -0.00021 0.00192 0.00218
Na8 -0.00017 0.00105 -0.00045
P1 0.00005 -0.00028 0.00021
P2 0.00000 0.00632 0.00042
P3 0.00032 0.00495 -0.00194
P4 -0.00011 0.00241 0.00071
P5 -0.00010 0.00021 0.00018
P6 0.00057 0.00027 -0.00304
P7 0.00016 0.00548 0.00154
P8 0.00038 -0.00063 0.00188
P9 0.00029 -0.00084 -0.00096
P10 -0.00014 -0.00329 -0.00150
P11 -0.00027 -0.00006 -0.00071
P12 -0.00057 -0.00288 -0.00103
Cu1 0.00004 -0.00117 0.00196
Cu2 -0.00026 -0.00040 -0.00280
Cu3 0.00012 -0.00005 0.00058
Cu4 -0.00035 0.00059 -0.00055
Cu5 0.00076 0.00016 0.00043
Cu6 -0.00075 0.00024 0.00008
Cu7 -0.00005 -0.00055 -0.00094
Cu8 -0.00031 0.00000 -0.00180
Cu9 0.00000 0.00031 0.00017
Cu10 -0.00005 -0.00042 0.00293
In1 -0.00022 0.00581 0.00641
In2 -0.00025 -0.00860 -0.00400
In3 0.00013 -0.00160 -0.00046
In4 -0.00022 -0.00110 0.00189
In5 0.00009 0.00111 0.00017
In6 0.00016 0.00262 0.00060
In7 -0.00009 0.00142 -0.00021
In8 -0.00024 0.00044 -0.00166
In9 0.00058 0.00131 -0.00125
In10 -0.00029 -0.00036 -0.00006

Na4 moved by 0.00015 -0.01500 -0.00001
Li1 0.00000 -0.00076 -0.00116
Li2 -0.00002 -0.00712 -0.00213
Li3 -0.00006 0.00003 0.00255
Li4 -0.00013 -0.00201 -0.00009
Li5 0.00021 -0.00063 0.00047
Li6 0.00036 -0.00006 0.00093
Li7 -0.00039 0.00045 -0.00037
Li8 0.00040 0.00003 0.00052
Na1 0.00021 -0.00027 0.00155
Na2 -0.00009 -0.00134 0.00108
Na3 -0.00017 -0.00039 0.00017
Na4 -0.00017 0.02595 0.00336
Na5 0.00022 0.00081 0.00005
Na6 0.00001 -0.00441 -0.00442
Na7 -0.00021 0.00142 0.00200
Na8 -0.00016 0.00071 -0.00045
P1 0.00022 0.00062 0.00164
P2 -0.00007 -0.00060 0.00231
P3 0.00037 -0.00222 -0.00075
P4 -0.00010 0.00091 -0.00046
P5 -0.00014 0.00066 0.00043
P6 0.00063 0.00214 -0.00108
P7 0.00018 -0.00225 0.00232
P8 0.00037 0.00021 0.00244
P9 0.00026 0.00085 -0.00088
P10 -0.00015 -0.00279 -0.00150
P11 -0.00028 -0.00039 -0.00050
P12 -0.00041 -0.00107 -0.00124
Cu1 0.00002 -0.00302 -0.00104
Cu2 -0.00026 -0.00300 0.00023
Cu3 0.00011 -0.00044 0.00045
Cu4 -0.00042 0.00086 0.00060
Cu5 0.00087 0.00019 0.00020
Cu6 -0.00079 0.00024 0.00024
Cu7 -0.00017 -0.00013 -0.00105
Cu8 -0.00033 -0.00157 -0.00326
Cu9 0.00001 0.00041 0.00031
Cu10 -0.00005 -0.00023 0.00277
In1 0.00017 -0.00513 -0.00693
In2 -0.00020 0.00141 0.00382
In3 0.00014 -0.00193 -0.00043
In4 -0.00021 -0.00235 0.00152
In5 0.00010 0.00116 -0.00118
In6 0.00014 0.00282 0.00035
In7 -0.00009 0.00072 -0.00113
In8 -0.00021 0.00018 -0.00149
In9 0.00061 0.00112 -0.00101
In10 -0.00034 0.00025 0.00030

Na4 moved by -0.00002 -0.00004 0.01500
Li1 0.00000 -0.00068 -0.00047
Li2 -0.00002 -0.00119 -0.00282
Li3 -0.00007 -0.00197 0.00274
Li4 -0.00013 -0.00265 0.00140
Li5 0.00024 0.00003 0.00065
Li6 0.00033 0.00011 0.00087
Li7 -0.00039 0.00058 -0.00021
Li8 0.00040 0.00040 0.00034
Na1 0.00020 -0.00095 0.00106
Na2 -0.00009 -0.00111 0.00115
Na3 -0.00017 -0.00066 0.00022
Na4 0.00049 -0.00301 -0.02143
Na5 0.00022 0.00217 0.00036
Na6 -0.00004 0.00517 -0.00217
Na7 -0.00021 0.00235 0.00356
Na8 -0.00017 0.00089 -0.00053
P1 0.00018 0.00015 0.00205
P2 -0.00008 0.00371 0.00518
P3 0.00034 0.00236 -0.00180
P4 -0.00011 0.00309 -0.00146
P5 -0.00010 0.00026 -0.00067
P6 0.00051 -0.00105 0.00021
P7 0.00017 -0.00060 0.00403
P8 0.00036 -0.00036 0.00271
P9 0.00027 0.00062 -0.00103
P10 -0.00014 -0.00336 -0.00236
P11 -0.00027 -0.00057 -0.00176
P12 -0.00042 -0.00185 -0.00116
Cu1 0.00002 0.00096 0.00481
Cu2 -0.00025 -0.00349 0.00019
Cu3 0.00012 -0.00031 0.00047
Cu4 -0.00032 0.00064 0.00028
Cu5 0.00079 0.00038 0.00018
Cu6 -0.00075 0.00016 0.00011
Cu7 -0.00015 -0.00010 -0.00099
Cu8 -0.00032 -0.00099 -0.00288
Cu9 0.00001 0.00031 0.00016
Cu10 -0.00006 -0.00048 0.00278
In1 -0.00019 0.00578 -0.00325
In2 -0.00032 -0.00830 0.00931
In3 0.00013 -0.00175 -0.00047
In4 -0.00022 -0.00147 0.00312
In5 0.00008 0.00191 -0.00016
In6 0.00014 0.00263 0.00028
In7 -0.00009 0.00086 -0.00080
In8 -0.00019 0.00027 -0.00151
In9 0.00060 0.00149 -0.00088
In10 -0.00033 -0.00038 0.00060

Na4 moved by 0.00002 0.00004 -0.01500
Li1 0.00001 -0.00084 -0.00211
Li2 0.00004 0.00059 0.00028
Li3 -0.00007 0.00095 -0.00022
Li4 -0.00013 -0.00204 -0.00105
Li5 0.00026 0.00047 0.00082
Li6 0.00036 0.00000 0.00099
Li7 -0.00038 0.00048 -0.00067
Li8 0.00041 0.00056 -0.00014
Na1 0.00020 0.00121 -0.00114
Na2 -0.00009 0.00055 0.00103
Na3 -0.00017 -0.00002 -0.00023
Na4 -0.00016 0.00124 0.02371
Na5 0.00022 -0.00025 0.00033
Na6 -0.00002 -0.00310 0.00005
Na7 -0.00021 0.00100 0.00063
Na8 -0.00016 0.00087 -0.00037
P1 0.00008 0.00019 -0.00019
P2 0.00000 0.00225 -0.00256
P3 0.00035 0.00045 -0.00066
P4 -0.00010 0.00024 0.00170
P5 -0.00014 0.00061 0.00128
P6 0.00069 0.00347 -0.00456
P7 0.00016 0.00345 -0.00004
P8 0.00038 -0.00005 0.00161
P9 0.00028 -0.00060 -0.00081
P10 -0.00016 -0.00272 -0.00065
P11 -0.00027 0.00013 0.00055
P12 -0.00056 -0.00211 -0.00111
Cu1 0.00004 -0.00528 -0.00411
Cu2 -0.00027 0.00009 -0.00271
Cu3 0.00012 -0.00019 0.00057
Cu4 -0.00045 0.00081 -0.00024
Cu5 0.00084 -0.00003 0.00045
Cu6 -0.00079 0.00031 0.00021
Cu7 -0.00006 -0.00057 -0.00099
Cu8 -0.00031 -0.00058 -0.00218
Cu9 0.00000 0.00041 0.00032
Cu10 -0.00004 -0.00017 0.00292
In1 0.00014 -0.00504 0.00284
In2 -0.00012 0.00103 -0.00924
In3 0.00014 -0.00178 -0.00042
In4 -0.00022 -0.00198 0.00027
In5 0.00010 0.00037 -0.00085
In6 0.00015 0.00281 0.00067
In7 -0.00009 0.00128 -0.00054
In8 -0.00026 0.00035 -0.00164
In9 0.00060 0.00094 -0.00138
In10 -0.00030 0.00026 -0.00036

Na5 moved by 0.01500 0.00000 0.00000
Li1 0.00001 -0.00076 -0.00129
Li2 -0.00001 -0.00032 -0.00127
Li3 -0.00007 -0.00052 0.00128
Li4 -0.00009 -0.00235 0.00017
Li5 0.00020 0.00024 0.00072
Li6 0.00027 0.00008 0.00093
Li7 -0.00042 0.00052 -0.00044
Li8 0.00042 0.00048 0.00010
Na1 0.00019 0.00013 -0.00004
Na2 -0.00008 -0.00028 0.00109
Na3 -0.00017 -0.00034 0.00000
Na4 0.00020 -0.00089 0.00111
Na5 -0.02563 0.00071 -0.00010
Na6 0.00372 0.00105 -0.00101
Na7 0.00343 0.00171 0.00205
Na8 -0.00018 0.00088 -0.00045
P1 0.00012 0.00017 0.00094
P2 0.00016 0.00300 0.00130
P3 0.00224 0.00128 -0.00136
P4 0.00013 0.00166 0.00012
P5 -0.00008 0.00043 0.00031
P6 0.00061 0.00121 -0.00206
P7 0.00016 0.00141 0.00199
P8 0.00451 -0.00021 0.00212
P9 -0.00061 0.00000 -0.00092
P10 0.00991 -0.00290 -0.00108
P11 -0.00026 -0.00022 -0.00061
P12 -0.00046 -0.00199 -0.00115
Cu1 0.00003 -0.00210 0.00047
Cu2 -0.00027 -0.00172 -0.00125
Cu3 0.00008 -0.00025 0.00052
Cu4 -0.00039 0.00072 0.00002
Cu5 0.00078 0.00016 0.00033
Cu6 -0.00107 0.00025 0.00018
Cu7 -0.00012 -0.00032 -0.00099
Cu8 -0.00131 -0.00080 -0.00247
Cu9 -0.00071 0.00037 0.00022
Cu10 -0.00005 -0.00032 0.00284
In1 -0.00002 0.00039 -0.00022
In2 -0.00098 -0.00359 -0.00005
In3 0.00014 -0.00177 -0.00044
In4 -0.00022 -0.00173 0.00170
In5 0.00010 0.00114 -0.00050
In6 0.00015 0.00272 0.00047
In7 0.00598 0.00121 -0.00063
In8 -0.00025 0.00031 -0.00157
In9 0.00024 0.00121 -0.00114
In10 -0.00033 -0.00005 0.00011

Na5 moved by -0.01500 0.00000 0.00000
Li1 -0.00001 -0.00076 -0.00129
Li2 0.00002 -0.00031 -0.00127
Li3 -0.00007 -0.00053 0.00128
Li4 -0.00017 -0.00235 0.00017
Li5 0.00030 0.00026 0.00074
Li6 0.00043 0.00002 0.00093
Li7 -0.00035 0.00053 -0.00044
Li8 0.00040 0.00048 0.00010
Na1 0.00021 0.00014 -0.00004
Na2 -0.00010 -0.00028 0.00108
Na3 -0.00017 -0.00034 0.00000
Na4 0.00014 -0.00089 0.00111
Na5 0.02608 0.00078 0.00047
Na6 -0.00378 0.00096 -0.00116
Na7 -0.00385 0.00155 0.00221
Na8 -0.00014 0.00088 -0.00045
P1 0.00014 0.00017 0.00092
P2 -0.00023 0.00301 0.00129
P3 -0.00156 0.00151 -0.00136
P4 -0.00034 0.00166 0.00012
P5 -0.00015 0.00044 0.00030
P6 0.00059 0.00121 -0.00207
P7 0.00018 0.00141 0.00200
P8 -0.00378 -0.00006 0.00197
P9 0.00116 0.00002 -0.00091
P10 -0.01021 -0.00300 -0.00141
P11 -0.00029 -0.00022 -0.00061
P12 -0.00052 -0.00196 -0.00112
Cu1 0.00003 -0.00211 0.00047
Cu2 -0.00025 -0.00172 -0.00125
Cu3 0.00015 -0.00025 0.00052
Cu4 -0.00038 0.00073 0.00002
Cu5 0.00085 0.00019 0.00030
Cu6 -0.00047 0.00022 0.00015
Cu7 -0.00009 -0.00035 -0.00099
Cu8 0.00067 -0.00077 -0.00253
Cu9 0.00073 0.00036 0.00023
Cu10 -0.00004 -0.00033 0.00285
In1 -0.00004 0.00037 -0.00022
In2 0.00053 -0.00363 -0.00006
In3 0.00013 -0.00176 -0.00045
In4 -0.00022 -0.00172 0.00170
In5 0.00008 0.00113 -0.00050
In6 0.00014 0.00273 0.00048
In7 -0.00617 0.00113 -0.00069
In8 -0.00021 0.00031 -0.00158
In9 0.00096 0.00123 -0.00113
In10 -0.00029 -0.00005 0.00012

Na5 moved by -0.00015 0.01500 0.00001
Li1 0.00000 -0.00076 -0.00179
Li2 0.00002 -0.00008 -0.00103
Li3 -0.00007 -0.00050 0.00143
Li4 -0.00013 -0.00216 -0.00118
Li5 0.00026 -0.00020 0.00002
Li6 0.00032 0.00236 -0.00127
Li7 -0.00038 0.00130 0.00110
Li8 0.00041 0.00042 0.00007
Na1 0.00019 0.00150 -0.00027
Na2 -0.00010 0.00043 0.00033
Na3 -0.00018 0.00038 0.00070
Na4 0.00017 -0.00074 0.00231
Na5 0.00044 -0.03435 -0.00133
Na6 -0.00002 0.00214 0.00489
Na7 -0.00017 0.00495 -0.00403
Na8 -0.00017 0.00099 -0.00045
P1 0.00023 -0.00006 0.00094
P2 -0.00004 0.00069 -0.00028
P3 0.00024 0.01095 -0.00018
P4 -0.00010 -0.00022 0.00127
P5 -0.00011 0.00004 0.00057
P6 0.00059 0.00128 -0.00212
P7 0.00017 0.00196 0.00131
P8 0.00030 0.00270 -0.00083
P9 0.00029 -0.00211 -0.00116
P10 -0.00021 -0.00131 0.00271
P11 -0.00027 0.00027 0.00011
P12 -0.00053 -0.00201 -0.00090
Cu1 0.00004 -0.00207 0.00040
Cu2 -0.00024 -0.00145 -0.00133
Cu3 0.00012 -0.00028 0.00052
Cu4 -0.00038 0.00066 -0.00012
Cu5 0.00078 0.00009 0.00042
Cu6 -0.00091 0.00060 0.00034
Cu7 -0.00007 -0.00037 -0.00105
Cu8 -0.00032 -0.00129 -0.00512
Cu9 0.00002 -0.00008 0.00081
Cu10 -0.00004 -0.00043 0.00306
In1 -0.00001 0.00050 0.00104
In2 -0.00022 0.00063 -0.00017
In3 0.00014 -0.00185 -0.00045
In4 -0.00022 -0.00155 0.00190
In5 0.00010 0.00093 -0.00058
In6 0.00015 0.00286 0.00046
In7 -0.00013 0.01275 0.00124
In8 -0.00023 0.00031 -0.00166
In9 0.00060 0.00226 -0.00042
In10 -0.00031 -0.00006 -0.00020

Na5 moved by 0.00015 -0.01500 -0.00001
Li1 0.00000 -0.00077 -0.00079
Li2 -0.00001 -0.00055 -0.00152
Li3 -0.00007 -0.00055 0.00113
Li4 -0.00013 -0.00254 0.00153
Li5 0.00023 0.00071 0.00145
Li6 0.00038 -0.00220 0.00306
Li7 -0.00039 -0.00023 -0.00195
Li8 0.00040 0.00054 0.00014
Na1 0.00021 -0.00122 0.00019
Na2 -0.00008 -0.00100 0.00183
Na3 -0.00016 -0.00106 -0.00069
Na4 0.00017 -0.00104 -0.00010
Na5 0.00000 0.03696 0.00216
Na6 -0.00004 -0.00003 -0.00700
Na7 -0.00026 -0.00162 0.00829
Na8 -0.00015 0.00077 -0.00046
P1 0.00003 0.00040 0.00092
P2 -0.00004 0.00533 0.00287
P3 0.00045 -0.00917 -0.00264
P4 -0.00011 0.00354 -0.00103
P5 -0.00013 0.00084 0.00003
P6 0.00061 0.00114 -0.00202
P7 0.00017 0.00085 0.00269
P8 0.00044 -0.00308 0.00507
P9 0.00026 0.00210 -0.00067
P10 -0.00009 -0.00482 -0.00570
P11 -0.00027 -0.00072 -0.00134
P12 -0.00046 -0.00195 -0.00136
Cu1 0.00002 -0.00214 0.00053
Cu2 -0.00027 -0.00199 -0.00116
Cu3 0.00012 -0.00021 0.00052
Cu4 -0.00039 0.00080 0.00016
Cu5 0.00085 0.00026 0.00021
Cu6 -0.00063 -0.00012 -0.00001
Cu7 -0.00014 -0.00029 -0.00094
Cu8 -0.00031 -0.00030 0.00011
Cu9 -0.00001 0.00081 -0.00038
Cu10 -0.00006 -0.00021 0.00263
In1 -0.00004 0.00025 -0.00148
In2 -0.00022 -0.00790 0.00006
In3 0.00013 -0.00168 -0.00044
In4 -0.00022 -0.00190 0.00150
In5 0.00009 0.00134 -0.00042
In6 0.00014 0.00258 0.00049
In7 -0.00006 -0.01038 -0.00255
In8 -0.00022 0.00032 -0.00149
In9 0.00060 0.00017 -0.00185
In10 -0.00032 -0.00005 0.00044

Na5 moved by -0.00002 -0.00004 0.01500
Li1 0.00000 -0.00079 -0.00143
Li2 0.00000 -0.00038 -0.00135
Li3 -0.00006 -0.00045 0.00151
Li4 -0.00013 -0.00273 -0.00019
Li5 0.00021 0.00062 0.00186
Li6 0.00045 -0.00215 0.00148
Li7 -0.00040 0.00218 0.00056
Li8 0.00041 0.00044 0.00050
Na1 0.00020 0.00032 0.00008
Na2 -0.00009 -0.00071 0.00088
Na3 -0.00017 -0.00016 0.00005
Na4 0.00017 -0.00059 0.00113
Na5 -0.00002 -0.00092 -0.03824
Na6 0.00003 0.00594 0.00306
Na7 -0.00029 -0.00318 0.00402
Na8 -0.00016 0.00093 -0.00039
P1 0.00018 0.00063 0.00007
P2 -0.00005 0.00315 0.00139
P3 0.00035 0.00222 -0.00071
P4 -0.00010 0.00141 0.00046
P5 -0.00012 0.00022 0.00021
P6 0.00062 0.00156 -0.00209
P7 0.00022 0.00174 0.00135
P8 0.00040 -0.00174 0.00581
P9 0.00027 -0.00038 0.00087
P10 -0.00006 -0.00071 0.00706
P11 -0.00027 -0.00018 -0.00208
P12 -0.00049 -0.00183 -0.00154
Cu1 0.00002 -0.00230 0.00035
Cu2 -0.00031 -0.00207 -0.00167
Cu3 0.00011 -0.00027 0.00054
Cu4 -0.00035 0.00083 -0.00003
Cu5 0.00076 0.00028 0.00021
Cu6 -0.00064 0.00027 0.00094
Cu7 -0.00013 -0.00013 -0.00096
Cu8 -0.00041 -0.00308 0.00954
Cu9 -0.00001 0.00038 0.00873
Cu10 -0.00007 -0.00032 0.00307
In1 -0.00003 0.00018 -0.00024
In2 -0.00023 -0.00328 0.00082
In3 0.00014 -0.00195 -0.00041
In4 -0.00023 -0.00193 0.00167
In5 0.00011 0.00099 -0.00049
In6 0.00013 0.00303 0.00040
In7 -0.00004 0.00248 -0.00740
In8 -0.00018 0.00022 -0.00121
In9 0.00060 0.00212 0.00099
In10 -0.00032 0.00013 0.00084

Na5 moved by 0.00002 0.00004 -0.01500
Li1 0.00000 -0.00074 -0.00115
Li2 0.00001 -0.00025 -0.00119
Li3 -0.00008 -0.00061 0.00103
Li4 -0.00013 -0.00196 0.00053
Li5 0.00029 -0.00011 -0.00040
Li6 0.00024 0.00229 0.00036
Li7 -0.00037 -0.00110 -0.00141
Li8 0.00041 0.00053 -0.00031
Na1 0.00020 -0.00004 -0.00016
Na2 -0.00009 0.00015 0.00129
Na3 -0.00017 -0.00051 -0.00005
Na4 0.00017 -0.00119 0.00110
Na5 0.00047 0.00236 0.03892
Na6 -0.00009 -0.00392 -0.00513
Na7 -0.00014 0.00648 0.00014
Na8 -0.00016 0.00084 -0.00052
P1 0.00009 -0.00029 0.00179
P2 -0.00003 0.00285 0.00120
P3 0.00034 0.00055 -0.00201
P4 -0.00011 0.00191 -0.00021
P5 -0.00012 0.00066 0.00041
P6 0.00057 0.00086 -0.00205
P7 0.00011 0.00109 0.00267
P8 0.00034 0.00150 -0.00169
P9 0.00029 0.00039 -0.00271
P10 -0.00024 -0.00518 -0.00965
P11 -0.00028 -0.00025 0.00083
P12 -0.00050 -0.00213 -0.00072
Cu1 0.00004 -0.00191 0.00058
Cu2 -0.00021 -0.00138 -0.00082
Cu3 0.00012 -0.00023 0.00050
Cu4 -0.00041 0.00063 0.00007
Cu5 0.00087 0.00007 0.00042
Cu6 -0.00090 0.00021 -0.00062
Cu7 -0.00008 -0.00054 -0.00103
Cu8 -0.00022 0.00166 -0.01519
Cu9 0.00002 0.00037 -0.00786
Cu10 -0.00003 -0.00033 0.00263
In1 -0.00002 0.00057 -0.00019
In2 -0.00022 -0.00392 -0.00094
In3 0.00013 -0.00157 -0.00049
In4 -0.00021 -0.00153 0.00173
In5 0.00007 0.00128 -0.00051
In6 0.00017 0.00242 0.00055
In7 -0.00015 -0.00044 0.00604
In8 -0.00027 0.00040 -0.00192
In9 0.00060 0.00033 -0.00324
In10 -0.00030 -0.00023 -0.00059

Na6 moved by 0.01500 0.00000 0.00000
Li1 -0.00001 -0.00076 -0.00129
Li2 0.00001 -0.00031 -0.00127
Li3 -0.00011 -0.00053 0.00127
Li4 -0.00026 -0.00234 0.00018
Li5 -0.00012 0.00024 0.00076
Li6 0.00028 0.00006 0.00094
Li7 -0.00039 0.00053 -0.00044
Li8 0.00035 0.00048 0.00010
Na1 0.00020 0.00014 -0.00004
Na2 -0.00008 -0.00027 0.00109
Na3 -0.00017 -0.00034 0.00000
Na4 0.00309 -0.00094 0.00108
Na5 0.00397 0.00104 0.00046
Na6 -0.02416 0.00073 -0.00081
Na7 -0.00031 0.00167 0.00210
Na8 -0.00016 0.00088 -0.00046
P1 0.00020 0.00019 0.00090
P2 -0.00005 0.00301 0.00130
P3 0.00818 0.00144 -0.00147
P4 -0.00032 0.00166 0.00012
P5 -0.00014 0.00044 0.00031
P6 0.00054 0.00122 -0.00206
P7 0.00701 0.00145 0.00188
P8 0.00095 -0.00034 0.00212
P9 0.00039 0.00001 -0.00092
P10 -0.00009 -0.00304 -0.00151
P11 -0.00026 -0.00023 -0.00061
P12 -0.00051 -0.00197 -0.00112
Cu1 0.00004 -0.00211 0.00047
Cu2 -0.00137 -0.00173 -0.00122
Cu3 0.00012 -0.00025 0.00052
Cu4 -0.00038 0.00073 0.00002
Cu5 0.00083 0.00017 0.00032
Cu6 -0.00070 0.00027 0.00016
Cu7 -0.00011 -0.00033 -0.00099
Cu8 0.00425 -0.00055 -0.00264
Cu9 0.00001 0.00036 0.00024
Cu10 -0.00005 -0.00033 0.00284
In1 -0.00004 0.00037 -0.00022
In2 -0.00080 -0.00363 -0.00006
In3 0.00012 -0.00177 -0.00045
In4 -0.00020 -0.00173 0.00169
In5 0.00009 0.00114 -0.00050
In6 0.00015 0.00272 0.00047
In7 -0.00005 0.00107 -0.00064
In8 -0.00021 0.00030 -0.00157
In9 0.00061 0.00122 -0.00113
In10 -0.00031 -0.00005 0.00013

Na6 moved by -0.01500 0.00000 0.00000
Li1 0.00001 -0.00076 -0.00130
Li2 0.00000 -0.00032 -0.00127
Li3 -0.00003 -0.00052 0.00129
Li4 0.00000 -0.00235 0.00016
Li5 0.00061 0.00023 0.00074
Li6 0.00041 0.00006 0.00092
Li7 -0.00038 0.00053 -0.00044
Li8 0.00047 0.00048 0.00011
Na1 0.00020 0.00014 -0.00004
Na2 -0.00010 -0.00029 0.00108
Na3 -0.00016 -0.00034 -0.00001
Na4 -0.00275 -0.00091 0.00110
Na5 -0.00353 0.00095 0.00032
Na6 0.02411 0.00141 -0.00131
Na7 -0.00011 0.00167 0.00207
Na8 -0.00016 0.00088 -0.00045
P1 0.00006 0.00015 0.00095
P2 -0.00002 0.00300 0.00129
P3 -0.00749 0.00092 -0.00084
P4 0.00011 0.00166 0.00013
P5 -0.00010 0.00043 0.00031
P6 0.00066 0.00120 -0.00207
P7 -0.00668 0.00143 0.00169
P8 -0.00020 -0.00014 0.00221
P9 0.00017 0.00000 -0.00091
P10 -0.00021 -0.00304 -0.00149
P11 -0.00029 -0.00022 -0.00060
P12 -0.00047 -0.00199 -0.00114
Cu1 0.00002 -0.00210 0.00046
Cu2 0.00085 -0.00170 -0.00121
Cu3 0.00012 -0.00025 0.00052
Cu4 -0.00038 0.00072 0.00002
Cu5 0.00080 0.00018 0.00031
Cu6 -0.00084 0.00020 0.00016
Cu7 -0.00011 -0.00033 -0.00099
Cu8 -0.00488 -0.00078 -0.00251
Cu9 0.00000 0.00036 0.00024
Cu10 -0.00005 -0.00032 0.00285
In1 -0.00001 0.00039 -0.00022
In2 0.00036 -0.00352 -0.00006
In3 0.00014 -0.00176 -0.00044
In4 -0.00024 -0.00172 0.00171
In5 0.00009 0.00113 -0.00050
In6 0.00014 0.00273 0.00048
In7 -0.00013 0.00106 -0.00070
In8 -0.00024 0.00032 -0.00158
In9 0.00059 0.00121 -0.00113
In10 -0.00031 -0.00006 0.00011

Na6 moved by -0.00015 0.01500 0.00001
Li1 0.00000 -0.00069 -0.00169
Li2 0.00002 0.00004 -0.00074
Li3 -0.00008 -0.00053 0.00149
Li4 -0.00013 -0.00196 -0.00077
Li5 0.00029 0.00222 -0.00415
Li6 0.00027 0.00114 0.00083
Li7 -0.00038 0.00051 -0.00023
Li8 0.00039 0.00052 -0.00009
Na1 0.00020 0.00082 -0.00038
Na2 -0.00010 0.00070 0.00092
Na3 -0.00017 0.00013 0.00022
Na4 0.00013 0.00456 0.00523
Na5 0.00023 0.00203 0.00530
Na6 -0.00013 -0.04066 0.00458
Na7 -0.00021 0.00058 0.00101
Na8 -0.00017 0.00094 -0.00045
P1 0.00011 -0.00047 0.00113
P2 -0.00002 0.00045 0.00061
P3 0.00050 0.00456 -0.00411
P4 -0.00009 0.00020 0.00132
P5 -0.00012 0.00001 0.00057
P6 0.00059 0.00122 -0.00265
P7 0.00007 0.00364 0.00003
P8 0.00038 0.01241 0.00280
P9 0.00030 -0.00121 -0.00178
P10 -0.00015 -0.00308 -0.00246
P11 -0.00027 0.00038 0.00018
P12 -0.00055 -0.00212 -0.00101
Cu1 0.00004 -0.00200 0.00037
Cu2 -0.00022 -0.00185 0.00154
Cu3 0.00012 -0.00030 0.00053
Cu4 -0.00041 0.00058 -0.00013
Cu5 0.00086 0.00009 0.00044
Cu6 -0.00072 0.00055 -0.00052
Cu7 -0.00006 -0.00055 -0.00096
Cu8 -0.00021 0.00511 -0.00608
Cu9 0.00000 0.00035 0.00040
Cu10 -0.00004 -0.00036 0.00296
In1 -0.00001 0.00100 0.00128
In2 -0.00026 0.00738 -0.00563
In3 0.00014 -0.00186 -0.00045
In4 -0.00022 -0.00147 0.00203
In5 0.00008 0.00107 -0.00061
In6 0.00016 0.00290 0.00038
In7 -0.00015 0.00169 0.00160
In8 -0.00024 0.00024 -0.00169
In9 0.00059 0.00138 -0.00090
In10 -0.00031 -0.00022 -0.00028

Na6 moved by 0.00015 -0.01500 -0.00001
Li1 0.00000 -0.00084 -0.00089
Li2 -0.00001 -0.00067 -0.00181
Li3 -0.00006 -0.00051 0.00107
Li4 -0.00013 -0.00273 0.00111
Li5 0.00021 -0.00170 0.00553
Li6 0.00042 -0.00101 0.00102
Li7 -0.00039 0.00056 -0.00064
Li8 0.00042 0.00043 0.00029
Na1 0.00020 -0.00055 0.00030
Na2 -0.00008 -0.00127 0.00125
Na3 -0.00016 -0.00081 -0.00022
Na4 0.00021 -0.00641 -0.00307
Na5 0.00021 -0.00014 -0.00457
Na6 0.00007 0.04197 -0.00687
Na7 -0.00021 0.00276 0.00316
Na8 -0.00015 0.00083 -0.00045
P1 0.00016 0.00081 0.00073
P2 -0.00006 0.00560 0.00197
P3 0.00019 -0.00192 0.00149
P4 -0.00012 0.00311 -0.00108
P5 -0.00012 0.00087 0.00004
P6 0.00061 0.00121 -0.00146
P7 0.00026 -0.00083 0.00402
P8 0.00037 -0.01194 0.00153
P9 0.00026 0.00122 -0.00006
P10 -0.00015 -0.00300 -0.00056
P11 -0.00028 -0.00083 -0.00140
P12 -0.00043 -0.00183 -0.00125
Cu1 0.00002 -0.00220 0.00056
Cu2 -0.00029 -0.00156 -0.00397
Cu3 0.00012 -0.00020 0.00051
Cu4 -0.00035 0.00088 0.00018
Cu5 0.00077 0.00026 0.00019
Cu6 -0.00082 -0.00006 0.00084
Cu7 -0.00016 -0.00011 -0.00103
Cu8 -0.00042 -0.00649 0.00090
Cu9 0.00001 0.00036 0.00009
Cu10 -0.00005 -0.00029 0.00274
In1 -0.00005 -0.00025 -0.00173
In2 -0.00018 -0.01476 0.00572
In3 0.00013 -0.00167 -0.00044
In4 -0.00021 -0.00198 0.00136
In5 0.00010 0.00119 -0.00039
In6 0.00013 0.00255 0.00057
In7 -0.00004 0.00046 -0.00294
In8 -0.00021 0.00038 -0.00145
In9 0.00061 0.00106 -0.00136
In10 -0.00031 0.00012 0.00052

Na6 moved by -0.00002 -0.00004 0.01500
Li1 0.00000 -0.00072 -0.00055
Li2 0.00000 -0.00047 -0.00160
Li3 -0.00006 -0.00001 0.00213
Li4 -0.00013 -0.00231 0.00149
Li5 0.00021 -0.00433 0.00411
Li6 0.00034 0.00025 0.00109
Li7 -0.00039 0.00060 -0.00029
Li8 0.00041 -0.00010 0.00076
Na1 0.00020 -0.00066 0.00001
Na2 -0.00009 -0.00060 0.00116
Na3 -0.00017 -0.00070 0.00004
Na4 0.00016 0.00251 0.00001
Na5 0.00029 0.00693 0.00445
Na6 0.00027 0.00702 -0.04663
Na7 -0.00021 0.00170 0.00604
Na8 -0.00017 0.00077 -0.00047
P1 0.00014 -0.00012 0.00167
P2 -0.00005 0.00460 0.00335
P3 -0.00002 -0.00007 0.00776
P4 -0.00011 0.00346 -0.00148
P5 -0.00012 0.00080 -0.00045
P6 0.00061 0.00168 -0.00167
P7 0.00026 0.00061 0.01066
P8 0.00027 -0.00090 0.00412
P9 0.00027 0.00056 -0.00068
P10 -0.00014 -0.00399 -0.00342
P11 -0.00027 -0.00069 -0.00160
P12 -0.00044 -0.00126 -0.00147
Cu1 0.00001 -0.00234 0.00036
Cu2 -0.00030 0.00039 0.01276
Cu3 0.00012 -0.00025 0.00052
Cu4 -0.00038 0.00064 0.00020
Cu5 0.00086 0.00033 0.00021
Cu6 -0.00063 0.00009 -0.00012
Cu7 -0.00015 -0.00015 -0.00097
Cu8 -0.00037 -0.00423 -0.00288
Cu9 0.00001 0.00036 0.00037
Cu10 -0.00006 -0.00039 0.00280
In1 -0.00006 0.00086 -0.00184
In2 -0.00018 -0.01309 0.00136
In3 0.00014 -0.00194 -0.00044
In4 -0.00022 -0.00200 0.00185
In5 0.00009 0.00159 -0.00042
In6 0.00014 0.00254 0.00024
In7 -0.00011 0.00138 -0.00103
In8 -0.00019 0.00016 -0.00148
In9 0.00061 0.00138 -0.00063
In10 -0.00034 0.00009 0.00065

Na6 moved by 0.00002 0.00004 -0.01500
Li1 0.00001 -0.00081 -0.00203
Li2 0.00002 -0.00016 -0.00094
Li3 -0.00008 -0.00104 0.00041
Li4 -0.00013 -0.00239 -0.00115
Li5 0.00029 0.00495 -0.00273
Li6 0.00035 -0.00014 0.00076
Li7 -0.00038 0.00046 -0.00059
Li8 0.00041 0.00107 -0.00057
Na1 0.00020 0.00094 -0.00009
Na2 -0.00009 0.00003 0.00102
Na3 -0.00017 0.00002 -0.00004
Na4 0.00018 -0.00429 0.00224
Na5 0.00016 -0.00495 -0.00375
Na6 -0.00032 -0.00469 0.04541
Na7 -0.00021 0.00162 -0.00178
Na8 -0.00016 0.00099 -0.00044
P1 0.00012 0.00045 0.00018
P2 -0.00003 0.00142 -0.00075
P3 0.00070 0.00254 -0.01028
P4 -0.00010 -0.00015 0.00173
P5 -0.00011 0.00008 0.00107
P6 0.00059 0.00073 -0.00245
P7 0.00007 0.00233 -0.00708
P8 0.00048 0.00041 0.00019
P9 0.00028 -0.00054 -0.00115
P10 -0.00016 -0.00211 0.00038
P11 -0.00027 0.00024 0.00038
P12 -0.00054 -0.00269 -0.00079
Cu1 0.00005 -0.00188 0.00057
Cu2 -0.00022 -0.00394 -0.01595
Cu3 0.00012 -0.00025 0.00052
Cu4 -0.00039 0.00082 -0.00015
Cu5 0.00077 0.00002 0.00042
Cu6 -0.00090 0.00039 0.00044
Cu7 -0.00006 -0.00051 -0.00102
Cu8 -0.00026 0.00263 -0.00215
Cu9 0.00000 0.00036 0.00012
Cu10 -0.00003 -0.00025 0.00290
In1 0.00001 -0.00011 0.00141
In2 -0.00026 0.00582 -0.00145
In3 0.00013 -0.00159 -0.00045
In4 -0.00022 -0.00146 0.00154
In5 0.00009 0.00068 -0.00058
In6 0.00016 0.00291 0.00070
In7 -0.00008 0.00075 -0.00031
In8 -0.00026 0.00045 -0.00166
In9 0.00058 0.00106 -0.00162
In10 -0.00029 -0.00019 -0.00041

Na7 moved by 0.01500 0.00000 0.00000
Li1 -0.00002 -0.00076 -0.00129
Li2 0.00000 -0.00032 -0.00127
Li3 -0.00004 -0.00053 0.00128
Li4 0.00712 -0.00231 0.00017
Li5 0.00025 0.00025 0.00073
Li6 0.00035 0.00006 0.00093
Li7 -0.00050 0.00054 -0.00044
Li8 0.00041 0.00048 0.00010
Na1 0.00020 0.00014 -0.00004
Na2 -0.00010 -0.00028 0.00108
Na3 -0.00016 -0.00034 0.00000
Na4 0.00012 -0.00089 0.00111
Na5 0.00386 0.00108 0.00024
Na6 -0.00013 0.00104 -0.00103
Na7 -0.03671 0.00153 0.00161
Na8 -0.00016 0.00088 -0.00045
P1 0.00012 0.00017 0.00093
P2 -0.00017 0.00300 0.00130
P3 0.00818 0.00134 -0.00141
P4 0.00029 0.00167 0.00013
P5 -0.00012 0.00043 0.00031
P6 0.00061 0.00121 -0.00207
P7 0.00019 0.00141 0.00199
P8 0.00039 -0.00021 0.00216
P9 0.00044 0.00001 -0.00092
P10 -0.00048 -0.00326 -0.00149
P11 0.01695 -0.00021 -0.00006
P12 -0.00050 -0.00197 -0.00113
Cu1 0.00002 -0.00210 0.00047
Cu2 -0.00026 -0.00172 -0.00125
Cu3 0.00011 -0.00025 0.00052
Cu4 -0.00039 0.00073 0.00002
Cu5 0.00080 0.00017 0.00031
Cu6 -0.00076 0.00024 0.00016
Cu7 -0.00010 -0.00034 -0.00100
Cu8 -0.00032 -0.00078 -0.00253
Cu9 0.00233 0.00054 0.00036
Cu10 -0.00010 -0.00033 0.00285
In1 -0.00003 0.00038 -0.00022
In2 -0.00102 -0.00360 -0.00007
In3 0.00013 -0.00177 -0.00045
In4 -0.00032 -0.00172 0.00170
In5 0.00009 0.00113 -0.00050
In6 0.00013 0.00272 0.00047
In7 0.00005 0.00107 -0.00067
In8 -0.00056 0.00032 -0.00157
In9 0.00072 0.00122 -0.00114
In10 -0.00087 -0.00005 0.00009

Na7 moved by -0.01500 0.00000 0.00000
Li1 0.00002 -0.00076 -0.00129
Li2 0.00001 -0.00031 -0.00127
Li3 -0.00010 -0.00053 0.00128
Li4 -0.00738 -0.00257 0.00020
Li5 0.00025 0.00025 0.00073
Li6 0.00035 0.00005 0.00093
Li7 -0.00027 0.00053 -0.00044
Li8 0.00040 0.00048 0.00010
Na1 0.00020 0.00014 -0.00004
Na2 -0.00009 -0.00028 0.00109
Na3 -0.00018 -0.00034 0.00000
Na4 0.00022 -0.00089 0.00111
Na5 -0.00342 0.00092 0.00037
Na6 0.00007 0.00104 -0.00103
Na7 0.03629 0.00219 0.00216
Na8 -0.00016 0.00088 -0.00045
P1 0.00015 0.00017 0.00092
P2 0.00009 0.00300 0.00129
P3 -0.00749 0.00110 -0.00177
P4 -0.00050 0.00164 0.00011
P5 -0.00012 0.00044 0.00031
P6 0.00059 0.00121 -0.00207
P7 0.00015 0.00141 0.00199
P8 0.00036 -0.00020 0.00216
P9 0.00011 0.00001 -0.00091
P10 0.00018 -0.00297 -0.00152
P11 -0.01749 -0.00028 -0.00030
P12 -0.00048 -0.00198 -0.00113
Cu1 0.00004 -0.00210 0.00047
Cu2 -0.00025 -0.00172 -0.00125
Cu3 0.00013 -0.00025 0.00052
Cu4 -0.00037 0.00073 0.00002
Cu5 0.00083 0.00018 0.00031
Cu6 -0.00077 0.00024 0.00016
Cu7 -0.00011 -0.00033 -0.00099
Cu8 -0.00032 -0.00078 -0.00253
Cu9 -0.00231 0.00029 0.00020
Cu10 0.00000 -0.00032 0.00285
In1 -0.00002 0.00038 -0.00022
In2 0.00058 -0.00353 -0.00002
In3 0.00013 -0.00176 -0.00045
In4 -0.00011 -0.00172 0.00170
In5 0.00009 0.00113 -0.00050
In6 0.00016 0.00273 0.00048
In7 -0.00024 0.00106 -0.00068
In8 0.00011 0.00030 -0.00158
In9 0.00047 0.00122 -0.00112
In10 0.00024 -0.00004 0.00010

Na7 moved by -0.00015 0.01500 0.00001
Li1 0.00001 -0.00062 -0.00220
Li2 0.00001 -0.00016 -0.00112
Li3 -0.00007 -0.00052 0.00145
Li4 -0.00006 0.00584 -0.00195
Li5 0.00025 0.00014 0.00057
Li6 0.00035 0.00006 0.00084
Li7 -0.00039 0.00133 -0.00002
Li8 0.00041 0.00048 0.00003
Na1 0.00020 0.00072 0.00048
Na2 -0.00010 0.00004 0.00097
Na3 -0.00017 0.00053 0.00010
Na4 0.00017 -0.00064 0.00179
Na5 0.00027 0.00425 -0.00451
Na6 -0.00003 -0.00006 -0.00100
Na7 -0.00018 -0.04481 -0.00373
Na8 -0.00017 0.00092 -0.00039
P1 0.00011 0.00014 0.00067
P2 -0.00004 0.00195 -0.00006
P3 0.00036 0.00449 0.00060
P4 -0.00007 -0.00275 -0.00011
P5 -0.00012 0.00003 0.00089
P6 0.00061 0.00138 -0.00217
P7 0.00018 0.00179 0.00154
P8 0.00034 -0.00039 0.00274
P9 0.00029 -0.00151 -0.00039
P10 -0.00025 0.02073 -0.00170
P11 -0.00045 0.00019 0.00071
P12 -0.00052 -0.00196 -0.00110
Cu1 0.00003 -0.00215 0.00034
Cu2 -0.00026 -0.00167 -0.00140
Cu3 0.00011 -0.00047 0.00000
Cu4 -0.00039 0.00067 -0.00015
Cu5 0.00081 0.00018 0.00035
Cu6 -0.00073 0.00031 0.00009
Cu7 -0.00009 -0.00037 -0.00089
Cu8 -0.00032 -0.00083 -0.00260
Cu9 0.00010 0.00254 0.00332
Cu10 -0.00004 -0.00034 0.00326
In1 -0.00002 0.00044 0.00060
In2 -0.00023 0.00545 0.00820
In3 0.00014 -0.00199 -0.00040
In4 -0.00022 -0.00174 0.00186
In5 0.00010 0.00078 -0.00083
In6 0.00015 0.00330 0.00024
In7 -0.00010 0.00195 -0.00228
In8 -0.00021 0.00014 -0.00168
In9 0.00058 0.00196 0.00089
In10 -0.00030 0.00022 -0.00186

Na7 moved by 0.00015 -0.01500 -0.00001
Li1 0.00000 -0.00091 -0.00037
Li2 0.00000 -0.00047 -0.00142
Li3 -0.00007 -0.00054 0.00111
Li4 -0.00020 -0.01063 0.00232
Li5 0.00025 0.00037 0.00089
Li6 0.00034 0.00005 0.00101
Li7 -0.00038 -0.00026 -0.00086
Li8 0.00040 0.00048 0.00017
Na1 0.00020 -0.00045 -0.00058
Na2 -0.00009 -0.00061 0.00120
Na3 -0.00016 -0.00122 -0.00011
Na4 0.00017 -0.00114 0.00043
Na5 0.00018 -0.00231 0.00514
Na6 -0.00003 0.00213 -0.00107
Na7 -0.00024 0.04672 0.00809
Na8 -0.00015 0.00085 -0.00051
P1 0.00015 0.00019 0.00119
P2 -0.00004 0.00405 0.00266
P3 0.00033 -0.00179 -0.00336
P4 -0.00014 0.00613 0.00037
P5 -0.00011 0.00084 -0.00028
P6 0.00059 0.00104 -0.00197
P7 0.00016 0.00103 0.00244
P8 0.00040 -0.00003 0.00160
P9 0.00026 0.00154 -0.00145
P10 -0.00005 -0.02543 -0.00116
P11 -0.00010 -0.00062 -0.00208
P12 -0.00046 -0.00199 -0.00117
Cu1 0.00003 -0.00205 0.00059
Cu2 -0.00025 -0.00177 -0.00110
Cu3 0.00012 -0.00002 0.00104
Cu4 -0.00038 0.00078 0.00019
Cu5 0.00082 0.00017 0.00028
Cu6 -0.00080 0.00017 0.00023
Cu7 -0.00012 -0.00030 -0.00110
Cu8 -0.00031 -0.00074 -0.00246
Cu9 -0.00008 -0.00174 -0.00276
Cu10 -0.00005 -0.00031 0.00244
In1 -0.00004 0.00031 -0.00104
In2 -0.00022 -0.01277 -0.00855
In3 0.00013 -0.00154 -0.00049
In4 -0.00022 -0.00170 0.00154
In5 0.00009 0.00148 -0.00017
In6 0.00014 0.00214 0.00071
In7 -0.00009 0.00021 0.00095
In8 -0.00024 0.00047 -0.00147
In9 0.00061 0.00049 -0.00314
In10 -0.00032 -0.00030 0.00208

Na7 moved by -0.00002 -0.00004 0.01500
Li1 0.00000 -0.00090 -0.00192
Li2 0.00002 -0.00009 -0.00094
Li3 -0.00007 -0.00051 0.00151
Li4 -0.00017 -0.00454 -0.00362
Li5 0.00024 0.00023 0.00084
Li6 0.00038 -0.00003 0.00083
Li7 -0.00039 0.00065 -0.00030
Li8 0.00040 0.00050 0.00041
Na1 0.00020 0.00111 -0.00030
Na2 -0.00010 0.00011 0.00091
Na3 -0.00017 0.00006 0.00009
Na4 0.00017 -0.00080 0.00257
Na5 0.00014 -0.00519 0.00229
Na6 -0.00002 -0.00003 0.00283
Na7 -0.00043 -0.00389 -0.03930
Na8 -0.00016 0.00113 -0.00046
P1 0.00016 -0.00010 0.00008
P2 -0.00004 0.00040 -0.00099
P3 0.00054 0.00144 0.00842
P4 -0.00010 0.00113 0.00195
P5 -0.00012 -0.00015 0.00065
P6 0.00061 0.00180 -0.00252
P7 0.00018 0.00198 0.00141
P8 0.00036 0.00044 0.00160
P9 0.00029 -0.00074 -0.00046
P10 -0.00013 0.00003 0.00004
P11 -0.00018 -0.00100 0.01287
P12 -0.00053 -0.00238 -0.00138
Cu1 0.00003 -0.00212 0.00028
Cu2 -0.00028 -0.00176 -0.00158
Cu3 0.00012 -0.00029 0.00073
Cu4 -0.00038 0.00083 -0.00019
Cu5 0.00074 0.00009 0.00032
Cu6 -0.00079 0.00036 0.00048
Cu7 -0.00005 -0.00038 -0.00104
Cu8 -0.00031 -0.00085 -0.00259
Cu9 0.00007 0.00323 0.00103
Cu10 -0.00005 -0.00050 0.00272
In1 -0.00001 0.00021 0.00148
In2 -0.00025 0.00852 0.00347
In3 0.00012 -0.00177 -0.00054
In4 -0.00022 -0.00209 0.00195
In5 0.00010 0.00053 -0.00065
In6 0.00015 0.00304 0.00097
In7 -0.00009 0.00101 -0.00159
In8 -0.00021 0.00132 0.00032
In9 0.00059 0.00211 -0.00142
In10 -0.00032 -0.00214 0.00871

Na7 moved by 0.00002 0.00004 -0.01500
Li1 0.00000 -0.00063 -0.00066
Li2 -0.00001 -0.00054 -0.00159
Li3 -0.00007 -0.00054 0.00104
Li4 -0.00009 -0.00008 0.00393
Li5 0.00025 0.00027 0.00062
Li6 0.00032 0.00014 0.00103
Li7 -0.00038 0.00041 -0.00058
Li8 0.00042 0.00046 -0.00021
Na1 0.00020 -0.00084 0.00022
Na2 -0.00009 -0.00067 0.00126
Na3 -0.00017 -0.00074 -0.00010
Na4 0.00017 -0.00098 -0.00035
Na5 0.00031 0.00715 -0.00158
Na6 -0.00004 0.00211 -0.00498
Na7 0.00000 0.00764 0.04320
Na8 -0.00016 0.00063 -0.00044
P1 0.00010 0.00044 0.00177
P2 -0.00003 0.00560 0.00358
P3 0.00014 0.00104 -0.01148
P4 -0.00011 0.00219 -0.00171
P5 -0.00011 0.00103 -0.00004
P6 0.00058 0.00062 -0.00161
P7 0.00015 0.00084 0.00258
P8 0.00038 -0.00086 0.00273
P9 0.00026 0.00075 -0.00138
P10 -0.00017 -0.00624 -0.00308
P11 -0.00037 0.00054 -0.01351
P12 -0.00045 -0.00158 -0.00089
Cu1 0.00003 -0.00209 0.00065
Cu2 -0.00024 -0.00168 -0.00092
Cu3 0.00012 -0.00021 0.00030
Cu4 -0.00039 0.00063 0.00023
Cu5 0.00090 0.00026 0.00031
Cu6 -0.00075 0.00012 -0.00016
Cu7 -0.00016 -0.00028 -0.00095
Cu8 -0.00032 -0.00072 -0.00247
Cu9 -0.00006 -0.00248 -0.00056
Cu10 -0.00004 -0.00014 0.00298
In1 -0.00004 0.00055 -0.00192
In2 -0.00020 -0.01587 -0.00367
In3 0.00014 -0.00176 -0.00035
In4 -0.00022 -0.00136 0.00145
In5 0.00008 0.00173 -0.00035
In6 0.00015 0.00240 -0.00002
In7 -0.00010 0.00112 0.00026
In8 -0.00024 -0.00069 -0.00344
In9 0.00061 0.00033 -0.00084
In10 -0.00030 0.00198 -0.00827

Na8 moved by 0.01500 0.00000 0.00000
Li1 -0.00004 -0.00079 -0.00130
Li2 0.00000 -0.00031 -0.00128
Li3 -0.00010 -0.00053 0.00129
Li4 -0.00010 -0.00236 0.00017
Li5 0.00026 0.00020 0.00074
Li6 0.00034 0.00005 0.00093
Li7 -0.00019 0.00053 -0.00046
Li8 0.00020 0.00036 0.00016
Na1 0.00020 0.00015 -0.00003
Na2 -0.00009 -0.00027 0.00109
Na3 -0.00016 -0.00031 0.00001
Na4 0.00017 -0.00089 0.00110
Na5 0.00020 0.00095 0.00034
Na6 -0.00003 0.00103 -0.00104
Na7 -0.00021 0.00166 0.00209
Na8 -0.04503 -0.00533 0.00413
P1 0.00019 0.00021 0.00102
P2 -0.00003 0.00300 0.00130
P3 0.00033 0.00137 -0.00137
P4 -0.00012 0.00168 0.00010
P5 -0.00111 0.00048 0.00026
P6 0.00062 0.00122 -0.00205
P7 0.00018 0.00141 0.00199
P8 0.00043 -0.00021 0.00214
P9 0.00027 -0.00001 -0.00091
P10 0.00009 -0.00298 -0.00146
P11 0.00001 -0.00021 -0.00060
P12 0.01063 -0.00124 -0.00586
Cu1 0.00004 -0.00207 0.00048
Cu2 -0.00026 -0.00172 -0.00124
Cu3 0.00006 -0.00023 0.00052
Cu4 -0.00076 0.00076 0.00001
Cu5 -0.00015 0.00056 0.00090
Cu6 -0.00084 0.00031 0.00011
Cu7 0.00003 -0.00034 -0.00091
Cu8 -0.00031 -0.00078 -0.00253
Cu9 -0.00029 0.00037 0.00026
Cu10 0.00923 0.00047 0.00268
In1 -0.00006 0.00041 -0.00021
In2 -0.00024 -0.00363 -0.00003
In3 0.00978 0.00081 0.00053
In4 -0.00023 -0.00174 0.00169
In5 -0.00027 0.00109 -0.00051
In6 0.00850 0.00451 -0.00083
In7 -0.00007 0.00108 -0.00068
In8 -0.00072 0.00024 -0.00159
In9 0.00994 0.00113 -0.00121
In10 -0.00027 -0.00007 0.00012

Na8 moved by -0.01500 0.00000 0.00000
Li1 0.00004 -0.00074 -0.00128
Li2 0.00001 -0.00033 -0.00126
Li3 -0.00005 -0.00052 0.00127
Li4 -0.00016 -0.00233 0.00017
Li5 0.00024 0.00030 0.00073
Li6 0.00035 0.00005 0.00092
Li7 -0.00058 0.00053 -0.00043
Li8 0.00062 0.00063 0.00003
Na1 0.00020 0.00013 -0.00005
Na2 -0.00010 -0.00029 0.00109
Na3 -0.00017 -0.00037 -0.00001
Na4 0.00017 -0.00089 0.00111
Na5 0.00024 0.00097 0.00034
Na6 -0.00004 0.00105 -0.00103
Na7 -0.00021 0.00168 0.00209
Na8 0.04477 0.00718 -0.00522
P1 0.00007 0.00012 0.00082
P2 -0.00004 0.00301 0.00130
P3 0.00036 0.00133 -0.00136
P4 -0.00009 0.00164 0.00015
P5 0.00088 0.00039 0.00035
P6 0.00058 0.00120 -0.00208
P7 0.00016 0.00140 0.00200
P8 0.00032 -0.00019 0.00218
P9 0.00028 0.00002 -0.00092
P10 -0.00039 -0.00309 -0.00153
P11 -0.00056 -0.00024 -0.00062
P12 -0.01166 -0.00284 0.00417
Cu1 0.00002 -0.00213 0.00045
Cu2 -0.00025 -0.00172 -0.00125
Cu3 0.00018 -0.00026 0.00051
Cu4 -0.00001 0.00070 0.00003
Cu5 0.00176 -0.00023 -0.00031
Cu6 -0.00070 0.00017 0.00021
Cu7 -0.00024 -0.00033 -0.00107
Cu8 -0.00033 -0.00079 -0.00253
Cu9 0.00031 0.00035 0.00023
Cu10 -0.00933 -0.00152 0.00310
In1 0.00000 0.00035 -0.00023
In2 -0.00020 -0.00358 -0.00008
In3 -0.00952 -0.00401 -0.00125
In4 -0.00021 -0.00171 0.00171
In5 0.00046 0.00118 -0.00048
In6 -0.00821 0.00120 0.00157
In7 -0.00012 0.00105 -0.00067
In8 0.00027 0.00043 -0.00155
In9 -0.00874 0.00111 -0.00141
In10 -0.00035 -0.00004 0.00012

Na8 moved by -0.00015 0.01500 0.00001
Li1 -0.00001 -0.00041 -0.00104
Li2 0.00001 -0.00052 -0.00114
Li3 -0.00007 -0.00006 0.00103
Li4 -0.00013 -0.00184 0.00040
Li5 0.00023 0.00031 0.00060
Li6 0.00034 -0.00005 0.00093
Li7 -0.00037 0.00031 -0.00066
Li8 0.00042 0.00333 -0.00387
Na1 0.00020 -0.00001 -0.00014
Na2 -0.00008 -0.00034 0.00105
Na3 -0.00017 -0.00057 -0.00034
Na4 0.00017 -0.00072 0.00112
Na5 0.00022 0.00107 0.00039
Na6 -0.00003 0.00110 -0.00115
Na7 -0.00021 0.00171 0.00234
Na8 -0.00603 -0.04159 -0.00246
P1 -0.00014 0.00102 0.00144
P2 -0.00003 0.00285 0.00122
P3 0.00035 0.00090 -0.00143
P4 -0.00008 0.00110 0.00052
P5 -0.00013 -0.00037 0.00128
P6 0.00062 0.00071 -0.00204
P7 0.00015 0.00105 0.00217
P8 0.00041 0.00001 0.00201
P9 0.00026 0.00031 -0.00080
P10 -0.00017 -0.00231 -0.00170
P11 -0.00027 -0.00125 -0.00170
P12 0.00081 -0.00054 -0.00430
Cu1 0.00004 -0.00231 0.00032
Cu2 -0.00024 -0.00170 -0.00106
Cu3 0.00013 -0.00019 0.00017
Cu4 -0.00043 -0.00007 -0.00057
Cu5 0.00123 -0.00041 0.00217
Cu6 -0.00079 0.00013 -0.00028
Cu7 -0.00015 -0.00036 -0.00071
Cu8 -0.00032 -0.00077 -0.00251
Cu9 0.00000 0.00010 -0.00006
Cu10 0.00084 0.01052 -0.00003
In1 -0.00004 0.00049 -0.00034
In2 -0.00022 -0.00314 -0.00038
In3 0.00224 0.00913 0.00948
In4 -0.00024 -0.00184 0.00167
In5 0.00017 0.00330 -0.00017
In6 0.00171 0.00870 -0.01001
In7 -0.00009 0.00073 -0.00061
In8 -0.00032 0.01100 0.00220
In9 0.00055 0.00097 0.00754
In10 -0.00028 0.00053 -0.00051

Na8 moved by 0.00015 -0.01500 -0.00001
Li1 0.00001 -0.00112 -0.00154
Li2 0.00001 -0.00011 -0.00140
Li3 -0.00007 -0.00100 0.00153
Li4 -0.00012 -0.00285 -0.00006
Li5 0.00026 0.00019 0.00087
Li6 0.00035 0.00016 0.00092
Li7 -0.00040 0.00075 -0.00022
Li8 0.00039 -0.00242 0.00417
Na1 0.00020 0.00028 0.00006
Na2 -0.00010 -0.00022 0.00112
Na3 -0.00017 -0.00011 0.00034
Na4 0.00017 -0.00106 0.00110
Na5 0.00022 0.00085 0.00030
Na6 -0.00003 0.00098 -0.00093
Na7 -0.00021 0.00164 0.00184
Na8 0.00559 0.04381 0.00162
P1 0.00040 -0.00069 0.00042
P2 -0.00004 0.00316 0.00138
P3 0.00034 0.00180 -0.00130
P4 -0.00013 0.00221 -0.00027
P5 -0.00010 0.00123 -0.00066
P6 0.00058 0.00170 -0.00209
P7 0.00019 0.00176 0.00182
P8 0.00033 -0.00042 0.00232
P9 0.00029 -0.00030 -0.00103
P10 -0.00013 -0.00377 -0.00131
P11 -0.00028 0.00079 0.00049
P12 -0.00177 -0.00335 0.00197
Cu1 0.00002 -0.00189 0.00061
Cu2 -0.00027 -0.00174 -0.00143
Cu3 0.00011 -0.00030 0.00086
Cu4 -0.00033 0.00152 0.00061
Cu5 0.00040 0.00072 -0.00159
Cu6 -0.00075 0.00034 0.00059
Cu7 -0.00006 -0.00030 -0.00128
Cu8 -0.00031 -0.00080 -0.00255
Cu9 0.00001 0.00062 0.00055
Cu10 -0.00097 -0.01148 0.00583
In1 -0.00002 0.00027 -0.00011
In2 -0.00022 -0.00407 0.00026
In3 -0.00190 -0.01244 -0.01016
In4 -0.00020 -0.00162 0.00173
In5 0.00002 -0.00100 -0.00083
In6 -0.00137 -0.00319 0.01079
In7 -0.00010 0.00139 -0.00074
In8 -0.00012 -0.01081 -0.00550
In9 0.00065 0.00153 -0.00983
In10 -0.00034 -0.00065 0.00074

Na8 moved by -0.00002 -0.00004 0.01500
Li1 0.00001 -0.00099 -0.00118
Li2 0.00003 -0.00016 -0.00124
Li3 -0.00007 -0.00045 0.00119
Li4 -0.00013 -0.00253 0.00017
Li5 0.00028 -0.00031 0.00129
Li6 0.00035 -0.00002 0.00112
Li7 -0.00036 0.00092 0.00007
Li8 0.00040 -0.00392 0.00296
Na1 0.00020 0.00015 0.00007
Na2 -0.00010 -0.00028 0.00133
Na3 -0.00016 -0.00048 0.00035
Na4 0.00017 -0.00089 0.00103
Na5 0.00022 0.00096 0.00041
Na6 -0.00004 0.00104 -0.00105
Na7 -0.00021 0.00173 0.00208
Na8 0.00467 -0.00090 -0.04884
P1 0.00012 0.00003 0.00186
P2 -0.00004 0.00270 0.00107
P3 0.00035 0.00138 -0.00143
P4 -0.00011 0.00180 -0.00018
P5 0.00000 0.00148 0.00120
P6 0.00061 0.00065 -0.00189
P7 0.00019 0.00163 0.00153
P8 0.00037 -0.00020 0.00193
P9 0.00028 -0.00005 -0.00118
P10 -0.00012 -0.00311 -0.00163
P11 -0.00030 0.00017 -0.00021
P12 -0.00562 -0.00656 0.01221
Cu1 0.00003 -0.00202 0.00038
Cu2 -0.00025 -0.00148 -0.00116
Cu3 0.00012 -0.00014 0.00070
Cu4 -0.00036 -0.00009 -0.00016
Cu5 0.00176 0.00216 0.01323
Cu6 -0.00089 0.00046 0.00096
Cu7 -0.00006 0.00000 -0.00084
Cu8 -0.00029 -0.00071 -0.00250
Cu9 -0.00003 -0.00013 0.00005
Cu10 -0.00018 -0.00350 0.00159
In1 -0.00004 0.00076 -0.00043
In2 -0.00022 -0.00370 0.00026
In3 0.00093 0.00796 0.00052
In4 -0.00021 -0.00194 0.00185
In5 0.00007 0.00196 -0.00166
In6 -0.00123 -0.00752 0.00486
In7 -0.00009 0.00114 -0.00046
In8 -0.00031 0.00408 -0.00206
In9 0.00063 0.00938 0.01165
In10 -0.00032 -0.00041 0.00021

Na8 moved by 0.00002 0.00004 -0.01500
Li1 -0.00001 -0.00054 -0.00140
Li2 -0.00002 -0.00047 -0.00130
Li3 -0.00007 -0.00060 0.00137
Li4 -0.00013 -0.00216 0.00018
Li5 0.00022 0.00082 0.00018
Li6 0.00034 0.00013 0.00073
Li7 -0.00041 0.00014 -0.00097
Li8 0.00042 0.00480 -0.00271
Na1 0.00020 0.00013 -0.00015
Na2 -0.00008 -0.00028 0.00084
Na3 -0.00017 -0.00019 -0.00036
Na4 0.00017 -0.00089 0.00119
Na5 0.00022 0.00095 0.00028
Na6 -0.00003 0.00104 -0.00102
Na7 -0.00021 0.00161 0.00210
Na8 -0.00486 0.00279 0.04716
P1 0.00014 0.00033 0.00002
P2 -0.00004 0.00331 0.00152
P3 0.00034 0.00132 -0.00130
P4 -0.00010 0.00151 0.00043
P5 -0.00024 -0.00061 -0.00059
P6 0.00059 0.00177 -0.00225
P7 0.00014 0.00119 0.00246
P8 0.00038 -0.00020 0.00239
P9 0.00027 0.00007 -0.00066
P10 -0.00018 -0.00298 -0.00141
P11 -0.00025 -0.00062 -0.00101
P12 0.00441 0.00245 -0.01397
Cu1 0.00003 -0.00218 0.00055
Cu2 -0.00026 -0.00196 -0.00133
Cu3 0.00011 -0.00035 0.00034
Cu4 -0.00040 0.00154 0.00019
Cu5 -0.00007 -0.00175 -0.01200
Cu6 -0.00064 0.00001 -0.00062
Cu7 -0.00016 -0.00067 -0.00114
Cu8 -0.00034 -0.00086 -0.00256
Cu9 0.00004 0.00086 0.00046
Cu10 0.00009 0.00294 0.00407
In1 -0.00001 0.00000 -0.00001
In2 -0.00023 -0.00351 -0.00038
In3 -0.00065 -0.01145 -0.00150
In4 -0.00023 -0.00152 0.00155
In5 0.00012 0.00031 0.00066
In6 0.00156 0.01312 -0.00393
In7 -0.00010 0.00099 -0.00088
In8 -0.00014 -0.00344 -0.00106
In9 0.00057 -0.00717 -0.01419
In10 -0.00031 0.00030 0.00003

P1 moved by 0.01500 0.00000 0.00000
Li1 -0.00008 -0.00077 -0.00140
Li2 0.00036 0.00135 -0.00165
Li3 0.00002 -0.00052 0.00117
Li4 -0.00009 -0.00234 0.00020
Li5 0.00042 0.00101 0.00073
Li6 0.00077 -0.00284 0.00449
Li7 -0.00047 0.00049 -0.00043
Li8 0.00055 0.00092 -0.00031
Na1 0.00027 0.00022 0.00004
Na2 0.01148 -0.00172 -0.00366
Na3 -0.00014 -0.00032 -0.00001
Na4 0.00019 -0.00097 0.00116
Na5 0.00021 0.00105 0.00039
Na6 0.00004 0.00101 -0.00102
Na7 -0.00023 0.00165 0.00212
Na8 -0.00010 0.00061 -0.00046
P1 -0.17460 -0.00987 0.01328
P2 -0.00024 0.00316 0.00157
P3 0.00061 0.00149 -0.00136
P4 -0.00008 0.00160 0.00016
P5 0.00063 0.00072 0.00020
P6 0.00115 0.00156 -0.00230
P7 -0.00005 0.00164 0.00228
P8 0.00312 0.00220 0.00179
P9 -0.00050 0.00015 -0.00087
P10 -0.00026 -0.00297 -0.00130
P11 0.00006 -0.00038 -0.00067
P12 0.00270 -0.00277 -0.00260
Cu1 0.00095 -0.00235 0.00058
Cu2 -0.00027 -0.00194 -0.00135
Cu3 0.00017 -0.00022 0.00055
Cu4 -0.00226 0.00257 0.00044
Cu5 0.00052 -0.00975 -0.00805
Cu6 0.00815 0.01560 0.00040
Cu7 0.13932 0.00156 -0.00250
Cu8 -0.00100 -0.00090 -0.00243
Cu9 0.00004 0.00038 0.00029
Cu10 0.00123 -0.00027 0.00265
In1 0.00286 0.00056 -0.00029
In2 0.00002 -0.00374 -0.00017
In3 0.00214 -0.00180 -0.00099
In4 0.00024 -0.00155 0.00194
In5 0.00152 0.00086 -0.00049
In6 0.00032 0.00284 0.00054
In7 -0.00020 0.00098 -0.00078
In8 -0.00019 0.00057 -0.00112
In9 0.00083 0.00103 -0.00079
In10 -0.00012 0.00021 0.00005

P1 moved by -0.01500 0.00000 0.00000
Li1 0.00009 -0.00075 -0.00118
Li2 -0.00039 -0.00215 -0.00092
Li3 -0.00016 -0.00053 0.00138
Li4 -0.00017 -0.00235 0.00015
Li5 0.00008 -0.00052 0.00073
Li6 -0.00014 0.00309 -0.00278
Li7 -0.00030 0.00057 -0.00045
Li8 0.00027 0.00003 0.00051
Na1 0.00013 0.00005 -0.00011
Na2 -0.01168 0.00134 0.00645
Na3 -0.00020 -0.00035 0.00001
Na4 0.00015 -0.00080 0.00106
Na5 0.00023 0.00086 0.00030
Na6 -0.00010 0.00106 -0.00105
Na7 -0.00020 0.00169 0.00206
Na8 -0.00022 0.00115 -0.00044
P1 0.17604 0.00821 -0.00706
P2 0.00016 0.00287 0.00104
P3 0.00008 0.00121 -0.00136
P4 -0.00013 0.00171 0.00008
P5 -0.00086 0.00014 0.00042
P6 0.00005 0.00087 -0.00183
P7 0.00038 0.00118 0.00172
P8 -0.00233 -0.00270 0.00258
P9 0.00106 -0.00013 -0.00098
P10 -0.00004 -0.00310 -0.00172
P11 -0.00060 -0.00006 -0.00055
P12 -0.00366 -0.00130 0.00026
Cu1 -0.00089 -0.00188 0.00036
Cu2 -0.00024 -0.00151 -0.00115
Cu3 0.00006 -0.00028 0.00048
Cu4 0.00145 -0.00114 -0.00040
Cu5 0.00070 0.01024 0.00874
Cu6 -0.01041 -0.01605 -0.00018
Cu7 -0.13955 0.00053 -0.00411
Cu8 0.00036 -0.00066 -0.00265
Cu9 -0.00003 0.00034 0.00020
Cu10 -0.00131 -0.00038 0.00306
In1 -0.00289 0.00024 -0.00013
In2 -0.00047 -0.00346 0.00005
In3 -0.00185 -0.00172 0.00003
In4 -0.00068 -0.00189 0.00142
In5 -0.00133 0.00143 -0.00053
In6 -0.00002 0.00262 0.00038
In7 0.00000 0.00115 -0.00056
In8 -0.00026 0.00005 -0.00204
In9 0.00036 0.00139 -0.00147
In10 -0.00051 -0.00032 0.00020

P1 moved by -0.00015 0.01500 0.00001
Li1 0.00000 -0.00086 -0.00102
Li2 0.00152 0.02685 0.00838
Li3 -0.00008 -0.00101 0.00155
Li4 -0.00013 -0.00263 -0.00011
Li5 0.00031 0.00063 0.00078
Li6 -0.00084 0.01137 -0.01274
Li7 -0.00036 0.00055 -0.00028
Li8 0.00045 0.00011 0.00135
Na1 0.00017 -0.00023 -0.00143
Na2 -0.00131 0.00296 0.00439
Na3 -0.00018 -0.00019 0.00015
Na4 0.00016 -0.00134 0.00109
Na5 0.00022 0.00072 0.00081
Na6 -0.00001 0.00040 -0.00132
Na7 -0.00021 0.00165 0.00182
Na8 -0.00012 0.00174 -0.00061
P1 -0.00670 -0.12769 -0.00315
P2 0.00001 0.00536 0.00168
P3 0.00031 0.00237 -0.00049
P4 -0.00011 0.00182 -0.00008
P5 -0.00012 0.00008 0.00034
P6 0.00068 0.00417 -0.00364
P7 0.00022 0.00172 0.00238
P8 0.00254 0.00707 -0.00074
P9 0.00051 -0.00062 -0.00228
P10 -0.00016 -0.00313 -0.00133
P11 -0.00029 0.00139 0.00077
P12 0.00121 0.00673 0.00991
Cu1 -0.00004 -0.00343 0.00077
Cu2 -0.00026 -0.00148 -0.00181
Cu3 0.00012 -0.00026 0.00056
Cu4 -0.00053 0.00959 -0.00957
Cu5 -0.00896 0.02171 0.02833
Cu6 0.01392 0.02100 -0.00283
Cu7 -0.00120 0.00300 -0.01508
Cu8 -0.00068 0.00094 -0.00398
Cu9 -0.00002 0.00029 0.00048
Cu10 0.00043 -0.00057 0.00304
In1 -0.00008 0.00888 -0.00239
In2 -0.00030 -0.00386 -0.00183
In3 -0.00001 -0.00184 -0.00270
In4 -0.00027 -0.00115 0.00247
In5 0.00007 0.00247 0.00037
In6 0.00025 0.00265 0.00055
In7 -0.00008 0.00095 0.00047
In8 -0.00017 0.00049 -0.00182
In9 0.00053 0.00213 -0.00186
In10 -0.00039 -0.00151 0.00067

P1 moved by 0.00015 -0.01500 -0.00001
Li1 0.00000 -0.00067 -0.00155
Li2 -0.00142 -0.02579 -0.01038
Li3 -0.00006 -0.00004 0.00099
Li4 -0.00013 -0.00206 0.00045
Li5 0.00018 -0.00017 0.00067
Li6 0.00163 -0.01164 0.01524
Li7 -0.00042 0.00051 -0.00059
Li8 0.00037 0.00083 -0.00115
Na1 0.00023 0.00051 0.00134
Na2 0.00115 -0.00358 -0.00229
Na3 -0.00016 -0.00049 -0.00015
Na4 0.00018 -0.00044 0.00113
Na5 0.00022 0.00119 -0.00011
Na6 -0.00005 0.00167 -0.00075
Na7 -0.00021 0.00170 0.00237
Na8 -0.00021 0.00003 -0.00031
P1 0.00795 0.12945 0.00621
P2 -0.00008 0.00065 0.00091
P3 0.00038 0.00034 -0.00223
P4 -0.00010 0.00150 0.00032
P5 -0.00011 0.00079 0.00028
P6 0.00053 -0.00173 -0.00049
P7 0.00012 0.00110 0.00160
P8 -0.00183 -0.00761 0.00516
P9 0.00004 0.00064 0.00039
P10 -0.00014 -0.00294 -0.00170
P11 -0.00026 -0.00184 -0.00199
P12 -0.00219 -0.01080 -0.01232
Cu1 0.00011 -0.00077 0.00015
Cu2 -0.00025 -0.00196 -0.00068
Cu3 0.00012 -0.00024 0.00047
Cu4 -0.00020 -0.00778 0.00908
Cu5 0.01093 -0.02205 -0.02922
Cu6 -0.01700 -0.02200 0.00304
Cu7 0.00097 -0.00436 0.01308
Cu8 0.00005 -0.00251 -0.00108
Cu9 0.00003 0.00043 0.00001
Cu10 -0.00054 -0.00008 0.00264
In1 0.00003 -0.00810 0.00197
In2 -0.00014 -0.00334 0.00170
In3 0.00027 -0.00169 0.00184
In4 -0.00017 -0.00231 0.00089
In5 0.00011 -0.00015 -0.00138
In6 0.00005 0.00279 0.00040
In7 -0.00011 0.00117 -0.00179
In8 -0.00027 0.00014 -0.00133
In9 0.00067 0.00031 -0.00039
In10 -0.00023 0.00139 -0.00042

P1 moved by -0.00002 -0.00004 0.01500
Li1 0.00001 -0.00079 -0.00221
Li2 -0.00098 0.00532 0.00160
Li3 -0.00003 -0.00040 0.00150
Li4 -0.00014 -0.00281 -0.00041
Li5 0.00012 0.00078 0.00163
Li6 0.00230 -0.01290 0.01426
Li7 -0.00037 0.00105 -0.00133
Li8 0.00045 0.00105 0.00080
Na1 0.00016 -0.00066 -0.00158
Na2 -0.00593 0.00348 0.01272
Na3 -0.00017 -0.00068 -0.00076
Na4 0.00017 -0.00161 0.00223
Na5 0.00023 0.00097 -0.00052
Na6 -0.00006 0.00124 -0.00029
Na7 -0.00021 0.00141 0.00125
Na8 -0.00006 0.00138 0.00046
P1 0.01031 -0.00343 -0.13108
P2 -0.00003 0.00835 0.00286
P3 0.00024 0.00253 0.00003
P4 -0.00010 0.00189 0.00114
P5 -0.00003 0.00126 -0.00076
P6 0.00087 0.00051 -0.00233
P7 0.00034 0.00154 0.00177
P8 -0.00083 -0.00685 0.00455
P9 0.00060 -0.00317 0.00612
P10 -0.00020 -0.00324 0.00151
P11 -0.00032 -0.00029 0.00059
P12 -0.00006 0.00544 0.00755
Cu1 0.00014 -0.00218 0.00000
Cu2 -0.00032 -0.00225 -0.00169
Cu3 0.00013 -0.00053 0.00068
Cu4 0.00146 -0.01106 0.01491
Cu5 -0.01267 0.03184 0.03204
Cu6 0.00221 0.00564 0.00236
Cu7 0.00287 -0.01724 0.02111
Cu8 -0.00016 -0.00134 -0.00207
Cu9 -0.00001 0.00057 0.00025
Cu10 0.00024 -0.00041 0.00358
In1 0.00024 -0.00448 0.00345
In2 -0.00031 -0.00428 -0.00258
In3 -0.00015 -0.00403 0.01002
In4 -0.00014 -0.00247 0.00288
In5 0.00001 0.00043 -0.00244
In6 0.00021 0.00454 0.00199
In7 -0.00013 0.00386 -0.00229
In8 -0.00016 0.00084 -0.00140
In9 0.00069 0.00075 -0.00105
In10 -0.00042 0.00044 -0.00106

P1 moved by 0.00002 0.00004 -0.01500
Li1 0.00000 -0.00073 -0.00037
Li2 0.00100 -0.00598 -0.00424
Li3 -0.00011 -0.00065 0.00104
Li4 -0.00012 -0.00188 0.00075
Li5 0.00038 -0.00027 -0.00016
Li6 -0.00146 0.01230 -0.01192
Li7 -0.00040 0.00000 0.00046
Li8 0.00036 -0.00012 -0.00062
Na1 0.00024 0.00093 0.00148
Na2 0.00551 -0.00386 -0.01006
Na3 -0.00017 0.00000 0.00075
Na4 0.00016 -0.00018 -0.00001
Na5 0.00021 0.00094 0.00121
Na6 -0.00001 0.00083 -0.00178
Na7 -0.00022 0.00193 0.00294
Na8 -0.00026 0.00037 -0.00139
P1 -0.01065 0.00489 0.13443
P2 -0.00006 -0.00231 -0.00028
P3 0.00045 0.00017 -0.00275
P4 -0.00011 0.00143 -0.00090
P5 -0.00021 -0.00040 0.00137
P6 0.00032 0.00193 -0.00178
P7 0.00000 0.00130 0.00223
P8 0.00159 0.00639 -0.00022
P9 -0.00005 0.00316 -0.00790
P10 -0.00010 -0.00285 -0.00451
P11 -0.00022 -0.00015 -0.00182
P12 -0.00086 -0.00951 -0.00990
Cu1 -0.00008 -0.00201 0.00093
Cu2 -0.00020 -0.00120 -0.00081
Cu3 0.00010 0.00003 0.00036
Cu4 -0.00219 0.01333 -0.01582
Cu5 0.01496 -0.03346 -0.03319
Cu6 -0.00372 -0.00490 -0.00193
Cu7 -0.00314 0.01696 -0.02262
Cu8 -0.00047 -0.00021 -0.00300
Cu9 0.00002 0.00016 0.00023
Cu10 -0.00035 -0.00026 0.00211
In1 -0.00029 0.00532 -0.00384
In2 -0.00014 -0.00292 0.00246
In3 0.00041 0.00060 -0.01101
In4 -0.00030 -0.00100 0.00049
In5 0.00017 0.00184 0.00140
In6 0.00009 0.00090 -0.00110
In7 -0.00006 -0.00172 0.00095
In8 -0.00029 -0.00023 -0.00175
In9 0.00051 0.00168 -0.00120
In10 -0.00021 -0.00054 0.00129

P2 moved by 0.01500 0.00000 0.00000
Li1 -0.00003 -0.00077 -0.00129
Li2 0.05071 -0.00190 -0.00258
Li3 0.00000 -0.00051 0.00129
Li4 -0.00006 -0.00235 0.00017
Li5 0.00025 0.00026 0.00074
Li6 0.00031 0.00005 0.00092
Li7 -0.00036 0.00054 -0.00042
Li8 0.00040 0.00049 0.00012
Na1 0.01183 0.00030 -0.00055
Na2 0.00060 -0.00032 0.00107
Na3 -0.00013 -0.00034 -0.00001
Na4 0.00354 -0.00070 0.00101
Na5 0.00041 0.00096 0.00033
Na6 -0.00005 0.00106 -0.00105
Na7 -0.00034 0.00167 0.00210
Na8 -0.00016 0.00089 -0.00045
P1 -0.00007 0.00022 0.00094
P2 -0.07532 0.00422 0.00272
P3 0.00465 0.00130 -0.00139
P4 -0.00064 0.00174 0.00018
P5 0.00008 0.00042 0.00031
P6 0.00136 0.00120 -0.00193
P7 0.00027 0.00139 0.00200
P8 0.00041 -0.00023 0.00218
P9 0.00084 0.00011 -0.00095
P10 -0.00009 -0.00303 -0.00150
P11 -0.00040 -0.00024 -0.00061
P12 -0.00050 -0.00199 -0.00110
Cu1 0.00043 -0.00210 0.00042
Cu2 -0.00028 -0.00173 -0.00125
Cu3 0.00024 -0.00025 0.00050
Cu4 0.00011 0.00065 0.00004
Cu5 0.00092 0.00026 0.00027
Cu6 -0.00073 0.00027 0.00016
Cu7 0.00033 -0.00022 -0.00098
Cu8 -0.00035 -0.00077 -0.00253
Cu9 -0.00001 0.00035 0.00024
Cu10 -0.00006 -0.00030 0.00285
In1 0.00178 0.00019 0.00023
In2 0.00034 -0.00365 0.00001
In3 0.00014 -0.00178 -0.00052
In4 -0.00031 -0.00180 0.00171
In5 0.00004 0.00116 -0.00054
In6 0.00027 0.00273 0.00048
In7 -0.00024 0.00106 -0.00072
In8 -0.00025 0.00032 -0.00158
In9 0.00062 0.00122 -0.00113
In10 -0.00048 -0.00004 0.00012

P2 moved by -0.01500 0.00000 0.00000
Li1 0.00004 -0.00075 -0.00130
Li2 -0.05067 -0.00028 -0.00135
Li3 -0.00014 -0.00054 0.00127
Li4 -0.00020 -0.00235 0.00018
Li5 0.00025 0.00024 0.00073
Li6 0.00039 0.00006 0.00093
Li7 -0.00041 0.00053 -0.00045
Li8 0.00042 0.00047 0.00008
Na1 -0.01143 -0.00023 0.00110
Na2 -0.00078 -0.00016 0.00108
Na3 -0.00020 -0.00034 0.00001
Na4 -0.00320 -0.00083 0.00107
Na5 0.00003 0.00097 0.00036
Na6 -0.00002 0.00103 -0.00103
Na7 -0.00008 0.00168 0.00210
Na8 -0.00017 0.00088 -0.00045
P1 0.00034 0.00013 0.00091
P2 0.07521 0.00377 0.00070
P3 -0.00396 0.00138 -0.00135
P4 0.00043 0.00159 0.00008
P5 -0.00032 0.00045 0.00029
P6 -0.00016 0.00121 -0.00214
P7 0.00006 0.00142 0.00199
P8 0.00034 -0.00018 0.00215
P9 -0.00029 -0.00009 -0.00089
P10 -0.00021 -0.00306 -0.00151
P11 -0.00015 -0.00021 -0.00061
P12 -0.00049 -0.00197 -0.00117
Cu1 -0.00037 -0.00212 0.00051
Cu2 -0.00024 -0.00171 -0.00124
Cu3 0.00000 -0.00024 0.00054
Cu4 -0.00088 0.00081 0.00000
Cu5 0.00070 0.00008 0.00036
Cu6 -0.00080 0.00020 0.00016
Cu7 -0.00054 -0.00044 -0.00101
Cu8 -0.00028 -0.00080 -0.00253
Cu9 0.00002 0.00036 0.00024
Cu10 -0.00004 -0.00034 0.00285
In1 -0.00183 0.00047 -0.00040
In2 -0.00079 -0.00400 -0.00037
In3 0.00012 -0.00175 -0.00037
In4 -0.00012 -0.00166 0.00169
In5 0.00014 0.00110 -0.00045
In6 0.00003 0.00272 0.00047
In7 0.00006 0.00107 -0.00063
In8 -0.00020 0.00031 -0.00157
In9 0.00058 0.00121 -0.00113
In10 -0.00014 -0.00007 0.00012

P2 moved by -0.00015 0.01500 0.00001
Li1 0.00000 -0.00025 -0.00190
Li2 -0.00133 0.01584 0.00790
Li3 -0.00008 -0.00075 0.00140
Li4 -0.00013 -0.00172 -0.00154
Li5 0.00024 -0.00017 0.00074
Li6 0.00033 -0.00056 0.00090
Li7 -0.00037 0.00023 -0.00002
Li8 0.00041 -0.00007 0.00025
Na1 0.00038 0.00452 -0.00173
Na2 -0.00018 0.01486 -0.00166
Na3 -0.00017 0.00030 0.00069
Na4 0.00018 0.00271 0.00179
Na5 0.00022 -0.00137 0.00049
Na6 -0.00003 -0.00156 0.00056
Na7 -0.00021 0.00062 -0.00052
Na8 -0.00017 0.00072 -0.00075
P1 0.00027 0.00251 0.00625
P2 0.00090 -0.09714 -0.04212
P3 0.00025 0.00881 0.00622
P4 -0.00005 -0.00091 0.00249
P5 -0.00010 0.00017 0.00123
P6 0.00056 0.00035 -0.00701
P7 0.00017 0.00223 0.00118
P8 0.00035 0.00076 0.00183
P9 0.00030 0.00259 -0.00200
P10 -0.00013 -0.00149 -0.00053
P11 -0.00027 0.00105 0.00067
P12 -0.00018 -0.00061 -0.00048
Cu1 -0.00003 -0.00058 -0.00085
Cu2 -0.00026 -0.00120 -0.00198
Cu3 0.00011 -0.00009 0.00057
Cu4 -0.00025 0.00144 0.00193
Cu5 0.00082 0.00068 -0.00005
Cu6 -0.00082 -0.00035 0.00032
Cu7 -0.00033 0.00188 -0.00005
Cu8 -0.00031 -0.00087 -0.00278
Cu9 -0.00001 0.00054 0.00060
Cu10 0.00001 -0.00049 0.00294
In1 -0.00019 0.00767 0.00157
In2 0.00000 0.03750 0.02847
In3 0.00017 -0.00273 -0.00163
In4 -0.00022 -0.00041 0.00232
In5 0.00008 0.00235 -0.00136
In6 0.00014 0.00278 0.00046
In7 -0.00007 -0.00053 -0.00104
In8 -0.00023 0.00004 -0.00177
In9 0.00056 0.00132 -0.00119
In10 -0.00033 -0.00060 -0.00079

P2 moved by 0.00015 -0.01500 -0.00001
Li1 0.00000 -0.00127 -0.00070
Li2 0.00138 -0.01646 -0.01071
Li3 -0.00006 -0.00030 0.00116
Li4 -0.00013 -0.00298 0.00186
Li5 0.00026 0.00068 0.00072
Li6 0.00036 0.00067 0.00095
Li7 -0.00040 0.00083 -0.00085
Li8 0.00040 0.00102 -0.00004
Na1 0.00003 -0.00413 0.00166
Na2 0.00000 -0.01654 0.00405
Na3 -0.00017 -0.00097 -0.00069
Na4 0.00016 -0.00421 0.00032
Na5 0.00022 0.00327 0.00020
Na6 -0.00003 0.00359 -0.00262
Na7 -0.00022 0.00272 0.00469
Na8 -0.00016 0.00104 -0.00015
P1 -0.00002 -0.00220 -0.00443
P2 -0.00105 0.10272 0.04265
P3 0.00044 -0.00596 -0.00882
P4 -0.00016 0.00420 -0.00213
P5 -0.00014 0.00069 -0.00062
P6 0.00064 0.00207 0.00289
P7 0.00017 0.00060 0.00280
P8 0.00039 -0.00117 0.00249
P9 0.00025 -0.00258 0.00016
P10 -0.00017 -0.00458 -0.00246
P11 -0.00028 -0.00149 -0.00187
P12 -0.00080 -0.00336 -0.00179
Cu1 0.00009 -0.00363 0.00181
Cu2 -0.00026 -0.00223 -0.00052
Cu3 0.00013 -0.00039 0.00048
Cu4 -0.00052 0.00000 -0.00189
Cu5 0.00082 -0.00034 0.00067
Cu6 -0.00073 0.00084 0.00000
Cu7 0.00012 -0.00250 -0.00190
Cu8 -0.00032 -0.00070 -0.00228
Cu9 0.00002 0.00018 -0.00011
Cu10 -0.00010 -0.00016 0.00276
In1 0.00014 -0.00698 -0.00190
In2 -0.00042 -0.04356 -0.02678
In3 0.00009 -0.00079 0.00076
In4 -0.00022 -0.00305 0.00109
In5 0.00010 -0.00010 0.00035
In6 0.00016 0.00268 0.00049
In7 -0.00012 0.00266 -0.00030
In8 -0.00022 0.00058 -0.00138
In9 0.00063 0.00111 -0.00107
In10 -0.00030 0.00049 0.00101

P2 moved by -0.00002 -0.00004 0.01500
Li1 0.00002 0.00011 -0.00380
Li2 -0.00078 0.01060 0.01195
Li3 -0.00008 0.00027 0.00131
Li4 -0.00013 -0.00385 -0.00105
Li5 0.00025 0.00024 0.00113
Li6 0.00038 -0.00007 0.00173
Li7 -0.00038 0.00058 -0.00129
Li8 0.00041 0.00017 0.00005
Na1 -0.00074 -0.00331 0.01164
Na2 -0.00009 -0.00117 0.00419
Na3 -0.00017 0.00136 -0.00159
Na4 0.00013 -0.00181 0.00496
Na5 0.00022 -0.00060 0.00044
Na6 -0.00003 0.00037 0.00100
Na7 -0.00021 0.00032 -0.00018
Na8 -0.00016 0.00081 -0.00068
P1 0.00039 0.00056 0.00250
P2 0.00113 -0.03967 -0.12218
P3 0.00028 0.00811 0.00050
P4 -0.00008 0.00221 0.01350
P5 -0.00014 -0.00054 0.00248
P6 0.00052 0.00159 0.00305
P7 0.00015 0.00115 0.00099
P8 0.00038 -0.00008 0.00123
P9 0.00026 -0.00394 -0.00043
P10 -0.00015 -0.00289 0.00076
P11 -0.00028 0.00027 0.00181
P12 -0.00028 -0.00134 -0.00050
Cu1 -0.00005 -0.00188 0.00260
Cu2 -0.00025 -0.00158 -0.00137
Cu3 0.00011 0.00157 0.00102
Cu4 -0.00048 0.00155 0.00241
Cu5 0.00091 0.00034 0.00045
Cu6 -0.00093 -0.00007 0.00017
Cu7 -0.00026 0.00220 0.00036
Cu8 -0.00030 -0.00084 -0.00247
Cu9 -0.00001 0.00049 0.00034
Cu10 -0.00001 -0.00029 0.00283
In1 0.00046 0.00128 0.03669
In2 -0.00003 0.02436 0.02915
In3 0.00011 -0.00216 -0.00116
In4 -0.00019 -0.00289 0.00135
In5 0.00008 0.00093 -0.00234
In6 0.00017 0.00361 0.00069
In7 -0.00010 0.00274 -0.00001
In8 -0.00027 0.00057 -0.00192
In9 0.00056 0.00064 -0.00137
In10 -0.00031 0.00001 -0.00093

P2 moved by 0.00002 0.00004 -0.01500
Li1 -0.00002 -0.00165 0.00126
Li2 0.00080 -0.01142 -0.01452
Li3 -0.00006 -0.00133 0.00124
Li4 -0.00013 -0.00083 0.00140
Li5 0.00024 0.00027 0.00033
Li6 0.00031 0.00018 0.00011
Li7 -0.00039 0.00049 0.00042
Li8 0.00040 0.00079 0.00016
Na1 0.00111 0.00340 -0.01118
Na2 -0.00009 0.00064 -0.00207
Na3 -0.00017 -0.00204 0.00159
Na4 0.00021 0.00010 -0.00278
Na5 0.00022 0.00253 0.00025
Na6 -0.00004 0.00172 -0.00308
Na7 -0.00022 0.00303 0.00438
Na8 -0.00016 0.00096 -0.00022
P1 -0.00013 -0.00020 -0.00063
P2 -0.00115 0.04445 0.12634
P3 0.00041 -0.00537 -0.00324
P4 -0.00013 0.00110 -0.01308
P5 -0.00010 0.00140 -0.00191
P6 0.00068 0.00087 -0.00729
P7 0.00018 0.00166 0.00301
P8 0.00037 -0.00033 0.00309
P9 0.00029 0.00398 -0.00142
P10 -0.00015 -0.00319 -0.00377
P11 -0.00026 -0.00071 -0.00306
P12 -0.00070 -0.00263 -0.00177
Cu1 0.00011 -0.00229 -0.00175
Cu2 -0.00027 -0.00186 -0.00112
Cu3 0.00013 -0.00206 0.00001
Cu4 -0.00029 -0.00017 -0.00246
Cu5 0.00072 -0.00001 0.00017
Cu6 -0.00060 0.00055 0.00016
Cu7 0.00006 -0.00287 -0.00235
Cu8 -0.00033 -0.00072 -0.00259
Cu9 0.00002 0.00022 0.00014
Cu10 -0.00009 -0.00036 0.00287
In1 -0.00056 -0.00090 -0.04031
In2 -0.00040 -0.02978 -0.02798
In3 0.00015 -0.00135 0.00030
In4 -0.00025 -0.00056 0.00204
In5 0.00010 0.00137 0.00137
In6 0.00012 0.00184 0.00026
In7 -0.00008 -0.00063 -0.00134
In8 -0.00019 0.00006 -0.00123
In9 0.00064 0.00179 -0.00089
In10 -0.00031 -0.00014 0.00116

P3 moved by 0.01500 0.00000 0.00000
Li1 0.00023 -0.00076 -0.00129
Li2 -0.00043 -0.00031 -0.00129
Li3 -0.00008 -0.00053 0.00128
Li4 0.00298 -0.00233 0.00014
Li5 0.00028 0.00026 0.00074
Li6 0.00032 0.00006 0.00093
Li7 -0.00045 0.00053 -0.00044
Li8 0.00029 0.00049 0.00011
Na1 -0.00058 0.00014 -0.00004
Na2 0.00013 -0.00027 0.00108
Na3 -0.00005 -0.00034 0.00000
Na4 0.00164 -0.00090 0.00112
Na5 0.00212 0.00082 0.00034
Na6 0.00780 0.00143 -0.00158
Na7 0.00762 0.00189 0.00255
Na8 -0.00018 0.00089 -0.00045
P1 0.00040 0.00014 0.00082
P2 0.00427 0.00295 0.00125
P3 -0.11123 0.00263 -0.00114
P4 0.00719 0.00167 0.00010
P5 0.00108 0.00043 0.00030
P6 0.00060 0.00120 -0.00206
P7 -0.00081 0.00139 0.00202
P8 0.00070 -0.00024 0.00212
P9 0.00041 0.00000 -0.00092
P10 0.00025 -0.00300 -0.00145
P11 -0.00093 -0.00023 -0.00063
P12 -0.00044 -0.00198 -0.00112
Cu1 0.00003 -0.00210 0.00046
Cu2 0.00002 -0.00172 -0.00125
Cu3 -0.00098 -0.00024 0.00050
Cu4 -0.00028 0.00072 0.00001
Cu5 0.00088 0.00022 0.00037
Cu6 -0.00067 0.00019 0.00019
Cu7 -0.00021 -0.00032 -0.00097
Cu8 -0.00054 -0.00079 -0.00251
Cu9 -0.00002 0.00034 0.00022
Cu10 0.00006 -0.00032 0.00283
In1 0.00020 0.00037 -0.00017
In2 0.07854 -0.00528 -0.00011
In3 0.00013 -0.00177 -0.00044
In4 -0.00024 -0.00172 0.00170
In5 0.00018 0.00113 -0.00050
In6 0.00000 0.00273 0.00048
In7 -0.00013 0.00108 -0.00066
In8 -0.00041 0.00032 -0.00158
In9 0.00069 0.00122 -0.00113
In10 -0.00033 -0.00006 0.00011

P3 moved by -0.01500 0.00000 0.00000
Li1 -0.00022 -0.00077 -0.00129
Li2 0.00044 -0.00034 -0.00125
Li3 -0.00006 -0.00052 0.00128
Li4 -0.00324 -0.00235 0.00015
Li5 0.00021 0.00025 0.00073
Li6 0.00038 0.00005 0.00093
Li7 -0.00032 0.00053 -0.00044
Li8 0.00052 0.00048 0.00010
Na1 0.00098 0.00013 -0.00003
Na2 -0.00031 -0.00030 0.00109
Na3 -0.00029 -0.00034 0.00000
Na4 -0.00131 -0.00087 0.00112
Na5 -0.00168 0.00099 0.00033
Na6 -0.00786 0.00096 -0.00090
Na7 -0.00805 0.00170 0.00212
Na8 -0.00015 0.00088 -0.00045
P1 -0.00013 0.00020 0.00103
P2 -0.00435 0.00305 0.00137
P3 0.11192 0.00397 -0.00145
P4 -0.00740 0.00156 0.00018
P5 -0.00132 0.00045 0.00032
P6 0.00060 0.00122 -0.00207
P7 0.00114 0.00142 0.00200
P8 0.00005 -0.00016 0.00220
P9 0.00014 0.00001 -0.00092
P10 -0.00055 -0.00305 -0.00153
P11 0.00039 -0.00024 -0.00063
P12 -0.00054 -0.00198 -0.00115
Cu1 0.00004 -0.00211 0.00047
Cu2 -0.00053 -0.00172 -0.00125
Cu3 0.00122 -0.00030 0.00056
Cu4 -0.00049 0.00074 0.00003
Cu5 0.00075 0.00013 0.00026
Cu6 -0.00087 0.00029 0.00014
Cu7 0.00000 -0.00034 -0.00102
Cu8 -0.00009 -0.00078 -0.00254
Cu9 0.00003 0.00037 0.00025
Cu10 -0.00015 -0.00033 0.00286
In1 -0.00025 0.00038 -0.00027
In2 -0.07899 -0.00611 -0.00023
In3 0.00014 -0.00175 -0.00045
In4 -0.00020 -0.00173 0.00170
In5 0.00000 0.00113 -0.00050
In6 0.00029 0.00272 0.00047
In7 -0.00006 0.00105 -0.00069
In8 -0.00004 0.00031 -0.00157
In9 0.00051 0.00122 -0.00114
In10 -0.00030 -0.00005 0.00012

P3 moved by -0.00015 0.01500 0.00001
Li1 -0.00001 -0.00067 0.00070
Li2 -0.00002 -0.00120 -0.00238
Li3 -0.00007 0.00014 0.00143
Li4 -0.00015 0.00431 -0.00365
Li5 0.00021 0.00005 0.00122
Li6 0.00040 -0.00053 0.00087
Li7 -0.00038 -0.00004 -0.00064
Li8 0.00043 -0.00003 0.00007
Na1 0.00021 -0.00248 0.00032
Na2 -0.00008 -0.00194 0.00140
Na3 -0.00016 -0.00174 -0.00033
Na4 0.00015 0.00269 0.00204
Na5 0.00009 0.01147 0.00125
Na6 0.00015 0.00430 -0.00238
Na7 -0.00017 0.00482 0.00232
Na8 -0.00014 0.00044 -0.00042
P1 0.00026 0.00118 0.00211
P2 -0.00012 0.01036 0.00799
P3 0.00074 -0.11612 -0.00041
P4 -0.00012 0.00690 -0.00590
P5 -0.00011 0.00244 -0.00117
P6 0.00059 0.00112 -0.00131
P7 0.00018 0.00207 -0.00094
P8 0.00038 0.00221 0.00025
P9 0.00024 0.00208 -0.00076
P10 -0.00014 -0.00035 0.00210
P11 -0.00026 -0.00003 0.00156
P12 -0.00041 -0.00072 -0.00126
Cu1 0.00001 -0.00216 0.00074
Cu2 -0.00027 -0.00157 -0.00157
Cu3 0.00013 -0.00080 0.00094
Cu4 -0.00034 0.00108 0.00047
Cu5 0.00080 0.00044 0.00012
Cu6 -0.00094 0.00010 0.00073
Cu7 -0.00024 0.00028 -0.00093
Cu8 -0.00030 -0.00037 -0.00299
Cu9 0.00000 0.00110 0.00068
Cu10 -0.00002 -0.00012 0.00281
In1 -0.00009 0.00030 -0.00468
In2 -0.00056 0.07007 0.00303
In3 0.00018 -0.00182 -0.00031
In4 -0.00021 -0.00188 0.00131
In5 0.00010 0.00194 0.00002
In6 0.00011 0.00157 0.00028
In7 -0.00007 -0.00033 -0.00089
In8 -0.00024 -0.00003 -0.00136
In9 0.00062 0.00076 -0.00240
In10 -0.00032 0.00075 -0.00006

P3 moved by 0.00015 -0.01500 -0.00001
Li1 0.00001 -0.00086 -0.00327
Li2 0.00004 0.00056 -0.00017
Li3 -0.00007 -0.00119 0.00112
Li4 -0.00011 -0.00904 0.00418
Li5 0.00028 0.00046 0.00025
Li6 0.00030 0.00064 0.00098
Li7 -0.00039 0.00111 -0.00024
Li8 0.00038 0.00099 0.00013
Na1 0.00019 0.00276 -0.00040
Na2 -0.00010 0.00137 0.00077
Na3 -0.00017 0.00105 0.00032
Na4 0.00019 -0.00448 0.00011
Na5 0.00035 -0.00866 -0.00047
Na6 -0.00022 -0.00218 0.00019
Na7 -0.00026 -0.00147 0.00190
Na8 -0.00019 0.00133 -0.00048
P1 0.00000 -0.00085 -0.00026
P2 0.00005 -0.00442 -0.00553
P3 -0.00011 0.11958 -0.00229
P4 -0.00009 -0.00364 0.00628
P5 -0.00013 -0.00156 0.00177
P6 0.00061 0.00131 -0.00282
P7 0.00015 0.00073 0.00492
P8 0.00036 -0.00258 0.00405
P9 0.00032 -0.00206 -0.00107
P10 -0.00016 -0.00571 -0.00508
P11 -0.00028 -0.00044 -0.00281
P12 -0.00058 -0.00324 -0.00100
Cu1 0.00005 -0.00204 0.00019
Cu2 -0.00025 -0.00187 -0.00092
Cu3 0.00011 0.00032 0.00011
Cu4 -0.00043 0.00037 -0.00043
Cu5 0.00083 -0.00009 0.00051
Cu6 -0.00060 0.00038 -0.00041
Cu7 0.00003 -0.00094 -0.00106
Cu8 -0.00033 -0.00121 -0.00205
Cu9 0.00001 -0.00037 -0.00020
Cu10 -0.00007 -0.00053 0.00289
In1 0.00004 0.00043 0.00425
In2 0.00019 -0.07878 -0.00330
In3 0.00009 -0.00170 -0.00058
In4 -0.00023 -0.00157 0.00209
In5 0.00009 0.00032 -0.00101
In6 0.00019 0.00387 0.00067
In7 -0.00012 0.00245 -0.00045
In8 -0.00021 0.00065 -0.00178
In9 0.00058 0.00167 0.00014
In10 -0.00030 -0.00086 0.00030

P3 moved by -0.00002 -0.00004 0.01500
Li1 0.00001 -0.00080 -0.00261
Li2 -0.00002 -0.00061 -0.00241
Li3 -0.00008 -0.00078 0.00075
Li4 -0.00014 -0.00471 0.00640
Li5 0.00028 0.00089 0.00090
Li6 0.00032 0.00005 0.00107
Li7 -0.00038 0.00046 -0.00041
Li8 0.00043 0.00083 -0.00058
Na1 0.00020 0.00035 0.00239
Na2 -0.00009 -0.00120 0.00151
Na3 -0.00017 0.00048 0.00029
Na4 0.00017 -0.00155 0.00040
Na5 0.00021 0.00213 0.00099
Na6 -0.00035 -0.00167 0.00790
Na7 -0.00004 0.00375 0.01218
Na8 -0.00016 0.00082 -0.00052
P1 0.00013 0.00103 0.00232
P2 -0.00007 0.01049 0.00318
P3 0.00066 0.00237 -0.05250
P4 -0.00012 -0.00521 0.00216
P5 -0.00013 0.00011 0.00191
P6 0.00058 0.00069 -0.00158
P7 0.00015 -0.00171 0.00665
P8 0.00040 -0.00055 0.00210
P9 0.00028 -0.00006 -0.00160
P10 -0.00015 -0.00247 -0.00091
P11 -0.00026 0.00292 0.00616
P12 -0.00043 -0.00203 -0.00044
Cu1 0.00003 -0.00204 0.00074
Cu2 -0.00024 -0.00218 -0.00016
Cu3 0.00012 -0.00093 -0.00006
Cu4 -0.00037 0.00093 0.00026
Cu5 0.00085 0.00027 0.00035
Cu6 -0.00085 0.00000 -0.00011
Cu7 -0.00017 -0.00017 -0.00076
Cu8 -0.00032 -0.00065 -0.00204
Cu9 0.00000 0.00046 0.00070
Cu10 0.00002 -0.00038 0.00336
In1 -0.00005 -0.00014 -0.00325
In2 -0.00032 -0.00148 0.00986
In3 0.00014 -0.00184 -0.00080
In4 -0.00021 -0.00169 0.00153
In5 0.00008 0.00071 -0.00128
In6 0.00017 0.00322 0.00043
In7 -0.00009 0.00096 -0.00006
In8 -0.00028 -0.00030 -0.00187
In9 0.00057 0.00089 -0.00113
In10 -0.00030 0.00036 -0.00138

P3 moved by 0.00002 0.00004 -0.01500
Li1 -0.00001 -0.00072 0.00003
Li2 0.00003 -0.00003 -0.00014
Li3 -0.00006 -0.00027 0.00180
Li4 -0.00012 -0.00037 -0.00545
Li5 0.00021 -0.00038 0.00056
Li6 0.00038 0.00006 0.00078
Li7 -0.00039 0.00060 -0.00047
Li8 0.00039 0.00014 0.00078
Na1 0.00020 -0.00008 -0.00246
Na2 -0.00010 0.00064 0.00066
Na3 -0.00016 -0.00116 -0.00029
Na4 0.00017 -0.00035 0.00155
Na5 0.00023 -0.00028 -0.00031
Na6 0.00030 0.00397 -0.01013
Na7 -0.00038 -0.00019 -0.00772
Na8 -0.00016 0.00094 -0.00039
P1 0.00013 -0.00070 -0.00046
P2 -0.00001 -0.00451 -0.00057
P3 0.00001 -0.00017 0.04918
P4 -0.00009 0.00851 -0.00192
P5 -0.00011 0.00078 -0.00131
P6 0.00061 0.00174 -0.00255
P7 0.00018 0.00456 -0.00267
P8 0.00034 0.00015 0.00222
P9 0.00027 0.00008 -0.00024
P10 -0.00015 -0.00360 -0.00208
P11 -0.00028 -0.00336 -0.00736
P12 -0.00055 -0.00192 -0.00182
Cu1 0.00003 -0.00216 0.00020
Cu2 -0.00027 -0.00127 -0.00234
Cu3 0.00011 0.00043 0.00110
Cu4 -0.00040 0.00052 -0.00021
Cu5 0.00079 0.00008 0.00028
Cu6 -0.00069 0.00048 0.00043
Cu7 -0.00004 -0.00049 -0.00122
Cu8 -0.00032 -0.00093 -0.00302
Cu9 0.00001 0.00025 -0.00022
Cu10 -0.00012 -0.00027 0.00234
In1 -0.00001 0.00089 0.00280
In2 -0.00012 -0.00510 -0.00986
In3 0.00013 -0.00169 -0.00010
In4 -0.00023 -0.00177 0.00187
In5 0.00010 0.00156 0.00028
In6 0.00013 0.00223 0.00052
In7 -0.00010 0.00117 -0.00128
In8 -0.00017 0.00092 -0.00126
In9 0.00063 0.00154 -0.00114
In10 -0.00032 -0.00046 0.00162

P4 moved by 0.01500 0.00000 0.00000
Li1 0.00178 -0.00068 -0.00140
Li2 0.00004 -0.00032 -0.00126
Li3 -0.00007 -0.00052 0.00127
Li4 0.01350 -0.00133 0.00024
Li5 0.00026 0.00027 0.00073
Li6 0.00037 0.00006 0.00092
Li7 -0.00036 0.00053 -0.00043
Li8 0.00041 0.00049 0.00011
Na1 0.00517 -0.00001 -0.00027
Na2 -0.00003 -0.00028 0.00111
Na3 0.00064 -0.00041 0.00001
Na4 0.00024 -0.00090 0.00111
Na5 0.00046 0.00096 0.00035
Na6 -0.00024 0.00106 -0.00104
Na7 0.00018 0.00172 0.00209
Na8 -0.00018 0.00090 -0.00046
P1 0.00016 0.00017 0.00093
P2 -0.00057 0.00306 0.00134
P3 0.00764 0.00146 -0.00139
P4 -0.13225 0.00176 -0.00088
P5 0.00732 0.00041 0.00042
P6 0.00063 0.00123 -0.00208
P7 0.00007 0.00142 0.00201
P8 0.00055 -0.00020 0.00216
P9 0.00128 0.00008 -0.00092
P10 -0.00001 -0.00303 -0.00149
P11 0.00002 -0.00021 -0.00059
P12 -0.00038 -0.00200 -0.00110
Cu1 0.00004 -0.00211 0.00046
Cu2 -0.00019 -0.00173 -0.00125
Cu3 0.08946 -0.00126 0.00138
Cu4 -0.00033 0.00075 0.00005
Cu5 0.00078 0.00018 0.00027
Cu6 -0.00077 0.00021 0.00018
Cu7 -0.00010 -0.00034 -0.00098
Cu8 -0.00036 -0.00079 -0.00253
Cu9 0.00008 0.00036 0.00025
Cu10 -0.00006 -0.00032 0.00286
In1 -0.00046 0.00038 -0.00024
In2 0.00567 -0.00383 0.00020
In3 0.00038 -0.00179 -0.00047
In4 -0.00031 -0.00172 0.00168
In5 0.00040 0.00110 -0.00050
In6 -0.00099 0.00267 0.00045
In7 -0.00040 0.00109 -0.00065
In8 0.00009 0.00030 -0.00161
In9 0.00072 0.00123 -0.00113
In10 -0.00021 -0.00003 0.00010

P4 moved by -0.01500 0.00000 0.00000
Li1 -0.00177 -0.00074 -0.00132
Li2 -0.00003 -0.00031 -0.00127
Li3 -0.00007 -0.00053 0.00129
Li4 -0.01374 -0.00256 0.00013
Li5 0.00024 0.00023 0.00074
Li6 0.00032 0.00005 0.00094
Li7 -0.00041 0.00053 -0.00045
Li8 0.00041 0.00047 0.00009
Na1 -0.00477 0.00013 -0.00013
Na2 -0.00015 -0.00029 0.00107
Na3 -0.00098 -0.00018 -0.00006
Na4 0.00010 -0.00088 0.00112
Na5 -0.00002 0.00095 0.00033
Na6 0.00018 0.00103 -0.00103
Na7 -0.00060 0.00164 0.00208
Na8 -0.00014 0.00086 -0.00044
P1 0.00010 0.00017 0.00092
P2 0.00050 0.00296 0.00129
P3 -0.00695 0.00135 -0.00138
P4 0.13207 0.00385 -0.00173
P5 -0.00756 0.00045 0.00031
P6 0.00057 0.00119 -0.00206
P7 0.00026 0.00140 0.00197
P8 0.00019 -0.00021 0.00216
P9 -0.00072 -0.00010 -0.00093
P10 -0.00029 -0.00304 -0.00150
P11 -0.00057 -0.00021 -0.00061
P12 -0.00060 -0.00195 -0.00117
Cu1 0.00002 -0.00209 0.00047
Cu2 -0.00033 -0.00170 -0.00125
Cu3 -0.08927 -0.00222 0.00260
Cu4 -0.00044 0.00070 -0.00001
Cu5 0.00085 0.00017 0.00036
Cu6 -0.00077 0.00027 0.00014
Cu7 -0.00011 -0.00033 -0.00100
Cu8 -0.00027 -0.00078 -0.00253
Cu9 -0.00006 0.00036 0.00023
Cu10 -0.00003 -0.00032 0.00283
In1 0.00041 0.00037 -0.00021
In2 -0.00611 -0.00354 -0.00004
In3 -0.00011 -0.00173 -0.00041
In4 -0.00013 -0.00173 0.00171
In5 -0.00021 0.00118 -0.00047
In6 0.00129 0.00270 0.00049
In7 0.00021 0.00104 -0.00071
In8 -0.00054 0.00031 -0.00155
In9 0.00048 0.00119 -0.00114
In10 -0.00041 -0.00008 0.00012

P4 moved by -0.00015 0.01500 0.00001
Li1 -0.00002 0.00086 -0.00733
Li2 0.00002 -0.00043 -0.00128
Li3 -0.00007 -0.00024 0.00127
Li4 0.00035 0.00949 0.00006
Li5 0.00023 0.00007 0.00057
Li6 0.00033 0.00002 0.00030
Li7 -0.00038 0.00004 0.00004
Li8 0.00044 0.00033 -0.00023
Na1 0.00013 0.00411 0.00110
Na2 -0.00010 -0.00056 -0.00025
Na3 -0.00040 0.01391 0.00052
Na4 0.00016 -0.00013 0.00255
Na5 0.00022 -0.00093 0.00009
Na6 -0.00003 -0.00042 0.00078
Na7 -0.00020 -0.00279 0.00155
Na8 -0.00014 0.00033 -0.00031
P1 0.00008 0.00033 0.00116
P2 0.00004 0.00045 0.00184
P3 0.00033 0.00669 -0.00827
P4 0.00010 -0.08177 0.04871
P5 -0.00019 0.00858 -0.01166
P6 0.00058 0.00094 -0.00190
P7 0.00016 0.00182 0.00117
P8 0.00040 0.00099 0.00201
P9 0.00031 0.00387 -0.00009
P10 -0.00017 -0.00195 -0.00142
P11 -0.00028 0.00288 0.00350
P12 -0.00058 -0.00117 -0.00139
Cu1 0.00003 -0.00206 0.00072
Cu2 -0.00025 -0.00148 -0.00146
Cu3 -0.00010 0.02017 -0.00780
Cu4 -0.00042 0.00051 -0.00003
Cu5 0.00085 0.00018 0.00021
Cu6 -0.00077 0.00027 0.00019
Cu7 -0.00007 -0.00036 -0.00145
Cu8 -0.00031 -0.00066 -0.00266
Cu9 0.00002 0.00028 0.00054
Cu10 -0.00006 -0.00007 0.00280
In1 -0.00001 0.00006 0.00027
In2 -0.00044 0.01687 -0.02060
In3 0.00015 -0.00153 0.00006
In4 -0.00022 -0.00153 0.00161
In5 0.00011 0.00241 0.00070
In6 0.00015 0.00090 -0.00012
In7 -0.00010 -0.00071 -0.00036
In8 -0.00021 0.00027 -0.00219
In9 0.00064 0.00100 -0.00091
In10 -0.00031 0.00016 -0.00259

P4 moved by 0.00015 -0.01500 -0.00001
Li1 0.00002 -0.00236 0.00480
Li2 0.00000 -0.00020 -0.00125
Li3 -0.00007 -0.00081 0.00129
Li4 -0.00060 -0.01379 0.00025
Li5 0.00027 0.00043 0.00090
Li6 0.00036 0.00009 0.00155
Li7 -0.00039 0.00102 -0.00092
Li8 0.00038 0.00063 0.00043
Na1 0.00028 -0.00380 -0.00125
Na2 -0.00008 0.00000 0.00243
Na3 0.00008 -0.01562 -0.00046
Na4 0.00017 -0.00164 -0.00031
Na5 0.00022 0.00283 0.00060
Na6 -0.00004 0.00249 -0.00283
Na7 -0.00022 0.00609 0.00262
Na8 -0.00018 0.00144 -0.00059
P1 0.00019 0.00001 0.00069
P2 -0.00012 0.00556 0.00073
P3 0.00036 -0.00386 0.00542
P4 -0.00038 0.08523 -0.04800
P5 -0.00005 -0.00777 0.01231
P6 0.00062 0.00148 -0.00224
P7 0.00017 0.00100 0.00281
P8 0.00034 -0.00139 0.00230
P9 0.00024 -0.00386 -0.00174
P10 -0.00013 -0.00413 -0.00157
P11 -0.00026 -0.00330 -0.00468
P12 -0.00041 -0.00279 -0.00087
Cu1 0.00003 -0.00215 0.00021
Cu2 -0.00027 -0.00195 -0.00103
Cu3 0.00038 -0.02047 0.00922
Cu4 -0.00035 0.00095 0.00008
Cu5 0.00078 0.00017 0.00042
Cu6 -0.00076 0.00021 0.00013
Cu7 -0.00014 -0.00030 -0.00053
Cu8 -0.00032 -0.00091 -0.00240
Cu9 -0.00001 0.00044 -0.00005
Cu10 -0.00004 -0.00057 0.00290
In1 -0.00005 0.00069 -0.00070
In2 0.00000 -0.02388 0.01964
In3 0.00012 -0.00200 -0.00095
In4 -0.00022 -0.00193 0.00179
In5 0.00007 -0.00014 -0.00167
In6 0.00014 0.00452 0.00108
In7 -0.00009 0.00284 -0.00099
In8 -0.00024 0.00034 -0.00096
In9 0.00055 0.00143 -0.00136
In10 -0.00032 -0.00025 0.00280

P4 moved by -0.00002 -0.00004 0.01500
Li1 -0.00002 -0.00709 0.01854
Li2 -0.00001 -0.00132 -0.00187
Li3 -0.00008 -0.00042 0.00116
Li4 -0.00014 -0.00280 0.00414
Li5 0.00029 0.00026 0.00043
Li6 0.00032 0.00005 0.00065
Li7 -0.00037 0.00069 0.00013
Li8 0.00040 0.00043 0.00002
Na1 0.00008 0.00295 0.00586
Na2 -0.00010 -0.00150 0.00036
Na3 -0.00015 -0.00182 0.00197
Na4 0.00017 -0.00031 -0.00047
Na5 0.00022 0.00211 0.00068
Na6 -0.00004 0.00224 -0.00264
Na7 -0.00021 0.00145 0.00391
Na8 -0.00019 0.00128 -0.00075
P1 0.00017 -0.00003 0.00194
P2 0.00001 0.00530 0.01450
P3 0.00029 -0.00468 0.00065
P4 0.00055 0.04996 -0.11228
P5 -0.00009 -0.01393 0.01175
P6 0.00059 0.00098 -0.00044
P7 0.00017 0.00077 0.00264
P8 0.00037 -0.00032 0.00282
P9 0.00030 0.00182 -0.00108
P10 -0.00016 -0.00298 -0.00216
P11 -0.00029 0.00085 0.00028
P12 -0.00030 -0.00231 -0.00028
Cu1 0.00002 -0.00163 0.00093
Cu2 -0.00025 -0.00169 -0.00086
Cu3 -0.00064 -0.00676 0.02408
Cu4 -0.00035 0.00103 0.00094
Cu5 0.00088 0.00007 0.00056
Cu6 -0.00077 0.00007 0.00000
Cu7 -0.00023 0.00007 -0.00062
Cu8 -0.00032 -0.00084 -0.00231
Cu9 -0.00001 0.00027 0.00038
Cu10 -0.00002 -0.00073 0.00289
In1 -0.00008 -0.00007 -0.00589
In2 -0.00004 -0.02421 0.03462
In3 0.00010 -0.00243 -0.00130
In4 -0.00019 -0.00162 0.00156
In5 0.00009 0.00062 -0.00242
In6 0.00019 0.00459 0.00059
In7 -0.00011 0.00034 -0.00081
In8 -0.00024 0.00111 -0.00193
In9 0.00051 0.00158 -0.00004
In10 -0.00029 -0.00139 -0.00080

P4 moved by 0.00002 0.00004 -0.01500
Li1 0.00002 0.00508 -0.01973
Li2 0.00003 0.00069 -0.00068
Li3 -0.00006 -0.00063 0.00140
Li4 -0.00012 -0.00198 -0.00391
Li5 0.00021 0.00025 0.00103
Li6 0.00038 0.00007 0.00120
Li7 -0.00040 0.00037 -0.00101
Li8 0.00042 0.00053 0.00019
Na1 0.00032 -0.00284 -0.00621
Na2 -0.00009 0.00094 0.00181
Na3 -0.00019 0.00120 -0.00200
Na4 0.00016 -0.00148 0.00270
Na5 0.00022 -0.00020 0.00001
Na6 -0.00003 -0.00017 0.00058
Na7 -0.00022 0.00191 0.00025
Na8 -0.00014 0.00049 -0.00015
P1 0.00009 0.00037 -0.00010
P2 -0.00009 0.00069 -0.01208
P3 0.00039 0.00753 -0.00344
P4 -0.00073 -0.04735 0.11397
P5 -0.00014 0.01472 -0.01113
P6 0.00061 0.00145 -0.00369
P7 0.00016 0.00205 0.00135
P8 0.00038 -0.00009 0.00150
P9 0.00025 -0.00179 -0.00075
P10 -0.00014 -0.00310 -0.00084
P11 -0.00025 -0.00131 -0.00152
P12 -0.00069 -0.00166 -0.00199
Cu1 0.00004 -0.00257 0.00000
Cu2 -0.00027 -0.00176 -0.00163
Cu3 0.00086 0.00596 -0.02310
Cu4 -0.00042 0.00042 -0.00091
Cu5 0.00075 0.00027 0.00007
Cu6 -0.00076 0.00041 0.00032
Cu7 0.00002 -0.00073 -0.00137
Cu8 -0.00031 -0.00073 -0.00274
Cu9 0.00002 0.00045 0.00010
Cu10 -0.00008 0.00008 0.00280
In1 0.00003 0.00082 0.00547
In2 -0.00042 0.01870 -0.03688
In3 0.00016 -0.00109 0.00042
In4 -0.00025 -0.00183 0.00182
In5 0.00010 0.00166 0.00145
In6 0.00011 0.00083 0.00036
In7 -0.00008 0.00178 -0.00054
In8 -0.00021 -0.00049 -0.00121
In9 0.00068 0.00086 -0.00223
In10 -0.00034 0.00125 0.00104

P5 moved by 0.01500 0.00000 0.00000
Li1 0.01403 -0.00013 -0.00127
Li2 0.00024 -0.00036 -0.00126
Li3 -0.00010 -0.00049 0.00129
Li4 -0.00018 -0.00236 0.00017
Li5 0.00029 0.00026 0.00072
Li6 0.00039 0.00007 0.00094
Li7 -0.00070 0.00060 -0.00051
Li8 0.00042 0.00049 0.00009
Na1 0.00011 0.00012 -0.00001
Na2 -0.00010 -0.00030 0.00108
Na3 0.00499 -0.00021 0.00071
Na4 0.00019 -0.00087 0.00113
Na5 0.00025 0.00097 0.00034
Na6 -0.00005 0.00104 -0.00104
Na7 -0.00021 0.00166 0.00209
Na8 -0.00116 0.00086 -0.00033
P1 0.00088 0.00017 0.00102
P2 0.00016 0.00303 0.00128
P3 0.00154 0.00137 -0.00137
P4 0.00734 0.00165 0.00019
P5 -0.10111 0.00018 -0.00024
P6 0.00174 0.00129 -0.00210
P7 0.00032 0.00135 0.00198
P8 0.00028 -0.00019 0.00210
P9 0.00027 -0.00006 -0.00095
P10 0.00008 -0.00303 -0.00153
P11 -0.00023 -0.00017 -0.00058
P12 0.00007 -0.00198 -0.00107
Cu1 0.00069 -0.00209 0.00055
Cu2 -0.00033 -0.00171 -0.00123
Cu3 0.00278 -0.00044 0.00047
Cu4 0.00078 0.00073 0.00006
Cu5 0.00049 0.00016 0.00021
Cu6 -0.00081 0.00019 0.00018
Cu7 -0.00003 -0.00030 -0.00096
Cu8 -0.00031 -0.00079 -0.00250
Cu9 -0.00035 0.00039 0.00024
Cu10 0.00000 -0.00036 0.00279
In1 0.00005 0.00030 -0.00025
In2 0.00145 -0.00357 -0.00005
In3 0.00231 -0.00203 -0.00043
In4 0.00136 -0.00174 0.00163
In5 0.00058 0.00094 -0.00098
In6 0.06108 0.00261 0.00060
In7 -0.00017 0.00111 -0.00068
In8 -0.00087 0.00033 -0.00148
In9 0.00185 0.00130 -0.00107
In10 -0.00026 -0.00004 0.00009

P5 moved by -0.01500 0.00000 0.00000
Li1 -0.01402 -0.00053 -0.00131
Li2 -0.00023 -0.00027 -0.00128
Li3 -0.00004 -0.00056 0.00127
Li4 -0.00008 -0.00235 0.00018
Li5 0.00021 0.00025 0.00075
Li6 0.00030 0.00004 0.00092
Li7 -0.00008 0.00048 -0.00036
Li8 0.00040 0.00047 0.00011
Na1 0.00029 0.00015 -0.00006
Na2 -0.00008 -0.00027 0.00109
Na3 -0.00533 -0.00052 -0.00097
Na4 0.00015 -0.00091 0.00109
Na5 0.00019 0.00095 0.00034
Na6 -0.00001 0.00104 -0.00103
Na7 -0.00021 0.00168 0.00209
Na8 0.00084 0.00091 -0.00057
P1 -0.00062 0.00017 0.00083
P2 -0.00024 0.00298 0.00131
P3 -0.00085 0.00133 -0.00136
P4 -0.00754 0.00165 0.00011
P5 0.10089 0.00313 0.00015
P6 -0.00054 0.00114 -0.00204
P7 0.00001 0.00145 0.00200
P8 0.00046 -0.00023 0.00222
P9 0.00029 0.00005 -0.00091
P10 -0.00038 -0.00305 -0.00147
P11 -0.00031 -0.00027 -0.00063
P12 -0.00105 -0.00199 -0.00118
Cu1 -0.00063 -0.00210 0.00042
Cu2 -0.00019 -0.00172 -0.00126
Cu3 -0.00254 -0.00030 0.00061
Cu4 -0.00155 0.00072 -0.00001
Cu5 0.00114 0.00018 0.00042
Cu6 -0.00073 0.00028 0.00013
Cu7 -0.00018 -0.00037 -0.00101
Cu8 -0.00032 -0.00078 -0.00255
Cu9 0.00036 0.00033 0.00024
Cu10 -0.00010 -0.00029 0.00291
In1 -0.00011 0.00044 -0.00020
In2 -0.00189 -0.00362 -0.00005
In3 -0.00204 -0.00152 -0.00041
In4 -0.00180 -0.00172 0.00174
In5 -0.00039 0.00115 -0.00029
In6 -0.06081 0.00005 0.00141
In7 -0.00002 0.00104 -0.00068
In8 0.00042 0.00028 -0.00166
In9 -0.00065 0.00113 -0.00119
In10 -0.00036 -0.00007 0.00014

P5 moved by -0.00015 0.01500 0.00001
Li1 0.00006 0.00703 -0.00206
Li2 0.00001 0.00001 -0.00126
Li3 -0.00007 -0.00165 0.00168
Li4 -0.00012 -0.00204 -0.00115
Li5 0.00020 -0.00002 0.00080
Li6 0.00034 0.00040 0.00083
Li7 -0.00036 0.00042 -0.00088
Li8 0.00039 0.00063 0.00034
Na1 0.00020 0.00093 -0.00046
Na2 -0.00010 0.00003 0.00090
Na3 0.00001 0.00050 0.00352
Na4 0.00017 -0.00112 0.00093
Na5 0.00022 0.00056 0.00012
Na6 -0.00002 0.00061 -0.00068
Na7 -0.00022 0.00127 0.00151
Na8 -0.00011 0.00009 0.00058
P1 0.00042 -0.00020 0.00176
P2 -0.00006 0.00275 0.00034
P3 0.00032 0.00334 -0.00168
P4 -0.00020 0.00982 -0.01422
P5 -0.00060 -0.11309 0.03653
P6 0.00062 0.00291 0.00018
P7 0.00014 0.00368 0.00228
P8 0.00038 -0.00009 0.00213
P9 0.00021 0.00013 0.00005
P10 -0.00005 -0.00257 -0.00176
P11 -0.00021 0.00085 0.00003
P12 -0.00059 -0.00089 -0.00240
Cu1 0.00005 -0.00330 -0.00230
Cu2 -0.00027 -0.00304 -0.00090
Cu3 0.00005 0.03250 -0.01994
Cu4 -0.00047 0.00047 -0.00048
Cu5 0.00068 0.00035 0.00021
Cu6 -0.00085 0.00068 0.00013
Cu7 -0.00009 -0.00020 -0.00157
Cu8 -0.00035 -0.00092 -0.00322
Cu9 0.00004 0.00035 -0.00044
Cu10 -0.00015 0.00044 0.00236
In1 -0.00003 0.00170 0.00111
In2 -0.00024 -0.00532 0.00182
In3 0.00014 0.00088 -0.00047
In4 -0.00024 0.00091 0.00668
In5 -0.00017 0.00832 0.01132
In6 0.00054 0.05160 -0.01807
In7 -0.00009 0.00119 -0.00064
In8 -0.00009 -0.00093 -0.00088
In9 0.00096 0.00030 -0.00314
In10 -0.00040 -0.00025 0.00046

P5 moved by 0.00015 -0.01500 -0.00001
Li1 -0.00007 -0.00818 -0.00047
Li2 0.00001 -0.00063 -0.00129
Li3 -0.00007 0.00058 0.00085
Li4 -0.00014 -0.00262 0.00152
Li5 0.00029 0.00055 0.00066
Li6 0.00036 -0.00027 0.00101
Li7 -0.00041 0.00067 0.00002
Li8 0.00042 0.00035 -0.00014
Na1 0.00020 -0.00067 0.00034
Na2 -0.00009 -0.00059 0.00127
Na3 -0.00034 -0.00119 -0.00350
Na4 0.00017 -0.00067 0.00128
Na5 0.00022 0.00136 0.00057
Na6 -0.00004 0.00147 -0.00139
Na7 -0.00021 0.00208 0.00269
Na8 -0.00022 0.00169 -0.00150
P1 -0.00015 0.00051 0.00011
P2 -0.00002 0.00327 0.00228
P3 0.00037 -0.00066 -0.00103
P4 -0.00001 -0.00653 0.01438
P5 0.00037 0.11340 -0.03505
P6 0.00058 -0.00046 -0.00425
P7 0.00019 -0.00084 0.00174
P8 0.00037 -0.00034 0.00219
P9 0.00035 -0.00014 -0.00193
P10 -0.00025 -0.00352 -0.00124
P11 -0.00034 -0.00131 -0.00127
P12 -0.00038 -0.00310 0.00017
Cu1 0.00001 -0.00088 0.00325
Cu2 -0.00024 -0.00043 -0.00159
Cu3 0.00019 -0.03148 0.01910
Cu4 -0.00029 0.00100 0.00053
Cu5 0.00094 -0.00001 0.00043
Cu6 -0.00069 -0.00020 0.00018
Cu7 -0.00012 -0.00046 -0.00042
Cu8 -0.00028 -0.00066 -0.00184
Cu9 -0.00004 0.00034 0.00092
Cu10 0.00006 -0.00111 0.00335
In1 -0.00003 -0.00097 -0.00159
In2 -0.00020 -0.00191 -0.00202
In3 0.00012 -0.00437 -0.00040
In4 -0.00020 -0.00439 -0.00333
In5 0.00035 -0.00603 -0.01208
In6 -0.00024 -0.04735 0.01978
In7 -0.00010 0.00096 -0.00069
In8 -0.00037 0.00154 -0.00227
In9 0.00024 0.00212 0.00092
In10 -0.00022 0.00011 -0.00022

P5 moved by -0.00002 -0.00004 0.01500
Li1 0.00010 0.00196 -0.00299
Li2 -0.00001 -0.00018 -0.00169
Li3 -0.00006 -0.00129 0.00191
Li4 -0.00014 -0.00280 0.00110
Li5 0.00030 0.00031 0.00012
Li6 0.00034 -0.00025 0.00016
Li7 -0.00024 -0.00084 -0.00102
Li8 0.00037 0.00080 0.00066
Na1 0.00020 0.00028 -0.00061
Na2 -0.00009 -0.00003 0.00064
Na3 0.00069 0.00035 0.00398
Na4 0.00017 -0.00102 0.00014
Na5 0.00023 0.00123 0.00024
Na6 -0.00003 0.00131 -0.00180
Na7 -0.00021 0.00226 0.00245
Na8 -0.00021 0.00186 0.00045
P1 0.00002 0.00020 -0.00015
P2 -0.00003 0.00395 0.00352
P3 0.00033 -0.00013 0.00025
P4 -0.00006 -0.01030 0.01157
P5 -0.00010 0.03487 -0.11136
P6 0.00070 0.00206 -0.00110
P7 0.00015 0.00236 0.00280
P8 0.00031 0.00033 0.00365
P9 0.00005 0.00317 0.00247
P10 -0.00023 -0.00258 -0.00216
P11 -0.00030 0.00037 -0.00070
P12 -0.00040 -0.00290 0.00099
Cu1 0.00010 -0.00388 -0.00273
Cu2 -0.00024 -0.00230 -0.00099
Cu3 0.00006 -0.01944 0.03153
Cu4 -0.00019 0.00112 -0.00181
Cu5 0.00069 0.00026 0.00012
Cu6 -0.00066 -0.00008 0.00017
Cu7 -0.00007 -0.00027 0.00102
Cu8 -0.00029 -0.00087 -0.00279
Cu9 0.00007 0.00092 0.00045
Cu10 -0.00004 -0.00025 0.00284
In1 -0.00007 0.00102 -0.00026
In2 -0.00023 -0.00498 -0.00356
In3 0.00029 -0.00636 0.00299
In4 -0.00018 -0.00103 0.00409
In5 -0.00073 0.02143 0.04678
In6 -0.00029 -0.02087 0.01216
In7 -0.00008 -0.00088 -0.00060
In8 -0.00015 0.00078 -0.00154
In9 0.00050 0.00116 -0.00174
In10 -0.00034 -0.00084 0.00038

P5 moved by 0.00002 0.00004 -0.01500
Li1 -0.00010 -0.00366 0.00042
Li2 0.00002 -0.00046 -0.00086
Li3 -0.00008 0.00023 0.00065
Li4 -0.00012 -0.00186 -0.00075
Li5 0.00020 0.00022 0.00133
Li6 0.00035 0.00037 0.00169
Li7 -0.00054 0.00197 0.00015
Li8 0.00044 0.00017 -0.00045
Na1 0.00020 -0.00003 0.00054
Na2 -0.00010 -0.00054 0.00154
Na3 -0.00106 -0.00116 -0.00429
Na4 0.00017 -0.00077 0.00208
Na5 0.00021 0.00069 0.00044
Na6 -0.00003 0.00078 -0.00028
Na7 -0.00021 0.00109 0.00174
Na8 -0.00012 -0.00008 -0.00134
P1 0.00025 0.00015 0.00199
P2 -0.00005 0.00210 -0.00088
P3 0.00036 0.00282 -0.00296
P4 -0.00015 0.01373 -0.01132
P5 -0.00005 -0.03738 0.11126
P6 0.00050 0.00039 -0.00302
P7 0.00018 0.00044 0.00119
P8 0.00043 -0.00077 0.00067
P9 0.00050 -0.00323 -0.00439
P10 -0.00007 -0.00349 -0.00083
P11 -0.00024 -0.00082 -0.00053
P12 -0.00058 -0.00113 -0.00322
Cu1 -0.00004 -0.00037 0.00362
Cu2 -0.00028 -0.00114 -0.00150
Cu3 0.00017 0.02106 -0.03222
Cu4 -0.00058 0.00036 0.00190
Cu5 0.00093 0.00008 0.00052
Cu6 -0.00088 0.00056 0.00014
Cu7 -0.00014 -0.00039 -0.00297
Cu8 -0.00034 -0.00069 -0.00226
Cu9 -0.00006 -0.00019 0.00004
Cu10 -0.00006 -0.00040 0.00287
In1 0.00002 -0.00029 -0.00018
In2 -0.00022 -0.00223 0.00338
In3 -0.00002 0.00277 -0.00381
In4 -0.00025 -0.00241 -0.00070
In5 0.00086 -0.01785 -0.04478
In6 0.00059 0.02651 -0.01161
In7 -0.00011 0.00305 -0.00075
In8 -0.00030 -0.00016 -0.00161
In9 0.00070 0.00125 -0.00048
In10 -0.00029 0.00073 -0.00014

P6 moved by 0.01500 0.00000 0.00000
Li1 0.00057 -0.00074 -0.00124
Li2 0.00022 -0.00031 -0.00116
Li3 0.01455 -0.00036 0.00117
Li4 -0.00014 -0.00234 0.00019
Li5 0.00061 0.00033 0.00070
Li6 0.00047 0.00006 0.00093
Li7 -0.00038 0.00052 -0.00041
Li8 0.00042 0.00052 0.00011
Na1 0.00026 0.00014 -0.00003
Na2 -0.00012 -0.00027 0.00110
Na3 -0.00019 -0.00033 0.00002
Na4 0.00245 -0.00091 0.00109
Na5 0.00023 0.00095 0.00038
Na6 -0.00009 0.00102 -0.00102
Na7 -0.00021 0.00168 0.00211
Na8 -0.00014 0.00090 -0.00045
P1 0.00068 0.00025 0.00121
P2 0.00072 0.00296 0.00120
P3 0.00035 0.00135 -0.00139
P4 -0.00008 0.00164 0.00011
P5 0.00102 0.00047 0.00041
P6 -0.08850 0.00270 -0.00080
P7 0.00765 0.00137 0.00202
P8 0.00106 -0.00022 0.00199
P9 0.00038 -0.00002 -0.00096
P10 -0.00019 -0.00304 -0.00157
P11 -0.00009 -0.00020 -0.00063
P12 -0.00022 -0.00209 -0.00113
Cu1 0.06507 -0.00476 -0.00016
Cu2 -0.00140 -0.00163 -0.00125
Cu3 0.00015 -0.00024 0.00052
Cu4 0.00081 0.00047 0.00001
Cu5 0.00103 0.00052 0.00029
Cu6 -0.00065 0.00030 0.00010
Cu7 0.00068 -0.00052 -0.00106
Cu8 -0.00030 -0.00076 -0.00254
Cu9 0.00008 0.00037 0.00025
Cu10 -0.00003 -0.00030 0.00284
In1 -0.00447 0.00119 -0.00035
In2 -0.00010 -0.00363 -0.00002
In3 0.00001 -0.00182 -0.00056
In4 -0.00315 -0.00180 0.00133
In5 0.00011 0.00141 -0.00073
In6 0.00050 0.00273 0.00046
In7 -0.00008 0.00107 -0.00054
In8 -0.00022 0.00030 -0.00157
In9 0.00061 0.00124 -0.00110
In10 0.00007 -0.00011 0.00013

P6 moved by -0.01500 0.00000 0.00000
Li1 -0.00056 -0.00079 -0.00132
Li2 -0.00021 -0.00032 -0.00137
Li3 -0.01469 0.00003 0.00101
Li4 -0.00012 -0.00234 0.00016
Li5 -0.00011 0.00020 0.00073
Li6 0.00023 0.00008 0.00092
Li7 -0.00039 0.00054 -0.00044
Li8 0.00040 0.00044 0.00006
Na1 0.00014 0.00014 -0.00004
Na2 -0.00006 -0.00029 0.00108
Na3 -0.00015 -0.00035 0.00000
Na4 -0.00212 -0.00089 0.00126
Na5 0.00021 0.00096 0.00033
Na6 0.00003 0.00104 -0.00104
Na7 -0.00022 0.00167 0.00208
Na8 -0.00018 0.00086 -0.00048
P1 -0.00042 0.00008 0.00065
P2 -0.00079 0.00304 0.00136
P3 0.00034 0.00136 -0.00136
P4 -0.00013 0.00167 0.00012
P5 -0.00126 0.00040 0.00020
P6 0.08966 0.00234 -0.00222
P7 -0.00731 0.00147 0.00199
P8 -0.00032 -0.00021 0.00228
P9 0.00018 0.00003 -0.00092
P10 -0.00011 -0.00304 -0.00147
P11 -0.00045 -0.00026 -0.00060
P12 -0.00076 -0.00188 -0.00112
Cu1 -0.06495 -0.00246 0.00031
Cu2 0.00086 -0.00240 -0.00145
Cu3 0.00008 -0.00025 0.00052
Cu4 -0.00158 0.00096 0.00006
Cu5 0.00060 -0.00017 0.00033
Cu6 -0.00088 0.00017 0.00021
Cu7 -0.00089 -0.00012 -0.00093
Cu8 -0.00033 -0.00083 -0.00254
Cu9 -0.00007 0.00036 0.00024
Cu10 -0.00007 -0.00037 0.00285
In1 0.00441 -0.00015 -0.00015
In2 -0.00034 -0.00358 -0.00008
In3 0.00025 -0.00171 -0.00038
In4 0.00270 -0.00156 0.00240
In5 0.00007 0.00084 -0.00040
In6 -0.00021 0.00269 0.00045
In7 -0.00011 0.00107 -0.00073
In8 -0.00023 0.00029 -0.00156
In9 0.00059 0.00123 -0.00113
In10 -0.00070 0.00003 0.00014

P6 moved by -0.00015 0.01500 0.00001
Li1 0.00001 -0.00046 -0.00205
Li2 -0.00004 0.00146 -0.00058
Li3 -0.00046 0.00565 -0.00298
Li4 -0.00013 -0.00205 0.00057
Li5 0.00022 0.00268 0.00199
Li6 0.00038 0.00018 0.00168
Li7 -0.00036 0.00048 -0.00040
Li8 0.00046 0.00062 -0.00023
Na1 0.00020 0.00006 0.00010
Na2 -0.00011 -0.00023 0.00161
Na3 -0.00017 -0.00050 -0.00016
Na4 0.00015 -0.00183 -0.00116
Na5 0.00022 0.00102 0.00071
Na6 -0.00002 0.00104 -0.00053
Na7 -0.00021 0.00184 0.00268
Na8 -0.00015 0.00039 -0.00101
P1 0.00047 0.00308 0.00024
P2 -0.00005 0.00216 0.00167
P3 0.00033 0.00127 -0.00190
P4 -0.00008 0.00139 -0.00011
P5 -0.00006 0.00211 0.00112
P6 0.00163 -0.19709 -0.04600
P7 0.00005 0.01947 0.01417
P8 0.00053 0.00057 0.00182
P9 0.00026 0.00043 -0.00112
P10 -0.00015 -0.00222 -0.00133
P11 -0.00027 0.00150 -0.00219
P12 -0.00045 -0.00029 -0.00076
Cu1 -0.00151 0.02822 0.00952
Cu2 0.00015 0.06249 0.02090
Cu3 0.00010 -0.00013 0.00053
Cu4 -0.00069 0.00333 -0.00082
Cu5 0.00104 -0.00161 0.00058
Cu6 -0.00154 0.00044 0.00002
Cu7 -0.00008 -0.00343 -0.00024
Cu8 -0.00031 -0.00127 -0.00286
Cu9 0.00001 0.00005 0.00035
Cu10 -0.00005 -0.00041 0.00229
In1 0.00113 0.05576 -0.02600
In2 -0.00026 -0.00384 -0.00002
In3 0.00005 -0.00022 -0.00131
In4 -0.00028 0.00908 0.03292
In5 0.00009 0.00629 0.00383
In6 0.00007 0.00167 -0.00055
In7 -0.00010 0.00129 0.00009
In8 -0.00019 -0.00063 -0.00176
In9 0.00056 0.00142 -0.00112
In10 -0.00035 -0.00122 -0.00218

P6 moved by 0.00015 -0.01500 -0.00001
Li1 -0.00001 -0.00108 -0.00052
Li2 0.00006 -0.00212 -0.00197
Li3 0.00030 -0.00650 0.00530
Li4 -0.00013 -0.00265 -0.00022
Li5 0.00027 -0.00202 -0.00055
Li6 0.00032 -0.00003 0.00015
Li7 -0.00041 0.00059 -0.00046
Li8 0.00035 0.00039 0.00040
Na1 0.00020 0.00022 -0.00018
Na2 -0.00007 -0.00032 0.00054
Na3 -0.00016 -0.00017 0.00018
Na4 0.00019 0.00004 0.00336
Na5 0.00022 0.00089 0.00000
Na6 -0.00004 0.00102 -0.00148
Na7 -0.00021 0.00150 0.00150
Na8 -0.00017 0.00138 0.00011
P1 -0.00021 -0.00282 0.00165
P2 -0.00003 0.00388 0.00094
P3 0.00036 0.00146 -0.00085
P4 -0.00013 0.00193 0.00035
P5 -0.00018 -0.00126 -0.00056
P6 -0.00050 0.19790 0.03860
P7 0.00028 -0.01644 -0.00996
P8 0.00021 -0.00103 0.00245
P9 0.00029 -0.00045 -0.00074
P10 -0.00015 -0.00387 -0.00171
P11 -0.00027 -0.00197 0.00098
P12 -0.00052 -0.00376 -0.00149
Cu1 0.00167 -0.03291 -0.00908
Cu2 -0.00063 -0.06107 -0.02075
Cu3 0.00013 -0.00038 0.00050
Cu4 -0.00007 -0.00207 0.00090
Cu5 0.00058 0.00198 0.00005
Cu6 0.00000 0.00004 0.00029
Cu7 -0.00013 0.00286 -0.00178
Cu8 -0.00033 -0.00030 -0.00218
Cu9 0.00000 0.00067 0.00014
Cu10 -0.00005 -0.00025 0.00340
In1 -0.00123 -0.05812 0.02699
In2 -0.00019 -0.00339 -0.00009
In3 0.00021 -0.00330 0.00047
In4 -0.00015 -0.01246 -0.02983
In5 0.00009 -0.00404 -0.00494
In6 0.00023 0.00381 0.00148
In7 -0.00010 0.00085 -0.00138
In8 -0.00026 0.00125 -0.00138
In9 0.00063 0.00102 -0.00111
In10 -0.00027 0.00110 0.00250

P6 moved by -0.00002 -0.00004 0.01500
Li1 0.00002 -0.00245 -0.00338
Li2 -0.00001 -0.00038 -0.00015
Li3 0.00000 -0.00732 0.00146
Li4 -0.00013 -0.00234 -0.00012
Li5 0.00020 0.00144 0.00074
Li6 0.00031 0.00020 0.00073
Li7 -0.00039 0.00043 -0.00065
Li8 0.00042 0.00096 0.00053
Na1 0.00020 0.00007 -0.00121
Na2 -0.00009 0.00060 0.00114
Na3 -0.00017 -0.00034 -0.00059
Na4 0.00009 -0.00188 0.00361
Na5 0.00022 0.00090 0.00033
Na6 -0.00003 0.00043 -0.00065
Na7 -0.00021 0.00157 0.00163
Na8 -0.00015 0.00091 -0.00027
P1 -0.00010 -0.00141 0.00065
P2 0.00007 -0.00199 0.00651
P3 0.00035 0.00212 -0.00088
P4 -0.00011 0.00183 0.00174
P5 -0.00015 0.00264 0.00126
P6 0.00145 -0.03993 -0.12058
P7 0.00010 0.01268 0.00367
P8 0.00030 -0.00073 0.00255
P9 0.00025 -0.00051 -0.00047
P10 -0.00015 -0.00336 -0.00127
P11 -0.00029 -0.00156 0.00062
P12 -0.00053 -0.00219 -0.00131
Cu1 -0.00036 0.00982 0.00091
Cu2 -0.00011 0.02161 0.01822
Cu3 0.00012 0.00028 0.00096
Cu4 -0.00023 0.00064 0.00004
Cu5 0.00074 0.00063 0.00027
Cu6 -0.00045 0.00010 0.00027
Cu7 -0.00007 0.00021 -0.00112
Cu8 -0.00031 -0.00015 -0.00386
Cu9 0.00000 0.00060 0.00008
Cu10 -0.00003 -0.00007 0.00280
In1 -0.00034 -0.01690 0.00789
In2 -0.00023 -0.00481 -0.00244
In3 0.00016 -0.00201 -0.00052
In4 -0.00060 0.01964 0.07367
In5 0.00015 0.00312 0.00517
In6 0.00015 0.00170 0.00136
In7 -0.00011 0.00112 -0.00061
In8 -0.00025 0.00070 -0.00155
In9 0.00063 0.00106 -0.00145
In10 -0.00033 0.00235 0.00427

P6 moved by 0.00002 0.00004 -0.01500
Li1 -0.00002 0.00095 0.00081
Li2 0.00002 -0.00023 -0.00238
Li3 -0.00014 0.00627 0.00119
Li4 -0.00013 -0.00235 0.00047
Li5 0.00029 -0.00092 0.00071
Li6 0.00039 -0.00008 0.00112
Li7 -0.00039 0.00063 -0.00022
Li8 0.00039 0.00001 -0.00034
Na1 0.00020 0.00021 0.00113
Na2 -0.00010 -0.00115 0.00104
Na3 -0.00017 -0.00034 0.00058
Na4 0.00024 0.00008 -0.00116
Na5 0.00022 0.00100 0.00037
Na6 -0.00004 0.00162 -0.00142
Na7 -0.00021 0.00177 0.00255
Na8 -0.00017 0.00086 -0.00063
P1 0.00037 0.00177 0.00120
P2 -0.00014 0.00792 -0.00380
P3 0.00034 0.00060 -0.00185
P4 -0.00010 0.00149 -0.00151
P5 -0.00009 -0.00178 -0.00066
P6 -0.00028 0.04354 0.12005
P7 0.00023 -0.00984 0.00025
P8 0.00045 0.00032 0.00175
P9 0.00030 0.00051 -0.00138
P10 -0.00015 -0.00273 -0.00175
P11 -0.00026 0.00115 -0.00186
P12 -0.00045 -0.00179 -0.00094
Cu1 0.00041 -0.01394 0.00039
Cu2 -0.00040 -0.02418 -0.02065
Cu3 0.00011 -0.00078 0.00008
Cu4 -0.00054 0.00080 0.00000
Cu5 0.00088 -0.00028 0.00036
Cu6 -0.00109 0.00038 0.00004
Cu7 -0.00014 -0.00089 -0.00086
Cu8 -0.00032 -0.00142 -0.00121
Cu9 0.00001 0.00011 0.00041
Cu10 -0.00007 -0.00058 0.00289
In1 0.00028 0.01736 -0.00845
In2 -0.00022 -0.00242 0.00232
In3 0.00011 -0.00153 -0.00039
In4 0.00019 -0.02485 -0.07431
In5 0.00003 -0.00083 -0.00625
In6 0.00015 0.00376 -0.00040
In7 -0.00008 0.00102 -0.00071
In8 -0.00020 -0.00009 -0.00160
In9 0.00057 0.00138 -0.00081
In10 -0.00029 -0.00249 -0.00415

P7 moved by 0.01500 0.00000 0.00000
Li1 0.00003 -0.00076 -0.00126
Li2 0.00001 -0.00033 -0.00126
Li3 0.00218 -0.00046 0.00117
Li4 -0.00021 -0.00233 0.00019
Li5 0.02454 0.00123 0.00045
Li6 0.00037 0.00008 0.00089
Li7 -0.00034 0.00049 -0.00040
Li8 0.00336 0.00068 0.00000
Na1 0.00023 0.00014 -0.00004
Na2 -0.00007 -0.00025 0.00106
Na3 -0.00018 -0.00033 0.00001
Na4 0.00099 -0.00090 0.00113
Na5 0.00021 0.00095 0.00043
Na6 0.00682 0.00096 -0.00070
Na7 -0.00019 0.00168 0.00212
Na8 -0.00015 0.00086 -0.00044
P1 -0.00008 0.00021 0.00112
P2 0.00007 0.00301 0.00128
P3 -0.00063 0.00137 -0.00141
P4 -0.00020 0.00165 0.00011
P5 0.00003 0.00045 0.00030
P6 0.00808 0.00108 -0.00214
P7 -0.16176 0.00354 0.00370
P8 0.00757 -0.00018 0.00206
P9 0.00153 0.00003 -0.00095
P10 -0.00024 -0.00304 -0.00155
P11 -0.00038 -0.00028 -0.00067
P12 0.00089 -0.00225 -0.00089
Cu1 -0.00076 -0.00212 0.00053
Cu2 0.10328 -0.00420 -0.00258
Cu3 0.00014 -0.00025 0.00052
Cu4 -0.00004 0.00069 0.00005
Cu5 0.00070 0.00031 0.00021
Cu6 -0.00003 -0.00018 0.00001
Cu7 0.00004 -0.00044 -0.00102
Cu8 0.00144 -0.00099 -0.00305
Cu9 0.00002 0.00040 0.00025
Cu10 0.00056 -0.00032 0.00288
In1 0.00008 0.00037 -0.00012
In2 -0.00014 -0.00360 -0.00006
In3 0.00036 -0.00164 -0.00048
In4 0.00045 -0.00176 0.00160
In5 0.00002 0.00121 -0.00059
In6 0.00029 0.00265 0.00047
In7 0.00124 0.00103 -0.00042
In8 -0.00036 0.00032 -0.00155
In9 0.00056 0.00124 -0.00110
In10 -0.00032 0.00003 0.00016

P7 moved by -0.01500 0.00000 0.00000
Li1 -0.00003 -0.00076 -0.00131
Li2 0.00000 -0.00029 -0.00128
Li3 -0.00232 -0.00056 0.00131
Li4 -0.00005 -0.00236 0.00017
Li5 -0.02404 0.00063 0.00094
Li6 0.00032 0.00010 0.00096
Li7 -0.00043 0.00056 -0.00044
Li8 -0.00255 0.00019 0.00026
Na1 0.00017 0.00014 -0.00003
Na2 -0.00012 -0.00030 0.00111
Na3 -0.00016 -0.00035 0.00001
Na4 -0.00066 -0.00089 0.00111
Na5 0.00023 0.00095 0.00032
Na6 -0.00688 0.00103 -0.00090
Na7 -0.00023 0.00167 0.00209
Na8 -0.00017 0.00090 -0.00049
P1 0.00035 0.00011 0.00078
P2 -0.00015 0.00301 0.00130
P3 0.00132 0.00136 -0.00138
P4 -0.00001 0.00167 0.00010
P5 -0.00027 0.00050 0.00033
P6 -0.00688 0.00116 -0.00204
P7 0.16204 0.00241 0.00268
P8 -0.00683 -0.00033 0.00216
P9 -0.00098 -0.00003 -0.00094
P10 -0.00006 -0.00304 -0.00152
P11 -0.00016 -0.00020 -0.00058
P12 -0.00187 -0.00168 -0.00136
Cu1 0.00082 -0.00210 0.00043
Cu2 -0.10376 -0.00307 -0.00231
Cu3 0.00010 -0.00024 0.00052
Cu4 -0.00073 0.00079 0.00001
Cu5 0.00093 0.00002 0.00042
Cu6 -0.00152 0.00065 0.00029
Cu7 -0.00025 -0.00023 -0.00096
Cu8 -0.00206 -0.00087 -0.00232
Cu9 -0.00001 0.00033 0.00024
Cu10 -0.00066 -0.00036 0.00281
In1 -0.00014 0.00033 -0.00025
In2 -0.00031 -0.00362 -0.00004
In3 -0.00009 -0.00188 -0.00046
In4 -0.00089 -0.00171 0.00165
In5 0.00016 0.00110 -0.00044
In6 0.00000 0.00274 0.00045
In7 -0.00144 0.00111 -0.00079
In8 -0.00008 0.00025 -0.00158
In9 0.00064 0.00126 -0.00113
In10 -0.00031 -0.00008 0.00012

P7 moved by -0.00015 0.01500 0.00001
Li1 0.00000 -0.00085 -0.00148
Li2 -0.00004 -0.00050 -0.00136
Li3 -0.00004 0.00495 0.00783
Li4 -0.00013 -0.00234 0.00072
Li5 0.00000 0.01613 -0.00224
Li6 0.00036 0.00146 0.00186
Li7 -0.00039 0.00041 -0.00052
Li8 0.00061 0.01216 -0.00983
Na1 0.00020 -0.00024 0.00021
Na2 -0.00008 -0.00072 0.00129
Na3 -0.00016 -0.00063 -0.00022
Na4 0.00018 0.00274 -0.00081
Na5 0.00022 0.00150 0.00070
Na6 -0.00009 0.00327 -0.00188
Na7 -0.00021 0.00206 0.00267
Na8 -0.00016 0.00052 -0.00024
P1 0.00038 0.00046 0.00107
P2 -0.00005 0.00383 0.00105
P3 0.00034 0.00205 -0.00451
P4 -0.00009 0.00208 -0.00052
P5 -0.00017 0.00271 0.00126
P6 0.00047 0.01907 0.00919
P7 0.00228 -0.13471 -0.04264
P8 0.00051 0.00782 0.01130
P9 0.00029 0.00120 -0.00026
P10 -0.00016 -0.00298 -0.00129
P11 -0.00028 -0.00118 -0.00125
P12 -0.00042 0.00277 -0.00183
Cu1 0.00002 -0.00335 0.00137
Cu2 -0.00183 0.02335 0.00692
Cu3 0.00010 -0.00010 0.00078
Cu4 -0.00046 0.00208 -0.00001
Cu5 0.00098 0.00047 -0.00048
Cu6 -0.00145 0.00230 0.00025
Cu7 -0.00019 -0.00034 -0.00091
Cu8 -0.00053 0.03764 0.02425
Cu9 0.00002 0.00035 0.00015
Cu10 -0.00010 -0.00007 0.00221
In1 0.00006 -0.00202 0.00132
In2 -0.00023 -0.00480 0.00034
In3 0.00022 -0.00322 -0.00082
In4 -0.00019 -0.00101 -0.00120
In5 0.00017 0.00077 -0.00004
In6 0.00008 0.00183 0.00077
In7 -0.00010 0.00078 -0.00167
In8 -0.00016 -0.00020 -0.00110
In9 0.00062 0.00132 -0.00092
In10 -0.00038 0.00120 0.00053

P7 moved by 0.00015 -0.01500 -0.00001
Li1 0.00000 -0.00068 -0.00109
Li2 0.00005 -0.00012 -0.00119
Li3 -0.00010 -0.00614 -0.00571
Li4 -0.00013 -0.00236 -0.00035
Li5 0.00047 -0.01511 0.00366
Li6 0.00033 -0.00123 0.00000
Li7 -0.00039 0.00065 -0.00032
Li8 0.00023 -0.01077 0.00943
Na1 0.00020 0.00052 -0.00029
Na2 -0.00010 0.00018 0.00088
Na3 -0.00017 -0.00004 0.00024
Na4 0.00016 -0.00500 0.00322
Na5 0.00022 0.00040 0.00006
Na6 0.00003 -0.00119 -0.00019
Na7 -0.00021 0.00129 0.00153
Na8 -0.00017 0.00124 -0.00068
P1 -0.00009 -0.00016 0.00083
P2 -0.00002 0.00219 0.00155
P3 0.00035 0.00071 0.00174
P4 -0.00012 0.00125 0.00075
P5 -0.00007 -0.00180 -0.00067
P6 0.00073 -0.01684 -0.01341
P7 -0.00202 0.13512 0.04560
P8 0.00023 -0.00820 -0.00690
P9 0.00026 -0.00121 -0.00163
P10 -0.00014 -0.00311 -0.00177
P11 -0.00027 0.00072 0.00001
P12 -0.00056 -0.00674 -0.00042
Cu1 0.00004 -0.00085 -0.00045
Cu2 0.00140 -0.02682 -0.00982
Cu3 0.00013 -0.00040 0.00027
Cu4 -0.00031 -0.00063 0.00007
Cu5 0.00066 -0.00011 0.00110
Cu6 -0.00009 -0.00178 0.00005
Cu7 -0.00003 -0.00031 -0.00108
Cu8 -0.00011 -0.03704 -0.02709
Cu9 -0.00001 0.00037 0.00033
Cu10 0.00000 -0.00062 0.00350
In1 -0.00011 0.00274 -0.00174
In2 -0.00021 -0.00245 -0.00045
In3 0.00004 -0.00029 -0.00010
In4 -0.00024 -0.00249 0.00452
In5 0.00002 0.00154 -0.00099
In6 0.00022 0.00359 0.00015
In7 -0.00009 0.00137 0.00046
In8 -0.00029 0.00079 -0.00202
In9 0.00058 0.00116 -0.00131
In10 -0.00025 -0.00128 -0.00026

P7 moved by -0.00002 -0.00004 0.01500
Li1 0.00001 -0.00073 -0.00158
Li2 -0.00002 -0.00013 -0.00098
Li3 -0.00008 0.00458 0.01104
Li4 -0.00013 -0.00228 -0.00059
Li5 0.00043 0.00112 0.00348
Li6 0.00043 0.00114 0.00200
Li7 -0.00038 0.00077 -0.00068
Li8 0.00013 -0.00938 0.01162
Na1 0.00020 0.00016 0.00015
Na2 -0.00009 -0.00061 0.00158
Na3 -0.00016 -0.00042 -0.00033
Na4 0.00016 -0.00133 0.00315
Na5 0.00022 0.00025 -0.00029
Na6 0.00005 -0.00103 0.00808
Na7 -0.00021 0.00122 0.00152
Na8 -0.00017 0.00105 -0.00093
P1 0.00042 0.00055 0.00072
P2 -0.00004 0.00220 0.00028
P3 0.00036 -0.00158 0.00329
P4 -0.00009 0.00084 0.00076
P5 -0.00013 0.00073 0.00112
P6 0.00061 0.01322 -0.00033
P7 0.00093 -0.04296 -0.09733
P8 0.00033 0.00953 0.00928
P9 0.00026 0.00099 0.00021
P10 -0.00014 -0.00337 -0.00040
P11 -0.00030 0.00017 0.00077
P12 -0.00043 -0.00374 -0.00018
Cu1 -0.00002 -0.00281 0.00044
Cu2 -0.00091 0.00680 0.01814
Cu3 0.00011 -0.00017 0.00058
Cu4 -0.00047 0.00116 -0.00019
Cu5 0.00083 -0.00049 0.00060
Cu6 -0.00078 0.00018 0.00033
Cu7 -0.00004 -0.00042 -0.00105
Cu8 -0.00063 0.02310 0.02439
Cu9 0.00002 0.00040 -0.00007
Cu10 -0.00005 -0.00209 0.00402
In1 0.00004 -0.00074 0.00167
In2 -0.00024 -0.00110 0.00065
In3 0.00000 -0.00071 -0.00078
In4 -0.00023 -0.00160 0.00053
In5 0.00012 0.00138 -0.00089
In6 0.00013 0.00225 0.00020
In7 -0.00010 0.00254 -0.00239
In8 -0.00014 -0.00050 -0.00092
In9 0.00056 0.00190 -0.00078
In10 -0.00036 -0.00006 0.00010

P7 moved by 0.00002 0.00004 -0.01500
Li1 -0.00001 -0.00080 -0.00099
Li2 0.00003 -0.00050 -0.00157
Li3 -0.00007 -0.00619 -0.00928
Li4 -0.00013 -0.00240 0.00095
Li5 0.00007 -0.00065 -0.00201
Li6 0.00026 -0.00091 -0.00016
Li7 -0.00039 0.00028 -0.00016
Li8 0.00070 0.01097 -0.01194
Na1 0.00020 0.00012 -0.00023
Na2 -0.00009 0.00007 0.00058
Na3 -0.00017 -0.00025 0.00036
Na4 0.00017 -0.00053 -0.00092
Na5 0.00023 0.00163 0.00104
Na6 -0.00011 0.00298 -0.00965
Na7 -0.00021 0.00213 0.00269
Na8 -0.00016 0.00070 0.00000
P1 -0.00014 -0.00024 0.00119
P2 -0.00004 0.00382 0.00231
P3 0.00033 0.00429 -0.00602
P4 -0.00012 0.00248 -0.00053
P5 -0.00011 0.00021 -0.00050
P6 0.00060 -0.01081 -0.00375
P7 -0.00060 0.04446 0.10072
P8 0.00042 -0.00990 -0.00501
P9 0.00029 -0.00101 -0.00211
P10 -0.00016 -0.00272 -0.00270
P11 -0.00025 -0.00064 -0.00202
P12 -0.00055 -0.00026 -0.00205
Cu1 0.00007 -0.00142 0.00051
Cu2 0.00039 -0.01044 -0.02029
Cu3 0.00012 -0.00032 0.00047
Cu4 -0.00030 0.00029 0.00025
Cu5 0.00080 0.00084 0.00002
Cu6 -0.00076 0.00030 -0.00004
Cu7 -0.00017 -0.00024 -0.00094
Cu8 -0.00001 -0.02302 -0.02856
Cu9 -0.00001 0.00033 0.00055
Cu10 -0.00005 0.00139 0.00169
In1 -0.00010 0.00144 -0.00207
In2 -0.00020 -0.00614 -0.00075
In3 0.00026 -0.00280 -0.00014
In4 -0.00020 -0.00188 0.00279
In5 0.00006 0.00092 -0.00015
In6 0.00016 0.00314 0.00072
In7 -0.00009 -0.00039 0.00120
In8 -0.00031 0.00109 -0.00219
In9 0.00064 0.00061 -0.00145
In10 -0.00027 0.00001 0.00018

P8 moved by 0.01500 0.00000 0.00000
Li1 0.00000 -0.00077 -0.00132
Li2 0.00018 -0.00026 -0.00132
Li3 0.00022 -0.00053 0.00126
Li4 -0.00014 -0.00236 0.00015
Li5 0.00191 0.00028 0.00091
Li6 0.01931 -0.00155 0.00079
Li7 -0.00034 0.00054 -0.00043
Li8 0.00055 0.00042 0.00005
Na1 0.00036 0.00015 -0.00004
Na2 0.00005 0.00002 0.00116
Na3 -0.00036 -0.00028 0.00003
Na4 0.00019 -0.00089 0.00110
Na5 0.00437 0.00087 0.00049
Na6 0.00054 0.00109 -0.00111
Na7 -0.00020 0.00164 0.00208
Na8 -0.00011 0.00092 -0.00046
P1 0.00285 0.00240 -0.00027
P2 0.00000 0.00299 0.00130
P3 0.00067 0.00135 -0.00134
P4 0.00007 0.00169 0.00012
P5 -0.00021 0.00044 0.00025
P6 0.00129 0.00138 -0.00214
P7 0.00737 0.00159 0.00192
P8 -0.12734 -0.00334 0.01011
P9 0.00622 0.00038 -0.00086
P10 -0.00085 -0.00314 -0.00202
P11 -0.00036 -0.00019 -0.00061
P12 -0.00075 -0.00169 -0.00104
Cu1 0.00003 -0.00223 0.00051
Cu2 -0.00094 -0.00176 -0.00133
Cu3 0.00004 -0.00025 0.00052
Cu4 -0.00018 0.00075 0.00024
Cu5 0.00192 0.00050 0.00049
Cu6 0.00260 0.00481 -0.00637
Cu7 -0.00006 -0.00078 -0.00075
Cu8 0.07622 -0.00427 -0.00322
Cu9 0.00019 0.00037 0.00022
Cu10 -0.00012 -0.00036 0.00292
In1 0.00002 0.00039 -0.00024
In2 -0.00033 -0.00360 -0.00006
In3 0.00007 -0.00186 -0.00051
In4 -0.00017 -0.00165 0.00178
In5 0.00026 0.00113 -0.00043
In6 0.00003 0.00277 0.00054
In7 0.00500 0.00128 -0.00061
In8 -0.00018 0.00034 -0.00153
In9 0.00042 0.00133 -0.00105
In10 -0.00034 -0.00008 0.00014

P8 moved by -0.01500 0.00000 0.00000
Li1 0.00000 -0.00076 -0.00128
Li2 -0.00017 -0.00038 -0.00122
Li3 -0.00037 -0.00053 0.00127
Li4 -0.00012 -0.00233 0.00019
Li5 -0.00141 0.00030 0.00062
Li6 -0.01869 0.00274 0.00117
Li7 -0.00043 0.00052 -0.00046
Li8 0.00026 0.00055 0.00014
Na1 0.00004 0.00011 -0.00004
Na2 -0.00024 -0.00059 0.00103
Na3 0.00003 -0.00040 -0.00004
Na4 0.00015 -0.00091 0.00112
Na5 -0.00392 0.00093 0.00042
Na6 -0.00061 0.00106 -0.00090
Na7 -0.00023 0.00170 0.00210
Na8 -0.00021 0.00084 -0.00044
P1 -0.00260 -0.00203 0.00212
P2 -0.00008 0.00303 0.00128
P3 0.00002 0.00133 -0.00140
P4 -0.00028 0.00163 0.00013
P5 -0.00003 0.00043 0.00037
P6 -0.00009 0.00105 -0.00199
P7 -0.00703 0.00116 0.00199
P8 0.12830 0.00470 -0.00318
P9 -0.00567 -0.00027 -0.00092
P10 0.00056 -0.00295 -0.00093
P11 -0.00018 -0.00026 -0.00060
P12 -0.00024 -0.00229 -0.00120
Cu1 0.00003 -0.00197 0.00043
Cu2 0.00042 -0.00166 -0.00115
Cu3 0.00019 -0.00024 0.00051
Cu4 -0.00059 0.00072 -0.00020
Cu5 -0.00029 -0.00015 0.00014
Cu6 -0.00428 -0.00451 0.00686
Cu7 -0.00015 0.00011 -0.00123
Cu8 -0.07683 0.00018 -0.00472
Cu9 -0.00018 0.00035 0.00026
Cu10 0.00002 -0.00028 0.00278
In1 -0.00008 0.00035 -0.00019
In2 -0.00011 -0.00360 -0.00005
In3 0.00019 -0.00166 -0.00038
In4 -0.00027 -0.00179 0.00162
In5 -0.00007 0.00112 -0.00056
In6 0.00026 0.00268 0.00042
In7 -0.00521 0.00065 -0.00110
In8 -0.00027 0.00028 -0.00162
In9 0.00077 0.00109 -0.00123
In10 -0.00028 -0.00003 0.00009

P8 moved by -0.00015 0.01500 0.00001
Li1 -0.00001 -0.00081 -0.00125
Li2 0.00004 -0.00070 -0.00125
Li3 -0.00008 -0.00085 0.00107
Li4 -0.00013 -0.00253 0.00051
Li5 0.00028 0.00245 0.00636
Li6 -0.00205 0.01408 0.00237
Li7 -0.00040 0.00183 -0.00168
Li8 0.00035 0.00096 0.00007
Na1 0.00021 -0.00106 0.00019
Na2 -0.00020 -0.00323 0.00143
Na3 -0.00015 -0.00145 -0.00136
Na4 0.00017 -0.00131 0.00096
Na5 0.00011 0.00385 -0.00123
Na6 -0.00014 0.01282 -0.00166
Na7 -0.00022 0.00149 0.00274
Na8 -0.00017 0.00110 -0.00045
P1 0.00256 0.00756 -0.00568
P2 -0.00006 0.00397 0.00141
P3 0.00030 0.00373 -0.00171
P4 -0.00010 0.00286 0.00002
P5 -0.00010 0.00055 0.00087
P6 0.00059 0.00201 -0.00259
P7 0.00017 0.00937 0.01169
P8 -0.00254 -0.10968 -0.01507
P9 0.00028 0.00362 0.00496
P10 -0.00021 -0.00551 -0.00482
P11 -0.00028 0.00002 -0.00056
P12 -0.00016 -0.00145 -0.00015
Cu1 0.00008 -0.00213 0.00044
Cu2 -0.00021 -0.00214 -0.00029
Cu3 0.00012 -0.00020 0.00054
Cu4 -0.00001 0.00111 -0.00001
Cu5 0.00023 0.00062 -0.00021
Cu6 0.00236 0.02349 -0.02321
Cu7 -0.00036 0.00213 -0.00153
Cu8 -0.00080 0.01400 0.00711
Cu9 0.00002 0.00005 0.00013
Cu10 0.00004 -0.00063 0.00304
In1 -0.00001 -0.00021 -0.00050
In2 -0.00021 -0.00492 -0.00045
In3 0.00015 -0.00107 0.00007
In4 -0.00023 -0.00132 0.00170
In5 0.00014 0.00096 -0.00031
In6 0.00014 0.00298 0.00059
In7 0.00046 0.02197 0.02009
In8 -0.00024 0.00039 -0.00178
In9 0.00057 0.00169 -0.00084
In10 -0.00029 -0.00038 0.00027

P8 moved by 0.00015 -0.01500 -0.00001
Li1 0.00001 -0.00072 -0.00134
Li2 -0.00002 0.00007 -0.00128
Li3 -0.00006 -0.00021 0.00147
Li4 -0.00013 -0.00216 -0.00018
Li5 0.00022 -0.00195 -0.00501
Li6 0.00265 -0.01358 -0.00037
Li7 -0.00037 -0.00075 0.00078
Li8 0.00046 -0.00001 0.00014
Na1 0.00019 0.00132 -0.00027
Na2 0.00002 0.00263 0.00077
Na3 -0.00019 0.00075 0.00133
Na4 0.00016 -0.00047 0.00127
Na5 0.00034 -0.00193 0.00199
Na6 0.00008 -0.01158 -0.00041
Na7 -0.00021 0.00185 0.00143
Na8 -0.00015 0.00067 -0.00046
P1 -0.00228 -0.00713 0.00749
P2 -0.00001 0.00204 0.00116
P3 0.00039 -0.00106 -0.00101
P4 -0.00011 0.00047 0.00024
P5 -0.00014 0.00031 -0.00023
P6 0.00061 0.00041 -0.00154
P7 0.00016 -0.00664 -0.00779
P8 0.00299 0.10852 0.02044
P9 0.00028 -0.00349 -0.00664
P10 -0.00009 -0.00056 0.00182
P11 -0.00027 -0.00046 -0.00064
P12 -0.00083 -0.00256 -0.00209
Cu1 -0.00002 -0.00207 0.00048
Cu2 -0.00031 -0.00129 -0.00221
Cu3 0.00011 -0.00030 0.00049
Cu4 -0.00075 0.00034 0.00005
Cu5 0.00141 -0.00028 0.00086
Cu6 -0.00359 -0.02225 0.02205
Cu7 0.00014 -0.00275 -0.00047
Cu8 0.00021 -0.01535 -0.01255
Cu9 -0.00001 0.00067 0.00035
Cu10 -0.00014 -0.00002 0.00265
In1 -0.00004 0.00096 0.00007
In2 -0.00023 -0.00227 0.00034
In3 0.00011 -0.00244 -0.00095
In4 -0.00021 -0.00212 0.00171
In5 0.00004 0.00131 -0.00069
In6 0.00016 0.00247 0.00036
In7 -0.00064 -0.01962 -0.02074
In8 -0.00021 0.00024 -0.00136
In9 0.00063 0.00074 -0.00143
In10 -0.00034 0.00027 -0.00004

P8 moved by -0.00002 -0.00004 0.01500
Li1 0.00001 -0.00064 -0.00160
Li2 0.00007 -0.00012 -0.00088
Li3 -0.00008 -0.00015 0.00086
Li4 -0.00014 -0.00239 -0.00004
Li5 0.00046 0.00351 0.00918
Li6 0.00043 0.00215 0.00370
Li7 -0.00037 0.00050 -0.00188
Li8 0.00036 0.00068 0.00059
Na1 0.00021 -0.00049 0.00023
Na2 -0.00011 -0.00002 0.00243
Na3 -0.00016 -0.00126 -0.00128
Na4 0.00017 -0.00117 0.00166
Na5 0.00029 -0.00205 0.00420
Na6 -0.00008 0.00168 0.00095
Na7 -0.00021 0.00225 0.00153
Na8 -0.00018 0.00073 -0.00069
P1 -0.00027 -0.00280 0.00335
P2 -0.00002 0.00267 0.00035
P3 0.00030 -0.00056 -0.00144
P4 -0.00010 0.00152 0.00079
P5 -0.00018 0.00041 0.00180
P6 0.00046 0.00089 -0.00166
P7 0.00012 0.01043 0.00913
P8 0.00701 -0.01896 -0.13413
P9 0.00030 0.00378 0.00156
P10 -0.00020 -0.00207 0.00826
P11 -0.00029 -0.00001 0.00032
P12 -0.00095 -0.00286 0.00435
Cu1 0.00006 -0.00181 0.00053
Cu2 -0.00005 -0.00132 -0.00061
Cu3 0.00012 0.00006 0.00048
Cu4 -0.00051 0.00040 0.00001
Cu5 0.00122 -0.00156 0.00332
Cu6 -0.00609 -0.02562 0.03227
Cu7 0.00001 -0.00143 -0.00021
Cu8 -0.00123 0.01233 0.01344
Cu9 0.00000 0.00052 0.00026
Cu10 -0.00017 -0.00040 0.00237
In1 0.00000 0.00066 0.00075
In2 -0.00020 -0.00270 0.00021
In3 -0.00012 -0.00148 -0.00034
In4 -0.00021 -0.00135 0.00149
In5 0.00010 0.00108 -0.00080
In6 0.00024 0.00222 0.00067
In7 -0.00004 0.02520 0.03938
In8 -0.00029 0.00042 -0.00150
In9 0.00064 -0.00055 -0.00291
In10 -0.00032 -0.00027 -0.00043

P8 moved by 0.00002 0.00004 -0.01500
Li1 -0.00001 -0.00089 -0.00099
Li2 -0.00006 -0.00050 -0.00165
Li3 -0.00006 -0.00091 0.00167
Li4 -0.00012 -0.00231 0.00039
Li5 0.00004 -0.00337 -0.00847
Li6 0.00028 -0.00220 -0.00172
Li7 -0.00040 0.00057 0.00097
Li8 0.00046 0.00028 -0.00042
Na1 0.00019 0.00073 -0.00029
Na2 -0.00007 -0.00056 -0.00020
Na3 -0.00017 0.00056 0.00124
Na4 0.00017 -0.00062 0.00056
Na5 0.00015 0.00387 -0.00329
Na6 0.00002 0.00047 -0.00299
Na7 -0.00021 0.00111 0.00266
Na8 -0.00014 0.00104 -0.00022
P1 0.00053 0.00315 -0.00145
P2 -0.00005 0.00334 0.00221
P3 0.00038 0.00326 -0.00131
P4 -0.00011 0.00182 -0.00053
P5 -0.00005 0.00047 -0.00118
P6 0.00075 0.00152 -0.00245
P7 0.00024 -0.00772 -0.00516
P8 -0.00674 0.01571 0.13859
P9 0.00024 -0.00354 -0.00327
P10 -0.00010 -0.00401 -0.01095
P11 -0.00026 -0.00044 -0.00151
P12 -0.00003 -0.00111 -0.00677
Cu1 0.00000 -0.00239 0.00040
Cu2 -0.00048 -0.00211 -0.00187
Cu3 0.00012 -0.00055 0.00055
Cu4 -0.00026 0.00105 0.00003
Cu5 0.00042 0.00193 -0.00272
Cu6 0.00503 0.02805 -0.03408
Cu7 -0.00023 0.00079 -0.00180
Cu8 0.00056 -0.01421 -0.01859
Cu9 0.00001 0.00021 0.00023
Cu10 0.00007 -0.00024 0.00332
In1 -0.00006 0.00011 -0.00117
In2 -0.00024 -0.00451 -0.00032
In3 0.00038 -0.00204 -0.00056
In4 -0.00023 -0.00211 0.00191
In5 0.00008 0.00119 -0.00021
In6 0.00006 0.00323 0.00027
In7 -0.00017 -0.02141 -0.03847
In8 -0.00016 0.00020 -0.00164
In9 0.00056 0.00293 0.00062
In10 -0.00031 0.00017 0.00065

P9 moved by 0.01500 0.00000 0.00000
Li1 0.00001 -0.00075 -0.00128
Li2 0.00008 -0.00032 -0.00133
Li3 -0.00003 -0.00052 0.00128
Li4 -0.00019 -0.00231 0.00017
Li5 0.00035 0.00025 0.00075
Li6 0.00256 0.00016 0.00105
Li7 0.00232 0.00052 -0.00054
Li8 0.00045 0.00047 0.00011
Na1 0.00222 0.00009 -0.00005
Na2 0.00674 0.00122 -0.00229
Na3 0.01192 0.00121 0.00193
Na4 0.00014 -0.00088 0.00110
Na5 -0.00066 0.00097 0.00033
Na6 0.00008 0.00106 -0.00104
Na7 -0.00005 0.00169 0.00211
Na8 -0.00017 0.00087 -0.00045
P1 -0.00065 0.00039 0.00127
P2 0.00052 0.00304 0.00127
P3 0.00048 0.00131 -0.00136
P4 0.00089 0.00172 0.00015
P5 -0.00013 0.00036 0.00007
P6 0.00070 0.00120 -0.00209
P7 0.00142 0.00143 0.00198
P8 0.00632 -0.00017 0.00219
P9 -0.11157 -0.00530 -0.00001
P10 0.00570 -0.00302 -0.00140
P11 0.00075 -0.00027 -0.00060
P12 -0.00054 -0.00197 -0.00117
Cu1 0.00003 -0.00210 0.00048
Cu2 -0.00039 -0.00172 -0.00125
Cu3 -0.00015 -0.00025 0.00050
Cu4 -0.00048 0.00072 0.00006
Cu5 0.00077 0.00009 0.00027
Cu6 -0.00098 0.00016 0.00007
Cu7 -0.00007 -0.00032 -0.00103
Cu8 -0.00161 -0.00081 -0.00246
Cu9 -0.00082 0.00037 0.00022
Cu10 -0.00001 -0.00029 0.00283
In1 0.00005 0.00038 -0.00022
In2 -0.00024 -0.00358 -0.00007
In3 0.00011 -0.00176 -0.00043
In4 -0.00011 -0.00173 0.00167
In5 0.00013 0.00116 -0.00042
In6 0.00007 0.00268 0.00057
In7 0.07424 0.00310 -0.00028
In8 -0.00025 0.00033 -0.00159
In9 0.00051 0.00117 -0.00115
In10 -0.00046 -0.00004 0.00010

P9 moved by -0.01500 0.00000 0.00000
Li1 -0.00001 -0.00078 -0.00130
Li2 -0.00007 -0.00031 -0.00122
Li3 -0.00011 -0.00053 0.00128
Li4 -0.00007 -0.00238 0.00017
Li5 0.00015 0.00025 0.00072
Li6 -0.00187 -0.00002 0.00087
Li7 -0.00309 0.00060 -0.00044
Li8 0.00036 0.00049 0.00010
Na1 -0.00183 0.00014 -0.00003
Na2 -0.00689 -0.00159 0.00406
Na3 -0.01222 -0.00146 -0.00141
Na4 0.00019 -0.00090 0.00112
Na5 0.00110 0.00095 0.00036
Na6 -0.00014 0.00102 -0.00103
Na7 -0.00038 0.00166 0.00208
Na8 -0.00015 0.00090 -0.00045
P1 0.00091 -0.00006 0.00062
P2 -0.00060 0.00298 0.00131
P3 0.00021 0.00139 -0.00137
P4 -0.00111 0.00162 0.00010
P5 -0.00011 0.00050 0.00052
P6 0.00050 0.00122 -0.00205
P7 -0.00109 0.00137 0.00200
P8 -0.00557 -0.00029 0.00211
P9 0.11217 0.00874 -0.00152
P10 -0.00600 -0.00312 -0.00161
P11 -0.00130 -0.00018 -0.00061
P12 -0.00044 -0.00198 -0.00109
Cu1 0.00003 -0.00210 0.00045
Cu2 -0.00012 -0.00171 -0.00124
Cu3 0.00039 -0.00025 0.00054
Cu4 -0.00029 0.00073 -0.00002
Cu5 0.00086 0.00026 0.00036
Cu6 -0.00056 0.00032 0.00025
Cu7 -0.00014 -0.00035 -0.00095
Cu8 0.00098 -0.00079 -0.00262
Cu9 0.00084 0.00032 0.00029
Cu10 -0.00009 -0.00035 0.00286
In1 -0.00010 0.00038 -0.00021
In2 -0.00020 -0.00363 -0.00005
In3 0.00016 -0.00177 -0.00046
In4 -0.00033 -0.00172 0.00173
In5 0.00005 0.00111 -0.00057
In6 0.00023 0.00277 0.00039
In7 -0.07452 -0.00492 -0.00144
In8 -0.00020 0.00029 -0.00156
In9 0.00068 0.00127 -0.00112
In10 -0.00016 -0.00007 0.00014

P9 moved by -0.00015 0.01500 0.00001
Li1 0.00002 -0.00070 -0.00246
Li2 0.00002 -0.00022 0.00043
Li3 -0.00007 -0.00083 0.00120
Li4 -0.00013 -0.00353 0.00000
Li5 0.00028 -0.00007 -0.00085
Li6 0.00007 0.00653 0.00522
Li7 -0.00050 0.00977 -0.00744
Li8 0.00040 0.00075 -0.00002
Na1 0.00003 0.00230 -0.00062
Na2 0.00155 0.00291 0.00149
Na3 0.00120 0.00414 0.00356
Na4 0.00017 -0.00174 0.00172
Na5 0.00022 -0.00114 -0.00004
Na6 -0.00003 -0.00018 -0.00049
Na7 -0.00021 0.00014 0.00134
Na8 -0.00018 0.00119 -0.00051
P1 0.00028 -0.00047 -0.00223
P2 0.00005 0.00561 -0.00268
P3 0.00034 0.00343 -0.00143
P4 -0.00002 0.00555 0.00195
P5 -0.00018 0.00057 0.00352
P6 0.00057 0.00165 -0.00258
P7 0.00018 0.00261 0.00301
P8 0.00064 0.00333 0.00576
P9 -0.00562 -0.11257 -0.00655
P10 -0.00021 0.00294 -0.00668
P11 -0.00029 0.00137 -0.00190
P12 -0.00064 -0.00260 -0.00123
Cu1 0.00006 -0.00207 0.00001
Cu2 -0.00024 -0.00169 -0.00120
Cu3 0.00009 0.00000 0.00041
Cu4 -0.00046 0.00061 -0.00050
Cu5 0.00076 0.00041 0.00043
Cu6 -0.00069 0.00013 0.00000
Cu7 -0.00015 -0.00068 -0.00067
Cu8 -0.00037 -0.00077 -0.00322
Cu9 0.00002 0.00016 0.00192
Cu10 -0.00005 -0.00049 0.00309
In1 0.00003 0.00124 0.00222
In2 -0.00024 -0.00519 0.00021
In3 0.00011 -0.00155 -0.00047
In4 -0.00023 -0.00129 0.00219
In5 0.00009 -0.00011 -0.00166
In6 0.00018 0.00396 0.00039
In7 0.00311 0.07359 0.00497
In8 -0.00021 0.00048 -0.00130
In9 0.00055 0.00281 0.00134
In10 -0.00028 -0.00030 0.00035

P9 moved by 0.00015 -0.01500 -0.00001
Li1 -0.00001 -0.00083 -0.00013
Li2 -0.00001 -0.00042 -0.00294
Li3 -0.00007 -0.00022 0.00135
Li4 -0.00013 -0.00117 0.00034
Li5 0.00022 0.00058 0.00231
Li6 0.00062 -0.00647 -0.00355
Li7 -0.00027 -0.00886 0.00689
Li8 0.00042 0.00022 0.00022
Na1 0.00035 -0.00158 0.00045
Na2 -0.00172 -0.00347 0.00065
Na3 -0.00151 -0.00478 -0.00340
Na4 0.00017 -0.00005 0.00050
Na5 0.00022 0.00307 0.00074
Na6 -0.00003 0.00225 -0.00158
Na7 -0.00021 0.00320 0.00284
Na8 -0.00014 0.00058 -0.00039
P1 -0.00001 0.00079 0.00410
P2 -0.00013 0.00043 0.00523
P3 0.00035 -0.00071 -0.00130
P4 -0.00019 -0.00218 -0.00168
P5 -0.00006 0.00030 -0.00289
P6 0.00063 0.00078 -0.00156
P7 0.00015 0.00020 0.00099
P8 0.00011 -0.00379 -0.00158
P9 0.00622 0.11392 0.00477
P10 -0.00009 -0.00913 0.00382
P11 -0.00026 -0.00181 0.00069
P12 -0.00034 -0.00137 -0.00104
Cu1 0.00000 -0.00214 0.00092
Cu2 -0.00028 -0.00175 -0.00130
Cu3 0.00014 -0.00054 0.00059
Cu4 -0.00031 0.00084 0.00054
Cu5 0.00087 -0.00006 0.00020
Cu6 -0.00085 0.00034 0.00033
Cu7 -0.00007 0.00001 -0.00131
Cu8 -0.00026 -0.00079 -0.00184
Cu9 -0.00001 0.00055 -0.00143
Cu10 -0.00005 -0.00016 0.00260
In1 -0.00009 -0.00047 -0.00264
In2 -0.00021 -0.00203 -0.00032
In3 0.00016 -0.00198 -0.00042
In4 -0.00021 -0.00217 0.00122
In5 0.00009 0.00237 0.00066
In6 0.00012 0.00149 0.00054
In7 -0.00337 -0.07294 -0.00658
In8 -0.00024 0.00013 -0.00185
In9 0.00064 -0.00038 -0.00362
In10 -0.00035 0.00019 -0.00012

P9 moved by -0.00002 -0.00004 0.01500
Li1 0.00001 -0.00102 -0.00149
Li2 0.00000 0.00036 -0.00177
Li3 -0.00008 -0.00053 0.00104
Li4 -0.00013 -0.00254 0.00044
Li5 0.00028 -0.00006 -0.00066
Li6 -0.00013 0.00244 0.00663
Li7 -0.00036 -0.00540 0.00917
Li8 0.00040 0.00046 -0.00016
Na1 0.00020 -0.00066 0.00130
Na2 -0.00286 -0.00251 0.01073
Na3 0.00139 0.00509 0.00951
Na4 0.00017 -0.00093 0.00100
Na5 0.00022 0.00072 0.00214
Na6 -0.00004 0.00018 -0.00080
Na7 -0.00022 0.00221 0.00255
Na8 -0.00016 0.00100 -0.00072
P1 0.00018 -0.00116 0.00793
P2 -0.00007 0.00192 0.00179
P3 0.00034 0.00150 -0.00205
P4 -0.00010 0.00249 -0.00004
P5 -0.00014 0.00143 0.00374
P6 0.00058 0.00102 -0.00161
P7 0.00016 0.00210 0.00317
P8 0.00039 0.00556 0.00457
P9 0.00111 -0.00534 -0.06180
P10 -0.00019 -0.00741 0.00117
P11 -0.00028 -0.00117 0.00104
P12 -0.00042 -0.00187 -0.00074
Cu1 0.00004 -0.00221 0.00036
Cu2 -0.00021 -0.00161 -0.00085
Cu3 0.00013 -0.00028 0.00052
Cu4 -0.00020 0.00098 0.00067
Cu5 0.00092 -0.00039 0.00048
Cu6 -0.00088 0.00003 -0.00031
Cu7 0.00012 -0.00005 -0.00127
Cu8 -0.00035 0.00004 -0.00279
Cu9 -0.00001 -0.00024 -0.00034
Cu10 -0.00003 -0.00031 0.00277
In1 -0.00008 0.00085 -0.00031
In2 -0.00021 -0.00382 0.00096
In3 0.00018 -0.00169 -0.00092
In4 -0.00021 -0.00160 0.00230
In5 0.00007 0.00056 -0.00241
In6 0.00026 0.00370 0.00114
In7 0.00017 0.00758 0.00979
In8 -0.00027 0.00062 -0.00208
In9 0.00059 0.00044 -0.00288
In10 -0.00029 -0.00046 -0.00091

P9 moved by 0.00002 0.00004 -0.01500
Li1 -0.00001 -0.00051 -0.00110
Li2 0.00001 -0.00099 -0.00077
Li3 -0.00006 -0.00052 0.00150
Li4 -0.00013 -0.00216 -0.00010
Li5 0.00022 0.00057 0.00211
Li6 0.00083 -0.00272 -0.00536
Li7 -0.00041 0.00588 -0.00942
Li8 0.00041 0.00050 0.00035
Na1 0.00020 0.00090 -0.00134
Na2 0.00279 0.00214 -0.00885
Na3 -0.00168 -0.00552 -0.00942
Na4 0.00017 -0.00086 0.00122
Na5 0.00022 0.00120 -0.00145
Na6 -0.00003 0.00189 -0.00127
Na7 -0.00021 0.00113 0.00163
Na8 -0.00017 0.00077 -0.00019
P1 0.00008 0.00151 -0.00609
P2 -0.00001 0.00409 0.00079
P3 0.00035 0.00120 -0.00068
P4 -0.00011 0.00086 0.00029
P5 -0.00010 -0.00055 -0.00311
P6 0.00062 0.00141 -0.00252
P7 0.00018 0.00074 0.00085
P8 0.00036 -0.00602 -0.00028
P9 -0.00078 0.00530 0.05993
P10 -0.00011 0.00130 -0.00419
P11 -0.00026 0.00073 -0.00227
P12 -0.00056 -0.00209 -0.00152
Cu1 0.00002 -0.00200 0.00057
Cu2 -0.00031 -0.00184 -0.00164
Cu3 0.00011 -0.00023 0.00051
Cu4 -0.00057 0.00047 -0.00063
Cu5 0.00071 0.00075 0.00014
Cu6 -0.00066 0.00044 0.00062
Cu7 -0.00034 -0.00062 -0.00072
Cu8 -0.00029 -0.00161 -0.00228
Cu9 0.00003 0.00096 0.00083
Cu10 -0.00007 -0.00034 0.00293
In1 0.00003 -0.00010 -0.00012
In2 -0.00023 -0.00339 -0.00106
In3 0.00008 -0.00182 0.00004
In4 -0.00022 -0.00185 0.00110
In5 0.00011 0.00171 0.00140
In6 0.00004 0.00175 -0.00022
In7 -0.00033 -0.00480 -0.01091
In8 -0.00018 0.00001 -0.00107
In9 0.00060 0.00201 0.00063
In10 -0.00033 0.00036 0.00115

P10 moved by 0.01500 0.00000 0.00000
Li1 -0.00002 -0.00076 -0.00131
Li2 -0.00001 -0.00030 -0.00128
Li3 -0.00010 -0.00051 0.00128
Li4 -0.00011 -0.00234 0.00017
Li5 0.00020 0.00026 0.00074
Li6 0.00043 0.00003 0.00094
Li7 0.00178 0.00080 -0.00048
Li8 0.00061 0.00050 0.00009
Na1 0.00046 0.00017 -0.00003
Na2 -0.00027 -0.00025 0.00104
Na3 -0.00037 -0.00033 0.00000
Na4 0.00017 -0.00089 0.00112
Na5 0.01028 0.00092 0.00020
Na6 0.00003 0.00104 -0.00103
Na7 -0.00054 0.00165 0.00210
Na8 0.00008 0.00087 -0.00042
P1 0.00002 0.00016 0.00087
P2 0.00002 0.00303 0.00129
P3 0.00074 0.00136 -0.00136
P4 0.00003 0.00165 0.00012
P5 0.00011 0.00054 0.00022
P6 0.00056 0.00121 -0.00207
P7 0.00008 0.00140 0.00201
P8 -0.00033 -0.00028 0.00211
P9 0.00612 0.00007 -0.00098
P10 -0.09591 -0.00228 -0.00221
P11 0.00551 -0.00035 -0.00064
P12 -0.00058 -0.00194 -0.00114
Cu1 0.00003 -0.00211 0.00046
Cu2 -0.00023 -0.00174 -0.00125
Cu3 0.00013 -0.00024 0.00053
Cu4 -0.00045 0.00073 0.00002
Cu5 0.00076 0.00016 0.00039
Cu6 -0.00098 0.00035 0.00012
Cu7 -0.00019 -0.00033 -0.00098
Cu8 -0.00017 -0.00078 -0.00251
Cu9 0.06828 -0.00034 0.00130
Cu10 0.00111 -0.00031 0.00278
In1 0.00000 0.00040 -0.00016
In2 -0.00037 -0.00360 -0.00004
In3 -0.00010 -0.00191 -0.00046
In4 0.00036 -0.00171 0.00170
In5 -0.00001 0.00107 -0.00053
In6 0.00143 0.00268 0.00055
In7 0.00434 0.00088 -0.00048
In8 0.00038 0.00042 -0.00157
In9 -0.00219 0.00093 -0.00131
In10 -0.00110 0.00004 0.00009

P10 moved by -0.01500 0.00000 0.00000
Li1 0.00003 -0.00077 -0.00127
Li2 0.00002 -0.00033 -0.00126
Li3 -0.00004 -0.00054 0.00127
Li4 -0.00015 -0.00236 0.00015
Li5 0.00029 0.00024 0.00073
Li6 0.00026 0.00008 0.00093
Li7 -0.00255 0.00057 -0.00040
Li8 0.00020 0.00046 0.00012
Na1 -0.00006 0.00009 -0.00005
Na2 0.00009 -0.00030 0.00114
Na3 0.00004 -0.00037 -0.00002
Na4 0.00017 -0.00090 0.00110
Na5 -0.00984 0.00084 -0.00001
Na6 -0.00009 0.00104 -0.00104
Na7 0.00011 0.00185 0.00207
Na8 -0.00040 0.00091 -0.00047
P1 0.00024 0.00018 0.00097
P2 -0.00010 0.00299 0.00129
P3 -0.00005 0.00133 -0.00136
P4 -0.00024 0.00169 0.00014
P5 -0.00035 0.00033 0.00038
P6 0.00064 0.00121 -0.00207
P7 0.00026 0.00142 0.00198
P8 0.00108 -0.00014 0.00221
P9 -0.00557 0.00007 -0.00092
P10 0.09563 -0.00183 -0.00330
P11 -0.00605 -0.00023 -0.00058
P12 -0.00041 -0.00202 -0.00112
Cu1 0.00003 -0.00209 0.00046
Cu2 -0.00029 -0.00170 -0.00124
Cu3 0.00011 -0.00026 0.00051
Cu4 -0.00032 0.00073 0.00002
Cu5 0.00087 0.00019 0.00023
Cu6 -0.00056 0.00013 0.00020
Cu7 -0.00002 -0.00033 -0.00100
Cu8 -0.00046 -0.00079 -0.00255
Cu9 -0.06829 -0.00075 0.00203
Cu10 -0.00121 -0.00032 0.00290
In1 -0.00005 0.00036 -0.00027
In2 -0.00008 -0.00361 -0.00007
In3 0.00037 -0.00161 -0.00043
In4 -0.00079 -0.00175 0.00170
In5 0.00019 0.00118 -0.00047
In6 -0.00113 0.00278 0.00042
In7 -0.00453 0.00092 -0.00048
In8 -0.00083 0.00018 -0.00146
In9 0.00339 0.00141 -0.00132
In10 0.00048 -0.00014 0.00023

P10 moved by -0.00015 0.01500 0.00001
Li1 0.00000 -0.00105 -0.00119
Li2 0.00001 -0.00039 -0.00125
Li3 -0.00007 -0.00091 0.00167
Li4 -0.00013 -0.00305 0.00014
Li5 0.00026 0.00016 0.00070
Li6 0.00040 0.00095 0.00201
Li7 -0.00027 0.00589 -0.00118
Li8 0.00042 0.00073 0.00011
Na1 0.00022 -0.00128 -0.00009
Na2 -0.00008 -0.00070 0.00272
Na3 -0.00017 -0.00114 -0.00105
Na4 0.00017 -0.00114 0.00079
Na5 0.00018 0.00277 0.00259
Na6 -0.00003 0.00100 -0.00197
Na7 -0.00036 0.02403 0.00520
Na8 -0.00011 0.00162 -0.00051
P1 0.00020 0.00007 0.00072
P2 -0.00003 0.00456 0.00144
P3 0.00037 0.00403 -0.00079
P4 -0.00010 0.00275 0.00019
P5 -0.00011 0.00091 0.00076
P6 0.00060 0.00204 -0.00239
P7 0.00017 0.00147 0.00166
P8 0.00029 -0.00269 0.00309
P9 0.00027 0.00614 -0.00533
P10 0.00054 -0.11319 0.03107
P11 -0.00034 0.00885 -0.01079
P12 -0.00057 -0.00212 -0.00146
Cu1 0.00001 -0.00168 0.00054
Cu2 -0.00027 -0.00162 -0.00136
Cu3 0.00013 -0.00012 0.00064
Cu4 -0.00040 0.00141 0.00037
Cu5 0.00075 0.00020 0.00042
Cu6 -0.00071 0.00053 0.00001
Cu7 -0.00006 -0.00031 -0.00124
Cu8 -0.00036 -0.00082 -0.00261
Cu9 -0.00020 0.00716 -0.00855
Cu10 -0.00008 -0.00085 0.00343
In1 -0.00005 -0.00020 -0.00056
In2 -0.00022 -0.00552 -0.00008
In3 0.00005 -0.00095 -0.00064
In4 -0.00021 -0.00233 0.00180
In5 0.00005 0.00031 -0.00077
In6 0.00011 0.00246 0.00307
In7 -0.00018 0.04771 -0.03701
In8 -0.00020 0.00145 -0.00214
In9 0.00047 0.01167 0.01582
In10 -0.00031 0.00120 0.00203

P10 moved by 0.00015 -0.01500 -0.00001
Li1 0.00000 -0.00048 -0.00140
Li2 0.00000 -0.00024 -0.00128
Li3 -0.00007 -0.00015 0.00089
Li4 -0.00013 -0.00165 0.00020
Li5 0.00023 0.00035 0.00078
Li6 0.00029 -0.00083 -0.00014
Li7 -0.00050 -0.00458 0.00031
Li8 0.00039 0.00024 0.00010
Na1 0.00018 0.00154 0.00001
Na2 -0.00010 0.00014 -0.00052
Na3 -0.00016 0.00043 0.00102
Na4 0.00017 -0.00064 0.00143
Na5 0.00027 -0.00075 -0.00189
Na6 -0.00003 0.00108 -0.00009
Na7 -0.00006 -0.02211 -0.00119
Na8 -0.00021 0.00016 -0.00039
P1 0.00006 0.00026 0.00111
P2 -0.00005 0.00146 0.00114
P3 0.00032 -0.00133 -0.00193
P4 -0.00011 0.00058 0.00007
P5 -0.00013 -0.00004 -0.00016
P6 0.00060 0.00039 -0.00176
P7 0.00017 0.00134 0.00231
P8 0.00046 0.00226 0.00115
P9 0.00028 -0.00593 0.00335
P10 -0.00088 0.10672 -0.03210
P11 -0.00020 -0.00932 0.00963
P12 -0.00041 -0.00184 -0.00084
Cu1 0.00005 -0.00253 0.00039
Cu2 -0.00025 -0.00182 -0.00114
Cu3 0.00011 -0.00037 0.00040
Cu4 -0.00037 0.00005 -0.00032
Cu5 0.00088 0.00015 0.00021
Cu6 -0.00082 -0.00006 0.00032
Cu7 -0.00015 -0.00035 -0.00075
Cu8 -0.00027 -0.00073 -0.00245
Cu9 0.00024 -0.00629 0.00919
Cu10 -0.00002 0.00018 0.00230
In1 0.00000 0.00094 0.00013
In2 -0.00022 -0.00170 -0.00004
In3 0.00021 -0.00255 -0.00022
In4 -0.00022 -0.00113 0.00159
In5 0.00013 0.00193 -0.00024
In6 0.00019 0.00305 -0.00209
In7 0.00000 -0.04425 0.03375
In8 -0.00025 -0.00088 -0.00103
In9 0.00073 -0.00938 -0.01803
In10 -0.00032 -0.00132 -0.00178

P10 moved by -0.00002 -0.00004 0.01500
Li1 -0.00001 -0.00062 -0.00066
Li2 0.00000 -0.00048 -0.00201
Li3 -0.00007 -0.00008 0.00073
Li4 -0.00014 -0.00211 0.00090
Li5 0.00030 -0.00089 -0.00093
Li6 0.00026 0.00088 -0.00028
Li7 -0.00032 0.00276 0.00254
Li8 0.00043 -0.00005 -0.00024
Na1 0.00018 0.00109 -0.00015
Na2 -0.00011 0.00056 -0.00087
Na3 -0.00017 0.00036 0.00143
Na4 0.00017 -0.00089 0.00026
Na5 0.00037 0.00508 0.00851
Na6 -0.00004 0.00010 -0.00292
Na7 -0.00020 0.00140 0.00366
Na8 -0.00012 0.00069 -0.00055
P1 0.00034 0.00035 0.00394
P2 -0.00004 0.00397 0.00356
P3 0.00038 0.00493 -0.00077
P4 -0.00010 0.00174 -0.00053
P5 -0.00015 0.00018 -0.00037
P6 0.00055 0.00140 -0.00183
P7 0.00015 0.00165 0.00316
P8 -0.00017 -0.00354 0.01163
P9 0.00037 -0.00520 0.00175
P10 0.00057 0.02764 -0.14456
P11 -0.00026 -0.00605 0.00317
P12 -0.00059 -0.00207 0.00048
Cu1 0.00002 -0.00173 0.00088
Cu2 -0.00020 -0.00146 -0.00093
Cu3 0.00011 -0.00037 0.00040
Cu4 -0.00033 0.00099 0.00019
Cu5 0.00100 -0.00027 0.00074
Cu6 -0.00083 0.00125 -0.00054
Cu7 -0.00006 -0.00044 -0.00123
Cu8 -0.00044 -0.00150 -0.00188
Cu9 -0.00057 -0.01513 0.01708
Cu10 0.00000 0.00051 0.00021
In1 -0.00008 0.00023 -0.00186
In2 -0.00022 -0.00565 -0.00001
In3 0.00013 -0.00148 -0.00136
In4 -0.00021 -0.00217 0.00119
In5 0.00008 0.00198 0.00059
In6 0.00015 0.00181 0.00307
In7 -0.00004 -0.03150 0.03097
In8 -0.00029 -0.00115 0.00302
In9 0.00056 0.02346 0.05923
In10 -0.00035 -0.00015 0.00121

P10 moved by 0.00002 0.00004 -0.01500
Li1 0.00001 -0.00091 -0.00193
Li2 0.00001 -0.00015 -0.00053
Li3 -0.00008 -0.00097 0.00180
Li4 -0.00012 -0.00259 -0.00056
Li5 0.00020 0.00141 0.00238
Li6 0.00043 -0.00076 0.00213
Li7 -0.00045 -0.00174 -0.00350
Li8 0.00039 0.00101 0.00044
Na1 0.00022 -0.00082 0.00008
Na2 -0.00007 -0.00112 0.00305
Na3 -0.00017 -0.00103 -0.00146
Na4 0.00017 -0.00089 0.00196
Na5 0.00007 -0.00331 -0.00821
Na6 -0.00002 0.00199 0.00087
Na7 -0.00023 0.00207 0.00055
Na8 -0.00020 0.00108 -0.00033
P1 -0.00008 -0.00002 -0.00208
P2 -0.00004 0.00204 -0.00098
P3 0.00030 -0.00224 -0.00196
P4 -0.00011 0.00159 0.00078
P5 -0.00009 0.00070 0.00097
P6 0.00065 0.00102 -0.00231
P7 0.00019 0.00118 0.00086
P8 0.00092 0.00312 -0.00757
P9 0.00018 0.00534 -0.00360
P10 -0.00084 -0.03625 0.13974
P11 -0.00028 0.00554 -0.00438
P12 -0.00039 -0.00190 -0.00271
Cu1 0.00004 -0.00248 0.00005
Cu2 -0.00032 -0.00199 -0.00157
Cu3 0.00013 -0.00013 0.00064
Cu4 -0.00044 0.00047 -0.00013
Cu5 0.00063 0.00061 -0.00011
Cu6 -0.00071 -0.00078 0.00083
Cu7 -0.00015 -0.00021 -0.00075
Cu8 -0.00020 -0.00006 -0.00319
Cu9 0.00057 0.01530 -0.01642
Cu10 -0.00010 -0.00110 0.00545
In1 0.00002 0.00052 0.00142
In2 -0.00022 -0.00156 -0.00009
In3 0.00013 -0.00203 0.00050
In4 -0.00023 -0.00130 0.00220
In5 0.00011 0.00029 -0.00159
In6 0.00015 0.00364 -0.00209
In7 -0.00016 0.03544 -0.03352
In8 -0.00016 0.00171 -0.00604
In9 0.00063 -0.01976 -0.05814
In10 -0.00027 0.00005 -0.00095

P11 moved by 0.01500 0.00000 0.00000
Li1 0.00002 -0.00076 -0.00130
Li2 0.00005 -0.00031 -0.00128
Li3 -0.00067 -0.00053 0.00125
Li4 0.00067 -0.00235 0.00022
Li5 0.00025 0.00025 0.00074
Li6 0.00035 0.00004 0.00093
Li7 -0.00034 0.00051 -0.00043
Li8 0.00089 0.00051 0.00010
Na1 0.00024 0.00015 -0.00003
Na2 -0.00011 -0.00028 0.00109
Na3 -0.00017 -0.00033 0.00000
Na4 0.00015 -0.00089 0.00111
Na5 0.00023 0.00096 0.00034
Na6 -0.00002 0.00104 -0.00104
Na7 0.01701 0.00167 0.00178
Na8 0.00012 0.00089 -0.00047
P1 0.00046 0.00015 0.00088
P2 -0.00016 0.00301 0.00128
P3 -0.00032 0.00136 -0.00135
P4 0.00019 0.00165 0.00010
P5 -0.00008 0.00050 0.00028
P6 0.00078 0.00121 -0.00208
P7 0.00006 0.00140 0.00196
P8 0.00028 -0.00021 0.00214
P9 0.00130 0.00001 -0.00093
P10 0.00563 -0.00305 -0.00151
P11 -0.11787 0.00064 -0.00171
P12 0.00058 -0.00198 -0.00105
Cu1 -0.00035 -0.00212 0.00046
Cu2 -0.00026 -0.00172 -0.00125
Cu3 0.00010 -0.00024 0.00052
Cu4 -0.00024 0.00068 0.00001
Cu5 0.00090 0.00008 0.00026
Cu6 -0.00074 0.00023 0.00016
Cu7 -0.00029 -0.00026 -0.00094
Cu8 -0.00028 -0.00078 -0.00252
Cu9 0.00297 0.00016 0.00036
Cu10 -0.00163 -0.00036 0.00288
In1 -0.00011 0.00038 -0.00021
In2 -0.00018 -0.00361 -0.00003
In3 0.00021 -0.00176 -0.00047
In4 0.00247 -0.00176 0.00173
In5 -0.00030 0.00113 -0.00050
In6 0.00071 0.00273 0.00054
In7 0.00133 0.00106 -0.00067
In8 -0.00221 0.00036 -0.00164
In9 0.00182 0.00121 -0.00112
In10 0.08657 -0.00069 0.00143

P11 moved by -0.01500 0.00000 0.00000
Li1 -0.00002 -0.00077 -0.00129
Li2 -0.00004 -0.00032 -0.00126
Li3 0.00053 -0.00052 0.00131
Li4 -0.00093 -0.00226 0.00022
Li5 0.00024 0.00025 0.00073
Li6 0.00035 0.00007 0.00093
Li7 -0.00044 0.00056 -0.00046
Li8 -0.00007 0.00044 0.00012
Na1 0.00016 0.00013 -0.00004
Na2 -0.00007 -0.00029 0.00109
Na3 -0.00016 -0.00035 -0.00001
Na4 0.00019 -0.00089 0.00111
Na5 0.00021 0.00096 0.00033
Na6 -0.00004 0.00104 -0.00104
Na7 -0.01743 0.00169 0.00153
Na8 -0.00045 0.00088 -0.00043
P1 -0.00020 0.00018 0.00098
P2 0.00009 0.00300 0.00130
P3 0.00100 0.00135 -0.00137
P4 -0.00040 0.00166 0.00014
P5 -0.00016 0.00037 0.00034
P6 0.00042 0.00121 -0.00205
P7 0.00028 0.00141 0.00202
P8 0.00046 -0.00020 0.00218
P9 -0.00075 0.00002 -0.00091
P10 -0.00593 -0.00302 -0.00154
P11 0.11736 0.00095 -0.00224
P12 -0.00156 -0.00198 -0.00121
Cu1 0.00041 -0.00208 0.00046
Cu2 -0.00026 -0.00172 -0.00125
Cu3 0.00014 -0.00026 0.00051
Cu4 -0.00053 0.00077 0.00003
Cu5 0.00073 0.00027 0.00038
Cu6 -0.00079 0.00024 0.00015
Cu7 0.00008 -0.00040 -0.00105
Cu8 -0.00035 -0.00079 -0.00254
Cu9 -0.00296 0.00038 0.00029
Cu10 0.00153 -0.00026 0.00284
In1 0.00005 0.00038 -0.00023
In2 -0.00027 -0.00360 -0.00007
In3 0.00005 -0.00176 -0.00042
In4 -0.00290 -0.00168 0.00168
In5 0.00048 0.00114 -0.00050
In6 -0.00042 0.00272 0.00042
In7 -0.00151 0.00107 -0.00067
In8 0.00175 0.00009 -0.00178
In9 -0.00062 0.00116 -0.00113
In10 -0.08721 -0.00123 0.00243

P11 moved by -0.00015 0.01500 0.00001
Li1 0.00000 -0.00162 -0.00067
Li2 0.00001 -0.00075 -0.00136
Li3 -0.00005 0.00022 0.00178
Li4 -0.00018 0.00261 0.00376
Li5 0.00024 0.00059 0.00051
Li6 0.00036 -0.00014 0.00105
Li7 -0.00037 0.00235 -0.00074
Li8 0.00046 0.00077 -0.00152
Na1 0.00020 -0.00040 -0.00048
Na2 -0.00007 -0.00066 0.00110
Na3 -0.00016 -0.00141 0.00015
Na4 0.00017 -0.00073 0.00076
Na5 0.00022 0.00145 0.00037
Na6 -0.00003 0.00164 -0.00150
Na7 -0.00035 0.00205 0.00142
Na8 -0.00015 -0.00014 -0.00005
P1 -0.00003 0.00178 0.00088
P2 -0.00005 0.00427 0.00179
P3 0.00035 0.00157 0.00178
P4 -0.00011 0.00473 0.00120
P5 -0.00007 0.00152 0.00091
P6 0.00063 0.00294 -0.00340
P7 0.00012 0.00046 0.00240
P8 0.00041 0.00003 0.00238
P9 0.00022 0.00158 -0.00186
P10 -0.00026 0.00610 -0.00737
P11 0.00071 -0.11376 0.01866
P12 -0.00054 -0.00088 0.00042
Cu1 0.00002 -0.00159 0.00058
Cu2 -0.00024 -0.00143 -0.00117
Cu3 0.00011 0.00009 0.00119
Cu4 -0.00041 0.00164 0.00000
Cu5 0.00091 0.00034 0.00017
Cu6 -0.00070 -0.00015 -0.00063
Cu7 -0.00024 -0.00029 -0.00097
Cu8 -0.00031 -0.00074 -0.00238
Cu9 -0.00039 0.05000 -0.01845
Cu10 -0.00004 0.00205 0.00280
In1 -0.00004 -0.00063 -0.00091
In2 -0.00022 -0.00417 -0.00118
In3 0.00017 -0.00309 0.00054
In4 -0.00023 -0.00534 0.00132
In5 0.00006 0.00166 -0.00197
In6 0.00017 0.00190 -0.00108
In7 -0.00011 0.00147 0.00024
In8 -0.00015 0.01411 0.02287
In9 0.00074 0.00735 0.00271
In10 -0.00077 0.02063 -0.02603

P11 moved by 0.00015 -0.01500 -0.00001
Li1 0.00000 0.00011 -0.00192
Li2 0.00000 0.00012 -0.00118
Li3 -0.00009 -0.00129 0.00076
Li4 -0.00008 -0.00767 -0.00375
Li5 0.00025 -0.00008 0.00095
Li6 0.00033 0.00026 0.00079
Li7 -0.00041 -0.00121 -0.00014
Li8 0.00035 0.00020 0.00171
Na1 0.00020 0.00068 0.00040
Na2 -0.00011 0.00011 0.00106
Na3 -0.00017 0.00074 -0.00015
Na4 0.00017 -0.00106 0.00146
Na5 0.00022 0.00046 0.00029
Na6 -0.00003 0.00043 -0.00057
Na7 -0.00008 0.00124 0.00295
Na8 -0.00017 0.00191 -0.00084
P1 0.00030 -0.00145 0.00100
P2 -0.00002 0.00173 0.00080
P3 0.00034 0.00116 -0.00451
P4 -0.00010 -0.00145 -0.00099
P5 -0.00017 -0.00064 -0.00030
P6 0.00057 -0.00053 -0.00070
P7 0.00021 0.00237 0.00159
P8 0.00034 -0.00045 0.00195
P9 0.00033 -0.00159 0.00003
P10 -0.00004 -0.01207 0.00417
P11 -0.00128 0.10841 -0.01900
P12 -0.00044 -0.00306 -0.00264
Cu1 0.00005 -0.00263 0.00037
Cu2 -0.00028 -0.00201 -0.00133
Cu3 0.00013 -0.00059 -0.00016
Cu4 -0.00036 -0.00019 0.00005
Cu5 0.00072 0.00001 0.00046
Cu6 -0.00084 0.00063 0.00094
Cu7 0.00002 -0.00038 -0.00103
Cu8 -0.00032 -0.00083 -0.00268
Cu9 0.00038 -0.04516 0.01736
Cu10 -0.00006 -0.00263 0.00292
In1 -0.00001 0.00139 0.00047
In2 -0.00022 -0.00304 0.00108
In3 0.00010 -0.00044 -0.00143
In4 -0.00021 0.00184 0.00214
In5 0.00012 0.00062 0.00096
In6 0.00013 0.00359 0.00202
In7 -0.00008 0.00070 -0.00163
In8 -0.00029 -0.01318 -0.02516
In9 0.00046 -0.00481 -0.00481
In10 0.00018 -0.02023 0.02622

P11 moved by -0.00002 -0.00004 0.01500
Li1 0.00000 -0.00154 -0.00019
Li2 0.00000 -0.00075 -0.00150
Li3 -0.00010 -0.00006 0.00169
Li4 -0.00014 -0.00298 0.00097
Li5 0.00025 0.00043 0.00026
Li6 0.00032 0.00000 0.00029
Li7 -0.00038 0.00081 0.00150
Li8 0.00047 0.00006 -0.00183
Na1 0.00020 0.00010 -0.00065
Na2 -0.00010 -0.00045 0.00008
Na3 -0.00016 -0.00086 0.00095
Na4 0.00017 -0.00100 -0.00005
Na5 0.00022 0.00168 -0.00110
Na6 -0.00004 0.00183 -0.00202
Na7 -0.00012 0.00308 0.01501
Na8 -0.00015 -0.00021 -0.00005
P1 0.00007 0.00155 0.00215
P2 -0.00004 0.00428 0.00374
P3 0.00035 0.00353 0.00539
P4 -0.00010 0.00575 0.00103
P5 -0.00010 0.00109 0.00022
P6 0.00058 -0.00037 -0.00084
P7 0.00012 0.00078 0.00340
P8 0.00037 -0.00017 0.00308
P9 0.00028 -0.00129 0.00073
P10 -0.00018 -0.01326 0.00227
P11 0.00020 0.01877 -0.12895
P12 -0.00064 0.00004 -0.00147
Cu1 0.00002 -0.00189 0.00046
Cu2 -0.00023 -0.00171 -0.00062
Cu3 0.00011 -0.00014 0.00112
Cu4 -0.00038 0.00086 0.00013
Cu5 0.00091 0.00056 0.00024
Cu6 -0.00074 -0.00005 -0.00034
Cu7 -0.00021 -0.00017 -0.00091
Cu8 -0.00036 -0.00076 -0.00237
Cu9 0.00008 -0.00932 0.00522
Cu10 0.00013 -0.00203 0.00438
In1 -0.00005 0.00074 -0.00145
In2 -0.00022 -0.00622 -0.00131
In3 0.00027 -0.00326 0.00018
In4 -0.00016 0.00045 0.00200
In5 0.00006 0.00241 -0.00028
In6 0.00012 0.00171 -0.00069
In7 -0.00009 0.00093 -0.00393
In8 -0.00016 0.03053 0.03620
In9 0.00057 0.00378 0.00123
In10 -0.00099 -0.03728 0.05667

P11 moved by 0.00002 0.00004 -0.01500
Li1 0.00000 0.00001 -0.00239
Li2 0.00001 0.00011 -0.00104
Li3 -0.00004 -0.00099 0.00089
Li4 -0.00012 -0.00193 -0.00074
Li5 0.00025 0.00008 0.00121
Li6 0.00037 0.00012 0.00156
Li7 -0.00039 0.00025 -0.00239
Li8 0.00034 0.00090 0.00200
Na1 0.00020 0.00016 0.00057
Na2 -0.00008 -0.00012 0.00209
Na3 -0.00017 0.00017 -0.00096
Na4 0.00017 -0.00079 0.00226
Na5 0.00022 0.00023 0.00181
Na6 -0.00003 0.00026 -0.00006
Na7 -0.00030 0.00030 -0.01139
Na8 -0.00017 0.00196 -0.00084
P1 0.00019 -0.00120 -0.00027
P2 -0.00004 0.00175 -0.00113
P3 0.00034 -0.00083 -0.00813
P4 -0.00011 -0.00241 -0.00078
P5 -0.00014 -0.00021 0.00039
P6 0.00062 0.00281 -0.00331
P7 0.00021 0.00204 0.00062
P8 0.00038 -0.00025 0.00124
P9 0.00027 0.00132 -0.00258
P10 -0.00011 0.00721 -0.00527
P11 -0.00072 -0.01956 0.12604
P12 -0.00035 -0.00394 -0.00077
Cu1 0.00004 -0.00233 0.00048
Cu2 -0.00029 -0.00173 -0.00188
Cu3 0.00013 -0.00035 -0.00009
Cu4 -0.00039 0.00059 -0.00008
Cu5 0.00073 -0.00021 0.00039
Cu6 -0.00080 0.00052 0.00065
Cu7 0.00000 -0.00050 -0.00108
Cu8 -0.00027 -0.00081 -0.00269
Cu9 -0.00007 0.01022 -0.00464
Cu10 -0.00023 0.00142 0.00138
In1 -0.00001 0.00000 0.00100
In2 -0.00022 -0.00102 0.00119
In3 0.00000 -0.00027 -0.00106
In4 -0.00028 -0.00396 0.00142
In5 0.00012 -0.00016 -0.00070
In6 0.00017 0.00374 0.00164
In7 -0.00010 0.00121 0.00260
In8 -0.00028 -0.02854 -0.03789
In9 0.00063 -0.00139 -0.00351
In10 0.00034 0.03614 -0.05574

P12 moved by 0.01500 0.00000 0.00000
Li1 0.00002 -0.00072 -0.00128
Li2 0.00037 -0.00051 -0.00125
Li3 -0.00001 -0.00054 0.00123
Li4 -0.00005 -0.00230 0.00014
Li5 0.00159 0.00104 0.00001
Li6 0.00060 0.00014 0.00077
Li7 -0.00034 0.00058 -0.00048
Li8 0.01774 -0.00533 0.00001
Na1 0.00020 0.00012 -0.00017
Na2 -0.00015 -0.00019 0.00093
Na3 -0.00017 -0.00037 -0.00003
Na4 0.00020 -0.00097 0.00118
Na5 0.00025 0.00092 0.00035
Na6 -0.00005 0.00098 -0.00099
Na7 -0.00022 0.00164 0.00206
Na8 0.01101 0.00236 -0.00572
P1 0.00335 0.00191 0.00142
P2 -0.00004 0.00331 0.00151
P3 0.00039 0.00144 -0.00130
P4 0.00001 0.00158 0.00032
P5 0.00044 0.00034 0.00039
P6 0.00087 0.00125 -0.00211
P7 0.00155 0.00148 0.00206
P8 0.00012 0.00014 0.00169
P9 0.00022 -0.00014 -0.00085
P10 -0.00023 -0.00312 -0.00161
P11 0.00080 -0.00027 -0.00075
P12 -0.10706 0.01678 0.01233
Cu1 0.00016 -0.00191 0.00044
Cu2 -0.00043 -0.00177 -0.00133
Cu3 0.00025 -0.00027 0.00048
Cu4 0.00061 0.00083 0.00019
Cu5 0.05974 -0.01456 -0.01334
Cu6 -0.00068 0.00033 0.00215
Cu7 -0.00210 -0.00155 -0.00130
Cu8 0.00026 -0.00098 -0.00235
Cu9 0.00005 0.00036 0.00031
Cu10 0.00873 0.00086 0.00524
In1 -0.00038 0.00007 0.00006
In2 -0.00009 -0.00363 -0.00033
In3 0.00167 -0.00357 0.00159
In4 -0.00008 -0.00166 0.00166
In5 -0.00156 0.00134 -0.00035
In6 0.00034 0.00239 0.00032
In7 -0.00006 0.00113 -0.00061
In8 0.00159 -0.00018 -0.00169
In9 0.00069 0.00130 -0.00112
In10 -0.00010 -0.00008 0.00017

P12 moved by -0.01500 0.00000 0.00000
Li1 -0.00002 -0.00081 -0.00130
Li2 -0.00036 -0.00011 -0.00129
Li3 -0.00014 -0.00050 0.00133
Li4 -0.00021 -0.00240 0.00020
Li5 -0.00107 -0.00045 0.00137
Li6 0.00009 -0.00003 0.00109
Li7 -0.00043 0.00048 -0.00040
Li8 -0.01686 0.00537 0.00025
Na1 0.00020 0.00016 0.00009
Na2 -0.00003 -0.00038 0.00126
Na3 -0.00017 -0.00031 0.00003
Na4 0.00014 -0.00081 0.00103
Na5 0.00019 0.00100 0.00034
Na6 -0.00001 0.00110 -0.00109
Na7 -0.00020 0.00170 0.00213
Na8 -0.01129 -0.00045 0.00427
P1 -0.00300 -0.00155 0.00059
P2 -0.00004 0.00269 0.00108
P3 0.00030 0.00126 -0.00143
P4 -0.00022 0.00174 -0.00008
P5 -0.00068 0.00054 0.00021
P6 0.00033 0.00117 -0.00203
P7 -0.00121 0.00131 0.00193
P8 0.00063 -0.00052 0.00260
P9 0.00033 0.00016 -0.00099
P10 -0.00007 -0.00296 -0.00141
P11 -0.00134 -0.00019 -0.00046
P12 0.10719 -0.02291 -0.01615
Cu1 -0.00010 -0.00228 0.00049
Cu2 -0.00009 -0.00167 -0.00117
Cu3 -0.00002 -0.00023 0.00056
Cu4 -0.00137 0.00065 -0.00015
Cu5 -0.05949 0.01744 0.01592
Cu6 -0.00092 0.00015 -0.00205
Cu7 0.00191 0.00085 -0.00076
Cu8 -0.00089 -0.00058 -0.00271
Cu9 -0.00004 0.00036 0.00019
Cu10 -0.00877 -0.00116 0.00075
In1 0.00032 0.00073 -0.00051
In2 -0.00036 -0.00359 0.00023
In3 -0.00141 -0.00009 -0.00245
In4 -0.00036 -0.00180 0.00174
In5 0.00175 0.00094 -0.00064
In6 -0.00004 0.00305 0.00062
In7 -0.00012 0.00100 -0.00073
In8 -0.00203 0.00083 -0.00143
In9 0.00051 0.00113 -0.00112
In10 -0.00052 -0.00004 0.00006

P12 moved by -0.00015 0.01500 0.00001
Li1 -0.00003 -0.00120 -0.00178
Li2 0.00007 -0.00064 -0.00101
Li3 -0.00007 -0.00099 0.00120
Li4 -0.00013 -0.00318 -0.00016
Li5 0.00061 0.00670 -0.00229
Li6 0.00024 0.00066 0.00089
Li7 -0.00037 0.00090 -0.00052
Li8 -0.00415 0.01065 -0.00158
Na1 0.00020 0.00023 -0.00018
Na2 -0.00008 0.00000 0.00041
Na3 -0.00017 -0.00015 0.00033
Na4 0.00017 -0.00179 0.00124
Na5 0.00021 0.00092 0.00050
Na6 -0.00003 0.00089 -0.00033
Na7 -0.00021 0.00168 0.00170
Na8 0.00051 0.00224 -0.00487
P1 -0.00063 0.00897 0.00850
P2 -0.00005 0.00439 0.00195
P3 0.00035 0.00261 -0.00142
P4 -0.00013 0.00247 -0.00019
P5 -0.00012 0.00153 -0.00058
P6 0.00049 0.00295 -0.00226
P7 -0.00013 0.00613 0.00029
P8 0.00068 0.00035 0.00125
P9 0.00029 -0.00061 -0.00081
P10 -0.00011 -0.00317 -0.00159
P11 -0.00028 0.00085 0.00136
P12 0.02064 -0.11588 -0.04027
Cu1 0.00005 -0.00294 0.00070
Cu2 -0.00014 -0.00017 -0.00358
Cu3 0.00013 -0.00046 0.00063
Cu4 -0.00039 0.00412 0.00121
Cu5 -0.01540 0.01756 0.01397
Cu6 -0.00148 0.00268 0.00431
Cu7 -0.00175 0.00395 0.00343
Cu8 -0.00034 0.00001 -0.00394
Cu9 -0.00003 0.00060 0.00034
Cu10 0.00082 0.03261 0.03188
In1 0.00008 -0.00069 0.00008
In2 -0.00024 -0.00469 -0.00023
In3 0.00165 0.01349 -0.01183
In4 -0.00027 -0.00154 0.00226
In5 -0.00014 -0.00225 0.00065
In6 -0.00028 0.00481 0.00124
In7 -0.00002 0.00160 -0.00028
In8 -0.00024 0.00317 0.00063
In9 0.00058 0.00217 -0.00134
In10 -0.00036 -0.00151 0.00010

P12 moved by 0.00015 -0.01500 -0.00001
Li1 0.00003 -0.00033 -0.00080
Li2 -0.00005 0.00002 -0.00152
Li3 -0.00007 -0.00007 0.00135
Li4 -0.00013 -0.00150 0.00050
Li5 -0.00015 -0.00657 0.00414
Li6 0.00045 -0.00053 0.00095
Li7 -0.00040 0.00018 -0.00036
Li8 0.00516 -0.01009 0.00178
Na1 0.00020 0.00004 0.00009
Na2 -0.00010 -0.00055 0.00176
Na3 -0.00017 -0.00053 -0.00033
Na4 0.00017 0.00001 0.00098
Na5 0.00023 0.00098 0.00020
Na6 -0.00004 0.00118 -0.00175
Na7 -0.00022 0.00166 0.00249
Na8 -0.00087 -0.00056 0.00402
P1 0.00091 -0.00851 -0.00649
P2 -0.00003 0.00164 0.00066
P3 0.00034 0.00010 -0.00131
P4 -0.00008 0.00084 0.00045
P5 -0.00012 -0.00068 0.00118
P6 0.00071 -0.00052 -0.00187
P7 0.00046 -0.00337 0.00374
P8 0.00007 -0.00076 0.00299
P9 0.00027 0.00061 -0.00103
P10 -0.00019 -0.00289 -0.00143
P11 -0.00026 -0.00134 -0.00262
P12 -0.02116 0.11248 0.03968
Cu1 0.00001 -0.00124 0.00023
Cu2 -0.00038 -0.00327 0.00111
Cu3 0.00011 -0.00004 0.00040
Cu4 -0.00038 -0.00257 -0.00115
Cu5 0.01659 -0.01716 -0.01281
Cu6 -0.00007 -0.00214 -0.00400
Cu7 0.00154 -0.00459 -0.00540
Cu8 -0.00029 -0.00156 -0.00116
Cu9 0.00004 0.00012 0.00014
Cu10 -0.00099 -0.03455 -0.02831
In1 -0.00014 0.00143 -0.00051
In2 -0.00020 -0.00252 0.00010
In3 -0.00148 -0.01571 0.01039
In4 -0.00017 -0.00192 0.00115
In5 0.00032 0.00445 -0.00162
In6 0.00057 0.00068 -0.00033
In7 -0.00017 0.00055 -0.00104
In8 -0.00021 -0.00254 -0.00382
In9 0.00062 0.00026 -0.00094
In10 -0.00027 0.00140 0.00012

P12 moved by -0.00002 -0.00004 0.01500
Li1 0.00000 -0.00034 -0.00096
Li2 -0.00001 -0.00106 -0.00092
Li3 -0.00007 -0.00051 0.00123
Li4 -0.00012 -0.00237 -0.00011
Li5 -0.00019 -0.00638 0.00741
Li6 0.00052 0.00015 0.00168
Li7 -0.00036 0.00090 -0.00041
Li8 0.00036 -0.00087 0.00231
Na1 0.00019 -0.00010 -0.00054
Na2 -0.00005 -0.00011 0.00035
Na3 -0.00017 -0.00081 -0.00024
Na4 0.00017 -0.00078 0.00109
Na5 0.00021 0.00119 -0.00006
Na6 -0.00002 0.00116 -0.00138
Na7 -0.00021 0.00171 0.00185
Na8 -0.00509 -0.00223 0.01240
P1 -0.00131 0.01132 0.00972
P2 0.00000 0.00366 0.00193
P3 0.00036 0.00122 -0.00068
P4 -0.00007 0.00140 0.00097
P5 -0.00007 -0.00084 0.00238
P6 0.00059 0.00156 -0.00225
P7 0.00040 0.00069 0.00294
P8 0.00045 0.00076 0.00781
P9 0.00024 -0.00009 -0.00054
P10 -0.00016 -0.00335 0.00007
P11 -0.00019 0.00128 -0.00097
P12 0.01385 -0.04078 -0.13014
Cu1 -0.00002 -0.00210 0.00046
Cu2 -0.00031 -0.00222 -0.00117
Cu3 0.00011 -0.00004 0.00032
Cu4 -0.00052 0.00068 -0.00025
Cu5 -0.01103 0.01471 0.00962
Cu6 0.00176 -0.00047 0.02526
Cu7 -0.00089 0.00152 -0.00013
Cu8 -0.00034 -0.00316 -0.00014
Cu9 0.00003 0.00029 0.00096
Cu10 0.00179 0.02816 0.04231
In1 -0.00024 -0.00019 0.00000
In2 -0.00020 -0.00349 -0.00129
In3 0.00038 -0.00506 0.00588
In4 -0.00017 -0.00175 0.00169
In5 0.00013 0.00314 0.00054
In6 0.00034 -0.00036 -0.00124
In7 -0.00011 0.00060 -0.00161
In8 -0.00025 0.00113 0.00192
In9 0.00068 0.00291 0.00031
In10 -0.00036 -0.00062 0.00164

P12 moved by 0.00002 0.00004 -0.01500
Li1 0.00000 -0.00119 -0.00163
Li2 0.00002 0.00044 -0.00161
Li3 -0.00007 -0.00054 0.00132
Li4 -0.00014 -0.00232 0.00045
Li5 0.00066 0.00653 -0.00572
Li6 0.00019 -0.00004 0.00022
Li7 -0.00041 0.00015 -0.00047
Li8 0.00040 0.00197 -0.00215
Na1 0.00021 0.00038 0.00046
Na2 -0.00013 -0.00044 0.00182
Na3 -0.00017 0.00015 0.00023
Na4 0.00017 -0.00100 0.00114
Na5 0.00024 0.00072 0.00076
Na6 -0.00004 0.00091 -0.00069
Na7 -0.00021 0.00164 0.00234
Na8 0.00498 0.00417 -0.01379
P1 0.00156 -0.01083 -0.00774
P2 -0.00007 0.00236 0.00067
P3 0.00033 0.00149 -0.00205
P4 -0.00014 0.00192 -0.00073
P5 -0.00017 0.00173 -0.00182
P6 0.00061 0.00084 -0.00188
P7 -0.00007 0.00211 0.00106
P8 0.00029 -0.00117 -0.00332
P9 0.00032 0.00010 -0.00131
P10 -0.00014 -0.00273 -0.00312
P11 -0.00035 -0.00178 -0.00027
P12 -0.01488 0.03826 0.12763
Cu1 0.00008 -0.00210 0.00046
Cu2 -0.00021 -0.00122 -0.00131
Cu3 0.00012 -0.00046 0.00072
Cu4 -0.00025 0.00074 0.00031
Cu5 0.01249 -0.01407 -0.00922
Cu6 -0.00305 0.00156 -0.02239
Cu7 0.00070 -0.00219 -0.00192
Cu8 -0.00030 0.00158 -0.00494
Cu9 -0.00002 0.00044 -0.00045
Cu10 -0.00202 -0.03113 -0.03856
In1 0.00018 0.00092 -0.00041
In2 -0.00024 -0.00372 0.00117
In3 -0.00014 0.00156 -0.00675
In4 -0.00027 -0.00171 0.00170
In5 0.00005 -0.00089 -0.00154
In6 -0.00004 0.00585 0.00217
In7 -0.00008 0.00150 0.00030
In8 -0.00021 -0.00056 -0.00509
In9 0.00051 -0.00048 -0.00260
In10 -0.00027 0.00053 -0.00141

Cu1 moved by 0.01500 0.00000 0.00000
Li1 0.00033 -0.00076 -0.00125
Li2 -0.00068 -0.00033 -0.00128
Li3 -0.00174 -0.00054 0.00130
Li4 -0.00013 -0.00234 0.00017
Li5 0.00020 0.00023 0.00073
Li6 0.00036 0.00002 0.00093
Li7 -0.00040 0.00053 -0.00044
Li8 0.00039 0.00047 0.00012
Na1 0.00014 0.00013 -0.00004
Na2 -0.00008 -0.00028 0.00111
Na3 -0.00018 -0.00034 0.00000
Na4 -0.00032 -0.00089 0.00108
Na5 0.00022 0.00096 0.00034
Na6 -0.00002 0.00105 -0.00105
Na7 -0.00022 0.00167 0.00209
Na8 -0.00015 0.00090 -0.00045
P1 0.00105 0.00009 0.00104
P2 0.00036 0.00294 0.00121
P3 0.00034 0.00134 -0.00136
P4 -0.00010 0.00166 0.00011
P5 0.00054 0.00045 0.00038
P6 0.06558 0.00189 -0.00194
P7 -0.00062 0.00143 0.00198
P8 0.00038 -0.00016 0.00218
P9 0.00028 0.00003 -0.00092
P10 -0.00015 -0.00306 -0.00152
P11 -0.00065 -0.00024 -0.00062
P12 -0.00036 -0.00196 -0.00118
Cu1 -0.10530 -0.00088 -0.00212
Cu2 -0.00043 -0.00173 -0.00124
Cu3 0.00012 -0.00024 0.00052
Cu4 -0.00134 0.00067 0.00006
Cu5 0.00084 0.00032 0.00034
Cu6 -0.00073 0.00025 0.00013
Cu7 0.00020 -0.00042 -0.00101
Cu8 -0.00015 -0.00080 -0.00253
Cu9 -0.00005 0.00036 0.00025
Cu10 -0.00005 -0.00033 0.00285
In1 0.03271 -0.00123 0.00168
In2 -0.00016 -0.00359 -0.00004
In3 0.00016 -0.00176 -0.00051
In4 0.01213 -0.00181 0.00228
In5 -0.00254 0.00103 -0.00059
In6 0.00021 0.00270 0.00051
In7 -0.00007 0.00106 -0.00069
In8 -0.00021 0.00030 -0.00157
In9 0.00062 0.00124 -0.00114
In10 -0.00029 -0.00001 0.00013

Cu1 moved by -0.01500 0.00000 0.00000
Li1 -0.00033 -0.00076 -0.00132
Li2 0.00069 -0.00031 -0.00126
Li3 0.00160 -0.00059 0.00126
Li4 -0.00013 -0.00235 0.00018
Li5 0.00029 0.00028 0.00073
Li6 0.00034 0.00010 0.00092
Li7 -0.00037 0.00053 -0.00044
Li8 0.00043 0.00049 0.00008
Na1 0.00026 0.00014 -0.00004
Na2 -0.00011 -0.00028 0.00107
Na3 -0.00015 -0.00034 0.00001
Na4 0.00065 -0.00090 0.00111
Na5 0.00022 0.00095 0.00036
Na6 -0.00004 0.00103 -0.00101
Na7 -0.00020 0.00167 0.00209
Na8 -0.00017 0.00087 -0.00046
P1 -0.00079 0.00023 0.00082
P2 -0.00044 0.00305 0.00137
P3 0.00035 0.00137 -0.00137
P4 -0.00011 0.00166 0.00013
P5 -0.00078 0.00040 0.00023
P6 -0.06444 0.00380 -0.00135
P7 0.00096 0.00147 0.00207
P8 0.00037 -0.00025 0.00213
P9 0.00028 -0.00002 -0.00093
P10 -0.00015 -0.00302 -0.00149
P11 0.00010 -0.00020 -0.00059
P12 -0.00062 -0.00200 -0.00108
Cu1 0.10541 -0.00541 0.00161
Cu2 -0.00009 -0.00176 -0.00126
Cu3 0.00012 -0.00025 0.00052
Cu4 0.00058 0.00082 0.00000
Cu5 0.00079 0.00004 0.00028
Cu6 -0.00080 0.00023 0.00019
Cu7 -0.00042 -0.00023 -0.00099
Cu8 -0.00049 -0.00078 -0.00255
Cu9 0.00006 0.00036 0.00024
Cu10 -0.00005 -0.00032 0.00284
In1 -0.03274 0.00073 -0.00081
In2 -0.00028 -0.00363 -0.00007
In3 0.00011 -0.00178 -0.00040
In4 -0.01258 -0.00155 0.00036
In5 0.00272 0.00132 -0.00042
In6 0.00008 0.00274 0.00043
In7 -0.00012 0.00108 -0.00063
In8 -0.00024 0.00031 -0.00157
In9 0.00058 0.00121 -0.00112
In10 -0.00034 -0.00014 0.00013

Cu1 moved by -0.00015 0.01500 0.00001
Li1 0.00000 -0.00087 -0.00116
Li2 0.00005 -0.00067 -0.00131
Li3 0.00000 0.00784 0.00090
Li4 -0.00013 -0.00238 0.00015
Li5 0.00027 0.00013 0.00097
Li6 0.00032 -0.00023 0.00086
Li7 -0.00039 0.00065 -0.00059
Li8 0.00041 0.00019 0.00026
Na1 0.00020 0.00018 0.00002
Na2 -0.00007 -0.00036 0.00122
Na3 -0.00017 -0.00033 0.00000
Na4 0.00018 0.00004 0.00425
Na5 0.00023 0.00099 0.00015
Na6 -0.00004 0.00114 -0.00126
Na7 -0.00021 0.00162 0.00208
Na8 -0.00013 0.00067 -0.00037
P1 -0.00012 -0.00118 0.00085
P2 -0.00003 0.00454 0.00151
P3 0.00035 0.00129 -0.00131
P4 -0.00012 0.00170 0.00060
P5 -0.00012 -0.00077 -0.00145
P6 -0.00124 0.03197 0.01004
P7 0.00016 0.00017 0.00131
P8 0.00024 -0.00024 0.00245
P9 0.00028 0.00004 -0.00102
P10 -0.00016 -0.00261 -0.00113
P11 -0.00029 0.00030 -0.00039
P12 -0.00030 -0.00285 -0.00114
Cu1 0.00334 -0.05843 -0.00674
Cu2 -0.00027 0.00180 -0.00058
Cu3 0.00012 -0.00038 0.00037
Cu4 -0.00015 0.00064 0.00018
Cu5 0.00093 0.00073 0.00040
Cu6 -0.00030 -0.00030 0.00035
Cu7 -0.00032 0.00197 -0.00186
Cu8 -0.00031 -0.00073 -0.00219
Cu9 0.00000 0.00029 0.00018
Cu10 -0.00002 -0.00018 0.00297
In1 -0.00179 0.00568 -0.01009
In2 -0.00019 -0.00381 -0.00010
In3 0.00013 -0.00047 -0.00009
In4 -0.00045 -0.00366 -0.00711
In5 0.00000 0.01076 0.01197
In6 0.00018 0.00351 -0.00018
In7 -0.00009 0.00106 -0.00112
In8 -0.00024 0.00037 -0.00187
In9 0.00059 0.00084 -0.00106
In10 -0.00031 -0.00064 0.00012

Cu1 moved by 0.00015 -0.01500 -0.00001
Li1 0.00001 -0.00066 -0.00143
Li2 -0.00004 0.00002 -0.00125
Li3 -0.00013 -0.00842 0.00161
Li4 -0.00013 -0.00231 0.00019
Li5 0.00023 0.00039 0.00049
Li6 0.00038 0.00035 0.00098
Li7 -0.00039 0.00041 -0.00029
Li8 0.00040 0.00077 -0.00005
Na1 0.00020 0.00009 -0.00010
Na2 -0.00011 -0.00020 0.00095
Na3 -0.00017 -0.00035 0.00000
Na4 0.00016 -0.00182 -0.00199
Na5 0.00022 0.00092 0.00054
Na6 -0.00003 0.00094 -0.00080
Na7 -0.00021 0.00172 0.00211
Na8 -0.00019 0.00109 -0.00052
P1 0.00037 0.00149 0.00102
P2 -0.00005 0.00150 0.00109
P3 0.00034 0.00141 -0.00142
P4 -0.00009 0.00162 -0.00034
P5 -0.00012 0.00165 0.00207
P6 0.00234 -0.02916 -0.01389
P7 0.00017 0.00267 0.00270
P8 0.00050 -0.00018 0.00188
P9 0.00028 -0.00003 -0.00081
P10 -0.00014 -0.00346 -0.00188
P11 -0.00025 -0.00074 -0.00083
P12 -0.00067 -0.00115 -0.00113
Cu1 -0.00324 0.05446 0.00740
Cu2 -0.00025 -0.00519 -0.00184
Cu3 0.00011 -0.00012 0.00067
Cu4 -0.00062 0.00040 -0.00003
Cu5 0.00069 -0.00034 0.00022
Cu6 -0.00122 0.00075 -0.00003
Cu7 0.00011 -0.00268 -0.00013
Cu8 -0.00032 -0.00084 -0.00288
Cu9 0.00001 0.00042 0.00030
Cu10 -0.00008 -0.00048 0.00273
In1 0.00177 -0.00506 0.01011
In2 -0.00025 -0.00341 -0.00001
In3 0.00014 -0.00316 -0.00075
In4 0.00001 0.00020 0.01054
In5 0.00019 -0.00895 -0.01368
In6 0.00012 0.00196 0.00112
In7 -0.00010 0.00106 -0.00022
In8 -0.00021 0.00025 -0.00128
In9 0.00060 0.00159 -0.00119
In10 -0.00031 0.00054 0.00010

Cu1 moved by -0.00002 -0.00004 0.01500
Li1 0.00006 -0.00116 -0.00089
Li2 -0.00001 0.00150 -0.00189
Li3 -0.00006 -0.00072 0.00212
Li4 -0.00013 -0.00251 0.00004
Li5 0.00025 0.00012 0.00084
Li6 0.00037 0.00010 0.00111
Li7 -0.00039 0.00079 -0.00053
Li8 0.00040 0.00024 0.00029
Na1 0.00020 0.00020 -0.00033
Na2 -0.00010 0.00004 0.00117
Na3 -0.00017 -0.00025 0.00013
Na4 0.00019 0.00065 0.00568
Na5 0.00022 0.00089 0.00023
Na6 -0.00003 0.00095 -0.00114
Na7 -0.00021 0.00154 0.00190
Na8 -0.00014 0.00074 -0.00054
P1 0.00024 0.00048 0.00046
P2 -0.00008 0.00167 0.00354
P3 0.00034 0.00163 -0.00109
P4 -0.00011 0.00192 0.00060
P5 -0.00006 -0.00232 -0.00285
P6 0.00028 0.01027 -0.00192
P7 0.00022 0.00235 0.00198
P8 0.00041 -0.00023 0.00223
P9 0.00029 -0.00045 -0.00102
P10 -0.00015 -0.00296 -0.00108
P11 -0.00027 -0.00010 -0.00062
P12 -0.00051 -0.00175 -0.00113
Cu1 -0.00168 -0.00851 -0.03725
Cu2 -0.00027 -0.00007 -0.00100
Cu3 0.00012 -0.00046 0.00045
Cu4 -0.00055 0.00095 -0.00057
Cu5 0.00092 -0.00017 0.00055
Cu6 -0.00100 0.00048 0.00027
Cu7 -0.00005 -0.00146 -0.00072
Cu8 -0.00033 -0.00082 -0.00272
Cu9 0.00001 0.00053 0.00026
Cu10 -0.00006 -0.00042 0.00289
In1 0.00141 -0.01431 0.01417
In2 -0.00023 -0.00404 -0.00059
In3 0.00010 -0.00018 0.00068
In4 0.00047 -0.00570 0.01089
In5 -0.00004 0.01234 0.00934
In6 0.00015 0.00414 -0.00029
In7 -0.00010 0.00139 -0.00095
In8 -0.00021 0.00038 -0.00150
In9 0.00058 0.00100 -0.00091
In10 -0.00025 0.00130 -0.00029

Cu1 moved by 0.00002 0.00004 -0.01500
Li1 -0.00006 -0.00037 -0.00174
Li2 0.00002 -0.00208 -0.00068
Li3 -0.00008 -0.00035 0.00045
Li4 -0.00013 -0.00219 0.00030
Li5 0.00025 0.00038 0.00063
Li6 0.00032 0.00001 0.00074
Li7 -0.00038 0.00027 -0.00035
Li8 0.00041 0.00072 -0.00008
Na1 0.00020 0.00007 0.00024
Na2 -0.00008 -0.00059 0.00100
Na3 -0.00017 -0.00042 -0.00013
Na4 0.00015 -0.00234 -0.00324
Na5 0.00022 0.00102 0.00046
Na6 -0.00003 0.00113 -0.00093
Na7 -0.00021 0.00180 0.00228
Na8 -0.00018 0.00102 -0.00036
P1 0.00002 -0.00016 0.00139
P2 0.00001 0.00434 -0.00081
P3 0.00035 0.00108 -0.00163
P4 -0.00010 0.00140 -0.00033
P5 -0.00018 0.00321 0.00350
P6 0.00093 -0.00817 -0.00242
P7 0.00012 0.00052 0.00204
P8 0.00033 -0.00018 0.00210
P9 0.00026 0.00046 -0.00081
P10 -0.00015 -0.00311 -0.00191
P11 -0.00028 -0.00031 -0.00059
P12 -0.00047 -0.00222 -0.00113
Cu1 0.00174 0.00535 0.03886
Cu2 -0.00025 -0.00337 -0.00151
Cu3 0.00012 -0.00004 0.00059
Cu4 -0.00022 0.00049 0.00065
Cu5 0.00071 0.00052 0.00008
Cu6 -0.00053 -0.00001 0.00005
Cu7 -0.00017 0.00077 -0.00128
Cu8 -0.00030 -0.00075 -0.00235
Cu9 0.00000 0.00019 0.00023
Cu10 -0.00004 -0.00022 0.00280
In1 -0.00143 0.01468 -0.01438
In2 -0.00021 -0.00321 0.00045
In3 0.00016 -0.00332 -0.00154
In4 -0.00096 0.00244 -0.00797
In5 0.00023 -0.01073 -0.01098
In6 0.00015 0.00132 0.00124
In7 -0.00009 0.00074 -0.00040
In8 -0.00024 0.00024 -0.00167
In9 0.00062 0.00143 -0.00135
In10 -0.00037 -0.00147 0.00050

Cu2 moved by 0.01500 0.00000 0.00000
Li1 0.00002 -0.00076 -0.00131
Li2 0.00007 -0.00030 -0.00127
Li3 0.01530 -0.00069 0.00070
Li4 -0.00011 -0.00235 0.00017
Li5 -0.00315 0.00007 0.00073
Li6 0.00020 0.00004 0.00095
Li7 -0.00041 0.00055 -0.00045
Li8 -0.00022 0.00046 0.00010
Na1 0.00020 0.00013 -0.00004
Na2 -0.00009 -0.00028 0.00111
Na3 -0.00017 -0.00035 -0.00001
Na4 0.00185 -0.00094 0.00116
Na5 0.00021 0.00097 0.00033
Na6 -0.00114 0.00104 -0.00108
Na7 -0.00022 0.00167 0.00209
Na8 -0.00017 0.00089 -0.00047
P1 0.00012 0.00016 0.00089
P2 -0.00006 0.00301 0.00129
P3 0.00062 0.00135 -0.00137
P4 -0.00004 0.00166 0.00011
P5 -0.00019 0.00047 0.00034
P6 -0.00052 0.00176 -0.00181
P7 0.10368 0.00288 0.00286
P8 -0.00031 -0.00019 0.00233
P9 0.00014 0.00002 -0.00090
P10 -0.00012 -0.00305 -0.00148
P11 -0.00028 -0.00023 -0.00060
P12 -0.00066 -0.00186 -0.00117
Cu1 -0.00014 -0.00211 0.00048
Cu2 -0.11554 -0.00345 -0.00182
Cu3 0.00012 -0.00025 0.00052
Cu4 -0.00015 0.00071 0.00003
Cu5 0.00075 0.00019 0.00029
Cu6 -0.00086 0.00020 0.00017
Cu7 -0.00002 -0.00028 -0.00101
Cu8 0.00048 -0.00078 -0.00249
Cu9 0.00002 0.00035 0.00024
Cu10 -0.00010 -0.00033 0.00282
In1 0.00008 0.00038 -0.00019
In2 -0.00022 -0.00361 -0.00005
In3 0.00016 -0.00181 -0.00048
In4 0.00029 -0.00171 0.00165
In5 0.00025 0.00112 -0.00052
In6 0.00024 0.00271 0.00047
In7 -0.00006 0.00108 -0.00075
In8 -0.00015 0.00029 -0.00158
In9 0.00060 0.00123 -0.00114
In10 -0.00029 -0.00006 0.00011

Cu2 moved by -0.01500 0.00000 0.00000
Li1 -0.00002 -0.00076 -0.00127
Li2 -0.00006 -0.00032 -0.00127
Li3 -0.01543 -0.00054 0.00108
Li4 -0.00015 -0.00233 0.00020
Li5 0.00364 0.00029 0.00066
Li6 0.00050 0.00014 0.00090
Li7 -0.00037 0.00050 -0.00039
Li8 0.00104 0.00052 0.00002
Na1 0.00020 0.00015 -0.00003
Na2 -0.00009 -0.00026 0.00106
Na3 -0.00016 -0.00033 0.00003
Na4 -0.00152 -0.00097 0.00114
Na5 0.00023 0.00094 0.00042
Na6 0.00108 0.00099 -0.00100
Na7 -0.00021 0.00168 0.00212
Na8 -0.00016 0.00086 -0.00048
P1 0.00015 0.00017 0.00101
P2 -0.00002 0.00300 0.00128
P3 0.00007 0.00137 -0.00140
P4 -0.00017 0.00164 0.00010
P5 -0.00005 0.00050 0.00030
P6 0.00174 0.00099 -0.00211
P7 -0.10336 0.00409 0.00385
P8 0.00106 -0.00028 0.00190
P9 0.00041 -0.00002 -0.00100
P10 -0.00018 -0.00303 -0.00160
P11 -0.00027 -0.00026 -0.00065
P12 -0.00032 -0.00210 -0.00107
Cu1 0.00020 -0.00210 0.00050
Cu2 0.11503 -0.00406 -0.00276
Cu3 0.00012 -0.00024 0.00053
Cu4 -0.00062 0.00076 0.00003
Cu5 0.00088 0.00014 0.00034
Cu6 -0.00069 0.00028 0.00013
Cu7 -0.00019 -0.00038 -0.00098
Cu8 -0.00112 -0.00078 -0.00258
Cu9 0.00000 0.00038 0.00024
Cu10 0.00000 -0.00035 0.00286
In1 -0.00014 0.00032 -0.00017
In2 -0.00023 -0.00361 -0.00005
In3 0.00010 -0.00171 -0.00047
In4 -0.00073 -0.00174 0.00157
In5 -0.00007 0.00119 -0.00053
In6 0.00005 0.00265 0.00043
In7 -0.00014 0.00106 -0.00045
In8 -0.00029 0.00027 -0.00153
In9 0.00060 0.00128 -0.00108
In10 -0.00034 0.00003 0.00018

Cu2 moved by -0.00015 0.01500 0.00001
Li1 0.00000 -0.00070 -0.00100
Li2 0.00001 -0.00044 -0.00138
Li3 -0.00028 -0.00204 0.00326
Li4 -0.00013 -0.00248 0.00020
Li5 0.00028 0.02614 0.00735
Li6 0.00035 -0.00051 0.00105
Li7 -0.00039 0.00062 -0.00059
Li8 0.00053 -0.00003 0.00070
Na1 0.00020 0.00009 -0.00002
Na2 -0.00008 -0.00037 0.00111
Na3 -0.00017 -0.00036 -0.00004
Na4 0.00013 0.00035 -0.00064
Na5 0.00022 0.00123 0.00001
Na6 -0.00004 0.00089 0.00115
Na7 -0.00021 0.00173 0.00205
Na8 -0.00016 0.00091 -0.00022
P1 -0.00008 0.00040 0.00041
P2 -0.00004 0.00352 0.00145
P3 0.00035 0.00151 -0.00183
P4 -0.00012 0.00190 0.00016
P5 -0.00011 -0.00086 -0.00028
P6 0.00097 0.06047 0.01974
P7 -0.00145 0.02651 0.01089
P8 0.00033 -0.00063 0.00255
P9 0.00028 0.00003 -0.00081
P10 -0.00017 -0.00294 -0.00126
P11 -0.00027 0.00007 -0.00060
P12 -0.00054 -0.00043 -0.00163
Cu1 0.00005 0.00134 0.00211
Cu2 0.00124 -0.11702 -0.04309
Cu3 0.00012 -0.00035 0.00040
Cu4 -0.00038 0.00055 0.00040
Cu5 0.00087 0.00022 0.00022
Cu6 -0.00062 -0.00024 0.00017
Cu7 -0.00013 -0.00031 -0.00091
Cu8 -0.00030 0.00276 -0.00178
Cu9 0.00000 0.00032 0.00029
Cu10 -0.00009 -0.00103 0.00381
In1 -0.00003 0.00167 -0.00098
In2 -0.00022 -0.00403 0.00012
In3 0.00020 -0.00211 -0.00021
In4 -0.00031 -0.00196 0.00352
In5 0.00008 0.00070 -0.00129
In6 0.00016 0.00351 0.00036
In7 -0.00006 0.00078 -0.00143
In8 -0.00028 0.00082 -0.00196
In9 0.00060 0.00075 -0.00128
In10 -0.00026 -0.00092 -0.00023

Cu2 moved by 0.00015 -0.01500 -0.00001
Li1 0.00001 -0.00083 -0.00158
Li2 0.00000 -0.00020 -0.00117
Li3 0.00014 0.00104 -0.00073
Li4 -0.00013 -0.00222 0.00015
Li5 0.00022 -0.02429 -0.00558
Li6 0.00034 0.00063 0.00080
Li7 -0.00038 0.00044 -0.00028
Li8 0.00029 0.00099 -0.00051
Na1 0.00020 0.00018 -0.00006
Na2 -0.00010 -0.00018 0.00106
Na3 -0.00017 -0.00031 0.00004
Na4 0.00021 -0.00225 0.00294
Na5 0.00022 0.00069 0.00070
Na6 -0.00003 0.00117 -0.00320
Na7 -0.00021 0.00162 0.00214
Na8 -0.00016 0.00086 -0.00069
P1 0.00034 -0.00007 0.00146
P2 -0.00003 0.00249 0.00116
P3 0.00034 0.00121 -0.00092
P4 -0.00009 0.00143 0.00009
P5 -0.00013 0.00175 0.00089
P6 0.00020 -0.06310 -0.02645
P7 0.00170 -0.02367 -0.00651
P8 0.00042 0.00022 0.00177
P9 0.00028 -0.00003 -0.00104
P10 -0.00013 -0.00315 -0.00178
P11 -0.00027 -0.00052 -0.00063
P12 -0.00044 -0.00352 -0.00063
Cu1 0.00001 -0.00564 -0.00121
Cu2 -0.00164 0.11754 0.04240
Cu3 0.00011 -0.00015 0.00064
Cu4 -0.00038 0.00087 -0.00034
Cu5 0.00076 0.00013 0.00041
Cu6 -0.00092 0.00070 0.00013
Cu7 -0.00008 -0.00034 -0.00109
Cu8 -0.00033 -0.00431 -0.00323
Cu9 0.00001 0.00040 0.00020
Cu10 -0.00001 0.00036 0.00191
In1 -0.00003 -0.00093 0.00051
In2 -0.00023 -0.00321 -0.00024
In3 0.00006 -0.00142 -0.00067
In4 -0.00013 -0.00151 -0.00011
In5 0.00010 0.00154 0.00027
In6 0.00013 0.00192 0.00060
In7 -0.00013 0.00135 0.00011
In8 -0.00017 -0.00020 -0.00119
In9 0.00059 0.00170 -0.00098
In10 -0.00036 0.00082 0.00048

Cu2 moved by -0.00002 -0.00004 0.01500
Li1 0.00000 -0.00076 -0.00175
Li2 0.00003 -0.00036 -0.00127
Li3 -0.00037 0.00298 0.01012
Li4 -0.00013 -0.00233 -0.00012
Li5 0.00026 0.00414 0.00131
Li6 0.00036 -0.00017 0.00104
Li7 -0.00039 0.00054 -0.00066
Li8 0.00040 0.00220 -0.00072
Na1 0.00020 0.00017 -0.00024
Na2 -0.00009 -0.00019 0.00112
Na3 -0.00017 -0.00031 -0.00025
Na4 0.00018 -0.00243 0.00258
Na5 0.00022 0.00087 -0.00008
Na6 -0.00004 0.00386 0.01365
Na7 -0.00021 0.00152 0.00176
Na8 -0.00016 0.00107 -0.00037
P1 0.00003 -0.00040 0.00049
P2 -0.00004 0.00227 0.00118
P3 0.00035 0.00102 -0.00027
P4 -0.00011 0.00145 0.00051
P5 -0.00011 0.00077 0.00056
P6 0.00070 0.02146 0.01727
P7 -0.00012 0.00966 0.02103
P8 0.00029 0.00077 0.00281
P9 0.00027 0.00006 -0.00052
P10 -0.00015 -0.00315 -0.00118
P11 -0.00027 -0.00014 0.00002
P12 -0.00057 -0.00433 -0.00106
Cu1 0.00004 -0.00149 0.00072
Cu2 0.00040 -0.04358 -0.06715
Cu3 0.00012 -0.00020 0.00052
Cu4 -0.00032 -0.00023 0.00024
Cu5 0.00072 0.00070 0.00038
Cu6 -0.00055 -0.00001 0.00042
Cu7 -0.00013 0.00022 -0.00102
Cu8 -0.00036 0.00064 0.00012
Cu9 0.00000 0.00034 0.00021
Cu10 -0.00005 0.00096 0.00225
In1 -0.00016 0.00181 -0.00086
In2 -0.00021 -0.00295 -0.00063
In3 0.00011 -0.00162 -0.00043
In4 -0.00023 -0.00060 0.00163
In5 0.00009 0.00059 0.00017
In6 0.00015 0.00267 0.00098
In7 -0.00007 0.00113 -0.00148
In8 -0.00022 0.00031 -0.00148
In9 0.00062 0.00102 -0.00128
In10 -0.00030 0.00009 -0.00026

Cu2 moved by 0.00002 0.00004 -0.01500
Li1 0.00000 -0.00078 -0.00083
Li2 -0.00002 -0.00027 -0.00127
Li3 0.00024 -0.00416 -0.00778
Li4 -0.00013 -0.00237 0.00046
Li5 0.00024 -0.00371 0.00009
Li6 0.00033 0.00029 0.00082
Li7 -0.00038 0.00053 -0.00021
Li8 0.00041 -0.00127 0.00092
Na1 0.00020 0.00010 0.00016
Na2 -0.00009 -0.00037 0.00105
Na3 -0.00017 -0.00037 0.00025
Na4 0.00015 0.00061 -0.00033
Na5 0.00022 0.00104 0.00077
Na6 -0.00003 -0.00164 -0.01506
Na7 -0.00021 0.00182 0.00242
Na8 -0.00016 0.00070 -0.00054
P1 0.00023 0.00074 0.00137
P2 -0.00004 0.00374 0.00142
P3 0.00034 0.00168 -0.00244
P4 -0.00010 0.00188 -0.00026
P5 -0.00013 0.00008 0.00004
P6 0.00050 -0.01980 -0.02159
P7 0.00045 -0.00691 -0.01740
P8 0.00046 -0.00115 0.00155
P9 0.00028 -0.00004 -0.00131
P10 -0.00015 -0.00293 -0.00183
P11 -0.00027 -0.00030 -0.00123
P12 -0.00041 0.00037 -0.00119
Cu1 0.00002 -0.00273 0.00022
Cu2 -0.00091 0.04118 0.06469
Cu3 0.00012 -0.00029 0.00052
Cu4 -0.00045 0.00168 -0.00020
Cu5 0.00091 -0.00035 0.00025
Cu6 -0.00099 0.00049 -0.00010
Cu7 -0.00009 -0.00089 -0.00097
Cu8 -0.00028 -0.00218 -0.00519
Cu9 0.00001 0.00038 0.00027
Cu10 -0.00005 -0.00164 0.00347
In1 0.00011 -0.00107 0.00042
In2 -0.00023 -0.00425 0.00051
In3 0.00016 -0.00190 -0.00046
In4 -0.00021 -0.00292 0.00178
In5 0.00009 0.00166 -0.00121
In6 0.00015 0.00279 -0.00004
In7 -0.00012 0.00100 0.00013
In8 -0.00023 0.00032 -0.00166
In9 0.00057 0.00143 -0.00098
In10 -0.00033 -0.00021 0.00050

Cu3 moved by 0.01500 0.00000 0.00000
Li1 0.01702 -0.00070 -0.00073
Li2 0.00000 -0.00032 -0.00127
Li3 -0.00008 -0.00052 0.00128
Li4 -0.00248 -0.00258 0.00020
Li5 0.00025 0.00024 0.00073
Li6 0.00034 0.00005 0.00092
Li7 -0.00039 0.00053 -0.00045
Li8 0.00041 0.00047 0.00010
Na1 -0.00097 0.00017 0.00000
Na2 -0.00009 -0.00028 0.00108
Na3 0.00645 0.00031 0.00018
Na4 0.00016 -0.00089 0.00111
Na5 0.00019 0.00095 0.00034
Na6 -0.00003 0.00104 -0.00103
Na7 -0.00022 0.00166 0.00208
Na8 -0.00022 0.00088 -0.00044
P1 0.00019 0.00017 0.00094
P2 0.00008 0.00299 0.00127
P3 -0.00076 0.00139 -0.00137
P4 0.08928 0.00381 -0.00203
P5 0.00254 0.00051 0.00018
P6 0.00064 0.00119 -0.00207
P7 0.00019 0.00140 0.00198
P8 0.00030 -0.00020 0.00216
P9 0.00001 -0.00003 -0.00091
P10 -0.00014 -0.00303 -0.00151
P11 -0.00029 -0.00022 -0.00061
P12 -0.00036 -0.00196 -0.00115
Cu1 0.00003 -0.00210 0.00047
Cu2 -0.00026 -0.00171 -0.00125
Cu3 -0.10844 -0.00298 0.00202
Cu4 -0.00030 0.00073 0.00002
Cu5 0.00073 0.00017 0.00029
Cu6 -0.00075 0.00025 0.00017
Cu7 -0.00005 -0.00034 -0.00099
Cu8 -0.00031 -0.00078 -0.00253
Cu9 -0.00009 0.00036 0.00024
Cu10 0.00001 -0.00032 0.00284
In1 0.00003 0.00038 -0.00021
In2 -0.00159 -0.00360 -0.00005
In3 0.00038 -0.00178 -0.00043
In4 -0.00023 -0.00172 0.00169
In5 0.00029 0.00118 -0.00048
In6 -0.00134 0.00269 0.00045
In7 -0.00004 0.00106 -0.00068
In8 -0.00044 0.00032 -0.00155
In9 0.00070 0.00120 -0.00112
In10 -0.00029 -0.00006 0.00014

Cu3 moved by -0.01500 0.00000 0.00000
Li1 -0.01702 -0.00075 -0.00116
Li2 0.00001 -0.00031 -0.00127
Li3 -0.00007 -0.00053 0.00128
Li4 0.00223 -0.00231 0.00014
Li5 0.00024 0.00026 0.00074
Li6 0.00035 0.00005 0.00093
Li7 -0.00038 0.00053 -0.00044
Li8 0.00041 0.00048 0.00010
Na1 0.00137 0.00013 0.00000
Na2 -0.00009 -0.00028 0.00110
Na3 -0.00679 -0.00130 -0.00030
Na4 0.00018 -0.00089 0.00111
Na5 0.00025 0.00095 0.00035
Na6 -0.00003 0.00104 -0.00103
Na7 -0.00020 0.00167 0.00209
Na8 -0.00010 0.00087 -0.00045
P1 0.00007 0.00017 0.00091
P2 -0.00016 0.00300 0.00129
P3 0.00145 0.00139 -0.00138
P4 -0.08944 0.00255 -0.00080
P5 -0.00278 0.00061 0.00027
P6 0.00056 0.00122 -0.00207
P7 0.00015 0.00142 0.00199
P8 0.00045 -0.00021 0.00216
P9 0.00054 0.00002 -0.00092
P10 -0.00016 -0.00305 -0.00149
P11 -0.00025 -0.00021 -0.00059
P12 -0.00063 -0.00198 -0.00114
Cu1 0.00003 -0.00211 0.00046
Cu2 -0.00026 -0.00172 -0.00125
Cu3 0.10863 -0.00045 0.00164
Cu4 -0.00047 0.00072 0.00001
Cu5 0.00091 0.00018 0.00034
Cu6 -0.00079 0.00023 0.00015
Cu7 -0.00016 -0.00033 -0.00100
Cu8 -0.00032 -0.00079 -0.00254
Cu9 0.00010 0.00036 0.00025
Cu10 -0.00011 -0.00033 0.00285
In1 -0.00008 0.00037 -0.00021
In2 0.00115 -0.00359 -0.00004
In3 -0.00011 -0.00173 -0.00042
In4 -0.00021 -0.00173 0.00171
In5 -0.00011 0.00111 -0.00050
In6 0.00163 0.00270 0.00048
In7 -0.00014 0.00108 -0.00067
In8 -0.00001 0.00029 -0.00159
In9 0.00050 0.00121 -0.00116
In10 -0.00033 -0.00006 0.00009

Cu3 moved by -0.00015 0.01500 0.00001
Li1 -0.00018 -0.00295 0.00148
Li2 0.00000 -0.00048 -0.00138
Li3 -0.00007 -0.00060 0.00133
Li4 -0.00020 0.01880 -0.00575
Li5 0.00026 0.00031 0.00067
Li6 0.00035 0.00009 0.00090
Li7 -0.00040 0.00058 -0.00047
Li8 0.00040 0.00052 0.00013
Na1 0.00022 -0.00117 0.00204
Na2 -0.00009 -0.00045 0.00102
Na3 0.00064 0.00715 0.00273
Na4 0.00017 -0.00069 0.00105
Na5 0.00022 0.00092 0.00032
Na6 -0.00003 0.00099 -0.00104
Na7 -0.00021 0.00145 0.00205
Na8 -0.00015 0.00094 -0.00035
P1 0.00016 0.00015 0.00065
P2 -0.00004 0.00316 0.00313
P3 0.00039 0.00079 -0.00205
P4 -0.00052 0.02190 -0.00631
P5 -0.00022 0.03164 -0.01894
P6 0.00060 0.00134 -0.00153
P7 0.00016 0.00156 0.00207
P8 0.00037 -0.00015 0.00247
P9 0.00028 0.00030 -0.00093
P10 -0.00014 -0.00292 -0.00162
P11 -0.00027 0.00011 -0.00050
P12 -0.00051 -0.00220 -0.00092
Cu1 0.00004 -0.00223 0.00026
Cu2 -0.00026 -0.00182 -0.00120
Cu3 -0.00004 -0.07978 0.02568
Cu4 -0.00035 0.00077 0.00007
Cu5 0.00082 0.00008 0.00036
Cu6 -0.00077 0.00022 0.00012
Cu7 -0.00014 -0.00025 -0.00036
Cu8 -0.00032 -0.00085 -0.00256
Cu9 0.00001 0.00029 0.00022
Cu10 -0.00006 -0.00019 0.00278
In1 -0.00003 0.00036 -0.00098
In2 -0.00019 0.00037 -0.00064
In3 0.00015 -0.00199 0.00023
In4 -0.00024 -0.00172 0.00157
In5 0.00009 -0.00039 -0.00244
In6 0.00017 0.00389 0.00027
In7 -0.00009 0.00097 -0.00082
In8 -0.00022 0.00016 -0.00160
In9 0.00062 0.00116 -0.00130
In10 -0.00031 -0.00013 0.00012

Cu3 moved by 0.00015 -0.01500 -0.00001
Li1 0.00018 0.00140 -0.00412
Li2 0.00001 -0.00015 -0.00116
Li3 -0.00007 -0.00045 0.00122
Li4 -0.00006 -0.02257 0.00579
Li5 0.00024 0.00019 0.00079
Li6 0.00035 0.00002 0.00094
Li7 -0.00037 0.00048 -0.00040
Li8 0.00042 0.00044 0.00007
Na1 0.00018 0.00148 -0.00209
Na2 -0.00009 -0.00011 0.00115
Na3 -0.00100 -0.00811 -0.00282
Na4 0.00017 -0.00108 0.00117
Na5 0.00022 0.00099 0.00037
Na6 -0.00003 0.00109 -0.00104
Na7 -0.00021 0.00190 0.00213
Na8 -0.00017 0.00084 -0.00056
P1 0.00010 0.00018 0.00121
P2 -0.00003 0.00286 -0.00051
P3 0.00030 0.00192 -0.00069
P4 0.00026 -0.01874 0.00627
P5 -0.00003 -0.03235 0.02136
P6 0.00060 0.00109 -0.00260
P7 0.00017 0.00125 0.00192
P8 0.00038 -0.00026 0.00186
P9 0.00027 -0.00024 -0.00089
P10 -0.00016 -0.00316 -0.00138
P11 -0.00028 -0.00056 -0.00072
P12 -0.00047 -0.00177 -0.00133
Cu1 0.00002 -0.00197 0.00068
Cu2 -0.00025 -0.00162 -0.00129
Cu3 0.00037 0.08032 -0.02586
Cu4 -0.00042 0.00069 -0.00002
Cu5 0.00081 0.00027 0.00027
Cu6 -0.00076 0.00026 0.00020
Cu7 -0.00008 -0.00042 -0.00163
Cu8 -0.00031 -0.00071 -0.00250
Cu9 0.00000 0.00043 0.00027
Cu10 -0.00004 -0.00047 0.00293
In1 -0.00002 0.00039 0.00053
In2 -0.00026 -0.00755 0.00051
In3 0.00012 -0.00155 -0.00113
In4 -0.00020 -0.00174 0.00183
In5 0.00009 0.00266 0.00144
In6 0.00012 0.00154 0.00076
In7 -0.00009 0.00115 -0.00052
In8 -0.00023 0.00047 -0.00155
In9 0.00058 0.00128 -0.00095
In10 -0.00031 0.00002 0.00011

Cu3 moved by -0.00002 -0.00004 0.01500
Li1 0.00019 0.00049 0.00796
Li2 0.00000 -0.00038 -0.00123
Li3 -0.00007 -0.00058 0.00126
Li4 -0.00006 -0.00710 -0.00003
Li5 0.00024 0.00027 0.00073
Li6 0.00034 0.00013 0.00100
Li7 -0.00039 0.00040 -0.00052
Li8 0.00041 0.00049 0.00007
Na1 0.00024 0.00215 0.01542
Na2 -0.00009 -0.00030 0.00118
Na3 0.00009 0.00345 -0.00024
Na4 0.00017 -0.00082 0.00105
Na5 0.00022 0.00096 0.00036
Na6 -0.00003 0.00105 -0.00104
Na7 -0.00021 0.00116 0.00231
Na8 -0.00016 0.00054 -0.00027
P1 0.00017 0.00021 0.00109
P2 -0.00006 0.00306 0.00182
P3 0.00032 0.00177 -0.00194
P4 -0.00084 -0.00679 0.02375
P5 -0.00020 -0.02019 0.03312
P6 0.00060 0.00123 -0.00162
P7 0.00017 0.00167 0.00205
P8 0.00038 -0.00018 0.00213
P9 0.00026 -0.00007 -0.00091
P10 -0.00014 -0.00292 -0.00163
P11 -0.00027 0.00044 -0.00001
P12 -0.00053 -0.00187 -0.00132
Cu1 0.00003 -0.00225 0.00039
Cu2 -0.00026 -0.00184 -0.00125
Cu3 0.00047 0.02670 -0.08364
Cu4 -0.00039 0.00077 0.00022
Cu5 0.00084 0.00028 0.00022
Cu6 -0.00079 0.00027 0.00019
Cu7 -0.00014 -0.00038 -0.00085
Cu8 -0.00031 -0.00082 -0.00262
Cu9 0.00001 0.00023 0.00023
Cu10 -0.00007 -0.00013 0.00279
In1 -0.00003 0.00055 -0.00055
In2 -0.00024 -0.00381 0.00187
In3 0.00014 -0.00185 -0.00042
In4 -0.00024 -0.00154 0.00156
In5 0.00008 0.00045 0.00057
In6 0.00012 0.00282 0.00049
In7 -0.00008 0.00123 -0.00064
In8 -0.00022 0.00019 -0.00171
In9 0.00067 0.00131 -0.00114
In10 -0.00032 -0.00040 -0.00025

Cu3 moved by 0.00002 0.00004 -0.01500
Li1 -0.00019 -0.00202 -0.01025
Li2 0.00001 -0.00025 -0.00131
Li3 -0.00007 -0.00047 0.00130
Li4 -0.00019 0.00242 0.00038
Li5 0.00026 0.00024 0.00073
Li6 0.00035 -0.00001 0.00085
Li7 -0.00038 0.00066 -0.00035
Li8 0.00040 0.00047 0.00014
Na1 0.00016 -0.00200 -0.01622
Na2 -0.00009 -0.00027 0.00099
Na3 -0.00042 -0.00414 0.00026
Na4 0.00017 -0.00095 0.00116
Na5 0.00022 0.00096 0.00032
Na6 -0.00003 0.00103 -0.00104
Na7 -0.00021 0.00220 0.00188
Na8 -0.00016 0.00123 -0.00063
P1 0.00010 0.00012 0.00077
P2 -0.00002 0.00297 0.00081
P3 0.00037 0.00094 -0.00079
P4 0.00065 0.01037 -0.02342
P5 -0.00004 0.01905 -0.03064
P6 0.00060 0.00120 -0.00250
P7 0.00017 0.00116 0.00194
P8 0.00037 -0.00022 0.00221
P9 0.00030 0.00011 -0.00092
P10 -0.00016 -0.00316 -0.00139
P11 -0.00028 -0.00090 -0.00123
P12 -0.00045 -0.00211 -0.00092
Cu1 0.00003 -0.00195 0.00053
Cu2 -0.00026 -0.00161 -0.00125
Cu3 -0.00025 -0.02535 0.08303
Cu4 -0.00038 0.00069 -0.00016
Cu5 0.00079 0.00006 0.00041
Cu6 -0.00075 0.00021 0.00013
Cu7 -0.00008 -0.00028 -0.00112
Cu8 -0.00032 -0.00075 -0.00244
Cu9 0.00000 0.00049 0.00025
Cu10 -0.00003 -0.00052 0.00291
In1 -0.00002 0.00021 0.00009
In2 -0.00020 -0.00333 -0.00204
In3 0.00012 -0.00170 -0.00048
In4 -0.00020 -0.00193 0.00184
In5 0.00010 0.00178 -0.00155
In6 0.00018 0.00265 0.00050
In7 -0.00011 0.00089 -0.00071
In8 -0.00024 0.00042 -0.00143
In9 0.00053 0.00113 -0.00112
In10 -0.00030 0.00030 0.00049

Cu4 moved by 0.01500 0.00000 0.00000
Li1 -0.00009 -0.00075 -0.00126
Li2 0.00040 -0.00062 -0.00134
Li3 -0.00032 -0.00048 0.00127
Li4 -0.00013 -0.00234 0.00018
Li5 0.00032 0.00023 0.00076
Li6 0.00100 0.00045 0.00055
Li7 -0.00042 0.00056 -0.00047
Li8 0.00030 0.00063 0.00008
Na1 0.00014 0.00011 -0.00007
Na2 -0.00027 -0.00037 0.00080
Na3 -0.00016 -0.00037 -0.00003
Na4 0.00004 -0.00086 0.00117
Na5 0.00022 0.00097 0.00037
Na6 -0.00003 0.00101 -0.00103
Na7 -0.00022 0.00167 0.00209
Na8 -0.00054 0.00083 -0.00043
P1 -0.00172 -0.00005 0.00277
P2 0.00045 0.00316 0.00121
P3 0.00045 0.00140 -0.00134
P4 -0.00005 0.00162 0.00016
P5 0.00105 0.00036 0.00049
P6 0.00180 0.00092 -0.00191
P7 0.00051 0.00134 0.00191
P8 0.00057 0.00016 0.00204
P9 0.00018 -0.00007 -0.00072
P10 -0.00022 -0.00305 -0.00144
P11 -0.00013 -0.00025 -0.00060
P12 0.00050 -0.00198 -0.00127
Cu1 -0.00093 -0.00188 0.00030
Cu2 -0.00002 -0.00172 -0.00119
Cu3 0.00020 -0.00021 0.00052
Cu4 -0.08812 0.00353 -0.01193
Cu5 0.00021 -0.00008 0.00037
Cu6 -0.00106 0.00050 -0.00056
Cu7 0.04048 -0.00642 0.00691
Cu8 -0.00027 -0.00076 -0.00257
Cu9 0.00007 0.00035 0.00022
Cu10 0.00005 -0.00027 0.00273
In1 0.02564 -0.00176 -0.00070
In2 0.00019 -0.00361 -0.00015
In3 0.01917 0.00317 0.00490
In4 -0.00023 -0.00177 0.00157
In5 -0.00069 0.00139 -0.00139
In6 0.00134 0.00279 0.00028
In7 -0.00011 0.00118 -0.00063
In8 -0.00019 0.00028 -0.00153
In9 0.00066 0.00116 -0.00113
In10 0.00000 -0.00007 0.00008

Cu4 moved by -0.01500 0.00000 0.00000
Li1 0.00009 -0.00078 -0.00132
Li2 -0.00039 -0.00003 -0.00121
Li3 0.00018 -0.00056 0.00129
Li4 -0.00013 -0.00236 0.00016
Li5 0.00017 0.00028 0.00071
Li6 -0.00031 -0.00033 0.00130
Li7 -0.00035 0.00051 -0.00041
Li8 0.00052 0.00033 0.00012
Na1 0.00026 0.00016 -0.00001
Na2 0.00009 -0.00020 0.00136
Na3 -0.00017 -0.00031 0.00002
Na4 0.00030 -0.00092 0.00105
Na5 0.00022 0.00095 0.00031
Na6 -0.00003 0.00107 -0.00104
Na7 -0.00020 0.00168 0.00209
Na8 0.00021 0.00093 -0.00047
P1 0.00200 0.00032 -0.00088
P2 -0.00053 0.00287 0.00140
P3 0.00024 0.00131 -0.00138
P4 -0.00016 0.00169 0.00010
P5 -0.00128 0.00052 0.00010
P6 -0.00060 0.00152 -0.00222
P7 -0.00017 0.00148 0.00207
P8 0.00017 -0.00059 0.00229
P9 0.00037 0.00008 -0.00110
P10 -0.00008 -0.00303 -0.00156
P11 -0.00041 -0.00020 -0.00062
P12 -0.00148 -0.00199 -0.00101
Cu1 0.00099 -0.00233 0.00063
Cu2 -0.00050 -0.00173 -0.00131
Cu3 0.00003 -0.00029 0.00052
Cu4 0.08734 -0.00115 0.01056
Cu5 0.00138 0.00042 0.00028
Cu6 -0.00047 -0.00003 0.00090
Cu7 -0.04038 0.00437 -0.00731
Cu8 -0.00037 -0.00081 -0.00249
Cu9 -0.00006 0.00037 0.00026
Cu10 -0.00014 -0.00038 0.00297
In1 -0.02575 0.00398 0.00102
In2 -0.00063 -0.00359 0.00003
In3 -0.01910 -0.00755 -0.00684
In4 -0.00021 -0.00169 0.00183
In5 0.00086 0.00083 0.00050
In6 -0.00105 0.00265 0.00067
In7 -0.00008 0.00096 -0.00073
In8 -0.00026 0.00034 -0.00162
In9 0.00054 0.00127 -0.00114
In10 -0.00062 -0.00003 0.00015

Cu4 moved by -0.00015 0.01500 0.00001
Li1 0.00000 -0.00036 -0.00087
Li2 -0.00009 0.00041 0.00027
Li3 -0.00006 -0.00133 0.00142
Li4 -0.00013 -0.00233 0.00023
Li5 0.00026 -0.00019 0.00127
Li6 0.00033 0.00025 0.00162
Li7 -0.00039 0.00051 -0.00064
Li8 0.00047 -0.00021 -0.00015
Na1 0.00021 0.00025 -0.00023
Na2 -0.00007 -0.00021 0.00097
Na3 -0.00017 -0.00027 -0.00018
Na4 0.00017 -0.00103 0.00102
Na5 0.00021 0.00089 0.00044
Na6 -0.00003 0.00089 -0.00113
Na7 -0.00021 0.00162 0.00219
Na8 -0.00012 0.00009 -0.00127
P1 0.00199 0.00868 -0.01095
P2 -0.00012 0.00373 0.00218
P3 0.00033 0.00171 -0.00116
P4 -0.00008 0.00144 0.00043
P5 -0.00012 0.00017 0.00068
P6 0.00034 0.00402 -0.00215
P7 0.00012 0.00277 0.00244
P8 0.00038 0.00017 0.00185
P9 0.00027 -0.00011 -0.00067
P10 -0.00015 -0.00236 -0.00124
P11 -0.00032 0.00069 -0.00048
P12 -0.00041 0.00132 -0.00116
Cu1 -0.00003 -0.00179 0.00067
Cu2 -0.00029 -0.00188 -0.00222
Cu3 0.00012 -0.00021 0.00055
Cu4 0.00285 -0.05724 0.01263
Cu5 0.00098 0.00119 0.00281
Cu6 -0.00107 0.00172 -0.00011
Cu7 -0.00722 0.00489 -0.01081
Cu8 -0.00028 -0.00101 -0.00269
Cu9 0.00002 0.00043 0.00016
Cu10 -0.00002 -0.00017 0.00228
In1 -0.00228 0.01799 0.00986
In2 -0.00029 -0.00413 -0.00076
In3 0.00474 0.00856 0.01064
In4 -0.00027 0.00029 0.00048
In5 0.00024 0.00549 -0.01428
In6 0.00020 0.00292 -0.00125
In7 -0.00009 0.00141 -0.00050
In8 -0.00017 0.00023 -0.00176
In9 0.00059 0.00088 -0.00099
In10 -0.00034 -0.00073 0.00055

Cu4 moved by 0.00015 -0.01500 -0.00001
Li1 0.00000 -0.00117 -0.00171
Li2 0.00010 -0.00103 -0.00279
Li3 -0.00009 0.00028 0.00114
Li4 -0.00013 -0.00236 0.00012
Li5 0.00023 0.00069 0.00020
Li6 0.00036 -0.00014 0.00022
Li7 -0.00038 0.00055 -0.00023
Li8 0.00034 0.00116 0.00035
Na1 0.00019 0.00002 0.00015
Na2 -0.00011 -0.00035 0.00120
Na3 -0.00016 -0.00041 0.00017
Na4 0.00017 -0.00076 0.00119
Na5 0.00023 0.00103 0.00024
Na6 -0.00004 0.00119 -0.00095
Na7 -0.00021 0.00172 0.00199
Na8 -0.00020 0.00168 0.00037
P1 -0.00176 -0.00874 0.01340
P2 0.00004 0.00229 0.00046
P3 0.00035 0.00100 -0.00157
P4 -0.00013 0.00188 -0.00017
P5 -0.00012 0.00070 -0.00008
P6 0.00086 -0.00138 -0.00200
P7 0.00022 0.00006 0.00156
P8 0.00036 -0.00060 0.00249
P9 0.00028 0.00013 -0.00117
P10 -0.00015 -0.00372 -0.00176
P11 -0.00023 -0.00114 -0.00075
P12 -0.00057 -0.00537 -0.00112
Cu1 0.00010 -0.00203 0.00022
Cu2 -0.00023 -0.00157 -0.00030
Cu3 0.00012 -0.00028 0.00048
Cu4 -0.00352 0.05818 -0.01333
Cu5 0.00070 -0.00105 -0.00221
Cu6 -0.00048 -0.00127 0.00048
Cu7 0.00714 -0.00545 0.00910
Cu8 -0.00035 -0.00056 -0.00237
Cu9 -0.00001 0.00029 0.00032
Cu10 -0.00007 -0.00047 0.00344
In1 0.00210 -0.01656 -0.00981
In2 -0.00016 -0.00309 0.00065
In3 -0.00462 -0.01214 -0.01188
In4 -0.00017 -0.00375 0.00294
In5 -0.00004 -0.00329 0.01299
In6 0.00010 0.00253 0.00218
In7 -0.00010 0.00072 -0.00085
In8 -0.00028 0.00039 -0.00138
In9 0.00061 0.00156 -0.00127
In10 -0.00029 0.00064 -0.00032

Cu4 moved by -0.00002 -0.00004 0.01500
Li1 0.00000 -0.00056 -0.00188
Li2 0.00019 0.00307 0.00440
Li3 -0.00006 -0.00069 0.00138
Li4 -0.00013 -0.00252 0.00007
Li5 0.00027 0.00039 0.00083
Li6 0.00037 0.00091 0.00056
Li7 -0.00042 0.00027 -0.00080
Li8 0.00041 0.00036 0.00015
Na1 0.00019 0.00037 -0.00046
Na2 -0.00015 -0.00012 0.00166
Na3 -0.00017 -0.00002 -0.00032
Na4 0.00017 -0.00147 0.00137
Na5 0.00022 0.00082 0.00029
Na6 -0.00003 0.00088 -0.00086
Na7 -0.00021 0.00150 0.00188
Na8 -0.00017 0.00030 -0.00063
P1 0.00054 -0.00959 0.01673
P2 -0.00002 0.00493 0.00376
P3 0.00033 0.00180 -0.00113
P4 -0.00007 0.00161 0.00104
P5 -0.00008 -0.00006 -0.00159
P6 0.00057 0.00036 -0.00204
P7 0.00019 0.00137 0.00177
P8 0.00059 -0.00024 0.00215
P9 0.00032 -0.00051 -0.00028
P10 -0.00015 -0.00271 -0.00135
P11 -0.00028 -0.00025 -0.00050
P12 -0.00032 -0.00079 -0.00140
Cu1 0.00006 -0.00201 -0.00014
Cu2 -0.00026 -0.00135 -0.00103
Cu3 0.00013 -0.00021 0.00071
Cu4 -0.01148 0.01399 -0.07696
Cu5 0.00124 -0.00221 -0.00007
Cu6 -0.00122 -0.00006 -0.00010
Cu7 0.00639 -0.01170 0.00644
Cu8 -0.00040 -0.00055 -0.00260
Cu9 0.00002 0.00042 0.00031
Cu10 -0.00012 -0.00014 0.00271
In1 -0.00142 0.00881 0.00701
In2 -0.00025 -0.00513 -0.00119
In3 0.00583 0.00993 0.01234
In4 -0.00018 -0.00317 0.00269
In5 -0.00078 -0.01176 0.02845
In6 0.00035 0.00347 -0.00044
In7 -0.00010 0.00126 -0.00071
In8 -0.00020 0.00024 -0.00147
In9 0.00061 0.00059 -0.00062
In10 -0.00032 0.00017 -0.00011

Cu4 moved by 0.00002 0.00004 -0.01500
Li1 0.00000 -0.00098 -0.00072
Li2 -0.00017 -0.00354 -0.00657
Li3 -0.00008 -0.00035 0.00117
Li4 -0.00013 -0.00218 0.00026
Li5 0.00022 0.00011 0.00065
Li6 0.00032 -0.00078 0.00130
Li7 -0.00036 0.00079 -0.00007
Li8 0.00041 0.00059 0.00005
Na1 0.00020 -0.00010 0.00039
Na2 -0.00003 -0.00045 0.00053
Na3 -0.00017 -0.00065 0.00032
Na4 0.00017 -0.00032 0.00085
Na5 0.00022 0.00110 0.00040
Na6 -0.00004 0.00119 -0.00121
Na7 -0.00021 0.00184 0.00230
Na8 -0.00015 0.00148 -0.00029
P1 -0.00028 0.00913 -0.01401
P2 -0.00006 0.00111 -0.00112
P3 0.00035 0.00091 -0.00160
P4 -0.00014 0.00172 -0.00080
P5 -0.00015 0.00095 0.00212
P6 0.00063 0.00209 -0.00208
P7 0.00015 0.00146 0.00222
P8 0.00015 -0.00018 0.00217
P9 0.00023 0.00052 -0.00157
P10 -0.00015 -0.00339 -0.00167
P11 -0.00027 -0.00020 -0.00071
P12 -0.00065 -0.00314 -0.00085
Cu1 0.00000 -0.00223 0.00108
Cu2 -0.00026 -0.00209 -0.00147
Cu3 0.00011 -0.00030 0.00032
Cu4 0.01074 -0.01215 0.07834
Cu5 0.00040 0.00256 0.00071
Cu6 -0.00031 0.00053 0.00042
Cu7 -0.00647 0.01071 -0.00842
Cu8 -0.00023 -0.00101 -0.00246
Cu9 -0.00001 0.00030 0.00017
Cu10 0.00002 -0.00051 0.00299
In1 0.00134 -0.00790 -0.00749
In2 -0.00019 -0.00208 0.00108
In3 -0.00578 -0.01392 -0.01368
In4 -0.00026 -0.00028 0.00073
In5 0.00102 0.01484 -0.03150
In6 -0.00005 0.00196 0.00136
In7 -0.00008 0.00089 -0.00063
In8 -0.00025 0.00038 -0.00168
In9 0.00058 0.00187 -0.00166
In10 -0.00031 -0.00025 0.00035

Cu5 moved by 0.01500 0.00000 0.00000
Li1 0.00003 -0.00080 -0.00135
Li2 0.00050 -0.00009 -0.00134
Li3 -0.00012 -0.00060 0.00136
Li4 -0.00011 -0.00241 0.00012
Li5 0.00007 0.00023 0.00097
Li6 0.00050 0.00011 0.00090
Li7 -0.00042 0.00058 -0.00044
Li8 -0.00079 0.00092 0.00046
Na1 0.00020 0.00014 -0.00005
Na2 -0.00019 -0.00032 0.00126
Na3 -0.00017 -0.00033 0.00001
Na4 0.00016 -0.00094 0.00108
Na5 0.00019 0.00093 0.00029
Na6 -0.00002 0.00108 -0.00099
Na7 -0.00023 0.00167 0.00201
Na8 -0.00111 0.00129 0.00049
P1 0.00033 -0.00978 -0.01286
P2 0.00007 0.00300 0.00139
P3 0.00041 0.00134 -0.00134
P4 -0.00014 0.00170 0.00018
P5 -0.00044 0.00031 0.00018
P6 0.00081 0.00144 -0.00214
P7 0.00006 0.00157 0.00202
P8 0.00148 -0.00077 0.00257
P9 0.00023 -0.00005 -0.00081
P10 -0.00020 -0.00310 -0.00132
P11 -0.00019 -0.00014 -0.00052
P12 0.05988 -0.01880 -0.01394
Cu1 0.00005 -0.00198 0.00057
Cu2 -0.00032 -0.00166 -0.00135
Cu3 0.00003 -0.00025 0.00054
Cu4 -0.00094 0.00088 0.00044
Cu5 -0.08710 0.01266 0.03179
Cu6 0.02106 0.00487 -0.00778
Cu7 0.00590 0.00519 0.00190
Cu8 -0.00066 -0.00072 -0.00252
Cu9 0.00012 0.00041 0.00030
Cu10 -0.00192 -0.00069 0.00273
In1 -0.00025 0.00066 -0.00030
In2 -0.00015 -0.00364 0.00000
In3 0.00302 0.00228 -0.00309
In4 -0.00017 -0.00172 0.00191
In5 0.00053 0.00028 -0.00003
In6 0.00011 0.00290 0.00074
In7 0.00004 0.00109 -0.00083
In8 -0.00060 0.00010 -0.00184
In9 0.00065 0.00145 -0.00143
In10 -0.00018 -0.00023 0.00010

Cu5 moved by -0.01500 0.00000 0.00000
Li1 -0.00002 -0.00073 -0.00124
Li2 -0.00049 -0.00053 -0.00119
Li3 -0.00002 -0.00045 0.00120
Li4 -0.00015 -0.00228 0.00023
Li5 0.00042 0.00027 0.00050
Li6 0.00019 0.00001 0.00097
Li7 -0.00035 0.00048 -0.00043
Li8 0.00163 0.00013 -0.00027
Na1 0.00020 0.00013 -0.00002
Na2 0.00001 -0.00023 0.00093
Na3 -0.00016 -0.00035 -0.00001
Na4 0.00017 -0.00084 0.00113
Na5 0.00025 0.00099 0.00041
Na6 -0.00005 0.00099 -0.00109
Na7 -0.00020 0.00167 0.00217
Na8 0.00081 0.00047 -0.00134
P1 0.00050 0.01008 0.01478
P2 -0.00015 0.00300 0.00120
P3 0.00028 0.00136 -0.00140
P4 -0.00007 0.00162 0.00006
P5 0.00021 0.00057 0.00042
P6 0.00039 0.00098 -0.00200
P7 0.00028 0.00125 0.00198
P8 -0.00073 0.00039 0.00177
P9 0.00032 0.00007 -0.00102
P10 -0.00010 -0.00298 -0.00169
P11 -0.00037 -0.00033 -0.00070
P12 -0.05935 0.01202 0.00949
Cu1 0.00000 -0.00223 0.00037
Cu2 -0.00020 -0.00177 -0.00115
Cu3 0.00021 -0.00025 0.00050
Cu4 0.00023 0.00061 -0.00040
Cu5 0.08640 -0.00982 -0.03053
Cu6 -0.02284 -0.00486 0.00955
Cu7 -0.00578 -0.00543 -0.00374
Cu8 0.00003 -0.00085 -0.00254
Cu9 -0.00011 0.00031 0.00019
Cu10 0.00184 0.00007 0.00297
In1 0.00019 0.00014 -0.00015
In2 -0.00030 -0.00357 -0.00010
In3 -0.00269 -0.00561 0.00196
In4 -0.00027 -0.00173 0.00150
In5 -0.00036 0.00195 -0.00097
In6 0.00019 0.00256 0.00022
In7 -0.00022 0.00104 -0.00050
In8 0.00015 0.00055 -0.00129
In9 0.00054 0.00098 -0.00081
In10 -0.00045 0.00014 0.00012

Cu5 moved by -0.00015 0.01500 0.00001
Li1 0.00004 -0.00080 -0.00135
Li2 -0.00009 -0.00039 -0.00130
Li3 -0.00009 -0.00050 0.00121
Li4 -0.00014 -0.00245 0.00012
Li5 0.00050 0.00050 0.00046
Li6 0.00036 -0.00050 0.00136
Li7 -0.00039 0.00047 -0.00037
Li8 0.00110 0.00890 0.00319
Na1 0.00021 0.00032 0.00006
Na2 0.00001 -0.00006 0.00106
Na3 -0.00017 -0.00021 0.00012
Na4 0.00018 -0.00090 0.00132
Na5 0.00021 0.00088 0.00045
Na6 -0.00003 0.00095 -0.00088
Na7 -0.00021 0.00168 0.00201
Na8 0.00024 0.00033 0.00153
P1 -0.01010 0.02245 0.03456
P2 0.00005 0.00353 0.00148
P3 0.00039 0.00162 -0.00126
P4 -0.00010 0.00167 0.00002
P5 -0.00012 0.00062 0.00040
P6 0.00094 -0.00060 -0.00162
P7 0.00031 0.00168 0.00134
P8 0.00069 0.00026 0.00042
P9 0.00019 0.00024 -0.00149
P10 -0.00017 -0.00301 -0.00195
P11 -0.00037 -0.00006 -0.00022
P12 -0.01684 0.01535 0.01322
Cu1 0.00017 -0.00157 0.00012
Cu2 -0.00023 -0.00167 -0.00072
Cu3 0.00012 -0.00034 0.00063
Cu4 -0.00063 0.00195 -0.00238
Cu5 0.01251 -0.05754 -0.04400
Cu6 0.00076 -0.00305 -0.00608
Cu7 0.00983 0.01056 0.00249
Cu8 -0.00044 -0.00127 -0.00168
Cu9 0.00001 0.00038 0.00038
Cu10 -0.00043 0.00154 0.00349
In1 -0.00015 -0.00080 0.00069
In2 -0.00016 -0.00369 -0.00013
In3 0.00224 -0.00226 -0.00472
In4 -0.00011 -0.00167 0.00130
In5 -0.00023 0.00167 -0.00141
In6 0.00034 0.00305 0.00108
In7 -0.00008 0.00086 -0.00051
In8 -0.00030 0.00102 -0.00128
In9 0.00053 0.00125 -0.00107
In10 -0.00032 -0.00032 -0.00006

Cu5 moved by 0.00015 -0.01500 -0.00001
Li1 -0.00003 -0.00072 -0.00123
Li2 0.00008 -0.00024 -0.00120
Li3 -0.00005 -0.00054 0.00134
Li4 -0.00012 -0.00224 0.00022
Li5 -0.00001 0.00003 0.00099
Li6 0.00034 0.00061 0.00049
Li7 -0.00038 0.00060 -0.00051
Li8 -0.00031 -0.00838 -0.00317
Na1 0.00019 -0.00005 -0.00015
Na2 -0.00018 -0.00049 0.00110
Na3 -0.00016 -0.00047 -0.00013
Na4 0.00016 -0.00088 0.00090
Na5 0.00024 0.00104 0.00024
Na6 -0.00003 0.00112 -0.00119
Na7 -0.00021 0.00166 0.00217
Na8 -0.00056 0.00146 -0.00238
P1 0.00993 -0.02131 -0.03110
P2 -0.00013 0.00250 0.00112
P3 0.00030 0.00109 -0.00146
P4 -0.00011 0.00165 0.00022
P5 -0.00011 0.00026 0.00021
P6 0.00026 0.00298 -0.00252
P7 0.00002 0.00110 0.00266
P8 0.00005 -0.00066 0.00391
P9 0.00036 -0.00023 -0.00035
P10 -0.00013 -0.00307 -0.00106
P11 -0.00018 -0.00039 -0.00100
P12 0.01633 -0.01936 -0.01584
Cu1 -0.00011 -0.00264 0.00081
Cu2 -0.00029 -0.00176 -0.00176
Cu3 0.00012 -0.00016 0.00041
Cu4 -0.00015 -0.00029 0.00239
Cu5 -0.01171 0.05652 0.04351
Cu6 -0.00222 0.00367 0.00630
Cu7 -0.00943 -0.01067 -0.00414
Cu8 -0.00018 -0.00028 -0.00342
Cu9 0.00001 0.00034 0.00010
Cu10 0.00033 -0.00219 0.00218
In1 0.00011 0.00158 -0.00113
In2 -0.00029 -0.00352 0.00001
In3 -0.00183 -0.00119 0.00368
In4 -0.00033 -0.00176 0.00210
In5 0.00040 0.00060 0.00039
In6 -0.00004 0.00241 -0.00014
In7 -0.00011 0.00127 -0.00083
In8 -0.00015 -0.00040 -0.00187
In9 0.00066 0.00118 -0.00119
In10 -0.00030 0.00021 0.00030

Cu5 moved by -0.00002 -0.00004 0.01500
Li1 -0.00003 -0.00074 -0.00124
Li2 0.00047 -0.00007 -0.00143
Li3 -0.00007 -0.00049 0.00141
Li4 -0.00013 -0.00232 0.00020
Li5 0.00017 0.00096 0.00003
Li6 0.00057 -0.00048 0.00121
Li7 -0.00039 0.00051 -0.00047
Li8 0.00066 0.00291 0.00077
Na1 0.00022 0.00022 0.00015
Na2 0.00001 -0.00035 0.00170
Na3 -0.00017 -0.00036 -0.00008
Na4 0.00017 -0.00077 0.00098
Na5 0.00024 0.00107 0.00024
Na6 -0.00003 0.00117 -0.00114
Na7 -0.00021 0.00171 0.00210
Na8 0.00042 0.00271 0.01187
P1 -0.00855 0.02985 0.03448
P2 -0.00008 0.00265 0.00143
P3 0.00040 0.00116 -0.00133
P4 -0.00015 0.00155 0.00036
P5 -0.00022 0.00032 0.00011
P6 0.00058 0.00148 -0.00212
P7 0.00006 0.00061 0.00228
P8 0.00054 -0.00076 0.00522
P9 0.00023 0.00011 -0.00074
P10 -0.00007 -0.00294 -0.00107
P11 -0.00034 -0.00037 -0.00069
P12 -0.01506 0.01111 0.00838
Cu1 0.00006 -0.00202 0.00070
Cu2 -0.00028 -0.00182 -0.00118
Cu3 0.00009 -0.00020 0.00042
Cu4 -0.00034 0.00321 -0.00035
Cu5 0.03239 -0.04386 -0.07619
Cu6 -0.01284 -0.00731 0.01151
Cu7 0.00460 0.00590 -0.00113
Cu8 -0.00041 -0.00025 -0.00303
Cu9 0.00000 0.00043 0.00033
Cu10 -0.00072 0.00066 0.00376
In1 0.00012 0.00052 -0.00008
In2 -0.00020 -0.00359 0.00010
In3 -0.00115 -0.00562 0.00375
In4 -0.00031 -0.00198 0.00188
In5 0.00036 0.00048 0.00000
In6 -0.00047 0.00269 -0.00022
In7 -0.00009 0.00067 -0.00092
In8 -0.00036 0.00094 -0.00092
In9 0.00059 0.00094 -0.00100
In10 -0.00027 -0.00024 -0.00003

Cu5 moved by 0.00002 0.00004 -0.01500
Li1 0.00003 -0.00079 -0.00135
Li2 -0.00046 -0.00060 -0.00109
Li3 -0.00007 -0.00056 0.00115
Li4 -0.00013 -0.00237 0.00014
Li5 0.00033 -0.00045 0.00143
Li6 0.00013 0.00058 0.00062
Li7 -0.00038 0.00056 -0.00041
Li8 0.00015 -0.00195 -0.00057
Na1 0.00018 0.00005 -0.00024
Na2 -0.00019 -0.00020 0.00047
Na3 -0.00017 -0.00033 0.00008
Na4 0.00016 -0.00101 0.00124
Na5 0.00021 0.00085 0.00045
Na6 -0.00004 0.00091 -0.00093
Na7 -0.00021 0.00164 0.00208
Na8 -0.00079 -0.00105 -0.01336
P1 0.00822 -0.02744 -0.03075
P2 0.00001 0.00337 0.00115
P3 0.00029 0.00155 -0.00139
P4 -0.00006 0.00177 -0.00012
P5 -0.00001 0.00055 0.00051
P6 0.00062 0.00093 -0.00202
P7 0.00028 0.00220 0.00170
P8 0.00020 0.00031 -0.00083
P9 0.00033 -0.00011 -0.00108
P10 -0.00023 -0.00314 -0.00192
P11 -0.00021 -0.00008 -0.00053
P12 0.01428 -0.01533 -0.01044
Cu1 0.00000 -0.00219 0.00023
Cu2 -0.00024 -0.00162 -0.00131
Cu3 0.00014 -0.00029 0.00062
Cu4 -0.00042 -0.00181 0.00041
Cu5 -0.03016 0.04271 0.07494
Cu6 0.01088 0.00752 -0.01070
Cu7 -0.00470 -0.00645 -0.00085
Cu8 -0.00021 -0.00130 -0.00205
Cu9 0.00001 0.00029 0.00016
Cu10 0.00061 -0.00134 0.00193
In1 -0.00017 0.00024 -0.00036
In2 -0.00024 -0.00362 -0.00022
In3 0.00157 0.00216 -0.00477
In4 -0.00013 -0.00146 0.00151
In5 -0.00020 0.00180 -0.00102
In6 0.00077 0.00278 0.00117
In7 -0.00010 0.00147 -0.00042
In8 -0.00009 -0.00034 -0.00225
In9 0.00060 0.00149 -0.00127
In10 -0.00035 0.00013 0.00027

Cu6 moved by 0.01500 0.00000 0.00000
Li1 0.00000 -0.00077 -0.00126
Li2 -0.00044 -0.00065 -0.00111
Li3 -0.00009 -0.00050 0.00129
Li4 -0.00012 -0.00235 0.00017
Li5 -0.00116 0.00315 0.00135
Li6 0.00769 0.00036 0.00774
Li7 -0.00040 0.00049 -0.00040
Li8 0.00020 0.00082 0.00038
Na1 0.00019 0.00016 0.00000
Na2 0.00006 -0.00053 0.00093
Na3 -0.00017 -0.00032 0.00003
Na4 0.00019 -0.00087 0.00113
Na5 -0.00008 0.00081 0.00048
Na6 0.00004 0.00109 -0.00090
Na7 -0.00021 0.00171 0.00207
Na8 -0.00023 0.00086 -0.00058
P1 0.00980 0.01617 0.00401
P2 -0.00001 0.00296 0.00113
P3 0.00044 0.00118 -0.00144
P4 -0.00011 0.00165 0.00012
P5 -0.00016 0.00036 0.00042
P6 0.00072 0.00043 -0.00175
P7 0.00090 0.00073 0.00199
P8 0.00390 0.00285 -0.00343
P9 0.00007 0.00008 -0.00102
P10 -0.00036 -0.00298 -0.00156
P11 -0.00025 -0.00016 -0.00058
P12 -0.00033 -0.00272 0.00129
Cu1 0.00007 -0.00164 0.00023
Cu2 -0.00034 -0.00157 -0.00103
Cu3 0.00014 -0.00025 0.00050
Cu4 -0.00068 0.00042 -0.00044
Cu5 0.02290 0.00207 -0.01219
Cu6 -0.04142 -0.01942 0.00435
Cu7 -0.00069 -0.00360 0.00050
Cu8 -0.00135 0.00021 -0.00304
Cu9 0.00003 0.00036 0.00021
Cu10 0.00090 -0.00009 0.00286
In1 -0.00013 0.00040 -0.00022
In2 -0.00029 -0.00354 0.00010
In3 0.00032 -0.00164 0.00016
In4 -0.00015 -0.00188 0.00143
In5 -0.00004 0.00118 -0.00064
In6 -0.00009 0.00260 0.00051
In7 0.00066 0.00088 -0.00100
In8 -0.00015 0.00033 -0.00170
In9 0.00046 0.00127 -0.00122
In10 -0.00024 -0.00011 0.00014

Cu6 moved by -0.01500 0.00000 0.00000
Li1 0.00000 -0.00076 -0.00133
Li2 0.00047 0.00001 -0.00143
Li3 -0.00005 -0.00055 0.00126
Li4 -0.00013 -0.00234 0.00017
Li5 0.00169 -0.00253 0.00013
Li6 -0.00693 -0.00022 -0.00551
Li7 -0.00037 0.00057 -0.00048
Li8 0.00062 0.00017 -0.00016
Na1 0.00021 0.00011 -0.00008
Na2 -0.00025 -0.00004 0.00124
Na3 -0.00016 -0.00036 -0.00003
Na4 0.00015 -0.00091 0.00109
Na5 0.00052 0.00110 0.00022
Na6 -0.00010 0.00099 -0.00117
Na7 -0.00022 0.00164 0.00211
Na8 -0.00009 0.00090 -0.00033
P1 -0.00876 -0.01492 -0.00203
P2 -0.00007 0.00305 0.00146
P3 0.00025 0.00152 -0.00129
P4 -0.00010 0.00166 0.00013
P5 -0.00008 0.00051 0.00020
P6 0.00049 0.00197 -0.00238
P7 -0.00058 0.00207 0.00201
P8 -0.00298 -0.00317 0.00765
P9 0.00049 -0.00007 -0.00081
P10 0.00006 -0.00309 -0.00145
P11 -0.00030 -0.00030 -0.00064
P12 -0.00057 -0.00130 -0.00352
Cu1 0.00000 -0.00256 0.00069
Cu2 -0.00018 -0.00187 -0.00146
Cu3 0.00010 -0.00024 0.00054
Cu4 -0.00009 0.00102 0.00047
Cu5 -0.02100 -0.00136 0.01145
Cu6 0.03822 0.01838 -0.00309
Cu7 0.00060 0.00302 -0.00248
Cu8 0.00080 -0.00177 -0.00202
Cu9 -0.00002 0.00036 0.00027
Cu10 -0.00100 -0.00053 0.00283
In1 0.00008 0.00035 -0.00022
In2 -0.00015 -0.00367 -0.00022
In3 -0.00006 -0.00189 -0.00105
In4 -0.00029 -0.00158 0.00197
In5 0.00022 0.00109 -0.00037
In6 0.00039 0.00285 0.00044
In7 -0.00086 0.00124 -0.00036
In8 -0.00030 0.00029 -0.00146
In9 0.00074 0.00116 -0.00104
In10 -0.00038 0.00000 0.00009

Cu6 moved by -0.00015 0.01500 0.00001
Li1 0.00001 -0.00073 -0.00131
Li2 -0.00019 0.00001 -0.00139
Li3 -0.00008 -0.00049 0.00106
Li4 -0.00013 -0.00228 0.00028
Li5 0.00272 0.02000 0.00549
Li6 0.00075 -0.00158 0.00231
Li7 -0.00039 0.00032 -0.00057
Li8 0.00049 0.00060 -0.00060
Na1 0.00020 0.00007 0.00009
Na2 -0.00022 0.00054 0.00309
Na3 -0.00017 -0.00033 -0.00007
Na4 0.00016 -0.00089 0.00103
Na5 0.00024 0.00132 0.00038
Na6 0.00000 0.00134 -0.00118
Na7 -0.00021 0.00174 0.00221
Na8 -0.00009 0.00077 -0.00022
P1 0.01665 0.02246 0.00630
P2 0.00000 0.00241 0.00099
P3 0.00030 0.00121 -0.00160
P4 -0.00013 0.00169 -0.00004
P5 -0.00016 0.00087 0.00000
P6 0.00066 0.00142 -0.00221
P7 -0.00025 0.00343 0.00194
P8 0.00487 0.02231 -0.02378
P9 0.00020 -0.00010 -0.00111
P10 -0.00004 -0.00274 -0.00049
P11 -0.00028 -0.00061 -0.00089
P12 -0.00040 0.00039 -0.00219
Cu1 0.00004 -0.00263 0.00071
Cu2 -0.00029 -0.00218 -0.00150
Cu3 0.00012 -0.00027 0.00055
Cu4 -0.00011 0.00224 -0.00027
Cu5 0.00544 -0.00323 -0.00695
Cu6 -0.01962 -0.08463 0.03027
Cu7 -0.00805 0.01960 -0.00933
Cu8 -0.00111 -0.00085 0.00099
Cu9 -0.00002 0.00046 0.00034
Cu10 -0.00021 0.00007 0.00208
In1 0.00015 0.00078 -0.00033
In2 -0.00024 -0.00361 0.00041
In3 -0.00013 -0.00273 -0.00193
In4 -0.00023 -0.00140 0.00160
In5 0.00008 0.00132 -0.00077
In6 0.00009 0.00314 0.00074
In7 -0.00043 -0.00041 -0.00171
In8 -0.00029 0.00033 -0.00144
In9 0.00062 0.00060 -0.00108
In10 -0.00028 0.00026 0.00014

Cu6 moved by 0.00015 -0.01500 -0.00001
Li1 0.00000 -0.00079 -0.00127
Li2 0.00022 -0.00064 -0.00115
Li3 -0.00006 -0.00056 0.00150
Li4 -0.00013 -0.00241 0.00006
Li5 -0.00237 -0.02046 -0.00429
Li6 -0.00011 0.00168 -0.00053
Li7 -0.00038 0.00075 -0.00031
Li8 0.00032 0.00037 0.00080
Na1 0.00020 0.00020 -0.00018
Na2 0.00003 -0.00105 -0.00087
Na3 -0.00017 -0.00035 0.00006
Na4 0.00018 -0.00090 0.00118
Na5 0.00021 0.00060 0.00031
Na6 -0.00007 0.00073 -0.00088
Na7 -0.00021 0.00160 0.00197
Na8 -0.00023 0.00099 -0.00068
P1 -0.01484 -0.02054 -0.00434
P2 -0.00007 0.00360 0.00161
P3 0.00039 0.00148 -0.00112
P4 -0.00008 0.00162 0.00030
P5 -0.00007 -0.00001 0.00064
P6 0.00054 0.00101 -0.00193
P7 0.00059 -0.00065 0.00205
P8 -0.00440 -0.02347 0.02959
P9 0.00035 0.00011 -0.00071
P10 -0.00026 -0.00333 -0.00252
P11 -0.00027 0.00017 -0.00032
P12 -0.00058 -0.00445 -0.00014
Cu1 0.00002 -0.00157 0.00022
Cu2 -0.00022 -0.00124 -0.00099
Cu3 0.00011 -0.00022 0.00049
Cu4 -0.00065 -0.00076 0.00031
Cu5 -0.00385 0.00343 0.00764
Cu6 0.01741 0.08390 -0.03077
Cu7 0.00732 -0.01862 0.00684
Cu8 0.00060 -0.00084 -0.00606
Cu9 0.00003 0.00026 0.00014
Cu10 0.00012 -0.00071 0.00360
In1 -0.00020 -0.00002 -0.00012
In2 -0.00020 -0.00360 -0.00054
In3 0.00037 -0.00078 0.00108
In4 -0.00021 -0.00206 0.00181
In5 0.00010 0.00096 -0.00020
In6 0.00021 0.00229 0.00019
In7 0.00025 0.00256 0.00035
In8 -0.00016 0.00029 -0.00171
In9 0.00058 0.00183 -0.00119
In10 -0.00034 -0.00037 0.00009

Cu6 moved by -0.00002 -0.00004 0.01500
Li1 0.00000 -0.00073 -0.00126
Li2 0.00007 -0.00036 -0.00114
Li3 -0.00008 -0.00051 0.00126
Li4 -0.00013 -0.00217 0.00037
Li5 0.00091 0.00568 -0.00113
Li6 0.00696 0.00216 0.00986
Li7 -0.00038 0.00040 -0.00043
Li8 0.00056 0.00187 -0.00040
Na1 0.00021 0.00004 -0.00010
Na2 -0.00011 0.00096 0.00215
Na3 -0.00018 -0.00032 -0.00004
Na4 0.00016 -0.00097 0.00106
Na5 0.00024 0.00114 0.00112
Na6 -0.00003 0.00036 -0.00132
Na7 -0.00021 0.00161 0.00241
Na8 -0.00021 0.00044 0.00033
P1 0.00030 -0.00292 0.00308
P2 -0.00004 0.00316 0.00130
P3 0.00037 0.00192 -0.00163
P4 -0.00009 0.00169 -0.00004
P5 -0.00010 0.00041 0.00032
P6 0.00055 0.00107 -0.00195
P7 0.00003 0.00151 0.00218
P8 -0.00651 -0.02398 0.03646
P9 0.00019 -0.00016 -0.00136
P10 -0.00019 -0.00319 -0.00216
P11 -0.00027 -0.00102 -0.00111
P12 0.00148 0.00184 0.02140
Cu1 0.00000 -0.00191 0.00058
Cu2 -0.00024 -0.00170 -0.00098
Cu3 0.00012 -0.00029 0.00055
Cu4 -0.00112 0.00043 -0.00023
Cu5 -0.00770 -0.00598 0.01118
Cu6 0.00315 0.03226 -0.08182
Cu7 0.00112 -0.00842 -0.00026
Cu8 0.00097 -0.00268 -0.00280
Cu9 0.00000 0.00031 0.00021
Cu10 -0.00006 0.00079 0.00173
In1 -0.00006 0.00052 -0.00008
In2 -0.00022 -0.00387 -0.00010
In3 0.00041 -0.00364 0.00124
In4 -0.00026 -0.00190 0.00172
In5 0.00007 0.00080 -0.00027
In6 0.00025 0.00262 0.00058
In7 0.00004 0.00133 0.00224
In8 -0.00021 0.00041 -0.00166
In9 0.00055 0.00067 -0.00085
In10 -0.00029 0.00035 -0.00022

Cu6 moved by 0.00002 0.00004 -0.01500
Li1 0.00000 -0.00079 -0.00133
Li2 -0.00006 -0.00026 -0.00140
Li3 -0.00006 -0.00054 0.00130
Li4 -0.00013 -0.00252 -0.00002
Li5 -0.00040 -0.00511 0.00265
Li6 -0.00596 -0.00199 -0.00768
Li7 -0.00040 0.00066 -0.00046
Li8 0.00025 -0.00090 0.00060
Na1 0.00019 0.00023 0.00002
Na2 -0.00007 -0.00147 0.00007
Na3 -0.00016 -0.00036 0.00003
Na4 0.00017 -0.00081 0.00116
Na5 0.00021 0.00079 -0.00043
Na6 -0.00003 0.00172 -0.00075
Na7 -0.00021 0.00174 0.00178
Na8 -0.00011 0.00132 -0.00124
P1 -0.00016 0.00310 -0.00116
P2 -0.00004 0.00285 0.00129
P3 0.00032 0.00078 -0.00110
P4 -0.00012 0.00163 0.00028
P5 -0.00014 0.00047 0.00029
P6 0.00065 0.00134 -0.00218
P7 0.00030 0.00132 0.00181
P8 0.00677 0.02160 -0.02992
P9 0.00036 0.00017 -0.00043
P10 -0.00011 -0.00288 -0.00078
P11 -0.00028 0.00055 -0.00012
P12 -0.00273 -0.00649 -0.02627
Cu1 0.00006 -0.00230 0.00036
Cu2 -0.00028 -0.00174 -0.00151
Cu3 0.00011 -0.00020 0.00049
Cu4 0.00035 0.00105 0.00029
Cu5 0.00972 0.00658 -0.01104
Cu6 -0.00453 -0.02943 0.08236
Cu7 -0.00131 0.00778 -0.00168
Cu8 -0.00157 0.00105 -0.00224
Cu9 0.00001 0.00041 0.00028
Cu10 -0.00004 -0.00137 0.00397
In1 0.00000 0.00026 -0.00036
In2 -0.00023 -0.00334 -0.00001
In3 -0.00015 0.00011 -0.00217
In4 -0.00018 -0.00156 0.00169
In5 0.00012 0.00146 -0.00074
In6 0.00005 0.00284 0.00037
In7 -0.00024 0.00079 -0.00356
In8 -0.00024 0.00022 -0.00149
In9 0.00065 0.00174 -0.00142
In10 -0.00033 -0.00044 0.00044

Cu7 moved by 0.01500 0.00000 0.00000
Li1 -0.00003 -0.00077 -0.00122
Li2 0.00001 -0.00095 -0.00135
Li3 -0.00012 -0.00051 0.00127
Li4 -0.00015 -0.00230 0.00020
Li5 0.00023 0.00021 0.00067
Li6 0.00062 0.00053 0.00052
Li7 -0.00037 0.00054 -0.00048
Li8 0.00023 0.00068 0.00016
Na1 0.00023 0.00007 -0.00004
Na2 -0.00143 -0.00044 0.00142
Na3 -0.00017 -0.00039 -0.00001
Na4 0.00020 -0.00083 0.00107
Na5 0.00021 0.00099 0.00032
Na6 -0.00003 0.00109 -0.00108
Na7 -0.00021 0.00169 0.00215
Na8 -0.00002 0.00083 -0.00040
P1 0.13960 -0.00100 0.00652
P2 0.00040 0.00279 0.00113
P3 0.00024 0.00121 -0.00143
P4 -0.00010 0.00169 0.00000
P5 -0.00004 0.00045 0.00034
P6 0.00139 0.00125 -0.00204
P7 0.00031 0.00133 0.00206
P8 0.00042 -0.00046 0.00229
P9 0.00031 -0.00003 -0.00069
P10 -0.00023 -0.00299 -0.00145
P11 -0.00046 -0.00035 -0.00072
P12 -0.00250 -0.00365 -0.00193
Cu1 0.00034 -0.00231 0.00052
Cu2 -0.00018 -0.00175 -0.00127
Cu3 0.00017 -0.00028 0.00049
Cu4 0.03987 -0.00530 0.00567
Cu5 0.00654 0.00965 0.00487
Cu6 -0.00149 -0.00740 0.00137
Cu7 -0.17740 0.00531 -0.01311
Cu8 -0.00030 -0.00071 -0.00261
Cu9 0.00003 0.00035 0.00021
Cu10 -0.00053 -0.00027 0.00304
In1 -0.00318 0.00234 -0.00061
In2 -0.00039 -0.00346 0.00010
In3 -0.00235 -0.00171 -0.00434
In4 -0.00033 -0.00178 0.00161
In5 0.00027 0.00119 -0.00055
In6 0.00053 0.00282 0.00053
In7 -0.00006 0.00113 -0.00071
In8 -0.00023 0.00043 -0.00155
In9 0.00055 0.00111 -0.00106
In10 -0.00036 -0.00002 0.00013

Cu7 moved by -0.01500 0.00000 0.00000
Li1 0.00003 -0.00076 -0.00136
Li2 -0.00001 0.00036 -0.00116
Li3 -0.00002 -0.00054 0.00128
Li4 -0.00011 -0.00239 0.00014
Li5 0.00027 0.00029 0.00079
Li6 0.00008 -0.00042 0.00132
Li7 -0.00040 0.00052 -0.00041
Li8 0.00059 0.00028 0.00004
Na1 0.00017 0.00021 -0.00004
Na2 0.00124 -0.00012 0.00067
Na3 -0.00017 -0.00029 0.00001
Na4 0.00014 -0.00095 0.00116
Na5 0.00023 0.00093 0.00037
Na6 -0.00003 0.00099 -0.00099
Na7 -0.00022 0.00165 0.00204
Na8 -0.00030 0.00093 -0.00050
P1 -0.13927 -0.00154 0.00010
P2 -0.00047 0.00323 0.00145
P3 0.00045 0.00148 -0.00130
P4 -0.00011 0.00162 0.00025
P5 -0.00019 0.00042 0.00027
P6 -0.00019 0.00118 -0.00210
P7 0.00002 0.00149 0.00193
P8 0.00033 0.00003 0.00204
P9 0.00024 0.00005 -0.00115
P10 -0.00007 -0.00308 -0.00155
P11 -0.00009 -0.00009 -0.00050
P12 0.00151 -0.00033 -0.00034
Cu1 -0.00028 -0.00189 0.00040
Cu2 -0.00034 -0.00170 -0.00123
Cu3 0.00006 -0.00022 0.00055
Cu4 -0.04099 0.00830 -0.00729
Cu5 -0.00515 -0.00972 -0.00449
Cu6 -0.00020 0.00797 -0.00102
Cu7 0.17797 -0.00425 0.00820
Cu8 -0.00033 -0.00086 -0.00245
Cu9 -0.00002 0.00037 0.00027
Cu10 0.00043 -0.00037 0.00266
In1 0.00309 -0.00171 0.00020
In2 -0.00005 -0.00374 -0.00023
In3 0.00257 -0.00183 0.00360
In4 -0.00011 -0.00165 0.00177
In5 -0.00008 0.00108 -0.00048
In6 -0.00023 0.00265 0.00041
In7 -0.00013 0.00100 -0.00064
In8 -0.00022 0.00020 -0.00160
In9 0.00064 0.00131 -0.00119
In10 -0.00026 -0.00009 0.00011

Cu7 moved by -0.00015 0.01500 0.00001
Li1 0.00000 -0.00066 -0.00135
Li2 -0.00049 -0.00097 -0.00113
Li3 -0.00009 -0.00058 0.00112
Li4 -0.00012 -0.00233 0.00014
Li5 0.00023 0.00077 0.00058
Li6 -0.00014 0.00072 0.00035
Li7 -0.00040 0.00047 -0.00049
Li8 0.00045 0.00077 -0.00029
Na1 0.00020 0.00023 -0.00019
Na2 -0.00008 -0.00103 0.00134
Na3 -0.00017 -0.00033 -0.00007
Na4 0.00015 -0.00110 0.00135
Na5 0.00024 0.00092 0.00055
Na6 -0.00003 0.00083 -0.00085
Na7 -0.00022 0.00164 0.00204
Na8 -0.00017 0.00085 -0.00012
P1 -0.00068 0.00420 -0.01622
P2 0.00007 0.00520 0.00385
P3 0.00035 0.00195 -0.00121
P4 -0.00011 0.00163 0.00053
P5 -0.00008 0.00056 0.00038
P6 0.00039 -0.00200 -0.00149
P7 0.00006 0.00138 0.00189
P8 -0.00006 0.00218 0.00108
P9 0.00029 -0.00034 -0.00063
P10 -0.00015 -0.00303 -0.00161
P11 -0.00020 -0.00018 -0.00044
P12 -0.00168 0.00227 0.00074
Cu1 -0.00006 0.00028 -0.00068
Cu2 -0.00021 -0.00170 -0.00068
Cu3 0.00012 -0.00016 0.00047
Cu4 -0.00622 0.00584 -0.01134
Cu5 0.00579 0.01053 0.00631
Cu6 -0.00389 0.01857 -0.00762
Cu7 0.00649 -0.08036 0.02362
Cu8 -0.00010 -0.00131 -0.00241
Cu9 0.00002 0.00040 0.00020
Cu10 -0.00023 0.00016 0.00330
In1 0.00106 0.03776 -0.00363
In2 -0.00018 -0.00383 -0.00032
In3 -0.00016 -0.00576 0.00510
In4 -0.00022 -0.00166 0.00116
In5 0.00006 0.00195 -0.00087
In6 0.00018 0.00277 0.00010
In7 -0.00012 0.00121 -0.00031
In8 -0.00025 0.00011 -0.00159
In9 0.00065 0.00104 -0.00077
In10 -0.00028 0.00013 0.00010

Cu7 moved by 0.00015 -0.01500 -0.00001
Li1 0.00000 -0.00087 -0.00123
Li2 0.00047 0.00035 -0.00138
Li3 -0.00005 -0.00046 0.00144
Li4 -0.00014 -0.00236 0.00020
Li5 0.00027 -0.00027 0.00089
Li6 0.00084 -0.00058 0.00148
Li7 -0.00037 0.00059 -0.00039
Li8 0.00036 0.00020 0.00049
Na1 0.00020 0.00004 0.00011
Na2 -0.00010 0.00044 0.00073
Na3 -0.00017 -0.00035 0.00006
Na4 0.00019 -0.00068 0.00088
Na5 0.00020 0.00100 0.00014
Na6 -0.00003 0.00126 -0.00121
Na7 -0.00021 0.00171 0.00214
Na8 -0.00015 0.00091 -0.00079
P1 0.00100 -0.00317 0.01800
P2 -0.00014 0.00082 -0.00123
P3 0.00033 0.00073 -0.00153
P4 -0.00010 0.00169 -0.00027
P5 -0.00015 0.00031 0.00026
P6 0.00081 0.00429 -0.00257
P7 0.00027 0.00141 0.00208
P8 0.00083 -0.00270 0.00329
P9 0.00026 0.00036 -0.00120
P10 -0.00015 -0.00306 -0.00138
P11 -0.00035 -0.00027 -0.00078
P12 0.00069 -0.00628 -0.00300
Cu1 0.00013 -0.00437 0.00154
Cu2 -0.00031 -0.00173 -0.00179
Cu3 0.00012 -0.00033 0.00057
Cu4 0.00533 -0.00453 0.01118
Cu5 -0.00472 -0.01062 -0.00602
Cu6 0.00273 -0.01972 0.00853
Cu7 -0.00652 0.07878 -0.02545
Cu8 -0.00054 -0.00027 -0.00264
Cu9 -0.00001 0.00031 0.00028
Cu10 0.00012 -0.00081 0.00237
In1 -0.00101 -0.03446 0.00288
In2 -0.00027 -0.00338 0.00023
In3 0.00041 0.00230 -0.00583
In4 -0.00021 -0.00182 0.00222
In5 0.00012 0.00032 -0.00014
In6 0.00012 0.00266 0.00084
In7 -0.00007 0.00092 -0.00105
In8 -0.00020 0.00052 -0.00155
In9 0.00054 0.00140 -0.00150
In10 -0.00035 -0.00024 0.00013

Cu7 moved by -0.00002 -0.00004 0.01500
Li1 0.00000 -0.00060 -0.00133
Li2 -0.00027 0.00125 -0.00074
Li3 -0.00006 -0.00043 0.00140
Li4 -0.00012 -0.00222 0.00016
Li5 0.00029 0.00019 0.00082
Li6 0.00087 -0.00048 0.00176
Li7 -0.00039 0.00045 -0.00038
Li8 0.00035 0.00025 0.00012
Na1 0.00021 0.00027 0.00000
Na2 0.00048 0.00005 0.01486
Na3 -0.00016 -0.00052 -0.00022
Na4 0.00017 -0.00083 0.00111
Na5 0.00022 0.00091 0.00038
Na6 -0.00003 0.00108 -0.00101
Na7 -0.00021 0.00177 0.00205
Na8 -0.00008 0.00116 -0.00031
P1 0.00074 -0.01410 0.02263
P2 -0.00002 0.00392 0.00264
P3 0.00037 0.00141 -0.00113
P4 -0.00010 0.00120 0.00049
P5 -0.00009 -0.00013 0.00228
P6 0.00053 0.00200 -0.00219
P7 0.00014 0.00149 0.00194
P8 0.00062 -0.00076 0.00296
P9 0.00023 0.00033 -0.00118
P10 -0.00014 -0.00329 -0.00174
P11 -0.00022 -0.00020 -0.00052
P12 -0.00077 0.00242 -0.00021
Cu1 0.00002 -0.00297 0.00075
Cu2 -0.00027 -0.00163 -0.00127
Cu3 0.00012 0.00038 0.00065
Cu4 0.00660 -0.00898 0.00746
Cu5 0.00355 0.00346 0.00020
Cu6 0.00073 -0.00787 0.00086
Cu7 -0.01048 0.02453 -0.09057
Cu8 -0.00044 -0.00052 -0.00269
Cu9 0.00000 0.00020 0.00021
Cu10 0.00005 -0.00001 0.00285
In1 0.00001 -0.00309 -0.00236
In2 -0.00022 -0.00341 -0.00021
In3 -0.00233 -0.00003 0.04023
In4 -0.00019 -0.00163 0.00210
In5 0.00025 0.00184 0.00218
In6 0.00014 0.00091 -0.00123
In7 -0.00009 0.00088 -0.00061
In8 -0.00028 -0.00010 -0.00170
In9 0.00060 0.00154 -0.00173
In10 -0.00030 -0.00005 0.00030

Cu7 moved by 0.00002 0.00004 -0.01500
Li1 0.00000 -0.00093 -0.00125
Li2 0.00026 -0.00186 -0.00178
Li3 -0.00008 -0.00062 0.00116
Li4 -0.00014 -0.00248 0.00018
Li5 0.00021 0.00032 0.00065
Li6 -0.00016 0.00060 0.00008
Li7 -0.00038 0.00062 -0.00049
Li8 0.00047 0.00071 0.00009
Na1 0.00019 0.00001 -0.00007
Na2 -0.00062 -0.00060 -0.01206
Na3 -0.00017 -0.00016 0.00022
Na4 0.00017 -0.00094 0.00110
Na5 0.00022 0.00101 0.00031
Na6 -0.00003 0.00101 -0.00106
Na7 -0.00021 0.00157 0.00213
Na8 -0.00024 0.00060 -0.00060
P1 -0.00046 0.01410 -0.02111
P2 -0.00005 0.00207 -0.00007
P3 0.00032 0.00128 -0.00160
P4 -0.00011 0.00212 -0.00025
P5 -0.00014 0.00102 -0.00171
P6 0.00067 0.00043 -0.00194
P7 0.00020 0.00132 0.00205
P8 0.00013 0.00030 0.00137
P9 0.00032 -0.00031 -0.00064
P10 -0.00016 -0.00280 -0.00126
P11 -0.00033 -0.00026 -0.00069
P12 -0.00023 -0.00638 -0.00202
Cu1 0.00004 -0.00123 0.00018
Cu2 -0.00025 -0.00181 -0.00122
Cu3 0.00012 -0.00089 0.00038
Cu4 -0.00753 0.01080 -0.00741
Cu5 -0.00204 -0.00313 0.00051
Cu6 -0.00227 0.00833 -0.00056
Cu7 0.01029 -0.02481 0.09115
Cu8 -0.00019 -0.00104 -0.00236
Cu9 0.00001 0.00052 0.00027
Cu10 -0.00015 -0.00062 0.00284
In1 -0.00006 0.00374 0.00195
In2 -0.00023 -0.00379 0.00012
In3 0.00281 -0.00380 -0.04410
In4 -0.00025 -0.00185 0.00132
In5 -0.00006 0.00047 -0.00323
In6 0.00016 0.00454 0.00224
In7 -0.00010 0.00125 -0.00074
In8 -0.00017 0.00073 -0.00144
In9 0.00059 0.00091 -0.00054
In10 -0.00033 -0.00006 -0.00008

Cu8 moved by 0.01500 0.00000 0.00000
Li1 0.00000 -0.00076 -0.00128
Li2 -0.00005 -0.00032 -0.00125
Li3 0.00027 -0.00051 0.00130
Li4 -0.00014 -0.00234 0.00017
Li5 0.02012 -0.00011 0.00057
Li6 -0.00197 0.00039 0.00128
Li7 -0.00041 0.00056 -0.00045
Li8 0.00063 0.00052 0.00012
Na1 0.00017 0.00013 -0.00004
Na2 -0.00008 -0.00032 0.00110
Na3 -0.00017 -0.00035 -0.00002
Na4 0.00019 -0.00088 0.00110
Na5 -0.00077 0.00096 0.00021
Na6 0.00453 0.00108 -0.00104
Na7 -0.00021 0.00167 0.00209
Na8 -0.00015 0.00088 -0.00043
P1 -0.00056 -0.00020 0.00107
P2 -0.00007 0.00301 0.00131
P3 0.00012 0.00135 -0.00136
P4 -0.00015 0.00167 0.00012
P5 -0.00012 0.00040 0.00034
P6 0.00062 0.00121 -0.00206
P7 0.00191 0.00134 0.00176
P8 0.07690 0.00137 0.00292
P9 -0.00102 -0.00003 -0.00093
P10 -0.00001 -0.00308 -0.00159
P11 -0.00023 -0.00022 -0.00065
P12 0.00009 -0.00200 -0.00115
Cu1 0.00020 -0.00209 0.00046
Cu2 0.00054 -0.00168 -0.00127
Cu3 0.00012 -0.00026 0.00052
Cu4 -0.00033 0.00076 -0.00006
Cu5 0.00047 0.00005 0.00021
Cu6 -0.00188 -0.00058 0.00138
Cu7 -0.00009 -0.00011 -0.00112
Cu8 -0.09717 -0.00129 -0.00393
Cu9 -0.00009 0.00033 0.00024
Cu10 -0.00005 -0.00036 0.00286
In1 0.00001 0.00037 -0.00024
In2 -0.00016 -0.00361 -0.00006
In3 0.00020 -0.00176 -0.00039
In4 -0.00016 -0.00174 0.00170
In5 0.00012 0.00114 -0.00049
In6 0.00015 0.00272 0.00045
In7 -0.00143 0.00121 -0.00086
In8 -0.00021 0.00030 -0.00159
In9 0.00066 0.00124 -0.00114
In10 -0.00032 -0.00005 0.00013

Cu8 moved by -0.01500 0.00000 0.00000
Li1 0.00001 -0.00077 -0.00131
Li2 0.00006 -0.00032 -0.00128
Li3 -0.00041 -0.00054 0.00125
Li4 -0.00012 -0.00235 0.00017
Li5 -0.01963 0.00048 0.00007
Li6 0.00265 -0.00050 0.00055
Li7 -0.00037 0.00051 -0.00045
Li8 0.00019 0.00043 0.00009
Na1 0.00023 0.00013 -0.00003
Na2 -0.00011 -0.00026 0.00108
Na3 -0.00016 -0.00034 -0.00001
Na4 0.00014 -0.00090 0.00111
Na5 0.00121 0.00099 0.00041
Na6 -0.00460 0.00078 -0.00095
Na7 -0.00021 0.00168 0.00209
Na8 -0.00017 0.00089 -0.00047
P1 0.00081 0.00054 0.00076
P2 -0.00001 0.00300 0.00127
P3 0.00057 0.00133 -0.00136
P4 -0.00006 0.00166 0.00014
P5 -0.00012 0.00047 0.00029
P6 0.00058 0.00119 -0.00208
P7 -0.00159 0.00172 0.00237
P8 -0.07616 0.00089 0.00447
P9 0.00157 0.00011 -0.00086
P10 -0.00029 -0.00300 -0.00135
P11 -0.00031 -0.00023 -0.00056
P12 -0.00107 -0.00195 -0.00112
Cu1 -0.00014 -0.00210 0.00048
Cu2 -0.00106 -0.00173 -0.00119
Cu3 0.00011 -0.00024 0.00052
Cu4 -0.00043 0.00069 0.00010
Cu5 0.00116 0.00031 0.00041
Cu6 0.00027 0.00115 -0.00115
Cu7 -0.00012 -0.00056 -0.00087
Cu8 0.09665 -0.00284 -0.00345
Cu9 0.00010 0.00039 0.00024
Cu10 -0.00004 -0.00028 0.00283
In1 -0.00007 0.00040 -0.00020
In2 -0.00028 -0.00359 -0.00006
In3 0.00007 -0.00177 -0.00050
In4 -0.00028 -0.00170 0.00172
In5 0.00006 0.00112 -0.00050
In6 0.00014 0.00274 0.00051
In7 0.00124 0.00093 -0.00055
In8 -0.00024 0.00033 -0.00156
In9 0.00054 0.00117 -0.00114
In10 -0.00031 -0.00006 0.00009

Cu8 moved by -0.00015 0.01500 0.00001
Li1 0.00000 -0.00078 -0.00137
Li2 0.00005 -0.00015 -0.00117
Li3 -0.00007 0.00003 0.00171
Li4 -0.00013 -0.00229 0.00010
Li5 0.00052 -0.00319 0.00155
Li6 0.00045 0.01750 0.00902
Li7 -0.00039 0.00066 -0.00063
Li8 0.00046 -0.00097 0.00121
Na1 0.00020 0.00004 -0.00004
Na2 -0.00011 -0.00050 0.00144
Na3 -0.00016 -0.00047 -0.00019
Na4 0.00017 -0.00010 0.00090
Na5 0.00022 0.00047 -0.00202
Na6 0.00004 0.00673 -0.00440
Na7 -0.00021 0.00163 0.00203
Na8 -0.00016 0.00090 -0.00038
P1 0.00002 0.00190 0.00036
P2 -0.00002 0.00292 0.00123
P3 0.00034 0.00177 -0.00122
P4 -0.00011 0.00178 0.00006
P5 -0.00013 0.00031 0.00021
P6 0.00064 0.00071 -0.00144
P7 0.00009 0.03759 0.02407
P8 -0.00263 0.01434 0.01572
P9 0.00027 0.00002 -0.00009
P10 -0.00014 -0.00308 -0.00223
P11 -0.00027 -0.00018 -0.00058
P12 -0.00070 -0.00120 -0.00351
Cu1 0.00002 -0.00205 0.00043
Cu2 -0.00027 0.00180 0.00016
Cu3 0.00012 -0.00032 0.00048
Cu4 -0.00036 0.00049 0.00025
Cu5 0.00088 -0.00033 0.00085
Cu6 0.00019 0.00032 -0.00174
Cu7 -0.00003 -0.00086 -0.00074
Cu8 0.00149 -0.07901 -0.04091
Cu9 0.00000 0.00034 0.00037
Cu10 -0.00004 0.00000 0.00288
In1 -0.00007 0.00081 -0.00048
In2 -0.00022 -0.00351 -0.00008
In3 0.00018 -0.00207 -0.00041
In4 -0.00023 -0.00135 0.00247
In5 0.00007 0.00107 -0.00039
In6 0.00016 0.00297 0.00057
In7 -0.00016 0.00386 -0.00091
In8 -0.00025 0.00056 -0.00183
In9 0.00061 0.00106 -0.00118
In10 -0.00030 -0.00016 -0.00011

Cu8 moved by 0.00015 -0.01500 -0.00001
Li1 0.00000 -0.00075 -0.00121
Li2 -0.00004 -0.00047 -0.00137
Li3 -0.00007 -0.00109 0.00087
Li4 -0.00013 -0.00240 0.00025
Li5 -0.00002 0.00377 -0.00002
Li6 0.00024 -0.01663 -0.00676
Li7 -0.00038 0.00040 -0.00024
Li8 0.00035 0.00192 -0.00101
Na1 0.00020 0.00023 -0.00004
Na2 -0.00008 -0.00005 0.00074
Na3 -0.00017 -0.00021 0.00019
Na4 0.00017 -0.00167 0.00130
Na5 0.00022 0.00147 0.00270
Na6 -0.00010 -0.00487 0.00243
Na7 -0.00021 0.00171 0.00215
Na8 -0.00016 0.00087 -0.00053
P1 0.00024 -0.00156 0.00148
P2 -0.00005 0.00309 0.00136
P3 0.00035 0.00094 -0.00150
P4 -0.00010 0.00154 0.00018
P5 -0.00011 0.00056 0.00039
P6 0.00056 0.00167 -0.00271
P7 0.00025 -0.03709 -0.02229
P8 0.00331 -0.01496 -0.01092
P9 0.00028 0.00000 -0.00175
P10 -0.00016 -0.00300 -0.00079
P11 -0.00028 -0.00027 -0.00064
P12 -0.00029 -0.00276 0.00122
Cu1 0.00004 -0.00216 0.00050
Cu2 -0.00025 -0.00527 -0.00269
Cu3 0.00012 -0.00018 0.00055
Cu4 -0.00041 0.00095 -0.00020
Cu5 0.00074 0.00067 -0.00020
Cu6 -0.00182 0.00028 0.00201
Cu7 -0.00018 0.00018 -0.00125
Cu8 -0.00197 0.07929 0.03711
Cu9 0.00001 0.00038 0.00012
Cu10 -0.00006 -0.00066 0.00282
In1 0.00002 -0.00005 0.00003
In2 -0.00023 -0.00370 -0.00004
In3 0.00009 -0.00145 -0.00049
In4 -0.00021 -0.00211 0.00094
In5 0.00011 0.00120 -0.00061
In6 0.00014 0.00247 0.00037
In7 -0.00003 -0.00171 -0.00042
In8 -0.00020 0.00005 -0.00131
In9 0.00058 0.00138 -0.00107
In10 -0.00033 0.00005 0.00035

Cu8 moved by -0.00002 -0.00004 0.01500
Li1 0.00000 -0.00072 -0.00127
Li2 0.00001 -0.00027 -0.00123
Li3 -0.00008 -0.00113 0.00195
Li4 -0.00013 -0.00241 0.00010
Li5 0.00023 0.00212 0.01133
Li6 0.00054 0.00638 0.00284
Li7 -0.00038 0.00057 -0.00062
Li8 0.00034 -0.00005 0.00002
Na1 0.00020 0.00017 -0.00007
Na2 -0.00008 -0.00002 0.00128
Na3 -0.00017 -0.00037 -0.00008
Na4 0.00016 -0.00016 0.00076
Na5 0.00025 -0.00173 0.01300
Na6 -0.00011 -0.00248 -0.00141
Na7 -0.00021 0.00161 0.00204
Na8 -0.00016 0.00090 -0.00043
P1 0.00024 -0.00129 0.00140
P2 -0.00004 0.00275 0.00136
P3 0.00036 0.00089 -0.00088
P4 -0.00011 0.00154 0.00034
P5 -0.00009 -0.00025 0.00004
P6 0.00060 0.00085 -0.00339
P7 -0.00020 0.02612 0.02795
P8 0.00102 0.00977 0.01823
P9 0.00036 -0.00067 -0.00117
P10 -0.00013 -0.00312 -0.00085
P11 -0.00026 -0.00008 -0.00045
P12 -0.00031 -0.00336 0.00126
Cu1 0.00004 -0.00176 0.00028
Cu2 -0.00022 -0.00101 0.00141
Cu3 0.00012 -0.00028 0.00042
Cu4 -0.00042 0.00056 -0.00005
Cu5 0.00082 0.00103 -0.00017
Cu6 -0.00130 0.00374 -0.00011
Cu7 -0.00019 -0.00022 -0.00116
Cu8 -0.00039 -0.03878 -0.07458
Cu9 -0.00001 0.00034 0.00026
Cu10 -0.00007 -0.00026 0.00255
In1 -0.00002 0.00094 -0.00046
In2 -0.00022 -0.00349 -0.00007
In3 0.00016 -0.00143 -0.00032
In4 -0.00023 -0.00196 0.00227
In5 0.00007 0.00120 -0.00059
In6 0.00016 0.00306 0.00047
In7 -0.00020 0.00189 0.00081
In8 -0.00026 0.00044 -0.00173
In9 0.00061 0.00082 -0.00123
In10 -0.00029 -0.00040 -0.00006

Cu8 moved by 0.00002 0.00004 -0.01500
Li1 0.00000 -0.00080 -0.00132
Li2 0.00000 -0.00036 -0.00131
Li3 -0.00006 0.00007 0.00062
Li4 -0.00013 -0.00228 0.00024
Li5 0.00026 -0.00171 -0.01013
Li6 0.00015 -0.00619 -0.00097
Li7 -0.00039 0.00049 -0.00026
Li8 0.00048 0.00098 0.00017
Na1 0.00020 0.00010 -0.00001
Na2 -0.00010 -0.00054 0.00090
Na3 -0.00017 -0.00031 0.00007
Na4 0.00017 -0.00162 0.00145
Na5 0.00019 0.00352 -0.01173
Na6 0.00004 0.00453 -0.00068
Na7 -0.00021 0.00174 0.00215
Na8 -0.00016 0.00087 -0.00048
P1 0.00002 0.00162 0.00047
P2 -0.00004 0.00326 0.00123
P3 0.00033 0.00183 -0.00185
P4 -0.00010 0.00179 -0.00009
P5 -0.00015 0.00113 0.00057
P6 0.00060 0.00152 -0.00074
P7 0.00055 -0.02497 -0.02500
P8 -0.00026 -0.00982 -0.01379
P9 0.00020 0.00070 -0.00066
P10 -0.00017 -0.00297 -0.00217
P11 -0.00029 -0.00037 -0.00077
P12 -0.00067 -0.00058 -0.00354
Cu1 0.00002 -0.00244 0.00065
Cu2 -0.00030 -0.00244 -0.00390
Cu3 0.00011 -0.00022 0.00061
Cu4 -0.00035 0.00088 0.00009
Cu5 0.00080 -0.00071 0.00081
Cu6 -0.00027 -0.00330 0.00043
Cu7 -0.00002 -0.00044 -0.00083
Cu8 -0.00022 0.03874 0.07012
Cu9 0.00002 0.00038 0.00022
Cu10 -0.00003 -0.00040 0.00314
In1 -0.00004 -0.00017 0.00000
In2 -0.00022 -0.00373 -0.00005
In3 0.00010 -0.00211 -0.00058
In4 -0.00021 -0.00150 0.00114
In5 0.00011 0.00106 -0.00041
In6 0.00014 0.00239 0.00047
In7 0.00001 0.00030 -0.00214
In8 -0.00019 0.00018 -0.00142
In9 0.00059 0.00162 -0.00103
In10 -0.00033 0.00030 0.00030

Cu9 moved by 0.01500 0.00000 0.00000
Li1 -0.00004 -0.00078 -0.00129
Li2 0.00001 -0.00031 -0.00127
Li3 -0.00003 -0.00053 0.00127
Li4 -0.00004 -0.00236 0.00016
Li5 0.00026 0.00026 0.00074
Li6 0.00034 0.00006 0.00094
Li7 -0.00199 0.00043 -0.00039
Li8 0.00060 0.00048 0.00010
Na1 0.00016 0.00012 -0.00004
Na2 -0.00008 -0.00028 0.00111
Na3 -0.00011 -0.00036 0.00000
Na4 0.00017 -0.00089 0.00111
Na5 -0.00050 0.00098 0.00035
Na6 -0.00003 0.00104 -0.00103
Na7 0.00211 0.00173 0.00211
Na8 -0.00046 0.00087 -0.00049
P1 0.00016 0.00015 0.00090
P2 -0.00005 0.00299 0.00128
P3 0.00032 0.00134 -0.00137
P4 -0.00004 0.00168 0.00012
P5 -0.00047 0.00047 0.00037
P6 0.00067 0.00122 -0.00208
P7 0.00018 0.00142 0.00201
P8 0.00056 -0.00018 0.00215
P9 -0.00055 0.00005 -0.00095
P10 0.06815 -0.00162 -0.00348
P11 0.00269 -0.00044 -0.00059
P12 -0.00045 -0.00202 -0.00111
Cu1 -0.00003 -0.00211 0.00047
Cu2 -0.00025 -0.00173 -0.00125
Cu3 0.00002 -0.00025 0.00053
Cu4 -0.00032 0.00075 0.00003
Cu5 0.00093 0.00018 0.00031
Cu6 -0.00074 0.00021 0.00015
Cu7 -0.00009 -0.00032 -0.00100
Cu8 -0.00041 -0.00079 -0.00255
Cu9 -0.07918 -0.00156 0.00144
Cu10 0.00013 -0.00027 0.00284
In1 -0.00002 0.00036 -0.00023
In2 -0.00021 -0.00361 -0.00005
In3 0.00018 -0.00169 -0.00042
In4 0.00014 -0.00171 0.00171
In5 0.00010 0.00111 -0.00053
In6 -0.00010 0.00272 0.00040
In7 -0.00210 0.00102 -0.00062
In8 -0.00019 0.00038 -0.00149
In9 0.01246 0.00191 -0.00049
In10 -0.00185 -0.00009 0.00014

Cu9 moved by -0.01500 0.00000 0.00000
Li1 0.00004 -0.00075 -0.00130
Li2 0.00000 -0.00032 -0.00127
Li3 -0.00011 -0.00052 0.00129
Li4 -0.00022 -0.00234 0.00017
Li5 0.00023 0.00025 0.00074
Li6 0.00035 0.00005 0.00092
Li7 0.00122 0.00050 -0.00052
Li8 0.00022 0.00048 0.00012
Na1 0.00024 0.00014 -0.00004
Na2 -0.00010 -0.00028 0.00107
Na3 -0.00022 -0.00033 -0.00002
Na4 0.00017 -0.00088 0.00111
Na5 0.00094 0.00097 0.00038
Na6 -0.00003 0.00105 -0.00104
Na7 -0.00253 0.00150 0.00197
Na8 0.00014 0.00090 -0.00042
P1 0.00010 0.00020 0.00094
P2 -0.00003 0.00303 0.00130
P3 0.00037 0.00136 -0.00135
P4 -0.00017 0.00165 0.00014
P5 0.00023 0.00040 0.00024
P6 0.00053 0.00121 -0.00207
P7 0.00015 0.00139 0.00198
P8 0.00018 -0.00022 0.00216
P9 0.00110 0.00003 -0.00091
P10 -0.06843 -0.00251 -0.00254
P11 -0.00324 0.00027 -0.00075
P12 -0.00054 -0.00195 -0.00115
Cu1 0.00009 -0.00209 0.00046
Cu2 -0.00027 -0.00171 -0.00125
Cu3 0.00021 -0.00025 0.00051
Cu4 -0.00045 0.00072 0.00001
Cu5 0.00070 0.00017 0.00032
Cu6 -0.00079 0.00026 0.00016
Cu7 -0.00013 -0.00035 -0.00099
Cu8 -0.00022 -0.00078 -0.00251
Cu9 0.07917 -0.00039 0.00154
Cu10 -0.00023 -0.00035 0.00285
In1 -0.00004 0.00039 -0.00021
In2 -0.00024 -0.00360 -0.00007
In3 0.00009 -0.00184 -0.00048
In4 -0.00057 -0.00176 0.00170
In5 0.00008 0.00116 -0.00047
In6 0.00040 0.00269 0.00057
In7 0.00191 0.00110 -0.00069
In8 -0.00026 0.00026 -0.00161
In9 -0.01126 0.00113 -0.00116
In10 0.00122 0.00000 0.00019

Cu9 moved by -0.00015 0.01500 0.00001
Li1 0.00000 -0.00081 -0.00131
Li2 0.00001 -0.00031 -0.00128
Li3 -0.00008 -0.00068 0.00146
Li4 -0.00013 -0.00177 0.00069
Li5 0.00025 0.00029 0.00066
Li6 0.00035 0.00025 0.00103
Li7 -0.00038 0.01499 -0.00298
Li8 0.00040 0.00054 0.00000
Na1 0.00020 0.00004 0.00003
Na2 -0.00009 -0.00032 0.00118
Na3 -0.00017 -0.00049 -0.00003
Na4 0.00017 -0.00094 0.00106
Na5 0.00024 0.00052 0.00036
Na6 -0.00003 0.00103 -0.00104
Na7 -0.00011 0.00375 0.00492
Na8 -0.00015 0.00062 -0.00095
P1 0.00015 0.00010 0.00113
P2 -0.00004 0.00318 0.00143
P3 0.00033 0.00209 -0.00127
P4 -0.00010 0.00157 0.00003
P5 -0.00008 0.00044 0.00086
P6 0.00060 0.00089 -0.00182
P7 0.00020 0.00140 0.00203
P8 0.00038 -0.00052 0.00232
P9 0.00031 -0.00019 -0.00151
P10 -0.00062 0.00365 -0.01680
P11 -0.00040 0.04533 -0.00949
P12 -0.00049 -0.00173 -0.00120
Cu1 0.00003 -0.00217 0.00064
Cu2 -0.00028 -0.00176 -0.00127
Cu3 0.00012 -0.00032 0.00039
Cu4 -0.00040 0.00079 0.00008
Cu5 0.00086 0.00020 0.00039
Cu6 -0.00077 0.00034 0.00011
Cu7 -0.00011 -0.00029 -0.00115
Cu8 -0.00035 -0.00080 -0.00255
Cu9 0.00020 -0.07498 0.02407
Cu10 -0.00005 -0.00078 0.00343
In1 -0.00002 0.00031 -0.00016
In2 -0.00022 -0.00388 0.00020
In3 0.00010 -0.00156 -0.00030
In4 -0.00021 -0.00079 0.00212
In5 0.00010 0.00058 -0.00064
In6 0.00029 0.00225 -0.00008
In7 -0.00009 0.00325 -0.00061
In8 -0.00027 -0.00083 -0.00746
In9 0.00066 0.00704 0.00686
In10 -0.00027 0.00048 -0.00358

Cu9 moved by 0.00015 -0.01500 -0.00001
Li1 0.00001 -0.00072 -0.00127
Li2 0.00000 -0.00032 -0.00126
Li3 -0.00006 -0.00038 0.00109
Li4 -0.00013 -0.00294 -0.00033
Li5 0.00025 0.00021 0.00081
Li6 0.00034 -0.00014 0.00082
Li7 -0.00039 -0.01318 0.00193
Li8 0.00042 0.00043 0.00020
Na1 0.00020 0.00024 -0.00011
Na2 -0.00009 -0.00023 0.00098
Na3 -0.00017 -0.00018 0.00003
Na4 0.00017 -0.00084 0.00116
Na5 0.00020 0.00141 0.00034
Na6 -0.00003 0.00104 -0.00104
Na7 -0.00031 -0.00053 -0.00081
Na8 -0.00017 0.00114 0.00004
P1 0.00012 0.00023 0.00073
P2 -0.00003 0.00282 0.00116
P3 0.00036 0.00061 -0.00148
P4 -0.00011 0.00174 0.00021
P5 -0.00015 0.00044 -0.00025
P6 0.00060 0.00151 -0.00231
P7 0.00013 0.00142 0.00196
P8 0.00037 0.00010 0.00201
P9 0.00024 0.00020 -0.00031
P10 0.00029 -0.00979 0.01357
P11 -0.00012 -0.04983 0.00985
P12 -0.00049 -0.00222 -0.00106
Cu1 0.00003 -0.00204 0.00030
Cu2 -0.00024 -0.00168 -0.00122
Cu3 0.00011 -0.00018 0.00064
Cu4 -0.00037 0.00066 -0.00004
Cu5 0.00077 0.00016 0.00024
Cu6 -0.00077 0.00013 0.00021
Cu7 -0.00010 -0.00038 -0.00083
Cu8 -0.00029 -0.00077 -0.00251
Cu9 -0.00017 0.07902 -0.02493
Cu10 -0.00004 0.00014 0.00226
In1 -0.00003 0.00045 -0.00029
In2 -0.00023 -0.00332 -0.00031
In3 0.00016 -0.00196 -0.00058
In4 -0.00023 -0.00265 0.00129
In5 0.00008 0.00168 -0.00036
In6 0.00001 0.00322 0.00103
In7 -0.00010 -0.00111 -0.00080
In8 -0.00018 0.00142 0.00432
In9 0.00054 -0.00431 -0.00883
In10 -0.00036 -0.00071 0.00378

Cu9 moved by -0.00002 -0.00004 0.01500
Li1 -0.00001 -0.00068 -0.00120
Li2 0.00001 -0.00035 -0.00122
Li3 -0.00007 -0.00057 0.00110
Li4 -0.00013 -0.00236 -0.00022
Li5 0.00025 0.00038 0.00076
Li6 0.00036 0.00015 0.00109
Li7 -0.00035 -0.00403 -0.00148
Li8 0.00039 0.00073 -0.00013
Na1 0.00020 -0.00015 -0.00008
Na2 -0.00009 -0.00033 0.00132
Na3 -0.00017 -0.00052 -0.00027
Na4 0.00017 -0.00096 0.00103
Na5 0.00022 0.00154 0.00845
Na6 -0.00003 0.00120 -0.00091
Na7 -0.00014 0.00468 0.00288
Na8 -0.00014 0.00058 -0.00066
P1 0.00018 0.00039 0.00093
P2 -0.00004 0.00336 0.00139
P3 0.00033 0.00179 -0.00090
P4 -0.00010 0.00196 0.00026
P5 -0.00012 -0.00024 0.00051
P6 0.00060 0.00132 -0.00224
P7 0.00017 0.00132 0.00169
P8 0.00035 -0.00032 0.00217
P9 0.00024 0.00170 -0.00151
P10 -0.00061 -0.01172 0.01518
P11 -0.00024 -0.01837 0.00427
P12 -0.00043 -0.00187 -0.00043
Cu1 0.00003 -0.00217 0.00048
Cu2 -0.00026 -0.00168 -0.00128
Cu3 0.00011 -0.00028 0.00051
Cu4 -0.00040 0.00065 0.00009
Cu5 0.00087 0.00032 0.00040
Cu6 -0.00080 0.00034 0.00013
Cu7 -0.00014 -0.00037 -0.00102
Cu8 -0.00032 -0.00066 -0.00251
Cu9 0.00006 0.02501 -0.04595
Cu10 -0.00009 -0.00014 0.00568
In1 -0.00003 0.00014 -0.00032
In2 -0.00022 -0.00380 -0.00003
In3 0.00009 -0.00151 -0.00038
In4 -0.00023 -0.00160 0.00144
In5 0.00010 0.00112 -0.00015
In6 0.00024 0.00253 0.00091
In7 -0.00010 0.00026 0.00190
In8 -0.00022 0.00080 0.00631
In9 0.00079 0.00428 -0.00021
In10 -0.00028 -0.00184 0.00223

Cu9 moved by 0.00002 0.00004 -0.01500
Li1 0.00001 -0.00085 -0.00139
Li2 0.00000 -0.00028 -0.00132
Li3 -0.00007 -0.00046 0.00144
Li4 -0.00013 -0.00233 0.00056
Li5 0.00024 0.00013 0.00071
Li6 0.00033 -0.00004 0.00077
Li7 -0.00042 0.00503 0.00061
Li8 0.00042 0.00021 0.00032
Na1 0.00020 0.00042 0.00001
Na2 -0.00009 -0.00024 0.00086
Na3 -0.00017 -0.00016 0.00026
Na4 0.00017 -0.00082 0.00119
Na5 0.00022 0.00037 -0.00814
Na6 -0.00003 0.00088 -0.00116
Na7 -0.00029 -0.00138 0.00129
Na8 -0.00018 0.00119 -0.00025
P1 0.00009 -0.00007 0.00092
P2 -0.00004 0.00265 0.00119
P3 0.00036 0.00091 -0.00183
P4 -0.00011 0.00136 -0.00002
P5 -0.00012 0.00112 0.00010
P6 0.00059 0.00111 -0.00191
P7 0.00016 0.00150 0.00231
P8 0.00040 -0.00011 0.00214
P9 0.00031 -0.00165 -0.00034
P10 0.00033 0.00609 -0.01836
P11 -0.00030 0.01764 -0.00555
P12 -0.00055 -0.00207 -0.00185
Cu1 0.00003 -0.00205 0.00045
Cu2 -0.00026 -0.00177 -0.00121
Cu3 0.00012 -0.00022 0.00053
Cu4 -0.00036 0.00081 -0.00004
Cu5 0.00076 0.00004 0.00023
Cu6 -0.00074 0.00014 0.00020
Cu7 -0.00008 -0.00029 -0.00097
Cu8 -0.00032 -0.00091 -0.00255
Cu9 -0.00009 -0.02440 0.04615
Cu10 -0.00001 -0.00055 0.00011
In1 -0.00003 0.00061 -0.00012
In2 -0.00022 -0.00341 -0.00008
In3 0.00018 -0.00201 -0.00050
In4 -0.00021 -0.00185 0.00197
In5 0.00008 0.00112 -0.00084
In6 0.00006 0.00291 0.00005
In7 -0.00009 0.00188 -0.00322
In8 -0.00023 -0.00036 -0.00875
In9 0.00042 -0.00151 -0.00194
In10 -0.00034 0.00169 -0.00203

Cu10 moved by 0.01500 0.00000 0.00000
Li1 0.00003 -0.00076 -0.00127
Li2 0.00020 -0.00034 -0.00128
Li3 -0.00055 -0.00054 0.00134
Li4 -0.00016 -0.00237 0.00018
Li5 0.00051 0.00032 0.00077
Li6 0.00039 0.00005 0.00092
Li7 -0.00020 0.00053 -0.00049
Li8 0.01324 0.00068 -0.00021
Na1 0.00020 0.00012 -0.00006
Na2 -0.00014 -0.00029 0.00105
Na3 -0.00017 -0.00035 -0.00002
Na4 0.00017 -0.00089 0.00110
Na5 0.00022 0.00097 0.00032
Na6 -0.00003 0.00105 -0.00105
Na7 -0.00027 0.00168 0.00209
Na8 0.00912 0.00207 -0.00061
P1 0.00140 0.00067 0.00123
P2 -0.00004 0.00306 0.00134
P3 0.00045 0.00138 -0.00129
P4 -0.00012 0.00165 0.00015
P5 -0.00007 0.00033 0.00031
P6 0.00062 0.00121 -0.00205
P7 0.00078 0.00136 0.00199
P8 0.00031 -0.00011 0.00205
P9 0.00032 0.00001 -0.00090
P10 0.00101 -0.00305 -0.00145
P11 -0.00185 -0.00021 -0.00041
P12 0.00825 -0.00105 0.00073
Cu1 0.00003 -0.00208 0.00045
Cu2 -0.00031 -0.00176 -0.00124
Cu3 0.00017 -0.00026 0.00050
Cu4 -0.00029 0.00075 -0.00005
Cu5 -0.00106 -0.00021 -0.00035
Cu6 0.00018 0.00008 0.00014
Cu7 -0.00059 -0.00052 -0.00089
Cu8 -0.00032 -0.00077 -0.00255
Cu9 0.00018 0.00035 0.00019
Cu10 -0.09172 -0.00072 0.00353
In1 -0.00008 0.00043 -0.00021
In2 -0.00019 -0.00364 -0.00008
In3 0.00016 -0.00176 -0.00042
In4 -0.00016 -0.00178 0.00171
In5 0.00012 0.00112 -0.00051
In6 0.00004 0.00276 0.00056
In7 0.00001 0.00109 -0.00072
In8 0.06286 -0.00102 -0.00365
In9 -0.00109 0.00090 -0.00084
In10 -0.00156 -0.00015 -0.00004

Cu10 moved by -0.01500 0.00000 0.00000
Li1 -0.00003 -0.00076 -0.00132
Li2 -0.00019 -0.00029 -0.00126
Li3 0.00041 -0.00051 0.00122
Li4 -0.00010 -0.00234 0.00016
Li5 -0.00001 0.00020 0.00070
Li6 0.00030 0.00006 0.00093
Li7 -0.00057 0.00054 -0.00040
Li8 -0.01243 0.00025 0.00099
Na1 0.00020 0.00015 -0.00002
Na2 -0.00005 -0.00027 0.00112
Na3 -0.00017 -0.00034 0.00002
Na4 0.00017 -0.00089 0.00112
Na5 0.00023 0.00095 0.00036
Na6 -0.00003 0.00104 -0.00102
Na7 -0.00016 0.00167 0.00209
Na8 -0.00944 0.00008 -0.00037
P1 -0.00114 -0.00032 0.00063
P2 -0.00003 0.00295 0.00126
P3 0.00024 0.00133 -0.00143
P4 -0.00009 0.00167 0.00009
P5 -0.00016 0.00054 0.00030
P6 0.00058 0.00121 -0.00209
P7 -0.00045 0.00145 0.00199
P8 0.00044 -0.00029 0.00228
P9 0.00023 0.00001 -0.00094
P10 -0.00131 -0.00302 -0.00156
P11 0.00131 -0.00020 -0.00077
P12 -0.00925 -0.00304 -0.00313
Cu1 0.00003 -0.00213 0.00048
Cu2 -0.00021 -0.00168 -0.00125
Cu3 0.00006 -0.00024 0.00054
Cu4 -0.00048 0.00070 0.00009
Cu5 0.00270 0.00057 0.00098
Cu6 -0.00172 0.00040 0.00016
Cu7 0.00037 -0.00015 -0.00109
Cu8 -0.00031 -0.00079 -0.00250
Cu9 -0.00017 0.00036 0.00027
Cu10 0.09161 0.00203 0.00430
In1 0.00003 0.00032 -0.00023
In2 -0.00025 -0.00359 -0.00004
In3 0.00011 -0.00180 -0.00046
In4 -0.00028 -0.00168 0.00168
In5 0.00006 0.00114 -0.00049
In6 0.00025 0.00269 0.00039
In7 -0.00020 0.00103 -0.00064
In8 -0.06328 -0.00058 -0.00207
In9 0.00228 0.00151 -0.00136
In10 0.00094 0.00004 0.00029

Cu10 moved by -0.00015 0.01500 0.00001
Li1 0.00000 -0.00080 -0.00114
Li2 0.00001 -0.00011 -0.00121
Li3 -0.00006 -0.00178 0.00130
Li4 -0.00013 -0.00263 -0.00001
Li5 0.00024 -0.00055 0.00187
Li6 0.00038 0.00011 0.00097
Li7 -0.00038 0.00059 0.00000
Li8 0.00036 -0.00135 -0.00188
Na1 0.00020 0.00020 0.00002
Na2 -0.00011 -0.00021 0.00113
Na3 -0.00017 -0.00030 0.00021
Na4 0.00017 -0.00098 0.00095
Na5 0.00022 0.00084 0.00035
Na6 -0.00004 0.00100 -0.00110
Na7 -0.00021 0.00165 0.00192
Na8 0.00076 0.01205 -0.00369
P1 0.00018 -0.00007 0.00085
P2 -0.00002 0.00284 0.00133
P3 0.00035 0.00155 -0.00143
P4 -0.00011 0.00191 -0.00028
P5 -0.00015 0.00122 0.00038
P6 0.00063 0.00112 -0.00181
P7 0.00018 0.00170 0.00026
P8 0.00033 -0.00052 0.00208
P9 0.00030 -0.00016 -0.00090
P10 -0.00016 -0.00355 -0.00069
P11 -0.00031 0.00209 -0.00237
P12 0.00048 0.03230 0.02967
Cu1 0.00002 -0.00196 0.00037
Cu2 -0.00024 -0.00241 0.00003
Cu3 0.00012 -0.00011 0.00071
Cu4 -0.00033 0.00088 0.00021
Cu5 0.00045 0.00206 0.00135
Cu6 -0.00056 0.00064 0.00123
Cu7 -0.00005 0.00015 -0.00069
Cu8 -0.00036 -0.00045 -0.00246
Cu9 0.00004 -0.00010 0.00045
Cu10 -0.00062 -0.06522 -0.03973
In1 -0.00004 0.00057 -0.00048
In2 -0.00022 -0.00387 0.00009
In3 0.00002 -0.00001 -0.00026
In4 -0.00025 -0.00206 0.00148
In5 0.00014 0.00175 -0.00072
In6 0.00010 0.00312 -0.00040
In7 -0.00010 0.00165 -0.00065
In8 -0.00132 0.01299 0.01895
In9 0.00057 0.00542 -0.00674
In10 -0.00033 -0.00118 0.00051

Cu10 moved by 0.00015 -0.01500 -0.00001
Li1 0.00000 -0.00073 -0.00145
Li2 0.00000 -0.00052 -0.00133
Li3 -0.00008 0.00074 0.00122
Li4 -0.00013 -0.00205 0.00035
Li5 0.00026 0.00106 -0.00039
Li6 0.00032 0.00001 0.00088
Li7 -0.00039 0.00048 -0.00088
Li8 0.00046 0.00232 0.00201
Na1 0.00020 0.00007 -0.00010
Na2 -0.00007 -0.00035 0.00104
Na3 -0.00017 -0.00038 -0.00021
Na4 0.00017 -0.00080 0.00127
Na5 0.00022 0.00107 0.00034
Na6 -0.00003 0.00108 -0.00096
Na7 -0.00021 0.00168 0.00228
Na8 -0.00106 -0.00995 0.00269
P1 0.00009 0.00042 0.00101
P2 -0.00006 0.00317 0.00126
P3 0.00034 0.00115 -0.00132
P4 -0.00010 0.00141 0.00052
P5 -0.00009 -0.00033 0.00023
P6 0.00057 0.00128 -0.00232
P7 0.00015 0.00115 0.00373
P8 0.00041 0.00010 0.00224
P9 0.00025 0.00017 -0.00094
P10 -0.00014 -0.00252 -0.00230
P11 -0.00024 -0.00259 0.00107
P12 -0.00135 -0.03487 -0.02979
Cu1 0.00004 -0.00225 0.00056
Cu2 -0.00027 -0.00102 -0.00256
Cu3 0.00011 -0.00039 0.00032
Cu4 -0.00044 0.00058 -0.00016
Cu5 0.00118 -0.00168 -0.00068
Cu6 -0.00098 -0.00014 -0.00093
Cu7 -0.00016 -0.00082 -0.00130
Cu8 -0.00028 -0.00112 -0.00260
Cu9 -0.00003 0.00081 0.00004
Cu10 0.00033 0.06265 0.04412
In1 -0.00001 0.00019 0.00004
In2 -0.00022 -0.00333 -0.00020
In3 0.00024 -0.00348 -0.00062
In4 -0.00019 -0.00140 0.00190
In5 0.00004 0.00054 -0.00027
In6 0.00019 0.00235 0.00133
In7 -0.00009 0.00049 -0.00069
In8 0.00092 -0.01237 -0.02254
In9 0.00063 -0.00299 0.00430
In10 -0.00029 0.00112 -0.00022

Cu10 moved by -0.00002 -0.00004 0.01500
Li1 0.00000 -0.00057 -0.00115
Li2 -0.00005 -0.00042 -0.00130
Li3 -0.00007 0.00047 0.00100
Li4 -0.00013 -0.00273 0.00017
Li5 0.00022 -0.00016 -0.00019
Li6 0.00033 -0.00003 0.00100
Li7 -0.00041 0.00030 -0.00081
Li8 -0.00045 -0.00094 0.00998
Na1 0.00020 0.00002 -0.00005
Na2 -0.00008 -0.00036 0.00117
Na3 -0.00017 -0.00041 -0.00019
Na4 0.00017 -0.00081 0.00104
Na5 0.00021 0.00117 0.00056
Na6 -0.00003 0.00115 -0.00108
Na7 -0.00021 0.00208 0.00196
Na8 -0.00039 -0.00208 -0.00168
P1 -0.00007 0.00038 0.00167
P2 -0.00004 0.00310 0.00127
P3 0.00033 0.00131 -0.00086
P4 -0.00009 0.00161 0.00017
P5 -0.00018 -0.00005 0.00030
P6 0.00060 0.00065 -0.00212
P7 0.00020 0.00076 0.00316
P8 0.00044 -0.00001 0.00168
P9 0.00026 0.00025 -0.00100
P10 -0.00021 -0.00245 -0.00411
P11 -0.00025 -0.00031 0.00088
P12 0.00181 0.02915 0.04031
Cu1 0.00004 -0.00199 0.00051
Cu2 -0.00028 -0.00076 -0.00187
Cu3 0.00012 -0.00032 0.00046
Cu4 -0.00051 0.00014 -0.00012
Cu5 0.00070 0.00084 0.00124
Cu6 -0.00075 -0.00051 -0.00098
Cu7 0.00009 0.00013 -0.00099
Cu8 -0.00030 -0.00075 -0.00283
Cu9 0.00000 0.00093 0.00299
Cu10 -0.00033 -0.04315 -0.08481
In1 -0.00001 0.00052 -0.00026
In2 -0.00024 -0.00372 -0.00005
In3 -0.00026 0.00035 -0.00115
In4 -0.00022 -0.00180 0.00157
In5 0.00012 0.00116 -0.00073
In6 0.00019 0.00258 0.00103
In7 -0.00009 0.00034 -0.00044
In8 -0.00070 0.02467 0.01728
In9 0.00072 -0.00855 0.01713
In10 -0.00023 -0.00118 0.00024

Cu10 moved by 0.00002 0.00004 -0.01500
Li1 0.00000 -0.00096 -0.00143
Li2 0.00006 -0.00021 -0.00123
Li3 -0.00007 -0.00153 0.00155
Li4 -0.00013 -0.00196 0.00017
Li5 0.00027 0.00068 0.00164
Li6 0.00036 0.00014 0.00086
Li7 -0.00036 0.00078 -0.00008
Li8 0.00123 0.00189 -0.00951
Na1 0.00020 0.00025 -0.00004
Na2 -0.00011 -0.00021 0.00100
Na3 -0.00017 -0.00027 0.00019
Na4 0.00017 -0.00097 0.00118
Na5 0.00023 0.00075 0.00013
Na6 -0.00003 0.00093 -0.00099
Na7 -0.00021 0.00126 0.00223
Na8 0.00006 0.00383 0.00081
P1 0.00034 -0.00002 0.00020
P2 -0.00004 0.00292 0.00132
P3 0.00036 0.00139 -0.00187
P4 -0.00012 0.00171 0.00008
P5 -0.00006 0.00094 0.00033
P6 0.00060 0.00177 -0.00202
P7 0.00013 0.00206 0.00082
P8 0.00030 -0.00040 0.00263
P9 0.00029 -0.00024 -0.00084
P10 -0.00009 -0.00358 0.00113
P11 -0.00029 -0.00018 -0.00213
P12 -0.00264 -0.03087 -0.04056
Cu1 0.00003 -0.00222 0.00042
Cu2 -0.00024 -0.00266 -0.00065
Cu3 0.00012 -0.00017 0.00057
Cu4 -0.00026 0.00131 0.00016
Cu5 0.00094 -0.00046 -0.00059
Cu6 -0.00079 0.00101 0.00127
Cu7 -0.00030 -0.00080 -0.00100
Cu8 -0.00033 -0.00081 -0.00224
Cu9 0.00001 -0.00024 -0.00258
Cu10 0.00013 0.04027 0.09005
In1 -0.00005 0.00023 -0.00017
In2 -0.00021 -0.00349 -0.00007
In3 0.00053 -0.00389 0.00026
In4 -0.00022 -0.00165 0.00183
In5 0.00006 0.00110 -0.00027
In6 0.00010 0.00288 -0.00010
In7 -0.00010 0.00178 -0.00090
In8 0.00026 -0.02474 -0.02060
In9 0.00046 0.01156 -0.02090
In10 -0.00039 0.00111 -0.00002

In1 moved by 0.01500 0.00000 0.00000
Li1 0.00002 -0.00078 -0.00130
Li2 0.01905 0.00006 -0.00198
Li3 -0.00080 -0.00056 0.00131
Li4 -0.00014 -0.00234 0.00018
Li5 0.00025 0.00023 0.00075
Li6 0.00037 -0.00002 0.00097
Li7 -0.00038 0.00052 -0.00042
Li8 0.00043 0.00041 0.00009
Na1 -0.00003 0.00013 -0.00005
Na2 -0.00007 -0.00031 0.00114
Na3 -0.00016 -0.00035 0.00000
Na4 0.00349 -0.00100 0.00097
Na5 0.00023 0.00097 0.00034
Na6 -0.00005 0.00106 -0.00107
Na7 -0.00022 0.00168 0.00211
Na8 -0.00019 0.00087 -0.00047
P1 0.00300 0.00015 0.00120
P2 0.00176 0.00284 0.00163
P3 0.00057 0.00129 -0.00138
P4 -0.00054 0.00168 0.00007
P5 -0.00004 0.00044 0.00026
P6 -0.00385 0.00218 -0.00232
P7 0.00028 0.00150 0.00207
P8 0.00043 -0.00019 0.00219
P9 0.00035 0.00007 -0.00097
P10 -0.00012 -0.00307 -0.00155
P11 -0.00035 -0.00024 -0.00063
P12 -0.00084 -0.00186 -0.00133
Cu1 0.03274 -0.00293 0.00129
Cu2 -0.00015 -0.00172 -0.00139
Cu3 0.00017 -0.00026 0.00052
Cu4 0.02534 -0.00196 -0.00169
Cu5 0.00059 0.00004 0.00046
Cu6 -0.00087 0.00041 0.00013
Cu7 -0.00322 0.00075 -0.00098
Cu8 -0.00028 -0.00083 -0.00252
Cu9 0.00001 0.00036 0.00024
Cu10 -0.00010 -0.00034 0.00287
In1 -0.07791 0.00186 0.00116
In2 0.00146 -0.00352 0.00001
In3 -0.00086 -0.00179 -0.00061
In4 -0.00005 -0.00163 0.00181
In5 0.00112 0.00099 -0.00027
In6 -0.00031 0.00263 0.00047
In7 -0.00011 0.00104 -0.00069
In8 -0.00021 0.00031 -0.00156
In9 0.00066 0.00126 -0.00113
In10 -0.00044 -0.00003 0.00012

In1 moved by -0.01500 0.00000 0.00000
Li1 -0.00001 -0.00075 -0.00128
Li2 -0.01905 -0.00103 0.00010
Li3 0.00066 -0.00048 0.00125
Li4 -0.00012 -0.00236 0.00016
Li5 0.00025 0.00027 0.00072
Li6 0.00032 0.00013 0.00089
Li7 -0.00039 0.00054 -0.00045
Li8 0.00039 0.00054 0.00011
Na1 0.00043 0.00014 -0.00002
Na2 -0.00012 -0.00025 0.00104
Na3 -0.00017 -0.00033 -0.00001
Na4 -0.00315 -0.00068 0.00129
Na5 0.00021 0.00094 0.00035
Na6 -0.00002 0.00102 -0.00100
Na7 -0.00021 0.00166 0.00208
Na8 -0.00013 0.00089 -0.00044
P1 -0.00275 0.00021 0.00066
P2 -0.00185 0.00313 0.00060
P3 0.00012 0.00142 -0.00134
P4 0.00033 0.00164 0.00018
P5 -0.00020 0.00044 0.00035
P6 0.00503 -0.00009 -0.00170
P7 0.00006 0.00133 0.00192
P8 0.00032 -0.00022 0.00213
P9 0.00020 -0.00005 -0.00087
P10 -0.00018 -0.00301 -0.00145
P11 -0.00019 -0.00020 -0.00059
P12 -0.00014 -0.00208 -0.00091
Cu1 -0.03270 -0.00001 -0.00165
Cu2 -0.00037 -0.00173 -0.00112
Cu3 0.00006 -0.00024 0.00052
Cu4 -0.02606 0.00192 0.00101
Cu5 0.00104 0.00029 0.00017
Cu6 -0.00067 0.00006 0.00019
Cu7 0.00304 -0.00126 -0.00104
Cu8 -0.00036 -0.00074 -0.00254
Cu9 0.00000 0.00035 0.00024
Cu10 0.00001 -0.00030 0.00282
In1 0.07787 -0.00049 -0.00003
In2 -0.00191 -0.00370 -0.00012
In3 0.00112 -0.00167 -0.00025
In4 -0.00039 -0.00183 0.00162
In5 -0.00094 0.00127 -0.00081
In6 0.00061 0.00282 0.00049
In7 -0.00008 0.00109 -0.00065
In8 -0.00024 0.00031 -0.00159
In9 0.00053 0.00118 -0.00113
In10 -0.00018 -0.00009 0.00011

In1 moved by -0.00015 0.01500 0.00001
Li1 -0.00001 -0.00156 -0.00170
Li2 -0.00003 -0.00237 -0.01114
Li3 -0.00005 0.00204 0.00099
Li4 -0.00013 -0.00230 0.00001
Li5 0.00028 0.00101 0.00079
Li6 0.00027 0.00048 0.00007
Li7 -0.00037 0.00060 -0.00031
Li8 0.00040 0.00121 -0.00022
Na1 0.00022 0.00035 0.00083
Na2 -0.00012 -0.00146 -0.00066
Na3 -0.00017 -0.00058 0.00023
Na4 -0.00005 0.00461 0.00659
Na5 0.00023 0.00108 0.00016
Na6 -0.00004 0.00166 -0.00055
Na7 -0.00021 0.00174 0.00192
Na8 -0.00013 0.00100 -0.00008
P1 0.00025 0.00866 -0.00393
P2 -0.00020 0.01033 0.00230
P3 0.00034 0.00129 -0.00188
P4 -0.00010 0.00135 -0.00031
P5 -0.00019 0.00178 0.00097
P6 0.00133 0.05972 -0.01974
P7 0.00019 -0.00096 0.00092
P8 0.00039 -0.00078 0.00243
P9 0.00028 0.00086 -0.00045
P10 -0.00013 -0.00362 -0.00166
P11 -0.00027 -0.00124 -0.00024
P12 -0.00082 -0.00304 -0.00167
Cu1 -0.00129 0.00325 -0.01424
Cu2 -0.00023 -0.00043 0.00016
Cu3 0.00012 -0.00026 0.00069
Cu4 -0.00344 0.01769 0.00819
Cu5 0.00107 -0.00102 0.00045
Cu6 -0.00074 0.00061 0.00028
Cu7 0.00189 0.03447 -0.00418
Cu8 -0.00033 -0.00036 -0.00197
Cu9 -0.00001 0.00029 0.00001
Cu10 0.00001 -0.00014 0.00299
In1 0.00192 -0.13643 0.03303
In2 -0.00023 -0.00309 0.00048
In3 0.00013 0.00385 0.00529
In4 -0.00024 -0.00391 -0.00521
In5 0.00009 -0.00256 0.00223
In6 0.00021 0.00197 0.00168
In7 -0.00009 0.00064 -0.00138
In8 -0.00028 0.00071 -0.00146
In9 0.00055 0.00132 -0.00161
In10 -0.00026 0.00153 0.00091

In1 moved by 0.00015 -0.01500 -0.00001
Li1 0.00001 0.00002 -0.00089
Li2 0.00005 0.00194 0.00856
Li3 -0.00009 -0.00306 0.00156
Li4 -0.00013 -0.00239 0.00033
Li5 0.00021 -0.00051 0.00067
Li6 0.00042 -0.00038 0.00181
Li7 -0.00041 0.00046 -0.00055
Li8 0.00041 -0.00026 0.00042
Na1 0.00018 -0.00006 -0.00091
Na2 -0.00006 0.00091 0.00286
Na3 -0.00017 -0.00010 -0.00023
Na4 0.00038 -0.00632 -0.00426
Na5 0.00021 0.00083 0.00054
Na6 -0.00002 0.00041 -0.00152
Na7 -0.00021 0.00160 0.00226
Na8 -0.00019 0.00078 -0.00084
P1 -0.00001 -0.00833 0.00583
P2 0.00012 -0.00432 0.00006
P3 0.00035 0.00143 -0.00085
P4 -0.00011 0.00198 0.00059
P5 -0.00004 -0.00090 -0.00035
P6 -0.00009 -0.05414 0.01425
P7 0.00015 0.00380 0.00311
P8 0.00036 0.00039 0.00188
P9 0.00027 -0.00085 -0.00140
P10 -0.00017 -0.00248 -0.00136
P11 -0.00028 0.00079 -0.00098
P12 -0.00017 -0.00091 -0.00057
Cu1 0.00130 -0.00750 0.01473
Cu2 -0.00029 -0.00302 -0.00273
Cu3 0.00011 -0.00023 0.00035
Cu4 0.00280 -0.01684 -0.00864
Cu5 0.00055 0.00135 0.00017
Cu6 -0.00079 -0.00019 0.00003
Cu7 -0.00221 -0.03776 0.00248
Cu8 -0.00030 -0.00122 -0.00309
Cu9 0.00002 0.00043 0.00048
Cu10 -0.00011 -0.00052 0.00270
In1 -0.00195 0.13715 -0.03117
In2 -0.00021 -0.00416 -0.00059
In3 0.00014 -0.00748 -0.00637
In4 -0.00020 0.00036 0.00858
In5 0.00009 0.00492 -0.00324
In6 0.00008 0.00346 -0.00072
In7 -0.00010 0.00149 0.00007
In8 -0.00017 -0.00010 -0.00169
In9 0.00064 0.00114 -0.00066
In10 -0.00036 -0.00163 -0.00067

In1 moved by -0.00002 -0.00004 0.01500
Li1 -0.00002 -0.00100 0.00036
Li2 -0.00092 -0.01245 0.00665
Li3 -0.00007 -0.00196 0.00178
Li4 -0.00013 -0.00189 0.00130
Li5 0.00026 0.00009 0.00062
Li6 0.00031 0.00010 0.00048
Li7 -0.00038 0.00035 0.00021
Li8 0.00038 0.00034 0.00036
Na1 0.00022 -0.00152 0.00346
Na2 -0.00009 -0.00395 0.00093
Na3 -0.00016 -0.00111 0.00086
Na4 0.00004 0.00579 -0.00195
Na5 0.00022 0.00222 0.00032
Na6 -0.00003 0.00254 -0.00266
Na7 -0.00021 0.00249 0.00380
Na8 -0.00015 0.00077 -0.00066
P1 0.00004 -0.00201 0.00457
P2 0.00029 0.00492 0.04142
P3 0.00040 -0.00311 -0.00441
P4 -0.00012 0.00215 -0.00552
P5 -0.00014 0.00178 0.00026
P6 0.00051 -0.02519 0.00618
P7 0.00023 0.00295 0.00388
P8 0.00035 -0.00049 0.00311
P9 0.00027 0.00243 -0.00101
P10 -0.00009 -0.00339 -0.00315
P11 -0.00027 -0.00092 -0.00183
P12 -0.00020 -0.00169 -0.00092
Cu1 0.00121 -0.01197 0.01467
Cu2 -0.00027 -0.00248 -0.00190
Cu3 0.00012 -0.00100 0.00020
Cu4 -0.00127 0.01043 0.00734
Cu5 0.00074 0.00109 0.00045
Cu6 -0.00077 0.00013 0.00030
Cu7 -0.00051 -0.00357 -0.00316
Cu8 -0.00034 -0.00105 -0.00276
Cu9 -0.00001 0.00042 0.00015
Cu10 -0.00004 -0.00058 0.00280
In1 0.00069 0.03229 -0.10288
In2 -0.00013 0.00326 0.00908
In3 0.00008 0.00262 0.00278
In4 -0.00029 -0.00549 0.00966
In5 0.00011 0.00337 0.00532
In6 0.00018 0.00205 0.00099
In7 -0.00008 -0.00009 -0.00104
In8 -0.00017 0.00029 -0.00135
In9 0.00057 0.00189 -0.00095
In10 -0.00033 0.00019 0.00188

In1 moved by 0.00002 0.00004 -0.01500
Li1 0.00002 -0.00052 -0.00295
Li2 0.00089 0.01162 -0.00900
Li3 -0.00007 0.00091 0.00077
Li4 -0.00013 -0.00282 -0.00095
Li5 0.00024 0.00043 0.00084
Li6 0.00038 0.00002 0.00137
Li7 -0.00039 0.00072 -0.00108
Li8 0.00044 0.00062 -0.00016
Na1 0.00018 0.00180 -0.00350
Na2 -0.00010 0.00337 0.00126
Na3 -0.00017 0.00044 -0.00086
Na4 0.00030 -0.00753 0.00414
Na5 0.00022 -0.00030 0.00037
Na6 -0.00003 -0.00046 0.00059
Na7 -0.00021 0.00085 0.00039
Na8 -0.00017 0.00100 -0.00024
P1 0.00022 0.00240 -0.00273
P2 -0.00032 0.00152 -0.03558
P3 0.00029 0.00581 0.00165
P4 -0.00009 0.00118 0.00584
P5 -0.00009 -0.00092 0.00033
P6 0.00070 0.02806 -0.01011
P7 0.00010 -0.00012 0.00013
P8 0.00040 0.00008 0.00120
P9 0.00028 -0.00242 -0.00083
P10 -0.00021 -0.00271 0.00014
P11 -0.00028 0.00046 0.00061
P12 -0.00078 -0.00229 -0.00134
Cu1 -0.00118 0.00824 -0.01390
Cu2 -0.00025 -0.00098 -0.00061
Cu3 0.00012 0.00051 0.00084
Cu4 0.00051 -0.00913 -0.00718
Cu5 0.00089 -0.00073 0.00018
Cu6 -0.00076 0.00035 0.00002
Cu7 0.00030 0.00312 0.00115
Cu8 -0.00030 -0.00053 -0.00230
Cu9 0.00002 0.00029 0.00034
Cu10 -0.00006 -0.00006 0.00289
In1 -0.00075 -0.03269 0.09907
In2 -0.00032 -0.01054 -0.00913
In3 0.00019 -0.00622 -0.00373
In4 -0.00014 0.00210 -0.00640
In5 0.00007 -0.00111 -0.00643
In6 0.00012 0.00339 -0.00004
In7 -0.00011 0.00223 -0.00030
In8 -0.00028 0.00033 -0.00179
In9 0.00062 0.00055 -0.00132
In10 -0.00029 -0.00029 -0.00166

In2 moved by 0.01500 0.00000 0.00000
Li1 0.00068 -0.00077 -0.00128
Li2 -0.00019 -0.00031 -0.00129
Li3 -0.00007 -0.00052 0.00127
Li4 0.00404 -0.00234 0.00022
Li5 0.00025 0.00026 0.00073
Li6 0.00036 0.00005 0.00092
Li7 -0.00036 0.00053 -0.00044
Li8 0.00042 0.00050 0.00010
Na1 0.00861 0.00014 -0.00005
Na2 0.00009 -0.00027 0.00108
Na3 -0.00010 -0.00034 0.00000
Na4 0.00317 -0.00087 0.00095
Na5 -0.00053 0.00095 0.00034
Na6 -0.00061 0.00097 -0.00097
Na7 -0.00101 0.00163 0.00203
Na8 -0.00018 0.00089 -0.00045
P1 0.00038 0.00009 0.00084
P2 0.00053 0.00344 0.00168
P3 0.07911 0.00381 -0.00123
P4 0.00578 0.00160 0.00018
P5 0.00155 0.00043 0.00030
P6 0.00072 0.00118 -0.00207
P7 0.00025 0.00139 0.00198
P8 0.00026 -0.00019 0.00218
P9 0.00026 -0.00001 -0.00091
P10 -0.00030 -0.00304 -0.00151
P11 -0.00023 -0.00023 -0.00061
P12 -0.00036 -0.00200 -0.00111
Cu1 0.00009 -0.00207 0.00045
Cu2 -0.00025 -0.00171 -0.00124
Cu3 -0.00125 -0.00024 0.00050
Cu4 0.00003 0.00066 -0.00001
Cu5 0.00089 0.00024 0.00034
Cu6 -0.00084 0.00022 0.00016
Cu7 -0.00028 -0.00029 -0.00099
Cu8 -0.00026 -0.00078 -0.00253
Cu9 0.00002 0.00036 0.00024
Cu10 -0.00002 -0.00032 0.00283
In1 0.00166 0.00037 -0.00012
In2 -0.10223 -0.00632 -0.00047
In3 0.00017 -0.00177 -0.00043
In4 -0.00022 -0.00173 0.00169
In5 0.00018 0.00114 -0.00052
In6 -0.00015 0.00273 0.00046
In7 -0.00009 0.00107 -0.00067
In8 -0.00022 0.00031 -0.00157
In9 0.00062 0.00122 -0.00112
In10 -0.00036 -0.00005 0.00012

In2 moved by -0.01500 0.00000 0.00000
Li1 -0.00068 -0.00077 -0.00130
Li2 0.00020 -0.00035 -0.00126
Li3 -0.00008 -0.00053 0.00128
Li4 -0.00430 -0.00233 0.00032
Li5 0.00025 0.00025 0.00074
Li6 0.00033 0.00006 0.00093
Li7 -0.00042 0.00053 -0.00044
Li8 0.00039 0.00046 0.00011
Na1 -0.00820 -0.00022 0.00001
Na2 -0.00027 -0.00030 0.00109
Na3 -0.00023 -0.00033 0.00000
Na4 -0.00284 -0.00088 0.00114
Na5 0.00098 0.00096 0.00035
Na6 0.00055 0.00106 -0.00105
Na7 0.00059 0.00166 0.00208
Na8 -0.00014 0.00088 -0.00046
P1 -0.00012 0.00025 0.00101
P2 -0.00060 0.00299 0.00130
P3 -0.07842 0.00301 -0.00128
P4 -0.00599 0.00193 -0.00022
P5 -0.00179 0.00043 0.00031
P6 0.00048 0.00124 -0.00206
P7 0.00008 0.00141 0.00202
P8 0.00048 -0.00022 0.00215
P9 0.00030 0.00002 -0.00093
P10 0.00000 -0.00304 -0.00150
P11 -0.00032 -0.00022 -0.00062
P12 -0.00063 -0.00196 -0.00115
Cu1 -0.00003 -0.00214 0.00048
Cu2 -0.00026 -0.00173 -0.00125
Cu3 0.00149 -0.00029 0.00055
Cu4 -0.00080 0.00079 0.00005
Cu5 0.00074 0.00011 0.00029
Cu6 -0.00070 0.00026 0.00016
Cu7 0.00007 -0.00038 -0.00100
Cu8 -0.00037 -0.00079 -0.00253
Cu9 -0.00001 0.00035 0.00024
Cu10 -0.00008 -0.00033 0.00286
In1 -0.00171 0.00037 -0.00032
In2 0.10178 -0.00512 -0.00006
In3 0.00010 -0.00175 -0.00046
In4 -0.00022 -0.00172 0.00172
In5 0.00000 0.00112 -0.00047
In6 0.00045 0.00272 0.00049
In7 -0.00010 0.00106 -0.00068
In8 -0.00023 0.00031 -0.00158
In9 0.00057 0.00122 -0.00114
In10 -0.00027 -0.00006 0.00012

In2 moved by -0.00015 0.01500 0.00001
Li1 0.00000 0.00000 -0.00187
Li2 0.00002 0.00235 -0.00078
Li3 -0.00007 -0.00124 0.00108
Li4 -0.00017 -0.00806 0.00656
Li5 0.00027 0.00048 0.00058
Li6 0.00032 0.00033 0.00105
Li7 -0.00039 0.00094 -0.00030
Li8 0.00039 0.00083 0.00018
Na1 0.00027 0.01352 -0.00200
Na2 -0.00010 0.00095 0.00139
Na3 -0.00018 0.00054 -0.00024
Na4 0.00016 -0.00590 -0.00353
Na5 0.00025 0.00522 0.00068
Na6 -0.00008 0.01221 -0.01053
Na7 -0.00024 0.01086 0.01440
Na8 -0.00018 0.00135 -0.00054
P1 -0.00001 -0.00009 0.00024
P2 0.00011 0.04292 0.02760
P3 -0.00005 0.07657 0.00072
P4 -0.00030 0.02193 -0.02086
P5 -0.00011 -0.00127 -0.00107
P6 0.00057 0.00098 -0.00326
P7 0.00018 0.00023 0.00452
P8 0.00037 -0.00152 0.00306
P9 0.00030 -0.00156 -0.00114
P10 -0.00014 -0.00494 -0.00355
P11 -0.00028 -0.00079 -0.00323
P12 -0.00051 -0.00306 -0.00102
Cu1 0.00005 -0.00231 0.00005
Cu2 -0.00026 -0.00213 -0.00060
Cu3 0.00013 0.00371 0.00030
Cu4 -0.00040 0.00020 -0.00151
Cu5 0.00078 0.00009 0.00033
Cu6 -0.00070 0.00024 -0.00011
Cu7 0.00003 -0.00055 -0.00080
Cu8 -0.00032 -0.00069 -0.00241
Cu9 0.00000 0.00008 0.00004
Cu10 -0.00007 -0.00059 0.00273
In1 0.00004 0.00088 0.00666
In2 0.00023 -0.16715 -0.01236
In3 0.00011 -0.00125 -0.00062
In4 -0.00023 -0.00134 0.00217
In5 0.00007 0.00090 -0.00024
In6 0.00018 0.00294 0.00040
In7 -0.00011 0.00185 -0.00048
In8 -0.00020 0.00090 -0.00169
In9 0.00057 0.00177 -0.00048
In10 -0.00029 -0.00130 0.00051

In2 moved by 0.00015 -0.01500 -0.00001
Li1 0.00000 -0.00154 -0.00071
Li2 -0.00001 -0.00302 -0.00180
Li3 -0.00007 0.00019 0.00147
Li4 -0.00009 0.00334 -0.00630
Li5 0.00023 0.00003 0.00088
Li6 0.00037 -0.00022 0.00080
Li7 -0.00038 0.00012 -0.00058
Li8 0.00042 0.00014 0.00002
Na1 0.00013 -0.01355 0.00198
Na2 -0.00008 -0.00154 0.00077
Na3 -0.00016 -0.00123 0.00025
Na4 0.00018 0.00411 0.00580
Na5 0.00019 -0.00331 0.00001
Na6 0.00002 -0.00994 0.00832
Na7 -0.00018 -0.00736 -0.01004
Na8 -0.00014 0.00042 -0.00036
P1 0.00027 0.00043 0.00161
P2 -0.00021 -0.03813 -0.02677
P3 0.00067 -0.07228 -0.00329
P4 0.00010 -0.01881 0.02188
P5 -0.00013 0.00214 0.00170
P6 0.00063 0.00144 -0.00086
P7 0.00016 0.00258 -0.00052
P8 0.00037 0.00112 0.00126
P9 0.00025 0.00160 -0.00070
P10 -0.00016 -0.00113 0.00055
P11 -0.00027 0.00033 0.00198
P12 -0.00047 -0.00090 -0.00124
Cu1 0.00001 -0.00190 0.00088
Cu2 -0.00026 -0.00131 -0.00190
Cu3 0.00011 -0.00421 0.00075
Cu4 -0.00037 0.00125 0.00155
Cu5 0.00085 0.00026 0.00030
Cu6 -0.00083 0.00024 0.00043
Cu7 -0.00025 -0.00011 -0.00118
Cu8 -0.00031 -0.00088 -0.00265
Cu9 0.00001 0.00064 0.00044
Cu10 -0.00002 -0.00005 0.00297
In1 -0.00010 -0.00018 -0.00714
In2 -0.00059 0.15992 0.01304
In3 0.00016 -0.00228 -0.00027
In4 -0.00021 -0.00213 0.00123
In5 0.00011 0.00136 -0.00076
In6 0.00012 0.00251 0.00056
In7 -0.00008 0.00026 -0.00086
In8 -0.00025 -0.00027 -0.00145
In9 0.00062 0.00067 -0.00178
In10 -0.00034 0.00120 -0.00026

In2 moved by -0.00002 -0.00004 0.01500
Li1 -0.00002 -0.00095 0.00221
Li2 0.00006 0.00137 0.00190
Li3 -0.00007 -0.00085 0.00133
Li4 -0.00018 0.00282 0.00853
Li5 0.00023 0.00036 0.00061
Li6 0.00035 0.00048 0.00059
Li7 -0.00039 0.00028 -0.00057
Li8 0.00041 0.00075 0.00007
Na1 0.00016 -0.00210 -0.00931
Na2 -0.00011 0.00217 -0.00006
Na3 -0.00015 -0.00305 -0.00060
Na4 0.00005 -0.00478 0.01028
Na5 0.00023 0.00084 0.00122
Na6 -0.00003 -0.00462 0.00037
Na7 -0.00024 0.01011 0.00568
Na8 -0.00014 0.00056 -0.00013
P1 0.00002 -0.00159 -0.00160
P2 0.00014 0.02971 0.02921
P3 0.00028 0.00390 0.00844
P4 0.00001 -0.01931 0.03695
P5 -0.00012 0.00236 -0.00317
P6 0.00063 0.00125 -0.00444
P7 0.00016 0.00180 0.00270
P8 0.00037 -0.00059 0.00243
P9 0.00027 0.00029 0.00009
P10 -0.00013 -0.00306 -0.00146
P11 -0.00025 -0.00136 -0.00188
P12 -0.00077 -0.00215 -0.00236
Cu1 0.00004 -0.00215 -0.00005
Cu2 -0.00026 -0.00154 -0.00182
Cu3 0.00012 -0.00084 0.00251
Cu4 -0.00047 0.00002 -0.00111
Cu5 0.00087 0.00010 0.00047
Cu6 -0.00061 0.00071 0.00012
Cu7 0.00006 -0.00060 -0.00116
Cu8 -0.00032 -0.00081 -0.00254
Cu9 0.00001 0.00062 0.00027
Cu10 -0.00007 -0.00018 0.00286
In1 0.00004 0.00087 0.00888
In2 -0.00026 -0.01395 -0.09852
In3 0.00013 -0.00144 0.00076
In4 -0.00024 -0.00141 0.00196
In5 0.00011 0.00210 0.00176
In6 0.00010 0.00107 0.00035
In7 -0.00010 0.00112 0.00000
In8 -0.00020 0.00000 -0.00106
In9 0.00064 0.00105 -0.00173
In10 -0.00032 0.00061 0.00104

In2 moved by 0.00002 0.00004 -0.01500
Li1 0.00002 -0.00059 -0.00477
Li2 -0.00005 -0.00203 -0.00450
Li3 -0.00007 -0.00020 0.00123
Li4 -0.00009 -0.00748 -0.00798
Li5 0.00027 0.00015 0.00085
Li6 0.00034 -0.00037 0.00126
Li7 -0.00038 0.00078 -0.00030
Li8 0.00040 0.00021 0.00013
Na1 0.00024 0.00248 0.00920
Na2 -0.00007 -0.00275 0.00222
Na3 -0.00018 0.00235 0.00061
Na4 0.00030 0.00303 -0.00827
Na5 0.00021 0.00109 -0.00053
Na6 -0.00003 0.00679 -0.00245
Na7 -0.00019 -0.00659 -0.00143
Na8 -0.00018 0.00121 -0.00077
P1 0.00024 0.00194 0.00345
P2 -0.00023 -0.02531 -0.02792
P3 0.00040 -0.00204 -0.01128
P4 -0.00021 0.02110 -0.03456
P5 -0.00012 -0.00150 0.00376
P6 0.00057 0.00117 0.00032
P7 0.00017 0.00101 0.00131
P8 0.00038 0.00019 0.00190
P9 0.00028 -0.00025 -0.00193
P10 -0.00016 -0.00302 -0.00155
P11 -0.00029 0.00089 0.00062
P12 -0.00021 -0.00182 0.00010
Cu1 0.00002 -0.00206 0.00099
Cu2 -0.00026 -0.00190 -0.00067
Cu3 0.00012 0.00034 -0.00140
Cu4 -0.00029 0.00143 0.00115
Cu5 0.00076 0.00024 0.00016
Cu6 -0.00093 -0.00024 0.00020
Cu7 -0.00027 -0.00006 -0.00083
Cu8 -0.00032 -0.00077 -0.00252
Cu9 0.00000 0.00010 0.00022
Cu10 -0.00003 -0.00047 0.00284
In1 -0.00009 -0.00019 -0.00930
In2 -0.00019 0.01050 0.09759
In3 0.00014 -0.00208 -0.00164
In4 -0.00020 -0.00206 0.00144
In5 0.00007 0.00016 -0.00275
In6 0.00019 0.00437 0.00061
In7 -0.00009 0.00099 -0.00134
In8 -0.00025 0.00062 -0.00209
In9 0.00056 0.00139 -0.00053
In10 -0.00031 -0.00072 -0.00079

In3 moved by 0.01500 0.00000 0.00000
Li1 0.00002 -0.00079 -0.00128
Li2 0.00000 -0.00036 -0.00121
Li3 -0.00009 -0.00054 0.00129
Li4 -0.00014 -0.00237 0.00016
Li5 0.00078 0.00007 0.00109
Li6 0.00041 0.00008 0.00097
Li7 -0.00030 0.00061 -0.00038
Li8 -0.00031 0.00058 0.00009
Na1 0.00019 0.00013 -0.00004
Na2 -0.00005 -0.00031 0.00102
Na3 -0.00018 -0.00038 0.00003
Na4 0.00016 -0.00089 0.00110
Na5 0.00023 0.00096 0.00035
Na6 -0.00004 0.00104 -0.00103
Na7 -0.00021 0.00168 0.00208
Na8 0.00949 0.00287 0.00027
P1 0.00212 0.00004 0.00067
P2 -0.00003 0.00304 0.00127
P3 0.00034 0.00139 -0.00136
P4 0.00014 0.00168 0.00009
P5 0.00206 0.00049 0.00045
P6 0.00048 0.00111 -0.00205
P7 0.00040 0.00149 0.00186
P8 0.00031 -0.00018 0.00191
P9 0.00025 -0.00002 -0.00087
P10 -0.00039 -0.00312 -0.00151
P11 -0.00019 -0.00019 -0.00048
P12 0.00105 -0.00038 -0.00085
Cu1 0.00006 -0.00210 0.00043
Cu2 -0.00023 -0.00165 -0.00126
Cu3 0.00037 -0.00023 0.00053
Cu4 0.01885 0.00601 0.00638
Cu5 0.00363 0.00217 -0.00101
Cu6 -0.00058 -0.00001 0.00044
Cu7 -0.00255 -0.00064 -0.00362
Cu8 -0.00025 -0.00074 -0.00250
Cu9 0.00005 0.00033 0.00020
Cu10 -0.00002 -0.00042 0.00246
In1 -0.00101 0.00034 -0.00029
In2 -0.00019 -0.00363 -0.00006
In3 -0.04636 -0.01395 -0.00259
In4 -0.00034 -0.00188 0.00172
In5 0.01269 0.00331 -0.00142
In6 -0.00031 0.00269 0.00029
In7 -0.00012 0.00115 -0.00064
In8 -0.00027 0.00023 -0.00160
In9 0.00028 0.00136 -0.00123
In10 -0.00016 -0.00009 0.00014

In3 moved by -0.01500 0.00000 0.00000
Li1 -0.00001 -0.00074 -0.00130
Li2 0.00001 -0.00027 -0.00132
Li3 -0.00005 -0.00051 0.00127
Li4 -0.00012 -0.00232 0.00018
Li5 -0.00028 0.00043 0.00037
Li6 0.00028 0.00002 0.00089
Li7 -0.00047 0.00045 -0.00049
Li8 0.00112 0.00036 0.00012
Na1 0.00021 0.00015 -0.00003
Na2 -0.00013 -0.00026 0.00115
Na3 -0.00015 -0.00029 -0.00003
Na4 0.00018 -0.00089 0.00111
Na5 0.00022 0.00096 0.00034
Na6 -0.00002 0.00104 -0.00104
Na7 -0.00021 0.00167 0.00210
Na8 -0.00980 -0.00146 -0.00135
P1 -0.00187 0.00028 0.00122
P2 -0.00005 0.00296 0.00131
P3 0.00035 0.00131 -0.00137
P4 -0.00035 0.00164 0.00015
P5 -0.00229 0.00042 0.00013
P6 0.00072 0.00128 -0.00209
P7 -0.00006 0.00131 0.00212
P8 0.00043 -0.00023 0.00241
P9 0.00030 0.00004 -0.00097
P10 0.00009 -0.00296 -0.00150
P11 -0.00035 -0.00026 -0.00074
P12 -0.00202 -0.00354 -0.00138
Cu1 0.00000 -0.00208 0.00049
Cu2 -0.00029 -0.00179 -0.00122
Cu3 -0.00013 -0.00026 0.00051
Cu4 -0.01943 -0.00372 -0.00532
Cu5 -0.00208 -0.00195 0.00170
Cu6 -0.00097 0.00049 -0.00012
Cu7 0.00237 -0.00003 0.00150
Cu8 -0.00038 -0.00083 -0.00256
Cu9 -0.00004 0.00039 0.00029
Cu10 -0.00007 -0.00021 0.00325
In1 0.00097 0.00037 -0.00018
In2 -0.00026 -0.00358 -0.00005
In3 0.04646 0.00947 0.00089
In4 -0.00010 -0.00160 0.00169
In5 -0.01250 -0.00042 0.00013
In6 0.00061 0.00277 0.00097
In7 -0.00007 0.00098 -0.00070
In8 -0.00018 0.00038 -0.00155
In9 0.00091 0.00108 -0.00103
In10 -0.00047 -0.00001 0.00010

In3 moved by -0.00015 0.01500 0.00001
Li1 0.00004 -0.00094 -0.00197
Li2 -0.00001 0.00018 -0.00110
Li3 -0.00005 -0.00034 0.00144
Li4 -0.00013 -0.00218 0.00012
Li5 0.00031 0.00125 -0.00133
Li6 0.00036 -0.00058 0.00100
Li7 -0.00045 -0.00010 -0.00101
Li8 0.00032 0.00264 0.00048
Na1 0.00020 0.00028 0.00000
Na2 -0.00004 -0.00005 0.00121
Na3 -0.00016 0.00034 -0.00006
Na4 0.00017 -0.00073 0.00112
Na5 0.00022 0.00087 0.00015
Na6 -0.00003 0.00095 -0.00121
Na7 -0.00021 0.00145 0.00208
Na8 0.00212 0.01157 0.00917
P1 0.00007 0.00009 -0.00140
P2 -0.00005 0.00204 0.00089
P3 0.00034 0.00129 -0.00144
P4 -0.00014 0.00189 -0.00054
P5 -0.00039 0.00305 -0.00426
P6 0.00054 0.00275 -0.00229
P7 0.00029 -0.00005 0.00304
P8 0.00027 0.00048 0.00245
P9 0.00028 0.00022 -0.00086
P10 -0.00030 -0.00225 -0.00124
P11 -0.00027 -0.00154 -0.00211
P12 -0.00220 0.01193 -0.00420
Cu1 0.00004 -0.00073 0.00204
Cu2 -0.00031 -0.00207 -0.00111
Cu3 0.00009 -0.00047 0.00044
Cu4 0.00485 0.01112 0.01214
Cu5 0.00465 -0.00036 -0.00347
Cu6 -0.00064 -0.00073 -0.00171
Cu7 -0.00002 -0.00438 0.00081
Cu8 -0.00031 -0.00110 -0.00219
Cu9 0.00008 0.00056 0.00049
Cu10 -0.00003 0.00140 0.00498
In1 -0.00008 0.00607 0.00426
In2 -0.00023 -0.00309 0.00026
In3 -0.01116 -0.06190 -0.01295
In4 -0.00018 -0.00151 0.00234
In5 0.00190 0.01665 -0.01202
In6 0.00019 0.00465 0.00883
In7 -0.00010 0.00053 -0.00121
In8 -0.00024 0.00051 -0.00096
In9 0.00071 -0.00040 0.00124
In10 -0.00028 0.00078 -0.00034

In3 moved by 0.00015 -0.01500 -0.00001
Li1 -0.00004 -0.00058 -0.00061
Li2 0.00002 -0.00080 -0.00144
Li3 -0.00009 -0.00072 0.00112
Li4 -0.00013 -0.00252 0.00022
Li5 0.00019 -0.00074 0.00279
Li6 0.00033 0.00069 0.00084
Li7 -0.00032 0.00116 0.00014
Li8 0.00048 -0.00171 -0.00026
Na1 0.00020 -0.00001 -0.00008
Na2 -0.00014 -0.00051 0.00095
Na3 -0.00018 -0.00102 0.00006
Na4 0.00017 -0.00106 0.00109
Na5 0.00022 0.00104 0.00054
Na6 -0.00003 0.00113 -0.00086
Na7 -0.00021 0.00190 0.00210
Na8 -0.00251 -0.01000 -0.01028
P1 0.00019 0.00024 0.00321
P2 -0.00002 0.00398 0.00171
P3 0.00035 0.00141 -0.00128
P4 -0.00007 0.00142 0.00080
P5 0.00016 -0.00220 0.00486
P6 0.00066 -0.00033 -0.00182
P7 0.00005 0.00288 0.00095
P8 0.00047 -0.00090 0.00188
P9 0.00027 -0.00021 -0.00098
P10 0.00000 -0.00385 -0.00179
P11 -0.00027 0.00111 0.00089
P12 0.00132 -0.01720 0.00237
Cu1 0.00002 -0.00342 -0.00110
Cu2 -0.00021 -0.00138 -0.00139
Cu3 0.00015 -0.00002 0.00059
Cu4 -0.00549 -0.00959 -0.01168
Cu5 -0.00318 0.00067 0.00427
Cu6 -0.00089 0.00122 0.00204
Cu7 -0.00018 0.00367 -0.00303
Cu8 -0.00032 -0.00047 -0.00287
Cu9 -0.00007 0.00015 -0.00001
Cu10 -0.00007 -0.00207 0.00072
In1 0.00002 -0.00526 -0.00462
In2 -0.00021 -0.00412 -0.00039
In3 0.01134 0.05936 0.01156
In4 -0.00027 -0.00195 0.00104
In5 -0.00167 -0.01390 0.01068
In6 0.00011 0.00089 -0.00764
In7 -0.00009 0.00160 -0.00012
In8 -0.00021 0.00011 -0.00219
In9 0.00049 0.00283 -0.00352
In10 -0.00034 -0.00090 0.00058

In3 moved by -0.00002 -0.00004 0.01500
Li1 0.00000 -0.00145 -0.00122
Li2 0.00010 0.00056 -0.00091
Li3 -0.00009 -0.00040 0.00111
Li4 -0.00013 -0.00278 0.00007
Li5 0.00032 0.00022 0.00092
Li6 0.00036 -0.00038 0.00149
Li7 -0.00043 0.00037 -0.00073
Li8 0.00046 -0.00039 0.00046
Na1 0.00020 0.00024 0.00023
Na2 -0.00006 -0.00032 0.00244
Na3 -0.00016 0.00006 0.00033
Na4 0.00016 -0.00090 0.00108
Na5 0.00023 0.00095 0.00039
Na6 -0.00003 0.00104 -0.00103
Na7 -0.00021 0.00172 0.00200
Na8 0.00070 0.01065 0.00059
P1 -0.00040 -0.00214 0.01146
P2 -0.00011 0.00181 0.00055
P3 0.00035 0.00148 -0.00172
P4 -0.00014 0.00216 -0.00073
P5 -0.00013 0.00040 0.00363
P6 0.00051 0.00030 -0.00212
P7 0.00016 0.00106 0.00168
P8 0.00030 0.00030 0.00227
P9 0.00029 -0.00001 -0.00142
P10 -0.00016 -0.00326 -0.00246
P11 -0.00030 0.00076 0.00001
P12 0.00154 -0.01319 0.00513
Cu1 -0.00002 -0.00179 0.00157
Cu2 -0.00026 -0.00149 -0.00123
Cu3 0.00011 0.00043 0.00056
Cu4 0.00555 0.01225 0.01320
Cu5 -0.00178 -0.00416 0.00463
Cu6 -0.00016 -0.00126 0.00187
Cu7 -0.00420 0.00524 0.04269
Cu8 -0.00026 -0.00075 -0.00240
Cu9 0.00003 0.00050 0.00030
Cu10 -0.00003 -0.00015 0.00214
In1 -0.00021 0.00627 0.00306
In2 -0.00021 -0.00378 0.00114
In3 -0.00142 -0.01376 -0.14026
In4 -0.00011 -0.00166 0.00082
In5 -0.00048 -0.00985 -0.00325
In6 0.00013 0.01307 0.05371
In7 -0.00010 0.00086 -0.00051
In8 -0.00017 0.00054 -0.00166
In9 0.00060 0.00143 -0.00028
In10 -0.00031 -0.00081 0.00042

In3 moved by 0.00002 0.00004 -0.01500
Li1 0.00000 -0.00007 -0.00136
Li2 -0.00009 -0.00116 -0.00162
Li3 -0.00005 -0.00065 0.00144
Li4 -0.00013 -0.00191 0.00028
Li5 0.00018 0.00028 0.00053
Li6 0.00034 0.00047 0.00037
Li7 -0.00034 0.00069 -0.00013
Li8 0.00035 0.00135 -0.00026
Na1 0.00020 0.00004 -0.00030
Na2 -0.00012 -0.00023 -0.00023
Na3 -0.00018 -0.00074 -0.00034
Na4 0.00017 -0.00088 0.00113
Na5 0.00022 0.00096 0.00031
Na6 -0.00003 0.00104 -0.00104
Na7 -0.00021 0.00163 0.00219
Na8 -0.00103 -0.00894 -0.00142
P1 0.00064 0.00243 -0.00956
P2 0.00004 0.00419 0.00202
P3 0.00034 0.00121 -0.00102
P4 -0.00007 0.00115 0.00098
P5 -0.00011 0.00049 -0.00319
P6 0.00068 0.00209 -0.00198
P7 0.00018 0.00177 0.00232
P8 0.00044 -0.00071 0.00205
P9 0.00026 0.00003 -0.00046
P10 -0.00014 -0.00284 -0.00059
P11 -0.00024 -0.00121 -0.00124
P12 -0.00250 0.00907 -0.00747
Cu1 0.00008 -0.00244 -0.00065
Cu2 -0.00025 -0.00195 -0.00126
Cu3 0.00012 -0.00093 0.00049
Cu4 -0.00610 -0.01031 -0.01282
Cu5 0.00330 0.00429 -0.00389
Cu6 -0.00137 0.00172 -0.00154
Cu7 0.00375 -0.00559 -0.04166
Cu8 -0.00037 -0.00083 -0.00266
Cu9 -0.00002 0.00021 0.00018
Cu10 -0.00007 -0.00050 0.00356
In1 0.00015 -0.00535 -0.00346
In2 -0.00024 -0.00343 -0.00126
In3 0.00181 0.01032 0.13859
In4 -0.00033 -0.00184 0.00256
In5 0.00067 0.01211 0.00239
In6 0.00018 -0.00808 -0.05549
In7 -0.00009 0.00126 -0.00081
In8 -0.00028 0.00007 -0.00148
In9 0.00060 0.00101 -0.00201
In10 -0.00032 0.00072 -0.00017

In4 moved by 0.01500 0.00000 0.00000
Li1 -0.00130 -0.00088 -0.00140
Li2 0.00002 -0.00030 -0.00128
Li3 0.00074 -0.00053 0.00129
Li4 -0.00013 -0.00235 0.00016
Li5 0.00024 0.00026 0.00072
Li6 0.00037 0.00007 0.00091
Li7 -0.00049 0.00054 -0.00046
Li8 0.00045 0.00047 0.00011
Na1 0.00021 0.00014 -0.00005
Na2 -0.00011 -0.00028 0.00107
Na3 -0.00021 -0.00034 0.00000
Na4 -0.00024 -0.00090 0.00111
Na5 0.00022 0.00096 0.00034
Na6 -0.00002 0.00103 -0.00104
Na7 -0.00032 0.00167 0.00209
Na8 -0.00017 0.00086 -0.00044
P1 0.00059 0.00012 0.00100
P2 -0.00013 0.00300 0.00134
P3 0.00032 0.00136 -0.00135
P4 -0.00020 0.00166 0.00015
P5 0.00146 0.00044 0.00035
P6 -0.00233 0.00106 -0.00258
P7 0.00084 0.00145 0.00198
P8 0.00043 -0.00021 0.00217
P9 0.00038 0.00000 -0.00091
P10 0.00043 -0.00303 -0.00149
P11 0.00241 -0.00020 -0.00056
P12 -0.00035 -0.00203 -0.00107
Cu1 0.01239 -0.00222 0.00151
Cu2 0.00025 -0.00182 -0.00126
Cu3 0.00011 -0.00026 0.00050
Cu4 -0.00039 0.00068 0.00006
Cu5 0.00087 0.00029 0.00023
Cu6 -0.00069 0.00023 0.00012
Cu7 -0.00021 -0.00034 -0.00097
Cu8 -0.00026 -0.00080 -0.00254
Cu9 0.00036 0.00037 0.00023
Cu10 0.00001 -0.00035 0.00285
In1 0.00015 0.00037 -0.00030
In2 -0.00022 -0.00362 -0.00008
In3 0.00001 -0.00169 -0.00035
In4 -0.03788 -0.00128 0.00130
In5 0.02292 0.00100 -0.00049
In6 0.00016 0.00275 0.00047
In7 0.00013 0.00107 -0.00068
In8 -0.00004 0.00034 -0.00158
In9 0.00069 0.00120 -0.00114
In10 -0.00144 0.00006 -0.00001

In4 moved by -0.01500 0.00000 0.00000
Li1 0.00130 -0.00060 -0.00113
Li2 0.00000 -0.00032 -0.00125
Li3 -0.00088 -0.00051 0.00129
Li4 -0.00013 -0.00234 0.00018
Li5 0.00025 0.00024 0.00074
Li6 0.00032 0.00004 0.00094
Li7 -0.00028 0.00052 -0.00042
Li8 0.00036 0.00049 0.00009
Na1 0.00019 0.00014 -0.00003
Na2 -0.00007 -0.00028 0.00110
Na3 -0.00012 -0.00034 -0.00001
Na4 0.00058 -0.00088 0.00110
Na5 0.00022 0.00096 0.00035
Na6 -0.00005 0.00104 -0.00104
Na7 -0.00011 0.00167 0.00209
Na8 -0.00015 0.00091 -0.00046
P1 -0.00033 0.00021 0.00085
P2 0.00006 0.00300 0.00128
P3 0.00037 0.00134 -0.00137
P4 -0.00001 0.00166 0.00010
P5 -0.00170 0.00044 0.00027
P6 0.00353 0.00124 -0.00181
P7 -0.00051 0.00139 0.00201
P8 0.00032 -0.00020 0.00215
P9 0.00017 0.00002 -0.00092
P10 -0.00072 -0.00306 -0.00151
P11 -0.00296 -0.00024 -0.00069
P12 -0.00063 -0.00194 -0.00118
Cu1 -0.01232 -0.00199 0.00004
Cu2 -0.00077 -0.00166 -0.00124
Cu3 0.00013 -0.00023 0.00054
Cu4 -0.00038 0.00078 -0.00002
Cu5 0.00076 0.00006 0.00040
Cu6 -0.00084 0.00025 0.00020
Cu7 0.00000 -0.00033 -0.00102
Cu8 -0.00038 -0.00078 -0.00253
Cu9 -0.00035 0.00034 0.00026
Cu10 -0.00011 -0.00029 0.00284
In1 -0.00020 0.00042 -0.00016
In2 -0.00022 -0.00360 -0.00004
In3 0.00025 -0.00178 -0.00057
In4 0.03744 -0.00040 0.00142
In5 -0.02274 -0.00009 -0.00047
In6 0.00014 0.00267 0.00049
In7 -0.00032 0.00106 -0.00067
In8 -0.00041 0.00028 -0.00156
In9 0.00051 0.00124 -0.00113
In10 0.00081 -0.00052 0.00051

In4 moved by -0.00015 0.01500 0.00001
Li1 -0.00016 0.00226 0.00697
Li2 0.00000 -0.00043 -0.00144
Li3 -0.00006 0.00200 0.00387
Li4 -0.00013 -0.00251 -0.00024
Li5 0.00026 -0.00021 0.00067
Li6 0.00044 -0.00029 0.00098
Li7 -0.00040 0.00026 -0.00017
Li8 0.00038 0.00037 0.00025
Na1 0.00020 0.00014 0.00017
Na2 -0.00010 -0.00055 0.00104
Na3 -0.00017 -0.00039 0.00010
Na4 0.00017 -0.00027 0.00136
Na5 0.00022 0.00113 0.00015
Na6 -0.00003 0.00129 -0.00130
Na7 -0.00021 0.00165 0.00172
Na8 -0.00018 0.00078 -0.00066
P1 0.00029 0.00074 0.00021
P2 -0.00011 0.00432 0.00015
P3 0.00035 0.00120 -0.00132
P4 -0.00010 0.00186 0.00023
P5 -0.00014 0.00304 0.00098
P6 0.00051 0.01188 0.02035
P7 0.00014 0.00216 0.00214
P8 0.00044 0.00019 0.00254
P9 0.00027 0.00044 -0.00080
P10 -0.00014 -0.00365 -0.00194
P11 -0.00034 -0.00378 0.00158
P12 -0.00042 -0.00181 -0.00116
Cu1 -0.00023 -0.00400 -0.00366
Cu2 -0.00025 -0.00196 -0.00006
Cu3 0.00012 -0.00025 0.00071
Cu4 -0.00043 0.00272 -0.00140
Cu5 0.00082 0.00021 0.00006
Cu6 -0.00092 0.00058 -0.00001
Cu7 -0.00017 -0.00025 -0.00089
Cu8 -0.00034 -0.00041 -0.00276
Cu9 0.00002 0.00128 0.00036
Cu10 -0.00010 -0.00063 0.00278
In1 0.00007 -0.00174 -0.00401
In2 -0.00023 -0.00322 0.00026
In3 -0.00001 -0.00153 -0.00036
In4 -0.00030 -0.10718 0.00894
In5 0.00032 0.03522 -0.00073
In6 0.00015 0.00275 0.00110
In7 -0.00008 0.00053 -0.00112
In8 -0.00014 0.00132 -0.00068
In9 0.00065 0.00160 -0.00052
In10 0.00007 0.05313 -0.03440

In4 moved by 0.00015 -0.01500 -0.00001
Li1 0.00017 -0.00375 -0.00971
Li2 0.00001 -0.00019 -0.00110
Li3 -0.00008 -0.00306 -0.00128
Li4 -0.00013 -0.00219 0.00058
Li5 0.00024 0.00073 0.00078
Li6 0.00025 0.00042 0.00087
Li7 -0.00038 0.00080 -0.00071
Li8 0.00043 0.00060 -0.00004
Na1 0.00020 0.00014 -0.00025
Na2 -0.00008 -0.00001 0.00113
Na3 -0.00016 -0.00028 -0.00010
Na4 0.00017 -0.00153 0.00084
Na5 0.00022 0.00078 0.00055
Na6 -0.00003 0.00078 -0.00077
Na7 -0.00022 0.00169 0.00245
Na8 -0.00014 0.00101 -0.00023
P1 -0.00003 -0.00043 0.00168
P2 0.00003 0.00168 0.00247
P3 0.00034 0.00151 -0.00140
P4 -0.00011 0.00146 0.00001
P5 -0.00009 -0.00226 -0.00042
P6 0.00070 -0.00967 -0.02425
P7 0.00020 0.00069 0.00185
P8 0.00031 -0.00061 0.00178
P9 0.00028 -0.00044 -0.00104
P10 -0.00016 -0.00245 -0.00107
P11 -0.00021 0.00340 -0.00282
P12 -0.00056 -0.00220 -0.00111
Cu1 0.00028 -0.00013 0.00449
Cu2 -0.00027 -0.00151 -0.00238
Cu3 0.00012 -0.00026 0.00031
Cu4 -0.00034 -0.00131 0.00148
Cu5 0.00081 0.00012 0.00058
Cu6 -0.00062 -0.00008 0.00033
Cu7 -0.00004 -0.00041 -0.00111
Cu8 -0.00030 -0.00117 -0.00230
Cu9 -0.00001 -0.00057 0.00011
Cu10 0.00000 0.00003 0.00292
In1 -0.00013 0.00253 0.00357
In2 -0.00021 -0.00401 -0.00039
In3 0.00027 -0.00197 -0.00055
In4 -0.00016 0.10312 -0.00384
In5 -0.00014 -0.03383 -0.00031
In6 0.00014 0.00272 -0.00012
In7 -0.00011 0.00161 -0.00022
In8 -0.00032 -0.00064 -0.00250
In9 0.00055 0.00081 -0.00176
In10 -0.00067 -0.05164 0.03300

In4 moved by -0.00002 -0.00004 0.01500
Li1 -0.00023 0.00940 0.01082
Li2 -0.00003 -0.00039 -0.00125
Li3 -0.00007 0.00395 0.00135
Li4 -0.00013 -0.00210 0.00031
Li5 0.00028 0.00018 0.00066
Li6 0.00027 0.00000 0.00076
Li7 -0.00036 0.00026 -0.00056
Li8 0.00042 0.00033 -0.00020
Na1 0.00020 0.00001 0.00007
Na2 -0.00010 -0.00061 0.00092
Na3 -0.00017 -0.00053 -0.00038
Na4 0.00018 -0.00071 0.00254
Na5 0.00022 0.00116 0.00033
Na6 -0.00004 0.00137 -0.00087
Na7 -0.00021 0.00183 0.00235
Na8 -0.00017 0.00084 -0.00030
P1 0.00040 0.00095 0.00214
P2 -0.00003 0.00362 0.00097
P3 0.00034 0.00096 -0.00155
P4 -0.00012 0.00156 -0.00001
P5 -0.00018 0.00545 0.00272
P6 0.00004 0.03349 0.07403
P7 0.00014 -0.00143 0.00087
P8 0.00045 -0.00022 0.00194
P9 0.00025 0.00049 -0.00033
P10 -0.00015 -0.00292 -0.00202
P11 -0.00025 -0.00058 -0.00036
P12 -0.00053 -0.00142 -0.00113
Cu1 0.00099 -0.01104 0.01016
Cu2 -0.00022 0.00005 -0.00131
Cu3 0.00011 -0.00037 0.00039
Cu4 -0.00052 -0.00051 0.00101
Cu5 0.00102 -0.00023 0.00050
Cu6 -0.00104 0.00013 0.00017
Cu7 -0.00019 -0.00086 -0.00061
Cu8 -0.00032 -0.00003 -0.00197
Cu9 0.00001 0.00078 -0.00002
Cu10 -0.00004 -0.00054 0.00272
In1 0.00007 -0.00659 0.00791
In2 -0.00024 -0.00314 0.00020
In3 0.00015 -0.00112 -0.00132
In4 -0.00022 0.00371 -0.13286
In5 0.00021 -0.00314 -0.00040
In6 0.00010 0.00136 0.00139
In7 -0.00006 0.00070 -0.00065
In8 -0.00021 0.00122 -0.00129
In9 0.00058 0.00091 -0.00109
In10 -0.00058 -0.03619 0.02326

In4 moved by 0.00002 0.00004 -0.01500
Li1 0.00025 -0.01134 -0.01386
Li2 0.00004 -0.00023 -0.00130
Li3 -0.00007 -0.00497 0.00114
Li4 -0.00013 -0.00258 0.00005
Li5 0.00022 0.00037 0.00079
Li6 0.00043 0.00013 0.00109
Li7 -0.00041 0.00080 -0.00031
Li8 0.00039 0.00064 0.00038
Na1 0.00020 0.00026 -0.00015
Na2 -0.00008 0.00005 0.00125
Na3 -0.00017 -0.00016 0.00037
Na4 0.00016 -0.00108 -0.00031
Na5 0.00022 0.00076 0.00038
Na6 -0.00002 0.00070 -0.00118
Na7 -0.00021 0.00152 0.00185
Na8 -0.00015 0.00091 -0.00061
P1 -0.00013 -0.00063 -0.00026
P2 -0.00005 0.00239 0.00165
P3 0.00035 0.00174 -0.00120
P4 -0.00009 0.00175 0.00025
P5 -0.00006 -0.00454 -0.00209
P6 0.00113 -0.02916 -0.07400
P7 0.00019 0.00430 0.00315
P8 0.00030 -0.00021 0.00236
P9 0.00031 -0.00047 -0.00153
P10 -0.00015 -0.00313 -0.00101
P11 -0.00029 0.00022 -0.00092
P12 -0.00045 -0.00253 -0.00112
Cu1 -0.00089 0.00660 -0.00868
Cu2 -0.00030 -0.00358 -0.00117
Cu3 0.00013 -0.00011 0.00066
Cu4 -0.00026 0.00197 -0.00095
Cu5 0.00061 0.00057 0.00013
Cu6 -0.00050 0.00035 0.00014
Cu7 -0.00003 0.00020 -0.00138
Cu8 -0.00031 -0.00156 -0.00311
Cu9 0.00000 -0.00005 0.00050
Cu10 -0.00006 -0.00012 0.00297
In1 -0.00012 0.00720 -0.00814
In2 -0.00021 -0.00408 -0.00032
In3 0.00012 -0.00242 0.00043
In4 -0.00026 -0.00969 0.13210
In5 -0.00003 0.00573 -0.00065
In6 0.00020 0.00406 -0.00046
In7 -0.00013 0.00142 -0.00065
In8 -0.00024 -0.00063 -0.00188
In9 0.00062 0.00153 -0.00117
In10 -0.00004 0.03711 -0.02323

In5 moved by 0.01500 0.00000 0.00000
Li1 0.00250 -0.00082 -0.00113
Li2 0.00011 -0.00031 -0.00127
Li3 0.00004 -0.00054 0.00128
Li4 -0.00019 -0.00237 0.00018
Li5 0.00010 0.00022 0.00074
Li6 0.00039 0.00004 0.00099
Li7 -0.00040 0.00052 -0.00041
Li8 0.00049 0.00044 0.00008
Na1 0.00020 0.00014 -0.00003
Na2 -0.00009 -0.00027 0.00111
Na3 -0.00054 -0.00032 -0.00001
Na4 0.00016 -0.00090 0.00110
Na5 0.00023 0.00096 0.00036
Na6 -0.00003 0.00103 -0.00103
Na7 -0.00021 0.00167 0.00210
Na8 -0.00053 0.00096 -0.00048
P1 0.00156 0.00016 0.00086
P2 -0.00009 0.00300 0.00129
P3 0.00044 0.00136 -0.00138
P4 0.00020 0.00169 0.00011
P5 0.00037 0.00024 -0.00040
P6 0.00062 0.00119 -0.00201
P7 0.00010 0.00148 0.00202
P8 0.00054 -0.00016 0.00217
P9 0.00031 0.00000 -0.00094
P10 -0.00025 -0.00308 -0.00151
P11 -0.00066 -0.00025 -0.00063
P12 -0.00215 -0.00221 -0.00111
Cu1 -0.00260 -0.00224 0.00031
Cu2 -0.00010 -0.00172 -0.00126
Cu3 0.00032 -0.00026 0.00051
Cu4 -0.00115 0.00091 -0.00095
Cu5 0.00126 -0.00013 0.00058
Cu6 -0.00090 0.00023 0.00014
Cu7 0.00007 -0.00036 -0.00083
Cu8 -0.00028 -0.00081 -0.00255
Cu9 0.00001 0.00037 0.00025
Cu10 -0.00002 -0.00028 0.00289
In1 0.00100 0.00039 -0.00017
In2 -0.00013 -0.00363 -0.00003
In3 0.01272 -0.00011 -0.00086
In4 0.02261 -0.00062 0.00184
In5 -0.04000 -0.00112 0.00073
In6 0.00396 0.00289 0.00068
In7 -0.00011 0.00107 -0.00064
In8 -0.00020 0.00032 -0.00160
In9 0.00069 0.00127 -0.00116
In10 -0.00033 -0.00001 0.00010

In5 moved by -0.01500 0.00000 0.00000
Li1 -0.00250 -0.00069 -0.00160
Li2 -0.00010 -0.00032 -0.00128
Li3 -0.00018 -0.00052 0.00127
Li4 -0.00007 -0.00234 0.00016
Li5 0.00039 0.00029 0.00074
Li6 0.00031 0.00008 0.00087
Li7 -0.00037 0.00055 -0.00047
Li8 0.00033 0.00052 0.00012
Na1 0.00020 0.00014 -0.00005
Na2 -0.00010 -0.00029 0.00106
Na3 0.00021 -0.00035 0.00002
Na4 0.00018 -0.00089 0.00112
Na5 0.00021 0.00095 0.00032
Na6 -0.00004 0.00105 -0.00104
Na7 -0.00021 0.00166 0.00208
Na8 0.00020 0.00081 -0.00043
P1 -0.00130 0.00017 0.00101
P2 0.00001 0.00302 0.00131
P3 0.00025 0.00135 -0.00135
P4 -0.00041 0.00164 0.00012
P5 -0.00061 0.00074 0.00117
P6 0.00058 0.00120 -0.00212
P7 0.00024 0.00133 0.00196
P8 0.00021 -0.00026 0.00215
P9 0.00024 -0.00001 -0.00090
P10 -0.00005 -0.00299 -0.00149
P11 0.00012 -0.00019 -0.00058
P12 0.00116 -0.00172 -0.00118
Cu1 0.00266 -0.00201 0.00058
Cu2 -0.00042 -0.00170 -0.00125
Cu3 -0.00008 -0.00026 0.00053
Cu4 0.00040 0.00065 0.00085
Cu5 0.00037 0.00050 0.00002
Cu6 -0.00064 0.00025 0.00018
Cu7 -0.00028 -0.00031 -0.00114
Cu8 -0.00035 -0.00076 -0.00251
Cu9 0.00000 0.00035 0.00024
Cu10 -0.00008 -0.00038 0.00282
In1 -0.00106 0.00037 -0.00023
In2 -0.00031 -0.00359 -0.00007
In3 -0.01246 -0.00392 0.00024
In4 -0.02305 -0.00153 0.00153
In5 0.04018 0.00243 -0.00177
In6 -0.00366 0.00259 0.00020
In7 -0.00008 0.00108 -0.00070
In8 -0.00025 0.00029 -0.00155
In9 0.00051 0.00116 -0.00108
In10 -0.00030 -0.00013 0.00013

In5 moved by -0.00015 0.01500 0.00001
Li1 -0.00010 -0.00328 -0.00315
Li2 0.00004 -0.00073 -0.00114
Li3 -0.00006 0.00009 0.00175
Li4 -0.00013 -0.00306 -0.00033
Li5 0.00034 0.00117 0.00031
Li6 0.00039 0.00037 0.00089
Li7 -0.00036 0.00161 -0.00049
Li8 0.00029 0.00126 0.00064
Na1 0.00020 0.00030 0.00040
Na2 -0.00009 -0.00029 0.00098
Na3 -0.00019 0.00021 0.00087
Na4 0.00017 -0.00095 0.00184
Na5 0.00022 0.00074 0.00020
Na6 -0.00002 0.00097 -0.00057
Na7 -0.00021 0.00132 0.00148
Na8 -0.00020 0.00306 0.00041
P1 -0.00015 0.00145 0.00024
P2 -0.00001 0.00422 0.00116
P3 0.00035 0.00218 -0.00177
P4 -0.00015 0.00293 -0.00037
P5 -0.00023 0.00752 0.01982
P6 0.00090 0.00631 0.00009
P7 0.00023 0.00110 0.00225
P8 0.00038 -0.00040 0.00211
P9 0.00030 -0.00127 -0.00150
P10 -0.00020 -0.00384 -0.00064
P11 -0.00027 0.00041 0.00068
P12 -0.00027 -0.00539 0.00087
Cu1 -0.00010 0.00797 0.01237
Cu2 -0.00030 -0.00217 -0.00177
Cu3 0.00016 -0.00179 -0.00017
Cu4 -0.00010 0.00514 -0.01309
Cu5 -0.00003 0.00069 -0.00032
Cu6 -0.00073 0.00045 -0.00017
Cu7 -0.00006 0.00049 -0.00032
Cu8 -0.00031 -0.00087 -0.00248
Cu9 -0.00002 -0.00022 0.00022
Cu10 -0.00006 0.00033 0.00289
In1 -0.00019 -0.00330 0.00196
In2 -0.00021 -0.00386 0.00088
In3 0.00185 0.01335 -0.01119
In4 0.00011 0.03312 -0.00280
In5 -0.00126 -0.08071 -0.01335
In6 0.00044 0.01114 0.00636
In7 -0.00014 0.00195 -0.00095
In8 -0.00043 0.00106 -0.00227
In9 0.00053 0.00170 -0.00210
In10 -0.00025 -0.00244 -0.00070

In5 moved by 0.00015 -0.01500 -0.00001
Li1 0.00010 0.00178 0.00078
Li2 -0.00002 0.00016 -0.00142
Li3 -0.00008 -0.00134 0.00075
Li4 -0.00013 -0.00164 0.00066
Li5 0.00016 -0.00062 0.00114
Li6 0.00031 -0.00019 0.00094
Li7 -0.00042 -0.00053 -0.00043
Li8 0.00052 -0.00026 -0.00040
Na1 0.00020 -0.00002 -0.00051
Na2 -0.00009 -0.00025 0.00116
Na3 -0.00015 -0.00087 -0.00087
Na4 0.00017 -0.00090 0.00030
Na5 0.00022 0.00115 0.00049
Na6 -0.00004 0.00109 -0.00148
Na7 -0.00021 0.00202 0.00268
Na8 -0.00012 -0.00124 -0.00124
P1 0.00044 -0.00117 0.00165
P2 -0.00007 0.00177 0.00159
P3 0.00034 0.00056 -0.00093
P4 -0.00007 0.00039 0.00067
P5 0.00000 -0.00682 -0.01953
P6 0.00033 -0.00403 -0.00389
P7 0.00012 0.00187 0.00179
P8 0.00037 -0.00005 0.00222
P9 0.00025 0.00121 -0.00034
P10 -0.00009 -0.00221 -0.00232
P11 -0.00027 -0.00062 -0.00190
P12 -0.00070 0.00131 -0.00314
Cu1 0.00015 -0.01174 -0.01075
Cu2 -0.00023 -0.00134 -0.00069
Cu3 0.00008 0.00126 0.00117
Cu4 -0.00068 -0.00365 0.01341
Cu5 0.00165 -0.00038 0.00100
Cu6 -0.00083 0.00008 0.00049
Cu7 -0.00016 -0.00114 -0.00169
Cu8 -0.00033 -0.00073 -0.00262
Cu9 0.00003 0.00088 0.00023
Cu10 -0.00003 -0.00088 0.00283
In1 0.00011 0.00419 -0.00250
In2 -0.00023 -0.00340 -0.00107
In3 -0.00163 -0.01719 0.01068
In4 -0.00054 -0.03594 0.00590
In5 0.00149 0.08267 0.01134
In6 -0.00013 -0.00559 -0.00545
In7 -0.00005 0.00023 -0.00039
In8 -0.00005 -0.00032 -0.00100
In9 0.00067 0.00057 -0.00023
In10 -0.00036 0.00192 0.00094

In5 moved by -0.00002 -0.00004 0.01500
Li1 0.00031 -0.00514 0.00438
Li2 0.00000 -0.00014 -0.00006
Li3 -0.00007 0.00031 0.00123
Li4 -0.00013 -0.00305 0.00013
Li5 0.00025 -0.00017 0.00105
Li6 0.00044 -0.00045 0.00177
Li7 -0.00044 0.00154 0.00023
Li8 0.00044 0.00006 -0.00003
Na1 0.00021 0.00024 0.00108
Na2 -0.00009 -0.00031 0.00207
Na3 -0.00019 0.00024 0.00198
Na4 0.00017 -0.00021 0.00146
Na5 0.00022 0.00088 0.00035
Na6 -0.00003 0.00093 -0.00095
Na7 -0.00021 0.00134 0.00195
Na8 -0.00018 0.00121 -0.00161
P1 0.00015 0.00103 -0.00095
P2 -0.00008 0.00215 -0.00057
P3 0.00035 0.00186 -0.00215
P4 -0.00012 0.00285 -0.00181
P5 -0.00045 0.01144 0.04452
P6 0.00043 0.00560 0.00367
P7 0.00009 0.00188 0.00162
P8 0.00044 -0.00002 0.00186
P9 0.00035 -0.00116 -0.00284
P10 -0.00018 -0.00331 -0.00042
P11 -0.00027 -0.00170 -0.00041
P12 -0.00034 -0.00084 -0.00009
Cu1 -0.00006 0.01106 0.01092
Cu2 -0.00025 -0.00250 -0.00056
Cu3 0.00013 -0.00220 0.00156
Cu4 -0.00137 -0.01345 0.03099
Cu5 0.00129 -0.00073 0.00083
Cu6 -0.00091 -0.00005 0.00039
Cu7 -0.00014 -0.00070 0.00173
Cu8 -0.00032 -0.00067 -0.00262
Cu9 -0.00003 0.00022 0.00058
Cu10 -0.00006 -0.00055 0.00262
In1 0.00025 0.00313 0.00571
In2 -0.00025 -0.00334 0.00221
In3 -0.00067 -0.01318 -0.00334
In4 -0.00027 -0.00221 0.00180
In5 0.00145 -0.00994 -0.10677
In6 0.00037 0.01344 -0.00059
In7 -0.00011 0.00181 -0.00081
In8 -0.00029 0.00007 -0.00153
In9 0.00054 0.00222 -0.00031
In10 -0.00033 0.00050 -0.00027

In5 moved by 0.00002 0.00004 -0.01500
Li1 -0.00032 0.00366 -0.00713
Li2 0.00001 -0.00051 -0.00246
Li3 -0.00007 -0.00135 0.00132
Li4 -0.00013 -0.00165 0.00021
Li5 0.00025 0.00069 0.00041
Li6 0.00025 0.00057 0.00009
Li7 -0.00034 -0.00046 -0.00111
Li8 0.00038 0.00090 0.00023
Na1 0.00019 0.00002 -0.00115
Na2 -0.00009 -0.00026 0.00011
Na3 -0.00014 -0.00092 -0.00197
Na4 0.00016 -0.00156 0.00077
Na5 0.00022 0.00104 0.00034
Na6 -0.00003 0.00115 -0.00111
Na7 -0.00021 0.00200 0.00224
Na8 -0.00014 0.00056 0.00071
P1 0.00012 -0.00072 0.00288
P2 0.00001 0.00386 0.00314
P3 0.00034 0.00084 -0.00059
P4 -0.00009 0.00048 0.00205
P5 0.00026 -0.01190 -0.04701
P6 0.00076 -0.00313 -0.00777
P7 0.00024 0.00093 0.00237
P8 0.00031 -0.00041 0.00245
P9 0.00021 0.00114 0.00098
P10 -0.00012 -0.00278 -0.00258
P11 -0.00027 0.00124 -0.00082
P12 -0.00064 -0.00314 -0.00216
Cu1 0.00011 -0.01454 -0.00940
Cu2 -0.00026 -0.00094 -0.00194
Cu3 0.00011 0.00167 -0.00056
Cu4 0.00053 0.01393 -0.02895
Cu5 0.00035 0.00106 -0.00019
Cu6 -0.00064 0.00053 -0.00008
Cu7 -0.00008 0.00004 -0.00368
Cu8 -0.00032 -0.00090 -0.00244
Cu9 0.00004 0.00050 -0.00010
Cu10 -0.00004 -0.00010 0.00308
In1 -0.00029 -0.00236 -0.00605
In2 -0.00020 -0.00385 -0.00230
In3 0.00093 0.00961 0.00230
In4 -0.00018 -0.00162 0.00153
In5 -0.00122 0.01420 0.10645
In6 -0.00007 -0.00802 0.00153
In7 -0.00008 0.00034 -0.00054
In8 -0.00016 0.00054 -0.00161
In9 0.00066 0.00020 -0.00195
In10 -0.00029 -0.00057 0.00050

In6 moved by 0.01500 0.00000 0.00000
Li1 0.00003 -0.00082 -0.00127
Li2 0.00012 -0.00034 -0.00127
Li3 -0.00007 -0.00051 0.00128
Li4 -0.00017 -0.00232 0.00017
Li5 0.00022 0.00028 0.00070
Li6 0.00035 0.00004 0.00092
Li7 -0.00090 0.00059 -0.00040
Li8 0.00051 0.00050 0.00013
Na1 0.00022 0.00013 -0.00007
Na2 -0.00009 -0.00029 0.00106
Na3 -0.00195 -0.00023 -0.00023
Na4 0.00016 -0.00088 0.00110
Na5 0.00022 0.00096 0.00032
Na6 -0.00003 0.00105 -0.00105
Na7 -0.00023 0.00168 0.00209
Na8 0.00820 0.00236 -0.00170
P1 0.00031 0.00027 0.00099
P2 0.00008 0.00300 0.00132
P3 0.00020 0.00131 -0.00134
P4 -0.00124 0.00166 0.00016
P5 0.06084 0.00288 -0.00057
P6 0.00096 0.00114 -0.00207
P7 0.00032 0.00134 0.00198
P8 0.00026 -0.00022 0.00225
P9 0.00020 0.00004 -0.00081
P10 0.00113 -0.00306 -0.00151
P11 0.00029 -0.00020 -0.00064
P12 -0.00030 -0.00241 -0.00095
Cu1 0.00009 -0.00207 0.00047
Cu2 -0.00016 -0.00170 -0.00124
Cu3 -0.00137 -0.00023 0.00046
Cu4 0.00081 0.00080 0.00024
Cu5 0.00078 0.00036 -0.00030
Cu6 -0.00101 0.00018 0.00026
Cu7 0.00027 -0.00029 -0.00099
Cu8 -0.00031 -0.00077 -0.00252
Cu9 -0.00024 0.00048 0.00032
Cu10 -0.00015 -0.00037 0.00289
In1 -0.00049 0.00043 -0.00019
In2 -0.00052 -0.00358 -0.00010
In3 -0.00032 -0.00174 -0.00060
In4 -0.00021 -0.00172 0.00165
In5 0.00390 0.00147 -0.00026
In6 -0.07259 -0.00089 0.00272
In7 0.00004 0.00102 -0.00072
In8 -0.00038 0.00043 -0.00156
In9 0.00270 0.00032 -0.00123
In10 -0.00044 -0.00007 0.00012

In6 moved by -0.01500 0.00000 0.00000
Li1 -0.00002 -0.00082 -0.00131
Li2 -0.00011 -0.00029 -0.00127
Li3 -0.00007 -0.00054 0.00128
Li4 -0.00009 -0.00238 0.00017
Li5 0.00028 0.00023 0.00076
Li6 0.00035 0.00007 0.00093
Li7 0.00013 0.00042 -0.00050
Li8 0.00030 0.00046 0.00007
Na1 0.00018 0.00014 -0.00001
Na2 -0.00009 -0.00027 0.00111
Na3 0.00161 -0.00046 0.00030
Na4 0.00018 -0.00090 0.00112
Na5 0.00022 0.00095 0.00036
Na6 -0.00004 0.00103 -0.00102
Na7 -0.00020 0.00166 0.00209
Na8 -0.00851 -0.00089 0.00106
P1 -0.00004 0.00007 0.00086
P2 -0.00016 0.00301 0.00127
P3 0.00049 0.00139 -0.00139
P4 0.00103 0.00167 0.00008
P5 -0.06106 0.00091 0.00012
P6 0.00024 0.00128 -0.00207
P7 0.00002 0.00148 0.00201
P8 0.00049 -0.00019 0.00207
P9 0.00036 -0.00002 -0.00103
P10 -0.00143 -0.00301 -0.00151
P11 -0.00084 -0.00025 -0.00059
P12 -0.00068 -0.00156 -0.00133
Cu1 -0.00004 -0.00213 0.00047
Cu2 -0.00035 -0.00174 -0.00125
Cu3 0.00160 -0.00025 0.00052
Cu4 -0.00158 0.00068 -0.00016
Cu5 0.00085 -0.00002 0.00094
Cu6 -0.00053 0.00031 0.00006
Cu7 -0.00049 -0.00037 -0.00097
Cu8 -0.00032 -0.00080 -0.00254
Cu9 0.00026 0.00021 0.00014
Cu10 0.00006 -0.00027 0.00280
In1 0.00043 0.00031 -0.00025
In2 0.00008 -0.00363 -0.00001
In3 0.00059 -0.00182 -0.00056
In4 -0.00023 -0.00173 0.00174
In5 -0.00372 0.00083 -0.00071
In6 0.07287 0.00363 -0.00082
In7 -0.00023 0.00111 -0.00062
In8 -0.00007 0.00016 -0.00157
In9 -0.00150 0.00233 -0.00098
In10 -0.00019 -0.00002 0.00012

In6 moved by -0.00015 0.01500 0.00001
Li1 0.00000 0.00836 -0.00210
Li2 0.00004 -0.00044 -0.00150
Li3 -0.00009 -0.00023 0.00089
Li4 -0.00014 -0.00146 0.00057
Li5 0.00020 -0.00002 0.00107
Li6 0.00031 0.00006 0.00064
Li7 -0.00026 0.00005 0.00098
Li8 0.00048 0.00015 -0.00041
Na1 0.00020 -0.00006 -0.00073
Na2 -0.00010 -0.00035 0.00075
Na3 -0.00002 -0.00133 -0.00867
Na4 0.00017 -0.00100 0.00102
Na5 0.00022 0.00109 0.00065
Na6 -0.00004 0.00121 -0.00122
Na7 -0.00022 0.00225 0.00241
Na8 0.00139 0.00680 -0.01065
P1 0.00024 0.00009 0.00275
P2 -0.00003 0.00306 0.00218
P3 0.00035 0.00021 -0.00088
P4 -0.00011 -0.00015 0.00198
P5 0.00056 0.05055 -0.02367
P6 0.00062 0.00014 -0.00310
P7 0.00012 0.00054 0.00155
P8 0.00042 0.00005 0.00165
P9 0.00023 0.00123 0.00005
P10 -0.00021 -0.00336 -0.00242
P11 -0.00027 -0.00108 -0.00162
P12 -0.00082 0.00007 -0.00422
Cu1 0.00001 -0.00134 0.00188
Cu2 -0.00023 -0.00093 -0.00131
Cu3 0.00012 0.00094 0.00062
Cu4 -0.00032 0.00092 0.00078
Cu5 0.00098 0.00049 0.00028
Cu6 -0.00089 0.00067 0.00004
Cu7 -0.00003 -0.00028 -0.00280
Cu8 -0.00033 -0.00054 -0.00220
Cu9 0.00002 -0.00015 0.00003
Cu10 -0.00002 0.00005 0.00271
In1 -0.00012 -0.00037 -0.00088
In2 -0.00022 -0.00339 -0.00170
In3 0.00010 0.00008 0.01003
In4 -0.00018 -0.00171 0.00033
In5 0.00021 0.00952 0.01027
In6 -0.00141 -0.10460 0.02047
In7 -0.00007 0.00002 -0.00010
In8 -0.00039 0.00016 -0.00163
In9 -0.00025 0.03372 0.00487
In10 -0.00025 0.00030 0.00036

In6 moved by 0.00015 -0.01500 -0.00001
Li1 0.00000 -0.00971 -0.00053
Li2 -0.00003 -0.00019 -0.00104
Li3 -0.00005 -0.00083 0.00164
Li4 -0.00012 -0.00324 -0.00023
Li5 0.00030 0.00053 0.00039
Li6 0.00038 0.00007 0.00121
Li7 -0.00052 0.00102 -0.00183
Li8 0.00034 0.00082 0.00061
Na1 0.00020 0.00034 0.00065
Na2 -0.00009 -0.00021 0.00142
Na3 -0.00032 0.00061 0.00866
Na4 0.00017 -0.00079 0.00120
Na5 0.00022 0.00081 0.00004
Na6 -0.00003 0.00086 -0.00085
Na7 -0.00021 0.00109 0.00177
Na8 -0.00175 -0.00509 0.00992
P1 0.00002 0.00023 -0.00089
P2 -0.00005 0.00295 0.00041
P3 0.00034 0.00250 -0.00186
P4 -0.00010 0.00347 -0.00177
P5 -0.00081 -0.04841 0.02345
P6 0.00058 0.00227 -0.00103
P7 0.00021 0.00230 0.00245
P8 0.00032 -0.00047 0.00266
P9 0.00032 -0.00123 -0.00190
P10 -0.00008 -0.00277 -0.00059
P11 -0.00027 0.00061 0.00041
P12 -0.00016 -0.00406 0.00198
Cu1 0.00005 -0.00288 -0.00094
Cu2 -0.00029 -0.00253 -0.00119
Cu3 0.00011 -0.00141 0.00045
Cu4 -0.00044 0.00053 -0.00073
Cu5 0.00065 -0.00015 0.00036
Cu6 -0.00065 -0.00018 0.00026
Cu7 -0.00019 -0.00038 0.00083
Cu8 -0.00030 -0.00104 -0.00287
Cu9 -0.00001 0.00082 0.00042
Cu10 -0.00008 -0.00072 0.00300
In1 0.00006 0.00112 0.00046
In2 -0.00023 -0.00383 0.00160
In3 0.00017 -0.00367 -0.01118
In4 -0.00026 -0.00174 0.00303
In5 -0.00002 -0.00720 -0.01123
In6 0.00168 0.11070 -0.01826
In7 -0.00012 0.00212 -0.00122
In8 -0.00006 0.00042 -0.00152
In9 0.00151 -0.03305 -0.00748
In10 -0.00038 -0.00042 -0.00012

In6 moved by -0.00002 -0.00004 0.01500
Li1 -0.00001 -0.00301 -0.00011
Li2 0.00001 -0.00044 -0.00129
Li3 -0.00009 -0.00026 0.00061
Li4 -0.00013 -0.00215 0.00073
Li5 0.00020 -0.00017 0.00091
Li6 0.00033 0.00016 0.00089
Li7 -0.00046 0.00019 0.00107
Li8 0.00042 0.00018 -0.00004
Na1 0.00020 0.00013 -0.00001
Na2 -0.00010 -0.00021 0.00090
Na3 -0.00033 -0.00525 0.01462
Na4 0.00017 -0.00077 0.00091
Na5 0.00022 0.00094 0.00027
Na6 -0.00004 0.00095 -0.00126
Na7 -0.00022 0.00144 0.00259
Na8 -0.00140 -0.00963 0.00397
P1 0.00021 0.00023 0.00246
P2 -0.00003 0.00300 0.00152
P3 0.00035 0.00116 -0.00141
P4 -0.00012 0.00106 0.00023
P5 -0.00061 -0.01867 0.01242
P6 0.00060 0.00022 -0.00119
P7 0.00018 0.00173 0.00175
P8 0.00043 -0.00010 0.00236
P9 0.00037 -0.00008 -0.00026
P10 -0.00009 -0.00045 0.00109
P11 -0.00021 -0.00177 -0.00177
P12 -0.00064 -0.00121 -0.00279
Cu1 0.00007 -0.00276 -0.00030
Cu2 -0.00024 -0.00185 -0.00074
Cu3 0.00011 -0.00047 0.00052
Cu4 -0.00058 -0.00097 -0.00084
Cu5 0.00107 0.00079 -0.00037
Cu6 -0.00073 0.00052 0.00027
Cu7 -0.00004 -0.00069 -0.00273
Cu8 -0.00034 -0.00069 -0.00253
Cu9 -0.00008 -0.00019 0.00067
Cu10 0.00003 -0.00121 0.00342
In1 -0.00004 0.00156 0.00030
In2 -0.00023 -0.00369 -0.00019
In3 -0.00022 0.00662 0.05550
In4 -0.00023 -0.00111 0.00263
In5 0.00033 0.00701 -0.00158
In6 0.00206 0.02221 -0.09238
In7 -0.00006 0.00100 -0.00136
In8 -0.00043 0.00017 -0.00193
In9 0.00055 0.00608 0.00196
In10 -0.00019 0.00049 0.00055

In6 moved by 0.00002 0.00004 -0.01500
Li1 0.00001 0.00143 -0.00245
Li2 0.00000 -0.00019 -0.00125
Li3 -0.00005 -0.00080 0.00195
Li4 -0.00013 -0.00254 -0.00039
Li5 0.00029 0.00069 0.00055
Li6 0.00037 -0.00004 0.00096
Li7 -0.00031 0.00092 -0.00199
Li8 0.00039 0.00079 0.00024
Na1 0.00020 0.00015 -0.00007
Na2 -0.00009 -0.00035 0.00127
Na3 0.00000 0.00480 -0.01512
Na4 0.00017 -0.00102 0.00131
Na5 0.00022 0.00098 0.00042
Na6 -0.00003 0.00113 -0.00080
Na7 -0.00021 0.00190 0.00159
Na8 0.00104 0.01123 -0.00482
P1 0.00005 0.00009 -0.00061
P2 -0.00004 0.00303 0.00109
P3 0.00034 0.00155 -0.00131
P4 -0.00008 0.00225 0.00002
P5 0.00039 0.01945 -0.01137
P6 0.00060 0.00224 -0.00295
P7 0.00016 0.00111 0.00226
P8 0.00031 -0.00033 0.00195
P9 0.00018 0.00007 -0.00161
P10 -0.00021 -0.00561 -0.00409
P11 -0.00033 0.00133 0.00056
P12 -0.00034 -0.00278 0.00060
Cu1 -0.00001 -0.00146 0.00123
Cu2 -0.00028 -0.00161 -0.00176
Cu3 0.00013 0.00002 0.00053
Cu4 -0.00019 0.00246 0.00096
Cu5 0.00056 -0.00044 0.00101
Cu6 -0.00080 -0.00004 0.00005
Cu7 -0.00017 0.00004 0.00073
Cu8 -0.00029 -0.00089 -0.00253
Cu9 0.00009 0.00092 -0.00018
Cu10 -0.00013 0.00052 0.00230
In1 -0.00002 -0.00085 -0.00074
In2 -0.00021 -0.00353 0.00006
In3 0.00047 -0.00977 -0.05369
In4 -0.00021 -0.00233 0.00077
In5 -0.00015 -0.00476 0.00055
In6 -0.00173 -0.01720 0.09031
In7 -0.00013 0.00115 0.00003
In8 -0.00002 0.00043 -0.00121
In9 0.00063 -0.00354 -0.00402
In10 -0.00043 -0.00060 -0.00033

In7 moved by 0.01500 0.00000 0.00000
Li1 0.00000 -0.00076 -0.00131
Li2 -0.00002 -0.00033 -0.00125
Li3 -0.00004 -0.00052 0.00130
Li4 -0.00008 -0.00236 0.00017
Li5 0.00085 0.00017 0.00065
Li6 0.01038 0.00001 0.00176
Li7 0.00750 0.00056 -0.00022
Li8 0.00045 0.00048 0.00011
Na1 -0.00046 0.00008 -0.00003
Na2 -0.00129 -0.00069 0.00148
Na3 -0.00052 -0.00051 -0.00019
Na4 0.00019 -0.00089 0.00111
Na5 0.00630 0.00086 0.00039
Na6 0.00001 0.00098 -0.00106
Na7 -0.00006 0.00167 0.00210
Na8 -0.00013 0.00089 -0.00045
P1 0.00003 0.00018 0.00090
P2 -0.00019 0.00303 0.00129
P3 0.00031 0.00138 -0.00136
P4 -0.00041 0.00166 0.00011
P5 -0.00019 0.00044 0.00031
P6 0.00062 0.00121 -0.00208
P7 0.00151 0.00141 0.00199
P8 0.00548 0.00051 0.00241
P9 0.07470 0.00591 -0.00036
P10 0.00429 -0.00288 -0.00162
P11 0.00115 -0.00023 -0.00060
P12 -0.00046 -0.00190 -0.00115
Cu1 0.00006 -0.00210 0.00046
Cu2 -0.00022 -0.00169 -0.00122
Cu3 0.00017 -0.00025 0.00053
Cu4 -0.00040 0.00073 0.00001
Cu5 0.00095 0.00019 0.00032
Cu6 -0.00001 -0.00010 0.00031
Cu7 -0.00007 -0.00036 -0.00099
Cu8 -0.00165 -0.00088 -0.00265
Cu9 -0.00200 0.00033 0.00025
Cu10 0.00006 -0.00032 0.00285
In1 -0.00004 0.00038 -0.00021
In2 -0.00022 -0.00362 -0.00006
In3 0.00011 -0.00177 -0.00045
In4 0.00000 -0.00171 0.00174
In5 0.00008 0.00108 -0.00051
In6 0.00029 0.00275 0.00051
In7 -0.10794 -0.00449 -0.00267
In8 -0.00004 0.00034 -0.00158
In9 0.00146 0.00119 -0.00113
In10 -0.00044 -0.00005 0.00009

In7 moved by -0.01500 0.00000 0.00000
Li1 0.00000 -0.00076 -0.00128
Li2 0.00003 -0.00030 -0.00129
Li3 -0.00010 -0.00053 0.00125
Li4 -0.00018 -0.00233 0.00017
Li5 -0.00035 0.00033 0.00082
Li6 -0.00970 0.00016 -0.00031
Li7 -0.00827 0.00053 -0.00036
Li8 0.00037 0.00048 0.00010
Na1 0.00086 0.00019 -0.00006
Na2 0.00112 0.00006 0.00077
Na3 0.00019 -0.00023 0.00012
Na4 0.00015 -0.00089 0.00111
Na5 -0.00586 0.00081 0.00027
Na6 -0.00007 0.00110 -0.00102
Na7 -0.00036 0.00167 0.00209
Na8 -0.00019 0.00088 -0.00046
P1 0.00023 0.00015 0.00097
P2 0.00011 0.00298 0.00131
P3 0.00038 0.00132 -0.00137
P4 0.00020 0.00166 0.00013
P5 -0.00005 0.00043 0.00029
P6 0.00058 0.00121 -0.00206
P7 -0.00117 0.00139 0.00200
P8 -0.00473 -0.00070 0.00225
P9 -0.07406 -0.00203 -0.00110
P10 -0.00459 -0.00278 -0.00177
P11 -0.00169 -0.00022 -0.00062
P12 -0.00052 -0.00205 -0.00112
Cu1 0.00000 -0.00211 0.00047
Cu2 -0.00030 -0.00175 -0.00127
Cu3 0.00007 -0.00025 0.00050
Cu4 -0.00037 0.00072 0.00003
Cu5 0.00069 0.00016 0.00031
Cu6 -0.00153 0.00057 0.00003
Cu7 -0.00014 -0.00031 -0.00100
Cu8 0.00102 -0.00072 -0.00243
Cu9 0.00201 0.00036 0.00027
Cu10 -0.00015 -0.00032 0.00284
In1 -0.00001 0.00037 -0.00023
In2 -0.00022 -0.00359 -0.00005
In3 0.00016 -0.00175 -0.00044
In4 -0.00044 -0.00174 0.00166
In5 0.00010 0.00118 -0.00048
In6 0.00001 0.00270 0.00044
In7 0.10765 0.00249 0.00110
In8 -0.00041 0.00027 -0.00156
In9 -0.00026 0.00123 -0.00115
In10 -0.00018 -0.00005 0.00015

In7 moved by -0.00015 0.01500 0.00001
Li1 -0.00001 -0.00067 -0.00082
Li2 -0.00001 -0.00021 -0.00212
Li3 -0.00006 -0.00026 0.00106
Li4 -0.00014 -0.00186 0.00022
Li5 0.00021 0.00138 0.00089
Li6 0.00001 -0.00656 -0.00572
Li7 -0.00040 -0.00685 0.00377
Li8 0.00043 0.00047 -0.00013
Na1 0.00027 0.00330 -0.00017
Na2 -0.00074 0.01100 -0.01274
Na3 -0.00040 0.00920 0.00811
Na4 0.00017 -0.00054 0.00090
Na5 0.00020 0.01239 0.00181
Na6 -0.00003 0.00165 -0.00072
Na7 -0.00021 0.00253 0.00205
Na8 -0.00014 0.00055 -0.00038
P1 0.00004 0.00005 0.00373
P2 -0.00004 0.00141 0.00297
P3 0.00036 -0.00004 -0.00147
P4 -0.00008 -0.00010 -0.00060
P5 -0.00008 0.00055 -0.00166
P6 0.00060 0.00143 -0.00201
P7 0.00011 0.00111 0.00345
P8 0.00063 0.02050 0.02514
P9 0.00359 0.07408 0.00560
P10 -0.00021 0.04226 -0.03390
P11 -0.00029 0.00016 -0.00073
P12 -0.00043 -0.00146 -0.00159
Cu1 0.00002 -0.00211 0.00079
Cu2 -0.00025 -0.00201 -0.00118
Cu3 0.00011 -0.00034 0.00068
Cu4 -0.00028 0.00107 0.00021
Cu5 0.00084 -0.00003 -0.00008
Cu6 -0.00096 -0.00124 0.00042
Cu7 -0.00004 -0.00018 -0.00118
Cu8 -0.00016 0.00201 -0.00174
Cu9 -0.00002 0.00253 -0.00054
Cu10 -0.00002 0.00025 0.00213
In1 -0.00005 -0.00005 -0.00138
In2 -0.00022 -0.00281 0.00001
In3 0.00022 -0.00230 -0.00064
In4 -0.00021 -0.00227 0.00134
In5 0.00009 0.00199 0.00024
In6 0.00010 0.00168 0.00039
In7 -0.00256 -0.16055 0.01001
In8 -0.00024 0.00044 -0.00070
In9 0.00065 -0.00189 -0.00386
In10 -0.00034 0.00033 0.00016

In7 moved by 0.00015 -0.01500 -0.00001
Li1 0.00001 -0.00086 -0.00177
Li2 0.00002 -0.00042 -0.00041
Li3 -0.00008 -0.00080 0.00149
Li4 -0.00012 -0.00283 0.00012
Li5 0.00029 -0.00088 0.00058
Li6 0.00069 0.00663 0.00772
Li7 -0.00037 0.00791 -0.00479
Li8 0.00039 0.00049 0.00033
Na1 0.00013 -0.00304 0.00010
Na2 0.00054 -0.01134 0.01467
Na3 0.00007 -0.00974 -0.00802
Na4 0.00017 -0.00124 0.00132
Na5 0.00024 -0.01074 -0.00115
Na6 -0.00004 0.00042 -0.00136
Na7 -0.00022 0.00080 0.00215
Na8 -0.00018 0.00121 -0.00053
P1 0.00022 0.00028 -0.00185
P2 -0.00004 0.00461 -0.00039
P3 0.00033 0.00275 -0.00126
P4 -0.00013 0.00344 0.00085
P5 -0.00015 0.00032 0.00227
P6 0.00060 0.00098 -0.00212
P7 0.00022 0.00170 0.00053
P8 0.00011 -0.02108 -0.02159
P9 -0.00298 -0.07245 -0.00717
P10 -0.00009 -0.04969 0.03278
P11 -0.00025 -0.00062 -0.00046
P12 -0.00055 -0.00251 -0.00068
Cu1 0.00004 -0.00210 0.00014
Cu2 -0.00027 -0.00143 -0.00131
Cu3 0.00013 -0.00017 0.00035
Cu4 -0.00049 0.00038 -0.00017
Cu5 0.00079 0.00038 0.00072
Cu6 -0.00058 0.00172 -0.00011
Cu7 -0.00017 -0.00048 -0.00081
Cu8 -0.00047 -0.00357 -0.00334
Cu9 0.00003 -0.00183 0.00106
Cu10 -0.00008 -0.00090 0.00357
In1 0.00000 0.00081 0.00095
In2 -0.00022 -0.00440 -0.00012
In3 0.00005 -0.00123 -0.00024
In4 -0.00022 -0.00118 0.00206
In5 0.00009 0.00027 -0.00124
In6 0.00020 0.00377 0.00054
In7 0.00231 0.16262 -0.01264
In8 -0.00021 0.00017 -0.00245
In9 0.00055 0.00431 0.00162
In10 -0.00029 -0.00044 0.00007

In7 moved by -0.00002 -0.00004 0.01500
Li1 0.00000 -0.00092 -0.00140
Li2 0.00001 -0.00051 -0.00173
Li3 -0.00004 -0.00052 0.00157
Li4 -0.00013 -0.00274 -0.00018
Li5 0.00017 0.00119 0.00378
Li6 0.00155 -0.00468 0.01362
Li7 -0.00030 0.00278 0.01298
Li8 0.00043 0.00048 0.00064
Na1 0.00020 0.00094 0.00062
Na2 0.00019 -0.01002 0.00405
Na3 -0.00020 0.00416 0.00230
Na4 0.00017 -0.00044 0.00098
Na5 0.00024 0.00287 -0.00635
Na6 0.00000 0.00330 -0.00138
Na7 -0.00021 0.00005 0.00117
Na8 -0.00017 0.00094 -0.00025
P1 0.00003 0.00129 -0.00067
P2 -0.00009 0.00264 0.00195
P3 0.00036 0.00115 -0.00076
P4 -0.00007 0.00198 -0.00001
P5 -0.00012 0.00048 0.00038
P6 0.00070 0.00195 -0.00201
P7 0.00036 0.00038 0.00023
P8 0.00061 0.01935 0.03991
P9 0.00071 0.00520 0.00931
P10 -0.00016 -0.03945 0.03135
P11 -0.00027 0.00071 -0.00387
P12 -0.00043 -0.00161 -0.00208
Cu1 0.00000 -0.00256 0.00019
Cu2 -0.00041 -0.00251 -0.00207
Cu3 0.00011 -0.00040 0.00055
Cu4 -0.00034 0.00090 -0.00002
Cu5 0.00066 0.00033 0.00007
Cu6 -0.00109 -0.00079 0.00303
Cu7 -0.00014 0.00004 -0.00093
Cu8 -0.00047 -0.00107 -0.00112
Cu9 0.00004 0.00043 0.00283
Cu10 -0.00009 -0.00032 0.00308
In1 -0.00005 -0.00036 -0.00058
In2 -0.00022 -0.00343 0.00062
In3 0.00016 -0.00231 -0.00030
In4 -0.00022 -0.00218 0.00168
In5 0.00012 0.00086 -0.00065
In6 0.00010 0.00328 -0.00023
In7 -0.00176 0.01481 -0.11646
In8 -0.00013 0.00021 -0.00062
In9 0.00059 0.00343 0.00513
In10 -0.00035 0.00070 0.00168

In7 moved by 0.00002 0.00004 -0.01500
Li1 0.00000 -0.00061 -0.00118
Li2 0.00001 -0.00011 -0.00081
Li3 -0.00010 -0.00055 0.00094
Li4 -0.00013 -0.00195 0.00053
Li5 0.00033 -0.00065 -0.00232
Li6 -0.00089 0.00486 -0.01204
Li7 -0.00047 -0.00173 -0.01358
Li8 0.00038 0.00049 -0.00046
Na1 0.00020 -0.00066 -0.00069
Na2 -0.00038 0.00965 -0.00191
Na3 -0.00013 -0.00478 -0.00229
Na4 0.00017 -0.00136 0.00124
Na5 0.00020 -0.00087 0.00709
Na6 -0.00006 -0.00124 -0.00067
Na7 -0.00022 0.00329 0.00303
Na8 -0.00016 0.00082 -0.00067
P1 0.00025 -0.00097 0.00258
P2 0.00001 0.00338 0.00063
P3 0.00033 0.00158 -0.00198
P4 -0.00014 0.00135 0.00025
P5 -0.00012 0.00042 0.00023
P6 0.00051 0.00048 -0.00211
P7 -0.00002 0.00250 0.00383
P8 0.00015 -0.02136 -0.03792
P9 -0.00021 -0.00598 -0.01139
P10 -0.00014 0.03158 -0.03313
P11 -0.00027 -0.00116 0.00265
P12 -0.00055 -0.00237 -0.00018
Cu1 0.00006 -0.00166 0.00075
Cu2 -0.00012 -0.00097 -0.00044
Cu3 0.00013 -0.00010 0.00048
Cu4 -0.00043 0.00055 0.00007
Cu5 0.00098 0.00002 0.00057
Cu6 -0.00044 0.00128 -0.00276
Cu7 -0.00007 -0.00070 -0.00106
Cu8 -0.00017 -0.00056 -0.00407
Cu9 -0.00003 0.00026 -0.00229
Cu10 -0.00001 -0.00035 0.00262
In1 -0.00001 0.00109 0.00015
In2 -0.00022 -0.00380 -0.00072
In3 0.00010 -0.00122 -0.00060
In4 -0.00021 -0.00129 0.00168
In5 0.00006 0.00143 -0.00037
In6 0.00020 0.00215 0.00115
In7 0.00163 -0.00873 0.11649
In8 -0.00031 0.00037 -0.00251
In9 0.00061 -0.00101 -0.00735
In10 -0.00028 -0.00078 -0.00143

In8 moved by 0.01500 0.00000 0.00000
Li1 -0.00014 -0.00079 -0.00133
Li2 0.00001 -0.00032 -0.00126
Li3 0.00012 -0.00042 0.00112
Li4 0.00059 -0.00231 0.00019
Li5 0.00025 0.00031 0.00072
Li6 0.00037 0.00009 0.00093
Li7 -0.00095 0.00054 -0.00032
Li8 0.00116 0.00046 0.00003
Na1 0.00019 0.00013 -0.00003
Na2 -0.00009 -0.00028 0.00109
Na3 -0.00019 -0.00036 0.00002
Na4 0.00016 -0.00090 0.00115
Na5 0.00020 0.00096 0.00039
Na6 -0.00002 0.00103 -0.00100
Na7 -0.00055 0.00168 0.00211
Na8 -0.00066 0.00076 -0.00054
P1 0.00017 0.00022 0.00099
P2 -0.00006 0.00300 0.00125
P3 0.00016 0.00134 -0.00143
P4 0.00021 0.00167 0.00010
P5 -0.00076 0.00057 0.00038
P6 0.00060 0.00125 -0.00210
P7 0.00003 0.00148 0.00209
P8 0.00042 -0.00022 0.00209
P9 0.00025 0.00002 -0.00096
P10 0.00045 -0.00300 -0.00157
P11 -0.00225 -0.00010 -0.00044
P12 0.00132 -0.00192 -0.00110
Cu1 0.00005 -0.00212 0.00048
Cu2 -0.00019 -0.00178 -0.00124
Cu3 -0.00010 -0.00025 0.00053
Cu4 -0.00035 0.00078 0.00005
Cu5 0.00044 0.00009 0.00017
Cu6 -0.00069 0.00018 0.00017
Cu7 -0.00012 -0.00036 -0.00105
Cu8 -0.00030 -0.00081 -0.00256
Cu9 0.00004 0.00029 0.00026
Cu10 0.06300 0.00024 0.00366
In1 -0.00001 0.00032 -0.00017
In2 -0.00022 -0.00358 -0.00003
In3 0.00009 -0.00179 -0.00039
In4 -0.00004 -0.00163 0.00170
In5 0.00011 0.00094 -0.00056
In6 -0.00001 0.00253 0.00026
In7 0.00009 0.00105 -0.00057
In8 -0.08758 -0.00121 -0.00118
In9 0.01302 0.00275 -0.00206
In10 0.01178 -0.00048 -0.00005

In8 moved by -0.01500 0.00000 0.00000
Li1 0.00014 -0.00073 -0.00126
Li2 0.00000 -0.00031 -0.00128
Li3 -0.00026 -0.00062 0.00142
Li4 -0.00085 -0.00236 0.00016
Li5 0.00024 0.00020 0.00075
Li6 0.00032 0.00002 0.00092
Li7 0.00018 0.00051 -0.00054
Li8 -0.00035 0.00050 0.00015
Na1 0.00021 0.00014 -0.00005
Na2 -0.00009 -0.00028 0.00108
Na3 -0.00014 -0.00032 -0.00003
Na4 0.00018 -0.00088 0.00108
Na5 0.00024 0.00096 0.00031
Na6 -0.00004 0.00105 -0.00107
Na7 0.00013 0.00166 0.00209
Na8 0.00033 0.00096 -0.00038
P1 0.00009 0.00011 0.00086
P2 -0.00001 0.00301 0.00133
P3 0.00053 0.00136 -0.00132
P4 -0.00042 0.00164 0.00014
P5 0.00053 0.00031 0.00023
P6 0.00060 0.00119 -0.00205
P7 0.00031 0.00135 0.00191
P8 0.00033 -0.00019 0.00222
P9 0.00030 0.00000 -0.00088
P10 -0.00075 -0.00306 -0.00144
P11 0.00171 -0.00021 -0.00056
P12 -0.00229 -0.00192 -0.00106
Cu1 0.00001 -0.00209 0.00045
Cu2 -0.00033 -0.00167 -0.00126
Cu3 0.00034 -0.00025 0.00051
Cu4 -0.00042 0.00067 0.00000
Cu5 0.00120 0.00025 0.00045
Cu6 -0.00084 0.00030 0.00015
Cu7 -0.00010 -0.00031 -0.00094
Cu8 -0.00033 -0.00076 -0.00250
Cu9 -0.00003 0.00039 0.00024
Cu10 -0.06313 0.00124 0.00443
In1 -0.00004 0.00043 -0.00027
In2 -0.00023 -0.00362 -0.00007
In3 0.00018 -0.00175 -0.00050
In4 -0.00040 -0.00181 0.00168
In5 0.00007 0.00131 -0.00043
In6 0.00031 0.00287 0.00068
In7 -0.00028 0.00108 -0.00075
In8 0.08713 -0.00043 -0.00405
In9 -0.01182 0.00025 -0.00060
In10 -0.01240 -0.00016 0.00008

In8 moved by -0.00015 0.01500 0.00001
Li1 -0.00001 -0.00096 -0.00108
Li2 0.00001 -0.00027 -0.00112
Li3 -0.00005 0.00028 0.00013
Li4 -0.00014 -0.00142 -0.00001
Li5 0.00027 -0.00014 0.00084
Li6 0.00036 -0.00001 0.00099
Li7 -0.00041 0.00088 -0.00090
Li8 0.00045 0.00084 0.00219
Na1 0.00020 0.00007 -0.00017
Na2 -0.00010 -0.00027 0.00109
Na3 -0.00017 -0.00042 -0.00016
Na4 0.00017 -0.00076 0.00107
Na5 0.00022 0.00095 0.00025
Na6 -0.00004 0.00097 -0.00118
Na7 -0.00020 0.00149 0.00311
Na8 -0.00025 0.01201 0.00341
P1 0.00039 0.00034 0.00147
P2 -0.00003 0.00273 0.00155
P3 0.00035 0.00101 -0.00199
P4 -0.00011 0.00161 0.00091
P5 -0.00009 -0.00080 0.00078
P6 0.00061 0.00027 -0.00168
P7 0.00020 0.00092 0.00120
P8 0.00040 -0.00013 0.00227
P9 0.00030 0.00017 -0.00061
P10 -0.00003 -0.00188 -0.00290
P11 -0.00013 0.01318 0.02844
P12 -0.00102 0.00087 -0.00027
Cu1 0.00002 -0.00204 0.00054
Cu2 -0.00025 -0.00121 -0.00126
Cu3 0.00013 -0.00041 0.00040
Cu4 -0.00041 0.00064 -0.00005
Cu5 0.00059 0.00089 0.00097
Cu6 -0.00075 0.00026 0.00026
Cu7 0.00001 -0.00054 -0.00141
Cu8 -0.00033 -0.00053 -0.00240
Cu9 0.00006 -0.00080 0.00084
Cu10 -0.00092 0.01233 0.02785
In1 -0.00003 0.00078 -0.00024
In2 -0.00022 -0.00302 -0.00036
In3 0.00006 -0.00156 -0.00020
In4 -0.00019 -0.00076 0.00261
In5 0.00011 0.00183 -0.00073
In6 0.00029 0.00261 0.00033
In7 -0.00006 0.00121 -0.00076
In8 0.00025 -0.07678 -0.04628
In9 0.00127 0.01665 -0.01534
In10 -0.00077 0.01892 -0.00235

In8 moved by 0.00015 -0.01500 -0.00001
Li1 0.00002 -0.00056 -0.00150
Li2 0.00001 -0.00035 -0.00142
Li3 -0.00009 -0.00136 0.00247
Li4 -0.00012 -0.00323 0.00038
Li5 0.00023 0.00064 0.00062
Li6 0.00033 0.00013 0.00086
Li7 -0.00037 0.00020 0.00003
Li8 0.00037 0.00008 -0.00199
Na1 0.00020 0.00021 0.00009
Na2 -0.00008 -0.00028 0.00108
Na3 -0.00017 -0.00026 0.00016
Na4 0.00017 -0.00102 0.00115
Na5 0.00022 0.00096 0.00043
Na6 -0.00002 0.00110 -0.00089
Na7 -0.00022 0.00182 0.00109
Na8 -0.00007 -0.00980 -0.00417
P1 -0.00012 -0.00001 0.00040
P2 -0.00004 0.00327 0.00104
P3 0.00034 0.00169 -0.00076
P4 -0.00010 0.00169 -0.00068
P5 -0.00015 0.00167 -0.00016
P6 0.00059 0.00216 -0.00246
P7 0.00013 0.00191 0.00279
P8 0.00034 -0.00028 0.00206
P9 0.00026 -0.00018 -0.00123
P10 -0.00027 -0.00421 -0.00005
P11 -0.00043 -0.01410 -0.03072
P12 0.00003 -0.00483 -0.00197
Cu1 0.00004 -0.00216 0.00039
Cu2 -0.00027 -0.00223 -0.00125
Cu3 0.00010 -0.00009 0.00063
Cu4 -0.00036 0.00080 0.00009
Cu5 0.00104 -0.00053 -0.00032
Cu6 -0.00079 0.00022 0.00006
Cu7 -0.00022 -0.00013 -0.00058
Cu8 -0.00030 -0.00104 -0.00266
Cu9 -0.00005 0.00145 -0.00034
Cu10 0.00077 -0.01303 -0.02164
In1 -0.00003 -0.00003 -0.00020
In2 -0.00022 -0.00419 0.00025
In3 0.00021 -0.00195 -0.00068
In4 -0.00025 -0.00273 0.00076
In5 0.00008 0.00045 -0.00027
In6 0.00001 0.00286 0.00059
In7 -0.00013 0.00094 -0.00060
In8 -0.00070 0.07781 0.04399
In9 -0.00004 -0.01390 0.01277
In10 0.00017 -0.01957 0.00234

In8 moved by -0.00002 -0.00004 0.01500
Li1 0.00001 -0.00077 -0.00158
Li2 0.00001 -0.00016 -0.00118
Li3 -0.00012 -0.00261 0.00382
Li4 -0.00015 -0.00173 0.00145
Li5 0.00025 0.00023 0.00077
Li6 0.00035 0.00026 0.00110
Li7 -0.00036 0.00039 -0.00055
Li8 0.00043 0.00239 0.00711
Na1 0.00020 0.00013 0.00014
Na2 -0.00009 -0.00019 0.00136
Na3 -0.00017 -0.00022 -0.00002
Na4 0.00017 -0.00098 0.00117
Na5 0.00022 0.00087 0.00070
Na6 -0.00003 0.00092 -0.00094
Na7 -0.00021 0.00155 0.00397
Na8 -0.00018 0.00470 -0.00097
P1 0.00059 -0.00008 0.00110
P2 -0.00004 0.00280 0.00095
P3 0.00034 0.00156 -0.00168
P4 -0.00013 0.00104 -0.00024
P5 -0.00003 0.00114 0.00035
P6 0.00059 0.00102 -0.00204
P7 0.00018 0.00188 0.00263
P8 0.00042 -0.00041 0.00222
P9 0.00026 0.00028 -0.00142
P10 -0.00021 -0.00358 0.00297
P11 -0.00021 0.02300 0.03565
P12 -0.00062 0.00024 0.00238
Cu1 0.00003 -0.00240 0.00055
Cu2 -0.00028 -0.00211 -0.00116
Cu3 0.00014 -0.00027 0.00038
Cu4 -0.00034 0.00054 0.00012
Cu5 0.00054 0.00047 0.00098
Cu6 -0.00089 0.00038 0.00007
Cu7 -0.00008 -0.00036 -0.00113
Cu8 -0.00033 -0.00105 -0.00269
Cu9 0.00006 -0.00543 0.00736
Cu10 -0.00095 0.02064 0.02179
In1 -0.00002 0.00050 0.00000
In2 -0.00022 -0.00372 0.00046
In3 0.00011 -0.00114 -0.00054
In4 -0.00023 -0.00083 0.00200
In5 0.00007 0.00051 -0.00046
In6 0.00015 0.00268 0.00011
In7 -0.00011 0.00193 0.00027
In8 0.00137 -0.04436 -0.08560
In9 0.00003 -0.00845 0.00616
In10 -0.00052 0.00883 -0.00790

In8 moved by 0.00002 0.00004 -0.01500
Li1 -0.00001 -0.00076 -0.00101
Li2 0.00000 -0.00047 -0.00136
Li3 -0.00002 0.00146 -0.00119
Li4 -0.00011 -0.00293 -0.00110
Li5 0.00025 0.00027 0.00070
Li6 0.00035 -0.00015 0.00075
Li7 -0.00041 0.00068 -0.00034
Li8 0.00039 -0.00128 -0.00654
Na1 0.00020 0.00015 -0.00022
Na2 -0.00009 -0.00037 0.00082
Na3 -0.00017 -0.00046 0.00002
Na4 0.00017 -0.00080 0.00105
Na5 0.00022 0.00104 -0.00002
Na6 -0.00003 0.00116 -0.00113
Na7 -0.00021 0.00177 0.00021
Na8 -0.00015 -0.00295 0.00003
P1 -0.00033 0.00040 0.00075
P2 -0.00003 0.00320 0.00164
P3 0.00035 0.00114 -0.00108
P4 -0.00008 0.00227 0.00049
P5 -0.00021 -0.00026 0.00027
P6 0.00061 0.00139 -0.00209
P7 0.00015 0.00095 0.00136
P8 0.00033 0.00001 0.00209
P9 0.00029 -0.00027 -0.00041
P10 -0.00009 -0.00246 -0.00610
P11 -0.00034 -0.02493 -0.03842
P12 -0.00036 -0.00418 -0.00463
Cu1 0.00003 -0.00180 0.00038
Cu2 -0.00024 -0.00134 -0.00134
Cu3 0.00010 -0.00022 0.00066
Cu4 -0.00043 0.00092 -0.00009
Cu5 0.00108 -0.00011 -0.00034
Cu6 -0.00065 0.00010 0.00025
Cu7 -0.00013 -0.00031 -0.00087
Cu8 -0.00030 -0.00052 -0.00238
Cu9 -0.00006 0.00636 -0.00767
Cu10 0.00083 -0.02075 -0.01606
In1 -0.00004 0.00026 -0.00044
In2 -0.00023 -0.00347 -0.00057
In3 0.00016 -0.00238 -0.00036
In4 -0.00021 -0.00263 0.00141
In5 0.00011 0.00178 -0.00055
In6 0.00014 0.00279 0.00083
In7 -0.00008 0.00018 -0.00162
In8 -0.00180 0.04541 0.08440
In9 0.00118 0.01101 -0.00839
In10 -0.00010 -0.00887 0.00824

In9 moved by 0.01500 0.00000 0.00000
Li1 -0.00031 -0.00076 -0.00130
Li2 0.00000 -0.00031 -0.00127
Li3 -0.00011 -0.00057 0.00125
Li4 -0.00008 -0.00237 0.00016
Li5 0.00024 0.00028 0.00074
Li6 0.00036 0.00008 0.00092
Li7 0.00638 0.00060 -0.00056
Li8 0.00064 0.00050 0.00009
Na1 0.00020 0.00015 -0.00002
Na2 -0.00010 -0.00028 0.00109
Na3 -0.00001 -0.00032 0.00004
Na4 0.00017 -0.00090 0.00111
Na5 -0.00014 0.00095 0.00035
Na6 -0.00002 0.00103 -0.00102
Na7 -0.00009 0.00167 0.00208
Na8 0.00918 0.00102 -0.00022
P1 0.00036 0.00010 0.00101
P2 -0.00002 0.00297 0.00125
P3 0.00043 0.00137 -0.00139
P4 0.00001 0.00171 0.00004
P5 0.00113 0.00082 0.00019
P6 0.00061 0.00117 -0.00204
P7 0.00013 0.00142 0.00195
P8 0.00020 -0.00023 0.00219
P9 0.00019 -0.00003 -0.00093
P10 -0.00294 -0.00316 -0.00143
P11 0.00095 -0.00008 -0.00064
P12 -0.00040 -0.00200 -0.00105
Cu1 0.00005 -0.00211 0.00045
Cu2 -0.00026 -0.00171 -0.00122
Cu3 0.00022 -0.00023 0.00059
Cu4 -0.00033 0.00072 0.00004
Cu5 0.00088 0.00011 0.00031
Cu6 -0.00091 0.00025 0.00011
Cu7 -0.00015 -0.00027 -0.00098
Cu8 -0.00026 -0.00077 -0.00252
Cu9 0.01186 0.00029 0.00015
Cu10 -0.00174 -0.00035 0.00294
In1 0.00004 0.00034 -0.00025
In2 -0.00020 -0.00363 -0.00002
In3 -0.00018 -0.00166 -0.00045
In4 -0.00013 -0.00168 0.00168
In5 0.00018 0.00107 -0.00056
In6 0.00225 0.00178 0.00045
In7 0.00077 0.00110 -0.00066
In8 0.01219 0.00086 -0.00195
In9 -0.04091 0.00119 -0.00091
In10 -0.00031 -0.00009 0.00023

In9 moved by -0.01500 0.00000 0.00000
Li1 0.00031 -0.00076 -0.00129
Li2 0.00002 -0.00032 -0.00127
Li3 -0.00003 -0.00049 0.00131
Li4 -0.00018 -0.00233 0.00018
Li5 0.00026 0.00023 0.00073
Li6 0.00034 0.00003 0.00094
Li7 -0.00715 0.00058 -0.00059
Li8 0.00017 0.00046 0.00012
Na1 0.00020 0.00012 -0.00006
Na2 -0.00008 -0.00028 0.00109
Na3 -0.00032 -0.00035 -0.00005
Na4 0.00017 -0.00088 0.00111
Na5 0.00058 0.00097 0.00034
Na6 -0.00004 0.00105 -0.00105
Na7 -0.00034 0.00169 0.00209
Na8 -0.00950 0.00094 -0.00031
P1 -0.00010 0.00024 0.00083
P2 -0.00006 0.00304 0.00133
P3 0.00026 0.00132 -0.00133
P4 -0.00022 0.00162 0.00021
P5 -0.00137 0.00008 0.00039
P6 0.00059 0.00124 -0.00210
P7 0.00021 0.00139 0.00203
P8 0.00055 -0.00017 0.00211
P9 0.00036 0.00006 -0.00092
P10 0.00264 -0.00285 -0.00137
P11 -0.00149 -0.00039 -0.00059
P12 -0.00058 -0.00197 -0.00122
Cu1 0.00001 -0.00210 0.00048
Cu2 -0.00026 -0.00172 -0.00127
Cu3 0.00002 -0.00027 0.00045
Cu4 -0.00044 0.00073 0.00001
Cu5 0.00076 0.00024 0.00032
Cu6 -0.00063 0.00022 0.00021
Cu7 -0.00006 -0.00039 -0.00099
Cu8 -0.00037 -0.00080 -0.00254
Cu9 -0.01186 -0.00006 -0.00026
Cu10 0.00163 -0.00026 0.00268
In1 -0.00009 0.00042 -0.00020
In2 -0.00025 -0.00358 -0.00010
In3 0.00045 -0.00187 -0.00044
In4 -0.00031 -0.00178 0.00172
In5 0.00000 0.00120 -0.00044
In6 -0.00195 0.00349 0.00053
In7 -0.00095 0.00099 -0.00064
In8 -0.01264 -0.00069 -0.00084
In9 0.04211 0.00197 -0.00135
In10 -0.00032 0.00000 0.00002

In9 moved by -0.00015 0.01500 0.00001
Li1 -0.00001 -0.00024 -0.00168
Li2 -0.00001 -0.00057 -0.00098
Li3 -0.00007 -0.00042 0.00144
Li4 -0.00013 -0.00178 0.00031
Li5 0.00020 0.00099 0.00077
Li6 0.00033 -0.00005 0.00129
Li7 -0.00049 -0.00002 -0.00708
Li8 0.00042 0.00092 -0.00046
Na1 0.00020 -0.00035 -0.00003
Na2 -0.00007 -0.00051 0.00161
Na3 -0.00015 -0.00078 -0.00095
Na4 0.00017 -0.00080 0.00138
Na5 0.00021 0.00201 0.00124
Na6 -0.00003 0.00120 -0.00087
Na7 -0.00021 0.00240 0.00297
Na8 -0.00024 0.00058 0.00785
P1 -0.00005 0.00107 0.00046
P2 -0.00004 0.00311 0.00072
P3 0.00034 0.00090 -0.00169
P4 -0.00009 0.00145 0.00047
P5 -0.00004 -0.00039 0.00030
P6 0.00061 0.00142 -0.00222
P7 0.00016 0.00151 0.00266
P8 0.00050 0.00027 0.00041
P9 0.00023 0.00160 -0.00172
P10 -0.00036 0.00759 0.02010
P11 -0.00026 0.00582 0.00198
P12 -0.00041 -0.00103 0.00057
Cu1 0.00004 -0.00248 0.00025
Cu2 -0.00028 -0.00221 -0.00146
Cu3 0.00011 -0.00030 0.00062
Cu4 -0.00044 0.00039 -0.00062
Cu5 0.00105 0.00021 0.00004
Cu6 -0.00071 -0.00038 -0.00038
Cu7 -0.00020 -0.00051 -0.00068
Cu8 -0.00028 -0.00095 -0.00294
Cu9 0.00028 0.00597 0.00301
Cu10 -0.00034 0.00392 -0.00712
In1 0.00001 0.00047 0.00045
In2 -0.00022 -0.00306 -0.00022
In3 0.00028 -0.00337 -0.00022
In4 -0.00024 -0.00134 0.00139
In5 0.00014 0.00170 0.00048
In6 -0.00092 0.03701 0.00546
In7 -0.00012 -0.00203 0.00156
In8 0.00089 0.01543 -0.01106
In9 0.00067 -0.07786 -0.01641
In10 -0.00040 0.00354 -0.00098

In9 moved by 0.00015 -0.01500 -0.00001
Li1 0.00001 -0.00130 -0.00089
Li2 0.00002 -0.00005 -0.00156
Li3 -0.00007 -0.00064 0.00111
Li4 -0.00013 -0.00293 0.00003
Li5 0.00030 -0.00047 0.00069
Li6 0.00037 0.00017 0.00056
Li7 -0.00029 0.00108 0.00618
Li8 0.00040 0.00005 0.00066
Na1 0.00020 0.00063 -0.00004
Na2 -0.00012 -0.00005 0.00057
Na3 -0.00018 0.00008 0.00098
Na4 0.00017 -0.00099 0.00084
Na5 0.00023 -0.00009 -0.00055
Na6 -0.00004 0.00087 -0.00119
Na7 -0.00021 0.00094 0.00119
Na8 -0.00008 0.00114 -0.00871
P1 0.00032 -0.00075 0.00139
P2 -0.00004 0.00290 0.00187
P3 0.00035 0.00181 -0.00104
P4 -0.00012 0.00188 -0.00025
P5 -0.00019 0.00144 0.00039
P6 0.00060 0.00102 -0.00190
P7 0.00018 0.00134 0.00136
P8 0.00025 -0.00069 0.00389
P9 0.00033 -0.00160 -0.00015
P10 0.00006 -0.01345 -0.02321
P11 -0.00029 -0.00634 -0.00322
P12 -0.00057 -0.00294 -0.00282
Cu1 0.00001 -0.00173 0.00068
Cu2 -0.00024 -0.00126 -0.00105
Cu3 0.00012 -0.00018 0.00044
Cu4 -0.00033 0.00107 0.00067
Cu5 0.00058 0.00013 0.00059
Cu6 -0.00083 0.00085 0.00069
Cu7 -0.00001 -0.00015 -0.00131
Cu8 -0.00035 -0.00063 -0.00213
Cu9 -0.00027 -0.00540 -0.00281
Cu10 0.00024 -0.00450 0.01292
In1 -0.00006 0.00028 -0.00089
In2 -0.00022 -0.00416 0.00012
In3 -0.00001 -0.00014 -0.00063
In4 -0.00020 -0.00212 0.00201
In5 0.00004 0.00057 -0.00154
In6 0.00114 -0.02976 -0.00433
In7 -0.00007 0.00417 -0.00288
In8 -0.00136 -0.01512 0.00830
In9 0.00063 0.07872 0.01374
In10 -0.00022 -0.00371 0.00125

In9 moved by -0.00002 -0.00004 0.01500
Li1 0.00000 -0.00045 -0.00131
Li2 0.00001 -0.00020 -0.00112
Li3 -0.00005 0.00001 0.00080
Li4 -0.00013 -0.00236 -0.00027
Li5 0.00024 0.00035 0.00120
Li6 0.00037 0.00022 0.00147
Li7 -0.00046 -0.00673 0.00470
Li8 0.00034 -0.00030 0.00143
Na1 0.00020 -0.00045 -0.00028
Na2 -0.00008 -0.00049 0.00186
Na3 -0.00016 -0.00065 -0.00114
Na4 0.00017 -0.00101 0.00135
Na5 0.00021 0.00167 0.00245
Na6 -0.00003 0.00127 -0.00054
Na7 -0.00022 0.00369 0.00180
Na8 -0.00008 0.00968 0.01259
P1 0.00047 -0.00058 0.00099
P2 -0.00004 0.00294 0.00106
P3 0.00035 0.00008 -0.00136
P4 -0.00010 0.00188 0.00122
P5 -0.00006 -0.00160 -0.00033
P6 0.00061 0.00120 -0.00238
P7 0.00019 0.00161 0.00232
P8 0.00047 0.00010 0.00038
P9 0.00026 0.00247 -0.00266
P10 -0.00015 0.01325 0.05546
P11 -0.00027 0.00353 0.00176
P12 -0.00049 -0.00218 0.00033
Cu1 0.00002 -0.00204 0.00069
Cu2 -0.00029 -0.00187 -0.00140
Cu3 0.00014 -0.00043 0.00050
Cu4 -0.00038 0.00086 0.00055
Cu5 0.00050 0.00023 0.00045
Cu6 -0.00086 0.00030 0.00045
Cu7 -0.00004 0.00003 -0.00159
Cu8 -0.00031 -0.00083 -0.00263
Cu9 0.00032 0.00803 0.00107
Cu10 0.00022 -0.00621 0.02260
In1 -0.00003 -0.00009 -0.00004
In2 -0.00022 -0.00295 -0.00065
In3 0.00004 0.00064 0.00044
In4 -0.00023 -0.00112 0.00174
In5 0.00005 0.00021 0.00031
In6 0.00003 0.00874 0.00341
In7 -0.00009 -0.00169 0.00552
In8 -0.00099 -0.01391 0.00568
In9 0.00089 -0.01248 -0.11901
In10 -0.00033 -0.00234 0.00013

In9 moved by 0.00002 0.00004 -0.01500
Li1 0.00000 -0.00107 -0.00126
Li2 0.00000 -0.00042 -0.00142
Li3 -0.00009 -0.00106 0.00176
Li4 -0.00013 -0.00233 0.00061
Li5 0.00025 0.00015 0.00027
Li6 0.00032 -0.00012 0.00039
Li7 -0.00032 0.00794 -0.00569
Li8 0.00048 0.00125 -0.00121
Na1 0.00020 0.00072 0.00020
Na2 -0.00010 -0.00007 0.00031
Na3 -0.00017 -0.00003 0.00114
Na4 0.00017 -0.00077 0.00086
Na5 0.00023 0.00025 -0.00178
Na6 -0.00003 0.00081 -0.00153
Na7 -0.00020 -0.00035 0.00237
Na8 -0.00024 -0.00769 -0.01325
P1 -0.00021 0.00089 0.00084
P2 -0.00004 0.00306 0.00154
P3 0.00034 0.00261 -0.00136
P4 -0.00011 0.00143 -0.00097
P5 -0.00017 0.00245 0.00094
P6 0.00059 0.00121 -0.00175
P7 0.00015 0.00121 0.00165
P8 0.00028 -0.00050 0.00390
P9 0.00029 -0.00247 0.00084
P10 -0.00014 -0.02052 -0.06190
P11 -0.00027 -0.00395 -0.00299
P12 -0.00049 -0.00177 -0.00257
Cu1 0.00004 -0.00217 0.00025
Cu2 -0.00023 -0.00157 -0.00109
Cu3 0.00010 -0.00007 0.00053
Cu4 -0.00039 0.00058 -0.00050
Cu5 0.00112 0.00013 0.00018
Cu6 -0.00068 0.00019 -0.00011
Cu7 -0.00017 -0.00069 -0.00040
Cu8 -0.00032 -0.00073 -0.00243
Cu9 -0.00032 -0.00764 -0.00068
Cu10 -0.00030 0.00488 -0.01545
In1 -0.00003 0.00085 -0.00041
In2 -0.00023 -0.00425 0.00053
In3 0.00023 -0.00413 -0.00130
In4 -0.00021 -0.00236 0.00165
In5 0.00013 0.00209 -0.00132
In6 0.00028 -0.00343 -0.00257
In7 -0.00010 0.00377 -0.00694
In8 0.00052 0.01429 -0.00885
In9 0.00029 0.01714 0.11887
In10 -0.00029 0.00225 0.00011

In10 moved by 0.01500 0.00000 0.00000
Li1 0.00006 -0.00075 -0.00126
Li2 0.00000 -0.00030 -0.00128
Li3 -0.00044 -0.00053 0.00135
Li4 0.00064 -0.00233 0.00016
Li5 0.00025 0.00020 0.00073
Li6 0.00035 0.00001 0.00094
Li7 -0.00027 0.00049 -0.00047
Li8 0.00056 0.00044 0.00012
Na1 0.00018 0.00014 -0.00004
Na2 -0.00009 -0.00028 0.00110
Na3 -0.00017 -0.00032 -0.00003
Na4 0.00019 -0.00086 0.00109
Na5 0.00020 0.00096 0.00033
Na6 -0.00003 0.00104 -0.00107
Na7 -0.00077 0.00167 0.00212
Na8 -0.00012 0.00091 -0.00045
P1 0.00032 0.00009 0.00082
P2 -0.00021 0.00299 0.00129
P3 0.00033 0.00134 -0.00135
P4 -0.00001 0.00166 0.00014
P5 -0.00007 0.00033 0.00028
P6 0.00098 0.00117 -0.00208
P7 0.00016 0.00134 0.00194
P8 0.00034 -0.00018 0.00216
P9 0.00013 0.00005 -0.00090
P10 -0.00094 -0.00303 -0.00156
P11 0.08663 0.00107 -0.00296
P12 -0.00028 -0.00202 -0.00117
Cu1 0.00006 -0.00210 0.00053
Cu2 -0.00024 -0.00167 -0.00123
Cu3 0.00014 -0.00025 0.00051
Cu4 -0.00007 0.00071 0.00002
Cu5 0.00095 0.00017 0.00036
Cu6 -0.00070 0.00027 0.00018
Cu7 -0.00016 -0.00030 -0.00098
Cu8 -0.00032 -0.00077 -0.00251
Cu9 -0.00153 0.00039 0.00027
Cu10 -0.00130 -0.00033 0.00293
In1 -0.00016 0.00043 -0.00024
In2 -0.00027 -0.00358 -0.00006
In3 0.00029 -0.00173 -0.00044
In4 -0.00134 -0.00118 0.00130
In5 0.00008 0.00120 -0.00053
In6 0.00003 0.00280 0.00060
In7 -0.00022 0.00103 -0.00070
In8 0.01187 0.00029 -0.00166
In9 0.00060 0.00108 -0.00115
In10 -0.09560 -0.00177 0.00286

In10 moved by -0.01500 0.00000 0.00000
Li1 -0.00006 -0.00077 -0.00132
Li2 0.00001 -0.00033 -0.00126
Li3 0.00030 -0.00052 0.00122
Li4 -0.00090 -0.00236 0.00017
Li5 0.00025 0.00030 0.00073
Li6 0.00035 0.00009 0.00092
Li7 -0.00050 0.00057 -0.00042
Li8 0.00026 0.00051 0.00009
Na1 0.00022 0.00013 -0.00004
Na2 -0.00009 -0.00028 0.00107
Na3 -0.00017 -0.00035 0.00001
Na4 0.00015 -0.00091 0.00112
Na5 0.00024 0.00096 0.00035
Na6 -0.00003 0.00104 -0.00101
Na7 0.00034 0.00167 0.00213
Na8 -0.00020 0.00085 -0.00044
P1 -0.00006 0.00025 0.00103
P2 0.00013 0.00302 0.00130
P3 0.00036 0.00136 -0.00137
P4 -0.00020 0.00165 0.00010
P5 -0.00017 0.00051 0.00033
P6 0.00022 0.00124 -0.00205
P7 0.00017 0.00147 0.00203
P8 0.00040 -0.00023 0.00217
P9 0.00042 -0.00002 -0.00094
P10 0.00064 -0.00302 -0.00147
P11 -0.08715 0.00033 -0.00190
P12 -0.00070 -0.00193 -0.00108
Cu1 0.00000 -0.00210 0.00041
Cu2 -0.00028 -0.00177 -0.00126
Cu3 0.00010 -0.00025 0.00053
Cu4 -0.00070 0.00075 0.00002
Cu5 0.00068 0.00019 0.00027
Cu6 -0.00084 0.00020 0.00014
Cu7 -0.00006 -0.00037 -0.00101
Cu8 -0.00031 -0.00080 -0.00255
Cu9 0.00154 0.00034 0.00022
Cu10 0.00120 -0.00027 0.00277
In1 0.00010 0.00034 -0.00020
In2 -0.00018 -0.00363 -0.00005
In3 -0.00002 -0.00180 -0.00044
In4 0.00091 -0.00190 0.00184
In5 0.00010 0.00109 -0.00048
In6 0.00027 0.00267 0.00037
In7 0.00003 0.00109 -0.00064
In8 -0.01232 0.00099 -0.00127
In9 0.00059 0.00127 -0.00111
In10 0.09495 -0.00126 0.00099

In10 moved by -0.00015 0.01500 0.00001
Li1 -0.00001 0.00170 -0.00127
Li2 -0.00001 0.00000 -0.00129
Li3 -0.00007 -0.00230 0.00026
Li4 -0.00012 -0.00399 0.00036
Li5 0.00023 0.00022 0.00075
Li6 0.00031 0.00044 0.00101
Li7 -0.00039 0.00050 -0.00080
Li8 0.00035 0.00086 0.00097
Na1 0.00020 0.00023 0.00019
Na2 -0.00009 -0.00011 0.00130
Na3 -0.00017 0.00002 -0.00014
Na4 0.00017 -0.00121 0.00078
Na5 0.00022 0.00095 0.00053
Na6 -0.00003 0.00086 -0.00089
Na7 -0.00021 0.00193 0.00005
Na8 -0.00018 0.00148 -0.00080
P1 0.00040 -0.00129 0.00144
P2 -0.00002 0.00246 0.00140
P3 0.00034 0.00216 -0.00095
P4 -0.00008 0.00187 -0.00118
P5 -0.00010 0.00023 -0.00047
P6 0.00053 0.00003 0.00036
P7 0.00022 0.00266 0.00197
P8 0.00035 -0.00054 0.00194
P9 0.00029 -0.00025 -0.00133
P10 -0.00006 -0.00178 -0.00161
P11 -0.00086 0.01990 -0.03724
P12 -0.00052 -0.00345 -0.00170
Cu1 0.00009 -0.00270 0.00185
Cu2 -0.00031 -0.00260 -0.00110
Cu3 0.00012 -0.00032 0.00017
Cu4 -0.00041 0.00003 0.00023
Cu5 0.00063 -0.00010 0.00014
Cu6 -0.00083 0.00056 0.00055
Cu7 -0.00007 -0.00015 -0.00100
Cu8 -0.00031 -0.00089 -0.00288
Cu9 -0.00002 0.00097 -0.00155
Cu10 -0.00013 -0.00144 0.00170
In1 0.00000 0.00195 0.00002
In2 -0.00021 -0.00486 0.00059
In3 0.00009 -0.00088 -0.00120
In4 0.00007 0.04972 -0.03401
In5 0.00015 -0.00097 0.00002
In6 0.00013 0.00310 0.00103
In7 -0.00010 0.00146 0.00007
In8 -0.00052 0.01984 0.00743
In9 0.00055 0.00487 -0.00343
In10 0.00040 -0.09114 0.06776

In10 moved by 0.00015 -0.01500 -0.00001
Li1 0.00001 -0.00325 -0.00127
Li2 0.00002 -0.00062 -0.00126
Li3 -0.00007 0.00118 0.00226
Li4 -0.00014 -0.00069 -0.00001
Li5 0.00027 0.00030 0.00071
Li6 0.00038 -0.00030 0.00083
Li7 -0.00039 0.00057 -0.00008
Li8 0.00047 0.00012 -0.00076
Na1 0.00020 0.00004 -0.00028
Na2 -0.00009 -0.00045 0.00086
Na3 -0.00017 -0.00070 0.00014
Na4 0.00016 -0.00059 0.00142
Na5 0.00022 0.00096 0.00016
Na6 -0.00004 0.00121 -0.00117
Na7 -0.00021 0.00140 0.00415
Na8 -0.00014 0.00031 -0.00009
P1 -0.00013 0.00159 0.00046
P2 -0.00005 0.00355 0.00125
P3 0.00035 0.00055 -0.00177
P4 -0.00013 0.00146 0.00147
P5 -0.00013 0.00059 0.00109
P6 0.00068 0.00236 -0.00448
P7 0.00012 0.00018 0.00203
P8 0.00040 0.00011 0.00238
P9 0.00026 0.00025 -0.00050
P10 -0.00024 -0.00431 -0.00141
P11 0.00028 -0.02097 0.03598
P12 -0.00047 -0.00054 -0.00054
Cu1 -0.00003 -0.00152 -0.00091
Cu2 -0.00021 -0.00086 -0.00139
Cu3 0.00012 -0.00018 0.00087
Cu4 -0.00036 0.00140 -0.00018
Cu5 0.00100 0.00044 0.00051
Cu6 -0.00072 -0.00007 -0.00023
Cu7 -0.00014 -0.00051 -0.00101
Cu8 -0.00032 -0.00068 -0.00218
Cu9 0.00003 -0.00022 0.00198
Cu10 0.00004 0.00086 0.00399
In1 -0.00006 -0.00121 -0.00048
In2 -0.00023 -0.00236 -0.00073
In3 0.00017 -0.00257 0.00032
In4 -0.00054 -0.05506 0.03901
In5 0.00003 0.00340 -0.00103
In6 0.00017 0.00239 -0.00006
In7 -0.00009 0.00069 -0.00140
In8 0.00004 -0.01864 -0.01036
In9 0.00064 -0.00239 0.00114
In10 -0.00093 0.09280 -0.06939

In10 moved by -0.00002 -0.00004 0.01500
Li1 0.00003 -0.00071 -0.00253
Li2 0.00001 -0.00013 -0.00082
Li3 -0.00004 -0.00042 0.00190
Li4 -0.00012 0.00001 0.00393
Li5 0.00023 0.00056 0.00070
Li6 0.00040 0.00004 0.00131
Li7 -0.00038 0.00027 -0.00115
Li8 0.00039 0.00108 -0.00033
Na1 0.00020 0.00021 0.00037
Na2 -0.00008 0.00005 0.00162
Na3 -0.00017 0.00012 -0.00057
Na4 0.00017 -0.00107 0.00159
Na5 0.00022 0.00064 0.00106
Na6 -0.00002 0.00064 -0.00051
Na7 -0.00022 -0.00027 0.01049
Na8 -0.00016 0.00025 -0.00036
P1 0.00006 0.00072 -0.00024
P2 -0.00004 0.00211 0.00026
P3 0.00034 0.00117 -0.00286
P4 -0.00011 -0.00102 -0.00080
P5 -0.00015 0.00078 0.00056
P6 0.00060 -0.00113 0.00217
P7 0.00019 0.00181 0.00196
P8 0.00040 -0.00005 0.00162
P9 0.00026 0.00024 -0.00195
P10 -0.00022 -0.00114 -0.00042
P11 -0.00090 -0.02592 0.05525
P12 -0.00044 -0.00198 0.00039
Cu1 0.00003 -0.00210 0.00008
Cu2 -0.00029 -0.00208 -0.00163
Cu3 0.00014 -0.00024 0.00015
Cu4 -0.00042 0.00116 -0.00021
Cu5 0.00081 -0.00001 0.00016
Cu6 -0.00074 0.00026 -0.00017
Cu7 -0.00010 -0.00034 -0.00081
Cu8 -0.00030 -0.00101 -0.00271
Cu9 -0.00002 -0.00334 0.00237
Cu10 -0.00021 0.00004 0.00299
In1 -0.00003 0.00116 0.00155
In2 -0.00022 -0.00322 0.00085
In3 0.00015 -0.00222 -0.00015
In4 -0.00048 -0.03610 0.02505
In5 0.00008 0.00032 -0.00088
In6 0.00015 0.00297 0.00091
In7 -0.00012 0.00112 0.00089
In8 -0.00031 -0.00217 -0.00973
In9 0.00070 0.00008 -0.00111
In10 0.00076 0.06888 -0.09023

In10 moved by 0.00002 0.00004 -0.01500
Li1 -0.00002 -0.00077 -0.00004
Li2 0.00000 -0.00050 -0.00172
Li3 -0.00010 -0.00063 0.00070
Li4 -0.00014 -0.00472 -0.00361
Li5 0.00027 -0.00004 0.00076
Li6 0.00030 0.00008 0.00054
Li7 -0.00040 0.00080 0.00026
Li8 0.00042 -0.00012 0.00053
Na1 0.00020 0.00006 -0.00045
Na2 -0.00011 -0.00061 0.00055
Na3 -0.00016 -0.00081 0.00057
Na4 0.00017 -0.00071 0.00063
Na5 0.00022 0.00128 -0.00037
Na6 -0.00004 0.00144 -0.00156
Na7 -0.00021 0.00368 -0.00649
Na8 -0.00016 0.00151 -0.00054
P1 0.00020 -0.00038 0.00211
P2 -0.00004 0.00390 0.00235
P3 0.00035 0.00153 0.00014
P4 -0.00010 0.00437 0.00105
P5 -0.00009 0.00010 0.00004
P6 0.00060 0.00355 -0.00623
P7 0.00015 0.00102 0.00204
P8 0.00035 -0.00037 0.00270
P9 0.00030 -0.00022 0.00011
P10 -0.00008 -0.00494 -0.00259
P11 0.00038 0.02652 -0.05720
P12 -0.00055 -0.00197 -0.00266
Cu1 0.00003 -0.00212 0.00087
Cu2 -0.00022 -0.00137 -0.00087
Cu3 0.00010 -0.00026 0.00089
Cu4 -0.00035 0.00029 0.00025
Cu5 0.00083 0.00035 0.00047
Cu6 -0.00079 0.00022 0.00049
Cu7 -0.00012 -0.00032 -0.00118
Cu8 -0.00033 -0.00056 -0.00235
Cu9 0.00003 0.00403 -0.00189
Cu10 0.00011 -0.00069 0.00272
In1 -0.00003 -0.00042 -0.00199
In2 -0.00022 -0.00399 -0.00098
In3 0.00011 -0.00131 -0.00074
In4 0.00004 0.03158 -0.02146
In5 0.00011 0.00194 -0.00010
In6 0.00015 0.00249 0.00004
In7 -0.00007 0.00102 -0.00222
In8 -0.00014 0.00261 0.00646
In9 0.00049 0.00232 -0.00114
In10 -0.00141 -0.06886 0.09110
```

### The stretched cell

Its vectors, as rows in Å, are:

```
 4.0606  -0.0021   0.0012
-0.1490  14.4837   0.0129
-0.0202  -0.0335  15.1613
```

It returned this stress in GPa, positive in tension:

```
 0.5901  -0.0003  -0.0014
-0.0003   0.5892   0.0009
-0.0014   0.0009   0.5871
```

So its pressure is -0.5877 GPa from the relaxed cell's -0.0011, at a volume +1.20% from it. The largest force left on an atom is 4.1 meV/Å. Its displaced cells returned these forces in eV/Å, with the shifts in Å:

```
at rest
Li1 -0.00005 -0.00146 -0.00139
Li2 0.00000 -0.00019 -0.00068
Li3 -0.00012 -0.00038 0.00155
Li4 -0.00012 -0.00194 0.00037
Li5 0.00012 0.00050 0.00046
Li6 0.00043 0.00003 0.00023
Li7 -0.00027 0.00085 -0.00023
Li8 0.00044 0.00085 -0.00017
Na1 0.00022 0.00036 -0.00011
Na2 -0.00014 -0.00019 0.00062
Na3 -0.00025 -0.00042 0.00029
Na4 0.00017 -0.00065 0.00110
Na5 0.00022 0.00087 0.00036
Na6 -0.00002 0.00075 -0.00108
Na7 -0.00021 0.00143 0.00209
Na8 -0.00012 0.00081 -0.00004
P1 0.00016 -0.00037 0.00096
P2 0.00004 0.00349 0.00167
P3 0.00028 0.00160 -0.00118
P4 -0.00006 0.00069 0.00108
P5 0.00008 0.00075 -0.00011
P6 0.00040 -0.00025 -0.00122
P7 0.00021 -0.00393 -0.00107
P8 0.00037 -0.00137 -0.00078
P9 0.00017 -0.00093 -0.00141
P10 0.00001 -0.00292 -0.00148
P11 -0.00004 -0.00074 -0.00030
P12 -0.00004 -0.00140 -0.00148
Cu1 -0.00001 0.00100 0.00046
Cu2 -0.00010 0.00342 0.00189
Cu3 0.00006 0.00026 0.00019
Cu4 -0.00045 0.00001 -0.00115
Cu5 0.00113 -0.00033 -0.00033
Cu6 -0.00079 0.00017 0.00072
Cu7 0.00001 0.00159 -0.00145
Cu8 -0.00070 0.00176 -0.00002
Cu9 -0.00013 0.00005 -0.00067
Cu10 0.00000 -0.00120 0.00222
In1 0.00007 -0.00112 -0.00178
In2 -0.00023 -0.00337 -0.00058
In3 0.00018 -0.00062 -0.00016
In4 -0.00031 -0.00124 0.00183
In5 -0.00027 -0.00053 0.00214
In6 0.00004 0.00272 -0.00039
In7 -0.00007 0.00111 0.00026
In8 -0.00023 0.00153 -0.00121
In9 0.00025 -0.00192 0.00186
In10 -0.00034 0.00090 -0.00190

Li1 moved by 0.01500 -0.00001 0.00000
Li1 -0.03361 -0.00091 -0.00152
Li2 0.00000 -0.00019 -0.00068
Li3 -0.00015 -0.00038 0.00156
Li4 0.00007 -0.00192 0.00035
Li5 0.00013 0.00050 0.00046
Li6 0.00043 0.00003 0.00022
Li7 -0.00027 0.00083 -0.00024
Li8 0.00044 0.00084 -0.00016
Na1 0.00015 0.00036 -0.00012
Na2 -0.00014 -0.00019 0.00062
Na3 -0.00031 -0.00044 0.00027
Na4 0.00018 -0.00065 0.00110
Na5 0.00023 0.00087 0.00036
Na6 -0.00003 0.00075 -0.00108
Na7 -0.00022 0.00143 0.00209
Na8 -0.00015 0.00080 -0.00003
P1 0.00007 -0.00037 0.00096
P2 0.00000 0.00349 0.00169
P3 0.00050 0.00160 -0.00117
P4 0.00175 0.00066 0.00115
P5 0.01354 0.00048 0.00001
P6 0.00095 -0.00024 -0.00119
P7 0.00024 -0.00393 -0.00107
P8 0.00038 -0.00138 -0.00078
P9 0.00017 -0.00091 -0.00140
P10 -0.00002 -0.00292 -0.00149
P11 -0.00003 -0.00074 -0.00031
P12 -0.00002 -0.00142 -0.00148
Cu1 0.00028 0.00100 0.00053
Cu2 -0.00007 0.00342 0.00189
Cu3 0.01588 0.00020 0.00006
Cu4 -0.00055 0.00001 -0.00115
Cu5 0.00116 -0.00030 -0.00036
Cu6 -0.00079 0.00017 0.00072
Cu7 -0.00001 0.00159 -0.00146
Cu8 -0.00071 0.00176 -0.00002
Cu9 -0.00016 0.00005 -0.00068
Cu10 0.00003 -0.00120 0.00223
In1 0.00008 -0.00112 -0.00180
In2 0.00043 -0.00336 -0.00059
In3 0.00018 -0.00058 -0.00017
In4 -0.00137 -0.00143 0.00157
In5 0.00197 -0.00061 0.00249
In6 0.00013 0.00278 -0.00041
In7 -0.00007 0.00110 0.00026
In8 -0.00036 0.00151 -0.00120
In9 -0.00004 -0.00193 0.00186
In10 -0.00029 0.00089 -0.00187

Li1 moved by -0.01500 0.00001 0.00000
Li1 0.03350 -0.00107 -0.00071
Li2 -0.00001 -0.00019 -0.00067
Li3 -0.00009 -0.00038 0.00155
Li4 -0.00032 -0.00195 0.00038
Li5 0.00011 0.00050 0.00046
Li6 0.00044 0.00003 0.00024
Li7 -0.00027 0.00086 -0.00023
Li8 0.00045 0.00085 -0.00017
Na1 0.00028 0.00036 -0.00011
Na2 -0.00015 -0.00019 0.00062
Na3 -0.00018 -0.00040 0.00033
Na4 0.00016 -0.00066 0.00111
Na5 0.00021 0.00087 0.00036
Na6 -0.00001 0.00075 -0.00107
Na7 -0.00019 0.00142 0.00209
Na8 -0.00009 0.00082 -0.00005
P1 0.00025 -0.00037 0.00096
P2 0.00008 0.00349 0.00165
P3 0.00006 0.00161 -0.00119
P4 -0.00188 0.00067 0.00117
P5 -0.01338 0.00013 -0.00022
P6 -0.00014 -0.00026 -0.00123
P7 0.00018 -0.00393 -0.00108
P8 0.00037 -0.00135 -0.00079
P9 0.00016 -0.00094 -0.00142
P10 0.00004 -0.00292 -0.00147
P11 -0.00006 -0.00074 -0.00030
P12 -0.00006 -0.00137 -0.00148
Cu1 -0.00031 0.00100 0.00041
Cu2 -0.00012 0.00343 0.00189
Cu3 -0.01576 0.00024 -0.00038
Cu4 -0.00036 0.00000 -0.00116
Cu5 0.00111 -0.00036 -0.00030
Cu6 -0.00080 0.00016 0.00071
Cu7 0.00003 0.00160 -0.00145
Cu8 -0.00070 0.00176 -0.00002
Cu9 -0.00010 0.00006 -0.00065
Cu10 -0.00003 -0.00120 0.00222
In1 0.00007 -0.00111 -0.00176
In2 -0.00090 -0.00338 -0.00056
In3 0.00018 -0.00066 -0.00016
In4 0.00076 -0.00111 0.00199
In5 -0.00250 -0.00048 0.00192
In6 -0.00005 0.00276 -0.00040
In7 -0.00007 0.00112 0.00026
In8 -0.00011 0.00155 -0.00122
In9 0.00055 -0.00191 0.00186
In10 -0.00039 0.00091 -0.00193

Li1 moved by -0.00015 0.01500 0.00001
Li1 0.00036 -0.02207 -0.00354
Li2 -0.00001 -0.00026 -0.00079
Li3 -0.00012 -0.00028 0.00145
Li4 -0.00012 -0.00139 -0.00048
Li5 0.00014 0.00062 0.00045
Li6 0.00044 0.00006 0.00021
Li7 -0.00029 0.00101 0.00000
Li8 0.00043 0.00100 -0.00010
Na1 0.00021 0.00029 -0.00040
Na2 -0.00015 -0.00033 0.00054
Na3 -0.00032 0.00126 0.00394
Na4 0.00017 -0.00066 0.00119
Na5 0.00022 0.00087 0.00034
Na6 -0.00002 0.00082 -0.00102
Na7 -0.00021 0.00156 0.00196
Na8 -0.00014 0.00115 -0.00024
P1 0.00015 -0.00048 0.00092
P2 0.00003 0.00398 0.00252
P3 0.00028 0.00170 -0.00122
P4 -0.00006 0.00218 -0.00412
P5 0.00012 0.00774 0.00243
P6 0.00043 0.00002 -0.00291
P7 0.00020 -0.00404 -0.00103
P8 0.00037 -0.00141 -0.00067
P9 0.00018 -0.00084 -0.00163
P10 0.00002 -0.00318 -0.00134
P11 -0.00003 -0.00161 -0.00110
P12 0.00001 -0.00183 -0.00105
Cu1 -0.00002 0.00089 0.00005
Cu2 -0.00009 0.00351 0.00189
Cu3 -0.00008 -0.00164 0.00176
Cu4 -0.00043 0.00041 -0.00094
Cu5 0.00110 -0.00038 -0.00030
Cu6 -0.00080 0.00019 0.00074
Cu7 0.00000 0.00170 -0.00128
Cu8 -0.00070 0.00174 0.00002
Cu9 -0.00014 0.00004 -0.00059
Cu10 0.00000 -0.00125 0.00241
In1 0.00006 -0.00190 -0.00201
In2 -0.00024 -0.00264 -0.00074
In3 0.00015 -0.00084 -0.00084
In4 -0.00042 0.00137 0.01091
In5 -0.00035 -0.00297 -0.00204
In6 0.00005 0.01166 -0.00260
In7 -0.00007 0.00118 0.00012
In8 -0.00027 0.00137 -0.00121
In9 0.00026 -0.00143 0.00216
In10 -0.00033 0.00314 -0.00181

Li1 moved by 0.00015 -0.01500 -0.00001
Li1 -0.00047 0.01967 0.00052
Li2 0.00000 -0.00012 -0.00057
Li3 -0.00012 -0.00048 0.00166
Li4 -0.00013 -0.00248 0.00120
Li5 0.00011 0.00039 0.00047
Li6 0.00043 0.00001 0.00025
Li7 -0.00026 0.00069 -0.00046
Li8 0.00046 0.00070 -0.00024
Na1 0.00022 0.00044 0.00019
Na2 -0.00014 -0.00005 0.00069
Na3 -0.00017 -0.00214 -0.00342
Na4 0.00017 -0.00065 0.00101
Na5 0.00022 0.00087 0.00038
Na6 -0.00002 0.00068 -0.00113
Na7 -0.00021 0.00129 0.00222
Na8 -0.00009 0.00046 0.00016
P1 0.00017 -0.00027 0.00100
P2 0.00005 0.00300 0.00081
P3 0.00028 0.00151 -0.00114
P4 -0.00007 -0.00084 0.00631
P5 0.00004 -0.00661 -0.00265
P6 0.00038 -0.00052 0.00049
P7 0.00021 -0.00382 -0.00111
P8 0.00038 -0.00132 -0.00090
P9 0.00016 -0.00101 -0.00119
P10 0.00001 -0.00266 -0.00161
P11 -0.00005 0.00013 0.00048
P12 -0.00009 -0.00097 -0.00190
Cu1 -0.00001 0.00111 0.00087
Cu2 -0.00010 0.00333 0.00190
Cu3 0.00020 0.00219 -0.00125
Cu4 -0.00047 -0.00040 -0.00137
Cu5 0.00117 -0.00028 -0.00036
Cu6 -0.00079 0.00014 0.00069
Cu7 0.00002 0.00149 -0.00162
Cu8 -0.00071 0.00178 -0.00007
Cu9 -0.00012 0.00007 -0.00073
Cu10 0.00000 -0.00115 0.00204
In1 0.00009 -0.00033 -0.00155
In2 -0.00023 -0.00412 -0.00040
In3 0.00021 -0.00041 0.00051
In4 -0.00020 -0.00387 -0.00709
In5 -0.00018 0.00195 0.00631
In6 0.00004 -0.00639 0.00185
In7 -0.00007 0.00104 0.00040
In8 -0.00020 0.00168 -0.00121
In9 0.00025 -0.00240 0.00156
In10 -0.00035 -0.00130 -0.00199

Li1 moved by -0.00002 -0.00003 0.01500
Li1 -0.00040 -0.00378 -0.04425
Li2 0.00001 0.00007 -0.00044
Li3 -0.00012 -0.00031 0.00160
Li4 -0.00012 -0.00376 -0.00022
Li5 0.00013 0.00068 0.00054
Li6 0.00047 -0.00006 0.00043
Li7 -0.00026 0.00097 -0.00058
Li8 0.00045 0.00093 -0.00015
Na1 0.00022 0.00114 0.00140
Na2 -0.00014 0.00016 0.00092
Na3 -0.00030 0.00307 0.00170
Na4 0.00017 -0.00079 0.00191
Na5 0.00022 0.00037 0.00022
Na6 -0.00002 0.00035 -0.00034
Na7 -0.00021 0.00055 0.00146
Na8 -0.00013 0.00105 0.00008
P1 0.00006 -0.00012 0.00009
P2 0.00005 0.00285 -0.00091
P3 0.00028 0.00357 -0.00248
P4 -0.00011 -0.00454 0.01860
P5 0.00008 -0.00009 -0.00167
P6 0.00045 -0.00107 -0.00335
P7 0.00023 -0.00413 -0.00137
P8 0.00035 -0.00132 -0.00107
P9 0.00018 -0.00207 -0.00161
P10 -0.00001 -0.00280 -0.00084
P11 -0.00005 -0.00007 0.00078
P12 -0.00003 -0.00186 -0.00115
Cu1 0.00002 0.00109 0.00080
Cu2 -0.00011 0.00373 0.00144
Cu3 0.00026 0.00313 0.00844
Cu4 -0.00042 0.00042 -0.00171
Cu5 0.00108 -0.00039 -0.00028
Cu6 -0.00076 0.00014 0.00075
Cu7 0.00008 0.00152 -0.00151
Cu8 -0.00069 0.00169 -0.00001
Cu9 -0.00013 0.00003 -0.00059
Cu10 0.00002 -0.00102 0.00234
In1 0.00006 -0.00151 -0.00013
In2 -0.00023 -0.00404 0.00292
In3 0.00019 -0.00124 -0.00011
In4 -0.00041 0.00607 0.01256
In5 -0.00006 -0.00233 0.00752
In6 0.00007 0.00184 0.00082
In7 -0.00008 0.00157 0.00014
In8 -0.00027 0.00173 -0.00148
In9 0.00025 -0.00231 0.00181
In10 -0.00031 0.00089 -0.00303

Li1 moved by 0.00002 0.00003 -0.01500
Li1 0.00029 0.00012 0.04238
Li2 -0.00002 -0.00045 -0.00091
Li3 -0.00012 -0.00046 0.00151
Li4 -0.00013 -0.00011 0.00096
Li5 0.00012 0.00033 0.00038
Li6 0.00040 0.00013 0.00002
Li7 -0.00029 0.00073 0.00011
Li8 0.00044 0.00077 -0.00018
Na1 0.00021 -0.00042 -0.00163
Na2 -0.00015 -0.00054 0.00031
Na3 -0.00020 -0.00397 -0.00114
Na4 0.00017 -0.00052 0.00029
Na5 0.00022 0.00137 0.00051
Na6 -0.00003 0.00115 -0.00182
Na7 -0.00021 0.00231 0.00272
Na8 -0.00011 0.00058 -0.00016
P1 0.00026 -0.00063 0.00183
P2 0.00004 0.00412 0.00425
P3 0.00028 -0.00037 0.00014
P4 -0.00002 0.00632 -0.01769
P5 0.00008 0.00174 0.00144
P6 0.00036 0.00056 0.00094
P7 0.00018 -0.00372 -0.00077
P8 0.00039 -0.00141 -0.00050
P9 0.00016 0.00022 -0.00121
P10 0.00003 -0.00304 -0.00211
P11 -0.00003 -0.00141 -0.00139
P12 -0.00005 -0.00094 -0.00181
Cu1 -0.00004 0.00092 0.00016
Cu2 -0.00008 0.00311 0.00235
Cu3 -0.00014 -0.00266 -0.00825
Cu4 -0.00049 -0.00041 -0.00060
Cu5 0.00119 -0.00027 -0.00038
Cu6 -0.00083 0.00020 0.00068
Cu7 -0.00006 0.00166 -0.00140
Cu8 -0.00072 0.00183 -0.00004
Cu9 -0.00013 0.00007 -0.00073
Cu10 -0.00002 -0.00137 0.00210
In1 0.00008 -0.00072 -0.00344
In2 -0.00024 -0.00275 -0.00408
In3 0.00017 0.00001 -0.00022
In4 -0.00021 -0.00828 -0.00850
In5 -0.00046 0.00125 -0.00308
In6 0.00002 0.00364 -0.00162
In7 -0.00006 0.00065 0.00038
In8 -0.00020 0.00133 -0.00095
In9 0.00026 -0.00154 0.00191
In10 -0.00037 0.00089 -0.00078

Li2 moved by 0.01500 -0.00001 0.00000
Li1 -0.00005 -0.00146 -0.00137
Li2 -0.07172 -0.00132 0.00119
Li3 -0.00019 -0.00037 0.00154
Li4 -0.00014 -0.00194 0.00038
Li5 0.00013 0.00054 0.00046
Li6 0.00046 -0.00001 0.00022
Li7 -0.00026 0.00085 -0.00023
Li8 0.00046 0.00089 -0.00019
Na1 -0.00060 0.00036 -0.00005
Na2 0.00571 -0.00003 0.00053
Na3 -0.00025 -0.00043 0.00030
Na4 -0.00014 -0.00065 0.00108
Na5 0.00020 0.00089 0.00036
Na6 -0.00002 0.00076 -0.00109
Na7 -0.00021 0.00143 0.00210
Na8 -0.00012 0.00081 -0.00002
P1 0.00071 0.00112 0.00001
P2 0.04766 0.00333 0.00155
P3 -0.00017 0.00157 -0.00120
P4 -0.00002 0.00070 0.00105
P5 0.00031 0.00075 -0.00012
P6 0.00062 -0.00031 -0.00122
P7 0.00021 -0.00397 -0.00109
P8 0.00054 -0.00133 -0.00072
P9 0.00025 -0.00091 -0.00142
P10 0.00000 -0.00291 -0.00148
P11 0.00000 -0.00073 -0.00031
P12 0.00030 -0.00134 -0.00149
Cu1 -0.00069 0.00104 0.00044
Cu2 -0.00003 0.00343 0.00192
Cu3 0.00005 0.00025 0.00019
Cu4 -0.00005 -0.00008 -0.00097
Cu5 0.00161 -0.00035 0.00016
Cu6 -0.00120 -0.00009 0.00077
Cu7 -0.00003 0.00113 -0.00171
Cu8 -0.00075 0.00180 -0.00002
Cu9 -0.00012 0.00005 -0.00066
Cu10 0.00018 -0.00119 0.00216
In1 0.01839 -0.00079 -0.00304
In2 -0.00048 -0.00338 -0.00053
In3 0.00016 -0.00064 -0.00008
In4 -0.00029 -0.00125 0.00179
In5 -0.00018 -0.00049 0.00214
In6 0.00016 0.00275 -0.00038
In7 -0.00009 0.00109 0.00026
In8 -0.00023 0.00153 -0.00121
In9 0.00025 -0.00193 0.00187
In10 -0.00034 0.00089 -0.00189

Li2 moved by -0.01500 0.00001 0.00000
Li1 -0.00006 -0.00146 -0.00140
Li2 0.07170 -0.00077 -0.00330
Li3 -0.00005 -0.00038 0.00156
Li4 -0.00011 -0.00194 0.00036
Li5 0.00011 0.00047 0.00046
Li6 0.00041 0.00008 0.00024
Li7 -0.00028 0.00085 -0.00023
Li8 0.00042 0.00080 -0.00014
Na1 0.00103 0.00036 -0.00025
Na2 -0.00600 -0.00047 0.00081
Na3 -0.00025 -0.00042 0.00028
Na4 0.00048 -0.00070 0.00115
Na5 0.00023 0.00085 0.00036
Na6 -0.00003 0.00074 -0.00107
Na7 -0.00020 0.00142 0.00208
Na8 -0.00011 0.00081 -0.00007
P1 -0.00036 -0.00170 0.00197
P2 -0.04761 0.00514 0.00302
P3 0.00073 0.00164 -0.00115
P4 -0.00011 0.00067 0.00110
P5 -0.00015 0.00074 -0.00010
P6 0.00019 -0.00020 -0.00120
P7 0.00020 -0.00389 -0.00105
P8 0.00021 -0.00140 -0.00085
P9 0.00009 -0.00094 -0.00140
P10 0.00003 -0.00293 -0.00147
P11 -0.00009 -0.00074 -0.00030
P12 -0.00039 -0.00146 -0.00147
Cu1 0.00067 0.00096 0.00048
Cu2 -0.00016 0.00342 0.00186
Cu3 0.00007 0.00027 0.00020
Cu4 -0.00085 0.00010 -0.00131
Cu5 0.00066 -0.00030 -0.00081
Cu6 -0.00038 0.00041 0.00065
Cu7 0.00006 0.00204 -0.00120
Cu8 -0.00066 0.00172 -0.00003
Cu9 -0.00014 0.00005 -0.00067
Cu10 -0.00018 -0.00121 0.00228
In1 -0.01824 -0.00116 -0.00109
In2 0.00001 -0.00341 -0.00065
In3 0.00020 -0.00061 -0.00026
In4 -0.00032 -0.00124 0.00186
In5 -0.00036 -0.00057 0.00216
In6 -0.00007 0.00269 -0.00040
In7 -0.00005 0.00113 0.00026
In8 -0.00024 0.00153 -0.00122
In9 0.00026 -0.00191 0.00185
In10 -0.00034 0.00092 -0.00191

Li2 moved by -0.00015 0.01500 0.00001
Li1 -0.00005 -0.00153 -0.00113
Li2 0.00049 -0.04822 -0.00811
Li3 -0.00012 -0.00033 0.00149
Li4 -0.00012 -0.00169 0.00051
Li5 0.00014 0.00074 0.00047
Li6 0.00044 0.00077 -0.00029
Li7 -0.00028 0.00085 -0.00036
Li8 0.00045 0.00111 -0.00027
Na1 0.00025 -0.00136 0.00176
Na2 -0.00016 0.00311 -0.00401
Na3 -0.00025 -0.00074 0.00029
Na4 0.00019 0.00600 0.00026
Na5 0.00022 0.00111 0.00029
Na6 -0.00002 0.00110 -0.00123
Na7 -0.00021 0.00158 0.00231
Na8 -0.00011 0.00059 0.00012
P1 0.00182 0.02211 0.00575
P2 -0.00132 0.01907 0.01210
P3 0.00030 0.00073 -0.00147
P4 -0.00007 0.00057 0.00010
P5 0.00003 0.00106 0.00003
P6 0.00041 0.00144 -0.00127
P7 0.00018 -0.00413 -0.00091
P8 0.00042 -0.00175 -0.00059
P9 0.00017 -0.00084 -0.00073
P10 0.00003 -0.00299 -0.00161
P11 -0.00004 -0.00116 -0.00074
P12 -0.00025 -0.00172 -0.00228
Cu1 -0.00002 0.00067 0.00223
Cu2 -0.00009 0.00332 0.00186
Cu3 0.00006 0.00009 0.00013
Cu4 -0.00075 0.00063 0.00203
Cu5 0.00133 -0.00042 -0.00003
Cu6 -0.00105 0.00050 0.00065
Cu7 -0.00066 0.00090 0.00002
Cu8 -0.00070 0.00189 0.00005
Cu9 -0.00012 0.00005 -0.00072
Cu10 -0.00003 -0.00099 0.00212
In1 0.00047 -0.00322 -0.01341
In2 -0.00020 -0.00078 0.00108
In3 0.00014 -0.00015 0.00076
In4 -0.00029 -0.00137 0.00173
In5 -0.00027 -0.00093 0.00232
In6 0.00001 0.00260 -0.00053
In7 -0.00008 0.00121 0.00006
In8 -0.00024 0.00156 -0.00106
In9 0.00026 -0.00220 0.00197
In10 -0.00033 0.00118 -0.00173

Li2 moved by 0.00015 -0.01500 -0.00001
Li1 -0.00005 -0.00139 -0.00165
Li2 -0.00039 0.04933 0.00704
Li3 -0.00012 -0.00043 0.00161
Li4 -0.00012 -0.00219 0.00023
Li5 0.00011 0.00027 0.00044
Li6 0.00042 -0.00071 0.00075
Li7 -0.00027 0.00084 -0.00010
Li8 0.00044 0.00058 -0.00007
Na1 0.00018 0.00207 -0.00202
Na2 -0.00013 -0.00351 0.00531
Na3 -0.00025 -0.00011 0.00029
Na4 0.00015 -0.00712 0.00194
Na5 0.00022 0.00063 0.00043
Na6 -0.00003 0.00040 -0.00092
Na7 -0.00021 0.00128 0.00187
Na8 -0.00013 0.00102 -0.00020
P1 -0.00159 -0.02436 -0.00437
P2 0.00136 -0.01209 -0.00858
P3 0.00026 0.00249 -0.00088
P4 -0.00006 0.00080 0.00207
P5 0.00013 0.00043 -0.00024
P6 0.00040 -0.00192 -0.00118
P7 0.00023 -0.00373 -0.00123
P8 0.00032 -0.00098 -0.00097
P9 0.00017 -0.00101 -0.00210
P10 0.00000 -0.00284 -0.00134
P11 -0.00005 -0.00032 0.00013
P12 0.00016 -0.00108 -0.00069
Cu1 0.00000 0.00133 -0.00129
Cu2 -0.00010 0.00353 0.00192
Cu3 0.00006 0.00044 0.00025
Cu4 -0.00015 -0.00061 -0.00433
Cu5 0.00092 -0.00026 -0.00059
Cu6 -0.00051 -0.00017 0.00078
Cu7 0.00070 0.00228 -0.00296
Cu8 -0.00070 0.00163 -0.00010
Cu9 -0.00014 0.00006 -0.00061
Cu10 0.00003 -0.00140 0.00232
In1 -0.00033 0.00083 0.00992
In2 -0.00027 -0.00597 -0.00223
In3 0.00022 -0.00110 -0.00109
In4 -0.00032 -0.00112 0.00193
In5 -0.00027 -0.00013 0.00197
In6 0.00008 0.00284 -0.00025
In7 -0.00006 0.00100 0.00046
In8 -0.00023 0.00150 -0.00137
In9 0.00025 -0.00164 0.00175
In10 -0.00036 0.00062 -0.00207

Li2 moved by -0.00002 -0.00003 0.01500
Li1 -0.00006 -0.00157 -0.00116
Li2 0.00232 -0.00770 -0.04475
Li3 -0.00013 -0.00033 0.00158
Li4 -0.00013 -0.00199 0.00064
Li5 0.00013 0.00052 0.00039
Li6 0.00041 -0.00001 -0.00012
Li7 -0.00028 0.00080 0.00019
Li8 0.00044 0.00092 -0.00006
Na1 0.00033 0.00229 0.01151
Na2 -0.00034 -0.00661 0.00210
Na3 -0.00025 -0.00047 0.00073
Na4 0.00017 0.00024 -0.00042
Na5 0.00022 0.00112 0.00029
Na6 -0.00002 0.00128 -0.00141
Na7 -0.00021 0.00159 0.00242
Na8 -0.00013 0.00093 -0.00003
P1 -0.00020 0.00847 0.00407
P2 -0.00065 0.01202 0.01453
P3 0.00026 0.00050 -0.00232
P4 -0.00006 0.00070 0.00048
P5 0.00009 0.00080 -0.00054
P6 0.00051 0.00049 -0.00006
P7 0.00021 -0.00400 -0.00076
P8 0.00032 -0.00135 -0.00041
P9 0.00011 0.00078 -0.00191
P10 0.00000 -0.00292 -0.00223
P11 -0.00005 -0.00086 -0.00056
P12 -0.00003 -0.00115 -0.00114
Cu1 -0.00002 0.00096 -0.00011
Cu2 -0.00010 0.00331 0.00188
Cu3 0.00006 0.00015 0.00025
Cu4 -0.00051 0.00130 0.00383
Cu5 0.00108 -0.00050 -0.00048
Cu6 -0.00063 0.00006 0.00082
Cu7 -0.00008 0.00170 -0.00092
Cu8 -0.00069 0.00184 0.00003
Cu9 -0.00013 0.00004 -0.00062
Cu10 -0.00001 -0.00114 0.00218
In1 -0.00109 -0.01060 0.00540
In2 -0.00025 -0.00294 0.00259
In3 0.00024 -0.00044 0.00014
In4 -0.00032 -0.00142 0.00184
In5 -0.00026 -0.00045 0.00329
In6 0.00005 0.00247 -0.00039
In7 -0.00004 0.00025 -0.00020
In8 -0.00022 0.00167 -0.00112
In9 0.00025 -0.00161 0.00200
In10 -0.00035 0.00091 -0.00146

Li2 moved by 0.00002 0.00003 -0.01500
Li1 -0.00005 -0.00135 -0.00162
Li2 -0.00238 0.00710 0.04376
Li3 -0.00011 -0.00043 0.00153
Li4 -0.00012 -0.00188 0.00010
Li5 0.00012 0.00049 0.00053
Li6 0.00046 0.00008 0.00057
Li7 -0.00027 0.00090 -0.00065
Li8 0.00045 0.00078 -0.00028
Na1 0.00010 -0.00150 -0.01142
Na2 0.00005 0.00618 -0.00091
Na3 -0.00025 -0.00037 -0.00014
Na4 0.00017 -0.00157 0.00264
Na5 0.00022 0.00062 0.00043
Na6 -0.00002 0.00022 -0.00075
Na7 -0.00021 0.00127 0.00175
Na8 -0.00011 0.00069 -0.00006
P1 0.00053 -0.00916 -0.00208
P2 0.00072 -0.00493 -0.01123
P3 0.00030 0.00272 -0.00002
P4 -0.00007 0.00067 0.00168
P5 0.00007 0.00070 0.00032
P6 0.00030 -0.00097 -0.00237
P7 0.00020 -0.00385 -0.00137
P8 0.00042 -0.00138 -0.00116
P9 0.00023 -0.00259 -0.00093
P10 0.00002 -0.00291 -0.00073
P11 -0.00003 -0.00062 -0.00005
P12 -0.00005 -0.00165 -0.00183
Cu1 0.00000 0.00101 0.00106
Cu2 -0.00010 0.00353 0.00190
Cu3 0.00006 0.00037 0.00014
Cu4 -0.00039 -0.00141 -0.00651
Cu5 0.00120 -0.00017 -0.00019
Cu6 -0.00096 0.00028 0.00060
Cu7 0.00010 0.00149 -0.00198
Cu8 -0.00072 0.00168 -0.00008
Cu9 -0.00013 0.00006 -0.00071
Cu10 0.00001 -0.00125 0.00226
In1 0.00128 0.00852 -0.00916
In2 -0.00022 -0.00378 -0.00376
In3 0.00012 -0.00082 -0.00050
In4 -0.00029 -0.00107 0.00182
In5 -0.00027 -0.00063 0.00099
In6 0.00004 0.00297 -0.00039
In7 -0.00010 0.00195 0.00070
In8 -0.00025 0.00139 -0.00131
In9 0.00025 -0.00223 0.00171
In10 -0.00033 0.00090 -0.00234

Li3 moved by 0.01500 -0.00001 0.00000
Li1 -0.00008 -0.00146 -0.00139
Li2 -0.00007 -0.00020 -0.00068
Li3 -0.02912 0.00006 0.00126
Li4 -0.00014 -0.00194 0.00037
Li5 0.00013 0.00051 0.00045
Li6 0.00044 0.00004 0.00023
Li7 -0.00030 0.00085 -0.00023
Li8 -0.00006 0.00091 -0.00016
Na1 0.00021 0.00036 -0.00011
Na2 -0.00014 -0.00019 0.00061
Na3 -0.00024 -0.00043 0.00030
Na4 0.00017 -0.00066 0.00110
Na5 0.00022 0.00087 0.00037
Na6 -0.00007 0.00075 -0.00107
Na7 -0.00018 0.00143 0.00210
Na8 -0.00014 0.00080 -0.00005
P1 0.00025 -0.00038 0.00100
P2 0.00010 0.00349 0.00166
P3 0.00027 0.00160 -0.00119
P4 -0.00006 0.00069 0.00107
P5 0.00004 0.00075 -0.00010
P6 0.01482 -0.00089 -0.00097
P7 0.00242 -0.00392 -0.00112
P8 0.00067 -0.00137 -0.00079
P9 0.00021 -0.00092 -0.00142
P10 -0.00003 -0.00292 -0.00147
P11 -0.00062 -0.00073 -0.00033
P12 0.00001 -0.00139 -0.00148
Cu1 -0.00167 0.00109 0.00048
Cu2 0.01508 0.00344 0.00197
Cu3 0.00005 0.00026 0.00020
Cu4 -0.00071 0.00002 -0.00115
Cu5 0.00109 -0.00035 -0.00033
Cu6 -0.00081 0.00016 0.00071
Cu7 -0.00004 0.00157 -0.00144
Cu8 -0.00036 0.00176 -0.00003
Cu9 -0.00010 0.00005 -0.00067
Cu10 -0.00039 -0.00120 0.00222
In1 -0.00065 -0.00110 -0.00179
In2 -0.00023 -0.00337 -0.00057
In3 0.00016 -0.00061 -0.00018
In4 0.00053 -0.00122 0.00184
In5 -0.00017 -0.00052 0.00215
In6 0.00004 0.00270 -0.00042
In7 -0.00004 0.00111 0.00028
In8 0.00000 0.00154 -0.00123
In9 0.00023 -0.00191 0.00187
In10 -0.00074 0.00091 -0.00188

Li3 moved by -0.01500 0.00001 0.00000
Li1 -0.00002 -0.00146 -0.00139
Li2 0.00006 -0.00019 -0.00067
Li3 0.02889 -0.00027 0.00097
Li4 -0.00011 -0.00194 0.00037
Li5 0.00012 0.00049 0.00046
Li6 0.00043 0.00002 0.00023
Li7 -0.00025 0.00084 -0.00024
Li8 0.00095 0.00076 -0.00018
Na1 0.00022 0.00036 -0.00011
Na2 -0.00015 -0.00019 0.00062
Na3 -0.00025 -0.00042 0.00028
Na4 0.00017 -0.00064 0.00110
Na5 0.00022 0.00087 0.00035
Na6 0.00002 0.00076 -0.00108
Na7 -0.00024 0.00143 0.00209
Na8 -0.00010 0.00081 -0.00004
P1 0.00007 -0.00036 0.00092
P2 -0.00002 0.00350 0.00169
P3 0.00029 0.00160 -0.00117
P4 -0.00006 0.00068 0.00109
P5 0.00011 0.00075 -0.00011
P6 -0.01400 -0.00032 -0.00117
P7 -0.00201 -0.00402 -0.00112
P8 0.00007 -0.00136 -0.00078
P9 0.00013 -0.00092 -0.00140
P10 0.00006 -0.00292 -0.00148
P11 0.00054 -0.00075 -0.00027
P12 -0.00009 -0.00139 -0.00148
Cu1 0.00165 0.00098 0.00047
Cu2 -0.01528 0.00358 0.00247
Cu3 0.00006 0.00026 0.00019
Cu4 -0.00020 -0.00001 -0.00116
Cu5 0.00118 -0.00030 -0.00034
Cu6 -0.00077 0.00018 0.00073
Cu7 0.00006 0.00161 -0.00147
Cu8 -0.00105 0.00175 -0.00002
Cu9 -0.00016 0.00007 -0.00066
Cu10 0.00039 -0.00121 0.00222
In1 0.00080 -0.00114 -0.00178
In2 -0.00024 -0.00337 -0.00058
In3 0.00020 -0.00064 -0.00014
In4 -0.00114 -0.00127 0.00183
In5 -0.00036 -0.00054 0.00215
In6 0.00005 0.00274 -0.00037
In7 -0.00010 0.00111 0.00023
In8 -0.00047 0.00152 -0.00118
In9 0.00027 -0.00193 0.00184
In10 0.00006 0.00091 -0.00192

Li3 moved by -0.00015 0.01500 0.00001
Li1 -0.00005 -0.00136 -0.00131
Li2 0.00000 -0.00014 -0.00063
Li3 0.00032 -0.02587 -0.00586
Li4 -0.00012 -0.00214 0.00041
Li5 0.00014 0.00111 0.00039
Li6 0.00040 0.00015 0.00015
Li7 -0.00028 0.00098 -0.00029
Li8 0.00052 0.00565 0.00076
Na1 0.00021 0.00039 -0.00025
Na2 -0.00015 -0.00003 0.00052
Na3 -0.00025 -0.00032 0.00033
Na4 0.00017 -0.00123 -0.00036
Na5 0.00022 0.00089 0.00047
Na6 -0.00003 0.00074 -0.00051
Na7 -0.00021 0.00144 0.00212
Na8 -0.00013 0.00124 0.00002
P1 0.00015 -0.00083 0.00109
P2 0.00005 0.00326 0.00244
P3 0.00028 0.00227 -0.00148
P4 -0.00006 0.00097 0.00115
P5 0.00011 -0.00031 -0.00090
P6 0.00003 0.00561 -0.00765
P7 0.00024 0.00216 0.00489
P8 0.00037 -0.00170 -0.00042
P9 0.00018 -0.00122 -0.00142
P10 0.00003 -0.00332 -0.00110
P11 -0.00004 -0.00004 0.00010
P12 -0.00006 -0.00194 -0.00144
Cu1 0.00004 0.00908 0.00036
Cu2 -0.00033 0.00181 0.00536
Cu3 0.00006 0.00019 0.00015
Cu4 -0.00041 -0.00078 -0.00132
Cu5 0.00106 -0.00031 -0.00029
Cu6 -0.00076 0.00020 0.00071
Cu7 0.00002 0.00152 -0.00135
Cu8 -0.00069 0.00232 -0.00062
Cu9 -0.00014 -0.00010 -0.00074
Cu10 -0.00002 -0.00229 0.00312
In1 0.00004 0.00144 -0.00318
In2 -0.00023 -0.00408 -0.00089
In3 0.00017 -0.00043 -0.00006
In4 -0.00033 0.00122 0.00624
In5 -0.00028 0.00012 0.00297
In6 0.00006 0.00301 -0.00006
In7 -0.00007 0.00135 0.00031
In8 -0.00014 0.00185 -0.00251
In9 0.00022 -0.00180 0.00239
In10 -0.00035 -0.00070 -0.00181

Li3 moved by 0.00015 -0.01500 -0.00001
Li1 -0.00005 -0.00156 -0.00146
Li2 -0.00001 -0.00024 -0.00072
Li3 -0.00058 0.02567 0.00848
Li4 -0.00013 -0.00174 0.00033
Li5 0.00011 -0.00010 0.00052
Li6 0.00047 -0.00008 0.00031
Li7 -0.00027 0.00072 -0.00018
Li8 0.00037 -0.00380 -0.00106
Na1 0.00022 0.00033 0.00004
Na2 -0.00014 -0.00034 0.00071
Na3 -0.00025 -0.00053 0.00025
Na4 0.00017 -0.00008 0.00256
Na5 0.00021 0.00085 0.00025
Na6 -0.00002 0.00077 -0.00165
Na7 -0.00021 0.00141 0.00206
Na8 -0.00011 0.00039 -0.00010
P1 0.00017 0.00009 0.00084
P2 0.00003 0.00372 0.00091
P3 0.00028 0.00094 -0.00087
P4 -0.00007 0.00041 0.00101
P5 0.00004 0.00180 0.00069
P6 0.00080 -0.00639 0.00539
P7 0.00018 -0.00986 -0.00675
P8 0.00038 -0.00103 -0.00114
P9 0.00016 -0.00063 -0.00139
P10 0.00000 -0.00252 -0.00185
P11 -0.00005 -0.00142 -0.00069
P12 -0.00002 -0.00085 -0.00152
Cu1 -0.00007 -0.00753 0.00064
Cu2 0.00013 0.00494 -0.00166
Cu3 0.00006 0.00033 0.00023
Cu4 -0.00049 0.00079 -0.00099
Cu5 0.00121 -0.00035 -0.00037
Cu6 -0.00083 0.00014 0.00072
Cu7 -0.00001 0.00166 -0.00156
Cu8 -0.00071 0.00117 0.00057
Cu9 -0.00013 0.00020 -0.00060
Cu10 0.00003 -0.00013 0.00134
In1 0.00010 -0.00369 -0.00038
In2 -0.00024 -0.00267 -0.00027
In3 0.00019 -0.00081 -0.00026
In4 -0.00029 -0.00374 -0.00262
In5 -0.00025 -0.00116 0.00131
In6 0.00003 0.00244 -0.00071
In7 -0.00007 0.00087 0.00021
In8 -0.00033 0.00123 0.00006
In9 0.00028 -0.00204 0.00133
In10 -0.00034 0.00247 -0.00199

Li3 moved by -0.00002 -0.00003 0.01500
Li1 -0.00005 -0.00156 -0.00134
Li2 -0.00001 -0.00025 -0.00065
Li3 0.00007 -0.00779 -0.02278
Li4 -0.00013 -0.00183 0.00056
Li5 0.00016 0.00143 0.00060
Li6 0.00039 -0.00008 0.00017
Li7 -0.00026 0.00081 -0.00008
Li8 0.00045 0.00131 -0.00133
Na1 0.00022 0.00030 -0.00008
Na2 -0.00015 -0.00021 0.00062
Na3 -0.00025 -0.00057 0.00039
Na4 0.00017 -0.00203 0.00264
Na5 0.00022 0.00100 0.00066
Na6 -0.00003 0.00094 -0.00015
Na7 -0.00021 0.00160 0.00235
Na8 -0.00011 0.00056 -0.00017
P1 0.00010 -0.00014 0.00124
P2 0.00005 0.00363 0.00172
P3 0.00028 0.00180 -0.00175
P4 -0.00007 0.00068 0.00095
P5 0.00009 0.00122 0.00054
P6 0.00049 -0.00417 -0.00107
P7 0.00014 0.00364 0.00977
P8 0.00036 -0.00160 -0.00125
P9 0.00017 -0.00103 -0.00171
P10 0.00002 -0.00253 -0.00206
P11 -0.00007 -0.00024 -0.00009
P12 -0.00008 -0.00152 -0.00149
Cu1 0.00000 0.00057 0.00133
Cu2 -0.00030 0.00532 0.01045
Cu3 0.00006 0.00032 0.00018
Cu4 -0.00047 0.00016 -0.00106
Cu5 0.00120 -0.00038 -0.00021
Cu6 -0.00080 -0.00004 0.00068
Cu7 0.00001 0.00144 -0.00135
Cu8 -0.00067 0.00204 0.00063
Cu9 -0.00014 0.00020 -0.00078
Cu10 0.00007 -0.00123 0.00196
In1 0.00011 -0.00145 -0.00123
In2 -0.00024 -0.00361 -0.00053
In3 0.00020 -0.00045 -0.00037
In4 -0.00030 0.00143 0.00191
In5 -0.00026 -0.00006 0.00209
In6 0.00004 0.00226 -0.00110
In7 -0.00005 0.00092 0.00071
In8 -0.00036 0.00101 0.00040
In9 0.00022 -0.00169 0.00144
In10 -0.00029 -0.00008 -0.00135

Li3 moved by 0.00002 0.00003 -0.01500
Li1 -0.00006 -0.00136 -0.00143
Li2 0.00001 -0.00013 -0.00070
Li3 -0.00031 0.00640 0.02516
Li4 -0.00012 -0.00205 0.00019
Li5 0.00009 -0.00038 0.00032
Li6 0.00048 0.00017 0.00029
Li7 -0.00029 0.00088 -0.00038
Li8 0.00043 0.00037 0.00096
Na1 0.00021 0.00042 -0.00013
Na2 -0.00014 -0.00016 0.00062
Na3 -0.00025 -0.00027 0.00020
Na4 0.00017 0.00067 -0.00039
Na5 0.00022 0.00074 0.00008
Na6 -0.00001 0.00056 -0.00198
Na7 -0.00021 0.00126 0.00183
Na8 -0.00013 0.00105 0.00008
P1 0.00022 -0.00061 0.00070
P2 0.00003 0.00335 0.00163
P3 0.00028 0.00142 -0.00063
P4 -0.00006 0.00069 0.00121
P5 0.00007 0.00029 -0.00075
P6 0.00032 0.00367 -0.00143
P7 0.00028 -0.01090 -0.01120
P8 0.00038 -0.00114 -0.00033
P9 0.00017 -0.00083 -0.00112
P10 0.00001 -0.00331 -0.00091
P11 -0.00002 -0.00126 -0.00055
P12 0.00000 -0.00130 -0.00146
Cu1 -0.00003 0.00147 -0.00040
Cu2 0.00009 0.00156 -0.00653
Cu3 0.00006 0.00021 0.00021
Cu4 -0.00043 -0.00015 -0.00125
Cu5 0.00107 -0.00028 -0.00045
Cu6 -0.00079 0.00037 0.00075
Cu7 0.00000 0.00175 -0.00156
Cu8 -0.00073 0.00142 -0.00069
Cu9 -0.00012 -0.00009 -0.00054
Cu10 -0.00007 -0.00117 0.00248
In1 0.00004 -0.00079 -0.00232
In2 -0.00023 -0.00316 -0.00062
In3 0.00017 -0.00079 0.00004
In4 -0.00031 -0.00395 0.00174
In5 -0.00027 -0.00098 0.00218
In6 0.00005 0.00317 0.00031
In7 -0.00009 0.00131 -0.00015
In8 -0.00011 0.00208 -0.00287
In9 0.00029 -0.00213 0.00229
In10 -0.00040 0.00193 -0.00246

Li4 moved by 0.01500 -0.00001 0.00000
Li1 0.00014 -0.00146 -0.00138
Li2 -0.00001 -0.00019 -0.00068
Li3 -0.00013 -0.00038 0.00155
Li4 -0.02587 -0.00240 0.00047
Li5 0.00013 0.00051 0.00046
Li6 0.00043 0.00003 0.00023
Li7 -0.00027 0.00085 -0.00023
Li8 0.00047 0.00085 -0.00018
Na1 0.00013 0.00036 -0.00011
Na2 -0.00015 -0.00019 0.00062
Na3 -0.00035 -0.00042 0.00029
Na4 0.00028 -0.00065 0.00111
Na5 0.00026 0.00087 0.00036
Na6 -0.00017 0.00075 -0.00108
Na7 0.00656 0.00168 0.00204
Na8 -0.00009 0.00080 -0.00004
P1 0.00019 -0.00037 0.00096
P2 0.00012 0.00349 0.00168
P3 0.00342 0.00159 -0.00115
P4 0.01151 0.00099 0.00110
P5 0.00004 0.00076 -0.00012
P6 0.00039 -0.00025 -0.00121
P7 0.00013 -0.00393 -0.00107
P8 0.00036 -0.00137 -0.00079
P9 0.00011 -0.00093 -0.00141
P10 0.00003 -0.00292 -0.00149
P11 0.00099 -0.00078 -0.00032
P12 0.00003 -0.00139 -0.00147
Cu1 -0.00001 0.00100 0.00046
Cu2 -0.00008 0.00342 0.00189
Cu3 -0.00216 0.00022 0.00023
Cu4 -0.00045 0.00000 -0.00115
Cu5 0.00115 -0.00034 -0.00033
Cu6 -0.00079 0.00017 0.00072
Cu7 -0.00001 0.00160 -0.00145
Cu8 -0.00071 0.00176 -0.00002
Cu9 -0.00005 0.00006 -0.00066
Cu10 -0.00003 -0.00119 0.00223
In1 0.00007 -0.00112 -0.00178
In2 0.00384 -0.00338 -0.00068
In3 0.00018 -0.00062 -0.00017
In4 -0.00031 -0.00124 0.00183
In5 -0.00033 -0.00054 0.00214
In6 0.00000 0.00271 -0.00039
In7 -0.00002 0.00110 0.00026
In8 0.00042 0.00152 -0.00123
In9 0.00030 -0.00192 0.00186
In10 0.00031 0.00092 -0.00188

Li4 moved by -0.01500 0.00001 0.00000
Li1 -0.00024 -0.00147 -0.00140
Li2 0.00001 -0.00019 -0.00067
Li3 -0.00011 -0.00038 0.00155
Li4 0.02566 -0.00103 0.00051
Li5 0.00012 0.00050 0.00046
Li6 0.00044 0.00003 0.00023
Li7 -0.00027 0.00085 -0.00024
Li8 0.00042 0.00084 -0.00016
Na1 0.00030 0.00037 -0.00009
Na2 -0.00014 -0.00019 0.00062
Na3 -0.00015 -0.00042 0.00029
Na4 0.00006 -0.00065 0.00110
Na5 0.00018 0.00087 0.00036
Na6 0.00012 0.00075 -0.00108
Na7 -0.00698 0.00138 0.00210
Na8 -0.00015 0.00081 -0.00004
P1 0.00013 -0.00037 0.00097
P2 -0.00004 0.00349 0.00169
P3 -0.00287 0.00158 -0.00114
P4 -0.01166 -0.00033 0.00106
P5 0.00011 0.00074 -0.00011
P6 0.00041 -0.00026 -0.00122
P7 0.00028 -0.00393 -0.00107
P8 0.00038 -0.00136 -0.00078
P9 0.00023 -0.00092 -0.00141
P10 0.00000 -0.00292 -0.00147
P11 -0.00107 -0.00072 -0.00032
P12 -0.00011 -0.00140 -0.00149
Cu1 -0.00001 0.00100 0.00046
Cu2 -0.00011 0.00343 0.00189
Cu3 0.00228 0.00043 0.00009
Cu4 -0.00046 0.00001 -0.00115
Cu5 0.00112 -0.00032 -0.00033
Cu6 -0.00080 0.00017 0.00072
Cu7 0.00002 0.00159 -0.00146
Cu8 -0.00069 0.00176 -0.00003
Cu9 -0.00021 0.00005 -0.00067
Cu10 0.00003 -0.00120 0.00222
In1 0.00008 -0.00112 -0.00179
In2 -0.00431 -0.00339 -0.00064
In3 0.00019 -0.00063 -0.00016
In4 -0.00030 -0.00125 0.00183
In5 -0.00020 -0.00053 0.00214
In6 0.00009 0.00273 -0.00039
In7 -0.00012 0.00112 0.00026
In8 -0.00089 0.00153 -0.00120
In9 0.00020 -0.00192 0.00186
In10 -0.00099 0.00089 -0.00190

Li4 moved by -0.00015 0.01500 0.00001
Li1 -0.00004 -0.00091 -0.00322
Li2 0.00000 0.00006 -0.00073
Li3 -0.00012 -0.00058 0.00166
Li4 -0.00056 -0.04721 0.00638
Li5 0.00013 0.00047 0.00056
Li6 0.00045 0.00001 0.00038
Li7 -0.00028 0.00111 -0.00028
Li8 0.00042 0.00088 0.00034
Na1 0.00021 0.00187 0.00213
Na2 -0.00015 -0.00007 0.00090
Na3 -0.00023 0.00117 0.00032
Na4 0.00017 -0.00098 0.00078
Na5 0.00022 0.00105 -0.00001
Na6 -0.00002 0.00114 -0.00103
Na7 -0.00014 0.00947 0.00004
Na8 -0.00013 0.00132 -0.00022
P1 0.00016 -0.00066 0.00051
P2 0.00004 0.00413 0.00018
P3 0.00026 0.00829 -0.00337
P4 0.00050 0.01096 0.00074
P5 0.00007 0.00095 -0.00052
P6 0.00040 0.00005 -0.00121
P7 0.00022 -0.00392 -0.00102
P8 0.00036 -0.00155 -0.00082
P9 0.00021 -0.00208 -0.00160
P10 0.00002 -0.00360 -0.00124
P11 -0.00008 0.00218 -0.00244
P12 0.00001 -0.00224 -0.00153
Cu1 -0.00001 0.00095 0.00030
Cu2 -0.00010 0.00330 0.00192
Cu3 -0.00006 0.01963 -0.00443
Cu4 -0.00044 0.00003 -0.00132
Cu5 0.00106 -0.00044 -0.00030
Cu6 -0.00080 0.00023 0.00090
Cu7 0.00005 0.00161 -0.00133
Cu8 -0.00070 0.00182 -0.00009
Cu9 -0.00014 0.00061 -0.00074
Cu10 -0.00002 -0.00149 0.00185
In1 0.00008 -0.00107 -0.00133
In2 -0.00028 -0.00905 0.00457
In3 0.00016 -0.00044 -0.00059
In4 -0.00031 -0.00141 0.00206
In5 -0.00028 -0.00125 0.00145
In6 0.00008 0.00363 -0.00018
In7 -0.00008 0.00159 -0.00013
In8 -0.00022 0.00245 -0.00058
In9 0.00023 -0.00139 0.00183
In10 -0.00033 -0.00058 0.00045

Li4 moved by 0.00015 -0.01500 -0.00001
Li1 -0.00006 -0.00200 0.00044
Li2 0.00000 -0.00044 -0.00062
Li3 -0.00012 -0.00018 0.00145
Li4 0.00032 0.04417 -0.00590
Li5 0.00011 0.00054 0.00036
Li6 0.00042 0.00006 0.00008
Li7 -0.00027 0.00059 -0.00019
Li8 0.00047 0.00081 -0.00068
Na1 0.00022 -0.00118 -0.00236
Na2 -0.00014 -0.00030 0.00033
Na3 -0.00026 -0.00202 0.00026
Na4 0.00017 -0.00032 0.00143
Na5 0.00021 0.00069 0.00073
Na6 -0.00003 0.00036 -0.00112
Na7 -0.00027 -0.00651 0.00411
Na8 -0.00010 0.00030 0.00014
P1 0.00016 -0.00008 0.00141
P2 0.00004 0.00285 0.00316
P3 0.00030 -0.00503 0.00086
P4 -0.00064 -0.00998 0.00141
P5 0.00008 0.00053 0.00034
P6 0.00040 -0.00055 -0.00122
P7 0.00019 -0.00393 -0.00113
P8 0.00039 -0.00118 -0.00075
P9 0.00013 0.00022 -0.00122
P10 0.00001 -0.00224 -0.00171
P11 0.00000 -0.00337 0.00205
P12 -0.00010 -0.00056 -0.00143
Cu1 -0.00001 0.00104 0.00062
Cu2 -0.00009 0.00355 0.00186
Cu3 0.00018 -0.02001 0.00501
Cu4 -0.00047 -0.00002 -0.00099
Cu5 0.00121 -0.00022 -0.00036
Cu6 -0.00079 0.00011 0.00053
Cu7 -0.00003 0.00158 -0.00158
Cu8 -0.00071 0.00170 0.00004
Cu9 -0.00012 -0.00050 -0.00059
Cu10 0.00002 -0.00090 0.00259
In1 0.00007 -0.00117 -0.00223
In2 -0.00018 0.00233 -0.00564
In3 0.00020 -0.00080 0.00027
In4 -0.00030 -0.00108 0.00160
In5 -0.00025 0.00019 0.00284
In6 0.00001 0.00181 -0.00059
In7 -0.00006 0.00063 0.00065
In8 -0.00025 0.00061 -0.00186
In9 0.00027 -0.00245 0.00189
In10 -0.00035 0.00237 -0.00426

Li4 moved by -0.00002 -0.00003 0.01500
Li1 -0.00007 -0.00231 -0.00198
Li2 0.00001 -0.00006 -0.00040
Li3 -0.00012 -0.00034 0.00174
Li4 -0.00010 0.00405 -0.01922
Li5 0.00012 0.00043 0.00053
Li6 0.00045 -0.00001 0.00018
Li7 -0.00028 0.00086 -0.00028
Li8 0.00044 0.00080 0.00013
Na1 0.00021 0.00219 0.00027
Na2 -0.00015 0.00006 0.00050
Na3 -0.00026 -0.00024 0.00047
Na4 0.00017 -0.00037 0.00231
Na5 0.00022 -0.00047 0.00000
Na6 -0.00002 -0.00019 0.00021
Na7 -0.00023 -0.00052 -0.00158
Na8 -0.00012 0.00104 -0.00004
P1 0.00018 -0.00065 0.00039
P2 0.00004 0.00178 0.00043
P3 0.00026 -0.00216 0.00434
P4 -0.00003 0.00057 0.00531
P5 0.00007 -0.00046 0.00085
P6 0.00042 0.00012 -0.00154
P7 0.00021 -0.00341 -0.00187
P8 0.00035 -0.00103 -0.00099
P9 0.00017 -0.00109 -0.00115
P10 0.00002 -0.00292 -0.00073
P11 -0.00003 0.00109 -0.00049
P12 -0.00007 -0.00171 -0.00177
Cu1 -0.00001 0.00097 0.00034
Cu2 -0.00011 0.00347 0.00161
Cu3 0.00010 -0.00522 -0.00007
Cu4 -0.00044 0.00006 -0.00124
Cu5 0.00108 -0.00037 -0.00030
Cu6 -0.00079 0.00026 0.00092
Cu7 0.00004 0.00156 -0.00147
Cu8 -0.00070 0.00170 -0.00010
Cu9 -0.00013 0.00056 -0.00107
Cu10 0.00001 -0.00139 0.00222
In1 0.00008 -0.00127 -0.00069
In2 -0.00027 0.00302 0.00734
In3 0.00017 -0.00066 -0.00026
In4 -0.00032 -0.00163 0.00192
In5 -0.00025 -0.00105 0.00211
In6 0.00004 0.00313 0.00014
In7 -0.00007 0.00117 -0.00009
In8 -0.00022 0.00140 0.00006
In9 0.00025 -0.00181 0.00139
In10 -0.00035 0.00108 0.00160

Li4 moved by 0.00002 0.00003 -0.01500
Li1 -0.00004 -0.00063 -0.00080
Li2 -0.00001 -0.00033 -0.00095
Li3 -0.00012 -0.00041 0.00137
Li4 -0.00016 -0.00846 0.02068
Li5 0.00012 0.00058 0.00039
Li6 0.00042 0.00008 0.00028
Li7 -0.00027 0.00084 -0.00018
Li8 0.00045 0.00089 -0.00047
Na1 0.00022 -0.00150 -0.00049
Na2 -0.00014 -0.00043 0.00073
Na3 -0.00024 -0.00060 0.00011
Na4 0.00017 -0.00093 -0.00011
Na5 0.00022 0.00221 0.00072
Na6 -0.00003 0.00169 -0.00237
Na7 -0.00019 0.00329 0.00579
Na8 -0.00012 0.00057 -0.00004
P1 0.00014 -0.00009 0.00153
P2 0.00005 0.00521 0.00291
P3 0.00029 0.00569 -0.00730
P4 -0.00010 0.00090 -0.00314
P5 0.00008 0.00197 -0.00107
P6 0.00039 -0.00062 -0.00089
P7 0.00020 -0.00444 -0.00028
P8 0.00039 -0.00170 -0.00058
P9 0.00017 -0.00077 -0.00167
P10 0.00000 -0.00293 -0.00222
P11 -0.00005 -0.00237 0.00000
P12 -0.00001 -0.00108 -0.00118
Cu1 -0.00001 0.00103 0.00058
Cu2 -0.00009 0.00338 0.00217
Cu3 0.00002 0.00581 0.00038
Cu4 -0.00047 -0.00005 -0.00107
Cu5 0.00119 -0.00028 -0.00036
Cu6 -0.00080 0.00007 0.00051
Cu7 -0.00002 0.00163 -0.00144
Cu8 -0.00070 0.00181 0.00005
Cu9 -0.00013 -0.00045 -0.00026
Cu10 0.00000 -0.00100 0.00223
In1 0.00007 -0.00097 -0.00287
In2 -0.00020 -0.00981 -0.00866
In3 0.00019 -0.00059 -0.00007
In4 -0.00030 -0.00086 0.00173
In5 -0.00028 -0.00002 0.00217
In6 0.00005 0.00231 -0.00092
In7 -0.00007 0.00106 0.00061
In8 -0.00025 0.00164 -0.00250
In9 0.00026 -0.00204 0.00233
In10 -0.00033 0.00075 -0.00537

Li5 moved by 0.01500 -0.00001 0.00000
Li1 -0.00004 -0.00145 -0.00138
Li2 0.00001 -0.00018 -0.00067
Li3 -0.00011 -0.00036 0.00159
Li4 -0.00012 -0.00193 0.00037
Li5 -0.05406 -0.00248 -0.00172
Li6 0.00040 -0.00001 0.00025
Li7 -0.00028 0.00085 -0.00025
Li8 0.01345 0.00080 0.00105
Na1 0.00022 0.00035 -0.00011
Na2 -0.00016 -0.00018 0.00064
Na3 -0.00026 -0.00043 0.00027
Na4 0.00013 -0.00062 0.00109
Na5 0.00017 0.00089 0.00033
Na6 -0.00035 0.00079 -0.00114
Na7 -0.00021 0.00143 0.00209
Na8 -0.00012 0.00079 -0.00001
P1 0.00032 -0.00030 0.00084
P2 0.00004 0.00349 0.00168
P3 0.00032 0.00157 -0.00115
P4 -0.00005 0.00067 0.00112
P5 0.00011 0.00071 -0.00006
P6 0.00075 -0.00028 -0.00126
P7 0.02299 -0.00449 -0.00087
P8 0.00193 -0.00134 -0.00063
P9 0.00029 -0.00089 -0.00138
P10 -0.00003 -0.00290 -0.00143
P11 -0.00004 -0.00074 -0.00030
P12 0.00148 -0.00114 -0.00179
Cu1 -0.00006 0.00102 0.00046
Cu2 -0.00330 0.00353 0.00195
Cu3 0.00006 0.00027 0.00018
Cu4 -0.00039 0.00002 -0.00113
Cu5 0.00095 -0.00009 -0.00039
Cu6 -0.00209 0.00249 0.00130
Cu7 -0.00002 0.00157 -0.00141
Cu8 0.01793 0.00224 0.00035
Cu9 -0.00012 0.00005 -0.00066
Cu10 0.00026 -0.00120 0.00220
In1 0.00007 -0.00108 -0.00177
In2 -0.00023 -0.00336 -0.00060
In3 0.00068 -0.00056 -0.00010
In4 -0.00031 -0.00124 0.00185
In5 -0.00040 -0.00044 0.00214
In6 0.00001 0.00267 -0.00044
In7 0.00054 0.00107 0.00019
In8 -0.00023 0.00154 -0.00121
In9 0.00024 -0.00197 0.00185
In10 -0.00034 0.00088 -0.00192

Li5 moved by -0.01500 0.00001 0.00000
Li1 -0.00006 -0.00148 -0.00140
Li2 -0.00001 -0.00021 -0.00068
Li3 -0.00013 -0.00039 0.00152
Li4 -0.00013 -0.00195 0.00037
Li5 0.05439 0.00446 0.00220
Li6 0.00047 0.00008 0.00021
Li7 -0.00027 0.00085 -0.00022
Li8 -0.01256 0.00091 -0.00173
Na1 0.00021 0.00036 -0.00010
Na2 -0.00013 -0.00019 0.00059
Na3 -0.00024 -0.00041 0.00031
Na4 0.00021 -0.00069 0.00111
Na5 0.00027 0.00086 0.00040
Na6 0.00031 0.00073 -0.00106
Na7 -0.00021 0.00143 0.00210
Na8 -0.00012 0.00082 -0.00007
P1 -0.00001 -0.00044 0.00108
P2 0.00004 0.00349 0.00167
P3 0.00024 0.00163 -0.00121
P4 -0.00008 0.00071 0.00104
P5 0.00004 0.00079 -0.00016
P6 0.00006 -0.00022 -0.00118
P7 -0.02259 -0.00446 -0.00128
P8 -0.00119 -0.00144 -0.00101
P9 0.00006 -0.00095 -0.00144
P10 0.00005 -0.00294 -0.00152
P11 -0.00005 -0.00073 -0.00030
P12 -0.00158 -0.00172 -0.00113
Cu1 0.00004 0.00097 0.00046
Cu2 0.00311 0.00353 0.00193
Cu3 0.00006 0.00025 0.00020
Cu4 -0.00052 -0.00001 -0.00118
Cu5 0.00131 -0.00060 -0.00025
Cu6 0.00047 -0.00227 0.00011
Cu7 0.00003 0.00162 -0.00149
Cu8 -0.01933 0.00139 0.00038
Cu9 -0.00015 0.00005 -0.00067
Cu10 -0.00026 -0.00119 0.00225
In1 0.00008 -0.00115 -0.00180
In2 -0.00023 -0.00339 -0.00055
In3 -0.00031 -0.00070 -0.00023
In4 -0.00030 -0.00125 0.00181
In5 -0.00013 -0.00062 0.00214
In6 0.00008 0.00277 -0.00034
In7 -0.00068 0.00114 0.00032
In8 -0.00024 0.00151 -0.00121
In9 0.00026 -0.00187 0.00186
In10 -0.00034 0.00092 -0.00188

Li5 moved by -0.00015 0.01500 0.00001
Li1 -0.00005 -0.00135 -0.00121
Li2 0.00003 0.00004 -0.00067
Li3 -0.00011 0.00022 0.00244
Li4 -0.00012 -0.00197 0.00030
Li5 -0.00293 -0.06576 -0.00534
Li6 0.00048 0.00083 0.00050
Li7 -0.00027 0.00090 0.00000
Li8 0.00001 -0.00288 -0.00210
Na1 0.00021 0.00049 -0.00011
Na2 -0.00016 0.00008 0.00078
Na3 -0.00025 -0.00035 0.00045
Na4 0.00017 0.00026 0.00087
Na5 0.00021 0.00043 0.00069
Na6 -0.00001 0.00255 -0.00552
Na7 -0.00021 0.00131 0.00205
Na8 -0.00017 0.00089 -0.00057
P1 0.00086 0.00002 0.00143
P2 0.00006 0.00308 0.00168
P3 0.00028 0.00138 -0.00051
P4 -0.00005 0.00050 0.00114
P5 0.00009 0.00039 -0.00007
P6 0.00046 0.00183 -0.00018
P7 0.00025 0.01058 -0.00021
P8 0.00038 0.00094 0.00282
P9 0.00016 -0.00124 -0.00169
P10 0.00003 -0.00302 -0.00259
P11 -0.00004 -0.00038 -0.00012
P12 0.00064 0.00421 -0.00674
Cu1 -0.00003 0.00089 0.00030
Cu2 -0.00015 0.02648 0.00528
Cu3 0.00005 0.00031 0.00019
Cu4 -0.00047 -0.00045 -0.00104
Cu5 0.00111 -0.00012 0.00038
Cu6 0.00194 0.01930 0.00578
Cu7 -0.00001 0.00208 -0.00152
Cu8 -0.00119 -0.00167 0.00154
Cu9 -0.00012 0.00009 -0.00053
Cu10 0.00006 -0.00199 0.00180
In1 0.00006 -0.00035 -0.00198
In2 -0.00023 -0.00314 -0.00049
In3 -0.00001 0.00041 -0.00015
In4 -0.00030 -0.00168 0.00184
In5 -0.00030 0.00036 0.00177
In6 0.00008 0.00250 -0.00081
In7 -0.00015 0.00226 0.00112
In8 -0.00019 0.00119 -0.00127
In9 0.00027 -0.00126 0.00194
In10 -0.00038 0.00083 -0.00165

Li5 moved by 0.00015 -0.01500 -0.00001
Li1 -0.00005 -0.00158 -0.00157
Li2 -0.00004 -0.00042 -0.00069
Li3 -0.00013 -0.00099 0.00062
Li4 -0.00013 -0.00190 0.00045
Li5 0.00297 0.06725 0.00648
Li6 0.00039 -0.00076 -0.00004
Li7 -0.00027 0.00080 -0.00046
Li8 0.00089 0.00455 0.00184
Na1 0.00022 0.00023 -0.00011
Na2 -0.00013 -0.00045 0.00046
Na3 -0.00025 -0.00050 0.00013
Na4 0.00017 -0.00159 0.00135
Na5 0.00022 0.00131 0.00004
Na6 -0.00004 -0.00108 0.00345
Na7 -0.00021 0.00155 0.00214
Na8 -0.00007 0.00073 0.00048
P1 -0.00052 -0.00073 0.00050
P2 0.00003 0.00391 0.00166
P3 0.00027 0.00183 -0.00186
P4 -0.00008 0.00088 0.00102
P5 0.00007 0.00112 -0.00014
P6 0.00035 -0.00239 -0.00228
P7 0.00018 -0.01874 -0.00185
P8 0.00037 -0.00370 -0.00432
P9 0.00018 -0.00061 -0.00113
P10 0.00000 -0.00283 -0.00038
P11 -0.00004 -0.00110 -0.00049
P12 -0.00070 -0.00666 0.00342
Cu1 0.00001 0.00110 0.00063
Cu2 -0.00005 -0.02085 -0.00171
Cu3 0.00006 0.00022 0.00020
Cu4 -0.00044 0.00046 -0.00126
Cu5 0.00116 -0.00055 -0.00103
Cu6 -0.00339 -0.01806 -0.00408
Cu7 0.00003 0.00112 -0.00139
Cu8 -0.00023 0.00509 -0.00174
Cu9 -0.00014 0.00002 -0.00080
Cu10 -0.00005 -0.00041 0.00264
In1 0.00009 -0.00191 -0.00157
In2 -0.00024 -0.00362 -0.00066
In3 0.00037 -0.00168 -0.00018
In4 -0.00032 -0.00081 0.00179
In5 -0.00023 -0.00142 0.00250
In6 0.00001 0.00294 0.00003
In7 0.00001 -0.00003 -0.00059
In8 -0.00028 0.00185 -0.00115
In9 0.00023 -0.00256 0.00179
In10 -0.00030 0.00099 -0.00214

Li5 moved by -0.00002 -0.00003 0.01500
Li1 -0.00006 -0.00147 -0.00131
Li2 -0.00001 -0.00018 -0.00075
Li3 -0.00012 -0.00044 0.00170
Li4 -0.00012 -0.00184 0.00044
Li5 -0.00175 -0.00570 -0.03920
Li6 0.00033 0.00132 -0.00043
Li7 -0.00027 0.00068 0.00025
Li8 0.00194 -0.00124 0.00876
Na1 0.00021 0.00074 -0.00023
Na2 -0.00014 0.00043 0.00006
Na3 -0.00026 -0.00005 0.00085
Na4 0.00017 -0.00038 0.00103
Na5 0.00020 0.00015 0.00149
Na6 -0.00002 -0.00393 0.00217
Na7 -0.00021 0.00127 0.00220
Na8 -0.00011 0.00069 0.00049
P1 0.00016 -0.00035 0.00187
P2 0.00005 0.00348 0.00206
P3 0.00028 0.00207 -0.00101
P4 -0.00007 0.00053 0.00078
P5 0.00006 0.00084 -0.00070
P6 0.00039 0.00096 -0.00124
P7 -0.00006 -0.00670 0.00191
P8 0.00054 0.00456 0.00833
P9 0.00018 -0.00249 -0.00285
P10 0.00002 -0.00296 -0.00316
P11 -0.00003 -0.00095 -0.00079
P12 -0.00064 -0.00301 0.00384
Cu1 -0.00001 0.00120 0.00057
Cu2 -0.00006 0.00911 0.00260
Cu3 0.00005 0.00020 0.00020
Cu4 -0.00043 0.00053 -0.00105
Cu5 0.00136 -0.00056 -0.00105
Cu6 -0.00027 0.00444 -0.00124
Cu7 -0.00004 0.00142 -0.00136
Cu8 -0.00051 0.00233 0.01004
Cu9 -0.00013 -0.00003 -0.00064
Cu10 0.00002 -0.00009 0.00138
In1 0.00008 -0.00107 -0.00188
In2 -0.00024 -0.00351 -0.00069
In3 0.00056 -0.00274 -0.00001
In4 -0.00031 -0.00132 0.00176
In5 -0.00027 -0.00094 0.00242
In6 0.00001 0.00307 -0.00021
In7 -0.00016 0.00120 0.00336
In8 -0.00025 0.00161 -0.00117
In9 0.00025 -0.00183 0.00234
In10 -0.00034 0.00095 -0.00192

Li5 moved by 0.00002 0.00003 -0.01500
Li1 -0.00005 -0.00146 -0.00147
Li2 0.00000 -0.00021 -0.00061
Li3 -0.00011 -0.00031 0.00142
Li4 -0.00013 -0.00204 0.00030
Li5 0.00200 0.00578 0.03947
Li6 0.00054 -0.00123 0.00088
Li7 -0.00028 0.00101 -0.00071
Li8 -0.00109 0.00300 -0.00916
Na1 0.00022 -0.00002 0.00001
Na2 -0.00014 -0.00080 0.00118
Na3 -0.00024 -0.00080 -0.00026
Na4 0.00017 -0.00092 0.00118
Na5 0.00023 0.00158 -0.00076
Na6 -0.00003 0.00533 -0.00426
Na7 -0.00021 0.00158 0.00199
Na8 -0.00012 0.00093 -0.00058
P1 0.00016 -0.00041 0.00007
P2 0.00003 0.00350 0.00129
P3 0.00028 0.00114 -0.00135
P4 -0.00006 0.00085 0.00138
P5 0.00010 0.00065 0.00048
P6 0.00042 -0.00146 -0.00119
P7 0.00047 -0.00097 -0.00407
P8 0.00021 -0.00690 -0.00920
P9 0.00016 0.00063 0.00001
P10 0.00001 -0.00288 0.00020
P11 -0.00005 -0.00052 0.00019
P12 0.00058 0.00057 -0.00703
Cu1 -0.00001 0.00080 0.00036
Cu2 -0.00014 -0.00218 0.00129
Cu3 0.00006 0.00032 0.00018
Cu4 -0.00047 -0.00052 -0.00126
Cu5 0.00091 -0.00011 0.00039
Cu6 -0.00132 -0.00418 0.00260
Cu7 0.00006 0.00176 -0.00155
Cu8 -0.00089 0.00123 -0.00993
Cu9 -0.00013 0.00013 -0.00070
Cu10 -0.00002 -0.00232 0.00308
In1 0.00006 -0.00116 -0.00168
In2 -0.00023 -0.00324 -0.00046
In3 -0.00019 0.00149 -0.00033
In4 -0.00030 -0.00118 0.00190
In5 -0.00027 -0.00013 0.00186
In6 0.00008 0.00238 -0.00057
In7 0.00002 0.00099 -0.00283
In8 -0.00022 0.00144 -0.00125
In9 0.00025 -0.00200 0.00138
In10 -0.00034 0.00086 -0.00188

Li6 moved by 0.01500 -0.00001 0.00000
Li1 -0.00006 -0.00145 -0.00136
Li2 0.00002 -0.00018 -0.00070
Li3 -0.00011 -0.00042 0.00151
Li4 -0.00013 -0.00193 0.00039
Li5 0.00009 0.00055 0.00036
Li6 -0.04164 0.00177 -0.01042
Li7 -0.00011 0.00083 -0.00020
Li8 0.00042 0.00088 -0.00020
Na1 0.00024 0.00039 -0.00012
Na2 0.00545 0.00213 0.00109
Na3 -0.00038 -0.00038 0.00036
Na4 0.00018 -0.00067 0.00109
Na5 0.00014 0.00084 0.00046
Na6 -0.00009 0.00067 -0.00108
Na7 -0.00021 0.00143 0.00212
Na8 -0.00012 0.00081 -0.00004
P1 0.00085 -0.00161 0.00278
P2 0.00000 0.00347 0.00171
P3 0.00025 0.00165 -0.00121
P4 -0.00004 0.00068 0.00105
P5 0.00012 0.00074 -0.00011
P6 0.00051 -0.00021 -0.00125
P7 0.00021 -0.00389 -0.00097
P8 0.01826 -0.00382 -0.00074
P9 0.00237 -0.00118 -0.00192
P10 0.00008 -0.00286 -0.00158
P11 -0.00005 -0.00072 -0.00033
P12 0.00022 -0.00149 -0.00130
Cu1 0.00001 0.00096 0.00049
Cu2 -0.00023 0.00342 0.00190
Cu3 0.00006 0.00026 0.00019
Cu4 0.00015 -0.00001 -0.00112
Cu5 0.00131 -0.00031 -0.00008
Cu6 0.00637 0.00064 0.00696
Cu7 0.00024 0.00109 -0.00092
Cu8 -0.00289 0.00191 0.00019
Cu9 -0.00013 0.00006 -0.00065
Cu10 0.00005 -0.00117 0.00220
In1 0.00010 -0.00120 -0.00182
In2 -0.00022 -0.00340 -0.00057
In3 0.00025 -0.00060 -0.00015
In4 -0.00029 -0.00115 0.00174
In5 -0.00023 -0.00049 0.00224
In6 0.00004 0.00269 -0.00041
In7 0.00924 0.00084 0.00158
In8 -0.00021 0.00154 -0.00122
In9 0.00026 -0.00194 0.00188
In10 -0.00034 0.00086 -0.00185

Li6 moved by -0.01500 0.00001 0.00000
Li1 -0.00005 -0.00147 -0.00142
Li2 -0.00003 -0.00020 -0.00065
Li3 -0.00013 -0.00034 0.00160
Li4 -0.00012 -0.00195 0.00035
Li5 0.00016 0.00046 0.00056
Li6 0.04247 -0.00083 0.01086
Li7 -0.00044 0.00087 -0.00027
Li8 0.00047 0.00081 -0.00014
Na1 0.00019 0.00032 -0.00010
Na2 -0.00576 -0.00234 0.00017
Na3 -0.00011 -0.00046 0.00022
Na4 0.00017 -0.00063 0.00112
Na5 0.00029 0.00091 0.00025
Na6 0.00005 0.00083 -0.00108
Na7 -0.00021 0.00142 0.00206
Na8 -0.00012 0.00081 -0.00005
P1 -0.00048 0.00075 -0.00075
P2 0.00008 0.00351 0.00164
P3 0.00031 0.00155 -0.00115
P4 -0.00009 0.00070 0.00111
P5 0.00003 0.00076 -0.00010
P6 0.00029 -0.00029 -0.00118
P7 0.00020 -0.00396 -0.00116
P8 -0.01743 0.00012 -0.00100
P9 -0.00202 -0.00073 -0.00098
P10 -0.00005 -0.00297 -0.00141
P11 -0.00004 -0.00075 -0.00028
P12 -0.00030 -0.00131 -0.00166
Cu1 -0.00003 0.00103 0.00043
Cu2 0.00004 0.00342 0.00188
Cu3 0.00006 0.00027 0.00019
Cu4 -0.00107 0.00002 -0.00119
Cu5 0.00096 -0.00035 -0.00057
Cu6 -0.00803 -0.00034 -0.00586
Cu7 -0.00022 0.00209 -0.00198
Cu8 0.00149 0.00176 -0.00012
Cu9 -0.00013 0.00005 -0.00068
Cu10 -0.00004 -0.00123 0.00224
In1 0.00004 -0.00104 -0.00175
In2 -0.00025 -0.00335 -0.00058
In3 0.00012 -0.00065 -0.00018
In4 -0.00033 -0.00134 0.00191
In5 -0.00030 -0.00057 0.00205
In6 0.00005 0.00276 -0.00037
In7 -0.00938 0.00133 -0.00071
In8 -0.00026 0.00151 -0.00121
In9 0.00024 -0.00190 0.00184
In10 -0.00034 0.00095 -0.00195

Li6 moved by -0.00015 0.01500 0.00001
Li1 -0.00005 -0.00144 -0.00148
Li2 -0.00005 0.00055 -0.00072
Li3 -0.00011 -0.00027 0.00142
Li4 -0.00012 -0.00196 0.00033
Li5 0.00008 0.00130 0.00173
Li6 0.00209 -0.05179 0.00244
Li7 -0.00027 0.00034 -0.00006
Li8 0.00046 0.00076 -0.00004
Na1 0.00021 0.00060 0.00021
Na2 0.00184 0.00734 0.00183
Na3 -0.00024 0.00009 0.00039
Na4 0.00017 -0.00051 0.00115
Na5 0.00024 0.00293 -0.00176
Na6 -0.00002 0.00183 -0.00092
Na7 -0.00021 0.00142 0.00199
Na8 -0.00012 0.00073 -0.00010
P1 -0.00282 0.01020 -0.01035
P2 0.00004 0.00289 0.00155
P3 0.00029 0.00101 -0.00115
P4 -0.00006 0.00064 0.00111
P5 0.00009 0.00101 -0.00038
P6 0.00039 -0.00018 -0.00110
P7 0.00020 -0.00277 -0.00024
P8 -0.00174 0.01147 0.00131
P9 0.00025 0.00528 0.00081
P10 -0.00001 -0.00203 -0.00061
P11 -0.00005 -0.00091 -0.00035
P12 0.00005 -0.00080 -0.00138
Cu1 -0.00005 0.00073 0.00049
Cu2 -0.00014 0.00291 0.00169
Cu3 0.00006 0.00029 0.00025
Cu4 -0.00006 0.00019 -0.00034
Cu5 0.00122 -0.00089 -0.00088
Cu6 -0.00055 -0.00152 0.00282
Cu7 0.00049 0.00222 -0.00191
Cu8 -0.00026 0.01783 0.00570
Cu9 -0.00013 0.00024 -0.00057
Cu10 0.00000 -0.00111 0.00214
In1 0.00000 -0.00069 -0.00176
In2 -0.00024 -0.00310 -0.00017
In3 0.00021 -0.00125 -0.00062
In4 -0.00029 -0.00158 0.00182
In5 -0.00029 -0.00023 0.00168
In6 0.00003 0.00278 -0.00026
In7 -0.00025 -0.00520 -0.00470
In8 -0.00021 0.00150 -0.00105
In9 0.00027 -0.00208 0.00198
In10 -0.00038 0.00123 -0.00195

Li6 moved by 0.00015 -0.01500 -0.00001
Li1 -0.00005 -0.00149 -0.00130
Li2 0.00004 -0.00093 -0.00063
Li3 -0.00013 -0.00050 0.00167
Li4 -0.00012 -0.00191 0.00041
Li5 0.00017 -0.00028 -0.00082
Li6 -0.00129 0.05244 -0.00119
Li7 -0.00028 0.00136 -0.00040
Li8 0.00042 0.00094 -0.00031
Na1 0.00022 0.00012 -0.00042
Na2 -0.00208 -0.00758 -0.00057
Na3 -0.00025 -0.00093 0.00020
Na4 0.00017 -0.00081 0.00106
Na5 0.00019 -0.00124 0.00253
Na6 -0.00002 -0.00034 -0.00123
Na7 -0.00021 0.00144 0.00219
Na8 -0.00012 0.00089 0.00001
P1 0.00302 -0.01056 0.01167
P2 0.00005 0.00408 0.00179
P3 0.00027 0.00220 -0.00121
P4 -0.00007 0.00073 0.00105
P5 0.00006 0.00049 0.00017
P6 0.00042 -0.00032 -0.00133
P7 0.00021 -0.00508 -0.00191
P8 0.00258 -0.01461 -0.00296
P9 0.00008 -0.00706 -0.00350
P10 0.00004 -0.00380 -0.00236
P11 -0.00003 -0.00057 -0.00026
P12 -0.00013 -0.00199 -0.00157
Cu1 0.00002 0.00126 0.00044
Cu2 -0.00005 0.00391 0.00208
Cu3 0.00006 0.00024 0.00014
Cu4 -0.00085 -0.00018 -0.00194
Cu5 0.00105 0.00022 0.00023
Cu6 -0.00097 0.00188 -0.00129
Cu7 -0.00046 0.00097 -0.00100
Cu8 -0.00116 -0.01507 -0.00605
Cu9 -0.00013 -0.00014 -0.00076
Cu10 0.00001 -0.00129 0.00230
In1 0.00015 -0.00156 -0.00180
In2 -0.00023 -0.00366 -0.00098
In3 0.00016 0.00000 0.00028
In4 -0.00032 -0.00091 0.00182
In5 -0.00024 -0.00081 0.00260
In6 0.00006 0.00266 -0.00053
In7 0.00009 0.00746 0.00512
In8 -0.00026 0.00155 -0.00137
In9 0.00023 -0.00175 0.00175
In10 -0.00030 0.00058 -0.00184

Li6 moved by -0.00002 -0.00003 0.01500
Li1 -0.00006 -0.00149 -0.00118
Li2 -0.00001 -0.00071 -0.00103
Li3 -0.00012 -0.00046 0.00149
Li4 -0.00012 -0.00179 0.00032
Li5 0.00014 0.00078 -0.00020
Li6 -0.00993 0.00145 -0.04310
Li7 -0.00026 0.00013 0.00116
Li8 0.00045 0.00117 -0.00017
Na1 0.00020 0.00143 -0.00045
Na2 -0.00005 0.00157 -0.00244
Na3 -0.00027 0.00046 0.00160
Na4 0.00017 -0.00066 0.00104
Na5 0.00022 -0.00114 0.00086
Na6 -0.00001 0.00065 -0.00091
Na7 -0.00021 0.00134 0.00200
Na8 -0.00012 0.00081 0.00016
P1 0.00363 -0.01250 0.01234
P2 0.00003 0.00345 0.00246
P3 0.00028 0.00155 -0.00105
P4 -0.00007 0.00008 0.00079
P5 0.00008 0.00068 -0.00086
P6 0.00041 0.00051 -0.00139
P7 0.00017 -0.00298 -0.00003
P8 0.00019 0.00002 0.00189
P9 0.00027 0.00319 0.00408
P10 0.00002 -0.00183 -0.00274
P11 -0.00004 -0.00062 -0.00095
P12 -0.00021 -0.00142 -0.00075
Cu1 -0.00001 0.00094 0.00064
Cu2 -0.00007 0.00352 0.00199
Cu3 0.00006 0.00021 0.00026
Cu4 -0.00083 0.00066 -0.00147
Cu5 0.00112 0.00011 -0.00009
Cu6 0.00568 0.00160 0.00913
Cu7 -0.00041 0.00110 -0.00069
Cu8 -0.00036 0.00890 0.00178
Cu9 -0.00012 0.00015 -0.00050
Cu10 0.00000 -0.00116 0.00229
In1 0.00011 -0.00194 -0.00224
In2 -0.00024 -0.00326 -0.00089
In3 0.00023 -0.00055 0.00039
In4 -0.00033 -0.00119 0.00166
In5 -0.00021 -0.00058 0.00295
In6 0.00003 0.00245 -0.00043
In7 0.00087 -0.00565 0.01242
In8 -0.00022 0.00159 -0.00104
In9 0.00024 -0.00153 0.00237
In10 -0.00033 0.00099 -0.00153

Li6 moved by 0.00002 0.00003 -0.01500
Li1 -0.00005 -0.00144 -0.00159
Li2 0.00001 0.00033 -0.00033
Li3 -0.00011 -0.00030 0.00161
Li4 -0.00013 -0.00209 0.00042
Li5 0.00011 0.00024 0.00112
Li6 0.01123 -0.00228 0.04335
Li7 -0.00028 0.00157 -0.00162
Li8 0.00043 0.00052 -0.00017
Na1 0.00023 -0.00071 0.00024
Na2 -0.00026 -0.00203 0.00365
Na3 -0.00023 -0.00131 -0.00101
Na4 0.00017 -0.00065 0.00116
Na5 0.00022 0.00286 -0.00013
Na6 -0.00003 0.00086 -0.00124
Na7 -0.00021 0.00152 0.00218
Na8 -0.00012 0.00081 -0.00024
P1 -0.00346 0.01239 -0.01090
P2 0.00005 0.00352 0.00089
P3 0.00028 0.00165 -0.00131
P4 -0.00005 0.00129 0.00137
P5 0.00007 0.00082 0.00066
P6 0.00040 -0.00102 -0.00104
P7 0.00024 -0.00487 -0.00211
P8 0.00054 -0.00257 -0.00341
P9 0.00006 -0.00472 -0.00632
P10 0.00001 -0.00401 -0.00020
P11 -0.00005 -0.00085 0.00034
P12 0.00013 -0.00139 -0.00223
Cu1 -0.00001 0.00105 0.00028
Cu2 -0.00012 0.00333 0.00179
Cu3 0.00006 0.00031 0.00012
Cu4 -0.00008 -0.00066 -0.00082
Cu5 0.00115 -0.00078 -0.00056
Cu6 -0.00755 -0.00132 -0.00798
Cu7 0.00043 0.00210 -0.00223
Cu8 -0.00105 -0.00542 -0.00177
Cu9 -0.00014 -0.00004 -0.00083
Cu10 0.00001 -0.00123 0.00215
In1 0.00003 -0.00029 -0.00132
In2 -0.00023 -0.00349 -0.00026
In3 0.00014 -0.00069 -0.00072
In4 -0.00029 -0.00130 0.00199
In5 -0.00033 -0.00047 0.00133
In6 0.00006 0.00299 -0.00036
In7 -0.00097 0.00782 -0.01165
In8 -0.00024 0.00147 -0.00138
In9 0.00026 -0.00231 0.00134
In10 -0.00035 0.00081 -0.00227

Li7 moved by 0.01500 -0.00001 0.00000
Li1 -0.00005 -0.00148 -0.00138
Li2 0.00001 -0.00019 -0.00068
Li3 -0.00014 -0.00038 0.00157
Li4 -0.00013 -0.00194 0.00037
Li5 0.00012 0.00050 0.00046
Li6 0.00060 0.00004 0.00024
Li7 -0.01914 0.00071 -0.00042
Li8 0.00044 0.00085 -0.00016
Na1 0.00030 0.00036 -0.00011
Na2 -0.00028 -0.00016 0.00058
Na3 0.00141 -0.00021 0.00028
Na4 0.00017 -0.00065 0.00110
Na5 0.00018 0.00088 0.00035
Na6 -0.00003 0.00075 -0.00108
Na7 -0.00032 0.00143 0.00209
Na8 0.00005 0.00082 -0.00001
P1 0.00007 -0.00034 0.00097
P2 0.00006 0.00351 0.00168
P3 0.00022 0.00161 -0.00117
P4 -0.00005 0.00069 0.00110
P5 -0.00018 0.00076 0.00004
P6 0.00040 -0.00023 -0.00122
P7 0.00025 -0.00393 -0.00107
P8 0.00042 -0.00138 -0.00076
P9 0.00287 -0.00106 -0.00134
P10 0.00299 -0.00294 -0.00140
P11 0.00000 -0.00072 -0.00029
P12 0.00001 -0.00138 -0.00145
Cu1 -0.00003 0.00100 0.00045
Cu2 -0.00012 0.00342 0.00189
Cu3 0.00006 0.00025 0.00019
Cu4 -0.00049 0.00000 -0.00119
Cu5 0.00110 -0.00034 -0.00033
Cu6 -0.00080 0.00016 0.00072
Cu7 0.00002 0.00158 -0.00146
Cu8 -0.00072 0.00175 -0.00002
Cu9 -0.00186 0.00008 -0.00067
Cu10 0.00019 -0.00119 0.00219
In1 0.00008 -0.00109 -0.00177
In2 -0.00021 -0.00338 -0.00058
In3 0.00025 -0.00070 -0.00021
In4 -0.00040 -0.00126 0.00185
In5 -0.00029 -0.00049 0.00210
In6 -0.00060 0.00282 -0.00053
In7 0.00783 0.00117 0.00021
In8 -0.00084 0.00151 -0.00119
In9 0.00674 -0.00208 0.00196
In10 -0.00020 0.00090 -0.00190

Li7 moved by -0.01500 0.00001 0.00000
Li1 -0.00005 -0.00145 -0.00140
Li2 -0.00001 -0.00019 -0.00067
Li3 -0.00010 -0.00038 0.00154
Li4 -0.00012 -0.00194 0.00038
Li5 0.00013 0.00050 0.00046
Li6 0.00027 0.00002 0.00022
Li7 0.01859 0.00138 0.00004
Li8 0.00045 0.00084 -0.00017
Na1 0.00013 0.00035 -0.00011
Na2 -0.00001 -0.00021 0.00066
Na3 -0.00191 -0.00058 0.00029
Na4 0.00017 -0.00066 0.00111
Na5 0.00026 0.00087 0.00038
Na6 -0.00002 0.00075 -0.00107
Na7 -0.00010 0.00144 0.00210
Na8 -0.00029 0.00079 -0.00007
P1 0.00024 -0.00040 0.00094
P2 0.00002 0.00347 0.00167
P3 0.00034 0.00159 -0.00118
P4 -0.00008 0.00068 0.00107
P5 0.00033 0.00074 -0.00024
P6 0.00040 -0.00028 -0.00121
P7 0.00016 -0.00393 -0.00107
P8 0.00032 -0.00135 -0.00079
P9 -0.00253 -0.00087 -0.00139
P10 -0.00297 -0.00322 -0.00155
P11 -0.00009 -0.00075 -0.00031
P12 -0.00009 -0.00141 -0.00150
Cu1 0.00000 0.00100 0.00047
Cu2 -0.00008 0.00343 0.00190
Cu3 0.00006 0.00027 0.00020
Cu4 -0.00041 0.00001 -0.00113
Cu5 0.00117 -0.00032 -0.00033
Cu6 -0.00078 0.00017 0.00071
Cu7 0.00000 0.00161 -0.00145
Cu8 -0.00068 0.00177 -0.00003
Cu9 0.00160 0.00011 -0.00073
Cu10 -0.00019 -0.00121 0.00225
In1 0.00007 -0.00114 -0.00179
In2 -0.00026 -0.00337 -0.00057
In3 0.00012 -0.00056 -0.00012
In4 -0.00021 -0.00123 0.00181
In5 -0.00024 -0.00056 0.00218
In6 0.00070 0.00264 -0.00028
In7 -0.00797 0.00104 -0.00001
In8 0.00037 0.00156 -0.00124
In9 -0.00624 -0.00191 0.00196
In10 -0.00048 0.00090 -0.00191

Li7 moved by -0.00015 0.01500 0.00001
Li1 -0.00007 -0.00130 -0.00127
Li2 0.00000 -0.00019 -0.00072
Li3 -0.00011 -0.00025 0.00152
Li4 -0.00013 -0.00168 0.00038
Li5 0.00012 0.00056 0.00029
Li6 0.00041 -0.00047 -0.00049
Li7 -0.00045 -0.02922 0.01389
Li8 0.00046 0.00077 -0.00032
Na1 0.00021 0.00062 -0.00028
Na2 -0.00016 0.00026 0.00016
Na3 -0.00007 0.00408 -0.00052
Na4 0.00017 -0.00059 0.00114
Na5 0.00021 0.00170 0.00206
Na6 -0.00002 0.00071 -0.00100
Na7 -0.00020 0.00220 0.00220
Na8 -0.00012 0.00061 0.00031
P1 0.00013 -0.00038 0.00149
P2 0.00005 0.00319 0.00172
P3 0.00028 0.00107 -0.00126
P4 -0.00007 0.00023 0.00121
P5 0.00012 0.00071 -0.00124
P6 0.00039 -0.00030 -0.00126
P7 0.00017 -0.00399 -0.00079
P8 0.00038 -0.00004 -0.00076
P9 0.00011 0.00869 -0.00711
P10 0.00011 0.00288 0.00081
P11 -0.00007 0.00106 -0.00007
P12 0.00000 -0.00107 -0.00113
Cu1 -0.00001 0.00109 0.00067
Cu2 -0.00008 0.00349 0.00190
Cu3 0.00006 0.00028 0.00009
Cu4 -0.00043 -0.00002 -0.00141
Cu5 0.00119 -0.00039 -0.00036
Cu6 -0.00083 -0.00004 0.00060
Cu7 0.00002 0.00153 -0.00152
Cu8 -0.00068 0.00188 0.00001
Cu9 -0.00014 0.01386 -0.00530
Cu10 0.00000 -0.00110 0.00197
In1 0.00007 -0.00102 -0.00196
In2 -0.00023 -0.00300 -0.00080
In3 0.00026 -0.00123 -0.00034
In4 -0.00029 -0.00149 0.00159
In5 -0.00028 0.00051 0.00299
In6 0.00010 0.00223 -0.00108
In7 -0.00015 -0.00631 0.00245
In8 -0.00021 0.00184 -0.00136
In9 0.00016 -0.00280 -0.00495
In10 -0.00038 0.00084 -0.00216

Li7 moved by 0.00015 -0.01500 -0.00001
Li1 -0.00004 -0.00162 -0.00151
Li2 0.00000 -0.00020 -0.00063
Li3 -0.00012 -0.00051 0.00159
Li4 -0.00012 -0.00220 0.00036
Li5 0.00012 0.00045 0.00062
Li6 0.00046 0.00055 0.00095
Li7 -0.00012 0.03173 -0.01416
Li8 0.00043 0.00092 -0.00002
Na1 0.00022 0.00009 0.00005
Na2 -0.00013 -0.00064 0.00108
Na3 -0.00042 -0.00485 0.00106
Na4 0.00017 -0.00072 0.00107
Na5 0.00022 0.00003 -0.00134
Na6 -0.00002 0.00079 -0.00115
Na7 -0.00022 0.00065 0.00198
Na8 -0.00011 0.00101 -0.00039
P1 0.00019 -0.00036 0.00042
P2 0.00004 0.00379 0.00162
P3 0.00028 0.00213 -0.00110
P4 -0.00006 0.00114 0.00096
P5 0.00003 0.00076 0.00099
P6 0.00042 -0.00021 -0.00118
P7 0.00024 -0.00387 -0.00135
P8 0.00036 -0.00270 -0.00081
P9 0.00023 -0.01036 0.00391
P10 -0.00008 -0.00902 -0.00380
P11 -0.00001 -0.00259 -0.00050
P12 -0.00009 -0.00172 -0.00183
Cu1 -0.00001 0.00091 0.00026
Cu2 -0.00012 0.00336 0.00188
Cu3 0.00006 0.00024 0.00030
Cu4 -0.00047 0.00003 -0.00090
Cu5 0.00108 -0.00026 -0.00030
Cu6 -0.00075 0.00037 0.00083
Cu7 0.00000 0.00165 -0.00139
Cu8 -0.00072 0.00164 -0.00005
Cu9 -0.00012 -0.01448 0.00413
Cu10 0.00001 -0.00130 0.00247
In1 0.00008 -0.00122 -0.00160
In2 -0.00024 -0.00375 -0.00036
In3 0.00010 -0.00001 0.00002
In4 -0.00032 -0.00100 0.00206
In5 -0.00025 -0.00157 0.00132
In6 -0.00001 0.00320 0.00029
In7 0.00001 0.00855 -0.00179
In8 -0.00026 0.00120 -0.00106
In9 0.00035 -0.00100 0.00863
In10 -0.00030 0.00096 -0.00165

Li7 moved by -0.00002 -0.00003 0.01500
Li1 -0.00006 -0.00123 -0.00174
Li2 0.00000 -0.00032 -0.00026
Li3 -0.00011 -0.00044 0.00170
Li4 -0.00012 -0.00198 0.00032
Li5 0.00011 0.00074 0.00094
Li6 0.00047 0.00021 0.00162
Li7 -0.00046 0.01478 -0.03115
Li8 0.00044 0.00092 -0.00004
Na1 0.00023 -0.00083 -0.00004
Na2 -0.00011 -0.00059 0.00218
Na3 -0.00024 -0.00160 -0.00180
Na4 0.00017 -0.00070 0.00132
Na5 0.00022 0.00246 0.00135
Na6 -0.00002 0.00096 -0.00095
Na7 -0.00021 0.00184 0.00222
Na8 -0.00014 0.00060 0.00035
P1 0.00016 -0.00019 0.00004
P2 0.00005 0.00387 0.00079
P3 0.00028 0.00141 -0.00116
P4 -0.00005 0.00118 0.00158
P5 -0.00001 0.00038 -0.00063
P6 0.00042 -0.00027 -0.00142
P7 0.00022 -0.00410 -0.00141
P8 0.00039 -0.00257 -0.00216
P9 0.00010 -0.00784 0.00752
P10 -0.00003 -0.00368 0.00159
P11 -0.00003 -0.00106 0.00165
P12 -0.00009 -0.00148 -0.00147
Cu1 -0.00001 0.00084 0.00034
Cu2 -0.00012 0.00331 0.00170
Cu3 0.00005 0.00025 0.00014
Cu4 -0.00048 -0.00022 -0.00149
Cu5 0.00113 -0.00025 -0.00037
Cu6 -0.00075 0.00003 0.00074
Cu7 -0.00004 0.00154 -0.00137
Cu8 -0.00070 0.00162 -0.00019
Cu9 -0.00006 -0.00274 -0.00167
Cu10 -0.00004 -0.00071 0.00184
In1 0.00009 -0.00095 -0.00115
In2 -0.00024 -0.00322 -0.00066
In3 0.00023 -0.00115 -0.00039
In4 -0.00033 -0.00094 0.00178
In5 -0.00023 -0.00060 0.00271
In6 0.00003 0.00392 0.00069
In7 0.00001 0.00532 0.01317
In8 -0.00013 0.00111 -0.00134
In9 0.00033 -0.00813 0.00720
In10 -0.00037 0.00053 -0.00263

Li7 moved by 0.00002 0.00003 -0.01500
Li1 -0.00005 -0.00169 -0.00104
Li2 0.00000 -0.00006 -0.00110
Li3 -0.00013 -0.00033 0.00140
Li4 -0.00013 -0.00189 0.00042
Li5 0.00014 0.00028 -0.00002
Li6 0.00040 -0.00014 -0.00117
Li7 -0.00010 -0.01346 0.03139
Li8 0.00044 0.00078 -0.00030
Na1 0.00020 0.00154 -0.00019
Na2 -0.00018 0.00022 -0.00095
Na3 -0.00025 0.00072 0.00240
Na4 0.00017 -0.00061 0.00089
Na5 0.00022 -0.00074 -0.00064
Na6 -0.00003 0.00054 -0.00120
Na7 -0.00021 0.00102 0.00196
Na8 -0.00010 0.00102 -0.00042
P1 0.00016 -0.00055 0.00187
P2 0.00003 0.00312 0.00256
P3 0.00028 0.00179 -0.00120
P4 -0.00007 0.00019 0.00058
P5 0.00016 0.00110 0.00040
P6 0.00039 -0.00024 -0.00101
P7 0.00019 -0.00376 -0.00073
P8 0.00035 -0.00016 0.00059
P9 0.00024 0.00647 -0.01095
P10 0.00006 -0.00210 -0.00454
P11 -0.00006 -0.00042 -0.00226
P12 0.00001 -0.00132 -0.00149
Cu1 -0.00001 0.00116 0.00059
Cu2 -0.00007 0.00353 0.00208
Cu3 0.00006 0.00027 0.00025
Cu4 -0.00043 0.00023 -0.00082
Cu5 0.00114 -0.00040 -0.00029
Cu6 -0.00084 0.00031 0.00069
Cu7 0.00005 0.00165 -0.00154
Cu8 -0.00071 0.00190 0.00014
Cu9 -0.00020 0.00287 0.00029
Cu10 0.00004 -0.00169 0.00261
In1 0.00005 -0.00129 -0.00240
In2 -0.00023 -0.00353 -0.00050
In3 0.00013 -0.00009 0.00006
In4 -0.00028 -0.00155 0.00187
In5 -0.00030 -0.00047 0.00158
In6 0.00006 0.00154 -0.00141
In7 -0.00015 -0.00311 -0.01287
In8 -0.00034 0.00196 -0.00109
In9 0.00018 0.00414 -0.00334
In10 -0.00031 0.00127 -0.00118

Li8 moved by 0.01500 -0.00001 0.00000
Li1 -0.00006 -0.00147 -0.00139
Li2 0.00002 -0.00018 -0.00068
Li3 -0.00062 -0.00030 0.00156
Li4 -0.00010 -0.00196 0.00036
Li5 0.01313 0.00019 0.00218
Li6 0.00041 0.00005 0.00024
Li7 -0.00028 0.00086 -0.00023
Li8 -0.04167 0.00362 -0.00090
Na1 0.00022 0.00036 -0.00011
Na2 -0.00015 -0.00019 0.00062
Na3 -0.00025 -0.00042 0.00030
Na4 0.00027 -0.00065 0.00110
Na5 0.00022 0.00087 0.00036
Na6 -0.00010 0.00074 -0.00108
Na7 -0.00020 0.00143 0.00208
Na8 -0.00030 0.00081 -0.00003
P1 0.00026 -0.00032 0.00100
P2 0.00003 0.00350 0.00168
P3 0.00017 0.00163 -0.00116
P4 -0.00006 0.00072 0.00107
P5 0.00009 0.00074 -0.00014
P6 0.00042 -0.00020 -0.00120
P7 0.00337 -0.00372 -0.00132
P8 0.00051 -0.00142 -0.00083
P9 0.00022 -0.00093 -0.00141
P10 0.00021 -0.00290 -0.00145
P11 0.00041 -0.00067 -0.00023
P12 0.01528 -0.00529 -0.00153
Cu1 -0.00003 0.00100 0.00046
Cu2 -0.00070 0.00355 0.00187
Cu3 0.00006 0.00025 0.00020
Cu4 -0.00056 0.00007 -0.00116
Cu5 0.00005 0.00034 -0.00010
Cu6 -0.00098 0.00024 0.00086
Cu7 -0.00014 0.00162 -0.00152
Cu8 -0.00048 0.00181 -0.00010
Cu9 0.00005 0.00005 -0.00068
Cu10 0.01150 -0.00106 0.00114
In1 0.00010 -0.00113 -0.00181
In2 -0.00022 -0.00339 -0.00057
In3 -0.00052 -0.00073 -0.00010
In4 -0.00027 -0.00126 0.00184
In5 -0.00018 -0.00065 0.00217
In6 0.00016 0.00280 -0.00037
In7 -0.00003 0.00113 0.00028
In8 0.00051 0.00158 -0.00116
In9 0.00046 -0.00191 0.00178
In10 -0.00021 0.00084 -0.00191

Li8 moved by -0.01500 0.00001 0.00000
Li1 -0.00005 -0.00145 -0.00139
Li2 -0.00002 -0.00020 -0.00067
Li3 0.00039 -0.00043 0.00155
Li4 -0.00015 -0.00192 0.00038
Li5 -0.01288 0.00080 -0.00089
Li6 0.00046 0.00001 0.00022
Li7 -0.00027 0.00084 -0.00023
Li8 0.04267 -0.00283 0.00080
Na1 0.00021 0.00036 -0.00011
Na2 -0.00014 -0.00019 0.00061
Na3 -0.00025 -0.00042 0.00028
Na4 0.00007 -0.00066 0.00111
Na5 0.00021 0.00087 0.00036
Na6 0.00005 0.00077 -0.00108
Na7 -0.00021 0.00142 0.00210
Na8 0.00006 0.00079 -0.00002
P1 0.00005 -0.00043 0.00090
P2 0.00005 0.00348 0.00167
P3 0.00039 0.00157 -0.00120
P4 -0.00007 0.00065 0.00110
P5 0.00006 0.00076 -0.00007
P6 0.00039 -0.00032 -0.00123
P7 -0.00296 -0.00405 -0.00090
P8 0.00023 -0.00131 -0.00074
P9 0.00012 -0.00092 -0.00141
P10 -0.00019 -0.00294 -0.00150
P11 -0.00050 -0.00080 -0.00038
P12 -0.01543 0.00332 -0.00141
Cu1 0.00001 0.00100 0.00047
Cu2 0.00051 0.00333 0.00190
Cu3 0.00006 0.00027 0.00019
Cu4 -0.00035 -0.00005 -0.00115
Cu5 0.00220 -0.00107 -0.00063
Cu6 -0.00060 0.00009 0.00058
Cu7 0.00016 0.00156 -0.00139
Cu8 -0.00093 0.00170 0.00004
Cu9 -0.00032 0.00006 -0.00065
Cu10 -0.01148 -0.00126 0.00279
In1 0.00005 -0.00111 -0.00175
In2 -0.00025 -0.00336 -0.00059
In3 0.00088 -0.00052 -0.00022
In4 -0.00035 -0.00122 0.00181
In5 -0.00035 -0.00041 0.00211
In6 -0.00007 0.00264 -0.00041
In7 -0.00011 0.00109 0.00024
In8 -0.00097 0.00147 -0.00123
In9 0.00004 -0.00193 0.00192
In10 -0.00047 0.00096 -0.00189

Li8 moved by -0.00015 0.01500 0.00001
Li1 -0.00006 -0.00131 -0.00131
Li2 0.00004 0.00008 -0.00060
Li3 -0.00004 0.00427 0.00203
Li4 -0.00012 -0.00191 0.00032
Li5 -0.00007 -0.00318 -0.00173
Li6 0.00047 -0.00005 0.00055
Li7 -0.00027 0.00077 -0.00016
Li8 0.00417 -0.03194 0.01115
Na1 0.00022 0.00036 -0.00002
Na2 -0.00016 -0.00023 0.00095
Na3 -0.00025 -0.00047 0.00026
Na4 0.00017 -0.00016 0.00104
Na5 0.00022 0.00081 0.00029
Na6 -0.00002 0.00077 -0.00169
Na7 -0.00021 0.00142 0.00208
Na8 -0.00025 0.00361 -0.00421
P1 0.00059 -0.00073 0.00151
P2 0.00005 0.00296 0.00138
P3 0.00029 0.00108 -0.00075
P4 -0.00005 0.00053 0.00109
P5 0.00009 0.00084 0.00021
P6 0.00044 -0.00021 -0.00079
P7 0.00035 0.00575 -0.00905
P8 0.00031 -0.00086 -0.00060
P9 0.00016 -0.00067 -0.00141
P10 0.00003 -0.00268 -0.00197
P11 -0.00001 -0.00042 -0.00065
P12 -0.00550 0.00827 -0.00280
Cu1 -0.00002 0.00075 0.00022
Cu2 -0.00011 0.00305 0.00355
Cu3 0.00005 0.00030 0.00019
Cu4 -0.00031 -0.00066 -0.00128
Cu5 0.00160 0.00797 0.00216
Cu6 -0.00045 0.00027 0.00212
Cu7 0.00021 0.00192 -0.00168
Cu8 -0.00066 0.00032 -0.00060
Cu9 -0.00014 0.00013 -0.00041
Cu10 0.00011 -0.00285 0.00066
In1 0.00001 -0.00038 -0.00191
In2 -0.00022 -0.00300 -0.00032
In3 0.00030 0.00147 -0.00099
In4 -0.00031 -0.00135 0.00173
In5 -0.00031 0.00022 0.00175
In6 0.00006 0.00241 -0.00070
In7 -0.00007 0.00111 0.00022
In8 -0.00027 0.00189 0.00051
In9 0.00027 -0.00151 0.00107
In10 -0.00037 0.00126 -0.00138

Li8 moved by 0.00015 -0.01500 -0.00001
Li1 -0.00005 -0.00161 -0.00147
Li2 -0.00004 -0.00046 -0.00075
Li3 -0.00020 -0.00519 0.00107
Li4 -0.00013 -0.00197 0.00041
Li5 0.00031 0.00424 0.00254
Li6 0.00039 0.00012 -0.00009
Li7 -0.00028 0.00092 -0.00030
Li8 -0.00311 0.03323 -0.01203
Na1 0.00022 0.00036 -0.00020
Na2 -0.00013 -0.00015 0.00028
Na3 -0.00025 -0.00038 0.00032
Na4 0.00017 -0.00115 0.00118
Na5 0.00022 0.00093 0.00044
Na6 -0.00002 0.00072 -0.00046
Na7 -0.00021 0.00143 0.00210
Na8 0.00001 -0.00195 0.00405
P1 -0.00028 0.00000 0.00043
P2 0.00003 0.00402 0.00197
P3 0.00027 0.00212 -0.00159
P4 -0.00008 0.00084 0.00108
P5 0.00006 0.00065 -0.00043
P6 0.00036 -0.00030 -0.00164
P7 0.00004 -0.01400 0.00743
P8 0.00044 -0.00188 -0.00098
P9 0.00018 -0.00119 -0.00141
P10 -0.00001 -0.00316 -0.00098
P11 -0.00008 -0.00106 0.00004
P12 0.00522 -0.01062 -0.00016
Cu1 0.00000 0.00125 0.00071
Cu2 -0.00008 0.00379 0.00022
Cu3 0.00006 0.00023 0.00019
Cu4 -0.00059 0.00068 -0.00102
Cu5 0.00071 -0.00820 -0.00274
Cu6 -0.00113 0.00007 -0.00069
Cu7 -0.00019 0.00127 -0.00123
Cu8 -0.00074 0.00321 0.00054
Cu9 -0.00012 -0.00002 -0.00092
Cu10 -0.00011 0.00042 0.00391
In1 0.00014 -0.00186 -0.00165
In2 -0.00025 -0.00374 -0.00083
In3 0.00006 -0.00271 0.00066
In4 -0.00030 -0.00114 0.00192
In5 -0.00022 -0.00128 0.00254
In6 0.00003 0.00304 -0.00007
In7 -0.00007 0.00111 0.00031
In8 -0.00019 0.00117 -0.00293
In9 0.00023 -0.00234 0.00266
In10 -0.00031 0.00054 -0.00242

Li8 moved by -0.00002 -0.00003 0.01500
Li1 -0.00005 -0.00139 -0.00138
Li2 -0.00003 -0.00029 -0.00057
Li3 -0.00011 0.00053 0.00041
Li4 -0.00013 -0.00143 0.00067
Li5 0.00150 -0.00148 0.00944
Li6 0.00040 0.00017 0.00023
Li7 -0.00027 0.00069 -0.00010
Li8 -0.00037 0.01287 -0.04015
Na1 0.00021 0.00037 -0.00011
Na2 -0.00014 -0.00008 0.00051
Na3 -0.00025 -0.00043 0.00031
Na4 0.00017 -0.00114 0.00135
Na5 0.00021 0.00084 0.00079
Na6 -0.00003 0.00058 -0.00038
Na7 -0.00021 0.00137 0.00242
Na8 -0.00006 -0.00295 0.00249
P1 -0.00021 0.00084 0.00174
P2 0.00006 0.00365 0.00162
P3 0.00028 0.00161 -0.00191
P4 -0.00006 0.00038 0.00099
P5 0.00006 0.00103 0.00046
P6 0.00043 -0.00048 -0.00073
P7 0.00013 -0.01195 0.00940
P8 0.00033 -0.00144 -0.00034
P9 0.00017 -0.00106 -0.00170
P10 0.00000 -0.00291 -0.00188
P11 -0.00005 -0.00237 -0.00224
P12 -0.00015 -0.00315 0.00096
Cu1 0.00001 0.00113 0.00066
Cu2 -0.00007 0.00389 0.00101
Cu3 0.00006 0.00029 0.00016
Cu4 -0.00047 -0.00023 -0.00111
Cu5 0.00147 0.00269 0.00034
Cu6 -0.00054 -0.00053 0.00017
Cu7 0.00007 0.00121 -0.00146
Cu8 -0.00069 0.00283 -0.00012
Cu9 -0.00014 -0.00007 -0.00091
Cu10 -0.00062 -0.00327 0.01100
In1 0.00006 -0.00147 -0.00149
In2 -0.00024 -0.00333 -0.00062
In3 0.00017 -0.00023 0.00017
In4 -0.00030 -0.00111 0.00146
In5 -0.00029 -0.00001 0.00199
In6 0.00007 0.00218 -0.00058
In7 -0.00007 0.00088 0.00088
In8 -0.00029 0.00336 0.00533
In9 0.00023 -0.00238 0.00311
In10 -0.00032 0.00180 -0.00230

Li8 moved by 0.00002 0.00003 -0.01500
Li1 -0.00006 -0.00153 -0.00140
Li2 0.00002 -0.00009 -0.00078
Li3 -0.00013 -0.00127 0.00269
Li4 -0.00012 -0.00245 0.00007
Li5 -0.00123 0.00244 -0.00847
Li6 0.00046 -0.00009 0.00023
Li7 -0.00028 0.00100 -0.00036
Li8 0.00119 -0.01050 0.03991
Na1 0.00022 0.00035 -0.00011
Na2 -0.00015 -0.00029 0.00073
Na3 -0.00025 -0.00041 0.00027
Na4 0.00017 -0.00016 0.00086
Na5 0.00022 0.00090 -0.00006
Na6 -0.00002 0.00090 -0.00177
Na7 -0.00021 0.00149 0.00176
Na8 -0.00018 0.00464 -0.00261
P1 0.00052 -0.00158 0.00019
P2 0.00002 0.00333 0.00172
P3 0.00028 0.00159 -0.00044
P4 -0.00007 0.00099 0.00117
P5 0.00009 0.00047 -0.00067
P6 0.00037 -0.00001 -0.00169
P7 0.00027 0.00357 -0.01108
P8 0.00042 -0.00130 -0.00122
P9 0.00017 -0.00080 -0.00113
P10 0.00003 -0.00293 -0.00109
P11 -0.00004 0.00090 0.00164
P12 0.00012 0.00024 -0.00392
Cu1 -0.00003 0.00086 0.00027
Cu2 -0.00012 0.00294 0.00278
Cu3 0.00006 0.00024 0.00023
Cu4 -0.00043 0.00025 -0.00120
Cu5 0.00080 -0.00335 -0.00104
Cu6 -0.00104 0.00084 0.00123
Cu7 -0.00006 0.00198 -0.00145
Cu8 -0.00072 0.00069 0.00009
Cu9 -0.00012 0.00017 -0.00041
Cu10 0.00064 0.00092 -0.00677
In1 0.00009 -0.00077 -0.00206
In2 -0.00023 -0.00341 -0.00053
In3 0.00020 -0.00103 -0.00049
In4 -0.00032 -0.00138 0.00218
In5 -0.00025 -0.00105 0.00230
In6 0.00002 0.00327 -0.00020
In7 -0.00007 0.00133 -0.00034
In8 -0.00018 -0.00044 -0.00810
In9 0.00027 -0.00145 0.00059
In10 -0.00036 0.00000 -0.00150

Na1 moved by 0.01500 -0.00001 0.00000
Li1 -0.00012 -0.00146 -0.00139
Li2 -0.00082 -0.00015 -0.00053
Li3 -0.00013 -0.00038 0.00155
Li4 -0.00021 -0.00194 0.00036
Li5 0.00013 0.00050 0.00046
Li6 0.00046 0.00003 0.00022
Li7 -0.00019 0.00085 -0.00022
Li8 0.00044 0.00085 -0.00017
Na1 -0.02824 -0.00057 0.00129
Na2 0.00358 -0.00025 0.00057
Na3 0.00233 -0.00026 0.00006
Na4 0.00012 -0.00067 0.00111
Na5 0.00020 0.00086 0.00036
Na6 -0.00002 0.00075 -0.00108
Na7 -0.00021 0.00143 0.00209
Na8 -0.00012 0.00081 -0.00004
P1 0.00022 -0.00040 0.00092
P2 0.01078 0.00390 0.00038
P3 -0.00050 0.00161 -0.00118
P4 0.00459 0.00076 0.00115
P5 -0.00002 0.00075 -0.00011
P6 0.00045 -0.00026 -0.00122
P7 0.00024 -0.00392 -0.00107
P8 0.00053 -0.00135 -0.00077
P9 0.00223 -0.00102 -0.00142
P10 0.00027 -0.00290 -0.00150
P11 0.00000 -0.00074 -0.00031
P12 -0.00004 -0.00139 -0.00149
Cu1 -0.00008 0.00100 0.00046
Cu2 -0.00010 0.00342 0.00189
Cu3 -0.00099 0.00027 0.00019
Cu4 -0.00051 0.00001 -0.00116
Cu5 0.00114 -0.00032 -0.00031
Cu6 -0.00080 0.00016 0.00072
Cu7 0.00003 0.00159 -0.00145
Cu8 -0.00074 0.00176 -0.00002
Cu9 -0.00018 0.00005 -0.00066
Cu10 0.00000 -0.00120 0.00222
In1 -0.00019 -0.00110 -0.00175
In2 0.00784 -0.00304 -0.00062
In3 0.00017 -0.00062 -0.00017
In4 -0.00029 -0.00124 0.00183
In5 -0.00026 -0.00053 0.00215
In6 0.00006 0.00272 -0.00039
In7 -0.00073 0.00117 0.00025
In8 -0.00024 0.00153 -0.00121
In9 0.00025 -0.00192 0.00186
In10 -0.00036 0.00090 -0.00190

Na1 moved by -0.01500 0.00001 0.00000
Li1 0.00002 -0.00146 -0.00139
Li2 0.00081 -0.00022 -0.00076
Li3 -0.00011 -0.00038 0.00155
Li4 -0.00004 -0.00194 0.00037
Li5 0.00012 0.00051 0.00046
Li6 0.00041 0.00004 0.00024
Li7 -0.00036 0.00085 -0.00025
Li8 0.00044 0.00085 -0.00017
Na1 0.02866 0.00078 -0.00118
Na2 -0.00387 -0.00021 0.00059
Na3 -0.00283 -0.00063 0.00059
Na4 0.00022 -0.00064 0.00110
Na5 0.00023 0.00088 0.00036
Na6 -0.00002 0.00075 -0.00108
Na7 -0.00021 0.00143 0.00209
Na8 -0.00012 0.00081 -0.00004
P1 0.00009 -0.00035 0.00100
P2 -0.01069 0.00327 0.00238
P3 0.00106 0.00160 -0.00118
P4 -0.00471 0.00076 0.00130
P5 0.00017 0.00075 -0.00011
P6 0.00035 -0.00025 -0.00121
P7 0.00017 -0.00394 -0.00107
P8 0.00021 -0.00138 -0.00080
P9 -0.00188 -0.00080 -0.00141
P10 -0.00024 -0.00294 -0.00145
P11 -0.00008 -0.00074 -0.00030
P12 -0.00004 -0.00140 -0.00147
Cu1 0.00006 0.00100 0.00047
Cu2 -0.00009 0.00342 0.00189
Cu3 0.00111 0.00025 0.00013
Cu4 -0.00039 0.00000 -0.00115
Cu5 0.00113 -0.00033 -0.00035
Cu6 -0.00079 0.00017 0.00071
Cu7 -0.00001 0.00159 -0.00146
Cu8 -0.00067 0.00176 -0.00002
Cu9 -0.00008 0.00005 -0.00067
Cu10 0.00000 -0.00120 0.00222
In1 0.00034 -0.00114 -0.00180
In2 -0.00831 -0.00344 -0.00056
In3 0.00019 -0.00063 -0.00016
In4 -0.00032 -0.00125 0.00183
In5 -0.00027 -0.00053 0.00214
In6 0.00002 0.00272 -0.00039
In7 0.00059 0.00104 0.00026
In8 -0.00023 0.00153 -0.00121
In9 0.00025 -0.00192 0.00185
In10 -0.00032 0.00090 -0.00190

Na1 moved by -0.00015 0.01500 0.00001
Li1 -0.00005 -0.00154 -0.00061
Li2 0.00000 -0.00189 0.00125
Li3 -0.00012 -0.00035 0.00149
Li4 -0.00013 -0.00041 0.00224
Li5 0.00012 0.00063 0.00084
Li6 0.00047 0.00027 0.00130
Li7 -0.00027 0.00112 -0.00142
Li8 0.00044 0.00085 -0.00016
Na1 -0.00018 -0.02589 -0.00240
Na2 -0.00020 0.00401 0.00626
Na3 -0.00009 0.00047 -0.00463
Na4 0.00017 -0.00026 0.00005
Na5 0.00022 0.00222 0.00053
Na6 -0.00002 0.00143 -0.00186
Na7 -0.00021 0.00200 0.00304
Na8 -0.00011 0.00067 -0.00003
P1 0.00024 -0.00070 0.00020
P2 0.00021 0.00784 -0.00131
P3 0.00029 -0.00098 -0.00095
P4 -0.00017 0.00453 0.00388
P5 0.00006 0.00154 -0.00004
P6 0.00040 -0.00034 -0.00131
P7 0.00021 -0.00433 -0.00107
P8 0.00039 -0.00253 -0.00139
P9 0.00018 -0.00067 -0.00193
P10 0.00006 -0.00433 -0.00049
P11 -0.00003 -0.00125 -0.00031
P12 -0.00006 -0.00130 -0.00174
Cu1 -0.00002 0.00105 0.00052
Cu2 -0.00010 0.00339 0.00192
Cu3 0.00009 -0.00094 0.00215
Cu4 -0.00048 0.00010 -0.00093
Cu5 0.00115 -0.00015 -0.00025
Cu6 -0.00077 0.00011 0.00063
Cu7 -0.00006 0.00170 -0.00134
Cu8 -0.00070 0.00168 0.00002
Cu9 -0.00014 -0.00003 -0.00096
Cu10 -0.00001 -0.00113 0.00212
In1 0.00007 -0.00090 -0.00339
In2 -0.00008 0.00977 -0.00275
In3 0.00017 -0.00049 -0.00003
In4 -0.00031 -0.00122 0.00171
In5 -0.00027 -0.00036 0.00227
In6 0.00004 0.00250 -0.00040
In7 -0.00013 0.00416 0.00106
In8 -0.00024 0.00146 -0.00123
In9 0.00026 -0.00243 0.00130
In10 -0.00034 0.00096 -0.00187

Na1 moved by 0.00015 -0.01500 -0.00001
Li1 -0.00005 -0.00138 -0.00217
Li2 -0.00001 0.00154 -0.00255
Li3 -0.00012 -0.00041 0.00162
Li4 -0.00012 -0.00345 -0.00146
Li5 0.00013 0.00037 0.00008
Li6 0.00040 -0.00021 -0.00084
Li7 -0.00028 0.00058 0.00095
Li8 0.00044 0.00084 -0.00018
Na1 0.00060 0.02679 0.00211
Na2 -0.00009 -0.00441 -0.00510
Na3 -0.00041 -0.00130 0.00525
Na4 0.00017 -0.00106 0.00214
Na5 0.00022 -0.00047 0.00019
Na6 -0.00002 0.00008 -0.00030
Na7 -0.00021 0.00086 0.00116
Na8 -0.00013 0.00095 -0.00006
P1 0.00007 -0.00004 0.00173
P2 -0.00014 -0.00090 0.00465
P3 0.00027 0.00415 -0.00140
P4 0.00003 -0.00315 -0.00165
P5 0.00009 -0.00004 -0.00019
P6 0.00040 -0.00017 -0.00113
P7 0.00021 -0.00353 -0.00107
P8 0.00035 -0.00020 -0.00017
P9 0.00017 -0.00156 -0.00083
P10 -0.00003 -0.00152 -0.00248
P11 -0.00006 -0.00022 -0.00029
P12 -0.00002 -0.00149 -0.00121
Cu1 -0.00001 0.00095 0.00040
Cu2 -0.00009 0.00345 0.00186
Cu3 0.00003 0.00145 -0.00184
Cu4 -0.00043 -0.00009 -0.00138
Cu5 0.00112 -0.00051 -0.00041
Cu6 -0.00082 0.00022 0.00080
Cu7 0.00008 0.00149 -0.00157
Cu8 -0.00070 0.00184 -0.00006
Cu9 -0.00012 0.00014 -0.00037
Cu10 0.00001 -0.00126 0.00233
In1 0.00008 -0.00133 -0.00015
In2 -0.00038 -0.01626 0.00155
In3 0.00019 -0.00075 -0.00029
In4 -0.00031 -0.00126 0.00194
In5 -0.00026 -0.00070 0.00201
In6 0.00005 0.00294 -0.00038
In7 -0.00001 -0.00198 -0.00054
In8 -0.00023 0.00160 -0.00120
In9 0.00024 -0.00141 0.00242
In10 -0.00034 0.00084 -0.00194

Na1 moved by -0.00002 -0.00003 0.01500
Li1 -0.00006 -0.00176 0.00013
Li2 0.00009 0.00168 0.01063
Li3 -0.00012 -0.00052 0.00158
Li4 -0.00014 0.00031 0.00076
Li5 0.00012 0.00051 0.00034
Li6 0.00042 0.00035 -0.00011
Li7 -0.00027 0.00068 -0.00016
Li8 0.00045 0.00094 -0.00017
Na1 0.00148 -0.00195 -0.04519
Na2 -0.00020 0.00492 0.00173
Na3 -0.00047 -0.00451 0.00348
Na4 0.00017 -0.00224 0.00217
Na5 0.00022 0.00066 0.00049
Na6 -0.00002 0.00044 -0.00105
Na7 -0.00021 0.00194 0.00184
Na8 -0.00011 0.00071 0.00006
P1 0.00024 -0.00165 -0.00047
P2 -0.00087 0.00218 0.01183
P3 0.00028 0.00192 0.00125
P4 -0.00010 0.00173 0.00694
P5 0.00010 0.00039 -0.00069
P6 0.00041 -0.00014 -0.00240
P7 0.00020 -0.00370 -0.00089
P8 0.00037 -0.00114 -0.00053
P9 0.00015 -0.00116 -0.00008
P10 0.00002 -0.00299 -0.00158
P11 -0.00004 -0.00117 -0.00088
P12 -0.00018 -0.00151 -0.00196
Cu1 -0.00001 0.00106 0.00018
Cu2 -0.00010 0.00346 0.00170
Cu3 0.00005 0.00212 0.01526
Cu4 -0.00048 -0.00019 -0.00156
Cu5 0.00112 -0.00022 -0.00015
Cu6 -0.00074 0.00030 0.00065
Cu7 0.00000 0.00144 -0.00144
Cu8 -0.00071 0.00176 -0.00005
Cu9 -0.00013 0.00012 -0.00071
Cu10 -0.00002 -0.00114 0.00222
In1 0.00006 -0.00021 0.00168
In2 -0.00028 -0.00528 -0.00971
In3 0.00018 -0.00058 0.00009
In4 -0.00032 -0.00101 0.00196
In5 -0.00025 -0.00010 0.00323
In6 0.00001 0.00203 -0.00036
In7 -0.00005 0.00098 0.00092
In8 -0.00022 0.00140 -0.00104
In9 0.00027 -0.00190 0.00162
In10 -0.00034 0.00109 -0.00155

Na1 moved by 0.00002 0.00003 -0.01500
Li1 -0.00005 -0.00116 -0.00290
Li2 -0.00010 -0.00209 -0.01229
Li3 -0.00012 -0.00024 0.00153
Li4 -0.00011 -0.00417 -0.00001
Li5 0.00013 0.00050 0.00058
Li6 0.00044 -0.00028 0.00058
Li7 -0.00028 0.00101 -0.00031
Li8 0.00044 0.00075 -0.00017
Na1 -0.00109 0.00235 0.04480
Na2 -0.00009 -0.00532 -0.00046
Na3 -0.00003 0.00361 -0.00289
Na4 0.00017 0.00094 0.00002
Na5 0.00022 0.00108 0.00023
Na6 -0.00002 0.00107 -0.00111
Na7 -0.00021 0.00091 0.00234
Na8 -0.00012 0.00091 -0.00014
P1 0.00008 0.00093 0.00242
P2 0.00099 0.00497 -0.00901
P3 0.00028 0.00128 -0.00361
P4 -0.00003 -0.00018 -0.00452
P5 0.00005 0.00108 0.00046
P6 0.00040 -0.00037 -0.00004
P7 0.00021 -0.00416 -0.00125
P8 0.00037 -0.00159 -0.00103
P9 0.00019 -0.00068 -0.00275
P10 0.00001 -0.00286 -0.00137
P11 -0.00005 -0.00031 0.00028
P12 0.00010 -0.00128 -0.00100
Cu1 -0.00001 0.00094 0.00074
Cu2 -0.00010 0.00339 0.00209
Cu3 0.00007 -0.00146 -0.01421
Cu4 -0.00043 0.00020 -0.00075
Cu5 0.00115 -0.00044 -0.00051
Cu6 -0.00084 0.00004 0.00078
Cu7 0.00002 0.00175 -0.00147
Cu8 -0.00070 0.00176 0.00000
Cu9 -0.00013 -0.00001 -0.00062
Cu10 0.00002 -0.00126 0.00222
In1 0.00009 -0.00201 -0.00523
In2 -0.00019 -0.00156 0.00859
In3 0.00019 -0.00067 -0.00042
In4 -0.00030 -0.00147 0.00170
In5 -0.00028 -0.00095 0.00106
In6 0.00007 0.00341 -0.00042
In7 -0.00009 0.00124 -0.00040
In8 -0.00025 0.00165 -0.00139
In9 0.00023 -0.00194 0.00210
In10 -0.00034 0.00071 -0.00225

Na2 moved by 0.01500 -0.00001 0.00000
Li1 -0.00005 -0.00146 -0.00139
Li2 0.00585 -0.00008 -0.00093
Li3 -0.00012 -0.00038 0.00155
Li4 -0.00013 -0.00194 0.00037
Li5 0.00011 0.00049 0.00046
Li6 0.00604 0.00197 0.00033
Li7 -0.00041 0.00084 -0.00020
Li8 0.00044 0.00083 -0.00016
Na1 0.00394 0.00038 -0.00012
Na2 -0.02977 -0.00185 0.00833
Na3 -0.00039 -0.00040 0.00037
Na4 0.00014 -0.00066 0.00111
Na5 0.00023 0.00086 0.00036
Na6 -0.00001 0.00074 -0.00108
Na7 -0.00021 0.00142 0.00209
Na8 -0.00011 0.00082 -0.00005
P1 0.01030 -0.00152 -0.00502
P2 0.00086 0.00333 0.00169
P3 0.00050 0.00161 -0.00117
P4 0.00000 0.00068 0.00108
P5 0.00007 0.00074 -0.00010
P6 0.00038 -0.00028 -0.00121
P7 0.00023 -0.00392 -0.00107
P8 0.00053 -0.00148 -0.00080
P9 0.00606 0.00074 -0.00404
P10 -0.00018 -0.00291 -0.00150
P11 -0.00006 -0.00072 -0.00031
P12 -0.00011 -0.00138 -0.00144
Cu1 0.00000 0.00102 0.00045
Cu2 -0.00010 0.00343 0.00190
Cu3 0.00006 0.00026 0.00019
Cu4 -0.00063 0.00002 -0.00121
Cu5 0.00103 -0.00025 -0.00024
Cu6 -0.00064 0.00007 0.00071
Cu7 -0.00124 0.00159 -0.00085
Cu8 -0.00069 0.00175 -0.00001
Cu9 -0.00012 0.00005 -0.00067
Cu10 -0.00004 -0.00122 0.00224
In1 0.00011 -0.00115 -0.00177
In2 -0.00005 -0.00338 -0.00060
In3 0.00021 -0.00058 -0.00013
In4 -0.00033 -0.00125 0.00182
In5 -0.00026 -0.00053 0.00214
In6 0.00005 0.00272 -0.00039
In7 -0.00116 0.00047 0.00052
In8 -0.00023 0.00152 -0.00121
In9 0.00024 -0.00190 0.00187
In10 -0.00034 0.00090 -0.00189

Na2 moved by -0.01500 0.00001 0.00000
Li1 -0.00006 -0.00146 -0.00139
Li2 -0.00586 -0.00017 -0.00057
Li3 -0.00012 -0.00037 0.00155
Li4 -0.00012 -0.00194 0.00037
Li5 0.00014 0.00052 0.00046
Li6 -0.00516 -0.00206 0.00010
Li7 -0.00014 0.00086 -0.00027
Li8 0.00045 0.00086 -0.00017
Na1 -0.00351 0.00042 -0.00002
Na2 0.02945 0.00180 -0.00690
Na3 -0.00010 -0.00045 0.00019
Na4 0.00020 -0.00065 0.00110
Na5 0.00020 0.00088 0.00036
Na6 -0.00003 0.00076 -0.00108
Na7 -0.00020 0.00143 0.00210
Na8 -0.00012 0.00080 -0.00003
P1 -0.00995 0.00064 0.00643
P2 -0.00077 0.00354 0.00168
P3 0.00006 0.00159 -0.00118
P4 -0.00013 0.00070 0.00109
P5 0.00009 0.00075 -0.00011
P6 0.00043 -0.00023 -0.00122
P7 0.00018 -0.00394 -0.00107
P8 0.00022 -0.00126 -0.00076
P9 -0.00576 -0.00281 0.00159
P10 0.00020 -0.00293 -0.00145
P11 -0.00002 -0.00076 -0.00029
P12 0.00003 -0.00141 -0.00152
Cu1 -0.00003 0.00098 0.00047
Cu2 -0.00009 0.00342 0.00189
Cu3 0.00006 0.00027 0.00019
Cu4 -0.00027 -0.00001 -0.00110
Cu5 0.00124 -0.00041 -0.00042
Cu6 -0.00096 0.00027 0.00073
Cu7 0.00128 0.00160 -0.00200
Cu8 -0.00071 0.00177 -0.00004
Cu9 -0.00014 0.00005 -0.00067
Cu10 0.00005 -0.00118 0.00221
In1 0.00004 -0.00109 -0.00179
In2 -0.00042 -0.00337 -0.00055
In3 0.00015 -0.00067 -0.00020
In4 -0.00029 -0.00124 0.00184
In5 -0.00027 -0.00053 0.00215
In6 0.00004 0.00273 -0.00038
In7 0.00101 0.00182 -0.00004
In8 -0.00024 0.00153 -0.00121
In9 0.00026 -0.00195 0.00185
In10 -0.00034 0.00090 -0.00192

Na2 moved by -0.00015 0.01500 0.00001
Li1 -0.00005 -0.00160 -0.00104
Li2 0.00016 0.00313 -0.00710
Li3 -0.00012 -0.00022 0.00152
Li4 -0.00012 -0.00182 0.00062
Li5 0.00013 0.00077 0.00107
Li6 0.00259 0.00744 0.00203
Li7 -0.00025 0.00130 -0.00064
Li8 0.00045 0.00081 -0.00006
Na1 0.00016 0.00459 0.00505
Na2 -0.00166 -0.04339 0.00791
Na3 -0.00023 -0.00162 0.00058
Na4 0.00017 0.00041 0.00028
Na5 0.00021 0.00159 -0.00007
Na6 -0.00001 0.00174 -0.00140
Na7 -0.00021 0.00176 0.00249
Na8 -0.00011 0.00075 -0.00003
P1 -0.00153 0.00294 0.00426
P2 -0.00006 0.01805 0.00108
P3 0.00029 -0.00003 -0.00211
P4 -0.00006 0.00044 -0.00011
P5 0.00006 0.00104 0.00012
P6 0.00041 -0.00021 -0.00033
P7 0.00023 -0.00442 -0.00143
P8 0.00069 -0.00423 -0.00055
P9 0.00156 0.00216 -0.00333
P10 0.00004 -0.00338 -0.00060
P11 -0.00003 -0.00112 -0.00045
P12 0.00006 -0.00113 -0.00134
Cu1 -0.00001 0.00093 0.00077
Cu2 -0.00011 0.00335 0.00198
Cu3 0.00006 0.00009 0.00019
Cu4 -0.00053 0.00005 -0.00100
Cu5 0.00110 -0.00014 -0.00041
Cu6 -0.00100 0.00079 0.00174
Cu7 -0.00014 0.00091 -0.00114
Cu8 -0.00074 0.00155 0.00026
Cu9 -0.00014 0.00000 -0.00072
Cu10 0.00000 -0.00112 0.00215
In1 0.00005 -0.00229 -0.00542
In2 -0.00022 -0.00220 0.00191
In3 0.00016 -0.00041 -0.00017
In4 -0.00031 -0.00151 0.00150
In5 -0.00026 -0.00054 0.00214
In6 0.00004 0.00265 -0.00032
In7 -0.00043 0.01178 -0.00878
In8 -0.00024 0.00155 -0.00114
In9 0.00025 -0.00219 0.00164
In10 -0.00034 0.00104 -0.00161

Na2 moved by 0.00015 -0.01500 -0.00001
Li1 -0.00005 -0.00132 -0.00174
Li2 -0.00017 -0.00349 0.00567
Li3 -0.00012 -0.00054 0.00158
Li4 -0.00012 -0.00205 0.00012
Li5 0.00012 0.00024 -0.00016
Li6 -0.00177 -0.00748 -0.00159
Li7 -0.00030 0.00040 0.00017
Li8 0.00044 0.00089 -0.00027
Na1 0.00027 -0.00384 -0.00520
Na2 0.00142 0.04218 -0.00678
Na3 -0.00027 0.00076 -0.00001
Na4 0.00017 -0.00172 0.00193
Na5 0.00022 0.00015 0.00080
Na6 -0.00003 -0.00024 -0.00076
Na7 -0.00021 0.00110 0.00169
Na8 -0.00013 0.00086 -0.00005
P1 0.00182 -0.00363 -0.00229
P2 0.00014 -0.01003 0.00210
P3 0.00027 0.00323 -0.00024
P4 -0.00007 0.00092 0.00226
P5 0.00009 0.00045 -0.00033
P6 0.00039 -0.00030 -0.00211
P7 0.00018 -0.00343 -0.00070
P8 0.00005 0.00155 -0.00102
P9 -0.00123 -0.00402 0.00053
P10 -0.00002 -0.00247 -0.00235
P11 -0.00005 -0.00036 -0.00015
P12 -0.00014 -0.00167 -0.00162
Cu1 -0.00001 0.00107 0.00016
Cu2 -0.00009 0.00350 0.00180
Cu3 0.00006 0.00043 0.00020
Cu4 -0.00038 -0.00004 -0.00131
Cu5 0.00117 -0.00051 -0.00025
Cu6 -0.00057 -0.00049 -0.00036
Cu7 0.00016 0.00228 -0.00169
Cu8 -0.00067 0.00196 -0.00031
Cu9 -0.00013 0.00010 -0.00062
Cu10 0.00001 -0.00128 0.00229
In1 0.00010 0.00006 0.00184
In2 -0.00025 -0.00452 -0.00309
In3 0.00020 -0.00083 -0.00015
In4 -0.00031 -0.00097 0.00215
In5 -0.00027 -0.00052 0.00215
In6 0.00005 0.00279 -0.00046
In7 0.00030 -0.00974 0.00958
In8 -0.00023 0.00151 -0.00129
In9 0.00025 -0.00166 0.00208
In10 -0.00034 0.00076 -0.00219

Na2 moved by -0.00002 -0.00003 0.01500
Li1 -0.00006 -0.00154 -0.00109
Li2 -0.00015 -0.00485 0.00086
Li3 -0.00012 -0.00047 0.00155
Li4 -0.00013 -0.00165 0.00025
Li5 0.00015 0.00067 -0.00010
Li6 0.00089 0.00126 -0.00281
Li7 -0.00032 0.00038 0.00133
Li8 0.00045 0.00118 -0.00028
Na1 0.00021 0.00604 0.00097
Na2 0.00748 0.00763 -0.04409
Na3 -0.00024 0.00043 0.00458
Na4 0.00017 -0.00064 0.00116
Na5 0.00022 0.00013 0.00016
Na6 -0.00002 0.00059 -0.00101
Na7 -0.00021 0.00130 0.00192
Na8 -0.00012 0.00076 0.00020
P1 -0.00489 0.00242 0.01097
P2 0.00003 0.00097 0.00486
P3 0.00027 0.00189 -0.00077
P4 -0.00004 -0.00061 0.00034
P5 0.00007 0.00059 -0.00054
P6 0.00042 0.00027 -0.00114
P7 0.00018 -0.00371 -0.00059
P8 0.00045 -0.00103 0.00050
P9 -0.00311 -0.00023 0.00774
P10 -0.00003 -0.00131 -0.00347
P11 -0.00004 -0.00073 -0.00131
P12 -0.00022 -0.00204 -0.00222
Cu1 0.00001 0.00112 0.00055
Cu2 -0.00007 0.00345 0.00193
Cu3 0.00005 0.00017 0.00028
Cu4 -0.00073 -0.00012 -0.00060
Cu5 0.00131 -0.00032 0.00025
Cu6 -0.00091 0.00200 0.00160
Cu7 0.00040 0.00174 0.01114
Cu8 -0.00069 0.00206 0.00019
Cu9 -0.00011 0.00014 -0.00043
Cu10 -0.00003 -0.00115 0.00231
In1 0.00012 -0.00282 -0.00201
In2 -0.00024 -0.00309 -0.00168
In3 0.00012 -0.00051 0.00118
In4 -0.00032 -0.00129 0.00167
In5 -0.00024 -0.00064 0.00307
In6 0.00002 0.00241 -0.00059
In7 0.00029 -0.01212 0.00286
In8 -0.00022 0.00153 -0.00095
In9 0.00025 -0.00138 0.00261
In10 -0.00033 0.00112 -0.00138

Na2 moved by 0.00002 0.00003 -0.01500
Li1 -0.00005 -0.00139 -0.00169
Li2 0.00015 0.00449 -0.00216
Li3 -0.00012 -0.00029 0.00155
Li4 -0.00012 -0.00222 0.00049
Li5 0.00010 0.00034 0.00102
Li6 -0.00001 -0.00112 0.00328
Li7 -0.00023 0.00131 -0.00180
Li8 0.00044 0.00051 -0.00006
Na1 0.00022 -0.00530 -0.00122
Na2 -0.00787 -0.00748 0.04595
Na3 -0.00025 -0.00128 -0.00391
Na4 0.00017 -0.00067 0.00105
Na5 0.00021 0.00161 0.00056
Na6 -0.00003 0.00091 -0.00114
Na7 -0.00021 0.00156 0.00226
Na8 -0.00012 0.00085 -0.00028
P1 0.00542 -0.00334 -0.00953
P2 0.00005 0.00597 -0.00148
P3 0.00029 0.00131 -0.00158
P4 -0.00008 0.00196 0.00181
P5 0.00008 0.00091 0.00032
P6 0.00038 -0.00078 -0.00129
P7 0.00023 -0.00415 -0.00155
P8 0.00030 -0.00170 -0.00207
P9 0.00332 -0.00183 -0.01023
P10 0.00006 -0.00454 0.00052
P11 -0.00004 -0.00075 0.00070
P12 0.00014 -0.00076 -0.00074
Cu1 -0.00003 0.00087 0.00037
Cu2 -0.00012 0.00340 0.00186
Cu3 0.00007 0.00035 0.00011
Cu4 -0.00018 0.00013 -0.00172
Cu5 0.00096 -0.00033 -0.00092
Cu6 -0.00067 -0.00170 -0.00020
Cu7 -0.00041 0.00141 -0.01462
Cu8 -0.00071 0.00146 -0.00024
Cu9 -0.00015 -0.00004 -0.00090
Cu10 0.00004 -0.00124 0.00213
In1 0.00002 0.00060 -0.00155
In2 -0.00023 -0.00366 0.00051
In3 0.00025 -0.00074 -0.00153
In4 -0.00029 -0.00120 0.00199
In5 -0.00030 -0.00041 0.00122
In6 0.00007 0.00304 -0.00019
In7 -0.00042 0.01420 -0.00229
In8 -0.00024 0.00153 -0.00147
In9 0.00025 -0.00247 0.00110
In10 -0.00035 0.00068 -0.00242

Na3 moved by 0.01500 -0.00001 0.00000
Li1 -0.00012 -0.00154 -0.00145
Li2 0.00000 -0.00019 -0.00068
Li3 -0.00012 -0.00038 0.00155
Li4 -0.00022 -0.00192 0.00036
Li5 0.00011 0.00050 0.00045
Li6 0.00030 0.00004 0.00021
Li7 0.00139 0.00101 -0.00023
Li8 0.00044 0.00085 -0.00017
Na1 0.00279 0.00057 -0.00035
Na2 -0.00029 -0.00017 0.00063
Na3 -0.02194 -0.00297 -0.00179
Na4 0.00017 -0.00065 0.00110
Na5 0.00022 0.00086 0.00036
Na6 -0.00003 0.00075 -0.00108
Na7 -0.00020 0.00142 0.00209
Na8 -0.00011 0.00081 -0.00004
P1 0.00019 -0.00038 0.00096
P2 0.00007 0.00349 0.00167
P3 0.00040 0.00161 -0.00118
P4 0.00079 0.00041 0.00111
P5 0.00402 0.00099 0.00082
P6 0.00038 -0.00026 -0.00122
P7 0.00019 -0.00392 -0.00106
P8 0.00014 -0.00135 -0.00078
P9 0.00980 0.00035 -0.00006
P10 -0.00019 -0.00293 -0.00147
P11 -0.00005 -0.00073 -0.00030
P12 -0.00004 -0.00140 -0.00148
Cu1 -0.00002 0.00100 0.00046
Cu2 -0.00010 0.00342 0.00189
Cu3 0.00590 0.00131 0.00050
Cu4 -0.00045 0.00000 -0.00115
Cu5 0.00113 -0.00033 -0.00033
Cu6 -0.00080 0.00017 0.00071
Cu7 0.00001 0.00159 -0.00145
Cu8 -0.00070 0.00176 -0.00002
Cu9 -0.00007 0.00005 -0.00066
Cu10 0.00000 -0.00120 0.00222
In1 0.00008 -0.00112 -0.00178
In2 -0.00017 -0.00338 -0.00056
In3 0.00016 -0.00061 -0.00015
In4 -0.00035 -0.00125 0.00183
In5 -0.00064 -0.00055 0.00213
In6 -0.00167 0.00288 -0.00061
In7 -0.00029 0.00089 0.00022
In8 -0.00025 0.00153 -0.00121
In9 0.00042 -0.00190 0.00187
In10 -0.00035 0.00090 -0.00191

Na3 moved by -0.01500 0.00001 0.00000
Li1 0.00001 -0.00140 -0.00135
Li2 0.00000 -0.00019 -0.00068
Li3 -0.00012 -0.00038 0.00155
Li4 -0.00003 -0.00195 0.00038
Li5 0.00013 0.00051 0.00047
Li6 0.00057 0.00003 0.00025
Li7 -0.00193 0.00063 -0.00024
Li8 0.00044 0.00084 -0.00017
Na1 -0.00237 0.00019 0.00007
Na2 0.00000 -0.00021 0.00062
Na3 0.02146 0.00221 0.00264
Na4 0.00017 -0.00065 0.00110
Na5 0.00021 0.00088 0.00036
Na6 -0.00002 0.00076 -0.00108
Na7 -0.00022 0.00144 0.00209
Na8 -0.00012 0.00081 -0.00004
P1 0.00013 -0.00036 0.00096
P2 0.00001 0.00349 0.00167
P3 0.00016 0.00159 -0.00117
P4 -0.00092 0.00089 0.00106
P5 -0.00386 0.00056 -0.00080
P6 0.00043 -0.00025 -0.00122
P7 0.00022 -0.00394 -0.00108
P8 0.00060 -0.00138 -0.00079
P9 -0.00949 -0.00262 -0.00322
P10 0.00021 -0.00291 -0.00148
P11 -0.00004 -0.00075 -0.00031
P12 -0.00004 -0.00139 -0.00148
Cu1 0.00000 0.00100 0.00046
Cu2 -0.00010 0.00342 0.00189
Cu3 -0.00578 -0.00050 -0.00003
Cu4 -0.00046 0.00001 -0.00116
Cu5 0.00114 -0.00033 -0.00033
Cu6 -0.00079 0.00017 0.00072
Cu7 0.00001 0.00159 -0.00146
Cu8 -0.00071 0.00176 -0.00002
Cu9 -0.00019 0.00005 -0.00067
Cu10 0.00000 -0.00120 0.00222
In1 0.00007 -0.00112 -0.00179
In2 -0.00030 -0.00337 -0.00060
In3 0.00020 -0.00064 -0.00017
In4 -0.00027 -0.00124 0.00183
In5 0.00011 -0.00051 0.00217
In6 0.00176 0.00260 -0.00024
In7 0.00015 0.00139 0.00030
In8 -0.00022 0.00153 -0.00121
In9 0.00009 -0.00193 0.00185
In10 -0.00034 0.00090 -0.00190

Na3 moved by -0.00015 0.01500 0.00001
Li1 -0.00007 0.00025 0.00216
Li2 -0.00001 -0.00051 -0.00073
Li3 -0.00012 -0.00027 0.00141
Li4 -0.00012 -0.00034 0.00055
Li5 0.00011 0.00058 0.00084
Li6 0.00048 0.00054 0.00112
Li7 -0.00011 0.00527 -0.00138
Li8 0.00044 0.00080 -0.00018
Na1 0.00037 0.00124 -0.00418
Na2 -0.00012 -0.00138 0.00148
Na3 -0.00263 -0.04086 -0.00450
Na4 0.00017 -0.00060 0.00079
Na5 0.00021 0.00159 0.00053
Na6 -0.00002 0.00123 -0.00145
Na7 -0.00021 0.00231 0.00249
Na8 -0.00009 0.00058 -0.00018
P1 0.00017 -0.00022 0.00060
P2 0.00004 0.00415 0.00339
P3 0.00028 0.00021 -0.00033
P4 -0.00019 0.01474 -0.00039
P5 0.00019 0.00164 0.00023
P6 0.00041 -0.00042 -0.00124
P7 0.00021 -0.00425 -0.00115
P8 0.00044 -0.00249 -0.00169
P9 0.00139 0.00276 0.00261
P10 0.00004 -0.00376 -0.00076
P11 -0.00003 -0.00179 -0.00081
P12 -0.00006 -0.00121 -0.00195
Cu1 -0.00001 0.00102 0.00057
Cu2 -0.00010 0.00341 0.00191
Cu3 0.00083 0.00715 0.00373
Cu4 -0.00048 0.00006 -0.00084
Cu5 0.00114 -0.00020 -0.00034
Cu6 -0.00077 0.00018 0.00075
Cu7 -0.00004 0.00162 -0.00164
Cu8 -0.00071 0.00164 -0.00005
Cu9 -0.00015 -0.00009 -0.00085
Cu10 0.00000 -0.00119 0.00217
In1 0.00007 -0.00137 -0.00256
In2 -0.00024 -0.00251 -0.00329
In3 0.00014 0.00002 0.00025
In4 -0.00031 -0.00130 0.00163
In5 -0.00025 0.00004 0.00280
In6 0.00018 0.00143 -0.00480
In7 -0.00021 0.00999 0.00424
In8 -0.00026 0.00145 -0.00108
In9 0.00027 -0.00240 0.00163
In10 -0.00032 0.00121 -0.00150

Na3 moved by 0.00015 -0.01500 -0.00001
Li1 -0.00003 -0.00315 -0.00489
Li2 0.00000 0.00012 -0.00062
Li3 -0.00012 -0.00048 0.00170
Li4 -0.00013 -0.00352 0.00018
Li5 0.00013 0.00043 0.00008
Li6 0.00039 -0.00048 -0.00066
Li7 -0.00045 -0.00366 0.00092
Li8 0.00044 0.00089 -0.00016
Na1 0.00006 -0.00053 0.00393
Na2 -0.00017 0.00100 -0.00023
Na3 0.00215 0.03896 0.00527
Na4 0.00017 -0.00070 0.00142
Na5 0.00022 0.00015 0.00019
Na6 -0.00002 0.00027 -0.00071
Na7 -0.00020 0.00054 0.00169
Na8 -0.00015 0.00104 0.00010
P1 0.00015 -0.00052 0.00132
P2 0.00004 0.00283 -0.00003
P3 0.00028 0.00298 -0.00203
P4 0.00005 -0.01243 0.00249
P5 -0.00003 -0.00015 -0.00045
P6 0.00039 -0.00009 -0.00119
P7 0.00020 -0.00361 -0.00099
P8 0.00031 -0.00025 0.00012
P9 -0.00108 -0.00467 -0.00556
P10 -0.00001 -0.00207 -0.00219
P11 -0.00006 0.00032 0.00020
P12 -0.00002 -0.00158 -0.00100
Cu1 -0.00001 0.00097 0.00035
Cu2 -0.00009 0.00344 0.00187
Cu3 -0.00069 -0.00640 -0.00323
Cu4 -0.00042 -0.00005 -0.00147
Cu5 0.00112 -0.00046 -0.00032
Cu6 -0.00082 0.00015 0.00069
Cu7 0.00006 0.00157 -0.00126
Cu8 -0.00070 0.00187 0.00000
Cu9 -0.00012 0.00020 -0.00048
Cu10 0.00001 -0.00121 0.00227
In1 0.00008 -0.00087 -0.00100
In2 -0.00023 -0.00421 0.00215
In3 0.00023 -0.00127 -0.00057
In4 -0.00031 -0.00119 0.00203
In5 -0.00028 -0.00111 0.00147
In6 -0.00010 0.00408 0.00401
In7 0.00007 -0.00788 -0.00386
In8 -0.00021 0.00160 -0.00134
In9 0.00024 -0.00144 0.00209
In10 -0.00036 0.00059 -0.00230

Na3 moved by -0.00002 -0.00003 0.01500
Li1 -0.00008 0.00224 0.00005
Li2 0.00000 -0.00020 -0.00024
Li3 -0.00011 -0.00034 0.00165
Li4 -0.00013 -0.00192 0.00055
Li5 0.00010 0.00067 0.00101
Li6 0.00050 0.00012 0.00154
Li7 -0.00028 0.00006 -0.00234
Li8 0.00045 0.00082 -0.00015
Na1 -0.00005 -0.00456 0.00307
Na2 -0.00006 0.00009 0.00482
Na3 -0.00241 -0.00502 -0.03617
Na4 0.00017 -0.00080 0.00132
Na5 0.00021 0.00156 0.00038
Na6 -0.00002 0.00098 -0.00105
Na7 -0.00021 0.00151 0.00217
Na8 -0.00011 0.00049 0.00030
P1 0.00014 -0.00021 0.00023
P2 0.00003 0.00413 0.00012
P3 0.00028 0.00130 -0.00092
P4 -0.00004 0.00125 0.00309
P5 0.00086 0.00384 0.00253
P6 0.00041 -0.00045 -0.00181
P7 0.00021 -0.00422 -0.00147
P8 0.00041 -0.00271 -0.00203
P9 0.00181 0.00113 0.00684
P10 0.00002 -0.00394 -0.00001
P11 -0.00004 -0.00057 0.00067
P12 -0.00008 -0.00106 -0.00172
Cu1 -0.00001 0.00101 0.00061
Cu2 -0.00011 0.00342 0.00165
Cu3 0.00029 0.00276 -0.00005
Cu4 -0.00048 -0.00018 -0.00147
Cu5 0.00115 -0.00021 -0.00041
Cu6 -0.00076 0.00009 0.00070
Cu7 -0.00001 0.00152 -0.00169
Cu8 -0.00071 0.00161 -0.00010
Cu9 -0.00012 0.00003 -0.00095
Cu10 -0.00002 -0.00096 0.00204
In1 0.00008 -0.00088 -0.00096
In2 -0.00023 -0.00357 -0.00109
In3 0.00021 -0.00069 0.00013
In4 -0.00030 -0.00114 0.00149
In5 -0.00028 0.00032 0.00411
In6 -0.00025 -0.00542 0.01420
In7 -0.00022 0.00882 0.00232
In8 -0.00021 0.00137 -0.00123
In9 0.00030 -0.00286 0.00073
In10 -0.00036 0.00075 -0.00247

Na3 moved by 0.00002 0.00003 -0.01500
Li1 -0.00003 -0.00511 -0.00280
Li2 -0.00001 -0.00019 -0.00111
Li3 -0.00013 -0.00042 0.00145
Li4 -0.00012 -0.00197 0.00019
Li5 0.00014 0.00034 -0.00009
Li6 0.00037 -0.00006 -0.00108
Li7 -0.00026 0.00166 0.00186
Li8 0.00043 0.00088 -0.00019
Na1 0.00049 0.00534 -0.00330
Na2 -0.00023 -0.00049 -0.00367
Na3 0.00193 0.00455 0.03619
Na4 0.00017 -0.00050 0.00088
Na5 0.00022 0.00018 0.00034
Na6 -0.00003 0.00052 -0.00110
Na7 -0.00021 0.00134 0.00202
Na8 -0.00013 0.00113 -0.00038
P1 0.00017 -0.00053 0.00170
P2 0.00005 0.00284 0.00325
P3 0.00028 0.00190 -0.00144
P4 -0.00009 0.00005 -0.00090
P5 -0.00067 -0.00223 -0.00245
P6 0.00040 -0.00005 -0.00062
P7 0.00020 -0.00363 -0.00067
P8 0.00034 -0.00003 0.00046
P9 -0.00153 -0.00322 -0.00983
P10 0.00001 -0.00189 -0.00295
P11 -0.00005 -0.00090 -0.00127
P12 0.00000 -0.00173 -0.00124
Cu1 -0.00001 0.00098 0.00031
Cu2 -0.00008 0.00342 0.00213
Cu3 -0.00018 -0.00226 0.00039
Cu4 -0.00043 0.00019 -0.00084
Cu5 0.00112 -0.00045 -0.00025
Cu6 -0.00083 0.00024 0.00073
Cu7 0.00002 0.00167 -0.00121
Cu8 -0.00070 0.00190 0.00005
Cu9 -0.00014 0.00008 -0.00038
Cu10 0.00002 -0.00143 0.00240
In1 0.00007 -0.00137 -0.00261
In2 -0.00024 -0.00318 -0.00004
In3 0.00015 -0.00055 -0.00045
In4 -0.00031 -0.00135 0.00217
In5 -0.00025 -0.00139 0.00017
In6 0.00033 0.01066 -0.01445
In7 0.00008 -0.00664 -0.00183
In8 -0.00026 0.00168 -0.00119
In9 0.00021 -0.00099 0.00299
In10 -0.00032 0.00105 -0.00133

Na4 moved by 0.01500 -0.00001 0.00000
Li1 -0.00004 -0.00146 -0.00139
Li2 -0.00032 -0.00016 -0.00068
Li3 -0.00012 -0.00038 0.00156
Li4 -0.00001 -0.00194 0.00037
Li5 0.00008 0.00050 0.00046
Li6 0.00044 0.00003 0.00023
Li7 -0.00028 0.00085 -0.00023
Li8 0.00054 0.00084 -0.00016
Na1 0.00017 0.00036 -0.00011
Na2 -0.00018 -0.00018 0.00062
Na3 -0.00025 -0.00042 0.00029
Na4 -0.01650 -0.00042 0.00142
Na5 0.00025 0.00087 0.00036
Na6 0.00275 0.00078 -0.00107
Na7 -0.00027 0.00143 0.00209
Na8 -0.00012 0.00081 -0.00004
P1 0.00018 -0.00038 0.00097
P2 0.00309 0.00343 0.00168
P3 0.00175 0.00159 -0.00118
P4 0.00001 0.00068 0.00108
P5 0.00009 0.00075 -0.00011
P6 0.00246 -0.00026 -0.00136
P7 0.00109 -0.00393 -0.00107
P8 0.00039 -0.00136 -0.00078
P9 0.00014 -0.00093 -0.00141
P10 0.00001 -0.00292 -0.00148
P11 -0.00006 -0.00074 -0.00030
P12 -0.00001 -0.00139 -0.00148
Cu1 -0.00048 0.00102 0.00049
Cu2 0.00141 0.00344 0.00188
Cu3 0.00005 0.00026 0.00019
Cu4 -0.00058 0.00001 -0.00115
Cu5 0.00113 -0.00032 -0.00033
Cu6 -0.00077 0.00016 0.00071
Cu7 0.00004 0.00158 -0.00145
Cu8 -0.00068 0.00176 -0.00003
Cu9 -0.00013 0.00005 -0.00067
Cu10 0.00000 -0.00120 0.00222
In1 0.00323 -0.00136 -0.00194
In2 0.00264 -0.00337 -0.00065
In3 0.00017 -0.00062 -0.00017
In4 -0.00072 -0.00125 0.00184
In5 -0.00027 -0.00053 0.00215
In6 0.00003 0.00272 -0.00039
In7 -0.00005 0.00111 0.00026
In8 -0.00024 0.00153 -0.00121
In9 0.00025 -0.00192 0.00186
In10 -0.00032 0.00091 -0.00190

Na4 moved by -0.01500 0.00001 0.00000
Li1 -0.00007 -0.00146 -0.00139
Li2 0.00031 -0.00019 -0.00067
Li3 -0.00012 -0.00038 0.00156
Li4 -0.00024 -0.00194 0.00037
Li5 0.00017 0.00051 0.00046
Li6 0.00043 0.00004 0.00023
Li7 -0.00027 0.00085 -0.00023
Li8 0.00035 0.00085 -0.00017
Na1 0.00026 0.00036 -0.00012
Na2 -0.00011 -0.00019 0.00062
Na3 -0.00024 -0.00042 0.00029
Na4 0.01684 -0.00070 0.00074
Na5 0.00019 0.00087 0.00036
Na6 -0.00280 0.00080 -0.00106
Na7 -0.00014 0.00143 0.00209
Na8 -0.00012 0.00081 -0.00004
P1 0.00014 -0.00036 0.00095
P2 -0.00301 0.00330 0.00178
P3 -0.00119 0.00160 -0.00118
P4 -0.00013 0.00069 0.00107
P5 0.00006 0.00075 -0.00011
P6 -0.00165 -0.00025 -0.00120
P7 -0.00068 -0.00395 -0.00107
P8 0.00035 -0.00137 -0.00078
P9 0.00020 -0.00092 -0.00141
P10 0.00002 -0.00292 -0.00148
P11 -0.00002 -0.00073 -0.00030
P12 -0.00007 -0.00140 -0.00148
Cu1 0.00046 0.00099 0.00045
Cu2 -0.00160 0.00348 0.00185
Cu3 0.00007 0.00026 0.00019
Cu4 -0.00032 0.00001 -0.00116
Cu5 0.00114 -0.00034 -0.00033
Cu6 -0.00081 0.00018 0.00072
Cu7 -0.00002 0.00161 -0.00145
Cu8 -0.00073 0.00176 -0.00002
Cu9 -0.00013 0.00005 -0.00066
Cu10 0.00000 -0.00120 0.00222
In1 -0.00308 -0.00097 -0.00168
In2 -0.00311 -0.00340 -0.00039
In3 0.00019 -0.00063 -0.00016
In4 0.00010 -0.00124 0.00182
In5 -0.00026 -0.00053 0.00214
In6 0.00006 0.00272 -0.00039
In7 -0.00009 0.00111 0.00026
In8 -0.00023 0.00153 -0.00121
In9 0.00025 -0.00192 0.00186
In10 -0.00036 0.00090 -0.00190

Na4 moved by -0.00015 0.01500 0.00001
Li1 -0.00005 -0.00146 -0.00152
Li2 0.00003 0.00628 0.00025
Li3 -0.00013 -0.00096 0.00020
Li4 -0.00013 -0.00227 0.00065
Li5 0.00016 0.00144 0.00073
Li6 0.00041 0.00019 0.00023
Li7 -0.00027 0.00092 -0.00027
Li8 0.00045 0.00134 -0.00066
Na1 0.00020 0.00075 -0.00169
Na2 -0.00015 0.00088 0.00064
Na3 -0.00025 -0.00037 0.00014
Na4 0.00047 -0.02503 -0.00139
Na5 0.00022 0.00101 0.00069
Na6 -0.00007 0.00608 0.00224
Na7 -0.00021 0.00169 0.00219
Na8 -0.00012 0.00096 -0.00006
P1 0.00009 -0.00082 0.00031
P2 0.00010 0.00641 0.00097
P3 0.00025 0.00512 -0.00196
P4 -0.00007 0.00145 0.00162
P5 0.00010 0.00057 -0.00025
P6 0.00037 -0.00108 -0.00211
P7 0.00019 -0.00114 -0.00101
P8 0.00038 -0.00181 -0.00109
P9 0.00018 -0.00178 -0.00149
P10 0.00002 -0.00317 -0.00152
P11 -0.00004 -0.00060 -0.00043
P12 -0.00013 -0.00231 -0.00134
Cu1 0.00000 0.00187 0.00189
Cu2 -0.00010 0.00450 0.00053
Cu3 0.00006 0.00047 0.00027
Cu4 -0.00042 -0.00010 -0.00169
Cu5 0.00107 -0.00034 -0.00021
Cu6 -0.00077 0.00016 0.00062
Cu7 0.00007 0.00137 -0.00142
Cu8 -0.00069 0.00250 0.00071
Cu9 -0.00013 0.00001 -0.00073
Cu10 0.00000 -0.00131 0.00230
In1 -0.00012 0.00401 0.00467
In2 -0.00026 -0.00827 -0.00447
In3 0.00018 -0.00044 -0.00021
In4 -0.00031 -0.00062 0.00194
In5 -0.00027 -0.00058 0.00277
In6 0.00005 0.00258 -0.00028
In7 -0.00007 0.00146 0.00078
In8 -0.00024 0.00162 -0.00128
In9 0.00024 -0.00178 0.00176
In10 -0.00032 0.00063 -0.00203

Na4 moved by 0.00015 -0.01500 -0.00001
Li1 -0.00005 -0.00146 -0.00125
Li2 -0.00004 -0.00684 -0.00158
Li3 -0.00011 0.00019 0.00289
Li4 -0.00012 -0.00161 0.00009
Li5 0.00009 -0.00041 0.00019
Li6 0.00045 -0.00012 0.00023
Li7 -0.00028 0.00078 -0.00019
Li8 0.00044 0.00035 0.00032
Na1 0.00023 -0.00005 0.00148
Na2 -0.00014 -0.00125 0.00060
Na3 -0.00025 -0.00047 0.00044
Na4 -0.00014 0.02373 0.00366
Na5 0.00022 0.00073 0.00004
Na6 0.00002 -0.00452 -0.00434
Na7 -0.00021 0.00117 0.00199
Na8 -0.00011 0.00066 -0.00002
P1 0.00023 0.00007 0.00162
P2 -0.00002 0.00029 0.00251
P3 0.00031 -0.00189 -0.00036
P4 -0.00006 -0.00008 0.00054
P5 0.00006 0.00093 0.00003
P6 0.00044 0.00056 -0.00031
P7 0.00022 -0.00637 -0.00123
P8 0.00037 -0.00093 -0.00048
P9 0.00016 -0.00008 -0.00134
P10 0.00001 -0.00267 -0.00144
P11 -0.00004 -0.00087 -0.00018
P12 0.00004 -0.00048 -0.00161
Cu1 -0.00003 0.00014 -0.00098
Cu2 -0.00010 0.00238 0.00318
Cu3 0.00006 0.00006 0.00012
Cu4 -0.00048 0.00011 -0.00061
Cu5 0.00120 -0.00032 -0.00045
Cu6 -0.00081 0.00017 0.00081
Cu7 -0.00005 0.00182 -0.00149
Cu8 -0.00072 0.00101 -0.00076
Cu9 -0.00013 0.00010 -0.00060
Cu10 0.00000 -0.00109 0.00214
In1 0.00028 -0.00632 -0.00831
In2 -0.00021 0.00155 0.00325
In3 0.00018 -0.00080 -0.00012
In4 -0.00030 -0.00187 0.00171
In5 -0.00026 -0.00047 0.00151
In6 0.00004 0.00286 -0.00050
In7 -0.00007 0.00077 -0.00025
In8 -0.00023 0.00143 -0.00114
In9 0.00026 -0.00206 0.00196
In10 -0.00036 0.00117 -0.00177

Na4 moved by -0.00002 -0.00003 0.01500
Li1 -0.00006 -0.00137 -0.00058
Li2 -0.00004 -0.00103 -0.00221
Li3 -0.00012 -0.00183 0.00305
Li4 -0.00012 -0.00226 0.00158
Li5 0.00012 0.00027 0.00038
Li6 0.00042 0.00007 0.00017
Li7 -0.00028 0.00089 -0.00001
Li8 0.00044 0.00077 0.00008
Na1 0.00022 -0.00069 0.00097
Na2 -0.00014 -0.00101 0.00067
Na3 -0.00025 -0.00074 0.00051
Na4 0.00054 -0.00310 -0.01977
Na5 0.00022 0.00206 0.00036
Na6 -0.00003 0.00472 -0.00223
Na7 -0.00021 0.00213 0.00353
Na8 -0.00012 0.00082 -0.00011
P1 0.00019 -0.00039 0.00202
P2 -0.00001 0.00442 0.00548
P3 0.00028 0.00247 -0.00199
P4 -0.00007 0.00212 -0.00045
P5 0.00010 0.00055 -0.00113
P6 0.00031 -0.00252 0.00063
P7 0.00021 -0.00546 0.00085
P8 0.00036 -0.00150 -0.00023
P9 0.00016 -0.00031 -0.00149
P10 0.00003 -0.00325 -0.00231
P11 -0.00004 -0.00110 -0.00148
P12 0.00004 -0.00127 -0.00152
Cu1 -0.00002 0.00399 0.00467
Cu2 -0.00010 0.00182 0.00324
Cu3 0.00006 0.00020 0.00018
Cu4 -0.00039 -0.00009 -0.00090
Cu5 0.00111 -0.00014 -0.00046
Cu6 -0.00077 0.00011 0.00068
Cu7 -0.00003 0.00184 -0.00144
Cu8 -0.00071 0.00155 -0.00037
Cu9 -0.00013 0.00000 -0.00074
Cu10 -0.00001 -0.00135 0.00217
In1 -0.00009 0.00410 -0.00479
In2 -0.00035 -0.00802 0.00835
In3 0.00018 -0.00063 -0.00017
In4 -0.00031 -0.00097 0.00329
In5 -0.00028 0.00021 0.00250
In6 0.00004 0.00265 -0.00055
In7 -0.00007 0.00090 0.00011
In8 -0.00020 0.00150 -0.00117
In9 0.00025 -0.00168 0.00209
In10 -0.00035 0.00058 -0.00148

Na4 moved by 0.00002 0.00003 -0.01500
Li1 -0.00005 -0.00155 -0.00220
Li2 0.00003 0.00068 0.00086
Li3 -0.00012 0.00110 0.00002
Li4 -0.00013 -0.00161 -0.00084
Li5 0.00013 0.00074 0.00054
Li6 0.00045 -0.00001 0.00029
Li7 -0.00027 0.00081 -0.00045
Li8 0.00045 0.00092 -0.00041
Na1 0.00021 0.00140 -0.00118
Na2 -0.00015 0.00064 0.00057
Na3 -0.00025 -0.00011 0.00007
Na4 -0.00020 0.00180 0.02203
Na5 0.00022 -0.00032 0.00036
Na6 -0.00002 -0.00323 0.00004
Na7 -0.00021 0.00073 0.00066
Na8 -0.00011 0.00079 0.00003
P1 0.00013 -0.00035 -0.00010
P2 0.00009 0.00251 -0.00210
P3 0.00028 0.00082 -0.00011
P4 -0.00006 -0.00074 0.00261
P5 0.00006 0.00095 0.00091
P6 0.00051 0.00201 -0.00327
P7 0.00020 -0.00237 -0.00300
P8 0.00038 -0.00124 -0.00134
P9 0.00018 -0.00155 -0.00133
P10 0.00000 -0.00259 -0.00065
P11 -0.00005 -0.00037 0.00087
P12 -0.00012 -0.00152 -0.00144
Cu1 0.00000 -0.00211 -0.00397
Cu2 -0.00010 0.00507 0.00053
Cu3 0.00006 0.00033 0.00020
Cu4 -0.00051 0.00010 -0.00141
Cu5 0.00116 -0.00052 -0.00020
Cu6 -0.00082 0.00023 0.00075
Cu7 0.00005 0.00135 -0.00147
Cu8 -0.00070 0.00196 0.00032
Cu9 -0.00013 0.00010 -0.00059
Cu10 0.00001 -0.00105 0.00227
In1 0.00024 -0.00636 0.00125
In2 -0.00012 0.00122 -0.00934
In3 0.00018 -0.00062 -0.00015
In4 -0.00031 -0.00151 0.00035
In5 -0.00026 -0.00126 0.00178
In6 0.00005 0.00280 -0.00023
In7 -0.00007 0.00133 0.00041
In8 -0.00027 0.00155 -0.00126
In9 0.00025 -0.00217 0.00163
In10 -0.00033 0.00122 -0.00232

Na5 moved by 0.01500 -0.00001 0.00000
Li1 -0.00004 -0.00146 -0.00139
Li2 -0.00002 -0.00019 -0.00068
Li3 -0.00012 -0.00038 0.00155
Li4 -0.00008 -0.00194 0.00037
Li5 0.00007 0.00050 0.00045
Li6 0.00036 0.00005 0.00023
Li7 -0.00031 0.00084 -0.00024
Li8 0.00045 0.00084 -0.00017
Na1 0.00020 0.00036 -0.00011
Na2 -0.00013 -0.00019 0.00062
Na3 -0.00025 -0.00043 0.00029
Na4 0.00020 -0.00065 0.00110
Na5 -0.02332 0.00065 -0.00006
Na6 0.00363 0.00076 -0.00106
Na7 0.00325 0.00147 0.00206
Na8 -0.00014 0.00081 -0.00004
P1 0.00014 -0.00038 0.00098
P2 0.00023 0.00349 0.00167
P3 0.00235 0.00154 -0.00118
P4 0.00017 0.00069 0.00108
P5 0.00011 0.00074 -0.00010
P6 0.00042 -0.00026 -0.00121
P7 0.00020 -0.00393 -0.00107
P8 0.00351 -0.00138 -0.00080
P9 -0.00070 -0.00093 -0.00141
P10 0.00890 -0.00280 -0.00109
P11 -0.00003 -0.00073 -0.00030
P12 -0.00001 -0.00141 -0.00150
Cu1 -0.00001 0.00100 0.00046
Cu2 -0.00011 0.00343 0.00189
Cu3 0.00002 0.00026 0.00019
Cu4 -0.00046 0.00000 -0.00115
Cu5 0.00110 -0.00034 -0.00032
Cu6 -0.00112 0.00020 0.00072
Cu7 0.00000 0.00161 -0.00145
Cu8 -0.00157 0.00175 0.00003
Cu9 -0.00079 0.00007 -0.00068
Cu10 -0.00001 -0.00119 0.00222
In1 0.00008 -0.00111 -0.00178
In2 -0.00101 -0.00336 -0.00057
In3 0.00019 -0.00063 -0.00016
In4 -0.00031 -0.00125 0.00183
In5 -0.00026 -0.00053 0.00214
In6 0.00004 0.00272 -0.00040
In7 0.00587 0.00125 0.00030
In8 -0.00026 0.00153 -0.00121
In9 -0.00011 -0.00193 0.00185
In10 -0.00036 0.00090 -0.00190

Na5 moved by -0.01500 0.00001 0.00000
Li1 -0.00006 -0.00146 -0.00139
Li2 0.00001 -0.00019 -0.00068
Li3 -0.00012 -0.00038 0.00155
Li4 -0.00016 -0.00194 0.00037
Li5 0.00017 0.00051 0.00047
Li6 0.00051 0.00000 0.00023
Li7 -0.00023 0.00085 -0.00023
Li8 0.00043 0.00085 -0.00017
Na1 0.00023 0.00036 -0.00011
Na2 -0.00016 -0.00018 0.00062
Na3 -0.00025 -0.00042 0.00029
Na4 0.00014 -0.00065 0.00110
Na5 0.02375 0.00072 0.00047
Na6 -0.00367 0.00068 -0.00120
Na7 -0.00366 0.00132 0.00221
Na8 -0.00010 0.00081 -0.00004
P1 0.00018 -0.00036 0.00095
P2 -0.00015 0.00349 0.00167
P3 -0.00179 0.00174 -0.00117
P4 -0.00030 0.00069 0.00109
P5 0.00004 0.00075 -0.00011
P6 0.00039 -0.00025 -0.00122
P7 0.00021 -0.00393 -0.00106
P8 -0.00277 -0.00124 -0.00096
P9 0.00104 -0.00092 -0.00141
P10 -0.00887 -0.00289 -0.00141
P11 -0.00006 -0.00074 -0.00030
P12 -0.00007 -0.00138 -0.00146
Cu1 -0.00001 0.00099 0.00046
Cu2 -0.00009 0.00342 0.00189
Cu3 0.00009 0.00026 0.00020
Cu4 -0.00045 0.00001 -0.00116
Cu5 0.00117 -0.00031 -0.00034
Cu6 -0.00047 0.00014 0.00072
Cu7 0.00002 0.00157 -0.00145
Cu8 0.00017 0.00177 -0.00003
Cu9 0.00053 0.00005 -0.00068
Cu10 0.00001 -0.00120 0.00223
In1 0.00006 -0.00113 -0.00178
In2 0.00054 -0.00340 -0.00058
In3 0.00018 -0.00062 -0.00017
In4 -0.00031 -0.00124 0.00183
In5 -0.00027 -0.00054 0.00215
In6 0.00004 0.00273 -0.00039
In7 -0.00601 0.00118 0.00024
In8 -0.00021 0.00153 -0.00122
In9 0.00062 -0.00191 0.00186
In10 -0.00032 0.00090 -0.00190

Na5 moved by -0.00015 0.01500 0.00001
Li1 -0.00005 -0.00146 -0.00189
Li2 0.00001 0.00005 -0.00043
Li3 -0.00012 -0.00036 0.00168
Li4 -0.00012 -0.00176 -0.00097
Li5 0.00014 0.00006 -0.00025
Li6 0.00040 0.00214 -0.00180
Li7 -0.00027 0.00169 0.00138
Li8 0.00045 0.00078 -0.00020
Na1 0.00021 0.00171 -0.00032
Na2 -0.00015 0.00053 -0.00012
Na3 -0.00026 0.00030 0.00099
Na4 0.00017 -0.00052 0.00229
Na5 0.00041 -0.03090 -0.00166
Na6 -0.00002 0.00179 0.00472
Na7 -0.00017 0.00442 -0.00383
Na8 -0.00013 0.00092 -0.00005
P1 0.00026 -0.00060 0.00100
P2 0.00004 0.00117 0.00008
P3 0.00019 0.00887 -0.00029
P4 -0.00006 -0.00119 0.00221
P5 0.00009 0.00037 0.00022
P6 0.00040 -0.00018 -0.00126
P7 0.00021 -0.00333 -0.00171
P8 0.00032 0.00117 -0.00312
P9 0.00019 -0.00304 -0.00167
P10 -0.00005 -0.00105 0.00228
P11 -0.00005 -0.00025 0.00041
P12 -0.00008 -0.00142 -0.00122
Cu1 0.00000 0.00102 0.00041
Cu2 -0.00008 0.00367 0.00180
Cu3 0.00006 0.00023 0.00015
Cu4 -0.00044 -0.00005 -0.00128
Cu5 0.00110 -0.00041 -0.00023
Cu6 -0.00093 0.00052 0.00087
Cu7 0.00004 0.00153 -0.00150
Cu8 -0.00071 0.00125 -0.00241
Cu9 -0.00011 -0.00037 -0.00004
Cu10 0.00001 -0.00132 0.00242
In1 0.00009 -0.00100 -0.00053
In2 -0.00023 0.00075 -0.00065
In3 0.00018 -0.00070 -0.00019
In4 -0.00031 -0.00108 0.00201
In5 -0.00026 -0.00074 0.00204
In6 0.00005 0.00285 -0.00043
In7 -0.00011 0.01238 0.00201
In8 -0.00023 0.00152 -0.00129
In9 0.00025 -0.00084 0.00256
In10 -0.00034 0.00092 -0.00218

Na5 moved by 0.00015 -0.01500 -0.00001
Li1 -0.00005 -0.00146 -0.00089
Li2 -0.00002 -0.00043 -0.00093
Li3 -0.00012 -0.00040 0.00142
Li4 -0.00013 -0.00212 0.00171
Li5 0.00011 0.00095 0.00117
Li6 0.00047 -0.00203 0.00220
Li7 -0.00028 0.00002 -0.00182
Li8 0.00044 0.00091 -0.00014
Na1 0.00022 -0.00098 0.00010
Na2 -0.00014 -0.00091 0.00135
Na3 -0.00024 -0.00114 -0.00040
Na4 0.00017 -0.00079 -0.00009
Na5 0.00002 0.03327 0.00248
Na6 -0.00002 -0.00026 -0.00691
Na7 -0.00025 -0.00157 0.00808
Na8 -0.00011 0.00070 -0.00003
P1 0.00005 -0.00014 0.00093
P2 0.00004 0.00582 0.00327
P3 0.00037 -0.00645 -0.00214
P4 -0.00006 0.00256 -0.00004
P5 0.00007 0.00112 -0.00043
P6 0.00041 -0.00032 -0.00117
P7 0.00021 -0.00453 -0.00041
P8 0.00042 -0.00386 0.00147
P9 0.00015 0.00116 -0.00116
P10 0.00007 -0.00483 -0.00521
P11 -0.00004 -0.00123 -0.00103
P12 0.00000 -0.00137 -0.00174
Cu1 -0.00002 0.00098 0.00052
Cu2 -0.00011 0.00318 0.00199
Cu3 0.00006 0.00030 0.00024
Cu4 -0.00046 0.00006 -0.00102
Cu5 0.00117 -0.00025 -0.00043
Cu6 -0.00065 -0.00019 0.00057
Cu7 -0.00002 0.00166 -0.00140
Cu8 -0.00070 0.00224 0.00242
Cu9 -0.00015 0.00048 -0.00134
Cu10 0.00000 -0.00107 0.00202
In1 0.00006 -0.00124 -0.00303
In2 -0.00024 -0.00756 -0.00050
In3 0.00018 -0.00055 -0.00014
In4 -0.00031 -0.00141 0.00164
In5 -0.00027 -0.00032 0.00225
In6 0.00004 0.00259 -0.00035
In7 -0.00003 -0.00993 -0.00146
In8 -0.00024 0.00154 -0.00114
In9 0.00026 -0.00300 0.00115
In10 -0.00034 0.00088 -0.00162

Na5 moved by -0.00002 -0.00003 0.01500
Li1 -0.00006 -0.00149 -0.00153
Li2 0.00000 -0.00026 -0.00075
Li3 -0.00011 -0.00027 0.00184
Li4 -0.00012 -0.00231 0.00001
Li5 0.00009 0.00083 0.00159
Li6 0.00054 -0.00211 0.00072
Li7 -0.00029 0.00255 0.00077
Li8 0.00044 0.00078 0.00025
Na1 0.00021 0.00053 0.00002
Na2 -0.00014 -0.00062 0.00042
Na3 -0.00025 -0.00026 0.00031
Na4 0.00017 -0.00033 0.00110
Na5 -0.00001 -0.00130 -0.03454
Na6 0.00004 0.00554 0.00289
Na7 -0.00028 -0.00324 0.00405
Na8 -0.00012 0.00086 0.00005
P1 0.00020 0.00011 0.00009
P2 0.00003 0.00363 0.00176
P3 0.00028 0.00215 -0.00036
P4 -0.00006 0.00044 0.00140
P5 0.00008 0.00051 -0.00022
P6 0.00043 0.00006 -0.00127
P7 0.00025 -0.00373 -0.00181
P8 0.00038 -0.00218 0.00190
P9 0.00016 -0.00129 0.00042
P10 0.00011 -0.00102 0.00590
P11 -0.00003 -0.00070 -0.00175
P12 -0.00004 -0.00123 -0.00190
Cu1 -0.00002 0.00082 0.00034
Cu2 -0.00014 0.00314 0.00152
Cu3 0.00005 0.00024 0.00020
Cu4 -0.00042 0.00009 -0.00120
Cu5 0.00109 -0.00024 -0.00043
Cu6 -0.00068 0.00018 0.00153
Cu7 -0.00003 0.00180 -0.00141
Cu8 -0.00080 -0.00011 0.01102
Cu9 -0.00015 0.00005 0.00729
Cu10 -0.00002 -0.00117 0.00244
In1 0.00007 -0.00128 -0.00183
In2 -0.00024 -0.00305 0.00032
In3 0.00018 -0.00081 -0.00009
In4 -0.00031 -0.00144 0.00185
In5 -0.00025 -0.00070 0.00217
In6 0.00002 0.00308 -0.00041
In7 -0.00001 0.00233 -0.00647
In8 -0.00020 0.00148 -0.00088
In9 0.00025 -0.00109 0.00390
In10 -0.00035 0.00108 -0.00120

Na5 moved by 0.00002 0.00003 -0.01500
Li1 -0.00005 -0.00144 -0.00125
Li2 0.00000 -0.00012 -0.00060
Li3 -0.00013 -0.00049 0.00126
Li4 -0.00013 -0.00157 0.00072
Li5 0.00016 0.00019 -0.00067
Li6 0.00033 0.00220 -0.00027
Li7 -0.00026 -0.00084 -0.00122
Li8 0.00044 0.00092 -0.00060
Na1 0.00022 0.00019 -0.00024
Na2 -0.00015 0.00025 0.00081
Na3 -0.00025 -0.00059 0.00027
Na4 0.00017 -0.00099 0.00111
Na5 0.00044 0.00263 0.03523
Na6 -0.00008 -0.00411 -0.00505
Na7 -0.00014 0.00606 0.00011
Na8 -0.00012 0.00076 -0.00013
P1 0.00012 -0.00085 0.00184
P2 0.00005 0.00334 0.00158
P3 0.00028 0.00110 -0.00199
P4 -0.00007 0.00093 0.00076
P5 0.00008 0.00099 0.00001
P6 0.00038 -0.00056 -0.00116
P7 0.00016 -0.00411 -0.00029
P8 0.00035 -0.00041 -0.00366
P9 0.00018 -0.00057 -0.00324
P10 -0.00008 -0.00464 -0.00847
P11 -0.00005 -0.00076 0.00111
P12 -0.00004 -0.00157 -0.00105
Cu1 0.00000 0.00118 0.00059
Cu2 -0.00006 0.00369 0.00226
Cu3 0.00006 0.00029 0.00019
Cu4 -0.00049 -0.00008 -0.00111
Cu5 0.00118 -0.00042 -0.00023
Cu6 -0.00091 0.00016 -0.00010
Cu7 0.00005 0.00138 -0.00150
Cu8 -0.00060 0.00376 -0.01161
Cu9 -0.00011 0.00009 -0.00825
Cu10 0.00002 -0.00122 0.00200
In1 0.00008 -0.00097 -0.00172
In2 -0.00023 -0.00370 -0.00147
In3 0.00018 -0.00043 -0.00024
In4 -0.00030 -0.00106 0.00180
In5 -0.00029 -0.00036 0.00212
In6 0.00006 0.00236 -0.00037
In7 -0.00013 -0.00019 0.00698
In8 -0.00027 0.00157 -0.00153
In9 0.00025 -0.00273 -0.00017
In10 -0.00033 0.00073 -0.00258

Na6 moved by 0.01500 -0.00001 0.00000
Li1 -0.00006 -0.00146 -0.00139
Li2 0.00000 -0.00019 -0.00068
Li3 -0.00016 -0.00038 0.00154
Li4 -0.00027 -0.00194 0.00037
Li5 -0.00021 0.00050 0.00048
Li6 0.00036 0.00003 0.00024
Li7 -0.00028 0.00085 -0.00023
Li8 0.00037 0.00084 -0.00017
Na1 0.00022 0.00036 -0.00011
Na2 -0.00013 -0.00018 0.00062
Na3 -0.00025 -0.00042 0.00029
Na4 0.00295 -0.00070 0.00108
Na5 0.00387 0.00094 0.00047
Na6 -0.02122 0.00038 -0.00076
Na7 -0.00029 0.00143 0.00210
Na8 -0.00012 0.00081 -0.00004
P1 0.00022 -0.00035 0.00093
P2 0.00003 0.00349 0.00168
P3 0.00638 0.00173 -0.00133
P4 -0.00030 0.00069 0.00108
P5 0.00005 0.00075 -0.00011
P6 0.00035 -0.00024 -0.00121
P7 0.00619 -0.00389 -0.00119
P8 0.00105 -0.00150 -0.00084
P9 0.00028 -0.00092 -0.00142
P10 0.00007 -0.00292 -0.00148
P11 -0.00003 -0.00074 -0.00031
P12 -0.00006 -0.00139 -0.00147
Cu1 0.00000 0.00099 0.00046
Cu2 -0.00118 0.00342 0.00192
Cu3 0.00006 0.00026 0.00019
Cu4 -0.00045 0.00001 -0.00115
Cu5 0.00115 -0.00033 -0.00032
Cu6 -0.00071 0.00020 0.00072
Cu7 0.00001 0.00159 -0.00145
Cu8 0.00356 0.00197 -0.00013
Cu9 -0.00013 0.00005 -0.00067
Cu10 0.00000 -0.00120 0.00222
In1 0.00006 -0.00113 -0.00178
In2 -0.00068 -0.00341 -0.00058
In3 0.00017 -0.00062 -0.00017
In4 -0.00029 -0.00125 0.00182
In5 -0.00026 -0.00052 0.00214
In6 0.00005 0.00272 -0.00039
In7 -0.00004 0.00112 0.00029
In8 -0.00022 0.00152 -0.00121
In9 0.00026 -0.00192 0.00186
In10 -0.00034 0.00090 -0.00189

Na6 moved by -0.01500 0.00001 0.00000
Li1 -0.00004 -0.00146 -0.00139
Li2 -0.00001 -0.00020 -0.00067
Li3 -0.00008 -0.00037 0.00156
Li4 0.00002 -0.00194 0.00036
Li5 0.00045 0.00049 0.00046
Li6 0.00051 0.00003 0.00022
Li7 -0.00027 0.00085 -0.00024
Li8 0.00052 0.00084 -0.00017
Na1 0.00021 0.00036 -0.00011
Na2 -0.00015 -0.00020 0.00062
Na3 -0.00024 -0.00042 0.00029
Na4 -0.00261 -0.00068 0.00109
Na5 -0.00343 0.00086 0.00034
Na6 0.02122 0.00111 -0.00139
Na7 -0.00013 0.00143 0.00207
Na8 -0.00012 0.00081 -0.00004
P1 0.00009 -0.00040 0.00099
P2 0.00005 0.00349 0.00167
P3 -0.00581 0.00117 -0.00067
P4 0.00017 0.00068 0.00109
P5 0.00010 0.00074 -0.00010
P6 0.00046 -0.00026 -0.00122
P7 -0.00578 -0.00391 -0.00133
P8 -0.00030 -0.00130 -0.00073
P9 0.00006 -0.00093 -0.00141
P10 -0.00004 -0.00292 -0.00147
P11 -0.00006 -0.00074 -0.00030
P12 -0.00002 -0.00140 -0.00149
Cu1 -0.00002 0.00101 0.00046
Cu2 0.00098 0.00344 0.00193
Cu3 0.00005 0.00026 0.00019
Cu4 -0.00045 0.00000 -0.00116
Cu5 0.00112 -0.00033 -0.00034
Cu6 -0.00088 0.00014 0.00071
Cu7 0.00001 0.00160 -0.00146
Cu8 -0.00496 0.00176 0.00000
Cu9 -0.00013 0.00005 -0.00067
Cu10 0.00000 -0.00119 0.00222
In1 0.00009 -0.00111 -0.00178
In2 0.00021 -0.00328 -0.00058
In3 0.00019 -0.00062 -0.00016
In4 -0.00032 -0.00124 0.00184
In5 -0.00027 -0.00054 0.00214
In6 0.00004 0.00273 -0.00039
In7 -0.00011 0.00111 0.00023
In8 -0.00025 0.00153 -0.00121
In9 0.00024 -0.00192 0.00186
In10 -0.00034 0.00090 -0.00191

Na6 moved by -0.00015 0.01500 0.00001
Li1 -0.00005 -0.00140 -0.00179
Li2 0.00001 0.00016 -0.00015
Li3 -0.00013 -0.00039 0.00174
Li4 -0.00012 -0.00155 -0.00057
Li5 0.00016 0.00233 -0.00420
Li6 0.00035 0.00113 0.00013
Li7 -0.00027 0.00081 -0.00002
Li8 0.00043 0.00087 -0.00033
Na1 0.00021 0.00103 -0.00042
Na2 -0.00016 0.00080 0.00046
Na3 -0.00025 0.00006 0.00053
Na4 0.00013 0.00462 0.00506
Na5 0.00022 0.00188 0.00521
Na6 -0.00018 -0.03741 0.00291
Na7 -0.00021 0.00033 0.00103
Na8 -0.00013 0.00086 -0.00005
P1 0.00013 -0.00101 0.00122
P2 0.00006 0.00097 0.00096
P3 0.00046 0.00431 -0.00306
P4 -0.00005 -0.00080 0.00225
P5 0.00008 0.00035 0.00019
P6 0.00040 -0.00024 -0.00180
P7 0.00011 -0.00151 -0.00281
P8 0.00039 0.00956 -0.00026
P9 0.00019 -0.00213 -0.00231
P10 0.00001 -0.00296 -0.00246
P11 -0.00004 -0.00013 0.00049
P12 -0.00010 -0.00152 -0.00134
Cu1 0.00000 0.00109 0.00038
Cu2 -0.00007 0.00328 0.00461
Cu3 0.00006 0.00020 0.00018
Cu4 -0.00048 -0.00013 -0.00130
Cu5 0.00117 -0.00040 -0.00021
Cu6 -0.00073 0.00045 0.00000
Cu7 0.00006 0.00136 -0.00142
Cu8 -0.00060 0.00714 -0.00339
Cu9 -0.00013 0.00005 -0.00051
Cu10 0.00001 -0.00125 0.00232
In1 0.00009 -0.00052 -0.00032
In2 -0.00027 0.00699 -0.00551
In3 0.00019 -0.00071 -0.00019
In4 -0.00031 -0.00101 0.00215
In5 -0.00027 -0.00059 0.00200
In6 0.00006 0.00289 -0.00050
In7 -0.00013 0.00169 0.00257
In8 -0.00024 0.00144 -0.00132
In9 0.00024 -0.00172 0.00211
In10 -0.00034 0.00076 -0.00226

Na6 moved by 0.00015 -0.01500 -0.00001
Li1 -0.00006 -0.00153 -0.00099
Li2 -0.00002 -0.00055 -0.00121
Li3 -0.00011 -0.00036 0.00137
Li4 -0.00013 -0.00233 0.00130
Li5 0.00009 -0.00130 0.00505
Li6 0.00052 -0.00104 0.00033
Li7 -0.00028 0.00089 -0.00045
Li8 0.00046 0.00082 -0.00001
Na1 0.00022 -0.00031 0.00021
Na2 -0.00013 -0.00118 0.00078
Na3 -0.00024 -0.00090 0.00006
Na4 0.00021 -0.00599 -0.00291
Na5 0.00022 -0.00017 -0.00445
Na6 0.00016 0.03816 -0.00521
Na7 -0.00021 0.00252 0.00314
Na8 -0.00011 0.00076 -0.00003
P1 0.00019 0.00027 0.00071
P2 0.00002 0.00604 0.00237
P3 0.00010 -0.00118 0.00082
P4 -0.00008 0.00216 -0.00009
P5 0.00008 0.00115 -0.00040
P6 0.00041 -0.00026 -0.00061
P7 0.00030 -0.00635 0.00073
P8 0.00036 -0.01151 -0.00132
P9 0.00015 0.00028 -0.00051
P10 0.00001 -0.00289 -0.00051
P11 -0.00004 -0.00134 -0.00110
P12 0.00002 -0.00127 -0.00162
Cu1 -0.00002 0.00091 0.00054
Cu2 -0.00013 0.00360 -0.00077
Cu3 0.00006 0.00032 0.00021
Cu4 -0.00042 0.00014 -0.00101
Cu5 0.00110 -0.00026 -0.00045
Cu6 -0.00085 -0.00010 0.00144
Cu7 -0.00005 0.00183 -0.00148
Cu8 -0.00081 -0.00345 0.00323
Cu9 -0.00013 0.00006 -0.00082
Cu10 0.00000 -0.00114 0.00212
In1 0.00006 -0.00172 -0.00326
In2 -0.00020 -0.01388 0.00455
In3 0.00018 -0.00054 -0.00014
In4 -0.00030 -0.00148 0.00150
In5 -0.00026 -0.00047 0.00228
In6 0.00003 0.00256 -0.00028
In7 -0.00001 0.00055 -0.00205
In8 -0.00023 0.00161 -0.00111
In9 0.00026 -0.00212 0.00161
In10 -0.00034 0.00104 -0.00154

Na6 moved by -0.00002 -0.00003 0.01500
Li1 -0.00006 -0.00141 -0.00065
Li2 -0.00001 -0.00035 -0.00101
Li3 -0.00011 0.00019 0.00246
Li4 -0.00013 -0.00190 0.00166
Li5 0.00008 -0.00393 0.00364
Li6 0.00043 0.00019 0.00039
Li7 -0.00028 0.00092 -0.00011
Li8 0.00044 0.00023 0.00052
Na1 0.00022 -0.00042 -0.00008
Na2 -0.00014 -0.00051 0.00068
Na3 -0.00025 -0.00079 0.00031
Na4 0.00016 0.00263 -0.00001
Na5 0.00028 0.00671 0.00434
Na6 0.00036 0.00503 -0.04345
Na7 -0.00021 0.00153 0.00577
Na8 -0.00012 0.00072 -0.00003
P1 0.00014 -0.00063 0.00163
P2 0.00003 0.00507 0.00370
P3 -0.00009 0.00118 0.00689
P4 -0.00007 0.00250 -0.00045
P5 0.00007 0.00105 -0.00091
P6 0.00041 0.00014 -0.00089
P7 0.00027 -0.00463 0.00654
P8 0.00027 -0.00217 0.00131
P9 0.00016 -0.00036 -0.00113
P10 0.00002 -0.00388 -0.00331
P11 -0.00004 -0.00120 -0.00128
P12 0.00001 -0.00069 -0.00183
Cu1 -0.00003 0.00080 0.00035
Cu2 -0.00013 0.00571 0.01555
Cu3 0.00006 0.00026 0.00023
Cu4 -0.00045 -0.00010 -0.00099
Cu5 0.00119 -0.00019 -0.00043
Cu6 -0.00064 0.00005 0.00043
Cu7 -0.00003 0.00179 -0.00142
Cu8 -0.00076 -0.00160 -0.00029
Cu9 -0.00013 0.00005 -0.00055
Cu10 -0.00001 -0.00123 0.00217
In1 0.00004 -0.00063 -0.00339
In2 -0.00020 -0.01239 0.00054
In3 0.00019 -0.00080 -0.00012
In4 -0.00031 -0.00150 0.00205
In5 -0.00027 -0.00008 0.00226
In6 0.00003 0.00258 -0.00058
In7 -0.00009 0.00142 -0.00018
In8 -0.00020 0.00143 -0.00115
In9 0.00027 -0.00181 0.00232
In10 -0.00036 0.00101 -0.00145

Na6 moved by 0.00002 0.00003 -0.01500
Li1 -0.00005 -0.00152 -0.00213
Li2 0.00001 -0.00003 -0.00035
Li3 -0.00012 -0.00095 0.00063
Li4 -0.00012 -0.00198 -0.00092
Li5 0.00016 0.00505 -0.00280
Li6 0.00043 -0.00012 0.00006
Li7 -0.00027 0.00078 -0.00036
Li8 0.00044 0.00146 -0.00087
Na1 0.00021 0.00114 -0.00013
Na2 -0.00015 0.00014 0.00055
Na3 -0.00025 -0.00005 0.00027
Na4 0.00018 -0.00393 0.00226
Na5 0.00015 -0.00491 -0.00360
Na6 -0.00036 -0.00334 0.04215
Na7 -0.00020 0.00131 -0.00152
Na8 -0.00011 0.00090 -0.00005
P1 0.00018 -0.00010 0.00029
P2 0.00005 0.00192 -0.00035
P3 0.00065 0.00181 -0.00904
P4 -0.00006 -0.00113 0.00262
P5 0.00008 0.00045 0.00070
P6 0.00039 -0.00066 -0.00153
P7 0.00014 -0.00310 -0.00905
P8 0.00048 -0.00064 -0.00289
P9 0.00018 -0.00150 -0.00169
P10 0.00000 -0.00198 0.00033
P11 -0.00005 -0.00028 0.00066
P12 -0.00010 -0.00211 -0.00113
Cu1 0.00001 0.00119 0.00058
Cu2 -0.00006 0.00103 -0.01244
Cu3 0.00006 0.00026 0.00015
Cu4 -0.00046 0.00012 -0.00132
Cu5 0.00108 -0.00047 -0.00023
Cu6 -0.00094 0.00028 0.00100
Cu7 0.00005 0.00140 -0.00149
Cu8 -0.00064 0.00508 0.00026
Cu9 -0.00014 0.00006 -0.00078
Cu10 0.00002 -0.00116 0.00227
In1 0.00011 -0.00162 -0.00016
In2 -0.00027 0.00559 -0.00167
In3 0.00018 -0.00045 -0.00021
In4 -0.00031 -0.00099 0.00158
In5 -0.00026 -0.00098 0.00202
In6 0.00006 0.00286 -0.00020
In7 -0.00006 0.00081 0.00069
In8 -0.00026 0.00162 -0.00127
In9 0.00024 -0.00202 0.00141
In10 -0.00032 0.00080 -0.00235

Na7 moved by 0.01500 -0.00001 0.00000
Li1 -0.00007 -0.00146 -0.00139
Li2 -0.00001 -0.00019 -0.00068
Li3 -0.00009 -0.00038 0.00155
Li4 0.00665 -0.00190 0.00037
Li5 0.00012 0.00050 0.00046
Li6 0.00044 0.00004 0.00023
Li7 -0.00039 0.00086 -0.00024
Li8 0.00045 0.00084 -0.00017
Na1 0.00022 0.00036 -0.00011
Na2 -0.00015 -0.00019 0.00062
Na3 -0.00024 -0.00043 0.00029
Na4 0.00011 -0.00065 0.00110
Na5 0.00367 0.00098 0.00026
Na6 -0.00010 0.00075 -0.00107
Na7 -0.03314 0.00124 0.00153
Na8 -0.00012 0.00081 -0.00004
P1 0.00014 -0.00037 0.00096
P2 -0.00011 0.00349 0.00167
P3 0.00631 0.00163 -0.00115
P4 0.00029 0.00070 0.00109
P5 0.00007 0.00074 -0.00011
P6 0.00041 -0.00026 -0.00122
P7 0.00023 -0.00393 -0.00107
P8 0.00039 -0.00137 -0.00078
P9 0.00033 -0.00092 -0.00142
P10 -0.00013 -0.00312 -0.00146
P11 0.01568 -0.00073 0.00025
P12 -0.00005 -0.00139 -0.00148
Cu1 -0.00002 0.00100 0.00046
Cu2 -0.00010 0.00342 0.00189
Cu3 0.00005 0.00026 0.00019
Cu4 -0.00046 0.00001 -0.00115
Cu5 0.00112 -0.00033 -0.00033
Cu6 -0.00079 0.00017 0.00072
Cu7 0.00002 0.00159 -0.00146
Cu8 -0.00070 0.00176 -0.00002
Cu9 0.00218 0.00023 -0.00056
Cu10 -0.00005 -0.00120 0.00222
In1 0.00007 -0.00112 -0.00178
In2 -0.00083 -0.00338 -0.00059
In3 0.00018 -0.00062 -0.00016
In4 -0.00041 -0.00124 0.00183
In5 -0.00026 -0.00053 0.00215
In6 0.00004 0.00272 -0.00039
In7 0.00008 0.00112 0.00027
In8 -0.00057 0.00153 -0.00121
In9 0.00037 -0.00192 0.00185
In10 -0.00082 0.00091 -0.00193

Na7 moved by -0.01500 0.00001 0.00000
Li1 -0.00004 -0.00146 -0.00139
Li2 0.00000 -0.00019 -0.00068
Li3 -0.00015 -0.00038 0.00155
Li4 -0.00690 -0.00216 0.00040
Li5 0.00012 0.00050 0.00046
Li6 0.00043 0.00003 0.00023
Li7 -0.00016 0.00084 -0.00023
Li8 0.00044 0.00085 -0.00017
Na1 0.00021 0.00036 -0.00011
Na2 -0.00014 -0.00019 0.00062
Na3 -0.00026 -0.00042 0.00029
Na4 0.00023 -0.00065 0.00110
Na5 -0.00324 0.00084 0.00039
Na6 0.00006 0.00075 -0.00107
Na7 0.03273 0.00194 0.00223
Na8 -0.00012 0.00081 -0.00004
P1 0.00017 -0.00037 0.00096
P2 0.00019 0.00349 0.00167
P3 -0.00575 0.00134 -0.00159
P4 -0.00041 0.00067 0.00107
P5 0.00008 0.00075 -0.00011
P6 0.00040 -0.00025 -0.00122
P7 0.00019 -0.00393 -0.00107
P8 0.00036 -0.00136 -0.00079
P9 0.00001 -0.00093 -0.00141
P10 0.00016 -0.00286 -0.00149
P11 -0.01577 -0.00078 -0.00005
P12 -0.00003 -0.00140 -0.00148
Cu1 0.00000 0.00100 0.00046
Cu2 -0.00009 0.00342 0.00189
Cu3 0.00007 0.00026 0.00019
Cu4 -0.00044 0.00000 -0.00116
Cu5 0.00115 -0.00033 -0.00033
Cu6 -0.00080 0.00017 0.00072
Cu7 0.00000 0.00160 -0.00145
Cu8 -0.00070 0.00176 -0.00002
Cu9 -0.00244 -0.00001 -0.00070
Cu10 0.00005 -0.00120 0.00222
In1 0.00008 -0.00112 -0.00178
In2 0.00036 -0.00330 -0.00054
In3 0.00018 -0.00062 -0.00016
In4 -0.00020 -0.00124 0.00183
In5 -0.00027 -0.00053 0.00214
In6 0.00005 0.00273 -0.00039
In7 -0.00022 0.00111 0.00026
In8 0.00010 0.00152 -0.00121
In9 0.00013 -0.00192 0.00187
In10 0.00014 0.00091 -0.00191

Na7 moved by -0.00015 0.01500 0.00001
Li1 -0.00005 -0.00132 -0.00227
Li2 0.00000 -0.00004 -0.00051
Li3 -0.00012 -0.00037 0.00173
Li4 -0.00004 0.00600 -0.00151
Li5 0.00012 0.00038 0.00030
Li6 0.00044 0.00003 0.00014
Li7 -0.00028 0.00163 0.00017
Li8 0.00045 0.00084 -0.00023
Na1 0.00021 0.00093 0.00040
Na2 -0.00015 0.00015 0.00049
Na3 -0.00026 0.00046 0.00038
Na4 0.00017 -0.00039 0.00181
Na5 0.00026 0.00387 -0.00431
Na6 -0.00002 -0.00035 -0.00097
Na7 -0.00023 -0.04156 -0.00232
Na8 -0.00013 0.00084 0.00003
P1 0.00014 -0.00038 0.00071
P2 0.00004 0.00237 0.00029
P3 0.00033 0.00449 0.00011
P4 -0.00003 -0.00363 0.00085
P5 0.00007 0.00036 0.00046
P6 0.00041 -0.00010 -0.00133
P7 0.00021 -0.00354 -0.00154
P8 0.00034 -0.00151 -0.00024
P9 0.00018 -0.00243 -0.00085
P10 -0.00006 0.01846 -0.00210
P11 -0.00022 0.00000 0.00116
P12 -0.00008 -0.00136 -0.00143
Cu1 -0.00001 0.00094 0.00033
Cu2 -0.00010 0.00348 0.00174
Cu3 0.00005 0.00004 -0.00035
Cu4 -0.00045 -0.00004 -0.00131
Cu5 0.00113 -0.00032 -0.00030
Cu6 -0.00076 0.00024 0.00065
Cu7 0.00002 0.00155 -0.00135
Cu8 -0.00071 0.00172 -0.00008
Cu9 -0.00005 0.00226 0.00234
Cu10 0.00001 -0.00121 0.00262
In1 0.00009 -0.00105 -0.00094
In2 -0.00024 0.00501 0.00668
In3 0.00019 -0.00084 -0.00011
In4 -0.00031 -0.00127 0.00200
In5 -0.00026 -0.00089 0.00181
In6 0.00005 0.00331 -0.00061
In7 -0.00007 0.00192 -0.00141
In8 -0.00022 0.00136 -0.00132
In9 0.00024 -0.00122 0.00384
In10 -0.00033 0.00119 -0.00363

Na7 moved by 0.00015 -0.01500 -0.00001
Li1 -0.00006 -0.00160 -0.00050
Li2 -0.00001 -0.00034 -0.00084
Li3 -0.00012 -0.00039 0.00138
Li4 -0.00021 -0.00998 0.00227
Li5 0.00012 0.00062 0.00062
Li6 0.00043 0.00004 0.00032
Li7 -0.00027 0.00008 -0.00064
Li8 0.00044 0.00085 -0.00011
Na1 0.00022 -0.00021 -0.00063
Na2 -0.00014 -0.00052 0.00075
Na3 -0.00024 -0.00131 0.00020
Na4 0.00017 -0.00091 0.00041
Na5 0.00018 -0.00212 0.00498
Na6 -0.00002 0.00184 -0.00118
Na7 -0.00017 0.04309 0.00667
Na8 -0.00011 0.00078 -0.00011
P1 0.00018 -0.00036 0.00121
P2 0.00004 0.00460 0.00306
P3 0.00023 -0.00130 -0.00249
P4 -0.00010 0.00506 0.00133
P5 0.00008 0.00114 -0.00068
P6 0.00040 -0.00041 -0.00110
P7 0.00020 -0.00431 -0.00060
P8 0.00040 -0.00122 -0.00132
P9 0.00016 0.00059 -0.00197
P10 0.00008 -0.02303 -0.00073
P11 0.00014 -0.00146 -0.00191
P12 -0.00001 -0.00143 -0.00152
Cu1 -0.00001 0.00105 0.00059
Cu2 -0.00009 0.00337 0.00204
Cu3 0.00006 0.00049 0.00075
Cu4 -0.00045 0.00005 -0.00099
Cu5 0.00114 -0.00033 -0.00036
Cu6 -0.00083 0.00010 0.00078
Cu7 0.00000 0.00164 -0.00155
Cu8 -0.00070 0.00180 0.00004
Cu9 -0.00021 -0.00207 -0.00360
Cu10 0.00000 -0.00119 0.00183
In1 0.00006 -0.00119 -0.00262
In2 -0.00023 -0.01185 -0.00805
In3 0.00018 -0.00040 -0.00021
In4 -0.00031 -0.00121 0.00166
In5 -0.00027 -0.00017 0.00248
In6 0.00004 0.00213 -0.00017
In7 -0.00007 0.00032 0.00195
In8 -0.00025 0.00169 -0.00111
In9 0.00027 -0.00260 -0.00011
In10 -0.00035 0.00064 -0.00020

Na7 moved by -0.00002 -0.00003 0.01500
Li1 -0.00005 -0.00159 -0.00201
Li2 0.00001 0.00003 -0.00034
Li3 -0.00012 -0.00035 0.00181
Li4 -0.00016 -0.00395 -0.00333
Li5 0.00012 0.00046 0.00056
Li6 0.00046 -0.00006 0.00014
Li7 -0.00028 0.00096 -0.00011
Li8 0.00043 0.00084 0.00016
Na1 0.00021 0.00130 -0.00036
Na2 -0.00015 0.00021 0.00045
Na3 -0.00025 -0.00003 0.00037
Na4 0.00017 -0.00056 0.00254
Na5 0.00013 -0.00507 0.00234
Na6 -0.00001 -0.00031 0.00253
Na7 -0.00050 -0.00276 -0.03546
Na8 -0.00012 0.00106 -0.00005
P1 0.00019 -0.00065 0.00014
P2 0.00004 0.00089 -0.00061
P3 0.00052 0.00090 0.00715
P4 -0.00006 0.00011 0.00284
P5 0.00007 0.00019 0.00027
P6 0.00042 0.00033 -0.00171
P7 0.00022 -0.00339 -0.00167
P8 0.00036 -0.00077 -0.00129
P9 0.00018 -0.00165 -0.00096
P10 0.00003 -0.00019 0.00030
P11 0.00009 -0.00137 0.01183
P12 -0.00008 -0.00179 -0.00173
Cu1 -0.00001 0.00098 0.00029
Cu2 -0.00011 0.00341 0.00158
Cu3 0.00006 0.00024 0.00035
Cu4 -0.00044 0.00011 -0.00135
Cu5 0.00106 -0.00041 -0.00032
Cu6 -0.00081 0.00027 0.00103
Cu7 0.00006 0.00153 -0.00150
Cu8 -0.00070 0.00172 -0.00009
Cu9 -0.00007 0.00291 0.00004
Cu10 -0.00001 -0.00137 0.00209
In1 0.00009 -0.00128 -0.00012
In2 -0.00026 0.00795 0.00242
In3 0.00017 -0.00063 -0.00027
In4 -0.00031 -0.00165 0.00207
In5 -0.00026 -0.00115 0.00200
In6 0.00004 0.00304 0.00009
In7 -0.00007 0.00107 -0.00064
In8 -0.00022 0.00255 0.00060
In9 0.00025 -0.00109 0.00149
In10 -0.00035 -0.00097 0.00645

Na7 moved by 0.00002 0.00003 -0.01500
Li1 -0.00005 -0.00133 -0.00076
Li2 -0.00002 -0.00042 -0.00101
Li3 -0.00012 -0.00041 0.00129
Li4 -0.00009 0.00014 0.00404
Li5 0.00013 0.00055 0.00035
Li6 0.00041 0.00013 0.00032
Li7 -0.00027 0.00074 -0.00036
Li8 0.00045 0.00086 -0.00050
Na1 0.00022 -0.00058 0.00014
Na2 -0.00014 -0.00059 0.00078
Na3 -0.00025 -0.00082 0.00021
Na4 0.00017 -0.00075 -0.00033
Na5 0.00030 0.00686 -0.00159
Na6 -0.00003 0.00181 -0.00476
Na7 0.00010 0.00597 0.03935
Na8 -0.00012 0.00055 -0.00003
P1 0.00013 -0.00010 0.00178
P2 0.00004 0.00609 0.00395
P3 0.00003 0.00211 -0.00981
P4 -0.00007 0.00126 -0.00067
P5 0.00008 0.00131 -0.00049
P6 0.00039 -0.00084 -0.00072
P7 0.00020 -0.00446 -0.00047
P8 0.00038 -0.00198 -0.00027
P9 0.00016 -0.00020 -0.00186
P10 -0.00001 -0.00577 -0.00328
P11 -0.00017 -0.00011 -0.01189
P12 0.00000 -0.00100 -0.00123
Cu1 -0.00001 0.00102 0.00064
Cu2 -0.00008 0.00344 0.00221
Cu3 0.00006 0.00029 0.00004
Cu4 -0.00046 -0.00010 -0.00096
Cu5 0.00121 -0.00025 -0.00034
Cu6 -0.00078 0.00006 0.00040
Cu7 -0.00004 0.00166 -0.00141
Cu8 -0.00071 0.00179 0.00005
Cu9 -0.00019 -0.00278 -0.00138
Cu10 0.00001 -0.00102 0.00235
In1 0.00006 -0.00095 -0.00344
In2 -0.00021 -0.01482 -0.00365
In3 0.00019 -0.00062 -0.00005
In4 -0.00030 -0.00084 0.00158
In5 -0.00027 0.00009 0.00229
In6 0.00004 0.00240 -0.00087
In7 -0.00007 0.00115 0.00117
In8 -0.00025 0.00052 -0.00299
In9 0.00025 -0.00274 0.00223
In10 -0.00033 0.00273 -0.01006

Na8 moved by 0.01500 -0.00001 0.00000
Li1 -0.00008 -0.00149 -0.00140
Li2 -0.00001 -0.00018 -0.00069
Li3 -0.00014 -0.00039 0.00156
Li4 -0.00010 -0.00195 0.00037
Li5 0.00012 0.00046 0.00047
Li6 0.00043 0.00003 0.00023
Li7 -0.00010 0.00084 -0.00025
Li8 0.00026 0.00073 -0.00012
Na1 0.00022 0.00037 -0.00010
Na2 -0.00014 -0.00018 0.00062
Na3 -0.00024 -0.00039 0.00030
Na4 0.00017 -0.00066 0.00110
Na5 0.00020 0.00086 0.00036
Na6 -0.00002 0.00074 -0.00108
Na7 -0.00021 0.00142 0.00209
Na8 -0.04195 -0.00552 0.00453
P1 0.00022 -0.00033 0.00106
P2 0.00004 0.00349 0.00168
P3 0.00026 0.00163 -0.00118
P4 -0.00008 0.00070 0.00106
P5 -0.00093 0.00079 -0.00015
P6 0.00042 -0.00024 -0.00120
P7 0.00021 -0.00392 -0.00107
P8 0.00043 -0.00138 -0.00080
P9 0.00016 -0.00094 -0.00140
P10 0.00020 -0.00286 -0.00143
P11 0.00023 -0.00072 -0.00029
P12 0.01032 -0.00064 -0.00623
Cu1 0.00000 0.00103 0.00048
Cu2 -0.00010 0.00342 0.00189
Cu3 0.00000 0.00028 0.00020
Cu4 -0.00083 0.00004 -0.00117
Cu5 0.00025 0.00005 0.00025
Cu6 -0.00087 0.00024 0.00067
Cu7 0.00014 0.00159 -0.00137
Cu8 -0.00070 0.00176 -0.00003
Cu9 -0.00042 0.00006 -0.00065
Cu10 0.00922 -0.00034 0.00205
In1 0.00005 -0.00109 -0.00177
In2 -0.00026 -0.00340 -0.00055
In3 0.00922 0.00194 0.00083
In4 -0.00031 -0.00126 0.00182
In5 -0.00064 -0.00057 0.00213
In6 0.00785 0.00455 -0.00173
In7 -0.00005 0.00113 0.00025
In8 -0.00074 0.00145 -0.00122
In9 0.00856 -0.00200 0.00182
In10 -0.00029 0.00088 -0.00190

Na8 moved by -0.01500 0.00001 0.00000
Li1 -0.00002 -0.00144 -0.00138
Li2 0.00000 -0.00020 -0.00067
Li3 -0.00010 -0.00037 0.00155
Li4 -0.00015 -0.00192 0.00037
Li5 0.00013 0.00055 0.00046
Li6 0.00044 0.00003 0.00023
Li7 -0.00044 0.00085 -0.00022
Li8 0.00062 0.00099 -0.00024
Na1 0.00022 0.00035 -0.00011
Na2 -0.00015 -0.00020 0.00062
Na3 -0.00025 -0.00045 0.00028
Na4 0.00017 -0.00065 0.00111
Na5 0.00024 0.00088 0.00036
Na6 -0.00003 0.00076 -0.00107
Na7 -0.00021 0.00144 0.00209
Na8 0.04179 0.00724 -0.00481
P1 0.00009 -0.00042 0.00085
P2 0.00004 0.00349 0.00167
P3 0.00030 0.00157 -0.00117
P4 -0.00004 0.00067 0.00110
P5 0.00109 0.00070 -0.00006
P6 0.00038 -0.00027 -0.00123
P7 0.00020 -0.00394 -0.00107
P8 0.00032 -0.00135 -0.00076
P9 0.00018 -0.00091 -0.00142
P10 -0.00018 -0.00297 -0.00151
P11 -0.00032 -0.00075 -0.00032
P12 -0.01045 -0.00228 0.00381
Cu1 -0.00002 0.00097 0.00044
Cu2 -0.00009 0.00343 0.00189
Cu3 0.00012 0.00025 0.00019
Cu4 -0.00007 -0.00003 -0.00114
Cu5 0.00201 -0.00073 -0.00095
Cu6 -0.00072 0.00010 0.00076
Cu7 -0.00012 0.00160 -0.00153
Cu8 -0.00071 0.00176 -0.00002
Cu9 0.00015 0.00004 -0.00068
Cu10 -0.00922 -0.00246 0.00247
In1 0.00010 -0.00115 -0.00179
In2 -0.00021 -0.00335 -0.00060
In3 -0.00886 -0.00288 -0.00098
In4 -0.00031 -0.00122 0.00183
In5 0.00011 -0.00048 0.00217
In6 -0.00776 0.00114 0.00074
In7 -0.00009 0.00109 0.00026
In8 0.00027 0.00165 -0.00119
In9 -0.00806 -0.00201 0.00158
In10 -0.00039 0.00092 -0.00190

Na8 moved by -0.00015 0.01500 0.00001
Li1 -0.00007 -0.00112 -0.00115
Li2 0.00000 -0.00041 -0.00055
Li3 -0.00012 0.00004 0.00131
Li4 -0.00013 -0.00143 0.00061
Li5 0.00011 0.00058 0.00034
Li6 0.00043 -0.00005 0.00023
Li7 -0.00026 0.00065 -0.00044
Li8 0.00046 0.00361 -0.00391
Na1 0.00021 0.00021 -0.00021
Na2 -0.00014 -0.00024 0.00057
Na3 -0.00025 -0.00065 -0.00003
Na4 0.00017 -0.00050 0.00112
Na5 0.00021 0.00098 0.00041
Na6 -0.00002 0.00080 -0.00117
Na7 -0.00021 0.00146 0.00235
Na8 -0.00615 -0.03992 -0.00160
P1 -0.00011 0.00048 0.00148
P2 0.00005 0.00335 0.00161
P3 0.00029 0.00117 -0.00125
P4 -0.00004 0.00014 0.00148
P5 0.00006 -0.00008 0.00087
P6 0.00042 -0.00073 -0.00120
P7 0.00019 -0.00425 -0.00088
P8 0.00042 -0.00117 -0.00095
P9 0.00016 -0.00064 -0.00131
P10 0.00000 -0.00222 -0.00171
P11 -0.00004 -0.00183 -0.00142
P12 0.00131 0.00016 -0.00448
Cu1 0.00000 0.00078 0.00032
Cu2 -0.00009 0.00343 0.00205
Cu3 0.00007 0.00029 -0.00017
Cu4 -0.00051 -0.00079 -0.00175
Cu5 0.00154 -0.00090 0.00123
Cu6 -0.00083 0.00007 0.00025
Cu7 -0.00003 0.00154 -0.00119
Cu8 -0.00071 0.00177 -0.00001
Cu9 -0.00014 -0.00018 -0.00092
Cu10 0.00095 0.00944 -0.00047
In1 0.00006 -0.00104 -0.00189
In2 -0.00023 -0.00291 -0.00090
In3 0.00230 0.00959 0.00935
In4 -0.00033 -0.00136 0.00179
In5 -0.00019 0.00150 0.00246
In6 0.00167 0.00851 -0.01037
In7 -0.00007 0.00079 0.00034
In8 -0.00033 0.01197 0.00257
In9 0.00021 -0.00235 0.00973
In10 -0.00031 0.00147 -0.00255

Na8 moved by 0.00015 -0.01500 -0.00001
Li1 -0.00004 -0.00181 -0.00163
Li2 0.00000 0.00002 -0.00080
Li3 -0.00012 -0.00081 0.00180
Li4 -0.00012 -0.00245 0.00014
Li5 0.00014 0.00043 0.00058
Li6 0.00043 0.00011 0.00023
Li7 -0.00029 0.00105 -0.00002
Li8 0.00043 -0.00196 0.00366
Na1 0.00022 0.00050 -0.00001
Na2 -0.00015 -0.00013 0.00066
Na3 -0.00025 -0.00020 0.00061
Na4 0.00017 -0.00081 0.00109
Na5 0.00022 0.00076 0.00031
Na6 -0.00002 0.00070 -0.00099
Na7 -0.00021 0.00140 0.00184
Na8 0.00579 0.04199 0.00159
P1 0.00042 -0.00123 0.00044
P2 0.00004 0.00363 0.00174
P3 0.00027 0.00203 -0.00111
P4 -0.00009 0.00122 0.00069
P5 0.00010 0.00157 -0.00108
P6 0.00038 0.00022 -0.00124
P7 0.00022 -0.00361 -0.00126
P8 0.00033 -0.00156 -0.00061
P9 0.00018 -0.00121 -0.00151
P10 0.00003 -0.00362 -0.00125
P11 -0.00005 0.00034 0.00082
P12 -0.00137 -0.00290 0.00147
Cu1 -0.00002 0.00122 0.00061
Cu2 -0.00011 0.00341 0.00173
Cu3 0.00005 0.00024 0.00055
Cu4 -0.00039 0.00080 -0.00057
Cu5 0.00073 0.00021 -0.00194
Cu6 -0.00076 0.00027 0.00117
Cu7 0.00005 0.00164 -0.00172
Cu8 -0.00069 0.00175 -0.00003
Cu9 -0.00012 0.00029 -0.00040
Cu10 -0.00098 -0.01214 0.00502
In1 0.00008 -0.00120 -0.00168
In2 -0.00024 -0.00384 -0.00026
In3 -0.00186 -0.01063 -0.00948
In4 -0.00029 -0.00113 0.00186
In5 -0.00033 -0.00253 0.00183
In6 -0.00154 -0.00300 0.00942
In7 -0.00007 0.00142 0.00017
In8 -0.00014 -0.00935 -0.00515
In9 0.00030 -0.00143 -0.00604
In10 -0.00037 0.00032 -0.00126

Na8 moved by -0.00002 -0.00003 0.01500
Li1 -0.00004 -0.00166 -0.00127
Li2 0.00002 -0.00003 -0.00066
Li3 -0.00012 -0.00032 0.00143
Li4 -0.00013 -0.00212 0.00037
Li5 0.00015 -0.00002 0.00099
Li6 0.00044 -0.00002 0.00043
Li7 -0.00024 0.00119 0.00015
Li8 0.00044 -0.00333 0.00240
Na1 0.00022 0.00037 -0.00001
Na2 -0.00015 -0.00018 0.00086
Na3 -0.00025 -0.00056 0.00063
Na4 0.00017 -0.00068 0.00104
Na5 0.00022 0.00086 0.00045
Na6 -0.00003 0.00074 -0.00107
Na7 -0.00021 0.00150 0.00208
Na8 0.00470 -0.00054 -0.04475
P1 0.00014 -0.00057 0.00184
P2 0.00004 0.00322 0.00147
P3 0.00028 0.00164 -0.00125
P4 -0.00007 0.00080 0.00082
P5 0.00021 0.00177 0.00078
P6 0.00042 -0.00076 -0.00101
P7 0.00023 -0.00364 -0.00145
P8 0.00036 -0.00137 -0.00106
P9 0.00017 -0.00099 -0.00170
P10 0.00005 -0.00303 -0.00175
P11 -0.00007 -0.00038 0.00008
P12 -0.00516 -0.00586 0.01096
Cu1 -0.00001 0.00108 0.00038
Cu2 -0.00010 0.00361 0.00194
Cu3 0.00006 0.00037 0.00037
Cu4 -0.00044 -0.00077 -0.00137
Cu5 0.00207 0.00139 0.01176
Cu6 -0.00091 0.00038 0.00154
Cu7 0.00007 0.00194 -0.00133
Cu8 -0.00068 0.00181 -0.00003
Cu9 -0.00017 -0.00034 -0.00077
Cu10 -0.00012 -0.00425 0.00087
In1 0.00006 -0.00076 -0.00196
In2 -0.00023 -0.00348 -0.00028
In3 0.00100 0.00871 0.00078
In4 -0.00029 -0.00148 0.00194
In5 -0.00029 0.00031 0.00104
In6 -0.00137 -0.00708 0.00356
In7 -0.00007 0.00116 0.00051
In8 -0.00032 0.00530 -0.00166
In9 0.00029 0.00550 0.01371
In10 -0.00035 0.00056 -0.00181

Na8 moved by 0.00002 0.00003 -0.01500
Li1 -0.00006 -0.00126 -0.00151
Li2 -0.00003 -0.00036 -0.00069
Li3 -0.00011 -0.00044 0.00167
Li4 -0.00012 -0.00176 0.00037
Li5 0.00009 0.00104 -0.00007
Li6 0.00043 0.00009 0.00003
Li7 -0.00030 0.00049 -0.00063
Li8 0.00045 0.00495 -0.00270
Na1 0.00021 0.00034 -0.00021
Na2 -0.00014 -0.00020 0.00038
Na3 -0.00025 -0.00028 -0.00005
Na4 0.00017 -0.00063 0.00117
Na5 0.00022 0.00088 0.00027
Na6 -0.00002 0.00076 -0.00109
Na7 -0.00021 0.00136 0.00210
Na8 -0.00480 0.00228 0.04394
P1 0.00016 -0.00015 0.00010
P2 0.00004 0.00376 0.00187
P3 0.00028 0.00156 -0.00111
P4 -0.00006 0.00057 0.00134
P5 -0.00006 -0.00027 -0.00100
P6 0.00039 0.00025 -0.00142
P7 0.00018 -0.00421 -0.00068
P8 0.00038 -0.00136 -0.00051
P9 0.00017 -0.00086 -0.00113
P10 -0.00002 -0.00283 -0.00124
P11 -0.00002 -0.00110 -0.00069
P12 0.00486 0.00291 -0.01344
Cu1 -0.00001 0.00091 0.00055
Cu2 -0.00010 0.00324 0.00184
Cu3 0.00005 0.00015 0.00002
Cu4 -0.00046 0.00078 -0.00094
Cu5 0.00026 -0.00200 -0.01185
Cu6 -0.00068 -0.00005 -0.00010
Cu7 -0.00006 0.00125 -0.00158
Cu8 -0.00072 0.00170 -0.00002
Cu9 -0.00009 0.00046 -0.00055
Cu10 0.00014 0.00194 0.00354
In1 0.00009 -0.00147 -0.00160
In2 -0.00024 -0.00327 -0.00087
In3 -0.00063 -0.00992 -0.00118
In4 -0.00032 -0.00102 0.00172
In5 -0.00024 -0.00137 0.00325
In6 0.00149 0.01267 -0.00435
In7 -0.00007 0.00105 0.00001
In8 -0.00015 -0.00223 -0.00074
In9 0.00021 -0.00955 -0.01026
In10 -0.00033 0.00124 -0.00200

P1 moved by 0.01500 -0.00001 0.00000
Li1 -0.00014 -0.00147 -0.00149
Li2 0.00051 0.00143 -0.00106
Li3 -0.00003 -0.00039 0.00148
Li4 -0.00009 -0.00194 0.00039
Li5 0.00029 0.00119 0.00046
Li6 0.00107 -0.00283 0.00372
Li7 -0.00036 0.00082 -0.00023
Li8 0.00055 0.00128 -0.00054
Na1 0.00028 0.00044 -0.00003
Na2 0.00997 -0.00168 -0.00425
Na3 -0.00022 -0.00041 0.00027
Na4 0.00019 -0.00072 0.00114
Na5 0.00020 0.00097 0.00040
Na6 0.00004 0.00072 -0.00110
Na7 -0.00022 0.00141 0.00212
Na8 -0.00006 0.00054 -0.00005
P1 -0.17008 -0.00916 0.01324
P2 -0.00016 0.00362 0.00196
P3 0.00052 0.00173 -0.00116
P4 -0.00004 0.00063 0.00113
P5 0.00080 0.00100 -0.00021
P6 0.00099 0.00008 -0.00147
P7 0.00002 -0.00376 -0.00084
P8 0.00293 0.00111 -0.00116
P9 -0.00059 -0.00077 -0.00133
P10 -0.00009 -0.00284 -0.00125
P11 0.00027 -0.00088 -0.00036
P12 0.00312 -0.00208 -0.00277
Cu1 0.00091 0.00076 0.00058
Cu2 -0.00013 0.00327 0.00181
Cu3 0.00012 0.00029 0.00022
Cu4 -0.00244 0.00188 -0.00071
Cu5 0.00207 -0.01062 -0.00865
Cu6 0.00797 0.01446 0.00082
Cu7 0.13532 0.00354 -0.00273
Cu8 -0.00130 0.00170 0.00009
Cu9 -0.00009 0.00007 -0.00061
Cu10 0.00126 -0.00116 0.00199
In1 0.00294 -0.00095 -0.00191
In2 0.00000 -0.00350 -0.00070
In3 0.00226 -0.00059 -0.00073
In4 0.00011 -0.00106 0.00211
In5 0.00116 -0.00078 0.00218
In6 0.00015 0.00285 -0.00033
In7 -0.00016 0.00101 0.00013
In8 -0.00021 0.00179 -0.00078
In9 0.00049 -0.00212 0.00218
In10 -0.00014 0.00113 -0.00197

P1 moved by -0.01500 0.00001 0.00000
Li1 0.00003 -0.00145 -0.00128
Li2 -0.00056 -0.00196 -0.00033
Li3 -0.00021 -0.00037 0.00161
Li4 -0.00016 -0.00194 0.00035
Li5 -0.00004 -0.00019 0.00045
Li6 -0.00026 0.00302 -0.00338
Li7 -0.00019 0.00088 -0.00024
Li8 0.00034 0.00041 0.00020
Na1 0.00015 0.00028 -0.00019
Na2 -0.01028 0.00146 0.00604
Na3 -0.00028 -0.00043 0.00031
Na4 0.00015 -0.00059 0.00108
Na5 0.00023 0.00076 0.00032
Na6 -0.00009 0.00077 -0.00105
Na7 -0.00019 0.00145 0.00206
Na8 -0.00018 0.00107 -0.00003
P1 0.17150 0.00648 -0.00709
P2 0.00023 0.00338 0.00141
P3 0.00003 0.00148 -0.00119
P4 -0.00009 0.00074 0.00104
P5 -0.00064 0.00048 0.00000
P6 -0.00018 -0.00057 -0.00095
P7 0.00039 -0.00410 -0.00129
P8 -0.00215 -0.00392 -0.00037
P9 0.00094 -0.00108 -0.00151
P10 0.00012 -0.00299 -0.00171
P11 -0.00036 -0.00059 -0.00026
P12 -0.00317 -0.00083 -0.00026
Cu1 -0.00093 0.00122 0.00035
Cu2 -0.00006 0.00357 0.00196
Cu3 0.00000 0.00024 0.00016
Cu4 0.00149 -0.00190 -0.00160
Cu5 -0.00019 0.01005 0.00801
Cu6 -0.01023 -0.01501 0.00052
Cu7 -0.13531 0.00238 -0.00459
Cu8 -0.00011 0.00183 -0.00015
Cu9 -0.00017 0.00004 -0.00072
Cu10 -0.00123 -0.00124 0.00247
In1 -0.00277 -0.00124 -0.00163
In2 -0.00047 -0.00323 -0.00047
In3 -0.00188 -0.00065 0.00033
In4 -0.00073 -0.00142 0.00151
In5 -0.00169 -0.00026 0.00208
In6 -0.00006 0.00261 -0.00047
In7 0.00001 0.00120 0.00039
In8 -0.00026 0.00127 -0.00166
In9 0.00001 -0.00174 0.00155
In10 -0.00054 0.00066 -0.00182

P1 moved by -0.00015 0.01500 0.00001
Li1 -0.00005 -0.00157 -0.00113
Li2 0.00145 0.02380 0.00846
Li3 -0.00013 -0.00084 0.00178
Li4 -0.00012 -0.00223 0.00009
Li5 0.00019 0.00085 0.00048
Li6 -0.00069 0.01025 -0.01192
Li7 -0.00024 0.00084 -0.00005
Li8 0.00050 0.00047 0.00104
Na1 0.00019 0.00003 -0.00141
Na2 -0.00132 0.00307 0.00353
Na3 -0.00026 -0.00027 0.00046
Na4 0.00016 -0.00110 0.00108
Na5 0.00020 0.00064 0.00084
Na6 0.00000 0.00011 -0.00134
Na7 -0.00020 0.00142 0.00181
Na8 -0.00008 0.00167 -0.00025
P1 -0.00550 -0.12376 -0.00304
P2 0.00010 0.00572 0.00202
P3 0.00024 0.00258 -0.00036
P4 -0.00007 0.00085 0.00084
P5 0.00007 0.00042 -0.00008
P6 0.00047 0.00285 -0.00273
P7 0.00025 -0.00350 -0.00058
P8 0.00258 0.00571 -0.00350
P9 0.00040 -0.00151 -0.00284
P10 0.00001 -0.00305 -0.00140
P11 -0.00006 0.00085 0.00108
P12 0.00173 0.00718 0.00949
Cu1 -0.00009 -0.00029 0.00075
Cu2 -0.00010 0.00358 0.00126
Cu3 0.00006 0.00025 0.00026
Cu4 -0.00056 0.00897 -0.01069
Cu5 -0.00900 0.02090 0.02652
Cu6 0.01297 0.02059 -0.00238
Cu7 -0.00118 0.00561 -0.01487
Cu8 -0.00106 0.00339 -0.00150
Cu9 -0.00016 0.00001 -0.00040
Cu10 0.00051 -0.00145 0.00236
In1 0.00003 0.00744 -0.00396
In2 -0.00033 -0.00361 -0.00224
In3 0.00004 -0.00067 -0.00259
In4 -0.00036 -0.00068 0.00264
In5 -0.00029 0.00070 0.00302
In6 0.00016 0.00259 -0.00030
In7 -0.00006 0.00095 0.00141
In8 -0.00018 0.00171 -0.00144
In9 0.00018 -0.00095 0.00112
In10 -0.00043 -0.00051 -0.00137

P1 moved by 0.00015 -0.01500 -0.00001
Li1 -0.00005 -0.00136 -0.00164
Li2 -0.00137 -0.02266 -0.00930
Li3 -0.00011 0.00008 0.00131
Li4 -0.00013 -0.00165 0.00065
Li5 0.00006 0.00012 0.00042
Li6 0.00166 -0.01054 0.01297
Li7 -0.00031 0.00085 -0.00041
Li8 0.00039 0.00121 -0.00138
Na1 0.00024 0.00069 0.00118
Na2 0.00105 -0.00350 -0.00237
Na3 -0.00024 -0.00057 0.00013
Na4 0.00018 -0.00021 0.00113
Na5 0.00023 0.00110 -0.00011
Na6 -0.00005 0.00138 -0.00081
Na7 -0.00021 0.00144 0.00237
Na8 -0.00016 -0.00005 0.00016
P1 0.00674 0.12460 0.00626
P2 -0.00001 0.00127 0.00133
P3 0.00032 0.00063 -0.00199
P4 -0.00006 0.00052 0.00132
P5 0.00008 0.00107 -0.00013
P6 0.00034 -0.00333 0.00030
P7 0.00016 -0.00436 -0.00156
P8 -0.00186 -0.00857 0.00202
P9 -0.00007 -0.00034 -0.00004
P10 0.00002 -0.00278 -0.00158
P11 -0.00003 -0.00232 -0.00169
P12 -0.00181 -0.01008 -0.01259
Cu1 0.00007 0.00230 0.00016
Cu2 -0.00010 0.00327 0.00253
Cu3 0.00006 0.00027 0.00012
Cu4 -0.00030 -0.00859 0.00783
Cu5 0.01166 -0.02228 -0.02868
Cu6 -0.01607 -0.02176 0.00371
Cu7 0.00117 -0.00310 0.01193
Cu8 -0.00034 0.00012 0.00145
Cu9 -0.00010 0.00010 -0.00093
Cu10 -0.00051 -0.00095 0.00207
In1 0.00012 -0.00966 0.00042
In2 -0.00015 -0.00313 0.00107
In3 0.00032 -0.00057 0.00229
In4 -0.00025 -0.00181 0.00098
In5 -0.00024 -0.00171 0.00126
In6 -0.00007 0.00286 -0.00048
In7 -0.00009 0.00126 -0.00088
In8 -0.00029 0.00136 -0.00099
In9 0.00032 -0.00289 0.00261
In10 -0.00025 0.00230 -0.00242

P1 moved by -0.00002 -0.00003 0.01500
Li1 -0.00005 -0.00150 -0.00226
Li2 -0.00099 0.00479 0.00235
Li3 -0.00008 -0.00026 0.00182
Li4 -0.00013 -0.00238 -0.00020
Li5 0.00000 0.00097 0.00136
Li6 0.00226 -0.01131 0.01207
Li7 -0.00026 0.00138 -0.00114
Li8 0.00049 0.00137 0.00060
Na1 0.00018 -0.00041 -0.00156
Na2 -0.00601 0.00310 0.01109
Na3 -0.00025 -0.00078 -0.00045
Na4 0.00018 -0.00132 0.00217
Na5 0.00023 0.00090 -0.00051
Na6 -0.00005 0.00100 -0.00040
Na7 -0.00020 0.00118 0.00127
Na8 -0.00002 0.00132 0.00082
P1 0.01031 -0.00402 -0.12405
P2 0.00006 0.00863 0.00320
P3 0.00018 0.00270 0.00020
P4 -0.00006 0.00092 0.00203
P5 0.00018 0.00151 -0.00106
P6 0.00071 -0.00097 -0.00157
P7 0.00037 -0.00395 -0.00143
P8 -0.00088 -0.00780 0.00155
P9 0.00051 -0.00403 0.00539
P10 -0.00005 -0.00312 0.00153
P11 -0.00010 -0.00077 0.00093
P12 0.00037 0.00579 0.00726
Cu1 0.00011 0.00089 0.00002
Cu2 -0.00015 0.00298 0.00150
Cu3 0.00008 -0.00001 0.00034
Cu4 0.00137 -0.01154 0.01335
Cu5 -0.01212 0.02979 0.02924
Cu6 0.00237 0.00540 0.00282
Cu7 0.00281 -0.01444 0.01956
Cu8 -0.00055 0.00127 0.00051
Cu9 -0.00015 0.00029 -0.00065
Cu10 0.00031 -0.00123 0.00292
In1 0.00029 -0.00587 0.00165
In2 -0.00031 -0.00401 -0.00306
In3 -0.00017 -0.00293 0.00978
In4 -0.00023 -0.00190 0.00300
In5 -0.00033 -0.00110 0.00033
In6 0.00011 0.00450 0.00122
In7 -0.00010 0.00386 -0.00136
In8 -0.00016 0.00213 -0.00107
In9 0.00035 -0.00239 0.00191
In10 -0.00045 0.00137 -0.00300

P1 moved by 0.00002 0.00003 -0.01500
Li1 -0.00005 -0.00142 -0.00052
Li2 0.00098 -0.00518 -0.00379
Li3 -0.00016 -0.00051 0.00128
Li4 -0.00012 -0.00149 0.00094
Li5 0.00025 0.00005 -0.00044
Li6 -0.00125 0.01073 -0.01117
Li7 -0.00029 0.00031 0.00068
Li8 0.00039 0.00029 -0.00095
Na1 0.00025 0.00112 0.00133
Na2 0.00547 -0.00331 -0.00940
Na3 -0.00025 -0.00006 0.00102
Na4 0.00017 0.00000 0.00005
Na5 0.00020 0.00083 0.00124
Na6 0.00000 0.00049 -0.00174
Na7 -0.00021 0.00167 0.00291
Na8 -0.00022 0.00029 -0.00092
P1 -0.01059 0.00427 0.12731
P2 0.00001 -0.00161 0.00014
P3 0.00038 0.00051 -0.00255
P4 -0.00007 0.00045 0.00014
P5 -0.00003 -0.00003 0.00083
P6 0.00009 0.00049 -0.00084
P7 0.00004 -0.00388 -0.00070
P8 0.00164 0.00501 -0.00311
P9 -0.00017 0.00214 -0.00816
P10 0.00007 -0.00274 -0.00447
P11 0.00001 -0.00070 -0.00154
P12 -0.00038 -0.00871 -0.01029
Cu1 -0.00013 0.00112 0.00090
Cu2 -0.00005 0.00386 0.00227
Cu3 0.00004 0.00053 0.00005
Cu4 -0.00224 0.01236 -0.01657
Cu5 0.01505 -0.03231 -0.03154
Cu6 -0.00393 -0.00482 -0.00128
Cu7 -0.00284 0.01799 -0.02198
Cu8 -0.00086 0.00225 -0.00057
Cu9 -0.00011 -0.00018 -0.00069
Cu10 -0.00032 -0.00119 0.00152
In1 -0.00012 0.00371 -0.00515
In2 -0.00016 -0.00273 0.00190
In3 0.00053 0.00177 -0.01018
In4 -0.00039 -0.00059 0.00063
In5 -0.00020 0.00004 0.00393
In6 -0.00003 0.00094 -0.00205
In7 -0.00004 -0.00163 0.00188
In8 -0.00031 0.00092 -0.00136
In9 0.00015 -0.00146 0.00181
In10 -0.00023 0.00043 -0.00080

P2 moved by 0.01500 -0.00001 0.00000
Li1 -0.00009 -0.00147 -0.00139
Li2 0.04765 -0.00178 -0.00196
Li3 -0.00006 -0.00036 0.00157
Li4 -0.00005 -0.00195 0.00037
Li5 0.00012 0.00052 0.00047
Li6 0.00040 0.00003 0.00022
Li7 -0.00025 0.00085 -0.00022
Li8 0.00043 0.00086 -0.00015
Na1 0.01095 0.00055 -0.00072
Na2 0.00067 -0.00025 0.00060
Na3 -0.00021 -0.00042 0.00028
Na4 0.00322 -0.00045 0.00099
Na5 0.00040 0.00088 0.00035
Na6 -0.00004 0.00078 -0.00110
Na7 -0.00036 0.00143 0.00210
Na8 -0.00012 0.00081 -0.00004
P1 -0.00003 -0.00032 0.00099
P2 -0.07174 0.00473 0.00317
P3 0.00443 0.00154 -0.00122
P4 -0.00059 0.00078 0.00115
P5 0.00028 0.00073 -0.00010
P6 0.00113 -0.00027 -0.00107
P7 0.00032 -0.00394 -0.00107
P8 0.00041 -0.00139 -0.00076
P9 0.00072 -0.00082 -0.00144
P10 0.00007 -0.00291 -0.00148
P11 -0.00016 -0.00076 -0.00030
P12 -0.00006 -0.00141 -0.00145
Cu1 0.00038 0.00100 0.00041
Cu2 -0.00012 0.00341 0.00189
Cu3 0.00018 0.00026 0.00018
Cu4 0.00002 -0.00007 -0.00113
Cu5 0.00123 -0.00025 -0.00038
Cu6 -0.00077 0.00020 0.00071
Cu7 0.00045 0.00170 -0.00143
Cu8 -0.00073 0.00177 -0.00002
Cu9 -0.00014 0.00005 -0.00067
Cu10 -0.00001 -0.00118 0.00223
In1 0.00215 -0.00132 -0.00135
In2 0.00096 -0.00344 -0.00050
In3 0.00018 -0.00064 -0.00024
In4 -0.00039 -0.00132 0.00183
In5 -0.00031 -0.00050 0.00210
In6 0.00017 0.00273 -0.00038
In7 -0.00022 0.00111 0.00021
In8 -0.00026 0.00153 -0.00122
In9 0.00027 -0.00192 0.00186
In10 -0.00050 0.00092 -0.00190

P2 moved by -0.01500 0.00001 0.00000
Li1 -0.00001 -0.00145 -0.00140
Li2 -0.04762 -0.00007 -0.00071
Li3 -0.00018 -0.00039 0.00154
Li4 -0.00020 -0.00194 0.00038
Li5 0.00013 0.00049 0.00045
Li6 0.00047 0.00004 0.00024
Li7 -0.00029 0.00084 -0.00025
Li8 0.00045 0.00083 -0.00019
Na1 -0.01052 -0.00002 0.00110
Na2 -0.00096 -0.00005 0.00061
Na3 -0.00028 -0.00043 0.00031
Na4 -0.00287 -0.00063 0.00108
Na5 0.00003 0.00088 0.00037
Na6 -0.00001 0.00074 -0.00107
Na7 -0.00006 0.00143 0.00210
Na8 -0.00012 0.00081 -0.00004
P1 0.00035 -0.00042 0.00094
P2 0.07179 0.00412 0.00095
P3 -0.00387 0.00165 -0.00116
P4 0.00046 0.00061 0.00102
P5 -0.00012 0.00076 -0.00012
P6 -0.00033 -0.00025 -0.00130
P7 0.00009 -0.00391 -0.00107
P8 0.00034 -0.00134 -0.00080
P9 -0.00038 -0.00103 -0.00138
P10 -0.00004 -0.00294 -0.00148
P11 0.00007 -0.00072 -0.00031
P12 -0.00003 -0.00138 -0.00151
Cu1 -0.00040 0.00098 0.00051
Cu2 -0.00007 0.00343 0.00190
Cu3 -0.00006 0.00027 0.00022
Cu4 -0.00093 0.00009 -0.00117
Cu5 0.00103 -0.00042 -0.00028
Cu6 -0.00081 0.00013 0.00072
Cu7 -0.00042 0.00149 -0.00147
Cu8 -0.00067 0.00175 -0.00002
Cu9 -0.00012 0.00006 -0.00067
Cu10 0.00001 -0.00122 0.00222
In1 -0.00200 -0.00101 -0.00196
In2 -0.00143 -0.00372 -0.00088
In3 0.00019 -0.00060 -0.00009
In4 -0.00022 -0.00118 0.00182
In5 -0.00022 -0.00056 0.00219
In6 -0.00008 0.00271 -0.00040
In7 0.00008 0.00111 0.00031
In8 -0.00021 0.00152 -0.00120
In9 0.00023 -0.00192 0.00186
In10 -0.00018 0.00088 -0.00190

P2 moved by -0.00015 0.01500 0.00001
Li1 -0.00005 -0.00097 -0.00203
Li2 -0.00137 0.01538 0.00772
Li3 -0.00013 -0.00061 0.00169
Li4 -0.00013 -0.00130 -0.00135
Li5 0.00012 0.00009 0.00045
Li6 0.00042 -0.00056 0.00020
Li7 -0.00026 0.00055 0.00014
Li8 0.00045 0.00032 -0.00001
Na1 0.00042 0.00479 -0.00147
Na2 -0.00025 0.01334 -0.00175
Na3 -0.00025 0.00024 0.00094
Na4 0.00020 0.00254 0.00202
Na5 0.00021 -0.00146 0.00050
Na6 -0.00002 -0.00181 0.00050
Na7 -0.00020 0.00031 -0.00053
Na8 -0.00012 0.00067 -0.00031
P1 0.00027 0.00184 0.00606
P2 0.00100 -0.09016 -0.03740
P3 0.00017 0.00875 0.00626
P4 0.00000 -0.00194 0.00345
P5 0.00010 0.00040 0.00087
P6 0.00034 -0.00105 -0.00623
P7 0.00021 -0.00306 -0.00185
P8 0.00035 -0.00043 -0.00110
P9 0.00020 0.00162 -0.00246
P10 0.00004 -0.00137 -0.00054
P11 -0.00003 0.00057 0.00103
P12 0.00030 -0.00013 -0.00091
Cu1 -0.00007 0.00255 -0.00086
Cu2 -0.00010 0.00392 0.00114
Cu3 0.00005 0.00043 0.00021
Cu4 -0.00034 0.00065 0.00066
Cu5 0.00115 0.00009 -0.00068
Cu6 -0.00086 -0.00039 0.00089
Cu7 -0.00019 0.00377 -0.00051
Cu8 -0.00070 0.00167 -0.00030
Cu9 -0.00015 0.00024 -0.00028
Cu10 0.00008 -0.00137 0.00233
In1 -0.00008 0.00638 -0.00038
In2 -0.00003 0.03429 0.02430
In3 0.00023 -0.00164 -0.00130
In4 -0.00031 0.00012 0.00254
In5 -0.00028 0.00060 0.00135
In6 0.00004 0.00283 -0.00035
In7 -0.00005 -0.00044 -0.00014
In8 -0.00026 0.00128 -0.00145
In9 0.00021 -0.00188 0.00179
In10 -0.00035 0.00036 -0.00285

P2 moved by 0.00015 -0.01500 -0.00001
Li1 -0.00005 -0.00195 -0.00076
Li2 0.00141 -0.01577 -0.00933
Li3 -0.00011 -0.00015 0.00142
Li4 -0.00012 -0.00258 0.00208
Li5 0.00013 0.00092 0.00047
Li6 0.00045 0.00063 0.00026
Li7 -0.00029 0.00115 -0.00061
Li8 0.00044 0.00138 -0.00033
Na1 0.00001 -0.00395 0.00126
Na2 -0.00004 -0.01475 0.00318
Na3 -0.00025 -0.00108 -0.00036
Na4 0.00014 -0.00358 0.00009
Na5 0.00022 0.00319 0.00022
Na6 -0.00002 0.00327 -0.00264
Na7 -0.00021 0.00254 0.00468
Na8 -0.00012 0.00095 0.00023
P1 0.00004 -0.00261 -0.00419
P2 -0.00100 0.09679 0.03889
P3 0.00038 -0.00541 -0.00848
P4 -0.00012 0.00327 -0.00117
P5 0.00005 0.00108 -0.00108
P6 0.00046 0.00056 0.00380
P7 0.00021 -0.00478 -0.00030
P8 0.00040 -0.00230 -0.00048
P9 0.00014 -0.00348 -0.00036
P10 -0.00001 -0.00447 -0.00240
P11 -0.00005 -0.00204 -0.00162
P12 -0.00038 -0.00268 -0.00206
Cu1 0.00005 -0.00055 0.00182
Cu2 -0.00010 0.00293 0.00264
Cu3 0.00007 0.00011 0.00019
Cu4 -0.00057 -0.00066 -0.00297
Cu5 0.00112 -0.00076 0.00002
Cu6 -0.00074 0.00073 0.00054
Cu7 0.00022 -0.00054 -0.00237
Cu8 -0.00071 0.00184 0.00025
Cu9 -0.00011 -0.00013 -0.00105
Cu10 -0.00007 -0.00102 0.00212
In1 0.00024 -0.00870 -0.00307
In2 -0.00042 -0.03999 -0.02380
In3 0.00013 0.00039 0.00100
In4 -0.00031 -0.00261 0.00112
In5 -0.00025 -0.00168 0.00293
In6 0.00005 0.00263 -0.00042
In7 -0.00009 0.00267 0.00065
In8 -0.00021 0.00179 -0.00098
In9 0.00029 -0.00197 0.00192
In10 -0.00033 0.00144 -0.00097

P2 moved by -0.00002 -0.00003 0.01500
Li1 -0.00003 -0.00061 -0.00395
Li2 -0.00080 0.01001 0.01218
Li3 -0.00013 0.00038 0.00159
Li4 -0.00013 -0.00342 -0.00086
Li5 0.00013 0.00052 0.00084
Li6 0.00047 -0.00009 0.00101
Li7 -0.00027 0.00090 -0.00112
Li8 0.00045 0.00056 -0.00022
Na1 -0.00082 -0.00274 0.01057
Na2 -0.00014 -0.00072 0.00377
Na3 -0.00025 0.00128 -0.00127
Na4 0.00012 -0.00140 0.00487
Na5 0.00022 -0.00071 0.00045
Na6 -0.00002 0.00005 0.00094
Na7 -0.00020 0.00005 -0.00018
Na8 -0.00012 0.00074 -0.00024
P1 0.00043 -0.00001 0.00249
P2 0.00128 -0.03491 -0.11308
P3 0.00022 0.00817 0.00065
P4 -0.00004 0.00120 0.01410
P5 0.00006 -0.00035 0.00225
P6 0.00031 0.00017 0.00371
P7 0.00019 -0.00413 -0.00204
P8 0.00037 -0.00127 -0.00167
P9 0.00015 -0.00484 -0.00098
P10 0.00001 -0.00273 0.00079
P11 -0.00005 -0.00020 0.00211
P12 0.00020 -0.00082 -0.00090
Cu1 -0.00010 0.00125 0.00251
Cu2 -0.00009 0.00353 0.00176
Cu3 0.00005 0.00214 0.00063
Cu4 -0.00056 0.00073 0.00112
Cu5 0.00123 -0.00020 -0.00021
Cu6 -0.00096 -0.00013 0.00074
Cu7 -0.00014 0.00402 -0.00013
Cu8 -0.00069 0.00171 0.00000
Cu9 -0.00015 0.00020 -0.00056
Cu10 0.00006 -0.00116 0.00220
In1 0.00058 -0.00055 0.03159
In2 -0.00004 0.02090 0.02571
In3 0.00016 -0.00107 -0.00086
In4 -0.00027 -0.00241 0.00142
In5 -0.00028 -0.00069 0.00035
In6 0.00007 0.00365 -0.00015
In7 -0.00008 0.00276 0.00088
In8 -0.00028 0.00175 -0.00156
In9 0.00021 -0.00254 0.00164
In10 -0.00034 0.00106 -0.00288

P2 moved by 0.00002 0.00003 -0.01500
Li1 -0.00008 -0.00232 0.00121
Li2 0.00080 -0.01057 -0.01358
Li3 -0.00011 -0.00115 0.00151
Li4 -0.00012 -0.00044 0.00161
Li5 0.00012 0.00050 0.00007
Li6 0.00040 0.00015 -0.00056
Li7 -0.00028 0.00080 0.00066
Li8 0.00044 0.00114 -0.00012
Na1 0.00121 0.00328 -0.01026
Na2 -0.00015 0.00036 -0.00258
Na3 -0.00025 -0.00214 0.00185
Na4 0.00022 0.00016 -0.00270
Na5 0.00022 0.00246 0.00027
Na6 -0.00003 0.00146 -0.00310
Na7 -0.00021 0.00281 0.00437
Na8 -0.00012 0.00088 0.00016
P1 -0.00012 -0.00070 -0.00056
P2 -0.00115 0.04076 0.11789
P3 0.00034 -0.00493 -0.00302
P4 -0.00009 0.00016 -0.01176
P5 0.00009 0.00184 -0.00251
P6 0.00050 -0.00063 -0.00625
P7 0.00022 -0.00373 -0.00009
P8 0.00037 -0.00146 0.00010
P9 0.00019 0.00302 -0.00186
P10 0.00001 -0.00311 -0.00375
P11 -0.00003 -0.00127 -0.00274
P12 -0.00027 -0.00200 -0.00207
Cu1 0.00008 0.00078 -0.00167
Cu2 -0.00010 0.00331 0.00203
Cu3 0.00007 -0.00161 -0.00025
Cu4 -0.00034 -0.00079 -0.00352
Cu5 0.00104 -0.00047 -0.00046
Cu6 -0.00062 0.00047 0.00070
Cu7 0.00016 -0.00084 -0.00278
Cu8 -0.00072 0.00181 -0.00004
Cu9 -0.00011 -0.00010 -0.00077
Cu10 -0.00005 -0.00123 0.00225
In1 -0.00047 -0.00203 -0.03812
In2 -0.00041 -0.02600 -0.02564
In3 0.00020 -0.00017 0.00057
In4 -0.00034 -0.00007 0.00223
In5 -0.00025 -0.00035 0.00398
In6 0.00002 0.00179 -0.00063
In7 -0.00006 -0.00055 -0.00037
In8 -0.00019 0.00131 -0.00087
In9 0.00030 -0.00130 0.00208
In10 -0.00034 0.00073 -0.00093

P3 moved by 0.01500 -0.00001 0.00000
Li1 0.00016 -0.00146 -0.00139
Li2 -0.00045 -0.00019 -0.00070
Li3 -0.00013 -0.00038 0.00155
Li4 0.00302 -0.00192 0.00034
Li5 0.00016 0.00051 0.00046
Li6 0.00040 0.00004 0.00023
Li7 -0.00033 0.00085 -0.00024
Li8 0.00033 0.00085 -0.00016
Na1 -0.00056 0.00036 -0.00011
Na2 0.00007 -0.00018 0.00061
Na3 -0.00013 -0.00042 0.00029
Na4 0.00164 -0.00066 0.00111
Na5 0.00229 0.00075 0.00036
Na6 0.00608 0.00112 -0.00160
Na7 0.00582 0.00165 0.00255
Na8 -0.00014 0.00082 -0.00004
P1 0.00040 -0.00041 0.00086
P2 0.00419 0.00342 0.00163
P3 -0.10277 0.00276 -0.00097
P4 0.00703 0.00070 0.00106
P5 0.00124 0.00074 -0.00011
P6 0.00041 -0.00027 -0.00121
P7 -0.00071 -0.00395 -0.00104
P8 0.00067 -0.00140 -0.00083
P9 0.00030 -0.00093 -0.00141
P10 0.00039 -0.00288 -0.00142
P11 -0.00070 -0.00075 -0.00033
P12 0.00001 -0.00140 -0.00146
Cu1 -0.00002 0.00100 0.00046
Cu2 0.00017 0.00343 0.00189
Cu3 -0.00106 0.00028 0.00017
Cu4 -0.00035 0.00000 -0.00116
Cu5 0.00119 -0.00028 -0.00028
Cu6 -0.00070 0.00012 0.00074
Cu7 -0.00009 0.00160 -0.00143
Cu8 -0.00092 0.00175 -0.00001
Cu9 -0.00017 0.00004 -0.00069
Cu10 0.00010 -0.00119 0.00220
In1 0.00029 -0.00112 -0.00173
In2 0.07379 -0.00495 -0.00062
In3 0.00017 -0.00063 -0.00016
In4 -0.00032 -0.00125 0.00182
In5 -0.00017 -0.00052 0.00214
In6 -0.00009 0.00273 -0.00038
In7 -0.00011 0.00113 0.00028
In8 -0.00040 0.00153 -0.00121
In9 0.00033 -0.00192 0.00186
In10 -0.00035 0.00090 -0.00190

P3 moved by -0.01500 0.00001 0.00000
Li1 -0.00027 -0.00147 -0.00139
Li2 0.00045 -0.00022 -0.00066
Li3 -0.00011 -0.00038 0.00155
Li4 -0.00327 -0.00194 0.00036
Li5 0.00009 0.00050 0.00046
Li6 0.00046 0.00003 0.00023
Li7 -0.00022 0.00085 -0.00023
Li8 0.00055 0.00084 -0.00017
Na1 0.00099 0.00035 -0.00010
Na2 -0.00036 -0.00020 0.00062
Na3 -0.00037 -0.00043 0.00029
Na4 -0.00130 -0.00064 0.00111
Na5 -0.00185 0.00090 0.00035
Na6 -0.00612 0.00064 -0.00089
Na7 -0.00623 0.00142 0.00203
Na8 -0.00010 0.00080 -0.00004
P1 -0.00009 -0.00034 0.00106
P2 -0.00411 0.00355 0.00174
P3 0.10333 0.00418 -0.00123
P4 -0.00716 0.00059 0.00114
P5 -0.00108 0.00076 -0.00010
P6 0.00040 -0.00024 -0.00122
P7 0.00113 -0.00392 -0.00107
P8 0.00008 -0.00132 -0.00075
P9 0.00004 -0.00092 -0.00141
P10 -0.00036 -0.00294 -0.00150
P11 0.00062 -0.00075 -0.00032
P12 -0.00009 -0.00140 -0.00150
Cu1 0.00000 0.00100 0.00047
Cu2 -0.00036 0.00342 0.00189
Cu3 0.00118 0.00021 0.00024
Cu4 -0.00055 0.00002 -0.00114
Cu5 0.00107 -0.00038 -0.00039
Cu6 -0.00089 0.00022 0.00069
Cu7 0.00011 0.00159 -0.00148
Cu8 -0.00048 0.00177 -0.00004
Cu9 -0.00009 0.00006 -0.00066
Cu10 -0.00010 -0.00120 0.00223
In1 -0.00015 -0.00112 -0.00183
In2 -0.07427 -0.00577 -0.00076
In3 0.00019 -0.00061 -0.00016
In4 -0.00029 -0.00124 0.00183
In5 -0.00036 -0.00054 0.00215
In6 0.00018 0.00272 -0.00039
In7 -0.00003 0.00109 0.00024
In8 -0.00007 0.00153 -0.00121
In9 0.00018 -0.00192 0.00185
In10 -0.00033 0.00090 -0.00190

P3 moved by -0.00015 0.01500 0.00001
Li1 -0.00006 -0.00137 0.00059
Li2 -0.00004 -0.00107 -0.00179
Li3 -0.00012 0.00028 0.00174
Li4 -0.00015 0.00470 -0.00344
Li5 0.00009 0.00029 0.00092
Li6 0.00049 -0.00056 0.00018
Li7 -0.00027 0.00032 -0.00043
Li8 0.00047 0.00032 -0.00016
Na1 0.00023 -0.00220 0.00021
Na2 -0.00014 -0.00182 0.00091
Na3 -0.00024 -0.00181 -0.00002
Na4 0.00015 0.00284 0.00191
Na5 0.00009 0.00892 0.00094
Na6 0.00019 0.00352 -0.00142
Na7 -0.00012 0.00433 0.00151
Na8 -0.00009 0.00038 0.00000
P1 0.00028 0.00061 0.00206
P2 -0.00005 0.01054 0.00818
P3 0.00054 -0.10899 -0.00011
P4 -0.00008 0.00577 -0.00459
P5 0.00009 0.00263 -0.00168
P6 0.00039 -0.00035 -0.00051
P7 0.00022 -0.00328 -0.00395
P8 0.00039 0.00095 -0.00265
P9 0.00013 0.00110 -0.00124
P10 0.00002 -0.00022 0.00212
P11 -0.00003 -0.00050 0.00197
P12 0.00005 -0.00017 -0.00165
Cu1 -0.00003 0.00097 0.00072
Cu2 -0.00011 0.00360 0.00157
Cu3 0.00007 -0.00030 0.00073
Cu4 -0.00042 0.00032 -0.00074
Cu5 0.00114 -0.00009 -0.00052
Cu6 -0.00098 0.00002 0.00132
Cu7 -0.00012 0.00221 -0.00139
Cu8 -0.00069 0.00222 -0.00053
Cu9 -0.00014 0.00078 -0.00023
Cu10 0.00004 -0.00099 0.00219
In1 0.00001 -0.00120 -0.00612
In2 -0.00054 0.06733 0.00242
In3 0.00023 -0.00072 -0.00001
In4 -0.00030 -0.00136 0.00148
In5 -0.00026 0.00029 0.00271
In6 0.00000 0.00155 -0.00057
In7 -0.00004 -0.00023 0.00002
In8 -0.00026 0.00122 -0.00103
In9 0.00027 -0.00241 0.00059
In10 -0.00034 0.00161 -0.00222

P3 moved by 0.00015 -0.01500 -0.00001
Li1 -0.00004 -0.00156 -0.00336
Li2 0.00003 0.00068 0.00042
Li3 -0.00012 -0.00104 0.00136
Li4 -0.00010 -0.00862 0.00436
Li5 0.00015 0.00073 0.00000
Li6 0.00038 0.00062 0.00028
Li7 -0.00028 0.00138 -0.00004
Li8 0.00042 0.00137 -0.00018
Na1 0.00020 0.00293 -0.00042
Na2 -0.00015 0.00144 0.00033
Na3 -0.00025 0.00096 0.00060
Na4 0.00019 -0.00416 0.00024
Na5 0.00033 -0.00639 -0.00014
Na6 -0.00024 -0.00197 -0.00083
Na7 -0.00030 -0.00146 0.00270
Na8 -0.00015 0.00124 -0.00008
P1 0.00004 -0.00135 -0.00014
P2 0.00013 -0.00362 -0.00496
P3 -0.00005 0.11298 -0.00221
P4 -0.00005 -0.00445 0.00689
P5 0.00007 -0.00114 0.00144
P6 0.00041 -0.00015 -0.00193
P7 0.00019 -0.00458 0.00180
P8 0.00036 -0.00366 0.00106
P9 0.00021 -0.00294 -0.00158
P10 0.00000 -0.00561 -0.00505
P11 -0.00006 -0.00100 -0.00260
P12 -0.00013 -0.00263 -0.00131
Cu1 0.00001 0.00102 0.00021
Cu2 -0.00008 0.00324 0.00221
Cu3 0.00005 0.00084 -0.00033
Cu4 -0.00049 -0.00031 -0.00157
Cu5 0.00113 -0.00057 -0.00014
Cu6 -0.00061 0.00032 0.00012
Cu7 0.00013 0.00098 -0.00152
Cu8 -0.00071 0.00128 0.00050
Cu9 -0.00012 -0.00067 -0.00110
Cu10 -0.00003 -0.00141 0.00225
In1 0.00014 -0.00106 0.00257
In2 0.00015 -0.07553 -0.00374
In3 0.00014 -0.00053 -0.00031
In4 -0.00031 -0.00112 0.00217
In5 -0.00027 -0.00136 0.00159
In6 0.00008 0.00389 -0.00020
In7 -0.00010 0.00244 0.00049
In8 -0.00021 0.00183 -0.00139
In9 0.00023 -0.00143 0.00312
In10 -0.00034 0.00020 -0.00158

P3 moved by -0.00002 -0.00003 0.01500
Li1 -0.00004 -0.00150 -0.00270
Li2 -0.00003 -0.00048 -0.00182
Li3 -0.00013 -0.00069 0.00099
Li4 -0.00014 -0.00427 0.00650
Li5 0.00016 0.00118 0.00063
Li6 0.00040 0.00007 0.00036
Li7 -0.00027 0.00077 -0.00021
Li8 0.00046 0.00127 -0.00091
Na1 0.00021 0.00058 0.00232
Na2 -0.00014 -0.00112 0.00102
Na3 -0.00025 0.00042 0.00055
Na4 0.00017 -0.00152 0.00004
Na5 0.00021 0.00175 0.00117
Na6 -0.00035 -0.00111 0.00681
Na7 0.00001 0.00281 0.01070
Na8 -0.00012 0.00074 -0.00011
P1 0.00017 0.00044 0.00234
P2 0.00001 0.01083 0.00352
P3 0.00055 0.00272 -0.04947
P4 -0.00008 -0.00611 0.00304
P5 0.00007 0.00047 0.00153
P6 0.00039 -0.00071 -0.00065
P7 0.00020 -0.00688 0.00338
P8 0.00040 -0.00174 -0.00087
P9 0.00018 -0.00102 -0.00211
P10 0.00001 -0.00232 -0.00093
P11 -0.00004 0.00243 0.00624
P12 0.00003 -0.00148 -0.00080
Cu1 -0.00001 0.00105 0.00072
Cu2 -0.00009 0.00292 0.00295
Cu3 0.00006 -0.00042 -0.00047
Cu4 -0.00044 0.00022 -0.00094
Cu5 0.00116 -0.00025 -0.00030
Cu6 -0.00088 -0.00005 0.00044
Cu7 -0.00005 0.00177 -0.00121
Cu8 -0.00070 0.00187 0.00045
Cu9 -0.00014 0.00016 -0.00021
Cu10 0.00008 -0.00128 0.00270
In1 0.00005 -0.00164 -0.00473
In2 -0.00030 -0.00123 0.01012
In3 0.00019 -0.00070 -0.00051
In4 -0.00030 -0.00119 0.00160
In5 -0.00028 -0.00095 0.00137
In6 0.00007 0.00320 -0.00043
In7 -0.00007 0.00101 0.00089
In8 -0.00029 0.00091 -0.00151
In9 0.00022 -0.00222 0.00187
In10 -0.00033 0.00130 -0.00333

P3 moved by 0.00002 0.00003 -0.01500
Li1 -0.00006 -0.00142 -0.00007
Li2 0.00002 0.00010 0.00047
Li3 -0.00011 -0.00007 0.00211
Li4 -0.00011 0.00001 -0.00515
Li5 0.00009 -0.00017 0.00029
Li6 0.00047 0.00000 0.00010
Li7 -0.00028 0.00093 -0.00025
Li8 0.00042 0.00043 0.00057
Na1 0.00022 0.00013 -0.00254
Na2 -0.00015 0.00074 0.00022
Na3 -0.00024 -0.00127 0.00003
Na4 0.00017 0.00010 0.00192
Na5 0.00022 -0.00006 -0.00046
Na6 0.00032 0.00281 -0.00910
Na7 -0.00042 0.00024 -0.00627
Na8 -0.00012 0.00088 0.00003
P1 0.00015 -0.00119 -0.00041
P2 0.00007 -0.00387 -0.00015
P3 -0.00001 0.00004 0.04653
P4 -0.00005 0.00746 -0.00088
P5 0.00008 0.00104 -0.00175
P6 0.00042 0.00021 -0.00179
P7 0.00021 -0.00094 -0.00552
P8 0.00035 -0.00099 -0.00071
P9 0.00016 -0.00083 -0.00071
P10 0.00001 -0.00351 -0.00201
P11 -0.00005 -0.00389 -0.00684
P12 -0.00011 -0.00131 -0.00215
Cu1 -0.00001 0.00095 0.00021
Cu2 -0.00010 0.00392 0.00083
Cu3 0.00005 0.00094 0.00086
Cu4 -0.00046 -0.00020 -0.00137
Cu5 0.00111 -0.00041 -0.00036
Cu6 -0.00071 0.00038 0.00099
Cu7 0.00006 0.00142 -0.00169
Cu8 -0.00071 0.00163 -0.00049
Cu9 -0.00012 -0.00005 -0.00112
Cu10 -0.00007 -0.00112 0.00174
In1 0.00010 -0.00060 0.00116
In2 -0.00017 -0.00492 -0.01116
In3 0.00018 -0.00055 0.00018
In4 -0.00032 -0.00130 0.00205
In5 -0.00025 -0.00011 0.00292
In6 0.00002 0.00223 -0.00035
In7 -0.00007 0.00121 -0.00037
In8 -0.00018 0.00215 -0.00090
In9 0.00028 -0.00162 0.00185
In10 -0.00035 0.00050 -0.00047

P4 moved by 0.01500 -0.00001 0.00000
Li1 0.00177 -0.00139 -0.00149
Li2 0.00004 -0.00020 -0.00067
Li3 -0.00012 -0.00038 0.00155
Li4 0.01147 -0.00090 0.00044
Li5 0.00013 0.00052 0.00045
Li6 0.00046 0.00004 0.00022
Li7 -0.00026 0.00085 -0.00023
Li8 0.00045 0.00086 -0.00016
Na1 0.00487 0.00023 -0.00029
Na2 -0.00008 -0.00018 0.00064
Na3 0.00060 -0.00050 0.00030
Na4 0.00024 -0.00066 0.00110
Na5 0.00045 0.00087 0.00037
Na6 -0.00026 0.00077 -0.00108
Na7 0.00014 0.00148 0.00209
Na8 -0.00014 0.00083 -0.00005
P1 0.00019 -0.00037 0.00096
P2 -0.00048 0.00355 0.00171
P3 0.00737 0.00171 -0.00120
P4 -0.12317 0.00068 0.00012
P5 0.00741 0.00072 0.00002
P6 0.00044 -0.00023 -0.00123
P7 0.00012 -0.00392 -0.00105
P8 0.00054 -0.00136 -0.00079
P9 0.00114 -0.00085 -0.00141
P10 0.00015 -0.00292 -0.00147
P11 0.00021 -0.00073 -0.00029
P12 0.00007 -0.00142 -0.00145
Cu1 0.00000 0.00099 0.00046
Cu2 -0.00003 0.00341 0.00189
Cu3 0.08280 -0.00069 0.00098
Cu4 -0.00040 0.00003 -0.00112
Cu5 0.00110 -0.00033 -0.00037
Cu6 -0.00079 0.00014 0.00073
Cu7 0.00001 0.00159 -0.00144
Cu8 -0.00075 0.00175 -0.00003
Cu9 -0.00008 0.00005 -0.00066
Cu10 -0.00002 -0.00120 0.00223
In1 -0.00037 -0.00112 -0.00180
In2 0.00600 -0.00360 -0.00034
In3 0.00042 -0.00065 -0.00018
In4 -0.00040 -0.00123 0.00181
In5 0.00005 -0.00057 0.00214
In6 -0.00108 0.00267 -0.00041
In7 -0.00037 0.00114 0.00029
In8 0.00005 0.00152 -0.00124
In9 0.00035 -0.00191 0.00186
In10 -0.00026 0.00092 -0.00191

P4 moved by -0.01500 0.00001 0.00000
Li1 -0.00187 -0.00144 -0.00142
Li2 -0.00004 -0.00019 -0.00068
Li3 -0.00012 -0.00038 0.00156
Li4 -0.01170 -0.00226 0.00033
Li5 0.00011 0.00049 0.00047
Li6 0.00041 0.00002 0.00024
Li7 -0.00029 0.00085 -0.00025
Li8 0.00044 0.00083 -0.00018
Na1 -0.00443 0.00034 -0.00023
Na2 -0.00021 -0.00019 0.00060
Na3 -0.00110 -0.00026 0.00024
Na4 0.00010 -0.00065 0.00111
Na5 -0.00002 0.00086 0.00035
Na6 0.00021 0.00074 -0.00107
Na7 -0.00056 0.00139 0.00208
Na8 -0.00010 0.00078 -0.00003
P1 0.00013 -0.00037 0.00096
P2 0.00056 0.00344 0.00166
P3 -0.00682 0.00161 -0.00120
P4 0.12308 0.00284 -0.00067
P5 -0.00726 0.00077 -0.00012
P6 0.00037 -0.00028 -0.00121
P7 0.00029 -0.00394 -0.00109
P8 0.00021 -0.00137 -0.00079
P9 -0.00079 -0.00104 -0.00142
P10 -0.00012 -0.00292 -0.00147
P11 -0.00029 -0.00073 -0.00030
P12 -0.00015 -0.00137 -0.00151
Cu1 -0.00002 0.00101 0.00046
Cu2 -0.00016 0.00344 0.00189
Cu3 -0.08274 -0.00156 0.00224
Cu4 -0.00051 -0.00003 -0.00119
Cu5 0.00117 -0.00033 -0.00029
Cu6 -0.00079 0.00019 0.00070
Cu7 0.00000 0.00160 -0.00146
Cu8 -0.00066 0.00177 -0.00002
Cu9 -0.00018 0.00005 -0.00068
Cu10 0.00002 -0.00119 0.00221
In1 0.00052 -0.00112 -0.00177
In2 -0.00646 -0.00330 -0.00057
In3 -0.00006 -0.00058 -0.00012
In4 -0.00022 -0.00125 0.00183
In5 -0.00058 -0.00048 0.00217
In6 0.00117 0.00270 -0.00037
In7 0.00023 0.00108 0.00023
In8 -0.00052 0.00152 -0.00119
In9 0.00015 -0.00195 0.00185
In10 -0.00042 0.00088 -0.00189

P4 moved by -0.00015 0.01500 0.00001
Li1 -0.00007 0.00006 -0.00678
Li2 0.00001 -0.00031 -0.00066
Li3 -0.00012 -0.00010 0.00155
Li4 0.00043 0.00872 0.00022
Li5 0.00010 0.00032 0.00030
Li6 0.00042 -0.00001 -0.00038
Li7 -0.00027 0.00039 0.00026
Li8 0.00048 0.00069 -0.00048
Na1 0.00017 0.00422 0.00082
Na2 -0.00015 -0.00042 -0.00066
Na3 -0.00048 0.01265 0.00095
Na4 0.00017 0.00011 0.00254
Na5 0.00021 -0.00101 0.00011
Na6 -0.00002 -0.00073 0.00074
Na7 -0.00020 -0.00294 0.00150
Na8 -0.00010 0.00027 0.00007
P1 0.00011 -0.00021 0.00120
P2 0.00013 0.00089 0.00219
P3 0.00026 0.00678 -0.00801
P4 0.00003 -0.07819 0.04591
P5 0.00000 0.00829 -0.01190
P6 0.00039 -0.00055 -0.00105
P7 0.00020 -0.00350 -0.00190
P8 0.00041 -0.00019 -0.00094
P9 0.00021 0.00281 -0.00060
P10 -0.00001 -0.00185 -0.00138
P11 -0.00006 0.00222 0.00358
P12 -0.00014 -0.00057 -0.00168
Cu1 -0.00001 0.00105 0.00074
Cu2 -0.00009 0.00367 0.00168
Cu3 -0.00016 0.01986 -0.00704
Cu4 -0.00048 -0.00022 -0.00120
Cu5 0.00117 -0.00031 -0.00045
Cu6 -0.00080 0.00018 0.00075
Cu7 0.00004 0.00153 -0.00192
Cu8 -0.00070 0.00189 -0.00016
Cu9 -0.00011 -0.00003 -0.00037
Cu10 -0.00001 -0.00095 0.00215
In1 0.00009 -0.00141 -0.00131
In2 -0.00045 0.01682 -0.01931
In3 0.00019 -0.00040 0.00030
In4 -0.00030 -0.00105 0.00173
In5 -0.00024 0.00078 0.00332
In6 0.00005 0.00091 -0.00099
In7 -0.00007 -0.00062 0.00058
In8 -0.00021 0.00143 -0.00179
In9 0.00029 -0.00209 0.00207
In10 -0.00034 0.00112 -0.00435

P4 moved by 0.00015 -0.01500 -0.00001
Li1 -0.00003 -0.00296 0.00403
Li2 -0.00002 -0.00008 -0.00069
Li3 -0.00012 -0.00066 0.00156
Li4 -0.00066 -0.01222 0.00049
Li5 0.00015 0.00069 0.00062
Li6 0.00044 0.00008 0.00084
Li7 -0.00028 0.00130 -0.00073
Li8 0.00041 0.00100 0.00014
Na1 0.00027 -0.00346 -0.00111
Na2 -0.00014 0.00005 0.00190
Na3 0.00000 -0.01448 -0.00030
Na4 0.00018 -0.00141 -0.00031
Na5 0.00022 0.00273 0.00061
Na6 -0.00003 0.00222 -0.00288
Na7 -0.00022 0.00575 0.00267
Na8 -0.00014 0.00135 -0.00015
P1 0.00021 -0.00054 0.00072
P2 -0.00005 0.00609 0.00113
P3 0.00029 -0.00345 0.00553
P4 -0.00024 0.07967 -0.04325
P5 0.00015 -0.00685 0.01172
P6 0.00042 0.00004 -0.00139
P7 0.00021 -0.00435 -0.00025
P8 0.00034 -0.00254 -0.00063
P9 0.00012 -0.00466 -0.00222
P10 0.00004 -0.00399 -0.00156
P11 -0.00003 -0.00368 -0.00416
P12 0.00006 -0.00223 -0.00128
Cu1 -0.00001 0.00095 0.00018
Cu2 -0.00010 0.00318 0.00210
Cu3 0.00033 -0.01915 0.00778
Cu4 -0.00042 0.00023 -0.00111
Cu5 0.00110 -0.00035 -0.00021
Cu6 -0.00079 0.00015 0.00068
Cu7 -0.00002 0.00165 -0.00099
Cu8 -0.00071 0.00163 0.00012
Cu9 -0.00015 0.00013 -0.00096
Cu10 0.00001 -0.00144 0.00229
In1 0.00005 -0.00084 -0.00224
In2 -0.00002 -0.02335 0.01733
In3 0.00017 -0.00084 -0.00062
In4 -0.00031 -0.00144 0.00192
In5 -0.00029 -0.00183 0.00100
In6 0.00004 0.00451 0.00022
In7 -0.00007 0.00284 -0.00006
In8 -0.00026 0.00162 -0.00065
In9 0.00021 -0.00176 0.00164
In10 -0.00034 0.00070 0.00052

P4 moved by -0.00002 -0.00003 0.01500
Li1 -0.00008 -0.00692 0.01743
Li2 -0.00003 -0.00118 -0.00128
Li3 -0.00013 -0.00031 0.00142
Li4 -0.00013 -0.00234 0.00454
Li5 0.00016 0.00057 0.00016
Li6 0.00040 0.00006 -0.00006
Li7 -0.00026 0.00097 0.00027
Li8 0.00043 0.00085 -0.00026
Na1 0.00014 0.00304 0.00549
Na2 -0.00015 -0.00137 -0.00012
Na3 -0.00023 -0.00187 0.00227
Na4 0.00018 -0.00012 -0.00042
Na5 0.00021 0.00199 0.00068
Na6 -0.00003 0.00192 -0.00261
Na7 -0.00020 0.00120 0.00383
Na8 -0.00014 0.00121 -0.00030
P1 0.00020 -0.00061 0.00190
P2 0.00010 0.00579 0.01453
P3 0.00022 -0.00408 0.00076
P4 0.00057 0.04522 -0.10675
P5 0.00009 -0.01324 0.01171
P6 0.00039 -0.00036 0.00037
P7 0.00021 -0.00446 -0.00037
P8 0.00036 -0.00149 -0.00014
P9 0.00020 0.00084 -0.00154
P10 0.00000 -0.00286 -0.00212
P11 -0.00005 0.00027 0.00048
P12 0.00017 -0.00183 -0.00070
Cu1 -0.00003 0.00147 0.00088
Cu2 -0.00009 0.00338 0.00225
Cu3 -0.00070 -0.00525 0.02313
Cu4 -0.00044 0.00029 -0.00029
Cu5 0.00119 -0.00047 -0.00008
Cu6 -0.00081 0.00004 0.00054
Cu7 -0.00010 0.00203 -0.00105
Cu8 -0.00071 0.00166 0.00018
Cu9 -0.00014 -0.00004 -0.00052
Cu10 0.00004 -0.00158 0.00227
In1 0.00002 -0.00166 -0.00732
In2 -0.00007 -0.02260 0.03135
In3 0.00015 -0.00130 -0.00096
In4 -0.00028 -0.00119 0.00163
In5 -0.00028 -0.00113 0.00028
In6 0.00009 0.00469 -0.00022
In7 -0.00009 0.00041 0.00013
In8 -0.00026 0.00221 -0.00159
In9 0.00016 -0.00161 0.00290
In10 -0.00031 -0.00021 -0.00267

P4 moved by 0.00002 0.00003 -0.01500
Li1 -0.00003 0.00356 -0.01886
Li2 0.00002 0.00080 -0.00008
Li3 -0.00011 -0.00045 0.00168
Li4 -0.00013 -0.00161 -0.00391
Li5 0.00008 0.00044 0.00076
Li6 0.00047 0.00001 0.00052
Li7 -0.00029 0.00073 -0.00073
Li8 0.00046 0.00084 -0.00008
Na1 0.00030 -0.00246 -0.00598
Na2 -0.00014 0.00100 0.00135
Na3 -0.00027 0.00107 -0.00171
Na4 0.00016 -0.00119 0.00264
Na5 0.00022 -0.00027 0.00004
Na6 -0.00002 -0.00043 0.00047
Na7 -0.00022 0.00167 0.00033
Na8 -0.00010 0.00041 0.00022
P1 0.00011 -0.00013 0.00001
P2 -0.00002 0.00118 -0.01135
P3 0.00034 0.00743 -0.00317
P4 -0.00066 -0.04454 0.11019
P5 0.00006 0.01465 -0.01191
P6 0.00041 -0.00014 -0.00280
P7 0.00020 -0.00339 -0.00177
P8 0.00038 -0.00123 -0.00143
P9 0.00014 -0.00268 -0.00127
P10 0.00002 -0.00298 -0.00082
P11 -0.00003 -0.00175 -0.00111
P12 -0.00025 -0.00098 -0.00227
Cu1 0.00001 0.00054 0.00004
Cu2 -0.00010 0.00346 0.00154
Cu3 0.00081 0.00547 -0.02276
Cu4 -0.00047 -0.00029 -0.00203
Cu5 0.00108 -0.00020 -0.00058
Cu6 -0.00078 0.00030 0.00089
Cu7 0.00012 0.00116 -0.00187
Cu8 -0.00069 0.00186 -0.00023
Cu9 -0.00012 0.00014 -0.00081
Cu10 -0.00003 -0.00082 0.00218
In1 0.00013 -0.00060 0.00379
In2 -0.00041 0.01746 -0.03451
In3 0.00021 0.00007 0.00066
In4 -0.00034 -0.00129 0.00201
In5 -0.00026 0.00008 0.00404
In6 0.00000 0.00072 -0.00056
In7 -0.00005 0.00181 0.00039
In8 -0.00021 0.00085 -0.00083
In9 0.00034 -0.00223 0.00081
In10 -0.00037 0.00199 -0.00113

P5 moved by 0.01500 -0.00001 0.00000
Li1 0.01341 -0.00087 -0.00138
Li2 0.00023 -0.00024 -0.00066
Li3 -0.00016 -0.00034 0.00156
Li4 -0.00016 -0.00195 0.00037
Li5 0.00016 0.00052 0.00044
Li6 0.00048 0.00005 0.00024
Li7 -0.00053 0.00090 -0.00032
Li8 0.00046 0.00086 -0.00018
Na1 0.00012 0.00034 -0.00008
Na2 -0.00016 -0.00020 0.00061
Na3 0.00369 -0.00029 0.00096
Na4 0.00019 -0.00063 0.00113
Na5 0.00025 0.00088 0.00036
Na6 -0.00005 0.00075 -0.00108
Na7 -0.00021 0.00142 0.00209
Na8 -0.00113 0.00078 0.00009
P1 0.00088 -0.00037 0.00106
P2 0.00024 0.00352 0.00166
P3 0.00144 0.00162 -0.00118
P4 0.00727 0.00066 0.00115
P5 -0.09574 0.00041 -0.00063
P6 0.00155 -0.00018 -0.00124
P7 0.00036 -0.00399 -0.00108
P8 0.00029 -0.00135 -0.00085
P9 0.00016 -0.00099 -0.00143
P10 0.00024 -0.00290 -0.00150
P11 0.00000 -0.00068 -0.00028
P12 0.00048 -0.00139 -0.00142
Cu1 0.00063 0.00101 0.00055
Cu2 -0.00016 0.00343 0.00191
Cu3 0.00276 0.00008 0.00015
Cu4 0.00064 0.00001 -0.00113
Cu5 0.00084 -0.00035 -0.00042
Cu6 -0.00084 0.00012 0.00074
Cu7 0.00008 0.00163 -0.00142
Cu8 -0.00070 0.00175 0.00001
Cu9 -0.00047 0.00008 -0.00067
Cu10 0.00002 -0.00123 0.00215
In1 0.00012 -0.00120 -0.00181
In2 0.00142 -0.00335 -0.00057
In3 0.00222 -0.00089 -0.00016
In4 0.00113 -0.00126 0.00175
In5 0.00065 -0.00069 0.00173
In6 0.05770 0.00273 -0.00033
In7 -0.00014 0.00115 0.00026
In8 -0.00083 0.00155 -0.00111
In9 0.00143 -0.00184 0.00193
In10 -0.00028 0.00092 -0.00193

P5 moved by -0.01500 0.00001 0.00000
Li1 -0.01351 -0.00122 -0.00141
Li2 -0.00023 -0.00015 -0.00068
Li3 -0.00008 -0.00041 0.00154
Li4 -0.00009 -0.00194 0.00038
Li5 0.00009 0.00050 0.00048
Li6 0.00039 0.00002 0.00023
Li7 -0.00002 0.00081 -0.00015
Li8 0.00043 0.00083 -0.00015
Na1 0.00031 0.00037 -0.00013
Na2 -0.00013 -0.00018 0.00062
Na3 -0.00419 -0.00059 -0.00058
Na4 0.00015 -0.00067 0.00109
Na5 0.00018 0.00086 0.00036
Na6 0.00000 0.00075 -0.00107
Na7 -0.00020 0.00143 0.00209
Na8 0.00089 0.00084 -0.00017
P1 -0.00056 -0.00037 0.00086
P2 -0.00016 0.00346 0.00168
P3 -0.00088 0.00158 -0.00118
P4 -0.00740 0.00068 0.00108
P5 0.09592 0.00340 -0.00030
P6 -0.00075 -0.00032 -0.00119
P7 0.00005 -0.00389 -0.00106
P8 0.00046 -0.00139 -0.00073
P9 0.00018 -0.00088 -0.00141
P10 -0.00021 -0.00294 -0.00145
P11 -0.00008 -0.00079 -0.00032
P12 -0.00056 -0.00142 -0.00152
Cu1 -0.00066 0.00101 0.00042
Cu2 -0.00003 0.00342 0.00188
Cu3 -0.00264 0.00022 0.00026
Cu4 -0.00155 0.00000 -0.00118
Cu5 0.00143 -0.00031 -0.00023
Cu6 -0.00075 0.00022 0.00069
Cu7 -0.00007 0.00156 -0.00147
Cu8 -0.00070 0.00177 -0.00005
Cu9 0.00021 0.00003 -0.00066
Cu10 -0.00002 -0.00117 0.00229
In1 0.00003 -0.00105 -0.00176
In2 -0.00189 -0.00339 -0.00057
In3 -0.00186 -0.00037 -0.00011
In4 -0.00175 -0.00124 0.00187
In5 -0.00117 -0.00053 0.00232
In6 -0.05764 0.00006 0.00055
In7 0.00000 0.00108 0.00026
In8 0.00036 0.00150 -0.00131
In9 -0.00092 -0.00201 0.00179
In10 -0.00040 0.00088 -0.00188

P5 moved by -0.00015 0.01500 0.00001
Li1 -0.00002 0.00590 -0.00227
Li2 0.00000 0.00013 -0.00063
Li3 -0.00012 -0.00144 0.00200
Li4 -0.00011 -0.00171 -0.00083
Li5 0.00008 0.00015 0.00055
Li6 0.00042 0.00030 0.00015
Li7 -0.00026 0.00083 -0.00058
Li8 0.00043 0.00095 0.00011
Na1 0.00022 0.00114 -0.00047
Na2 -0.00015 0.00011 0.00046
Na3 -0.00007 0.00046 0.00332
Na4 0.00017 -0.00084 0.00090
Na5 0.00021 0.00050 0.00012
Na6 -0.00002 0.00035 -0.00078
Na7 -0.00021 0.00105 0.00154
Na8 -0.00007 -0.00001 0.00097
P1 0.00041 -0.00070 0.00174
P2 0.00002 0.00316 0.00059
P3 0.00026 0.00348 -0.00145
P4 -0.00016 0.00824 -0.01288
P5 -0.00049 -0.10686 0.03461
P6 0.00042 0.00140 0.00109
P7 0.00017 -0.00186 -0.00098
P8 0.00038 -0.00122 -0.00080
P9 0.00010 -0.00084 -0.00058
P10 0.00013 -0.00253 -0.00176
P11 0.00003 0.00033 0.00037
P12 -0.00016 -0.00028 -0.00271
Cu1 0.00001 -0.00013 -0.00228
Cu2 -0.00011 0.00221 0.00228
Cu3 0.00002 0.03075 -0.01836
Cu4 -0.00053 -0.00027 -0.00166
Cu5 0.00101 -0.00016 -0.00044
Cu6 -0.00086 0.00058 0.00071
Cu7 0.00001 0.00173 -0.00197
Cu8 -0.00073 0.00169 -0.00066
Cu9 -0.00010 0.00003 -0.00133
Cu10 -0.00011 -0.00045 0.00180
In1 0.00008 0.00028 -0.00048
In2 -0.00026 -0.00516 0.00124
In3 0.00020 0.00197 -0.00002
In4 -0.00033 0.00124 0.00676
In5 -0.00052 0.00649 0.01257
In6 0.00053 0.04968 -0.01788
In7 -0.00005 0.00122 0.00022
In8 -0.00009 0.00030 -0.00056
In9 0.00062 -0.00287 -0.00014
In10 -0.00044 0.00073 -0.00164

P5 moved by 0.00015 -0.01500 -0.00001
Li1 -0.00010 -0.00846 -0.00046
Li2 0.00000 -0.00051 -0.00073
Li3 -0.00012 0.00067 0.00108
Li4 -0.00014 -0.00214 0.00160
Li5 0.00016 0.00088 0.00036
Li6 0.00044 -0.00022 0.00030
Li7 -0.00029 0.00089 0.00013
Li8 0.00046 0.00075 -0.00046
Na1 0.00021 -0.00044 0.00022
Na2 -0.00014 -0.00049 0.00077
Na3 -0.00042 -0.00132 -0.00273
Na4 0.00017 -0.00048 0.00130
Na5 0.00022 0.00125 0.00061
Na6 -0.00003 0.00115 -0.00138
Na7 -0.00020 0.00182 0.00266
Na8 -0.00017 0.00164 -0.00106
P1 -0.00009 -0.00006 0.00019
P2 0.00006 0.00383 0.00278
P3 0.00030 -0.00029 -0.00089
P4 0.00003 -0.00690 0.01496
P5 0.00065 0.10793 -0.03403
P6 0.00039 -0.00188 -0.00346
P7 0.00024 -0.00598 -0.00114
P8 0.00037 -0.00153 -0.00078
P9 0.00024 -0.00103 -0.00228
P10 -0.00010 -0.00332 -0.00119
P11 -0.00011 -0.00182 -0.00099
P12 0.00008 -0.00254 -0.00021
Cu1 -0.00003 0.00215 0.00323
Cu2 -0.00009 0.00462 0.00151
Cu3 0.00011 -0.02888 0.01700
Cu4 -0.00037 0.00029 -0.00064
Cu5 0.00126 -0.00051 -0.00021
Cu6 -0.00073 -0.00024 0.00071
Cu7 0.00000 0.00147 -0.00094
Cu8 -0.00067 0.00182 0.00061
Cu9 -0.00017 0.00006 -0.00001
Cu10 0.00011 -0.00197 0.00265
In1 0.00007 -0.00254 -0.00311
In2 -0.00021 -0.00161 -0.00247
In3 0.00016 -0.00318 -0.00028
In4 -0.00028 -0.00375 -0.00315
In5 -0.00002 -0.00753 -0.00805
In6 -0.00043 -0.04539 0.01781
In7 -0.00009 0.00101 0.00030
In8 -0.00038 0.00274 -0.00187
In9 -0.00012 -0.00099 0.00389
In10 -0.00024 0.00104 -0.00216

P5 moved by -0.00002 -0.00003 0.01500
Li1 0.00005 0.00098 -0.00293
Li2 -0.00001 -0.00006 -0.00111
Li3 -0.00011 -0.00118 0.00220
Li4 -0.00013 -0.00235 0.00134
Li5 0.00018 0.00055 -0.00014
Li6 0.00043 -0.00024 -0.00053
Li7 -0.00014 -0.00023 -0.00075
Li8 0.00041 0.00117 0.00040
Na1 0.00021 0.00042 -0.00068
Na2 -0.00014 0.00004 0.00019
Na3 0.00054 -0.00014 0.00265
Na4 0.00017 -0.00079 0.00009
Na5 0.00022 0.00120 0.00025
Na6 -0.00003 0.00105 -0.00189
Na7 -0.00021 0.00200 0.00248
Na8 -0.00016 0.00180 0.00085
P1 0.00005 -0.00034 0.00001
P2 0.00005 0.00449 0.00408
P3 0.00027 0.00003 0.00047
P4 -0.00001 -0.01109 0.01290
P5 0.00013 0.03377 -0.10544
P6 0.00051 0.00054 -0.00023
P7 0.00019 -0.00306 -0.00035
P8 0.00031 -0.00092 0.00068
P9 -0.00005 0.00193 0.00155
P10 -0.00007 -0.00243 -0.00214
P11 -0.00007 -0.00012 -0.00038
P12 0.00004 -0.00227 0.00049
Cu1 0.00006 -0.00072 -0.00272
Cu2 -0.00007 0.00290 0.00218
Cu3 -0.00001 -0.01673 0.02998
Cu4 -0.00025 0.00043 -0.00296
Cu5 0.00102 -0.00025 -0.00049
Cu6 -0.00068 -0.00013 0.00072
Cu7 0.00004 0.00163 0.00051
Cu8 -0.00068 0.00167 -0.00024
Cu9 -0.00006 0.00060 -0.00048
Cu10 0.00001 -0.00105 0.00221
In1 0.00001 -0.00046 -0.00191
In2 -0.00023 -0.00473 -0.00423
In3 0.00033 -0.00500 0.00302
In4 -0.00028 -0.00068 0.00420
In5 -0.00104 0.01805 0.04575
In6 -0.00040 -0.01963 0.01174
In7 -0.00006 -0.00066 0.00025
In8 -0.00016 0.00199 -0.00119
In9 0.00016 -0.00199 0.00127
In10 -0.00037 0.00008 -0.00168

P5 moved by 0.00002 0.00003 -0.01500
Li1 -0.00015 -0.00407 0.00017
Li2 0.00001 -0.00033 -0.00025
Li3 -0.00012 0.00041 0.00091
Li4 -0.00012 -0.00149 -0.00058
Li5 0.00007 0.00048 0.00105
Li6 0.00044 0.00032 0.00099
Li7 -0.00041 0.00199 0.00028
Li8 0.00048 0.00053 -0.00073
Na1 0.00022 0.00027 0.00047
Na2 -0.00015 -0.00042 0.00105
Na3 -0.00107 -0.00083 -0.00232
Na4 0.00017 -0.00052 0.00212
Na5 0.00021 0.00055 0.00048
Na6 -0.00002 0.00046 -0.00027
Na7 -0.00021 0.00086 0.00171
Na8 -0.00008 -0.00016 -0.00092
P1 0.00026 -0.00039 0.00190
P2 0.00003 0.00253 -0.00069
P3 0.00029 0.00316 -0.00281
P4 -0.00011 0.01258 -0.01074
P5 0.00010 -0.03551 0.10468
P6 0.00030 -0.00102 -0.00220
P7 0.00022 -0.00481 -0.00178
P8 0.00044 -0.00184 -0.00226
P9 0.00040 -0.00385 -0.00445
P10 0.00010 -0.00340 -0.00080
P11 -0.00001 -0.00135 -0.00023
P12 -0.00012 -0.00059 -0.00341
Cu1 -0.00009 0.00269 0.00361
Cu2 -0.00012 0.00395 0.00161
Cu3 0.00013 0.01930 -0.03140
Cu4 -0.00066 -0.00040 0.00069
Cu5 0.00125 -0.00042 -0.00016
Cu6 -0.00091 0.00047 0.00070
Cu7 -0.00002 0.00157 -0.00338
Cu8 -0.00073 0.00185 0.00020
Cu9 -0.00020 -0.00049 -0.00085
Cu10 -0.00001 -0.00135 0.00225
In1 0.00013 -0.00180 -0.00165
In2 -0.00024 -0.00202 0.00302
In3 0.00004 0.00369 -0.00327
In4 -0.00033 -0.00179 -0.00055
In5 0.00045 -0.01789 -0.03864
In6 0.00050 0.02526 -0.01290
In7 -0.00009 0.00293 0.00025
In8 -0.00031 0.00107 -0.00123
In9 0.00035 -0.00188 0.00248
In10 -0.00031 0.00172 -0.00213

P6 moved by 0.01500 -0.00001 0.00000
Li1 0.00049 -0.00143 -0.00134
Li2 0.00021 -0.00019 -0.00057
Li3 0.01429 -0.00027 0.00148
Li4 -0.00013 -0.00194 0.00039
Li5 0.00047 0.00057 0.00043
Li6 0.00055 0.00003 0.00023
Li7 -0.00027 0.00083 -0.00021
Li8 0.00046 0.00089 -0.00015
Na1 0.00027 0.00036 -0.00010
Na2 -0.00017 -0.00018 0.00064
Na3 -0.00027 -0.00041 0.00030
Na4 0.00222 -0.00067 0.00107
Na5 0.00023 0.00086 0.00040
Na6 -0.00008 0.00073 -0.00106
Na7 -0.00020 0.00144 0.00211
Na8 -0.00010 0.00083 -0.00004
P1 0.00075 -0.00030 0.00127
P2 0.00077 0.00343 0.00157
P3 0.00029 0.00159 -0.00120
P4 -0.00003 0.00067 0.00106
P5 0.00123 0.00077 0.00000
P6 -0.08500 0.00133 0.00002
P7 0.00747 -0.00396 -0.00106
P8 0.00102 -0.00137 -0.00094
P9 0.00030 -0.00095 -0.00144
P10 -0.00003 -0.00292 -0.00153
P11 0.00012 -0.00071 -0.00032
P12 0.00023 -0.00149 -0.00148
Cu1 0.06078 -0.00170 -0.00014
Cu2 -0.00046 0.00350 0.00189
Cu3 0.00010 0.00027 0.00019
Cu4 0.00072 -0.00026 -0.00117
Cu5 0.00131 0.00003 -0.00036
Cu6 -0.00067 0.00022 0.00066
Cu7 0.00077 0.00140 -0.00153
Cu8 -0.00060 0.00178 -0.00004
Cu9 -0.00006 0.00006 -0.00066
Cu10 0.00002 -0.00117 0.00222
In1 -0.00419 -0.00031 -0.00189
In2 -0.00011 -0.00340 -0.00054
In3 0.00002 -0.00068 -0.00029
In4 -0.00285 -0.00133 0.00145
In5 -0.00031 -0.00024 0.00191
In6 0.00040 0.00274 -0.00040
In7 -0.00003 0.00111 0.00038
In8 -0.00023 0.00153 -0.00121
In9 0.00027 -0.00190 0.00188
In10 0.00004 0.00083 -0.00189

P6 moved by -0.01500 0.00001 0.00000
Li1 -0.00059 -0.00149 -0.00143
Li2 -0.00022 -0.00020 -0.00078
Li3 -0.01453 0.00022 0.00127
Li4 -0.00012 -0.00194 0.00036
Li5 -0.00022 0.00046 0.00046
Li6 0.00032 0.00006 0.00023
Li7 -0.00027 0.00086 -0.00024
Li8 0.00043 0.00081 -0.00021
Na1 0.00016 0.00036 -0.00011
Na2 -0.00012 -0.00019 0.00060
Na3 -0.00023 -0.00043 0.00029
Na4 -0.00188 -0.00065 0.00126
Na5 0.00020 0.00087 0.00035
Na6 0.00003 0.00075 -0.00108
Na7 -0.00021 0.00142 0.00208
Na8 -0.00014 0.00078 -0.00006
P1 -0.00042 -0.00045 0.00065
P2 -0.00069 0.00354 0.00175
P3 0.00027 0.00161 -0.00117
P4 -0.00010 0.00070 0.00109
P5 -0.00107 0.00072 -0.00022
P6 0.08576 0.00059 -0.00142
P7 -0.00705 -0.00388 -0.00106
P8 -0.00027 -0.00139 -0.00068
P9 0.00004 -0.00091 -0.00141
P10 0.00005 -0.00292 -0.00145
P11 -0.00021 -0.00077 -0.00030
P12 -0.00030 -0.00131 -0.00146
Cu1 -0.06073 0.00085 0.00033
Cu2 0.00025 0.00281 0.00172
Cu3 0.00002 0.00026 0.00020
Cu4 -0.00162 0.00024 -0.00111
Cu5 0.00096 -0.00069 -0.00031
Cu6 -0.00091 0.00011 0.00076
Cu7 -0.00076 0.00182 -0.00138
Cu8 -0.00081 0.00172 -0.00003
Cu9 -0.00021 0.00005 -0.00067
Cu10 -0.00002 -0.00124 0.00222
In1 0.00434 -0.00166 -0.00172
In2 -0.00036 -0.00335 -0.00060
In3 0.00034 -0.00057 -0.00008
In4 0.00223 -0.00108 0.00252
In5 -0.00022 -0.00084 0.00226
In6 -0.00032 0.00269 -0.00042
In7 -0.00011 0.00111 0.00020
In8 -0.00023 0.00151 -0.00120
In9 0.00024 -0.00191 0.00186
In10 -0.00072 0.00099 -0.00189

P6 moved by -0.00015 0.01500 0.00001
Li1 -0.00005 -0.00120 -0.00220
Li2 -0.00006 0.00147 0.00005
Li3 -0.00056 0.00572 -0.00247
Li4 -0.00012 -0.00164 0.00074
Li5 0.00009 0.00269 0.00166
Li6 0.00047 0.00012 0.00099
Li7 -0.00025 0.00081 -0.00025
Li8 0.00050 0.00091 -0.00042
Na1 0.00021 0.00028 0.00001
Na2 -0.00017 -0.00014 0.00113
Na3 -0.00025 -0.00058 0.00010
Na4 0.00015 -0.00148 -0.00117
Na5 0.00021 0.00093 0.00068
Na6 -0.00001 0.00075 -0.00064
Na7 -0.00021 0.00158 0.00267
Na8 -0.00010 0.00034 -0.00054
P1 0.00048 0.00268 0.00025
P2 0.00002 0.00270 0.00209
P3 0.00026 0.00152 -0.00165
P4 -0.00004 0.00039 0.00097
P5 0.00014 0.00238 0.00065
P6 0.00152 -0.18667 -0.04058
P7 0.00010 0.01386 0.01071
P8 0.00054 -0.00057 -0.00103
P9 0.00016 -0.00051 -0.00159
P10 0.00001 -0.00208 -0.00125
P11 -0.00003 0.00100 -0.00186
P12 0.00002 0.00026 -0.00122
Cu1 -0.00165 0.02979 0.00895
Cu2 0.00031 0.06149 0.02105
Cu3 0.00004 0.00038 0.00020
Cu4 -0.00079 0.00249 -0.00205
Cu5 0.00136 -0.00202 -0.00015
Cu6 -0.00157 0.00034 0.00060
Cu7 0.00003 -0.00143 -0.00072
Cu8 -0.00071 0.00129 -0.00047
Cu9 -0.00013 -0.00025 -0.00056
Cu10 0.00002 -0.00138 0.00177
In1 0.00130 0.05179 -0.02591
In2 -0.00027 -0.00358 -0.00059
In3 0.00010 0.00082 -0.00097
In4 -0.00036 0.00906 0.03068
In5 -0.00026 0.00417 0.00657
In6 -0.00003 0.00172 -0.00129
In7 -0.00007 0.00136 0.00093
In8 -0.00021 0.00057 -0.00142
In9 0.00021 -0.00184 0.00187
In10 -0.00038 -0.00029 -0.00434

P6 moved by 0.00015 -0.01500 -0.00001
Li1 -0.00006 -0.00174 -0.00057
Li2 0.00006 -0.00189 -0.00141
Li3 0.00030 -0.00628 0.00534
Li4 -0.00013 -0.00224 0.00000
Li5 0.00015 -0.00153 -0.00077
Li6 0.00039 -0.00002 -0.00055
Li7 -0.00029 0.00089 -0.00021
Li8 0.00038 0.00083 0.00005
Na1 0.00022 0.00045 -0.00022
Na2 -0.00012 -0.00023 0.00008
Na3 -0.00024 -0.00025 0.00050
Na4 0.00020 0.00016 0.00336
Na5 0.00022 0.00080 0.00007
Na6 -0.00003 0.00073 -0.00144
Na7 -0.00021 0.00127 0.00150
Na8 -0.00013 0.00129 0.00047
P1 -0.00017 -0.00350 0.00170
P2 0.00006 0.00431 0.00128
P3 0.00030 0.00172 -0.00073
P4 -0.00009 0.00098 0.00119
P5 0.00002 -0.00091 -0.00092
P6 -0.00080 0.18475 0.03507
P7 0.00031 -0.02150 -0.01264
P8 0.00021 -0.00221 -0.00059
P9 0.00019 -0.00138 -0.00125
P10 0.00001 -0.00376 -0.00174
P11 -0.00005 -0.00250 0.00127
P12 -0.00009 -0.00315 -0.00173
Cu1 0.00173 -0.02826 -0.00851
Cu2 -0.00046 -0.05011 -0.01483
Cu3 0.00007 0.00014 0.00018
Cu4 -0.00011 -0.00267 -0.00023
Cu5 0.00090 0.00138 -0.00051
Cu6 -0.00001 0.00001 0.00082
Cu7 -0.00001 0.00472 -0.00222
Cu8 -0.00070 0.00222 0.00044
Cu9 -0.00013 0.00035 -0.00077
Cu10 -0.00001 -0.00103 0.00268
In1 -0.00120 -0.05702 0.02370
In2 -0.00020 -0.00320 -0.00057
In3 0.00026 -0.00205 0.00070
In4 -0.00025 -0.01147 -0.02727
In5 -0.00027 -0.00525 -0.00238
In6 0.00012 0.00377 0.00050
In7 -0.00007 0.00087 -0.00036
In8 -0.00026 0.00249 -0.00100
In9 0.00029 -0.00200 0.00187
In10 -0.00030 0.00207 0.00061

P6 moved by -0.00002 -0.00003 0.01500
Li1 -0.00004 -0.00315 -0.00353
Li2 -0.00002 -0.00024 0.00048
Li3 -0.00004 -0.00691 0.00177
Li4 -0.00012 -0.00194 0.00005
Li5 0.00008 0.00156 0.00042
Li6 0.00040 0.00015 0.00006
Li7 -0.00028 0.00081 -0.00044
Li8 0.00045 0.00127 0.00031
Na1 0.00021 0.00028 -0.00129
Na2 -0.00014 0.00071 0.00070
Na3 -0.00025 -0.00044 -0.00030
Na4 0.00008 -0.00157 0.00316
Na5 0.00022 0.00082 0.00031
Na6 -0.00002 0.00014 -0.00076
Na7 -0.00021 0.00131 0.00159
Na8 -0.00011 0.00083 0.00016
P1 -0.00010 -0.00188 0.00059
P2 0.00015 -0.00157 0.00670
P3 0.00029 0.00232 -0.00061
P4 -0.00007 0.00085 0.00267
P5 0.00005 0.00301 0.00088
P6 0.00124 -0.03702 -0.11456
P7 0.00015 0.00695 0.00034
P8 0.00030 -0.00188 -0.00038
P9 0.00014 -0.00146 -0.00097
P10 0.00001 -0.00325 -0.00119
P11 -0.00006 -0.00208 0.00092
P12 -0.00008 -0.00153 -0.00166
Cu1 -0.00041 0.01231 0.00118
Cu2 0.00005 0.02388 0.02048
Cu3 0.00006 0.00081 0.00060
Cu4 -0.00030 0.00000 -0.00114
Cu5 0.00106 0.00012 -0.00038
Cu6 -0.00046 0.00006 0.00083
Cu7 0.00004 0.00207 -0.00159
Cu8 -0.00069 0.00237 -0.00134
Cu9 -0.00014 0.00030 -0.00081
Cu10 0.00002 -0.00093 0.00217
In1 -0.00024 -0.01680 0.00602
In2 -0.00024 -0.00452 -0.00294
In3 0.00021 -0.00089 -0.00017
In4 -0.00066 0.01778 0.07059
In5 -0.00020 0.00134 0.00791
In6 0.00005 0.00170 0.00048
In7 -0.00008 0.00118 0.00026
In8 -0.00026 0.00194 -0.00116
In9 0.00028 -0.00208 0.00153
In10 -0.00036 0.00329 0.00207

P6 moved by 0.00002 0.00003 -0.01500
Li1 -0.00007 0.00025 0.00076
Li2 0.00001 -0.00013 -0.00182
Li3 -0.00020 0.00615 0.00142
Li4 -0.00013 -0.00194 0.00070
Li5 0.00016 -0.00053 0.00048
Li6 0.00047 -0.00008 0.00040
Li7 -0.00027 0.00089 -0.00002
Li8 0.00043 0.00043 -0.00066
Na1 0.00022 0.00044 0.00107
Na2 -0.00015 -0.00107 0.00054
Na3 -0.00025 -0.00040 0.00089
Na4 0.00025 0.00023 -0.00074
Na5 0.00021 0.00091 0.00043
Na6 -0.00003 0.00133 -0.00139
Na7 -0.00021 0.00154 0.00259
Na8 -0.00013 0.00079 -0.00024
P1 0.00042 0.00117 0.00132
P2 -0.00007 0.00847 -0.00323
P3 0.00027 0.00090 -0.00175
P4 -0.00006 0.00052 -0.00051
P5 0.00011 -0.00153 -0.00110
P6 -0.00045 0.03760 0.11562
P7 0.00026 -0.01479 -0.00255
P8 0.00045 -0.00086 -0.00121
P9 0.00020 -0.00041 -0.00186
P10 0.00002 -0.00260 -0.00177
P11 -0.00003 0.00064 -0.00154
P12 0.00000 -0.00127 -0.00129
Cu1 0.00038 -0.01023 0.00008
Cu2 -0.00024 -0.01622 -0.01661
Cu3 0.00005 -0.00029 -0.00021
Cu4 -0.00061 0.00000 -0.00117
Cu5 0.00120 -0.00078 -0.00028
Cu6 -0.00113 0.00028 0.00060
Cu7 -0.00002 0.00111 -0.00132
Cu8 -0.00071 0.00113 0.00128
Cu9 -0.00013 -0.00020 -0.00052
Cu10 -0.00001 -0.00147 0.00228
In1 0.00039 0.01429 -0.00969
In2 -0.00023 -0.00225 0.00178
In3 0.00016 -0.00036 -0.00018
In4 0.00008 -0.02187 -0.07086
In5 -0.00033 -0.00240 -0.00370
In6 0.00004 0.00375 -0.00125
In7 -0.00006 0.00104 0.00028
In8 -0.00021 0.00110 -0.00127
In9 0.00022 -0.00175 0.00219
In10 -0.00032 -0.00151 -0.00598

P7 moved by 0.01500 -0.00001 0.00000
Li1 -0.00002 -0.00146 -0.00136
Li2 0.00000 -0.00021 -0.00067
Li3 0.00210 -0.00031 0.00146
Li4 -0.00020 -0.00193 0.00039
Li5 0.02291 0.00141 0.00019
Li6 0.00044 0.00006 0.00019
Li7 -0.00023 0.00081 -0.00020
Li8 0.00361 0.00099 -0.00020
Na1 0.00025 0.00036 -0.00011
Na2 -0.00012 -0.00015 0.00059
Na3 -0.00027 -0.00041 0.00030
Na4 0.00105 -0.00067 0.00113
Na5 0.00021 0.00086 0.00043
Na6 0.00597 0.00068 -0.00079
Na7 -0.00019 0.00144 0.00211
Na8 -0.00011 0.00079 -0.00003
P1 -0.00002 -0.00034 0.00114
P2 0.00015 0.00349 0.00165
P3 -0.00064 0.00162 -0.00121
P4 -0.00015 0.00068 0.00108
P5 0.00024 0.00074 -0.00012
P6 0.00767 -0.00037 -0.00129
P7 -0.15078 -0.00175 0.00043
P8 0.00754 -0.00133 -0.00087
P9 0.00146 -0.00090 -0.00143
P10 -0.00007 -0.00292 -0.00151
P11 -0.00013 -0.00079 -0.00034
P12 0.00132 -0.00164 -0.00125
Cu1 -0.00076 0.00098 0.00052
Cu2 0.09466 0.00095 0.00070
Cu3 0.00008 0.00025 0.00019
Cu4 -0.00012 -0.00003 -0.00113
Cu5 0.00101 -0.00019 -0.00043
Cu6 -0.00008 -0.00024 0.00057
Cu7 0.00015 0.00149 -0.00149
Cu8 0.00127 0.00156 -0.00052
Cu9 -0.00011 0.00009 -0.00066
Cu10 0.00054 -0.00119 0.00225
In1 0.00019 -0.00113 -0.00168
In2 -0.00015 -0.00337 -0.00058
In3 0.00038 -0.00051 -0.00019
In4 0.00032 -0.00128 0.00175
In5 -0.00035 -0.00047 0.00206
In6 0.00019 0.00267 -0.00039
In7 0.00127 0.00107 0.00049
In8 -0.00035 0.00155 -0.00120
In9 0.00020 -0.00192 0.00188
In10 -0.00033 0.00096 -0.00187

P7 moved by -0.01500 0.00001 0.00000
Li1 -0.00008 -0.00146 -0.00141
Li2 -0.00001 -0.00016 -0.00068
Li3 -0.00234 -0.00042 0.00159
Li4 -0.00005 -0.00195 0.00037
Li5 -0.02266 0.00088 0.00066
Li6 0.00043 0.00007 0.00026
Li7 -0.00032 0.00087 -0.00024
Li8 -0.00272 0.00063 -0.00008
Na1 0.00018 0.00036 -0.00010
Na2 -0.00017 -0.00021 0.00064
Na3 -0.00023 -0.00043 0.00030
Na4 -0.00071 -0.00065 0.00110
Na5 0.00022 0.00086 0.00034
Na6 -0.00601 0.00074 -0.00094
Na7 -0.00023 0.00142 0.00209
Na8 -0.00012 0.00082 -0.00008
P1 0.00035 -0.00042 0.00081
P2 -0.00007 0.00349 0.00168
P3 0.00120 0.00162 -0.00120
P4 0.00003 0.00069 0.00107
P5 -0.00008 0.00081 -0.00009
P6 -0.00685 -0.00030 -0.00119
P7 0.15112 -0.00316 -0.00042
P8 -0.00679 -0.00149 -0.00078
P9 -0.00112 -0.00097 -0.00143
P10 0.00009 -0.00292 -0.00150
P11 0.00005 -0.00071 -0.00028
P12 -0.00140 -0.00113 -0.00169
Cu1 0.00074 0.00101 0.00043
Cu2 -0.09482 0.00224 0.00093
Cu3 0.00004 0.00028 0.00020
Cu4 -0.00078 0.00006 -0.00117
Cu5 0.00126 -0.00049 -0.00023
Cu6 -0.00151 0.00057 0.00085
Cu7 -0.00012 0.00170 -0.00142
Cu8 -0.00267 0.00168 0.00018
Cu9 -0.00015 0.00003 -0.00067
Cu10 -0.00054 -0.00123 0.00218
In1 -0.00004 -0.00117 -0.00182
In2 -0.00032 -0.00340 -0.00057
In3 -0.00002 -0.00073 -0.00017
In4 -0.00093 -0.00122 0.00178
In5 -0.00018 -0.00055 0.00220
In6 -0.00010 0.00273 -0.00041
In7 -0.00142 0.00116 0.00014
In8 -0.00011 0.00146 -0.00121
In9 0.00030 -0.00188 0.00186
In10 -0.00035 0.00088 -0.00190

P7 moved by -0.00015 0.01500 0.00001
Li1 -0.00005 -0.00157 -0.00159
Li2 -0.00004 -0.00039 -0.00076
Li3 -0.00009 0.00555 0.00861
Li4 -0.00012 -0.00194 0.00089
Li5 -0.00013 0.01542 -0.00239
Li6 0.00047 0.00125 0.00118
Li7 -0.00027 0.00079 -0.00039
Li8 0.00059 0.01092 -0.00816
Na1 0.00022 -0.00004 0.00012
Na2 -0.00014 -0.00067 0.00083
Na3 -0.00024 -0.00074 0.00001
Na4 0.00017 0.00175 -0.00035
Na5 0.00021 0.00147 0.00059
Na6 -0.00007 0.00317 -0.00182
Na7 -0.00021 0.00182 0.00264
Na8 -0.00011 0.00049 0.00023
P1 0.00034 0.00004 0.00095
P2 0.00003 0.00436 0.00148
P3 0.00027 0.00228 -0.00417
P4 -0.00006 0.00112 0.00054
P5 0.00003 0.00282 0.00077
P6 0.00030 0.01733 0.00966
P7 0.00237 -0.13367 -0.04510
P8 0.00051 0.00675 0.00850
P9 0.00018 0.00033 -0.00062
P10 0.00001 -0.00284 -0.00113
P11 -0.00004 -0.00165 -0.00092
P12 0.00004 0.00335 -0.00225
Cu1 -0.00003 -0.00020 0.00134
Cu2 -0.00171 0.02786 0.00857
Cu3 0.00005 0.00042 0.00044
Cu4 -0.00052 0.00131 -0.00120
Cu5 0.00132 -0.00006 -0.00112
Cu6 -0.00144 0.00211 0.00084
Cu7 -0.00008 0.00155 -0.00135
Cu8 -0.00090 0.03794 0.02501
Cu9 -0.00012 0.00005 -0.00075
Cu10 -0.00004 -0.00087 0.00163
In1 0.00017 -0.00351 -0.00030
In2 -0.00025 -0.00454 -0.00027
In3 0.00028 -0.00205 -0.00044
In4 -0.00028 -0.00055 -0.00098
In5 -0.00020 -0.00089 0.00267
In6 -0.00003 0.00197 0.00000
In7 -0.00007 0.00087 -0.00108
In8 -0.00019 0.00109 -0.00082
In9 0.00027 -0.00198 0.00201
In10 -0.00040 0.00203 -0.00156

P7 moved by 0.00015 -0.01500 -0.00001
Li1 -0.00005 -0.00135 -0.00118
Li2 0.00004 0.00001 -0.00060
Li3 -0.00015 -0.00647 -0.00597
Li4 -0.00013 -0.00194 -0.00013
Li5 0.00035 -0.01390 0.00326
Li6 0.00040 -0.00105 -0.00072
Li7 -0.00027 0.00090 -0.00005
Li8 0.00031 -0.00883 0.00729
Na1 0.00021 0.00076 -0.00033
Na2 -0.00015 0.00032 0.00040
Na3 -0.00025 -0.00010 0.00060
Na4 0.00017 -0.00348 0.00273
Na5 0.00022 0.00026 0.00021
Na6 0.00003 -0.00168 -0.00031
Na7 -0.00021 0.00105 0.00157
Na8 -0.00013 0.00113 -0.00033
P1 0.00000 -0.00082 0.00102
P2 0.00006 0.00264 0.00187
P3 0.00028 0.00098 0.00176
P4 -0.00007 0.00027 0.00160
P5 0.00013 -0.00129 -0.00100
P6 0.00051 -0.01801 -0.01216
P7 -0.00204 0.12362 0.04202
P8 0.00024 -0.00946 -0.00998
P9 0.00016 -0.00220 -0.00226
P10 0.00002 -0.00301 -0.00189
P11 -0.00004 0.00016 0.00030
P12 -0.00012 -0.00615 -0.00070
Cu1 0.00001 0.00219 -0.00042
Cu2 0.00161 -0.02114 -0.00520
Cu3 0.00007 0.00010 -0.00004
Cu4 -0.00039 -0.00131 -0.00109
Cu5 0.00095 -0.00059 0.00044
Cu6 -0.00015 -0.00173 0.00056
Cu7 0.00010 0.00164 -0.00157
Cu8 -0.00051 -0.03237 -0.02295
Cu9 -0.00014 0.00006 -0.00058
Cu10 0.00004 -0.00158 0.00283
In1 -0.00002 0.00122 -0.00324
In2 -0.00022 -0.00225 -0.00089
In3 0.00009 0.00082 0.00008
In4 -0.00033 -0.00199 0.00454
In5 -0.00033 -0.00013 0.00159
In6 0.00011 0.00345 -0.00080
In7 -0.00008 0.00137 0.00174
In8 -0.00027 0.00193 -0.00158
In9 0.00024 -0.00182 0.00175
In10 -0.00029 -0.00019 -0.00221

P7 moved by -0.00002 -0.00003 0.01500
Li1 -0.00005 -0.00142 -0.00169
Li2 -0.00002 -0.00003 -0.00038
Li3 -0.00012 0.00513 0.01165
Li4 -0.00012 -0.00188 -0.00041
Li5 0.00030 0.00128 0.00346
Li6 0.00053 0.00093 0.00127
Li7 -0.00027 0.00112 -0.00055
Li8 0.00023 -0.00714 0.00983
Na1 0.00022 0.00036 0.00007
Na2 -0.00015 -0.00054 0.00109
Na3 -0.00024 -0.00050 -0.00009
Na4 0.00017 -0.00059 0.00304
Na5 0.00021 0.00020 -0.00037
Na6 0.00004 -0.00110 0.00695
Na7 -0.00021 0.00096 0.00150
Na8 -0.00012 0.00099 -0.00044
P1 0.00039 0.00011 0.00062
P2 0.00004 0.00272 0.00070
P3 0.00029 -0.00128 0.00327
P4 -0.00005 -0.00014 0.00177
P5 0.00007 0.00085 0.00061
P6 0.00040 0.01139 0.00026
P7 0.00083 -0.04771 -0.09561
P8 0.00032 0.00829 0.00616
P9 0.00015 0.00003 -0.00019
P10 0.00003 -0.00323 -0.00027
P11 -0.00007 -0.00029 0.00109
P12 0.00002 -0.00318 -0.00064
Cu1 -0.00005 0.00040 0.00039
Cu2 -0.00068 0.01062 0.02099
Cu3 0.00005 0.00034 0.00020
Cu4 -0.00053 0.00043 -0.00139
Cu5 0.00117 -0.00097 -0.00003
Cu6 -0.00078 0.00011 0.00099
Cu7 0.00006 0.00150 -0.00149
Cu8 -0.00098 0.02394 0.02567
Cu9 -0.00012 0.00008 -0.00095
Cu10 0.00001 -0.00275 0.00330
In1 0.00016 -0.00221 0.00004
In2 -0.00025 -0.00089 0.00012
In3 0.00004 0.00044 -0.00041
In4 -0.00032 -0.00117 0.00074
In5 -0.00024 -0.00031 0.00184
In6 0.00004 0.00240 -0.00055
In7 -0.00007 0.00260 -0.00168
In8 -0.00016 0.00077 -0.00070
In9 0.00021 -0.00143 0.00215
In10 -0.00039 0.00077 -0.00194

P7 moved by 0.00002 0.00003 -0.01500
Li1 -0.00006 -0.00150 -0.00108
Li2 0.00002 -0.00035 -0.00098
Li3 -0.00012 -0.00647 -0.00932
Li4 -0.00012 -0.00200 0.00117
Li5 -0.00005 -0.00030 -0.00254
Li6 0.00034 -0.00074 -0.00082
Li7 -0.00028 0.00057 0.00012
Li8 0.00067 0.00940 -0.01065
Na1 0.00021 0.00036 -0.00029
Na2 -0.00014 0.00019 0.00013
Na3 -0.00025 -0.00034 0.00070
Na4 0.00017 -0.00080 -0.00082
Na5 0.00022 0.00151 0.00115
Na6 -0.00008 0.00248 -0.00863
Na7 -0.00021 0.00190 0.00270
Na8 -0.00012 0.00061 0.00033
P1 -0.00006 -0.00088 0.00135
P2 0.00004 0.00427 0.00265
P3 0.00026 0.00449 -0.00563
P4 -0.00008 0.00151 0.00038
P5 0.00009 0.00070 -0.00081
P6 0.00041 -0.01188 -0.00263
P7 -0.00042 0.03865 0.09290
P8 0.00043 -0.01098 -0.00779
P9 0.00019 -0.00192 -0.00269
P10 0.00000 -0.00262 -0.00278
P11 -0.00002 -0.00121 -0.00173
P12 -0.00009 0.00035 -0.00228
Cu1 0.00003 0.00157 0.00055
Cu2 0.00048 -0.00397 -0.01690
Cu3 0.00006 0.00019 0.00020
Cu4 -0.00038 -0.00042 -0.00091
Cu5 0.00110 0.00031 -0.00063
Cu6 -0.00082 0.00023 0.00042
Cu7 -0.00004 0.00169 -0.00142
Cu8 -0.00043 -0.01884 -0.02485
Cu9 -0.00014 0.00003 -0.00038
Cu10 -0.00001 0.00031 0.00115
In1 -0.00001 -0.00009 -0.00356
In2 -0.00022 -0.00589 -0.00126
In3 0.00032 -0.00167 0.00006
In4 -0.00029 -0.00134 0.00282
In5 -0.00029 -0.00072 0.00241
In6 0.00005 0.00300 -0.00026
In7 -0.00008 -0.00035 0.00235
In8 -0.00031 0.00225 -0.00170
In9 0.00030 -0.00234 0.00160
In10 -0.00030 0.00109 -0.00182

P8 moved by 0.01500 -0.00001 0.00000
Li1 -0.00005 -0.00147 -0.00141
Li2 0.00016 -0.00014 -0.00072
Li3 0.00018 -0.00039 0.00153
Li4 -0.00013 -0.00195 0.00035
Li5 0.00169 0.00057 0.00066
Li6 0.01825 -0.00143 0.00012
Li7 -0.00022 0.00086 -0.00022
Li8 0.00059 0.00079 -0.00022
Na1 0.00038 0.00038 -0.00011
Na2 0.00001 0.00013 0.00070
Na3 -0.00048 -0.00036 0.00032
Na4 0.00019 -0.00066 0.00110
Na5 0.00336 0.00081 0.00047
Na6 0.00065 0.00080 -0.00116
Na7 -0.00019 0.00140 0.00208
Na8 -0.00007 0.00085 -0.00005
P1 0.00269 0.00188 -0.00029
P2 0.00007 0.00347 0.00167
P3 0.00057 0.00161 -0.00115
P4 0.00010 0.00073 0.00108
P5 -0.00001 0.00075 -0.00016
P6 0.00105 -0.00007 -0.00129
P7 0.00737 -0.00375 -0.00116
P8 -0.11972 -0.00417 0.00666
P9 0.00605 -0.00056 -0.00135
P10 -0.00060 -0.00303 -0.00199
P11 -0.00013 -0.00070 -0.00030
P12 -0.00034 -0.00110 -0.00136
Cu1 0.00000 0.00087 0.00051
Cu2 -0.00077 0.00337 0.00181
Cu3 -0.00001 0.00026 0.00020
Cu4 -0.00026 0.00002 -0.00092
Cu5 0.00226 0.00000 -0.00015
Cu6 0.00300 0.00435 -0.00531
Cu7 0.00005 0.00114 -0.00119
Cu8 0.07005 -0.00192 -0.00073
Cu9 0.00005 0.00006 -0.00069
Cu10 -0.00006 -0.00124 0.00229
In1 0.00012 -0.00111 -0.00180
In2 -0.00034 -0.00337 -0.00058
In3 0.00013 -0.00071 -0.00023
In4 -0.00026 -0.00117 0.00190
In5 -0.00011 -0.00053 0.00221
In6 -0.00006 0.00277 -0.00032
In7 0.00521 0.00135 0.00033
In8 -0.00018 0.00156 -0.00117
In9 0.00010 -0.00179 0.00194
In10 -0.00037 0.00088 -0.00188

P8 moved by -0.01500 0.00001 0.00000
Li1 -0.00006 -0.00146 -0.00137
Li2 -0.00017 -0.00025 -0.00063
Li3 -0.00042 -0.00038 0.00155
Li4 -0.00011 -0.00192 0.00039
Li5 -0.00144 0.00053 0.00032
Li6 -0.01745 0.00253 0.00043
Li7 -0.00033 0.00084 -0.00026
Li8 0.00030 0.00092 -0.00013
Na1 0.00006 0.00033 -0.00011
Na2 -0.00030 -0.00051 0.00055
Na3 -0.00002 -0.00049 0.00025
Na4 0.00015 -0.00067 0.00112
Na5 -0.00292 0.00085 0.00043
Na6 -0.00070 0.00076 -0.00095
Na7 -0.00022 0.00146 0.00210
Na8 -0.00017 0.00077 -0.00003
P1 -0.00239 -0.00260 0.00220
P2 0.00001 0.00351 0.00166
P3 -0.00002 0.00157 -0.00121
P4 -0.00023 0.00065 0.00110
P5 0.00016 0.00074 -0.00004
P6 -0.00024 -0.00042 -0.00114
P7 -0.00696 -0.00417 -0.00106
P8 0.12063 0.00314 -0.00581
P9 -0.00571 -0.00121 -0.00141
P10 0.00063 -0.00282 -0.00091
P11 0.00004 -0.00078 -0.00029
P12 0.00026 -0.00171 -0.00157
Cu1 -0.00002 0.00114 0.00042
Cu2 0.00058 0.00348 0.00199
Cu3 0.00013 0.00027 0.00019
Cu4 -0.00065 0.00000 -0.00139
Cu5 0.00002 -0.00066 -0.00052
Cu6 -0.00471 -0.00418 0.00689
Cu7 -0.00004 0.00204 -0.00171
Cu8 -0.07141 0.00298 -0.00197
Cu9 -0.00031 0.00005 -0.00065
Cu10 0.00007 -0.00116 0.00215
In1 0.00003 -0.00114 -0.00175
In2 -0.00013 -0.00337 -0.00057
In3 0.00023 -0.00053 -0.00009
In4 -0.00036 -0.00130 0.00175
In5 -0.00042 -0.00054 0.00208
In6 0.00014 0.00267 -0.00046
In7 -0.00537 0.00069 -0.00015
In8 -0.00029 0.00150 -0.00126
In9 0.00041 -0.00206 0.00176
In10 -0.00031 0.00093 -0.00193

P8 moved by -0.00015 0.01500 0.00001
Li1 -0.00006 -0.00150 -0.00135
Li2 0.00003 -0.00058 -0.00066
Li3 -0.00013 -0.00072 0.00131
Li4 -0.00013 -0.00213 0.00070
Li5 0.00016 0.00282 0.00613
Li6 -0.00176 0.01326 0.00162
Li7 -0.00029 0.00219 -0.00145
Li8 0.00039 0.00135 -0.00024
Na1 0.00023 -0.00081 0.00012
Na2 -0.00026 -0.00310 0.00096
Na3 -0.00023 -0.00155 -0.00107
Na4 0.00018 -0.00110 0.00098
Na5 0.00012 0.00338 -0.00049
Na6 -0.00013 0.01088 -0.00181
Na7 -0.00021 0.00129 0.00269
Na8 -0.00013 0.00101 -0.00005
P1 0.00266 0.00681 -0.00544
P2 0.00002 0.00442 0.00176
P3 0.00024 0.00389 -0.00155
P4 -0.00006 0.00186 0.00097
P5 0.00010 0.00090 0.00037
P6 0.00041 0.00057 -0.00172
P7 0.00021 0.00414 0.00855
P8 -0.00224 -0.10569 -0.01813
P9 0.00018 0.00247 0.00448
P10 -0.00004 -0.00543 -0.00478
P11 -0.00004 -0.00051 -0.00027
P12 0.00026 -0.00088 -0.00054
Cu1 0.00003 0.00097 0.00044
Cu2 -0.00006 0.00293 0.00286
Cu3 0.00006 0.00032 0.00024
Cu4 -0.00007 0.00036 -0.00115
Cu5 0.00058 0.00008 -0.00087
Cu6 0.00191 0.02201 -0.02025
Cu7 -0.00025 0.00396 -0.00197
Cu8 -0.00140 0.01681 0.00832
Cu9 -0.00011 -0.00025 -0.00079
Cu10 0.00009 -0.00154 0.00241
In1 0.00009 -0.00171 -0.00202
In2 -0.00022 -0.00464 -0.00094
In3 0.00020 0.00004 0.00035
In4 -0.00032 -0.00086 0.00179
In5 -0.00022 -0.00072 0.00232
In6 0.00003 0.00292 -0.00027
In7 0.00050 0.02130 0.01933
In8 -0.00025 0.00157 -0.00137
In9 0.00022 -0.00140 0.00219
In10 -0.00032 0.00061 -0.00172

P8 moved by 0.00015 -0.01500 -0.00001
Li1 -0.00004 -0.00142 -0.00144
Li2 -0.00004 0.00020 -0.00069
Li3 -0.00011 -0.00005 0.00178
Li4 -0.00012 -0.00175 0.00003
Li5 0.00009 -0.00182 -0.00534
Li6 0.00253 -0.01282 -0.00103
Li7 -0.00026 -0.00047 0.00096
Li8 0.00050 0.00033 -0.00010
Na1 0.00020 0.00151 -0.00033
Na2 -0.00004 0.00268 0.00030
Na3 -0.00027 0.00069 0.00162
Na4 0.00017 -0.00021 0.00124
Na5 0.00032 -0.00165 0.00127
Na6 0.00008 -0.01014 -0.00033
Na7 -0.00020 0.00157 0.00148
Na8 -0.00011 0.00061 -0.00004
P1 -0.00233 -0.00747 0.00731
P2 0.00007 0.00255 0.00157
P3 0.00032 -0.00072 -0.00081
P4 -0.00007 -0.00048 0.00122
P5 0.00005 0.00059 -0.00056
P6 0.00040 -0.00107 -0.00071
P7 0.00020 -0.01208 -0.01077
P8 0.00269 0.10222 0.01759
P9 0.00017 -0.00421 -0.00714
P10 0.00007 -0.00040 0.00183
P11 -0.00004 -0.00096 -0.00032
P12 -0.00035 -0.00196 -0.00239
Cu1 -0.00005 0.00103 0.00048
Cu2 -0.00013 0.00392 0.00091
Cu3 0.00005 0.00020 0.00014
Cu4 -0.00083 -0.00035 -0.00116
Cu5 0.00170 -0.00075 0.00023
Cu6 -0.00320 -0.02094 0.02028
Cu7 0.00027 -0.00072 -0.00095
Cu8 0.00005 -0.01313 -0.00875
Cu9 -0.00015 0.00037 -0.00055
Cu10 -0.00009 -0.00086 0.00203
In1 0.00005 -0.00054 -0.00152
In2 -0.00025 -0.00209 -0.00021
In3 0.00015 -0.00127 -0.00067
In4 -0.00030 -0.00162 0.00187
In5 -0.00031 -0.00034 0.00197
In6 0.00006 0.00252 -0.00051
In7 -0.00063 -0.01886 -0.01817
In8 -0.00022 0.00148 -0.00105
In9 0.00028 -0.00244 0.00152
In10 -0.00036 0.00119 -0.00209

P8 moved by -0.00002 -0.00003 0.01500
Li1 -0.00005 -0.00134 -0.00168
Li2 0.00006 0.00000 -0.00030
Li3 -0.00013 -0.00003 0.00108
Li4 -0.00013 -0.00197 0.00017
Li5 0.00032 0.00388 0.00885
Li6 0.00055 0.00206 0.00294
Li7 -0.00026 0.00088 -0.00162
Li8 0.00040 0.00103 0.00026
Na1 0.00023 -0.00026 0.00015
Na2 -0.00017 0.00005 0.00193
Na3 -0.00025 -0.00134 -0.00097
Na4 0.00017 -0.00096 0.00166
Na5 0.00029 -0.00147 0.00324
Na6 -0.00008 0.00129 0.00104
Na7 -0.00021 0.00197 0.00158
Na8 -0.00014 0.00064 -0.00032
P1 -0.00025 -0.00315 0.00332
P2 0.00006 0.00318 0.00077
P3 0.00024 -0.00026 -0.00127
P4 -0.00006 0.00054 0.00173
P5 0.00002 0.00074 0.00137
P6 0.00028 -0.00048 -0.00080
P7 0.00016 0.00524 0.00591
P8 0.00658 -0.02016 -0.12898
P9 0.00020 0.00263 0.00107
P10 -0.00004 -0.00183 0.00760
P11 -0.00006 -0.00055 0.00059
P12 -0.00048 -0.00231 0.00405
Cu1 0.00001 0.00126 0.00055
Cu2 0.00008 0.00370 0.00248
Cu3 0.00006 0.00058 0.00013
Cu4 -0.00059 -0.00025 -0.00118
Cu5 0.00153 -0.00201 0.00262
Cu6 -0.00555 -0.02304 0.02979
Cu7 0.00013 0.00054 -0.00072
Cu8 -0.00176 0.01325 0.01531
Cu9 -0.00014 0.00024 -0.00068
Cu10 -0.00012 -0.00135 0.00172
In1 0.00010 -0.00089 -0.00081
In2 -0.00022 -0.00249 -0.00031
In3 -0.00007 -0.00030 -0.00010
In4 -0.00030 -0.00090 0.00154
In5 -0.00025 -0.00054 0.00182
In6 0.00014 0.00217 -0.00029
In7 0.00000 0.02334 0.03808
In8 -0.00029 0.00158 -0.00108
In9 0.00030 -0.00361 0.00013
In10 -0.00035 0.00072 -0.00238

P8 moved by 0.00002 0.00003 -0.01500
Li1 -0.00006 -0.00158 -0.00111
Li2 -0.00007 -0.00038 -0.00104
Li3 -0.00011 -0.00074 0.00200
Li4 -0.00012 -0.00191 0.00058
Li5 -0.00006 -0.00324 -0.00867
Li6 0.00033 -0.00215 -0.00236
Li7 -0.00029 0.00083 0.00113
Li8 0.00049 0.00066 -0.00062
Na1 0.00020 0.00095 -0.00035
Na2 -0.00012 -0.00044 -0.00064
Na3 -0.00025 0.00047 0.00151
Na4 0.00017 -0.00036 0.00055
Na5 0.00014 0.00314 -0.00232
Na6 0.00003 0.00027 -0.00316
Na7 -0.00021 0.00090 0.00260
Na8 -0.00010 0.00098 0.00023
P1 0.00056 0.00242 -0.00136
P2 0.00002 0.00380 0.00254
P3 0.00032 0.00345 -0.00110
P4 -0.00007 0.00085 0.00044
P5 0.00014 0.00076 -0.00157
P6 0.00054 -0.00003 -0.00162
P7 0.00027 -0.01319 -0.00804
P8 -0.00629 0.01475 0.12752
P9 0.00013 -0.00427 -0.00377
P10 0.00007 -0.00401 -0.01024
P11 -0.00002 -0.00093 -0.00116
P12 0.00040 -0.00050 -0.00716
Cu1 -0.00003 0.00075 0.00037
Cu2 -0.00029 0.00314 0.00131
Cu3 0.00006 -0.00005 0.00025
Cu4 -0.00032 0.00026 -0.00113
Cu5 0.00075 0.00136 -0.00330
Cu6 0.00442 0.02519 -0.03036
Cu7 -0.00011 0.00268 -0.00221
Cu8 0.00032 -0.01001 -0.01546
Cu9 -0.00012 -0.00012 -0.00065
Cu10 0.00013 -0.00104 0.00271
In1 0.00005 -0.00134 -0.00273
In2 -0.00025 -0.00426 -0.00084
In3 0.00044 -0.00093 -0.00025
In4 -0.00032 -0.00158 0.00210
In5 -0.00029 -0.00052 0.00245
In6 -0.00005 0.00327 -0.00050
In7 -0.00015 -0.01955 -0.03538
In8 -0.00018 0.00147 -0.00134
In9 0.00020 -0.00028 0.00356
In10 -0.00033 0.00108 -0.00143

P9 moved by 0.01500 -0.00001 0.00000
Li1 -0.00005 -0.00145 -0.00138
Li2 0.00007 -0.00019 -0.00074
Li3 -0.00008 -0.00037 0.00156
Li4 -0.00019 -0.00190 0.00037
Li5 0.00024 0.00050 0.00047
Li6 0.00263 0.00015 0.00037
Li7 0.00242 0.00084 -0.00034
Li8 0.00049 0.00084 -0.00016
Na1 0.00226 0.00037 -0.00012
Na2 0.00578 0.00136 -0.00277
Na3 0.00941 0.00108 0.00219
Na4 0.00014 -0.00064 0.00110
Na5 -0.00065 0.00088 0.00035
Na6 0.00008 0.00077 -0.00108
Na7 -0.00005 0.00144 0.00211
Na8 -0.00013 0.00080 -0.00004
P1 -0.00060 -0.00015 0.00132
P2 0.00058 0.00353 0.00165
P3 0.00041 0.00156 -0.00117
P4 0.00090 0.00075 0.00112
P5 0.00007 0.00067 -0.00034
P6 0.00053 -0.00027 -0.00124
P7 0.00150 -0.00391 -0.00109
P8 0.00626 -0.00133 -0.00075
P9 -0.10455 -0.00631 -0.00055
P10 0.00585 -0.00292 -0.00137
P11 0.00098 -0.00079 -0.00029
P12 -0.00008 -0.00138 -0.00152
Cu1 -0.00002 0.00100 0.00048
Cu2 -0.00029 0.00343 0.00189
Cu3 -0.00020 0.00026 0.00017
Cu4 -0.00053 0.00000 -0.00111
Cu5 0.00109 -0.00042 -0.00038
Cu6 -0.00098 0.00008 0.00064
Cu7 0.00005 0.00161 -0.00150
Cu8 -0.00206 0.00173 0.00004
Cu9 -0.00105 0.00007 -0.00069
Cu10 0.00004 -0.00117 0.00221
In1 0.00015 -0.00111 -0.00178
In2 -0.00025 -0.00334 -0.00059
In3 0.00016 -0.00062 -0.00014
In4 -0.00020 -0.00125 0.00180
In5 -0.00022 -0.00050 0.00222
In6 -0.00002 0.00268 -0.00029
In7 0.07058 0.00315 0.00068
In8 -0.00024 0.00155 -0.00122
In9 0.00020 -0.00198 0.00184
In10 -0.00050 0.00091 -0.00193

P9 moved by -0.01500 0.00001 0.00000
Li1 -0.00006 -0.00147 -0.00140
Li2 -0.00008 -0.00019 -0.00062
Li3 -0.00016 -0.00039 0.00155
Li4 -0.00006 -0.00197 0.00037
Li5 0.00001 0.00051 0.00045
Li6 -0.00176 -0.00006 0.00015
Li7 -0.00297 0.00092 -0.00022
Li8 0.00040 0.00085 -0.00017
Na1 -0.00184 0.00031 -0.00009
Na2 -0.00604 -0.00155 0.00364
Na3 -0.00988 -0.00157 -0.00118
Na4 0.00020 -0.00067 0.00111
Na5 0.00108 0.00086 0.00037
Na6 -0.00013 0.00073 -0.00107
Na7 -0.00037 0.00141 0.00208
Na8 -0.00011 0.00082 -0.00004
P1 0.00092 -0.00060 0.00063
P2 -0.00051 0.00346 0.00168
P3 0.00015 0.00164 -0.00118
P4 -0.00103 0.00064 0.00106
P5 0.00009 0.00081 0.00011
P6 0.00028 -0.00024 -0.00119
P7 -0.00109 -0.00395 -0.00106
P8 -0.00551 -0.00146 -0.00084
P9 0.10494 0.00779 -0.00192
P10 -0.00583 -0.00299 -0.00159
P11 -0.00106 -0.00069 -0.00031
P12 0.00000 -0.00141 -0.00144
Cu1 0.00000 0.00100 0.00045
Cu2 0.00009 0.00342 0.00190
Cu3 0.00032 0.00027 0.00022
Cu4 -0.00037 0.00001 -0.00120
Cu5 0.00118 -0.00024 -0.00028
Cu6 -0.00060 0.00025 0.00079
Cu7 -0.00003 0.00158 -0.00141
Cu8 0.00065 0.00175 -0.00011
Cu9 0.00079 0.00001 -0.00062
Cu10 -0.00004 -0.00123 0.00223
In1 0.00000 -0.00112 -0.00177
In2 -0.00022 -0.00340 -0.00057
In3 0.00020 -0.00062 -0.00018
In4 -0.00041 -0.00124 0.00185
In5 -0.00031 -0.00056 0.00207
In6 0.00011 0.00277 -0.00048
In7 -0.07082 -0.00471 -0.00055
In8 -0.00023 0.00150 -0.00120
In9 0.00030 -0.00186 0.00187
In10 -0.00018 0.00089 -0.00188

P9 moved by -0.00015 0.01500 0.00001
Li1 -0.00004 -0.00137 -0.00254
Li2 0.00001 -0.00011 0.00102
Li3 -0.00012 -0.00068 0.00145
Li4 -0.00013 -0.00309 0.00021
Li5 0.00015 0.00019 -0.00110
Li6 0.00019 0.00617 0.00412
Li7 -0.00039 0.01030 -0.00719
Li8 0.00044 0.00111 -0.00030
Na1 0.00008 0.00099 -0.00039
Na2 0.00158 0.00291 0.00145
Na3 0.00115 0.00332 0.00254
Na4 0.00017 -0.00151 0.00173
Na5 0.00022 -0.00122 0.00000
Na6 -0.00002 -0.00046 -0.00051
Na7 -0.00021 -0.00009 0.00136
Na8 -0.00014 0.00109 -0.00011
P1 0.00032 -0.00096 -0.00211
P2 0.00014 0.00606 -0.00227
P3 0.00027 0.00363 -0.00127
P4 0.00002 0.00444 0.00286
P5 0.00002 0.00084 0.00279
P6 0.00039 0.00019 -0.00174
P7 0.00023 -0.00266 -0.00009
P8 0.00064 0.00195 0.00261
P9 -0.00583 -0.10789 -0.00582
P10 -0.00006 0.00278 -0.00667
P11 -0.00006 0.00074 -0.00163
P12 -0.00019 -0.00199 -0.00154
Cu1 0.00002 0.00103 0.00004
Cu2 -0.00008 0.00342 0.00194
Cu3 0.00004 0.00066 0.00014
Cu4 -0.00053 -0.00009 -0.00165
Cu5 0.00106 -0.00008 -0.00022
Cu6 -0.00072 0.00008 0.00053
Cu7 -0.00004 0.00123 -0.00118
Cu8 -0.00076 0.00166 -0.00067
Cu9 -0.00011 -0.00015 0.00104
Cu10 0.00000 -0.00139 0.00247
In1 0.00013 -0.00027 0.00068
In2 -0.00025 -0.00486 -0.00032
In3 0.00016 -0.00040 -0.00017
In4 -0.00032 -0.00083 0.00227
In5 -0.00026 -0.00175 0.00102
In6 0.00007 0.00388 -0.00048
In7 0.00308 0.07110 0.00597
In8 -0.00022 0.00170 -0.00094
In9 0.00020 -0.00032 0.00424
In10 -0.00031 0.00073 -0.00159

P9 moved by 0.00015 -0.01500 -0.00001
Li1 -0.00007 -0.00155 -0.00025
Li2 -0.00002 -0.00028 -0.00235
Li3 -0.00012 -0.00009 0.00165
Li4 -0.00012 -0.00079 0.00053
Li5 0.00009 0.00082 0.00202
Li6 0.00068 -0.00615 -0.00382
Li7 -0.00016 -0.00876 0.00706
Li8 0.00045 0.00059 -0.00004
Na1 0.00034 0.00010 0.00009
Na2 -0.00185 -0.00327 -0.00025
Na3 -0.00162 -0.00411 -0.00181
Na4 0.00017 0.00019 0.00049
Na5 0.00022 0.00298 0.00073
Na6 -0.00003 0.00195 -0.00165
Na7 -0.00021 0.00293 0.00282
Na8 -0.00010 0.00053 0.00002
P1 0.00000 0.00021 0.00405
P2 -0.00006 0.00095 0.00558
P3 0.00029 -0.00041 -0.00108
P4 -0.00015 -0.00302 -0.00068
P5 0.00013 0.00066 -0.00299
P6 0.00042 -0.00068 -0.00069
P7 0.00019 -0.00519 -0.00204
P8 0.00011 -0.00473 -0.00431
P9 0.00621 0.10736 0.00303
P10 0.00008 -0.00872 0.00386
P11 -0.00002 -0.00220 0.00103
P12 0.00011 -0.00081 -0.00141
Cu1 -0.00004 0.00097 0.00088
Cu2 -0.00011 0.00342 0.00185
Cu3 0.00008 -0.00017 0.00022
Cu4 -0.00037 0.00011 -0.00066
Cu5 0.00121 -0.00058 -0.00044
Cu6 -0.00087 0.00025 0.00090
Cu7 0.00006 0.00195 -0.00172
Cu8 -0.00064 0.00187 0.00062
Cu9 -0.00015 0.00025 -0.00237
Cu10 0.00000 -0.00101 0.00198
In1 0.00001 -0.00196 -0.00422
In2 -0.00022 -0.00190 -0.00083
In3 0.00021 -0.00085 -0.00015
In4 -0.00029 -0.00166 0.00138
In5 -0.00027 0.00069 0.00326
In6 0.00002 0.00157 -0.00032
In7 -0.00328 -0.07031 -0.00571
In8 -0.00025 0.00135 -0.00148
In9 0.00030 -0.00353 -0.00054
In10 -0.00037 0.00107 -0.00222

P9 moved by -0.00002 -0.00003 0.01500
Li1 -0.00004 -0.00168 -0.00159
Li2 -0.00001 0.00049 -0.00117
Li3 -0.00013 -0.00040 0.00125
Li4 -0.00013 -0.00213 0.00063
Li5 0.00015 0.00023 -0.00098
Li6 -0.00003 0.00198 0.00514
Li7 -0.00026 -0.00498 0.00931
Li8 0.00044 0.00085 -0.00046
Na1 0.00021 -0.00021 0.00125
Na2 -0.00292 -0.00207 0.00946
Na3 0.00134 0.00377 0.00867
Na4 0.00017 -0.00073 0.00102
Na5 0.00021 0.00062 0.00220
Na6 -0.00003 -0.00015 -0.00080
Na7 -0.00021 0.00199 0.00254
Na8 -0.00011 0.00091 -0.00033
P1 0.00024 -0.00177 0.00773
P2 0.00001 0.00244 0.00211
P3 0.00028 0.00177 -0.00188
P4 -0.00006 0.00150 0.00095
P5 0.00007 0.00160 0.00290
P6 0.00039 -0.00042 -0.00076
P7 0.00020 -0.00310 0.00020
P8 0.00040 0.00441 0.00162
P9 0.00092 -0.00505 -0.05989
P10 -0.00004 -0.00732 0.00119
P11 -0.00005 -0.00165 0.00132
P12 0.00003 -0.00132 -0.00106
Cu1 -0.00001 0.00092 0.00040
Cu2 -0.00006 0.00348 0.00225
Cu3 0.00006 0.00030 0.00021
Cu4 -0.00027 0.00027 -0.00057
Cu5 0.00124 -0.00089 -0.00017
Cu6 -0.00092 -0.00003 0.00025
Cu7 0.00025 0.00188 -0.00170
Cu8 -0.00074 0.00245 -0.00032
Cu9 -0.00015 -0.00052 -0.00129
Cu10 0.00002 -0.00124 0.00215
In1 0.00002 -0.00071 -0.00183
In2 -0.00023 -0.00360 0.00041
In3 0.00023 -0.00053 -0.00070
In4 -0.00030 -0.00114 0.00230
In5 -0.00028 -0.00104 0.00039
In6 0.00016 0.00350 0.00026
In7 0.00024 0.00774 0.01162
In8 -0.00027 0.00178 -0.00166
In9 0.00025 -0.00272 0.00026
In10 -0.00032 0.00053 -0.00288

P9 moved by 0.00002 0.00003 -0.01500
Li1 -0.00006 -0.00124 -0.00119
Li2 0.00000 -0.00087 -0.00018
Li3 -0.00011 -0.00037 0.00184
Li4 -0.00012 -0.00176 0.00011
Li5 0.00009 0.00079 0.00188
Li6 0.00091 -0.00228 -0.00524
Li7 -0.00029 0.00610 -0.00917
Li8 0.00045 0.00085 0.00012
Na1 0.00022 0.00089 -0.00143
Na2 0.00275 0.00188 -0.00850
Na3 -0.00179 -0.00439 -0.00801
Na4 0.00017 -0.00058 0.00119
Na5 0.00022 0.00112 -0.00147
Na6 -0.00002 0.00164 -0.00135
Na7 -0.00020 0.00086 0.00164
Na8 -0.00012 0.00071 0.00024
P1 0.00007 0.00104 -0.00583
P2 0.00007 0.00455 0.00122
P3 0.00028 0.00144 -0.00048
P4 -0.00007 -0.00011 0.00123
P5 0.00009 -0.00010 -0.00309
P6 0.00042 -0.00008 -0.00166
P7 0.00021 -0.00473 -0.00231
P8 0.00036 -0.00719 -0.00322
P9 -0.00080 0.00318 0.05701
P10 0.00006 0.00145 -0.00416
P11 -0.00003 0.00018 -0.00193
P12 -0.00011 -0.00148 -0.00189
Cu1 -0.00001 0.00108 0.00052
Cu2 -0.00014 0.00335 0.00153
Cu3 0.00005 0.00022 0.00017
Cu4 -0.00064 -0.00026 -0.00174
Cu5 0.00103 0.00024 -0.00049
Cu6 -0.00067 0.00035 0.00117
Cu7 -0.00024 0.00131 -0.00122
Cu8 -0.00067 0.00107 0.00026
Cu9 -0.00011 0.00063 -0.00004
Cu10 -0.00002 -0.00117 0.00230
In1 0.00013 -0.00154 -0.00173
In2 -0.00024 -0.00315 -0.00156
In3 0.00014 -0.00070 0.00039
In4 -0.00031 -0.00135 0.00134
In5 -0.00025 -0.00002 0.00389
In6 -0.00007 0.00194 -0.00107
In7 -0.00034 -0.00489 -0.01087
In8 -0.00019 0.00128 -0.00076
In9 0.00025 -0.00111 0.00346
In10 -0.00036 0.00127 -0.00092

P10 moved by 0.01500 -0.00001 0.00000
Li1 -0.00008 -0.00146 -0.00141
Li2 -0.00002 -0.00018 -0.00068
Li3 -0.00017 -0.00036 0.00156
Li4 -0.00011 -0.00194 0.00037
Li5 0.00008 0.00052 0.00046
Li6 0.00050 0.00001 0.00024
Li7 0.00271 0.00115 -0.00027
Li8 0.00064 0.00086 -0.00018
Na1 0.00047 0.00040 -0.00010
Na2 -0.00034 -0.00016 0.00058
Na3 -0.00045 -0.00041 0.00029
Na4 0.00017 -0.00065 0.00112
Na5 0.00910 0.00083 0.00024
Na6 0.00003 0.00076 -0.00107
Na7 -0.00035 0.00141 0.00210
Na8 0.00007 0.00080 0.00000
P1 0.00005 -0.00038 0.00089
P2 0.00010 0.00352 0.00166
P3 0.00065 0.00161 -0.00117
P4 0.00007 0.00067 0.00108
P5 0.00030 0.00086 -0.00020
P6 0.00036 -0.00025 -0.00123
P7 0.00012 -0.00394 -0.00105
P8 -0.00025 -0.00144 -0.00084
P9 0.00601 -0.00088 -0.00148
P10 -0.08900 -0.00223 -0.00203
P11 0.00573 -0.00086 -0.00032
P12 -0.00009 -0.00136 -0.00149
Cu1 -0.00002 0.00099 0.00046
Cu2 -0.00007 0.00340 0.00189
Cu3 0.00007 0.00027 0.00020
Cu4 -0.00052 0.00001 -0.00115
Cu5 0.00109 -0.00035 -0.00025
Cu6 -0.00099 0.00028 0.00068
Cu7 -0.00007 0.00160 -0.00144
Cu8 -0.00057 0.00177 -0.00001
Cu9 0.06081 -0.00060 0.00026
Cu10 0.00112 -0.00119 0.00215
In1 0.00011 -0.00110 -0.00171
In2 -0.00038 -0.00337 -0.00057
In3 -0.00005 -0.00078 -0.00017
In4 0.00026 -0.00122 0.00183
In5 -0.00036 -0.00060 0.00211
In6 0.00132 0.00269 -0.00030
In7 0.00509 0.00094 0.00043
In8 0.00038 0.00164 -0.00121
In9 -0.00244 -0.00225 0.00163
In10 -0.00114 0.00099 -0.00193

P10 moved by -0.01500 0.00001 0.00000
Li1 -0.00002 -0.00147 -0.00137
Li2 0.00001 -0.00021 -0.00067
Li3 -0.00007 -0.00039 0.00155
Li4 -0.00014 -0.00195 0.00035
Li5 0.00016 0.00049 0.00046
Li6 0.00037 0.00006 0.00023
Li7 -0.00326 0.00091 -0.00019
Li8 0.00025 0.00082 -0.00015
Na1 -0.00004 0.00030 -0.00012
Na2 0.00005 -0.00021 0.00067
Na3 -0.00005 -0.00045 0.00027
Na4 0.00017 -0.00066 0.00109
Na5 -0.00867 0.00076 0.00003
Na6 -0.00008 0.00075 -0.00109
Na7 -0.00006 0.00158 0.00207
Na8 -0.00031 0.00083 -0.00007
P1 0.00027 -0.00036 0.00101
P2 -0.00001 0.00347 0.00167
P3 -0.00009 0.00158 -0.00117
P4 -0.00020 0.00071 0.00110
P5 -0.00015 0.00063 -0.00002
P6 0.00044 -0.00025 -0.00122
P7 0.00029 -0.00392 -0.00108
P8 0.00099 -0.00132 -0.00073
P9 -0.00567 -0.00085 -0.00140
P10 0.08906 -0.00184 -0.00323
P11 -0.00581 -0.00074 -0.00029
P12 0.00000 -0.00143 -0.00146
Cu1 -0.00001 0.00101 0.00046
Cu2 -0.00013 0.00344 0.00190
Cu3 0.00005 0.00025 0.00018
Cu4 -0.00038 0.00000 -0.00116
Cu5 0.00118 -0.00031 -0.00041
Cu6 -0.00060 0.00006 0.00076
Cu7 0.00009 0.00159 -0.00147
Cu8 -0.00084 0.00175 -0.00004
Cu9 -0.06110 -0.00099 0.00101
Cu10 -0.00111 -0.00120 0.00227
In1 0.00004 -0.00114 -0.00184
In2 -0.00009 -0.00338 -0.00059
In3 0.00041 -0.00047 -0.00016
In4 -0.00087 -0.00127 0.00183
In5 -0.00017 -0.00047 0.00218
In6 -0.00123 0.00276 -0.00046
In7 -0.00523 0.00100 0.00043
In8 -0.00085 0.00140 -0.00110
In9 0.00295 -0.00168 0.00174
In10 0.00046 0.00082 -0.00178

P10 moved by -0.00015 0.01500 0.00001
Li1 -0.00005 -0.00172 -0.00127
Li2 0.00000 -0.00026 -0.00068
Li3 -0.00012 -0.00078 0.00194
Li4 -0.00013 -0.00262 0.00037
Li5 0.00014 0.00041 0.00042
Li6 0.00049 0.00092 0.00133
Li7 -0.00016 0.00693 -0.00101
Li8 0.00046 0.00109 -0.00016
Na1 0.00023 -0.00106 -0.00017
Na2 -0.00013 -0.00064 0.00225
Na3 -0.00025 -0.00128 -0.00075
Na4 0.00017 -0.00091 0.00077
Na5 0.00017 0.00281 0.00218
Na6 -0.00002 0.00072 -0.00202
Na7 -0.00032 0.02150 0.00485
Na8 -0.00006 0.00151 -0.00013
P1 0.00023 -0.00051 0.00076
P2 0.00005 0.00505 0.00186
P3 0.00031 0.00430 -0.00057
P4 -0.00006 0.00176 0.00115
P5 0.00010 0.00114 0.00037
P6 0.00040 0.00059 -0.00155
P7 0.00020 -0.00385 -0.00138
P8 0.00027 -0.00389 0.00027
P9 0.00015 0.00491 -0.00585
P10 0.00065 -0.10607 0.02748
P11 -0.00011 0.00792 -0.01038
P12 -0.00012 -0.00159 -0.00175
Cu1 -0.00004 0.00142 0.00056
Cu2 -0.00010 0.00351 0.00177
Cu3 0.00007 0.00041 0.00030
Cu4 -0.00046 0.00070 -0.00083
Cu5 0.00107 -0.00030 -0.00022
Cu6 -0.00073 0.00048 0.00056
Cu7 0.00005 0.00163 -0.00173
Cu8 -0.00074 0.00168 -0.00011
Cu9 -0.00032 0.00665 -0.00814
Cu10 -0.00003 -0.00173 0.00281
In1 0.00004 -0.00169 -0.00217
In2 -0.00024 -0.00529 -0.00063
In3 0.00009 0.00015 -0.00039
In4 -0.00030 -0.00191 0.00188
In5 -0.00031 -0.00123 0.00194
In6 0.00001 0.00220 0.00187
In7 -0.00013 0.04332 -0.03219
In8 -0.00021 0.00257 -0.00182
In9 0.00010 0.00893 0.01806
In10 -0.00034 0.00213 0.00012

P10 moved by 0.00015 -0.01500 -0.00001
Li1 -0.00005 -0.00120 -0.00151
Li2 -0.00001 -0.00012 -0.00067
Li3 -0.00012 0.00002 0.00117
Li4 -0.00012 -0.00126 0.00036
Li5 0.00011 0.00061 0.00050
Li6 0.00038 -0.00085 -0.00085
Li7 -0.00039 -0.00497 0.00055
Li8 0.00043 0.00061 -0.00017
Na1 0.00020 0.00175 -0.00004
Na2 -0.00016 0.00027 -0.00098
Na3 -0.00024 0.00041 0.00130
Na4 0.00017 -0.00041 0.00144
Na5 0.00026 -0.00098 -0.00146
Na6 -0.00002 0.00079 -0.00012
Na7 -0.00009 -0.01996 -0.00082
Na8 -0.00017 0.00012 0.00006
P1 0.00008 -0.00024 0.00114
P2 0.00003 0.00194 0.00147
P3 0.00025 -0.00110 -0.00178
P4 -0.00007 -0.00038 0.00102
P5 0.00006 0.00035 -0.00060
P6 0.00040 -0.00109 -0.00090
P7 0.00021 -0.00401 -0.00077
P8 0.00048 0.00114 -0.00191
P9 0.00019 -0.00659 0.00289
P10 -0.00067 0.09991 -0.02873
P11 0.00003 -0.00942 0.00983
P12 0.00004 -0.00120 -0.00123
Cu1 0.00001 0.00057 0.00036
Cu2 -0.00009 0.00334 0.00202
Cu3 0.00005 0.00012 0.00009
Cu4 -0.00044 -0.00069 -0.00147
Cu5 0.00119 -0.00036 -0.00044
Cu6 -0.00086 -0.00015 0.00088
Cu7 -0.00004 0.00156 -0.00117
Cu8 -0.00066 0.00185 0.00006
Cu9 0.00009 -0.00642 0.00697
Cu10 0.00004 -0.00068 0.00167
In1 0.00011 -0.00055 -0.00138
In2 -0.00023 -0.00146 -0.00053
In3 0.00027 -0.00137 0.00010
In4 -0.00031 -0.00058 0.00177
In5 -0.00022 0.00014 0.00234
In6 0.00007 0.00331 -0.00262
In7 0.00000 -0.03994 0.03098
In8 -0.00026 0.00044 -0.00063
In9 0.00040 -0.01290 -0.01425
In10 -0.00034 -0.00034 -0.00391

P10 moved by -0.00002 -0.00003 0.01500
Li1 -0.00006 -0.00133 -0.00076
Li2 -0.00001 -0.00033 -0.00142
Li3 -0.00011 -0.00001 0.00096
Li4 -0.00013 -0.00171 0.00111
Li5 0.00017 -0.00059 -0.00123
Li6 0.00035 0.00091 -0.00104
Li7 -0.00021 0.00311 0.00279
Li8 0.00046 0.00035 -0.00056
Na1 0.00019 0.00135 -0.00021
Na2 -0.00017 0.00069 -0.00138
Na3 -0.00024 0.00030 0.00175
Na4 0.00017 -0.00070 0.00028
Na5 0.00036 0.00454 0.00738
Na6 -0.00003 -0.00022 -0.00288
Na7 -0.00019 0.00075 0.00388
Na8 -0.00008 0.00057 -0.00029
P1 0.00039 -0.00029 0.00397
P2 0.00004 0.00442 0.00393
P3 0.00032 0.00518 -0.00063
P4 -0.00006 0.00078 0.00044
P5 0.00005 0.00046 -0.00078
P6 0.00036 -0.00001 -0.00092
P7 0.00021 -0.00355 0.00020
P8 -0.00017 -0.00469 0.00800
P9 0.00026 -0.00614 0.00126
P10 0.00080 0.02433 -0.13339
P11 -0.00005 -0.00634 0.00354
P12 -0.00015 -0.00158 0.00013
Cu1 -0.00003 0.00135 0.00089
Cu2 -0.00005 0.00361 0.00216
Cu3 0.00005 0.00013 0.00009
Cu4 -0.00040 0.00028 -0.00103
Cu5 0.00132 -0.00075 0.00009
Cu6 -0.00085 0.00123 -0.00010
Cu7 0.00008 0.00149 -0.00169
Cu8 -0.00083 0.00099 0.00059
Cu9 -0.00073 -0.01422 0.01460
Cu10 0.00006 -0.00038 -0.00034
In1 0.00002 -0.00131 -0.00340
In2 -0.00024 -0.00543 -0.00056
In3 0.00017 -0.00033 -0.00112
In4 -0.00030 -0.00169 0.00123
In5 -0.00028 0.00041 0.00324
In6 0.00005 0.00165 0.00195
In7 -0.00005 -0.02759 0.02971
In8 -0.00029 0.00007 0.00331
In9 0.00019 0.01945 0.05718
In10 -0.00039 0.00077 -0.00091

P10 moved by 0.00002 0.00003 -0.01500
Li1 -0.00004 -0.00159 -0.00202
Li2 0.00000 -0.00005 0.00008
Li3 -0.00012 -0.00075 0.00212
Li4 -0.00012 -0.00218 -0.00038
Li5 0.00008 0.00162 0.00214
Li6 0.00052 -0.00084 0.00150
Li7 -0.00034 -0.00146 -0.00335
Li8 0.00042 0.00134 0.00023
Na1 0.00024 -0.00064 0.00000
Na2 -0.00012 -0.00107 0.00262
Na3 -0.00025 -0.00114 -0.00119
Na4 0.00017 -0.00062 0.00194
Na5 0.00007 -0.00294 -0.00701
Na6 -0.00001 0.00173 0.00075
Na7 -0.00023 0.00222 0.00032
Na8 -0.00016 0.00104 0.00022
P1 -0.00007 -0.00046 -0.00204
P2 0.00004 0.00257 -0.00060
P3 0.00024 -0.00198 -0.00172
P4 -0.00007 0.00061 0.00174
P5 0.00011 0.00103 0.00056
P6 0.00045 -0.00049 -0.00151
P7 0.00021 -0.00430 -0.00231
P8 0.00092 0.00194 -0.00983
P9 0.00007 0.00442 -0.00409
P10 -0.00074 -0.03257 0.12888
P11 -0.00004 0.00481 -0.00414
P12 0.00007 -0.00124 -0.00306
Cu1 0.00001 0.00065 0.00003
Cu2 -0.00015 0.00322 0.00162
Cu3 0.00007 0.00040 0.00030
Cu4 -0.00050 -0.00027 -0.00126
Cu5 0.00095 0.00009 -0.00075
Cu6 -0.00074 -0.00090 0.00151
Cu7 -0.00006 0.00171 -0.00122
Cu8 -0.00058 0.00253 -0.00065
Cu9 0.00045 0.01381 -0.01575
Cu10 -0.00005 -0.00196 0.00476
In1 0.00013 -0.00095 -0.00016
In2 -0.00023 -0.00132 -0.00059
In3 0.00019 -0.00090 0.00083
In4 -0.00032 -0.00081 0.00240
In5 -0.00025 -0.00147 0.00105
In6 0.00003 0.00379 -0.00270
In7 -0.00009 0.03150 -0.03040
In8 -0.00018 0.00292 -0.00562
In9 0.00030 -0.02207 -0.05037
In10 -0.00029 0.00104 -0.00286

P11 moved by 0.01500 -0.00001 0.00000
Li1 -0.00004 -0.00145 -0.00140
Li2 0.00004 -0.00018 -0.00068
Li3 -0.00070 -0.00038 0.00153
Li4 0.00090 -0.00194 0.00042
Li5 0.00013 0.00051 0.00047
Li6 0.00043 0.00002 0.00023
Li7 -0.00023 0.00082 -0.00022
Li8 0.00090 0.00088 -0.00017
Na1 0.00025 0.00037 -0.00010
Na2 -0.00017 -0.00018 0.00062
Na3 -0.00025 -0.00041 0.00029
Na4 0.00015 -0.00065 0.00111
Na5 0.00023 0.00087 0.00037
Na6 -0.00001 0.00075 -0.00107
Na7 0.01552 0.00142 0.00184
Na8 0.00016 0.00082 -0.00007
P1 0.00048 -0.00039 0.00091
P2 -0.00007 0.00350 0.00166
P3 -0.00038 0.00161 -0.00117
P4 0.00019 0.00067 0.00107
P5 0.00012 0.00081 -0.00014
P6 0.00057 -0.00024 -0.00123
P7 0.00012 -0.00393 -0.00110
P8 0.00029 -0.00137 -0.00081
P9 0.00119 -0.00093 -0.00142
P10 0.00578 -0.00294 -0.00149
P11 -0.11071 0.00008 -0.00140
P12 0.00100 -0.00141 -0.00139
Cu1 -0.00038 0.00098 0.00045
Cu2 -0.00010 0.00342 0.00189
Cu3 0.00004 0.00027 0.00019
Cu4 -0.00033 -0.00004 -0.00117
Cu5 0.00121 -0.00042 -0.00039
Cu6 -0.00075 0.00016 0.00072
Cu7 -0.00017 0.00167 -0.00140
Cu8 -0.00066 0.00177 -0.00001
Cu9 0.00309 -0.00010 -0.00056
Cu10 -0.00156 -0.00122 0.00226
In1 0.00000 -0.00112 -0.00176
In2 -0.00018 -0.00338 -0.00056
In3 0.00026 -0.00062 -0.00019
In4 0.00219 -0.00126 0.00184
In5 -0.00065 -0.00053 0.00215
In6 0.00058 0.00273 -0.00032
In7 0.00132 0.00110 0.00027
In8 -0.00196 0.00155 -0.00131
In9 0.00144 -0.00193 0.00187
In10 0.08070 0.00028 -0.00063

P11 moved by -0.01500 0.00001 0.00000
Li1 -0.00007 -0.00147 -0.00138
Li2 -0.00005 -0.00020 -0.00067
Li3 0.00046 -0.00038 0.00158
Li4 -0.00116 -0.00188 0.00040
Li5 0.00012 0.00050 0.00045
Li6 0.00044 0.00004 0.00023
Li7 -0.00032 0.00088 -0.00025
Li8 -0.00001 0.00081 -0.00016
Na1 0.00018 0.00034 -0.00011
Na2 -0.00012 -0.00020 0.00062
Na3 -0.00025 -0.00044 0.00028
Na4 0.00019 -0.00065 0.00110
Na5 0.00020 0.00088 0.00035
Na6 -0.00004 0.00075 -0.00108
Na7 -0.01593 0.00145 0.00153
Na8 -0.00040 0.00080 -0.00002
P1 -0.00016 -0.00036 0.00101
P2 0.00015 0.00348 0.00168
P3 0.00094 0.00160 -0.00118
P4 -0.00032 0.00069 0.00109
P5 0.00004 0.00067 -0.00007
P6 0.00024 -0.00026 -0.00120
P7 0.00030 -0.00393 -0.00105
P8 0.00046 -0.00136 -0.00077
P9 -0.00085 -0.00091 -0.00140
P10 -0.00576 -0.00290 -0.00150
P11 0.11065 0.00029 -0.00182
P12 -0.00108 -0.00138 -0.00156
Cu1 0.00035 0.00102 0.00047
Cu2 -0.00009 0.00343 0.00189
Cu3 0.00008 0.00025 0.00019
Cu4 -0.00058 0.00005 -0.00115
Cu5 0.00106 -0.00023 -0.00026
Cu6 -0.00083 0.00017 0.00071
Cu7 0.00019 0.00151 -0.00151
Cu8 -0.00074 0.00175 -0.00004
Cu9 -0.00335 0.00006 -0.00061
Cu10 0.00157 -0.00114 0.00221
In1 0.00015 -0.00111 -0.00179
In2 -0.00029 -0.00337 -0.00059
In3 0.00010 -0.00062 -0.00014
In4 -0.00280 -0.00122 0.00182
In5 0.00012 -0.00052 0.00214
In6 -0.00049 0.00272 -0.00045
In7 -0.00146 0.00112 0.00025
In8 0.00148 0.00134 -0.00138
In9 -0.00093 -0.00198 0.00185
In10 -0.08140 -0.00010 0.00027

P11 moved by -0.00015 0.01500 0.00001
Li1 -0.00005 -0.00232 -0.00072
Li2 0.00000 -0.00061 -0.00080
Li3 -0.00011 0.00030 0.00206
Li4 -0.00016 0.00069 0.00198
Li5 0.00012 0.00087 0.00024
Li6 0.00045 -0.00014 0.00034
Li7 -0.00026 0.00272 -0.00055
Li8 0.00050 0.00117 -0.00181
Na1 0.00022 -0.00015 -0.00054
Na2 -0.00012 -0.00056 0.00062
Na3 -0.00024 -0.00147 0.00045
Na4 0.00017 -0.00052 0.00074
Na5 0.00022 0.00135 0.00038
Na6 -0.00002 0.00135 -0.00154
Na7 -0.00035 0.00214 0.00156
Na8 -0.00011 -0.00028 0.00032
P1 0.00001 0.00121 0.00094
P2 0.00002 0.00479 0.00222
P3 0.00029 0.00186 0.00198
P4 -0.00007 0.00362 0.00208
P5 0.00013 0.00183 0.00051
P6 0.00043 0.00149 -0.00255
P7 0.00017 -0.00483 -0.00061
P8 0.00041 -0.00115 -0.00059
P9 0.00011 0.00053 -0.00232
P10 -0.00010 0.00580 -0.00712
P11 0.00092 -0.10685 0.01853
P12 -0.00009 -0.00027 0.00009
Cu1 -0.00002 0.00149 0.00063
Cu2 -0.00009 0.00368 0.00197
Cu3 0.00005 0.00062 0.00086
Cu4 -0.00048 0.00092 -0.00113
Cu5 0.00123 -0.00019 -0.00046
Cu6 -0.00074 -0.00021 -0.00009
Cu7 -0.00012 0.00163 -0.00145
Cu8 -0.00070 0.00179 0.00012
Cu9 -0.00047 0.04644 -0.01926
Cu10 0.00003 0.00110 0.00209
In1 0.00005 -0.00214 -0.00250
In2 -0.00024 -0.00402 -0.00165
In3 0.00022 -0.00196 0.00086
In4 -0.00030 -0.00502 0.00138
In5 -0.00029 0.00011 0.00068
In6 0.00007 0.00183 -0.00195
In7 -0.00009 0.00148 0.00115
In8 -0.00018 0.01579 0.02251
In9 0.00040 0.00391 0.00560
In10 -0.00086 0.02022 -0.02527

P11 moved by 0.00015 -0.01500 -0.00001
Li1 -0.00005 -0.00058 -0.00206
Li2 -0.00001 0.00024 -0.00056
Li3 -0.00013 -0.00108 0.00103
Li4 -0.00008 -0.00485 -0.00149
Li5 0.00013 0.00014 0.00067
Li6 0.00042 0.00021 0.00011
Li7 -0.00029 -0.00094 0.00008
Li8 0.00038 0.00053 0.00146
Na1 0.00021 0.00088 0.00033
Na2 -0.00017 0.00020 0.00061
Na3 -0.00025 0.00064 0.00013
Na4 0.00017 -0.00079 0.00147
Na5 0.00021 0.00038 0.00032
Na6 -0.00002 0.00014 -0.00062
Na7 -0.00007 0.00067 0.00280
Na8 -0.00013 0.00190 -0.00039
P1 0.00030 -0.00196 0.00100
P2 0.00006 0.00218 0.00114
P3 0.00027 0.00136 -0.00435
P4 -0.00006 -0.00229 0.00005
P5 0.00002 -0.00033 -0.00072
P6 0.00037 -0.00201 0.00015
P7 0.00024 -0.00301 -0.00152
P8 0.00033 -0.00160 -0.00097
P9 0.00023 -0.00241 -0.00050
P10 0.00013 -0.01153 0.00399
P11 -0.00103 0.10063 -0.01830
P12 0.00002 -0.00250 -0.00300
Cu1 0.00000 0.00050 0.00031
Cu2 -0.00011 0.00316 0.00181
Cu3 0.00006 -0.00009 -0.00048
Cu4 -0.00042 -0.00091 -0.00117
Cu5 0.00104 -0.00047 -0.00019
Cu6 -0.00084 0.00055 0.00152
Cu7 0.00014 0.00156 -0.00146
Cu8 -0.00071 0.00173 -0.00017
Cu9 0.00019 -0.04244 0.01635
Cu10 -0.00003 -0.00343 0.00237
In1 0.00009 -0.00009 -0.00106
In2 -0.00023 -0.00273 0.00051
In3 0.00014 0.00071 -0.00117
In4 -0.00032 0.00249 0.00233
In5 -0.00024 -0.00116 0.00359
In6 0.00002 0.00365 0.00116
In7 -0.00005 0.00078 -0.00067
In8 -0.00028 -0.01238 -0.02407
In9 0.00010 -0.00765 -0.00173
In10 0.00022 -0.01795 0.02137

P11 moved by -0.00002 -0.00003 0.01500
Li1 -0.00006 -0.00225 -0.00031
Li2 -0.00001 -0.00063 -0.00093
Li3 -0.00015 0.00001 0.00179
Li4 -0.00013 -0.00427 0.00006
Li5 0.00012 0.00069 -0.00003
Li6 0.00041 -0.00001 -0.00042
Li7 -0.00027 0.00106 0.00172
Li8 0.00051 0.00050 -0.00212
Na1 0.00021 0.00035 -0.00069
Na2 -0.00016 -0.00034 -0.00039
Na3 -0.00024 -0.00093 0.00126
Na4 0.00017 -0.00078 -0.00008
Na5 0.00022 0.00159 -0.00105
Na6 -0.00003 0.00155 -0.00205
Na7 -0.00008 0.00297 0.01369
Na8 -0.00011 -0.00032 0.00034
P1 0.00011 0.00101 0.00221
P2 0.00004 0.00482 0.00411
P3 0.00027 0.00388 0.00535
P4 -0.00006 0.00456 0.00188
P5 0.00010 0.00143 -0.00018
P6 0.00039 -0.00181 0.00001
P7 0.00017 -0.00454 0.00035
P8 0.00037 -0.00135 0.00008
P9 0.00018 -0.00226 0.00021
P10 -0.00002 -0.01304 0.00235
P11 0.00037 0.01777 -0.12260
P12 -0.00020 0.00072 -0.00175
Cu1 -0.00003 0.00123 0.00047
Cu2 -0.00008 0.00342 0.00247
Cu3 0.00005 0.00039 0.00082
Cu4 -0.00046 0.00016 -0.00105
Cu5 0.00123 0.00005 -0.00042
Cu6 -0.00077 -0.00008 0.00020
Cu7 -0.00009 0.00175 -0.00137
Cu8 -0.00075 0.00176 0.00014
Cu9 -0.00006 -0.00916 0.00480
Cu10 0.00021 -0.00302 0.00375
In1 0.00005 -0.00076 -0.00301
In2 -0.00023 -0.00609 -0.00168
In3 0.00032 -0.00215 0.00047
In4 -0.00024 0.00105 0.00211
In5 -0.00030 0.00076 0.00230
In6 0.00001 0.00171 -0.00155
In7 -0.00007 0.00097 -0.00302
In8 -0.00020 0.03092 0.03418
In9 0.00021 0.00040 0.00413
In10 -0.00097 -0.03367 0.05344

P11 moved by 0.00002 0.00003 -0.01500
Li1 -0.00005 -0.00067 -0.00247
Li2 0.00000 0.00024 -0.00042
Li3 -0.00009 -0.00077 0.00133
Li4 -0.00012 0.00023 0.00057
Li5 0.00012 0.00032 0.00095
Li6 0.00046 0.00008 0.00088
Li7 -0.00028 0.00064 -0.00219
Li8 0.00037 0.00119 0.00176
Na1 0.00022 0.00036 0.00047
Na2 -0.00013 -0.00004 0.00162
Na3 -0.00025 0.00008 -0.00068
Na4 0.00017 -0.00053 0.00228
Na5 0.00022 0.00015 0.00180
Na6 -0.00002 -0.00004 -0.00011
Na7 -0.00033 -0.00008 -0.01004
Na8 -0.00013 0.00192 -0.00042
P1 0.00021 -0.00175 -0.00026
P2 0.00004 0.00217 -0.00074
P3 0.00028 -0.00068 -0.00772
P4 -0.00007 -0.00317 0.00029
P5 0.00006 0.00007 -0.00004
P6 0.00042 0.00132 -0.00245
P7 0.00024 -0.00332 -0.00246
P8 0.00038 -0.00139 -0.00166
P9 0.00016 0.00042 -0.00304
P10 0.00005 0.00722 -0.00530
P11 -0.00044 -0.01970 0.12038
P12 0.00012 -0.00346 -0.00118
Cu1 0.00001 0.00076 0.00046
Cu2 -0.00011 0.00342 0.00131
Cu3 0.00007 0.00014 -0.00043
Cu4 -0.00045 -0.00015 -0.00126
Cu5 0.00104 -0.00070 -0.00024
Cu6 -0.00082 0.00041 0.00122
Cu7 0.00010 0.00144 -0.00154
Cu8 -0.00065 0.00176 -0.00019
Cu9 -0.00020 0.00951 -0.00607
Cu10 -0.00021 0.00066 0.00075
In1 0.00009 -0.00150 -0.00056
In2 -0.00023 -0.00069 0.00052
In3 0.00005 0.00090 -0.00079
In4 -0.00037 -0.00359 0.00156
In5 -0.00023 -0.00183 0.00201
In6 0.00007 0.00374 0.00077
In7 -0.00007 0.00126 0.00356
In8 -0.00026 -0.02656 -0.03528
In9 0.00029 -0.00429 -0.00043
In10 0.00026 0.03449 -0.05649

P12 moved by 0.01500 -0.00001 0.00000
Li1 -0.00004 -0.00142 -0.00138
Li2 0.00034 -0.00039 -0.00066
Li3 -0.00007 -0.00040 0.00151
Li4 -0.00005 -0.00188 0.00034
Li5 0.00166 0.00122 -0.00019
Li6 0.00069 0.00013 0.00006
Li7 -0.00022 0.00089 -0.00028
Li8 0.01583 -0.00478 -0.00027
Na1 0.00021 0.00034 -0.00024
Na2 -0.00021 -0.00009 0.00045
Na3 -0.00025 -0.00044 0.00025
Na4 0.00020 -0.00074 0.00118
Na5 0.00024 0.00083 0.00037
Na6 -0.00004 0.00069 -0.00103
Na7 -0.00022 0.00139 0.00205
Na8 0.01029 0.00233 -0.00529
P1 0.00335 0.00144 0.00141
P2 0.00003 0.00383 0.00191
P3 0.00033 0.00169 -0.00111
P4 0.00005 0.00059 0.00130
P5 0.00060 0.00064 -0.00003
P6 0.00067 -0.00019 -0.00125
P7 0.00156 -0.00385 -0.00101
P8 0.00008 -0.00105 -0.00124
P9 0.00013 -0.00108 -0.00135
P10 -0.00003 -0.00300 -0.00159
P11 0.00100 -0.00079 -0.00046
P12 -0.10053 0.01779 0.01285
Cu1 0.00012 0.00120 0.00044
Cu2 -0.00026 0.00338 0.00182
Cu3 0.00019 0.00024 0.00015
Cu4 0.00047 0.00011 -0.00098
Cu5 0.05637 -0.01565 -0.01493
Cu6 -0.00079 0.00029 0.00274
Cu7 -0.00190 0.00028 -0.00175
Cu8 -0.00015 0.00158 0.00015
Cu9 -0.00008 0.00005 -0.00061
Cu10 0.00887 -0.00011 0.00465
In1 -0.00026 -0.00145 -0.00149
In2 -0.00011 -0.00339 -0.00088
In3 0.00190 -0.00227 0.00189
In4 -0.00016 -0.00119 0.00179
In5 -0.00183 -0.00030 0.00231
In6 0.00022 0.00236 -0.00054
In7 -0.00004 0.00116 0.00031
In8 0.00163 0.00099 -0.00136
In9 0.00035 -0.00186 0.00185
In10 -0.00014 0.00087 -0.00186

P12 moved by -0.01500 0.00001 0.00000
Li1 -0.00007 -0.00151 -0.00139
Li2 -0.00035 0.00002 -0.00069
Li3 -0.00017 -0.00036 0.00160
Li4 -0.00020 -0.00200 0.00040
Li5 -0.00140 -0.00014 0.00103
Li6 0.00018 -0.00006 0.00041
Li7 -0.00032 0.00080 -0.00019
Li8 -0.01488 0.00563 -0.00002
Na1 0.00022 0.00038 0.00003
Na2 -0.00008 -0.00029 0.00080
Na3 -0.00024 -0.00040 0.00033
Na4 0.00014 -0.00057 0.00102
Na5 0.00019 0.00091 0.00036
Na6 0.00000 0.00081 -0.00113
Na7 -0.00020 0.00146 0.00213
Na8 -0.01048 -0.00057 0.00469
P1 -0.00295 -0.00215 0.00065
P2 0.00005 0.00315 0.00143
P3 0.00023 0.00151 -0.00125
P4 -0.00017 0.00078 0.00087
P5 -0.00044 0.00087 -0.00019
P6 0.00014 -0.00031 -0.00118
P7 -0.00115 -0.00403 -0.00113
P8 0.00067 -0.00166 -0.00036
P9 0.00021 -0.00078 -0.00148
P10 0.00006 -0.00284 -0.00137
P11 -0.00108 -0.00070 -0.00014
P12 0.10167 -0.02267 -0.01733
Cu1 -0.00014 0.00081 0.00049
Cu2 0.00007 0.00347 0.00197
Cu3 -0.00007 0.00029 0.00023
Cu4 -0.00137 -0.00006 -0.00132
Cu5 -0.05557 0.01736 0.01616
Cu6 -0.00086 0.00005 -0.00153
Cu7 0.00194 0.00288 -0.00123
Cu8 -0.00126 0.00194 -0.00020
Cu9 -0.00019 0.00006 -0.00071
Cu10 -0.00881 -0.00196 0.00007
In1 0.00041 -0.00075 -0.00208
In2 -0.00036 -0.00336 -0.00026
In3 -0.00155 0.00091 -0.00219
In4 -0.00045 -0.00132 0.00186
In5 0.00131 -0.00075 0.00198
In6 -0.00013 0.00308 -0.00025
In7 -0.00009 0.00105 0.00021
In8 -0.00209 0.00209 -0.00103
In9 0.00016 -0.00198 0.00189
In10 -0.00054 0.00091 -0.00194

P12 moved by -0.00015 0.01500 0.00001
Li1 -0.00008 -0.00189 -0.00185
Li2 0.00005 -0.00051 -0.00042
Li3 -0.00012 -0.00093 0.00144
Li4 -0.00012 -0.00278 0.00005
Li5 0.00039 0.00576 -0.00114
Li6 0.00034 0.00064 0.00022
Li7 -0.00025 0.00118 -0.00031
Li8 -0.00392 0.01011 -0.00185
Na1 0.00022 0.00045 -0.00023
Na2 -0.00013 0.00009 -0.00002
Na3 -0.00025 -0.00024 0.00062
Na4 0.00017 -0.00157 0.00123
Na5 0.00020 0.00084 0.00054
Na6 -0.00002 0.00062 -0.00037
Na7 -0.00020 0.00146 0.00170
Na8 0.00057 0.00229 -0.00433
P1 -0.00049 0.00830 0.00830
P2 0.00003 0.00477 0.00227
P3 0.00028 0.00284 -0.00126
P4 -0.00009 0.00151 0.00067
P5 0.00009 0.00187 -0.00095
P6 0.00031 0.00146 -0.00134
P7 -0.00006 0.00079 -0.00281
P8 0.00069 -0.00083 -0.00172
P9 0.00018 -0.00152 -0.00133
P10 0.00005 -0.00311 -0.00165
P11 -0.00007 0.00036 0.00177
P12 0.02141 -0.10649 -0.04057
Cu1 0.00000 0.00012 0.00071
Cu2 0.00001 0.00473 -0.00033
Cu3 0.00007 0.00008 0.00036
Cu4 -0.00041 0.00315 0.00003
Cu5 -0.01590 0.01635 0.01249
Cu6 -0.00159 0.00249 0.00469
Cu7 -0.00155 0.00560 0.00291
Cu8 -0.00073 0.00255 -0.00140
Cu9 -0.00017 0.00033 -0.00059
Cu10 0.00084 0.02957 0.02951
In1 0.00017 -0.00215 -0.00152
In2 -0.00026 -0.00446 -0.00070
In3 0.00200 0.01179 -0.01025
In4 -0.00036 -0.00105 0.00229
In5 -0.00053 -0.00373 0.00318
In6 -0.00040 0.00470 0.00056
In7 0.00000 0.00163 0.00069
In8 -0.00024 0.00433 0.00097
In9 0.00024 -0.00094 0.00161
In10 -0.00041 -0.00054 -0.00186

P12 moved by 0.00015 -0.01500 -0.00001
Li1 -0.00003 -0.00103 -0.00093
Li2 -0.00006 0.00013 -0.00092
Li3 -0.00012 0.00016 0.00166
Li4 -0.00013 -0.00109 0.00069
Li5 -0.00017 -0.00509 0.00239
Li6 0.00053 -0.00055 0.00024
Li7 -0.00029 0.00053 -0.00016
Li8 0.00500 -0.00880 0.00150
Na1 0.00021 0.00027 0.00000
Na2 -0.00016 -0.00045 0.00125
Na3 -0.00025 -0.00061 -0.00004
Na4 0.00017 0.00026 0.00098
Na5 0.00023 0.00089 0.00019
Na6 -0.00003 0.00087 -0.00179
Na7 -0.00021 0.00139 0.00248
Na8 -0.00084 -0.00075 0.00430
P1 0.00082 -0.00892 -0.00623
P2 0.00005 0.00222 0.00109
P3 0.00028 0.00037 -0.00109
P4 -0.00004 -0.00015 0.00151
P5 0.00007 -0.00039 0.00072
P6 0.00050 -0.00195 -0.00109
P7 0.00047 -0.00870 0.00071
P8 0.00006 -0.00192 0.00006
P9 0.00016 -0.00035 -0.00150
P10 -0.00002 -0.00272 -0.00132
P11 -0.00002 -0.00187 -0.00242
P12 -0.02104 0.10422 0.03918
Cu1 -0.00003 0.00191 0.00022
Cu2 -0.00021 0.00211 0.00413
Cu3 0.00004 0.00044 0.00002
Cu4 -0.00049 -0.00305 -0.00232
Cu5 0.01773 -0.01696 -0.01264
Cu6 -0.00001 -0.00210 -0.00328
Cu7 0.00158 -0.00238 -0.00580
Cu8 -0.00067 0.00098 0.00132
Cu9 -0.00009 -0.00022 -0.00074
Cu10 -0.00091 -0.03312 -0.02707
In1 -0.00003 -0.00011 -0.00203
In2 -0.00021 -0.00229 -0.00047
In3 -0.00172 -0.01188 0.00946
In4 -0.00026 -0.00144 0.00137
In5 0.00000 0.00260 0.00114
In6 0.00049 0.00078 -0.00138
In7 -0.00015 0.00062 -0.00014
In8 -0.00023 -0.00125 -0.00343
In9 0.00027 -0.00292 0.00209
In10 -0.00027 0.00233 -0.00196

P12 moved by -0.00002 -0.00003 0.01500
Li1 -0.00005 -0.00104 -0.00106
Li2 -0.00002 -0.00098 -0.00033
Li3 -0.00012 -0.00033 0.00154
Li4 -0.00011 -0.00199 0.00008
Li5 -0.00022 -0.00475 0.00598
Li6 0.00062 0.00013 0.00099
Li7 -0.00025 0.00119 -0.00022
Li8 0.00035 -0.00043 0.00225
Na1 0.00021 0.00010 -0.00059
Na2 -0.00010 -0.00004 -0.00012
Na3 -0.00025 -0.00089 0.00005
Na4 0.00017 -0.00052 0.00106
Na5 0.00020 0.00113 -0.00005
Na6 -0.00001 0.00089 -0.00143
Na7 -0.00021 0.00147 0.00184
Na8 -0.00505 -0.00215 0.01193
P1 -0.00110 0.01070 0.00980
P2 0.00007 0.00407 0.00226
P3 0.00030 0.00143 -0.00050
P4 -0.00003 0.00048 0.00187
P5 0.00012 -0.00050 0.00182
P6 0.00040 -0.00001 -0.00140
P7 0.00043 -0.00472 -0.00024
P8 0.00047 -0.00045 0.00491
P9 0.00013 -0.00099 -0.00100
P10 0.00000 -0.00319 0.00010
P11 0.00004 0.00078 -0.00060
P12 0.01513 -0.04013 -0.12696
Cu1 -0.00006 0.00097 0.00047
Cu2 -0.00015 0.00301 0.00204
Cu3 0.00005 0.00041 -0.00003
Cu4 -0.00060 -0.00013 -0.00139
Cu5 -0.01166 0.01343 0.00960
Cu6 0.00166 -0.00063 0.02528
Cu7 -0.00082 0.00331 -0.00059
Cu8 -0.00073 -0.00042 0.00226
Cu9 -0.00011 0.00004 0.00007
Cu10 0.00191 0.02552 0.04078
In1 -0.00014 -0.00162 -0.00164
In2 -0.00021 -0.00321 -0.00174
In3 0.00034 -0.00283 0.00586
In4 -0.00025 -0.00132 0.00181
In5 -0.00021 0.00139 0.00308
In6 0.00023 -0.00021 -0.00215
In7 -0.00008 0.00059 -0.00074
In8 -0.00026 0.00242 0.00225
In9 0.00034 -0.00026 0.00315
In10 -0.00038 0.00030 -0.00036

P12 moved by 0.00002 0.00003 -0.01500
Li1 -0.00005 -0.00189 -0.00173
Li2 0.00001 0.00061 -0.00102
Li3 -0.00012 -0.00042 0.00157
Li4 -0.00014 -0.00189 0.00066
Li5 0.00045 0.00545 -0.00487
Li6 0.00026 -0.00006 -0.00049
Li7 -0.00030 0.00049 -0.00025
Li8 0.00049 0.00225 -0.00264
Na1 0.00022 0.00062 0.00037
Na2 -0.00019 -0.00032 0.00136
Na3 -0.00025 0.00006 0.00053
Na4 0.00017 -0.00079 0.00115
Na5 0.00023 0.00061 0.00079
Na6 -0.00003 0.00060 -0.00072
Na7 -0.00021 0.00138 0.00234
Na8 0.00503 0.00393 -0.01247
P1 0.00141 -0.01129 -0.00776
P2 0.00001 0.00292 0.00109
P3 0.00026 0.00178 -0.00185
P4 -0.00009 0.00088 0.00030
P5 0.00003 0.00201 -0.00208
P6 0.00041 -0.00051 -0.00103
P7 -0.00002 -0.00315 -0.00189
P8 0.00026 -0.00229 -0.00631
P9 0.00021 -0.00086 -0.00183
P10 0.00003 -0.00266 -0.00310
P11 -0.00013 -0.00231 -0.00003
P12 -0.01524 0.03871 0.12380
Cu1 0.00004 0.00103 0.00045
Cu2 -0.00004 0.00384 0.00176
Cu3 0.00006 0.00012 0.00042
Cu4 -0.00031 0.00011 -0.00091
Cu5 0.01373 -0.01379 -0.01046
Cu6 -0.00299 0.00156 -0.02131
Cu7 0.00086 -0.00013 -0.00237
Cu8 -0.00067 0.00392 -0.00232
Cu9 -0.00016 0.00008 -0.00139
Cu10 -0.00205 -0.03019 -0.03833
In1 0.00029 -0.00064 -0.00189
In2 -0.00026 -0.00354 0.00058
In3 0.00000 0.00160 -0.00617
In4 -0.00036 -0.00118 0.00184
In5 -0.00032 -0.00246 0.00120
In6 -0.00014 0.00569 0.00136
In7 -0.00006 0.00160 0.00129
In8 -0.00021 0.00058 -0.00469
In9 0.00016 -0.00358 0.00054
In10 -0.00030 0.00151 -0.00346

Cu1 moved by 0.01500 -0.00001 0.00000
Li1 0.00024 -0.00146 -0.00135
Li2 -0.00069 -0.00021 -0.00068
Li3 -0.00178 -0.00038 0.00157
Li4 -0.00013 -0.00194 0.00037
Li5 0.00007 0.00049 0.00046
Li6 0.00045 0.00000 0.00023
Li7 -0.00029 0.00085 -0.00023
Li8 0.00042 0.00084 -0.00015
Na1 0.00015 0.00035 -0.00011
Na2 -0.00013 -0.00019 0.00064
Na3 -0.00026 -0.00043 0.00029
Na4 -0.00030 -0.00065 0.00108
Na5 0.00021 0.00088 0.00036
Na6 -0.00001 0.00076 -0.00109
Na7 -0.00021 0.00143 0.00209
Na8 -0.00011 0.00082 -0.00004
P1 0.00108 -0.00045 0.00108
P2 0.00043 0.00342 0.00158
P3 0.00027 0.00159 -0.00118
P4 -0.00006 0.00069 0.00106
P5 0.00072 0.00076 -0.00003
P6 0.06112 0.00023 -0.00114
P7 -0.00054 -0.00392 -0.00109
P8 0.00039 -0.00133 -0.00077
P9 0.00016 -0.00090 -0.00141
P10 0.00001 -0.00295 -0.00150
P11 -0.00041 -0.00075 -0.00032
P12 0.00009 -0.00138 -0.00153
Cu1 -0.09751 0.00236 -0.00194
Cu2 -0.00037 0.00342 0.00190
Cu3 0.00006 0.00027 0.00019
Cu4 -0.00141 -0.00006 -0.00112
Cu5 0.00114 -0.00019 -0.00030
Cu6 -0.00076 0.00019 0.00068
Cu7 0.00030 0.00150 -0.00146
Cu8 -0.00057 0.00174 -0.00002
Cu9 -0.00019 0.00005 -0.00066
Cu10 -0.00001 -0.00121 0.00223
In1 0.03111 -0.00268 0.00002
In2 -0.00018 -0.00336 -0.00056
In3 0.00020 -0.00062 -0.00023
In4 0.01027 -0.00134 0.00239
In5 -0.00270 -0.00063 0.00205
In6 0.00008 0.00270 -0.00036
In7 -0.00006 0.00110 0.00025
In8 -0.00022 0.00152 -0.00121
In9 0.00026 -0.00189 0.00185
In10 -0.00038 0.00095 -0.00190

Cu1 moved by -0.01500 0.00001 0.00000
Li1 -0.00035 -0.00145 -0.00141
Li2 0.00068 -0.00018 -0.00067
Li3 0.00154 -0.00045 0.00154
Li4 -0.00012 -0.00194 0.00037
Li5 0.00017 0.00053 0.00046
Li6 0.00042 0.00007 0.00023
Li7 -0.00026 0.00085 -0.00023
Li8 0.00046 0.00086 -0.00019
Na1 0.00028 0.00036 -0.00011
Na2 -0.00016 -0.00018 0.00060
Na3 -0.00023 -0.00042 0.00030
Na4 0.00064 -0.00067 0.00110
Na5 0.00022 0.00086 0.00037
Na6 -0.00003 0.00074 -0.00105
Na7 -0.00020 0.00142 0.00209
Na8 -0.00013 0.00080 -0.00004
P1 -0.00076 -0.00031 0.00084
P2 -0.00035 0.00354 0.00175
P3 0.00028 0.00162 -0.00118
P4 -0.00007 0.00068 0.00110
P5 -0.00057 0.00071 -0.00018
P6 -0.06039 0.00238 -0.00050
P7 0.00096 -0.00387 -0.00101
P8 0.00036 -0.00141 -0.00081
P9 0.00018 -0.00096 -0.00142
P10 0.00002 -0.00290 -0.00146
P11 0.00032 -0.00072 -0.00028
P12 -0.00017 -0.00142 -0.00143
Cu1 0.09754 -0.00232 0.00145
Cu2 0.00018 0.00339 0.00188
Cu3 0.00006 0.00025 0.00019
Cu4 0.00051 0.00010 -0.00117
Cu5 0.00113 -0.00047 -0.00036
Cu6 -0.00082 0.00015 0.00075
Cu7 -0.00028 0.00171 -0.00145
Cu8 -0.00083 0.00176 -0.00005
Cu9 -0.00007 0.00005 -0.00067
Cu10 0.00001 -0.00119 0.00222
In1 -0.03094 -0.00077 -0.00233
In2 -0.00029 -0.00340 -0.00059
In3 0.00016 -0.00064 -0.00011
In4 -0.01090 -0.00106 0.00062
In5 0.00216 -0.00036 0.00222
In6 0.00001 0.00275 -0.00043
In7 -0.00009 0.00112 0.00029
In8 -0.00025 0.00153 -0.00122
In9 0.00024 -0.00194 0.00187
In10 -0.00031 0.00081 -0.00189

Cu1 moved by -0.00015 0.01500 0.00001
Li1 -0.00006 -0.00157 -0.00131
Li2 0.00004 -0.00053 -0.00071
Li3 -0.00004 0.00816 0.00110
Li4 -0.00013 -0.00198 0.00034
Li5 0.00015 0.00041 0.00066
Li6 0.00040 -0.00023 0.00017
Li7 -0.00027 0.00094 -0.00039
Li8 0.00044 0.00060 -0.00004
Na1 0.00021 0.00041 -0.00005
Na2 -0.00012 -0.00026 0.00074
Na3 -0.00025 -0.00040 0.00030
Na4 0.00019 0.00021 0.00418
Na5 0.00022 0.00089 0.00018
Na6 -0.00003 0.00084 -0.00127
Na7 -0.00021 0.00137 0.00207
Na8 -0.00009 0.00059 0.00005
P1 -0.00009 -0.00167 0.00084
P2 0.00005 0.00505 0.00192
P3 0.00028 0.00158 -0.00113
P4 -0.00008 0.00074 0.00155
P5 0.00007 -0.00039 -0.00181
P6 -0.00153 0.02896 0.01026
P7 0.00020 -0.00511 -0.00165
P8 0.00024 -0.00140 -0.00053
P9 0.00017 -0.00089 -0.00149
P10 0.00000 -0.00249 -0.00113
P11 -0.00006 -0.00025 -0.00007
P12 0.00016 -0.00231 -0.00151
Cu1 0.00333 -0.05221 -0.00648
Cu2 -0.00010 0.00669 0.00243
Cu3 0.00006 0.00012 0.00004
Cu4 -0.00022 -0.00044 -0.00101
Cu5 0.00124 0.00024 -0.00027
Cu6 -0.00032 -0.00036 0.00091
Cu7 -0.00019 0.00378 -0.00230
Cu8 -0.00069 0.00179 0.00028
Cu9 -0.00014 -0.00002 -0.00071
Cu10 0.00003 -0.00107 0.00235
In1 -0.00167 0.00369 -0.01068
In2 -0.00020 -0.00360 -0.00063
In3 0.00018 0.00055 0.00024
In4 -0.00052 -0.00278 -0.00673
In5 -0.00035 0.00821 0.01385
In6 0.00008 0.00349 -0.00107
In7 -0.00007 0.00110 -0.00015
In8 -0.00025 0.00158 -0.00149
In9 0.00025 -0.00231 0.00196
In10 -0.00034 0.00029 -0.00183

Cu1 moved by 0.00015 -0.01500 -0.00001
Li1 -0.00005 -0.00135 -0.00148
Li2 -0.00005 0.00013 -0.00066
Li3 -0.00020 -0.00845 0.00196
Li4 -0.00012 -0.00189 0.00040
Li5 0.00010 0.00062 0.00025
Li6 0.00047 0.00030 0.00028
Li7 -0.00027 0.00076 -0.00008
Li8 0.00044 0.00110 -0.00030
Na1 0.00022 0.00031 -0.00017
Na2 -0.00016 -0.00012 0.00049
Na3 -0.00025 -0.00045 0.00028
Na4 0.00016 -0.00152 -0.00193
Na5 0.00021 0.00085 0.00054
Na6 -0.00002 0.00066 -0.00088
Na7 -0.00021 0.00148 0.00211
Na8 -0.00015 0.00102 -0.00012
P1 0.00039 0.00091 0.00109
P2 0.00003 0.00196 0.00143
P3 0.00028 0.00163 -0.00123
P4 -0.00005 0.00064 0.00062
P5 0.00008 0.00189 0.00161
P6 0.00224 -0.02908 -0.01242
P7 0.00022 -0.00272 -0.00047
P8 0.00051 -0.00134 -0.00103
P9 0.00017 -0.00096 -0.00133
P10 0.00002 -0.00334 -0.00183
P11 -0.00003 -0.00123 -0.00054
P12 -0.00023 -0.00053 -0.00145
Cu1 -0.00330 0.05440 0.00714
Cu2 -0.00009 0.00020 0.00142
Cu3 0.00006 0.00041 0.00034
Cu4 -0.00069 0.00006 -0.00119
Cu5 0.00102 -0.00087 -0.00041
Cu6 -0.00125 0.00067 0.00053
Cu7 0.00021 -0.00063 -0.00061
Cu8 -0.00071 0.00172 -0.00034
Cu9 -0.00012 0.00012 -0.00062
Cu10 -0.00002 -0.00134 0.00211
In1 0.00186 -0.00608 0.00757
In2 -0.00027 -0.00315 -0.00053
In3 0.00018 -0.00189 -0.00052
In4 -0.00009 0.00029 0.01040
In5 -0.00018 -0.00970 -0.01023
In6 0.00001 0.00198 0.00028
In7 -0.00007 0.00111 0.00067
In8 -0.00022 0.00147 -0.00093
In9 0.00026 -0.00154 0.00177
In10 -0.00034 0.00153 -0.00200

Cu1 moved by -0.00002 -0.00003 0.01500
Li1 0.00001 -0.00187 -0.00109
Li2 -0.00002 0.00159 -0.00127
Li3 -0.00011 -0.00055 0.00243
Li4 -0.00013 -0.00210 0.00025
Li5 0.00012 0.00034 0.00057
Li6 0.00046 0.00006 0.00041
Li7 -0.00028 0.00105 -0.00036
Li8 0.00044 0.00060 0.00003
Na1 0.00021 0.00042 -0.00039
Na2 -0.00016 0.00012 0.00071
Na3 -0.00025 -0.00031 0.00044
Na4 0.00019 0.00082 0.00553
Na5 0.00022 0.00081 0.00024
Na6 -0.00002 0.00067 -0.00119
Na7 -0.00021 0.00130 0.00191
Na8 -0.00010 0.00066 -0.00012
P1 0.00027 -0.00008 0.00052
P2 -0.00001 0.00214 0.00382
P3 0.00027 0.00186 -0.00092
P4 -0.00007 0.00097 0.00151
P5 0.00014 -0.00200 -0.00326
P6 0.00009 0.00826 -0.00076
P7 0.00025 -0.00302 -0.00114
P8 0.00041 -0.00138 -0.00069
P9 0.00018 -0.00135 -0.00147
P10 0.00001 -0.00282 -0.00104
P11 -0.00005 -0.00056 -0.00030
P12 -0.00006 -0.00115 -0.00146
Cu1 -0.00157 -0.00519 -0.03387
Cu2 -0.00011 0.00496 0.00216
Cu3 0.00006 0.00001 0.00012
Cu4 -0.00061 0.00030 -0.00170
Cu5 0.00125 -0.00065 -0.00010
Cu6 -0.00102 0.00040 0.00083
Cu7 0.00006 0.00053 -0.00120
Cu8 -0.00072 0.00174 -0.00022
Cu9 -0.00013 0.00022 -0.00066
Cu10 -0.00001 -0.00129 0.00226
In1 0.00144 -0.01484 0.01169
In2 -0.00025 -0.00378 -0.00107
In3 0.00014 0.00094 0.00095
In4 0.00030 -0.00497 0.00919
In5 -0.00039 0.01003 0.01138
In6 0.00005 0.00415 -0.00121
In7 -0.00007 0.00141 -0.00004
In8 -0.00022 0.00160 -0.00116
In9 0.00023 -0.00217 0.00207
In10 -0.00029 0.00214 -0.00233

Cu1 moved by 0.00002 0.00003 -0.01500
Li1 -0.00011 -0.00105 -0.00173
Li2 0.00001 -0.00193 -0.00011
Li3 -0.00013 -0.00023 0.00070
Li4 -0.00012 -0.00178 0.00049
Li5 0.00012 0.00067 0.00036
Li6 0.00041 0.00001 0.00005
Li7 -0.00027 0.00064 -0.00011
Li8 0.00045 0.00109 -0.00036
Na1 0.00022 0.00030 0.00017
Na2 -0.00013 -0.00049 0.00053
Na3 -0.00025 -0.00053 0.00014
Na4 0.00015 -0.00204 -0.00310
Na5 0.00022 0.00093 0.00048
Na6 -0.00002 0.00083 -0.00096
Na7 -0.00021 0.00156 0.00227
Na8 -0.00014 0.00095 0.00005
P1 0.00005 -0.00068 0.00139
P2 0.00009 0.00484 -0.00034
P3 0.00028 0.00135 -0.00143
P4 -0.00006 0.00041 0.00068
P5 0.00001 0.00351 0.00308
P6 0.00072 -0.00906 -0.00185
P7 0.00016 -0.00478 -0.00098
P8 0.00033 -0.00135 -0.00087
P9 0.00016 -0.00050 -0.00135
P10 0.00001 -0.00302 -0.00190
P11 -0.00004 -0.00087 -0.00030
P12 -0.00002 -0.00165 -0.00149
Cu1 0.00155 0.00818 0.03538
Cu2 -0.00009 0.00189 0.00161
Cu3 0.00006 0.00051 0.00027
Cu4 -0.00029 -0.00030 -0.00057
Cu5 0.00102 0.00000 -0.00055
Cu6 -0.00056 -0.00007 0.00060
Cu7 -0.00004 0.00264 -0.00171
Cu8 -0.00069 0.00178 0.00016
Cu9 -0.00014 -0.00012 -0.00067
Cu10 0.00001 -0.00110 0.00218
In1 -0.00126 0.01225 -0.01502
In2 -0.00022 -0.00300 -0.00011
In3 0.00022 -0.00216 -0.00125
In4 -0.00096 0.00266 -0.00595
In5 -0.00014 -0.01172 -0.00773
In6 0.00004 0.00130 0.00043
In7 -0.00007 0.00081 0.00056
In8 -0.00025 0.00145 -0.00128
In9 0.00027 -0.00169 0.00164
In10 -0.00039 -0.00040 -0.00150

Cu2 moved by 0.01500 -0.00001 0.00000
Li1 -0.00003 -0.00145 -0.00140
Li2 0.00006 -0.00018 -0.00067
Li3 0.01506 -0.00055 0.00101
Li4 -0.00011 -0.00194 0.00037
Li5 -0.00308 0.00034 0.00046
Li6 0.00030 0.00002 0.00025
Li7 -0.00029 0.00086 -0.00024
Li8 -0.00016 0.00083 -0.00018
Na1 0.00021 0.00036 -0.00011
Na2 -0.00015 -0.00019 0.00064
Na3 -0.00025 -0.00043 0.00028
Na4 0.00167 -0.00069 0.00115
Na5 0.00021 0.00088 0.00035
Na6 -0.00110 0.00075 -0.00112
Na7 -0.00021 0.00143 0.00209
Na8 -0.00012 0.00081 -0.00005
P1 0.00013 -0.00038 0.00093
P2 0.00002 0.00349 0.00167
P3 0.00054 0.00160 -0.00118
P4 0.00000 0.00069 0.00107
P5 0.00001 0.00078 -0.00007
P6 0.00006 0.00026 -0.00099
P7 0.09494 -0.00265 -0.00030
P8 -0.00030 -0.00136 -0.00063
P9 -0.00002 -0.00092 -0.00140
P10 0.00004 -0.00293 -0.00146
P11 -0.00005 -0.00074 -0.00030
P12 -0.00020 -0.00129 -0.00152
Cu1 -0.00029 0.00099 0.00047
Cu2 -0.10682 0.00191 0.00142
Cu3 0.00006 0.00027 0.00020
Cu4 -0.00022 -0.00001 -0.00115
Cu5 0.00109 -0.00031 -0.00035
Cu6 -0.00090 0.00015 0.00073
Cu7 0.00009 0.00164 -0.00146
Cu8 -0.00010 0.00177 0.00003
Cu9 -0.00013 0.00004 -0.00067
Cu10 -0.00005 -0.00120 0.00219
In1 0.00018 -0.00112 -0.00175
In2 -0.00023 -0.00338 -0.00057
In3 0.00020 -0.00066 -0.00019
In4 0.00021 -0.00123 0.00178
In5 -0.00010 -0.00053 0.00213
In6 0.00013 0.00271 -0.00039
In7 -0.00008 0.00113 0.00019
In8 -0.00017 0.00150 -0.00121
In9 0.00025 -0.00191 0.00185
In10 -0.00032 0.00089 -0.00191

Cu2 moved by -0.01500 0.00001 0.00000
Li1 -0.00007 -0.00146 -0.00137
Li2 -0.00007 -0.00019 -0.00068
Li3 -0.01530 -0.00040 0.00136
Li4 -0.00014 -0.00193 0.00039
Li5 0.00333 0.00053 0.00039
Li6 0.00057 0.00011 0.00020
Li7 -0.00025 0.00082 -0.00019
Li8 0.00105 0.00088 -0.00022
Na1 0.00022 0.00037 -0.00010
Na2 -0.00014 -0.00017 0.00059
Na3 -0.00025 -0.00042 0.00031
Na4 -0.00133 -0.00073 0.00114
Na5 0.00022 0.00085 0.00043
Na6 0.00106 0.00071 -0.00106
Na7 -0.00020 0.00144 0.00211
Na8 -0.00011 0.00079 -0.00006
P1 0.00020 -0.00037 0.00103
P2 0.00006 0.00349 0.00166
P3 0.00001 0.00162 -0.00120
P4 -0.00013 0.00067 0.00107
P5 0.00014 0.00079 -0.00012
P6 0.00077 -0.00046 -0.00126
P7 -0.09455 -0.00126 0.00061
P8 0.00105 -0.00142 -0.00101
P9 0.00036 -0.00095 -0.00147
P10 -0.00002 -0.00291 -0.00155
P11 -0.00004 -0.00076 -0.00033
P12 0.00012 -0.00151 -0.00142
Cu1 0.00026 0.00100 0.00049
Cu2 0.10663 0.00109 0.00053
Cu3 0.00006 0.00027 0.00020
Cu4 -0.00069 0.00004 -0.00115
Cu5 0.00119 -0.00037 -0.00031
Cu6 -0.00070 0.00019 0.00068
Cu7 -0.00007 0.00155 -0.00145
Cu8 -0.00132 0.00176 -0.00008
Cu9 -0.00013 0.00007 -0.00066
Cu10 0.00006 -0.00122 0.00224
In1 -0.00004 -0.00118 -0.00173
In2 -0.00024 -0.00338 -0.00057
In3 0.00016 -0.00057 -0.00018
In4 -0.00082 -0.00125 0.00172
In5 -0.00043 -0.00049 0.00212
In6 -0.00004 0.00267 -0.00042
In7 -0.00006 0.00110 0.00045
In8 -0.00029 0.00150 -0.00119
In9 0.00025 -0.00188 0.00190
In10 -0.00036 0.00097 -0.00185

Cu2 moved by -0.00015 0.01500 0.00001
Li1 -0.00006 -0.00137 -0.00107
Li2 0.00000 -0.00030 -0.00079
Li3 -0.00034 -0.00192 0.00342
Li4 -0.00013 -0.00207 0.00042
Li5 0.00017 0.02481 0.00629
Li6 0.00043 -0.00045 0.00032
Li7 -0.00028 0.00091 -0.00034
Li8 0.00056 0.00048 0.00030
Na1 0.00021 0.00033 -0.00008
Na2 -0.00014 -0.00026 0.00064
Na3 -0.00025 -0.00043 0.00029
Na4 0.00014 0.00034 -0.00048
Na5 0.00022 0.00111 0.00010
Na6 -0.00003 0.00058 0.00129
Na7 -0.00021 0.00149 0.00208
Na8 -0.00012 0.00082 0.00014
P1 0.00001 -0.00023 0.00053
P2 0.00003 0.00398 0.00179
P3 0.00028 0.00179 -0.00169
P4 -0.00008 0.00093 0.00104
P5 0.00008 -0.00044 -0.00064
P6 0.00076 0.05319 0.01782
P7 -0.00145 0.02063 0.00651
P8 0.00032 -0.00187 -0.00051
P9 0.00017 -0.00093 -0.00136
P10 -0.00001 -0.00284 -0.00130
P11 -0.00004 -0.00048 -0.00031
P12 -0.00009 -0.00009 -0.00189
Cu1 0.00001 0.00420 0.00199
Cu2 0.00142 -0.10334 -0.03483
Cu3 0.00006 0.00016 0.00010
Cu4 -0.00046 -0.00019 -0.00079
Cu5 0.00117 -0.00028 -0.00041
Cu6 -0.00066 -0.00028 0.00072
Cu7 -0.00002 0.00164 -0.00139
Cu8 -0.00067 0.00517 0.00065
Cu9 -0.00014 0.00001 -0.00064
Cu10 -0.00004 -0.00175 0.00296
In1 0.00006 0.00011 -0.00258
In2 -0.00023 -0.00382 -0.00037
In3 0.00025 -0.00094 0.00000
In4 -0.00040 -0.00153 0.00362
In5 -0.00028 -0.00090 0.00129
In6 0.00005 0.00343 -0.00056
In7 -0.00005 0.00082 -0.00033
In8 -0.00027 0.00195 -0.00152
In9 0.00026 -0.00227 0.00176
In10 -0.00030 0.00011 -0.00218

Cu2 moved by 0.00015 -0.01500 -0.00001
Li1 -0.00005 -0.00155 -0.00170
Li2 -0.00001 -0.00009 -0.00057
Li3 0.00011 0.00120 -0.00035
Li4 -0.00012 -0.00181 0.00033
Li5 0.00008 -0.02252 -0.00511
Li6 0.00043 0.00054 0.00013
Li7 -0.00027 0.00078 -0.00012
Li8 0.00033 0.00121 -0.00065
Na1 0.00022 0.00039 -0.00014
Na2 -0.00015 -0.00011 0.00059
Na3 -0.00025 -0.00041 0.00029
Na4 0.00020 -0.00177 0.00276
Na5 0.00021 0.00063 0.00065
Na6 -0.00002 0.00090 -0.00341
Na7 -0.00021 0.00137 0.00211
Na8 -0.00012 0.00080 -0.00023
P1 0.00031 -0.00053 0.00141
P2 0.00005 0.00300 0.00157
P3 0.00028 0.00143 -0.00069
P4 -0.00005 0.00045 0.00112
P5 0.00007 0.00196 0.00042
P6 0.00001 -0.05841 -0.02262
P7 0.00176 -0.02837 -0.00825
P8 0.00042 -0.00087 -0.00106
P9 0.00017 -0.00094 -0.00148
P10 0.00003 -0.00301 -0.00169
P11 -0.00004 -0.00100 -0.00031
P12 0.00001 -0.00271 -0.00106
Cu1 -0.00003 -0.00229 -0.00110
Cu2 -0.00150 0.11379 0.04027
Cu3 0.00005 0.00036 0.00029
Cu4 -0.00045 0.00017 -0.00150
Cu5 0.00110 -0.00037 -0.00025
Cu6 -0.00092 0.00060 0.00070
Cu7 0.00004 0.00156 -0.00152
Cu8 -0.00073 -0.00165 -0.00066
Cu9 -0.00013 0.00010 -0.00069
Cu10 0.00004 -0.00067 0.00151
In1 0.00008 -0.00237 -0.00101
In2 -0.00024 -0.00295 -0.00079
In3 0.00011 -0.00031 -0.00032
In4 -0.00021 -0.00097 0.00002
In5 -0.00025 -0.00017 0.00297
In6 0.00003 0.00200 -0.00021
In7 -0.00010 0.00140 0.00089
In8 -0.00019 0.00109 -0.00090
In9 0.00025 -0.00155 0.00197
In10 -0.00039 0.00170 -0.00161

Cu2 moved by -0.00002 -0.00003 0.01500
Li1 -0.00005 -0.00147 -0.00184
Li2 0.00003 -0.00022 -0.00069
Li3 -0.00038 0.00306 0.00995
Li4 -0.00013 -0.00191 0.00009
Li5 0.00014 0.00391 0.00108
Li6 0.00044 -0.00016 0.00034
Li7 -0.00028 0.00086 -0.00042
Li8 0.00043 0.00250 -0.00105
Na1 0.00021 0.00039 -0.00030
Na2 -0.00014 -0.00010 0.00066
Na3 -0.00025 -0.00040 0.00005
Na4 0.00018 -0.00200 0.00248
Na5 0.00022 0.00078 0.00000
Na6 -0.00003 0.00349 0.01324
Na7 -0.00021 0.00128 0.00178
Na8 -0.00012 0.00097 0.00001
P1 0.00008 -0.00100 0.00057
P2 0.00004 0.00274 0.00154
P3 0.00028 0.00128 -0.00011
P4 -0.00007 0.00048 0.00144
P5 0.00009 0.00113 0.00018
P6 0.00049 0.01716 0.01722
P7 -0.00004 0.00284 0.01772
P8 0.00029 -0.00037 -0.00018
P9 0.00016 -0.00088 -0.00105
P10 0.00001 -0.00305 -0.00121
P11 -0.00004 -0.00065 0.00028
P12 -0.00012 -0.00363 -0.00134
Cu1 0.00000 0.00149 0.00074
Cu2 0.00049 -0.03330 -0.06206
Cu3 0.00006 0.00031 0.00019
Cu4 -0.00039 -0.00091 -0.00093
Cu5 0.00103 0.00016 -0.00024
Cu6 -0.00059 -0.00006 0.00097
Cu7 -0.00001 0.00215 -0.00149
Cu8 -0.00074 0.00304 0.00250
Cu9 -0.00013 0.00004 -0.00071
Cu10 -0.00001 -0.00022 0.00181
In1 -0.00007 0.00032 -0.00244
In2 -0.00022 -0.00272 -0.00113
In3 0.00016 -0.00046 -0.00016
In4 -0.00032 -0.00013 0.00176
In5 -0.00027 -0.00106 0.00278
In6 0.00005 0.00262 0.00006
In7 -0.00005 0.00120 -0.00047
In8 -0.00022 0.00151 -0.00108
In9 0.00028 -0.00205 0.00173
In10 -0.00033 0.00108 -0.00224

Cu2 moved by 0.00002 0.00003 -0.01500
Li1 -0.00005 -0.00146 -0.00093
Li2 -0.00003 -0.00016 -0.00067
Li3 0.00015 -0.00395 -0.00704
Li4 -0.00012 -0.00197 0.00065
Li5 0.00011 -0.00297 -0.00021
Li6 0.00042 0.00023 0.00013
Li7 -0.00027 0.00084 -0.00004
Li8 0.00046 -0.00083 0.00072
Na1 0.00022 0.00033 0.00008
Na2 -0.00015 -0.00028 0.00058
Na3 -0.00025 -0.00044 0.00053
Na4 0.00016 0.00065 -0.00023
Na5 0.00022 0.00096 0.00073
Na6 -0.00002 -0.00186 -0.01475
Na7 -0.00021 0.00158 0.00240
Na8 -0.00012 0.00065 -0.00009
P1 0.00023 0.00027 0.00135
P2 0.00004 0.00424 0.00181
P3 0.00028 0.00192 -0.00223
P4 -0.00006 0.00090 0.00073
P5 0.00006 0.00035 -0.00040
P6 0.00031 -0.01838 -0.01985
P7 0.00045 -0.01077 -0.02017
P8 0.00046 -0.00233 -0.00135
P9 0.00018 -0.00097 -0.00177
P10 0.00002 -0.00280 -0.00175
P11 -0.00004 -0.00081 -0.00088
P12 0.00004 0.00084 -0.00161
Cu1 -0.00002 0.00050 0.00019
Cu2 -0.00068 0.04113 0.06586
Cu3 0.00006 0.00021 0.00019
Cu4 -0.00052 0.00091 -0.00138
Cu5 0.00124 -0.00082 -0.00042
Cu6 -0.00100 0.00040 0.00047
Cu7 0.00003 0.00103 -0.00142
Cu8 -0.00067 0.00050 -0.00257
Cu9 -0.00013 0.00007 -0.00062
Cu10 0.00001 -0.00221 0.00266
In1 0.00022 -0.00257 -0.00112
In2 -0.00024 -0.00403 -0.00003
In3 0.00020 -0.00078 -0.00017
In4 -0.00030 -0.00243 0.00190
In5 -0.00026 -0.00001 0.00148
In6 0.00004 0.00284 -0.00085
In7 -0.00009 0.00103 0.00099
In8 -0.00025 0.00155 -0.00133
In9 0.00022 -0.00178 0.00200
In10 -0.00035 0.00071 -0.00155

Cu3 moved by 0.01500 -0.00001 0.00000
Li1 0.01577 -0.00140 -0.00084
Li2 -0.00001 -0.00019 -0.00067
Li3 -0.00012 -0.00038 0.00156
Li4 -0.00234 -0.00219 0.00041
Li5 0.00013 0.00050 0.00046
Li6 0.00043 0.00003 0.00023
Li7 -0.00027 0.00085 -0.00024
Li8 0.00044 0.00084 -0.00017
Na1 -0.00084 0.00040 -0.00008
Na2 -0.00015 -0.00019 0.00061
Na3 0.00559 0.00026 0.00048
Na4 0.00016 -0.00065 0.00111
Na5 0.00018 0.00086 0.00036
Na6 -0.00002 0.00075 -0.00107
Na7 -0.00021 0.00142 0.00208
Na8 -0.00018 0.00081 -0.00003
P1 0.00022 -0.00037 0.00098
P2 0.00016 0.00347 0.00164
P3 -0.00084 0.00164 -0.00119
P4 0.08273 0.00269 -0.00103
P5 0.00278 0.00083 -0.00024
P6 0.00044 -0.00027 -0.00121
P7 0.00023 -0.00394 -0.00108
P8 0.00030 -0.00136 -0.00079
P9 -0.00009 -0.00096 -0.00141
P10 0.00002 -0.00291 -0.00148
P11 -0.00006 -0.00074 -0.00031
P12 0.00009 -0.00137 -0.00149
Cu1 -0.00001 0.00100 0.00046
Cu2 -0.00010 0.00343 0.00189
Cu3 -0.10026 -0.00234 0.00167
Cu4 -0.00037 0.00000 -0.00115
Cu5 0.00105 -0.00033 -0.00036
Cu6 -0.00078 0.00017 0.00072
Cu7 0.00006 0.00159 -0.00145
Cu8 -0.00070 0.00176 -0.00002
Cu9 -0.00022 0.00005 -0.00067
Cu10 0.00005 -0.00119 0.00222
In1 0.00013 -0.00111 -0.00177
In2 -0.00166 -0.00337 -0.00057
In3 0.00041 -0.00064 -0.00015
In4 -0.00032 -0.00124 0.00182
In5 -0.00005 -0.00048 0.00216
In6 -0.00136 0.00269 -0.00042
In7 -0.00002 0.00110 0.00025
In8 -0.00043 0.00154 -0.00119
In9 0.00033 -0.00193 0.00187
In10 -0.00032 0.00089 -0.00188

Cu3 moved by -0.01500 0.00001 0.00000
Li1 -0.01587 -0.00144 -0.00128
Li2 0.00000 -0.00019 -0.00068
Li3 -0.00012 -0.00038 0.00155
Li4 0.00210 -0.00187 0.00033
Li5 0.00012 0.00051 0.00047
Li6 0.00044 0.00003 0.00023
Li7 -0.00027 0.00085 -0.00023
Li8 0.00044 0.00085 -0.00017
Na1 0.00127 0.00035 -0.00006
Na2 -0.00014 -0.00018 0.00063
Na3 -0.00609 -0.00138 -0.00001
Na4 0.00018 -0.00066 0.00111
Na5 0.00025 0.00086 0.00036
Na6 -0.00003 0.00075 -0.00107
Na7 -0.00020 0.00143 0.00208
Na8 -0.00006 0.00080 -0.00004
P1 0.00010 -0.00037 0.00094
P2 -0.00008 0.00349 0.00166
P3 0.00140 0.00164 -0.00119
P4 -0.08281 0.00150 0.00024
P5 -0.00263 0.00090 -0.00014
P6 0.00036 -0.00024 -0.00122
P7 0.00018 -0.00392 -0.00107
P8 0.00045 -0.00137 -0.00079
P9 0.00043 -0.00091 -0.00142
P10 0.00000 -0.00293 -0.00147
P11 -0.00003 -0.00072 -0.00028
P12 -0.00017 -0.00141 -0.00148
Cu1 -0.00001 0.00099 0.00046
Cu2 -0.00009 0.00342 0.00189
Cu3 0.10033 0.00011 0.00125
Cu4 -0.00053 0.00000 -0.00117
Cu5 0.00122 -0.00032 -0.00031
Cu6 -0.00081 0.00016 0.00071
Cu7 -0.00005 0.00160 -0.00146
Cu8 -0.00071 0.00176 -0.00003
Cu9 -0.00005 0.00005 -0.00066
Cu10 -0.00005 -0.00120 0.00222
In1 0.00002 -0.00112 -0.00177
In2 0.00119 -0.00336 -0.00057
In3 -0.00004 -0.00059 -0.00013
In4 -0.00029 -0.00124 0.00183
In5 -0.00048 -0.00056 0.00215
In6 0.00145 0.00270 -0.00039
In7 -0.00012 0.00112 0.00026
In8 -0.00004 0.00151 -0.00123
In9 0.00017 -0.00192 0.00183
In10 -0.00036 0.00090 -0.00193

Cu3 moved by -0.00015 0.01500 0.00001
Li1 -0.00024 -0.00339 0.00148
Li2 -0.00001 -0.00037 -0.00079
Li3 -0.00012 -0.00045 0.00161
Li4 -0.00020 0.01832 -0.00525
Li5 0.00013 0.00055 0.00040
Li6 0.00043 0.00006 0.00017
Li7 -0.00029 0.00087 -0.00024
Li8 0.00043 0.00088 -0.00014
Na1 0.00024 -0.00082 0.00170
Na2 -0.00015 -0.00036 0.00053
Na3 0.00059 0.00622 0.00277
Na4 0.00017 -0.00045 0.00104
Na5 0.00022 0.00083 0.00034
Na6 -0.00002 0.00069 -0.00108
Na7 -0.00021 0.00120 0.00207
Na8 -0.00010 0.00084 0.00007
P1 0.00018 -0.00038 0.00070
P2 0.00003 0.00365 0.00356
P3 0.00032 0.00104 -0.00187
P4 -0.00049 0.02011 -0.00434
P5 0.00000 0.02985 -0.01719
P6 0.00041 -0.00013 -0.00066
P7 0.00019 -0.00377 -0.00100
P8 0.00037 -0.00130 -0.00047
P9 0.00017 -0.00049 -0.00137
P10 0.00002 -0.00277 -0.00161
P11 -0.00004 -0.00038 -0.00018
P12 -0.00006 -0.00158 -0.00132
Cu1 0.00000 0.00086 0.00022
Cu2 -0.00010 0.00332 0.00194
Cu3 -0.00013 -0.07502 0.02242
Cu4 -0.00041 0.00004 -0.00111
Cu5 0.00113 -0.00043 -0.00028
Cu6 -0.00080 0.00015 0.00066
Cu7 -0.00002 0.00168 -0.00079
Cu8 -0.00071 0.00169 -0.00005
Cu9 -0.00013 -0.00001 -0.00068
Cu10 -0.00001 -0.00107 0.00216
In1 0.00007 -0.00113 -0.00258
In2 -0.00019 0.00058 -0.00117
In3 0.00020 -0.00082 0.00056
In4 -0.00033 -0.00123 0.00173
In5 -0.00027 -0.00213 0.00018
In6 0.00007 0.00390 -0.00080
In7 -0.00007 0.00096 0.00012
In8 -0.00023 0.00137 -0.00124
In9 0.00027 -0.00199 0.00170
In10 -0.00034 0.00079 -0.00192

Cu3 moved by 0.00015 -0.01500 -0.00001
Li1 0.00013 0.00044 -0.00431
Li2 0.00000 -0.00002 -0.00056
Li3 -0.00012 -0.00031 0.00150
Li4 -0.00006 -0.02132 0.00570
Li5 0.00011 0.00046 0.00052
Li6 0.00044 0.00001 0.00028
Li7 -0.00026 0.00083 -0.00022
Li8 0.00045 0.00081 -0.00019
Na1 0.00019 0.00157 -0.00190
Na2 -0.00014 -0.00002 0.00071
Na3 -0.00111 -0.00732 -0.00227
Na4 0.00017 -0.00086 0.00117
Na5 0.00022 0.00090 0.00038
Na6 -0.00002 0.00081 -0.00108
Na7 -0.00021 0.00166 0.00211
Na8 -0.00013 0.00079 -0.00016
P1 0.00013 -0.00037 0.00124
P2 0.00005 0.00333 -0.00019
P3 0.00023 0.00217 -0.00050
P4 0.00031 -0.01889 0.00624
P5 0.00015 -0.02977 0.01864
P6 0.00040 -0.00037 -0.00177
P7 0.00022 -0.00409 -0.00114
P8 0.00038 -0.00143 -0.00110
P9 0.00017 -0.00132 -0.00144
P10 0.00000 -0.00307 -0.00134
P11 -0.00005 -0.00109 -0.00043
P12 -0.00002 -0.00121 -0.00162
Cu1 -0.00002 0.00115 0.00072
Cu2 -0.00010 0.00352 0.00185
Cu3 0.00035 0.07642 -0.02316
Cu4 -0.00049 -0.00002 -0.00118
Cu5 0.00113 -0.00023 -0.00038
Cu6 -0.00078 0.00019 0.00077
Cu7 0.00004 0.00151 -0.00211
Cu8 -0.00070 0.00183 0.00001
Cu9 -0.00013 0.00012 -0.00065
Cu10 0.00001 -0.00133 0.00229
In1 0.00008 -0.00112 -0.00099
In2 -0.00028 -0.00731 0.00000
In3 0.00016 -0.00044 -0.00089
In4 -0.00029 -0.00126 0.00192
In5 -0.00026 0.00106 0.00411
In6 0.00002 0.00152 0.00009
In7 -0.00007 0.00125 0.00040
In8 -0.00024 0.00169 -0.00119
In9 0.00023 -0.00185 0.00203
In10 -0.00034 0.00101 -0.00189

Cu3 moved by -0.00002 -0.00003 0.01500
Li1 0.00015 0.00005 0.00710
Li2 -0.00001 -0.00025 -0.00062
Li3 -0.00012 -0.00042 0.00154
Li4 -0.00005 -0.00669 0.00015
Li5 0.00011 0.00050 0.00047
Li6 0.00043 0.00009 0.00030
Li7 -0.00028 0.00074 -0.00029
Li8 0.00045 0.00085 -0.00020
Na1 0.00024 0.00229 0.01429
Na2 -0.00015 -0.00019 0.00070
Na3 0.00001 0.00303 0.00008
Na4 0.00017 -0.00058 0.00109
Na5 0.00021 0.00083 0.00037
Na6 -0.00002 0.00074 -0.00104
Na7 -0.00021 0.00088 0.00225
Na8 -0.00012 0.00046 0.00014
P1 0.00019 -0.00030 0.00110
P2 0.00002 0.00350 0.00213
P3 0.00025 0.00213 -0.00184
P4 -0.00081 -0.00667 0.02404
P5 -0.00001 -0.01800 0.03155
P6 0.00040 -0.00024 -0.00080
P7 0.00020 -0.00369 -0.00107
P8 0.00038 -0.00132 -0.00084
P9 0.00014 -0.00095 -0.00138
P10 0.00002 -0.00281 -0.00158
P11 -0.00004 -0.00008 0.00031
P12 -0.00008 -0.00124 -0.00169
Cu1 -0.00001 0.00085 0.00038
Cu2 -0.00010 0.00332 0.00190
Cu3 0.00043 0.02418 -0.08026
Cu4 -0.00046 0.00002 -0.00101
Cu5 0.00116 -0.00021 -0.00043
Cu6 -0.00081 0.00020 0.00075
Cu7 -0.00002 0.00154 -0.00133
Cu8 -0.00070 0.00174 -0.00012
Cu9 -0.00012 -0.00006 -0.00067
Cu10 -0.00002 -0.00102 0.00217
In1 0.00007 -0.00095 -0.00205
In2 -0.00026 -0.00348 0.00149
In3 0.00020 -0.00066 -0.00011
In4 -0.00033 -0.00104 0.00174
In5 -0.00028 -0.00114 0.00318
In6 0.00001 0.00267 -0.00042
In7 -0.00005 0.00125 0.00030
In8 -0.00022 0.00141 -0.00135
In9 0.00032 -0.00186 0.00185
In10 -0.00035 0.00059 -0.00227

Cu3 moved by 0.00002 0.00003 -0.01500
Li1 -0.00025 -0.00297 -0.00958
Li2 0.00000 -0.00013 -0.00073
Li3 -0.00012 -0.00034 0.00156
Li4 -0.00019 0.00283 0.00060
Li5 0.00013 0.00051 0.00045
Li6 0.00043 -0.00002 0.00016
Li7 -0.00027 0.00095 -0.00017
Li8 0.00044 0.00085 -0.00013
Na1 0.00018 -0.00169 -0.01519
Na2 -0.00014 -0.00018 0.00053
Na3 -0.00051 -0.00390 0.00052
Na4 0.00017 -0.00073 0.00111
Na5 0.00022 0.00092 0.00036
Na6 -0.00002 0.00077 -0.00112
Na7 -0.00021 0.00198 0.00194
Na8 -0.00012 0.00117 -0.00022
P1 0.00013 -0.00044 0.00082
P2 0.00006 0.00349 0.00126
P3 0.00031 0.00107 -0.00052
P4 0.00070 0.00829 -0.02184
P5 0.00015 0.01756 -0.02984
P6 0.00041 -0.00026 -0.00161
P7 0.00021 -0.00417 -0.00107
P8 0.00037 -0.00142 -0.00072
P9 0.00019 -0.00087 -0.00143
P10 0.00000 -0.00303 -0.00138
P11 -0.00005 -0.00141 -0.00094
P12 0.00000 -0.00158 -0.00125
Cu1 -0.00001 0.00115 0.00054
Cu2 -0.00010 0.00352 0.00189
Cu3 -0.00033 -0.02189 0.07896
Cu4 -0.00045 -0.00001 -0.00129
Cu5 0.00111 -0.00046 -0.00022
Cu6 -0.00077 0.00014 0.00068
Cu7 0.00004 0.00165 -0.00156
Cu8 -0.00070 0.00177 0.00007
Cu9 -0.00014 0.00017 -0.00066
Cu10 0.00002 -0.00138 0.00227
In1 0.00008 -0.00129 -0.00153
In2 -0.00021 -0.00320 -0.00271
In3 0.00017 -0.00060 -0.00022
In4 -0.00029 -0.00147 0.00191
In5 -0.00026 0.00003 0.00111
In6 0.00008 0.00278 -0.00032
In7 -0.00009 0.00096 0.00022
In8 -0.00025 0.00164 -0.00107
In9 0.00018 -0.00198 0.00187
In10 -0.00033 0.00122 -0.00152

Cu4 moved by 0.01500 -0.00001 0.00000
Li1 -0.00015 -0.00144 -0.00136
Li2 0.00040 -0.00049 -0.00074
Li3 -0.00038 -0.00034 0.00153
Li4 -0.00012 -0.00192 0.00038
Li5 0.00019 0.00049 0.00048
Li6 0.00104 0.00044 -0.00015
Li7 -0.00031 0.00087 -0.00026
Li8 0.00034 0.00099 -0.00019
Na1 0.00016 0.00033 -0.00013
Na2 -0.00033 -0.00027 0.00033
Na3 -0.00024 -0.00045 0.00026
Na4 0.00004 -0.00063 0.00116
Na5 0.00021 0.00088 0.00040
Na6 -0.00002 0.00072 -0.00107
Na7 -0.00022 0.00143 0.00210
Na8 -0.00050 0.00074 -0.00003
P1 -0.00180 -0.00056 0.00279
P2 0.00052 0.00362 0.00157
P3 0.00038 0.00164 -0.00116
P4 -0.00001 0.00065 0.00110
P5 0.00117 0.00068 0.00009
P6 0.00157 -0.00057 -0.00106
P7 0.00054 -0.00399 -0.00115
P8 0.00057 -0.00100 -0.00091
P9 0.00009 -0.00101 -0.00122
P10 -0.00006 -0.00293 -0.00142
P11 0.00009 -0.00077 -0.00031
P12 0.00088 -0.00136 -0.00163
Cu1 -0.00097 0.00122 0.00030
Cu2 0.00014 0.00342 0.00195
Cu3 0.00014 0.00030 0.00019
Cu4 -0.08151 0.00287 -0.01287
Cu5 0.00062 -0.00055 -0.00029
Cu6 -0.00111 0.00039 0.00000
Cu7 0.03717 -0.00449 0.00624
Cu8 -0.00065 0.00177 -0.00006
Cu9 -0.00006 0.00004 -0.00069
Cu10 0.00009 -0.00114 0.00209
In1 0.02410 -0.00338 -0.00233
In2 0.00017 -0.00338 -0.00067
In3 0.01774 0.00434 0.00525
In4 -0.00038 -0.00129 0.00168
In5 -0.00079 -0.00027 0.00127
In6 0.00124 0.00278 -0.00059
In7 -0.00008 0.00122 0.00032
In8 -0.00019 0.00149 -0.00116
In9 0.00032 -0.00197 0.00187
In10 -0.00003 0.00090 -0.00192

Cu4 moved by -0.01500 0.00001 0.00000
Li1 0.00004 -0.00148 -0.00143
Li2 -0.00041 0.00009 -0.00062
Li3 0.00014 -0.00041 0.00157
Li4 -0.00013 -0.00195 0.00036
Li5 0.00006 0.00052 0.00044
Li6 -0.00018 -0.00037 0.00060
Li7 -0.00023 0.00083 -0.00021
Li8 0.00055 0.00070 -0.00015
Na1 0.00028 0.00038 -0.00008
Na2 0.00004 -0.00011 0.00088
Na3 -0.00025 -0.00039 0.00031
Na4 0.00030 -0.00068 0.00105
Na5 0.00022 0.00086 0.00032
Na6 -0.00002 0.00078 -0.00108
Na7 -0.00020 0.00143 0.00208
Na8 0.00026 0.00087 -0.00005
P1 0.00214 -0.00024 -0.00084
P2 -0.00044 0.00338 0.00179
P3 0.00018 0.00157 -0.00119
P4 -0.00012 0.00072 0.00107
P5 -0.00102 0.00082 -0.00032
P6 -0.00077 0.00009 -0.00137
P7 -0.00012 -0.00386 -0.00099
P8 0.00017 -0.00176 -0.00065
P9 0.00025 -0.00085 -0.00159
P10 0.00008 -0.00291 -0.00152
P11 -0.00017 -0.00071 -0.00030
P12 -0.00096 -0.00145 -0.00135
Cu1 0.00095 0.00077 0.00062
Cu2 -0.00033 0.00342 0.00182
Cu3 -0.00002 0.00022 0.00020
Cu4 0.08060 -0.00200 0.00927
Cu5 0.00161 -0.00012 -0.00035
Cu6 -0.00047 -0.00007 0.00145
Cu7 -0.03684 0.00637 -0.00769
Cu8 -0.00075 0.00175 0.00002
Cu9 -0.00020 0.00007 -0.00065
Cu10 -0.00008 -0.00125 0.00235
In1 -0.02401 0.00253 -0.00049
In2 -0.00064 -0.00337 -0.00049
In3 -0.01758 -0.00639 -0.00657
In4 -0.00024 -0.00120 0.00197
In5 0.00024 -0.00084 0.00311
In6 -0.00115 0.00265 -0.00019
In7 -0.00006 0.00101 0.00019
In8 -0.00027 0.00157 -0.00127
In9 0.00019 -0.00187 0.00185
In10 -0.00065 0.00092 -0.00188

Cu4 moved by -0.00015 0.01500 0.00001
Li1 -0.00005 -0.00106 -0.00097
Li2 -0.00010 0.00044 0.00069
Li3 -0.00010 -0.00116 0.00171
Li4 -0.00013 -0.00192 0.00043
Li5 0.00014 0.00005 0.00098
Li6 0.00041 0.00022 0.00089
Li7 -0.00028 0.00082 -0.00046
Li8 0.00050 0.00017 -0.00041
Na1 0.00022 0.00045 -0.00030
Na2 -0.00013 -0.00014 0.00050
Na3 -0.00025 -0.00036 0.00011
Na4 0.00017 -0.00076 0.00101
Na5 0.00021 0.00082 0.00044
Na6 -0.00002 0.00062 -0.00119
Na7 -0.00021 0.00138 0.00220
Na8 -0.00008 0.00002 -0.00081
P1 0.00206 0.00822 -0.01067
P2 -0.00004 0.00415 0.00246
P3 0.00027 0.00192 -0.00097
P4 -0.00004 0.00046 0.00138
P5 0.00007 0.00047 0.00030
P6 0.00014 0.00243 -0.00122
P7 0.00016 -0.00261 -0.00063
P8 0.00037 -0.00102 -0.00103
P9 0.00017 -0.00103 -0.00115
P10 0.00002 -0.00223 -0.00119
P11 -0.00009 0.00018 -0.00015
P12 0.00004 0.00166 -0.00160
Cu1 -0.00007 0.00093 0.00074
Cu2 -0.00013 0.00324 0.00097
Cu3 0.00006 0.00029 0.00021
Cu4 0.00283 -0.05416 0.01072
Cu5 0.00142 0.00022 0.00206
Cu6 -0.00110 0.00152 0.00053
Cu7 -0.00721 0.00658 -0.01020
Cu8 -0.00067 0.00154 -0.00020
Cu9 -0.00012 0.00012 -0.00073
Cu10 0.00004 -0.00108 0.00168
In1 -0.00220 0.01525 0.00751
In2 -0.00030 -0.00385 -0.00128
In3 0.00475 0.00914 0.01018
In4 -0.00035 0.00065 0.00068
In5 -0.00014 0.00381 -0.01057
In6 0.00009 0.00290 -0.00218
In7 -0.00006 0.00145 0.00041
In8 -0.00018 0.00144 -0.00140
In9 0.00024 -0.00232 0.00202
In10 -0.00037 0.00017 -0.00146

Cu4 moved by 0.00015 -0.01500 -0.00001
Li1 -0.00006 -0.00186 -0.00181
Li2 0.00009 -0.00081 -0.00203
Li3 -0.00014 0.00041 0.00140
Li4 -0.00012 -0.00196 0.00031
Li5 0.00011 0.00096 -0.00006
Li6 0.00045 -0.00015 -0.00044
Li7 -0.00027 0.00088 -0.00001
Li8 0.00038 0.00151 0.00008
Na1 0.00021 0.00027 0.00008
Na2 -0.00016 -0.00024 0.00074
Na3 -0.00024 -0.00048 0.00047
Na4 0.00017 -0.00055 0.00120
Na5 0.00022 0.00092 0.00028
Na6 -0.00003 0.00089 -0.00097
Na7 -0.00021 0.00148 0.00198
Na8 -0.00016 0.00160 0.00074
P1 -0.00179 -0.00938 0.01319
P2 0.00013 0.00284 0.00093
P3 0.00029 0.00129 -0.00139
P4 -0.00009 0.00091 0.00080
P5 0.00008 0.00102 -0.00052
P6 0.00067 -0.00273 -0.00123
P7 0.00025 -0.00523 -0.00149
P8 0.00036 -0.00173 -0.00052
P9 0.00017 -0.00082 -0.00168
P10 0.00001 -0.00361 -0.00175
P11 0.00001 -0.00165 -0.00046
P12 -0.00011 -0.00455 -0.00137
Cu1 0.00006 0.00143 0.00014
Cu2 -0.00007 0.00360 0.00279
Cu3 0.00006 0.00023 0.00018
Cu4 -0.00363 0.05367 -0.01377
Cu5 0.00089 -0.00101 -0.00276
Cu6 -0.00049 -0.00121 0.00095
Cu7 0.00737 -0.00332 0.00756
Cu8 -0.00073 0.00197 0.00016
Cu9 -0.00015 -0.00001 -0.00060
Cu10 -0.00003 -0.00132 0.00279
In1 0.00222 -0.01685 -0.01060
In2 -0.00017 -0.00291 0.00012
In3 -0.00453 -0.01045 -0.01083
In4 -0.00027 -0.00314 0.00299
In5 -0.00037 -0.00493 0.01457
In6 0.00000 0.00254 0.00138
In7 -0.00008 0.00077 0.00011
In8 -0.00029 0.00161 -0.00102
In9 0.00026 -0.00152 0.00170
In10 -0.00031 0.00165 -0.00235

Cu4 moved by -0.00002 -0.00003 0.01500
Li1 -0.00005 -0.00126 -0.00195
Li2 0.00017 0.00306 0.00468
Li3 -0.00011 -0.00054 0.00165
Li4 -0.00013 -0.00210 0.00028
Li5 0.00015 0.00061 0.00056
Li6 0.00046 0.00085 -0.00009
Li7 -0.00030 0.00060 -0.00057
Li8 0.00044 0.00071 -0.00012
Na1 0.00021 0.00059 -0.00051
Na2 -0.00020 -0.00004 0.00119
Na3 -0.00025 -0.00011 -0.00002
Na4 0.00017 -0.00120 0.00136
Na5 0.00022 0.00074 0.00032
Na6 -0.00002 0.00061 -0.00091
Na7 -0.00021 0.00127 0.00189
Na8 -0.00013 0.00023 -0.00026
P1 0.00059 -0.01005 0.01634
P2 0.00006 0.00532 0.00402
P3 0.00027 0.00202 -0.00096
P4 -0.00003 0.00064 0.00195
P5 0.00010 0.00025 -0.00198
P6 0.00037 -0.00116 -0.00120
P7 0.00022 -0.00398 -0.00131
P8 0.00060 -0.00137 -0.00081
P9 0.00021 -0.00142 -0.00083
P10 0.00002 -0.00262 -0.00137
P11 -0.00005 -0.00072 -0.00020
P12 0.00013 -0.00021 -0.00171
Cu1 0.00002 0.00107 -0.00010
Cu2 -0.00010 0.00378 0.00212
Cu3 0.00007 0.00029 0.00033
Cu4 -0.01137 0.01253 -0.07233
Cu5 0.00152 -0.00261 -0.00061
Cu6 -0.00130 -0.00012 0.00043
Cu7 0.00639 -0.00869 0.00496
Cu8 -0.00078 0.00199 -0.00009
Cu9 -0.00012 0.00011 -0.00064
Cu10 -0.00008 -0.00102 0.00208
In1 -0.00134 0.00670 0.00544
In2 -0.00027 -0.00485 -0.00168
In3 0.00588 0.01030 0.01178
In4 -0.00026 -0.00255 0.00268
In5 -0.00111 -0.01243 0.02816
In6 0.00024 0.00345 -0.00134
In7 -0.00008 0.00128 0.00023
In8 -0.00021 0.00148 -0.00111
In9 0.00027 -0.00256 0.00235
In10 -0.00035 0.00117 -0.00211

Cu4 moved by 0.00002 0.00003 -0.01500
Li1 -0.00006 -0.00168 -0.00084
Li2 -0.00017 -0.00329 -0.00568
Li3 -0.00013 -0.00021 0.00146
Li4 -0.00012 -0.00178 0.00045
Li5 0.00010 0.00039 0.00036
Li6 0.00040 -0.00076 0.00055
Li7 -0.00024 0.00110 0.00011
Li8 0.00044 0.00097 -0.00022
Na1 0.00022 0.00014 0.00030
Na2 -0.00009 -0.00034 0.00006
Na3 -0.00025 -0.00073 0.00061
Na4 0.00017 -0.00011 0.00085
Na5 0.00022 0.00100 0.00041
Na6 -0.00003 0.00089 -0.00124
Na7 -0.00021 0.00159 0.00229
Na8 -0.00011 0.00141 0.00016
P1 -0.00028 0.00853 -0.01359
P2 0.00002 0.00169 -0.00063
P3 0.00029 0.00119 -0.00140
P4 -0.00010 0.00074 0.00021
P5 0.00005 0.00127 0.00168
P6 0.00044 0.00068 -0.00123
P7 0.00019 -0.00387 -0.00083
P8 0.00014 -0.00138 -0.00076
P9 0.00013 -0.00044 -0.00200
P10 0.00001 -0.00325 -0.00160
P11 -0.00003 -0.00076 -0.00041
P12 -0.00021 -0.00255 -0.00124
Cu1 -0.00004 0.00089 0.00103
Cu2 -0.00010 0.00306 0.00166
Cu3 0.00005 0.00022 0.00005
Cu4 0.01050 -0.01212 0.07122
Cu5 0.00076 0.00195 -0.00005
Cu6 -0.00029 0.00044 0.00101
Cu7 -0.00625 0.01158 -0.00785
Cu8 -0.00062 0.00153 0.00004
Cu9 -0.00014 0.00000 -0.00070
Cu10 0.00008 -0.00138 0.00236
In1 0.00146 -0.00879 -0.00903
In2 -0.00020 -0.00191 0.00053
In3 -0.00574 -0.01198 -0.01255
In4 -0.00035 0.00007 0.00098
In5 0.00064 0.01212 -0.02575
In6 -0.00015 0.00197 0.00053
In7 -0.00006 0.00095 0.00029
In8 -0.00026 0.00158 -0.00131
In9 0.00023 -0.00126 0.00136
In10 -0.00033 0.00066 -0.00170

Cu5 moved by 0.01500 -0.00001 0.00000
Li1 -0.00003 -0.00150 -0.00145
Li2 0.00047 0.00002 -0.00073
Li3 -0.00016 -0.00045 0.00162
Li4 -0.00011 -0.00201 0.00032
Li5 -0.00006 0.00047 0.00068
Li6 0.00060 0.00012 0.00023
Li7 -0.00030 0.00090 -0.00023
Li8 -0.00062 0.00132 0.00016
Na1 0.00022 0.00037 -0.00012
Na2 -0.00025 -0.00022 0.00080
Na3 -0.00025 -0.00041 0.00031
Na4 0.00017 -0.00072 0.00108
Na5 0.00018 0.00083 0.00032
Na6 -0.00001 0.00078 -0.00102
Na7 -0.00022 0.00142 0.00202
Na8 -0.00099 0.00120 0.00089
P1 0.00156 -0.01067 -0.01259
P2 0.00014 0.00350 0.00176
P3 0.00034 0.00161 -0.00115
P4 -0.00010 0.00072 0.00114
P5 -0.00022 0.00063 -0.00023
P6 0.00058 -0.00002 -0.00129
P7 0.00008 -0.00375 -0.00103
P8 0.00149 -0.00190 -0.00039
P9 0.00013 -0.00100 -0.00131
P10 -0.00003 -0.00298 -0.00130
P11 0.00003 -0.00065 -0.00021
P12 0.05672 -0.01897 -0.01521
Cu1 0.00000 0.00111 0.00058
Cu2 -0.00015 0.00346 0.00179
Cu3 -0.00003 0.00026 0.00022
Cu4 -0.00092 0.00029 -0.00077
Cu5 -0.08415 0.01380 0.03141
Cu6 0.02122 0.00474 -0.00684
Cu7 0.00592 0.00672 0.00107
Cu8 -0.00102 0.00181 -0.00003
Cu9 -0.00003 0.00011 -0.00061
Cu10 -0.00188 -0.00154 0.00210
In1 -0.00015 -0.00084 -0.00185
In2 -0.00017 -0.00342 -0.00052
In3 0.00258 0.00306 -0.00245
In4 -0.00028 -0.00123 0.00202
In5 0.00016 -0.00140 0.00259
In6 0.00001 0.00290 -0.00012
In7 0.00007 0.00114 0.00014
In8 -0.00064 0.00136 -0.00145
In9 0.00030 -0.00168 0.00159
In10 -0.00021 0.00073 -0.00191

Cu5 moved by -0.01500 0.00001 0.00000
Li1 -0.00007 -0.00143 -0.00133
Li2 -0.00048 -0.00040 -0.00062
Li3 -0.00008 -0.00030 0.00149
Li4 -0.00014 -0.00187 0.00043
Li5 0.00030 0.00053 0.00023
Li6 0.00026 -0.00005 0.00025
Li7 -0.00024 0.00080 -0.00023
Li8 0.00153 0.00045 -0.00051
Na1 0.00021 0.00035 -0.00009
Na2 -0.00004 -0.00015 0.00045
Na3 -0.00025 -0.00043 0.00028
Na4 0.00018 -0.00059 0.00112
Na5 0.00025 0.00091 0.00041
Na6 -0.00004 0.00071 -0.00114
Na7 -0.00019 0.00143 0.00217
Na8 0.00077 0.00041 -0.00092
P1 -0.00070 0.00993 0.01462
P2 -0.00006 0.00347 0.00158
P3 0.00022 0.00160 -0.00121
P4 -0.00003 0.00065 0.00102
P5 0.00038 0.00088 0.00000
P6 0.00022 -0.00049 -0.00115
P7 0.00033 -0.00411 -0.00110
P8 -0.00075 -0.00081 -0.00117
P9 0.00021 -0.00085 -0.00152
P10 0.00006 -0.00286 -0.00166
P11 -0.00012 -0.00084 -0.00040
P12 -0.05522 0.01351 0.01012
Cu1 -0.00002 0.00089 0.00035
Cu2 -0.00005 0.00339 0.00200
Cu3 0.00014 0.00026 0.00017
Cu4 0.00007 -0.00024 -0.00154
Cu5 0.08408 -0.01212 -0.03156
Cu6 -0.02304 -0.00488 0.00973
Cu7 -0.00560 -0.00312 -0.00384
Cu8 -0.00038 0.00170 -0.00002
Cu9 -0.00024 0.00000 -0.00072
Cu10 0.00191 -0.00083 0.00235
In1 0.00030 -0.00136 -0.00172
In2 -0.00030 -0.00333 -0.00062
In3 -0.00216 -0.00413 0.00191
In4 -0.00034 -0.00125 0.00163
In5 -0.00070 0.00031 0.00170
In6 0.00009 0.00255 -0.00065
In7 -0.00021 0.00108 0.00040
In8 0.00017 0.00173 -0.00096
In9 0.00020 -0.00217 0.00215
In10 -0.00048 0.00108 -0.00190

Cu5 moved by -0.00015 0.01500 0.00001
Li1 -0.00002 -0.00151 -0.00145
Li2 -0.00005 -0.00028 -0.00082
Li3 -0.00014 -0.00036 0.00150
Li4 -0.00014 -0.00205 0.00033
Li5 0.00038 0.00073 0.00022
Li6 0.00045 -0.00053 0.00068
Li7 -0.00028 0.00078 -0.00016
Li8 0.00115 0.00873 0.00279
Na1 0.00022 0.00053 0.00000
Na2 -0.00006 0.00001 0.00062
Na3 -0.00025 -0.00029 0.00041
Na4 0.00018 -0.00066 0.00129
Na5 0.00020 0.00079 0.00045
Na6 -0.00003 0.00068 -0.00094
Na7 -0.00021 0.00143 0.00201
Na8 0.00028 0.00026 0.00168
P1 -0.01044 0.02163 0.03301
P2 0.00012 0.00392 0.00181
P3 0.00033 0.00185 -0.00110
P4 -0.00006 0.00070 0.00095
P5 0.00006 0.00092 -0.00002
P6 0.00076 -0.00197 -0.00077
P7 0.00036 -0.00368 -0.00170
P8 0.00069 -0.00094 -0.00247
P9 0.00008 -0.00068 -0.00197
P10 0.00000 -0.00289 -0.00190
P11 -0.00014 -0.00060 0.00007
P12 -0.01687 0.01523 0.01212
Cu1 0.00013 0.00156 0.00014
Cu2 -0.00007 0.00348 0.00239
Cu3 0.00005 0.00017 0.00032
Cu4 -0.00066 0.00068 -0.00346
Cu5 0.01456 -0.05550 -0.04258
Cu6 0.00058 -0.00302 -0.00530
Cu7 0.00958 0.01248 0.00196
Cu8 -0.00083 0.00127 0.00083
Cu9 -0.00013 0.00007 -0.00053
Cu10 -0.00038 0.00059 0.00285
In1 -0.00011 -0.00232 -0.00091
In2 -0.00016 -0.00347 -0.00061
In3 0.00186 -0.00128 -0.00405
In4 -0.00019 -0.00123 0.00146
In5 -0.00055 -0.00013 0.00131
In6 0.00023 0.00303 0.00026
In7 -0.00006 0.00091 0.00040
In8 -0.00031 0.00219 -0.00096
In9 0.00018 -0.00187 0.00190
In10 -0.00035 0.00064 -0.00206

Cu5 moved by 0.00015 -0.01500 -0.00001
Li1 -0.00009 -0.00142 -0.00133
Li2 0.00001 -0.00011 -0.00050
Li3 -0.00009 -0.00039 0.00160
Li4 -0.00011 -0.00183 0.00041
Li5 -0.00014 0.00030 0.00068
Li6 0.00042 0.00060 -0.00021
Li7 -0.00026 0.00092 -0.00031
Li8 -0.00029 -0.00745 -0.00329
Na1 0.00021 0.00018 -0.00023
Na2 -0.00022 -0.00037 0.00061
Na3 -0.00025 -0.00055 0.00017
Na4 0.00016 -0.00065 0.00092
Na5 0.00023 0.00095 0.00027
Na6 -0.00002 0.00082 -0.00122
Na7 -0.00021 0.00142 0.00217
Na8 -0.00051 0.00137 -0.00171
P1 0.01028 -0.02154 -0.02948
P2 -0.00004 0.00308 0.00154
P3 0.00023 0.00136 -0.00126
P4 -0.00007 0.00067 0.00122
P5 0.00009 0.00057 -0.00019
P6 0.00005 0.00142 -0.00166
P7 0.00005 -0.00422 -0.00043
P8 0.00005 -0.00179 0.00091
P9 0.00026 -0.00118 -0.00084
P10 0.00003 -0.00295 -0.00106
P11 0.00005 -0.00088 -0.00068
P12 0.01728 -0.01807 -0.01541
Cu1 -0.00015 0.00045 0.00078
Cu2 -0.00013 0.00338 0.00140
Cu3 0.00006 0.00036 0.00007
Cu4 -0.00025 -0.00055 0.00111
Cu5 -0.01310 0.05348 0.04075
Cu6 -0.00208 0.00348 0.00664
Cu7 -0.00895 -0.00871 -0.00453
Cu8 -0.00057 0.00227 -0.00091
Cu9 -0.00013 0.00003 -0.00080
Cu10 0.00038 -0.00298 0.00158
In1 0.00027 0.00010 -0.00264
In2 -0.00032 -0.00328 -0.00055
In3 -0.00136 0.00011 0.00359
In4 -0.00043 -0.00125 0.00218
In5 0.00000 -0.00093 0.00295
In6 -0.00014 0.00242 -0.00105
In7 -0.00009 0.00132 0.00013
In8 -0.00016 0.00087 -0.00147
In9 0.00032 -0.00198 0.00182
In10 -0.00033 0.00115 -0.00174

Cu5 moved by -0.00002 -0.00003 0.01500
Li1 -0.00008 -0.00143 -0.00134
Li2 0.00048 0.00008 -0.00081
Li3 -0.00011 -0.00034 0.00167
Li4 -0.00013 -0.00191 0.00040
Li5 0.00006 0.00121 -0.00026
Li6 0.00068 -0.00052 0.00046
Li7 -0.00027 0.00082 -0.00027
Li8 0.00071 0.00327 0.00052
Na1 0.00023 0.00043 0.00007
Na2 -0.00005 -0.00026 0.00120
Na3 -0.00025 -0.00044 0.00021
Na4 0.00017 -0.00054 0.00098
Na5 0.00023 0.00097 0.00026
Na6 -0.00002 0.00087 -0.00118
Na7 -0.00021 0.00146 0.00210
Na8 0.00046 0.00235 0.01149
P1 -0.00845 0.02808 0.03222
P2 -0.00001 0.00314 0.00179
P3 0.00033 0.00141 -0.00115
P4 -0.00011 0.00057 0.00133
P5 -0.00001 0.00064 -0.00027
P6 0.00038 -0.00007 -0.00127
P7 0.00011 -0.00471 -0.00077
P8 0.00055 -0.00194 0.00221
P9 0.00012 -0.00082 -0.00124
P10 0.00010 -0.00281 -0.00105
P11 -0.00011 -0.00087 -0.00040
P12 -0.01550 0.01084 0.00863
Cu1 0.00002 0.00106 0.00069
Cu2 -0.00012 0.00334 0.00198
Cu3 0.00004 0.00032 0.00009
Cu4 -0.00041 0.00239 -0.00142
Cu5 0.03299 -0.04221 -0.07335
Cu6 -0.01266 -0.00722 0.01158
Cu7 0.00460 0.00759 -0.00153
Cu8 -0.00080 0.00230 -0.00050
Cu9 -0.00014 0.00013 -0.00058
Cu10 -0.00072 -0.00027 0.00315
In1 0.00023 -0.00100 -0.00163
In2 -0.00021 -0.00335 -0.00044
In3 -0.00060 -0.00409 0.00359
In4 -0.00039 -0.00147 0.00197
In5 -0.00005 -0.00103 0.00257
In6 -0.00058 0.00269 -0.00107
In7 -0.00006 0.00071 0.00001
In8 -0.00038 0.00214 -0.00060
In9 0.00024 -0.00219 0.00198
In10 -0.00030 0.00071 -0.00203

Cu5 moved by 0.00002 0.00003 -0.01500
Li1 -0.00002 -0.00149 -0.00144
Li2 -0.00049 -0.00050 -0.00052
Li3 -0.00012 -0.00042 0.00143
Li4 -0.00012 -0.00197 0.00034
Li5 0.00020 -0.00020 0.00117
Li6 0.00019 0.00058 -0.00001
Li7 -0.00027 0.00088 -0.00020
Li8 0.00017 -0.00158 -0.00086
Na1 0.00020 0.00028 -0.00029
Na2 -0.00023 -0.00010 0.00004
Na3 -0.00025 -0.00041 0.00037
Na4 0.00017 -0.00077 0.00123
Na5 0.00020 0.00077 0.00047
Na6 -0.00003 0.00063 -0.00097
Na7 -0.00021 0.00140 0.00208
Na8 -0.00074 -0.00082 -0.01212
P1 0.00817 -0.02685 -0.02856
P2 0.00009 0.00385 0.00155
P3 0.00022 0.00179 -0.00121
P4 -0.00002 0.00081 0.00083
P5 0.00018 0.00086 0.00006
P6 0.00043 -0.00044 -0.00117
P7 0.00030 -0.00315 -0.00137
P8 0.00019 -0.00084 -0.00372
P9 0.00022 -0.00104 -0.00157
P10 -0.00007 -0.00303 -0.00189
P11 0.00002 -0.00060 -0.00021
P12 0.01565 -0.01391 -0.01141
Cu1 -0.00004 0.00093 0.00023
Cu2 -0.00007 0.00350 0.00180
Cu3 0.00008 0.00021 0.00030
Cu4 -0.00048 -0.00243 -0.00087
Cu5 -0.03015 0.04013 0.07095
Cu6 0.01068 0.00729 -0.00969
Cu7 -0.00447 -0.00429 -0.00137
Cu8 -0.00060 0.00124 0.00044
Cu9 -0.00012 -0.00002 -0.00075
Cu10 0.00072 -0.00216 0.00129
In1 -0.00008 -0.00123 -0.00193
In2 -0.00026 -0.00339 -0.00072
In3 0.00110 0.00290 -0.00402
In4 -0.00022 -0.00101 0.00168
In5 -0.00050 -0.00002 0.00170
In6 0.00068 0.00277 0.00029
In7 -0.00008 0.00151 0.00051
In8 -0.00009 0.00090 -0.00185
In9 0.00026 -0.00165 0.00173
In10 -0.00038 0.00109 -0.00177

Cu6 moved by 0.01500 -0.00001 0.00000
Li1 -0.00005 -0.00147 -0.00136
Li2 -0.00040 -0.00047 -0.00051
Li3 -0.00014 -0.00035 0.00155
Li4 -0.00012 -0.00194 0.00038
Li5 -0.00114 0.00320 0.00099
Li6 0.00767 0.00033 0.00704
Li7 -0.00028 0.00081 -0.00019
Li8 0.00025 0.00120 0.00009
Na1 0.00021 0.00039 -0.00006
Na2 0.00001 -0.00040 0.00050
Na3 -0.00026 -0.00040 0.00033
Na4 0.00019 -0.00064 0.00113
Na5 -0.00011 0.00073 0.00048
Na6 0.00006 0.00081 -0.00092
Na7 -0.00020 0.00146 0.00207
Na8 -0.00020 0.00077 -0.00016
P1 0.00962 0.01466 0.00421
P2 0.00006 0.00343 0.00150
P3 0.00037 0.00142 -0.00126
P4 -0.00007 0.00068 0.00107
P5 0.00003 0.00068 0.00001
P6 0.00052 -0.00104 -0.00088
P7 0.00091 -0.00458 -0.00105
P8 0.00430 0.00125 -0.00576
P9 -0.00002 -0.00085 -0.00153
P10 -0.00018 -0.00285 -0.00153
P11 0.00000 -0.00069 -0.00028
P12 0.00003 -0.00222 0.00086
Cu1 0.00002 0.00147 0.00023
Cu2 -0.00020 0.00355 0.00210
Cu3 0.00007 0.00025 0.00017
Cu4 -0.00077 -0.00031 -0.00166
Cu5 0.02340 0.00142 -0.01265
Cu6 -0.04186 -0.01879 0.00468
Cu7 -0.00029 -0.00093 -0.00031
Cu8 -0.00197 0.00310 -0.00077
Cu9 -0.00010 0.00006 -0.00069
Cu10 0.00097 -0.00095 0.00225
In1 -0.00002 -0.00108 -0.00177
In2 -0.00030 -0.00330 -0.00040
In3 0.00036 -0.00052 0.00043
In4 -0.00023 -0.00140 0.00154
In5 -0.00039 -0.00051 0.00198
In6 -0.00019 0.00260 -0.00037
In7 0.00069 0.00092 -0.00006
In8 -0.00016 0.00155 -0.00132
In9 0.00012 -0.00186 0.00179
In10 -0.00027 0.00087 -0.00187

Cu6 moved by -0.01500 0.00001 0.00000
Li1 -0.00006 -0.00146 -0.00142
Li2 0.00041 0.00008 -0.00084
Li3 -0.00010 -0.00041 0.00155
Li4 -0.00013 -0.00193 0.00037
Li5 0.00142 -0.00209 -0.00006
Li6 -0.00672 -0.00024 -0.00622
Li7 -0.00026 0.00089 -0.00028
Li8 0.00064 0.00052 -0.00041
Na1 0.00022 0.00033 -0.00016
Na2 -0.00030 0.00003 0.00074
Na3 -0.00024 -0.00045 0.00025
Na4 0.00015 -0.00067 0.00108
Na5 0.00054 0.00101 0.00025
Na6 -0.00011 0.00069 -0.00122
Na7 -0.00021 0.00139 0.00211
Na8 -0.00004 0.00084 0.00007
P1 -0.00858 -0.01453 -0.00217
P2 0.00002 0.00355 0.00184
P3 0.00019 0.00178 -0.00109
P4 -0.00006 0.00069 0.00109
P5 0.00012 0.00081 -0.00022
P6 0.00029 0.00052 -0.00155
P7 -0.00052 -0.00330 -0.00108
P8 -0.00340 -0.00391 0.00412
P9 0.00036 -0.00100 -0.00129
P10 0.00021 -0.00298 -0.00142
P11 -0.00008 -0.00079 -0.00033
P12 -0.00003 -0.00063 -0.00380
Cu1 -0.00004 0.00054 0.00069
Cu2 0.00001 0.00330 0.00169
Cu3 0.00004 0.00027 0.00021
Cu4 -0.00014 0.00031 -0.00065
Cu5 -0.02086 -0.00172 0.01062
Cu6 0.03871 0.01765 -0.00230
Cu7 0.00042 0.00422 -0.00259
Cu8 0.00063 0.00045 0.00070
Cu9 -0.00016 0.00005 -0.00064
Cu10 -0.00097 -0.00142 0.00219
In1 0.00018 -0.00116 -0.00179
In2 -0.00017 -0.00344 -0.00075
In3 0.00000 -0.00072 -0.00074
In4 -0.00038 -0.00109 0.00211
In5 -0.00014 -0.00055 0.00230
In6 0.00028 0.00285 -0.00041
In7 -0.00083 0.00130 0.00056
In8 -0.00031 0.00150 -0.00111
In9 0.00038 -0.00198 0.00192
In10 -0.00042 0.00093 -0.00193

Cu6 moved by -0.00015 0.01500 0.00001
Li1 -0.00005 -0.00144 -0.00142
Li2 -0.00024 0.00014 -0.00079
Li3 -0.00013 -0.00036 0.00135
Li4 -0.00013 -0.00188 0.00047
Li5 0.00246 0.01873 0.00469
Li6 0.00083 -0.00167 0.00159
Li7 -0.00028 0.00065 -0.00037
Li8 0.00052 0.00095 -0.00086
Na1 0.00021 0.00030 0.00002
Na2 -0.00025 0.00048 0.00249
Na3 -0.00025 -0.00041 0.00021
Na4 0.00016 -0.00066 0.00104
Na5 0.00025 0.00123 0.00037
Na6 0.00001 0.00103 -0.00119
Na7 -0.00021 0.00150 0.00219
Na8 -0.00005 0.00071 0.00018
P1 0.01558 0.02160 0.00616
P2 0.00008 0.00294 0.00137
P3 0.00023 0.00145 -0.00139
P4 -0.00009 0.00070 0.00095
P5 0.00003 0.00116 -0.00039
P6 0.00046 -0.00008 -0.00133
P7 -0.00020 -0.00202 -0.00112
P8 0.00448 0.01976 -0.02405
P9 0.00009 -0.00102 -0.00159
P10 0.00012 -0.00260 -0.00041
P11 -0.00005 -0.00111 -0.00055
P12 0.00008 0.00086 -0.00261
Cu1 0.00001 0.00049 0.00070
Cu2 -0.00011 0.00299 0.00166
Cu3 0.00006 0.00025 0.00022
Cu4 -0.00021 0.00139 -0.00142
Cu5 0.00568 -0.00362 -0.00743
Cu6 -0.01898 -0.07738 0.02757
Cu7 -0.00723 0.01825 -0.00856
Cu8 -0.00112 0.00138 0.00349
Cu9 -0.00016 0.00016 -0.00057
Cu10 -0.00017 -0.00076 0.00145
In1 0.00024 -0.00076 -0.00182
In2 -0.00026 -0.00337 -0.00013
In3 -0.00007 -0.00153 -0.00165
In4 -0.00032 -0.00093 0.00172
In5 -0.00027 -0.00034 0.00187
In6 -0.00002 0.00314 -0.00011
In7 -0.00043 -0.00043 -0.00084
In8 -0.00029 0.00156 -0.00110
In9 0.00027 -0.00256 0.00186
In10 -0.00031 0.00118 -0.00191

Cu6 moved by 0.00015 -0.01500 -0.00001
Li1 -0.00006 -0.00148 -0.00136
Li2 0.00025 -0.00052 -0.00057
Li3 -0.00011 -0.00041 0.00176
Li4 -0.00012 -0.00200 0.00027
Li5 -0.00235 -0.01862 -0.00401
Li6 -0.00001 0.00172 -0.00119
Li7 -0.00027 0.00105 -0.00010
Li8 0.00036 0.00075 0.00052
Na1 0.00022 0.00041 -0.00024
Na2 -0.00005 -0.00080 -0.00121
Na3 -0.00025 -0.00044 0.00036
Na4 0.00018 -0.00065 0.00116
Na5 0.00018 0.00051 0.00035
Na6 -0.00006 0.00047 -0.00096
Na7 -0.00021 0.00136 0.00198
Na8 -0.00019 0.00090 -0.00026
P1 -0.01374 -0.02074 -0.00414
P2 0.00000 0.00405 0.00198
P3 0.00033 0.00174 -0.00096
P4 -0.00004 0.00067 0.00122
P5 0.00013 0.00033 0.00021
P6 0.00035 -0.00042 -0.00111
P7 0.00062 -0.00587 -0.00101
P8 -0.00400 -0.02323 0.02390
P9 0.00026 -0.00084 -0.00121
P10 -0.00010 -0.00323 -0.00254
P11 -0.00004 -0.00036 -0.00006
P12 -0.00016 -0.00376 -0.00041
Cu1 -0.00003 0.00152 0.00022
Cu2 -0.00008 0.00387 0.00213
Cu3 0.00005 0.00028 0.00016
Cu4 -0.00068 -0.00134 -0.00088
Cu5 -0.00346 0.00281 0.00682
Cu6 0.01673 0.07657 -0.02697
Cu7 0.00677 -0.01361 0.00523
Cu8 -0.00018 0.00204 -0.00356
Cu9 -0.00011 -0.00005 -0.00076
Cu10 0.00018 -0.00163 0.00297
In1 -0.00008 -0.00148 -0.00175
In2 -0.00021 -0.00338 -0.00103
In3 0.00042 0.00030 0.00137
In4 -0.00030 -0.00156 0.00194
In5 -0.00025 -0.00070 0.00244
In6 0.00011 0.00228 -0.00069
In7 0.00029 0.00267 0.00135
In8 -0.00017 0.00150 -0.00132
In9 0.00024 -0.00128 0.00185
In10 -0.00037 0.00062 -0.00189

Cu6 moved by -0.00002 -0.00003 0.01500
Li1 -0.00005 -0.00144 -0.00136
Li2 0.00006 -0.00025 -0.00057
Li3 -0.00013 -0.00038 0.00152
Li4 -0.00012 -0.00176 0.00058
Li5 0.00073 0.00542 -0.00144
Li6 0.00699 0.00218 0.00895
Li7 -0.00027 0.00073 -0.00021
Li8 0.00058 0.00226 -0.00070
Na1 0.00022 0.00027 -0.00017
Na2 -0.00016 0.00088 0.00154
Na3 -0.00026 -0.00040 0.00027
Na4 0.00017 -0.00075 0.00107
Na5 0.00022 0.00103 0.00118
Na6 -0.00002 0.00003 -0.00136
Na7 -0.00021 0.00136 0.00241
Na8 -0.00016 0.00034 0.00078
P1 0.00020 -0.00356 0.00303
P2 0.00004 0.00367 0.00170
P3 0.00030 0.00220 -0.00145
P4 -0.00005 0.00072 0.00091
P5 0.00010 0.00075 -0.00009
P6 0.00035 -0.00037 -0.00110
P7 0.00006 -0.00379 -0.00078
P8 -0.00600 -0.02271 0.03035
P9 0.00010 -0.00111 -0.00185
P10 -0.00003 -0.00308 -0.00225
P11 -0.00004 -0.00155 -0.00082
P12 0.00196 0.00226 0.02054
Cu1 -0.00005 0.00119 0.00058
Cu2 -0.00007 0.00343 0.00214
Cu3 0.00007 0.00021 0.00023
Cu4 -0.00118 -0.00020 -0.00144
Cu5 -0.00701 -0.00626 0.01008
Cu6 0.00291 0.02885 -0.07637
Cu7 0.00103 -0.00527 -0.00082
Cu8 0.00040 0.00004 -0.00041
Cu9 -0.00014 -0.00001 -0.00072
Cu10 -0.00003 -0.00002 0.00119
In1 0.00004 -0.00101 -0.00164
In2 -0.00023 -0.00366 -0.00063
In3 0.00043 -0.00249 0.00143
In4 -0.00035 -0.00141 0.00183
In5 -0.00030 -0.00087 0.00235
In6 0.00014 0.00264 -0.00029
In7 0.00007 0.00144 0.00316
In8 -0.00022 0.00162 -0.00129
In9 0.00021 -0.00246 0.00220
In10 -0.00032 0.00132 -0.00225

Cu6 moved by 0.00002 0.00003 -0.01500
Li1 -0.00006 -0.00149 -0.00143
Li2 -0.00007 -0.00012 -0.00078
Li3 -0.00011 -0.00037 0.00159
Li4 -0.00012 -0.00212 0.00016
Li5 -0.00047 -0.00436 0.00241
Li6 -0.00581 -0.00205 -0.00817
Li7 -0.00028 0.00097 -0.00026
Li8 0.00030 -0.00056 0.00035
Na1 0.00021 0.00044 -0.00004
Na2 -0.00014 -0.00122 -0.00026
Na3 -0.00024 -0.00046 0.00030
Na4 0.00018 -0.00056 0.00114
Na5 0.00022 0.00073 -0.00045
Na6 -0.00003 0.00148 -0.00079
Na7 -0.00021 0.00150 0.00177
Na8 -0.00007 0.00126 -0.00086
P1 0.00000 0.00267 -0.00104
P2 0.00004 0.00331 0.00165
P3 0.00025 0.00100 -0.00091
P4 -0.00008 0.00065 0.00126
P5 0.00005 0.00075 -0.00012
P6 0.00046 -0.00015 -0.00133
P7 0.00035 -0.00406 -0.00135
P8 0.00628 0.01813 -0.02981
P9 0.00025 -0.00074 -0.00093
P10 0.00005 -0.00275 -0.00064
P11 -0.00004 0.00005 0.00020
P12 -0.00231 -0.00573 -0.02608
Cu1 0.00002 0.00081 0.00035
Cu2 -0.00012 0.00341 0.00164
Cu3 0.00005 0.00032 0.00015
Cu4 0.00027 0.00024 -0.00086
Cu5 0.00965 0.00586 -0.01120
Cu6 -0.00434 -0.02629 0.07811
Cu7 -0.00098 0.00847 -0.00204
Cu8 -0.00178 0.00341 0.00038
Cu9 -0.00013 0.00011 -0.00061
Cu10 0.00003 -0.00230 0.00326
In1 0.00010 -0.00120 -0.00192
In2 -0.00024 -0.00309 -0.00053
In3 -0.00008 0.00125 -0.00179
In4 -0.00027 -0.00109 0.00183
In5 -0.00023 -0.00020 0.00193
In6 -0.00005 0.00281 -0.00049
In7 -0.00022 0.00076 -0.00262
In8 -0.00025 0.00144 -0.00113
In9 0.00030 -0.00141 0.00152
In10 -0.00036 0.00050 -0.00156

Cu7 moved by 0.01500 -0.00001 0.00000
Li1 -0.00008 -0.00147 -0.00132
Li2 -0.00005 -0.00085 -0.00076
Li3 -0.00017 -0.00036 0.00156
Li4 -0.00014 -0.00190 0.00040
Li5 0.00010 0.00048 0.00041
Li6 0.00067 0.00051 -0.00019
Li7 -0.00026 0.00086 -0.00028
Li8 0.00029 0.00104 -0.00011
Na1 0.00024 0.00029 -0.00012
Na2 -0.00142 -0.00035 0.00099
Na3 -0.00025 -0.00047 0.00027
Na4 0.00020 -0.00059 0.00107
Na5 0.00020 0.00090 0.00032
Na6 -0.00002 0.00081 -0.00111
Na7 -0.00020 0.00144 0.00214
Na8 0.00001 0.00077 0.00002
P1 0.13550 -0.00158 0.00626
P2 0.00048 0.00329 0.00152
P3 0.00018 0.00147 -0.00123
P4 -0.00006 0.00072 0.00098
P5 0.00015 0.00075 -0.00008
P6 0.00117 -0.00022 -0.00118
P7 0.00034 -0.00402 -0.00102
P8 0.00042 -0.00164 -0.00066
P9 0.00021 -0.00097 -0.00117
P10 -0.00006 -0.00287 -0.00141
P11 -0.00022 -0.00087 -0.00040
P12 -0.00197 -0.00299 -0.00233
Cu1 0.00028 0.00080 0.00051
Cu2 -0.00001 0.00339 0.00187
Cu3 0.00011 0.00023 0.00017
Cu4 0.03638 -0.00619 0.00445
Cu5 0.00678 0.00879 0.00411
Cu6 -0.00121 -0.00681 0.00173
Cu7 -0.17032 0.00709 -0.01289
Cu8 -0.00069 0.00184 -0.00010
Cu9 -0.00011 0.00005 -0.00070
Cu10 -0.00045 -0.00114 0.00244
In1 -0.00284 0.00081 -0.00212
In2 -0.00039 -0.00323 -0.00042
In3 -0.00221 -0.00055 -0.00416
In4 -0.00042 -0.00130 0.00174
In5 -0.00011 -0.00050 0.00210
In6 0.00043 0.00284 -0.00031
In7 -0.00004 0.00118 0.00020
In8 -0.00024 0.00164 -0.00121
In9 0.00020 -0.00204 0.00192
In10 -0.00040 0.00092 -0.00191

Cu7 moved by -0.01500 0.00001 0.00000
Li1 -0.00003 -0.00145 -0.00146
Li2 0.00003 0.00051 -0.00057
Li3 -0.00007 -0.00039 0.00154
Li4 -0.00011 -0.00198 0.00034
Li5 0.00015 0.00053 0.00051
Li6 0.00021 -0.00045 0.00065
Li7 -0.00028 0.00084 -0.00019
Li8 0.00060 0.00065 -0.00024
Na1 0.00019 0.00043 -0.00010
Na2 0.00111 -0.00003 0.00017
Na3 -0.00025 -0.00038 0.00031
Na4 0.00014 -0.00071 0.00114
Na5 0.00023 0.00084 0.00040
Na6 -0.00002 0.00070 -0.00104
Na7 -0.00021 0.00141 0.00204
Na8 -0.00025 0.00084 -0.00010
P1 -0.13513 -0.00199 0.00022
P2 -0.00039 0.00369 0.00182
P3 0.00038 0.00173 -0.00112
P4 -0.00007 0.00065 0.00119
P5 0.00001 0.00074 -0.00014
P6 -0.00036 -0.00028 -0.00125
P7 0.00007 -0.00385 -0.00112
P8 0.00033 -0.00111 -0.00090
P9 0.00013 -0.00088 -0.00166
P10 0.00009 -0.00296 -0.00154
P11 0.00013 -0.00060 -0.00021
P12 0.00187 0.00018 -0.00064
Cu1 -0.00030 0.00120 0.00041
Cu2 -0.00018 0.00345 0.00191
Cu3 0.00000 0.00029 0.00022
Cu4 -0.03764 0.00766 -0.00828
Cu5 -0.00474 -0.00984 -0.00500
Cu6 -0.00050 0.00721 -0.00026
Cu7 0.17109 -0.00215 0.00713
Cu8 -0.00071 0.00168 0.00005
Cu9 -0.00015 0.00006 -0.00064
Cu10 0.00046 -0.00125 0.00201
In1 0.00296 -0.00316 -0.00141
In2 -0.00008 -0.00351 -0.00074
In3 0.00253 -0.00070 0.00397
In4 -0.00019 -0.00116 0.00189
In5 -0.00042 -0.00055 0.00215
In6 -0.00034 0.00262 -0.00048
In7 -0.00010 0.00104 0.00031
In8 -0.00023 0.00141 -0.00122
In9 0.00030 -0.00182 0.00181
In10 -0.00029 0.00087 -0.00189

Cu7 moved by -0.00015 0.01500 0.00001
Li1 -0.00006 -0.00135 -0.00146
Li2 -0.00048 -0.00087 -0.00055
Li3 -0.00014 -0.00044 0.00139
Li4 -0.00012 -0.00192 0.00034
Li5 0.00010 0.00099 0.00029
Li6 -0.00006 0.00066 -0.00027
Li7 -0.00029 0.00079 -0.00029
Li8 0.00048 0.00117 -0.00055
Na1 0.00021 0.00046 -0.00027
Na2 -0.00014 -0.00088 0.00074
Na3 -0.00025 -0.00040 0.00021
Na4 0.00015 -0.00088 0.00135
Na5 0.00024 0.00081 0.00057
Na6 -0.00003 0.00052 -0.00088
Na7 -0.00021 0.00139 0.00203
Na8 -0.00012 0.00076 0.00031
P1 -0.00062 0.00433 -0.01528
P2 0.00014 0.00565 0.00412
P3 0.00029 0.00221 -0.00100
P4 -0.00007 0.00062 0.00153
P5 0.00011 0.00087 -0.00006
P6 0.00018 -0.00340 -0.00071
P7 0.00010 -0.00398 -0.00117
P8 -0.00007 0.00092 -0.00183
P9 0.00019 -0.00129 -0.00112
P10 0.00002 -0.00289 -0.00158
P11 0.00004 -0.00070 -0.00015
P12 -0.00132 0.00257 0.00026
Cu1 -0.00012 0.00327 -0.00062
Cu2 -0.00005 0.00347 0.00247
Cu3 0.00006 0.00035 0.00014
Cu4 -0.00632 0.00492 -0.01145
Cu5 0.00573 0.00999 0.00542
Cu6 -0.00319 0.01543 -0.00588
Cu7 0.00644 -0.07186 0.02030
Cu8 -0.00050 0.00128 0.00008
Cu9 -0.00012 0.00009 -0.00071
Cu10 -0.00020 -0.00074 0.00267
In1 0.00113 0.03277 -0.00450
In2 -0.00019 -0.00362 -0.00092
In3 -0.00009 -0.00450 0.00493
In4 -0.00031 -0.00112 0.00128
In5 -0.00031 0.00027 0.00186
In6 0.00008 0.00278 -0.00071
In7 -0.00009 0.00125 0.00062
In8 -0.00027 0.00136 -0.00124
In9 0.00031 -0.00217 0.00223
In10 -0.00030 0.00109 -0.00192

Cu7 moved by 0.00015 -0.01500 -0.00001
Li1 -0.00005 -0.00157 -0.00132
Li2 0.00044 0.00050 -0.00077
Li3 -0.00010 -0.00031 0.00171
Li4 -0.00013 -0.00195 0.00040
Li5 0.00015 0.00002 0.00063
Li6 0.00094 -0.00057 0.00071
Li7 -0.00026 0.00091 -0.00018
Li8 0.00041 0.00052 0.00022
Na1 0.00022 0.00025 0.00005
Na2 -0.00016 0.00049 0.00040
Na3 -0.00025 -0.00045 0.00036
Na4 0.00019 -0.00043 0.00087
Na5 0.00020 0.00093 0.00015
Na6 -0.00002 0.00099 -0.00126
Na7 -0.00020 0.00147 0.00215
Na8 -0.00011 0.00086 -0.00039
P1 0.00099 -0.00440 0.01714
P2 -0.00006 0.00134 -0.00075
P3 0.00027 0.00098 -0.00136
P4 -0.00006 0.00075 0.00066
P5 0.00004 0.00062 -0.00013
P6 0.00062 0.00276 -0.00165
P7 0.00031 -0.00390 -0.00098
P8 0.00083 -0.00376 0.00030
P9 0.00015 -0.00057 -0.00168
P10 0.00001 -0.00295 -0.00136
P11 -0.00013 -0.00078 -0.00046
P12 0.00123 -0.00542 -0.00321
Cu1 0.00010 -0.00115 0.00148
Cu2 -0.00014 0.00339 0.00134
Cu3 0.00006 0.00018 0.00025
Cu4 0.00528 -0.00502 0.00894
Cu5 -0.00401 -0.01110 -0.00642
Cu6 0.00194 -0.01653 0.00783
Cu7 -0.00620 0.07414 -0.02302
Cu8 -0.00092 0.00224 -0.00012
Cu9 -0.00014 0.00001 -0.00063
Cu10 0.00020 -0.00165 0.00174
In1 -0.00088 -0.03266 0.00068
In2 -0.00028 -0.00313 -0.00022
In3 0.00044 0.00332 -0.00508
In4 -0.00030 -0.00139 0.00235
In5 -0.00023 -0.00132 0.00242
In6 0.00001 0.00265 -0.00008
In7 -0.00005 0.00097 -0.00012
In8 -0.00020 0.00170 -0.00118
In9 0.00019 -0.00168 0.00148
In10 -0.00038 0.00071 -0.00189

Cu7 moved by -0.00002 -0.00003 0.01500
Li1 -0.00006 -0.00129 -0.00145
Li2 -0.00026 0.00130 -0.00013
Li3 -0.00011 -0.00027 0.00166
Li4 -0.00012 -0.00182 0.00036
Li5 0.00017 0.00044 0.00056
Li6 0.00097 -0.00042 0.00099
Li7 -0.00028 0.00079 -0.00014
Li8 0.00038 0.00062 -0.00017
Na1 0.00022 0.00047 -0.00009
Na2 0.00045 0.00009 0.01379
Na3 -0.00024 -0.00061 0.00005
Na4 0.00017 -0.00062 0.00112
Na5 0.00022 0.00082 0.00040
Na6 -0.00002 0.00079 -0.00105
Na7 -0.00021 0.00153 0.00204
Na8 -0.00004 0.00107 0.00008
P1 0.00090 -0.01394 0.02156
P2 0.00006 0.00441 0.00298
P3 0.00031 0.00166 -0.00093
P4 -0.00006 0.00022 0.00149
P5 0.00010 0.00025 0.00182
P6 0.00033 0.00051 -0.00135
P7 0.00017 -0.00382 -0.00111
P8 0.00063 -0.00190 -0.00003
P9 0.00012 -0.00066 -0.00164
P10 0.00003 -0.00321 -0.00171
P11 0.00001 -0.00074 -0.00021
P12 -0.00030 0.00294 -0.00056
Cu1 -0.00001 0.00015 0.00072
Cu2 -0.00010 0.00349 0.00186
Cu3 0.00006 0.00092 0.00031
Cu4 0.00639 -0.00865 0.00526
Cu5 0.00351 0.00289 -0.00038
Cu6 0.00035 -0.00674 0.00132
Cu7 -0.00973 0.02354 -0.08703
Cu8 -0.00082 0.00199 -0.00019
Cu9 -0.00013 -0.00011 -0.00070
Cu10 0.00009 -0.00094 0.00220
In1 0.00013 -0.00408 -0.00362
In2 -0.00023 -0.00322 -0.00080
In3 -0.00233 0.00081 0.03935
In4 -0.00028 -0.00119 0.00225
In5 -0.00009 0.00019 0.00470
In6 0.00002 0.00089 -0.00214
In7 -0.00007 0.00097 0.00034
In8 -0.00028 0.00110 -0.00129
In9 0.00026 -0.00158 0.00125
In10 -0.00032 0.00095 -0.00175

Cu7 moved by 0.00002 0.00003 -0.01500
Li1 -0.00005 -0.00163 -0.00134
Li2 0.00024 -0.00167 -0.00120
Li3 -0.00013 -0.00049 0.00145
Li4 -0.00013 -0.00206 0.00038
Li5 0.00008 0.00057 0.00036
Li6 -0.00009 0.00049 -0.00055
Li7 -0.00027 0.00091 -0.00032
Li8 0.00051 0.00107 -0.00016
Na1 0.00021 0.00024 -0.00012
Na2 -0.00070 -0.00046 -0.01197
Na3 -0.00025 -0.00024 0.00053
Na4 0.00017 -0.00069 0.00109
Na5 0.00022 0.00092 0.00031
Na6 -0.00003 0.00072 -0.00111
Na7 -0.00021 0.00133 0.00214
Na8 -0.00020 0.00055 -0.00017
P1 -0.00057 0.01289 -0.01999
P2 0.00002 0.00255 0.00034
P3 0.00025 0.00153 -0.00142
P4 -0.00007 0.00115 0.00067
P5 0.00005 0.00127 -0.00207
P6 0.00048 -0.00100 -0.00108
P7 0.00024 -0.00404 -0.00104
P8 0.00012 -0.00088 -0.00152
P9 0.00021 -0.00120 -0.00116
P10 0.00000 -0.00265 -0.00123
P11 -0.00010 -0.00075 -0.00039
P12 0.00020 -0.00574 -0.00236
Cu1 -0.00001 0.00185 0.00021
Cu2 -0.00009 0.00336 0.00193
Cu3 0.00006 -0.00040 0.00007
Cu4 -0.00746 0.00899 -0.00756
Cu5 -0.00136 -0.00358 -0.00021
Cu6 -0.00193 0.00707 0.00010
Cu7 0.00976 -0.02003 0.08666
Cu8 -0.00059 0.00153 0.00015
Cu9 -0.00013 0.00021 -0.00064
Cu10 -0.00010 -0.00145 0.00224
In1 0.00002 0.00174 0.00009
In2 -0.00024 -0.00351 -0.00034
In3 0.00291 -0.00232 -0.04260
In4 -0.00034 -0.00132 0.00143
In5 -0.00044 -0.00121 -0.00046
In6 0.00007 0.00455 0.00142
In7 -0.00008 0.00126 0.00017
In8 -0.00019 0.00196 -0.00114
In9 0.00024 -0.00225 0.00245
In10 -0.00036 0.00086 -0.00207

Cu8 moved by 0.01500 -0.00001 0.00000
Li1 -0.00006 -0.00146 -0.00138
Li2 -0.00005 -0.00019 -0.00066
Li3 0.00023 -0.00037 0.00158
Li4 -0.00013 -0.00193 0.00037
Li5 0.01875 0.00015 0.00029
Li6 -0.00176 0.00035 0.00056
Li7 -0.00029 0.00087 -0.00024
Li8 0.00067 0.00088 -0.00015
Na1 0.00018 0.00035 -0.00011
Na2 -0.00014 -0.00023 0.00063
Na3 -0.00024 -0.00043 0.00028
Na4 0.00020 -0.00064 0.00110
Na5 -0.00065 0.00087 0.00023
Na6 0.00423 0.00079 -0.00109
Na7 -0.00021 0.00142 0.00209
Na8 -0.00011 0.00080 -0.00002
P1 -0.00044 -0.00074 0.00110
P2 0.00001 0.00349 0.00168
P3 0.00006 0.00160 -0.00118
P4 -0.00011 0.00069 0.00108
P5 0.00008 0.00072 -0.00008
P6 0.00051 -0.00026 -0.00121
P7 0.00217 -0.00399 -0.00127
P8 0.07110 -0.00008 -0.00031
P9 -0.00119 -0.00097 -0.00142
P10 0.00015 -0.00296 -0.00157
P11 0.00000 -0.00073 -0.00035
P12 0.00052 -0.00142 -0.00151
Cu1 0.00012 0.00102 0.00045
Cu2 0.00051 0.00347 0.00187
Cu3 0.00006 0.00026 0.00019
Cu4 -0.00040 0.00004 -0.00123
Cu5 0.00081 -0.00046 -0.00043
Cu6 -0.00212 -0.00028 0.00177
Cu7 0.00002 0.00180 -0.00157
Cu8 -0.09032 0.00120 -0.00095
Cu9 -0.00022 0.00002 -0.00067
Cu10 0.00000 -0.00124 0.00223
In1 0.00012 -0.00112 -0.00180
In2 -0.00018 -0.00338 -0.00058
In3 0.00024 -0.00062 -0.00011
In4 -0.00024 -0.00126 0.00182
In5 -0.00023 -0.00053 0.00214
In6 0.00005 0.00271 -0.00043
In7 -0.00143 0.00125 0.00007
In8 -0.00022 0.00152 -0.00122
In9 0.00031 -0.00190 0.00186
In10 -0.00034 0.00091 -0.00189

Cu8 moved by -0.01500 0.00001 0.00000
Li1 -0.00005 -0.00147 -0.00141
Li2 0.00004 -0.00019 -0.00069
Li3 -0.00046 -0.00039 0.00152
Li4 -0.00012 -0.00195 0.00037
Li5 -0.01850 0.00073 -0.00015
Li6 0.00262 -0.00049 -0.00012
Li7 -0.00026 0.00083 -0.00025
Li8 0.00022 0.00080 -0.00018
Na1 0.00025 0.00035 -0.00010
Na2 -0.00015 -0.00016 0.00062
Na3 -0.00025 -0.00042 0.00029
Na4 0.00014 -0.00067 0.00111
Na5 0.00108 0.00090 0.00043
Na6 -0.00428 0.00050 -0.00098
Na7 -0.00021 0.00144 0.00208
Na8 -0.00012 0.00082 -0.00006
P1 0.00075 0.00000 0.00080
P2 0.00007 0.00348 0.00165
P3 0.00050 0.00159 -0.00118
P4 -0.00002 0.00069 0.00109
P5 0.00008 0.00078 -0.00013
P6 0.00030 -0.00025 -0.00122
P7 -0.00177 -0.00362 -0.00072
P8 -0.07038 -0.00007 0.00159
P9 0.00152 -0.00082 -0.00135
P10 -0.00012 -0.00288 -0.00132
P11 -0.00008 -0.00074 -0.00025
P12 -0.00059 -0.00137 -0.00145
Cu1 -0.00014 0.00099 0.00048
Cu2 -0.00070 0.00340 0.00194
Cu3 0.00005 0.00027 0.00019
Cu4 -0.00050 -0.00002 -0.00108
Cu5 0.00146 -0.00020 -0.00024
Cu6 0.00048 0.00069 -0.00042
Cu7 0.00000 0.00138 -0.00134
Cu8 0.08903 -0.00017 -0.00125
Cu9 -0.00004 0.00009 -0.00067
Cu10 0.00001 -0.00115 0.00220
In1 0.00003 -0.00111 -0.00176
In2 -0.00029 -0.00336 -0.00058
In3 0.00012 -0.00062 -0.00022
In4 -0.00037 -0.00121 0.00184
In5 -0.00030 -0.00055 0.00215
In6 0.00004 0.00274 -0.00035
In7 0.00129 0.00098 0.00040
In8 -0.00025 0.00154 -0.00121
In9 0.00020 -0.00197 0.00184
In10 -0.00034 0.00089 -0.00193

Cu8 moved by -0.00015 0.01500 0.00001
Li1 -0.00005 -0.00148 -0.00146
Li2 0.00003 -0.00005 -0.00059
Li3 -0.00012 0.00019 0.00187
Li4 -0.00013 -0.00188 0.00032
Li5 0.00036 -0.00284 0.00104
Li6 0.00054 0.01684 0.00762
Li7 -0.00028 0.00097 -0.00037
Li8 0.00049 -0.00060 0.00089
Na1 0.00021 0.00028 -0.00011
Na2 -0.00016 -0.00039 0.00092
Na3 -0.00025 -0.00054 0.00014
Na4 0.00017 0.00009 0.00089
Na5 0.00022 0.00039 -0.00156
Na6 0.00004 0.00593 -0.00436
Na7 -0.00021 0.00139 0.00206
Na8 -0.00012 0.00082 0.00001
P1 0.00010 0.00127 0.00047
P2 0.00005 0.00340 0.00162
P3 0.00027 0.00208 -0.00105
P4 -0.00007 0.00081 0.00098
P5 0.00007 0.00068 -0.00020
P6 0.00043 -0.00074 -0.00060
P7 0.00014 0.03013 0.01938
P8 -0.00284 0.01350 0.01114
P9 0.00017 -0.00102 -0.00072
P10 0.00002 -0.00301 -0.00226
P11 -0.00004 -0.00071 -0.00030
P12 -0.00023 -0.00062 -0.00365
Cu1 -0.00002 0.00104 0.00044
Cu2 -0.00010 0.00681 0.00315
Cu3 0.00006 0.00020 0.00018
Cu4 -0.00044 -0.00021 -0.00092
Cu5 0.00119 -0.00083 0.00021
Cu6 0.00051 -0.00009 -0.00100
Cu7 0.00009 0.00111 -0.00122
Cu8 0.00094 -0.07296 -0.03492
Cu9 -0.00014 0.00004 -0.00055
Cu10 0.00000 -0.00091 0.00224
In1 0.00003 -0.00069 -0.00203
In2 -0.00023 -0.00333 -0.00060
In3 0.00023 -0.00094 -0.00015
In4 -0.00032 -0.00089 0.00254
In5 -0.00028 -0.00058 0.00223
In6 0.00005 0.00292 -0.00033
In7 -0.00014 0.00388 0.00031
In8 -0.00025 0.00176 -0.00143
In9 0.00027 -0.00201 0.00184
In10 -0.00033 0.00083 -0.00210

Cu8 moved by 0.00015 -0.01500 -0.00001
Li1 -0.00005 -0.00144 -0.00132
Li2 -0.00004 -0.00032 -0.00076
Li3 -0.00012 -0.00096 0.00125
Li4 -0.00012 -0.00200 0.00043
Li5 -0.00010 0.00391 -0.00006
Li6 0.00033 -0.01604 -0.00678
Li7 -0.00027 0.00073 -0.00009
Li8 0.00039 0.00229 -0.00124
Na1 0.00022 0.00044 -0.00011
Na2 -0.00013 0.00002 0.00032
Na3 -0.00025 -0.00031 0.00044
Na4 0.00017 -0.00140 0.00131
Na5 0.00022 0.00138 0.00229
Na6 -0.00009 -0.00465 0.00230
Na7 -0.00021 0.00147 0.00212
Na8 -0.00012 0.00080 -0.00010
P1 0.00022 -0.00200 0.00144
P2 0.00003 0.00357 0.00173
P3 0.00029 0.00113 -0.00130
P4 -0.00006 0.00056 0.00118
P5 0.00008 0.00081 -0.00002
P6 0.00037 0.00020 -0.00184
P7 0.00028 -0.04019 -0.02362
P8 0.00351 -0.01639 -0.01222
P9 0.00017 -0.00082 -0.00210
P10 0.00000 -0.00284 -0.00072
P11 -0.00005 -0.00077 -0.00031
P12 0.00015 -0.00219 0.00067
Cu1 0.00000 0.00096 0.00048
Cu2 -0.00009 0.00000 0.00059
Cu3 0.00006 0.00033 0.00021
Cu4 -0.00046 0.00022 -0.00138
Cu5 0.00108 0.00016 -0.00085
Cu6 -0.00216 0.00052 0.00240
Cu7 -0.00007 0.00207 -0.00169
Cu8 -0.00221 0.07821 0.03604
Cu9 -0.00012 0.00007 -0.00078
Cu10 0.00000 -0.00149 0.00221
In1 0.00012 -0.00154 -0.00154
In2 -0.00024 -0.00342 -0.00055
In3 0.00013 -0.00030 -0.00018
In4 -0.00030 -0.00161 0.00111
In5 -0.00025 -0.00047 0.00205
In6 0.00004 0.00252 -0.00046
In7 0.00000 -0.00165 0.00023
In8 -0.00022 0.00130 -0.00099
In9 0.00024 -0.00183 0.00189
In10 -0.00036 0.00098 -0.00170

Cu8 moved by -0.00002 -0.00003 0.01500
Li1 -0.00005 -0.00142 -0.00137
Li2 0.00000 -0.00012 -0.00062
Li3 -0.00013 -0.00098 0.00221
Li4 -0.00012 -0.00200 0.00030
Li5 0.00008 0.00210 0.01032
Li6 0.00059 0.00590 0.00201
Li7 -0.00027 0.00088 -0.00040
Li8 0.00038 0.00027 -0.00028
Na1 0.00022 0.00040 -0.00013
Na2 -0.00013 0.00009 0.00084
Na3 -0.00025 -0.00045 0.00021
Na4 0.00017 0.00008 0.00076
Na5 0.00024 -0.00161 0.01194
Na6 -0.00009 -0.00258 -0.00136
Na7 -0.00021 0.00137 0.00202
Na8 -0.00012 0.00082 -0.00005
P1 0.00027 -0.00186 0.00151
P2 0.00004 0.00322 0.00169
P3 0.00029 0.00110 -0.00071
P4 -0.00007 0.00055 0.00129
P5 0.00010 0.00012 -0.00033
P6 0.00040 -0.00073 -0.00253
P7 -0.00014 0.01914 0.02369
P8 0.00091 0.00728 0.01466
P9 0.00025 -0.00156 -0.00170
P10 0.00003 -0.00301 -0.00086
P11 -0.00003 -0.00059 -0.00014
P12 0.00014 -0.00275 0.00081
Cu1 0.00001 0.00131 0.00028
Cu2 -0.00004 0.00406 0.00443
Cu3 0.00006 0.00023 0.00010
Cu4 -0.00049 -0.00018 -0.00122
Cu5 0.00113 0.00053 -0.00079
Cu6 -0.00154 0.00367 0.00033
Cu7 -0.00007 0.00170 -0.00162
Cu8 -0.00042 -0.03273 -0.06807
Cu9 -0.00015 0.00004 -0.00066
Cu10 -0.00002 -0.00117 0.00195
In1 0.00008 -0.00056 -0.00198
In2 -0.00024 -0.00322 -0.00056
In3 0.00021 -0.00030 -0.00008
In4 -0.00032 -0.00147 0.00239
In5 -0.00029 -0.00046 0.00202
In6 0.00006 0.00302 -0.00043
In7 -0.00018 0.00195 0.00179
In8 -0.00026 0.00162 -0.00135
In9 0.00026 -0.00226 0.00176
In10 -0.00033 0.00059 -0.00206

Cu8 moved by 0.00002 0.00003 -0.01500
Li1 -0.00005 -0.00151 -0.00141
Li2 -0.00001 -0.00026 -0.00073
Li3 -0.00011 0.00022 0.00090
Li4 -0.00013 -0.00188 0.00045
Li5 0.00017 -0.00118 -0.00966
Li6 0.00027 -0.00577 -0.00153
Li7 -0.00028 0.00082 -0.00007
Li8 0.00051 0.00141 -0.00006
Na1 0.00021 0.00032 -0.00008
Na2 -0.00016 -0.00047 0.00041
Na3 -0.00025 -0.00040 0.00036
Na4 0.00017 -0.00139 0.00144
Na5 0.00019 0.00324 -0.01068
Na6 0.00005 0.00406 -0.00081
Na7 -0.00021 0.00149 0.00216
Na8 -0.00012 0.00080 -0.00004
P1 0.00004 0.00110 0.00044
P2 0.00004 0.00377 0.00165
P3 0.00026 0.00212 -0.00165
P4 -0.00006 0.00083 0.00088
P5 0.00005 0.00138 0.00011
P6 0.00041 0.00017 0.00010
P7 0.00056 -0.02859 -0.02684
P8 -0.00015 -0.00970 -0.01610
P9 0.00009 -0.00028 -0.00111
P10 -0.00001 -0.00284 -0.00211
P11 -0.00005 -0.00089 -0.00047
P12 -0.00021 -0.00002 -0.00378
Cu1 -0.00003 0.00069 0.00065
Cu2 -0.00015 0.00277 -0.00064
Cu3 0.00005 0.00029 0.00029
Cu4 -0.00042 0.00018 -0.00109
Cu5 0.00114 -0.00122 0.00015
Cu6 -0.00007 -0.00337 0.00110
Cu7 0.00008 0.00149 -0.00129
Cu8 -0.00097 0.03775 0.06863
Cu9 -0.00011 0.00007 -0.00068
Cu10 0.00003 -0.00123 0.00249
In1 0.00007 -0.00167 -0.00159
In2 -0.00023 -0.00353 -0.00060
In3 0.00015 -0.00095 -0.00026
In4 -0.00030 -0.00102 0.00128
In5 -0.00025 -0.00060 0.00227
In6 0.00003 0.00243 -0.00036
In7 0.00004 0.00033 -0.00125
In8 -0.00021 0.00143 -0.00107
In9 0.00024 -0.00157 0.00196
In10 -0.00036 0.00122 -0.00174

Cu9 moved by 0.01500 -0.00001 0.00000
Li1 -0.00009 -0.00148 -0.00139
Li2 0.00000 -0.00018 -0.00067
Li3 -0.00009 -0.00038 0.00155
Li4 -0.00005 -0.00195 0.00036
Li5 0.00014 0.00051 0.00047
Li6 0.00043 0.00004 0.00025
Li7 -0.00200 0.00074 -0.00018
Li8 0.00063 0.00084 -0.00017
Na1 0.00017 0.00034 -0.00011
Na2 -0.00013 -0.00019 0.00065
Na3 -0.00019 -0.00044 0.00029
Na4 0.00017 -0.00066 0.00110
Na5 -0.00044 0.00090 0.00037
Na6 -0.00002 0.00075 -0.00107
Na7 0.00211 0.00148 0.00211
Na8 -0.00040 0.00080 -0.00009
P1 0.00020 -0.00040 0.00094
P2 0.00003 0.00347 0.00165
P3 0.00024 0.00158 -0.00118
P4 -0.00001 0.00071 0.00107
P5 -0.00026 0.00077 -0.00004
P6 0.00048 -0.00025 -0.00123
P7 0.00022 -0.00392 -0.00106
P8 0.00055 -0.00134 -0.00080
P9 -0.00075 -0.00088 -0.00144
P10 0.06098 -0.00159 -0.00336
P11 0.00318 -0.00093 -0.00029
P12 0.00001 -0.00144 -0.00145
Cu1 -0.00007 0.00099 0.00046
Cu2 -0.00009 0.00342 0.00189
Cu3 -0.00003 0.00026 0.00020
Cu4 -0.00039 0.00003 -0.00114
Cu5 0.00124 -0.00033 -0.00034
Cu6 -0.00076 0.00014 0.00071
Cu7 0.00003 0.00160 -0.00145
Cu8 -0.00079 0.00175 -0.00004
Cu9 -0.06946 -0.00182 0.00043
Cu10 0.00015 -0.00115 0.00222
In1 0.00008 -0.00113 -0.00180
In2 -0.00022 -0.00337 -0.00057
In3 0.00023 -0.00055 -0.00014
In4 0.00004 -0.00123 0.00184
In5 -0.00026 -0.00056 0.00211
In6 -0.00026 0.00271 -0.00048
In7 -0.00225 0.00106 0.00031
In8 -0.00010 0.00160 -0.00114
In9 0.00964 -0.00119 0.00254
In10 -0.00185 0.00087 -0.00187

Cu9 moved by -0.01500 0.00001 0.00000
Li1 -0.00002 -0.00145 -0.00139
Li2 -0.00001 -0.00020 -0.00068
Li3 -0.00015 -0.00037 0.00157
Li4 -0.00020 -0.00193 0.00037
Li5 0.00011 0.00050 0.00046
Li6 0.00043 0.00003 0.00022
Li7 0.00146 0.00082 -0.00032
Li8 0.00026 0.00085 -0.00015
Na1 0.00026 0.00036 -0.00011
Na2 -0.00016 -0.00019 0.00060
Na3 -0.00031 -0.00042 0.00027
Na4 0.00017 -0.00065 0.00110
Na5 0.00087 0.00087 0.00040
Na6 -0.00003 0.00075 -0.00108
Na7 -0.00252 0.00126 0.00198
Na8 0.00017 0.00082 0.00000
P1 0.00012 -0.00034 0.00097
P2 0.00005 0.00352 0.00169
P3 0.00032 0.00161 -0.00117
P4 -0.00011 0.00067 0.00110
P5 0.00042 0.00071 -0.00018
P6 0.00033 -0.00025 -0.00122
P7 0.00019 -0.00394 -0.00108
P8 0.00019 -0.00139 -0.00079
P9 0.00109 -0.00091 -0.00140
P10 -0.06093 -0.00242 -0.00237
P11 -0.00327 -0.00028 -0.00045
P12 -0.00010 -0.00136 -0.00150
Cu1 0.00005 0.00101 0.00046
Cu2 -0.00010 0.00343 0.00189
Cu3 0.00014 0.00026 0.00019
Cu4 -0.00052 -0.00001 -0.00117
Cu5 0.00103 -0.00033 -0.00032
Cu6 -0.00082 0.00019 0.00072
Cu7 -0.00001 0.00158 -0.00145
Cu8 -0.00061 0.00177 -0.00001
Cu9 0.06916 -0.00052 0.00059
Cu10 -0.00014 -0.00123 0.00222
In1 0.00007 -0.00111 -0.00176
In2 -0.00025 -0.00337 -0.00059
In3 0.00013 -0.00070 -0.00019
In4 -0.00065 -0.00127 0.00182
In5 -0.00027 -0.00051 0.00217
In6 0.00035 0.00271 -0.00028
In7 0.00211 0.00115 0.00024
In8 -0.00037 0.00147 -0.00124
In9 -0.00913 -0.00214 0.00168
In10 0.00117 0.00095 -0.00184

Cu9 moved by -0.00015 0.01500 0.00001
Li1 -0.00006 -0.00147 -0.00141
Li2 0.00000 -0.00020 -0.00069
Li3 -0.00013 -0.00053 0.00170
Li4 -0.00012 -0.00139 0.00089
Li5 0.00012 0.00054 0.00038
Li6 0.00044 0.00023 0.00032
Li7 -0.00026 0.01539 -0.00311
Li8 0.00043 0.00092 -0.00029
Na1 0.00021 0.00027 -0.00005
Na2 -0.00014 -0.00024 0.00071
Na3 -0.00025 -0.00056 0.00027
Na4 0.00017 -0.00070 0.00105
Na5 0.00023 0.00045 0.00035
Na6 -0.00002 0.00074 -0.00108
Na7 -0.00011 0.00353 0.00491
Na8 -0.00011 0.00057 -0.00045
P1 0.00018 -0.00042 0.00120
P2 0.00003 0.00367 0.00183
P3 0.00027 0.00232 -0.00108
P4 -0.00006 0.00060 0.00099
P5 0.00011 0.00073 0.00044
P6 0.00041 -0.00056 -0.00096
P7 0.00024 -0.00394 -0.00104
P8 0.00038 -0.00168 -0.00060
P9 0.00021 -0.00113 -0.00198
P10 -0.00043 0.00360 -0.01558
P11 -0.00012 0.04178 -0.00877
P12 -0.00005 -0.00112 -0.00150
Cu1 -0.00001 0.00093 0.00063
Cu2 -0.00011 0.00338 0.00187
Cu3 0.00006 0.00019 0.00007
Cu4 -0.00047 0.00007 -0.00110
Cu5 0.00119 -0.00031 -0.00025
Cu6 -0.00079 0.00027 0.00065
Cu7 0.00000 0.00163 -0.00161
Cu8 -0.00073 0.00174 -0.00004
Cu9 -0.00010 -0.07078 0.02298
Cu10 0.00000 -0.00162 0.00281
In1 0.00008 -0.00119 -0.00172
In2 -0.00023 -0.00366 -0.00033
In3 0.00015 -0.00045 -0.00011
In4 -0.00030 -0.00025 0.00223
In5 -0.00025 -0.00113 0.00204
In6 0.00019 0.00214 -0.00093
In7 -0.00006 0.00322 0.00039
In8 -0.00028 0.00024 -0.00692
In9 0.00038 0.00292 0.00850
In10 -0.00030 0.00127 -0.00563

Cu9 moved by 0.00015 -0.01500 -0.00001
Li1 -0.00005 -0.00145 -0.00137
Li2 0.00000 -0.00018 -0.00067
Li3 -0.00011 -0.00024 0.00141
Li4 -0.00013 -0.00250 -0.00013
Li5 0.00012 0.00047 0.00054
Li6 0.00043 -0.00016 0.00013
Li7 -0.00029 -0.01295 0.00245
Li8 0.00045 0.00077 -0.00005
Na1 0.00022 0.00045 -0.00017
Na2 -0.00015 -0.00014 0.00053
Na3 -0.00025 -0.00028 0.00032
Na4 0.00017 -0.00061 0.00115
Na5 0.00020 0.00129 0.00038
Na6 -0.00002 0.00075 -0.00108
Na7 -0.00031 -0.00080 -0.00080
Na8 -0.00013 0.00104 0.00035
P1 0.00014 -0.00033 0.00073
P2 0.00005 0.00330 0.00152
P3 0.00029 0.00088 -0.00129
P4 -0.00007 0.00076 0.00117
P5 0.00005 0.00076 -0.00065
P6 0.00040 0.00003 -0.00146
P7 0.00018 -0.00392 -0.00110
P8 0.00037 -0.00106 -0.00096
P9 0.00013 -0.00073 -0.00083
P10 0.00042 -0.00948 0.01238
P11 0.00005 -0.04709 0.00974
P12 -0.00003 -0.00167 -0.00146
Cu1 -0.00001 0.00107 0.00030
Cu2 -0.00008 0.00347 0.00191
Cu3 0.00006 0.00033 0.00031
Cu4 -0.00044 -0.00006 -0.00120
Cu5 0.00108 -0.00035 -0.00041
Cu6 -0.00080 0.00006 0.00077
Cu7 0.00002 0.00155 -0.00129
Cu8 -0.00067 0.00178 -0.00001
Cu9 -0.00014 0.07397 -0.02558
Cu10 0.00000 -0.00077 0.00163
In1 0.00007 -0.00105 -0.00185
In2 -0.00024 -0.00309 -0.00082
In3 0.00022 -0.00078 -0.00021
In4 -0.00031 -0.00222 0.00143
In5 -0.00028 0.00007 0.00225
In6 -0.00010 0.00332 0.00014
In7 -0.00009 -0.00099 0.00008
In8 -0.00019 0.00279 0.00450
In9 0.00013 -0.00647 -0.00453
In10 -0.00039 0.00042 0.00180

Cu9 moved by -0.00002 -0.00003 0.01500
Li1 -0.00007 -0.00139 -0.00132
Li2 0.00000 -0.00024 -0.00063
Li3 -0.00012 -0.00044 0.00143
Li4 -0.00012 -0.00201 -0.00003
Li5 0.00013 0.00064 0.00049
Li6 0.00045 0.00013 0.00040
Li7 -0.00024 -0.00393 -0.00122
Li8 0.00043 0.00109 -0.00042
Na1 0.00022 0.00006 -0.00015
Na2 -0.00015 -0.00024 0.00086
Na3 -0.00025 -0.00061 0.00000
Na4 0.00017 -0.00072 0.00103
Na5 0.00021 0.00151 0.00796
Na6 -0.00002 0.00091 -0.00097
Na7 -0.00014 0.00437 0.00280
Na8 -0.00010 0.00055 -0.00015
P1 0.00021 -0.00011 0.00098
P2 0.00004 0.00387 0.00177
P3 0.00026 0.00203 -0.00073
P4 -0.00005 0.00099 0.00123
P5 0.00007 0.00009 0.00007
P6 0.00041 -0.00014 -0.00136
P7 0.00021 -0.00401 -0.00135
P8 0.00035 -0.00150 -0.00080
P9 0.00014 0.00079 -0.00204
P10 -0.00044 -0.01030 0.01363
P11 -0.00003 -0.01880 0.00510
P12 0.00001 -0.00131 -0.00075
Cu1 -0.00001 0.00095 0.00047
Cu2 -0.00010 0.00345 0.00185
Cu3 0.00005 0.00024 0.00019
Cu4 -0.00047 -0.00006 -0.00112
Cu5 0.00119 -0.00019 -0.00024
Cu6 -0.00082 0.00026 0.00066
Cu7 -0.00002 0.00156 -0.00148
Cu8 -0.00070 0.00187 -0.00002
Cu9 -0.00011 0.02451 -0.04359
Cu10 -0.00003 -0.00098 0.00485
In1 0.00007 -0.00135 -0.00186
In2 -0.00023 -0.00358 -0.00055
In3 0.00014 -0.00042 -0.00018
In4 -0.00033 -0.00108 0.00158
In5 -0.00025 -0.00059 0.00251
In6 0.00014 0.00247 0.00006
In7 -0.00008 0.00041 0.00282
In8 -0.00023 0.00244 0.00644
In9 0.00051 -0.00038 0.00158
In10 -0.00031 -0.00078 0.00022

Cu9 moved by 0.00002 0.00003 -0.01500
Li1 -0.00004 -0.00153 -0.00146
Li2 -0.00001 -0.00014 -0.00072
Li3 -0.00012 -0.00030 0.00167
Li4 -0.00013 -0.00186 0.00078
Li5 0.00012 0.00037 0.00043
Li6 0.00042 -0.00006 0.00007
Li7 -0.00030 0.00557 0.00076
Li8 0.00046 0.00058 0.00007
Na1 0.00021 0.00065 -0.00006
Na2 -0.00014 -0.00014 0.00038
Na3 -0.00025 -0.00024 0.00057
Na4 0.00017 -0.00059 0.00118
Na5 0.00022 0.00023 -0.00759
Na6 -0.00002 0.00059 -0.00119
Na7 -0.00028 -0.00156 0.00138
Na8 -0.00014 0.00107 0.00006
P1 0.00011 -0.00064 0.00094
P2 0.00004 0.00311 0.00156
P3 0.00030 0.00116 -0.00163
P4 -0.00007 0.00039 0.00094
P5 0.00008 0.00141 -0.00029
P6 0.00040 -0.00036 -0.00108
P7 0.00020 -0.00384 -0.00078
P8 0.00039 -0.00125 -0.00078
P9 0.00020 -0.00262 -0.00079
P10 0.00048 0.00488 -0.01676
P11 -0.00005 0.01698 -0.00574
P12 -0.00009 -0.00146 -0.00221
Cu1 -0.00001 0.00104 0.00046
Cu2 -0.00010 0.00339 0.00194
Cu3 0.00007 0.00028 0.00020
Cu4 -0.00043 0.00007 -0.00118
Cu5 0.00108 -0.00046 -0.00042
Cu6 -0.00077 0.00008 0.00078
Cu7 0.00004 0.00163 -0.00142
Cu8 -0.00070 0.00164 -0.00004
Cu9 -0.00019 -0.02441 0.04197
Cu10 0.00003 -0.00146 -0.00032
In1 0.00007 -0.00090 -0.00170
In2 -0.00024 -0.00317 -0.00059
In3 0.00023 -0.00082 -0.00014
In4 -0.00029 -0.00141 0.00208
In5 -0.00028 -0.00049 0.00179
In6 -0.00005 0.00297 -0.00083
In7 -0.00006 0.00182 -0.00228
In8 -0.00024 0.00045 -0.00817
In9 0.00000 -0.00317 0.00223
In10 -0.00037 0.00254 -0.00405

Cu10 moved by 0.01500 -0.00001 0.00000
Li1 -0.00002 -0.00146 -0.00137
Li2 0.00018 -0.00022 -0.00069
Li3 -0.00051 -0.00041 0.00162
Li4 -0.00016 -0.00197 0.00037
Li5 0.00038 0.00057 0.00048
Li6 0.00048 0.00003 0.00023
Li7 -0.00008 0.00085 -0.00028
Li8 0.01193 0.00106 -0.00052
Na1 0.00022 0.00035 -0.00013
Na2 -0.00019 -0.00019 0.00058
Na3 -0.00025 -0.00043 0.00027
Na4 0.00017 -0.00065 0.00109
Na5 0.00021 0.00088 0.00034
Na6 -0.00002 0.00076 -0.00109
Na7 -0.00026 0.00143 0.00208
Na8 0.00911 0.00206 -0.00019
P1 0.00141 0.00016 0.00128
P2 0.00003 0.00357 0.00173
P3 0.00038 0.00164 -0.00109
P4 -0.00008 0.00068 0.00112
P5 0.00009 0.00064 -0.00010
P6 0.00043 -0.00024 -0.00120
P7 0.00074 -0.00396 -0.00106
P8 0.00031 -0.00127 -0.00090
P9 0.00021 -0.00093 -0.00139
P10 0.00113 -0.00294 -0.00142
P11 -0.00161 -0.00070 -0.00007
P12 0.00879 -0.00050 0.00045
Cu1 -0.00002 0.00102 0.00045
Cu2 -0.00015 0.00338 0.00188
Cu3 0.00011 0.00025 0.00017
Cu4 -0.00037 0.00004 -0.00123
Cu5 -0.00076 -0.00072 -0.00106
Cu6 0.00018 0.00000 0.00068
Cu7 -0.00045 0.00139 -0.00136
Cu8 -0.00071 0.00176 -0.00005
Cu9 0.00001 0.00005 -0.00071
Cu10 -0.08677 -0.00167 0.00285
In1 0.00003 -0.00107 -0.00177
In2 -0.00021 -0.00341 -0.00061
In3 0.00020 -0.00062 -0.00013
In4 -0.00025 -0.00129 0.00185
In5 -0.00023 -0.00057 0.00214
In6 -0.00008 0.00276 -0.00031
In7 0.00003 0.00114 0.00022
In8 0.05932 0.00026 -0.00324
In9 -0.00139 -0.00224 0.00214
In10 -0.00152 0.00077 -0.00208

Cu10 moved by -0.01500 0.00001 0.00000
Li1 -0.00008 -0.00146 -0.00141
Li2 -0.00018 -0.00016 -0.00067
Li3 0.00027 -0.00035 0.00149
Li4 -0.00009 -0.00192 0.00036
Li5 -0.00013 0.00045 0.00044
Li6 0.00039 0.00004 0.00023
Li7 -0.00047 0.00085 -0.00020
Li8 -0.01105 0.00060 0.00071
Na1 0.00021 0.00037 -0.00009
Na2 -0.00010 -0.00018 0.00065
Na3 -0.00025 -0.00042 0.00031
Na4 0.00017 -0.00066 0.00111
Na5 0.00022 0.00087 0.00038
Na6 -0.00002 0.00075 -0.00106
Na7 -0.00016 0.00142 0.00210
Na8 -0.00934 -0.00005 0.00004
P1 -0.00109 -0.00089 0.00064
P2 0.00005 0.00342 0.00162
P3 0.00018 0.00157 -0.00125
P4 -0.00005 0.00070 0.00104
P5 0.00006 0.00086 -0.00012
P6 0.00038 -0.00027 -0.00123
P7 -0.00033 -0.00390 -0.00109
P8 0.00044 -0.00146 -0.00066
P9 0.00013 -0.00092 -0.00143
P10 -0.00110 -0.00289 -0.00153
P11 0.00152 -0.00073 -0.00049
P12 -0.00889 -0.00241 -0.00354
Cu1 0.00000 0.00097 0.00047
Cu2 -0.00004 0.00346 0.00191
Cu3 0.00001 0.00027 0.00021
Cu4 -0.00054 -0.00003 -0.00107
Cu5 0.00303 0.00008 0.00039
Cu6 -0.00176 0.00034 0.00074
Cu7 0.00046 0.00180 -0.00155
Cu8 -0.00070 0.00176 0.00000
Cu9 -0.00027 0.00005 -0.00064
Cu10 0.08676 0.00112 0.00365
In1 0.00012 -0.00117 -0.00180
In2 -0.00026 -0.00335 -0.00055
In3 0.00017 -0.00065 -0.00019
In4 -0.00036 -0.00120 0.00180
In5 -0.00030 -0.00050 0.00215
In6 0.00017 0.00269 -0.00047
In7 -0.00017 0.00107 0.00029
In8 -0.05976 0.00069 -0.00164
In9 0.00190 -0.00163 0.00163
In10 0.00084 0.00103 -0.00172

Cu10 moved by -0.00015 0.01500 0.00001
Li1 -0.00005 -0.00151 -0.00122
Li2 0.00000 0.00001 -0.00062
Li3 -0.00011 -0.00145 0.00150
Li4 -0.00012 -0.00222 0.00018
Li5 0.00011 -0.00028 0.00158
Li6 0.00046 0.00013 0.00027
Li7 -0.00027 0.00095 0.00026
Li8 0.00043 -0.00078 -0.00228
Na1 0.00022 0.00042 -0.00005
Na2 -0.00016 -0.00011 0.00066
Na3 -0.00025 -0.00041 0.00053
Na4 0.00017 -0.00077 0.00095
Na5 0.00022 0.00074 0.00039
Na6 -0.00003 0.00069 -0.00111
Na7 -0.00021 0.00141 0.00192
Na8 0.00087 0.01176 -0.00315
P1 0.00019 -0.00062 0.00094
P2 0.00006 0.00331 0.00170
P3 0.00028 0.00181 -0.00127
P4 -0.00007 0.00093 0.00070
P5 0.00005 0.00151 0.00004
P6 0.00044 -0.00043 -0.00094
P7 0.00022 -0.00356 -0.00259
P8 0.00033 -0.00172 -0.00094
P9 0.00020 -0.00112 -0.00145
P10 0.00001 -0.00344 -0.00068
P11 -0.00006 0.00150 -0.00218
P12 0.00086 0.03058 0.02747
Cu1 -0.00002 0.00114 0.00037
Cu2 -0.00008 0.00289 0.00287
Cu3 0.00006 0.00040 0.00037
Cu4 -0.00040 0.00012 -0.00097
Cu5 0.00080 0.00147 0.00064
Cu6 -0.00057 0.00061 0.00184
Cu7 0.00007 0.00205 -0.00120
Cu8 -0.00075 0.00205 0.00000
Cu9 -0.00009 -0.00038 -0.00042
Cu10 -0.00061 -0.06284 -0.03768
In1 0.00005 -0.00094 -0.00205
In2 -0.00023 -0.00364 -0.00044
In3 0.00008 0.00104 0.00003
In4 -0.00033 -0.00164 0.00159
In5 -0.00021 0.00016 0.00190
In6 0.00000 0.00302 -0.00140
In7 -0.00008 0.00174 0.00035
In8 -0.00137 0.01358 0.01803
In9 0.00022 0.00223 -0.00294
In10 -0.00035 -0.00037 -0.00151

Cu10 moved by 0.00015 -0.01500 -0.00001
Li1 -0.00005 -0.00141 -0.00157
Li2 -0.00001 -0.00040 -0.00073
Li3 -0.00013 0.00071 0.00157
Li4 -0.00013 -0.00164 0.00056
Li5 0.00014 0.00130 -0.00064
Li6 0.00041 -0.00005 0.00019
Li7 -0.00028 0.00076 -0.00073
Li8 0.00046 0.00249 0.00188
Na1 0.00022 0.00030 -0.00017
Na2 -0.00013 -0.00026 0.00057
Na3 -0.00025 -0.00043 0.00006
Na4 0.00017 -0.00054 0.00126
Na5 0.00021 0.00099 0.00034
Na6 -0.00002 0.00080 -0.00104
Na7 -0.00021 0.00143 0.00227
Na8 -0.00108 -0.00982 0.00298
P1 0.00014 -0.00010 0.00099
P2 0.00002 0.00366 0.00164
P3 0.00028 0.00139 -0.00111
P4 -0.00006 0.00044 0.00146
P5 0.00010 -0.00001 -0.00026
P6 0.00037 -0.00008 -0.00149
P7 0.00019 -0.00427 0.00046
P8 0.00041 -0.00102 -0.00063
P9 0.00014 -0.00074 -0.00138
P10 0.00002 -0.00239 -0.00225
P11 -0.00002 -0.00303 0.00149
P12 -0.00083 -0.03212 -0.02840
Cu1 0.00000 0.00086 0.00055
Cu2 -0.00011 0.00396 0.00089
Cu3 0.00005 0.00013 0.00001
Cu4 -0.00051 -0.00011 -0.00134
Cu5 0.00147 -0.00210 -0.00126
Cu6 -0.00102 -0.00026 -0.00043
Cu7 -0.00005 0.00113 -0.00171
Cu8 -0.00066 0.00147 -0.00005
Cu9 -0.00017 0.00047 -0.00091
Cu10 0.00043 0.05868 0.04088
In1 0.00010 -0.00131 -0.00152
In2 -0.00024 -0.00311 -0.00071
In3 0.00028 -0.00225 -0.00034
In4 -0.00028 -0.00085 0.00204
In5 -0.00032 -0.00119 0.00240
In6 0.00009 0.00245 0.00060
In7 -0.00007 0.00049 0.00018
In8 0.00095 -0.01054 -0.02087
In9 0.00028 -0.00607 0.00649
In10 -0.00033 0.00223 -0.00223

Cu10 moved by -0.00002 -0.00003 0.01500
Li1 -0.00005 -0.00128 -0.00127
Li2 -0.00006 -0.00029 -0.00072
Li3 -0.00012 0.00051 0.00129
Li4 -0.00012 -0.00230 0.00037
Li5 0.00010 0.00009 -0.00040
Li6 0.00042 -0.00004 0.00030
Li7 -0.00030 0.00061 -0.00063
Li8 -0.00041 -0.00080 0.00885
Na1 0.00022 0.00025 -0.00011
Na2 -0.00013 -0.00026 0.00071
Na3 -0.00025 -0.00047 0.00011
Na4 0.00017 -0.00057 0.00105
Na5 0.00021 0.00108 0.00058
Na6 -0.00003 0.00085 -0.00113
Na7 -0.00021 0.00182 0.00197
Na8 -0.00035 -0.00197 -0.00136
P1 -0.00008 -0.00022 0.00167
P2 0.00004 0.00360 0.00165
P3 0.00026 0.00157 -0.00070
P4 -0.00005 0.00061 0.00113
P5 0.00001 0.00032 -0.00012
P6 0.00040 -0.00071 -0.00128
P7 0.00024 -0.00453 0.00000
P8 0.00044 -0.00118 -0.00128
P9 0.00016 -0.00068 -0.00149
P10 -0.00005 -0.00232 -0.00401
P11 -0.00002 -0.00091 0.00118
P12 0.00232 0.02791 0.03911
Cu1 -0.00001 0.00112 0.00050
Cu2 -0.00012 0.00416 0.00146
Cu3 0.00006 0.00019 0.00014
Cu4 -0.00058 -0.00055 -0.00130
Cu5 0.00102 0.00032 0.00061
Cu6 -0.00077 -0.00058 -0.00034
Cu7 0.00022 0.00206 -0.00148
Cu8 -0.00069 0.00178 -0.00029
Cu9 -0.00013 0.00063 0.00188
Cu10 -0.00034 -0.04135 -0.08091
In1 0.00010 -0.00101 -0.00179
In2 -0.00025 -0.00348 -0.00055
In3 -0.00024 0.00154 -0.00087
In4 -0.00031 -0.00130 0.00168
In5 -0.00023 -0.00059 0.00191
In6 0.00009 0.00266 0.00014
In7 -0.00007 0.00039 0.00050
In8 -0.00065 0.02450 0.01672
In9 0.00035 -0.01092 0.01828
In10 -0.00026 -0.00021 -0.00180

Cu10 moved by 0.00002 0.00003 -0.01500
Li1 -0.00006 -0.00165 -0.00151
Li2 0.00005 -0.00009 -0.00063
Li3 -0.00012 -0.00127 0.00181
Li4 -0.00013 -0.00157 0.00037
Li5 0.00015 0.00093 0.00130
Li6 0.00045 0.00011 0.00016
Li7 -0.00025 0.00111 0.00014
Li8 0.00127 0.00247 -0.00893
Na1 0.00021 0.00046 -0.00011
Na2 -0.00016 -0.00011 0.00052
Na3 -0.00025 -0.00038 0.00047
Na4 0.00017 -0.00074 0.00116
Na5 0.00022 0.00067 0.00014
Na6 -0.00002 0.00065 -0.00103
Na7 -0.00021 0.00103 0.00222
Na8 0.00010 0.00357 0.00131
P1 0.00040 -0.00050 0.00027
P2 0.00004 0.00339 0.00170
P3 0.00029 0.00164 -0.00166
P4 -0.00008 0.00075 0.00104
P5 0.00014 0.00118 -0.00008
P6 0.00040 0.00021 -0.00116
P7 0.00017 -0.00333 -0.00215
P8 0.00031 -0.00155 -0.00029
P9 0.00018 -0.00117 -0.00134
P10 0.00007 -0.00347 0.00109
P11 -0.00007 -0.00061 -0.00182
P12 -0.00224 -0.02852 -0.04001
Cu1 -0.00002 0.00088 0.00042
Cu2 -0.00008 0.00270 0.00231
Cu3 0.00006 0.00033 0.00024
Cu4 -0.00032 0.00056 -0.00101
Cu5 0.00126 -0.00094 -0.00125
Cu6 -0.00082 0.00093 0.00174
Cu7 -0.00021 0.00113 -0.00143
Cu8 -0.00072 0.00175 0.00024
Cu9 -0.00013 -0.00055 -0.00329
Cu10 0.00023 0.03681 0.08474
In1 0.00005 -0.00124 -0.00176
In2 -0.00022 -0.00327 -0.00061
In3 0.00060 -0.00279 0.00054
In4 -0.00031 -0.00118 0.00197
In5 -0.00030 -0.00048 0.00238
In6 0.00000 0.00280 -0.00095
In7 -0.00008 0.00183 0.00002
In8 0.00019 -0.02211 -0.01932
In9 0.00013 0.00761 -0.01596
In10 -0.00042 0.00204 -0.00202

In1 moved by 0.01500 -0.00001 0.00000
Li1 -0.00004 -0.00148 -0.00140
Li2 0.01830 0.00023 -0.00151
Li3 -0.00085 -0.00042 0.00159
Li4 -0.00013 -0.00193 0.00038
Li5 0.00012 0.00048 0.00047
Li6 0.00047 -0.00004 0.00027
Li7 -0.00027 0.00084 -0.00021
Li8 0.00047 0.00078 -0.00018
Na1 -0.00005 0.00035 -0.00012
Na2 -0.00011 -0.00021 0.00067
Na3 -0.00024 -0.00043 0.00030
Na4 0.00333 -0.00077 0.00096
Na5 0.00023 0.00089 0.00036
Na6 -0.00004 0.00077 -0.00111
Na7 -0.00021 0.00144 0.00210
Na8 -0.00014 0.00080 -0.00006
P1 0.00300 -0.00039 0.00118
P2 0.00211 0.00333 0.00204
P3 0.00050 0.00154 -0.00120
P4 -0.00051 0.00070 0.00103
P5 0.00012 0.00076 -0.00017
P6 -0.00386 0.00075 -0.00147
P7 0.00032 -0.00383 -0.00098
P8 0.00042 -0.00134 -0.00076
P9 0.00024 -0.00087 -0.00146
P10 0.00005 -0.00295 -0.00153
P11 -0.00012 -0.00075 -0.00033
P12 -0.00038 -0.00129 -0.00168
Cu1 0.03100 0.00016 0.00126
Cu2 0.00001 0.00341 0.00174
Cu3 0.00011 0.00025 0.00019
Cu4 0.02363 -0.00267 -0.00288
Cu5 0.00091 -0.00053 -0.00018
Cu6 -0.00090 0.00032 0.00069
Cu7 -0.00288 0.00261 -0.00142
Cu8 -0.00066 0.00171 -0.00002
Cu9 -0.00013 0.00006 -0.00066
Cu10 -0.00005 -0.00122 0.00224
In1 -0.07421 0.00043 -0.00027
In2 0.00141 -0.00328 -0.00050
In3 -0.00073 -0.00065 -0.00032
In4 -0.00011 -0.00113 0.00195
In5 0.00073 -0.00070 0.00239
In6 -0.00043 0.00263 -0.00039
In7 -0.00008 0.00109 0.00024
In8 -0.00023 0.00153 -0.00120
In9 0.00031 -0.00188 0.00186
In10 -0.00046 0.00093 -0.00191

In1 moved by -0.01500 0.00001 0.00000
Li1 -0.00006 -0.00145 -0.00138
Li2 -0.01832 -0.00094 0.00079
Li3 0.00061 -0.00034 0.00152
Li4 -0.00012 -0.00195 0.00036
Li5 0.00012 0.00052 0.00045
Li6 0.00041 0.00010 0.00020
Li7 -0.00028 0.00086 -0.00025
Li8 0.00042 0.00091 -0.00016
Na1 0.00048 0.00036 -0.00009
Na2 -0.00018 -0.00016 0.00057
Na3 -0.00025 -0.00041 0.00028
Na4 -0.00299 -0.00044 0.00129
Na5 0.00021 0.00085 0.00037
Na6 -0.00001 0.00073 -0.00105
Na7 -0.00020 0.00142 0.00208
Na8 -0.00009 0.00082 -0.00003
P1 -0.00270 -0.00034 0.00076
P2 -0.00204 0.00361 0.00096
P3 0.00006 0.00166 -0.00115
P4 0.00038 0.00067 0.00114
P5 0.00003 0.00074 -0.00005
P6 0.00466 -0.00158 -0.00086
P7 0.00009 -0.00402 -0.00115
P8 0.00033 -0.00139 -0.00081
P9 0.00010 -0.00099 -0.00136
P10 -0.00002 -0.00289 -0.00142
P11 0.00003 -0.00071 -0.00028
P12 0.00029 -0.00149 -0.00125
Cu1 -0.03104 0.00306 -0.00155
Cu2 -0.00021 0.00343 0.00203
Cu3 0.00000 0.00027 0.00020
Cu4 -0.02449 0.00126 -0.00013
Cu5 0.00136 -0.00015 -0.00048
Cu6 -0.00070 0.00001 0.00074
Cu7 0.00293 0.00071 -0.00153
Cu8 -0.00075 0.00180 -0.00003
Cu9 -0.00013 0.00005 -0.00066
Cu10 0.00005 -0.00117 0.00219
In1 0.07437 -0.00208 -0.00182
In2 -0.00188 -0.00347 -0.00065
In3 0.00108 -0.00053 0.00001
In4 -0.00051 -0.00137 0.00174
In5 -0.00126 -0.00036 0.00182
In6 0.00052 0.00282 -0.00038
In7 -0.00006 0.00113 0.00028
In8 -0.00024 0.00153 -0.00123
In9 0.00020 -0.00195 0.00186
In10 -0.00022 0.00087 -0.00190

In1 moved by -0.00015 0.01500 0.00001
Li1 -0.00006 -0.00225 -0.00179
Li2 0.00000 -0.00213 -0.01023
Li3 -0.00009 0.00220 0.00122
Li4 -0.00013 -0.00189 0.00022
Li5 0.00016 0.00129 0.00051
Li6 0.00036 0.00047 -0.00058
Li7 -0.00025 0.00095 -0.00006
Li8 0.00044 0.00159 -0.00052
Na1 0.00024 0.00058 0.00080
Na2 -0.00018 -0.00136 -0.00108
Na3 -0.00025 -0.00067 0.00054
Na4 -0.00006 0.00454 0.00640
Na5 0.00022 0.00099 0.00021
Na6 -0.00003 0.00135 -0.00058
Na7 -0.00021 0.00150 0.00193
Na8 -0.00009 0.00089 0.00031
P1 0.00026 0.00818 -0.00379
P2 -0.00013 0.01104 0.00235
P3 0.00028 0.00154 -0.00170
P4 -0.00006 0.00040 0.00056
P5 0.00001 0.00216 0.00057
P6 0.00117 0.05566 -0.01729
P7 0.00022 -0.00628 -0.00211
P8 0.00039 -0.00194 -0.00057
P9 0.00017 -0.00008 -0.00100
P10 0.00003 -0.00350 -0.00167
P11 -0.00005 -0.00177 0.00006
P12 -0.00038 -0.00242 -0.00196
Cu1 -0.00130 0.00588 -0.01329
Cu2 -0.00007 0.00465 0.00330
Cu3 0.00006 0.00026 0.00036
Cu4 -0.00358 0.01576 0.00641
Cu5 0.00139 -0.00155 -0.00023
Cu6 -0.00075 0.00050 0.00081
Cu7 0.00199 0.03310 -0.00417
Cu8 -0.00071 0.00218 0.00052
Cu9 -0.00014 -0.00002 -0.00089
Cu10 0.00005 -0.00102 0.00233
In1 0.00203 -0.13033 0.02933
In2 -0.00025 -0.00293 -0.00009
In3 0.00017 0.00480 0.00553
In4 -0.00033 -0.00346 -0.00505
In5 -0.00026 -0.00411 0.00465
In6 0.00012 0.00193 0.00071
In7 -0.00006 0.00069 -0.00037
In8 -0.00028 0.00190 -0.00105
In9 0.00021 -0.00171 0.00141
In10 -0.00030 0.00244 -0.00099

In1 moved by 0.00015 -0.01500 -0.00001
Li1 -0.00005 -0.00068 -0.00100
Li2 0.00001 0.00194 0.00885
Li3 -0.00015 -0.00293 0.00187
Li4 -0.00012 -0.00199 0.00052
Li5 0.00009 -0.00028 0.00041
Li6 0.00051 -0.00041 0.00107
Li7 -0.00029 0.00075 -0.00040
Li8 0.00045 0.00010 0.00018
Na1 0.00019 0.00015 -0.00102
Na2 -0.00011 0.00100 0.00235
Na3 -0.00025 -0.00017 0.00005
Na4 0.00039 -0.00579 -0.00408
Na5 0.00021 0.00075 0.00052
Na6 -0.00002 0.00015 -0.00157
Na7 -0.00021 0.00135 0.00225
Na8 -0.00015 0.00073 -0.00040
P1 0.00003 -0.00893 0.00575
P2 0.00021 -0.00404 0.00079
P3 0.00028 0.00168 -0.00065
P4 -0.00007 0.00097 0.00164
P5 0.00015 -0.00066 -0.00078
P6 -0.00033 -0.05313 0.01357
P7 0.00019 -0.00155 0.00001
P8 0.00036 -0.00077 -0.00102
P9 0.00017 -0.00177 -0.00184
P10 0.00000 -0.00236 -0.00130
P11 -0.00004 0.00029 -0.00067
P12 0.00030 -0.00037 -0.00097
Cu1 0.00122 -0.00391 0.01379
Cu2 -0.00013 0.00218 0.00040
Cu3 0.00005 0.00027 0.00003
Cu4 0.00281 -0.01632 -0.00919
Cu5 0.00087 0.00086 -0.00045
Cu6 -0.00083 -0.00022 0.00061
Cu7 -0.00208 -0.03235 0.00151
Cu8 -0.00069 0.00133 -0.00058
Cu9 -0.00012 0.00012 -0.00044
Cu10 -0.00005 -0.00139 0.00211
In1 -0.00186 0.12794 -0.03069
In2 -0.00022 -0.00387 -0.00107
In3 0.00019 -0.00614 -0.00603
In4 -0.00029 0.00089 0.00868
In5 -0.00027 0.00313 -0.00037
In6 -0.00003 0.00349 -0.00148
In7 -0.00008 0.00153 0.00092
In8 -0.00019 0.00115 -0.00138
In9 0.00029 -0.00210 0.00230
In10 -0.00038 -0.00063 -0.00281

In1 moved by -0.00002 -0.00003 0.01500
Li1 -0.00008 -0.00169 0.00026
Li2 -0.00103 -0.01197 0.00669
Li3 -0.00012 -0.00179 0.00209
Li4 -0.00012 -0.00149 0.00147
Li5 0.00014 0.00031 0.00036
Li6 0.00040 0.00006 -0.00023
Li7 -0.00026 0.00067 0.00039
Li8 0.00041 0.00072 0.00011
Na1 0.00024 -0.00126 0.00336
Na2 -0.00014 -0.00382 0.00039
Na3 -0.00024 -0.00120 0.00111
Na4 0.00004 0.00585 -0.00192
Na5 0.00022 0.00212 0.00031
Na6 -0.00002 0.00222 -0.00269
Na7 -0.00021 0.00226 0.00376
Na8 -0.00011 0.00071 -0.00022
P1 0.00001 -0.00256 0.00436
P2 0.00035 0.00500 0.03805
P3 0.00033 -0.00274 -0.00415
P4 -0.00008 0.00116 -0.00443
P5 0.00005 0.00205 -0.00025
P6 0.00031 -0.02497 0.00671
P7 0.00027 -0.00245 0.00075
P8 0.00035 -0.00162 0.00017
P9 0.00017 0.00151 -0.00146
P10 0.00008 -0.00332 -0.00310
P11 -0.00003 -0.00145 -0.00153
P12 0.00026 -0.00115 -0.00135
Cu1 0.00110 -0.00791 0.01376
Cu2 -0.00011 0.00263 0.00121
Cu3 0.00006 -0.00053 -0.00007
Cu4 -0.00139 0.00893 0.00613
Cu5 0.00108 0.00054 -0.00018
Cu6 -0.00079 0.00013 0.00085
Cu7 -0.00035 -0.00097 -0.00332
Cu8 -0.00072 0.00151 -0.00022
Cu9 -0.00015 0.00012 -0.00075
Cu10 0.00002 -0.00146 0.00221
In1 0.00098 0.02872 -0.09806
In2 -0.00014 0.00346 0.00851
In3 0.00013 0.00351 0.00313
In4 -0.00038 -0.00476 0.00923
In5 -0.00025 0.00152 0.00784
In6 0.00008 0.00208 0.00018
In7 -0.00006 -0.00004 -0.00015
In8 -0.00019 0.00155 -0.00103
In9 0.00022 -0.00129 0.00200
In10 -0.00035 0.00112 -0.00029

In1 moved by 0.00002 0.00003 -0.01500
Li1 -0.00003 -0.00123 -0.00305
Li2 0.00099 0.01139 -0.00786
Li3 -0.00011 0.00102 0.00101
Li4 -0.00013 -0.00240 -0.00072
Li5 0.00011 0.00072 0.00056
Li6 0.00047 0.00002 0.00069
Li7 -0.00028 0.00103 -0.00086
Li8 0.00047 0.00098 -0.00045
Na1 0.00019 0.00198 -0.00354
Na2 -0.00015 0.00343 0.00086
Na3 -0.00025 0.00036 -0.00053
Na4 0.00030 -0.00711 0.00411
Na5 0.00022 -0.00038 0.00042
Na6 -0.00002 -0.00072 0.00054
Na7 -0.00021 0.00059 0.00043
Na8 -0.00013 0.00092 0.00014
P1 0.00030 0.00187 -0.00245
P2 -0.00023 0.00239 -0.03166
P3 0.00023 0.00595 0.00176
P4 -0.00005 0.00022 0.00667
P5 0.00010 -0.00057 0.00001
P6 0.00050 0.02488 -0.00896
P7 0.00014 -0.00540 -0.00287
P8 0.00040 -0.00112 -0.00175
P9 0.00017 -0.00338 -0.00137
P10 -0.00005 -0.00254 0.00014
P11 -0.00006 -0.00003 0.00092
P12 -0.00034 -0.00167 -0.00161
Cu1 -0.00115 0.01036 -0.01297
Cu2 -0.00009 0.00420 0.00255
Cu3 0.00006 0.00106 0.00046
Cu4 0.00049 -0.00908 -0.00834
Cu5 0.00120 -0.00119 -0.00048
Cu6 -0.00080 0.00020 0.00058
Cu7 0.00037 0.00435 0.00040
Cu8 -0.00068 0.00200 0.00017
Cu9 -0.00011 -0.00001 -0.00058
Cu10 -0.00001 -0.00093 0.00224
In1 -0.00084 -0.03202 0.09134
In2 -0.00032 -0.01029 -0.00959
In3 0.00023 -0.00483 -0.00351
In4 -0.00023 0.00233 -0.00570
In5 -0.00028 -0.00260 -0.00365
In6 0.00001 0.00336 -0.00096
In7 -0.00008 0.00227 0.00068
In8 -0.00028 0.00150 -0.00140
In9 0.00028 -0.00254 0.00172
In10 -0.00033 0.00069 -0.00352

In2 moved by 0.01500 -0.00001 0.00000
Li1 0.00061 -0.00146 -0.00138
Li2 -0.00025 -0.00018 -0.00070
Li3 -0.00011 -0.00038 0.00155
Li4 0.00395 -0.00193 0.00043
Li5 0.00012 0.00051 0.00046
Li6 0.00045 0.00003 0.00023
Li7 -0.00025 0.00085 -0.00023
Li8 0.00046 0.00086 -0.00017
Na1 0.00829 0.00042 -0.00012
Na2 0.00004 -0.00017 0.00061
Na3 -0.00018 -0.00043 0.00029
Na4 0.00304 -0.00064 0.00094
Na5 -0.00056 0.00086 0.00036
Na6 -0.00047 0.00068 -0.00101
Na7 -0.00080 0.00139 0.00203
Na8 -0.00014 0.00081 -0.00004
P1 0.00039 -0.00046 0.00088
P2 0.00124 0.00387 0.00203
P3 0.07431 0.00394 -0.00104
P4 0.00616 0.00062 0.00115
P5 0.00174 0.00074 -0.00010
P6 0.00053 -0.00029 -0.00122
P7 0.00029 -0.00394 -0.00108
P8 0.00027 -0.00136 -0.00077
P9 0.00016 -0.00094 -0.00140
P10 -0.00013 -0.00292 -0.00148
P11 0.00001 -0.00074 -0.00031
P12 0.00008 -0.00142 -0.00146
Cu1 0.00005 0.00103 0.00045
Cu2 -0.00009 0.00343 0.00190
Cu3 -0.00137 0.00027 0.00017
Cu4 -0.00005 -0.00006 -0.00119
Cu5 0.00120 -0.00025 -0.00031
Cu6 -0.00086 0.00015 0.00072
Cu7 -0.00015 0.00164 -0.00145
Cu8 -0.00064 0.00176 -0.00002
Cu9 -0.00012 0.00006 -0.00067
Cu10 0.00003 -0.00120 0.00220
In1 0.00172 -0.00112 -0.00169
In2 -0.09811 -0.00597 -0.00097
In3 0.00021 -0.00063 -0.00015
In4 -0.00031 -0.00125 0.00181
In5 -0.00017 -0.00052 0.00212
In6 -0.00025 0.00272 -0.00040
In7 -0.00007 0.00111 0.00026
In8 -0.00022 0.00153 -0.00121
In9 0.00028 -0.00192 0.00187
In10 -0.00038 0.00091 -0.00190

In2 moved by -0.01500 0.00001 0.00000
Li1 -0.00072 -0.00146 -0.00140
Li2 0.00024 -0.00023 -0.00067
Li3 -0.00012 -0.00039 0.00156
Li4 -0.00420 -0.00192 0.00049
Li5 0.00012 0.00050 0.00046
Li6 0.00042 0.00003 0.00023
Li7 -0.00030 0.00085 -0.00023
Li8 0.00043 0.00083 -0.00016
Na1 -0.00786 -0.00003 -0.00005
Na2 -0.00033 -0.00021 0.00063
Na3 -0.00032 -0.00042 0.00029
Na4 -0.00270 -0.00065 0.00115
Na5 0.00099 0.00087 0.00037
Na6 0.00042 0.00078 -0.00109
Na7 0.00038 0.00142 0.00209
Na8 -0.00010 0.00081 -0.00005
P1 -0.00008 -0.00028 0.00104
P2 -0.00115 0.00349 0.00167
P3 -0.07374 0.00318 -0.00111
P4 -0.00629 0.00095 0.00075
P5 -0.00158 0.00075 -0.00011
P6 0.00028 -0.00022 -0.00121
P7 0.00012 -0.00392 -0.00104
P8 0.00048 -0.00138 -0.00080
P9 0.00018 -0.00091 -0.00142
P10 0.00015 -0.00292 -0.00147
P11 -0.00010 -0.00074 -0.00031
P12 -0.00017 -0.00138 -0.00150
Cu1 -0.00007 0.00097 0.00048
Cu2 -0.00010 0.00342 0.00188
Cu3 0.00148 0.00022 0.00023
Cu4 -0.00086 0.00007 -0.00112
Cu5 0.00107 -0.00041 -0.00035
Cu6 -0.00073 0.00019 0.00071
Cu7 0.00017 0.00155 -0.00146
Cu8 -0.00076 0.00175 -0.00002
Cu9 -0.00015 0.00005 -0.00067
Cu10 -0.00002 -0.00120 0.00224
In1 -0.00157 -0.00113 -0.00187
In2 0.09763 -0.00479 -0.00058
In3 0.00015 -0.00061 -0.00017
In4 -0.00031 -0.00123 0.00184
In5 -0.00036 -0.00055 0.00217
In6 0.00033 0.00272 -0.00038
In7 -0.00007 0.00111 0.00026
In8 -0.00024 0.00153 -0.00122
In9 0.00022 -0.00192 0.00185
In10 -0.00030 0.00089 -0.00190

In2 moved by -0.00015 0.01500 0.00001
Li1 -0.00005 -0.00072 -0.00203
Li2 0.00002 0.00238 -0.00026
Li3 -0.00012 -0.00109 0.00133
Li4 -0.00017 -0.00764 0.00674
Li5 0.00014 0.00075 0.00032
Li6 0.00041 0.00031 0.00034
Li7 -0.00028 0.00122 -0.00008
Li8 0.00043 0.00122 -0.00013
Na1 0.00033 0.01323 -0.00192
Na2 -0.00015 0.00096 0.00090
Na3 -0.00026 0.00042 0.00010
Na4 0.00016 -0.00556 -0.00349
Na5 0.00025 0.00502 0.00070
Na6 -0.00007 0.01128 -0.01011
Na7 -0.00024 0.00992 0.01358
Na8 -0.00014 0.00127 -0.00014
P1 0.00002 -0.00061 0.00032
P2 0.00017 0.04007 0.02442
P3 -0.00007 0.07380 0.00092
P4 -0.00026 0.02066 -0.01848
P5 0.00008 -0.00103 -0.00147
P6 0.00038 -0.00044 -0.00235
P7 0.00022 -0.00508 0.00143
P8 0.00037 -0.00264 0.00010
P9 0.00020 -0.00240 -0.00164
P10 0.00002 -0.00483 -0.00354
P11 -0.00005 -0.00139 -0.00302
P12 -0.00006 -0.00249 -0.00132
Cu1 0.00001 0.00077 0.00007
Cu2 -0.00010 0.00299 0.00255
Cu3 0.00007 0.00421 0.00007
Cu4 -0.00046 -0.00047 -0.00263
Cu5 0.00109 -0.00043 -0.00031
Cu6 -0.00072 0.00018 0.00043
Cu7 0.00015 0.00135 -0.00131
Cu8 -0.00071 0.00180 0.00013
Cu9 -0.00013 -0.00023 -0.00087
Cu10 -0.00003 -0.00146 0.00211
In1 0.00015 -0.00068 0.00508
In2 0.00015 -0.15813 -0.01066
In3 0.00015 -0.00009 -0.00036
In4 -0.00032 -0.00090 0.00226
In5 -0.00028 -0.00081 0.00238
In6 0.00008 0.00295 -0.00041
In7 -0.00009 0.00184 0.00046
In8 -0.00021 0.00207 -0.00132
In9 0.00023 -0.00134 0.00251
In10 -0.00032 -0.00021 -0.00143

In2 moved by 0.00015 -0.01500 -0.00001
Li1 -0.00006 -0.00221 -0.00075
Li2 -0.00003 -0.00281 -0.00113
Li3 -0.00012 0.00033 0.00178
Li4 -0.00008 0.00375 -0.00608
Li5 0.00011 0.00027 0.00059
Li6 0.00046 -0.00025 0.00012
Li7 -0.00027 0.00048 -0.00039
Li8 0.00046 0.00048 -0.00021
Na1 0.00009 -0.01280 0.00176
Na2 -0.00014 -0.00136 0.00033
Na3 -0.00024 -0.00127 0.00049
Na4 0.00018 0.00425 0.00575
Na5 0.00018 -0.00329 0.00003
Na6 0.00003 -0.00961 0.00782
Na7 -0.00017 -0.00693 -0.00924
Na8 -0.00010 0.00034 0.00006
P1 0.00029 -0.00013 0.00160
P2 -0.00011 -0.03421 -0.02268
P3 0.00056 -0.06906 -0.00312
P4 0.00014 -0.01951 0.02141
P5 0.00007 0.00252 0.00126
P6 0.00043 -0.00006 -0.00007
P7 0.00019 -0.00278 -0.00356
P8 0.00037 -0.00009 -0.00167
P9 0.00014 0.00057 -0.00118
P10 0.00001 -0.00100 0.00059
P11 -0.00004 -0.00010 0.00239
P12 -0.00002 -0.00031 -0.00164
Cu1 -0.00003 0.00123 0.00086
Cu2 -0.00010 0.00386 0.00124
Cu3 0.00005 -0.00368 0.00033
Cu4 -0.00044 0.00047 0.00032
Cu5 0.00118 -0.00023 -0.00035
Cu6 -0.00086 0.00016 0.00100
Cu7 -0.00013 0.00184 -0.00160
Cu8 -0.00069 0.00171 -0.00018
Cu9 -0.00013 0.00034 -0.00046
Cu10 0.00004 -0.00093 0.00233
In1 0.00000 -0.00161 -0.00868
In2 -0.00053 0.15135 0.01017
In3 0.00021 -0.00116 0.00004
In4 -0.00030 -0.00159 0.00139
In5 -0.00025 -0.00026 0.00191
In6 0.00001 0.00249 -0.00037
In7 -0.00005 0.00037 0.00005
In8 -0.00026 0.00098 -0.00110
In9 0.00027 -0.00250 0.00121
In10 -0.00036 0.00202 -0.00237

In2 moved by -0.00002 -0.00003 0.01500
Li1 -0.00007 -0.00165 0.00212
Li2 0.00006 0.00144 0.00247
Li3 -0.00012 -0.00069 0.00160
Li4 -0.00015 0.00319 0.00846
Li5 0.00010 0.00059 0.00035
Li6 0.00044 0.00044 -0.00009
Li7 -0.00028 0.00063 -0.00032
Li8 0.00045 0.00110 -0.00021
Na1 0.00018 -0.00176 -0.00927
Na2 -0.00017 0.00230 -0.00048
Na3 -0.00023 -0.00315 -0.00023
Na4 0.00003 -0.00450 0.00986
Na5 0.00022 0.00079 0.00125
Na6 -0.00002 -0.00427 0.00003
Na7 -0.00023 0.00885 0.00514
Na8 -0.00010 0.00049 0.00025
P1 0.00004 -0.00202 -0.00152
P2 0.00023 0.02670 0.02673
P3 0.00024 0.00411 0.00941
P4 0.00003 -0.01844 0.03502
P5 0.00008 0.00260 -0.00374
P6 0.00043 -0.00026 -0.00357
P7 0.00020 -0.00362 -0.00038
P8 0.00037 -0.00173 -0.00052
P9 0.00016 -0.00065 -0.00042
P10 0.00003 -0.00296 -0.00146
P11 -0.00003 -0.00183 -0.00142
P12 -0.00035 -0.00152 -0.00264
Cu1 0.00000 0.00095 -0.00001
Cu2 -0.00009 0.00363 0.00134
Cu3 0.00006 -0.00034 0.00233
Cu4 -0.00054 -0.00070 -0.00226
Cu5 0.00119 -0.00037 -0.00019
Cu6 -0.00062 0.00062 0.00067
Cu7 0.00017 0.00124 -0.00169
Cu8 -0.00070 0.00173 0.00000
Cu9 -0.00012 0.00030 -0.00065
Cu10 -0.00003 -0.00107 0.00225
In1 0.00015 -0.00067 0.00726
In2 -0.00028 -0.01158 -0.09277
In3 0.00017 -0.00029 0.00100
In4 -0.00033 -0.00089 0.00211
In5 -0.00024 0.00044 0.00435
In6 0.00000 0.00101 -0.00053
In7 -0.00007 0.00117 0.00095
In8 -0.00021 0.00124 -0.00072
In9 0.00029 -0.00205 0.00129
In10 -0.00035 0.00145 -0.00116

In2 moved by 0.00002 0.00003 -0.01500
Li1 -0.00003 -0.00129 -0.00488
Li2 -0.00006 -0.00186 -0.00389
Li3 -0.00012 -0.00007 0.00151
Li4 -0.00010 -0.00704 -0.00753
Li5 0.00015 0.00042 0.00057
Li6 0.00043 -0.00037 0.00054
Li7 -0.00027 0.00107 -0.00015
Li8 0.00044 0.00059 -0.00013
Na1 0.00025 0.00258 0.00903
Na2 -0.00012 -0.00270 0.00170
Na3 -0.00027 0.00229 0.00083
Na4 0.00031 0.00322 -0.00784
Na5 0.00021 0.00096 -0.00053
Na6 -0.00002 0.00584 -0.00220
Na7 -0.00018 -0.00584 -0.00090
Na8 -0.00014 0.00113 -0.00033
P1 0.00027 0.00129 0.00344
P2 -0.00016 -0.02119 -0.02462
P3 0.00031 -0.00171 -0.01188
P4 -0.00014 0.01836 -0.03085
P5 0.00008 -0.00112 0.00350
P6 0.00037 -0.00024 0.00115
P7 0.00021 -0.00424 -0.00174
P8 0.00038 -0.00100 -0.00104
P9 0.00018 -0.00117 -0.00240
P10 0.00000 -0.00288 -0.00150
P11 -0.00006 0.00033 0.00078
P12 0.00027 -0.00129 -0.00031
Cu1 -0.00003 0.00105 0.00095
Cu2 -0.00010 0.00321 0.00245
Cu3 0.00006 0.00086 -0.00187
Cu4 -0.00037 0.00070 -0.00005
Cu5 0.00108 -0.00030 -0.00047
Cu6 -0.00097 -0.00028 0.00076
Cu7 -0.00015 0.00194 -0.00122
Cu8 -0.00070 0.00178 -0.00004
Cu9 -0.00014 -0.00020 -0.00069
Cu10 0.00003 -0.00133 0.00219
In1 0.00000 -0.00164 -0.01081
In2 -0.00019 0.00837 0.09088
In3 0.00019 -0.00094 -0.00132
In4 -0.00029 -0.00161 0.00154
In5 -0.00029 -0.00150 -0.00005
In6 0.00009 0.00443 -0.00025
In7 -0.00007 0.00104 -0.00043
In8 -0.00026 0.00182 -0.00170
In9 0.00021 -0.00179 0.00243
In10 -0.00033 0.00034 -0.00263

In3 moved by 0.01500 -0.00001 0.00000
Li1 -0.00006 -0.00149 -0.00138
Li2 -0.00002 -0.00023 -0.00061
Li3 -0.00014 -0.00039 0.00157
Li4 -0.00013 -0.00196 0.00036
Li5 0.00062 0.00032 0.00083
Li6 0.00050 0.00006 0.00028
Li7 -0.00021 0.00093 -0.00018
Li8 -0.00026 0.00095 -0.00018
Na1 0.00021 0.00035 -0.00011
Na2 -0.00011 -0.00021 0.00055
Na3 -0.00026 -0.00047 0.00032
Na4 0.00016 -0.00066 0.00110
Na5 0.00022 0.00087 0.00036
Na6 -0.00003 0.00076 -0.00107
Na7 -0.00021 0.00143 0.00208
Na8 0.00893 0.00281 0.00070
P1 0.00222 -0.00050 0.00063
P2 0.00004 0.00353 0.00165
P3 0.00027 0.00164 -0.00117
P4 0.00018 0.00070 0.00105
P5 0.00212 0.00080 0.00003
P6 0.00024 -0.00035 -0.00119
P7 0.00041 -0.00384 -0.00122
P8 0.00032 -0.00134 -0.00104
P9 0.00015 -0.00095 -0.00137
P10 -0.00022 -0.00302 -0.00149
P11 0.00004 -0.00070 -0.00017
P12 0.00170 0.00048 -0.00128
Cu1 0.00001 0.00101 0.00042
Cu2 -0.00008 0.00350 0.00188
Cu3 0.00028 0.00029 0.00021
Cu4 0.01730 0.00522 0.00517
Cu5 0.00346 0.00125 -0.00115
Cu6 -0.00062 -0.00007 0.00097
Cu7 -0.00235 0.00131 -0.00413
Cu8 -0.00064 0.00181 0.00001
Cu9 -0.00008 0.00002 -0.00071
Cu10 0.00002 -0.00129 0.00181
In1 -0.00083 -0.00116 -0.00185
In2 -0.00020 -0.00340 -0.00058
In3 -0.04299 -0.01265 -0.00260
In4 -0.00040 -0.00140 0.00185
In5 0.01119 0.00163 0.00125
In6 -0.00019 0.00269 -0.00053
In7 -0.00010 0.00119 0.00029
In8 -0.00027 0.00144 -0.00123
In9 -0.00003 -0.00176 0.00176
In10 -0.00019 0.00087 -0.00188

In3 moved by -0.01500 0.00001 0.00000
Li1 -0.00005 -0.00143 -0.00140
Li2 0.00001 -0.00015 -0.00073
Li3 -0.00010 -0.00037 0.00154
Li4 -0.00012 -0.00192 0.00038
Li5 -0.00037 0.00069 0.00008
Li6 0.00037 0.00001 0.00019
Li7 -0.00034 0.00077 -0.00028
Li8 0.00114 0.00072 -0.00015
Na1 0.00022 0.00037 -0.00010
Na2 -0.00018 -0.00017 0.00068
Na3 -0.00023 -0.00038 0.00026
Na4 0.00018 -0.00065 0.00110
Na5 0.00021 0.00087 0.00036
Na6 -0.00001 0.00075 -0.00109
Na7 -0.00021 0.00142 0.00210
Na8 -0.00915 -0.00152 -0.00095
P1 -0.00191 -0.00026 0.00132
P2 0.00005 0.00344 0.00169
P3 0.00029 0.00155 -0.00118
P4 -0.00030 0.00067 0.00111
P5 -0.00196 0.00072 -0.00027
P6 0.00056 -0.00019 -0.00124
P7 0.00001 -0.00403 -0.00093
P8 0.00042 -0.00139 -0.00053
P9 0.00019 -0.00090 -0.00146
P10 0.00024 -0.00283 -0.00147
P11 -0.00012 -0.00078 -0.00044
P12 -0.00176 -0.00325 -0.00164
Cu1 -0.00003 0.00102 0.00050
Cu2 -0.00012 0.00336 0.00192
Cu3 -0.00017 0.00024 0.00018
Cu4 -0.01801 -0.00441 -0.00652
Cu5 -0.00127 -0.00201 0.00052
Cu6 -0.00098 0.00041 0.00046
Cu7 0.00240 0.00188 0.00109
Cu8 -0.00076 0.00171 -0.00005
Cu9 -0.00018 0.00009 -0.00062
Cu10 -0.00001 -0.00109 0.00265
In1 0.00098 -0.00112 -0.00174
In2 -0.00027 -0.00334 -0.00057
In3 0.04316 0.01052 0.00151
In4 -0.00022 -0.00112 0.00181
In5 -0.01171 -0.00212 0.00278
In6 0.00029 0.00276 0.00004
In7 -0.00005 0.00102 0.00023
In8 -0.00020 0.00161 -0.00119
In9 0.00053 -0.00207 0.00196
In10 -0.00049 0.00094 -0.00192

In3 moved by -0.00015 0.01500 0.00001
Li1 -0.00001 -0.00168 -0.00201
Li2 -0.00002 0.00029 -0.00049
Li3 -0.00010 -0.00020 0.00173
Li4 -0.00012 -0.00176 0.00033
Li5 0.00019 0.00155 -0.00166
Li6 0.00046 -0.00059 0.00029
Li7 -0.00035 0.00024 -0.00077
Li8 0.00034 0.00292 0.00024
Na1 0.00022 0.00049 -0.00006
Na2 -0.00010 0.00003 0.00074
Na3 -0.00023 0.00022 0.00022
Na4 0.00017 -0.00047 0.00110
Na5 0.00021 0.00080 0.00017
Na6 -0.00002 0.00067 -0.00125
Na7 -0.00021 0.00121 0.00209
Na8 0.00216 0.01083 0.00919
P1 0.00017 -0.00043 -0.00140
P2 0.00002 0.00247 0.00122
P3 0.00027 0.00151 -0.00125
P4 -0.00010 0.00090 0.00040
P5 -0.00020 0.00331 -0.00445
P6 0.00035 0.00118 -0.00147
P7 0.00032 -0.00536 -0.00001
P8 0.00028 -0.00072 -0.00046
P9 0.00017 -0.00070 -0.00133
P10 -0.00014 -0.00217 -0.00121
P11 -0.00004 -0.00206 -0.00183
P12 -0.00159 0.00981 -0.00349
Cu1 0.00000 0.00224 0.00202
Cu2 -0.00015 0.00310 0.00205
Cu3 0.00003 0.00008 0.00016
Cu4 0.00480 0.00985 0.01016
Cu5 0.00463 -0.00103 -0.00373
Cu6 -0.00069 -0.00073 -0.00115
Cu7 0.00011 -0.00233 0.00005
Cu8 -0.00070 0.00144 0.00030
Cu9 -0.00005 0.00021 -0.00047
Cu10 0.00002 0.00043 0.00440
In1 0.00003 0.00437 0.00245
In2 -0.00024 -0.00284 -0.00026
In3 -0.01102 -0.05479 -0.01290
In4 -0.00027 -0.00120 0.00252
In5 0.00158 0.01370 -0.00843
In6 0.00008 0.00473 0.00736
In7 -0.00008 0.00057 -0.00027
In8 -0.00025 0.00173 -0.00058
In9 0.00038 -0.00355 0.00408
In10 -0.00030 0.00176 -0.00235

In3 moved by 0.00015 -0.01500 -0.00001
Li1 -0.00009 -0.00124 -0.00076
Li2 0.00001 -0.00066 -0.00086
Li3 -0.00014 -0.00057 0.00138
Li4 -0.00013 -0.00212 0.00041
Li5 0.00006 -0.00054 0.00257
Li6 0.00041 0.00066 0.00016
Li7 -0.00020 0.00146 0.00030
Li8 0.00054 -0.00126 -0.00057
Na1 0.00021 0.00023 -0.00015
Na2 -0.00019 -0.00040 0.00050
Na3 -0.00026 -0.00107 0.00036
Na4 0.00017 -0.00084 0.00111
Na5 0.00022 0.00094 0.00055
Na6 -0.00002 0.00083 -0.00090
Na7 -0.00020 0.00165 0.00209
Na8 -0.00247 -0.00940 -0.00948
P1 0.00015 -0.00032 0.00328
P2 0.00006 0.00451 0.00213
P3 0.00029 0.00170 -0.00110
P4 -0.00003 0.00047 0.00177
P5 0.00036 -0.00184 0.00423
P6 0.00046 -0.00169 -0.00094
P7 0.00010 -0.00249 -0.00212
P8 0.00046 -0.00203 -0.00111
P9 0.00017 -0.00115 -0.00150
P10 0.00017 -0.00369 -0.00177
P11 -0.00004 0.00060 0.00122
P12 0.00161 -0.01378 0.00090
Cu1 -0.00002 -0.00019 -0.00109
Cu2 -0.00005 0.00373 0.00173
Cu3 0.00009 0.00045 0.00022
Cu4 -0.00558 -0.00976 -0.01207
Cu5 -0.00251 0.00033 0.00323
Cu6 -0.00089 0.00109 0.00260
Cu7 -0.00007 0.00548 -0.00318
Cu8 -0.00070 0.00208 -0.00035
Cu9 -0.00021 -0.00012 -0.00086
Cu10 -0.00001 -0.00286 0.00005
In1 0.00012 -0.00657 -0.00593
In2 -0.00023 -0.00391 -0.00091
In3 0.01130 0.05441 0.01214
In4 -0.00035 -0.00129 0.00112
In5 -0.00206 -0.01431 0.01241
In6 0.00002 0.00079 -0.00791
In7 -0.00006 0.00165 0.00079
In8 -0.00022 0.00132 -0.00184
In9 0.00013 -0.00029 -0.00039
In10 -0.00038 0.00003 -0.00145

In3 moved by -0.00002 -0.00003 0.01500
Li1 -0.00006 -0.00213 -0.00133
Li2 0.00009 0.00075 -0.00035
Li3 -0.00014 -0.00028 0.00135
Li4 -0.00013 -0.00236 0.00028
Li5 0.00019 0.00052 0.00062
Li6 0.00045 -0.00042 0.00079
Li7 -0.00032 0.00067 -0.00045
Li8 0.00050 0.00002 0.00016
Na1 0.00021 0.00049 0.00015
Na2 -0.00011 -0.00020 0.00199
Na3 -0.00023 -0.00002 0.00058
Na4 0.00017 -0.00070 0.00109
Na5 0.00022 0.00084 0.00044
Na6 -0.00003 0.00072 -0.00103
Na7 -0.00021 0.00148 0.00198
Na8 0.00077 0.01018 0.00097
P1 -0.00039 -0.00285 0.01096
P2 -0.00003 0.00233 0.00095
P3 0.00028 0.00175 -0.00153
P4 -0.00009 0.00114 0.00028
P5 0.00005 0.00087 0.00296
P6 0.00030 -0.00110 -0.00120
P7 0.00020 -0.00418 -0.00131
P8 0.00030 -0.00085 -0.00071
P9 0.00019 -0.00093 -0.00198
P10 0.00001 -0.00317 -0.00248
P11 -0.00007 0.00028 0.00033
P12 0.00200 -0.01134 0.00449
Cu1 -0.00007 0.00137 0.00155
Cu2 -0.00011 0.00358 0.00190
Cu3 0.00005 0.00099 0.00025
Cu4 0.00553 0.01077 0.01117
Cu5 -0.00111 -0.00428 0.00352
Cu6 -0.00021 -0.00134 0.00233
Cu7 -0.00418 0.00668 0.04101
Cu8 -0.00065 0.00177 0.00006
Cu9 -0.00011 0.00010 -0.00069
Cu10 0.00003 -0.00101 0.00151
In1 -0.00009 0.00472 0.00156
In2 -0.00022 -0.00358 0.00058
In3 -0.00169 -0.01289 -0.13356
In4 -0.00020 -0.00122 0.00087
In5 -0.00082 -0.01024 -0.00057
In6 0.00006 0.01226 0.05037
In7 -0.00008 0.00084 0.00045
In8 -0.00019 0.00174 -0.00133
In9 0.00025 -0.00184 0.00254
In10 -0.00034 0.00010 -0.00157

In3 moved by 0.00002 0.00003 -0.01500
Li1 -0.00005 -0.00078 -0.00145
Li2 -0.00009 -0.00110 -0.00099
Li3 -0.00010 -0.00048 0.00175
Li4 -0.00012 -0.00151 0.00047
Li5 0.00006 0.00049 0.00029
Li6 0.00042 0.00047 -0.00032
Li7 -0.00023 0.00103 0.00000
Li8 0.00038 0.00167 -0.00050
Na1 0.00022 0.00023 -0.00036
Na2 -0.00018 -0.00017 -0.00072
Na3 -0.00026 -0.00083 0.00000
Na4 0.00018 -0.00061 0.00111
Na5 0.00021 0.00089 0.00030
Na6 -0.00002 0.00078 -0.00112
Na7 -0.00021 0.00138 0.00220
Na8 -0.00102 -0.00861 -0.00099
P1 0.00068 0.00207 -0.00900
P2 0.00012 0.00464 0.00238
P3 0.00028 0.00145 -0.00083
P4 -0.00003 0.00022 0.00189
P5 0.00010 0.00063 -0.00335
P6 0.00050 0.00057 -0.00120
P7 0.00021 -0.00367 -0.00083
P8 0.00044 -0.00187 -0.00087
P9 0.00015 -0.00091 -0.00088
P10 0.00002 -0.00269 -0.00052
P11 -0.00001 -0.00176 -0.00094
P12 -0.00206 0.00839 -0.00751
Cu1 0.00005 0.00061 -0.00064
Cu2 -0.00009 0.00326 0.00189
Cu3 0.00007 -0.00046 0.00015
Cu4 -0.00621 -0.01029 -0.01315
Cu5 0.00328 0.00341 -0.00408
Cu6 -0.00138 0.00166 -0.00090
Cu7 0.00396 -0.00320 -0.04096
Cu8 -0.00076 0.00174 -0.00011
Cu9 -0.00016 0.00000 -0.00065
Cu10 -0.00003 -0.00138 0.00294
In1 0.00024 -0.00680 -0.00508
In2 -0.00025 -0.00317 -0.00174
In3 0.00218 0.01172 0.13242
In4 -0.00042 -0.00131 0.00277
In5 0.00029 0.00916 0.00499
In6 0.00004 -0.00723 -0.05375
In7 -0.00006 0.00137 0.00009
In8 -0.00028 0.00131 -0.00109
In9 0.00025 -0.00200 0.00115
In10 -0.00034 0.00172 -0.00222

In4 moved by 0.01500 -0.00001 0.00000
Li1 -0.00111 -0.00156 -0.00147
Li2 0.00001 -0.00018 -0.00069
Li3 0.00072 -0.00038 0.00157
Li4 -0.00013 -0.00194 0.00036
Li5 0.00012 0.00052 0.00045
Li6 0.00046 0.00005 0.00021
Li7 -0.00037 0.00086 -0.00026
Li8 0.00048 0.00084 -0.00016
Na1 0.00023 0.00036 -0.00012
Na2 -0.00016 -0.00019 0.00061
Na3 -0.00029 -0.00043 0.00029
Na4 -0.00024 -0.00066 0.00110
Na5 0.00021 0.00087 0.00036
Na6 -0.00001 0.00074 -0.00108
Na7 -0.00032 0.00142 0.00208
Na8 -0.00012 0.00079 -0.00003
P1 0.00058 -0.00043 0.00104
P2 -0.00005 0.00348 0.00172
P3 0.00026 0.00161 -0.00117
P4 -0.00016 0.00069 0.00111
P5 0.00152 0.00074 -0.00008
P6 -0.00213 -0.00039 -0.00170
P7 0.00083 -0.00389 -0.00108
P8 0.00042 -0.00137 -0.00077
P9 0.00028 -0.00094 -0.00140
P10 0.00058 -0.00291 -0.00147
P11 0.00245 -0.00070 -0.00025
P12 0.00011 -0.00145 -0.00142
Cu1 0.01058 0.00089 0.00137
Cu2 0.00041 0.00332 0.00188
Cu3 0.00004 0.00025 0.00017
Cu4 -0.00052 -0.00004 -0.00111
Cu5 0.00116 -0.00021 -0.00041
Cu6 -0.00072 0.00016 0.00067
Cu7 -0.00011 0.00159 -0.00143
Cu8 -0.00064 0.00175 -0.00004
Cu9 0.00021 0.00006 -0.00068
Cu10 0.00006 -0.00122 0.00222
In1 0.00027 -0.00112 -0.00186
In2 -0.00023 -0.00339 -0.00060
In3 0.00009 -0.00056 -0.00007
In4 -0.03485 -0.00072 0.00143
In5 0.02034 -0.00068 0.00216
In6 0.00001 0.00275 -0.00039
In7 0.00015 0.00112 0.00025
In8 -0.00007 0.00156 -0.00122
In9 0.00033 -0.00194 0.00185
In10 -0.00072 0.00090 -0.00196

In4 moved by -0.01500 0.00001 0.00000
Li1 0.00101 -0.00132 -0.00127
Li2 -0.00002 -0.00020 -0.00066
Li3 -0.00095 -0.00036 0.00156
Li4 -0.00012 -0.00193 0.00038
Li5 0.00013 0.00049 0.00047
Li6 0.00041 0.00002 0.00025
Li7 -0.00018 0.00083 -0.00021
Li8 0.00040 0.00085 -0.00018
Na1 0.00020 0.00036 -0.00010
Na2 -0.00013 -0.00019 0.00063
Na3 -0.00021 -0.00042 0.00028
Na4 0.00058 -0.00064 0.00110
Na5 0.00022 0.00087 0.00037
Na6 -0.00004 0.00075 -0.00108
Na7 -0.00010 0.00143 0.00209
Na8 -0.00012 0.00083 -0.00005
P1 -0.00026 -0.00033 0.00087
P2 0.00013 0.00348 0.00165
P3 0.00030 0.00159 -0.00118
P4 0.00003 0.00068 0.00105
P5 -0.00136 0.00076 -0.00013
P6 0.00294 -0.00023 -0.00097
P7 -0.00042 -0.00395 -0.00105
P8 0.00032 -0.00136 -0.00079
P9 0.00006 -0.00091 -0.00142
P10 -0.00055 -0.00294 -0.00148
P11 -0.00254 -0.00077 -0.00039
P12 -0.00019 -0.00136 -0.00153
Cu1 -0.01059 0.00111 0.00008
Cu2 -0.00061 0.00349 0.00190
Cu3 0.00007 0.00028 0.00022
Cu4 -0.00038 0.00005 -0.00120
Cu5 0.00110 -0.00045 -0.00024
Cu6 -0.00087 0.00018 0.00076
Cu7 0.00012 0.00160 -0.00148
Cu8 -0.00077 0.00177 -0.00002
Cu9 -0.00048 0.00004 -0.00065
Cu10 -0.00005 -0.00117 0.00222
In1 -0.00012 -0.00108 -0.00172
In2 -0.00024 -0.00337 -0.00056
In3 0.00027 -0.00064 -0.00029
In4 0.03424 -0.00016 0.00165
In5 -0.02087 -0.00163 0.00216
In6 0.00008 0.00266 -0.00037
In7 -0.00029 0.00110 0.00027
In8 -0.00040 0.00150 -0.00119
In9 0.00017 -0.00189 0.00186
In10 0.00004 0.00059 -0.00161

In4 moved by -0.00015 0.01500 0.00001
Li1 -0.00020 0.00117 0.00573
Li2 -0.00001 -0.00031 -0.00085
Li3 -0.00010 0.00210 0.00426
Li4 -0.00012 -0.00211 -0.00002
Li5 0.00013 0.00008 0.00038
Li6 0.00053 -0.00029 0.00028
Li7 -0.00029 0.00060 0.00007
Li8 0.00042 0.00074 -0.00003
Na1 0.00022 0.00038 0.00012
Na2 -0.00015 -0.00045 0.00057
Na3 -0.00025 -0.00048 0.00040
Na4 0.00017 -0.00004 0.00137
Na5 0.00021 0.00103 0.00018
Na6 -0.00003 0.00098 -0.00133
Na7 -0.00020 0.00140 0.00168
Na8 -0.00014 0.00071 -0.00027
P1 0.00034 0.00018 0.00032
P2 -0.00003 0.00485 0.00051
P3 0.00028 0.00149 -0.00112
P4 -0.00006 0.00088 0.00112
P5 0.00005 0.00320 0.00043
P6 0.00031 0.00992 0.01876
P7 0.00017 -0.00320 -0.00099
P8 0.00044 -0.00099 -0.00045
P9 0.00016 -0.00052 -0.00131
P10 0.00003 -0.00359 -0.00192
P11 -0.00009 -0.00446 0.00200
P12 0.00002 -0.00122 -0.00155
Cu1 -0.00026 -0.00051 -0.00340
Cu2 -0.00009 0.00313 0.00307
Cu3 0.00006 0.00027 0.00040
Cu4 -0.00049 0.00188 -0.00244
Cu5 0.00114 -0.00033 -0.00055
Cu6 -0.00095 0.00049 0.00056
Cu7 -0.00005 0.00173 -0.00139
Cu8 -0.00072 0.00212 -0.00025
Cu9 -0.00012 0.00103 -0.00050
Cu10 -0.00004 -0.00157 0.00216
In1 0.00019 -0.00328 -0.00532
In2 -0.00024 -0.00303 -0.00022
In3 0.00004 -0.00057 -0.00013
In4 -0.00030 -0.09857 0.00812
In5 -0.00009 0.03076 0.00184
In6 0.00005 0.00272 0.00016
In7 -0.00006 0.00061 -0.00016
In8 -0.00014 0.00242 -0.00031
In9 0.00030 -0.00152 0.00247
In10 -0.00006 0.05021 -0.03245

In4 moved by 0.00015 -0.01500 -0.00001
Li1 0.00010 -0.00407 -0.00865
Li2 0.00000 -0.00006 -0.00050
Li3 -0.00013 -0.00287 -0.00113
Li4 -0.00013 -0.00178 0.00076
Li5 0.00012 0.00095 0.00053
Li6 0.00034 0.00037 0.00017
Li7 -0.00026 0.00109 -0.00054
Li8 0.00046 0.00096 -0.00030
Na1 0.00021 0.00034 -0.00034
Na2 -0.00014 0.00008 0.00066
Na3 -0.00024 -0.00036 0.00018
Na4 0.00017 -0.00128 0.00082
Na5 0.00022 0.00070 0.00055
Na6 -0.00002 0.00051 -0.00082
Na7 -0.00021 0.00146 0.00249
Na8 -0.00010 0.00093 0.00020
P1 -0.00002 -0.00095 0.00163
P2 0.00011 0.00212 0.00286
P3 0.00028 0.00172 -0.00123
P4 -0.00007 0.00049 0.00103
P5 0.00010 -0.00179 -0.00070
P6 0.00051 -0.01062 -0.02103
P7 0.00024 -0.00463 -0.00115
P8 0.00031 -0.00175 -0.00113
P9 0.00018 -0.00135 -0.00152
P10 -0.00001 -0.00227 -0.00103
P11 0.00001 0.00305 -0.00262
P12 -0.00010 -0.00161 -0.00140
Cu1 0.00023 0.00257 0.00424
Cu2 -0.00010 0.00369 0.00076
Cu3 0.00006 0.00024 -0.00003
Cu4 -0.00041 -0.00191 0.00017
Cu5 0.00113 -0.00034 -0.00009
Cu6 -0.00063 -0.00014 0.00087
Cu7 0.00007 0.00147 -0.00153
Cu8 -0.00068 0.00139 0.00020
Cu9 -0.00015 -0.00093 -0.00084
Cu10 0.00005 -0.00078 0.00229
In1 -0.00005 0.00107 0.00176
In2 -0.00022 -0.00373 -0.00094
In3 0.00032 -0.00065 -0.00021
In4 -0.00034 0.09550 -0.00289
In5 -0.00044 -0.03264 0.00241
In6 0.00004 0.00274 -0.00091
In7 -0.00009 0.00162 0.00069
In8 -0.00033 0.00070 -0.00214
In9 0.00021 -0.00234 0.00123
In10 -0.00060 -0.04690 0.02716

In4 moved by -0.00002 -0.00003 0.01500
Li1 -0.00026 0.00734 0.00894
Li2 -0.00004 -0.00029 -0.00067
Li3 -0.00011 0.00406 0.00161
Li4 -0.00012 -0.00170 0.00047
Li5 0.00014 0.00055 0.00039
Li6 0.00035 0.00004 0.00007
Li7 -0.00025 0.00061 -0.00028
Li8 0.00046 0.00076 -0.00054
Na1 0.00022 0.00024 0.00002
Na2 -0.00015 -0.00051 0.00046
Na3 -0.00025 -0.00062 -0.00005
Na4 0.00018 -0.00055 0.00258
Na5 0.00022 0.00105 0.00040
Na6 -0.00003 0.00106 -0.00083
Na7 -0.00021 0.00160 0.00235
Na8 -0.00012 0.00077 0.00006
P1 0.00046 0.00045 0.00217
P2 0.00005 0.00420 0.00128
P3 0.00027 0.00126 -0.00141
P4 -0.00007 0.00059 0.00089
P5 0.00002 0.00571 0.00229
P6 -0.00015 0.02954 0.07155
P7 0.00019 -0.00667 -0.00209
P8 0.00045 -0.00142 -0.00108
P9 0.00014 -0.00048 -0.00094
P10 0.00001 -0.00286 -0.00208
P11 -0.00004 -0.00117 -0.00006
P12 -0.00008 -0.00093 -0.00148
Cu1 0.00087 -0.00768 0.00826
Cu2 -0.00007 0.00518 0.00183
Cu3 0.00005 0.00017 0.00011
Cu4 -0.00060 -0.00115 -0.00030
Cu5 0.00133 -0.00069 -0.00019
Cu6 -0.00108 0.00005 0.00071
Cu7 -0.00006 0.00106 -0.00105
Cu8 -0.00071 0.00246 0.00052
Cu9 -0.00012 0.00045 -0.00092
Cu10 0.00003 -0.00143 0.00207
In1 0.00017 -0.00806 0.00578
In2 -0.00025 -0.00294 -0.00029
In3 0.00020 0.00007 -0.00111
In4 -0.00034 0.00341 -0.12295
In5 -0.00014 -0.00460 0.00269
In6 -0.00001 0.00126 0.00056
In7 -0.00004 0.00077 0.00040
In8 -0.00021 0.00246 -0.00090
In9 0.00023 -0.00214 0.00194
In10 -0.00055 -0.03131 0.01881

In4 moved by 0.00002 0.00003 -0.01500
Li1 0.00016 -0.01062 -0.01212
Li2 0.00003 -0.00009 -0.00069
Li3 -0.00013 -0.00479 0.00143
Li4 -0.00012 -0.00216 0.00028
Li5 0.00010 0.00050 0.00052
Li6 0.00051 0.00005 0.00039
Li7 -0.00029 0.00108 -0.00018
Li8 0.00043 0.00095 0.00018
Na1 0.00021 0.00047 -0.00024
Na2 -0.00014 0.00014 0.00078
Na3 -0.00025 -0.00023 0.00063
Na4 0.00016 -0.00077 -0.00036
Na5 0.00021 0.00068 0.00035
Na6 -0.00001 0.00043 -0.00130
Na7 -0.00021 0.00126 0.00186
Na8 -0.00011 0.00084 -0.00016
P1 -0.00014 -0.00121 -0.00022
P2 0.00003 0.00278 0.00208
P3 0.00028 0.00194 -0.00096
P4 -0.00005 0.00077 0.00128
P5 0.00014 -0.00418 -0.00248
P6 0.00093 -0.02828 -0.06993
P7 0.00023 -0.00114 -0.00001
P8 0.00030 -0.00134 -0.00052
P9 0.00020 -0.00137 -0.00190
P10 0.00001 -0.00297 -0.00091
P11 -0.00005 -0.00023 -0.00060
P12 0.00000 -0.00186 -0.00146
Cu1 -0.00086 0.00944 -0.00686
Cu2 -0.00013 0.00158 0.00197
Cu3 0.00007 0.00037 0.00029
Cu4 -0.00031 0.00117 -0.00200
Cu5 0.00094 0.00003 -0.00047
Cu6 -0.00051 0.00028 0.00071
Cu7 0.00008 0.00213 -0.00187
Cu8 -0.00069 0.00103 -0.00059
Cu9 -0.00014 -0.00034 -0.00042
Cu10 -0.00002 -0.00098 0.00237
In1 -0.00003 0.00568 -0.00914
In2 -0.00022 -0.00381 -0.00087
In3 0.00016 -0.00133 0.00079
In4 -0.00030 -0.00819 0.12251
In5 -0.00039 0.00382 0.00156
In6 0.00010 0.00415 -0.00137
In7 -0.00010 0.00145 0.00017
In8 -0.00025 0.00056 -0.00154
In9 0.00027 -0.00169 0.00179
In10 -0.00013 0.03401 -0.02278

In5 moved by 0.01500 -0.00001 0.00000
Li1 0.00218 -0.00152 -0.00125
Li2 0.00009 -0.00019 -0.00067
Li3 -0.00002 -0.00040 0.00156
Li4 -0.00019 -0.00196 0.00038
Li5 -0.00002 0.00047 0.00046
Li6 0.00047 0.00001 0.00029
Li7 -0.00030 0.00084 -0.00020
Li8 0.00053 0.00080 -0.00019
Na1 0.00022 0.00036 -0.00009
Na2 -0.00014 -0.00018 0.00065
Na3 -0.00062 -0.00040 0.00028
Na4 0.00016 -0.00066 0.00110
Na5 0.00022 0.00088 0.00038
Na6 -0.00002 0.00074 -0.00108
Na7 -0.00021 0.00143 0.00210
Na8 -0.00049 0.00087 -0.00007
P1 0.00158 -0.00038 0.00090
P2 0.00000 0.00347 0.00166
P3 0.00037 0.00161 -0.00119
P4 0.00025 0.00073 0.00107
P5 0.00099 0.00055 -0.00078
P6 0.00035 -0.00026 -0.00115
P7 0.00012 -0.00387 -0.00104
P8 0.00053 -0.00132 -0.00077
P9 0.00022 -0.00093 -0.00143
P10 -0.00008 -0.00296 -0.00149
P11 -0.00043 -0.00077 -0.00033
P12 -0.00162 -0.00167 -0.00144
Cu1 -0.00244 0.00087 0.00031
Cu2 0.00007 0.00342 0.00188
Cu3 0.00027 0.00024 0.00019
Cu4 -0.00096 0.00016 -0.00207
Cu5 0.00157 -0.00059 -0.00012
Cu6 -0.00092 0.00016 0.00068
Cu7 0.00016 0.00155 -0.00127
Cu8 -0.00066 0.00174 -0.00004
Cu9 -0.00013 0.00007 -0.00065
Cu10 0.00003 -0.00115 0.00226
In1 0.00107 -0.00110 -0.00174
In2 -0.00014 -0.00339 -0.00055
In3 0.01163 0.00108 -0.00057
In4 0.02030 -0.00027 0.00197
In5 -0.03728 -0.00269 0.00331
In6 0.00362 0.00290 -0.00018
In7 -0.00008 0.00111 0.00029
In8 -0.00022 0.00155 -0.00124
In9 0.00036 -0.00187 0.00182
In10 -0.00042 0.00095 -0.00192

In5 moved by -0.01500 0.00001 0.00000
Li1 -0.00228 -0.00140 -0.00166
Li2 -0.00009 -0.00019 -0.00068
Li3 -0.00022 -0.00038 0.00154
Li4 -0.00006 -0.00193 0.00036
Li5 0.00026 0.00054 0.00046
Li6 0.00040 0.00006 0.00017
Li7 -0.00025 0.00087 -0.00027
Li8 0.00036 0.00089 -0.00015
Na1 0.00021 0.00036 -0.00012
Na2 -0.00015 -0.00019 0.00059
Na3 0.00013 -0.00043 0.00031
Na4 0.00018 -0.00066 0.00112
Na5 0.00021 0.00086 0.00034
Na6 -0.00003 0.00076 -0.00107
Na7 -0.00021 0.00142 0.00208
Na8 0.00025 0.00074 -0.00001
P1 -0.00127 -0.00036 0.00103
P2 0.00008 0.00351 0.00169
P3 0.00018 0.00161 -0.00117
P4 -0.00038 0.00067 0.00109
P5 -0.00083 0.00103 0.00070
P6 0.00045 -0.00027 -0.00128
P7 0.00029 -0.00400 -0.00110
P8 0.00022 -0.00142 -0.00081
P9 0.00012 -0.00094 -0.00140
P10 0.00011 -0.00287 -0.00146
P11 0.00034 -0.00071 -0.00027
P12 0.00153 -0.00111 -0.00154
Cu1 0.00242 0.00109 0.00057
Cu2 -0.00026 0.00344 0.00189
Cu3 -0.00016 0.00025 0.00021
Cu4 0.00007 -0.00005 -0.00036
Cu5 0.00071 -0.00005 -0.00057
Cu6 -0.00066 0.00018 0.00075
Cu7 -0.00014 0.00163 -0.00162
Cu8 -0.00074 0.00177 0.00000
Cu9 -0.00013 0.00004 -0.00067
Cu10 -0.00003 -0.00126 0.00219
In1 -0.00092 -0.00114 -0.00178
In2 -0.00033 -0.00336 -0.00059
In3 -0.01127 -0.00278 0.00049
In4 -0.02091 -0.00101 0.00166
In5 0.03674 0.00075 0.00095
In6 -0.00353 0.00258 -0.00066
In7 -0.00006 0.00112 0.00023
In8 -0.00025 0.00150 -0.00119
In9 0.00015 -0.00198 0.00191
In10 -0.00026 0.00082 -0.00189

In5 moved by -0.00015 0.01500 0.00001
Li1 -0.00014 -0.00391 -0.00309
Li2 0.00004 -0.00057 -0.00060
Li3 -0.00011 0.00017 0.00199
Li4 -0.00013 -0.00267 -0.00015
Li5 0.00021 0.00141 0.00005
Li6 0.00047 0.00035 0.00016
Li7 -0.00024 0.00190 -0.00032
Li8 0.00032 0.00161 0.00037
Na1 0.00021 0.00054 0.00030
Na2 -0.00015 -0.00018 0.00049
Na3 -0.00027 0.00016 0.00115
Na4 0.00017 -0.00074 0.00181
Na5 0.00022 0.00065 0.00019
Na6 -0.00002 0.00068 -0.00062
Na7 -0.00021 0.00107 0.00146
Na8 -0.00016 0.00285 0.00084
P1 -0.00010 0.00081 0.00041
P2 0.00007 0.00462 0.00158
P3 0.00029 0.00244 -0.00158
P4 -0.00011 0.00200 0.00051
P5 -0.00001 0.00767 0.01774
P6 0.00072 0.00439 0.00082
P7 0.00026 -0.00424 -0.00084
P8 0.00038 -0.00158 -0.00079
P9 0.00020 -0.00219 -0.00192
P10 -0.00005 -0.00360 -0.00052
P11 -0.00005 0.00001 0.00099
P12 0.00021 -0.00461 0.00044
Cu1 -0.00012 0.01015 0.01169
Cu2 -0.00013 0.00303 0.00138
Cu3 0.00010 -0.00135 -0.00041
Cu4 -0.00016 0.00439 -0.01323
Cu5 0.00028 0.00005 -0.00081
Cu6 -0.00079 0.00038 0.00038
Cu7 0.00003 0.00239 -0.00076
Cu8 -0.00070 0.00168 0.00003
Cu9 -0.00016 -0.00058 -0.00073
Cu10 -0.00003 -0.00048 0.00218
In1 -0.00012 -0.00469 0.00023
In2 -0.00022 -0.00367 0.00036
In3 0.00192 0.01323 -0.00965
In4 -0.00003 0.03076 -0.00245
In5 -0.00162 -0.07605 -0.01043
In6 0.00034 0.01079 0.00505
In7 -0.00012 0.00196 -0.00009
In8 -0.00044 0.00222 -0.00186
In9 0.00018 -0.00149 0.00094
In10 -0.00027 -0.00174 -0.00268

In5 moved by 0.00015 -0.01500 -0.00001
Li1 0.00003 0.00101 0.00051
Li2 -0.00004 0.00024 -0.00077
Li3 -0.00013 -0.00111 0.00106
Li4 -0.00012 -0.00123 0.00088
Li5 0.00003 -0.00037 0.00085
Li6 0.00040 -0.00023 0.00027
Li7 -0.00031 -0.00018 -0.00019
Li8 0.00056 0.00011 -0.00067
Na1 0.00022 0.00019 -0.00055
Na2 -0.00014 -0.00016 0.00072
Na3 -0.00023 -0.00099 -0.00056
Na4 0.00017 -0.00063 0.00033
Na5 0.00021 0.00107 0.00053
Na6 -0.00003 0.00080 -0.00152
Na7 -0.00021 0.00178 0.00270
Na8 -0.00008 -0.00118 -0.00085
P1 0.00044 -0.00160 0.00154
P2 0.00001 0.00233 0.00191
P3 0.00027 0.00080 -0.00075
P4 -0.00002 -0.00062 0.00171
P5 0.00017 -0.00634 -0.01828
P6 0.00011 -0.00505 -0.00295
P7 0.00017 -0.00348 -0.00125
P8 0.00037 -0.00119 -0.00077
P9 0.00014 0.00026 -0.00090
P10 0.00008 -0.00222 -0.00240
P11 -0.00004 -0.00126 -0.00159
P12 -0.00028 0.00171 -0.00339
Cu1 0.00009 -0.00776 -0.01012
Cu2 -0.00008 0.00376 0.00243
Cu3 0.00002 0.00184 0.00076
Cu4 -0.00075 -0.00435 0.01121
Cu5 0.00199 -0.00074 0.00020
Cu6 -0.00082 0.00001 0.00104
Cu7 -0.00001 0.00080 -0.00217
Cu8 -0.00072 0.00180 -0.00011
Cu9 -0.00011 0.00062 -0.00063
Cu10 0.00004 -0.00182 0.00228
In1 0.00025 0.00257 -0.00388
In2 -0.00025 -0.00312 -0.00159
In3 -0.00161 -0.01478 0.00969
In4 -0.00058 -0.03266 0.00584
In5 0.00113 0.07472 0.01377
In6 -0.00025 -0.00526 -0.00588
In7 -0.00003 0.00030 0.00061
In8 -0.00006 0.00096 -0.00068
In9 0.00032 -0.00249 0.00271
In10 -0.00040 0.00315 -0.00112

In5 moved by -0.00002 -0.00003 0.01500
Li1 0.00022 -0.00561 0.00383
Li2 -0.00001 -0.00002 0.00048
Li3 -0.00012 0.00045 0.00151
Li4 -0.00012 -0.00263 0.00034
Li5 0.00012 0.00014 0.00074
Li6 0.00053 -0.00042 0.00104
Li7 -0.00032 0.00169 0.00033
Li8 0.00047 0.00045 -0.00032
Na1 0.00022 0.00048 0.00098
Na2 -0.00015 -0.00020 0.00154
Na3 -0.00027 0.00024 0.00226
Na4 0.00018 -0.00002 0.00147
Na5 0.00021 0.00076 0.00039
Na6 -0.00002 0.00061 -0.00096
Na7 -0.00021 0.00110 0.00195
Na8 -0.00014 0.00112 -0.00114
P1 0.00021 0.00050 -0.00080
P2 0.00000 0.00270 -0.00016
P3 0.00028 0.00216 -0.00196
P4 -0.00008 0.00185 -0.00079
P5 -0.00021 0.01039 0.04061
P6 0.00022 0.00423 0.00461
P7 0.00013 -0.00339 -0.00135
P8 0.00044 -0.00119 -0.00110
P9 0.00025 -0.00205 -0.00317
P10 -0.00002 -0.00312 -0.00038
P11 -0.00004 -0.00220 -0.00017
P12 0.00013 -0.00038 -0.00054
Cu1 -0.00009 0.01336 0.01031
Cu2 -0.00010 0.00258 0.00254
Cu3 0.00006 -0.00172 0.00121
Cu4 -0.00142 -0.01308 0.02672
Cu5 0.00158 -0.00116 0.00011
Cu6 -0.00096 -0.00012 0.00092
Cu7 -0.00002 0.00131 0.00114
Cu8 -0.00071 0.00184 -0.00015
Cu9 -0.00016 -0.00005 -0.00031
Cu10 0.00000 -0.00144 0.00199
In1 0.00036 0.00140 0.00401
In2 -0.00026 -0.00313 0.00163
In3 -0.00061 -0.01110 -0.00301
In4 -0.00034 -0.00177 0.00236
In5 0.00102 -0.01144 -0.09651
In6 0.00026 0.01319 -0.00167
In7 -0.00009 0.00182 0.00015
In8 -0.00030 0.00125 -0.00114
In9 0.00019 -0.00099 0.00273
In10 -0.00036 0.00165 -0.00228

In5 moved by 0.00002 0.00003 -0.01500
Li1 -0.00034 0.00273 -0.00676
Li2 0.00001 -0.00037 -0.00182
Li3 -0.00012 -0.00120 0.00159
Li4 -0.00013 -0.00125 0.00040
Li5 0.00012 0.00088 0.00018
Li6 0.00034 0.00050 -0.00058
Li7 -0.00023 0.00002 -0.00080
Li8 0.00041 0.00125 -0.00001
Na1 0.00021 0.00023 -0.00119
Na2 -0.00014 -0.00019 -0.00031
Na3 -0.00023 -0.00108 -0.00168
Na4 0.00017 -0.00128 0.00075
Na5 0.00022 0.00098 0.00034
Na6 -0.00003 0.00089 -0.00119
Na7 -0.00021 0.00176 0.00224
Na8 -0.00010 0.00050 0.00107
P1 0.00011 -0.00126 0.00280
P2 0.00008 0.00428 0.00348
P3 0.00028 0.00104 -0.00041
P4 -0.00005 -0.00047 0.00295
P5 0.00041 -0.01015 -0.04375
P6 0.00058 -0.00469 -0.00701
P7 0.00028 -0.00448 -0.00079
P8 0.00031 -0.00155 -0.00047
P9 0.00009 0.00017 0.00033
P10 0.00005 -0.00273 -0.00257
P11 -0.00005 0.00072 -0.00045
P12 -0.00020 -0.00244 -0.00242
Cu1 0.00006 -0.01067 -0.00880
Cu2 -0.00010 0.00426 0.00124
Cu3 0.00005 0.00221 -0.00086
Cu4 0.00045 0.01217 -0.02719
Cu5 0.00069 0.00048 -0.00076
Cu6 -0.00064 0.00046 0.00050
Cu7 0.00003 0.00188 -0.00401
Cu8 -0.00070 0.00167 0.00010
Cu9 -0.00010 0.00015 -0.00103
Cu10 0.00001 -0.00095 0.00246
In1 -0.00021 -0.00364 -0.00748
In2 -0.00021 -0.00360 -0.00276
In3 0.00097 0.00982 0.00255
In4 -0.00028 -0.00106 0.00122
In5 -0.00150 0.01223 0.10146
In6 -0.00017 -0.00777 0.00088
In7 -0.00005 0.00042 0.00037
In8 -0.00017 0.00179 -0.00128
In9 0.00032 -0.00286 0.00100
In10 -0.00032 0.00020 -0.00153

In6 moved by 0.01500 -0.00001 0.00000
Li1 0.00004 -0.00152 -0.00136
Li2 0.00011 -0.00022 -0.00067
Li3 -0.00012 -0.00036 0.00155
Li4 -0.00017 -0.00191 0.00037
Li5 0.00009 0.00054 0.00042
Li6 0.00043 0.00001 0.00022
Li7 -0.00092 0.00088 -0.00026
Li8 0.00055 0.00087 -0.00014
Na1 0.00023 0.00035 -0.00014
Na2 -0.00014 -0.00019 0.00060
Na3 -0.00196 -0.00030 0.00004
Na4 0.00016 -0.00065 0.00110
Na5 0.00022 0.00088 0.00034
Na6 -0.00002 0.00076 -0.00109
Na7 -0.00022 0.00143 0.00209
Na8 0.00769 0.00235 -0.00133
P1 0.00026 -0.00026 0.00103
P2 0.00016 0.00348 0.00170
P3 0.00014 0.00156 -0.00116
P4 -0.00119 0.00068 0.00112
P5 0.05776 0.00318 -0.00097
P6 0.00076 -0.00032 -0.00122
P7 0.00035 -0.00400 -0.00108
P8 0.00027 -0.00138 -0.00069
P9 0.00010 -0.00090 -0.00130
P10 0.00129 -0.00293 -0.00147
P11 0.00049 -0.00071 -0.00034
P12 0.00014 -0.00184 -0.00130
Cu1 0.00003 0.00103 0.00047
Cu2 -0.00001 0.00343 0.00189
Cu3 -0.00135 0.00029 0.00013
Cu4 0.00074 0.00007 -0.00094
Cu5 0.00110 -0.00015 -0.00096
Cu6 -0.00103 0.00011 0.00081
Cu7 0.00039 0.00163 -0.00147
Cu8 -0.00070 0.00177 -0.00001
Cu9 -0.00044 0.00019 -0.00058
Cu10 -0.00012 -0.00124 0.00226
In1 -0.00040 -0.00106 -0.00174
In2 -0.00053 -0.00335 -0.00062
In3 -0.00006 -0.00060 -0.00027
In4 -0.00034 -0.00124 0.00177
In5 0.00331 -0.00019 0.00238
In6 -0.06883 -0.00097 0.00192
In7 0.00006 0.00106 0.00021
In8 -0.00030 0.00166 -0.00119
In9 0.00245 -0.00280 0.00177
In10 -0.00050 0.00089 -0.00190

In6 moved by -0.01500 0.00001 0.00000
Li1 -0.00014 -0.00151 -0.00141
Li2 -0.00012 -0.00016 -0.00068
Li3 -0.00012 -0.00040 0.00155
Li4 -0.00008 -0.00197 0.00037
Li5 0.00016 0.00047 0.00050
Li6 0.00044 0.00005 0.00024
Li7 0.00038 0.00079 -0.00023
Li8 0.00033 0.00083 -0.00020
Na1 0.00020 0.00037 -0.00008
Na2 -0.00015 -0.00018 0.00064
Na3 0.00147 -0.00055 0.00061
Na4 0.00018 -0.00066 0.00111
Na5 0.00022 0.00086 0.00038
Na6 -0.00003 0.00074 -0.00107
Na7 -0.00020 0.00142 0.00209
Na8 -0.00792 -0.00101 0.00150
P1 0.00005 -0.00049 0.00088
P2 -0.00008 0.00350 0.00164
P3 0.00042 0.00164 -0.00120
P4 0.00106 0.00070 0.00104
P5 -0.05758 0.00109 -0.00026
P6 0.00004 -0.00018 -0.00122
P7 0.00006 -0.00386 -0.00106
P8 0.00047 -0.00135 -0.00088
P9 0.00024 -0.00095 -0.00152
P10 -0.00126 -0.00290 -0.00150
P11 -0.00057 -0.00077 -0.00028
P12 -0.00022 -0.00096 -0.00167
Cu1 -0.00005 0.00097 0.00047
Cu2 -0.00018 0.00341 0.00189
Cu3 0.00147 0.00026 0.00020
Cu4 -0.00164 -0.00004 -0.00133
Cu5 0.00117 -0.00052 0.00030
Cu6 -0.00056 0.00024 0.00062
Cu7 -0.00037 0.00156 -0.00142
Cu8 -0.00070 0.00175 -0.00004
Cu9 0.00017 -0.00010 -0.00077
Cu10 0.00013 -0.00115 0.00218
In1 0.00055 -0.00119 -0.00181
In2 0.00006 -0.00341 -0.00052
In3 0.00042 -0.00067 -0.00030
In4 -0.00028 -0.00125 0.00187
In5 -0.00384 -0.00084 0.00194
In6 0.06889 0.00384 -0.00180
In7 -0.00020 0.00115 0.00031
In8 -0.00017 0.00137 -0.00122
In9 -0.00195 -0.00085 0.00200
In10 -0.00018 0.00093 -0.00190

In6 moved by -0.00015 0.01500 0.00001
Li1 -0.00004 0.00765 -0.00230
Li2 0.00003 -0.00031 -0.00093
Li3 -0.00014 -0.00010 0.00109
Li4 -0.00014 -0.00103 0.00078
Li5 0.00007 0.00029 0.00080
Li6 0.00040 0.00010 -0.00004
Li7 -0.00018 0.00036 0.00097
Li8 0.00052 0.00054 -0.00071
Na1 0.00022 0.00014 -0.00079
Na2 -0.00015 -0.00025 0.00030
Na3 -0.00009 -0.00177 -0.00774
Na4 0.00017 -0.00080 0.00103
Na5 0.00021 0.00100 0.00073
Na6 -0.00003 0.00091 -0.00122
Na7 -0.00021 0.00201 0.00241
Na8 0.00149 0.00654 -0.00980
P1 0.00028 -0.00051 0.00274
P2 0.00005 0.00359 0.00260
P3 0.00029 0.00044 -0.00070
P4 -0.00007 -0.00112 0.00305
P5 0.00085 0.04890 -0.02283
P6 0.00042 -0.00128 -0.00224
P7 0.00017 -0.00466 -0.00136
P8 0.00042 -0.00117 -0.00134
P9 0.00013 0.00022 -0.00064
P10 -0.00004 -0.00350 -0.00255
P11 -0.00004 -0.00166 -0.00132
P12 -0.00039 0.00055 -0.00442
Cu1 -0.00004 0.00175 0.00189
Cu2 -0.00008 0.00413 0.00178
Cu3 0.00007 0.00147 0.00016
Cu4 -0.00040 0.00018 -0.00041
Cu5 0.00131 -0.00003 -0.00036
Cu6 -0.00092 0.00060 0.00063
Cu7 0.00011 0.00167 -0.00328
Cu8 -0.00072 0.00196 0.00027
Cu9 -0.00013 -0.00056 -0.00093
Cu10 0.00004 -0.00092 0.00216
In1 -0.00002 -0.00191 -0.00241
In2 -0.00023 -0.00314 -0.00228
In3 0.00015 0.00132 0.00950
In4 -0.00026 -0.00125 0.00037
In5 -0.00014 0.00751 0.01266
In6 -0.00172 -0.09752 0.01929
In7 -0.00006 0.00016 0.00092
In8 -0.00041 0.00131 -0.00130
In9 -0.00052 0.02699 0.00742
In10 -0.00027 0.00122 -0.00165

In6 moved by 0.00015 -0.01500 -0.00001
Li1 -0.00007 -0.01039 -0.00053
Li2 -0.00004 -0.00007 -0.00043
Li3 -0.00010 -0.00067 0.00200
Li4 -0.00011 -0.00286 -0.00004
Li5 0.00017 0.00073 0.00012
Li6 0.00047 -0.00002 0.00050
Li7 -0.00037 0.00134 -0.00142
Li8 0.00037 0.00116 0.00037
Na1 0.00021 0.00058 0.00058
Na2 -0.00014 -0.00012 0.00093
Na3 -0.00040 0.00087 0.00832
Na4 0.00017 -0.00052 0.00118
Na5 0.00022 0.00073 0.00000
Na6 -0.00002 0.00058 -0.00093
Na7 -0.00021 0.00084 0.00177
Na8 -0.00177 -0.00497 0.00988
P1 0.00004 -0.00024 -0.00082
P2 0.00003 0.00339 0.00074
P3 0.00027 0.00277 -0.00166
P4 -0.00006 0.00249 -0.00091
P5 -0.00070 -0.04618 0.02182
P6 0.00038 0.00077 -0.00019
P7 0.00024 -0.00318 -0.00076
P8 0.00032 -0.00157 -0.00024
P9 0.00021 -0.00208 -0.00220
P10 0.00006 -0.00239 -0.00041
P11 -0.00004 0.00017 0.00071
P12 0.00032 -0.00338 0.00149
Cu1 0.00001 0.00024 -0.00096
Cu2 -0.00012 0.00270 0.00200
Cu3 0.00005 -0.00091 0.00026
Cu4 -0.00050 -0.00017 -0.00189
Cu5 0.00096 -0.00064 -0.00029
Cu6 -0.00067 -0.00026 0.00079
Cu7 -0.00010 0.00153 0.00038
Cu8 -0.00069 0.00156 -0.00032
Cu9 -0.00013 0.00062 -0.00043
Cu10 -0.00003 -0.00149 0.00230
In1 0.00017 -0.00034 -0.00113
In2 -0.00024 -0.00361 0.00114
In3 0.00022 -0.00262 -0.01008
In4 -0.00035 -0.00123 0.00325
In5 -0.00039 -0.00853 -0.00833
In6 0.00178 0.10346 -0.01887
In7 -0.00009 0.00207 -0.00039
In8 -0.00006 0.00170 -0.00113
In9 0.00109 -0.03240 -0.00404
In10 -0.00041 0.00058 -0.00215

In6 moved by -0.00002 -0.00003 0.01500
Li1 -0.00006 -0.00373 -0.00016
Li2 0.00000 -0.00033 -0.00068
Li3 -0.00014 -0.00006 0.00085
Li4 -0.00012 -0.00174 0.00091
Li5 0.00007 0.00010 0.00063
Li6 0.00042 0.00017 0.00019
Li7 -0.00040 0.00019 0.00079
Li8 0.00046 0.00054 -0.00036
Na1 0.00021 0.00035 -0.00008
Na2 -0.00015 -0.00012 0.00042
Na3 -0.00043 -0.00474 0.01438
Na4 0.00017 -0.00055 0.00094
Na5 0.00021 0.00083 0.00034
Na6 -0.00003 0.00064 -0.00126
Na7 -0.00021 0.00121 0.00257
Na8 -0.00139 -0.00920 0.00393
P1 0.00023 -0.00029 0.00259
P2 0.00005 0.00354 0.00192
P3 0.00028 0.00142 -0.00122
P4 -0.00008 0.00008 0.00125
P5 -0.00045 -0.01726 0.01243
P6 0.00041 -0.00112 -0.00036
P7 0.00022 -0.00352 -0.00120
P8 0.00044 -0.00126 -0.00069
P9 0.00026 -0.00102 -0.00076
P10 0.00009 -0.00067 0.00085
P11 0.00002 -0.00229 -0.00146
P12 -0.00018 -0.00045 -0.00319
Cu1 0.00002 0.00032 -0.00036
Cu2 -0.00009 0.00324 0.00234
Cu3 0.00004 -0.00016 0.00015
Cu4 -0.00066 -0.00176 -0.00206
Cu5 0.00140 0.00033 -0.00100
Cu6 -0.00077 0.00046 0.00082
Cu7 0.00010 0.00129 -0.00323
Cu8 -0.00074 0.00182 -0.00006
Cu9 -0.00023 -0.00048 -0.00022
Cu10 0.00008 -0.00222 0.00277
In1 0.00007 -0.00005 -0.00121
In2 -0.00025 -0.00340 -0.00072
In3 -0.00012 0.00713 0.05318
In4 -0.00032 -0.00070 0.00280
In5 -0.00003 0.00490 0.00084
In6 0.00206 0.02193 -0.08958
In7 -0.00004 0.00106 -0.00025
In8 -0.00045 0.00143 -0.00153
In9 0.00020 0.00267 0.00526
In10 -0.00021 0.00149 -0.00152

In6 moved by 0.00002 0.00003 -0.01500
Li1 -0.00005 0.00076 -0.00260
Li2 -0.00001 -0.00005 -0.00068
Li3 -0.00010 -0.00071 0.00225
Li4 -0.00013 -0.00214 -0.00016
Li5 0.00017 0.00093 0.00028
Li6 0.00045 -0.00010 0.00026
Li7 -0.00014 0.00155 -0.00129
Li8 0.00043 0.00117 0.00002
Na1 0.00022 0.00037 -0.00014
Na2 -0.00014 -0.00026 0.00081
Na3 -0.00005 0.00409 -0.01428
Na4 0.00017 -0.00077 0.00127
Na5 0.00022 0.00092 0.00038
Na6 -0.00002 0.00086 -0.00089
Na7 -0.00020 0.00164 0.00161
Na8 0.00112 0.01066 -0.00397
P1 0.00009 -0.00046 -0.00068
P2 0.00003 0.00347 0.00144
P3 0.00027 0.00179 -0.00113
P4 -0.00005 0.00128 0.00092
P5 0.00062 0.01866 -0.01222
P6 0.00039 0.00066 -0.00208
P7 0.00019 -0.00432 -0.00092
P8 0.00030 -0.00150 -0.00089
P9 0.00008 -0.00086 -0.00209
P10 -0.00007 -0.00515 -0.00380
P11 -0.00011 0.00082 0.00087
P12 0.00011 -0.00238 0.00030
Cu1 -0.00005 0.00168 0.00129
Cu2 -0.00011 0.00359 0.00144
Cu3 0.00007 0.00073 0.00026
Cu4 -0.00025 0.00181 -0.00018
Cu5 0.00087 -0.00099 0.00035
Cu6 -0.00082 -0.00012 0.00062
Cu7 -0.00008 0.00191 0.00032
Cu8 -0.00066 0.00169 0.00001
Cu9 -0.00003 0.00060 -0.00110
Cu10 -0.00008 -0.00023 0.00169
In1 0.00008 -0.00224 -0.00235
In2 -0.00022 -0.00336 -0.00045
In3 0.00047 -0.00805 -0.05093
In4 -0.00029 -0.00177 0.00086
In5 -0.00050 -0.00599 0.00342
In6 -0.00193 -0.01686 0.08593
In7 -0.00010 0.00118 0.00078
In8 -0.00001 0.00161 -0.00088
In9 0.00029 -0.00643 -0.00135
In10 -0.00047 0.00032 -0.00230

In7 moved by 0.01500 -0.00001 0.00000
Li1 -0.00005 -0.00146 -0.00140
Li2 -0.00003 -0.00021 -0.00065
Li3 -0.00009 -0.00038 0.00157
Li4 -0.00008 -0.00195 0.00037
Li5 0.00073 0.00043 0.00037
Li6 0.00974 -0.00001 0.00098
Li7 0.00763 0.00087 0.00001
Li8 0.00048 0.00084 -0.00017
Na1 -0.00044 0.00029 -0.00009
Na2 -0.00122 -0.00061 0.00102
Na3 -0.00046 -0.00059 0.00010
Na4 0.00019 -0.00066 0.00111
Na5 0.00616 0.00076 0.00042
Na6 0.00001 0.00069 -0.00109
Na7 -0.00006 0.00143 0.00210
Na8 -0.00009 0.00081 -0.00004
P1 0.00008 -0.00036 0.00094
P2 -0.00011 0.00351 0.00166
P3 0.00024 0.00163 -0.00118
P4 -0.00036 0.00068 0.00106
P5 0.00001 0.00076 -0.00010
P6 0.00044 -0.00025 -0.00123
P7 0.00155 -0.00392 -0.00106
P8 0.00567 -0.00065 -0.00054
P9 0.07092 0.00479 -0.00083
P10 0.00518 -0.00278 -0.00160
P11 0.00135 -0.00075 -0.00030
P12 -0.00002 -0.00132 -0.00149
Cu1 0.00000 0.00100 0.00046
Cu2 -0.00011 0.00345 0.00191
Cu3 0.00011 0.00027 0.00021
Cu4 -0.00046 0.00001 -0.00116
Cu5 0.00127 -0.00031 -0.00032
Cu6 -0.00003 -0.00019 0.00087
Cu7 0.00004 0.00157 -0.00145
Cu8 -0.00206 0.00166 -0.00015
Cu9 -0.00231 0.00003 -0.00066
Cu10 0.00010 -0.00120 0.00223
In1 0.00006 -0.00111 -0.00177
In2 -0.00023 -0.00339 -0.00058
In3 0.00016 -0.00063 -0.00018
In4 -0.00009 -0.00123 0.00186
In5 -0.00028 -0.00058 0.00213
In6 0.00017 0.00274 -0.00036
In7 -0.10431 -0.00421 -0.00171
In8 -0.00003 0.00155 -0.00121
In9 0.00108 -0.00193 0.00186
In10 -0.00047 0.00091 -0.00192

In7 moved by -0.01500 0.00001 0.00000
Li1 -0.00005 -0.00146 -0.00138
Li2 0.00002 -0.00018 -0.00070
Li3 -0.00015 -0.00038 0.00153
Li4 -0.00017 -0.00192 0.00037
Li5 -0.00048 0.00058 0.00055
Li6 -0.00888 0.00014 -0.00090
Li7 -0.00818 0.00086 -0.00018
Li8 0.00040 0.00085 -0.00017
Na1 0.00087 0.00042 -0.00013
Na2 0.00094 0.00017 0.00029
Na3 -0.00003 -0.00030 0.00042
Na4 0.00015 -0.00065 0.00110
Na5 -0.00573 0.00073 0.00028
Na6 -0.00006 0.00081 -0.00106
Na7 -0.00036 0.00143 0.00209
Na8 -0.00014 0.00081 -0.00004
P1 0.00024 -0.00038 0.00100
P2 0.00019 0.00347 0.00169
P3 0.00032 0.00157 -0.00118
P4 0.00023 0.00069 0.00110
P5 0.00015 0.00073 -0.00013
P6 0.00036 -0.00026 -0.00121
P7 -0.00114 -0.00395 -0.00108
P8 -0.00491 -0.00188 -0.00072
P9 -0.07049 -0.00295 -0.00162
P10 -0.00515 -0.00269 -0.00170
P11 -0.00143 -0.00074 -0.00031
P12 -0.00007 -0.00147 -0.00147
Cu1 -0.00003 0.00100 0.00046
Cu2 -0.00009 0.00340 0.00187
Cu3 0.00001 0.00026 0.00018
Cu4 -0.00044 0.00000 -0.00115
Cu5 0.00100 -0.00035 -0.00034
Cu6 -0.00155 0.00051 0.00058
Cu7 -0.00002 0.00162 -0.00146
Cu8 0.00066 0.00183 0.00008
Cu9 0.00205 0.00004 -0.00064
Cu10 -0.00010 -0.00119 0.00221
In1 0.00009 -0.00113 -0.00180
In2 -0.00024 -0.00336 -0.00057
In3 0.00021 -0.00061 -0.00015
In4 -0.00053 -0.00126 0.00179
In5 -0.00025 -0.00048 0.00216
In6 -0.00008 0.00270 -0.00042
In7 0.10407 0.00252 0.00195
In8 -0.00044 0.00149 -0.00120
In9 -0.00058 -0.00191 0.00184
In10 -0.00021 0.00090 -0.00188

In7 moved by -0.00015 0.01500 0.00001
Li1 -0.00006 -0.00140 -0.00093
Li2 -0.00002 -0.00009 -0.00152
Li3 -0.00012 -0.00014 0.00136
Li4 -0.00013 -0.00146 0.00043
Li5 0.00008 0.00165 0.00057
Li6 0.00010 -0.00631 -0.00645
Li7 -0.00030 -0.00659 0.00390
Li8 0.00046 0.00085 -0.00040
Na1 0.00029 0.00342 -0.00023
Na2 -0.00081 0.01068 -0.01263
Na3 -0.00049 0.00857 0.00809
Na4 0.00017 -0.00031 0.00089
Na5 0.00019 0.01190 0.00162
Na6 -0.00002 0.00131 -0.00078
Na7 -0.00020 0.00222 0.00206
Na8 -0.00010 0.00049 0.00002
P1 0.00006 -0.00053 0.00371
P2 0.00004 0.00194 0.00332
P3 0.00030 0.00028 -0.00128
P4 -0.00003 -0.00103 0.00038
P5 0.00011 0.00085 -0.00190
P6 0.00040 -0.00001 -0.00114
P7 0.00015 -0.00419 0.00040
P8 0.00065 0.01862 0.02037
P9 0.00343 0.07055 0.00521
P10 -0.00004 0.03812 -0.03006
P11 -0.00007 -0.00039 -0.00044
P12 0.00001 -0.00090 -0.00198
Cu1 -0.00002 0.00099 0.00076
Cu2 -0.00008 0.00314 0.00197
Cu3 0.00005 0.00012 0.00034
Cu4 -0.00035 0.00034 -0.00099
Cu5 0.00117 -0.00054 -0.00073
Cu6 -0.00099 -0.00138 0.00105
Cu7 0.00008 0.00174 -0.00160
Cu8 -0.00056 0.00453 0.00079
Cu9 -0.00015 0.00215 -0.00135
Cu10 0.00004 -0.00057 0.00151
In1 0.00005 -0.00154 -0.00293
In2 -0.00023 -0.00264 -0.00050
In3 0.00027 -0.00116 -0.00042
In4 -0.00030 -0.00175 0.00148
In5 -0.00027 0.00030 0.00284
In6 0.00000 0.00177 -0.00046
In7 -0.00247 -0.15148 0.00876
In8 -0.00025 0.00166 -0.00035
In9 0.00031 -0.00500 -0.00087
In10 -0.00036 0.00124 -0.00189

In7 moved by 0.00015 -0.01500 -0.00001
Li1 -0.00004 -0.00153 -0.00185
Li2 0.00001 -0.00030 0.00018
Li3 -0.00012 -0.00062 0.00174
Li4 -0.00012 -0.00242 0.00032
Li5 0.00016 -0.00064 0.00035
Li6 0.00078 0.00634 0.00705
Li7 -0.00025 0.00828 -0.00451
Li8 0.00042 0.00084 0.00006
Na1 0.00014 -0.00272 0.00002
Na2 0.00050 -0.01084 0.01365
Na3 -0.00001 -0.00929 -0.00742
Na4 0.00017 -0.00100 0.00132
Na5 0.00024 -0.01041 -0.00093
Na6 -0.00003 0.00018 -0.00139
Na7 -0.00021 0.00062 0.00213
Na8 -0.00014 0.00112 -0.00010
P1 0.00025 -0.00022 -0.00177
P2 0.00004 0.00505 0.00001
P3 0.00026 0.00294 -0.00107
P4 -0.00009 0.00242 0.00179
P5 0.00004 0.00064 0.00169
P6 0.00041 -0.00050 -0.00129
P7 0.00026 -0.00368 -0.00255
P8 0.00009 -0.02152 -0.02265
P9 -0.00304 -0.07085 -0.00776
P10 0.00006 -0.04514 0.02880
P11 -0.00002 -0.00109 -0.00014
P12 -0.00010 -0.00190 -0.00098
Cu1 0.00000 0.00100 0.00016
Cu2 -0.00011 0.00371 0.00181
Cu3 0.00007 0.00040 0.00004
Cu4 -0.00056 -0.00033 -0.00132
Cu5 0.00111 -0.00012 0.00007
Cu6 -0.00059 0.00172 0.00037
Cu7 -0.00006 0.00145 -0.00131
Cu8 -0.00085 -0.00100 -0.00085
Cu9 -0.00011 -0.00206 0.00005
Cu10 -0.00003 -0.00183 0.00294
In1 0.00009 -0.00070 -0.00062
In2 -0.00024 -0.00411 -0.00065
In3 0.00010 -0.00008 0.00010
In4 -0.00031 -0.00073 0.00217
In5 -0.00026 -0.00136 0.00144
In6 0.00009 0.00368 -0.00034
In7 0.00228 0.15353 -0.00939
In8 -0.00022 0.00138 -0.00208
In9 0.00019 0.00115 0.00461
In10 -0.00032 0.00056 -0.00192

In7 moved by -0.00002 -0.00003 0.01500
Li1 -0.00006 -0.00160 -0.00151
Li2 0.00000 -0.00039 -0.00113
Li3 -0.00009 -0.00034 0.00196
Li4 -0.00012 -0.00233 0.00002
Li5 0.00005 0.00138 0.00356
Li6 0.00154 -0.00483 0.01214
Li7 -0.00018 0.00296 0.01292
Li8 0.00046 0.00081 0.00042
Na1 0.00021 0.00115 0.00056
Na2 0.00013 -0.00930 0.00318
Na3 -0.00028 0.00364 0.00236
Na4 0.00017 -0.00015 0.00096
Na5 0.00024 0.00263 -0.00634
Na6 0.00001 0.00305 -0.00150
Na7 -0.00020 -0.00026 0.00119
Na8 -0.00013 0.00089 0.00020
P1 0.00003 0.00076 -0.00063
P2 -0.00001 0.00310 0.00229
P3 0.00030 0.00138 -0.00056
P4 -0.00003 0.00101 0.00095
P5 0.00008 0.00072 -0.00010
P6 0.00049 0.00040 -0.00122
P7 0.00039 -0.00530 -0.00305
P8 0.00061 0.01656 0.03481
P9 0.00066 0.00436 0.00971
P10 -0.00002 -0.03546 0.02918
P11 -0.00003 0.00017 -0.00359
P12 0.00001 -0.00099 -0.00249
Cu1 -0.00004 0.00059 0.00017
Cu2 -0.00023 0.00278 0.00115
Cu3 0.00005 0.00012 0.00023
Cu4 -0.00039 0.00016 -0.00118
Cu5 0.00101 -0.00020 -0.00058
Cu6 -0.00111 -0.00092 0.00357
Cu7 -0.00004 0.00197 -0.00137
Cu8 -0.00087 0.00176 0.00143
Cu9 -0.00010 0.00019 0.00191
Cu10 -0.00004 -0.00112 0.00247
In1 0.00005 -0.00177 -0.00218
In2 -0.00023 -0.00318 0.00012
In3 0.00021 -0.00115 0.00001
In4 -0.00031 -0.00168 0.00191
In5 -0.00024 -0.00087 0.00202
In6 0.00000 0.00337 -0.00092
In7 -0.00168 0.01246 -0.11023
In8 -0.00015 0.00153 -0.00037
In9 0.00023 0.00034 0.00791
In10 -0.00037 0.00161 -0.00038

In7 moved by 0.00002 0.00003 -0.01500
Li1 -0.00005 -0.00132 -0.00126
Li2 -0.00001 0.00001 -0.00023
Li3 -0.00014 -0.00044 0.00109
Li4 -0.00013 -0.00155 0.00073
Li5 0.00019 -0.00032 -0.00264
Li6 -0.00071 0.00497 -0.01194
Li7 -0.00037 -0.00129 -0.01311
Li8 0.00042 0.00090 -0.00079
Na1 0.00022 -0.00043 -0.00077
Na2 -0.00042 0.00910 -0.00198
Na3 -0.00021 -0.00442 -0.00177
Na4 0.00017 -0.00118 0.00126
Na5 0.00020 -0.00081 0.00712
Na6 -0.00005 -0.00157 -0.00064
Na7 -0.00021 0.00311 0.00301
Na8 -0.00011 0.00072 -0.00030
P1 0.00029 -0.00153 0.00261
P2 0.00009 0.00389 0.00105
P3 0.00026 0.00185 -0.00182
P4 -0.00009 0.00037 0.00121
P5 0.00008 0.00080 -0.00011
P6 0.00032 -0.00089 -0.00120
P7 0.00003 -0.00249 0.00099
P8 0.00014 -0.02081 -0.03864
P9 -0.00036 -0.00698 -0.01277
P10 0.00004 0.02795 -0.03091
P11 -0.00005 -0.00165 0.00298
P12 -0.00009 -0.00183 -0.00046
Cu1 0.00001 0.00140 0.00076
Cu2 0.00003 0.00401 0.00262
Cu3 0.00007 0.00040 0.00016
Cu4 -0.00052 -0.00015 -0.00112
Cu5 0.00127 -0.00046 -0.00008
Cu6 -0.00048 0.00127 -0.00219
Cu7 0.00006 0.00122 -0.00154
Cu8 -0.00054 0.00170 -0.00161
Cu9 -0.00017 -0.00011 -0.00319
Cu10 0.00004 -0.00129 0.00198
In1 0.00009 -0.00049 -0.00136
In2 -0.00024 -0.00359 -0.00126
In3 0.00015 -0.00009 -0.00035
In4 -0.00030 -0.00083 0.00169
In5 -0.00029 -0.00017 0.00225
In6 0.00009 0.00205 0.00011
In7 0.00160 -0.00651 0.11203
In8 -0.00031 0.00148 -0.00204
In9 0.00027 -0.00419 -0.00416
In10 -0.00031 0.00022 -0.00340

In8 moved by 0.01500 -0.00001 0.00000
Li1 -0.00017 -0.00149 -0.00143
Li2 0.00000 -0.00020 -0.00067
Li3 0.00012 -0.00028 0.00143
Li4 0.00053 -0.00191 0.00039
Li5 0.00013 0.00056 0.00045
Li6 0.00046 0.00006 0.00024
Li7 -0.00088 0.00087 -0.00012
Li8 0.00118 0.00081 -0.00023
Na1 0.00021 0.00035 -0.00010
Na2 -0.00014 -0.00019 0.00063
Na3 -0.00026 -0.00045 0.00032
Na4 0.00016 -0.00066 0.00114
Na5 0.00020 0.00087 0.00040
Na6 -0.00001 0.00074 -0.00105
Na7 -0.00054 0.00143 0.00211
Na8 -0.00062 0.00068 -0.00014
P1 0.00018 -0.00032 0.00103
P2 0.00002 0.00347 0.00162
P3 0.00011 0.00158 -0.00124
P4 0.00022 0.00071 0.00105
P5 -0.00051 0.00089 -0.00003
P6 0.00041 -0.00022 -0.00125
P7 0.00008 -0.00388 -0.00099
P8 0.00043 -0.00138 -0.00084
P9 0.00017 -0.00091 -0.00145
P10 0.00063 -0.00288 -0.00153
P11 -0.00176 -0.00064 -0.00018
P12 0.00183 -0.00133 -0.00145
Cu1 0.00000 0.00098 0.00047
Cu2 -0.00004 0.00338 0.00191
Cu3 -0.00014 0.00026 0.00020
Cu4 -0.00041 0.00006 -0.00113
Cu5 0.00073 -0.00041 -0.00048
Cu6 -0.00072 0.00011 0.00073
Cu7 0.00001 0.00156 -0.00150
Cu8 -0.00069 0.00174 -0.00005
Cu9 0.00001 -0.00001 -0.00065
Cu10 0.05953 -0.00073 0.00301
In1 0.00008 -0.00117 -0.00174
In2 -0.00022 -0.00335 -0.00055
In3 0.00015 -0.00064 -0.00012
In4 -0.00014 -0.00114 0.00184
In5 -0.00025 -0.00073 0.00208
In6 -0.00002 0.00253 -0.00061
In7 0.00013 0.00109 0.00034
In8 -0.08338 0.00007 -0.00081
In9 0.01210 -0.00040 0.00095
In10 0.01114 0.00055 -0.00201

In8 moved by -0.01500 0.00001 0.00000
Li1 0.00007 -0.00143 -0.00136
Li2 -0.00001 -0.00019 -0.00069
Li3 -0.00035 -0.00047 0.00167
Li4 -0.00078 -0.00196 0.00036
Li5 0.00012 0.00046 0.00048
Li6 0.00041 0.00001 0.00022
Li7 0.00034 0.00083 -0.00033
Li8 -0.00030 0.00088 -0.00013
Na1 0.00022 0.00036 -0.00012
Na2 -0.00015 -0.00018 0.00061
Na3 -0.00023 -0.00040 0.00026
Na4 0.00018 -0.00065 0.00108
Na5 0.00024 0.00087 0.00033
Na6 -0.00003 0.00076 -0.00111
Na7 0.00013 0.00141 0.00209
Na8 0.00038 0.00089 0.00004
P1 0.00013 -0.00043 0.00089
P2 0.00006 0.00351 0.00172
P3 0.00045 0.00162 -0.00113
P4 -0.00035 0.00066 0.00110
P5 0.00067 0.00061 -0.00018
P6 0.00040 -0.00027 -0.00119
P7 0.00033 -0.00397 -0.00114
P8 0.00032 -0.00136 -0.00073
P9 0.00017 -0.00094 -0.00137
P10 -0.00060 -0.00294 -0.00142
P11 0.00168 -0.00071 -0.00023
P12 -0.00189 -0.00136 -0.00141
Cu1 -0.00002 0.00101 0.00045
Cu2 -0.00016 0.00346 0.00187
Cu3 0.00025 0.00026 0.00018
Cu4 -0.00049 -0.00005 -0.00118
Cu5 0.00154 -0.00025 -0.00019
Cu6 -0.00086 0.00023 0.00070
Cu7 0.00001 0.00163 -0.00140
Cu8 -0.00071 0.00177 0.00000
Cu9 -0.00027 0.00008 -0.00066
Cu10 -0.05955 0.00036 0.00371
In1 0.00007 -0.00107 -0.00182
In2 -0.00024 -0.00340 -0.00060
In3 0.00022 -0.00061 -0.00021
In4 -0.00047 -0.00134 0.00180
In5 -0.00028 -0.00035 0.00222
In6 0.00011 0.00287 -0.00017
In7 -0.00027 0.00112 0.00019
In8 0.08292 0.00084 -0.00361
In9 -0.01159 -0.00291 0.00240
In10 -0.01182 0.00074 -0.00198

In8 moved by -0.00015 0.01500 0.00001
Li1 -0.00007 -0.00161 -0.00119
Li2 0.00000 -0.00016 -0.00054
Li3 -0.00011 -0.00009 0.00104
Li4 -0.00014 -0.00100 0.00027
Li5 0.00014 0.00018 0.00054
Li6 0.00045 0.00001 0.00029
Li7 -0.00029 0.00118 -0.00066
Li8 0.00049 0.00119 0.00173
Na1 0.00022 0.00029 -0.00023
Na2 -0.00015 -0.00017 0.00062
Na3 -0.00025 -0.00049 0.00013
Na4 0.00017 -0.00056 0.00108
Na5 0.00022 0.00086 0.00031
Na6 -0.00003 0.00066 -0.00117
Na7 -0.00020 0.00125 0.00311
Na8 -0.00021 0.01169 0.00382
P1 0.00042 -0.00020 0.00157
P2 0.00005 0.00323 0.00189
P3 0.00028 0.00130 -0.00181
P4 -0.00007 0.00058 0.00176
P5 0.00011 -0.00048 0.00035
P6 0.00041 -0.00121 -0.00080
P7 0.00025 -0.00434 -0.00181
P8 0.00040 -0.00133 -0.00073
P9 0.00019 -0.00076 -0.00116
P10 0.00013 -0.00186 -0.00287
P11 0.00008 0.01309 0.02795
P12 -0.00061 0.00139 -0.00054
Cu1 -0.00002 0.00106 0.00054
Cu2 -0.00010 0.00385 0.00187
Cu3 0.00007 0.00010 0.00008
Cu4 -0.00049 -0.00009 -0.00121
Cu5 0.00095 0.00033 0.00030
Cu6 -0.00077 0.00020 0.00080
Cu7 0.00013 0.00143 -0.00189
Cu8 -0.00071 0.00199 0.00007
Cu9 -0.00007 -0.00126 0.00035
Cu10 -0.00086 0.01085 0.02581
In1 0.00007 -0.00074 -0.00175
In2 -0.00023 -0.00283 -0.00086
In3 0.00009 -0.00041 0.00006
In4 -0.00028 -0.00040 0.00277
In5 -0.00024 0.00011 0.00188
In6 0.00019 0.00254 -0.00049
In7 -0.00004 0.00127 0.00028
In8 0.00022 -0.07248 -0.04459
In9 0.00090 0.01272 -0.01170
In10 -0.00072 0.01918 -0.00528

In8 moved by 0.00015 -0.01500 -0.00001
Li1 -0.00004 -0.00130 -0.00159
Li2 0.00000 -0.00022 -0.00082
Li3 -0.00013 -0.00070 0.00210
Li4 -0.00011 -0.00284 0.00050
Li5 0.00011 0.00084 0.00037
Li6 0.00042 0.00006 0.00017
Li7 -0.00026 0.00054 0.00019
Li8 0.00040 0.00047 -0.00208
Na1 0.00022 0.00043 0.00002
Na2 -0.00014 -0.00020 0.00061
Na3 -0.00025 -0.00035 0.00045
Na4 0.00017 -0.00075 0.00113
Na5 0.00022 0.00088 0.00041
Na6 -0.00002 0.00083 -0.00098
Na7 -0.00022 0.00158 0.00108
Na8 -0.00003 -0.00963 -0.00376
P1 -0.00010 -0.00055 0.00036
P2 0.00003 0.00375 0.00145
P3 0.00027 0.00191 -0.00057
P4 -0.00006 0.00077 0.00039
P5 0.00004 0.00197 -0.00056
P6 0.00039 0.00071 -0.00164
P7 0.00016 -0.00350 -0.00032
P8 0.00034 -0.00142 -0.00084
P9 0.00015 -0.00111 -0.00166
P10 -0.00010 -0.00399 -0.00003
P11 -0.00017 -0.01508 -0.02963
P12 0.00053 -0.00418 -0.00239
Cu1 -0.00001 0.00094 0.00039
Cu2 -0.00010 0.00299 0.00191
Cu3 0.00004 0.00042 0.00030
Cu4 -0.00041 0.00009 -0.00110
Cu5 0.00131 -0.00098 -0.00095
Cu6 -0.00082 0.00014 0.00063
Cu7 -0.00011 0.00176 -0.00103
Cu8 -0.00069 0.00153 -0.00012
Cu9 -0.00019 0.00130 -0.00166
Cu10 0.00081 -0.01328 -0.02088
In1 0.00007 -0.00150 -0.00181
In2 -0.00023 -0.00392 -0.00029
In3 0.00027 -0.00082 -0.00037
In4 -0.00034 -0.00212 0.00086
In5 -0.00029 -0.00115 0.00241
In6 -0.00010 0.00293 -0.00032
In7 -0.00010 0.00098 0.00023
In8 -0.00067 0.07599 0.04303
In9 -0.00037 -0.01626 0.01513
In10 0.00006 -0.01792 0.00126

In8 moved by -0.00002 -0.00003 0.01500
Li1 -0.00004 -0.00146 -0.00166
Li2 0.00000 -0.00003 -0.00058
Li3 -0.00014 -0.00169 0.00321
Li4 -0.00014 -0.00129 0.00166
Li5 0.00012 0.00044 0.00050
Li6 0.00043 0.00020 0.00040
Li7 -0.00025 0.00070 -0.00036
Li8 0.00048 0.00263 0.00672
Na1 0.00022 0.00034 0.00007
Na2 -0.00014 -0.00011 0.00088
Na3 -0.00025 -0.00029 0.00027
Na4 0.00017 -0.00072 0.00115
Na5 0.00022 0.00079 0.00068
Na6 -0.00002 0.00064 -0.00101
Na7 -0.00021 0.00131 0.00388
Na8 -0.00013 0.00463 -0.00052
P1 0.00060 -0.00059 0.00110
P2 0.00003 0.00325 0.00133
P3 0.00028 0.00178 -0.00150
P4 -0.00009 0.00011 0.00070
P5 0.00018 0.00141 -0.00008
P6 0.00039 -0.00047 -0.00116
P7 0.00021 -0.00354 -0.00057
P8 0.00042 -0.00152 -0.00066
P9 0.00016 -0.00066 -0.00186
P10 -0.00005 -0.00350 0.00293
P11 -0.00001 0.02179 0.03370
P12 -0.00020 0.00080 0.00200
Cu1 -0.00001 0.00072 0.00052
Cu2 -0.00011 0.00311 0.00201
Cu3 0.00008 0.00024 0.00005
Cu4 -0.00040 -0.00018 -0.00106
Cu5 0.00089 -0.00007 0.00030
Cu6 -0.00089 0.00028 0.00064
Cu7 0.00001 0.00157 -0.00153
Cu8 -0.00071 0.00154 -0.00017
Cu9 -0.00009 -0.00556 0.00623
Cu10 -0.00088 0.01846 0.02026
In1 0.00009 -0.00095 -0.00159
In2 -0.00023 -0.00348 -0.00009
In3 0.00016 0.00001 -0.00028
In4 -0.00032 -0.00034 0.00215
In5 -0.00029 -0.00111 0.00220
In6 0.00006 0.00265 -0.00072
In7 -0.00008 0.00197 0.00109
In8 0.00129 -0.04185 -0.08025
In9 -0.00030 -0.01071 0.00907
In10 -0.00052 0.00880 -0.01007

In8 moved by 0.00002 0.00003 -0.01500
Li1 -0.00006 -0.00146 -0.00112
Li2 -0.00001 -0.00035 -0.00077
Li3 -0.00009 0.00087 -0.00005
Li4 -0.00011 -0.00256 -0.00091
Li5 0.00012 0.00057 0.00042
Li6 0.00044 -0.00013 0.00006
Li7 -0.00030 0.00100 -0.00011
Li8 0.00041 -0.00080 -0.00670
Na1 0.00022 0.00037 -0.00028
Na2 -0.00014 -0.00026 0.00036
Na3 -0.00025 -0.00055 0.00031
Na4 0.00017 -0.00059 0.00106
Na5 0.00021 0.00095 0.00004
Na6 -0.00002 0.00085 -0.00114
Na7 -0.00021 0.00152 0.00029
Na8 -0.00011 -0.00303 0.00040
P1 -0.00028 -0.00016 0.00081
P2 0.00005 0.00372 0.00202
P3 0.00028 0.00142 -0.00089
P4 -0.00004 0.00125 0.00147
P5 -0.00003 0.00009 -0.00013
P6 0.00041 -0.00005 -0.00127
P7 0.00020 -0.00431 -0.00157
P8 0.00033 -0.00121 -0.00092
P9 0.00018 -0.00120 -0.00096
P10 0.00007 -0.00230 -0.00600
P11 -0.00009 -0.02469 -0.03573
P12 0.00013 -0.00358 -0.00494
Cu1 -0.00001 0.00128 0.00040
Cu2 -0.00008 0.00373 0.00177
Cu3 0.00004 0.00029 0.00034
Cu4 -0.00050 0.00020 -0.00126
Cu5 0.00138 -0.00058 -0.00095
Cu6 -0.00069 0.00006 0.00080
Cu7 0.00001 0.00162 -0.00138
Cu8 -0.00070 0.00198 0.00011
Cu9 -0.00018 0.00586 -0.00835
Cu10 0.00086 -0.02035 -0.01576
In1 0.00006 -0.00128 -0.00196
In2 -0.00024 -0.00326 -0.00107
In3 0.00020 -0.00125 -0.00005
In4 -0.00029 -0.00216 0.00151
In5 -0.00024 0.00007 0.00207
In6 0.00003 0.00282 -0.00007
In7 -0.00006 0.00024 -0.00058
In8 -0.00174 0.04529 0.07964
In9 0.00082 0.00699 -0.00532
In10 -0.00016 -0.00692 0.00637

In9 moved by 0.01500 -0.00001 0.00000
Li1 -0.00035 -0.00146 -0.00140
Li2 -0.00001 -0.00019 -0.00068
Li3 -0.00014 -0.00041 0.00152
Li4 -0.00007 -0.00196 0.00036
Li5 0.00011 0.00053 0.00046
Li6 0.00045 0.00005 0.00022
Li7 0.00622 0.00086 -0.00027
Li8 0.00065 0.00087 -0.00018
Na1 0.00021 0.00037 -0.00009
Na2 -0.00015 -0.00019 0.00062
Na3 -0.00008 -0.00041 0.00033
Na4 0.00017 -0.00067 0.00110
Na5 -0.00015 0.00086 0.00037
Na6 -0.00001 0.00074 -0.00106
Na7 -0.00008 0.00142 0.00208
Na8 0.00819 0.00093 0.00018
P1 0.00040 -0.00044 0.00105
P2 0.00006 0.00345 0.00162
P3 0.00035 0.00161 -0.00121
P4 0.00004 0.00073 0.00099
P5 0.00125 0.00113 -0.00021
P6 0.00042 -0.00030 -0.00118
P7 0.00016 -0.00392 -0.00112
P8 0.00022 -0.00140 -0.00074
P9 0.00012 -0.00097 -0.00142
P10 -0.00268 -0.00307 -0.00144
P11 0.00114 -0.00059 -0.00035
P12 0.00005 -0.00142 -0.00139
Cu1 0.00000 0.00100 0.00044
Cu2 -0.00010 0.00343 0.00192
Cu3 0.00014 0.00028 0.00027
Cu4 -0.00039 -0.00001 -0.00113
Cu5 0.00118 -0.00040 -0.00034
Cu6 -0.00093 0.00018 0.00067
Cu7 -0.00004 0.00165 -0.00144
Cu8 -0.00065 0.00178 -0.00001
Cu9 0.00925 0.00008 -0.00064
Cu10 -0.00165 -0.00124 0.00231
In1 0.00013 -0.00116 -0.00181
In2 -0.00021 -0.00339 -0.00054
In3 -0.00010 -0.00050 -0.00016
In4 -0.00023 -0.00120 0.00181
In5 -0.00016 -0.00060 0.00208
In6 0.00225 0.00185 -0.00042
In7 0.00076 0.00116 0.00026
In8 0.01161 0.00206 -0.00158
In9 -0.03698 -0.00202 0.00192
In10 -0.00040 0.00087 -0.00178

In9 moved by -0.01500 0.00001 0.00000
Li1 0.00024 -0.00146 -0.00139
Li2 0.00000 -0.00020 -0.00067
Li3 -0.00010 -0.00035 0.00159
Li4 -0.00018 -0.00192 0.00037
Li5 0.00014 0.00049 0.00046
Li6 0.00042 0.00001 0.00024
Li7 -0.00676 0.00093 -0.00046
Li8 0.00024 0.00083 -0.00014
Na1 0.00022 0.00035 -0.00012
Na2 -0.00014 -0.00019 0.00062
Na3 -0.00041 -0.00044 0.00024
Na4 0.00017 -0.00064 0.00110
Na5 0.00058 0.00088 0.00036
Na6 -0.00004 0.00076 -0.00109
Na7 -0.00033 0.00145 0.00209
Na8 -0.00843 0.00085 0.00008
P1 -0.00008 -0.00030 0.00086
P2 0.00002 0.00353 0.00171
P3 0.00020 0.00158 -0.00114
P4 -0.00017 0.00064 0.00117
P5 -0.00110 0.00038 -0.00003
P6 0.00039 -0.00022 -0.00125
P7 0.00025 -0.00395 -0.00103
P8 0.00053 -0.00133 -0.00084
P9 0.00022 -0.00087 -0.00141
P10 0.00270 -0.00271 -0.00134
P11 -0.00123 -0.00091 -0.00027
P12 -0.00014 -0.00139 -0.00156
Cu1 -0.00002 0.00100 0.00048
Cu2 -0.00010 0.00342 0.00186
Cu3 -0.00002 0.00024 0.00013
Cu4 -0.00052 0.00002 -0.00117
Cu5 0.00109 -0.00026 -0.00032
Cu6 -0.00066 0.00015 0.00076
Cu7 0.00006 0.00154 -0.00146
Cu8 -0.00076 0.00175 -0.00004
Cu9 -0.00952 -0.00037 -0.00118
Cu10 0.00164 -0.00113 0.00207
In1 0.00002 -0.00107 -0.00175
In2 -0.00026 -0.00335 -0.00062
In3 0.00046 -0.00075 -0.00016
In4 -0.00039 -0.00129 0.00185
In5 -0.00037 -0.00046 0.00221
In6 -0.00215 0.00344 -0.00033
In7 -0.00090 0.00102 0.00030
In8 -0.01208 0.00057 -0.00051
In9 0.03749 -0.00118 0.00174
In10 -0.00028 0.00094 -0.00201

In9 moved by -0.00015 0.01500 0.00001
Li1 -0.00006 -0.00099 -0.00177
Li2 -0.00002 -0.00047 -0.00037
Li3 -0.00011 -0.00027 0.00177
Li4 -0.00012 -0.00142 0.00048
Li5 0.00008 0.00116 0.00054
Li6 0.00042 -0.00013 0.00062
Li7 -0.00042 -0.00005 -0.00638
Li8 0.00045 0.00126 -0.00063
Na1 0.00022 -0.00016 -0.00009
Na2 -0.00012 -0.00045 0.00116
Na3 -0.00023 -0.00091 -0.00063
Na4 0.00017 -0.00052 0.00135
Na5 0.00021 0.00195 0.00119
Na6 -0.00002 0.00095 -0.00096
Na7 -0.00021 0.00212 0.00291
Na8 -0.00020 0.00033 0.00751
P1 -0.00003 0.00059 0.00049
P2 0.00004 0.00354 0.00105
P3 0.00028 0.00112 -0.00147
P4 -0.00005 0.00052 0.00139
P5 0.00015 -0.00012 -0.00013
P6 0.00041 -0.00016 -0.00138
P7 0.00019 -0.00399 -0.00060
P8 0.00051 -0.00084 -0.00246
P9 0.00011 0.00067 -0.00223
P10 -0.00024 0.00809 0.01927
P11 -0.00003 0.00501 0.00204
P12 0.00002 -0.00042 0.00019
Cu1 0.00001 0.00062 0.00022
Cu2 -0.00011 0.00305 0.00175
Cu3 0.00005 0.00020 0.00027
Cu4 -0.00050 -0.00039 -0.00181
Cu5 0.00138 -0.00027 -0.00060
Cu6 -0.00073 -0.00047 0.00019
Cu7 -0.00011 0.00135 -0.00112
Cu8 -0.00067 0.00166 -0.00038
Cu9 0.00025 0.00468 0.00061
Cu10 -0.00028 0.00298 -0.00697
In1 0.00011 -0.00093 -0.00115
In2 -0.00024 -0.00280 -0.00070
In3 0.00034 -0.00224 -0.00007
In4 -0.00033 -0.00084 0.00160
In5 -0.00021 -0.00003 0.00305
In6 -0.00098 0.03321 0.00432
In7 -0.00009 -0.00196 0.00253
In8 0.00090 0.01587 -0.00983
In9 0.00023 -0.07439 -0.01177
In10 -0.00044 0.00430 -0.00304

In9 moved by 0.00015 -0.01500 -0.00001
Li1 -0.00004 -0.00195 -0.00100
Li2 0.00001 0.00009 -0.00099
Li3 -0.00013 -0.00051 0.00133
Li4 -0.00013 -0.00248 0.00025
Li5 0.00017 -0.00014 0.00037
Li6 0.00045 0.00021 -0.00016
Li7 -0.00013 0.00175 0.00590
Li8 0.00043 0.00043 0.00029
Na1 0.00021 0.00087 -0.00012
Na2 -0.00017 0.00008 0.00007
Na3 -0.00026 0.00005 0.00124
Na4 0.00017 -0.00080 0.00086
Na5 0.00022 -0.00021 -0.00046
Na6 -0.00003 0.00055 -0.00118
Na7 -0.00021 0.00073 0.00126
Na8 -0.00004 0.00125 -0.00756
P1 0.00035 -0.00134 0.00142
P2 0.00004 0.00345 0.00229
P3 0.00028 0.00210 -0.00088
P4 -0.00008 0.00086 0.00076
P5 0.00001 0.00177 -0.00002
P6 0.00040 -0.00033 -0.00104
P7 0.00022 -0.00383 -0.00151
P8 0.00024 -0.00190 0.00087
P9 0.00022 -0.00254 -0.00063
P10 0.00027 -0.01373 -0.02236
P11 -0.00006 -0.00655 -0.00267
P12 -0.00010 -0.00239 -0.00313
Cu1 -0.00003 0.00138 0.00070
Cu2 -0.00008 0.00378 0.00202
Cu3 0.00006 0.00034 0.00014
Cu4 -0.00040 0.00041 -0.00050
Cu5 0.00089 -0.00039 -0.00006
Cu6 -0.00086 0.00081 0.00124
Cu7 0.00012 0.00184 -0.00179
Cu8 -0.00074 0.00184 0.00032
Cu9 -0.00051 -0.00473 -0.00220
Cu10 0.00028 -0.00532 0.01151
In1 0.00004 -0.00132 -0.00241
In2 -0.00023 -0.00397 -0.00044
In3 0.00002 0.00101 -0.00022
In4 -0.00028 -0.00166 0.00205
In5 -0.00032 -0.00103 0.00118
In6 0.00099 -0.02617 -0.00493
In7 -0.00005 0.00420 -0.00200
In8 -0.00139 -0.01311 0.00778
In9 0.00037 0.06919 0.01513
In10 -0.00024 -0.00256 -0.00073

In9 moved by -0.00002 -0.00003 0.01500
Li1 -0.00005 -0.00116 -0.00144
Li2 0.00000 -0.00008 -0.00053
Li3 -0.00011 0.00015 0.00113
Li4 -0.00012 -0.00197 -0.00010
Li5 0.00012 0.00058 0.00094
Li6 0.00046 0.00015 0.00074
Li7 -0.00028 -0.00588 0.00497
Li8 0.00037 0.00004 0.00110
Na1 0.00022 -0.00020 -0.00035
Na2 -0.00014 -0.00041 0.00137
Na3 -0.00024 -0.00065 -0.00084
Na4 0.00017 -0.00075 0.00133
Na5 0.00021 0.00157 0.00239
Na6 -0.00002 0.00100 -0.00062
Na7 -0.00022 0.00340 0.00172
Na8 -0.00001 0.00880 0.01206
P1 0.00047 -0.00113 0.00100
P2 0.00004 0.00342 0.00145
P3 0.00028 0.00034 -0.00117
P4 -0.00006 0.00089 0.00213
P5 0.00015 -0.00128 -0.00072
P6 0.00041 -0.00026 -0.00154
P7 0.00021 -0.00380 -0.00080
P8 0.00047 -0.00103 -0.00252
P9 0.00016 0.00146 -0.00300
P10 -0.00004 0.01260 0.05070
P11 -0.00003 0.00293 0.00198
P12 -0.00006 -0.00164 -0.00017
Cu1 -0.00002 0.00110 0.00068
Cu2 -0.00012 0.00332 0.00176
Cu3 0.00008 0.00010 0.00018
Cu4 -0.00044 0.00016 -0.00065
Cu5 0.00085 -0.00029 -0.00021
Cu6 -0.00086 0.00018 0.00107
Cu7 0.00007 0.00197 -0.00205
Cu8 -0.00069 0.00174 -0.00013
Cu9 0.00028 0.00642 -0.00101
Cu10 0.00026 -0.00626 0.02003
In1 0.00007 -0.00156 -0.00164
In2 -0.00023 -0.00272 -0.00115
In3 0.00008 0.00163 0.00056
In4 -0.00031 -0.00064 0.00190
In5 -0.00031 -0.00140 0.00300
In6 -0.00007 0.00832 0.00287
In7 -0.00006 -0.00165 0.00624
In8 -0.00100 -0.01205 0.00597
In9 0.00041 -0.01408 -0.10690
In10 -0.00036 -0.00134 -0.00175

In9 moved by 0.00002 0.00003 -0.01500
Li1 -0.00005 -0.00176 -0.00133
Li2 -0.00001 -0.00030 -0.00082
Li3 -0.00013 -0.00091 0.00197
Li4 -0.00013 -0.00191 0.00084
Li5 0.00013 0.00043 -0.00001
Li6 0.00041 -0.00009 -0.00029
Li7 -0.00026 0.00771 -0.00557
Li8 0.00051 0.00164 -0.00142
Na1 0.00021 0.00092 0.00013
Na2 -0.00015 0.00003 -0.00013
Na3 -0.00025 -0.00019 0.00142
Na4 0.00017 -0.00056 0.00087
Na5 0.00022 0.00017 -0.00168
Na6 -0.00002 0.00051 -0.00153
Na7 -0.00020 -0.00055 0.00246
Na8 -0.00023 -0.00697 -0.01191
P1 -0.00015 0.00036 0.00090
P2 0.00004 0.00355 0.00190
P3 0.00028 0.00286 -0.00119
P4 -0.00007 0.00047 0.00004
P5 0.00001 0.00275 0.00050
P6 0.00040 -0.00026 -0.00089
P7 0.00020 -0.00406 -0.00135
P8 0.00028 -0.00170 0.00090
P9 0.00018 -0.00332 0.00019
P10 0.00007 -0.01960 -0.05683
P11 -0.00005 -0.00437 -0.00259
P12 -0.00002 -0.00115 -0.00277
Cu1 0.00000 0.00090 0.00025
Cu2 -0.00007 0.00353 0.00203
Cu3 0.00004 0.00042 0.00020
Cu4 -0.00046 -0.00016 -0.00165
Cu5 0.00141 -0.00036 -0.00045
Cu6 -0.00073 0.00016 0.00038
Cu7 -0.00005 0.00122 -0.00085
Cu8 -0.00071 0.00179 0.00008
Cu9 -0.00056 -0.00660 -0.00039
Cu10 -0.00024 0.00323 -0.01423
In1 0.00008 -0.00067 -0.00192
In2 -0.00024 -0.00402 -0.00001
In3 0.00028 -0.00284 -0.00085
In4 -0.00030 -0.00187 0.00175
In5 -0.00022 0.00038 0.00128
In6 0.00016 -0.00299 -0.00374
In7 -0.00008 0.00383 -0.00580
In8 0.00051 0.01487 -0.00841
In9 0.00008 0.01232 0.11256
In10 -0.00032 0.00315 -0.00204

In10 moved by 0.01500 -0.00001 0.00000
Li1 0.00000 -0.00145 -0.00136
Li2 -0.00001 -0.00018 -0.00068
Li3 -0.00052 -0.00039 0.00162
Li4 0.00052 -0.00192 0.00036
Li5 0.00012 0.00046 0.00046
Li6 0.00043 -0.00001 0.00024
Li7 -0.00013 0.00080 -0.00027
Li8 0.00058 0.00082 -0.00015
Na1 0.00020 0.00036 -0.00011
Na2 -0.00015 -0.00019 0.00063
Na3 -0.00025 -0.00040 0.00026
Na4 0.00019 -0.00063 0.00109
Na5 0.00020 0.00087 0.00035
Na6 -0.00003 0.00075 -0.00110
Na7 -0.00069 0.00143 0.00211
Na8 -0.00007 0.00084 -0.00004
P1 0.00036 -0.00045 0.00084
P2 -0.00012 0.00348 0.00168
P3 0.00027 0.00159 -0.00117
P4 0.00002 0.00068 0.00111
P5 0.00014 0.00064 -0.00014
P6 0.00079 -0.00029 -0.00123
P7 0.00022 -0.00399 -0.00112
P8 0.00034 -0.00134 -0.00079
P9 0.00001 -0.00089 -0.00139
P10 -0.00079 -0.00291 -0.00154
P11 0.08102 0.00037 -0.00251
P12 0.00016 -0.00146 -0.00151
Cu1 -0.00005 0.00100 0.00052
Cu2 -0.00008 0.00347 0.00190
Cu3 0.00008 0.00026 0.00018
Cu4 -0.00014 -0.00002 -0.00116
Cu5 0.00127 -0.00033 -0.00029
Cu6 -0.00072 0.00020 0.00073
Cu7 -0.00005 0.00163 -0.00144
Cu8 -0.00070 0.00178 -0.00001
Cu9 -0.00164 0.00009 -0.00063
Cu10 -0.00118 -0.00119 0.00231
In1 -0.00004 -0.00107 -0.00180
In2 -0.00028 -0.00335 -0.00059
In3 0.00033 -0.00058 -0.00015
In4 -0.00068 -0.00084 0.00153
In5 -0.00034 -0.00046 0.00212
In6 -0.00011 0.00280 -0.00025
In7 -0.00020 0.00108 0.00023
In8 0.01125 0.00156 -0.00128
In9 0.00019 -0.00206 0.00185
In10 -0.08973 -0.00054 0.00057

In10 moved by -0.01500 0.00001 0.00000
Li1 -0.00010 -0.00146 -0.00142
Li2 0.00000 -0.00021 -0.00067
Li3 0.00028 -0.00037 0.00151
Li4 -0.00077 -0.00196 0.00037
Li5 0.00012 0.00054 0.00046
Li6 0.00044 0.00007 0.00022
Li7 -0.00041 0.00088 -0.00021
Li8 0.00031 0.00087 -0.00018
Na1 0.00023 0.00035 -0.00010
Na2 -0.00014 -0.00019 0.00061
Na3 -0.00024 -0.00044 0.00031
Na4 0.00015 -0.00067 0.00111
Na5 0.00024 0.00087 0.00037
Na6 -0.00002 0.00075 -0.00106
Na7 0.00027 0.00143 0.00213
Na8 -0.00017 0.00078 -0.00003
P1 -0.00004 -0.00029 0.00107
P2 0.00020 0.00350 0.00167
P3 0.00029 0.00160 -0.00118
P4 -0.00015 0.00068 0.00105
P5 0.00002 0.00083 -0.00008
P6 0.00002 -0.00022 -0.00120
P7 0.00019 -0.00388 -0.00103
P8 0.00041 -0.00139 -0.00078
P9 0.00033 -0.00095 -0.00143
P10 0.00081 -0.00290 -0.00144
P11 -0.08108 -0.00018 -0.00157
P12 -0.00024 -0.00133 -0.00143
Cu1 0.00002 0.00100 0.00042
Cu2 -0.00012 0.00338 0.00188
Cu3 0.00004 0.00026 0.00020
Cu4 -0.00076 0.00004 -0.00115
Cu5 0.00100 -0.00032 -0.00037
Cu6 -0.00087 0.00013 0.00069
Cu7 0.00006 0.00155 -0.00147
Cu8 -0.00070 0.00174 -0.00004
Cu9 0.00138 0.00003 -0.00069
Cu10 0.00118 -0.00115 0.00214
In1 0.00019 -0.00115 -0.00177
In2 -0.00019 -0.00340 -0.00057
In3 0.00003 -0.00066 -0.00016
In4 0.00008 -0.00131 0.00190
In5 -0.00019 -0.00058 0.00215
In6 0.00020 0.00267 -0.00051
In7 0.00006 0.00113 0.00029
In8 -0.01171 0.00213 -0.00095
In9 0.00031 -0.00186 0.00188
In10 0.08902 -0.00034 -0.00095

In10 moved by -0.00015 0.01500 0.00001
Li1 -0.00006 0.00075 -0.00137
Li2 -0.00002 0.00009 -0.00067
Li3 -0.00012 -0.00199 0.00053
Li4 -0.00012 -0.00340 0.00054
Li5 0.00011 0.00043 0.00050
Li6 0.00039 0.00037 0.00031
Li7 -0.00027 0.00079 -0.00061
Li8 0.00038 0.00122 0.00073
Na1 0.00021 0.00042 0.00008
Na2 -0.00014 -0.00005 0.00083
Na3 -0.00025 -0.00011 0.00015
Na4 0.00018 -0.00093 0.00078
Na5 0.00022 0.00089 0.00054
Na6 -0.00002 0.00061 -0.00097
Na7 -0.00020 0.00170 0.00026
Na8 -0.00014 0.00140 -0.00037
P1 0.00039 -0.00179 0.00145
P2 0.00006 0.00295 0.00186
P3 0.00028 0.00231 -0.00078
P4 -0.00004 0.00091 -0.00001
P5 0.00010 0.00057 -0.00093
P6 0.00033 -0.00146 0.00119
P7 0.00025 -0.00280 -0.00122
P8 0.00035 -0.00166 -0.00097
P9 0.00018 -0.00110 -0.00178
P10 0.00011 -0.00169 -0.00162
P11 -0.00069 0.01806 -0.03428
P12 -0.00006 -0.00285 -0.00208
Cu1 0.00006 0.00037 0.00173
Cu2 -0.00014 0.00262 0.00207
Cu3 0.00006 0.00015 -0.00012
Cu4 -0.00046 -0.00074 -0.00090
Cu5 0.00096 -0.00059 -0.00051
Cu6 -0.00083 0.00045 0.00113
Cu7 0.00003 0.00178 -0.00141
Cu8 -0.00069 0.00168 -0.00034
Cu9 -0.00016 0.00048 -0.00235
Cu10 -0.00011 -0.00247 0.00109
In1 0.00010 0.00041 -0.00157
In2 -0.00023 -0.00449 -0.00003
In3 0.00015 0.00028 -0.00096
In4 -0.00012 0.04643 -0.02999
In5 -0.00020 -0.00290 0.00286
In6 0.00002 0.00306 0.00020
In7 -0.00007 0.00146 0.00096
In8 -0.00045 0.02035 0.00678
In9 0.00022 0.00154 -0.00039
In10 0.00046 -0.08346 0.05963

In10 moved by 0.00015 -0.01500 -0.00001
Li1 -0.00004 -0.00370 -0.00137
Li2 0.00001 -0.00047 -0.00069
Li3 -0.00012 0.00117 0.00255
Li4 -0.00013 -0.00046 0.00021
Li5 0.00014 0.00059 0.00041
Li6 0.00048 -0.00028 0.00013
Li7 -0.00027 0.00091 0.00014
Li8 0.00050 0.00049 -0.00106
Na1 0.00022 0.00030 -0.00031
Na2 -0.00015 -0.00033 0.00039
Na3 -0.00025 -0.00073 0.00044
Na4 0.00016 -0.00040 0.00142
Na5 0.00022 0.00085 0.00019
Na6 -0.00003 0.00089 -0.00118
Na7 -0.00021 0.00114 0.00394
Na8 -0.00010 0.00024 0.00030
P1 -0.00006 0.00102 0.00051
P2 0.00002 0.00403 0.00154
P3 0.00028 0.00090 -0.00158
P4 -0.00009 0.00048 0.00220
P5 0.00006 0.00088 0.00072
P6 0.00049 0.00091 -0.00361
P7 0.00017 -0.00503 -0.00091
P8 0.00040 -0.00109 -0.00061
P9 0.00016 -0.00077 -0.00104
P10 -0.00008 -0.00416 -0.00136
P11 0.00056 -0.02012 0.03367
P12 -0.00002 0.00002 -0.00086
Cu1 -0.00008 0.00161 -0.00080
Cu2 -0.00006 0.00421 0.00171
Cu3 0.00006 0.00036 0.00051
Cu4 -0.00044 0.00073 -0.00140
Cu5 0.00131 -0.00008 -0.00013
Cu6 -0.00076 -0.00010 0.00031
Cu7 -0.00002 0.00141 -0.00151
Cu8 -0.00071 0.00183 0.00029
Cu9 -0.00011 -0.00036 0.00097
Cu10 0.00012 0.00013 0.00335
In1 0.00004 -0.00266 -0.00201
In2 -0.00024 -0.00226 -0.00114
In3 0.00021 -0.00145 0.00065
In4 -0.00051 -0.05069 0.03509
In5 -0.00033 0.00200 0.00142
In6 0.00007 0.00243 -0.00097
In7 -0.00008 0.00078 -0.00043
In8 -0.00004 -0.01673 -0.00901
In9 0.00029 -0.00533 0.00408
In10 -0.00105 0.08691 -0.06515

In10 moved by -0.00002 -0.00003 0.01500
Li1 -0.00003 -0.00136 -0.00251
Li2 0.00001 -0.00002 -0.00024
Li3 -0.00010 -0.00028 0.00213
Li4 -0.00011 0.00041 0.00386
Li5 0.00010 0.00076 0.00044
Li6 0.00048 -0.00002 0.00060
Li7 -0.00027 0.00060 -0.00096
Li8 0.00043 0.00137 -0.00057
Na1 0.00022 0.00039 0.00024
Na2 -0.00013 0.00010 0.00113
Na3 -0.00025 -0.00002 -0.00028
Na4 0.00017 -0.00079 0.00153
Na5 0.00021 0.00059 0.00105
Na6 -0.00002 0.00039 -0.00063
Na7 -0.00022 -0.00027 0.01026
Na8 -0.00012 0.00017 0.00005
P1 0.00009 0.00016 -0.00013
P2 0.00004 0.00255 0.00070
P3 0.00028 0.00128 -0.00261
P4 -0.00008 -0.00174 0.00031
P5 0.00005 0.00101 0.00011
P6 0.00040 -0.00273 0.00283
P7 0.00022 -0.00360 -0.00112
P8 0.00040 -0.00119 -0.00126
P9 0.00015 -0.00061 -0.00239
P10 -0.00006 -0.00091 -0.00050
P11 -0.00062 -0.02367 0.05430
P12 0.00000 -0.00134 0.00007
Cu1 -0.00001 0.00108 0.00005
Cu2 -0.00012 0.00313 0.00154
Cu3 0.00008 0.00025 -0.00018
Cu4 -0.00047 0.00045 -0.00136
Cu5 0.00113 -0.00049 -0.00046
Cu6 -0.00076 0.00016 0.00037
Cu7 0.00000 0.00158 -0.00130
Cu8 -0.00068 0.00156 -0.00019
Cu9 -0.00015 -0.00368 0.00147
Cu10 -0.00018 -0.00083 0.00235
In1 0.00007 -0.00022 -0.00016
In2 -0.00023 -0.00290 0.00015
In3 0.00020 -0.00108 0.00017
In4 -0.00050 -0.03164 0.02271
In5 -0.00028 -0.00131 0.00178
In6 0.00004 0.00298 0.00000
In7 -0.00009 0.00113 0.00178
In8 -0.00027 -0.00187 -0.00951
In9 0.00037 -0.00310 0.00201
In10 0.00059 0.06361 -0.08764

In10 moved by 0.00002 0.00003 -0.01500
Li1 -0.00008 -0.00153 -0.00026
Li2 -0.00001 -0.00036 -0.00112
Li3 -0.00014 -0.00047 0.00101
Li4 -0.00014 -0.00430 -0.00313
Li5 0.00014 0.00026 0.00048
Li6 0.00039 0.00010 -0.00014
Li7 -0.00028 0.00111 0.00049
Li8 0.00046 0.00033 0.00023
Na1 0.00022 0.00033 -0.00046
Na2 -0.00016 -0.00048 0.00010
Na3 -0.00024 -0.00082 0.00086
Na4 0.00017 -0.00053 0.00068
Na5 0.00022 0.00115 -0.00032
Na6 -0.00003 0.00111 -0.00153
Na7 -0.00020 0.00318 -0.00626
Na8 -0.00012 0.00146 -0.00013
P1 0.00023 -0.00090 0.00207
P2 0.00004 0.00443 0.00266
P3 0.00028 0.00192 0.00026
P4 -0.00005 0.00313 0.00186
P5 0.00010 0.00049 -0.00034
P6 0.00041 0.00222 -0.00520
P7 0.00019 -0.00425 -0.00100
P8 0.00035 -0.00155 -0.00031
P9 0.00019 -0.00124 -0.00043
P10 0.00009 -0.00493 -0.00246
P11 0.00056 0.02318 -0.05568
P12 -0.00008 -0.00144 -0.00303
Cu1 -0.00001 0.00091 0.00088
Cu2 -0.00007 0.00370 0.00224
Cu3 0.00004 0.00027 0.00057
Cu4 -0.00043 -0.00045 -0.00095
Cu5 0.00114 -0.00017 -0.00020
Cu6 -0.00083 0.00018 0.00106
Cu7 0.00002 0.00162 -0.00162
Cu8 -0.00072 0.00196 0.00014
Cu9 -0.00011 0.00376 -0.00280
Cu10 0.00018 -0.00155 0.00211
In1 0.00008 -0.00203 -0.00339
In2 -0.00024 -0.00385 -0.00132
In3 0.00016 -0.00017 -0.00049
In4 -0.00012 0.02822 -0.01890
In5 -0.00025 0.00024 0.00253
In6 0.00004 0.00248 -0.00077
In7 -0.00005 0.00111 -0.00125
In8 -0.00020 0.00475 0.00698
In9 0.00014 -0.00078 0.00172
In10 -0.00129 -0.06173 0.08455
```

### The modes' shifts

Each relaxed mode's eigenvector was applied to the two cells' dynamical matrices, which gives its frequency in each to first order and keeps the modes paired. The bulk modulus from the two cells is 1.2094/0.02400 = 50.4 GPa. For the highest mode the slope is (470.32 − 457.94)/1.2094 = 10.23 cm⁻¹ per GPa, and its Grüneisen parameter, the modulus times the slope over the frequency, is 50.4 × 10.23/464.1 = 1.11. An error bar is half the difference between the slopes from squeezing and from stretching, so it holds both the noise and the curvature.

| cm⁻¹ | Symmetry | Squeezed | Stretched | Slope (cm⁻¹ per GPa) | Grüneisen parameter | Kinetic energy and motion |
| --- | --- | --- | --- | --- | --- | --- |
| 34.42 | A | 34.68 | 34.26 | 0.35 ± 0.07 | 0.51 | In 83% |
| 40.38 | A | 40.48 | 40.29 | 0.15 ± 0.01 | 0.19 | In 74%, Cu 17% |
| 46.85 | A | 47.35 | 46.41 | 0.78 ± 0.04 | 0.84 | In 55%, Cu 31% |
| 48.27 | A | 48.83 | 47.79 | 0.86 ± 0.04 | 0.89 | In 55%, Cu 31% |
| 50.31 | A | 50.75 | 49.94 | 0.67 ± 0.05 | 0.68 | Cu 45%, In 42% |
| 52.01 | A | 52.78 | 51.27 | 1.25 ± 0.02 | 1.21 | Cu 39%, In 38%, P 17% |
| 53.93 | A | 54.54 | 53.36 | 0.98 ± 0.02 | 0.91 | In 46%, Cu 37% |
| 55.68 | A | 56.48 | 54.95 | 1.27 ± 0.02 | 1.15 | In 52%, Cu 30% |
| 58.10 | A | 59.04 | 57.17 | 1.54 ± 0.04 | 1.34 | In 60%, P 15%, Cu 15% |
| 58.40 | A | 58.98 | 57.85 | 0.93 ± 0.01 | 0.80 | In 61%, Cu 23% |
| 59.13 | A | 60.12 | 58.19 | 1.59 ± 0.01 | 1.36 | In 55%, Cu 28% |
| 61.19 | A | 62.01 | 60.39 | 1.35 ± 0.03 | 1.11 | In 66%, Cu 19% |
| 62.88 | A | 63.70 | 62.09 | 1.34 ± 0.02 | 1.07 | In 57%, Cu 26% |
| 67.17 | A | 67.99 | 66.37 | 1.34 ± 0.02 | 1.00 | In 45%, Cu 44% |
| 69.28 | A | 70.08 | 68.49 | 1.32 ± 0.03 | 0.96 | Cu 43%, In 39% |
| 70.83 | A | 71.80 | 69.91 | 1.56 ± 0.01 | 1.11 | In 47%, Cu 41% |
| 71.02 | A | 71.87 | 70.20 | 1.38 ± 0.03 | 0.98 | In 68%, Cu 18% |
| 72.21 | A | 73.13 | 71.34 | 1.48 ± 0.01 | 1.03 | In 65%, Cu 26% |
| 75.92 | A | 76.53 | 75.32 | 1.00 ± 0.02 | 0.66 | Cu 46%, In 43% |
| 76.84 | A | 77.85 | 75.86 | 1.64 ± 0.03 | 1.08 | In 47%, Cu 38% |
| 78.48 | A | 79.42 | 77.56 | 1.54 ± 0.02 | 0.99 | In 47%, Cu 34% |
| 80.60 | A | 81.29 | 79.93 | 1.13 ± 0.03 | 0.70 | In 44%, Cu 36% |
| 81.67 | A | 82.42 | 81.00 | 1.17 ± 0.03 | 0.72 | Cu 48%, In 28% |
| 84.41 | A | 85.98 | 82.91 | 2.54 ± 0.03 | 1.51 | In 41%, Cu 37% |
| 86.74 | A | 88.90 | 84.73 | 3.45 ± 0.03 | 2.00 | In 54%, Cu 32% |
| 88.70 | A | 90.36 | 87.08 | 2.71 ± 0.04 | 1.54 | In 50%, Cu 39% |
| 89.03 | A | 90.66 | 87.44 | 2.66 ± 0.04 | 1.50 | In 60%, Cu 28% |
| 89.32 | A | 90.64 | 88.05 | 2.15 ± 0.03 | 1.21 | Cu 45%, In 33% |
| 90.36 | A | 91.23 | 89.53 | 1.41 ± 0.01 | 0.78 | Cu 55%, In 29% |
| 91.94 | A | 93.13 | 90.79 | 1.93 ± 0.02 | 1.06 | In 48%, Cu 33% |
| 94.49 | A | 95.95 | 93.07 | 2.38 ± 0.04 | 1.27 | Cu 56%, In 28% |
| 95.47 | A | 97.16 | 93.83 | 2.75 ± 0.04 | 1.45 | Cu 50%, In 38% |
| 98.73 | A | 100.53 | 96.99 | 2.93 ± 0.05 | 1.49 | In 76%, Cu 17% |
| 102.22 | A | 104.01 | 100.51 | 2.89 ± 0.03 | 1.43 | Cu 44%, In 43% |
| 103.73 | A | 105.18 | 102.32 | 2.36 ± 0.04 | 1.15 | Cu 65%, In 16%, P 15% |
| 105.92 | A | 107.73 | 104.15 | 2.95 ± 0.06 | 1.41 | Cu 42%, In 31%, Na 16% |
| 107.86 | A | 109.17 | 106.58 | 2.15 ± 0.04 | 1.00 | In 50%, Cu 32% |
| 110.22 | A | 112.10 | 108.39 | 3.06 ± 0.05 | 1.40 | Cu 47%, In 35% |
| 111.32 | A | 113.15 | 109.54 | 2.99 ± 0.05 | 1.35 | Cu 41%, In 39% |
| 113.43 | A | 115.08 | 111.81 | 2.70 ± 0.06 | 1.20 | Na 39%, Cu 25%, In 19% |
| 114.01 | A | 115.77 | 112.28 | 2.88 ± 0.06 | 1.27 | Cu 33%, Na 28%, In 27% |
| 116.47 | A | 118.82 | 114.16 | 3.85 ± 0.08 | 1.67 | Na 60%, Cu 15% |
| 118.42 | A | 120.48 | 116.39 | 3.38 ± 0.08 | 1.44 | In 42%, Cu 33%, Na 19% |
| 119.09 | A | 120.94 | 117.26 | 3.04 ± 0.08 | 1.29 | Cu 46%, In 29%, Na 17% |
| 121.78 | A | 124.22 | 119.39 | 4.00 ± 0.09 | 1.65 | In 38%, Na 32%, Cu 21% |
| 123.73 | A | 125.90 | 121.59 | 3.56 ± 0.07 | 1.45 | Cu 52%, In 25%, Na 16% |
| 125.51 | A | 127.21 | 123.84 | 2.78 ± 0.06 | 1.12 | Cu 35%, In 31%, Na 17% |
| 128.12 | A | 130.70 | 125.61 | 4.21 ± 0.07 | 1.65 | Na 48%, Cu 31% |
| 130.03 | A | 132.79 | 127.34 | 4.51 ± 0.09 | 1.75 | Na 58%, Cu 24% |
| 131.21 | A | 133.08 | 129.38 | 3.06 ± 0.06 | 1.17 | Cu 41%, Na 34% |
| 132.12 | A | 134.59 | 129.70 | 4.04 ± 0.07 | 1.54 | Cu 42%, Na 29%, In 21% |
| 135.15 | A | 137.76 | 132.60 | 4.27 ± 0.08 | 1.59 | Na 59%, Cu 22% |
| 135.48 | A | 140.34 | 130.80 | 7.89 ± 0.08 | 2.93 | Na 73% |
| 137.64 | A | 140.37 | 134.97 | 4.46 ± 0.09 | 1.63 | Na 35%, Cu 31%, In 26% |
| 138.69 | A | 141.01 | 136.42 | 3.79 ± 0.07 | 1.38 | Na 37%, Cu 32%, In 21% |
| 140.02 | A | 141.98 | 138.10 | 3.20 ± 0.06 | 1.15 | Cu 31%, Na 27%, In 21% |
| 143.77 | A | 146.10 | 141.49 | 3.82 ± 0.07 | 1.34 | Cu 36%, Na 32%, P 16% |
| 144.32 | A | 146.96 | 141.74 | 4.31 ± 0.09 | 1.51 | Na 65% |
| 145.54 | A | 149.05 | 142.12 | 5.73 ± 0.10 | 1.98 | Na 81% |
| 149.59 | A | 152.09 | 147.14 | 4.09 ± 0.08 | 1.38 | Na 40%, Cu 28%, P 17% |
| 152.65 | A | 155.25 | 150.10 | 4.25 ± 0.09 | 1.40 | Cu 36%, Na 25%, In 20% |
| 155.60 | A | 158.23 | 153.01 | 4.31 ± 0.08 | 1.40 | Na 52%, P 20%, Cu 15% |
| 156.71 | A | 159.38 | 154.10 | 4.37 ± 0.08 | 1.41 | Na 43%, Cu 24%, P 21% |
| 158.40 | A | 161.97 | 154.92 | 5.83 ± 0.10 | 1.85 | Na 85% |
| 161.39 | A | 164.28 | 158.56 | 4.73 ± 0.10 | 1.48 | Cu 42%, Na 32% |
| 164.55 | A | 167.18 | 161.99 | 4.29 ± 0.06 | 1.31 | Na 37%, P 27%, Cu 19% |
| 165.21 | A | 168.35 | 162.13 | 5.14 ± 0.10 | 1.57 | Cu 43%, Na 21%, In 20% |
| 165.84 | A | 168.61 | 163.13 | 4.54 ± 0.08 | 1.38 | Na 31%, In 29%, Cu 19% |
| 167.05 | A | 169.87 | 164.29 | 4.61 ± 0.09 | 1.39 | Cu 31%, Na 28%, In 22% |
| 168.85 | A | 171.73 | 166.03 | 4.71 ± 0.09 | 1.41 | Cu 35%, Na 29%, In 18% |
| 169.84 | A | 172.77 | 166.96 | 4.81 ± 0.10 | 1.43 | Na 47%, In 21%, P 15% |
| 171.47 | A | 174.14 | 168.83 | 4.39 ± 0.10 | 1.29 | Na 47%, P 31% |
| 175.36 | A | 178.09 | 172.69 | 4.47 ± 0.08 | 1.28 | Na 41%, P 22%, Cu 17% |
| 176.10 | A | 178.50 | 173.75 | 3.93 ± 0.08 | 1.12 | Cu 33%, Na 32%, In 20% |
| 178.51 | A | 181.78 | 175.30 | 5.36 ± 0.10 | 1.51 | Na 63% |
| 180.65 | A | 183.66 | 177.70 | 4.92 ± 0.10 | 1.37 | Cu 40%, Na 32% |
| 185.61 | A | 189.57 | 181.76 | 6.46 ± 0.10 | 1.75 | Na 40%, P 25%, Cu 15% |
| 186.58 | A | 189.42 | 183.80 | 4.64 ± 0.09 | 1.25 | Na 37%, Cu 25%, In 21% |
| 187.98 | A | 191.43 | 184.60 | 5.65 ± 0.10 | 1.51 | Na 73% |
| 190.44 | A | 193.74 | 187.20 | 5.41 ± 0.10 | 1.43 | Cu 48%, P 27%, Na 17% |
| 191.93 | A | 195.55 | 188.38 | 5.93 ± 0.11 | 1.56 | Na 44%, P 23% |
| 195.98 | A | 198.88 | 193.14 | 4.75 ± 0.09 | 1.22 | Cu 32%, Na 31%, P 22% |
| 200.30 | A | 203.41 | 197.27 | 5.08 ± 0.07 | 1.28 | Na 38%, P 34%, Li 17% |
| 203.73 | A | 206.69 | 200.83 | 4.85 ± 0.09 | 1.20 | Na 72% |
| 206.42 | A | 210.46 | 202.56 | 6.53 ± 0.04 | 1.59 | Na 52%, P 22%, Li 20% |
| 208.34 | A | 211.62 | 205.12 | 5.38 ± 0.11 | 1.30 | Na 57%, P 20% |
| 214.16 | A | 217.87 | 210.82 | 5.83 ± 0.14 | 1.37 | Li 49%, Na 16%, P 16% |
| 218.14 | A | 221.38 | 214.97 | 5.30 ± 0.09 | 1.22 | P 37%, Na 33%, Li 20% |
| 219.35 | A | 221.45 | 217.38 | 3.36 ± 0.01 | 0.77 | Li 53%, P 20%, Na 17% |
| 224.09 | A | 224.82 | 223.52 | 1.07 ± 0.10 | 0.24 | Li 83% |
| 225.62 | A | 229.39 | 221.95 | 6.15 ± 0.10 | 1.37 | P 42%, Na 33%, Li 16% |
| 228.48 | A | 232.29 | 224.77 | 6.22 ± 0.09 | 1.37 | P 56%, Na 29% |
| 236.06 | A | 240.97 | 231.42 | 7.90 ± 0.01 | 1.69 | Li 50%, P 30%, Na 15% |
| 236.99 | A | 240.05 | 233.98 | 5.01 ± 0.10 | 1.07 | P 53%, Li 24%; stretches Cu–P |
| 240.50 | A | 243.77 | 237.27 | 5.37 ± 0.13 | 1.13 | P 63%, Li 18% |
| 241.95 | A | 244.78 | 239.11 | 4.69 ± 0.14 | 0.98 | P 44%, Li 28%, Cu 25%; stretches Cu–P |
| 245.11 | A | 249.00 | 241.27 | 6.39 ± 0.15 | 1.31 | P 50%, Li 33% |
| 246.43 | A | 250.15 | 242.74 | 6.12 ± 0.15 | 1.25 | P 45%, Li 38% |
| 249.40 | A | 253.03 | 245.81 | 5.97 ± 0.14 | 1.21 | P 44%, Li 37%, Cu 15%; stretches Cu–P |
| 250.60 | A | 254.33 | 246.92 | 6.13 ± 0.13 | 1.23 | P 44%, Li 40% |
| 254.87 | A | 259.08 | 250.71 | 6.92 ± 0.16 | 1.37 | P 44%, Li 36% |
| 255.09 | A | 259.34 | 250.88 | 6.99 ± 0.17 | 1.38 | Li 42%, P 40% |
| 259.76 | A | 263.68 | 255.99 | 6.36 ± 0.06 | 1.23 | P 50%, Li 32% |
| 260.98 | A | 265.90 | 256.15 | 8.06 ± 0.16 | 1.56 | P 74%; stretches Cu–P |
| 262.00 | A | 265.10 | 258.93 | 5.10 ± 0.12 | 0.98 | P 66%, Li 17% |
| 265.75 | A | 270.35 | 261.23 | 7.54 ± 0.15 | 1.43 | P 77%; stretches Cu–P |
| 271.18 | A | 275.61 | 266.78 | 7.30 ± 0.18 | 1.36 | P 65%, Li 18%; stretches Cu–P |
| 271.86 | A | 276.87 | 266.93 | 8.22 ± 0.17 | 1.52 | P 76% |
| 277.84 | A | 282.25 | 273.51 | 7.23 ± 0.15 | 1.31 | P 77% |
| 279.27 | A | 283.64 | 274.99 | 7.14 ± 0.12 | 1.29 | P 69% |
| 282.17 | A | 286.46 | 277.94 | 7.05 ± 0.14 | 1.26 | P 55%, Li 34% |
| 282.96 | A | 286.53 | 279.44 | 5.86 ± 0.12 | 1.04 | P 54%, Li 33% |
| 283.15 | A | 287.75 | 278.56 | 7.60 ± 0.21 | 1.35 | P 80% |
| 286.52 | A | 291.60 | 281.49 | 8.36 ± 0.21 | 1.47 | P 57%, Li 29% |
| 291.34 | A | 296.23 | 286.49 | 8.06 ± 0.19 | 1.39 | P 65%, Li 18%; stretches Cu–P |
| 293.13 | A | 297.22 | 289.04 | 6.76 ± 0.20 | 1.16 | P 59%, Li 29%; stretches Cu–P |
| 302.19 | A | 306.26 | 298.07 | 6.77 ± 0.23 | 1.13 | P 68%, Li 17% |
| 304.84 | A | 308.66 | 301.01 | 6.33 ± 0.18 | 1.05 | P 44%, Li 43% |
| 308.68 | A | 312.92 | 304.43 | 7.01 ± 0.21 | 1.15 | P 66%, Li 22%; stretches Cu–P |
| 308.97 | A | 313.94 | 304.01 | 8.21 ± 0.23 | 1.34 | Li 60%, P 37% |
| 312.61 | A | 316.77 | 308.42 | 6.90 ± 0.23 | 1.11 | P 77%; stretches Cu–P |
| 319.10 | A | 325.00 | 313.22 | 9.75 ± 0.26 | 1.54 | P 80% |
| 323.95 | A | 329.01 | 318.99 | 8.28 ± 0.16 | 1.29 | Li 63%, P 32% |
| 324.88 | A | 330.64 | 319.12 | 9.52 ± 0.27 | 1.48 | P 43%, Li 41%, Cu 15%; stretches Cu–P |
| 329.31 | A | 332.95 | 325.72 | 5.98 ± 0.14 | 0.91 | P 49%, Li 43%; stretches Cu–P |
| 330.95 | A | 334.70 | 327.19 | 6.21 ± 0.18 | 0.95 | Li 46%, P 43%; stretches Cu–P |
| 335.31 | A | 339.12 | 331.51 | 6.30 ± 0.17 | 0.95 | Li 48%, P 43%; stretches Cu–P |
| 337.42 | A | 342.51 | 332.42 | 8.35 ± 0.17 | 1.25 | P 52%, Li 40%; stretches Cu–P |
| 351.10 | A | 356.84 | 345.37 | 9.48 ± 0.26 | 1.36 | P 47%, Li 44%; stretches Cu–P |
| 355.48 | A | 356.72 | 354.20 | 2.09 ± 0.09 | 0.30 | Li 86% |
| 365.82 | A | 373.03 | 358.65 | 11.89 ± 0.31 | 1.64 | Li 63%, P 35% |
| 371.67 | A | 378.69 | 364.90 | 11.41 ± 0.12 | 1.55 | Li 88% |
| 373.65 | A | 376.89 | 370.38 | 5.39 ± 0.18 | 0.73 | P 68%, Cu 26%; stretches Cu–P |
| 375.27 | A | 381.29 | 369.32 | 9.90 ± 0.23 | 1.33 | P 75%, Li 15%; stretches Cu–P |
| 382.23 | A | 386.95 | 377.58 | 7.75 ± 0.17 | 1.02 | Li 85% |
| 386.87 | A | 394.33 | 379.51 | 12.26 ± 0.26 | 1.60 | Li 87% |
| 402.19 | A | 409.23 | 395.23 | 11.58 ± 0.27 | 1.45 | Li 87% |
| 415.99 | A | 423.89 | 408.16 | 13.01 ± 0.32 | 1.58 | Li 77%, P 21% |
| 418.68 | A | 425.41 | 412.01 | 11.08 ± 0.27 | 1.33 | Li 88% |
| 446.45 | A | 454.31 | 438.66 | 12.94 ± 0.31 | 1.46 | Li 93% |
| 464.11 | A | 470.32 | 457.94 | 10.23 ± 0.25 | 1.11 | Li 88% |

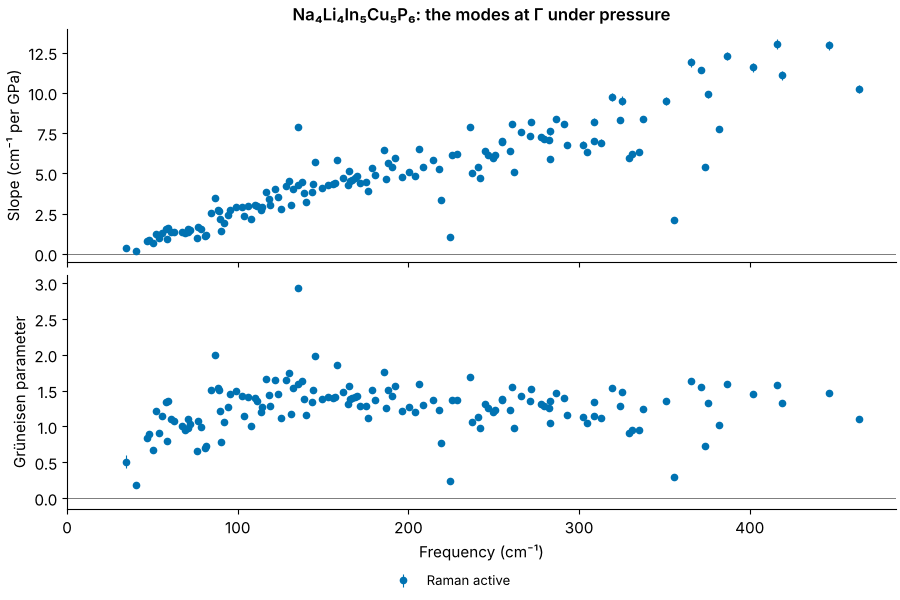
The slope with pressure (top) and the Grüneisen parameter (bottom) of each mode at Γ of polymorph S4 of Na4Li4In5Cu5P6. An error bar is half the difference between the slopes from squeezing and from stretching.

The error bars are numerical, and rounded up. They leave out the functional's own error, which is usually the larger, and all effects of temperature.

```
Our DFT code, r²SCAN+rVV10, the stress and forces of a strained cell: 48 atoms (P1 at rest), 10×3×3 k-points, 500 eV, 17 s (median of 12 runs) on one NVIDIA H100 GPU
Our DFT code, r²SCAN+rVV10, the forces in the squeezed cell: 48 atoms (P1 at rest), 9×3×3 k-points, 500 eV, 8 s (median of 289 runs) on one NVIDIA H100 GPU
Our DFT code, r²SCAN+rVV10, the forces in the stretched cell: 48 atoms (P1 at rest), 9×3×3 k-points, 500 eV, 8 s (median of 289 runs) on one NVIDIA H100 GPU
```

